# Simulated properties of Nb2V6SnO21, polymorph F1 (part 2 of 3)

The nominal charges in Nb2V6SnO21 are Nb +5, V +5, Sn +2 and O -2. A structure search gave the polymorphs and their orderings their names. “The learned potential” is the interatomic potential of that search. Our DFT code, like VASP, is a plane-wave DFT code. These logs supplement a report on the compound, whose other calculations supply the inputs that aren't derived here.

F1-193, an ordering of polymorph F1, as relaxed in r²SCAN+rVV10 with no U, in fractional coordinates:
P1; a 7.179, b 8.790, c 10.821, α 75.3, β 78.7, γ 80.2
Nb 0.607 0.691 0.278
Nb 0.219 0.302 0.067
Nb 0.271 0.705 0.938
Nb 0.943 0.701 0.610
V 0.990 0.997 0.995
V 0.766 0.682 0.938
V 0.392 0.292 0.725
V 0.699 0.011 0.672
V 0.203 0.999 0.662
V 0.435 0.679 0.606
V 0.893 0.304 0.733
V 0.056 0.287 0.402
V 0.318 0.993 0.338
V 0.100 0.679 0.272
V 0.549 0.292 0.406
V 0.722 0.300 0.066
Sn 0.501 0.003 0.002
Sn 0.828 0.003 0.332
O 0.966 0.353 0.071
O 0.911 0.207 0.893
O 0.216 0.087 0.028
O 0.289 0.349 0.858
O 0.837 0.092 0.136
O 0.092 0.793 0.102
O 0.003 0.650 0.925
O 0.789 0.923 0.971
O 0.299 0.502 0.051
O 0.374 0.497 0.613
O 0.153 0.924 0.853
O 0.208 0.208 0.690
O 0.816 0.784 0.306
O 0.716 0.655 0.121
O 0.663 0.347 0.736
O 0.578 0.210 0.568
O 0.895 0.084 0.693
O 0.956 0.342 0.536
O 0.515 0.091 0.804
O 0.756 0.795 0.769
O 0.670 0.650 0.595
O 0.435 0.937 0.639
O 0.966 0.489 0.719
O 0.042 0.495 0.285
O 0.816 0.919 0.528
O 0.866 0.220 0.359
O 0.480 0.790 0.970
O 0.386 0.656 0.785
O 0.320 0.346 0.413
O 0.237 0.208 0.243
O 0.547 0.095 0.366
O 0.612 0.347 0.198
O 0.172 0.088 0.481
O 0.427 0.791 0.437
O 0.337 0.650 0.262
O 0.119 0.925 0.308
O 0.630 0.484 0.382
O 0.700 0.502 0.948
O 0.490 0.920 0.198
O 0.532 0.223 0.022
O 0.143 0.797 0.640
O 0.053 0.656 0.456
Nb has 6 O at 1.79–2.23 Å; V has 5 or 6 O at 1.61–2.18 Å (uncounted ones from 2.19); Sn has 6 O at 2.02–2.07 Å.
By those neighbours, the Nb polyhedra share corners with one another and form isolated groups; the V polyhedra share corners and edges with one another and form a three-dimensional network; no two Sn share an anion. All the bonds between cations and anions together form a three-dimensional network.

A calculation below may use another cell or other axes, or relax the structure again.

## The vibrations under pressure: polymorph F1 of Nb2V6SnO21

### Ordering F1-193 (P1)

It stands for 95% of the polymorph at 300 K. Its modes are its own, so what follows isn't averaged with other orderings.

The modes are from r²SCAN+rVV10 with a Hubbard U of 5.66 eV on V, in our DFT code. The log of the vibrations tells of the spins and the U.

Pressure shortens bonds and usually raises their frequencies, and a mode that falls instead may point to a coming distortion. The elastic constants and the atoms' shifts under strain, from strained cells, gave the cell and the atoms for a small pressure of each sign. Each of those cells then had its force constants calculated as the relaxed one had, by displacements of 0.015 Å in r²SCAN+rVV10 with a Hubbard U of 5.66 eV on V, in our DFT code.

### The squeezed cell

Its vectors, as rows in Å, are:

```
 7.1180  -0.0017   0.0014
 1.4832   8.6300  -0.0129
 2.1032   2.3869  10.3406
```

It returned this stress in GPa, positive in tension:

```
-1.7575  -0.0015  -0.0007
-0.0015  -1.7440  -0.0038
-0.0007  -0.0038  -1.7395
```

So its pressure is +1.7511 GPa from the relaxed cell's -0.0041, at a volume -1.20% from it. The largest force left on an atom is 8.4 meV/Å. Its displaced cells returned these forces in eV/Å, with the shifts in Å:

```
at rest
V1 -0.00375 -0.00311 -0.00109
V2 0.00324 -0.00235 0.00010
V3 -0.00115 0.00048 0.00228
V4 -0.00067 -0.00250 -0.00106
V5 -0.00768 0.00280 0.00187
V6 0.00528 -0.00343 0.00125
V7 0.00008 0.00342 0.00049
V8 0.00032 -0.00044 0.00178
V9 -0.00319 -0.00008 -0.00067
V10 0.00482 -0.00168 -0.00031
V11 -0.00058 0.00462 -0.00047
V12 0.00055 -0.00061 0.00067
Sn1 0.00056 -0.00019 -0.00005
Sn2 0.00095 0.00033 0.00034
Nb1 0.00006 -0.00586 -0.00189
Nb2 -0.00226 0.00578 0.00058
Nb3 -0.00054 -0.00553 -0.00269
Nb4 0.00166 -0.00243 -0.00203
O1 0.00043 -0.00194 0.00007
O2 -0.00029 0.00075 -0.00225
O3 0.00365 0.00109 0.00110
O4 0.00092 -0.00192 -0.00113
O5 -0.00072 0.00023 0.00015
O6 -0.00056 -0.00059 -0.00134
O7 -0.00242 0.00163 0.00133
O8 0.00318 0.00203 -0.00010
O9 -0.00209 0.00165 -0.00369
O10 0.00041 0.00367 0.00025
O11 0.00111 -0.00037 0.00222
O12 0.00197 0.00024 -0.00020
O13 -0.00259 0.00038 0.00106
O14 -0.00046 0.00221 -0.00002
O15 0.00219 -0.00051 0.00013
O16 -0.00017 -0.00063 -0.00002
O17 0.00146 -0.00039 0.00059
O18 0.00020 -0.00086 -0.00018
O19 0.00017 -0.00095 -0.00087
O20 0.00073 -0.00020 0.00019
O21 -0.00610 0.00226 0.00075
O22 0.00214 -0.00171 -0.00094
O23 -0.00260 -0.00048 -0.00059
O24 -0.00074 0.00125 -0.00004
O25 0.00156 0.00032 0.00185
O26 0.00085 -0.00108 -0.00023
O27 -0.00206 -0.00021 0.00093
O28 0.00027 0.00173 0.00027
O29 0.00133 -0.00115 0.00066
O30 -0.00066 -0.00132 -0.00130
O31 0.00395 0.00159 0.00130
O32 0.00129 -0.00127 -0.00042
O33 -0.00041 -0.00077 -0.00091
O34 -0.00046 -0.00138 0.00133
O35 -0.00176 0.00174 0.00086
O36 0.00159 0.00175 -0.00009
O37 -0.00255 0.00182 -0.00116
O38 0.00064 0.00237 0.00007
O39 -0.00004 -0.00030 0.00101
O40 0.00081 -0.00079 -0.00055
O41 -0.00130 -0.00090 -0.00037
O42 -0.00061 0.00181 0.00126

V1 moved by 0.01500 0.00000 0.00000
V1 -0.32271 0.02026 0.00961
V2 0.03268 0.06618 0.00267
V3 0.00967 -0.00329 -0.00870
V4 0.01195 -0.00497 0.00791
V5 -0.01363 0.00753 -0.02119
V6 0.00797 -0.00466 -0.00448
V7 -0.00010 -0.00879 0.03200
V8 -0.00534 0.00094 0.01167
V9 0.00907 -0.00605 0.00347
V10 0.00331 -0.01032 0.03125
V11 0.00215 0.00410 -0.00472
V12 -0.00121 -0.03446 -0.00059
Sn1 0.14764 -0.03472 -0.01376
Sn2 -0.00834 0.00312 -0.01577
Nb1 0.01161 -0.00511 -0.01968
Nb2 0.02456 0.08789 0.00966
Nb3 0.00884 -0.05161 -0.00883
Nb4 -0.00287 -0.00348 0.01094
O1 0.02631 -0.00570 -0.00109
O2 0.01821 -0.00924 -0.01693
O3 0.01227 -0.01835 -0.00128
O4 -0.00397 -0.00253 0.01512
O5 0.02225 -0.00764 -0.00899
O6 0.02344 -0.00755 -0.01500
O7 0.01411 -0.00177 -0.00043
O8 0.08749 0.03986 0.01611
O9 -0.01113 -0.00977 0.00081
O10 -0.00006 0.00226 0.00126
O11 0.02888 -0.01113 -0.01012
O12 0.00363 -0.00247 0.00091
O13 0.00179 -0.00372 0.00259
O14 -0.00639 -0.00298 0.01953
O15 -0.00655 0.00135 -0.00079
O16 -0.00149 -0.00007 0.00071
O17 0.00422 -0.00377 -0.00458
O18 0.00214 -0.00278 -0.00813
O19 -0.01693 0.00622 -0.00134
O20 -0.00273 -0.00494 -0.01324
O21 -0.01020 0.00249 0.00047
O22 -0.00414 -0.00146 0.00227
O23 0.00053 0.00974 -0.00672
O24 0.00169 0.00820 -0.00375
O25 0.00114 0.00045 0.00034
O26 0.00597 0.00283 0.00236
O27 -0.03408 -0.00318 0.00117
O28 -0.00163 0.00668 0.00826
O29 -0.00224 -0.00066 0.00018
O30 -0.00458 -0.00427 -0.01837
O31 -0.00113 0.00242 0.00441
O32 0.00005 0.00199 0.00415
O33 0.00026 -0.00162 0.00198
O34 -0.00185 -0.00005 0.00384
O35 -0.01147 0.00281 -0.00067
O36 0.00244 -0.00095 -0.00466
O37 -0.00369 -0.00096 0.00114
O38 -0.00659 -0.01051 0.00585
O39 -0.01716 0.00545 0.00818
O40 -0.02844 0.00187 0.00103
O41 0.00276 0.00191 0.00097
O42 0.00167 -0.00099 -0.00896

V1 moved by -0.01500 0.00000 0.00000
V1 0.32294 -0.02205 -0.00986
V2 -0.02628 -0.07124 -0.00261
V3 -0.01191 0.00441 0.01286
V4 -0.01321 -0.00015 -0.01024
V5 -0.00180 -0.00194 0.02489
V6 0.00261 -0.00219 0.00699
V7 0.00037 0.01557 -0.03064
V8 0.00594 -0.00173 -0.00810
V9 -0.01545 0.00596 -0.00457
V10 0.00622 0.00696 -0.03199
V11 -0.00329 0.00516 0.00372
V12 0.00266 0.03323 0.00203
Sn1 -0.14662 0.03444 0.01371
Sn2 0.01024 -0.00244 0.01637
Nb1 -0.01149 -0.00685 0.01609
Nb2 -0.02881 -0.07516 -0.00843
Nb3 -0.01039 0.04034 0.00334
Nb4 0.00621 -0.00147 -0.01493
O1 -0.02534 0.00179 0.00120
O2 -0.01886 0.01071 0.01226
O3 0.00094 0.02305 0.00452
O4 0.00573 -0.00142 -0.01705
O5 -0.02390 0.00854 0.00959
O6 -0.02466 0.00630 0.01252
O7 -0.01883 0.00511 0.00311
O8 -0.09376 -0.04298 -0.01935
O9 0.00692 0.01286 -0.00811
O10 0.00086 0.00504 -0.00073
O11 -0.02700 0.00994 0.01402
O12 0.00041 0.00296 -0.00126
O13 -0.00702 0.00446 -0.00049
O14 0.00550 0.00753 -0.01956
O15 0.01073 -0.00236 0.00102
O16 0.00114 -0.00120 -0.00071
O17 -0.00137 0.00291 0.00581
O18 -0.00173 0.00104 0.00772
O19 0.01725 -0.00820 -0.00002
O20 0.00418 0.00464 0.01357
O21 -0.00203 0.00204 0.00103
O22 0.00851 -0.00197 -0.00412
O23 -0.00569 -0.01058 0.00548
O24 -0.00318 -0.00576 0.00367
O25 0.00197 0.00022 0.00336
O26 -0.00426 -0.00498 -0.00280
O27 0.03003 0.00301 0.00076
O28 0.00220 -0.00323 -0.00770
O29 0.00490 -0.00165 0.00113
O30 0.00324 0.00152 0.01564
O31 0.00898 0.00072 -0.00182
O32 0.00248 -0.00449 -0.00491
O33 -0.00106 0.00005 -0.00385
O34 0.00093 -0.00268 -0.00124
O35 0.00808 0.00067 0.00235
O36 0.00082 0.00450 0.00442
O37 -0.00141 0.00462 -0.00348
O38 0.00777 0.01520 -0.00569
O39 0.01702 -0.00601 -0.00647
O40 0.02983 -0.00365 -0.00223
O41 -0.00533 -0.00370 -0.00172
O42 -0.00291 0.00463 0.01152

V1 moved by 0.00254 0.01478 -0.00002
V1 -0.03578 -0.33837 -0.03546
V2 0.03999 0.05681 0.00652
V3 -0.00613 -0.00723 -0.01257
V4 -0.00419 -0.01555 0.00405
V5 -0.00618 -0.01257 0.03233
V6 0.00727 0.00604 0.00798
V7 -0.01305 0.02278 -0.07944
V8 0.00478 0.00968 -0.00460
V9 -0.00227 -0.01111 0.00432
V10 0.00025 0.01694 -0.06762
V11 0.00160 0.01439 0.00376
V12 -0.03169 0.06655 0.00039
Sn1 0.06173 -0.05052 -0.00993
Sn2 0.00284 -0.01501 0.02611
Nb1 -0.00170 -0.00888 -0.01930
Nb2 0.03535 0.07576 0.01200
Nb3 -0.03911 0.06991 0.00961
Nb4 0.00411 0.01208 -0.01312
O1 -0.00414 -0.01196 -0.00087
O2 -0.00573 0.04747 0.02236
O3 0.00286 0.00956 0.00129
O4 -0.00193 -0.00174 0.01145
O5 -0.01144 0.03833 0.01254
O6 -0.00287 0.03166 0.01789
O7 -0.01226 -0.00675 -0.00036
O8 0.05478 0.05222 0.01214
O9 -0.01074 -0.03211 0.00809
O10 -0.00124 -0.00684 0.00388
O11 -0.00871 0.03590 0.00842
O12 0.00064 0.00807 0.00453
O13 -0.00549 0.01011 0.00609
O14 -0.00478 -0.00206 0.01225
O15 0.02147 -0.00459 0.00560
O16 -0.00072 0.00235 0.00181
O17 0.00304 0.01382 0.00248
O18 -0.00249 0.00217 0.01373
O19 -0.00744 0.01188 -0.00249
O20 -0.00106 -0.00198 -0.01079
O21 -0.00485 0.00060 0.00020
O22 0.00863 -0.00096 -0.00577
O23 -0.00840 -0.02802 0.01135
O24 -0.00531 -0.02053 0.00792
O25 0.00216 0.00163 0.00168
O26 -0.00377 -0.00684 -0.00490
O27 -0.00487 -0.00184 0.00143
O28 0.00341 -0.00616 -0.01529
O29 0.00163 -0.00283 0.00035
O30 -0.00294 -0.00295 -0.01484
O31 0.00880 0.00086 -0.00393
O32 0.00527 -0.00871 -0.01050
O33 -0.00201 0.00241 -0.00746
O34 -0.00172 0.00212 0.00285
O35 0.01276 -0.00110 0.00632
O36 0.00010 0.01038 -0.00055
O37 -0.00428 -0.00882 0.00327
O38 -0.00873 -0.03039 0.01169
O39 -0.00745 0.01083 0.00352
O40 -0.00133 -0.00039 0.00190
O41 -0.00384 -0.00350 -0.00289
O42 -0.00280 0.00702 0.01865

V1 moved by -0.00254 -0.01478 0.00002
V1 0.03166 0.33269 0.03399
V2 -0.03369 -0.06144 -0.00634
V3 0.00389 0.00811 0.01694
V4 0.00277 0.01050 -0.00617
V5 -0.00914 0.01812 -0.02839
V6 0.00329 -0.01282 -0.00551
V7 0.01309 -0.01580 0.07956
V8 -0.00410 -0.01052 0.00813
V9 -0.00406 0.01093 -0.00561
V10 0.00947 -0.02035 0.06713
V11 -0.00276 -0.00515 -0.00471
V12 0.03229 -0.06743 0.00145
Sn1 -0.06031 0.05000 0.00979
Sn2 -0.00097 0.01562 -0.02533
Nb1 0.00172 -0.00285 0.01554
Nb2 -0.03939 -0.06376 -0.01074
Nb3 0.03852 -0.08119 -0.01557
Nb4 -0.00077 -0.01685 0.00897
O1 0.00500 0.00807 0.00093
O2 0.00334 -0.04207 -0.02935
O3 0.00591 -0.00704 0.00119
O4 0.00372 -0.00207 -0.01354
O5 0.00865 -0.03660 -0.01075
O6 0.00348 -0.03677 -0.01768
O7 0.00754 0.00992 0.00305
O8 -0.05324 -0.04927 -0.01329
O9 0.00652 0.03524 -0.01540
O10 0.00205 0.01415 -0.00337
O11 0.01194 -0.03763 -0.00562
O12 0.00325 -0.00754 -0.00485
O13 0.00034 -0.00936 -0.00402
O14 0.00386 0.00642 -0.01223
O15 -0.01711 0.00354 -0.00528
O16 0.00038 -0.00359 -0.00183
O17 -0.00010 -0.01449 -0.00123
O18 0.00289 -0.00386 -0.01408
O19 0.00771 -0.01370 0.00070
O20 0.00251 0.00156 0.01117
O21 -0.00733 0.00391 0.00130
O22 -0.00423 -0.00252 0.00384
O23 0.00321 0.02694 -0.01242
O24 0.00378 0.02293 -0.00800
O25 0.00099 -0.00101 0.00201
O26 0.00544 0.00466 0.00441
O27 0.00070 0.00132 0.00045
O28 -0.00285 0.00957 0.01587
O29 0.00101 0.00053 0.00097
O30 0.00160 0.00031 0.01216
O31 -0.00090 0.00233 0.00654
O32 -0.00269 0.00622 0.00964
O33 0.00119 -0.00392 0.00558
O34 0.00080 -0.00488 -0.00018
O35 -0.01615 0.00458 -0.00462
O36 0.00306 -0.00688 0.00029
O37 -0.00083 0.01243 -0.00558
O38 0.00998 0.03507 -0.01156
O39 0.00733 -0.01143 -0.00143
O40 0.00297 -0.00112 -0.00304
O41 0.00123 0.00166 0.00213
O42 0.00157 -0.00337 -0.01599

V1 moved by 0.00292 0.00331 0.01434
V1 -0.05175 -0.11042 -0.29737
V2 0.02908 0.04190 -0.01266
V3 -0.00316 -0.00973 -0.00105
V4 0.00588 -0.00213 0.01082
V5 -0.01228 0.00026 0.05617
V6 0.00538 -0.00020 0.01479
V7 0.00680 -0.02183 0.04939
V8 0.00551 0.00024 0.01945
V9 0.00634 0.00061 0.01285
V10 0.01009 -0.02345 0.04173
V11 0.00177 0.00759 0.01519
V12 -0.02088 0.06179 -0.05777
Sn1 0.04795 -0.03108 -0.02784
Sn2 -0.00096 0.00048 0.05411
Nb1 -0.00217 -0.01402 -0.00579
Nb2 0.02359 0.05462 -0.00754
Nb3 -0.02059 0.05650 -0.07435
Nb4 0.00365 -0.00104 0.01661
O1 -0.00756 -0.01111 0.00651
O2 0.00027 -0.00217 0.02383
O3 0.00219 -0.00104 0.01954
O4 -0.00164 0.00043 0.01462
O5 -0.00591 0.00593 0.07247
O6 -0.00105 0.00470 0.03864
O7 -0.01065 -0.00555 0.00776
O8 0.04569 0.02967 0.03025
O9 -0.01050 -0.02478 0.01535
O10 0.00025 0.00445 -0.00138
O11 -0.00574 0.00113 0.07249
O12 0.01011 0.00651 -0.00341
O13 0.00482 0.00830 -0.00534
O14 -0.00295 0.00075 0.01753
O15 -0.00568 0.00168 -0.00345
O16 -0.00287 0.00299 -0.01167
O17 -0.00784 -0.00021 -0.00809
O18 0.00151 -0.00385 -0.01293
O19 -0.00525 0.00470 0.00097
O20 -0.00001 -0.00593 -0.00256
O21 -0.00712 0.00220 -0.00158
O22 0.00954 -0.00437 -0.00987
O23 0.00036 0.01142 -0.00763
O24 0.00101 0.00997 -0.00496
O25 0.00182 -0.00052 -0.00780
O26 -0.00494 -0.00715 -0.00742
O27 -0.00369 -0.00169 0.00883
O28 0.00238 -0.00313 0.00065
O29 -0.00025 -0.00141 -0.00131
O30 -0.00234 -0.00464 -0.00999
O31 0.00637 -0.00227 -0.00622
O32 0.00413 -0.00742 -0.00199
O33 -0.00170 0.00100 -0.01450
O34 -0.00217 0.00168 -0.00866
O35 -0.00857 0.00315 -0.00301
O36 -0.00984 0.00118 -0.01049
O37 -0.00286 0.00258 -0.00314
O38 -0.00830 -0.02529 0.01784
O39 -0.00430 0.00528 0.00399
O40 0.00182 0.00034 0.00962
O41 -0.00369 -0.00615 -0.00503
O42 0.00089 -0.00141 -0.01515

V1 moved by -0.00292 -0.00331 -0.01434
V1 0.04537 0.10485 0.29558
V2 -0.02262 -0.04636 0.01297
V3 0.00099 0.01076 0.00557
V4 -0.00732 -0.00290 -0.01296
V5 -0.00294 0.00522 -0.05288
V6 0.00518 -0.00669 -0.01226
V7 -0.00669 0.02889 -0.04829
V8 -0.00480 -0.00101 -0.01592
V9 -0.01251 -0.00072 -0.01411
V10 -0.00040 0.01982 -0.04239
V11 -0.00293 0.00170 -0.01617
V12 0.02181 -0.06264 0.05875
Sn1 -0.04655 0.03061 0.02770
Sn2 0.00268 0.00030 -0.05247
Nb1 0.00217 0.00217 0.00191
Nb2 -0.02797 -0.04298 0.00858
Nb3 0.01959 -0.06788 0.06938
Nb4 -0.00035 -0.00392 -0.02059
O1 0.00835 0.00717 -0.00633
O2 -0.00114 0.00465 -0.02909
O3 0.00548 0.00335 -0.01736
O4 0.00348 -0.00428 -0.01680
O5 0.00188 -0.00197 -0.06772
O6 0.00019 -0.00687 -0.04057
O7 0.00600 0.00886 -0.00515
O8 -0.04141 -0.02636 -0.03008
O9 0.00633 0.02807 -0.02278
O10 0.00056 0.00291 0.00186
O11 0.01099 -0.00548 -0.07378
O12 -0.00623 -0.00612 0.00308
O13 -0.00990 -0.00739 0.00738
O14 0.00199 0.00364 -0.01742
O15 0.00996 -0.00269 0.00372
O16 0.00253 -0.00426 0.01161
O17 0.01084 -0.00062 0.00933
O18 -0.00109 0.00210 0.01249
O19 0.00555 -0.00661 -0.00276
O20 0.00144 0.00556 0.00289
O21 -0.00507 0.00232 0.00306
O22 -0.00516 0.00092 0.00798
O23 -0.00552 -0.01225 0.00640
O24 -0.00251 -0.00751 0.00489
O25 0.00132 0.00115 0.01145
O26 0.00658 0.00491 0.00691
O27 -0.00059 0.00123 -0.00703
O28 -0.00182 0.00656 -0.00013
O29 0.00289 -0.00090 0.00264
O30 0.00101 0.00195 0.00742
O31 0.00151 0.00540 0.00882
O32 -0.00158 0.00494 0.00129
O33 0.00090 -0.00255 0.01265
O34 0.00123 -0.00439 0.01130
O35 0.00511 0.00034 0.00471
O36 0.01280 0.00238 0.01011
O37 -0.00224 0.00105 0.00083
O38 0.00954 0.02993 -0.01766
O39 0.00419 -0.00586 -0.00183
O40 -0.00010 -0.00190 -0.01068
O41 0.00112 0.00440 0.00430
O42 -0.00212 0.00506 0.01772

V2 moved by 0.01500 0.00000 0.00000
V1 0.02572 0.02942 0.01256
V2 -0.63789 0.04693 0.04876
V3 0.00293 -0.00451 0.00065
V4 -0.00342 -0.00687 0.00427
V5 -0.00406 0.00694 -0.00605
V6 0.01139 -0.00420 -0.00090
V7 -0.00638 0.00274 0.00256
V8 -0.00005 -0.00284 0.00112
V9 -0.00034 0.00111 -0.00338
V10 0.01067 -0.00393 0.00930
V11 -0.00209 0.00321 -0.00901
V12 -0.01831 0.06054 -0.04694
Sn1 -0.01882 -0.03336 -0.00431
Sn2 -0.00022 0.00230 -0.00177
Nb1 -0.00723 -0.00560 -0.00508
Nb2 0.00171 -0.00824 0.00722
Nb3 0.23586 0.05773 0.02339
Nb4 -0.01138 0.00001 -0.00751
O1 0.02304 -0.00073 0.00207
O2 0.00135 -0.00876 -0.00205
O3 -0.00700 0.00075 -0.00043
O4 -0.00227 0.00267 0.00123
O5 0.00644 -0.01416 -0.00148
O6 -0.01316 -0.00661 -0.01391
O7 0.35553 -0.11386 -0.04819
O8 0.01723 -0.03077 -0.00956
O9 -0.02141 0.00861 -0.01088
O10 -0.00018 0.00362 0.00067
O11 -0.01602 -0.01344 0.00293
O12 0.00132 -0.00047 -0.00014
O13 -0.00288 -0.00156 0.00078
O14 0.03054 -0.00002 -0.01047
O15 0.00467 -0.00223 -0.00113
O16 0.00029 -0.00059 0.00194
O17 0.00448 -0.00036 0.00118
O18 0.00022 -0.00023 0.00063
O19 0.00015 0.00420 -0.00566
O20 0.04417 -0.01385 0.02221
O21 -0.00796 0.00228 0.00082
O22 -0.00126 -0.00114 -0.00044
O23 0.00345 0.00624 0.00056
O24 -0.00051 0.00350 -0.00144
O25 0.00180 0.00010 0.00037
O26 0.00308 -0.00040 0.00080
O27 -0.05323 -0.01119 -0.00622
O28 -0.01673 0.00035 0.00316
O29 0.00041 -0.00097 0.00140
O30 -0.00127 -0.00099 0.00017
O31 0.00315 0.00005 0.00316
O32 -0.00011 0.00168 0.01357
O33 -0.00055 -0.00110 0.00078
O34 0.00036 -0.00270 0.00223
O35 -0.00700 0.00292 0.00237
O36 0.00087 0.00037 -0.00047
O37 -0.00170 0.00483 -0.00134
O38 0.07871 0.05389 0.01906
O39 0.00236 0.00009 0.00561
O40 -0.00790 -0.01118 -0.00167
O41 -0.00027 -0.00147 0.00507
O42 -0.00027 0.00128 -0.00211

V2 moved by -0.01500 0.00000 0.00000
V1 -0.03321 -0.03522 -0.01459
V2 0.60707 -0.03641 -0.04368
V3 -0.00523 0.00548 0.00370
V4 0.00224 0.00172 -0.00645
V5 -0.01135 -0.00127 0.00956
V6 -0.00078 -0.00262 0.00321
V7 0.00650 0.00397 -0.00156
V8 0.00067 0.00200 0.00242
V9 -0.00602 -0.00121 0.00211
V10 -0.00107 0.00058 -0.00969
V11 0.00096 0.00611 0.00783
V12 0.01945 -0.06155 0.04788
Sn1 0.02025 0.03395 0.00442
Sn2 0.00207 -0.00165 0.00246
Nb1 0.00758 -0.00645 0.00086
Nb2 -0.00597 0.01956 -0.00588
Nb3 -0.23809 -0.06891 -0.02864
Nb4 0.01447 -0.00464 0.00352
O1 -0.02207 -0.00275 -0.00210
O2 -0.00189 0.01017 -0.00251
O3 0.01436 0.00135 0.00261
O4 0.00406 -0.00641 -0.00339
O5 -0.00776 0.01442 0.00177
O6 0.01200 0.00538 0.01110
O7 -0.32231 0.10605 0.04601
O8 -0.01038 0.03432 0.00918
O9 0.01730 -0.00529 0.00358
O10 0.00097 0.00367 -0.00011
O11 0.01827 0.01264 0.00152
O12 0.00267 0.00097 -0.00024
O13 -0.00221 0.00235 0.00134
O14 -0.03075 0.00414 0.00953
O15 -0.00034 0.00122 0.00140
O16 -0.00065 -0.00065 -0.00189
O17 -0.00141 -0.00036 0.00000
O18 0.00019 -0.00148 -0.00097
O19 0.00015 -0.00626 0.00415
O20 -0.04137 0.01258 -0.02136
O21 -0.00428 0.00222 0.00067
O22 0.00554 -0.00230 -0.00134
O23 -0.00854 -0.00709 -0.00160
O24 -0.00096 -0.00100 0.00133
O25 0.00134 0.00054 0.00328
O26 -0.00132 -0.00176 -0.00124
O27 0.04613 0.01179 0.00869
O28 0.01747 0.00306 -0.00274
O29 0.00218 -0.00133 -0.00006
O30 -0.00008 -0.00163 -0.00285
O31 0.00470 0.00306 -0.00054
O32 0.00259 -0.00409 -0.01402
O33 -0.00025 -0.00048 -0.00255
O34 -0.00129 -0.00005 0.00050
O35 0.00344 0.00056 -0.00071
O36 0.00237 0.00312 0.00025
O37 -0.00343 -0.00127 -0.00089
O38 -0.07765 -0.05362 -0.01861
O39 -0.00252 -0.00069 -0.00382
O40 0.00932 0.00952 0.00049
O41 -0.00221 -0.00033 -0.00578
O42 -0.00094 0.00232 0.00451

V2 moved by 0.00254 0.01478 -0.00002
V1 0.06981 0.05024 0.02218
V2 -0.05288 -0.44709 0.02633
V3 -0.00059 0.01079 0.00511
V4 -0.00664 0.01718 -0.02549
V5 -0.00515 0.00657 -0.00775
V6 0.00468 -0.00642 0.00155
V7 -0.00138 0.02352 0.00290
V8 -0.00081 -0.00268 -0.00306
V9 -0.00258 0.00773 -0.00130
V10 0.00593 -0.00653 0.00662
V11 -0.00326 0.00469 -0.02038
V12 -0.00790 0.13490 -0.08783
Sn1 -0.03507 0.05071 0.01585
Sn2 -0.00078 0.00491 -0.00743
Nb1 -0.00191 -0.01528 0.00906
Nb2 -0.01233 0.01882 -0.00064
Nb3 0.00761 -0.04602 0.00186
Nb4 0.00440 -0.02282 -0.00844
O1 0.03005 -0.00955 0.00439
O2 0.00307 -0.02168 0.00302
O3 -0.01245 -0.01452 -0.00391
O4 0.00148 -0.00559 -0.00880
O5 0.01280 -0.03523 -0.00300
O6 -0.00627 0.00622 -0.01128
O7 -0.02486 0.05475 0.00279
O8 -0.03555 -0.04059 -0.01709
O9 -0.00803 0.01535 -0.00867
O10 0.00056 0.00481 0.00006
O11 -0.00692 0.00399 0.00676
O12 0.00111 -0.00320 -0.00035
O13 -0.00158 -0.00086 0.00091
O14 0.00403 0.02851 0.02270
O15 0.00244 -0.00455 -0.00254
O16 0.00245 -0.00488 0.00739
O17 -0.00270 -0.00902 0.00326
O18 -0.00017 -0.00102 0.00161
O19 0.00524 -0.01058 0.00434
O20 -0.00296 0.04035 -0.01650
O21 -0.00264 0.00431 0.00209
O22 0.00341 -0.00182 0.00172
O23 -0.00181 -0.00119 -0.00847
O24 0.00039 0.00623 -0.00037
O25 0.00111 0.00085 0.00696
O26 0.00410 -0.00114 0.00264
O27 -0.00235 0.04207 0.00561
O28 -0.00335 0.00694 0.00063
O29 0.00066 -0.00104 0.00239
O30 -0.00066 -0.00418 0.00683
O31 0.00247 -0.00257 0.00464
O32 -0.00229 0.00340 0.02671
O33 0.00026 -0.00306 0.00281
O34 -0.00083 -0.00085 0.00367
O35 -0.00537 0.00338 0.00030
O36 0.00168 -0.00009 0.00039
O37 -0.00111 0.00573 -0.00077
O38 0.10503 0.19540 0.03025
O39 0.00252 -0.00450 -0.00694
O40 -0.01919 -0.02810 -0.00363
O41 -0.00408 0.00120 0.00146
O42 -0.00085 0.00317 0.00689

V2 moved by -0.00254 -0.01478 0.00002
V1 -0.07565 -0.05575 -0.02400
V2 0.07678 0.46891 -0.02826
V3 -0.00183 -0.00967 -0.00072
V4 0.00514 -0.02261 0.02317
V5 -0.01015 -0.00108 0.01140
V6 0.00589 -0.00035 0.00092
V7 0.00155 -0.01689 -0.00229
V8 0.00146 0.00184 0.00653
V9 -0.00383 -0.00784 0.00008
V10 0.00372 0.00314 -0.00716
V11 0.00213 0.00469 0.01921
V12 0.00894 -0.13702 0.08957
Sn1 0.03511 -0.05014 -0.01556
Sn2 0.00268 -0.00431 0.00829
Nb1 0.00221 0.00309 -0.01332
Nb2 0.00794 -0.00705 0.00185
Nb3 -0.01035 0.03438 -0.00733
Nb4 -0.00120 0.01846 0.00465
O1 -0.02933 0.00587 -0.00430
O2 -0.00371 0.02314 -0.00739
O3 0.01958 0.01662 0.00608
O4 0.00040 0.00170 0.00656
O5 -0.01421 0.03539 0.00314
O6 0.00506 -0.00717 0.00857
O7 0.01811 -0.05143 0.00000
O8 0.04229 0.04691 0.01702
O9 0.00409 -0.01220 0.00138
O10 0.00022 0.00239 0.00049
O11 0.00906 -0.00442 -0.00226
O12 0.00284 0.00373 -0.00001
O13 -0.00349 0.00173 0.00120
O14 -0.00548 -0.02492 -0.02310
O15 0.00198 0.00358 0.00288
O16 -0.00276 0.00360 -0.00730
O17 0.00572 0.00839 -0.00196
O18 0.00056 -0.00066 -0.00187
O19 -0.00477 0.00856 -0.00579
O20 0.00402 -0.04180 0.01617
O21 -0.00960 0.00016 -0.00063
O22 0.00082 -0.00154 -0.00357
O23 -0.00350 0.00017 0.00765
O24 -0.00187 -0.00378 0.00031
O25 0.00204 -0.00016 -0.00332
O26 -0.00238 -0.00104 -0.00310
O27 -0.00187 -0.04313 -0.00376
O28 0.00416 -0.00354 -0.00014
O29 0.00195 -0.00127 -0.00105
O30 -0.00066 0.00154 -0.00947
O31 0.00542 0.00571 -0.00206
O32 0.00474 -0.00579 -0.02714
O33 -0.00106 0.00149 -0.00464
O34 -0.00014 -0.00184 -0.00095
O35 0.00175 0.00011 0.00140
O36 0.00154 0.00359 -0.00062
O37 -0.00404 -0.00222 -0.00146
O38 -0.11729 -0.21707 -0.02822
O39 -0.00256 0.00398 0.00864
O40 0.02066 0.02636 0.00239
O41 0.00153 -0.00295 -0.00228
O42 -0.00037 0.00043 -0.00446

V2 moved by 0.00292 0.00331 0.01434
V1 0.01984 0.01972 -0.00853
V2 -0.06173 -0.08252 -0.32296
V3 0.00040 -0.00270 0.00405
V4 0.01604 -0.07514 0.04484
V5 -0.01126 -0.00197 0.00231
V6 0.01436 -0.00279 0.01966
V7 -0.00052 0.00908 -0.00417
V8 -0.00040 -0.00741 0.01434
V9 -0.00880 0.00921 0.01103
V10 0.00222 -0.00267 0.02070
V11 -0.01058 -0.02178 0.01782
V12 -0.00711 0.01845 -0.03641
Sn1 -0.01500 0.01847 -0.02174
Sn2 0.00546 0.01143 0.01326
Nb1 -0.03731 0.04254 0.14218
Nb2 0.00044 0.00471 -0.00606
Nb3 0.01793 -0.01195 -0.02981
Nb4 -0.02255 0.03835 0.08217
O1 0.00664 -0.00116 0.00457
O2 0.00192 -0.00892 0.01266
O3 -0.00007 -0.00269 0.00340
O4 0.00000 -0.00042 0.00354
O5 0.00242 -0.00906 0.00351
O6 -0.00734 -0.00005 0.00476
O7 0.01780 0.00779 0.02388
O8 -0.00406 -0.00402 0.01590
O9 -0.00600 0.00213 -0.00071
O10 0.00042 0.00316 -0.00133
O11 -0.00007 -0.00169 0.01319
O12 0.00380 0.00167 -0.00054
O13 -0.02802 -0.01867 -0.01011
O14 0.03192 -0.02372 0.02758
O15 0.00034 -0.00091 -0.00101
O16 -0.00924 0.01453 -0.02361
O17 0.01837 0.01410 -0.00086
O18 0.00121 -0.00265 -0.00932
O19 -0.00348 0.00499 0.00673
O20 0.01895 0.00688 0.05982
O21 -0.01985 -0.00019 -0.00553
O22 -0.00890 0.00063 -0.00448
O23 -0.00304 -0.01375 -0.00270
O24 -0.00267 0.00989 -0.00753
O25 0.00177 -0.00065 -0.02117
O26 0.00028 0.00250 -0.00182
O27 -0.00607 0.01287 0.02067
O28 -0.00461 0.00452 0.00835
O29 0.00484 -0.00045 -0.00058
O30 -0.00002 -0.00233 -0.00074
O31 0.00148 0.00152 -0.00058
O32 0.00032 0.00670 0.00986
O33 0.00037 0.00003 -0.00972
O34 0.00522 -0.00825 -0.02545
O35 0.02521 0.00011 -0.00367
O36 0.00289 -0.00040 -0.00312
O37 0.00800 0.04233 -0.02551
O38 0.02650 0.03753 0.04057
O39 0.01031 -0.01989 -0.00079
O40 -0.00228 -0.00715 0.00207
O41 0.01024 -0.00186 -0.00535
O42 0.00305 -0.00802 -0.03747

V2 moved by -0.00292 -0.00331 -0.01434
V1 -0.02699 -0.02570 0.00622
V2 0.07355 0.07256 0.32627
V3 -0.00273 0.00376 0.00075
V4 -0.01751 0.07043 -0.04741
V5 -0.00413 0.00760 0.00161
V6 -0.00402 -0.00407 -0.01673
V7 0.00054 -0.00246 0.00537
V8 0.00107 0.00635 -0.01081
V9 0.00233 -0.00907 -0.01230
V10 0.00733 -0.00059 -0.02142
V11 0.00916 0.03046 -0.01884
V12 0.00813 -0.01811 0.03640
Sn1 0.01594 -0.01846 0.02127
Sn2 -0.00350 -0.01044 -0.01268
Nb1 0.03621 -0.05281 -0.14192
Nb2 -0.00499 0.00713 0.00700
Nb3 -0.02054 0.00017 0.02424
Nb4 0.02616 -0.04333 -0.08662
O1 -0.00549 -0.00279 -0.00428
O2 -0.00248 0.01032 -0.01726
O3 0.00735 0.00477 -0.00119
O4 0.00187 -0.00351 -0.00595
O5 -0.00372 0.00912 -0.00302
O6 0.00624 -0.00104 -0.00696
O7 -0.02540 -0.00344 -0.02168
O8 0.01015 0.00805 -0.01624
O9 0.00185 0.00109 -0.00656
O10 0.00041 0.00420 0.00174
O11 0.00229 0.00121 -0.00878
O12 0.00012 -0.00119 0.00011
O13 0.02238 0.01900 0.01198
O14 -0.03199 0.02753 -0.01850
O15 0.00408 -0.00015 0.00123
O16 0.00888 -0.01572 0.02341
O17 -0.01534 -0.01484 0.00209
O18 -0.00081 0.00094 0.00895
O19 0.00385 -0.00692 -0.00844
O20 -0.01948 -0.00374 -0.07231
O21 0.00783 0.00475 0.00702
O22 0.01331 -0.00412 0.00259
O23 -0.00212 0.01312 0.00152
O24 0.00109 -0.00726 0.00736
O25 0.00136 0.00124 0.02468
O26 0.00144 -0.00458 0.00141
O27 0.00308 -0.01380 -0.01915
O28 0.00545 -0.00111 -0.00818
O29 -0.00215 -0.00183 0.00192
O30 -0.00127 -0.00038 -0.00163
O31 0.00638 0.00161 0.00323
O32 0.00216 -0.00903 -0.01009
O33 -0.00117 -0.00159 0.00783
O34 -0.00606 0.00538 0.02790
O35 -0.02803 0.00330 0.00531
O36 0.00030 0.00382 0.00295
O37 -0.01286 -0.03793 0.02270
O38 -0.02585 -0.03365 -0.03998
O39 -0.01015 0.01881 0.00283
O40 0.00367 0.00526 -0.00317
O41 -0.01289 0.00007 0.00444
O42 -0.00427 0.01162 0.03980

V3 moved by 0.01500 0.00000 0.00000
V1 0.00716 -0.01018 -0.00373
V2 0.00734 -0.00241 0.00097
V3 -0.38967 0.01686 0.07590
V4 0.00460 -0.04063 -0.01933
V5 0.01759 0.07990 0.01326
V6 -0.00502 0.00055 -0.00172
V7 0.19429 -0.02486 0.00213
V8 0.00472 -0.00552 0.00861
V9 -0.00655 0.00224 0.00419
V10 0.00452 -0.00229 0.00046
V11 -0.01436 0.00854 -0.02170
V12 0.00463 0.00403 0.00683
Sn1 -0.00184 -0.00595 0.02041
Sn2 0.00287 0.00048 0.00036
Nb1 -0.00132 -0.00238 -0.00126
Nb2 -0.00632 0.00906 -0.01997
Nb3 -0.00414 -0.00483 -0.00875
Nb4 0.01094 0.00287 -0.00640
O1 -0.00532 -0.00232 0.00078
O2 -0.01460 0.00947 -0.02049
O3 0.00555 -0.00280 0.00105
O4 0.06385 -0.05296 -0.08624
O5 -0.00131 0.00076 -0.00152
O6 -0.00169 0.00070 -0.00139
O7 -0.00685 0.00235 0.00183
O8 -0.00049 0.00419 -0.00154
O9 -0.00099 0.00311 -0.00208
O10 0.02636 0.01680 -0.00650
O11 -0.00078 -0.00655 0.01301
O12 0.14432 0.04485 0.02227
O13 -0.00305 0.00054 0.00092
O14 -0.00041 0.00208 -0.00080
O15 -0.06593 0.02483 -0.00042
O16 0.01780 -0.00610 0.00803
O17 -0.01925 0.00531 0.00372
O18 -0.00782 0.00167 0.00052
O19 0.03876 -0.03101 0.01780
O20 0.00051 0.00266 0.00036
O21 -0.00217 -0.00082 0.00147
O22 0.01879 -0.00662 -0.00124
O23 -0.02127 -0.02155 0.00783
O24 -0.00029 0.00291 -0.00094
O25 0.00114 0.00377 0.00445
O26 -0.00280 -0.00199 -0.00040
O27 0.00213 0.00520 0.00016
O28 0.00131 0.00205 0.00416
O29 0.01216 -0.00350 -0.00030
O30 0.00103 -0.00284 0.00038
O31 0.00669 0.00542 0.00268
O32 0.00070 -0.00135 -0.00025
O33 -0.00324 -0.00150 -0.01052
O34 -0.00003 -0.00150 -0.00243
O35 -0.00065 0.00149 0.00064
O36 0.00014 0.00104 -0.00075
O37 -0.00321 -0.00273 0.00140
O38 -0.00066 -0.00020 -0.00075
O39 0.00093 -0.00094 -0.00087
O40 0.00448 -0.00506 -0.00317
O41 -0.01206 -0.01647 -0.00252
O42 -0.00121 0.00215 0.00150

V3 moved by -0.01500 0.00000 0.00000
V1 -0.01441 0.00372 0.00182
V2 -0.00082 -0.00227 -0.00068
V3 0.40292 -0.00353 -0.06761
V4 -0.00633 0.03494 0.01732
V5 -0.03307 -0.07472 -0.00955
V6 0.01451 -0.00868 0.00445
V7 -0.19042 0.03075 -0.00094
V8 -0.00402 0.00443 -0.00549
V9 0.00021 -0.00253 -0.00551
V10 0.00516 -0.00101 -0.00117
V11 0.01310 0.00085 0.02021
V12 -0.00352 -0.00511 -0.00528
Sn1 0.00277 0.00556 -0.02043
Sn2 -0.00097 0.00010 0.00027
Nb1 0.00139 -0.00918 -0.00243
Nb2 0.00169 0.00259 0.01982
Nb3 0.00317 -0.00650 0.00324
Nb4 -0.00765 -0.00717 0.00179
O1 0.00592 -0.00157 -0.00054
O2 0.01369 -0.00778 0.01532
O3 0.00158 0.00473 0.00117
O4 -0.06128 0.04886 0.08475
O5 -0.00012 -0.00032 0.00179
O6 0.00052 -0.00182 -0.00124
O7 0.00188 0.00095 0.00082
O8 0.00690 -0.00005 0.00126
O9 -0.00316 0.00031 -0.00525
O10 -0.02578 -0.00881 0.00666
O11 0.00293 0.00591 -0.00856
O12 -0.15942 -0.05475 -0.02696
O13 -0.00210 0.00022 0.00120
O14 -0.00050 0.00233 0.00074
O15 0.07218 -0.02413 0.00094
O16 -0.01862 0.00502 -0.00754
O17 0.02214 -0.00570 -0.00246
O18 0.00810 -0.00323 -0.00047
O19 -0.03872 0.02784 -0.01932
O20 0.00095 -0.00303 -0.00003
O21 -0.00937 0.00522 0.00001
O22 -0.01435 0.00335 -0.00063
O23 0.01605 0.01962 -0.00861
O24 -0.00120 -0.00046 0.00091
O25 0.00206 -0.00313 -0.00072
O26 0.00447 -0.00014 0.00002
O27 -0.00620 -0.00565 0.00173
O28 -0.00075 0.00158 -0.00339
O29 -0.00952 0.00120 0.00174
O30 -0.00231 0.00015 -0.00274
O31 0.00128 -0.00215 -0.00003
O32 0.00186 -0.00117 -0.00054
O33 0.00240 0.00010 0.00870
O34 -0.00089 -0.00110 0.00476
O35 -0.00291 0.00198 0.00108
O36 0.00299 0.00246 0.00056
O37 -0.00192 0.00619 -0.00367
O38 0.00192 0.00488 0.00081
O39 -0.00100 0.00032 0.00289
O40 -0.00253 0.00341 0.00211
O41 0.00921 0.01464 0.00176
O42 -0.00006 0.00153 0.00116

V3 moved by 0.00254 0.01478 -0.00002
V1 -0.00565 -0.01117 -0.00969
V2 -0.00096 0.00865 -0.00460
V3 -0.05408 -0.42879 -0.13781
V4 -0.04891 0.06157 0.04274
V5 0.01759 0.07087 0.01704
V6 0.06209 0.12431 -0.02002
V7 0.08449 -0.04896 0.00076
V8 0.00583 -0.00455 0.01324
V9 -0.00513 0.01579 -0.00082
V10 0.00215 -0.00465 -0.00520
V11 0.00625 -0.01491 0.04267
V12 -0.00551 -0.00268 0.00854
Sn1 -0.00426 0.00319 -0.05122
Sn2 -0.00016 0.00580 0.00533
Nb1 0.00382 -0.01586 -0.01097
Nb2 -0.00292 -0.01017 0.05595
Nb3 -0.00040 0.03092 0.01196
Nb4 0.00952 0.02623 -0.00561
O1 0.00942 -0.00119 -0.00433
O2 -0.00635 0.01079 -0.01058
O3 0.00027 0.01674 0.00327
O4 -0.04097 0.12852 0.15010
O5 -0.00199 0.00317 -0.00077
O6 0.00133 -0.00359 -0.00128
O7 0.00366 -0.00255 0.00062
O8 0.01419 -0.00120 0.00518
O9 -0.00355 -0.00304 -0.00758
O10 -0.02944 0.00863 -0.03350
O11 0.00029 -0.01382 0.01411
O12 0.08537 0.07242 0.02539
O13 -0.00303 -0.00076 0.00237
O14 -0.00047 0.00214 0.00208
O15 -0.05796 0.02296 0.00213
O16 -0.00057 0.01152 -0.03369
O17 0.01245 0.00598 -0.00010
O18 -0.00463 0.00237 -0.00172
O19 0.00420 0.04170 -0.02111
O20 0.00437 -0.01462 0.00564
O21 -0.04132 -0.00171 0.00277
O22 0.00096 -0.02818 -0.00937
O23 -0.00076 0.00244 0.00132
O24 0.00041 0.00747 -0.00320
O25 0.00673 -0.01939 -0.00789
O26 0.00312 -0.00203 -0.00385
O27 -0.01021 -0.01580 0.00293
O28 0.00264 -0.01511 -0.02716
O29 -0.00797 0.00225 -0.00185
O30 -0.00285 0.00148 -0.01255
O31 0.00012 -0.00662 -0.00299
O32 0.00374 -0.00280 -0.00809
O33 -0.00174 -0.00401 -0.01137
O34 0.00127 -0.01443 0.02932
O35 -0.00113 0.00232 0.00184
O36 0.00369 -0.00010 -0.00040
O37 0.00084 0.01945 -0.00361
O38 -0.00080 -0.00046 -0.00115
O39 -0.00010 -0.00138 0.00373
O40 -0.00417 0.01131 -0.00100
O41 -0.00339 -0.02712 -0.00365
O42 0.00060 0.00068 0.00773

V3 moved by -0.00254 -0.01478 0.00002
V1 -0.00173 0.00521 0.00761
V2 0.00748 -0.01346 0.00490
V3 0.06001 0.42949 0.14074
V4 0.04831 -0.06728 -0.04519
V5 -0.03351 -0.06565 -0.01320
V6 -0.05135 -0.12964 0.02224
V7 -0.08389 0.05558 0.00027
V8 -0.00518 0.00374 -0.00976
V9 -0.00132 -0.01587 -0.00062
V10 0.00745 0.00128 0.00448
V11 -0.00748 0.02425 -0.04416
V12 0.00673 0.00140 -0.00729
Sn1 0.00545 -0.00352 0.05187
Sn2 0.00209 -0.00511 -0.00481
Nb1 -0.00368 0.00418 0.00704
Nb2 -0.00167 0.02162 -0.05596
Nb3 -0.00075 -0.04207 -0.01706
Nb4 -0.00636 -0.03126 0.00165
O1 -0.00879 -0.00267 0.00455
O2 0.00573 -0.00937 0.00617
O3 0.00695 -0.01496 -0.00099
O4 0.04041 -0.13136 -0.14602
O5 0.00056 -0.00277 0.00112
O6 -0.00245 0.00238 -0.00134
O7 -0.00852 0.00584 0.00202
O8 -0.00789 0.00523 -0.00544
O9 -0.00056 0.00660 0.00010
O10 0.02926 0.00460 0.02882
O11 0.00195 0.01304 -0.00979
O12 -0.08914 -0.07387 -0.02769
O13 -0.00216 0.00151 -0.00022
O14 -0.00045 0.00229 -0.00206
O15 0.06206 -0.02351 -0.00175
O16 0.00006 -0.01272 0.03406
O17 -0.00955 -0.00689 0.00124
O18 0.00502 -0.00411 0.00126
O19 -0.00178 -0.04874 0.02217
O20 -0.00297 0.01433 -0.00536
O21 0.02928 0.00616 -0.00134
O22 0.00354 0.02465 0.00743
O23 -0.00425 -0.00320 -0.00261
O24 -0.00189 -0.00493 0.00312
O25 -0.00364 0.02013 0.01167
O26 -0.00150 -0.00017 0.00345
O27 0.00611 0.01541 -0.00112
O28 -0.00197 0.01857 0.02761
O29 0.01064 -0.00454 0.00323
O30 0.00160 -0.00422 0.01018
O31 0.00781 0.00981 0.00567
O32 -0.00122 0.00029 0.00739
O33 0.00098 0.00246 0.00963
O34 -0.00218 0.01165 -0.02660
O35 -0.00235 0.00115 -0.00010
O36 -0.00050 0.00358 0.00023
O37 -0.00596 -0.01585 0.00140
O38 0.00209 0.00531 0.00123
O39 0.00003 0.00073 -0.00168
O40 0.00597 -0.01300 -0.00008
O41 0.00087 0.02534 0.00290
O42 -0.00179 0.00295 -0.00517

V3 moved by 0.00292 0.00331 0.01434
V1 -0.01286 -0.01857 -0.00185
V2 0.00146 0.00325 0.00034
V3 0.00055 -0.25026 -0.58053
V4 -0.00867 0.00810 -0.05697
V5 0.01077 0.04265 -0.00209
V6 -0.02301 -0.04355 -0.01441
V7 0.07522 -0.01487 -0.02005
V8 0.00893 0.00401 0.01924
V9 0.00631 -0.00371 0.01488
V10 0.00487 -0.00586 0.01147
V11 0.00616 -0.00271 0.08029
V12 0.00331 0.00648 0.01640
Sn1 0.01177 -0.02555 0.02996
Sn2 -0.00303 0.00385 0.01074
Nb1 -0.00112 -0.01585 0.02197
Nb2 -0.00372 0.00717 0.12201
Nb3 -0.00081 0.01431 -0.01925
Nb4 0.00246 0.00201 -0.01629
O1 0.01616 -0.00309 -0.00784
O2 -0.00322 0.00542 -0.00058
O3 0.01297 0.01887 -0.00980
O4 -0.09791 0.20671 0.33212
O5 -0.00128 0.00406 -0.00773
O6 -0.00088 0.00336 -0.00941
O7 0.00245 -0.00250 0.00069
O8 0.00267 0.00610 -0.00135
O9 -0.00658 -0.01931 -0.00645
O10 0.01725 0.00975 0.05060
O11 0.00176 -0.00337 0.01444
O12 0.06837 0.04795 0.05714
O13 -0.00076 0.00186 -0.00096
O14 0.00119 -0.00086 -0.01295
O15 -0.04933 0.01152 0.01743
O16 0.00847 -0.01366 -0.03194
O17 -0.00677 0.00078 0.00742
O18 -0.00351 -0.00060 0.00002
O19 -0.00489 0.01333 0.05840
O20 0.00166 -0.00319 0.01178
O21 0.01118 0.00178 0.00293
O22 0.00713 -0.00470 0.00436
O23 -0.00643 -0.01543 0.01272
O24 -0.00009 0.00608 -0.00493
O25 0.00319 0.00272 0.00881
O26 0.00536 -0.00389 -0.00729
O27 -0.00092 0.00311 0.00026
O28 -0.00173 0.00451 0.02916
O29 -0.01270 -0.00059 -0.00613
O30 -0.00681 0.00864 -0.03282
O31 0.00019 -0.00916 -0.00781
O32 0.00530 -0.00741 -0.01974
O33 -0.00261 -0.00407 -0.00701
O34 -0.00192 0.00203 -0.00875
O35 -0.00441 0.00211 -0.00197
O36 -0.00065 0.00204 -0.00326
O37 0.00272 0.02090 -0.01526
O38 -0.00139 -0.00427 0.00069
O39 -0.00163 0.00302 -0.00906
O40 -0.01959 -0.00021 -0.01331
O41 -0.00885 -0.00474 0.00109
O42 -0.00175 0.00345 0.00050

V3 moved by -0.00292 -0.00331 -0.01434
V1 0.00526 0.01236 -0.00043
V2 0.00498 -0.00785 -0.00026
V3 0.01230 0.23467 0.55772
V4 0.00726 -0.01314 0.05552
V5 -0.02627 -0.03697 0.00628
V6 0.03361 0.03714 0.01698
V7 -0.07473 0.02142 0.02097
V8 -0.00835 -0.00487 -0.01567
V9 -0.01276 0.00343 -0.01616
V10 0.00473 0.00254 -0.01206
V11 -0.00705 0.01181 -0.08244
V12 -0.00199 -0.00772 -0.01520
Sn1 -0.01051 0.02474 -0.03007
Sn2 0.00498 -0.00327 -0.01000
Nb1 0.00125 0.00429 -0.02581
Nb2 -0.00088 0.00440 -0.12030
Nb3 -0.00029 -0.02508 0.01405
Nb4 0.00076 -0.00691 0.01231
O1 -0.01542 -0.00077 0.00799
O2 0.00264 -0.00393 -0.00363
O3 -0.00570 -0.01670 0.01189
O4 0.08891 -0.19212 -0.30766
O5 -0.00017 -0.00359 0.00808
O6 -0.00022 -0.00456 0.00678
O7 -0.00721 0.00571 0.00197
O8 0.00373 -0.00206 0.00117
O9 0.00245 0.02267 -0.00096
O10 -0.01699 -0.00139 -0.05012
O11 0.00045 0.00250 -0.00993
O12 -0.06882 -0.04890 -0.05719
O13 -0.00444 -0.00113 0.00306
O14 -0.00211 0.00527 0.01296
O15 0.05326 -0.01225 -0.01668
O16 -0.00829 0.01160 0.03059
O17 0.00973 -0.00156 -0.00633
O18 0.00392 -0.00114 -0.00049
O19 0.00528 -0.01580 -0.05945
O20 -0.00021 0.00277 -0.01132
O21 -0.02314 0.00269 -0.00146
O22 -0.00275 0.00131 -0.00632
O23 0.00140 0.01465 -0.01390
O24 -0.00139 -0.00361 0.00484
O25 -0.00003 -0.00212 -0.00527
O26 -0.00376 0.00175 0.00687
O27 -0.00326 -0.00364 0.00161
O28 0.00225 -0.00141 -0.02870
O29 0.01524 -0.00165 0.00758
O30 0.00549 -0.01121 0.03017
O31 0.00772 0.01248 0.01049
O32 -0.00279 0.00493 0.01913
O33 0.00185 0.00260 0.00510
O34 0.00097 -0.00479 0.01125
O35 0.00095 0.00135 0.00369
O36 0.00387 0.00146 0.00304
O37 -0.00787 -0.01747 0.01309
O38 0.00265 0.00896 -0.00053
O39 0.00155 -0.00362 0.01107
O40 0.02119 -0.00135 0.01207
O41 0.00625 0.00296 -0.00185
O42 0.00055 0.00013 0.00190

V4 moved by 0.01500 0.00000 0.00000
V1 0.00882 -0.00876 0.00468
V2 0.00042 -0.00775 0.01915
V3 0.00443 -0.04953 0.00445
V4 -0.29247 0.04481 0.02352
V5 0.16589 -0.04662 -0.01920
V6 0.00787 0.01825 0.00377
V7 0.02917 0.08631 0.00849
V8 0.01170 -0.00436 -0.01075
V9 0.00613 0.00159 0.00167
V10 0.00784 -0.00134 -0.00476
V11 0.00343 -0.00544 0.03542
V12 -0.00490 -0.00059 0.00997
Sn1 -0.00776 0.00338 -0.01934
Sn2 -0.00611 0.00325 -0.01311
Nb1 -0.00274 -0.00970 0.00601
Nb2 0.00049 0.00386 -0.00541
Nb3 0.00726 -0.00164 -0.00997
Nb4 0.00928 -0.02954 -0.00726
O1 -0.00217 -0.00170 -0.00061
O2 -0.00497 -0.00227 -0.01934
O3 -0.00224 0.00183 0.00394
O4 -0.00080 0.00347 0.00577
O5 -0.00088 0.00019 -0.00085
O6 -0.00177 -0.00002 0.00035
O7 -0.00730 0.00206 0.00108
O8 0.00488 0.00024 -0.00375
O9 -0.00253 0.00131 -0.00282
O10 -0.00018 0.00660 -0.00053
O11 -0.01116 0.00270 0.01061
O12 -0.01907 0.00542 0.00015
O13 0.00060 0.00385 0.00353
O14 0.00147 0.00070 -0.00656
O15 0.02331 -0.00544 -0.00199
O16 0.01911 -0.01621 -0.01447
O17 0.10704 0.03297 0.01930
O18 -0.00467 -0.00110 0.01656
O19 0.02993 -0.01476 -0.02302
O20 0.02141 -0.00956 -0.00867
O21 0.00489 0.00119 0.00016
O22 -0.06906 0.01299 0.00482
O23 -0.01209 -0.01609 0.00620
O24 -0.00160 -0.00077 0.00115
O25 0.02100 -0.01162 -0.01008
O26 0.00414 -0.00346 0.00113
O27 -0.00093 -0.00488 0.00268
O28 -0.00124 0.00009 0.00514
O29 -0.00816 0.00105 -0.00042
O30 -0.00157 -0.00129 0.00061
O31 0.00518 -0.00498 -0.00336
O32 0.00316 -0.00253 -0.00676
O33 -0.01319 0.00527 -0.00487
O34 -0.00151 -0.00284 -0.00317
O35 -0.00492 0.00217 0.00089
O36 -0.00397 0.00118 0.00128
O37 0.00021 0.01230 -0.00738
O38 0.00249 0.00730 -0.00343
O39 -0.00073 -0.00040 0.00110
O40 0.00529 0.00357 0.00253
O41 -0.02398 -0.00953 -0.00096
O42 -0.00215 0.00480 0.00678

V4 moved by -0.01500 0.00000 0.00000
V1 -0.01637 0.00263 -0.00664
V2 0.00608 0.00318 -0.01969
V3 -0.00647 0.05102 0.00016
V4 0.27687 -0.05846 -0.02882
V5 -0.18369 0.05305 0.02327
V6 0.00260 -0.02594 -0.00137
V7 -0.02848 -0.07879 -0.00752
V8 -0.01102 0.00357 0.01393
V9 -0.01261 -0.00176 -0.00318
V10 0.00177 -0.00200 0.00420
V11 -0.00447 0.01471 -0.03644
V12 0.00600 -0.00052 -0.00871
Sn1 0.00895 -0.00378 0.01944
Sn2 0.00806 -0.00268 0.01416
Nb1 0.00295 -0.00209 -0.00989
Nb2 -0.00502 0.00774 0.00661
Nb3 -0.00847 -0.00960 0.00493
Nb4 -0.00646 0.02517 0.00315
O1 0.00307 -0.00218 0.00075
O2 0.00439 0.00366 0.01492
O3 0.00954 0.00034 -0.00178
O4 0.00262 -0.00732 -0.00804
O5 -0.00051 0.00022 0.00114
O6 0.00066 -0.00114 -0.00309
O7 0.00273 0.00118 0.00165
O8 0.00157 0.00391 0.00344
O9 -0.00164 0.00205 -0.00460
O10 0.00102 0.00083 0.00101
O11 0.01344 -0.00341 -0.00638
O12 0.02298 -0.00506 -0.00056
O13 -0.00579 -0.00314 -0.00144
O14 -0.00241 0.00377 0.00668
O15 -0.01923 0.00429 0.00224
O16 -0.01915 0.01549 0.01428
O17 -0.08758 -0.02646 -0.01546
O18 0.00498 -0.00073 -0.01670
O19 -0.02939 0.01364 0.02202
O20 -0.01968 0.00901 0.00954
O21 -0.01728 0.00334 0.00136
O22 0.07188 -0.01774 -0.00726
O23 0.00690 0.01497 -0.00733
O24 0.00012 0.00326 -0.00121
O25 -0.01758 0.01211 0.01355
O26 -0.00238 0.00138 -0.00155
O27 -0.00331 0.00452 -0.00083
O28 0.00185 0.00347 -0.00482
O29 0.01075 -0.00335 0.00181
O30 0.00026 -0.00134 -0.00321
O31 0.00262 0.00813 0.00600
O32 -0.00059 -0.00002 0.00595
O33 0.01250 -0.00688 0.00322
O34 0.00061 0.00017 0.00600
O35 0.00141 0.00130 0.00083
O36 0.00730 0.00230 -0.00153
O37 -0.00532 -0.00864 0.00505
O38 -0.00126 -0.00273 0.00362
O39 0.00063 -0.00018 0.00090
O40 -0.00370 -0.00517 -0.00364
O41 0.02182 0.00797 0.00028
O42 0.00096 -0.00124 -0.00433

V4 moved by 0.00254 0.01478 -0.00002
V1 -0.00396 -0.01669 0.00361
V2 -0.00140 0.01716 -0.07525
V3 -0.03763 0.06266 0.00516
V4 -0.00081 -0.34970 -0.03897
V5 0.07239 -0.05261 -0.01192
V6 0.02722 0.02616 0.00607
V7 0.04112 0.07029 0.01045
V8 -0.00335 -0.00869 -0.01364
V9 -0.00985 -0.01083 0.00073
V10 0.00503 0.00609 0.00587
V11 -0.01527 0.01655 -0.07104
V12 0.00315 0.01399 -0.00685
Sn1 0.00237 -0.01543 0.02286
Sn2 0.00572 -0.01481 0.03076
Nb1 0.00506 0.00560 -0.01507
Nb2 -0.00228 0.01469 0.00635
Nb3 -0.00387 -0.00809 -0.01262
Nb4 -0.03132 0.08302 0.00986
O1 0.00167 -0.00439 0.00015
O2 -0.00311 -0.00066 -0.01589
O3 0.00857 0.00156 -0.00338
O4 0.00417 -0.01017 -0.01233
O5 -0.00049 0.00116 -0.00041
O6 -0.00145 0.00295 -0.00052
O7 0.01378 -0.00187 0.00693
O8 0.00372 0.01291 0.00087
O9 -0.00297 -0.00645 -0.00054
O10 -0.00536 -0.02241 0.00821
O11 -0.00364 0.00811 0.00520
O12 0.00650 0.00600 0.00264
O13 -0.00627 -0.00556 -0.00369
O14 -0.00336 0.00790 0.01877
O15 -0.00566 -0.00743 -0.00185
O16 -0.00441 0.03557 0.02380
O17 0.05459 0.04904 0.01288
O18 -0.00234 0.00006 0.01235
O19 -0.01386 0.03224 0.01051
O20 -0.00304 0.04952 0.01400
O21 -0.01990 -0.00524 -0.00042
O22 -0.04873 0.02334 0.00357
O23 -0.01212 -0.03731 0.01231
O24 -0.00186 -0.00818 0.00341
O25 -0.01193 0.05162 0.02372
O26 0.00085 0.00822 0.00342
O27 -0.00662 0.00879 0.00607
O28 -0.00152 -0.00037 0.00320
O29 0.01692 -0.00448 0.00474
O30 -0.00118 0.00187 -0.00030
O31 0.00289 0.01872 0.00451
O32 -0.00092 0.00048 0.01072
O33 -0.00538 0.00991 -0.00421
O34 -0.00127 -0.00103 -0.00320
O35 -0.00084 0.00051 0.00056
O36 0.01030 0.00321 -0.00405
O37 -0.00723 -0.02139 0.01042
O38 -0.00466 -0.02125 0.00952
O39 0.00058 0.00096 0.00078
O40 -0.00297 -0.00664 -0.00522
O41 0.00398 -0.00355 -0.00029
O42 0.00228 -0.00561 -0.01326

V4 moved by -0.00254 -0.01478 0.00002
V1 -0.00345 0.01049 -0.00582
V2 0.00799 -0.02207 0.07620
V3 0.03492 -0.06182 -0.00010
V4 -0.00632 0.34668 0.03605
V5 -0.08871 0.05881 0.01580
V6 -0.01710 -0.03326 -0.00367
V7 -0.04058 -0.06362 -0.00944
V8 0.00414 0.00778 0.01714
V9 0.00343 0.01076 -0.00208
V10 0.00459 -0.00945 -0.00655
V11 0.01408 -0.00731 0.07002
V12 -0.00205 -0.01526 0.00823
Sn1 -0.00127 0.01514 -0.02304
Sn2 -0.00380 0.01552 -0.03023
Nb1 -0.00495 -0.01736 0.01130
Nb2 -0.00225 -0.00318 -0.00523
Nb3 0.00265 -0.00288 0.00736
Nb4 0.03537 -0.08864 -0.01458
O1 -0.00082 0.00053 -0.00003
O2 0.00252 0.00221 0.01140
O3 -0.00131 0.00062 0.00561
O4 -0.00236 0.00646 0.01014
O5 -0.00094 -0.00072 0.00073
O6 0.00034 -0.00415 -0.00216
O7 -0.01856 0.00516 -0.00435
O8 0.00262 -0.00893 -0.00117
O9 -0.00120 0.00980 -0.00685
O10 0.00623 0.02995 -0.00778
O11 0.00592 -0.00897 -0.00059
O12 -0.00260 -0.00545 -0.00307
O13 0.00111 0.00630 0.00583
O14 0.00245 -0.00350 -0.01879
O15 0.00984 0.00644 0.00206
O16 0.00213 -0.03313 -0.02644
O17 -0.04592 -0.04894 -0.01100
O18 0.00272 -0.00173 -0.01269
O19 0.01293 -0.03284 -0.01078
O20 0.00619 -0.05518 -0.01022
O21 0.00791 0.00982 0.00198
O22 0.05365 -0.02737 -0.00551
O23 0.00697 0.03642 -0.01350
O24 0.00038 0.01074 -0.00351
O25 0.01652 -0.05255 -0.02240
O26 0.00081 -0.01039 -0.00383
O27 0.00257 -0.00926 -0.00430
O28 0.00215 0.00381 -0.00275
O29 -0.01441 0.00218 -0.00340
O30 -0.00013 -0.00452 -0.00231
O31 0.00500 -0.01561 -0.00188
O32 0.00350 -0.00300 -0.01160
O33 0.00458 -0.01147 0.00231
O34 0.00037 -0.00175 0.00594
O35 -0.00266 0.00296 0.00116
O36 -0.00708 0.00026 0.00384
O37 0.00217 0.02511 -0.01275
O38 0.00593 0.02603 -0.00946
O39 -0.00065 -0.00158 0.00123
O40 0.00462 0.00509 0.00413
O41 -0.00666 0.00164 -0.00045
O42 -0.00351 0.00922 0.01591

V4 moved by 0.00292 0.00331 0.01434
V1 0.00697 -0.00349 0.01018
V2 0.00690 -0.02335 0.03676
V3 -0.02592 0.05214 -0.06011
V4 -0.02053 -0.11308 -0.32722
V5 0.05314 -0.03284 -0.02970
V6 0.02010 0.01852 -0.01117
V7 0.02471 0.05077 -0.00716
V8 -0.00438 -0.01126 -0.00148
V9 -0.00123 0.00102 0.00766
V10 0.00307 -0.00038 0.01286
V11 0.00866 -0.01998 0.04551
V12 0.00411 0.00068 0.01482
Sn1 -0.00326 -0.00049 0.04833
Sn2 -0.00020 -0.00052 0.05714
Nb1 0.00394 -0.00637 0.01478
Nb2 -0.00256 0.00879 0.01586
Nb3 -0.00452 -0.01071 -0.00396
Nb4 -0.01446 0.06430 -0.06961
O1 -0.00025 -0.00225 -0.00200
O2 -0.00209 -0.00326 -0.00787
O3 0.00600 -0.00161 -0.00496
O4 0.00411 -0.00672 -0.00119
O5 -0.00091 0.00040 -0.00882
O6 -0.00191 0.00261 -0.01103
O7 -0.00709 0.00268 -0.00190
O8 -0.00811 0.00252 -0.01026
O9 -0.00200 0.00238 -0.00563
O10 -0.00596 -0.01685 0.01337
O11 -0.00117 0.00207 0.00884
O12 0.00899 0.00656 0.00970
O13 -0.00556 -0.00686 -0.00589
O14 0.00080 -0.00009 -0.01441
O15 -0.00411 -0.00639 0.00426
O16 -0.00002 -0.00308 0.03225
O17 0.03970 0.02185 0.03556
O18 -0.00204 0.00126 0.01438
O19 -0.01209 0.00234 0.07710
O20 0.00015 -0.00139 0.04677
O21 -0.01793 -0.00420 0.00731
O22 -0.03277 0.01056 0.02002
O23 -0.01162 -0.02888 0.01644
O24 -0.00037 0.00299 -0.00215
O25 -0.00720 0.02075 0.09316
O26 0.01056 0.00820 -0.00560
O27 0.00451 0.00656 -0.00422
O28 -0.00002 0.00261 0.01146
O29 -0.00662 0.00135 -0.00231
O30 -0.00239 0.00141 -0.01167
O31 -0.00441 0.00373 -0.00800
O32 0.00282 -0.00388 -0.01162
O33 -0.00285 0.00296 0.00037
O34 -0.00108 -0.00482 0.00150
O35 -0.00246 0.00178 -0.00127
O36 0.00754 0.00032 -0.00602
O37 0.00001 0.01378 -0.00847
O38 0.00218 0.00953 -0.00474
O39 0.00024 -0.00031 -0.00779
O40 -0.00273 -0.00668 -0.00726
O41 0.00184 -0.00396 0.00676
O42 0.00179 -0.00365 0.00234

V4 moved by -0.00292 -0.00331 -0.01434
V1 -0.01423 -0.00260 -0.01237
V2 -0.00033 0.01840 -0.03688
V3 0.02361 -0.05113 0.06452
V4 0.01690 0.10928 0.32848
V5 -0.06939 0.03896 0.03368
V6 -0.00978 -0.02550 0.01376
V7 -0.02454 -0.04434 0.00796
V8 0.00526 0.01050 0.00511
V9 -0.00524 -0.00114 -0.00900
V10 0.00657 -0.00305 -0.01347
V11 -0.00986 0.02963 -0.04648
V12 -0.00295 -0.00181 -0.01360
Sn1 0.00416 0.00024 -0.04770
Sn2 0.00219 0.00109 -0.05758
Nb1 -0.00386 -0.00546 -0.01861
Nb2 -0.00200 0.00283 -0.01479
Nb3 0.00329 -0.00044 -0.00145
Nb4 0.01794 -0.06960 0.06619
O1 0.00112 -0.00163 0.00215
O2 0.00152 0.00471 0.00355
O3 0.00128 0.00373 0.00717
O4 -0.00229 0.00298 -0.00090
O5 -0.00053 0.00001 0.00918
O6 0.00077 -0.00374 0.00837
O7 0.00236 0.00058 0.00460
O8 0.01424 0.00161 0.00983
O9 -0.00217 0.00094 -0.00174
O10 0.00680 0.02428 -0.01291
O11 0.00340 -0.00284 -0.00429
O12 -0.00498 -0.00611 -0.01008
O13 0.00041 0.00768 0.00806
O14 -0.00174 0.00456 0.01453
O15 0.00834 0.00536 -0.00399
O16 -0.00063 0.00295 -0.03308
O17 -0.03422 -0.02189 -0.03476
O18 0.00245 -0.00301 -0.01484
O19 0.00932 -0.00081 -0.07459
O20 0.00160 -0.00005 -0.04575
O21 0.00591 0.00885 -0.00591
O22 0.03776 -0.01421 -0.02221
O23 0.00652 0.02807 -0.01773
O24 -0.00111 -0.00044 0.00204
O25 0.01321 -0.02537 -0.09612
O26 -0.00903 -0.01056 0.00523
O27 -0.00857 -0.00685 0.00604
O28 0.00058 0.00087 -0.01095
O29 0.00923 -0.00365 0.00364
O30 0.00109 -0.00408 0.00906
O31 0.01245 -0.00076 0.01072
O32 -0.00025 0.00133 0.01080
O33 0.00207 -0.00453 -0.00236
O34 0.00019 0.00212 0.00116
O35 -0.00105 0.00170 0.00298
O36 -0.00437 0.00321 0.00583
O37 -0.00510 -0.01011 0.00614
O38 -0.00092 -0.00489 0.00492
O39 -0.00032 -0.00030 0.00980
O40 0.00435 0.00504 0.00613
O41 -0.00442 0.00213 -0.00757
O42 -0.00301 0.00727 0.00012

V5 moved by 0.01500 0.00000 0.00000
V1 -0.00946 -0.00072 -0.00542
V2 0.00690 -0.00048 -0.00473
V3 0.02392 0.02216 0.01147
V4 0.17350 0.04901 0.01550
V5 -0.39039 0.05618 0.01704
V6 -0.03129 -0.06493 -0.00341
V7 -0.01466 -0.03218 -0.00709
V8 -0.00008 -0.01155 0.01576
V9 -0.01626 0.00746 -0.00186
V10 0.00317 -0.00323 0.00544
V11 0.00236 0.01102 -0.00938
V12 0.00217 -0.00117 -0.00177
Sn1 0.00396 0.00049 0.00346
Sn2 0.00674 0.00133 0.00244
Nb1 0.00129 -0.00668 -0.00715
Nb2 -0.00381 0.00374 0.00726
Nb3 -0.00887 -0.00597 0.01413
Nb4 0.03557 0.02124 0.00500
O1 0.00168 -0.00196 -0.00006
O2 0.00198 0.00104 0.00395
O3 0.00514 0.00167 0.00041
O4 0.00093 -0.00442 -0.00748
O5 -0.00049 -0.00045 -0.00027
O6 -0.00014 -0.00109 -0.00445
O7 -0.00107 0.00142 0.00227
O8 0.00252 0.00268 0.00205
O9 -0.00102 0.00496 -0.00614
O10 0.00697 0.01008 -0.00263
O11 0.02453 0.00071 -0.00410
O12 0.01268 0.00630 0.00009
O13 -0.00454 0.00001 0.00071
O14 -0.00103 0.00255 0.00183
O15 -0.00665 0.00254 0.00154
O16 -0.01056 -0.00560 0.00265
O17 -0.05454 -0.00333 -0.00469
O18 0.00194 0.00114 -0.00348
O19 -0.01399 -0.00352 -0.00136
O20 -0.01065 -0.00411 0.00323
O21 -0.01351 0.00743 0.00190
O22 0.22276 -0.08441 -0.04331
O23 0.00082 0.00023 -0.00097
O24 0.00032 0.00442 -0.00222
O25 -0.01328 -0.00161 -0.00097
O26 -0.00351 -0.00173 -0.00223
O27 -0.00372 -0.00042 -0.00087
O28 0.00570 0.00581 -0.01155
O29 0.00604 -0.00147 0.00127
O30 -0.00026 -0.00130 -0.00637
O31 0.00362 0.00057 0.00478
O32 0.00076 -0.00117 0.00069
O33 0.02471 0.00066 0.01379
O34 0.00386 0.00206 0.01047
O35 0.00109 0.00167 0.00064
O36 0.00255 0.00102 -0.00106
O37 -0.00351 0.00014 0.00054
O38 -0.00008 0.00157 0.00078
O39 0.00110 -0.00107 0.00038
O40 -0.00060 -0.00110 -0.00121
O41 0.02772 0.01342 0.00006
O42 -0.00099 -0.00102 -0.00527

V5 moved by -0.01500 0.00000 0.00000
V1 0.00235 -0.00575 0.00310
V2 -0.00040 -0.00428 0.00507
V3 -0.02668 -0.02099 -0.00701
V4 -0.17611 -0.05445 -0.01774
V5 0.35277 -0.03967 -0.00832
V6 0.04166 0.05733 0.00587
V7 0.01547 0.03987 0.00812
V8 0.00096 0.01048 -0.01237
V9 0.00973 -0.00749 0.00048
V10 0.00645 -0.00013 -0.00618
V11 -0.00355 -0.00163 0.00821
V12 -0.00104 -0.00007 0.00317
Sn1 -0.00290 -0.00090 -0.00341
Sn2 -0.00480 -0.00070 -0.00191
Nb1 -0.00118 -0.00501 0.00328
Nb2 -0.00069 0.00787 -0.00614
Nb3 0.00756 -0.00459 -0.01963
Nb4 -0.03227 -0.02633 -0.00919
O1 -0.00087 -0.00191 0.00019
O2 -0.00267 0.00041 -0.00867
O3 0.00221 0.00050 0.00181
O4 0.00091 0.00062 0.00530
O5 -0.00102 0.00098 0.00064
O6 -0.00099 -0.00008 0.00192
O7 -0.00385 0.00183 0.00039
O8 0.00371 0.00144 -0.00236
O9 -0.00319 -0.00176 -0.00113
O10 -0.00620 -0.00273 0.00312
O11 -0.02187 -0.00165 0.00839
O12 -0.00868 -0.00587 -0.00048
O13 -0.00064 0.00075 0.00144
O14 0.00011 0.00186 -0.00186
O15 0.01106 -0.00363 -0.00129
O16 0.01019 0.00424 -0.00267
O17 0.05467 0.00362 0.00648
O18 -0.00163 -0.00281 0.00345
O19 0.01425 0.00145 -0.00042
O20 0.01215 0.00374 -0.00288
O21 0.00147 -0.00283 -0.00041
O22 -0.19426 0.06982 0.03674
O23 -0.00610 -0.00130 -0.00014
O24 -0.00179 -0.00188 0.00212
O25 0.01649 0.00225 0.00466
O26 0.00517 -0.00050 0.00182
O27 -0.00029 0.00000 0.00271
O28 -0.00504 -0.00224 0.01181
O29 -0.00336 -0.00085 0.00007
O30 -0.00104 -0.00135 0.00369
O31 0.00430 0.00258 -0.00205
O32 0.00182 -0.00137 -0.00149
O33 -0.02477 -0.00229 -0.01568
O34 -0.00475 -0.00471 -0.00772
O35 -0.00458 0.00181 0.00109
O36 0.00058 0.00253 0.00092
O37 -0.00160 0.00346 -0.00284
O38 0.00137 0.00319 -0.00067
O39 -0.00113 0.00040 0.00164
O40 0.00225 -0.00049 0.00008
O41 -0.02944 -0.01541 -0.00099
O42 -0.00026 0.00468 0.00789

V5 moved by 0.00254 0.01478 -0.00002
V1 -0.00001 -0.01903 -0.00165
V2 0.00788 0.00112 -0.00717
V3 0.07992 0.05969 0.01675
V4 -0.02056 -0.04121 -0.01440
V5 -0.02295 -0.33746 -0.00977
V6 -0.02229 0.04770 0.00843
V7 -0.02495 0.03934 0.00464
V8 -0.00625 0.00695 -0.01987
V9 -0.00015 -0.01764 0.00266
V10 0.00594 0.00099 0.01114
V11 0.00405 0.00816 -0.01023
V12 0.00147 0.00318 0.00180
Sn1 0.00182 -0.00636 0.00743
Sn2 0.00076 -0.00499 0.00468
Nb1 -0.00016 -0.00194 0.00028
Nb2 -0.00127 0.00907 0.01348
Nb3 -0.00724 0.00270 -0.02732
Nb4 0.06972 0.04633 0.00649
O1 0.00216 -0.00254 -0.00106
O2 0.00177 0.00045 -0.00920
O3 0.00669 0.00503 -0.00056
O4 0.00110 -0.01342 -0.02117
O5 -0.00211 0.00359 0.00155
O6 -0.00153 0.00133 -0.00106
O7 -0.00547 0.00101 0.00407
O8 0.00030 0.00525 -0.00050
O9 -0.00270 -0.00555 -0.00222
O10 -0.00525 -0.03175 0.01239
O11 0.00569 0.03538 0.00250
O12 -0.01632 0.05680 -0.00344
O13 -0.00399 0.00092 -0.00061
O14 -0.00058 0.00249 0.00076
O15 -0.00635 -0.00237 0.00195
O16 -0.00421 0.00404 0.00727
O17 0.02070 0.01954 0.00333
O18 0.00135 -0.00005 0.00819
O19 -0.00922 0.01314 -0.00468
O20 -0.00397 0.00579 0.00544
O21 -0.01224 0.00158 0.00077
O22 -0.02777 0.03727 0.00890
O23 -0.00548 -0.03213 0.01160
O24 -0.00158 -0.00513 0.00109
O25 -0.00498 0.01275 0.00082
O26 0.00300 0.00035 0.00100
O27 0.00050 0.00303 0.00196
O28 0.00271 0.00053 0.00995
O29 -0.00041 -0.00198 0.00298
O30 -0.00176 0.00042 -0.00126
O31 0.00294 0.00595 0.00153
O32 0.00130 -0.00132 0.00019
O33 0.00037 0.03732 -0.00144
O34 0.00228 -0.00241 -0.00855
O35 0.00003 0.00117 -0.00059
O36 0.00462 0.00531 -0.00061
O37 -0.00397 -0.00462 0.00114
O38 -0.00053 -0.00347 0.00213
O39 -0.00169 0.00331 0.00175
O40 -0.00192 -0.00137 -0.00309
O41 0.00136 0.05416 -0.00205
O42 -0.00052 -0.00637 -0.01847

V5 moved by -0.00254 -0.01478 0.00002
V1 -0.00742 0.01252 -0.00049
V2 -0.00148 -0.00578 0.00745
V3 -0.08104 -0.05797 -0.01204
V4 0.01839 0.03584 0.01213
V5 0.00912 0.34282 0.01384
V6 0.03400 -0.05444 -0.00611
V7 0.02423 -0.03231 -0.00357
V8 0.00694 -0.00834 0.02321
V9 -0.00622 0.01781 -0.00394
V10 0.00366 -0.00437 -0.01198
V11 -0.00512 0.00096 0.00922
V12 -0.00034 -0.00440 -0.00037
Sn1 -0.00069 0.00592 -0.00746
Sn2 0.00113 0.00570 -0.00403
Nb1 0.00028 -0.00977 -0.00410
Nb2 -0.00320 0.00253 -0.01219
Nb3 0.00612 -0.01328 0.02196
Nb4 -0.06738 -0.05167 -0.01081
O1 -0.00134 -0.00132 0.00118
O2 -0.00228 0.00106 0.00455
O3 0.00062 -0.00285 0.00273
O4 0.00067 0.00960 0.01894
O5 0.00064 -0.00308 -0.00123
O6 0.00042 -0.00251 -0.00149
O7 0.00068 0.00223 -0.00147
O8 0.00601 -0.00117 0.00025
O9 -0.00149 0.00880 -0.00510
O10 0.00589 0.03877 -0.01177
O11 -0.00338 -0.03611 0.00186
O12 0.02236 -0.04671 0.00435
O13 -0.00118 -0.00018 0.00276
O14 -0.00033 0.00191 -0.00080
O15 0.01084 0.00139 -0.00166
O16 0.00375 -0.00510 -0.00730
O17 -0.01656 -0.02042 -0.00220
O18 -0.00094 -0.00149 -0.00823
O19 0.00941 -0.01486 0.00294
O20 0.00560 -0.00631 -0.00507
O21 -0.00005 0.00285 0.00072
O22 0.03124 -0.04002 -0.01082
O23 0.00037 0.03123 -0.01282
O24 0.00011 0.00772 -0.00120
O25 0.00830 -0.01229 0.00290
O26 -0.00136 -0.00251 -0.00147
O27 -0.00457 -0.00347 -0.00011
O28 -0.00228 0.00275 -0.00957
O29 0.00303 -0.00029 -0.00160
O30 0.00045 -0.00303 -0.00146
O31 0.00502 -0.00272 0.00105
O32 0.00127 -0.00122 -0.00105
O33 -0.00101 -0.03887 -0.00040
O34 -0.00331 -0.00041 0.01130
O35 -0.00353 0.00230 0.00233
O36 -0.00147 -0.00187 0.00041
O37 -0.00113 0.00828 -0.00346
O38 0.00182 0.00822 -0.00202
O39 0.00162 -0.00398 0.00025
O40 0.00355 -0.00021 0.00195
O41 -0.00774 -0.06593 -0.00003
O42 -0.00068 0.01007 0.02122

V5 moved by 0.00292 0.00331 0.01434
V1 -0.02618 0.02734 0.05008
V2 -0.00272 -0.00928 0.00121
V3 0.03192 0.02991 -0.00250
V4 0.00142 -0.01324 -0.02682
V5 -0.05653 -0.07955 -0.25937
V6 -0.00515 0.01896 -0.02374
V7 -0.01430 0.02225 -0.02656
V8 0.01969 -0.06586 0.04051
V9 -0.01962 0.02972 0.04745
V10 0.00191 -0.00983 0.01908
V11 -0.00808 -0.00246 -0.00210
V12 0.00064 0.00191 0.00861
Sn1 0.00474 0.00543 0.01302
Sn2 0.00801 0.00641 0.01259
Nb1 -0.00163 -0.00368 0.01122
Nb2 -0.00287 0.00048 0.02293
Nb3 0.01772 -0.07627 0.03918
Nb4 0.02997 0.02198 -0.01393
O1 0.00076 -0.00229 -0.00182
O2 0.00522 -0.00804 0.00457
O3 -0.00307 -0.00614 -0.00688
O4 0.00201 -0.00553 -0.00557
O5 0.00286 -0.00639 -0.01366
O6 -0.00146 0.00496 -0.02605
O7 0.01008 0.00565 -0.00039
O8 0.01465 0.00342 -0.00406
O9 0.00151 0.01961 -0.01838
O10 -0.00207 -0.01330 0.00823
O11 -0.00165 0.02201 0.04284
O12 -0.00284 0.01044 0.02578
O13 -0.00356 -0.00098 -0.00123
O14 0.00040 0.00019 -0.01250
O15 0.00055 -0.00104 0.00380
O16 -0.00002 0.00070 0.01259
O17 0.00792 0.00481 0.01795
O18 -0.00382 0.00954 0.01561
O19 -0.00837 0.00262 0.00617
O20 -0.00035 0.00066 0.01078
O21 -0.01110 0.00195 0.00465
O22 0.00227 0.00392 0.01309
O23 -0.00408 -0.01605 0.00844
O24 0.00379 0.02017 -0.01216
O25 -0.00464 0.00204 0.00865
O26 -0.01297 -0.00258 -0.00717
O27 -0.01410 0.00128 -0.00464
O28 -0.00326 0.01085 0.02223
O29 0.01374 0.00147 -0.00118
O30 -0.00151 0.00331 -0.02666
O31 0.01026 0.00392 -0.00210
O32 0.00215 -0.00349 -0.00875
O33 0.01419 0.01909 0.03224
O34 0.00346 -0.01011 0.00537
O35 -0.00057 0.00149 -0.00149
O36 -0.00576 -0.00457 -0.00731
O37 -0.00163 0.00806 -0.00419
O38 0.00155 0.00680 -0.00202
O39 0.00437 -0.00542 -0.01320
O40 -0.00075 -0.00216 -0.00296
O41 0.00641 0.01455 0.03173
O42 0.00054 0.00040 -0.00121

V5 moved by -0.00292 -0.00331 -0.01434
V1 0.01812 -0.03300 -0.05103
V2 0.00898 0.00457 -0.00137
V3 -0.03386 -0.02869 0.00687
V4 -0.00395 0.00784 0.02446
V5 0.04290 0.08530 0.26410
V6 0.01622 -0.02478 0.02631
V7 0.01406 -0.01565 0.02711
V8 -0.01931 0.06606 -0.03763
V9 0.01373 -0.03038 -0.04966
V10 0.00773 0.00647 -0.01942
V11 0.00716 0.01156 0.00155
V12 0.00041 -0.00307 -0.00737
Sn1 -0.00354 -0.00569 -0.01324
Sn2 -0.00626 -0.00586 -0.01165
Nb1 0.00176 -0.00807 -0.01475
Nb2 -0.00165 0.01111 -0.02192
Nb3 -0.01833 0.06356 -0.04409
Nb4 -0.02666 -0.02673 0.01005
O1 0.00013 -0.00160 0.00198
O2 -0.00562 0.00938 -0.00875
O3 0.01023 0.00818 0.00894
O4 -0.00028 0.00165 0.00355
O5 -0.00421 0.00676 0.01383
O6 0.00030 -0.00608 0.02322
O7 -0.01455 -0.00226 0.00301
O8 -0.00802 0.00052 0.00386
O9 -0.00563 -0.01602 0.01082
O10 0.00274 0.02024 -0.00759
O11 0.00310 -0.02250 -0.03101
O12 0.00742 -0.00924 -0.02606
O13 -0.00161 0.00173 0.00329
O14 -0.00132 0.00424 0.01240
O15 0.00418 0.00009 -0.00353
O16 -0.00039 -0.00161 -0.01300
O17 -0.00421 -0.00553 -0.01671
O18 0.00427 -0.01135 -0.01603
O19 0.00857 -0.00429 -0.00755
O20 0.00197 -0.00129 -0.00996
O21 -0.00111 0.00249 -0.00316
O22 0.00152 -0.00765 -0.01599
O23 -0.00108 0.01515 -0.00962
O24 -0.00530 -0.01780 0.01212
O25 0.00794 -0.00148 -0.00534
O26 0.01483 0.00037 0.00677
O27 0.00973 -0.00164 0.00648
O28 0.00359 -0.00733 -0.02110
O29 -0.01143 -0.00386 0.00253
O30 0.00022 -0.00597 0.02404
O31 -0.00246 -0.00070 0.00455
O32 0.00045 0.00093 0.00787
O33 -0.01675 -0.01957 -0.04171
O34 -0.00456 0.00736 -0.00308
O35 -0.00298 0.00199 0.00316
O36 0.00899 0.00817 0.00726
O37 -0.00348 -0.00438 0.00178
O38 -0.00025 -0.00208 0.00221
O39 -0.00447 0.00489 0.01520
O40 0.00238 0.00058 0.00190
O41 -0.00862 -0.01824 -0.03234
O42 -0.00173 0.00320 0.00345

V6 moved by 0.01500 0.00000 0.00000
V1 -0.00106 -0.00156 -0.00189
V2 0.00930 -0.00399 0.00899
V3 -0.01080 0.05977 -0.03917
V4 0.00196 0.01976 0.00903
V5 -0.04403 -0.01910 0.00336
V6 -0.62684 0.02332 0.03421
V7 0.00628 -0.00521 0.00420
V8 0.00462 -0.00454 0.00054
V9 -0.00427 -0.00467 0.00547
V10 0.01135 -0.00208 -0.00164
V11 -0.00584 0.00401 0.00601
V12 0.00000 -0.00258 0.00173
Sn1 -0.00081 0.00220 -0.00339
Sn2 0.00372 0.00539 -0.00695
Nb1 -0.01202 -0.00413 -0.00600
Nb2 -0.00303 0.00412 -0.00957
Nb3 -0.00816 -0.00537 -0.00380
Nb4 0.22885 0.06066 0.01935
O1 -0.00133 -0.00180 0.00057
O2 -0.00133 0.00134 -0.00352
O3 0.00204 -0.00077 0.00265
O4 -0.00012 0.00074 0.01524
O5 -0.00088 -0.00015 0.00072
O6 0.00036 -0.00184 -0.00170
O7 -0.00692 0.00299 0.00328
O8 0.00313 0.00058 -0.00058
O9 -0.00126 0.00519 -0.00435
O10 0.07950 0.05743 0.01890
O11 0.00199 -0.00017 0.00330
O12 -0.00829 -0.00715 -0.00130
O13 -0.00170 0.00013 0.00623
O14 0.00000 0.00176 -0.00338
O15 0.00954 -0.00102 0.00199
O16 0.00295 -0.00779 -0.00344
O17 -0.00003 -0.00230 -0.00065
O18 -0.00261 0.00278 0.00175
O19 0.00810 -0.01242 0.00053
O20 -0.00993 -0.00887 -0.01081
O21 0.36383 -0.10230 -0.04259
O22 0.03929 -0.03515 -0.01029
O23 -0.01691 0.00537 -0.00492
O24 -0.00137 0.00127 0.00018
O25 -0.01349 -0.01655 0.00003
O26 0.00054 -0.00190 -0.00009
O27 -0.00347 -0.00271 0.00055
O28 0.03087 -0.00101 -0.01108
O29 0.00247 -0.00285 -0.00107
O30 -0.00001 -0.00239 0.00046
O31 0.00546 0.00077 0.00152
O32 0.00139 -0.00098 -0.00048
O33 -0.00066 0.00255 -0.00241
O34 0.04251 -0.01463 0.02439
O35 -0.00372 0.00181 0.00085
O36 -0.00112 0.00221 -0.00052
O37 0.00359 0.00883 -0.00109
O38 0.00069 0.00423 -0.00174
O39 0.00018 -0.00063 -0.00063
O40 0.00340 -0.00009 0.00060
O41 -0.05805 -0.00115 -0.00163
O42 -0.01784 0.00063 0.00410

V6 moved by -0.01500 0.00000 0.00000
V1 -0.00641 -0.00464 -0.00026
V2 -0.00286 -0.00071 -0.00853
V3 0.00870 -0.05846 0.04338
V4 -0.00331 -0.02435 -0.01099
V5 0.02889 0.02547 0.00067
V6 0.59748 -0.01532 -0.02734
V7 -0.00571 0.01169 -0.00304
V8 -0.00392 0.00362 0.00286
V9 -0.00186 0.00450 -0.00686
V10 -0.00167 -0.00125 0.00079
V11 0.00466 0.00514 -0.00694
V12 0.00110 0.00136 -0.00040
Sn1 0.00189 -0.00259 0.00328
Sn2 -0.00184 -0.00467 0.00743
Nb1 0.01193 -0.00735 0.00230
Nb2 -0.00145 0.00753 0.01048
Nb3 0.00730 -0.00605 -0.00203
Nb4 -0.22674 -0.06573 -0.02316
O1 0.00213 -0.00207 -0.00043
O2 0.00072 0.00018 -0.00105
O3 0.00522 0.00289 -0.00044
O4 0.00190 -0.00449 -0.01713
O5 -0.00055 0.00059 -0.00040
O6 -0.00147 0.00068 -0.00090
O7 0.00205 0.00027 -0.00069
O8 0.00327 0.00350 0.00036
O9 -0.00294 -0.00198 -0.00294
O10 -0.07856 -0.05422 -0.01812
O11 0.00011 -0.00053 0.00097
O12 0.01194 0.00737 0.00081
O13 -0.00333 0.00061 -0.00406
O14 -0.00089 0.00263 0.00323
O15 -0.00529 0.00039 -0.00190
O16 -0.00324 0.00642 0.00335
O17 0.00298 0.00148 0.00180
O18 0.00297 -0.00441 -0.00204
O19 -0.00763 0.01034 -0.00228
O20 0.01129 0.00842 0.01102
O21 -0.33649 0.09647 0.03993
O22 -0.03461 0.03133 0.00822
O23 0.01167 -0.00627 0.00375
O24 -0.00013 0.00121 -0.00021
O25 0.01657 0.01713 0.00364
O26 0.00119 -0.00026 -0.00034
O27 -0.00055 0.00233 0.00131
O28 -0.02949 0.00410 0.01034
O29 0.00014 0.00056 0.00240
O30 -0.00130 -0.00027 -0.00296
O31 0.00251 0.00245 0.00110
O32 0.00119 -0.00155 -0.00032
O33 -0.00015 -0.00418 0.00065
O34 -0.04183 0.01079 -0.02090
O35 0.00015 0.00166 0.00087
O36 0.00422 0.00126 0.00037
O37 -0.00860 -0.00512 -0.00109
O38 0.00061 0.00052 0.00185
O39 -0.00027 0.00002 0.00263
O40 -0.00173 -0.00150 -0.00170
O41 0.05329 0.00014 0.00137
O42 0.01681 0.00296 -0.00164

V6 moved by 0.00254 0.01478 -0.00002
V1 -0.00451 0.00678 0.00016
V2 0.00350 -0.00554 0.00307
V3 0.00192 0.13621 -0.07608
V4 0.02188 0.02729 0.01302
V5 -0.07494 0.06118 0.02305
V6 -0.07073 -0.44158 0.03260
V7 -0.00658 0.01150 -0.00096
V8 0.00061 0.01180 0.00410
V9 -0.01085 0.01827 -0.02581
V10 0.00416 -0.00522 -0.00052
V11 -0.00150 0.02297 0.00972
V12 -0.00016 -0.00273 -0.00235
Sn1 -0.00094 0.00511 -0.00974
Sn2 0.00226 0.00495 -0.00598
Nb1 0.00357 -0.02762 -0.00939
Nb2 -0.00403 0.00464 -0.02105
Nb3 -0.00219 -0.01506 0.01451
Nb4 0.00985 -0.03787 0.00001
O1 -0.00096 -0.00178 0.00162
O2 -0.00011 -0.00218 0.00486
O3 0.00127 -0.00340 0.00414
O4 -0.00195 0.00167 0.02869
O5 0.00010 -0.00208 0.00213
O6 -0.00086 -0.00019 0.00118
O7 -0.00318 0.00313 0.00090
O8 0.00438 0.00003 0.00051
O9 -0.00052 0.00749 -0.00477
O10 0.10313 0.21716 0.02655
O11 0.00271 -0.00295 -0.01233
O12 -0.02445 -0.03229 -0.00582
O13 -0.00549 0.00231 0.00329
O14 -0.00091 0.00348 0.00600
O15 0.02130 -0.00538 0.00161
O16 0.00347 -0.01829 -0.00275
O17 0.00337 -0.01284 -0.00340
O18 0.00047 -0.00420 -0.00751
O19 0.01315 -0.02811 0.00208
O20 -0.00090 0.00070 -0.00445
O21 -0.02084 0.05345 0.00092
O22 0.02410 -0.06028 -0.02068
O23 -0.00841 0.01158 -0.00516
O24 -0.00054 0.00274 -0.00030
O25 -0.00169 -0.00202 0.00127
O26 0.00150 -0.00394 -0.00023
O27 -0.00315 -0.00241 0.00068
O28 0.00695 0.02766 0.02700
O29 -0.00007 -0.00516 -0.00270
O30 0.00108 -0.00627 0.00585
O31 -0.00015 -0.00914 0.00240
O32 0.00099 -0.00158 0.00029
O33 0.00491 -0.01102 0.00948
O34 -0.00283 0.04115 -0.01936
O35 0.00151 0.00389 0.00237
O36 0.00636 0.00202 0.00315
O37 -0.00126 0.00426 -0.01045
O38 0.00145 0.00659 -0.00068
O39 -0.00086 0.00015 0.00579
O40 0.00397 -0.00092 0.00246
O41 0.00650 0.04503 0.00438
O42 -0.00484 0.00687 0.00267

V6 moved by -0.00254 -0.01478 0.00002
V1 -0.00300 -0.01300 -0.00224
V2 0.00299 0.00081 -0.00282
V3 -0.00398 -0.13606 0.08118
V4 -0.02259 -0.03216 -0.01495
V5 0.05788 -0.05418 -0.01871
V6 0.09939 0.46532 -0.03146
V7 0.00694 -0.00459 0.00200
V8 -0.00006 -0.01255 -0.00071
V9 0.00438 -0.01875 0.02428
V10 0.00547 0.00195 -0.00018
V11 0.00038 -0.01396 -0.01097
V12 0.00129 0.00156 0.00360
Sn1 0.00205 -0.00554 0.00973
Sn2 -0.00030 -0.00442 0.00660
Nb1 -0.00355 0.01641 0.00580
Nb2 -0.00044 0.00707 0.02202
Nb3 0.00132 0.00346 -0.02042
Nb4 -0.00823 0.03249 -0.00416
O1 0.00176 -0.00210 -0.00148
O2 -0.00049 0.00368 -0.00941
O3 0.00601 0.00554 -0.00196
O4 0.00369 -0.00534 -0.03062
O5 -0.00154 0.00254 -0.00182
O6 -0.00030 -0.00093 -0.00377
O7 -0.00175 0.00015 0.00175
O8 0.00203 0.00408 -0.00075
O9 -0.00370 -0.00434 -0.00252
O10 -0.11587 -0.23818 -0.02449
O11 -0.00049 0.00230 0.01641
O12 0.02804 0.03233 0.00524
O13 0.00037 -0.00154 -0.00122
O14 0.00000 0.00092 -0.00611
O15 -0.01717 0.00447 -0.00140
O16 -0.00389 0.01708 0.00272
O17 -0.00034 0.01196 0.00452
O18 -0.00003 0.00244 0.00717
O19 -0.01279 0.02597 -0.00390
O20 0.00234 -0.00091 0.00481
O21 0.00655 -0.04902 0.00072
O22 -0.01910 0.05740 0.01861
O23 0.00344 -0.01265 0.00403
O24 -0.00097 -0.00035 0.00028
O25 0.00486 0.00291 0.00243
O26 0.00019 0.00181 -0.00019
O27 -0.00085 0.00210 0.00117
O28 -0.00702 -0.02517 -0.02678
O29 0.00274 0.00291 0.00411
O30 -0.00239 0.00363 -0.00834
O31 0.00807 0.01238 0.00031
O32 0.00158 -0.00093 -0.00101
O33 -0.00558 0.00938 -0.01109
O34 0.00157 -0.04506 0.02136
O35 -0.00508 -0.00046 -0.00067
O36 -0.00321 0.00149 -0.00338
O37 -0.00396 -0.00070 0.00852
O38 -0.00016 -0.00190 0.00084
O39 0.00079 -0.00071 -0.00381
O40 -0.00231 -0.00068 -0.00357
O41 -0.00888 -0.04705 -0.00510
O42 0.00389 -0.00329 -0.00016

V6 moved by 0.00292 0.00331 0.01434
V1 -0.00904 0.00700 0.01197
V2 0.00226 -0.00258 0.02054
V3 -0.00500 0.02097 -0.03285
V4 0.00725 0.01195 -0.01038
V5 -0.03284 0.02020 -0.01935
V6 -0.07748 -0.07914 -0.37123
V7 0.00297 0.00322 -0.00560
V8 0.00242 -0.00183 0.00165
V9 0.02764 -0.07024 0.04512
V10 0.01494 0.00273 0.01931
V11 0.00022 0.01238 -0.00269
V12 -0.00042 -0.00912 0.01267
Sn1 0.00503 0.01147 0.01222
Sn2 -0.00112 -0.00755 0.00212
Nb1 -0.02307 0.03436 0.08564
Nb2 -0.01243 -0.01981 0.01672
Nb3 -0.03929 0.05905 0.14440
Nb4 0.02091 -0.00883 -0.02988
O1 0.00402 -0.00138 -0.00142
O2 0.00029 -0.00036 -0.00146
O3 0.00097 0.00017 -0.00125
O4 0.00033 0.00645 0.01129
O5 -0.00056 0.00165 -0.00887
O6 0.00583 -0.00776 -0.03123
O7 0.02330 -0.00008 -0.00376
O8 0.00434 -0.00030 -0.00316
O9 0.00630 0.03933 -0.02722
O10 0.03067 0.04786 0.04255
O11 0.01178 -0.02191 0.00451
O12 -0.00226 -0.00709 0.00124
O13 0.00904 -0.00084 -0.00489
O14 0.00370 -0.00665 -0.03958
O15 0.00388 -0.00002 0.00314
O16 0.00242 -0.00795 0.01172
O17 0.00288 -0.00361 0.00287
O18 -0.00072 0.00040 0.00425
O19 0.00342 -0.00890 0.00450
O20 -0.00518 -0.00184 0.00775
O21 0.02491 0.00607 0.02448
O22 0.01174 -0.01666 0.01166
O23 -0.00651 -0.00026 0.00205
O24 -0.00101 -0.00033 -0.00157
O25 0.00089 -0.00159 0.01148
O26 0.00223 -0.00080 -0.00050
O27 -0.03026 -0.01998 -0.01159
O28 0.03691 -0.02982 0.05623
O29 -0.00172 -0.00174 -0.00044
O30 -0.00645 0.01497 -0.02278
O31 0.01368 0.01386 -0.00029
O32 0.00215 -0.00307 -0.00882
O33 -0.00260 0.00408 0.01107
O34 0.01625 0.00000 0.07339
O35 -0.01625 -0.00069 -0.00572
O36 -0.01736 0.00165 -0.00682
O37 -0.00326 -0.01103 -0.00371
O38 -0.00211 0.01034 -0.00792
O39 -0.00012 0.00017 -0.02207
O40 0.00095 0.00336 -0.00189
O41 -0.00316 0.01588 0.02113
O42 -0.00630 0.00423 0.01134

V6 moved by -0.00292 -0.00331 -0.01434
V1 0.00145 -0.01292 -0.01414
V2 0.00418 -0.00200 -0.02041
V3 0.00264 -0.01848 0.03622
V4 -0.00846 -0.01682 0.00814
V5 0.01717 -0.01419 0.02269
V6 0.09311 0.06676 0.37453
V7 -0.00276 0.00382 0.00640
V8 -0.00179 0.00109 0.00209
V9 -0.03399 0.07047 -0.04683
V10 -0.00553 -0.00608 -0.01951
V11 -0.00151 -0.00330 0.00198
V12 0.00154 0.00770 -0.01135
Sn1 -0.00385 -0.01153 -0.01244
Sn2 0.00306 0.00819 -0.00127
Nb1 0.02344 -0.04616 -0.08979
Nb2 0.00768 0.03089 -0.01572
Nb3 0.03693 -0.06821 -0.14591
Nb4 -0.01904 0.00335 0.02559
O1 -0.00312 -0.00246 0.00157
O2 -0.00085 0.00178 -0.00279
O3 0.00628 0.00193 0.00351
O4 0.00143 -0.01007 -0.01285
O5 -0.00087 -0.00120 0.00914
O6 -0.00683 0.00644 0.02832
O7 -0.02749 0.00329 0.00632
O8 0.00205 0.00429 0.00295
O9 -0.01028 -0.03537 0.01943
O10 -0.03052 -0.04160 -0.04126
O11 -0.00933 0.02065 0.00009
O12 0.00594 0.00726 -0.00166
O13 -0.01424 0.00159 0.00685
O14 -0.00461 0.01105 0.03936
O15 0.00066 -0.00103 -0.00281
O16 -0.00276 0.00659 -0.01188
O17 0.00008 0.00276 -0.00171
O18 0.00115 -0.00220 -0.00476
O19 -0.00292 0.00663 -0.00602
O20 0.00662 0.00152 -0.00691
O21 -0.03979 -0.00059 -0.02358
O22 -0.00740 0.01299 -0.01337
O23 0.00133 -0.00080 -0.00314
O24 -0.00046 0.00285 0.00139
O25 0.00232 0.00247 -0.00780
O26 -0.00055 -0.00135 0.00001
O27 0.02569 0.01914 0.01320
O28 -0.03536 0.03275 -0.04420
O29 0.00440 -0.00061 0.00171
O30 0.00512 -0.01756 0.02008
O31 -0.00579 -0.01075 0.00288
O32 0.00042 0.00055 0.00800
O33 0.00183 -0.00569 -0.01279
O34 -0.01891 0.00120 -0.08436
O35 0.01289 0.00419 0.00743
O36 0.02053 0.00174 0.00658
O37 -0.00180 0.01496 0.00140
O38 0.00328 -0.00550 0.00795
O39 0.00004 -0.00083 0.02394
O40 0.00072 -0.00486 0.00083
O41 0.00146 -0.01803 -0.02215
O42 0.00538 -0.00065 -0.00917

V7 moved by 0.01500 0.00000 0.00000
V1 -0.00416 -0.01608 0.00899
V2 -0.00317 -0.00266 0.00095
V3 0.19201 0.05310 0.02942
V4 0.02832 0.03378 0.01039
V5 -0.02294 -0.01986 -0.00476
V6 0.01110 -0.01112 0.00476
V7 -0.62815 0.04932 0.00366
V8 -0.00480 0.00110 0.00663
V9 -0.00068 0.00226 0.00007
V10 0.00351 -0.00407 -0.00972
V11 0.00667 0.00244 0.01387
V12 -0.01093 0.00575 0.00695
Sn1 0.00288 0.00372 -0.00792
Sn2 0.00040 0.00294 0.00216
Nb1 0.00053 -0.00891 0.00088
Nb2 0.00505 0.00641 0.00463
Nb3 0.00288 -0.00831 -0.00457
Nb4 -0.00909 0.05432 -0.04609
O1 -0.00053 -0.00220 -0.00139
O2 0.05107 -0.01049 0.02756
O3 0.00011 0.00170 0.00006
O4 -0.01255 -0.00502 -0.00382
O5 -0.00043 0.00044 -0.00388
O6 -0.00074 0.00049 -0.00132
O7 -0.00025 -0.00030 -0.00032
O8 0.00806 0.00457 0.00069
O9 -0.00285 0.00091 -0.00323
O10 -0.01253 0.00668 -0.00232
O11 0.00150 0.00271 0.00285
O12 -0.06983 -0.00916 -0.00581
O13 -0.00045 0.00044 0.00143
O14 -0.00023 0.00240 -0.00064
O15 0.38815 -0.11876 -0.02114
O16 -0.01276 -0.00549 -0.01448
O17 0.02012 -0.03112 -0.00786
O18 0.02032 -0.00425 -0.02078
O19 -0.01607 -0.01089 -0.00024
O20 0.00334 -0.01159 0.00108
O21 0.00366 0.00278 0.00234
O22 -0.00308 -0.00237 -0.00072
O23 0.07113 0.04753 0.02162
O24 0.00056 0.00660 -0.00126
O25 0.00787 -0.01314 0.00055
O26 -0.00114 -0.00334 -0.00198
O27 -0.00238 -0.00082 0.00130
O28 -0.00279 0.00521 0.00133
O29 -0.00331 0.00049 0.00110
O30 -0.00020 -0.00177 -0.00408
O31 0.00303 -0.00135 -0.00043
O32 0.00259 -0.00248 -0.00650
O33 0.00174 -0.00239 0.00027
O34 -0.00099 -0.00121 0.00154
O35 -0.00390 0.00194 0.00144
O36 0.00010 -0.00039 0.00001
O37 -0.00245 0.00582 -0.00440
O38 0.00529 0.00568 0.00065
O39 -0.00036 -0.00035 0.00061
O40 0.00424 -0.00073 0.00238
O41 -0.01024 -0.00676 -0.00174
O42 -0.00223 0.00591 0.01926

V7 moved by -0.01500 0.00000 0.00000
V1 -0.00371 0.01036 -0.01137
V2 0.00972 -0.00189 -0.00075
V3 -0.19268 -0.05179 -0.02504
V4 -0.02926 -0.03921 -0.01254
V5 0.00719 0.02489 0.00847
V6 -0.00087 0.00465 -0.00244
V7 0.67238 -0.06029 -0.00388
V8 0.00532 -0.00190 -0.00309
V9 -0.00576 -0.00236 -0.00147
V10 0.00608 0.00070 0.00910
V11 -0.00784 0.00678 -0.01516
V12 0.01239 -0.00738 -0.00597
Sn1 -0.00171 -0.00417 0.00802
Sn2 0.00151 -0.00225 -0.00156
Nb1 -0.00040 -0.00280 -0.00476
Nb2 -0.00968 0.00512 -0.00333
Nb3 -0.00404 -0.00265 -0.00058
Nb4 0.01238 -0.05863 0.04179
O1 0.00149 -0.00163 0.00154
O2 -0.05301 0.01267 -0.03211
O3 0.00729 0.00049 0.00210
O4 0.01428 0.00132 0.00183
O5 -0.00101 0.00000 0.00436
O6 -0.00032 -0.00176 -0.00132
O7 -0.00454 0.00354 0.00296
O8 -0.00188 -0.00064 -0.00091
O9 -0.00131 0.00244 -0.00421
O10 0.01335 0.00063 0.00283
O11 0.00078 -0.00350 0.00146
O12 0.07455 0.00910 0.00507
O13 -0.00476 0.00029 0.00071
O14 -0.00070 0.00200 0.00062
O15 -0.42621 0.13215 0.02254
O16 0.01250 0.00437 0.01465
O17 -0.01821 0.03051 0.00902
O18 -0.02050 0.00279 0.02116
O19 0.01649 0.00900 -0.00146
O20 -0.00193 0.01117 -0.00063
O21 -0.01573 0.00137 -0.00069
O22 0.00728 -0.00102 -0.00119
O23 -0.07697 -0.04563 -0.02271
O24 -0.00204 -0.00405 0.00115
O25 -0.00476 0.01372 0.00313
O26 0.00277 0.00117 0.00155
O27 -0.00177 0.00039 0.00053
O28 0.00341 -0.00187 -0.00093
O29 0.00598 -0.00278 0.00029
O30 -0.00110 -0.00088 0.00145
O31 0.00485 0.00453 0.00307
O32 -0.00006 -0.00001 0.00588
O33 -0.00246 0.00079 -0.00201
O34 0.00010 -0.00159 0.00126
O35 0.00044 0.00154 0.00028
O36 0.00315 0.00390 -0.00019
O37 -0.00265 -0.00220 0.00214
O38 -0.00410 -0.00103 -0.00068
O39 0.00027 -0.00027 0.00144
O40 -0.00278 -0.00084 -0.00357
O41 0.00776 0.00501 0.00104
O42 0.00105 -0.00235 -0.01684

V7 moved by 0.00254 0.01478 -0.00002
V1 -0.01584 0.01647 -0.02820
V2 0.00153 0.01797 0.00187
V3 0.00474 -0.03798 0.00486
V4 0.08447 0.05624 0.02102
V5 -0.04522 0.04064 0.01775
V6 -0.00206 0.00464 0.00106
V7 -0.06295 -0.42185 0.04731
V8 0.00062 -0.01490 0.00441
V9 -0.00189 0.00785 -0.00083
V10 0.00352 -0.00130 -0.02711
V11 0.00256 -0.00092 0.00976
V12 0.00263 -0.01754 -0.00419
Sn1 0.00535 0.00403 -0.01026
Sn2 -0.00021 0.00337 -0.00180
Nb1 0.00138 -0.00740 -0.00599
Nb2 -0.00321 -0.00019 -0.00182
Nb3 -0.00004 0.00672 0.00016
Nb4 0.00232 0.14450 -0.09807
O1 0.00336 0.00087 0.00152
O2 0.00091 0.03641 -0.03091
O3 0.00768 0.00241 0.00440
O4 -0.00254 0.00516 0.00275
O5 -0.00126 0.00141 0.00503
O6 0.00183 -0.00659 0.00692
O7 -0.00188 -0.00345 -0.00240
O8 0.00017 -0.00603 0.00433
O9 -0.00175 0.00325 -0.00361
O10 -0.00480 0.01464 -0.00338
O11 0.00634 -0.00909 0.00841
O12 0.00874 0.02738 0.00212
O13 0.00018 -0.00176 0.00308
O14 -0.00105 0.00140 0.00181
O15 -0.03623 0.05584 -0.00383
O16 -0.00741 0.00876 -0.01258
O17 -0.03143 -0.00940 -0.01201
O18 0.00009 0.01547 0.02065
O19 -0.01019 0.00919 0.00294
O20 0.00604 -0.03051 0.00633
O21 0.01639 -0.00255 0.00242
O22 -0.00464 -0.01243 -0.00524
O23 0.09220 0.15140 0.04175
O24 0.00084 0.00628 0.00085
O25 0.01450 -0.03559 -0.00334
O26 0.00378 0.00047 -0.00042
O27 -0.00293 -0.00436 0.00116
O28 0.00052 -0.00231 -0.00889
O29 -0.00323 0.00095 0.00043
O30 -0.00157 -0.00035 0.00328
O31 0.00360 -0.00006 0.00095
O32 0.00087 -0.00005 0.00289
O33 0.00170 -0.00128 -0.01054
O34 -0.00044 -0.00460 0.00834
O35 -0.00503 0.00179 0.00321
O36 -0.00013 -0.00287 0.00111
O37 -0.00139 0.00706 -0.00228
O38 0.00064 0.00175 -0.00742
O39 0.00018 -0.00219 0.00392
O40 -0.00099 0.00235 0.00211
O41 -0.02440 -0.02715 -0.00443
O42 -0.00496 0.00804 0.03871

V7 moved by -0.00254 -0.01478 0.00002
V1 0.00833 -0.02192 0.02580
V2 0.00493 -0.02252 -0.00120
V3 -0.00559 0.03940 -0.00012
V4 -0.08803 -0.06215 -0.02341
V5 0.03088 -0.03568 -0.01432
V6 0.01257 -0.01164 0.00143
V7 0.05014 0.41036 -0.04213
V8 -0.00004 0.01438 -0.00078
V9 -0.00444 -0.00800 -0.00061
V10 0.00610 -0.00208 0.02642
V11 -0.00373 0.01021 -0.01085
V12 -0.00130 0.01581 0.00503
Sn1 -0.00423 -0.00425 0.01018
Sn2 0.00207 -0.00264 0.00218
Nb1 -0.00130 -0.00434 0.00222
Nb2 -0.00143 0.01165 0.00290
Nb3 -0.00094 -0.01786 -0.00536
Nb4 0.00091 -0.14797 0.09304
O1 -0.00235 -0.00464 -0.00128
O2 -0.00107 -0.03359 0.02608
O3 -0.00027 -0.00027 -0.00216
O4 0.00420 -0.00894 -0.00498
O5 -0.00018 -0.00100 -0.00462
O6 -0.00293 0.00534 -0.00956
O7 -0.00299 0.00666 0.00495
O8 0.00600 0.00982 -0.00464
O9 -0.00241 0.00017 -0.00382
O10 0.00544 -0.00714 0.00380
O11 -0.00424 0.00830 -0.00420
O12 -0.00549 -0.02655 -0.00251
O13 -0.00534 0.00253 -0.00092
O14 0.00014 0.00297 -0.00192
O15 0.04309 -0.05707 0.00377
O16 0.00714 -0.01025 0.01253
O17 0.03390 0.00323 0.01218
O18 0.00056 -0.01669 -0.02035
O19 0.01050 -0.01162 -0.00469
O20 -0.00454 0.03027 -0.00613
O21 -0.02833 0.00709 -0.00095
O22 0.00902 0.00913 0.00342
O23 -0.08659 -0.13114 -0.04447
O24 -0.00232 -0.00374 -0.00092
O25 -0.01127 0.03641 0.00724
O26 -0.00216 -0.00272 0.00000
O27 -0.00118 0.00388 0.00065
O28 0.00001 0.00581 0.00937
O29 0.00589 -0.00326 0.00092
O30 0.00028 -0.00231 -0.00576
O31 0.00430 0.00318 0.00169
O32 0.00167 -0.00243 -0.00352
O33 -0.00256 -0.00041 0.00903
O34 -0.00048 0.00184 -0.00566
O35 0.00155 0.00168 -0.00148
O36 0.00331 0.00635 -0.00126
O37 -0.00371 -0.00340 -0.00004
O38 0.00072 0.00308 0.00727
O39 -0.00027 0.00156 -0.00185
O40 0.00254 -0.00393 -0.00315
O41 0.02178 0.02554 0.00375
O42 0.00378 -0.00448 -0.03618

V7 moved by 0.00292 0.00331 0.01434
V1 0.02350 -0.08318 0.05634
V2 0.00392 0.00441 -0.00521
V3 0.03214 0.00023 -0.01356
V4 0.03058 0.02466 -0.00523
V5 -0.02575 0.01295 -0.02190
V6 0.00807 -0.00496 -0.00439
V7 -0.11413 -0.03469 -0.41562
V8 -0.01959 0.04807 0.10189
V9 -0.00736 0.00904 0.01292
V10 -0.00320 -0.01857 0.01559
V11 0.00348 0.00189 0.01767
V12 -0.01915 0.03372 0.06698
Sn1 -0.00862 -0.00582 0.00020
Sn2 0.00638 0.01046 0.01525
Nb1 -0.00197 -0.01099 0.01330
Nb2 0.01169 0.01282 0.01726
Nb3 0.00282 -0.00928 -0.00720
Nb4 -0.00304 0.01449 -0.02758
O1 -0.01245 -0.00579 -0.00762
O2 0.03106 -0.01282 0.20858
O3 -0.01362 -0.00017 -0.00516
O4 -0.00527 0.00227 0.01119
O5 -0.00088 0.00017 -0.01962
O6 -0.00741 0.01554 -0.02204
O7 -0.00477 0.00159 0.00163
O8 0.02021 0.01912 -0.00116
O9 -0.00260 -0.00032 -0.00376
O10 -0.00318 0.00523 0.00142
O11 -0.00247 0.00721 0.01556
O12 -0.01071 0.01093 0.01687
O13 -0.00283 0.00228 -0.00109
O14 0.00116 0.00069 -0.01175
O15 0.04094 -0.00675 0.03571
O16 -0.00774 0.00100 -0.00118
O17 -0.00179 0.01051 0.02161
O18 0.02053 -0.03130 -0.03413
O19 -0.00336 -0.00429 0.01022
O20 0.00220 -0.01177 0.01409
O21 -0.00472 0.00288 0.00314
O22 0.00016 -0.00495 0.00241
O23 0.02223 0.02798 0.03567
O24 0.00510 0.02755 -0.01397
O25 0.00469 -0.01009 0.00385
O26 -0.02274 -0.01606 -0.01087
O27 -0.00025 0.00084 0.00139
O28 -0.00130 0.00435 0.00876
O29 0.01175 -0.00215 -0.00281
O30 0.00294 -0.00513 -0.02650
O31 0.00347 -0.00191 -0.00324
O32 0.00576 -0.00897 -0.02604
O33 0.00983 -0.01836 0.00137
O34 0.00027 -0.00277 0.00038
O35 0.00166 0.00205 -0.00108
O36 -0.00069 -0.00025 -0.00348
O37 -0.00283 0.01026 -0.00812
O38 -0.00038 -0.01130 -0.00049
O39 0.00137 0.00029 -0.00878
O40 0.01217 -0.00226 -0.00414
O41 -0.00486 -0.00608 0.00051
O42 -0.00038 0.00553 0.00603

V7 moved by -0.00292 -0.00331 -0.01434
V1 -0.03089 0.07671 -0.05825
V2 0.00275 -0.00886 0.00518
V3 -0.03330 0.00124 0.01843
V4 -0.03235 -0.02987 0.00332
V5 0.01056 -0.00752 0.02608
V6 0.00256 -0.00205 0.00704
V7 0.10717 0.04990 0.39478
V8 0.02097 -0.05029 -0.10104
V9 0.00108 -0.00947 -0.01429
V10 0.01302 0.01558 -0.01604
V11 -0.00465 0.00732 -0.01847
V12 0.01994 -0.03467 -0.06515
Sn1 0.00969 0.00541 -0.00047
Sn2 -0.00456 -0.01008 -0.01450
Nb1 0.00209 -0.00061 -0.01705
Nb2 -0.01603 -0.00120 -0.01643
Nb3 -0.00387 -0.00189 0.00158
Nb4 0.00628 -0.02071 0.02476
O1 0.01325 0.00189 0.00772
O2 -0.02761 0.00813 -0.18973
O3 0.02093 0.00242 0.00738
O4 0.00679 -0.00608 -0.01313
O5 -0.00059 0.00038 0.01994
O6 0.00632 -0.01677 0.01954
O7 -0.00013 0.00172 0.00110
O8 -0.01399 -0.01506 0.00089
O9 -0.00160 0.00356 -0.00354
O10 0.00405 0.00217 -0.00098
O11 0.00462 -0.00792 -0.01121
O12 0.01406 -0.01042 -0.01682
O13 -0.00236 -0.00155 0.00317
O14 -0.00209 0.00371 0.01176
O15 -0.03417 0.00485 -0.03419
O16 0.00737 -0.00231 0.00076
O17 0.00491 -0.01189 -0.01999
O18 -0.02048 0.03047 0.03028
O19 0.00372 0.00205 -0.01192
O20 -0.00080 0.01147 -0.01358
O21 -0.00769 0.00172 -0.00172
O22 0.00417 0.00155 -0.00440
O23 -0.02697 -0.02818 -0.03700
O24 -0.00675 -0.02558 0.01416
O25 -0.00159 0.01098 -0.00032
O26 0.02479 0.01418 0.01059
O27 -0.00388 -0.00128 0.00050
O28 0.00184 -0.00080 -0.00804
O29 -0.00941 -0.00010 0.00419
O30 -0.00430 0.00256 0.02408
O31 0.00445 0.00513 0.00583
O32 -0.00317 0.00644 0.02534
O33 -0.01084 0.01715 -0.00331
O34 -0.00122 0.00009 0.00207
O35 -0.00521 0.00141 0.00277
O36 0.00390 0.00385 0.00326
O37 -0.00223 -0.00671 0.00582
O38 0.00164 0.01564 0.00060
O39 -0.00147 -0.00089 0.01085
O40 -0.01046 0.00068 0.00316
O41 0.00251 0.00452 -0.00126
O42 -0.00077 -0.00208 -0.00406

V8 moved by 0.01500 0.00000 0.00000
V1 -0.00937 0.00231 0.00417
V2 0.00291 -0.00340 -0.00040
V3 0.00319 0.00539 0.00944
V4 0.01079 -0.00836 -0.00694
V5 -0.00836 -0.00378 0.02389
V6 0.00958 -0.00380 0.00272
V7 -0.00507 0.00462 -0.02057
V8 -0.37908 0.02344 0.08736
V9 -0.00439 -0.03867 -0.01844
V10 -0.00623 -0.00571 -0.00266
V11 0.20263 -0.03567 -0.00146
V12 0.00570 -0.00612 0.00795
Sn1 0.00284 0.00033 -0.00074
Sn2 0.03199 0.06901 0.00836
Nb1 0.00442 -0.00413 -0.00683
Nb2 -0.01470 0.00965 -0.01792
Nb3 -0.00197 -0.00367 -0.00178
Nb4 -0.00256 -0.00037 -0.00519
O1 0.00974 -0.00300 -0.00245
O2 0.00159 -0.00130 -0.00001
O3 0.00680 0.00429 0.00265
O4 0.00049 -0.00229 -0.00135
O5 -0.00472 -0.00386 -0.01429
O6 0.00012 -0.00038 -0.00393
O7 -0.00115 0.00165 0.00120
O8 0.00158 0.00094 -0.00075
O9 -0.00274 -0.00244 -0.00236
O10 -0.00097 0.00091 -0.00077
O11 0.00249 -0.00054 -0.00293
O12 0.00402 -0.00290 -0.00194
O13 -0.00529 -0.00082 0.00087
O14 -0.00115 0.00330 0.00194
O15 -0.00241 -0.00038 0.00167
O16 -0.01607 0.00813 -0.01739
O17 0.00338 -0.00343 0.00058
O18 0.06440 -0.05466 -0.09139
O19 -0.00112 -0.00036 -0.00208
O20 0.00001 0.00061 0.00097
O21 -0.01078 0.00282 0.00106
O22 -0.00156 -0.00007 -0.00300
O23 -0.00135 0.00187 0.00028
O24 0.02322 0.01893 -0.01152
O25 -0.00026 -0.01051 0.01642
O26 0.11912 0.03124 0.02300
O27 -0.00273 -0.00007 0.00095
O28 0.00031 0.00176 -0.00068
O29 -0.05907 0.03258 0.00210
O30 0.01641 -0.00534 0.00579
O31 -0.02065 0.01303 0.00627
O32 -0.00601 0.00090 -0.00159
O33 0.03765 -0.02928 0.01637
O34 -0.00069 0.00131 0.00058
O35 0.00299 -0.00107 0.00157
O36 0.02172 0.00272 0.00309
O37 -0.02052 -0.01523 0.00620
O38 0.00110 0.00467 -0.00103
O39 -0.00050 0.00146 0.00405
O40 -0.00358 -0.00159 -0.00053
O41 0.00277 0.00299 -0.00060
O42 0.00108 0.00237 0.00210

V8 moved by -0.01500 0.00000 0.00000
V1 0.00192 -0.00864 -0.00640
V2 0.00362 -0.00123 0.00049
V3 -0.00555 -0.00431 -0.00466
V4 -0.01194 0.00316 0.00511
V5 -0.00731 0.00937 -0.02025
V6 0.00102 -0.00301 -0.00013
V7 0.00503 0.00226 0.02034
V8 0.39345 -0.01447 -0.07985
V9 -0.00236 0.03808 0.01737
V10 0.01490 0.00122 0.00230
V11 -0.19970 0.04377 0.00069
V12 -0.00455 0.00478 -0.00706
Sn1 -0.00173 -0.00078 0.00057
Sn2 -0.03033 -0.06931 -0.00779
Nb1 -0.00440 -0.00706 0.00253
Nb2 0.01006 0.00210 0.01862
Nb3 0.00084 -0.00723 -0.00353
Nb4 0.00597 -0.00478 0.00107
O1 -0.00890 -0.00088 0.00265
O2 -0.00212 0.00272 -0.00424
O3 0.00055 -0.00202 -0.00041
O4 0.00133 -0.00153 -0.00083
O5 0.00325 0.00442 0.01464
O6 -0.00124 -0.00067 0.00099
O7 -0.00373 0.00161 0.00146
O8 0.00475 0.00312 0.00052
O9 -0.00145 0.00558 -0.00498
O10 0.00175 0.00636 0.00119
O11 -0.00026 -0.00028 0.00742
O12 0.00026 0.00338 0.00161
O13 -0.00008 0.00166 0.00127
O14 0.00020 0.00117 -0.00183
O15 0.00660 -0.00064 -0.00124
O16 0.01538 -0.00923 0.01667
O17 -0.00062 0.00243 0.00055
O18 -0.06314 0.05284 0.09167
O19 0.00146 -0.00157 0.00032
O20 0.00141 -0.00098 -0.00055
O21 -0.00152 0.00173 0.00042
O22 0.00601 -0.00329 0.00113
O23 -0.00380 -0.00268 -0.00144
O24 -0.02501 -0.01597 0.01116
O25 0.00333 0.01125 -0.01278
O26 -0.13528 -0.04159 -0.02790
O27 -0.00135 -0.00036 0.00090
O28 0.00024 0.00168 0.00120
O29 0.06426 -0.03267 -0.00044
O30 -0.01818 0.00292 -0.00783
O31 0.02833 -0.00951 -0.00356
O32 0.00849 -0.00332 0.00112
O33 -0.03886 0.02661 -0.01809
O34 -0.00020 -0.00407 0.00203
O35 -0.00587 0.00445 0.00014
O36 -0.01848 0.00089 -0.00333
O37 0.01537 0.01798 -0.00812
O38 0.00017 -0.00002 0.00123
O39 0.00046 -0.00206 -0.00203
O40 0.00518 0.00004 -0.00049
O41 -0.00534 -0.00478 -0.00013
O42 -0.00229 0.00138 0.00057

V8 moved by 0.00254 0.01478 -0.00002
V1 -0.00343 0.00776 -0.00219
V2 0.00078 -0.00440 -0.00625
V3 -0.00530 -0.00205 0.00973
V4 -0.00258 -0.01093 -0.01071
V5 -0.01868 0.01113 -0.06215
V6 0.00201 0.00931 -0.00209
V7 0.00065 -0.01128 0.05011
V8 -0.04334 -0.40028 -0.15816
V9 -0.04053 0.07276 0.04516
V10 0.06217 0.12146 -0.02554
V11 0.08704 -0.04956 -0.00184
V12 0.00521 -0.00460 0.01058
Sn1 -0.00018 0.00471 0.00336
Sn2 0.03497 0.05659 0.01143
Nb1 0.00638 0.01808 -0.00572
Nb2 0.00193 -0.01390 0.04044
Nb3 0.00231 -0.00898 -0.01577
Nb4 0.00218 0.03220 0.01166
O1 -0.00890 0.00091 -0.00267
O2 -0.00291 0.00480 -0.01354
O3 -0.00032 -0.00614 -0.00247
O4 0.00268 -0.00352 -0.00870
O5 -0.00313 -0.00404 -0.00984
O6 0.00035 -0.01188 0.02622
O7 -0.00204 0.00184 0.00253
O8 0.00444 0.00038 -0.00015
O9 -0.00032 0.01462 -0.00219
O10 -0.00118 0.00100 -0.00091
O11 0.00088 -0.00467 0.01677
O12 -0.00187 0.00948 -0.00141
O13 0.00051 -0.01681 -0.00102
O14 0.00021 0.00174 0.00769
O15 0.00765 -0.00032 -0.00458
O16 -0.00670 0.00925 -0.00803
O17 -0.00170 0.01267 0.00290
O18 -0.04384 0.12661 0.15866
O19 -0.00069 0.00264 -0.00146
O20 0.00284 -0.00359 0.00113
O21 -0.00037 -0.00158 0.00013
O22 0.01647 -0.00642 0.00487
O23 -0.00375 -0.00608 -0.00510
O24 -0.02961 -0.00640 -0.01981
O25 0.00049 -0.01364 0.01406
O26 0.06533 0.05793 0.02793
O27 -0.00196 -0.00112 0.00257
O28 0.00016 0.00090 0.00300
O29 -0.05118 0.02446 0.00528
O30 0.00058 0.01081 -0.03265
O31 0.00753 0.01073 0.00221
O32 -0.00258 0.00154 -0.00204
O33 0.00355 0.04416 -0.01319
O34 0.00425 -0.01457 0.00474
O35 -0.03589 -0.00240 0.00295
O36 -0.01328 -0.02931 -0.01056
O37 -0.00150 0.00611 0.00023
O38 0.00152 0.00789 -0.00274
O39 0.00707 -0.01719 -0.00653
O40 0.00412 -0.00197 -0.00422
O41 -0.00923 -0.01357 0.00004
O42 0.00076 -0.01321 -0.02211

V8 moved by -0.00254 -0.01478 0.00002
V1 -0.00414 -0.01389 -0.00015
V2 0.00568 -0.00031 0.00630
V3 0.00305 0.00292 -0.00526
V4 0.00137 0.00614 0.00870
V5 0.00324 -0.00553 0.06647
V6 0.00859 -0.01627 0.00473
V7 -0.00055 0.01794 -0.05028
V8 0.05005 0.40100 0.15888
V9 0.03507 -0.07389 -0.04699
V10 -0.05238 -0.12347 0.02463
V11 -0.08755 0.05861 0.00100
V12 -0.00413 0.00343 -0.00934
Sn1 0.00133 -0.00505 -0.00366
Sn2 -0.03360 -0.05632 -0.01080
Nb1 -0.00638 -0.02995 0.00201
Nb2 -0.00655 0.02561 -0.03987
Nb3 -0.00340 -0.00206 0.01023
Nb4 0.00106 -0.03716 -0.01536
O1 0.00985 -0.00478 0.00286
O2 0.00241 -0.00345 0.00932
O3 0.00766 0.00831 0.00476
O4 -0.00088 -0.00026 0.00663
O5 0.00170 0.00448 0.01024
O6 -0.00146 0.01070 -0.02882
O7 -0.00275 0.00143 0.00016
O8 0.00192 0.00371 -0.00002
O9 -0.00389 -0.01138 -0.00507
O10 0.00199 0.00646 0.00135
O11 0.00136 0.00385 -0.01226
O12 0.00600 -0.00905 0.00106
O13 -0.00563 0.01754 0.00314
O14 -0.00111 0.00268 -0.00767
O15 -0.00344 -0.00067 0.00493
O16 0.00630 -0.01053 0.00797
O17 0.00444 -0.01381 -0.00167
O18 0.04189 -0.12755 -0.15295
O19 0.00103 -0.00458 -0.00020
O20 -0.00139 0.00310 -0.00065
O21 -0.01187 0.00611 0.00134
O22 -0.01202 0.00296 -0.00684
O23 -0.00135 0.00546 0.00380
O24 0.02726 0.01391 0.01533
O25 0.00270 0.01419 -0.01048
O26 -0.06935 -0.06130 -0.02988
O27 -0.00218 0.00070 -0.00068
O28 0.00039 0.00258 -0.00242
O29 0.05341 -0.02645 -0.00377
O30 -0.00199 -0.01343 0.03044
O31 0.00026 -0.00769 0.00036
O32 0.00514 -0.00408 0.00113
O33 -0.00219 -0.05169 0.01474
O34 -0.00524 0.01196 -0.00223
O35 0.03250 0.00582 -0.00129
O36 0.01644 0.03278 0.01036
O37 -0.00345 -0.00235 -0.00262
O38 -0.00023 -0.00314 0.00289
O39 -0.00724 0.01669 0.00870
O40 -0.00256 0.00037 0.00317
O41 0.00665 0.01182 -0.00084
O42 -0.00187 0.01680 0.02450

V8 moved by 0.00292 0.00331 0.01434
V1 0.00487 -0.00768 0.01703
V2 0.00201 -0.00746 0.01237
V3 0.00549 0.01069 0.01878
V4 -0.01121 -0.01822 -0.00214
V5 0.00326 -0.01964 0.03250
V6 0.00408 0.00194 0.00008
V7 0.00407 0.00211 0.10887
V8 0.01763 -0.26425 -0.60129
V9 -0.01629 0.01744 -0.05612
V10 -0.02391 -0.04631 -0.01278
V11 0.08025 -0.01864 -0.02384
V12 0.01030 0.00308 0.01884
Sn1 -0.00237 0.00389 0.01096
Sn2 0.02200 0.03800 -0.00587
Nb1 -0.00367 -0.00353 -0.01551
Nb2 0.00219 -0.00293 0.08811
Nb3 -0.00112 -0.01459 0.02147
Nb4 0.00183 0.01714 -0.01638
O1 -0.01786 -0.00232 -0.00781
O2 -0.00714 0.01145 -0.03226
O3 -0.00095 -0.00821 -0.00797
O4 0.00443 -0.00948 -0.02261
O5 -0.00313 -0.00442 -0.00867
O6 -0.00198 0.00355 -0.01324
O7 -0.00386 0.00172 -0.00151
O8 0.00146 0.00265 -0.00332
O9 0.00272 0.01940 -0.01671
O10 -0.00161 -0.00337 0.00117
O11 -0.00077 0.00348 -0.00957
O12 -0.01750 -0.00060 -0.00992
O13 -0.00668 0.00396 0.00402
O14 -0.00121 0.00385 -0.00143
O15 0.01036 -0.00208 -0.00861
O16 -0.00318 0.00320 0.00427
O17 0.01163 0.01626 -0.00631
O18 -0.10745 0.21510 0.36443
O19 -0.00043 0.00199 -0.00888
O20 0.00000 0.00491 -0.00802
O21 -0.00141 -0.00126 0.00030
O22 -0.00092 0.00219 -0.00403
O23 -0.00717 -0.02103 -0.00434
O24 0.01486 0.01861 0.04263
O25 0.00151 -0.00417 0.01663
O26 0.05857 0.03956 0.05662
O27 -0.00077 0.00123 -0.00148
O28 0.00174 -0.00127 -0.01198
O29 -0.05223 0.01399 0.02020
O30 0.00974 -0.01505 -0.03689
O31 -0.00383 0.00668 0.00862
O32 -0.00139 -0.00100 -0.00161
O33 -0.00330 0.01299 0.05732
O34 0.00204 -0.00507 0.01351
O35 0.01808 0.00143 0.00273
O36 0.00925 0.00006 0.00822
O37 -0.00688 -0.01090 0.01147
O38 0.00159 0.00896 -0.00571
O39 0.00060 0.00001 0.00714
O40 0.00614 -0.00476 -0.00885
O41 0.00011 0.00259 -0.00050
O42 -0.00257 0.00416 0.02791

V8 moved by -0.00292 -0.00331 -0.01434
V1 -0.01240 0.00134 -0.01924
V2 0.00446 0.00281 -0.01217
V3 -0.00748 -0.00974 -0.01435
V4 0.00970 0.01319 -0.00011
V5 -0.01856 0.02497 -0.02904
V6 0.00643 -0.00870 0.00234
V7 -0.00390 0.00457 -0.10741
V8 -0.00104 0.24644 0.57596
V9 0.01000 -0.01759 0.05562
V10 0.03368 0.04356 0.01216
V11 -0.08132 0.02768 0.02283
V12 -0.00933 -0.00430 -0.01756
Sn1 0.00353 -0.00432 -0.01104
Sn2 -0.02027 -0.03756 0.00680
Nb1 0.00369 -0.00824 0.01183
Nb2 -0.00656 0.01447 -0.08822
Nb3 0.00003 0.00368 -0.02696
Nb4 0.00147 -0.02169 0.01263
O1 0.01879 -0.00154 0.00804
O2 0.00659 -0.00997 0.02783
O3 0.00827 0.01049 0.01023
O4 -0.00264 0.00571 0.02059
O5 0.00171 0.00496 0.00895
O6 0.00085 -0.00473 0.01049
O7 -0.00094 0.00153 0.00418
O8 0.00492 0.00145 0.00311
O9 -0.00693 -0.01627 0.00948
O10 0.00240 0.01068 -0.00066
O11 0.00296 -0.00427 0.01411
O12 0.02128 0.00109 0.00941
O13 0.00151 -0.00320 -0.00189
O14 0.00032 0.00052 0.00129
O15 -0.00619 0.00111 0.00887
O16 0.00286 -0.00444 -0.00402
O17 -0.00869 -0.01691 0.00739
O18 0.09605 -0.19776 -0.33610
O19 0.00074 -0.00387 0.00721
O20 0.00147 -0.00535 0.00846
O21 -0.01072 0.00573 0.00119
O22 0.00530 -0.00567 0.00213
O23 0.00204 0.02021 0.00304
O24 -0.01685 -0.01545 -0.04280
O25 0.00164 0.00468 -0.01283
O26 -0.06115 -0.04280 -0.05687
O27 -0.00338 -0.00167 0.00332
O28 -0.00120 0.00474 0.01256
O29 0.05467 -0.01595 -0.01829
O30 -0.01054 0.01152 0.03292
O31 0.01167 -0.00362 -0.00612
O32 0.00399 -0.00157 0.00070
O33 0.00268 -0.01530 -0.05839
O34 -0.00296 0.00228 -0.01079
O35 -0.02144 0.00200 -0.00104
O36 -0.00617 0.00348 -0.00852
O37 0.00196 0.01475 -0.01383
O38 -0.00030 -0.00428 0.00587
O39 -0.00064 -0.00065 -0.00526
O40 -0.00458 0.00321 0.00779
O41 -0.00277 -0.00450 -0.00022
O42 0.00132 -0.00093 -0.02558

V9 moved by 0.01500 0.00000 0.00000
V1 0.00858 -0.00436 0.00647
V2 0.00609 -0.00221 -0.00633
V3 -0.00457 -0.00081 0.01326
V4 0.00869 -0.01080 0.00118
V5 -0.02072 0.00812 -0.01430
V6 0.00401 -0.01088 0.03544
V7 0.00264 0.00427 -0.00467
V8 -0.00045 -0.03865 -0.00293
V9 -0.32320 0.03528 0.00128
V10 0.02766 0.06307 0.00279
V11 0.02462 0.07997 0.01097
V12 0.01197 -0.00292 -0.00754
Sn1 -0.00753 0.00393 -0.02138
Sn2 0.13897 -0.03007 -0.01131
Nb1 0.00929 -0.04643 -0.00887
Nb2 -0.00435 -0.00478 0.03063
Nb3 -0.00582 -0.00469 0.00862
Nb4 0.01200 -0.00049 -0.02042
O1 -0.00939 -0.00089 -0.00101
O2 -0.00084 0.00105 -0.00132
O3 0.00763 -0.00242 -0.00424
O4 0.00257 -0.00334 -0.00877
O5 -0.01625 0.00640 -0.00215
O6 -0.00354 -0.00508 -0.01404
O7 -0.00533 0.00162 0.00137
O8 -0.00454 0.00166 0.00186
O9 0.00035 0.00902 -0.00852
O10 0.00287 0.01128 -0.00395
O11 0.00041 -0.00143 0.00372
O12 0.00555 0.00224 0.00058
O13 -0.03326 -0.00479 0.00096
O14 -0.00251 0.00627 0.00761
O15 -0.00138 -0.00016 -0.00035
O16 -0.00574 -0.00158 -0.01882
O17 -0.00197 -0.00043 0.00213
O18 -0.00105 0.00357 0.00726
O19 -0.00075 0.00022 -0.00129
O20 -0.00003 -0.00002 0.00336
O21 -0.01591 0.00356 -0.00113
O22 0.00945 -0.00559 -0.00402
O23 -0.00359 -0.00343 0.00178
O24 -0.00614 -0.00847 0.00467
O25 -0.01417 0.00539 0.01075
O26 -0.02375 0.00289 0.00129
O27 0.00224 0.00426 0.00443
O28 0.00259 -0.00185 -0.00985
O29 0.02233 -0.00675 -0.00031
O30 0.01925 -0.00960 -0.01415
O31 -0.00594 -0.02798 -0.00333
O32 -0.00279 -0.00158 0.01314
O33 0.02098 -0.00408 -0.00425
O34 0.02479 -0.01729 -0.00933
O35 0.01732 -0.00172 -0.00055
O36 0.11120 0.04697 0.02326
O37 -0.01092 -0.00913 0.00406
O38 -0.00008 0.00097 0.00076
O39 0.03175 -0.01563 -0.01578
O40 0.00294 -0.00518 0.00073
O41 0.00369 -0.00297 0.00108
O42 -0.00587 -0.00353 0.01952

V9 moved by -0.01500 0.00000 0.00000
V1 -0.01594 -0.00198 -0.00883
V2 0.00040 -0.00249 0.00652
V3 0.00221 0.00188 -0.00869
V4 -0.01003 0.00590 -0.00307
V5 0.00527 -0.00245 0.01779
V6 0.00644 0.00409 -0.03304
V7 -0.00246 0.00258 0.00557
V8 0.00159 0.03771 0.00658
V9 0.32891 -0.02880 0.00079
V10 -0.01809 -0.06678 -0.00356
V11 -0.02527 -0.06949 -0.01184
V12 -0.01077 0.00187 0.00854
Sn1 0.00855 -0.00431 0.02120
Sn2 -0.13713 0.03080 0.01198
Nb1 -0.00955 0.03449 0.00502
Nb2 -0.00006 0.01629 -0.02907
Nb3 0.00476 -0.00642 -0.01398
Nb4 -0.00866 -0.00461 0.01657
O1 0.01003 -0.00299 0.00112
O2 0.00026 0.00043 -0.00312
O3 -0.00041 0.00449 0.00645
O4 -0.00072 -0.00052 0.00647
O5 0.01477 -0.00601 0.00278
O6 0.00241 0.00401 0.01134
O7 0.00045 0.00164 0.00129
O8 0.01094 0.00244 -0.00206
O9 -0.00451 -0.00564 0.00111
O10 -0.00207 -0.00405 0.00447
O11 0.00176 0.00066 0.00079
O12 -0.00159 -0.00176 -0.00097
O13 0.02811 0.00579 0.00123
O14 0.00162 -0.00187 -0.00762
O15 0.00576 -0.00087 0.00061
O16 0.00536 0.00019 0.01865
O17 0.00482 -0.00036 -0.00097
O18 0.00140 -0.00523 -0.00752
O19 0.00111 -0.00216 -0.00045
O20 0.00147 -0.00036 -0.00301
O21 0.00384 0.00096 0.00257
O22 -0.00498 0.00215 0.00211
O23 -0.00160 0.00251 -0.00297
O24 0.00456 0.01097 -0.00473
O25 0.01724 -0.00472 -0.00739
O26 0.02506 -0.00530 -0.00184
O27 -0.00633 -0.00470 -0.00260
O28 -0.00205 0.00531 0.01044
O29 -0.01969 0.00437 0.00161
O30 -0.02068 0.00688 0.01139
O31 0.01765 0.03281 0.00641
O32 0.00528 -0.00106 -0.01367
O33 -0.02214 0.00291 0.00282
O34 -0.02600 0.01413 0.01224
O35 -0.02071 0.00527 0.00229
O36 -0.12279 -0.05132 -0.02726
O37 0.00577 0.01258 -0.00630
O38 0.00135 0.00372 -0.00059
O39 -0.03204 0.01439 0.01712
O40 -0.00120 0.00359 -0.00182
O41 -0.00634 0.00115 -0.00187
O42 0.00467 0.00729 -0.01698

V9 moved by 0.00254 0.01478 -0.00002
V1 -0.00763 -0.01334 0.00436
V2 0.00487 0.00531 0.00642
V3 0.00063 0.01571 -0.00362
V4 0.00260 -0.01501 0.00264
V5 -0.00256 -0.01525 0.03293
V6 0.00062 0.01454 -0.06907
V7 0.00279 0.01111 0.00694
V8 -0.03793 0.07317 0.00863
V9 -0.02480 -0.35765 -0.01544
V10 0.03939 0.05583 0.00539
V11 0.03454 0.06823 0.01089
V12 -0.00331 -0.00684 -0.01237
Sn1 0.00312 -0.01508 0.02489
Sn2 0.05620 -0.04861 -0.00945
Nb1 -0.03100 0.06743 0.01041
Nb2 -0.01571 0.02121 -0.07468
Nb3 0.00314 0.00316 -0.01127
Nb4 0.00067 -0.00567 -0.01984
O1 0.01787 -0.00420 0.00379
O2 -0.00124 0.00342 -0.00162
O3 0.00437 0.01735 0.00281
O4 -0.00092 -0.00006 0.01157
O5 -0.00756 0.01195 -0.00206
O6 -0.00250 -0.00248 -0.01134
O7 -0.00262 0.00055 0.00079
O8 0.00965 0.00319 -0.00397
O9 -0.00625 -0.02008 0.00536
O10 -0.00432 -0.01996 0.00875
O11 0.00184 0.00235 -0.00455
O12 -0.00108 -0.00317 -0.00294
O13 -0.00553 -0.00416 0.00083
O14 0.00237 -0.00413 -0.01386
O15 0.00198 -0.00196 -0.00062
O16 -0.00324 -0.00261 -0.01425
O17 0.00563 0.00077 -0.00313
O18 0.00378 -0.00986 -0.01354
O19 0.00020 -0.00039 -0.00178
O20 -0.00055 0.00438 0.00084
O21 0.00875 -0.00094 0.00659
O22 -0.00401 0.00751 -0.00238
O23 -0.00436 -0.01077 0.00332
O24 -0.00930 -0.03293 0.01100
O25 -0.00677 0.01203 0.00651
O26 0.00309 0.00169 0.00239
O27 -0.00508 -0.00499 -0.00358
O28 -0.00215 0.00773 0.01776
O29 -0.00489 -0.00819 -0.00100
O30 -0.00529 0.05489 0.01233
O31 -0.00250 0.00920 0.00098
O32 -0.00166 -0.00125 0.01052
O33 -0.00710 0.03593 0.00315
O34 -0.00943 0.04011 0.01389
O35 -0.01202 -0.00587 -0.00087
O36 0.06013 0.05548 0.01455
O37 -0.01180 -0.03301 0.01145
O38 -0.00064 -0.00765 0.00370
O39 -0.01238 0.03734 0.00870
O40 -0.00217 0.00836 0.00369
O41 -0.00335 0.00819 0.00600
O42 -0.00453 -0.00200 0.01251

V9 moved by -0.00254 -0.01478 0.00002
V1 0.00009 0.00707 -0.00654
V2 0.00162 -0.00993 -0.00623
V3 -0.00293 -0.01466 0.00815
V4 -0.00388 0.00994 -0.00472
V5 -0.01288 0.02084 -0.02915
V6 0.01004 -0.02135 0.07159
V7 -0.00261 -0.00427 -0.00596
V8 0.03798 -0.07342 -0.00461
V9 0.02223 0.35748 0.01496
V10 -0.02986 -0.05894 -0.00603
V11 -0.03507 -0.05843 -0.01169
V12 0.00447 0.00550 0.01351
Sn1 -0.00197 0.01462 -0.02484
Sn2 -0.05389 0.04900 0.01004
Nb1 0.03154 -0.07914 -0.01477
Nb2 0.01102 -0.00950 0.07494
Nb3 -0.00421 -0.01412 0.00577
Nb4 0.00255 0.00076 0.01577
O1 -0.01695 0.00030 -0.00362
O2 0.00067 -0.00192 -0.00286
O3 0.00294 -0.01505 -0.00056
O4 0.00276 -0.00373 -0.01379
O5 0.00604 -0.01138 0.00230
O6 0.00138 0.00129 0.00864
O7 -0.00221 0.00270 0.00187
O8 -0.00323 0.00088 0.00374
O9 0.00206 0.02320 -0.01262
O10 0.00508 0.02713 -0.00823
O11 0.00038 -0.00311 0.00901
O12 0.00501 0.00365 0.00253
O13 0.00027 0.00480 0.00133
O14 -0.00326 0.00846 0.01385
O15 0.00239 0.00094 0.00088
O16 0.00285 0.00135 0.01405
O17 -0.00273 -0.00151 0.00432
O18 -0.00338 0.00817 0.01313
O19 0.00013 -0.00149 0.00005
O20 0.00200 -0.00478 -0.00044
O21 -0.02078 0.00546 -0.00510
O22 0.00839 -0.01100 0.00041
O23 -0.00084 0.00978 -0.00449
O24 0.00775 0.03529 -0.01105
O25 0.00984 -0.01136 -0.00277
O26 -0.00138 -0.00379 -0.00286
O27 0.00094 0.00452 0.00541
O28 0.00269 -0.00425 -0.01705
O29 0.00739 0.00588 0.00228
O30 0.00197 -0.05276 -0.01771
O31 0.01157 -0.00559 0.00186
O32 0.00416 -0.00128 -0.01116
O33 0.00503 -0.03616 -0.00340
O34 0.01076 -0.04746 -0.00796
O35 0.00861 0.00923 0.00263
O36 -0.06217 -0.05315 -0.01593
O37 0.00661 0.03638 -0.01366
O38 0.00191 0.01232 -0.00353
O39 0.01330 -0.03907 -0.00820
O40 0.00376 -0.00987 -0.00473
O41 0.00077 -0.00998 -0.00681
O42 0.00329 0.00555 -0.00988

V9 moved by 0.00292 0.00331 0.01434
V1 0.00109 -0.00142 0.01308
V2 0.00143 -0.00083 0.01279
V3 0.00338 0.00287 0.01746
V4 0.00387 -0.00563 0.00774
V5 -0.00977 0.00316 0.05469
V6 0.00995 -0.02594 0.04142
V7 0.00181 0.00510 0.01462
V8 -0.02552 0.05782 -0.06118
V9 -0.05823 -0.08978 -0.31205
V10 0.02946 0.04168 -0.01124
V11 0.01962 0.04813 -0.00503
V12 -0.00088 -0.00978 -0.00026
Sn1 -0.00318 -0.00082 0.05312
Sn2 0.04584 -0.02956 -0.02605
Nb1 -0.01349 0.05442 -0.06712
Nb2 0.00523 -0.02209 0.04337
Nb3 0.00326 -0.00543 0.01844
Nb4 -0.00186 -0.01056 -0.00852
O1 -0.00715 -0.00021 -0.00244
O2 -0.00224 0.00403 -0.01273
O3 -0.00492 0.00307 -0.00915
O4 0.00228 -0.00497 -0.01388
O5 -0.00429 0.00562 -0.00113
O6 -0.00215 -0.00515 -0.00682
O7 -0.00232 0.00130 -0.00106
O8 0.00762 0.00034 -0.00614
O9 0.00029 0.01247 -0.01002
O10 0.00230 0.01154 -0.00416
O11 0.00153 0.00067 -0.01319
O12 -0.00257 -0.00551 -0.00511
O13 -0.00496 -0.00418 0.00802
O14 0.00166 -0.00302 0.00066
O15 0.00012 -0.00053 -0.00176
O16 -0.00206 -0.00340 -0.00642
O17 0.00623 -0.00227 -0.00482
O18 0.00355 -0.00693 -0.00144
O19 -0.00055 -0.00056 -0.00923
O20 -0.00042 0.00285 -0.00806
O21 -0.01269 0.00366 -0.00311
O22 -0.00387 -0.00087 -0.00973
O23 -0.00287 -0.00025 -0.00197
O24 -0.00945 -0.02391 0.01611
O25 -0.00400 0.00487 0.00747
O26 0.00507 0.00352 0.01021
O27 -0.00573 -0.00694 -0.00637
O28 0.00159 -0.00096 -0.01555
O29 -0.00326 -0.00657 0.00532
O30 -0.00181 -0.00604 0.03526
O31 -0.00219 -0.00336 0.01756
O32 -0.00049 0.00029 0.01112
O33 -0.00293 0.00236 0.07070
O34 0.00296 -0.00688 0.04606
O35 -0.01008 -0.00530 0.00707
O36 0.05366 0.03301 0.03595
O37 -0.01080 -0.02531 0.01608
O38 0.00098 0.00425 -0.00228
O39 -0.01003 0.00372 0.07497
O40 0.00771 0.00701 -0.00609
O41 0.00735 0.00658 -0.00502
O42 -0.00307 0.00063 0.01990

V9 moved by -0.00292 -0.00331 -0.01434
V1 -0.00869 -0.00484 -0.01524
V2 0.00507 -0.00388 -0.01253
V3 -0.00563 -0.00178 -0.01293
V4 -0.00515 0.00061 -0.00983
V5 -0.00576 0.00264 -0.05025
V6 0.00065 0.01882 -0.03904
V7 -0.00164 0.00180 -0.01366
V8 0.02597 -0.05811 0.06408
V9 0.05345 0.09102 0.31132
V10 -0.01982 -0.04472 0.01072
V11 -0.02054 -0.03875 0.00398
V12 0.00209 0.00860 0.00158
Sn1 0.00451 0.00033 -0.05393
Sn2 -0.04367 0.03005 0.02671
Nb1 0.01364 -0.06618 0.06355
Nb2 -0.00980 0.03392 -0.04207
Nb3 -0.00438 -0.00570 -0.02374
Nb4 0.00506 0.00554 0.00434
O1 0.00796 -0.00367 0.00256
O2 0.00167 -0.00254 0.00822
O3 0.01234 -0.00100 0.01142
O4 -0.00042 0.00112 0.01157
O5 0.00280 -0.00517 0.00136
O6 0.00104 0.00401 0.00406
O7 -0.00250 0.00196 0.00371
O8 -0.00119 0.00374 0.00588
O9 -0.00446 -0.00913 0.00261
O10 -0.00150 -0.00429 0.00470
O11 0.00071 -0.00145 0.01755
O12 0.00646 0.00591 0.00465
O13 -0.00035 0.00489 -0.00593
O14 -0.00256 0.00739 -0.00076
O15 0.00423 -0.00050 0.00203
O16 0.00171 0.00210 0.00641
O17 -0.00323 0.00147 0.00593
O18 -0.00316 0.00526 0.00120
O19 0.00088 -0.00137 0.00752
O20 0.00184 -0.00322 0.00845
O21 0.00057 0.00086 0.00461
O22 0.00812 -0.00255 0.00781
O23 -0.00233 -0.00072 0.00081
O24 0.00789 0.02624 -0.01609
O25 0.00709 -0.00419 -0.00365
O26 -0.00328 -0.00567 -0.01058
O27 0.00162 0.00655 0.00824
O28 -0.00105 0.00445 0.01615
O29 0.00573 0.00421 -0.00396
O30 0.00021 0.00440 -0.03832
O31 0.01022 0.00663 -0.01489
O32 0.00306 -0.00285 -0.01189
O33 -0.00016 -0.00060 -0.06784
O34 -0.00366 0.00297 -0.04282
O35 0.00669 0.00881 -0.00540
O36 -0.05334 -0.03069 -0.03597
O37 0.00568 0.02883 -0.01838
O38 0.00030 0.00048 0.00240
O39 0.01321 -0.00808 -0.07838
O40 -0.00614 -0.00867 0.00502
O41 -0.00985 -0.00821 0.00416
O42 0.00181 0.00297 -0.01721

V10 moved by 0.01500 0.00000 0.00000
V1 -0.00506 -0.00758 0.00568
V2 0.00914 -0.00222 -0.00386
V3 -0.00148 -0.00215 0.00302
V4 0.00237 -0.00277 -0.00340
V5 -0.00934 0.00423 -0.00120
V6 0.01176 -0.00519 0.01116
V7 -0.00119 0.00235 -0.00759
V8 -0.01014 0.05959 -0.04024
V9 0.01975 0.03139 0.01334
V10 -0.63430 0.03202 0.03650
V11 0.00243 -0.00765 0.00338
V12 0.00659 -0.00594 -0.00109
Sn1 0.00383 0.00476 -0.00867
Sn2 -0.01556 -0.03495 -0.00401
Nb1 0.24710 0.05687 0.02071
Nb2 -0.00914 0.00769 0.00680
Nb3 -0.01226 -0.00108 -0.00477
Nb4 -0.00578 -0.00110 -0.00497
O1 0.00014 -0.00388 -0.00201
O2 0.00036 0.00001 -0.00121
O3 0.00627 0.00154 0.00200
O4 0.00090 -0.00136 -0.00060
O5 -0.00137 0.00593 -0.00469
O6 0.04242 -0.01056 0.01599
O7 -0.00405 0.00161 0.00165
O8 -0.00008 0.00206 -0.00043
O9 0.00506 0.00708 -0.00266
O10 0.00049 0.00562 -0.00143
O11 0.00158 -0.00108 0.00108
O12 0.00416 0.00077 0.00053
O13 -0.05090 -0.01100 -0.00350
O14 -0.01970 0.00161 0.00631
O15 0.00105 -0.00033 0.00080
O16 -0.00133 0.00056 -0.00144
O17 0.00025 -0.00204 0.00180
O18 -0.00060 0.00117 0.01344
O19 -0.00046 -0.00066 0.00014
O20 0.00165 -0.00178 0.00153
O21 -0.01158 0.00347 0.00257
O22 0.00277 -0.00298 -0.00118
O23 -0.00172 0.00254 -0.00085
O24 0.07491 0.05155 0.01628
O25 0.00402 0.00102 0.00756
O26 -0.00868 -0.01124 -0.00139
O27 -0.00022 -0.00018 0.00582
O28 0.00063 0.00099 -0.00341
O29 0.00935 -0.00204 0.00305
O30 0.00219 -0.01334 -0.00201
O31 -0.00396 0.00344 0.00096
O32 -0.00186 0.00287 0.00258
O33 0.00744 -0.01544 -0.00054
O34 -0.01287 -0.00853 -0.01135
O35 0.34668 -0.09958 -0.04043
O36 0.01574 -0.02885 -0.00906
O37 -0.01827 0.01085 -0.00817
O38 0.00005 0.00261 0.00034
O39 -0.01764 -0.01575 0.00046
O40 0.00007 -0.00173 -0.00022
O41 -0.00202 -0.00276 -0.00059
O42 0.03037 -0.00042 -0.00844

V10 moved by -0.01500 0.00000 0.00000
V1 -0.00217 0.00129 -0.00797
V2 -0.00261 -0.00243 0.00392
V3 -0.00084 0.00312 0.00151
V4 -0.00370 -0.00215 0.00134
V5 -0.00605 0.00137 0.00488
V6 -0.00125 -0.00166 -0.00843
V7 0.00137 0.00457 0.00833
V8 0.01096 -0.06007 0.04334
V9 -0.02598 -0.03103 -0.01449
V10 0.60578 -0.02205 -0.03361
V11 -0.00321 0.01668 -0.00416
V12 -0.00546 0.00477 0.00225
Sn1 -0.00273 -0.00508 0.00838
Sn2 0.01771 0.03668 0.00490
Nb1 -0.24812 -0.06868 -0.02421
Nb2 0.00457 0.00381 -0.00557
Nb3 0.01096 -0.00973 -0.00049
Nb4 0.00927 -0.00403 0.00061
O1 0.00063 0.00002 0.00215
O2 -0.00093 0.00146 -0.00319
O3 0.00110 0.00070 0.00021
O4 0.00095 -0.00245 -0.00161
O5 -0.00008 -0.00565 0.00521
O6 -0.04221 0.00853 -0.01813
O7 -0.00082 0.00164 0.00100
O8 0.00638 0.00199 0.00027
O9 -0.00911 -0.00367 -0.00455
O10 0.00033 0.00172 0.00190
O11 0.00063 0.00032 0.00334
O12 -0.00018 -0.00028 -0.00091
O13 0.04249 0.01277 0.00631
O14 0.01902 0.00275 -0.00653
O15 0.00329 -0.00069 -0.00052
O16 0.00095 -0.00180 0.00138
O17 0.00262 0.00119 -0.00062
O18 0.00094 -0.00279 -0.01345
O19 0.00081 -0.00126 -0.00186
O20 -0.00021 0.00139 -0.00109
O21 -0.00059 0.00105 -0.00115
O22 0.00155 -0.00044 -0.00068
O23 -0.00349 -0.00354 -0.00026
O24 -0.07615 -0.05292 -0.01598
O25 -0.00095 -0.00042 -0.00412
O26 0.01015 0.00896 0.00083
O27 -0.00377 -0.00026 -0.00392
O28 -0.00006 0.00242 0.00381
O29 -0.00676 0.00005 -0.00187
O30 -0.00345 0.01054 -0.00064
O31 0.01186 -0.00039 0.00160
O32 0.00438 -0.00533 -0.00335
O33 -0.00813 0.01368 -0.00126
O34 0.01189 0.00572 0.01389
O35 -0.31147 0.09310 0.03840
O36 -0.01219 0.03173 0.00870
O37 0.01311 -0.00727 0.00592
O38 0.00121 0.00207 -0.00015
O39 0.01756 0.01515 0.00153
O40 0.00159 0.00015 -0.00086
O41 -0.00052 0.00100 -0.00016
O42 -0.03088 0.00374 0.00991

V10 moved by 0.00254 0.01478 -0.00002
V1 -0.01261 0.01614 -0.02533
V2 0.00201 -0.00674 -0.00020
V3 -0.00183 -0.00281 -0.00121
V4 0.00016 0.00517 -0.00190
V5 -0.00949 0.00593 -0.00741
V6 0.00597 -0.00724 0.00834
V7 -0.00245 0.00410 -0.01829
V8 -0.00476 0.13234 -0.07914
V9 0.06549 0.05199 0.02276
V10 -0.06531 -0.45343 0.02910
V11 -0.00818 0.01486 -0.00231
V12 0.00413 0.00859 0.00350
Sn1 0.00306 0.00471 -0.00904
Sn2 -0.03231 0.04893 0.01516
Nb1 0.01309 -0.04382 0.00170
Nb2 -0.00437 0.03230 0.01174
Nb3 0.00404 -0.02861 -0.01243
Nb4 -0.00021 -0.00973 0.01011
O1 -0.00390 -0.00682 -0.00413
O2 0.00177 -0.00412 0.00446
O3 0.00021 -0.00889 0.00378
O4 0.00055 -0.00203 0.00019
O5 0.00341 -0.00899 0.00440
O6 -0.00102 0.04091 -0.01101
O7 0.00130 0.00379 0.00276
O8 0.00726 0.00224 0.00325
O9 0.00001 0.00409 -0.01570
O10 0.00142 0.00867 -0.00070
O11 0.00030 0.00021 0.00821
O12 0.00487 0.00021 0.00180
O13 -0.00465 0.04492 0.00550
O14 -0.00466 0.00723 0.00099
O15 0.00171 -0.00041 0.00192
O16 -0.00001 -0.00255 0.00664
O17 -0.00091 -0.00468 0.00273
O18 -0.00210 0.00189 0.02593
O19 0.00079 -0.00266 0.00172
O20 0.00020 0.00005 0.00316
O21 -0.00920 0.00365 0.00012
O22 0.00299 -0.00345 -0.00008
O23 -0.00116 0.00364 -0.00052
O24 0.09973 0.21309 0.01863
O25 0.00420 -0.00476 -0.00516
O26 -0.01975 -0.02709 -0.00334
O27 -0.00498 0.00239 0.00355
O28 0.00004 0.00323 0.00573
O29 0.02157 -0.00748 0.00332
O30 0.00448 -0.02820 0.00251
O31 -0.00915 -0.01288 -0.00253
O32 0.00154 -0.00353 -0.00566
O33 0.01501 -0.03470 -0.00001
O34 -0.00586 0.00437 -0.00790
O35 -0.01248 0.05072 -0.00083
O36 -0.03940 -0.04842 -0.02009
O37 -0.00849 0.01391 -0.00583
O38 0.00114 0.00478 -0.00055
O39 -0.00762 0.00274 0.00468
O40 0.00021 -0.00475 -0.00058
O41 -0.00069 -0.00207 -0.00085
O42 0.00483 0.02908 0.02441

V10 moved by -0.00254 -0.01478 0.00002
V1 0.00499 -0.02272 0.02295
V2 0.00449 0.00215 0.00036
V3 -0.00046 0.00380 0.00566
V4 -0.00152 -0.01014 -0.00013
V5 -0.00586 -0.00039 0.01125
V6 0.00459 0.00036 -0.00578
V7 0.00264 0.00286 0.01907
V8 0.00555 -0.13393 0.08311
V9 -0.07027 -0.05143 -0.02363
V10 0.09230 0.47951 -0.03256
V11 0.00727 -0.00548 0.00142
V12 -0.00315 -0.00968 -0.00229
Sn1 -0.00188 -0.00521 0.00886
Sn2 0.03325 -0.04738 -0.01413
Nb1 -0.01464 0.03162 -0.00553
Nb2 -0.00015 -0.02101 -0.01099
Nb3 -0.00528 0.01809 0.00725
Nb4 0.00366 0.00443 -0.01462
O1 0.00485 0.00300 0.00435
O2 -0.00234 0.00561 -0.00884
O3 0.00712 0.01114 -0.00145
O4 0.00128 -0.00176 -0.00230
O5 -0.00472 0.00936 -0.00387
O6 -0.00038 -0.04290 0.00751
O7 -0.00617 -0.00058 -0.00012
O8 -0.00093 0.00184 -0.00350
O9 -0.00431 -0.00083 0.00881
O10 -0.00060 -0.00139 0.00122
O11 0.00193 -0.00092 -0.00384
O12 -0.00090 0.00026 -0.00220
O13 -0.00073 -0.04490 -0.00338
O14 0.00402 -0.00288 -0.00110
O15 0.00262 -0.00061 -0.00165
O16 -0.00035 0.00129 -0.00669
O17 0.00383 0.00387 -0.00160
O18 0.00241 -0.00344 -0.02594
O19 -0.00046 0.00075 -0.00345
O20 0.00119 -0.00038 -0.00271
O21 -0.00307 0.00088 0.00136
O22 0.00131 0.00006 -0.00178
O23 -0.00406 -0.00471 -0.00059
O24 -0.11436 -0.23905 -0.01603
O25 -0.00103 0.00544 0.00857
O26 0.02117 0.02472 0.00272
O27 0.00092 -0.00279 -0.00174
O28 0.00052 0.00019 -0.00528
O29 -0.01918 0.00528 -0.00206
O30 -0.00585 0.02556 -0.00504
O31 0.01686 0.01593 0.00509
O32 0.00106 0.00094 0.00482
O33 -0.01576 0.03281 -0.00191
O34 0.00486 -0.00693 0.01054
O35 0.00683 -0.04744 0.00275
O36 0.04266 0.05345 0.01991
O37 0.00362 -0.01045 0.00360
O38 0.00011 -0.00018 0.00075
O39 0.00745 -0.00304 -0.00264
O40 0.00139 0.00321 -0.00049
O41 -0.00179 0.00040 0.00009
O42 -0.00654 -0.02624 -0.02209

V10 moved by 0.00292 0.00331 0.01434
V1 0.02428 -0.06979 0.04658
V2 0.01285 0.00182 0.01768
V3 -0.00056 -0.00558 0.01433
V4 -0.00433 0.00609 0.01086
V5 -0.00275 0.01417 0.01501
V6 0.00528 -0.00444 0.02395
V7 -0.00983 -0.02127 0.01829
V8 -0.00488 0.01553 -0.03003
V9 0.01880 0.02152 -0.00613
V10 -0.07377 -0.08092 -0.31133
V11 0.00253 0.00393 -0.00628
V12 0.00319 -0.00191 0.00235
Sn1 -0.00245 -0.00739 0.00045
Sn2 -0.01331 0.01562 -0.02103
Nb1 0.02396 -0.01079 -0.02885
Nb2 -0.00063 0.01695 -0.00053
Nb3 -0.02478 0.03373 0.08701
Nb4 -0.03111 0.05125 0.13699
O1 -0.00377 -0.00241 -0.00142
O2 -0.00642 0.01678 -0.02692
O3 0.01476 0.01447 -0.00098
O4 0.00180 -0.00423 -0.01070
O5 -0.00384 0.00605 0.00743
O6 0.01600 0.00402 0.05334
O7 -0.01551 -0.00071 -0.00475
O8 -0.01472 0.00229 -0.00692
O9 -0.00209 -0.01248 -0.00756
O10 -0.00219 0.01124 -0.00693
O11 0.00056 0.00147 -0.02063
O12 0.00057 0.00067 -0.00160
O13 -0.00997 0.01559 0.02135
O14 -0.00647 0.00469 0.01040
O15 0.00519 0.00004 -0.00080
O16 0.00039 -0.00132 0.00044
O17 -0.00100 -0.00129 -0.00135
O18 -0.00007 0.00672 0.00909
O19 0.00055 0.00085 -0.00978
O20 0.00669 -0.00728 -0.02684
O21 0.01719 0.00053 -0.00410
O22 0.00234 -0.00372 -0.00374
O23 0.00731 0.03773 -0.02273
O24 0.02626 0.03966 0.04018
O25 0.01159 -0.01897 0.00053
O26 -0.00208 -0.00677 0.00195
O27 0.00987 -0.00089 -0.00476
O28 0.00472 -0.00971 -0.04038
O29 0.00271 -0.00066 0.00365
O30 0.00141 -0.01150 0.01208
O31 0.00131 -0.00135 0.00370
O32 0.00046 -0.00003 0.00396
O33 0.00253 -0.00842 0.00062
O34 -0.00735 -0.00103 0.00602
O35 0.02914 0.00352 0.02111
O36 -0.00562 -0.00626 0.01423
O37 -0.00664 0.00173 0.00156
O38 0.00033 0.00094 -0.00126
O39 -0.00204 -0.00156 0.01144
O40 0.00190 -0.00095 -0.00135
O41 -0.02804 -0.02074 -0.01110
O42 0.02977 -0.02521 0.02424

V10 moved by -0.00292 -0.00331 -0.01434
V1 -0.03174 0.06386 -0.04914
V2 -0.00658 -0.00653 -0.01704
V3 -0.00171 0.00635 -0.00982
V4 0.00291 -0.01080 -0.01294
V5 -0.01254 -0.00826 -0.01138
V6 0.00526 -0.00231 -0.02156
V7 0.00972 0.02757 -0.01741
V8 0.00548 -0.01494 0.03230
V9 -0.02483 -0.02141 0.00465
V10 0.08834 0.07198 0.31424
V11 -0.00368 0.00556 0.00511
V12 -0.00209 0.00077 -0.00077
Sn1 0.00361 0.00699 -0.00037
Sn2 0.01505 -0.01463 0.02137
Nb1 -0.02537 -0.00151 0.02484
Nb2 -0.00409 -0.00556 0.00203
Nb3 0.02388 -0.04479 -0.09274
Nb4 0.03332 -0.05449 -0.13705
O1 0.00466 -0.00153 0.00147
O2 0.00583 -0.01521 0.02227
O3 -0.00745 -0.01234 0.00317
O4 0.00004 0.00042 0.00844
O5 0.00243 -0.00563 -0.00713
O6 -0.01886 -0.00153 -0.06873
O7 0.01085 0.00399 0.00740
O8 0.02107 0.00168 0.00670
O9 -0.00205 0.01617 0.00026
O10 0.00289 -0.00378 0.00733
O11 0.00166 -0.00224 0.02492
O12 0.00338 -0.00016 0.00124
O13 0.00573 -0.01530 -0.01966
O14 0.00590 -0.00032 -0.01084
O15 -0.00076 -0.00104 0.00109
O16 -0.00071 0.00000 -0.00021
O17 0.00387 0.00044 0.00258
O18 0.00040 -0.00824 -0.00884
O19 -0.00020 -0.00275 0.00800
O20 -0.00517 0.00677 0.02702
O21 -0.02875 0.00392 0.00552
O22 0.00195 0.00023 0.00188
O23 -0.01224 -0.03789 0.02106
O24 -0.02830 -0.03791 -0.03978
O25 -0.00822 0.01911 0.00320
O26 0.00355 0.00429 -0.00239
O27 -0.01404 0.00045 0.00647
O28 -0.00416 0.01315 0.04073
O29 0.00014 -0.00170 -0.00223
O30 -0.00270 0.00872 -0.01481
O31 0.00658 0.00443 -0.00109
O32 0.00214 -0.00258 -0.00493
O33 -0.00320 0.00653 -0.00224
O34 0.00646 -0.00166 -0.00288
O35 -0.03526 0.00087 -0.02013
O36 0.00857 0.00979 -0.01443
O37 0.00154 0.00174 -0.00376
O38 0.00096 0.00382 0.00130
O39 0.00198 0.00122 -0.00943
O40 -0.00030 -0.00061 0.00020
O41 0.02495 0.01853 0.01011
O42 -0.03010 0.02832 -0.01312

V11 moved by 0.01500 0.00000 0.00000
V1 -0.00104 -0.00135 0.00038
V2 0.00170 -0.00485 -0.00934
V3 -0.01470 0.00963 0.00970
V4 0.00309 -0.01787 0.01137
V5 -0.00472 0.00689 -0.00760
V6 0.00005 -0.00341 0.00322
V7 0.00728 0.00533 0.00284
V8 0.20230 0.05375 0.03286
V9 0.02208 0.03091 0.00813
V10 0.00747 -0.00980 0.00420
V11 -0.63445 0.07675 0.01891
V12 -0.00561 -0.00006 0.00667
Sn1 -0.00003 0.00219 0.00159
Sn2 -0.01730 -0.02897 -0.00732
Nb1 -0.01036 0.05029 -0.04767
Nb2 0.00432 0.00398 0.01404
Nb3 -0.00017 -0.00771 -0.00030
Nb4 0.00519 -0.00570 -0.00601
O1 -0.00225 -0.00044 0.00108
O2 0.00004 0.00011 -0.00580
O3 0.00302 -0.00122 -0.00054
O4 0.00148 -0.00414 -0.00825
O5 0.00262 -0.00047 -0.00106
O6 -0.00114 -0.00029 -0.00211
O7 -0.00443 0.00176 0.00191
O8 0.00127 -0.00009 0.00010
O9 -0.00204 0.00501 -0.00651
O10 0.00526 0.00670 0.00139
O11 0.00062 -0.00052 0.00234
O12 0.00716 0.00083 0.00312
O13 -0.01211 -0.01007 -0.00036
O14 -0.00243 0.00632 0.01836
O15 -0.00059 -0.00065 -0.00111
O16 0.05130 -0.01311 0.03068
O17 -0.00345 -0.00014 -0.00059
O18 -0.01408 -0.00388 -0.00088
O19 0.00059 -0.00084 -0.00545
O20 0.00067 0.00131 -0.00038
O21 -0.00440 0.00073 -0.00070
O22 0.00616 -0.00017 -0.00005
O23 -0.00359 -0.00217 0.00054
O24 -0.01374 0.00685 -0.00470
O25 0.00307 0.00449 0.00414
O26 -0.06706 -0.01443 -0.00992
O27 0.00018 0.00002 0.00134
O28 0.00032 0.00165 0.00014
O29 0.37826 -0.13220 -0.03276
O30 -0.01385 -0.00770 -0.01313
O31 0.04194 -0.01697 -0.00577
O32 0.02050 -0.00462 -0.02142
O33 -0.01707 -0.01189 0.00019
O34 0.00157 -0.01103 0.00058
O35 0.01096 0.00213 0.00220
O36 -0.00825 -0.00009 -0.00155
O37 0.06761 0.04164 0.01844
O38 0.00227 0.00830 -0.00139
O39 0.00455 -0.01226 0.00073
O40 -0.00074 -0.00284 -0.00223
O41 -0.00138 -0.00117 -0.00007
O42 -0.00391 0.00557 0.00381

V11 moved by -0.01500 0.00000 0.00000
V1 -0.00648 -0.00484 -0.00264
V2 0.00476 0.00013 0.00952
V3 0.01277 -0.00908 -0.00545
V4 -0.00483 0.01326 -0.01360
V5 -0.01063 -0.00136 0.01147
V6 0.01054 -0.00331 -0.00074
V7 -0.00722 0.00143 -0.00182
V8 -0.20002 -0.05440 -0.02943
V9 -0.02777 -0.03116 -0.00940
V10 0.00183 0.00684 -0.00499
V11 0.67559 -0.08543 -0.02275
V12 0.00653 -0.00109 -0.00526
Sn1 0.00115 -0.00254 -0.00177
Sn2 0.01862 0.02890 0.00794
Nb1 0.01055 -0.06116 0.04344
Nb2 -0.00886 0.00756 -0.01324
Nb3 -0.00092 -0.00333 -0.00516
Nb4 -0.00190 0.00093 0.00218
O1 0.00318 -0.00342 -0.00088
O2 -0.00060 0.00136 0.00129
O3 0.00425 0.00341 0.00277
O4 0.00034 0.00040 0.00623
O5 -0.00397 0.00091 0.00149
O6 0.00005 -0.00093 -0.00044
O7 -0.00036 0.00150 0.00076
O8 0.00513 0.00416 -0.00028
O9 -0.00214 -0.00173 -0.00080
O10 -0.00455 0.00054 -0.00108
O11 0.00161 -0.00024 0.00214
O12 -0.00334 -0.00036 -0.00364
O13 0.00691 0.01066 0.00248
O14 0.00155 -0.00197 -0.01844
O15 0.00504 -0.00035 0.00139
O16 -0.05272 0.01234 -0.03024
O17 0.00650 -0.00059 0.00175
O18 0.01436 0.00232 0.00086
O19 -0.00026 -0.00108 0.00388
O20 0.00081 -0.00181 0.00080
O21 -0.00775 0.00377 0.00218
O22 -0.00201 -0.00330 -0.00180
O23 -0.00157 0.00130 -0.00178
O24 0.01221 -0.00438 0.00462
O25 0.00016 -0.00384 -0.00063
O26 0.07006 0.01186 0.00905
O27 -0.00432 -0.00046 0.00052
O28 0.00023 0.00180 0.00039
O29 -0.41676 0.14524 0.03672
O30 0.01257 0.00520 0.01064
O31 -0.03525 0.02012 0.00839
O32 -0.01837 0.00227 0.02095
O33 0.01624 0.01031 -0.00192
O34 -0.00253 0.00819 0.00211
O35 -0.01433 0.00101 -0.00033
O36 0.01120 0.00358 0.00133
O37 -0.07346 -0.03565 -0.02052
O38 -0.00097 -0.00352 0.00150
O39 -0.00467 0.01155 0.00129
O40 0.00231 0.00126 0.00115
O41 -0.00125 -0.00067 -0.00071
O42 0.00274 -0.00206 -0.00143

V11 moved by 0.00254 0.01478 -0.00002
V1 -0.00375 0.00700 -0.00008
V2 0.00158 -0.00252 -0.02827
V3 0.00041 -0.01852 -0.00042
V4 -0.01006 0.00894 -0.02582
V5 -0.00099 0.00611 -0.00884
V6 0.00379 0.01519 0.00566
V7 -0.00091 -0.00150 -0.00035
V8 -0.00393 -0.03845 0.00222
V9 0.07408 0.05568 0.01891
V10 -0.00668 0.00910 -0.00074
V11 -0.03706 -0.42726 0.02640
V12 0.00155 -0.01660 0.00537
Sn1 0.00004 0.00436 -0.00423
Sn2 -0.06076 0.05725 0.02198
Nb1 0.00265 0.13916 -0.10210
Nb2 0.00086 -0.00065 0.00864
Nb3 -0.00025 -0.00460 -0.00746
Nb4 0.00230 0.01161 0.00043
O1 -0.00372 0.00062 -0.00009
O2 -0.00046 0.00115 0.00001
O3 0.00407 -0.00052 0.00118
O4 0.00078 0.00040 0.00216
O5 0.00364 -0.00170 -0.01580
O6 -0.00027 -0.00436 0.00643
O7 -0.00507 0.00163 0.00385
O8 0.00009 -0.00334 0.00143
O9 -0.00117 0.00582 -0.00375
O10 0.00040 0.00352 -0.00781
O11 0.00206 -0.00359 0.00701
O12 0.00151 0.00335 0.00130
O13 -0.02526 -0.03051 -0.00351
O14 -0.00593 0.00914 0.04003
O15 0.00428 0.00138 0.00111
O16 -0.00144 0.03424 -0.01746
O17 0.00430 0.00133 0.00364
O18 -0.00173 0.00551 0.00344
O19 -0.00071 0.00020 0.00298
O20 0.00246 -0.00618 0.00837
O21 -0.00754 -0.00217 -0.00266
O22 -0.00267 -0.00592 0.00396
O23 -0.00220 0.00122 -0.00060
O24 -0.00477 0.01089 -0.00324
O25 0.01046 -0.01054 0.01509
O26 0.01619 0.03168 0.00413
O27 0.00064 -0.00203 0.00328
O28 0.00026 0.00071 0.00060
O29 -0.04647 0.05351 -0.00030
O30 -0.00845 0.00636 -0.01089
O31 0.00628 0.03623 -0.00131
O32 0.00162 0.01373 0.01260
O33 -0.00919 0.00703 0.00102
O34 0.00288 -0.02852 0.00295
O35 0.02490 -0.00392 0.00305
O36 -0.01643 -0.00981 -0.00513
O37 0.08167 0.11382 0.04061
O38 0.00255 0.00937 0.00007
O39 0.00955 -0.03513 0.00062
O40 0.00197 -0.00018 -0.00103
O41 -0.00172 -0.00599 -0.00066
O42 -0.00025 -0.00270 -0.00791

V11 moved by -0.00254 -0.01478 0.00002
V1 -0.00365 -0.01329 -0.00227
V2 0.00492 -0.00214 0.02837
V3 -0.00257 0.01893 0.00443
V4 0.00855 -0.01320 0.02351
V5 -0.01449 -0.00034 0.01254
V6 0.00670 -0.02190 -0.00284
V7 0.00095 0.00826 0.00123
V8 0.00623 0.03796 0.00159
V9 -0.08166 -0.05622 -0.02032
V10 0.01635 -0.01255 0.00013
V11 0.02592 0.42751 -0.02136
V12 -0.00045 0.01561 -0.00431
Sn1 0.00102 -0.00471 0.00389
Sn2 0.06455 -0.05762 -0.02172
Nb1 -0.00275 -0.14918 0.09717
Nb2 -0.00537 0.01226 -0.00759
Nb3 -0.00087 -0.00646 0.00209
Nb4 0.00114 -0.01662 -0.00429
O1 0.00454 -0.00449 0.00024
O2 -0.00011 0.00031 -0.00434
O3 0.00321 0.00266 0.00105
O4 0.00105 -0.00414 -0.00419
O5 -0.00515 0.00209 0.01652
O6 -0.00086 0.00320 -0.00909
O7 0.00026 0.00164 -0.00117
O8 0.00629 0.00739 -0.00160
O9 -0.00301 -0.00249 -0.00363
O10 0.00048 0.00388 0.00803
O11 0.00016 0.00280 -0.00248
O12 0.00238 -0.00287 -0.00163
O13 0.02003 0.03137 0.00572
O14 0.00507 -0.00481 -0.04003
O15 0.00027 -0.00235 -0.00076
O16 0.00136 -0.03488 0.01661
O17 -0.00128 -0.00212 -0.00242
O18 0.00198 -0.00719 -0.00377
O19 0.00106 -0.00214 -0.00463
O20 -0.00099 0.00566 -0.00794
O21 -0.00466 0.00664 0.00407
O22 0.00691 0.00233 -0.00587
O23 -0.00296 -0.00202 -0.00064
O24 0.00312 -0.00822 0.00308
O25 -0.00751 0.01121 -0.01180
O26 -0.01556 -0.03350 -0.00461
O27 -0.00474 0.00161 -0.00139
O28 0.00030 0.00270 -0.00014
O29 0.05131 -0.05625 0.00114
O30 0.00721 -0.00920 0.00820
O31 -0.00144 -0.04298 0.00192
O32 0.00098 -0.01603 -0.01225
O33 0.00834 -0.00907 -0.00278
O34 -0.00369 0.02574 -0.00036
O35 -0.02814 0.00738 -0.00135
O36 0.01959 0.01322 0.00489
O37 -0.07727 -0.09232 -0.04465
O38 -0.00129 -0.00469 0.00012
O39 -0.00949 0.03459 0.00150
O40 -0.00034 -0.00145 -0.00003
O41 -0.00091 0.00413 -0.00013
O42 -0.00102 0.00638 0.01038

V11 moved by 0.00292 0.00331 0.01434
V1 -0.00734 0.00414 0.01476
V2 -0.00535 -0.02038 0.01644
V3 -0.02318 0.04356 0.07817
V4 0.03220 -0.07691 0.05172
V5 -0.01420 -0.00381 -0.00037
V6 0.01041 0.00980 -0.00328
V7 0.01498 0.01027 0.01404
V8 0.03030 -0.00151 -0.01595
V9 0.02894 0.02632 -0.00360
V10 0.00633 -0.00306 -0.00549
V11 -0.09407 -0.05480 -0.38046
V12 -0.02608 0.03193 0.09592
Sn1 0.00492 0.00811 0.01445
Sn2 -0.02829 0.02105 -0.01841
Nb1 -0.00336 0.00951 -0.02574
Nb2 -0.00283 0.00434 0.02219
Nb3 -0.00212 -0.01090 0.01211
Nb4 0.00345 -0.00553 -0.00771
O1 0.02037 -0.00169 -0.00379
O2 0.00115 -0.00104 -0.02660
O3 0.00365 -0.00221 -0.00377
O4 0.00402 -0.01427 -0.03191
O5 0.00850 -0.01463 -0.00492
O6 -0.00009 -0.00123 -0.00311
O7 0.00120 0.00221 -0.00100
O8 0.00101 0.00109 -0.00367
O9 -0.00267 0.01035 -0.01081
O10 -0.00110 -0.01411 0.00095
O11 0.00146 0.00073 -0.00721
O12 0.01228 -0.00001 -0.00225
O13 -0.00583 -0.00714 0.00244
O14 -0.00011 0.00613 0.00420
O15 -0.01302 -0.00272 -0.00585
O16 0.03544 -0.01027 0.18603
O17 -0.01728 -0.00278 -0.00573
O18 -0.00514 0.00316 0.01250
O19 -0.00020 -0.00053 -0.01982
O20 -0.00352 0.01763 -0.01999
O21 -0.00819 0.00195 0.00076
O22 0.01495 0.00747 -0.00206
O23 -0.00356 -0.00413 0.00031
O24 -0.00402 0.00336 0.00113
O25 0.00067 0.00776 0.01647
O26 -0.00765 0.01022 0.01822
O27 -0.00227 0.00210 -0.00122
O28 0.00093 -0.00105 -0.00995
O29 0.02301 -0.00389 0.03432
O30 -0.00862 -0.00041 -0.00096
O31 0.01432 0.03126 0.03008
O32 0.02371 -0.02713 -0.04985
O33 -0.00488 -0.00380 0.01089
O34 0.00008 -0.01202 0.01365
O35 0.00024 0.00220 0.00313
O36 -0.00545 -0.00230 0.00107
O37 0.01367 0.01558 0.03089
O38 0.00669 0.03027 -0.01423
O39 0.00152 -0.01021 0.00281
O40 -0.01858 -0.01390 -0.01051
O41 0.00064 0.00159 0.00019
O42 -0.00206 0.00430 0.01037

V11 moved by -0.00292 -0.00331 -0.01434
V1 -0.00008 -0.01059 -0.01699
V2 0.01201 0.01605 -0.01608
V3 0.02053 -0.04234 -0.07298
V4 -0.03353 0.07148 -0.05346
V5 -0.00133 0.00942 0.00394
V6 0.00031 -0.01642 0.00552
V7 -0.01461 -0.00343 -0.01332
V8 -0.02833 0.00117 0.01985
V9 -0.03555 -0.02657 0.00251
V10 0.00339 -0.00043 0.00501
V11 0.08500 0.07253 0.35714
V12 0.02799 -0.03400 -0.09698
Sn1 -0.00386 -0.00872 -0.01452
Sn2 0.03047 -0.02068 0.01942
Nb1 0.00338 -0.02248 0.02320
Nb2 -0.00165 0.00718 -0.02090
Nb3 0.00102 -0.00001 -0.01748
Nb4 -0.00009 0.00060 0.00343
O1 -0.01996 -0.00215 0.00398
O2 -0.00175 0.00257 0.02227
O3 0.00366 0.00444 0.00596
O4 -0.00217 0.01046 0.02981
O5 -0.01009 0.01534 0.00521
O6 -0.00105 0.00011 0.00026
O7 -0.00607 0.00102 0.00364
O8 0.00538 0.00303 0.00344
O9 -0.00147 -0.00716 0.00348
O10 0.00190 0.02106 -0.00050
O11 0.00075 -0.00151 0.01174
O12 -0.00824 0.00048 0.00196
O13 0.00086 0.00811 -0.00034
O14 -0.00073 -0.00191 -0.00475
O15 0.01723 0.00166 0.00605
O16 -0.03082 0.00387 -0.16414
O17 0.02034 0.00211 0.00691
O18 0.00523 -0.00488 -0.01261
O19 0.00050 -0.00128 0.01811
O20 0.00497 -0.01808 0.02051
O21 -0.00406 0.00260 0.00079
O22 -0.01059 -0.01078 0.00020
O23 -0.00164 0.00313 -0.00142
O24 0.00257 -0.00083 -0.00126
O25 0.00246 -0.00708 -0.01281
O26 0.00849 -0.01228 -0.01819
O27 -0.00186 -0.00254 0.00304
O28 -0.00038 0.00449 0.01053
O29 -0.01763 0.00054 -0.03208
O30 0.00725 -0.00229 -0.00205
O31 -0.00651 -0.02948 -0.02681
O32 -0.02165 0.02528 0.04653
O33 0.00409 0.00196 -0.01265
O34 -0.00104 0.00928 -0.01086
O35 -0.00397 0.00135 -0.00149
O36 0.00864 0.00581 -0.00130
O37 -0.01856 -0.01162 -0.03308
O38 -0.00557 -0.02606 0.01459
O39 -0.00161 0.00987 -0.00091
O40 0.02049 0.01256 0.00956
O41 -0.00324 -0.00339 -0.00093
O42 0.00082 -0.00060 -0.00770

V12 moved by 0.01500 0.00000 0.00000
V1 -0.00588 -0.03546 -0.01554
V2 -0.01618 -0.00826 -0.00266
V3 0.00294 -0.00650 0.00557
V4 -0.00612 0.00101 0.00287
V5 -0.00608 0.00341 0.00149
V6 0.00476 -0.00405 0.00044
V7 -0.01162 0.00747 -0.01874
V8 0.00545 0.00347 0.01024
V9 0.00829 -0.00603 -0.00305
V10 0.01088 0.00102 0.00065
V11 -0.00668 0.00669 -0.02861
V12 -0.41052 0.01641 0.10541
Sn1 0.02682 0.06423 0.00731
Sn2 -0.00401 -0.00484 0.01684
Nb1 -0.00373 -0.00448 -0.00403
Nb2 0.25622 -0.04231 -0.00646
Nb3 0.00478 -0.00185 -0.00912
Nb4 0.00049 0.00171 -0.00240
O1 0.00905 0.05848 0.00630
O2 0.01151 0.00486 0.01703
O3 -0.02265 0.01266 0.00556
O4 -0.00959 0.00238 0.00202
O5 0.03189 -0.02575 0.01205
O6 -0.00040 0.00030 -0.00134
O7 0.00571 -0.00474 0.00328
O8 0.01925 0.00251 0.00183
O9 -0.02246 -0.01913 0.00416
O10 0.00080 0.00520 -0.00024
O11 0.00139 0.00010 0.00448
O12 -0.00109 -0.00015 -0.00002
O13 0.00077 0.00411 0.00039
O14 0.00237 0.00229 0.00001
O15 0.01204 -0.00216 -0.00056
O16 0.00217 -0.00229 0.00335
O17 0.00531 0.00287 0.00203
O18 -0.00036 -0.00105 -0.00053
O19 -0.00352 -0.00317 -0.01470
O20 0.00132 0.00040 -0.00233
O21 -0.00503 0.00197 0.00076
O22 0.00061 -0.00220 -0.00107
O23 -0.00343 -0.00546 0.00191
O24 -0.00368 -0.00362 -0.00248
O25 0.00247 -0.00076 0.00049
O26 0.00514 -0.00404 -0.00287
O27 -0.00512 -0.00127 0.00060
O28 -0.00059 0.00309 0.00208
O29 -0.00300 -0.00113 0.00298
O30 -0.01727 0.00845 -0.02097
O31 0.00448 -0.00412 0.00259
O32 0.07639 -0.06171 -0.11036
O33 -0.00136 0.00000 -0.00225
O34 -0.00142 -0.00077 0.00243
O35 -0.00744 0.00267 0.00126
O36 -0.00196 0.00285 -0.00161
O37 -0.00100 0.00535 0.00028
O38 0.02480 0.01684 -0.01028
O39 -0.00169 -0.01047 0.01423
O40 0.04846 0.02490 0.01928
O41 -0.00201 -0.00138 -0.00048
O42 -0.00067 0.00147 0.00056

V12 moved by -0.01500 0.00000 0.00000
V1 -0.00201 0.02886 0.01353
V2 0.02163 0.00244 0.00314
V3 -0.00522 0.00730 -0.00151
V4 0.00479 -0.00614 -0.00506
V5 -0.00927 0.00214 0.00219
V6 0.00584 -0.00277 0.00195
V7 0.01170 -0.00048 0.01927
V8 -0.00482 -0.00426 -0.00645
V9 -0.01444 0.00577 0.00195
V10 -0.00117 -0.00429 -0.00119
V11 0.00545 0.00265 0.02639
V12 0.41221 -0.01344 -0.10363
Sn1 -0.02596 -0.06554 -0.00748
Sn2 0.00565 0.00554 -0.01618
Nb1 0.00394 -0.00758 0.00025
Nb2 -0.25609 0.05250 0.00766
Nb3 -0.00598 -0.00870 0.00318
Nb4 0.00278 -0.00643 -0.00160
O1 0.00090 -0.05763 -0.00541
O2 -0.01217 -0.00298 -0.02076
O3 0.02968 -0.01014 -0.00324
O4 0.01131 -0.00603 -0.00383
O5 -0.03380 0.02562 -0.01187
O6 -0.00069 -0.00151 -0.00138
O7 -0.00983 0.00785 -0.00062
O8 -0.01284 0.00171 -0.00205
O9 0.01822 0.02154 -0.01114
O10 0.00000 0.00208 0.00080
O11 0.00089 -0.00086 -0.00002
O12 0.00503 0.00066 -0.00031
O13 -0.00591 -0.00340 0.00175
O14 -0.00323 0.00221 0.00005
O15 -0.00766 0.00113 0.00088
O16 -0.00244 0.00097 -0.00311
O17 -0.00231 -0.00354 -0.00080
O18 0.00075 -0.00066 0.00021
O19 0.00385 0.00140 0.01309
O20 0.00012 -0.00068 0.00245
O21 -0.00718 0.00254 0.00074
O22 0.00365 -0.00123 -0.00078
O23 -0.00178 0.00435 -0.00304
O24 0.00214 0.00600 0.00227
O25 0.00067 0.00139 0.00321
O26 -0.00310 0.00185 0.00246
O27 0.00084 0.00093 0.00127
O28 0.00110 0.00043 -0.00141
O29 0.00548 -0.00117 -0.00156
O30 0.01561 -0.01094 0.01781
O31 0.00327 0.00703 0.00008
O32 -0.07250 0.05963 0.11134
O33 0.00054 -0.00158 0.00041
O34 0.00047 -0.00197 0.00025
O35 0.00378 0.00084 0.00044
O36 0.00516 0.00068 0.00138
O37 -0.00406 -0.00150 -0.00254
O38 -0.02351 -0.01197 0.01050
O39 0.00154 0.01000 -0.01230
O40 -0.05988 -0.03235 -0.02323
O41 -0.00057 -0.00042 -0.00027
O42 -0.00055 0.00216 0.00195

V12 moved by 0.00254 0.01478 -0.00002
V1 -0.03693 0.06376 0.05033
V2 0.06027 0.12280 -0.02292
V3 0.00401 -0.00344 0.00987
V4 -0.00167 0.01274 -0.00256
V5 -0.00793 0.00681 0.00350
V6 0.00323 -0.00536 -0.00677
V7 0.00453 -0.01355 0.03491
V8 -0.00416 -0.00292 0.00868
V9 -0.00357 -0.00666 -0.00870
V10 0.00060 0.00872 -0.00274
V11 -0.00118 -0.01121 0.03174
V12 -0.05219 -0.39625 -0.13765
Sn1 0.03052 0.05531 0.01231
Sn2 -0.00575 0.00614 -0.05420
Nb1 0.00103 0.02705 0.01489
Nb2 0.10223 -0.05422 -0.00335
Nb3 0.00478 0.02104 -0.00867
Nb4 0.00483 -0.01126 -0.01219
O1 -0.02752 0.03716 0.01004
O2 0.00305 0.01043 -0.03639
O3 0.00801 0.00751 -0.00004
O4 -0.00497 0.00198 -0.00145
O5 0.00547 0.03476 -0.01667
O6 0.00345 -0.01280 0.00083
O7 -0.03329 -0.00330 0.00433
O8 -0.01155 -0.03138 -0.01149
O9 -0.00105 0.00007 -0.00096
O10 0.00132 0.00877 -0.00177
O11 0.00795 -0.01711 -0.00559
O12 0.00346 -0.00127 -0.00245
O13 -0.00976 -0.01607 0.00354
O14 0.00228 -0.01166 -0.02534
O15 -0.00674 0.00199 -0.00220
O16 -0.00173 0.00086 -0.00648
O17 -0.00277 -0.00669 -0.00171
O18 0.00180 -0.00191 -0.00546
O19 -0.00179 -0.00509 -0.01081
O20 0.00201 -0.01328 0.02675
O21 -0.00571 0.00299 0.00220
O22 0.00382 -0.00377 -0.00115
O23 0.00061 0.01523 -0.00173
O24 -0.00213 -0.00104 -0.00236
O25 0.00149 -0.00100 0.00548
O26 0.00060 0.00889 0.00107
O27 0.00047 -0.01694 -0.00167
O28 0.00108 0.00161 0.00921
O29 0.00475 -0.00027 -0.00226
O30 -0.00676 0.00838 -0.01036
O31 -0.00062 0.01476 0.00523
O32 -0.04885 0.12323 0.16000
O33 -0.00165 0.00171 -0.00037
O34 0.00130 -0.00520 0.00325
O35 0.00288 -0.00166 0.00023
O36 0.01251 -0.00167 0.00513
O37 -0.00272 0.00066 -0.00582
O38 -0.03541 0.01284 -0.03512
O39 -0.00282 -0.01540 0.01232
O40 0.03917 0.05393 0.02844
O41 -0.00170 -0.00178 0.00149
O42 -0.00058 0.00200 0.00371

V12 moved by -0.00254 -0.01478 0.00002
V1 0.03043 -0.07097 -0.05319
V2 -0.05388 -0.12677 0.02280
V3 -0.00637 0.00452 -0.00540
V4 0.00027 -0.01775 0.00031
V5 -0.00740 -0.00117 0.00008
V6 0.00730 -0.00151 0.00924
V7 -0.00442 0.02055 -0.03453
V8 0.00489 0.00195 -0.00530
V9 -0.00272 0.00685 0.00748
V10 0.00910 -0.01224 0.00221
V11 -0.00010 0.02039 -0.03385
V12 0.05768 0.39532 0.13850
Sn1 -0.03010 -0.05640 -0.01259
Sn2 0.00777 -0.00544 0.05601
Nb1 -0.00102 -0.03901 -0.01827
Nb2 -0.10713 0.06598 0.00462
Nb3 -0.00604 -0.03241 0.00342
Nb4 -0.00151 0.00647 0.00806
O1 0.02994 -0.04082 -0.00962
O2 -0.00373 -0.00904 0.03247
O3 -0.00078 -0.00553 0.00221
O4 0.00684 -0.00587 -0.00095
O5 -0.00521 -0.03925 0.01924
O6 -0.00465 0.01177 -0.00360
O7 0.02874 0.00660 -0.00177
O8 0.01790 0.03553 0.01136
O9 -0.00300 0.00346 -0.00656
O10 -0.00051 -0.00142 0.00228
O11 -0.00586 0.01657 0.01018
O12 0.00041 0.00172 0.00210
O13 0.00459 0.01692 -0.00148
O14 -0.00309 0.01596 0.02527
O15 0.01119 -0.00301 0.00252
O16 0.00148 -0.00222 0.00671
O17 0.00575 0.00596 0.00297
O18 -0.00144 0.00023 0.00526
O19 0.00218 0.00319 0.00926
O20 -0.00056 0.01293 -0.02645
O21 -0.00644 0.00153 -0.00069
O22 0.00045 0.00035 -0.00070
O23 -0.00584 -0.01628 0.00065
O24 0.00066 0.00367 0.00224
O25 0.00166 0.00161 -0.00178
O26 0.00124 -0.01117 -0.00149
O27 -0.00451 0.01662 0.00355
O28 -0.00051 0.00184 -0.00870
O29 -0.00222 -0.00202 0.00368
O30 0.00543 -0.01117 0.00803
O31 0.00851 -0.01200 -0.00255
O32 0.04915 -0.12609 -0.15571
O33 0.00087 -0.00334 -0.00139
O34 -0.00222 0.00240 -0.00058
O35 -0.00641 0.00518 0.00147
O36 -0.00946 0.00513 -0.00539
O37 -0.00230 0.00330 0.00337
O38 0.03555 -0.00187 0.02976
O39 0.00285 0.01487 -0.01048
O40 -0.04182 -0.05619 -0.03089
O41 -0.00091 -0.00002 -0.00223
O42 -0.00065 0.00164 -0.00116

V12 moved by 0.00292 0.00331 0.01434
V1 -0.01281 0.00659 -0.04928
V2 -0.03218 -0.05320 -0.01458
V3 0.00639 0.00526 0.01760
V4 0.00715 -0.00743 0.01366
V5 -0.00984 0.00524 0.01035
V6 0.00574 -0.00697 0.01186
V7 0.00551 -0.00521 0.07077
V8 0.00741 0.00805 0.01934
V9 -0.00925 -0.01371 0.00031
V10 0.00317 0.00420 0.00039
V11 0.00400 0.00521 0.09719
V12 0.03245 -0.24803 -0.61668
Sn1 0.01630 0.03063 -0.00597
Sn2 0.01140 -0.02484 0.02855
Nb1 0.00145 0.01556 -0.01382
Nb2 0.08359 -0.01806 -0.02829
Nb3 -0.00319 -0.00502 -0.01672
Nb4 0.00014 -0.01087 0.01972
O1 -0.03268 0.02290 0.03055
O2 0.01267 -0.01736 -0.04334
O3 -0.00506 0.00520 0.00711
O4 -0.00325 -0.00158 -0.00074
O5 -0.00936 0.02344 0.05352
O6 0.00078 -0.00267 0.00883
O7 0.01953 0.00006 0.00331
O8 0.01104 0.00421 0.00766
O9 -0.00487 -0.01224 0.00976
O10 0.00096 0.00722 -0.00366
O11 0.00157 0.00136 0.00672
O12 0.00516 -0.00292 -0.00570
O13 -0.00209 0.00278 0.00021
O14 -0.00239 0.00371 0.02752
O15 -0.01190 -0.00046 -0.00649
O16 -0.00782 0.00684 -0.02739
O17 -0.00227 -0.00728 -0.00585
O18 0.00315 -0.00727 -0.01883
O19 -0.00241 -0.00400 -0.00744
O20 -0.00007 0.00448 -0.01041
O21 -0.00862 0.00269 -0.00182
O22 0.00160 -0.00134 -0.00344
O23 0.00252 0.01618 -0.01260
O24 -0.00278 -0.00501 -0.00001
O25 -0.00019 0.00284 -0.00740
O26 -0.01804 -0.00277 -0.01148
O27 -0.00631 0.00413 0.00383
O28 -0.00094 0.00382 -0.00056
O29 0.00782 -0.00233 -0.00690
O30 -0.00292 0.00417 -0.00155
O31 0.01013 0.01607 -0.00861
O32 -0.12611 0.20434 0.39814
O33 -0.00122 0.00274 -0.00759
O34 -0.00099 0.00228 -0.00558
O35 0.00281 -0.00188 0.00014
O36 0.00136 0.00492 -0.00148
O37 -0.00680 -0.01668 -0.00527
O38 0.01923 0.01396 0.05110
O39 0.00066 -0.00469 0.01229
O40 0.03956 0.04349 0.05196
O41 0.00033 0.00035 -0.00212
O42 0.00077 -0.00111 -0.01072

V12 moved by -0.00292 -0.00331 -0.01434
V1 0.00536 -0.01273 0.04796
V2 0.03887 0.04911 0.01483
V3 -0.00878 -0.00421 -0.01308
V4 -0.00857 0.00229 -0.01581
V5 -0.00549 0.00031 -0.00661
V6 0.00479 0.00017 -0.00934
V7 -0.00515 0.01204 -0.07099
V8 -0.00653 -0.00896 -0.01601
V9 0.00276 0.01362 -0.00175
V10 0.00638 -0.00749 -0.00114
V11 -0.00522 0.00394 -0.09772
V12 -0.01478 0.22901 0.58694
Sn1 -0.01539 -0.03141 0.00610
Sn2 -0.00939 0.02506 -0.02805
Nb1 -0.00135 -0.02698 0.01038
Nb2 -0.08916 0.02970 0.02947
Nb3 0.00196 -0.00615 0.01155
Nb4 0.00320 0.00617 -0.02388
O1 0.03460 -0.02614 -0.02988
O2 -0.01324 0.01865 0.03845
O3 0.01237 -0.00315 -0.00502
O4 0.00516 -0.00232 -0.00164
O5 0.00798 -0.02340 -0.05247
O6 -0.00190 0.00148 -0.01145
O7 -0.02418 0.00317 -0.00070
O8 -0.00477 -0.00011 -0.00797
O9 0.00092 0.01587 -0.01723
O10 -0.00015 0.00006 0.00417
O11 0.00066 -0.00212 -0.00243
O12 -0.00131 0.00342 0.00534
O13 -0.00318 -0.00219 0.00195
O14 0.00143 0.00023 -0.02779
O15 0.01625 -0.00055 0.00684
O16 0.00752 -0.00810 0.02745
O17 0.00524 0.00663 0.00708
O18 -0.00280 0.00563 0.01874
O19 0.00281 0.00218 0.00575
O20 0.00149 -0.00489 0.01069
O21 -0.00351 0.00181 0.00332
O22 0.00273 -0.00206 0.00159
O23 -0.00776 -0.01735 0.01156
O24 0.00128 0.00750 -0.00003
O25 0.00333 -0.00220 0.01111
O26 0.01962 0.00064 0.01090
O27 0.00222 -0.00453 -0.00197
O28 0.00154 -0.00044 0.00095
O29 -0.00532 0.00006 0.00822
O30 0.00166 -0.00685 -0.00064
O31 -0.00226 -0.01289 0.01112
O32 0.11487 -0.18918 -0.36908
O33 0.00040 -0.00427 0.00584
O34 0.00009 -0.00509 0.00829
O35 -0.00623 0.00531 0.00158
O36 0.00190 -0.00148 0.00133
O37 0.00172 0.02037 0.00284
O38 -0.01835 -0.00808 -0.05131
O39 -0.00073 0.00400 -0.01021
O40 -0.04061 -0.04573 -0.05273
O41 -0.00296 -0.00215 0.00135
O42 -0.00201 0.00475 0.01333

Sn1 moved by 0.01500 0.00000 0.00000
V1 0.14362 0.03355 0.00996
V2 -0.01646 -0.03476 -0.00468
V3 -0.00337 -0.00413 0.01546
V4 -0.00911 0.00082 -0.00395
V5 -0.00424 0.00349 0.00530
V6 0.00393 -0.00471 0.00647
V7 0.00236 0.00791 -0.01067
V8 0.00262 -0.00161 -0.00149
V9 -0.01113 0.00385 -0.00402
V10 0.00811 0.00022 -0.00453
V11 -0.00118 0.00423 0.00433
V12 0.02678 0.02571 0.00580
Sn1 -0.33247 0.04351 0.00406
Sn2 0.00526 0.00012 0.00678
Nb1 -0.00489 -0.01100 0.00974
Nb2 -0.01935 -0.05467 -0.01037
Nb3 0.02876 0.01629 0.00611
Nb4 0.00244 -0.00173 -0.00516
O1 -0.01283 0.00101 0.00166
O2 -0.00883 -0.00541 0.00584
O3 0.08078 -0.02873 -0.01321
O4 0.00353 -0.00062 -0.00740
O5 -0.01373 -0.00570 -0.00540
O6 -0.01258 -0.00082 -0.00056
O7 -0.00731 0.00417 0.00219
O8 0.08726 -0.05935 -0.02898
O9 0.00216 0.00548 -0.00489
O10 0.00107 0.00606 -0.00124
O11 -0.01432 0.00114 0.00203
O12 -0.00095 -0.00037 -0.00148
O13 -0.00391 0.00115 -0.00031
O14 0.00223 0.00481 -0.00391
O15 0.00609 -0.00076 0.00084
O16 -0.00005 -0.00061 -0.00310
O17 0.00174 0.00098 0.00271
O18 -0.00031 -0.00036 0.00157
O19 0.01315 -0.00525 0.00990
O20 0.00308 0.00102 0.00406
O21 -0.00391 0.00210 0.00043
O22 0.00221 -0.00139 -0.00153
O23 -0.00366 -0.00325 0.00114
O24 -0.00128 0.00075 0.00052
O25 0.00217 -0.00095 0.00093
O26 -0.00103 -0.00203 -0.00119
O27 0.01413 0.03228 0.00394
O28 0.00014 -0.00079 -0.00583
O29 0.00258 -0.00121 0.00056
O30 0.00192 0.00007 0.00713
O31 0.00527 0.00130 -0.00012
O32 0.00078 -0.00388 -0.00490
O33 -0.00014 -0.00153 -0.00183
O34 -0.00020 -0.00151 -0.00143
O35 -0.00018 0.00192 0.00158
O36 0.00156 0.00260 0.00180
O37 -0.00189 0.00364 -0.00264
O38 0.00306 0.00206 -0.00031
O39 0.01344 -0.00425 0.01069
O40 0.02099 0.02859 0.00010
O41 -0.00284 -0.00138 -0.00070
O42 -0.00107 0.00196 0.00224

Sn1 moved by -0.01500 0.00000 0.00000
V1 -0.15066 -0.03976 -0.01216
V2 0.02261 0.02975 0.00487
V3 0.00123 0.00490 -0.01092
V4 0.00759 -0.00575 0.00192
V5 -0.01109 0.00211 -0.00169
V6 0.00662 -0.00216 -0.00397
V7 -0.00222 -0.00098 0.01149
V8 -0.00197 0.00074 0.00506
V9 0.00496 -0.00409 0.00257
V10 0.00156 -0.00365 0.00404
V11 0.00002 0.00501 -0.00528
V12 -0.02598 -0.02672 -0.00451
Sn1 0.33323 -0.04348 -0.00323
Sn2 -0.00338 0.00054 -0.00598
Nb1 0.00487 -0.00052 -0.01355
Nb2 0.01529 0.06674 0.01154
Nb3 -0.02958 -0.02757 -0.01152
Nb4 0.00087 -0.00312 0.00109
O1 0.01367 -0.00488 -0.00152
O2 0.00814 0.00683 -0.01026
O3 -0.08442 0.03565 0.01702
O4 -0.00176 -0.00323 0.00537
O5 0.01214 0.00601 0.00567
O6 0.01155 -0.00025 -0.00216
O7 0.00253 -0.00090 0.00046
O8 -0.07006 0.05799 0.02649
O9 -0.00645 -0.00228 -0.00242
O10 -0.00025 0.00129 0.00172
O11 0.01666 -0.00178 0.00246
O12 0.00483 0.00083 0.00109
O13 -0.00122 -0.00039 0.00241
O14 -0.00306 -0.00035 0.00374
O15 -0.00165 -0.00026 -0.00058
O16 -0.00029 -0.00064 0.00303
O17 0.00125 -0.00175 -0.00148
O18 0.00071 -0.00136 -0.00192
O19 -0.01255 0.00330 -0.01090
O20 -0.00160 -0.00138 -0.00363
O21 -0.00825 0.00241 0.00106
O22 0.00205 -0.00202 -0.00031
O23 -0.00153 0.00228 -0.00231
O24 -0.00021 0.00178 -0.00062
O25 0.00097 0.00156 0.00274
O26 0.00273 -0.00014 0.00072
O27 -0.01769 -0.03269 -0.00212
O28 0.00040 0.00422 0.00633
O29 0.00005 -0.00110 0.00076
O30 -0.00328 -0.00274 -0.00981
O31 0.00266 0.00189 0.00273
O32 0.00182 0.00137 0.00412
O33 -0.00068 0.00001 0.00005
O34 -0.00072 -0.00126 0.00412
O35 -0.00341 0.00155 0.00014
O36 0.00156 0.00087 -0.00208
O37 -0.00323 -0.00003 0.00034
O38 -0.00172 0.00275 0.00041
O39 -0.01384 0.00374 -0.00963
O40 -0.01988 -0.03013 -0.00118
O41 0.00022 -0.00041 -0.00006
O42 -0.00016 0.00166 0.00026

Sn1 moved by 0.00254 0.01478 -0.00002
V1 -0.01296 -0.04132 -0.01380
V2 -0.03290 0.04805 0.01202
V3 -0.00722 0.00390 -0.02141
V4 0.00144 -0.01778 0.00100
V5 -0.00643 -0.00332 0.00946
V6 0.00741 0.00131 0.01231
V7 0.00440 0.00762 -0.00881
V8 0.00126 0.00413 0.00426
V9 -0.00043 -0.01509 0.00079
V10 0.01020 0.00279 -0.01037
V11 0.00165 0.00869 0.00758
V12 0.06917 0.04888 0.01021
Sn1 -0.01310 -0.47899 -0.03667
Sn2 0.00217 -0.00578 0.00735
Nb1 -0.00545 0.00153 -0.02779
Nb2 -0.04819 0.06459 0.01395
Nb3 0.06816 0.04677 0.00871
Nb4 0.00154 0.00186 -0.00114
O1 -0.00600 -0.00434 0.00261
O2 -0.00590 0.00432 0.00370
O3 -0.00538 0.03398 0.00780
O4 0.00256 -0.00115 0.01003
O5 -0.01096 0.01141 -0.00330
O6 -0.00692 0.00208 0.00592
O7 -0.00646 0.00014 0.00113
O8 -0.01071 0.03686 0.00983
O9 -0.00654 -0.03020 0.00787
O10 -0.00115 -0.00478 0.00262
O11 -0.00732 0.00952 -0.00321
O12 0.00515 0.00365 0.00142
O13 -0.00063 0.00382 0.00227
O14 0.00287 -0.00108 0.00950
O15 0.00072 -0.00068 0.00206
O16 -0.00120 0.00055 0.00097
O17 -0.00011 0.00320 0.00094
O18 0.00002 -0.00095 0.00051
O19 -0.00290 0.01719 -0.00766
O20 0.00407 -0.00084 -0.00941
O21 -0.00454 0.00153 -0.00064
O22 0.00347 0.00094 -0.00199
O23 -0.00406 -0.00773 0.00196
O24 -0.00214 -0.00560 0.00219
O25 0.00097 0.00317 0.00272
O26 -0.00120 -0.00207 -0.00243
O27 0.01555 0.13227 0.01654
O28 0.00055 -0.00727 -0.01902
O29 0.00166 -0.00178 -0.00035
O30 0.00220 -0.00170 -0.01201
O31 0.00579 0.00471 -0.00050
O32 0.00087 -0.01005 -0.01487
O33 -0.00167 0.00228 -0.00170
O34 -0.00154 0.00060 0.00181
O35 -0.00460 0.00120 0.00362
O36 -0.00041 0.00500 -0.00022
O37 -0.00395 -0.00590 0.00121
O38 -0.00476 -0.02920 0.01044
O39 -0.00219 0.01929 -0.00855
O40 0.01946 0.13786 0.00738
O41 -0.00251 -0.00041 -0.00172
O42 -0.00089 0.00231 0.00299

Sn1 moved by -0.00254 -0.01478 0.00002
V1 0.00534 0.03509 0.01162
V2 0.04002 -0.05326 -0.01209
V3 0.00495 -0.00332 0.02577
V4 -0.00286 0.01296 -0.00300
V5 -0.00894 0.00896 -0.00576
V6 0.00313 -0.00815 -0.00990
V7 -0.00417 -0.00084 0.00974
V8 -0.00062 -0.00502 -0.00065
V9 -0.00588 0.01475 -0.00227
V10 -0.00065 -0.00611 0.00980
V11 -0.00281 0.00052 -0.00850
V12 -0.06766 -0.04972 -0.00881
Sn1 0.01466 0.47883 0.03778
Sn2 -0.00027 0.00641 -0.00665
Nb1 0.00558 -0.01293 0.02427
Nb2 0.04264 -0.05252 -0.01254
Nb3 -0.06981 -0.05823 -0.01427
Nb4 0.00178 -0.00670 -0.00297
O1 0.00702 0.00056 -0.00248
O2 0.00518 -0.00274 -0.00818
O3 0.01288 -0.03213 -0.00559
O4 -0.00065 -0.00261 -0.01201
O5 0.00938 -0.01085 0.00359
O6 0.00595 -0.00334 -0.00859
O7 0.00153 0.00307 0.00153
O8 0.01706 -0.03230 -0.01004
O9 0.00239 0.03359 -0.01527
O10 0.00197 0.01214 -0.00212
O11 0.00968 -0.01042 0.00764
O12 -0.00124 -0.00315 -0.00182
O13 -0.00452 -0.00311 -0.00015
O14 -0.00388 0.00550 -0.00975
O15 0.00363 -0.00031 -0.00175
O16 0.00085 -0.00179 -0.00105
O17 0.00309 -0.00395 0.00022
O18 0.00038 -0.00077 -0.00088
O19 0.00327 -0.01931 0.00656
O20 -0.00269 0.00045 0.00992
O21 -0.00763 0.00298 0.00215
O22 0.00082 -0.00438 0.00015
O23 -0.00113 0.00678 -0.00313
O24 0.00066 0.00811 -0.00229
O25 0.00217 -0.00257 0.00095
O26 0.00291 -0.00008 0.00197
O27 -0.02411 -0.14840 -0.01776
O28 0.00002 0.01075 0.01962
O29 0.00097 -0.00052 0.00167
O30 -0.00344 -0.00093 0.00930
O31 0.00213 -0.00151 0.00310
O32 0.00166 0.00751 0.01411
O33 0.00084 -0.00379 -0.00009
O34 0.00063 -0.00340 0.00090
O35 0.00113 0.00225 -0.00196
O36 0.00355 -0.00152 0.00002
O37 -0.00115 0.00954 -0.00354
O38 0.00601 0.03384 -0.01027
O39 0.00206 -0.01959 0.00980
O40 -0.01338 -0.12423 -0.00653
O41 -0.00010 -0.00140 0.00098
O42 -0.00033 0.00131 -0.00046

Sn1 moved by 0.00292 0.00331 0.01434
V1 0.00405 -0.01330 -0.02563
V2 -0.01215 0.01991 -0.02216
V3 0.01660 -0.05248 0.03721
V4 -0.01996 0.02004 0.04448
V5 -0.00362 0.00821 0.01504
V6 0.00235 -0.01145 0.01962
V7 -0.00616 -0.00354 0.00063
V8 0.00026 0.00396 0.01211
V9 -0.02425 0.02494 0.05080
V10 -0.00164 -0.00765 0.00044
V11 0.00143 0.00132 0.01717
V12 0.02700 0.02544 -0.00649
Sn1 -0.05086 -0.13709 -0.33465
Sn2 0.00464 0.00485 0.01388
Nb1 0.01199 -0.06268 0.03174
Nb2 -0.02231 0.03166 -0.02458
Nb3 0.02929 0.01972 -0.01195
Nb4 0.00043 0.00099 0.01000
O1 -0.00338 -0.00297 0.00345
O2 0.00023 0.00146 0.00843
O3 0.00852 0.00897 0.01788
O4 -0.00240 0.00695 0.01305
O5 -0.01054 -0.00023 0.00515
O6 -0.00089 -0.00016 0.00989
O7 -0.00581 0.00134 0.00434
O8 -0.00148 0.01251 0.01554
O9 -0.00412 -0.01256 0.00434
O10 0.00451 0.02010 -0.00944
O11 -0.00742 0.00070 0.00546
O12 -0.00929 -0.00194 -0.00571
O13 -0.01166 0.00222 -0.00322
O14 -0.00301 0.01028 0.01672
O15 0.01259 0.00152 -0.00153
O16 -0.00246 0.00377 -0.02152
O17 0.00971 0.00208 -0.00268
O18 0.00105 -0.00348 -0.00930
O19 0.01080 0.00252 0.07686
O20 0.00537 -0.00878 0.00241
O21 -0.00568 0.00210 -0.00148
O22 -0.00217 -0.00430 -0.00556
O23 -0.00192 0.00453 -0.00315
O24 0.00018 0.00456 -0.00198
O25 0.00414 -0.00589 -0.01177
O26 -0.00077 -0.00276 -0.00277
O27 0.00858 0.05766 0.01788
O28 0.00087 -0.00033 -0.00411
O29 0.00086 -0.00125 -0.00098
O30 0.00490 -0.01005 0.00080
O31 -0.00237 -0.00574 -0.00534
O32 0.00163 -0.00365 -0.00282
O33 0.00247 -0.00675 -0.01469
O34 -0.00157 0.00474 -0.02034
O35 0.00985 0.00519 -0.00105
O36 0.01284 0.00381 -0.00348
O37 0.00063 0.01673 -0.01179
O38 -0.00163 -0.01156 0.00707
O39 0.01497 -0.00445 0.10931
O40 0.00901 0.04392 0.01142
O41 -0.00248 -0.00336 -0.00252
O42 0.00025 -0.00030 -0.01038

Sn1 moved by -0.00292 -0.00331 -0.01434
V1 -0.01164 0.00703 0.02343
V2 0.01862 -0.02450 0.02262
V3 -0.01896 0.05391 -0.03308
V4 0.01877 -0.02515 -0.04731
V5 -0.01183 -0.00261 -0.01134
V6 0.00820 0.00458 -0.01705
V7 0.00645 0.01038 0.00051
V8 0.00038 -0.00477 -0.00861
V9 0.01777 -0.02502 -0.05142
V10 0.01120 0.00429 -0.00120
V11 -0.00258 0.00799 -0.01820
V12 -0.02604 -0.02654 0.00759
Sn1 0.05248 0.13767 0.33280
Sn2 -0.00267 -0.00415 -0.01318
Nb1 -0.01185 0.05055 -0.03525
Nb2 0.01777 -0.02034 0.02537
Nb3 -0.03027 -0.03087 0.00681
Nb4 0.00289 -0.00592 -0.01403
O1 0.00422 -0.00088 -0.00331
O2 -0.00083 0.00011 -0.01310
O3 -0.00025 -0.00714 -0.01588
O4 0.00426 -0.01080 -0.01528
O5 0.00894 0.00059 -0.00470
O6 -0.00022 -0.00108 -0.01241
O7 0.00098 0.00191 -0.00170
O8 0.00695 -0.00794 -0.01540
O9 -0.00006 0.01591 -0.01173
O10 -0.00372 -0.01284 0.00995
O11 0.00976 -0.00142 -0.00115
O12 0.01324 0.00234 0.00534
O13 0.00644 -0.00141 0.00532
O14 0.00208 -0.00583 -0.01671
O15 -0.00837 -0.00261 0.00183
O16 0.00213 -0.00505 0.02147
O17 -0.00684 -0.00289 0.00387
O18 -0.00064 0.00174 0.00895
O19 -0.01171 -0.00238 -0.08940
O20 -0.00399 0.00852 -0.00208
O21 -0.00647 0.00242 0.00297
O22 0.00653 0.00092 0.00376
O23 -0.00327 -0.00546 0.00195
O24 -0.00166 -0.00209 0.00192
O25 -0.00102 0.00656 0.01548
O26 0.00247 0.00058 0.00233
O27 -0.01313 -0.05997 -0.01545
O28 -0.00031 0.00375 0.00453
O29 0.00178 -0.00105 0.00231
O30 -0.00613 0.00731 -0.00331
O31 0.01023 0.00883 0.00789
O32 0.00093 0.00115 0.00211
O33 -0.00327 0.00517 0.01288
O34 0.00063 -0.00748 0.02304
O35 -0.01323 -0.00163 0.00274
O36 -0.00957 -0.00033 0.00323
O37 -0.00572 -0.01305 0.00948
O38 0.00292 0.01626 -0.00693
O39 -0.01408 0.00161 -0.09477
O40 -0.00708 -0.04438 -0.01308
O41 -0.00013 0.00159 0.00175
O42 -0.00148 0.00394 0.01291

Sn2 moved by 0.01500 0.00000 0.00000
V1 -0.01311 0.00046 -0.00187
V2 0.00210 -0.00390 0.00537
V3 0.00076 -0.00102 -0.00195
V4 -0.00770 0.00349 -0.00231
V5 -0.00193 0.00165 0.00846
V6 0.00807 -0.00266 -0.00161
V7 -0.00046 0.00235 0.00658
V8 0.03132 0.02915 0.01073
V9 0.13511 0.03211 0.01072
V10 -0.01200 -0.03225 -0.00476
V11 -0.01841 -0.05567 -0.01358
V12 -0.00419 -0.00673 0.01393
Sn1 0.00489 0.00031 0.00270
Sn2 -0.32797 0.05000 0.00067
Nb1 0.02559 0.01270 0.00527
Nb2 0.00030 0.01124 -0.01212
Nb3 -0.00005 -0.00541 -0.00515
Nb4 -0.00207 -0.00755 0.00996
O1 0.00708 -0.00189 0.00125
O2 -0.00030 0.00113 -0.00582
O3 0.00348 0.00207 0.00370
O4 0.00047 -0.00138 0.00086
O5 0.01270 -0.00436 0.01335
O6 0.00166 0.00064 0.00248
O7 -0.00047 0.00160 0.00091
O8 0.00370 0.00180 -0.00090
O9 -0.00297 -0.00025 -0.00237
O10 0.00013 0.00391 0.00081
O11 0.00218 -0.00086 0.00042
O12 0.00023 -0.00023 -0.00052
O13 0.01346 0.02601 0.00255
O14 -0.00065 0.00024 -0.00548
O15 0.00359 -0.00047 -0.00003
O16 0.00379 -0.00039 0.01158
O17 0.00261 -0.00066 -0.00043
O18 -0.00017 -0.00467 -0.00723
O19 0.00060 -0.00158 -0.00132
O20 0.00067 0.00000 -0.00284
O21 -0.00501 0.00256 0.00129
O22 -0.00113 -0.00102 0.00011
O23 -0.00206 0.00131 -0.00209
O24 0.00091 -0.00099 0.00022
O25 0.01392 -0.00332 0.01040
O26 0.01514 0.02565 0.00118
O27 -0.00347 -0.00047 0.00040
O28 -0.00006 0.00197 0.00081
O29 -0.01200 0.00320 0.00225
O30 -0.00929 -0.00916 0.00701
O31 0.09600 -0.02928 -0.01593
O32 0.00366 -0.00041 -0.00749
O33 -0.01083 -0.00643 -0.00849
O34 -0.01296 0.00051 0.00058
O35 -0.00743 0.00481 0.00162
O36 0.07827 -0.05495 -0.02536
O37 0.00333 0.00825 -0.00374
O38 0.00148 0.00520 -0.00168
O39 -0.01717 0.00148 0.00248
O40 -0.00244 -0.00127 -0.00156
O41 -0.00274 -0.00091 -0.00177
O42 0.00183 0.00439 -0.00219

Sn2 moved by -0.01500 0.00000 0.00000
V1 0.00546 -0.00660 -0.00019
V2 0.00439 -0.00080 -0.00518
V3 -0.00306 0.00196 0.00653
V4 0.00647 -0.00862 0.00005
V5 -0.01348 0.00398 -0.00465
V6 0.00253 -0.00428 0.00427
V7 0.00063 0.00447 -0.00560
V8 -0.03096 -0.02975 -0.00719
V9 -0.14102 -0.03216 -0.01193
V10 0.02126 0.02858 0.00412
V11 0.01753 0.06534 0.01268
V12 0.00547 0.00530 -0.01258
Sn1 -0.00374 -0.00069 -0.00296
Sn2 0.32891 -0.05041 -0.00041
Nb1 -0.02516 -0.02467 -0.00905
Nb2 -0.00486 0.00045 0.01309
Nb3 -0.00107 -0.00563 -0.00024
Nb4 0.00524 0.00287 -0.01402
O1 -0.00614 -0.00198 -0.00112
O2 -0.00027 0.00037 0.00128
O3 0.00386 0.00010 -0.00142
O4 0.00137 -0.00245 -0.00309
O5 -0.01379 0.00477 -0.01230
O6 -0.00273 -0.00178 -0.00512
O7 -0.00434 0.00166 0.00175
O8 0.00263 0.00225 0.00068
O9 -0.00122 0.00352 -0.00499
O10 0.00069 0.00345 -0.00033
O11 0.00006 0.00007 0.00400
O12 0.00373 0.00071 0.00012
O13 -0.01813 -0.02504 -0.00042
O14 -0.00029 0.00416 0.00542
O15 0.00076 -0.00054 0.00029
O16 -0.00419 -0.00090 -0.01171
O17 0.00037 -0.00009 0.00160
O18 0.00059 0.00298 0.00691
O19 -0.00029 -0.00029 -0.00038
O20 0.00077 -0.00041 0.00327
O21 -0.00725 0.00196 0.00021
O22 0.00542 -0.00240 -0.00201
O23 -0.00313 -0.00227 0.00092
O24 -0.00235 0.00357 -0.00035
O25 -0.01106 0.00407 -0.00763
O26 -0.01379 -0.02755 -0.00157
O27 -0.00065 0.00007 0.00147
O28 0.00062 0.00148 -0.00029
O29 0.01459 -0.00548 -0.00092
O30 0.00789 0.00643 -0.00954
O31 -0.09851 0.03773 0.02071
O32 -0.00117 -0.00214 0.00686
O33 0.00992 0.00472 0.00665
O34 0.01211 -0.00315 0.00200
O35 0.00398 -0.00131 0.00009
O36 -0.06436 0.05338 0.02340
O37 -0.00849 -0.00470 0.00147
O38 -0.00019 -0.00044 0.00179
O39 0.01722 -0.00190 -0.00038
O40 0.00400 -0.00034 0.00046
O41 0.00019 -0.00086 0.00099
O42 -0.00297 -0.00072 0.00458

Sn2 moved by 0.00254 0.01478 -0.00002
V1 -0.00258 -0.01823 0.00192
V2 0.00499 0.00171 0.01081
V3 -0.00064 0.00564 0.00395
V4 0.00108 -0.01730 0.00077
V5 -0.00571 -0.00291 0.01035
V6 0.01068 0.00055 -0.00923
V7 0.00254 0.00580 0.01099
V8 0.07405 0.04954 0.01813
V9 -0.00987 -0.03831 -0.01327
V10 -0.03298 0.04715 0.00911
V11 -0.03256 0.05685 0.01038
V12 -0.00541 0.00490 -0.02347
Sn1 0.00107 -0.00615 0.00648
Sn2 -0.00549 -0.44050 -0.02956
Nb1 0.06559 0.04837 0.00592
Nb2 0.00312 0.00975 -0.00999
Nb3 -0.00046 -0.00245 -0.00042
Nb4 -0.00404 0.00343 -0.02709
O1 -0.00083 -0.00279 0.00319
O2 -0.00128 0.00270 -0.00227
O3 0.00255 0.00524 0.00152
O4 0.00083 -0.00222 -0.00041
O5 -0.00416 0.01967 -0.00888
O6 0.00292 -0.00163 -0.01135
O7 -0.00153 0.00094 0.00007
O8 0.00592 0.00543 -0.00096
O9 -0.00313 -0.00438 -0.00174
O10 -0.00091 -0.00340 0.00259
O11 0.00008 0.00270 0.00113
O12 -0.00020 0.00004 -0.00196
O13 0.01134 0.12350 0.01259
O14 -0.00044 -0.00591 -0.01872
O15 0.00267 -0.00105 -0.00131
O16 0.00181 -0.00232 -0.00802
O17 0.00485 0.00360 -0.00058
O18 0.00024 -0.01124 -0.01846
O19 -0.00138 0.00184 -0.00019
O20 -0.00017 0.00203 0.00055
O21 -0.00868 0.00183 0.00361
O22 -0.00049 0.00107 -0.00120
O23 -0.00397 -0.00808 0.00150
O24 -0.00554 -0.03125 0.01064
O25 -0.00065 0.01994 -0.00639
O26 0.00515 0.11418 0.00785
O27 -0.00326 -0.00020 -0.00092
O28 -0.00008 0.00234 0.00190
O29 -0.00489 -0.00353 0.00219
O30 -0.00714 0.00294 0.00495
O31 -0.01362 0.03562 0.00926
O32 0.00203 -0.00128 0.00889
O33 -0.01110 0.01283 -0.00610
O34 -0.00720 0.00144 0.00866
O35 -0.00568 0.00143 0.00102
O36 -0.00841 0.03362 0.00849
O37 -0.00653 -0.02991 0.01085
O38 -0.00067 -0.00575 0.00224
O39 -0.00875 0.00818 -0.00302
O40 0.00324 0.00198 0.00083
O41 0.00093 0.00266 0.00090
O42 0.00277 -0.00063 0.01134

Sn2 moved by -0.00254 -0.01478 0.00002
V1 -0.00496 0.01223 -0.00399
V2 0.00149 -0.00638 -0.01070
V3 -0.00166 -0.00470 0.00065
V4 -0.00240 0.01208 -0.00304
V5 -0.00965 0.00851 -0.00665
V6 -0.00020 -0.00738 0.01179
V7 -0.00238 0.00099 -0.00997
V8 -0.07283 -0.04993 -0.01448
V9 0.00333 0.03814 0.01193
V10 0.04321 -0.05097 -0.00997
V11 0.03051 -0.04730 -0.01109
V12 0.00650 -0.00649 0.02460
Sn1 0.00005 0.00580 -0.00660
Sn2 0.00750 0.44332 0.03032
Nb1 -0.06598 -0.06053 -0.00983
Nb2 -0.00757 0.00175 0.01107
Nb3 -0.00063 -0.00858 -0.00502
Nb4 0.00736 -0.00797 0.02329
O1 0.00169 -0.00104 -0.00300
O2 0.00070 -0.00119 -0.00228
O3 0.00479 -0.00305 0.00068
O4 0.00101 -0.00160 -0.00184
O5 0.00279 -0.01949 0.00988
O6 -0.00411 0.00046 0.00882
O7 -0.00329 0.00232 0.00259
O8 0.00042 -0.00140 0.00074
O9 -0.00105 0.00768 -0.00562
O10 0.00172 0.01076 -0.00211
O11 0.00217 -0.00351 0.00332
O12 0.00415 0.00045 0.00155
O13 -0.02030 -0.13818 -0.01287
O14 -0.00045 0.01035 0.01875
O15 0.00169 0.00004 0.00157
O16 -0.00209 0.00106 0.00790
O17 -0.00188 -0.00432 0.00175
O18 0.00012 0.00952 0.01815
O19 0.00169 -0.00369 -0.00152
O20 0.00163 -0.00247 -0.00011
O21 -0.00346 0.00267 -0.00217
O22 0.00475 -0.00449 -0.00064
O23 -0.00121 0.00714 -0.00269
O24 0.00402 0.03361 -0.01067
O25 0.00375 -0.01901 0.00932
O26 0.00079 -0.10311 -0.00608
O27 -0.00086 -0.00024 0.00278
O28 0.00063 0.00110 -0.00136
O29 0.00761 0.00129 -0.00087
O30 0.00568 -0.00549 -0.00753
O31 0.02148 -0.03274 -0.00661
O32 0.00058 -0.00120 -0.00948
O33 0.01017 -0.01428 0.00429
O34 0.00644 -0.00429 -0.00601
O35 0.00206 0.00200 0.00070
O36 0.01146 -0.02965 -0.00865
O37 0.00147 0.03364 -0.01322
O38 0.00196 0.01050 -0.00211
O39 0.00882 -0.00892 0.00503
O40 -0.00165 -0.00353 -0.00194
O41 -0.00351 -0.00449 -0.00166
O42 -0.00409 0.00424 -0.00904

Sn2 moved by 0.00292 0.00331 0.01434
V1 -0.02023 0.02165 0.04911
V2 0.00141 -0.00895 0.01843
V3 -0.00070 0.00635 0.01119
V4 -0.01449 0.02712 0.05222
V5 -0.00424 0.00525 0.01561
V6 0.00002 -0.00733 0.00260
V7 0.00233 0.00160 0.01877
V8 0.02931 0.02480 -0.00338
V9 0.00573 -0.01120 -0.02411
V10 -0.01059 0.01950 -0.02254
V11 -0.01780 0.02912 -0.02292
V12 0.01420 -0.05619 0.03523
Sn1 0.00741 0.00429 0.01280
Sn2 -0.05112 -0.12025 -0.34051
Nb1 0.02683 0.02023 -0.01374
Nb2 -0.01048 -0.00081 0.00086
Nb3 -0.00210 -0.00319 0.00985
Nb4 0.01471 -0.05518 0.02953
O1 0.01466 0.00264 -0.00246
O2 -0.00209 0.00555 -0.02399
O3 0.01053 0.00277 -0.00255
O4 0.00182 -0.00506 -0.01075
O5 0.01291 0.00095 0.08891
O6 0.00419 -0.00911 0.00036
O7 -0.00161 0.00168 -0.00120
O8 -0.00397 -0.00378 -0.00726
O9 -0.00145 0.00628 -0.00637
O10 0.00096 0.00591 -0.00109
O11 0.00424 -0.00421 -0.01276
O12 -0.00049 -0.00267 -0.00220
O13 0.00527 0.04819 0.01657
O14 -0.00015 0.00031 -0.00304
O15 0.00120 -0.00081 -0.00159
O16 0.00587 -0.00922 0.00438
O17 -0.00779 -0.00846 -0.00624
O18 0.00087 -0.00392 -0.00388
O19 0.00449 -0.00688 -0.01351
O20 -0.00064 0.00673 -0.02169
O21 0.00445 0.00552 -0.00103
O22 0.00892 -0.00200 -0.00513
O23 0.00041 0.01281 -0.00986
O24 -0.00278 -0.01315 0.00716
O25 0.01456 -0.00720 0.10420
O26 0.00557 0.04145 0.01276
O27 -0.00322 -0.00164 -0.00160
O28 0.00098 -0.00069 -0.01046
O29 -0.00052 -0.00200 0.00327
O30 -0.00063 -0.00037 0.01066
O31 0.00156 0.01225 0.01800
O32 -0.00238 0.00628 0.01153
O33 -0.00905 0.00113 0.00153
O34 -0.00073 -0.00058 0.01130
O35 -0.00559 0.00165 0.00401
O36 0.00245 0.00904 0.01431
O37 -0.00427 -0.01296 0.00743
O38 0.00426 0.01796 -0.01069
O39 -0.01033 -0.00067 0.00679
O40 -0.01003 -0.00073 -0.00640
O41 -0.00986 0.00026 -0.00376
O42 -0.00278 0.00996 0.01742

Sn2 moved by -0.00292 -0.00331 -0.01434
V1 0.01289 -0.02796 -0.05202
V2 0.00504 0.00422 -0.01816
V3 -0.00161 -0.00535 -0.00669
V4 0.01302 -0.03201 -0.05359
V5 -0.01109 0.00040 -0.01189
V6 0.01046 0.00047 -0.00023
V7 -0.00215 0.00527 -0.01788
V8 -0.02876 -0.02554 0.00667
V9 -0.01226 0.01101 0.02276
V10 0.02017 -0.02275 0.02215
V11 0.01652 -0.02009 0.02161
V12 -0.01314 0.05536 -0.03430
Sn1 -0.00637 -0.00470 -0.01294
Sn2 0.05346 0.12074 0.34084
Nb1 -0.02658 -0.03204 0.01020
Nb2 0.00605 0.01242 0.00044
Nb3 0.00102 -0.00793 -0.01521
Nb4 -0.01133 0.04985 -0.03329
O1 -0.01390 -0.00660 0.00263
O2 0.00153 -0.00409 0.01946
O3 -0.00334 -0.00062 0.00479
O4 0.00003 0.00122 0.00852
O5 -0.01579 0.00176 -0.10029
O6 -0.00538 0.00807 -0.00307
O7 -0.00319 0.00159 0.00385
O8 0.01037 0.00792 0.00710
O9 -0.00274 -0.00296 -0.00102
O10 -0.00015 0.00141 0.00160
O11 -0.00205 0.00345 0.01723
O12 0.00444 0.00314 0.00182
O13 -0.01071 -0.04883 -0.01388
O14 -0.00075 0.00409 0.00288
O15 0.00316 -0.00021 0.00186
O16 -0.00612 0.00786 -0.00433
O17 0.01069 0.00765 0.00738
O18 -0.00048 0.00223 0.00365
O19 -0.00413 0.00497 0.01177
O20 0.00208 -0.00711 0.02211
O21 -0.01650 -0.00092 0.00250
O22 -0.00451 -0.00145 0.00323
O23 -0.00558 -0.01369 0.00866
O24 0.00130 0.01562 -0.00724
O25 -0.01047 0.00571 -0.08844
O26 -0.00342 -0.04220 -0.01363
O27 -0.00091 0.00124 0.00345
O28 -0.00043 0.00416 0.01102
O29 0.00315 -0.00027 -0.00193
O30 -0.00070 -0.00220 -0.01340
O31 0.00732 -0.00947 -0.01573
O32 0.00496 -0.00883 -0.01232
O33 0.00813 -0.00276 -0.00321
O34 -0.00018 -0.00226 -0.00850
O35 0.00207 0.00181 -0.00231
O36 -0.00016 -0.00505 -0.01426
O37 -0.00081 0.01664 -0.00977
O38 -0.00299 -0.01326 0.01084
O39 0.01043 0.00012 -0.00491
O40 0.01168 -0.00092 0.00532
O41 0.00721 -0.00201 0.00298
O42 0.00154 -0.00630 -0.01484

Nb1 moved by 0.01500 0.00000 0.00000
V1 0.00765 -0.00674 -0.00501
V2 -0.00415 -0.00317 -0.03571
V3 -0.00247 0.00447 0.00034
V4 -0.00356 0.00314 0.00233
V5 -0.00642 0.00240 -0.00003
V6 -0.00669 0.00214 -0.02180
V7 0.00051 0.00466 -0.00196
V8 0.00477 0.00495 -0.00397
V9 0.00647 -0.03320 -0.00911
V10 0.25009 -0.02967 -0.01814
V11 -0.01041 0.00998 -0.00314
V12 -0.00334 0.00126 0.00246
Sn1 -0.00423 -0.00494 0.01450
Sn2 0.02645 0.06321 0.00875
Nb1 -0.37983 -0.02072 0.04375
Nb2 0.00226 0.00568 0.00338
Nb3 0.00549 -0.00264 0.00399
Nb4 0.00831 -0.01109 -0.00298
O1 -0.00482 -0.00072 -0.00007
O2 -0.00090 0.00085 -0.00056
O3 0.00096 0.00264 -0.00010
O4 0.00089 -0.00207 -0.00076
O5 -0.00034 -0.00973 0.01150
O6 -0.01702 0.00987 -0.01554
O7 -0.01064 0.00207 0.00471
O8 0.00224 -0.00261 0.00101
O9 -0.00384 -0.00078 -0.00642
O10 -0.00001 -0.00125 0.00234
O11 0.00011 -0.00007 0.00233
O12 0.00164 -0.00005 0.00005
O13 0.11900 0.06615 0.02866
O14 0.03864 -0.02691 -0.05162
O15 0.00290 -0.00082 0.00037
O16 0.00076 -0.00064 -0.00078
O17 -0.00080 -0.00188 0.00048
O18 -0.00064 -0.00037 0.00232
O19 0.00161 -0.00258 -0.00166
O20 0.00197 -0.00203 0.00589
O21 0.00453 0.00023 -0.00171
O22 0.00364 -0.00026 0.00018
O23 -0.00275 -0.00075 0.00024
O24 -0.02919 -0.02300 0.00740
O25 -0.00193 -0.00322 -0.01097
O26 -0.00285 -0.00329 -0.00059
O27 0.00384 -0.00441 -0.00025
O28 -0.00036 0.00301 0.00375
O29 0.00574 -0.00546 0.00116
O30 -0.00059 0.00023 -0.00313
O31 0.01213 -0.00219 0.00115
O32 0.00305 -0.00281 -0.00299
O33 -0.00026 0.00031 0.00085
O34 0.01567 -0.00673 0.00423
O35 -0.04052 0.03345 0.01632
O36 -0.02630 0.00324 0.00051
O37 0.01425 0.00710 -0.00538
O38 0.00312 0.00883 0.00045
O39 0.03059 -0.03432 0.01737
O40 0.00455 0.00254 -0.00073
O41 -0.00326 -0.00017 0.00068
O42 -0.01570 0.00891 0.01169

Nb1 moved by -0.01500 0.00000 0.00000
V1 -0.01544 0.00071 0.00251
V2 0.01065 -0.00144 0.03776
V3 0.00023 -0.00361 0.00412
V4 0.00212 -0.00799 -0.00442
V5 -0.00889 0.00327 0.00384
V6 0.01725 -0.00914 0.02459
V7 -0.00042 0.00211 0.00305
V8 -0.00406 -0.00645 0.00817
V9 -0.01238 0.03355 0.00776
V10 -0.24515 0.02734 0.01781
V11 0.01053 0.00102 0.00174
V12 0.00433 -0.00213 -0.00123
Sn1 0.00554 0.00454 -0.01465
Sn2 -0.02433 -0.06156 -0.00799
Nb1 0.37118 -0.00042 -0.04908
Nb2 -0.00686 0.00585 -0.00239
Nb3 -0.00666 -0.00857 -0.00978
Nb4 -0.00508 0.00644 -0.00038
O1 0.00586 -0.00321 0.00024
O2 0.00035 0.00061 -0.00396
O3 0.00634 -0.00053 0.00236
O4 0.00096 -0.00175 -0.00145
O5 -0.00101 0.01000 -0.01109
O6 0.01624 -0.01127 0.01355
O7 0.00625 0.00117 -0.00227
O8 0.00438 0.00691 -0.00122
O9 -0.00030 0.00417 -0.00078
O10 0.00082 0.00869 -0.00186
O11 0.00211 -0.00065 0.00215
O12 0.00226 0.00052 -0.00045
O13 -0.10889 -0.05755 -0.02393
O14 -0.03998 0.03138 0.05057
O15 0.00154 -0.00020 -0.00011
O16 -0.00108 -0.00081 0.00110
O17 0.00378 0.00113 0.00069
O18 0.00110 -0.00141 -0.00283
O19 -0.00128 0.00068 -0.00007
O20 -0.00052 0.00166 -0.00580
O21 -0.01661 0.00429 0.00306
O22 0.00059 -0.00320 -0.00207
O23 -0.00241 -0.00008 -0.00154
O24 0.02758 0.02656 -0.00793
O25 0.00510 0.00371 0.01453
O26 0.00477 0.00101 0.00011
O27 -0.00833 0.00412 0.00205
O28 0.00093 0.00044 -0.00327
O29 -0.00388 0.00323 0.00016
O30 -0.00076 -0.00286 0.00060
O31 -0.00428 0.00510 0.00142
O32 -0.00048 0.00022 0.00207
O33 -0.00062 -0.00188 -0.00274
O34 -0.01617 0.00382 -0.00182
O35 0.03191 -0.03250 -0.01587
O36 0.02951 -0.00004 -0.00079
O37 -0.01892 -0.00348 0.00315
O38 -0.00192 -0.00444 -0.00036
O39 -0.02981 0.03430 -0.01526
O40 -0.00299 -0.00413 -0.00040
O41 0.00062 -0.00170 -0.00153
O42 0.01472 -0.00554 -0.00975

Nb1 moved by 0.00254 0.01478 -0.00002
V1 -0.00092 -0.00702 -0.00961
V2 0.00246 -0.01162 0.04567
V3 0.00198 -0.00948 -0.00670
V4 -0.00492 0.01060 -0.00298
V5 -0.00830 0.00678 0.00309
V6 0.00481 -0.02471 0.04379
V7 -0.00285 0.00263 -0.00445
V8 0.00266 0.02445 -0.00262
V9 -0.04189 0.07504 0.05009
V10 0.10860 -0.05486 -0.00955
V11 0.05283 0.14002 -0.02659
V12 0.00153 0.03254 0.01468
Sn1 -0.00550 0.00706 -0.05737
Sn2 0.02399 0.06261 0.01326
Nb1 -0.07669 -0.47152 -0.00704
Nb2 -0.00697 0.02167 -0.00295
Nb3 -0.00833 -0.00949 0.00549
Nb4 0.00576 -0.00628 0.00776
O1 0.00560 -0.00639 -0.00038
O2 0.00116 -0.00176 -0.00020
O3 0.01327 -0.00553 0.00594
O4 0.00072 -0.00080 0.00164
O5 -0.00084 -0.01648 0.01143
O6 -0.00747 0.00944 -0.00696
O7 0.00745 0.00160 -0.00305
O8 -0.00229 0.01121 0.00444
O9 -0.00321 -0.00078 -0.00574
O10 0.00402 0.02038 -0.00039
O11 0.00016 0.00185 0.00279
O12 0.00209 -0.00001 0.00132
O13 0.07674 0.06901 0.02275
O14 -0.02686 0.08098 0.08631
O15 0.00352 0.00002 0.00128
O16 0.00319 -0.01300 0.02668
O17 0.00348 -0.00190 0.00109
O18 0.00150 -0.00311 0.00283
O19 0.00034 -0.00198 0.00289
O20 -0.00057 0.00210 -0.00803
O21 -0.01426 0.00534 -0.00264
O22 0.00031 -0.00581 -0.00236
O23 -0.00203 0.00319 -0.00279
O24 0.00138 0.00015 0.00289
O25 0.00067 -0.00647 -0.01020
O26 0.00441 -0.01569 -0.00228
O27 -0.00443 0.01230 0.00331
O28 0.00253 -0.00139 -0.01036
O29 -0.02427 -0.00476 0.00135
O30 0.00361 -0.01496 0.00162
O31 -0.00909 -0.04365 -0.01206
O32 0.00520 -0.01526 -0.02090
O33 0.00591 -0.02020 -0.00812
O34 -0.00383 0.02346 -0.01892
O35 -0.05043 0.02357 0.00561
O36 0.01099 0.00307 -0.00195
O37 -0.03913 0.10536 -0.09958
O38 -0.00172 -0.00414 -0.00310
O39 -0.00164 0.03428 -0.02118
O40 -0.00824 -0.01726 0.00186
O41 0.00237 -0.00279 -0.00378
O42 -0.00857 0.00843 0.00298

Nb1 moved by -0.00254 -0.01478 0.00002
V1 -0.00660 0.00054 0.00726
V2 0.00415 0.00706 -0.04382
V3 -0.00426 0.01035 0.01124
V4 0.00355 -0.01557 0.00096
V5 -0.00710 -0.00119 0.00077
V6 0.00571 0.01778 -0.04072
V7 0.00303 0.00422 0.00547
V8 -0.00176 -0.02501 0.00609
V9 0.03464 -0.07405 -0.05080
V10 -0.09890 0.05151 0.00884
V11 -0.05368 -0.13115 0.02580
V12 -0.00024 -0.03357 -0.01411
Sn1 0.00648 -0.00747 0.05618
Sn2 -0.02144 -0.06110 -0.01234
Nb1 0.07046 0.46555 -0.00394
Nb2 0.00237 -0.00987 0.00396
Nb3 0.00705 -0.00155 -0.01077
Nb4 -0.00241 0.00134 -0.01167
O1 -0.00476 0.00245 0.00054
O2 -0.00175 0.00329 -0.00428
O3 -0.00588 0.00771 -0.00367
O4 0.00113 -0.00303 -0.00385
O5 -0.00067 0.01682 -0.01092
O6 0.00635 -0.01047 0.00416
O7 -0.01195 0.00164 0.00554
O8 0.00870 -0.00682 -0.00464
O9 -0.00097 0.00395 -0.00158
O10 -0.00317 -0.01302 0.00075
O11 0.00204 -0.00255 0.00162
O12 0.00185 0.00049 -0.00173
O13 -0.07586 -0.06726 -0.01964
O14 0.02735 -0.07685 -0.08995
O15 0.00084 -0.00104 -0.00103
O16 -0.00350 0.01167 -0.02648
O17 -0.00050 0.00113 0.00004
O18 -0.00113 0.00137 -0.00319
O19 -0.00001 0.00009 -0.00459
O20 0.00197 -0.00239 0.00814
O21 0.00208 -0.00084 0.00404
O22 0.00397 0.00237 0.00045
O23 -0.00317 -0.00416 0.00158
O24 -0.00318 0.00207 -0.00284
O25 0.00243 0.00708 0.01366
O26 -0.00280 0.01343 0.00177
O27 0.00017 -0.01252 -0.00146
O28 -0.00193 0.00479 0.01070
O29 0.02648 0.00248 0.00002
O30 -0.00485 0.01215 -0.00410
O31 0.01686 0.04650 0.01455
O32 -0.00270 0.01321 0.02051
O33 -0.00663 0.01842 0.00616
O34 0.00281 -0.02616 0.02188
O35 0.04648 -0.02036 -0.00396
O36 -0.00776 0.00045 0.00171
O37 0.03551 -0.11382 0.10763
O38 0.00283 0.00831 0.00333
O39 -0.00003 -0.03021 0.02097
O40 0.00988 0.01560 -0.00288
O41 -0.00492 0.00103 0.00297
O42 0.00735 -0.00477 -0.00026

Nb1 moved by 0.00292 0.00331 0.01434
V1 -0.01836 -0.01848 -0.00069
V2 -0.00094 0.00709 0.14431
V3 -0.00011 -0.00998 0.02579
V4 0.00553 -0.01270 0.01743
V5 -0.01265 0.00668 0.01509
V6 -0.00096 -0.01377 0.09779
V7 0.00220 -0.00100 0.01464
V8 -0.00291 0.00306 -0.01227
V9 -0.01695 0.02484 -0.05800
V10 0.08823 -0.01822 -0.03636
V11 -0.03371 -0.05340 -0.00192
V12 -0.00188 0.02339 -0.01153
Sn1 0.00952 -0.02617 0.02690
Sn2 0.01691 0.03052 -0.01043
Nb1 -0.03612 -0.11609 -0.49338
Nb2 -0.00593 0.01200 -0.00317
Nb3 -0.00164 0.00193 0.02325
Nb4 0.00960 0.00168 0.01974
O1 0.00667 -0.00728 0.00014
O2 -0.00120 0.00540 -0.01375
O3 0.00415 0.00588 -0.00032
O4 0.00238 -0.00500 -0.01278
O5 0.00183 -0.00585 0.01333
O6 -0.00287 0.00315 0.00456
O7 0.02166 -0.00059 -0.01122
O8 0.01673 0.02161 -0.00743
O9 -0.00367 -0.00296 -0.00419
O10 0.00594 0.02280 -0.01235
O11 0.00160 0.00304 -0.00848
O12 0.00332 0.00071 -0.00251
O13 0.05340 0.04132 0.03892
O14 -0.07110 0.12330 0.24145
O15 -0.00256 0.00036 -0.00270
O16 -0.00364 0.00772 -0.01703
O17 0.00094 -0.00009 -0.00258
O18 -0.00068 0.00096 0.00030
O19 -0.00234 0.00364 -0.01087
O20 -0.00328 0.01077 -0.03335
O21 -0.01805 0.00014 -0.01174
O22 0.00427 -0.00632 -0.00805
O23 -0.00190 0.00415 -0.00679
O24 -0.00675 -0.01483 0.01270
O25 -0.00128 -0.00384 -0.00875
O26 -0.00392 0.00280 0.00286
O27 -0.02358 0.00274 -0.01222
O28 0.00561 -0.00946 -0.03611
O29 0.02003 -0.00258 0.00355
O30 0.00189 -0.00731 0.01470
O31 0.00604 0.00409 0.00948
O32 0.00159 0.00034 0.01272
O33 0.00148 0.00049 0.00150
O34 0.00772 -0.01303 -0.01832
O35 -0.02777 0.01422 0.02384
O36 -0.00241 0.00226 0.00696
O37 0.02014 -0.02792 0.06044
O38 -0.00728 -0.02623 -0.00313
O39 -0.00403 0.01008 0.04350
O40 -0.00073 -0.00005 -0.00190
O41 0.00666 -0.00451 -0.00889
O42 -0.00485 0.00454 0.00737

Nb1 moved by -0.00292 -0.00331 -0.01434
V1 0.01097 0.01230 -0.00142
V2 0.00747 -0.01157 -0.14421
V3 -0.00218 0.01079 -0.02125
V4 -0.00689 0.00783 -0.01956
V5 -0.00279 -0.00098 -0.01141
V6 0.01097 0.00707 -0.09399
V7 -0.00201 0.00780 -0.01367
V8 0.00367 -0.00380 0.01572
V9 0.01046 -0.02460 0.05618
V10 -0.07864 0.01497 0.03572
V11 0.03288 0.06278 0.00065
V12 0.00302 -0.02476 0.01239
Sn1 -0.00851 0.02628 -0.02723
Sn2 -0.01491 -0.02958 0.01093
Nb1 0.02494 0.11716 0.51355
Nb2 0.00142 -0.00047 0.00436
Nb3 0.00001 -0.01304 -0.02850
Nb4 -0.00613 -0.00658 -0.02371
O1 -0.00584 0.00346 0.00001
O2 0.00061 -0.00390 0.00920
O3 0.00318 -0.00369 0.00252
O4 -0.00053 0.00118 0.01054
O5 -0.00326 0.00632 -0.01304
O6 0.00173 -0.00432 -0.00747
O7 -0.02597 0.00382 0.01379
O8 -0.01042 -0.01761 0.00735
O9 -0.00046 0.00631 -0.00321
O10 -0.00511 -0.01529 0.01274
O11 0.00065 -0.00384 0.01289
O12 0.00064 -0.00022 0.00213
O13 -0.05611 -0.04038 -0.03779
O14 0.07942 -0.13100 -0.26593
O15 0.00689 -0.00136 0.00296
O16 0.00336 -0.00897 0.01720
O17 0.00201 -0.00072 0.00375
O18 0.00106 -0.00264 -0.00056
O19 0.00267 -0.00557 0.00917
O20 0.00470 -0.01121 0.03364
O21 0.00603 0.00426 0.01288
O22 0.00008 0.00282 0.00617
O23 -0.00329 -0.00504 0.00558
O24 0.00510 0.01715 -0.01276
O25 0.00439 0.00439 0.01241
O26 0.00564 -0.00507 -0.00334
O27 0.01955 -0.00310 0.01434
O28 -0.00495 0.01281 0.03628
O29 -0.01773 0.00034 -0.00223
O30 -0.00319 0.00461 -0.01731
O31 0.00181 -0.00109 -0.00688
O32 0.00099 -0.00245 -0.01332
O33 -0.00227 -0.00211 -0.00322
O34 -0.00950 0.01154 0.02318
O35 0.02425 -0.01100 -0.02237
O36 0.00564 0.00120 -0.00714
O37 -0.02497 0.02906 -0.06286
O38 0.00837 0.03053 0.00342
O39 0.00433 -0.01106 -0.04146
O40 0.00234 -0.00153 0.00079
O41 -0.00919 0.00268 0.00808
O42 0.00362 -0.00087 -0.00464

Nb2 moved by 0.01500 0.00000 0.00000
V1 0.02317 0.03013 0.01277
V2 0.00683 -0.01317 0.00461
V3 -0.00527 0.00067 0.00170
V4 0.00208 -0.00300 -0.00184
V5 -0.00922 0.00406 0.00122
V6 0.00448 -0.00513 -0.00867
V7 0.00746 0.00129 0.01378
V8 -0.01188 0.00581 0.00719
V9 -0.00548 -0.01306 0.01064
V10 -0.00202 -0.00258 0.00310
V11 0.00596 0.00663 -0.00294
V12 0.25766 0.06174 0.02433
Sn1 -0.01704 -0.04390 -0.00762
Sn2 0.00355 0.00525 -0.00989
Nb1 0.00461 -0.01141 -0.00527
Nb2 -0.54738 0.01732 0.01289
Nb3 -0.01339 0.05585 -0.05457
Nb4 0.00182 -0.00465 0.00080
O1 0.26843 -0.10772 -0.02169
O2 -0.01182 -0.00401 -0.01562
O3 0.02383 -0.01191 -0.00391
O4 0.01425 -0.00263 -0.01451
O5 -0.01845 -0.01556 -0.00051
O6 0.00206 -0.01178 -0.00234
O7 0.00769 0.00308 0.00277
O8 -0.00823 0.00121 -0.00195
O9 0.06192 0.06899 0.02111
O10 0.00146 0.00739 -0.00010
O11 0.00715 -0.01425 0.00280
O12 0.00184 -0.00100 -0.00096
O13 -0.00275 -0.00043 0.00159
O14 -0.00404 0.00687 0.00324
O15 -0.00384 0.00112 0.00058
O16 -0.00004 -0.00101 -0.00043
O17 0.00087 -0.00214 -0.00029
O18 0.00094 -0.00216 -0.00532
O19 0.00311 -0.00005 0.00286
O20 -0.00006 0.00059 -0.00167
O21 -0.00878 0.00245 0.00140
O22 0.00212 -0.00289 -0.00038
O23 -0.00253 0.00245 -0.00349
O24 0.00471 0.00608 0.00111
O25 0.00124 0.00027 0.00181
O26 0.00649 -0.00058 0.00382
O27 -0.01250 -0.01025 -0.00050
O28 -0.00136 0.00604 0.01747
O29 -0.00060 -0.00103 0.00020
O30 0.03183 -0.00906 0.02619
O31 -0.00036 0.00096 0.00068
O32 -0.02096 0.00001 0.01063
O33 0.00037 -0.00140 -0.00305
O34 -0.00088 -0.00028 0.00175
O35 -0.00026 0.00026 -0.00080
O36 0.00722 0.00418 0.00122
O37 -0.00329 0.00149 0.00004
O38 -0.01524 0.01187 -0.00841
O39 0.00096 0.00564 -0.00173
O40 -0.03897 -0.02404 -0.01673
O41 0.00096 -0.00066 0.00000
O42 -0.00041 0.00206 0.00097

Nb2 moved by -0.01500 0.00000 0.00000
V1 -0.03016 -0.03655 -0.01490
V2 -0.00085 0.00870 -0.00456
V3 0.00276 0.00054 0.00303
V4 -0.00342 -0.00202 -0.00037
V5 -0.00612 0.00156 0.00245
V6 0.00606 -0.00173 0.01125
V7 -0.00727 0.00558 -0.01323
V8 0.01290 -0.00710 -0.00407
V9 -0.00120 0.01333 -0.01209
V10 0.01169 -0.00066 -0.00375
V11 -0.00723 0.00258 0.00190
V12 -0.25468 -0.06276 -0.02351
Sn1 0.01757 0.04235 0.00739
Sn2 -0.00162 -0.00467 0.01074
Nb1 -0.00452 -0.00034 0.00173
Nb2 0.57636 -0.01910 -0.01236
Nb3 0.01233 -0.06651 0.04909
Nb4 0.00150 -0.00018 -0.00493
O1 -0.30183 0.11454 0.02339
O2 0.01137 0.00567 0.01140
O3 -0.01738 0.01438 0.00615
O4 -0.01280 -0.00110 0.01281
O5 0.01713 0.01592 0.00090
O6 -0.00323 0.01064 -0.00030
O7 -0.01232 -0.00024 0.00008
O8 0.01439 0.00289 0.00173
O9 -0.06731 -0.06244 -0.02849
O10 -0.00065 -0.00005 0.00058
O11 -0.00502 0.01349 0.00167
O12 0.00205 0.00146 0.00058
O13 -0.00247 0.00117 0.00051
O14 0.00319 -0.00253 -0.00336
O15 0.00824 -0.00214 -0.00025
O16 -0.00028 -0.00028 0.00043
O17 0.00203 0.00139 0.00151
O18 -0.00057 0.00052 0.00523
O19 -0.00267 -0.00186 -0.00435
O20 0.00154 -0.00101 0.00213
O21 -0.00334 0.00206 0.00010
O22 0.00219 -0.00052 -0.00148
O23 -0.00267 -0.00345 0.00238
O24 -0.00632 -0.00367 -0.00136
O25 0.00189 0.00037 0.00190
O26 -0.00495 -0.00159 -0.00441
O27 0.00842 0.00976 0.00240
O28 0.00195 -0.00270 -0.01712
O29 0.00332 -0.00126 0.00115
O30 -0.03459 0.00708 -0.02893
O31 0.00832 0.00218 0.00191
O32 0.02303 -0.00228 -0.01079
O33 -0.00117 -0.00018 0.00138
O34 0.00000 -0.00256 0.00089
O35 -0.00321 0.00320 0.00250
O36 -0.00418 -0.00079 -0.00140
O37 -0.00178 0.00224 -0.00242
O38 0.01650 -0.00694 0.00839
O39 -0.00095 -0.00613 0.00349
O40 0.04443 0.02131 0.01454
O41 -0.00359 -0.00114 -0.00074
O42 -0.00083 0.00156 0.00156

Nb2 moved by 0.00254 0.01478 -0.00002
V1 0.08046 0.05827 0.02224
V2 -0.00997 0.01100 -0.00109
V3 0.00135 -0.01585 0.00657
V4 -0.00208 0.00665 0.00004
V5 -0.01000 0.00663 -0.00427
V6 0.00348 -0.00465 -0.02605
V7 0.00196 -0.00293 0.01118
V8 0.00207 -0.02010 -0.00269
V9 -0.01398 0.01526 -0.02959
V10 0.00559 0.02462 0.00557
V11 -0.00131 -0.00123 -0.00068
V12 -0.00171 -0.04189 0.00172
Sn1 -0.06122 0.06080 0.02158
Sn2 0.00671 0.00433 -0.01002
Nb1 0.00081 0.00890 0.00041
Nb2 -0.08618 -0.48078 0.04187
Nb3 -0.00226 0.14060 -0.10645
Nb4 0.00196 -0.00367 -0.00465
O1 -0.02059 0.03076 -0.00167
O2 -0.00815 0.00738 -0.01399
O3 -0.00330 0.03186 -0.00075
O4 0.00069 0.01336 0.02329
O5 -0.01047 0.00848 0.00217
O6 0.00352 -0.03084 0.00284
O7 0.02441 -0.00677 0.00428
O8 -0.01531 -0.01167 -0.00512
O9 0.12270 0.19379 0.03669
O10 0.00229 0.01049 0.00014
O11 0.01362 -0.03802 0.00398
O12 0.00357 0.00067 -0.00109
O13 -0.00222 -0.00442 0.00111
O14 0.00016 -0.00213 -0.00844
O15 -0.00156 0.00154 -0.00057
O16 -0.00095 0.00058 0.00255
O17 0.00211 -0.00230 0.00046
O18 0.00019 0.00088 0.00273
O19 0.00341 -0.00190 -0.01587
O20 0.00126 -0.00453 0.00766
O21 -0.00888 0.00239 0.00314
O22 0.00231 -0.00506 0.00057
O23 -0.00110 0.00599 -0.00196
O24 -0.00144 -0.00418 -0.01228
O25 0.00198 -0.00233 0.00382
O26 -0.00017 0.00211 0.00192
O27 -0.02349 -0.03143 -0.00376
O28 -0.00457 0.00929 0.03727
O29 0.00304 0.00091 0.00152
O30 -0.00333 0.02758 -0.03691
O31 0.00758 0.00379 0.00418
O32 -0.00207 0.00531 0.00326
O33 -0.00102 0.00075 0.00458
O34 0.00215 -0.00800 0.01026
O35 -0.00455 -0.00315 -0.00303
O36 -0.00113 -0.00523 0.00486
O37 -0.00206 0.00345 -0.00138
O38 -0.00256 0.01188 -0.00279
O39 0.00771 -0.01191 0.01324
O40 0.00042 0.03678 0.00538
O41 0.00104 -0.00218 0.00144
O42 -0.00090 0.00008 0.00062

Nb2 moved by -0.00254 -0.01478 0.00002
V1 -0.08926 -0.06499 -0.02462
V2 0.01614 -0.01587 0.00131
V3 -0.00372 0.01716 -0.00201
V4 0.00080 -0.01169 -0.00230
V5 -0.00538 -0.00097 0.00779
V6 0.00708 -0.00221 0.02855
V7 -0.00178 0.00981 -0.01031
V8 -0.00124 0.01867 0.00569
V9 0.00760 -0.01471 0.02815
V10 0.00409 -0.02767 -0.00588
V11 0.00003 0.01040 -0.00044
V12 0.00495 0.04118 -0.00026
Sn1 0.06426 -0.06230 -0.02213
Sn2 -0.00485 -0.00352 0.01071
Nb1 -0.00057 -0.02082 -0.00401
Nb2 0.06909 0.47613 -0.03635
Nb3 0.00104 -0.15036 0.10025
Nb4 0.00133 -0.00121 0.00065
O1 0.02288 -0.03430 0.00164
O2 0.00769 -0.00606 0.00945
O3 0.00790 -0.03846 0.00107
O4 0.00129 -0.01680 -0.02453
O5 0.00908 -0.00858 -0.00178
O6 -0.00454 0.02970 -0.00554
O7 -0.02870 0.00977 -0.00149
O8 0.02167 0.01568 0.00490
O9 -0.11543 -0.16851 -0.04569
O10 -0.00148 -0.00317 0.00038
O11 -0.01130 0.03739 0.00056
O12 0.00033 -0.00025 0.00070
O13 -0.00295 0.00512 0.00098
O14 -0.00110 0.00663 0.00839
O15 0.00592 -0.00256 0.00086
O16 0.00061 -0.00186 -0.00243
O17 0.00079 0.00148 0.00073
O18 0.00020 -0.00252 -0.00288
O19 -0.00313 -0.00011 0.01453
O20 0.00020 0.00414 -0.00725
O21 -0.00327 0.00214 -0.00164
O22 0.00199 0.00163 -0.00238
O23 -0.00408 -0.00690 0.00076
O24 0.00003 0.00654 0.01172
O25 0.00116 0.00296 -0.00009
O26 0.00182 -0.00427 -0.00230
O27 0.01945 0.03121 0.00573
O28 0.00517 -0.00595 -0.03677
O29 -0.00024 -0.00315 -0.00011
O30 0.00229 -0.02887 0.03423
O31 0.00038 -0.00067 -0.00153
O32 0.00434 -0.00777 -0.00392
O33 0.00021 -0.00237 -0.00630
O34 -0.00307 0.00519 -0.00762
O35 0.00099 0.00659 0.00466
O36 0.00415 0.00847 -0.00517
O37 -0.00301 0.00034 -0.00101
O38 0.00366 -0.00679 0.00272
O39 -0.00797 0.01139 -0.01157
O40 0.00044 -0.03735 -0.00636
O41 -0.00364 0.00039 -0.00218
O42 -0.00032 0.00350 0.00180

Nb2 moved by 0.00292 0.00331 0.01434
V1 0.02794 0.02536 -0.00555
V2 0.00714 -0.00346 -0.00665
V3 -0.01986 0.05377 0.11341
V4 -0.00625 0.00599 0.01404
V5 -0.00207 0.01511 0.01893
V6 -0.00472 -0.02295 0.01629
V7 0.00542 -0.00128 0.02179
V8 -0.01879 0.03832 0.08396
V9 0.02264 -0.07627 0.04955
V10 0.00997 0.01424 -0.00347
V11 0.01342 0.00932 0.01652
V12 0.03395 -0.00268 -0.02213
Sn1 -0.02653 0.02137 -0.02236
Sn2 -0.00943 -0.00617 0.00085
Nb1 0.00371 -0.00726 -0.00552
Nb2 -0.09816 -0.05887 -0.38666
Nb3 -0.00313 0.01205 -0.03527
Nb4 0.00043 -0.00649 0.01471
O1 0.03010 -0.00962 0.01745
O2 -0.00798 0.00157 -0.00296
O3 0.01012 0.03359 0.02382
O4 0.02134 -0.03644 -0.02394
O5 -0.00390 -0.00261 0.01100
O6 0.00088 -0.01172 0.01308
O7 -0.00164 0.00331 0.00434
O8 -0.00257 -0.00230 0.00148
O9 0.02216 0.03402 0.02035
O10 0.00735 0.03372 -0.01528
O11 0.00280 -0.01029 0.00181
O12 -0.02402 -0.01771 -0.01161
O13 -0.00036 0.00026 0.00082
O14 -0.00208 0.00440 0.00909
O15 0.01270 -0.00171 -0.00418
O16 0.00208 -0.00363 -0.02694
O17 0.00191 -0.00238 -0.00343
O18 0.00329 -0.01203 -0.03190
O19 0.01152 -0.01829 -0.00403
O20 0.00139 -0.00139 -0.00098
O21 -0.00221 0.00262 -0.00130
O22 0.00069 -0.00328 -0.00443
O23 -0.00332 0.00822 -0.00790
O24 -0.00317 -0.02204 -0.00511
O25 0.00246 0.00021 -0.00875
O26 0.01263 -0.00171 -0.00461
O27 -0.00672 -0.00855 0.00288
O28 -0.00031 0.00659 0.00731
O29 -0.01292 -0.00254 -0.00502
O30 0.03596 -0.02905 0.20402
O31 -0.01022 -0.00023 -0.00414
O32 -0.00710 0.00438 0.01382
O33 -0.00181 0.00174 -0.02244
O34 -0.00781 0.01445 -0.01924
O35 -0.00697 0.00163 0.00044
O36 0.01702 0.01659 -0.00071
O37 -0.00307 -0.00039 -0.00142
O38 -0.00355 0.00366 0.00145
O39 -0.00252 0.00569 0.01317
O40 -0.01567 0.01407 0.01726
O41 -0.00298 -0.00174 -0.00235
O42 0.00080 -0.00114 -0.01330

Nb2 moved by -0.00292 -0.00331 -0.01434
V1 -0.03570 -0.03171 0.00369
V2 -0.00074 -0.00148 0.00703
V3 0.01833 -0.05432 -0.11185
V4 0.00501 -0.01123 -0.01618
V5 -0.01336 -0.00975 -0.01522
V6 0.01550 0.01654 -0.01360
V7 -0.00532 0.00808 -0.02074
V8 0.01929 -0.03916 -0.08005
V9 -0.02890 0.07594 -0.05066
V10 -0.00006 -0.01719 0.00248
V11 -0.01440 -0.00003 -0.01785
V12 -0.03122 0.00193 0.02370
Sn1 0.02792 -0.02190 0.02266
Sn2 0.01127 0.00679 -0.00037
Nb1 -0.00354 -0.00453 0.00147
Nb2 0.08806 0.07880 0.36815
Nb3 0.00201 -0.02457 0.03148
Nb4 0.00285 0.00177 -0.01870
O1 -0.02782 0.00513 -0.01629
O2 0.00742 -0.00011 -0.00193
O3 -0.00286 -0.03248 -0.02081
O4 -0.01982 0.03357 0.01783
O5 0.00252 0.00271 -0.01065
O6 -0.00207 0.01063 -0.01557
O7 -0.00330 -0.00006 -0.00175
O8 0.00895 0.00642 -0.00172
O9 -0.02620 -0.03005 -0.02804
O10 -0.00673 -0.02698 0.01611
O11 -0.00060 0.00980 0.00249
O12 0.02831 0.01847 0.01142
O13 -0.00480 0.00046 0.00135
O14 0.00114 0.00010 -0.00894
O15 -0.00863 0.00075 0.00450
O16 -0.00247 0.00244 0.02714
O17 0.00102 0.00167 0.00460
O18 -0.00288 0.01037 0.03181
O19 -0.01139 0.01669 0.00222
O20 0.00005 0.00107 0.00113
O21 -0.01000 0.00187 0.00277
O22 0.00365 -0.00006 0.00257
O23 -0.00180 -0.00925 0.00675
O24 0.00167 0.02381 0.00483
O25 0.00066 0.00045 0.01248
O26 -0.01085 -0.00045 0.00422
O27 0.00283 0.00840 -0.00106
O28 0.00096 -0.00333 -0.00740
O29 0.01546 0.00022 0.00631
O30 -0.03380 0.02053 -0.18534
O31 0.01809 0.00348 0.00677
O32 0.00911 -0.00686 -0.01422
O33 0.00098 -0.00326 0.02071
O34 0.00690 -0.01729 0.02206
O35 0.00334 0.00190 0.00137
O36 -0.01398 -0.01311 0.00049
O37 -0.00205 0.00396 -0.00079
O38 0.00490 0.00131 -0.00144
O39 0.00241 -0.00626 -0.01112
O40 0.01641 -0.01533 -0.01763
O41 0.00037 -0.00004 0.00156
O42 -0.00203 0.00474 0.01584

Nb3 moved by 0.01500 0.00000 0.00000
V1 0.00610 -0.04395 -0.01469
V2 0.23808 -0.03347 -0.02047
V3 -0.00488 0.00148 0.00248
V4 0.00714 -0.00703 -0.00581
V5 -0.01577 -0.00253 0.02365
V6 -0.00240 -0.00383 -0.03591
V7 0.00352 0.00329 0.00325
V8 -0.00105 0.00264 0.00071
V9 -0.00851 0.00461 0.00337
V10 -0.00677 0.00495 -0.02477
V11 -0.00024 0.00485 -0.00220
V12 0.00597 0.00365 -0.00385
Sn1 0.02987 0.06528 0.01022
Sn2 0.00149 0.00035 -0.00135
Nb1 0.00608 -0.01462 -0.00161
Nb2 -0.01450 0.00701 0.00024
Nb3 -0.38029 -0.00577 0.03359
Nb4 0.00850 0.00105 0.00432
O1 0.00384 -0.00608 0.00056
O2 -0.00058 0.00298 -0.00510
O3 0.01625 -0.00108 0.00198
O4 0.00253 -0.00318 -0.00308
O5 -0.00106 0.00209 0.00243
O6 0.01630 -0.00665 0.00237
O7 -0.05037 0.03474 0.01687
O8 -0.02662 0.00384 0.00127
O9 0.00862 0.00577 -0.00654
O10 0.00276 0.01019 0.00051
O11 0.03238 -0.04137 0.02156
O12 0.00643 0.00297 0.00037
O13 -0.00517 0.00101 0.00226
O14 -0.01506 0.00872 0.00901
O15 -0.00236 0.00053 0.00009
O16 -0.00094 0.00046 0.00133
O17 -0.00075 0.00069 -0.00054
O18 0.00021 -0.00090 0.00017
O19 -0.00032 -0.01138 0.01188
O20 -0.01534 0.00980 -0.01152
O21 -0.01478 0.00270 0.00451
O22 0.00918 -0.00613 -0.00203
O23 -0.00422 -0.00333 -0.00253
O24 -0.00113 -0.00402 0.00158
O25 0.00128 0.00008 0.00140
O26 0.00064 -0.00139 0.00006
O27 0.13870 0.07129 0.03355
O28 0.03790 -0.03310 -0.05347
O29 0.00197 -0.00133 0.00087
O30 0.00004 -0.00106 -0.00426
O31 0.00258 0.00054 0.00113
O32 0.00010 -0.00063 0.00152
O33 -0.00003 -0.00175 -0.00396
O34 0.00097 -0.00357 0.00742
O35 0.00907 0.00013 -0.00066
O36 0.00566 0.00404 0.00141
O37 -0.00255 0.00204 -0.00061
O38 -0.02510 -0.01904 0.00668
O39 -0.00334 -0.00351 -0.01244
O40 -0.00339 -0.00232 -0.00100
O41 0.00475 -0.00396 -0.00147
O42 -0.00138 0.00325 0.00533

Nb3 moved by -0.01500 0.00000 0.00000
V1 -0.01314 0.03820 0.01239
V2 -0.23587 0.02980 0.02108
V3 0.00244 -0.00012 0.00192
V4 -0.00861 0.00230 0.00340
V5 0.00063 0.00813 -0.01991
V6 0.01303 -0.00282 0.04043
V7 -0.00339 0.00356 -0.00241
V8 0.00176 -0.00361 0.00278
V9 0.00205 -0.00466 -0.00463
V10 0.01644 -0.00844 0.02449
V11 -0.00099 0.00435 0.00135
V12 -0.00478 -0.00544 0.00583
Sn1 -0.02848 -0.06469 -0.01021
Sn2 0.00046 0.00036 0.00212
Nb1 -0.00607 0.00307 -0.00149
Nb2 0.01125 0.00604 0.00064
Nb3 0.36704 -0.01543 -0.04075
Nb4 -0.00530 -0.00608 -0.00879
O1 -0.00375 0.00236 -0.00049
O2 -0.00001 -0.00150 0.00070
O3 -0.00900 0.00304 0.00021
O4 -0.00069 -0.00069 0.00078
O5 -0.00042 -0.00164 -0.00218
O6 -0.01695 0.00534 -0.00529
O7 0.04159 -0.03411 -0.01526
O8 0.03304 -0.00006 -0.00157
O9 -0.01254 -0.00225 -0.00135
O10 -0.00205 -0.00326 -0.00003
O11 -0.02903 0.04144 -0.01720
O12 -0.00255 -0.00249 -0.00079
O13 -0.00001 -0.00030 -0.00024
O14 0.01436 -0.00453 -0.00962
O15 0.00686 -0.00160 0.00019
O16 0.00064 -0.00179 -0.00138
O17 0.00363 -0.00152 0.00179
O18 0.00019 -0.00082 -0.00049
O19 0.00075 0.00929 -0.01351
O20 0.01710 -0.01044 0.01253
O21 0.00308 0.00178 -0.00327
O22 -0.00481 0.00283 0.00018
O23 -0.00093 0.00244 0.00150
O24 -0.00036 0.00661 -0.00167
O25 0.00183 0.00061 0.00235
O26 0.00101 -0.00078 -0.00053
O27 -0.12596 -0.06330 -0.02832
O28 -0.03773 0.03645 0.05268
O29 0.00073 -0.00098 0.00045
O30 -0.00134 -0.00169 0.00194
O31 0.00537 0.00265 0.00145
O32 0.00256 -0.00199 -0.00249
O33 -0.00078 0.00021 0.00208
O34 -0.00190 0.00084 -0.00510
O35 -0.01248 0.00336 0.00223
O36 -0.00253 -0.00058 -0.00163
O37 -0.00254 0.00170 -0.00182
O38 0.02622 0.02481 -0.00702
O39 0.00329 0.00279 0.01436
O40 0.00522 0.00064 -0.00013
O41 -0.00773 0.00226 0.00068
O42 0.00019 0.00036 -0.00287

Nb3 moved by 0.00254 0.01478 -0.00002
V1 -0.04790 0.07393 0.05115
V2 0.10540 -0.05857 -0.01054
V3 -0.00090 0.03705 0.01372
V4 0.00463 -0.00666 -0.00728
V5 -0.00986 0.00994 -0.06839
V6 0.00436 -0.01256 0.06309
V7 -0.00215 0.01624 -0.00535
V8 0.00188 -0.00372 -0.00733
V9 -0.00324 0.00921 -0.00193
V10 0.00710 -0.02462 0.04084
V11 -0.00268 0.00598 -0.00625
V12 0.00495 0.02640 -0.00630
Sn1 0.02742 0.05996 0.01221
Sn2 0.00113 0.00337 0.00185
Nb1 0.00400 -0.01186 0.00632
Nb2 0.05607 0.14080 -0.02385
Nb3 -0.06232 -0.47483 -0.00579
Nb4 -0.00510 -0.00575 0.00674
O1 -0.02782 -0.00541 0.00101
O2 0.00429 -0.01156 0.00385
O3 -0.01087 -0.04197 -0.01261
O4 0.00436 -0.01837 -0.02318
O5 0.00641 -0.01955 -0.00731
O6 -0.00310 0.02375 -0.02469
O7 -0.05151 0.02506 0.00788
O8 0.01222 0.00562 -0.00148
O9 -0.04862 0.08287 -0.10612
O10 -0.00270 -0.00716 -0.00304
O11 -0.01123 0.05414 -0.02337
O12 -0.00723 -0.01172 -0.00023
O13 0.00163 -0.00045 -0.00263
O14 -0.00777 0.00952 0.00478
O15 0.00589 -0.00413 -0.00013
O16 0.00151 -0.00444 0.00154
O17 0.00965 -0.00450 0.00397
O18 0.00021 -0.00098 0.00110
O19 0.00116 -0.01772 0.01018
O20 -0.00704 0.01204 -0.00725
O21 0.00627 0.00198 -0.00525
O22 -0.01075 0.00962 0.00727
O23 -0.00410 -0.00483 -0.00153
O24 0.00180 0.01611 0.00159
O25 0.00040 0.00376 0.00213
O26 0.00178 -0.00099 0.00131
O27 0.08742 0.06690 0.02579
O28 -0.03092 0.08221 0.08669
O29 0.00154 -0.00112 0.00153
O30 0.00107 -0.01199 0.02456
O31 0.00449 -0.00077 0.00199
O32 0.00324 -0.00335 0.00433
O33 0.00239 -0.00453 0.01150
O34 -0.00185 0.00333 -0.00966
O35 -0.01062 0.00557 -0.00148
O36 -0.00219 -0.00308 -0.00250
O37 -0.00230 0.00419 -0.00286
O38 0.00328 0.00137 0.00350
O39 -0.00188 -0.00471 -0.01029
O40 0.00339 -0.01836 -0.00293
O41 -0.00600 0.01045 -0.00180
O42 0.00135 -0.00111 -0.00901

Nb3 moved by -0.00254 -0.01478 0.00002
V1 0.03942 -0.07898 -0.05269
V2 -0.09954 0.05402 0.01074
V3 -0.00133 -0.03592 -0.00990
V4 -0.00588 0.00149 0.00495
V5 -0.00567 -0.00433 0.07185
V6 0.00634 0.00609 -0.05886
V7 0.00223 -0.00923 0.00605
V8 -0.00116 0.00272 0.01094
V9 -0.00310 -0.00937 0.00074
V10 0.00254 0.02112 -0.04086
V11 0.00152 0.00330 0.00534
V12 -0.00369 -0.02742 0.00758
Sn1 -0.02570 -0.05963 -0.01213
Sn2 0.00076 -0.00273 -0.00096
Nb1 -0.00387 0.00007 -0.00990
Nb2 -0.06041 -0.12980 0.02534
Nb3 0.05461 0.46661 -0.00395
Nb4 0.00828 0.00092 -0.01081
O1 0.02842 0.00155 -0.00084
O2 -0.00478 0.01285 -0.00814
O3 0.01809 0.04389 0.01474
O4 -0.00258 0.01501 0.02138
O5 -0.00777 0.01980 0.00742
O6 0.00207 -0.02507 0.02199
O7 0.04689 -0.02201 -0.00538
O8 -0.00578 -0.00151 0.00124
O9 0.04634 -0.08898 0.10796
O10 0.00332 0.01387 0.00368
O11 0.01086 -0.04910 0.02410
O12 0.01118 0.01213 0.00000
O13 -0.00675 0.00122 0.00467
O14 0.00690 -0.00510 -0.00471
O15 -0.00144 0.00307 0.00044
O16 -0.00187 0.00320 -0.00158
O17 -0.00675 0.00380 -0.00266
O18 0.00019 -0.00073 -0.00143
O19 -0.00087 0.01575 -0.01170
O20 0.00851 -0.01236 0.00764
O21 -0.01808 0.00252 0.00657
O22 0.01519 -0.01298 -0.00942
O23 -0.00109 0.00372 0.00044
O24 -0.00325 -0.01355 -0.00180
O25 0.00272 -0.00306 0.00155
O26 -0.00011 -0.00119 -0.00180
O27 -0.08544 -0.06647 -0.02280
O28 0.03324 -0.07956 -0.09053
O29 0.00112 -0.00118 -0.00023
O30 -0.00238 0.00931 -0.02708
O31 0.00344 0.00392 0.00058
O32 -0.00067 0.00079 -0.00517
O33 -0.00316 0.00302 -0.01349
O34 0.00089 -0.00598 0.01200
O35 0.00709 -0.00212 0.00311
O36 0.00529 0.00660 0.00224
O37 -0.00281 -0.00056 0.00050
O38 -0.00222 0.00325 -0.00331
O39 0.00179 0.00409 0.01213
O40 -0.00179 0.01669 0.00179
O41 0.00328 -0.01217 0.00112
O42 -0.00253 0.00470 0.01137

Nb3 moved by 0.00292 0.00331 0.01434
V1 -0.01783 0.02078 -0.06571
V2 0.08807 -0.01968 -0.03766
V3 -0.00739 0.02377 -0.01423
V4 -0.00537 -0.01260 -0.00096
V5 0.00660 -0.02279 0.03410
V6 0.00301 0.01183 0.15029
V7 -0.00176 0.00922 -0.00502
V8 0.00126 -0.01342 0.02657
V9 0.00681 -0.00731 0.02092
V10 0.00123 -0.01473 0.09806
V11 0.00135 -0.00006 0.01343
V12 -0.00348 0.00130 -0.01352
Sn1 0.01957 0.03316 -0.00917
Sn2 -0.00129 0.00370 0.01277
Nb1 0.00855 -0.00181 0.02294
Nb2 -0.04081 -0.05573 -0.00713
Nb3 -0.04215 -0.11108 -0.48858
Nb4 0.00172 0.00745 0.02038
O1 0.02234 -0.00422 0.00398
O2 0.00229 -0.00521 0.01480
O3 0.00858 0.00296 0.01116
O4 0.00099 0.00069 0.01582
O5 0.00076 0.00147 0.00371
O6 0.00656 -0.00877 -0.02182
O7 -0.03476 0.01392 0.02349
O8 -0.00309 0.00231 0.00794
O9 0.02764 -0.03871 0.07551
O10 -0.00824 -0.02887 -0.00127
O11 -0.00062 0.00063 0.04322
O12 0.00262 0.00434 -0.00036
O13 0.00572 -0.00392 -0.00893
O14 -0.00482 0.00456 0.00463
O15 0.00769 -0.00413 0.00025
O16 -0.00085 0.00156 -0.00979
O17 -0.00212 0.00431 -0.00111
O18 0.00132 -0.00323 -0.01035
O19 0.00364 -0.00874 0.01331
O20 -0.00198 0.00429 0.00750
O21 0.02018 -0.00033 -0.01234
O22 0.00207 0.01216 -0.00747
O23 -0.00412 -0.00758 0.00057
O24 0.00528 0.02089 -0.01446
O25 0.00168 0.00413 -0.00571
O26 0.00203 0.00077 -0.00295
O27 0.06248 0.04216 0.04003
O28 -0.07561 0.13533 0.21621
O29 -0.00251 -0.00037 -0.00244
O30 -0.00310 0.00603 -0.01950
O31 0.00260 0.00196 -0.00210
O32 -0.00040 0.00074 -0.00059
O33 -0.00433 0.00462 -0.01533
O34 -0.00522 0.00969 -0.03566
O35 -0.01582 0.00082 -0.01035
O36 -0.00362 -0.00370 -0.00869
O37 -0.00192 0.00714 -0.00825
O38 -0.00557 -0.01339 0.01322
O39 -0.00274 -0.00395 -0.01029
O40 -0.00429 0.00444 0.00332
O41 -0.02319 -0.00009 -0.01267
O42 0.00437 -0.00868 -0.03369

Nb3 moved by -0.00292 -0.00331 -0.01434
V1 0.01031 -0.02680 0.06274
V2 -0.08171 0.01516 0.03785
V3 0.00512 -0.02288 0.01833
V4 0.00407 0.00762 -0.00109
V5 -0.02214 0.02891 -0.03029
V6 0.00761 -0.01844 -0.14781
V7 0.00194 -0.00244 0.00603
V8 -0.00062 0.01245 -0.02298
V9 -0.01310 0.00727 -0.02220
V10 0.00798 0.01152 -0.09735
V11 -0.00248 0.00928 -0.01438
V12 0.00467 -0.00243 0.01475
Sn1 -0.01832 -0.03330 0.00885
Sn2 0.00315 -0.00297 -0.01210
Nb1 -0.00828 -0.00995 -0.02663
Nb2 0.03629 0.06699 0.00821
Nb3 0.02926 0.11414 0.50441
Nb4 0.00103 -0.01242 -0.02430
O1 -0.02171 0.00040 -0.00385
O2 -0.00284 0.00667 -0.01929
O3 -0.00126 -0.00089 -0.00893
O4 0.00086 -0.00411 -0.01779
O5 -0.00220 -0.00104 -0.00329
O6 -0.00863 0.00888 0.02156
O7 0.03011 -0.01093 -0.02105
O8 0.00946 0.00172 -0.00809
O9 -0.03131 0.03883 -0.08293
O10 0.00886 0.03575 0.00193
O11 0.00306 -0.00124 -0.03918
O12 0.00129 -0.00389 -0.00004
O13 -0.01083 0.00463 0.01100
O14 0.00390 -0.00011 -0.00446
O15 -0.00332 0.00314 0.00002
O16 0.00050 -0.00284 0.00972
O17 0.00505 -0.00508 0.00226
O18 -0.00091 0.00152 0.00998
O19 -0.00329 0.00686 -0.01507
O20 0.00342 -0.00469 -0.00736
O21 -0.03181 0.00482 0.01374
O22 0.00228 -0.01573 0.00573
O23 -0.00103 0.00671 -0.00179
O24 -0.00675 -0.01828 0.01426
O25 0.00149 -0.00351 0.00935
O26 -0.00032 -0.00292 0.00250
O27 -0.06358 -0.04213 -0.03912
O28 0.08531 -0.14486 -0.23775
O29 0.00511 -0.00192 0.00375
O30 0.00183 -0.00863 0.01696
O31 0.00528 0.00120 0.00471
O32 0.00294 -0.00324 -0.00013
O33 0.00352 -0.00618 0.01346
O34 0.00427 -0.01247 0.03817
O35 0.01244 0.00257 0.01180
O36 0.00677 0.00708 0.00841
O37 -0.00320 -0.00347 0.00591
O38 0.00668 0.01796 -0.01307
O39 0.00261 0.00328 0.01231
O40 0.00593 -0.00609 -0.00444
O41 0.02074 -0.00165 0.01224
O42 -0.00550 0.01221 0.03586

Nb4 moved by 0.01500 0.00000 0.00000
V1 -0.00833 0.00023 0.00118
V2 -0.00968 0.00262 -0.02373
V3 0.00816 0.00656 0.00010
V4 0.00732 -0.03749 -0.01156
V5 0.02621 0.06677 0.00988
V6 0.23096 -0.03294 -0.01709
V7 -0.01004 0.00676 -0.00297
V8 -0.00401 0.00104 0.00248
V9 0.00698 -0.00267 -0.00592
V10 -0.00264 -0.00235 -0.03143
V11 0.00294 0.00459 0.00061
V12 -0.00056 0.00275 -0.00152
Sn1 0.00137 -0.00041 -0.00141
Sn2 -0.00262 -0.00481 0.01587
Nb1 0.00670 -0.00293 0.00407
Nb2 -0.00214 0.00604 -0.00072
Nb3 0.00629 -0.01337 -0.00153
Nb4 -0.38176 -0.02073 0.04022
O1 0.00181 -0.00221 0.00036
O2 0.00056 0.00095 -0.00262
O3 0.00267 0.00024 0.00107
O4 0.00028 -0.00244 -0.00058
O5 0.00014 -0.00082 -0.00027
O6 0.00074 -0.00268 0.00471
O7 0.00848 -0.00059 -0.00199
O8 0.00665 0.00439 0.00161
O9 -0.00218 0.00175 -0.00328
O10 -0.02604 -0.01786 0.00628
O11 -0.00045 -0.00127 -0.00657
O12 -0.00494 -0.01287 -0.00311
O13 0.00264 -0.00373 -0.00052
O14 -0.00125 0.00354 0.00345
O15 0.00386 -0.00397 0.00078
O16 -0.00173 0.00038 -0.00154
O17 0.01226 0.00243 0.00192
O18 0.00178 -0.00209 -0.00244
O19 -0.00134 0.00050 0.00097
O20 0.01811 -0.00779 0.00013
O21 -0.05388 0.03134 0.01439
O22 -0.02754 0.00326 0.00153
O23 0.01739 0.00477 -0.00291
O24 0.00150 0.00723 0.00010
O25 0.03427 -0.03476 0.02253
O26 0.00486 0.00275 -0.00037
O27 -0.00395 0.00062 0.00175
O28 -0.01422 0.00935 0.01125
O29 -0.00247 -0.00010 0.00073
O30 -0.00135 -0.00093 -0.00011
O31 0.00132 0.00318 0.00089
O32 0.00121 -0.00129 0.00008
O33 -0.00012 -0.00735 0.00687
O34 -0.01621 0.00918 -0.01157
O35 -0.00908 0.00209 0.00364
O36 0.00186 -0.00217 0.00098
O37 -0.00424 -0.00070 -0.00275
O38 0.00026 -0.00211 0.00258
O39 -0.00085 -0.00001 0.00099
O40 0.00019 -0.00113 -0.00036
O41 0.13371 0.06828 0.02562
O42 0.04014 -0.02698 -0.05072

Nb4 moved by -0.01500 0.00000 0.00000
V1 0.00075 -0.00628 -0.00338
V2 0.01616 -0.00744 0.02427
V3 -0.01042 -0.00633 0.00508
V4 -0.00841 0.03295 0.00936
V5 -0.04162 -0.06065 -0.00619
V6 -0.22465 0.02706 0.01991
V7 0.01146 0.00175 0.00358
V8 0.00453 -0.00155 0.00097
V9 -0.01366 0.00280 0.00425
V10 0.01239 -0.00091 0.03255
V11 -0.00415 0.00463 -0.00166
V12 0.00174 -0.00407 0.00277
Sn1 -0.00020 0.00011 0.00136
Sn2 0.00469 0.00547 -0.01529
Nb1 -0.00669 -0.00896 -0.00828
Nb2 -0.00246 0.00546 0.00200
Nb3 -0.00750 0.00258 -0.00312
Nb4 0.37395 0.00503 -0.04634
O1 -0.00093 -0.00165 -0.00023
O2 -0.00112 0.00033 -0.00151
O3 0.00468 0.00196 0.00112
O4 0.00163 -0.00143 -0.00182
O5 -0.00157 0.00127 0.00060
O6 -0.00185 0.00154 -0.00768
O7 -0.01317 0.00386 0.00449
O8 -0.00035 -0.00039 -0.00186
O9 -0.00198 0.00168 -0.00421
O10 0.02669 0.02637 -0.00623
O11 0.00271 0.00033 0.01096
O12 0.00914 0.01335 0.00270
O13 -0.00817 0.00461 0.00261
O14 0.00036 0.00086 -0.00354
O15 -0.00023 0.00306 -0.00054
O16 0.00135 -0.00159 0.00154
O17 -0.00938 -0.00342 -0.00081
O18 -0.00137 0.00028 0.00197
O19 0.00160 -0.00243 -0.00271
O20 -0.01621 0.00728 0.00013
O21 0.03799 -0.02905 -0.01396
O22 0.03223 -0.00698 -0.00343
O23 -0.02218 -0.00608 0.00198
O24 -0.00305 -0.00504 -0.00023
O25 -0.03043 0.03629 -0.01894
O26 -0.00322 -0.00492 -0.00011
O27 -0.00020 -0.00110 0.00000
O28 0.01504 -0.00620 -0.01140
O29 0.00523 -0.00224 0.00061
O30 0.00008 -0.00176 -0.00250
O31 0.00656 -0.00007 0.00177
O32 0.00136 -0.00124 -0.00088
O33 -0.00060 0.00559 -0.00855
O34 0.01563 -0.01221 0.01496
O35 0.00600 0.00136 -0.00215
O36 0.00159 0.00588 -0.00117
O37 -0.00082 0.00441 0.00056
O38 0.00101 0.00695 -0.00247
O39 0.00075 -0.00057 0.00108
O40 0.00140 -0.00045 -0.00074
O41 -0.12041 -0.06074 -0.02352
O42 -0.04172 0.03069 0.05230

Nb4 moved by 0.00254 0.01478 -0.00002
V1 -0.00550 0.01209 -0.00239
V2 0.00332 -0.02247 0.04263
V3 0.00552 0.02961 -0.00101
V4 -0.02676 0.08267 0.05118
V5 0.02176 0.05883 0.01326
V6 0.10601 -0.05432 -0.01022
V7 0.05412 0.14019 -0.02468
V8 0.00184 0.03415 0.01324
V9 0.00063 -0.00421 -0.00951
V10 0.00503 -0.00897 0.05071
V11 -0.00327 0.01938 -0.00624
V12 0.00438 -0.00961 -0.00711
Sn1 0.00138 0.00391 0.00224
Sn2 -0.00488 0.00598 -0.05216
Nb1 -0.00754 -0.00766 0.00570
Nb2 -0.00443 0.00500 -0.00326
Nb3 0.00414 -0.01085 0.00792
Nb4 -0.07860 -0.46425 -0.02528
O1 0.00031 -0.00097 0.00108
O2 0.00286 -0.01409 0.02625
O3 0.00545 -0.00073 0.00121
O4 0.00254 -0.00499 0.00077
O5 -0.00073 -0.00069 0.00338
O6 -0.00154 0.00212 -0.01061
O7 -0.00974 0.00471 -0.00209
O8 -0.00190 -0.00463 -0.00302
O9 -0.00155 0.00501 -0.00654
O10 0.00278 0.00028 0.00415
O11 -0.00076 -0.00297 -0.00986
O12 0.00070 -0.02298 -0.00437
O13 -0.00672 0.01277 0.00208
O14 0.00180 -0.00075 -0.01033
O15 -0.02633 -0.00476 -0.00028
O16 0.00468 -0.01383 0.00479
O17 -0.01843 -0.04019 -0.01227
O18 0.00351 -0.01604 -0.02048
O19 0.00788 -0.02001 -0.00823
O20 -0.00445 0.02444 -0.01878
O21 -0.06173 0.02327 0.00570
O22 0.00047 -0.00212 -0.00280
O23 -0.03591 0.08198 -0.08700
O24 -0.00340 -0.00792 -0.00293
O25 -0.00250 0.03469 -0.02333
O26 -0.00957 -0.01614 0.00153
O27 0.00190 -0.00171 -0.00280
O28 -0.00815 0.00893 0.00503
O29 0.00590 -0.00503 0.00039
O30 0.00089 -0.00380 -0.00011
O31 0.01227 -0.00589 0.00563
O32 0.00067 -0.00062 0.00238
O33 0.00051 -0.01432 0.01040
O34 -0.00741 0.00881 -0.00430
O35 0.00941 0.00152 -0.00410
O36 -0.00328 0.01073 0.00389
O37 -0.00387 -0.00273 -0.00159
O38 0.00425 0.01801 -0.00088
O39 -0.00110 0.00179 0.00140
O40 0.00054 -0.00077 0.00095
O41 0.08836 0.07728 0.02173
O42 -0.02574 0.08288 0.08903

Nb4 moved by -0.00254 -0.01478 0.00002
V1 -0.00194 -0.01830 0.00030
V2 0.00313 0.01773 -0.04194
V3 -0.00755 -0.02836 0.00548
V4 0.02447 -0.08645 -0.05273
V5 -0.03661 -0.05270 -0.00944
V6 -0.09561 0.04762 0.01265
V7 -0.05377 -0.13416 0.02587
V8 -0.00107 -0.03489 -0.01039
V9 -0.00701 0.00384 0.00801
V10 0.00471 0.00579 -0.04980
V11 0.00204 -0.00994 0.00513
V12 -0.00325 0.00834 0.00847
Sn1 -0.00027 -0.00432 -0.00218
Sn2 0.00664 -0.00536 0.05189
Nb1 0.00747 -0.00402 -0.00942
Nb2 -0.00006 0.00661 0.00448
Nb3 -0.00520 -0.00028 -0.01316
Nb4 0.07474 0.46387 0.01520
O1 0.00051 -0.00290 -0.00096
O2 -0.00341 0.01552 -0.03058
O3 0.00187 0.00292 0.00097
O4 -0.00073 0.00115 -0.00302
O5 -0.00070 0.00116 -0.00305
O6 0.00038 -0.00319 0.00769
O7 0.00494 -0.00148 0.00465
O8 0.00821 0.00865 0.00272
O9 -0.00263 -0.00174 -0.00086
O10 -0.00227 0.00677 -0.00353
O11 0.00293 0.00221 0.01416
O12 0.00312 0.02329 0.00391
O13 0.00139 -0.01183 0.00003
O14 -0.00267 0.00512 0.01013
O15 0.03032 0.00378 0.00058
O16 -0.00494 0.01242 -0.00468
O17 0.02132 0.03935 0.01340
O18 -0.00317 0.01475 0.02051
O19 -0.00742 0.01793 0.00635
O20 0.00580 -0.02484 0.01951
O21 0.04926 -0.01911 -0.00428
O22 0.00394 -0.00123 0.00095
O23 0.03206 -0.09370 0.09503
O24 0.00175 0.00988 0.00294
O25 0.00381 -0.02964 0.02472
O26 0.01125 0.01390 -0.00191
O27 -0.00597 0.00131 0.00460
O28 0.00872 -0.00546 -0.00430
O29 -0.00323 0.00268 0.00096
O30 -0.00220 0.00120 -0.00246
O31 -0.00430 0.00906 -0.00297
O32 0.00191 -0.00192 -0.00319
O33 -0.00138 0.01271 -0.01204
O34 0.00649 -0.01147 0.00686
O35 -0.01257 0.00194 0.00565
O36 0.00651 -0.00695 -0.00405
O37 -0.00124 0.00620 -0.00066
O38 -0.00295 -0.01328 0.00090
O39 0.00099 -0.00233 0.00060
O40 0.00108 -0.00082 -0.00207
O41 -0.08360 -0.07723 -0.02121
O42 0.02597 -0.07979 -0.09036

Nb4 moved by 0.00292 0.00331 0.01434
V1 0.00755 -0.01193 0.01800
V2 -0.00435 -0.01128 0.09314
V3 -0.00210 0.00514 -0.01173
V4 -0.01021 0.02370 -0.06114
V5 0.01093 0.03251 -0.00951
V6 0.08369 -0.02095 -0.03573
V7 -0.03143 -0.05094 -0.00373
V8 -0.00297 0.02103 -0.01274
V9 -0.01832 -0.01561 -0.00294
V10 0.00102 0.00931 0.14053
V11 -0.00451 0.01082 -0.00700
V12 0.00086 -0.01188 0.02272
Sn1 -0.00213 0.00216 0.01250
Sn2 0.01045 -0.02531 0.02617
Nb1 -0.00207 0.00384 0.02057
Nb2 0.00002 0.00263 0.01635
Nb3 0.00793 -0.00049 0.01916
Nb4 -0.03860 -0.12974 -0.49267
O1 -0.00477 -0.00097 -0.00388
O2 -0.00280 0.00864 -0.01834
O3 0.00174 0.00155 -0.00243
O4 -0.00021 -0.00022 -0.00043
O5 -0.00287 0.00461 -0.00981
O6 -0.00477 0.01016 -0.03542
O7 -0.01309 -0.00114 -0.01116
O8 -0.00161 -0.00317 -0.00839
O9 -0.00152 0.00537 -0.01044
O10 -0.00462 -0.01242 0.01257
O11 -0.00104 -0.00325 -0.00436
O12 -0.00396 -0.00069 0.00141
O13 -0.02396 0.00350 -0.01149
O14 0.00488 -0.00739 -0.03419
O15 0.01984 -0.00175 0.00367
O16 0.00380 -0.00657 0.01683
O17 0.00338 0.00151 0.00932
O18 0.00044 0.00156 0.01440
O19 0.00107 -0.00045 0.00267
O20 0.00631 -0.01288 -0.01597
O21 -0.03669 0.01425 0.02312
O22 -0.00678 -0.00081 0.00593
O23 0.01986 -0.02368 0.05737
O24 -0.00818 -0.02781 -0.00336
O25 -0.00023 0.00871 0.04991
O26 0.00023 -0.00018 -0.00100
O27 0.00610 -0.00404 -0.00822
O28 -0.00389 0.00486 0.00796
O29 0.00724 -0.00509 0.00089
O30 -0.00108 0.00258 -0.01113
O31 0.00469 0.00657 0.00040
O32 0.00286 -0.00360 -0.00968
O33 0.00183 -0.00494 0.01210
O34 -0.00272 0.00218 0.00783
O35 0.02308 -0.00020 -0.01127
O36 0.01485 0.02025 -0.00619
O37 -0.00381 -0.00486 -0.00027
O38 0.00619 0.02082 -0.01312
O39 0.00062 0.00239 -0.00769
O40 0.00317 0.00106 -0.00321
O41 0.05915 0.04429 0.04003
O42 -0.06844 0.12824 0.24313

Nb4 moved by -0.00292 -0.00331 -0.01434
V1 -0.01497 0.00586 -0.02023
V2 0.01025 0.00677 -0.09173
V3 -0.00009 -0.00411 0.01621
V4 0.00872 -0.02833 0.05849
V5 -0.02631 -0.02680 0.01298
V6 -0.07335 0.01430 0.03824
V7 0.03183 0.05777 0.00442
V8 0.00367 -0.02204 0.01584
V9 0.01212 0.01553 0.00167
V10 0.00867 -0.01246 -0.14131
V11 0.00338 -0.00164 0.00611
V12 0.00026 0.01052 -0.02138
Sn1 0.00322 -0.00245 -0.01264
Sn2 -0.00870 0.02646 -0.02574
Nb1 0.00168 -0.01563 -0.02424
Nb2 -0.00452 0.00892 -0.01520
Nb3 -0.00884 -0.01056 -0.02449
Nb4 0.03059 0.13756 0.51229
O1 0.00559 -0.00288 0.00400
O2 0.00228 -0.00717 0.01405
O3 0.00556 0.00057 0.00465
O4 0.00203 -0.00357 -0.00169
O5 0.00141 -0.00418 0.01015
O6 0.00364 -0.01136 0.03267
O7 0.00843 0.00425 0.01342
O8 0.00792 0.00716 0.00811
O9 -0.00267 -0.00202 0.00304
O10 0.00526 0.01962 -0.01209
O11 0.00322 0.00238 0.00885
O12 0.00792 0.00106 -0.00179
O13 0.01886 -0.00267 0.01387
O14 -0.00570 0.01172 0.03383
O15 -0.01577 0.00079 -0.00342
O16 -0.00413 0.00528 -0.01694
O17 -0.00045 -0.00234 -0.00809
O18 -0.00003 -0.00286 -0.01455
O19 -0.00073 -0.00149 -0.00432
O20 -0.00580 0.01374 0.01861
O21 0.02466 -0.00998 -0.02190
O22 0.01126 -0.00265 -0.00780
O23 -0.02467 0.02055 -0.05871
O24 0.00653 0.02990 0.00343
O25 0.00364 -0.00821 -0.04619
O26 0.00143 -0.00201 0.00054
O27 -0.01015 0.00357 0.01003
O28 0.00444 -0.00137 -0.00721
O29 -0.00463 0.00283 0.00045
O30 -0.00025 -0.00524 0.00849
O31 0.00323 -0.00342 0.00221
O32 -0.00029 0.00107 0.00885
O33 -0.00263 0.00341 -0.01391
O34 0.00179 -0.00494 -0.00539
O35 -0.02608 0.00365 0.01291
O36 -0.01177 -0.01682 0.00615
O37 -0.00125 0.00856 -0.00207
O38 -0.00487 -0.01592 0.01315
O39 -0.00067 -0.00303 0.00969
O40 -0.00152 -0.00262 0.00212
O41 -0.05883 -0.04549 -0.04171
O42 0.07618 -0.13754 -0.26472

O1 moved by 0.01500 0.00000 0.00000
V1 0.02188 -0.01228 -0.01245
V2 0.02514 0.02361 -0.00422
V3 -0.00673 0.01061 0.01742
V4 -0.00329 -0.00081 -0.00165
V5 -0.00641 0.00433 0.00159
V6 0.00357 -0.00448 0.00558
V7 -0.00097 0.00646 -0.01351
V8 0.00976 -0.01159 -0.01657
V9 -0.01279 0.01925 -0.01103
V10 0.00467 -0.00594 -0.00366
V11 -0.00339 0.00096 0.02152
V12 -0.00018 -0.03168 -0.02872
Sn1 -0.01259 -0.00442 -0.00029
Sn2 0.00743 -0.00210 0.01442
Nb1 -0.00527 0.00028 0.00436
Nb2 0.30008 -0.07047 -0.01141
Nb3 0.00332 -0.03463 0.02625
Nb4 0.00301 -0.00272 -0.00763
O1 -0.55125 0.06417 0.00670
O2 0.00345 0.01314 0.02023
O3 -0.00215 -0.03037 -0.00720
O4 0.00800 -0.01166 -0.03178
O5 0.00409 0.05098 -0.01018
O6 -0.00415 0.00356 -0.00101
O7 -0.01962 0.00814 -0.00052
O8 0.00202 0.00179 0.00114
O9 0.02916 0.07091 -0.02915
O10 0.00086 0.00530 -0.00170
O11 -0.00433 0.00555 0.00224
O12 -0.00166 -0.00141 -0.00116
O13 -0.00377 0.00282 -0.00035
O14 0.00167 -0.00396 -0.00543
O15 0.00713 -0.00118 0.00052
O16 -0.00037 -0.00028 -0.00445
O17 0.00072 0.00063 0.00185
O18 -0.00093 0.00155 0.00695
O19 0.00316 -0.00298 -0.00046
O20 0.00111 -0.00249 0.00642
O21 -0.00330 0.00213 0.00068
O22 0.00354 -0.00123 -0.00127
O23 -0.00407 -0.00317 0.00205
O24 -0.00026 0.00697 0.00397
O25 0.00150 0.00030 0.00244
O26 -0.00789 -0.00244 -0.00396
O27 0.00643 -0.00017 0.00063
O28 0.00198 -0.00117 -0.00764
O29 0.00680 -0.00111 -0.00036
O30 0.01316 -0.02009 0.06715
O31 0.01090 0.00441 -0.00087
O32 0.03781 -0.00845 -0.03641
O33 -0.00031 -0.00107 0.00344
O34 0.00149 -0.00409 0.00129
O35 0.00252 0.00162 0.00156
O36 -0.00479 -0.00114 -0.00016
O37 -0.00251 0.00045 -0.00460
O38 0.02145 -0.04791 0.03211
O39 0.00432 -0.00203 -0.00031
O40 0.11520 0.01848 0.00376
O41 -0.00317 -0.00140 -0.00023
O42 -0.00119 0.00254 0.00411

O1 moved by -0.01500 0.00000 0.00000
V1 -0.02976 0.00589 0.01048
V2 -0.02000 -0.02887 0.00437
V3 0.00451 -0.00985 -0.01319
V4 0.00194 -0.00423 -0.00049
V5 -0.00895 0.00122 0.00216
V6 0.00703 -0.00233 -0.00310
V7 0.00105 0.00036 0.01438
V8 -0.00888 0.01071 0.02041
V9 0.00662 -0.01939 0.00975
V10 0.00516 0.00286 0.00303
V11 0.00205 0.00834 -0.02349
V12 -0.00826 0.02802 0.02949
Sn1 0.01393 0.00424 0.00026
Sn2 -0.00577 0.00268 -0.01387
Nb1 0.00541 -0.01208 -0.00803
Nb2 -0.27019 0.07182 0.01105
Nb3 -0.00424 0.02365 -0.03176
Nb4 0.00027 -0.00203 0.00363
O1 0.53074 -0.05581 -0.00517
O2 -0.00371 -0.01157 -0.02473
O3 0.00891 0.03276 0.00945
O4 -0.00650 0.00804 0.02970
O5 -0.00486 -0.05147 0.01077
O6 0.00306 -0.00479 -0.00159
O7 0.01539 -0.00544 0.00337
O8 0.00443 0.00229 -0.00137
O9 -0.03322 -0.06714 0.02177
O10 -0.00007 0.00196 0.00224
O11 0.00658 -0.00632 0.00217
O12 0.00567 0.00196 0.00080
O13 -0.00139 -0.00216 0.00249
O14 -0.00246 0.00830 0.00540
O15 -0.00275 0.00015 -0.00025
O16 0.00008 -0.00103 0.00461
O17 0.00224 -0.00135 -0.00065
O18 0.00134 -0.00328 -0.00731
O19 -0.00288 0.00115 -0.00128
O20 0.00038 0.00214 -0.00618
O21 -0.00889 0.00238 0.00082
O22 0.00072 -0.00220 -0.00060
O23 -0.00110 0.00217 -0.00321
O24 -0.00142 -0.00477 -0.00427
O25 0.00164 0.00033 0.00125
O26 0.00975 0.00031 0.00331
O27 -0.01058 -0.00014 0.00124
O28 -0.00145 0.00463 0.00814
O29 -0.00430 -0.00118 0.00178
O30 -0.01490 0.01740 -0.06924
O31 -0.00308 -0.00138 0.00357
O32 -0.03683 0.00656 0.03802
O33 -0.00054 -0.00046 -0.00526
O34 -0.00243 0.00131 0.00139
O35 -0.00620 0.00188 0.00016
O36 0.00798 0.00463 -0.00004
O37 -0.00253 0.00338 0.00233
O38 -0.02057 0.05471 -0.03343
O39 -0.00446 0.00139 0.00233
O40 -0.11420 -0.02099 -0.00542
O41 0.00057 -0.00040 -0.00052
O42 -0.00003 0.00106 -0.00165

O1 moved by 0.00254 0.01478 -0.00002
V1 -0.00311 -0.01406 -0.00950
V2 0.00804 -0.00576 0.00183
V3 -0.00246 0.00300 0.00351
V4 -0.00087 -0.00473 -0.00095
V5 -0.00749 0.00245 0.00163
V6 0.00514 -0.00346 0.00249
V7 -0.00037 0.00672 -0.00640
V8 0.00085 0.00075 -0.00219
V9 -0.00378 0.00071 -0.00026
V10 0.00285 -0.00700 0.00011
V11 0.00043 0.00631 0.00272
V12 0.05795 0.02386 0.00245
Sn1 0.00121 -0.00397 -0.00108
Sn2 0.00208 -0.00097 0.00769
Nb1 0.00040 -0.00947 -0.00560
Nb2 -0.06489 0.04561 0.00149
Nb3 -0.00409 -0.01320 0.00129
Nb4 0.00161 -0.00147 -0.00216
O1 -0.02993 -0.12366 0.00715
O2 0.00637 0.00847 0.01429
O3 -0.00531 0.01169 0.00370
O4 0.00150 -0.00429 -0.00447
O5 0.01817 0.03780 -0.00878
O6 -0.00122 0.00217 -0.00315
O7 -0.00386 0.01433 -0.00645
O8 0.00673 0.00609 0.00161
O9 0.01018 -0.00123 -0.00692
O10 0.00044 0.00334 0.00015
O11 0.00022 0.00317 0.00305
O12 0.00134 0.00014 -0.00007
O13 -0.00191 0.00287 0.00070
O14 -0.00401 0.00830 0.00372
O15 0.00388 -0.00102 0.00037
O16 -0.00032 -0.00049 -0.00051
O17 0.00201 0.00071 0.00124
O18 -0.00010 -0.00034 0.00154
O19 0.00048 -0.00106 0.00106
O20 0.00030 0.00112 -0.00244
O21 -0.00580 0.00215 0.00060
O22 0.00215 -0.00137 -0.00091
O23 -0.00348 -0.00338 0.00027
O24 0.00263 0.00637 0.00490
O25 0.00149 0.00066 0.00159
O26 -0.00083 -0.00265 -0.00090
O27 -0.00133 0.00291 0.00140
O28 0.00034 0.00155 -0.00144
O29 0.00177 -0.00143 0.00033
O30 -0.00266 -0.00399 0.00363
O31 0.00493 0.00128 0.00016
O32 0.00046 -0.00802 -0.00817
O33 -0.00012 -0.00122 -0.00063
O34 -0.00055 -0.00088 0.00130
O35 -0.00087 0.00187 0.00088
O36 0.00067 0.00258 -0.00062
O37 -0.00310 -0.00010 -0.00057
O38 -0.01092 0.00017 -0.00490
O39 0.00017 0.00164 -0.00099
O40 0.01868 0.00683 -0.00041
O41 -0.00139 -0.00072 -0.00059
O42 -0.00071 0.00234 0.00226

O1 moved by -0.00254 -0.01478 0.00002
V1 -0.00448 0.00779 0.00742
V2 -0.00158 0.00111 -0.00161
V3 0.00018 -0.00209 0.00091
V4 -0.00045 -0.00030 -0.00118
V5 -0.00787 0.00313 0.00214
V6 0.00544 -0.00338 0.00001
V7 0.00053 0.00010 0.00740
V8 -0.00023 -0.00153 0.00582
V9 -0.00255 -0.00098 -0.00102
V10 0.00677 0.00363 -0.00074
V11 -0.00158 0.00296 -0.00373
V12 -0.05766 -0.02432 -0.00145
Sn1 -0.00011 0.00340 0.00100
Sn2 -0.00023 0.00159 -0.00702
Nb1 -0.00024 -0.00229 0.00174
Nb2 0.05731 -0.03300 -0.00023
Nb3 0.00294 0.00221 -0.00673
Nb4 0.00171 -0.00338 -0.00188
O1 0.03522 0.11917 -0.00672
O2 -0.00709 -0.00712 -0.01914
O3 0.01310 -0.00975 -0.00158
O4 0.00030 0.00052 0.00245
O5 -0.02032 -0.03871 0.00954
O6 0.00011 -0.00335 0.00046
O7 -0.00084 -0.01073 0.00881
O8 -0.00039 -0.00203 -0.00185
O9 -0.01423 0.00432 -0.00041
O10 0.00036 0.00396 0.00036
O11 0.00201 -0.00390 0.00139
O12 0.00263 0.00035 -0.00032
O13 -0.00326 -0.00212 0.00143
O14 0.00297 -0.00366 -0.00366
O15 0.00047 0.00000 -0.00010
O16 -0.00003 -0.00076 0.00049
O17 0.00092 -0.00148 -0.00006
O18 0.00052 -0.00140 -0.00193
O19 -0.00015 -0.00080 -0.00278
O20 0.00114 -0.00150 0.00277
O21 -0.00640 0.00237 0.00090
O22 0.00213 -0.00205 -0.00097
O23 -0.00170 0.00243 -0.00145
O24 -0.00408 -0.00385 -0.00491
O25 0.00164 -0.00002 0.00209
O26 0.00255 0.00048 0.00044
O27 -0.00280 -0.00334 0.00045
O28 0.00021 0.00190 0.00197
O29 0.00086 -0.00088 0.00100
O30 0.00132 0.00148 -0.00656
O31 0.00294 0.00189 0.00245
O32 0.00221 0.00552 0.00748
O33 -0.00069 -0.00032 -0.00121
O34 -0.00039 -0.00186 0.00136
O35 -0.00266 0.00160 0.00083
O36 0.00254 0.00095 0.00043
O37 -0.00202 0.00369 -0.00173
O38 0.01220 0.00447 0.00493
O39 -0.00028 -0.00221 0.00302
O40 -0.01717 -0.00812 -0.00054
O41 -0.00120 -0.00107 -0.00016
O42 -0.00052 0.00129 0.00027

O1 moved by 0.00292 0.00331 0.01434
V1 -0.00068 -0.00768 0.00200
V2 0.00977 0.00484 0.00295
V3 -0.00169 -0.00178 -0.00211
V4 -0.00177 -0.00254 -0.00312
V5 -0.00756 0.00190 0.00009
V6 0.00546 -0.00219 0.00027
V7 -0.00156 0.00620 -0.01095
V8 -0.00056 -0.00418 -0.00891
V9 -0.00586 0.00691 -0.00535
V10 0.00233 -0.00736 -0.00089
V11 0.00017 0.00409 -0.00028
V12 0.02013 0.00875 0.02389
Sn1 0.00015 0.00042 0.00223
Sn2 0.00337 0.00247 0.00080
Nb1 -0.00085 -0.00615 -0.00154
Nb2 0.00544 0.00591 0.01970
Nb3 -0.00024 -0.01094 0.00633
Nb4 0.00214 -0.00135 -0.00713
O1 -0.08440 -0.01444 -0.06812
O2 0.00926 0.01628 0.01699
O3 -0.00306 0.00155 -0.00110
O4 -0.00677 0.00107 0.00311
O5 -0.00266 0.00205 -0.00801
O6 -0.00143 0.00149 -0.00418
O7 -0.00557 -0.00182 0.00187
O8 0.00291 0.00133 -0.00095
O9 0.00660 0.01463 -0.01099
O10 0.00006 0.00196 0.00103
O11 0.00025 0.00078 0.00177
O12 0.00307 0.00175 0.00069
O13 -0.00289 0.00124 0.00101
O14 -0.00152 0.00345 -0.00288
O15 0.00393 -0.00090 0.00083
O16 -0.00021 -0.00065 0.00215
O17 0.00196 0.00101 0.00196
O18 -0.00060 0.00123 0.00520
O19 0.00032 -0.00019 -0.00092
O20 0.00069 -0.00070 0.00229
O21 -0.00554 0.00215 0.00111
O22 0.00256 -0.00147 -0.00056
O23 -0.00348 -0.00390 0.00157
O24 0.00333 0.00927 0.00550
O25 0.00160 0.00005 0.00359
O26 0.00023 -0.00175 0.00438
O27 -0.00024 -0.00058 0.00032
O28 0.00075 0.00082 -0.00171
O29 0.00280 -0.00115 0.00086
O30 0.01656 -0.01033 0.01409
O31 0.00599 0.00197 0.00138
O32 -0.00964 -0.00702 -0.00972
O33 0.00008 -0.00138 0.00136
O34 0.00030 -0.00265 0.00321
O35 0.00021 0.00173 0.00104
O36 0.00025 0.00095 0.00021
O37 -0.00271 0.00148 -0.00120
O38 0.01681 -0.01737 0.00929
O39 0.00050 -0.00069 -0.00014
O40 0.02415 -0.00058 0.00085
O41 -0.00166 -0.00095 -0.00004
O42 -0.00100 0.00294 0.00496

O1 moved by -0.00292 -0.00331 -0.01434
V1 -0.00688 0.00140 -0.00423
V2 -0.00344 -0.00958 -0.00273
V3 -0.00060 0.00274 0.00657
V4 0.00046 -0.00247 0.00098
V5 -0.00781 0.00371 0.00359
V6 0.00511 -0.00467 0.00220
V7 0.00174 0.00060 0.01200
V8 0.00116 0.00334 0.01251
V9 -0.00051 -0.00705 0.00405
V10 0.00727 0.00394 0.00031
V11 -0.00130 0.00515 -0.00076
V12 -0.01813 -0.00992 -0.02208
Sn1 0.00097 -0.00098 -0.00234
Sn2 -0.00148 -0.00181 -0.00007
Nb1 0.00098 -0.00563 -0.00222
Nb2 -0.01324 0.00627 -0.01870
Nb3 -0.00085 -0.00001 -0.01180
Nb4 0.00118 -0.00354 0.00311
O1 0.08793 0.00990 0.06810
O2 -0.01011 -0.01531 -0.02200
O3 0.01045 0.00073 0.00337
O4 0.00879 -0.00490 -0.00533
O5 0.00134 -0.00142 0.00827
O6 0.00032 -0.00265 0.00146
O7 0.00081 0.00505 0.00081
O8 0.00348 0.00278 0.00074
O9 -0.01084 -0.01163 0.00368
O10 0.00075 0.00536 -0.00052
O11 0.00197 -0.00156 0.00271
O12 0.00088 -0.00128 -0.00109
O13 -0.00228 -0.00047 0.00111
O14 0.00060 0.00098 0.00283
O15 0.00039 -0.00011 -0.00056
O16 -0.00014 -0.00061 -0.00217
O17 0.00096 -0.00182 -0.00080
O18 0.00100 -0.00296 -0.00558
O19 0.00000 -0.00169 -0.00075
O20 0.00075 0.00031 -0.00191
O21 -0.00666 0.00237 0.00038
O22 0.00173 -0.00194 -0.00128
O23 -0.00169 0.00298 -0.00276
O24 -0.00472 -0.00662 -0.00547
O25 0.00153 0.00059 0.00010
O26 0.00150 -0.00044 -0.00466
O27 -0.00390 0.00018 0.00153
O28 -0.00020 0.00264 0.00228
O29 -0.00016 -0.00116 0.00047
O30 -0.01750 0.00754 -0.01682
O31 0.00190 0.00120 0.00122
O32 0.01195 0.00451 0.00900
O33 -0.00088 -0.00018 -0.00319
O34 -0.00121 -0.00012 -0.00054
O35 -0.00371 0.00175 0.00067
O36 0.00295 0.00255 -0.00042
O37 -0.00240 0.00217 -0.00112
O38 -0.01585 0.02251 -0.00924
O39 -0.00060 0.00011 0.00211
O40 -0.02258 -0.00068 -0.00182
O41 -0.00093 -0.00083 -0.00072
O42 -0.00022 0.00068 -0.00244

O2 moved by 0.01500 0.00000 0.00000
V1 0.01463 -0.01087 -0.00242
V2 0.00487 0.00083 0.00136
V3 -0.01526 -0.00323 0.00296
V4 -0.00540 -0.00456 -0.00150
V5 -0.00532 0.00447 0.00668
V6 0.00423 -0.00307 0.00197
V7 0.05248 -0.00468 0.02307
V8 0.00219 -0.00349 -0.00517
V9 -0.00373 -0.00096 -0.00243
V10 0.00548 0.00030 -0.00733
V11 -0.00027 0.00439 0.00102
V12 0.01238 0.00085 0.01159
Sn1 -0.00795 -0.00431 0.00320
Sn2 0.00094 -0.00068 -0.00133
Nb1 -0.00057 -0.00427 -0.00309
Nb2 -0.01381 -0.00034 -0.00375
Nb3 -0.00082 -0.00085 -0.00101
Nb4 0.00250 0.00068 -0.00560
O1 0.00395 0.00431 0.00806
O2 -0.11520 0.03331 -0.06165
O3 0.02477 -0.00063 0.01200
O4 0.00414 -0.00208 -0.00396
O5 -0.00651 0.00383 -0.00141
O6 0.00264 -0.00781 0.00749
O7 -0.00506 0.00129 0.00096
O8 -0.00080 0.01120 -0.00349
O9 -0.00115 0.00188 -0.00386
O10 0.00112 0.00454 -0.00018
O11 0.00253 -0.00644 -0.00031
O12 0.01186 0.00030 -0.01050
O13 -0.00288 0.00036 0.00157
O14 -0.00043 0.00181 -0.00056
O15 0.01603 -0.00947 0.02742
O16 0.00095 -0.00049 -0.00025
O17 0.00148 0.00702 0.00636
O18 -0.00241 0.00281 0.01451
O19 0.00228 -0.00103 -0.00189
O20 0.00094 -0.00032 -0.00035
O21 -0.00485 0.00180 0.00075
O22 0.00303 -0.00178 -0.00162
O23 -0.00851 -0.00633 -0.00418
O24 -0.00129 -0.00127 0.00154
O25 0.00175 0.00063 0.00248
O26 0.00181 -0.00036 0.00033
O27 -0.00136 -0.00178 0.00049
O28 0.00073 0.00071 -0.00179
O29 0.00129 -0.00118 0.00053
O30 -0.00011 -0.00086 0.00232
O31 0.00444 0.00246 0.00158
O32 0.00313 -0.00309 -0.00764
O33 -0.00135 0.00047 -0.00113
O34 -0.00041 -0.00141 0.00181
O35 -0.00085 0.00146 0.00153
O36 0.00157 0.00205 0.00069
O37 -0.00268 0.00058 -0.00063
O38 -0.00009 -0.00431 -0.00126
O39 0.00091 -0.00062 0.00284
O40 0.02132 -0.00265 -0.01054
O41 -0.00217 -0.00154 -0.00053
O42 -0.00113 0.00244 0.00434

O2 moved by -0.01500 0.00000 0.00000
V1 -0.02244 0.00468 0.00007
V2 0.00161 -0.00551 -0.00113
V3 0.01305 0.00418 0.00162
V4 0.00395 -0.00045 -0.00060
V5 -0.01000 0.00113 -0.00292
V6 0.00630 -0.00380 0.00054
V7 -0.05164 0.01117 -0.02078
V8 -0.00152 0.00255 0.00859
V9 -0.00265 0.00082 0.00105
V10 0.00417 -0.00364 0.00667
V11 -0.00091 0.00485 -0.00198
V12 -0.01128 -0.00197 -0.01006
Sn1 0.00902 0.00402 -0.00328
Sn2 0.00097 0.00133 0.00200
Nb1 0.00068 -0.00743 -0.00071
Nb2 0.00938 0.01177 0.00486
Nb3 -0.00024 -0.01019 -0.00435
Nb4 0.00081 -0.00541 0.00145
O1 -0.00322 -0.00813 -0.00787
O2 0.11443 -0.03180 0.05586
O3 -0.01697 0.00269 -0.00946
O4 -0.00222 -0.00173 0.00165
O5 0.00507 -0.00332 0.00155
O6 -0.00374 0.00665 -0.01014
O7 0.00022 0.00196 0.00169
O8 0.00718 -0.00723 0.00330
O9 -0.00302 0.00146 -0.00352
O10 -0.00031 0.00285 0.00065
O11 -0.00031 0.00559 0.00473
O12 -0.00784 0.00016 0.00991
O13 -0.00228 0.00040 0.00055
O14 -0.00049 0.00260 0.00053
O15 -0.01187 0.00876 -0.02791
O16 -0.00128 -0.00078 0.00022
O17 0.00155 -0.00770 -0.00513
O18 0.00277 -0.00446 -0.01470
O19 -0.00193 -0.00089 0.00011
O20 0.00051 -0.00007 0.00070
O21 -0.00729 0.00270 0.00075
O22 0.00126 -0.00163 -0.00024
O23 0.00323 0.00512 0.00320
O24 -0.00020 0.00376 -0.00162
O25 0.00141 -0.00002 0.00122
O26 -0.00010 -0.00179 -0.00077
O27 -0.00275 0.00133 0.00135
O28 -0.00018 0.00274 0.00230
O29 0.00135 -0.00112 0.00080
O30 -0.00121 -0.00176 -0.00483
O31 0.00347 0.00072 0.00102
O32 -0.00059 0.00057 0.00685
O33 0.00053 -0.00201 -0.00067
O34 -0.00051 -0.00135 0.00086
O35 -0.00268 0.00201 0.00019
O36 0.00162 0.00143 -0.00088
O37 -0.00243 0.00304 -0.00169
O38 0.00140 0.00907 0.00137
O39 -0.00098 0.00000 -0.00077
O40 -0.02030 0.00120 0.00981
O41 -0.00047 -0.00027 -0.00023
O42 -0.00011 0.00119 -0.00176

O2 moved by 0.00254 0.01478 -0.00002
V1 -0.00942 0.04017 -0.01228
V2 -0.00578 -0.02250 -0.00288
V3 0.00492 0.00846 0.00346
V4 -0.00439 -0.00383 -0.00441
V5 -0.00695 0.00267 -0.00627
V6 0.00567 -0.00637 0.00086
V7 -0.00247 0.03857 -0.01252
V8 -0.00135 0.00354 0.01094
V9 -0.00298 0.00238 0.00175
V10 0.00421 -0.00605 0.01617
V11 -0.00114 0.00513 -0.00208
V12 0.00629 0.00887 -0.01860
Sn1 -0.00687 0.00358 0.00138
Sn2 0.00132 0.00202 0.00453
Nb1 0.00008 -0.00813 0.00321
Nb2 -0.00902 0.01233 -0.00003
Nb3 0.00159 -0.01726 -0.00606
Nb4 0.00211 -0.01674 0.00892
O1 0.01332 0.00491 0.01406
O2 0.01158 -0.16586 0.06944
O3 -0.00798 -0.00479 -0.00185
O4 0.00181 -0.00317 -0.00153
O5 0.00177 -0.00799 -0.00986
O6 -0.00818 0.01802 -0.02054
O7 0.00088 0.00356 0.00254
O8 0.02631 0.03273 -0.00675
O9 -0.00171 0.00575 -0.00472
O10 0.00042 0.00497 -0.00016
O11 -0.00440 0.00960 0.00766
O12 0.00042 -0.00423 0.00168
O13 -0.00214 0.00064 -0.00024
O14 0.00076 0.00445 -0.00264
O15 -0.01414 -0.00124 -0.00560
O16 -0.00022 -0.00277 -0.00045
O17 0.00762 0.00409 0.01504
O18 0.00399 -0.00550 -0.02205
O19 0.00148 -0.00512 0.00258
O20 0.00025 0.00262 0.00159
O21 -0.00844 0.00317 0.00061
O22 0.00181 -0.00130 0.00049
O23 -0.00031 0.02665 -0.02666
O24 0.00052 0.00681 -0.00255
O25 0.00001 0.00330 0.00170
O26 -0.00100 -0.00281 -0.00109
O27 -0.00129 0.00288 0.00163
O28 -0.00051 0.00403 0.00463
O29 0.00176 -0.00123 0.00061
O30 -0.00004 -0.00318 -0.00256
O31 0.00380 0.00004 0.00046
O32 -0.00093 0.00178 0.01106
O33 0.00049 -0.00279 0.00017
O34 -0.00041 -0.00123 -0.00071
O35 -0.00332 0.00225 -0.00050
O36 0.00059 0.00120 -0.00149
O37 -0.00207 0.00484 -0.00250
O38 0.00048 0.02341 0.00230
O39 0.00035 -0.00048 -0.00232
O40 -0.00091 -0.00661 -0.00093
O41 0.00124 0.00144 0.00017
O42 0.00053 0.00035 -0.00676

O2 moved by -0.00254 -0.01478 0.00002
V1 0.00392 -0.04997 0.01274
V2 0.01234 0.01806 0.00317
V3 -0.00733 -0.00753 0.00106
V4 0.00299 -0.00129 0.00230
V5 -0.00836 0.00282 0.01006
V6 0.00490 -0.00041 0.00165
V7 0.00277 -0.03272 0.01443
V8 0.00201 -0.00447 -0.00761
V9 -0.00340 -0.00256 -0.00314
V10 0.00544 0.00274 -0.01700
V11 -0.00003 0.00416 0.00105
V12 -0.00539 -0.00980 0.02053
Sn1 0.00809 -0.00413 -0.00143
Sn2 0.00057 -0.00141 -0.00389
Nb1 0.00006 -0.00359 -0.00714
Nb2 0.00440 -0.00073 0.00126
Nb3 -0.00274 0.00633 0.00076
Nb4 0.00122 0.01200 -0.01301
O1 -0.01218 -0.00860 -0.01358
O2 -0.01378 0.17224 -0.07853
O3 0.01535 0.00706 0.00401
O4 0.00009 -0.00068 -0.00079
O5 -0.00326 0.00867 0.01002
O6 0.00715 -0.01949 0.01825
O7 -0.00565 -0.00034 0.00010
O8 -0.02082 -0.02975 0.00673
O9 -0.00247 -0.00249 -0.00266
O10 0.00039 0.00227 0.00069
O11 0.00675 -0.01059 -0.00332
O12 0.00334 0.00481 -0.00194
O13 -0.00302 0.00013 0.00239
O14 -0.00171 -0.00006 0.00274
O15 0.01888 0.00002 0.00599
O16 -0.00011 0.00154 0.00048
O17 -0.00474 -0.00484 -0.01411
O18 -0.00365 0.00397 0.02201
O19 -0.00115 0.00335 -0.00439
O20 0.00119 -0.00300 -0.00132
O21 -0.00373 0.00132 0.00089
O22 0.00248 -0.00210 -0.00235
O23 -0.00489 -0.02751 0.02503
O24 -0.00203 -0.00440 0.00253
O25 0.00312 -0.00267 0.00199
O26 0.00273 0.00067 0.00066
O27 -0.00287 -0.00331 0.00021
O28 0.00109 -0.00063 -0.00420
O29 0.00087 -0.00107 0.00072
O30 -0.00127 0.00055 0.00003
O31 0.00411 0.00316 0.00216
O32 0.00350 -0.00425 -0.01180
O33 -0.00131 0.00127 -0.00196
O34 -0.00051 -0.00153 0.00342
O35 -0.00018 0.00122 0.00223
O36 0.00262 0.00230 0.00131
O37 -0.00305 -0.00127 0.00023
O38 0.00064 -0.01842 -0.00209
O39 -0.00046 -0.00010 0.00439
O40 0.00269 0.00500 -0.00029
O41 -0.00383 -0.00323 -0.00094
O42 -0.00176 0.00329 0.00936

O2 moved by 0.00292 0.00331 0.01434
V1 -0.01611 0.03261 0.01971
V2 0.00169 -0.00138 0.01331
V3 -0.01875 -0.00333 0.00877
V4 -0.01856 -0.01349 -0.00191
V5 -0.00113 -0.00469 0.00787
V6 0.00404 0.00305 0.00051
V7 0.03469 -0.01945 0.19148
V8 0.00224 -0.01144 -0.02493
V9 -0.00235 0.00077 -0.01110
V10 0.00572 0.00386 -0.02379
V11 -0.00404 0.00734 -0.02496
V12 0.02139 -0.03429 -0.03749
Sn1 0.00514 0.00444 0.00899
Sn2 -0.00235 0.00113 -0.02010
Nb1 0.00159 -0.00445 -0.01301
Nb2 -0.01848 -0.00277 0.00404
Nb3 -0.00283 -0.00123 0.01296
Nb4 0.00136 0.02226 -0.02246
O1 0.02556 0.01331 0.01682
O2 -0.06966 0.04597 -0.33297
O3 0.02625 0.00060 0.00621
O4 0.00693 -0.00573 -0.01716
O5 -0.00027 -0.01172 0.04775
O6 0.00899 -0.02063 0.01269
O7 -0.00110 -0.00003 -0.00179
O8 -0.01360 -0.01112 -0.00484
O9 -0.00022 0.00825 -0.00832
O10 0.00048 -0.00200 0.00241
O11 0.00284 -0.00189 -0.01332
O12 -0.01623 0.00506 0.01024
O13 -0.00257 -0.00239 0.00465
O14 -0.00139 0.00240 0.00420
O15 0.06097 -0.01213 0.01333
O16 0.00446 -0.00142 0.01296
O17 0.01695 0.03034 0.02159
O18 -0.00626 0.01076 0.03933
O19 0.00143 0.00583 -0.01119
O20 0.00079 0.00261 -0.01145
O21 -0.00018 -0.00021 0.00165
O22 0.00360 -0.00043 -0.00167
O23 -0.01855 -0.05254 0.01713
O24 -0.00162 -0.00453 0.00540
O25 0.00382 -0.00062 0.00805
O26 0.00817 0.00335 0.00540
O27 -0.00356 -0.00216 -0.00126
O28 0.00180 -0.00267 -0.01167
O29 -0.00015 -0.00074 0.00323
O30 -0.00150 -0.00111 0.01162
O31 0.00251 0.00257 0.00667
O32 -0.00463 0.00782 0.03513
O33 -0.00272 0.00225 0.00351
O34 -0.00019 -0.00305 0.00973
O35 -0.00231 0.00168 0.00354
O36 0.00374 0.00063 0.00387
O37 -0.00266 -0.00101 0.00373
O38 0.00055 0.01648 -0.00715
O39 -0.00035 -0.00201 0.00794
O40 -0.01544 -0.00040 -0.00012
O41 -0.00529 -0.00309 -0.00105
O42 -0.00265 0.00479 0.01732

O2 moved by -0.00292 -0.00331 -0.01434
V1 0.00898 -0.04020 -0.02019
V2 0.00480 -0.00335 -0.01322
V3 0.01719 0.00461 -0.00438
V4 0.01729 0.00856 -0.00033
V5 -0.01425 0.01021 -0.00441
V6 0.00654 -0.00998 0.00194
V7 -0.03749 0.03177 -0.21105
V8 -0.00165 0.01068 0.02871
V9 -0.00402 -0.00090 0.00987
V10 0.00388 -0.00728 0.02345
V11 0.00288 0.00188 0.02400
V12 -0.02102 0.03418 0.04018
Sn1 -0.00425 -0.00489 -0.00900
Sn2 0.00425 -0.00044 0.02088
Nb1 -0.00147 -0.00729 0.00944
Nb2 0.01399 0.01448 -0.00276
Nb3 0.00183 -0.01005 -0.01835
Nb4 0.00193 -0.02750 0.01866
O1 -0.02428 -0.01674 -0.01633
O2 0.07285 -0.05047 0.34507
O3 -0.01897 0.00153 -0.00411
O4 -0.00523 0.00194 0.01514
O5 -0.00120 0.01172 -0.04639
O6 -0.01013 0.01961 -0.01563
O7 -0.00376 0.00333 0.00446
O8 0.02018 0.01560 0.00441
O9 -0.00395 -0.00489 0.00091
O10 0.00030 0.00936 -0.00191
O11 -0.00077 0.00140 0.01780
O12 0.02020 -0.00469 -0.01061
O13 -0.00262 0.00310 -0.00256
O14 0.00051 0.00201 -0.00441
O15 -0.05846 0.01140 -0.01300
O16 -0.00482 0.00013 -0.01300
O17 -0.01423 -0.03170 -0.02075
O18 0.00675 -0.01259 -0.04034
O19 -0.00110 -0.00786 0.00960
O20 0.00065 -0.00301 0.01200
O21 -0.01208 0.00475 -0.00015
O22 0.00068 -0.00299 -0.00016
O23 0.01384 0.05249 -0.01814
O24 0.00015 0.00713 -0.00554
O25 -0.00071 0.00128 -0.00438
O26 -0.00650 -0.00552 -0.00588
O27 -0.00055 0.00175 0.00312
O28 -0.00127 0.00619 0.01236
O29 0.00280 -0.00156 -0.00192
O30 0.00019 -0.00156 -0.01434
O31 0.00534 0.00059 -0.00408
O32 0.00721 -0.01031 -0.03543
O33 0.00195 -0.00385 -0.00531
O34 -0.00072 0.00029 -0.00713
O35 -0.00119 0.00180 -0.00186
O36 -0.00053 0.00286 -0.00410
O37 -0.00243 0.00474 -0.00610
O38 0.00076 -0.01201 0.00719
O39 0.00027 0.00141 -0.00602
O40 0.01727 -0.00128 -0.00120
O41 0.00275 0.00136 0.00031
O42 0.00146 -0.00121 -0.01498

O3 moved by 0.01500 0.00000 0.00000
V1 -0.00053 -0.00702 -0.00380
V2 -0.00737 -0.01664 0.00174
V3 0.00089 -0.00333 0.01228
V4 -0.00653 0.00349 0.00122
V5 -0.00624 0.00557 -0.00602
V6 0.00371 -0.00553 -0.00072
V7 -0.00349 0.00798 -0.01771
V8 0.00339 -0.00495 -0.00255
V9 0.00093 -0.00014 -0.01044
V10 0.00737 -0.00559 0.01160
V11 -0.00118 0.00517 -0.00053
V12 -0.02568 0.00812 -0.00515
Sn1 0.08908 -0.02643 -0.00779
Sn2 0.00069 -0.00076 0.00782
Nb1 -0.00260 0.00430 -0.00324
Nb2 0.01868 -0.00294 0.00516
Nb3 0.01197 -0.02214 0.00368
Nb4 0.00066 -0.00047 -0.00425
O1 -0.00495 -0.01025 -0.00394
O2 0.02034 -0.01441 0.02035
O3 -0.26519 0.00291 0.00861
O4 0.00035 0.00196 -0.01411
O5 0.02835 -0.01761 -0.01282
O6 -0.00189 0.02087 -0.01510
O7 -0.00063 0.00417 0.00076
O8 0.05067 0.01822 0.00586
O9 0.00692 0.01474 -0.00967
O10 0.00132 0.00710 -0.00137
O11 -0.00153 0.01771 0.01653
O12 -0.00263 -0.00133 -0.00017
O13 0.00048 0.00055 0.00042
O14 0.00133 0.00215 -0.00469
O15 0.00917 -0.00154 0.00165
O16 0.00042 -0.00090 -0.00186
O17 0.00446 0.00091 0.00233
O18 -0.00041 0.00047 0.00358
O19 0.00808 -0.00289 -0.02292
O20 0.00172 0.00017 0.00202
O21 -0.00417 0.00208 0.00107
O22 -0.00009 -0.00172 0.00019
O23 -0.00354 -0.00405 0.00126
O24 -0.00028 0.00512 -0.00109
O25 0.00232 -0.00134 0.00136
O26 0.00038 -0.00174 -0.00071
O27 0.00097 -0.01062 -0.00304
O28 -0.00066 0.00312 0.00135
O29 0.00114 -0.00078 0.00115
O30 -0.00189 0.00399 0.01271
O31 0.00615 0.00129 0.00108
O32 0.00204 -0.00125 0.00035
O33 -0.00084 -0.00026 0.00190
O34 -0.00037 -0.00272 0.00416
O35 -0.00652 0.00201 0.00036
O36 -0.00365 0.00059 -0.00180
O37 -0.00276 0.00092 -0.00012
O38 0.00418 0.00722 -0.00198
O39 0.01368 -0.01230 0.02142
O40 0.05609 0.02805 0.00307
O41 -0.00194 -0.00058 0.00032
O42 -0.00036 0.00128 0.00028

O3 moved by -0.01500 0.00000 0.00000
V1 -0.01184 -0.00205 0.00070
V2 0.01399 0.01219 -0.00151
V3 -0.00307 0.00411 -0.00815
V4 0.00526 -0.00856 -0.00332
V5 -0.00916 -0.00005 0.00979
V6 0.00690 -0.00126 0.00320
V7 0.00367 -0.00126 0.01912
V8 -0.00286 0.00423 0.00625
V9 -0.00711 -0.00017 0.00927
V10 0.00220 0.00226 -0.01239
V11 0.00005 0.00408 -0.00052
V12 0.02664 -0.00977 0.00657
Sn1 -0.07610 0.02064 0.00580
Sn2 0.00108 0.00143 -0.00726
Nb1 0.00277 -0.01605 -0.00064
Nb2 -0.02250 0.01561 -0.00430
Nb3 -0.01326 0.01154 -0.00926
Nb4 0.00267 -0.00443 0.00027
O1 0.00609 0.00653 0.00407
O2 -0.02137 0.01636 -0.02558
O3 0.26731 0.00684 -0.00356
O4 0.00122 -0.00589 0.01254
O5 -0.03058 0.01853 0.01370
O6 0.00099 -0.02240 0.01271
O7 -0.00413 -0.00096 0.00190
O8 -0.04580 -0.01451 -0.00621
O9 -0.01151 -0.01249 0.00269
O10 -0.00053 0.00012 0.00192
O11 0.00405 -0.01875 -0.01232
O12 0.00670 0.00186 -0.00020
O13 -0.00566 0.00020 0.00173
O14 -0.00227 0.00225 0.00475
O15 -0.00498 0.00055 -0.00142
O16 -0.00078 -0.00034 0.00186
O17 -0.00154 -0.00171 -0.00122
O18 0.00083 -0.00223 -0.00404
O19 -0.00791 0.00108 0.02096
O20 -0.00030 -0.00057 -0.00171
O21 -0.00807 0.00244 0.00042
O22 0.00440 -0.00169 -0.00202
O23 -0.00162 0.00319 -0.00250
O24 -0.00121 -0.00270 0.00101
O25 0.00081 0.00198 0.00232
O26 0.00136 -0.00041 0.00027
O27 -0.00533 0.01012 0.00491
O28 0.00121 0.00031 -0.00078
O29 0.00146 -0.00153 0.00017
O30 0.00038 -0.00669 -0.01582
O31 0.00168 0.00189 0.00155
O32 0.00051 -0.00121 -0.00105
O33 0.00003 -0.00129 -0.00375
O34 -0.00057 0.00000 -0.00149
O35 0.00304 0.00145 0.00136
O36 0.00690 0.00295 0.00148
O37 -0.00236 0.00268 -0.00217
O38 -0.00293 -0.00243 0.00208
O39 -0.01376 0.01162 -0.01904
O40 -0.05361 -0.02878 -0.00422
O41 -0.00064 -0.00121 -0.00110
O42 -0.00086 0.00235 0.00225

O3 moved by 0.00254 0.01478 -0.00002
V1 -0.02461 0.00804 -0.00256
V2 0.00118 -0.02034 0.00018
V3 -0.00457 0.01652 0.01923
V4 -0.00091 -0.00122 -0.00368
V5 -0.00686 0.00708 -0.00784
V6 0.00319 -0.00796 0.00138
V7 0.00008 0.00548 -0.00444
V8 0.00397 -0.00898 -0.00760
V9 -0.00593 0.01690 -0.00333
V10 0.00563 -0.01243 0.01769
V11 -0.00298 0.00352 -0.00321
V12 0.00764 0.00570 0.00065
Sn1 -0.01644 0.03435 0.00455
Sn2 0.00187 0.00414 0.00229
Nb1 0.00118 -0.01117 0.00414
Nb2 -0.01085 0.04600 0.03069
Nb3 -0.00055 -0.05118 0.01079
Nb4 0.00065 -0.00377 -0.00133
O1 -0.03225 0.01297 0.00248
O2 0.00171 -0.00756 0.00286
O3 -0.04364 -0.22512 -0.02926
O4 0.01164 0.00544 -0.04385
O5 0.00696 -0.01315 -0.00590
O6 0.00833 0.03442 -0.02019
O7 -0.00222 0.00522 0.00049
O8 0.03024 0.01554 0.00444
O9 0.02512 0.06648 -0.02882
O10 0.00160 0.00944 -0.00244
O11 0.00440 0.02617 0.02159
O12 -0.00288 -0.00351 -0.00080
O13 -0.00211 -0.00005 -0.00029
O14 -0.00020 0.00439 -0.00198
O15 0.00461 -0.00131 0.00024
O16 0.00099 -0.00238 0.00032
O17 0.00172 -0.00163 0.00160
O18 -0.00024 0.00051 0.00319
O19 -0.00029 -0.00746 0.00785
O20 0.00067 0.00081 0.00182
O21 -0.00441 0.00247 0.00095
O22 0.00072 -0.00157 0.00061
O23 -0.00286 0.00015 -0.00076
O24 0.00085 0.01044 -0.00177
O25 0.00168 0.00020 0.00239
O26 0.00024 -0.00125 0.00085
O27 0.00099 0.01940 0.00499
O28 0.00030 0.00382 0.00121
O29 0.00322 -0.00049 0.00186
O30 0.00632 0.00032 0.03663
O31 0.00499 -0.00045 0.00145
O32 -0.00009 -0.00089 0.00306
O33 0.00008 -0.00262 0.00232
O34 0.00026 -0.00275 0.00003
O35 -0.00475 0.00339 0.00004
O36 -0.00152 -0.00165 -0.00443
O37 -0.00182 0.00586 -0.00295
O38 0.00332 0.01371 -0.00494
O39 -0.00456 -0.00172 -0.00918
O40 0.03302 0.00276 -0.00193
O41 -0.00164 -0.00025 0.00043
O42 -0.00017 0.00128 -0.00172

O3 moved by -0.00254 -0.01478 0.00002
V1 0.01434 -0.01467 -0.00003
V2 0.00539 0.01555 0.00005
V3 0.00220 -0.01522 -0.01482
V4 -0.00036 -0.00395 0.00143
V5 -0.00853 -0.00156 0.01160
V6 0.00738 0.00112 0.00121
V7 0.00007 0.00146 0.00521
V8 -0.00327 0.00805 0.01088
V9 -0.00051 -0.01664 0.00214
V10 0.00393 0.00902 -0.01851
V11 0.00177 0.00574 0.00216
V12 -0.00598 -0.00653 0.00074
Sn1 0.01885 -0.03466 -0.00480
Sn2 0.00000 -0.00344 -0.00152
Nb1 -0.00103 -0.00085 -0.00783
Nb2 0.00805 -0.02569 -0.02707
Nb3 -0.00072 0.03957 -0.01582
Nb4 0.00268 -0.00108 -0.00275
O1 0.03185 -0.01632 -0.00226
O2 -0.00205 0.00893 -0.00720
O3 0.05062 0.21814 0.02968
O4 -0.00964 -0.00914 0.04087
O5 -0.00815 0.01347 0.00617
O6 -0.00976 -0.03626 0.01797
O7 -0.00268 -0.00194 0.00215
O8 -0.02389 -0.01168 -0.00469
O9 -0.02859 -0.06171 0.02096
O10 -0.00080 -0.00215 0.00296
O11 -0.00233 -0.02701 -0.01761
O12 0.00682 0.00398 0.00045
O13 -0.00311 0.00085 0.00241
O14 -0.00074 0.00008 0.00201
O15 -0.00021 0.00027 0.00004
O16 -0.00133 0.00111 -0.00026
O17 0.00117 0.00087 -0.00042
O18 0.00064 -0.00219 -0.00343
O19 0.00044 0.00556 -0.00900
O20 0.00076 -0.00115 -0.00149
O21 -0.00776 0.00204 0.00054
O22 0.00362 -0.00183 -0.00248
O23 -0.00235 -0.00118 -0.00039
O24 -0.00233 -0.00797 0.00173
O25 0.00145 0.00047 0.00134
O26 0.00142 -0.00094 -0.00129
O27 -0.00486 -0.01962 -0.00312
O28 0.00029 -0.00042 -0.00083
O29 -0.00051 -0.00182 -0.00051
O30 -0.00744 -0.00314 -0.03826
O31 0.00291 0.00359 0.00115
O32 0.00262 -0.00166 -0.00383
O33 -0.00086 0.00101 -0.00412
O34 -0.00117 -0.00002 0.00259
O35 0.00134 0.00011 0.00168
O36 0.00468 0.00512 0.00408
O37 -0.00327 -0.00217 0.00060
O38 -0.00207 -0.00895 0.00503
O39 0.00422 0.00137 0.01073
O40 -0.03116 -0.00473 0.00070
O41 -0.00097 -0.00153 -0.00119
O42 -0.00107 0.00236 0.00430

O3 moved by 0.00292 0.00331 0.01434
V1 -0.01041 -0.00047 0.01733
V2 -0.00032 -0.01320 0.00401
V3 -0.00165 0.00551 -0.00374
V4 0.00108 -0.00610 -0.00680
V5 -0.00795 0.00270 -0.00893
V6 0.00606 -0.00205 -0.00235
V7 -0.00145 0.00792 -0.01030
V8 0.00311 -0.00687 -0.00957
V9 -0.00831 0.00628 -0.01263
V10 0.00626 -0.00233 0.00284
V11 -0.00281 0.00478 -0.00569
V12 0.00227 0.00039 0.00537
Sn1 -0.00517 0.01300 0.01778
Sn2 0.00358 0.00099 -0.00218
Nb1 -0.00128 -0.00058 -0.00304
Nb2 -0.00590 0.01304 0.03101
Nb3 0.00221 -0.03170 0.01422
Nb4 0.00126 -0.00230 -0.00579
O1 -0.01567 0.00398 -0.00158
O2 0.01355 -0.00804 0.00657
O3 -0.04223 -0.07941 -0.10695
O4 -0.00303 -0.01206 0.00206
O5 -0.00351 -0.00437 -0.00564
O6 -0.00210 0.00546 -0.01024
O7 -0.00133 0.00382 -0.00029
O8 0.02222 0.01040 0.00192
O9 0.01433 0.03788 -0.01620
O10 -0.00030 0.00019 0.00206
O11 0.00662 0.02639 0.01711
O12 0.00244 -0.00003 0.00147
O13 -0.00161 -0.00017 0.00129
O14 0.00024 0.00230 -0.00364
O15 0.00334 -0.00144 0.00129
O16 0.00062 -0.00178 0.00531
O17 0.00164 -0.00047 0.00212
O18 -0.00033 0.00119 0.00622
O19 -0.00846 -0.00029 0.01299
O20 0.00051 0.00155 -0.00001
O21 -0.00577 0.00224 0.00129
O22 0.00117 -0.00097 0.00097
O23 -0.00316 -0.00353 0.00101
O24 -0.00060 0.00391 0.00026
O25 0.00106 0.00127 0.00529
O26 0.00034 -0.00071 0.00095
O27 -0.00043 0.00657 -0.00025
O28 0.00017 0.00215 -0.00082
O29 0.00351 -0.00066 0.00203
O30 0.00521 0.01140 0.02714
O31 0.00648 0.00209 0.00254
O32 0.00096 -0.00115 0.00053
O33 -0.00039 -0.00069 0.00444
O34 0.00069 -0.00423 0.00625
O35 -0.00350 0.00192 0.00104
O36 -0.00002 -0.00100 0.00604
O37 -0.00267 0.00108 0.00006
O38 0.00251 0.00923 -0.00374
O39 0.01013 -0.00903 0.00848
O40 0.01867 0.00375 -0.00567
O41 -0.00098 0.00017 0.00074
O42 -0.00092 0.00213 0.00408

O3 moved by -0.00292 -0.00331 -0.01434
V1 0.00217 -0.00590 -0.01920
V2 0.00687 0.00853 -0.00383
V3 -0.00066 -0.00456 0.00808
V4 -0.00241 0.00107 0.00466
V5 -0.00743 0.00287 0.01272
V6 0.00452 -0.00476 0.00484
V7 0.00163 -0.00111 0.01132
V8 -0.00242 0.00593 0.01300
V9 0.00189 -0.00625 0.01131
V10 0.00336 -0.00106 -0.00343
V11 0.00161 0.00446 0.00474
V12 -0.00101 -0.00153 -0.00404
Sn1 0.00577 -0.01312 -0.01768
Sn2 -0.00168 -0.00033 0.00292
Nb1 0.00142 -0.01119 -0.00071
Nb2 0.00154 0.00004 -0.03004
Nb3 -0.00347 0.02069 -0.01970
Nb4 0.00207 -0.00255 0.00175
O1 0.01633 -0.00780 0.00167
O2 -0.01432 0.00966 -0.01115
O3 0.05050 0.07985 0.10865
O4 0.00487 0.00829 -0.00409
O5 0.00216 0.00481 0.00591
O6 0.00105 -0.00653 0.00757
O7 -0.00352 -0.00058 0.00296
O8 -0.01598 -0.00643 -0.00220
O9 -0.01837 -0.03447 0.00892
O10 0.00110 0.00708 -0.00153
O11 -0.00459 -0.02777 -0.01302
O12 0.00155 0.00054 -0.00187
O13 -0.00357 0.00093 0.00082
O14 -0.00116 0.00212 0.00361
O15 0.00099 0.00043 -0.00103
O16 -0.00098 0.00052 -0.00531
O17 0.00128 -0.00030 -0.00095
O18 0.00073 -0.00290 -0.00654
O19 0.00898 -0.00163 -0.01481
O20 0.00093 -0.00195 0.00039
O21 -0.00643 0.00228 0.00020
O22 0.00315 -0.00245 -0.00284
O23 -0.00202 0.00259 -0.00219
O24 -0.00088 -0.00136 -0.00036
O25 0.00207 -0.00064 -0.00160
O26 0.00133 -0.00146 -0.00141
O27 -0.00362 -0.00686 0.00215
O28 0.00040 0.00128 0.00136
O29 -0.00082 -0.00164 -0.00069
O30 -0.00634 -0.01358 -0.02904
O31 0.00144 0.00109 0.00006
O32 0.00161 -0.00139 -0.00137
O33 -0.00041 -0.00088 -0.00625
O34 -0.00161 0.00144 -0.00358
O35 0.00000 0.00155 0.00067
O36 0.00318 0.00443 -0.00613
O37 -0.00244 0.00257 -0.00239
O38 -0.00125 -0.00451 0.00388
O39 -0.01010 0.00835 -0.00648
O40 -0.01713 -0.00543 0.00443
O41 -0.00162 -0.00197 -0.00151
O42 -0.00030 0.00149 -0.00157

O4 moved by 0.01500 0.00000 0.00000
V1 -0.00861 -0.00512 -0.00232
V2 0.00009 -0.00127 -0.00048
V3 0.06043 -0.05131 -0.09534
V4 -0.00237 0.00108 0.00185
V5 -0.00768 0.00302 0.00302
V6 0.00429 -0.00606 0.00151
V7 -0.01334 0.00231 -0.00281
V8 -0.00012 0.00147 0.00513
V9 -0.00155 -0.00225 0.00091
V10 0.00478 -0.00204 0.00069
V11 -0.00003 0.00441 0.00260
V12 -0.00984 -0.00481 -0.00066
Sn1 0.00321 0.00096 -0.00432
Sn2 0.00050 0.00031 0.00136
Nb1 0.00003 -0.00605 -0.00033
Nb2 0.01119 0.00313 0.01948
Nb3 0.00105 -0.00228 -0.00368
Nb4 0.00099 -0.00068 -0.00345
O1 0.00764 -0.00257 -0.00925
O2 0.00282 0.00105 0.00341
O3 0.00325 0.01194 -0.00545
O4 -0.10223 0.04951 0.08226
O5 0.00048 0.00015 0.00045
O6 -0.00031 0.00010 -0.00177
O7 0.00064 -0.00122 0.00066
O8 0.00465 0.00191 0.00041
O9 -0.00474 0.00058 -0.00044
O10 -0.00108 0.00954 -0.00286
O11 0.00128 -0.00067 0.00318
O12 -0.00502 0.01142 0.01788
O13 -0.00253 0.00029 0.00083
O14 -0.00028 0.00194 -0.00082
O15 0.02720 -0.00637 -0.01041
O16 0.00187 -0.00180 -0.00302
O17 0.00193 -0.00108 0.00052
O18 0.00056 -0.00143 -0.00254
O19 0.00458 -0.01521 -0.00365
O20 0.00112 -0.00129 0.00162
O21 -0.00543 0.00209 0.00078
O22 0.00107 -0.00207 -0.00102
O23 0.00506 0.00028 0.00365
O24 -0.00077 0.00143 -0.00044
O25 0.00204 -0.00082 0.00083
O26 0.00102 -0.00130 -0.00085
O27 -0.00243 -0.00091 0.00123
O28 -0.00004 0.00431 0.00057
O29 0.00058 -0.00109 0.00001
O30 -0.00172 0.00221 -0.00947
O31 0.00358 0.00129 0.00101
O32 0.00201 -0.00116 -0.00093
O33 -0.00030 -0.00060 -0.00188
O34 -0.00083 -0.00049 -0.00037
O35 -0.00196 0.00176 0.00066
O36 0.00195 0.00209 -0.00052
O37 -0.00236 0.00255 -0.00184
O38 0.00153 0.00316 0.00008
O39 -0.00053 -0.00010 0.00062
O40 0.01516 -0.00479 0.01331
O41 -0.00192 -0.00123 -0.00045
O42 -0.00058 0.00182 0.00091

O4 moved by -0.01500 0.00000 0.00000
V1 0.00109 -0.00105 0.00013
V2 0.00642 -0.00345 0.00068
V3 -0.06470 0.05301 0.10111
V4 0.00105 -0.00615 -0.00389
V5 -0.00769 0.00259 0.00072
V6 0.00631 -0.00070 0.00101
V7 0.01348 0.00455 0.00383
V8 0.00073 -0.00230 -0.00156
V9 -0.00483 0.00203 -0.00224
V10 0.00484 -0.00132 -0.00133
V11 -0.00117 0.00487 -0.00373
V12 0.01106 0.00359 0.00195
Sn1 -0.00207 -0.00138 0.00426
Sn2 0.00140 0.00034 -0.00070
Nb1 0.00010 -0.00566 -0.00349
Nb2 -0.01586 0.00834 -0.01930
Nb3 -0.00217 -0.00877 -0.00166
Nb4 0.00234 -0.00423 -0.00055
O1 -0.00686 -0.00127 0.00968
O2 -0.00352 0.00037 -0.00787
O3 0.00414 -0.00976 0.00763
O4 0.10597 -0.05350 -0.08485
O5 -0.00189 0.00028 -0.00012
O6 -0.00080 -0.00128 -0.00088
O7 -0.00548 0.00451 0.00201
O8 0.00171 0.00214 -0.00064
O9 0.00052 0.00275 -0.00693
O10 0.00182 -0.00234 0.00352
O11 0.00094 -0.00011 0.00127
O12 0.00888 -0.01117 -0.01846
O13 -0.00265 0.00046 0.00130
O14 -0.00064 0.00248 0.00081
O15 -0.02232 0.00522 0.01027
O16 -0.00230 0.00068 0.00324
O17 0.00098 0.00029 0.00062
O18 -0.00015 -0.00030 0.00214
O19 -0.00427 0.01315 0.00181
O20 0.00032 0.00091 -0.00126
O21 -0.00679 0.00242 0.00070
O22 0.00323 -0.00135 -0.00084
O23 -0.01041 -0.00111 -0.00500
O24 -0.00071 0.00106 0.00037
O25 0.00108 0.00147 0.00285
O26 0.00066 -0.00086 0.00042
O27 -0.00169 0.00050 0.00062
O28 0.00060 -0.00084 -0.00008
O29 0.00210 -0.00121 0.00132
O30 0.00036 -0.00474 0.00671
O31 0.00432 0.00191 0.00161
O32 0.00053 -0.00136 0.00016
O33 -0.00050 -0.00095 0.00005
O34 -0.00010 -0.00227 0.00303
O35 -0.00154 0.00171 0.00106
O36 0.00126 0.00140 0.00032
O37 -0.00276 0.00104 -0.00045
O38 -0.00025 0.00158 0.00004
O39 0.00044 -0.00050 0.00142
O40 -0.01324 0.00302 -0.01407
O41 -0.00067 -0.00056 -0.00031
O42 -0.00064 0.00180 0.00159

O4 moved by 0.00254 0.01478 -0.00002
V1 -0.00516 -0.00324 0.00118
V2 0.00720 -0.00657 0.00169
V3 -0.03955 0.13021 0.16608
V4 0.00433 -0.01112 -0.00448
V5 -0.01015 -0.00818 0.00139
V6 0.00768 -0.00078 0.00862
V7 -0.00528 0.01080 0.00307
V8 -0.00012 -0.00167 -0.00501
V9 -0.00429 0.00158 -0.00369
V10 0.00535 -0.00198 -0.00258
V11 -0.00272 0.00721 -0.01283
V12 0.00294 0.00192 -0.00075
Sn1 0.00235 0.00044 0.00799
Sn2 0.00140 -0.00009 -0.00270
Nb1 -0.00010 -0.00475 -0.00501
Nb2 -0.00063 0.02052 -0.03583
Nb3 -0.00150 -0.02143 0.00369
Nb4 0.00104 -0.00511 0.00024
O1 -0.00800 -0.00279 0.00365
O2 0.00009 -0.00042 -0.00490
O3 0.00743 0.00944 -0.01270
O4 0.03279 -0.19483 -0.16610
O5 0.00000 -0.00195 0.00085
O6 -0.00106 0.00106 -0.00071
O7 -0.00825 0.00655 0.00221
O8 0.00224 0.00289 -0.00084
O9 0.00162 0.01601 0.00654
O10 0.00141 -0.01055 -0.00497
O11 0.00045 0.00322 -0.00137
O12 0.02250 0.01842 0.01983
O13 -0.00253 0.00057 0.00154
O14 -0.00077 0.00301 0.00215
O15 0.00272 -0.00426 -0.00273
O16 -0.00432 0.00591 0.01471
O17 0.00089 -0.00060 0.00040
O18 0.00058 -0.00051 0.00233
O19 -0.01459 0.02285 0.00158
O20 -0.00006 0.00272 -0.00372
O21 -0.00569 0.00210 0.00038
O22 0.00232 0.00168 -0.00034
O23 -0.00550 -0.00185 -0.00312
O24 -0.00105 0.00056 0.00155
O25 0.00052 0.00307 0.00390
O26 0.00025 -0.00071 0.00149
O27 -0.00030 0.00334 0.00055
O28 0.00451 0.01079 -0.01156
O29 0.00357 -0.00127 0.00198
O30 0.00211 -0.00512 0.01166
O31 0.00513 0.00310 0.00309
O32 0.00047 -0.00063 0.00253
O33 -0.00010 -0.00035 0.00250
O34 -0.00050 -0.00121 0.00109
O35 -0.00166 0.00203 0.00157
O36 0.00119 0.00151 0.00035
O37 -0.00345 -0.00136 0.00106
O38 0.00065 0.00332 -0.00031
O39 -0.00012 -0.00065 0.00175
O40 0.00284 -0.00635 -0.00024
O41 -0.00053 0.00156 -0.00077
O42 -0.00053 0.00198 0.00212

O4 moved by -0.00254 -0.01478 0.00002
V1 -0.00238 -0.00305 -0.00335
V2 -0.00066 0.00187 -0.00151
V3 0.03938 -0.12929 -0.16687
V4 -0.00568 0.00609 0.00246
V5 -0.00520 0.01386 0.00231
V6 0.00291 -0.00593 -0.00602
V7 0.00550 -0.00400 -0.00214
V8 0.00076 0.00083 0.00859
V9 -0.00209 -0.00179 0.00240
V10 0.00429 -0.00138 0.00195
V11 0.00153 0.00204 0.01180
V12 -0.00181 -0.00308 0.00209
Sn1 -0.00115 -0.00096 -0.00806
Sn2 0.00050 0.00073 0.00341
Nb1 0.00023 -0.00696 0.00124
Nb2 -0.00376 -0.00882 0.03636
Nb3 0.00041 0.01033 -0.00896
Nb4 0.00226 0.00027 -0.00430
O1 0.00887 -0.00110 -0.00355
O2 -0.00064 0.00192 0.00041
O3 -0.00022 -0.00755 0.01517
O4 -0.03323 0.19133 0.17007
O5 -0.00143 0.00241 -0.00055
O6 -0.00006 -0.00221 -0.00196
O7 0.00331 -0.00318 0.00049
O8 0.00415 0.00120 0.00062
O9 -0.00570 -0.01251 -0.01359
O10 -0.00069 0.01793 0.00564
O11 0.00176 -0.00398 0.00584
O12 -0.01892 -0.01825 -0.02080
O13 -0.00264 0.00018 0.00058
O14 -0.00015 0.00141 -0.00217
O15 0.00152 0.00328 0.00308
O16 0.00396 -0.00717 -0.01471
O17 0.00204 -0.00016 0.00076
O18 -0.00017 -0.00121 -0.00271
O19 0.01535 -0.02535 -0.00354
O20 0.00151 -0.00312 0.00410
O21 -0.00645 0.00241 0.00111
O22 0.00198 -0.00507 -0.00150
O23 0.00033 0.00085 0.00196
O24 -0.00044 0.00193 -0.00163
O25 0.00262 -0.00245 -0.00024
O26 0.00144 -0.00145 -0.00194
O27 -0.00382 -0.00376 0.00130
O28 -0.00373 -0.00698 0.01175
O29 -0.00090 -0.00103 -0.00065
O30 -0.00344 0.00258 -0.01439
O31 0.00277 0.00009 -0.00048
O32 0.00211 -0.00191 -0.00336
O33 -0.00071 -0.00120 -0.00434
O34 -0.00043 -0.00154 0.00152
O35 -0.00186 0.00145 0.00015
O36 0.00202 0.00199 -0.00056
O37 -0.00166 0.00498 -0.00337
O38 0.00062 0.00138 0.00046
O39 0.00002 0.00005 0.00026
O40 -0.00134 0.00479 -0.00097
O41 -0.00208 -0.00335 0.00002
O42 -0.00069 0.00164 0.00038

O4 moved by 0.00292 0.00331 0.01434
V1 0.01062 0.00602 0.00976
V2 0.00579 -0.01100 0.00655
V3 -0.07667 0.17089 0.31114
V4 0.00679 -0.01593 -0.00015
V5 -0.01433 -0.01794 0.00278
V6 0.02115 0.02295 0.00572
V7 -0.00589 0.00899 0.01226
V8 -0.00005 -0.00792 -0.01927
V9 -0.01050 0.01364 -0.01556
V10 0.00543 -0.00071 -0.01066
V11 -0.00787 0.00936 -0.03325
V12 0.00247 -0.00134 0.00030
Sn1 -0.00471 0.01185 0.01392
Sn2 0.00287 0.00061 -0.01036
Nb1 0.00035 -0.00307 -0.01472
Nb2 -0.01313 0.03444 -0.02631
Nb3 -0.00236 -0.02996 0.02106
Nb4 0.00200 -0.00092 -0.00174
O1 -0.03039 -0.00048 0.00930
O2 -0.00236 0.00065 -0.01774
O3 -0.00842 -0.03449 0.01149
O4 0.06725 -0.20614 -0.45393
O5 0.00091 -0.00546 0.00315
O6 -0.00161 -0.00202 0.00170
O7 -0.00766 0.00604 0.00050
O8 -0.00127 0.00105 -0.00277
O9 0.00760 0.03965 0.00289
O10 -0.01337 -0.04360 0.03515
O11 0.00004 0.00345 -0.00804
O12 0.04854 0.03465 0.01894
O13 -0.00296 -0.00009 0.00317
O14 -0.00123 0.00417 0.00537
O15 -0.01131 -0.00099 -0.00203
O16 -0.01187 0.01506 0.04348
O17 0.00214 0.00131 0.00026
O18 0.00046 0.00155 0.00856
O19 -0.01127 0.01771 -0.02155
O20 -0.00072 0.00415 -0.00964
O21 -0.01255 0.00189 0.00013
O22 0.00243 0.00190 -0.00067
O23 -0.00050 -0.00367 -0.00133
O24 -0.00119 0.00019 0.00385
O25 0.00010 0.00178 0.00539
O26 -0.00069 0.00044 0.00521
O27 0.00049 0.00382 -0.00116
O28 0.00303 0.00066 -0.01930
O29 0.00785 -0.00133 0.00428
O30 0.01308 -0.02609 0.05097
O31 0.00736 0.00498 0.00681
O32 -0.00168 0.00181 0.00915
O33 0.00031 -0.00011 0.00830
O34 0.00164 -0.00658 0.01305
O35 -0.00093 0.00211 0.00310
O36 0.00060 -0.00055 0.00278
O37 -0.00448 -0.00440 0.00541
O38 0.00175 0.01034 -0.00406
O39 0.00118 -0.00343 0.00598
O40 0.03712 -0.01396 0.01599
O41 0.00149 0.00135 -0.00126
O42 -0.00087 0.00275 0.00769

O4 moved by -0.00292 -0.00331 -0.01434
V1 -0.01801 -0.01229 -0.01168
V2 0.00061 0.00621 -0.00619
V3 0.08521 -0.18749 -0.33286
V4 -0.00812 0.01086 -0.00206
V5 -0.00101 0.02373 0.00083
V6 -0.01056 -0.02958 -0.00343
V7 0.00615 -0.00244 -0.01133
V8 0.00076 0.00690 0.02242
V9 0.00404 -0.01350 0.01404
V10 0.00422 -0.00268 0.00988
V11 0.00673 -0.00017 0.03215
V12 -0.00093 0.00030 0.00125
Sn1 0.00589 -0.01234 -0.01373
Sn2 -0.00096 0.00009 0.01090
Nb1 -0.00023 -0.00868 0.01085
Nb2 0.00809 -0.02216 0.03199
Nb3 0.00128 0.01866 -0.02564
Nb4 0.00129 -0.00374 -0.00252
O1 0.02992 -0.00332 -0.00895
O2 0.00184 0.00093 0.01294
O3 0.01550 0.03610 -0.00952
O4 -0.07513 0.21947 0.47146
O5 -0.00232 0.00579 -0.00284
O6 0.00047 0.00088 -0.00438
O7 0.00285 -0.00280 0.00210
O8 0.00762 0.00303 0.00250
O9 -0.01132 -0.03491 -0.01005
O10 0.01418 0.05129 -0.03501
O11 0.00216 -0.00419 0.01240
O12 -0.04551 -0.03483 -0.01943
O13 -0.00221 0.00084 -0.00102
O14 0.00031 0.00026 -0.00540
O15 0.01522 0.00018 0.00259
O16 0.01174 -0.01664 -0.04398
O17 0.00075 -0.00205 0.00092
O18 -0.00007 -0.00320 -0.00869
O19 0.01144 -0.01934 0.02026
O20 0.00215 -0.00453 0.00993
O21 0.00041 0.00260 0.00138
O22 0.00191 -0.00531 -0.00112
O23 -0.00453 0.00261 0.00032
O24 -0.00030 0.00233 -0.00390
O25 0.00304 -0.00115 -0.00159
O26 0.00238 -0.00259 -0.00560
O27 -0.00457 -0.00419 0.00297
O28 -0.00248 0.00247 0.01966
O29 -0.00525 -0.00095 -0.00291
O30 -0.01404 0.02293 -0.05222
O31 0.00057 -0.00182 -0.00416
O32 0.00417 -0.00433 -0.00988
O33 -0.00113 -0.00148 -0.00997
O34 -0.00252 0.00373 -0.01020
O35 -0.00258 0.00138 -0.00134
O36 0.00254 0.00398 -0.00296
O37 -0.00061 0.00807 -0.00770
O38 -0.00047 -0.00545 0.00406
O39 -0.00127 0.00280 -0.00395
O40 -0.03483 0.01202 -0.01701
O41 -0.00413 -0.00318 0.00050
O42 -0.00037 0.00090 -0.00501

O5 moved by 0.01500 0.00000 0.00000
V1 0.01926 -0.01761 -0.00678
V2 0.01033 0.01014 -0.00101
V3 -0.00174 -0.00071 0.00212
V4 -0.00087 -0.00223 -0.00125
V5 -0.00740 0.00138 0.00582
V6 0.00510 -0.00258 0.00124
V7 0.00037 0.00282 0.00043
V8 -0.00364 -0.00218 0.00044
V9 -0.01874 -0.00433 -0.00028
V10 0.00419 0.00256 -0.00445
V11 0.00271 0.00856 0.00767
V12 0.03351 -0.00053 -0.01515
Sn1 -0.01242 -0.00824 -0.00573
Sn2 0.01407 -0.00545 0.01377
Nb1 0.00036 -0.00600 0.00073
Nb2 -0.01990 -0.00118 0.00241
Nb3 -0.00084 0.00172 -0.00273
Nb4 0.00252 -0.00259 -0.00438
O1 0.00475 0.01688 -0.00729
O2 -0.00609 0.00430 -0.00131
O3 0.03353 0.00364 -0.00864
O4 0.00210 -0.00139 0.00018
O5 -0.12867 0.04656 0.00219
O6 0.00069 -0.00643 0.00076
O7 -0.00688 0.00167 0.00151
O8 -0.00301 0.00446 0.00409
O9 0.00002 0.00164 -0.00375
O10 0.00030 0.00319 0.00029
O11 0.00580 -0.00600 -0.00764
O12 0.00254 0.00102 -0.00013
O13 -0.00657 -0.00092 0.00123
O14 -0.00077 0.00051 -0.00182
O15 0.00200 -0.00029 0.00024
O16 -0.00107 -0.00006 -0.00217
O17 0.00063 -0.00029 0.00045
O18 0.00045 -0.00034 0.00075
O19 0.00121 -0.00013 -0.00228
O20 0.00083 -0.00163 0.00306
O21 -0.00579 0.00219 0.00089
O22 0.00338 -0.00187 -0.00173
O23 -0.00273 -0.00049 -0.00001
O24 -0.00098 0.00041 0.00028
O25 0.00158 0.00034 0.00265
O26 0.00114 0.00357 0.00387
O27 -0.00071 -0.00260 0.00071
O28 0.00081 0.00055 -0.00056
O29 0.00338 -0.00151 0.00020
O30 0.00133 0.00002 -0.00202
O31 0.00999 -0.00127 -0.00860
O32 0.00442 -0.01497 -0.00655
O33 0.00029 -0.00025 -0.00129
O34 0.00078 -0.00207 0.00155
O35 0.00117 0.00123 0.00086
O36 0.01750 -0.00152 0.00882
O37 -0.00340 0.00016 -0.00159
O38 -0.00347 -0.01840 0.01377
O39 0.00860 0.00465 -0.00279
O40 0.03674 -0.00875 0.01664
O41 -0.00165 -0.00128 -0.00038
O42 -0.00100 0.00195 0.00276

O5 moved by -0.01500 0.00000 0.00000
V1 -0.02688 0.01072 0.00414
V2 -0.00388 -0.01483 0.00122
V3 -0.00055 0.00168 0.00250
V4 -0.00050 -0.00275 -0.00083
V5 -0.00795 0.00424 -0.00214
V6 0.00545 -0.00429 0.00126
V7 -0.00021 0.00402 0.00056
V8 0.00435 0.00133 0.00309
V9 0.01228 0.00415 -0.00112
V10 0.00549 -0.00591 0.00380
V11 -0.00388 0.00075 -0.00865
V12 -0.03220 -0.00007 0.01624
Sn1 0.01345 0.00798 0.00563
Sn2 -0.01243 0.00612 -0.01354
Nb1 -0.00033 -0.00574 -0.00453
Nb2 0.01568 0.01255 -0.00129
Nb3 -0.00021 -0.01281 -0.00261
Nb4 0.00080 -0.00227 0.00035
O1 -0.00419 -0.02059 0.00737
O2 0.00548 -0.00279 -0.00303
O3 -0.02542 -0.00154 0.01048
O4 -0.00027 -0.00244 -0.00248
O5 0.12771 -0.04656 -0.00005
O6 -0.00181 0.00523 -0.00342
O7 0.00206 0.00158 0.00115
O8 0.00940 -0.00044 -0.00434
O9 -0.00420 0.00168 -0.00363
O10 0.00051 0.00417 0.00020
O11 -0.00362 0.00533 0.01210
O12 0.00138 -0.00055 -0.00028
O13 0.00143 0.00179 0.00086
O14 -0.00015 0.00390 0.00179
O15 0.00240 -0.00073 0.00002
O16 0.00073 -0.00120 0.00210
O17 0.00231 -0.00048 0.00071
O18 -0.00005 -0.00139 -0.00111
O19 -0.00086 -0.00177 0.00047
O20 0.00061 0.00124 -0.00269
O21 -0.00638 0.00233 0.00060
O22 0.00091 -0.00155 -0.00011
O23 -0.00246 -0.00046 -0.00118
O24 -0.00052 0.00208 -0.00036
O25 0.00155 0.00029 0.00099
O26 0.00047 -0.00578 -0.00435
O27 -0.00341 0.00214 0.00114
O28 -0.00026 0.00291 0.00110
O29 -0.00074 -0.00080 0.00112
O30 -0.00264 -0.00264 -0.00054
O31 -0.00202 0.00443 0.01125
O32 -0.00182 0.01266 0.00588
O33 -0.00111 -0.00128 -0.00051
O34 -0.00168 -0.00070 0.00112
O35 -0.00470 0.00224 0.00087
O36 -0.01414 0.00489 -0.00886
O37 -0.00170 0.00347 -0.00072
O38 0.00468 0.02319 -0.01373
O39 -0.00887 -0.00540 0.00494
O40 -0.03591 0.00754 -0.01826
O41 -0.00095 -0.00051 -0.00039
O42 -0.00023 0.00168 -0.00025

O5 moved by 0.00254 0.01478 -0.00002
V1 -0.00699 0.03258 -0.00656
V2 -0.00968 -0.03323 0.00101
V3 -0.00072 0.00318 0.00547
V4 -0.00072 -0.00152 -0.00104
V5 -0.00834 0.00601 -0.00487
V6 0.00488 -0.00555 0.00338
V7 0.00036 0.00447 0.00012
V8 -0.00431 -0.00423 -0.00164
V9 0.00033 0.00988 0.00129
V10 0.01043 -0.01116 0.00614
V11 -0.00069 0.00366 -0.01416
V12 -0.02066 0.04310 0.01645
Sn1 -0.00739 0.01057 -0.00313
Sn2 -0.00129 0.01975 -0.00144
Nb1 -0.00966 -0.02099 -0.00234
Nb2 -0.02088 0.01598 -0.00139
Nb3 0.00121 -0.02437 0.00290
Nb4 0.00077 -0.00321 0.00257
O1 0.05250 0.03134 -0.01674
O2 0.00226 -0.00763 -0.01290
O3 -0.00934 -0.00875 0.00079
O4 0.00107 -0.00402 -0.00623
O5 0.02401 -0.21782 0.01543
O6 -0.00605 0.00935 -0.00236
O7 0.00275 0.00524 0.00027
O8 0.02254 0.02373 0.01994
O9 -0.00028 0.01356 -0.00814
O10 0.00078 0.00558 -0.00052
O11 -0.00687 0.01213 0.02060
O12 0.00093 -0.00150 -0.00049
O13 0.00520 0.02259 -0.00998
O14 -0.00039 0.00750 0.00550
O15 0.00192 -0.00077 0.00010
O16 0.00056 -0.00195 0.00187
O17 0.00224 -0.00153 0.00106
O18 0.00042 -0.00022 0.00104
O19 0.00069 -0.00317 0.00002
O20 0.00105 0.00277 -0.00260
O21 -0.00607 0.00241 0.00023
O22 0.00059 -0.00151 0.00009
O23 -0.00220 0.00074 -0.00197
O24 0.00016 0.00751 -0.00101
O25 0.00167 -0.00003 0.00012
O26 0.00645 0.00275 0.00862
O27 -0.00130 0.00403 0.00179
O28 -0.00036 0.00326 -0.00010
O29 0.00127 -0.00105 0.00167
O30 -0.00016 -0.00508 0.00719
O31 0.00290 -0.00481 0.00265
O32 -0.01097 0.02146 0.01270
O33 0.00102 -0.00366 0.00056
O34 -0.00062 -0.00105 -0.00052
O35 -0.00289 0.00325 0.00039
O36 -0.00946 0.00053 -0.00540
O37 -0.00123 0.00879 -0.00263
O38 0.01186 0.04041 -0.02115
O39 0.00650 0.00113 -0.00147
O40 -0.01794 -0.01139 -0.00860
O41 -0.00099 -0.00042 -0.00038
O42 -0.00084 0.00140 -0.00213

O5 moved by -0.00254 -0.01478 0.00002
V1 0.00110 -0.04024 0.00211
V2 0.01610 0.02830 -0.00078
V3 -0.00159 -0.00217 -0.00083
V4 -0.00063 -0.00349 -0.00098
V5 -0.00702 -0.00039 0.00862
V6 0.00568 -0.00134 -0.00077
V7 -0.00020 0.00237 0.00091
V8 0.00516 0.00347 0.00516
V9 -0.00665 -0.00992 -0.00260
V10 -0.00076 0.00771 -0.00685
V11 -0.00046 0.00589 0.01287
V12 0.01895 -0.03963 -0.01753
Sn1 0.00851 -0.01092 0.00291
Sn2 0.00325 -0.01901 0.00253
Nb1 0.00972 0.00905 -0.00153
Nb2 0.01615 -0.00408 0.00237
Nb3 -0.00234 0.01310 -0.00813
Nb4 0.00254 -0.00167 -0.00649
O1 -0.05006 -0.03413 0.01633
O2 -0.00283 0.00904 0.00843
O3 0.01626 0.01086 0.00151
O4 0.00079 0.00015 0.00390
O5 -0.02429 0.21322 -0.00974
O6 0.00501 -0.01061 -0.00031
O7 -0.00748 -0.00193 0.00236
O8 -0.01642 -0.01989 -0.02049
O9 -0.00388 -0.01011 0.00070
O10 0.00004 0.00178 0.00099
O11 0.00901 -0.01277 -0.01621
O12 0.00299 0.00196 0.00007
O13 -0.01034 -0.02191 0.01236
O14 -0.00053 -0.00301 -0.00539
O15 0.00247 -0.00026 0.00016
O16 -0.00088 0.00065 -0.00192
O17 0.00070 0.00075 0.00009
O18 -0.00002 -0.00153 -0.00145
O19 -0.00037 0.00126 -0.00178
O20 0.00037 -0.00313 0.00285
O21 -0.00611 0.00211 0.00125
O22 0.00369 -0.00190 -0.00195
O23 -0.00298 -0.00168 0.00076
O24 -0.00166 -0.00503 0.00096
O25 0.00145 0.00068 0.00345
O26 -0.00490 -0.00515 -0.00913
O27 -0.00282 -0.00438 0.00008
O28 0.00092 0.00018 0.00054
O29 0.00134 -0.00128 -0.00031
O30 -0.00116 0.00235 -0.00954
O31 0.00527 0.00770 -0.00030
O32 0.01300 -0.02312 -0.01281
O33 -0.00181 0.00208 -0.00241
O34 -0.00032 -0.00166 0.00312
O35 -0.00065 0.00026 0.00134
O36 0.01234 0.00307 0.00508
O37 -0.00387 -0.00518 0.00036
O38 -0.01041 -0.03505 0.02092
O39 -0.00663 -0.00169 0.00357
O40 0.01930 0.00945 0.00744
O41 -0.00162 -0.00137 -0.00039
O42 -0.00038 0.00222 0.00461

O5 moved by 0.00292 0.00331 0.01434
V1 -0.00856 0.01407 0.06393
V2 0.00003 -0.00974 0.00430
V3 -0.00272 0.00022 -0.00453
V4 -0.00165 -0.00263 -0.00984
V5 -0.00822 0.00469 -0.01299
V6 0.00571 -0.00194 -0.00784
V7 -0.00373 0.00887 -0.01982
V8 -0.01529 -0.00897 -0.00348
V9 -0.00721 -0.00022 -0.00049
V10 0.00123 0.00172 0.00765
V11 -0.00130 -0.01057 -0.00344
V12 0.01275 -0.01010 0.05693
Sn1 -0.00855 -0.00159 0.00488
Sn2 0.01550 -0.00856 0.10261
Nb1 0.00876 -0.00025 0.00740
Nb2 -0.00973 0.00898 0.01099
Nb3 0.00200 -0.01599 0.00325
Nb4 0.00120 0.00053 -0.01204
O1 0.00223 0.00094 -0.00916
O2 -0.00197 -0.00976 0.04443
O3 -0.00728 -0.00433 -0.00276
O4 0.00141 -0.00165 0.00080
O5 -0.01600 -0.02631 -0.30868
O6 -0.00234 0.00456 -0.01540
O7 -0.00168 0.00295 0.00069
O8 0.02216 0.02485 0.01335
O9 -0.00138 0.00427 -0.00605
O10 0.00010 0.00150 0.00218
O11 -0.01025 0.01764 0.02022
O12 0.00182 0.00064 0.00182
O13 -0.00929 -0.02023 0.00376
O14 0.00058 -0.00001 -0.01074
O15 0.00685 -0.00124 0.00175
O16 0.00073 -0.00097 0.00827
O17 0.00322 0.00085 0.00367
O18 0.00004 0.00296 0.00966
O19 0.00076 -0.00122 0.00353
O20 0.00113 0.00015 0.00480
O21 -0.00605 0.00209 0.00232
O22 0.00087 -0.00134 0.00222
O23 -0.00418 -0.00658 0.00326
O24 0.00058 0.00403 -0.00168
O25 0.00206 -0.00058 0.01000
O26 0.01769 0.02017 0.01641
O27 -0.00132 0.00155 -0.00007
O28 -0.00062 0.00391 0.00442
O29 0.00175 0.00084 0.00058
O30 -0.00060 0.00147 -0.00937
O31 -0.01350 0.01453 0.01650
O32 -0.00225 0.00667 -0.01782
O33 -0.00048 -0.00144 0.00527
O34 0.00094 -0.00473 0.00672
O35 -0.00296 0.00114 -0.00012
O36 0.02203 -0.00498 0.00716
O37 -0.00211 0.00518 -0.00266
O38 0.00171 0.00256 0.00118
O39 -0.00011 -0.00154 -0.00715
O40 0.01694 -0.00905 0.00225
O41 -0.00070 -0.00020 0.00145
O42 -0.00074 0.00221 0.00559

O5 moved by -0.00292 -0.00331 -0.01434
V1 0.00386 -0.02371 -0.07030
V2 0.00669 0.00555 -0.00416
V3 0.00043 0.00070 0.00898
V4 0.00032 -0.00234 0.00768
V5 -0.00714 0.00091 0.01673
V6 0.00485 -0.00490 0.01030
V7 0.00393 -0.00208 0.02080
V8 0.01574 0.00806 0.00705
V9 0.00079 0.00008 -0.00075
V10 0.00839 -0.00506 -0.00823
V11 0.00016 0.01965 0.00256
V12 -0.01152 0.01000 -0.05604
Sn1 0.00964 0.00098 -0.00511
Sn2 -0.01216 0.00678 -0.09016
Nb1 -0.00861 -0.01148 -0.01106
Nb2 0.00548 0.00254 -0.00974
Nb3 -0.00311 0.00517 -0.00877
Nb4 0.00214 -0.00542 0.00795
O1 -0.00209 -0.00525 0.00943
O2 0.00157 0.01152 -0.05012
O3 0.01459 0.00662 0.00509
O4 0.00043 -0.00215 -0.00293
O5 0.01101 0.03254 0.30218
O6 0.00122 -0.00571 0.01280
O7 -0.00322 0.00026 0.00200
O8 -0.01635 -0.02141 -0.01386
O9 -0.00284 -0.00114 -0.00126
O10 0.00070 0.00582 -0.00167
O11 0.01264 -0.01876 -0.01601
O12 0.00216 -0.00013 -0.00221
O13 0.00405 0.02070 -0.00168
O14 -0.00149 0.00437 0.01062
O15 -0.00256 0.00024 -0.00147
O16 -0.00109 -0.00028 -0.00829
O17 -0.00031 -0.00164 -0.00250
O18 0.00038 -0.00466 -0.01000
O19 -0.00045 -0.00066 -0.00523
O20 0.00031 -0.00060 -0.00434
O21 -0.00615 0.00243 -0.00082
O22 0.00344 -0.00209 -0.00408
O23 -0.00099 0.00569 -0.00444
O24 -0.00207 -0.00151 0.00156
O25 0.00106 0.00122 -0.00640
O26 -0.01570 -0.02175 -0.01647
O27 -0.00281 -0.00203 0.00192
O28 0.00118 -0.00047 -0.00383
O29 0.00091 -0.00312 0.00073
O30 -0.00070 -0.00408 0.00658
O31 0.02092 -0.01112 -0.01361
O32 0.00469 -0.00904 0.01693
O33 -0.00032 -0.00013 -0.00707
O34 -0.00186 0.00195 -0.00407
O35 -0.00052 0.00232 0.00182
O36 -0.01850 0.00830 -0.00733
O37 -0.00299 -0.00149 0.00030
O38 -0.00065 0.00144 -0.00062
O39 0.00012 0.00100 0.00907
O40 -0.01519 0.00758 -0.00315
O41 -0.00190 -0.00160 -0.00220
O42 -0.00049 0.00142 -0.00306

O6 moved by 0.01500 0.00000 0.00000
V1 0.02040 -0.01030 -0.00501
V2 -0.00941 -0.00588 -0.00361
V3 -0.00225 0.00258 0.00168
V4 -0.00188 -0.00320 -0.00204
V5 -0.00726 0.00174 0.00112
V6 0.00621 -0.00385 0.00780
V7 -0.00015 0.00585 -0.00722
V8 0.00101 0.00031 0.00001
V9 -0.00614 -0.00152 -0.00141
V10 0.04693 -0.00915 0.01083
V11 -0.00117 0.00503 0.00006
V12 0.00068 0.00349 0.00110
Sn1 -0.01148 -0.00470 0.00306
Sn2 0.00314 0.00354 0.00417
Nb1 -0.01662 -0.01001 0.00002
Nb2 0.00039 0.00942 0.00074
Nb3 0.01597 -0.01109 0.00300
Nb4 0.00294 -0.00360 -0.00636
O1 -0.00317 -0.00199 -0.00010
O2 0.00290 -0.00758 0.00904
O3 0.00219 0.01053 -0.00245
O4 0.00117 -0.00248 -0.00214
O5 0.00054 -0.00558 -0.00062
O6 -0.12877 0.04589 -0.02565
O7 0.00202 0.00589 0.00670
O8 0.02717 -0.00243 0.01236
O9 -0.00306 -0.00924 -0.00458
O10 0.00011 0.00188 0.00070
O11 -0.00610 0.00463 0.00156
O12 0.00148 0.00031 0.00007
O13 0.00959 -0.00041 -0.01530
O14 0.00457 0.00278 -0.00176
O15 0.00395 -0.00093 0.00061
O16 0.00000 -0.00073 0.00027
O17 0.00153 0.00020 0.00144
O18 -0.00021 -0.00067 0.00186
O19 0.00165 -0.00149 0.00028
O20 0.00181 0.00015 0.00199
O21 -0.00465 0.00206 -0.00013
O22 0.00222 -0.00092 -0.00084
O23 -0.00334 -0.00345 0.00118
O24 -0.00430 -0.00113 -0.00310
O25 0.00101 0.00069 0.00155
O26 0.00020 -0.00142 -0.00049
O27 0.01984 -0.00143 -0.00785
O28 0.00429 -0.00385 -0.01872
O29 0.00201 -0.00135 0.00059
O30 -0.00036 -0.00165 -0.00039
O31 0.00491 0.00138 0.00095
O32 0.00172 -0.00199 -0.00161
O33 -0.00043 -0.00028 -0.00050
O34 0.00051 -0.00071 -0.00082
O35 0.01302 -0.00752 0.02454
O36 0.00118 0.00663 0.00489
O37 -0.00165 0.00248 -0.00162
O38 0.00166 0.00304 -0.00018
O39 0.00207 -0.00019 0.00042
O40 0.00232 -0.00240 -0.00090
O41 -0.00154 -0.00019 -0.00025
O42 -0.00139 0.00484 0.01108

O6 moved by -0.01500 0.00000 0.00000
V1 -0.02767 0.00437 0.00266
V2 0.01576 0.00132 0.00383
V3 -0.00005 -0.00164 0.00290
V4 0.00053 -0.00181 -0.00002
V5 -0.00810 0.00387 0.00261
V6 0.00436 -0.00300 -0.00527
V7 0.00029 0.00096 0.00821
V8 -0.00036 -0.00128 0.00360
V9 -0.00018 0.00139 0.00005
V10 -0.03772 0.00603 -0.01190
V11 0.00002 0.00421 -0.00100
V12 0.00040 -0.00469 0.00023
Sn1 0.01265 0.00419 -0.00320
Sn2 -0.00126 -0.00284 -0.00349
Nb1 0.01665 -0.00170 -0.00385
Nb2 -0.00490 0.00214 0.00038
Nb3 -0.01728 -0.00010 -0.00871
Nb4 0.00034 -0.00120 0.00245
O1 0.00404 -0.00187 0.00024
O2 -0.00348 0.00906 -0.01354
O3 0.00508 -0.00828 0.00462
O4 0.00068 -0.00136 -0.00012
O5 -0.00197 0.00608 0.00094
O6 0.12813 -0.04730 0.02410
O7 -0.00678 -0.00267 -0.00409
O8 -0.02140 0.00667 -0.01294
O9 -0.00116 0.01246 -0.00277
O10 0.00070 0.00546 -0.00021
O11 0.00834 -0.00537 0.00299
O12 0.00245 0.00017 -0.00048
O13 -0.01480 0.00117 0.01766
O14 -0.00561 0.00159 0.00182
O15 0.00044 -0.00009 -0.00034
O16 -0.00035 -0.00052 -0.00032
O17 0.00141 -0.00097 -0.00029
O18 0.00062 -0.00105 -0.00225
O19 -0.00134 -0.00038 -0.00207
O20 -0.00033 -0.00057 -0.00171
O21 -0.00751 0.00245 0.00161
O22 0.00206 -0.00249 -0.00101
O23 -0.00184 0.00253 -0.00238
O24 0.00287 0.00383 0.00292
O25 0.00213 -0.00007 0.00211
O26 0.00152 -0.00072 0.00004
O27 -0.02335 0.00090 0.00934
O28 -0.00365 0.00727 0.01922
O29 0.00061 -0.00094 0.00073
O30 -0.00096 -0.00098 -0.00218
O31 0.00298 0.00179 0.00166
O32 0.00086 -0.00054 0.00080
O33 -0.00039 -0.00126 -0.00132
O34 -0.00144 -0.00205 0.00347
O35 -0.01636 0.01073 -0.02232
O36 0.00193 -0.00320 -0.00512
O37 -0.00346 0.00112 -0.00069
O38 -0.00039 0.00165 0.00033
O39 -0.00216 -0.00041 0.00165
O40 -0.00070 0.00084 -0.00021
O41 -0.00109 -0.00161 -0.00052
O42 0.00023 -0.00130 -0.00877

O6 moved by 0.00254 0.01478 -0.00002
V1 -0.00736 0.03259 -0.00380
V2 -0.00475 0.00476 -0.00066
V3 -0.00008 -0.00234 0.00682
V4 -0.00032 0.00086 0.00116
V5 -0.00810 0.00465 0.00715
V6 0.00420 -0.00294 -0.00476
V7 0.00114 -0.00234 0.01714
V8 0.00060 -0.01174 0.00840
V9 -0.00813 -0.00136 -0.00434
V10 0.00252 0.04076 -0.00328
V11 -0.00038 0.00080 -0.00024
V12 0.00149 -0.01241 0.00128
Sn1 -0.00175 0.00188 0.00033
Sn2 0.00250 -0.00031 -0.00785
Nb1 0.00771 0.00161 -0.00173
Nb2 -0.01287 -0.02208 -0.00217
Nb3 -0.00339 0.01890 -0.01607
Nb4 -0.00023 0.00044 0.00818
O1 0.00389 0.00013 0.00086
O2 -0.00691 0.01945 -0.02443
O3 0.02508 0.03482 -0.00507
O4 0.00165 -0.00051 -0.00334
O5 -0.00631 0.01029 0.00403
O6 0.02411 -0.17136 0.04028
O7 0.01308 0.00628 0.01181
O8 -0.01536 -0.00359 -0.00540
O9 -0.00380 0.03002 0.00018
O10 0.00105 0.00790 -0.00114
O11 0.00433 -0.01099 -0.00998
O12 0.00220 0.00013 -0.00106
O13 -0.00458 -0.00695 0.00460
O14 0.00101 0.00111 0.00192
O15 -0.00047 0.00030 -0.00083
O16 -0.00029 -0.00038 -0.00196
O17 0.00027 -0.00169 -0.00107
O18 0.00102 -0.00103 -0.00482
O19 -0.00033 -0.00062 -0.00412
O20 0.00173 -0.00370 -0.00065
O21 -0.00604 0.00234 0.00099
O22 0.00304 -0.00318 -0.00184
O23 -0.00077 0.00727 -0.00436
O24 -0.00043 0.01969 -0.01509
O25 0.00199 -0.00146 0.00157
O26 0.00273 0.00135 0.00052
O27 -0.00543 -0.00823 -0.00007
O28 -0.00206 0.00919 0.02168
O29 -0.00019 -0.00003 0.00042
O30 -0.00095 0.00131 0.00044
O31 0.00439 0.00270 0.00254
O32 0.00038 0.00075 0.00217
O33 -0.00192 0.00218 -0.00150
O34 -0.00002 -0.00453 0.00268
O35 -0.01895 0.00046 -0.00593
O36 0.00869 0.00786 0.01343
O37 -0.00252 0.00378 -0.00178
O38 0.00140 0.00704 -0.00147
O39 0.00085 -0.00394 0.00460
O40 0.00135 0.00317 0.00003
O41 -0.00249 -0.00331 -0.00088
O42 0.00277 -0.00569 -0.02342

O6 moved by -0.00254 -0.01478 0.00002
V1 -0.00186 -0.03561 -0.00074
V2 0.01130 -0.00945 0.00077
V3 -0.00222 0.00331 -0.00215
V4 -0.00102 -0.00582 -0.00321
V5 -0.00724 0.00100 -0.00338
V6 0.00634 -0.00395 0.00733
V7 -0.00096 0.00910 -0.01597
V8 0.00005 0.01073 -0.00480
V9 0.00181 0.00133 0.00300
V10 0.00704 -0.04374 0.00344
V11 -0.00080 0.00835 -0.00070
V12 -0.00033 0.01109 0.00005
Sn1 0.00289 -0.00211 -0.00050
Sn2 -0.00063 0.00110 0.00846
Nb1 -0.00753 -0.01333 -0.00205
Nb2 0.00835 0.03346 0.00323
Nb3 0.00278 -0.03007 0.00947
Nb4 0.00352 -0.00526 -0.01203
O1 -0.00312 -0.00396 -0.00073
O2 0.00626 -0.01769 0.01961
O3 -0.01714 -0.03175 0.00706
O4 0.00021 -0.00333 0.00099
O5 0.00476 -0.00969 -0.00360
O6 -0.02423 0.16666 -0.03956
O7 -0.01810 -0.00311 -0.00934
O8 0.02151 0.00748 0.00514
O9 -0.00016 -0.02722 -0.00767
O10 -0.00023 -0.00049 0.00160
O11 -0.00208 0.00996 0.01442
O12 0.00172 0.00034 0.00064
O13 -0.00040 0.00758 -0.00265
O14 -0.00196 0.00331 -0.00184
O15 0.00481 -0.00131 0.00108
O16 -0.00006 -0.00087 0.00187
O17 0.00265 0.00089 0.00221
O18 -0.00061 -0.00069 0.00441
O19 0.00067 -0.00130 0.00233
O20 -0.00029 0.00329 0.00098
O21 -0.00613 0.00218 0.00050
O22 0.00125 -0.00025 -0.00002
O23 -0.00440 -0.00811 0.00312
O24 -0.00099 -0.01716 0.01523
O25 0.00115 0.00206 0.00207
O26 -0.00103 -0.00349 -0.00096
O27 0.00114 0.00781 0.00202
O28 0.00261 -0.00585 -0.02109
O29 0.00283 -0.00225 0.00090
O30 -0.00034 -0.00395 -0.00288
O31 0.00350 0.00047 0.00008
O32 0.00218 -0.00325 -0.00292
O33 0.00111 -0.00373 -0.00033
O34 -0.00090 0.00173 -0.00007
O35 0.01517 0.00319 0.00749
O36 -0.00547 -0.00440 -0.01348
O37 -0.00258 -0.00006 -0.00058
O38 -0.00011 -0.00225 0.00159
O39 -0.00094 0.00325 -0.00251
O40 0.00031 -0.00475 -0.00113
O41 -0.00014 0.00149 0.00010
O42 -0.00393 0.00912 0.02577

O6 moved by 0.00292 0.00331 0.01434
V1 -0.01407 0.02399 0.03479
V2 -0.01249 -0.00896 0.00936
V3 -0.00117 0.00023 -0.00501
V4 0.00084 -0.00137 -0.01094
V5 -0.01076 0.00371 -0.02126
V6 0.00479 -0.00092 -0.02936
V7 0.00029 0.01053 -0.01983
V8 -0.00186 0.02448 -0.01483
V9 -0.01692 -0.00820 -0.00274
V10 0.02796 -0.00670 0.06626
V11 -0.00142 0.01155 -0.00362
V12 0.00077 -0.00032 0.01051
Sn1 -0.00102 0.00652 0.00991
Sn2 0.00526 -0.00970 0.00264
Nb1 -0.01508 -0.00794 0.00815
Nb2 -0.00516 0.00452 0.01363
Nb3 0.00593 -0.02536 -0.02314
Nb4 0.00740 -0.01197 -0.03358
O1 0.00092 -0.00331 -0.00226
O2 0.00720 -0.01676 0.01192
O3 -0.00533 -0.00652 -0.00319
O4 0.00069 -0.00100 0.00127
O5 0.00030 0.00008 -0.01335
O6 -0.04030 0.01349 -0.25169
O7 0.02580 0.01190 0.01246
O8 0.02701 -0.00047 0.00477
O9 -0.00211 0.01949 -0.01457
O10 0.00122 0.00372 0.00337
O11 0.00246 -0.01499 0.04740
O12 0.00268 -0.00051 0.00194
O13 -0.02957 0.00813 0.01976
O14 0.00454 -0.00120 -0.02162
O15 0.00279 -0.00049 0.00194
O16 0.00052 -0.00229 0.00853
O17 0.00307 -0.00147 0.00401
O18 -0.00124 -0.00062 0.00999
O19 0.00049 -0.00280 0.00460
O20 -0.00135 0.00091 0.01225
O21 -0.01290 0.00292 0.00448
O22 0.00024 -0.00215 0.00340
O23 -0.00467 -0.00880 0.00600
O24 -0.01489 -0.04447 0.01076
O25 -0.00022 0.00326 0.00903
O26 -0.00260 -0.00476 -0.00089
O27 -0.01902 -0.00210 0.00082
O28 -0.00520 0.01712 0.05684
O29 0.00569 -0.00365 0.00174
O30 -0.00053 -0.00065 -0.01070
O31 0.00561 0.00275 0.00074
O32 0.00240 -0.00390 -0.00745
O33 0.00330 -0.00399 0.00797
O34 0.00188 -0.00343 0.01418
O35 0.05176 -0.00882 0.01647
O36 0.01601 0.02361 0.01805
O37 -0.00214 -0.00428 0.00171
O38 0.00259 0.00901 -0.00451
O39 0.00126 0.00460 -0.00823
O40 -0.00006 -0.00181 -0.00221
O41 0.00557 0.00302 0.00428
O42 -0.00716 0.01714 0.04911

O6 moved by -0.00292 -0.00331 -0.01434
V1 0.00595 -0.02820 -0.03889
V2 0.01896 0.00410 -0.00925
V3 -0.00117 0.00077 0.00937
V4 -0.00220 -0.00365 0.00870
V5 -0.00460 0.00185 0.02500
V6 0.00575 -0.00586 0.03183
V7 -0.00014 -0.00359 0.02043
V8 0.00250 -0.02490 0.01810
V9 0.01053 0.00804 0.00155
V10 -0.01693 0.00028 -0.05662
V11 0.00025 -0.00220 0.00269
V12 0.00028 -0.00066 -0.00918
Sn1 0.00225 -0.00682 -0.01005
Sn2 -0.00337 0.01042 -0.00167
Nb1 0.01454 -0.00402 -0.01161
Nb2 0.00071 0.00732 -0.01231
Nb3 -0.00517 0.01195 0.01491
Nb4 -0.00402 0.00702 0.02921
O1 -0.00007 -0.00061 0.00237
O2 -0.00769 0.01801 -0.01601
O3 0.01227 0.00810 0.00554
O4 0.00114 -0.00282 -0.00338
O5 -0.00161 0.00016 0.01356
O6 0.03652 -0.01033 0.24341
O7 -0.03101 -0.00893 -0.01005
O8 -0.02042 0.00456 -0.00484
O9 -0.00212 -0.01619 0.00736
O10 -0.00042 0.00349 -0.00281
O11 -0.00032 0.01484 -0.04393
O12 0.00130 0.00102 -0.00228
O13 0.02400 -0.00722 -0.01746
O14 -0.00527 0.00559 0.02129
O15 0.00162 -0.00054 -0.00165
O16 -0.00086 0.00102 -0.00849
O17 -0.00016 0.00071 -0.00277
O18 0.00161 -0.00109 -0.01017
O19 -0.00014 0.00089 -0.00623
O20 0.00279 -0.00127 -0.01175
O21 0.00072 0.00160 -0.00297
O22 0.00410 -0.00128 -0.00528
O23 -0.00056 0.00770 -0.00709
O24 0.01293 0.04594 -0.01092
O25 0.00334 -0.00259 -0.00532
O26 0.00421 0.00250 0.00040
O27 0.01490 0.00186 0.00120
O28 0.00573 -0.01372 -0.05674
O29 -0.00297 0.00131 -0.00041
O30 -0.00079 -0.00203 0.00791
O31 0.00230 0.00041 0.00182
O32 0.00020 0.00131 0.00651
O33 -0.00407 0.00240 -0.00981
O34 -0.00280 0.00072 -0.01150
O35 -0.05366 0.01204 -0.01465
O36 -0.01266 -0.01975 -0.01798
O37 -0.00294 0.00785 -0.00401
O38 -0.00132 -0.00435 0.00468
O39 -0.00134 -0.00511 0.01007
O40 0.00166 0.00019 0.00109
O41 -0.00813 -0.00478 -0.00500
O42 0.00591 -0.01339 -0.04583

O7 moved by 0.01500 0.00000 0.00000
V1 0.01297 -0.01594 -0.01021
V2 0.32334 -0.07712 -0.02537
V3 -0.00554 0.00746 0.00657
V4 -0.00574 0.01483 -0.00903
V5 -0.00621 -0.00051 0.01529
V6 0.00083 -0.00332 0.02922
V7 0.00216 0.00350 -0.00240
V8 0.00162 -0.00032 -0.00009
V9 -0.00608 0.00021 -0.00006
V10 0.00323 0.00241 -0.01477
V11 -0.00264 0.00226 0.00427
V12 0.00816 -0.03332 0.02945
Sn1 -0.00447 -0.00348 -0.00187
Sn2 0.00289 0.00090 0.00064
Nb1 -0.00848 0.00555 0.02230
Nb2 0.00819 0.03123 -0.00639
Nb3 -0.04378 -0.04701 -0.01730
Nb4 0.01237 -0.01178 -0.01366
O1 -0.01714 -0.00023 -0.00015
O2 -0.00294 0.00453 -0.00123
O3 0.00537 0.00100 0.00190
O4 0.00396 -0.00831 -0.00577
O5 -0.00518 0.00619 0.00049
O6 0.00372 0.01459 0.02418
O7 -0.51537 0.06692 0.02645
O8 -0.00024 -0.01139 -0.00340
O9 0.02065 -0.03340 0.02214
O10 0.00019 0.00076 -0.00177
O11 0.00761 0.03877 -0.00705
O12 0.00086 0.00083 -0.00101
O13 -0.00723 -0.00122 0.00025
O14 0.00880 -0.01044 -0.04716
O15 0.00396 -0.00055 0.00082
O16 0.00136 -0.00262 -0.00091
O17 -0.00491 -0.00294 0.00040
O18 -0.00012 -0.00072 0.00076
O19 0.00321 -0.00296 -0.00183
O20 0.01601 -0.02063 0.05397
O21 0.00216 0.00228 -0.00152
O22 0.00790 -0.00075 -0.00247
O23 -0.00464 -0.00004 0.00169
O24 -0.00235 -0.00096 0.00137
O25 0.00108 0.00085 0.00526
O26 -0.00139 -0.00162 -0.00064
O27 0.09439 0.01652 0.00779
O28 0.02694 -0.00599 -0.03810
O29 0.00367 -0.00143 0.00045
O30 0.00012 -0.00303 0.00238
O31 0.00559 0.00312 0.00043
O32 0.00239 -0.00238 -0.00691
O33 -0.00076 -0.00021 -0.00278
O34 0.00051 -0.00144 -0.00642
O35 0.00649 0.00100 0.00118
O36 0.00096 0.00255 0.00097
O37 -0.00120 0.00573 -0.00479
O38 0.04009 0.06960 -0.02657
O39 0.00225 -0.00245 0.00141
O40 0.00870 0.00204 -0.00070
O41 -0.00699 -0.00031 -0.00601
O42 -0.00130 0.00320 0.00639

O7 moved by -0.01500 0.00000 0.00000
V1 -0.01997 0.00983 0.00796
V2 -0.35448 0.08320 0.03031
V3 0.00319 -0.00641 -0.00210
V4 0.00426 -0.01968 0.00677
V5 -0.00900 0.00615 -0.01144
V6 0.00980 -0.00349 -0.02571
V7 -0.00214 0.00312 0.00340
V8 -0.00095 -0.00059 0.00355
V9 -0.00031 -0.00035 -0.00128
V10 0.00645 -0.00569 0.01403
V11 0.00143 0.00694 -0.00525
V12 -0.00736 0.03220 -0.02826
Sn1 0.00537 0.00295 0.00175
Sn2 -0.00098 -0.00022 0.00004
Nb1 0.00842 -0.01710 -0.02572
Nb2 -0.01185 -0.01919 0.00759
Nb3 0.04822 0.03704 0.01244
Nb4 -0.00928 0.00687 0.00896
O1 0.01787 -0.00317 0.00008
O2 0.00233 -0.00301 -0.00335
O3 0.00186 0.00112 0.00029
O4 -0.00215 0.00448 0.00352
O5 0.00376 -0.00573 -0.00019
O6 -0.00507 -0.01559 -0.02649
O7 0.53951 -0.07497 -0.02870
O8 0.00689 0.01503 0.00304
O9 -0.02432 0.03516 -0.02827
O10 0.00056 0.00637 0.00225
O11 -0.00574 -0.03865 0.01121
O12 0.00306 -0.00031 0.00061
O13 0.00198 0.00192 0.00185
O14 -0.00912 0.01460 0.04696
O15 0.00054 -0.00050 -0.00055
O16 -0.00168 0.00134 0.00089
O17 0.00778 0.00216 0.00079
O18 0.00052 -0.00097 -0.00106
O19 -0.00281 0.00106 0.00006
O20 -0.01401 0.02011 -0.05380
O21 -0.01405 0.00220 0.00290
O22 -0.00355 -0.00260 0.00062
O23 -0.00037 -0.00058 -0.00264
O24 0.00082 0.00344 -0.00144
O25 0.00207 -0.00020 -0.00154
O26 0.00309 -0.00053 0.00019
O27 -0.09771 -0.01581 -0.00557
O28 -0.02540 0.00895 0.03663
O29 -0.00100 -0.00087 0.00088
O30 -0.00144 0.00035 -0.00487
O31 0.00234 0.00007 0.00218
O32 0.00021 -0.00015 0.00616
O33 -0.00007 -0.00132 0.00097
O34 -0.00144 -0.00128 0.00891
O35 -0.00991 0.00247 0.00054
O36 0.00221 0.00094 -0.00117
O37 -0.00388 -0.00203 0.00242
O38 -0.03940 -0.06604 0.02693
O39 -0.00229 0.00180 0.00063
O40 -0.00705 -0.00373 -0.00042
O41 0.00419 -0.00152 0.00536
O42 0.00008 0.00044 -0.00380

O7 moved by 0.00254 0.01478 -0.00002
V1 -0.00431 -0.01304 -0.00764
V2 -0.04581 0.05513 0.00645
V3 -0.00122 -0.00264 -0.00034
V4 -0.00109 -0.00312 -0.00059
V5 -0.00764 0.00168 0.00843
V6 0.00585 -0.00217 0.00364
V7 -0.00143 -0.00126 0.00141
V8 0.00056 -0.00021 0.00152
V9 -0.00369 -0.00109 -0.00064
V10 0.00453 0.00120 -0.00569
V11 -0.00081 0.00418 0.00092
V12 -0.00430 -0.01006 0.00612
Sn1 0.00224 -0.00254 -0.00072
Sn2 0.00125 -0.00025 0.00060
Nb1 -0.00096 -0.00400 -0.00005
Nb2 0.00109 0.00152 0.00275
Nb3 0.02566 0.00474 -0.00336
Nb4 0.00133 -0.00057 -0.00708
O1 0.00404 0.00954 -0.00734
O2 -0.00107 0.00340 -0.00419
O3 0.00650 0.00423 0.00228
O4 -0.00134 0.00229 0.00195
O5 -0.00143 0.00480 0.00078
O6 0.00446 0.00600 0.01207
O7 -0.02388 -0.10834 0.00180
O8 -0.00538 0.01634 0.00388
O9 -0.00768 -0.00342 -0.00418
O10 0.00007 0.00248 0.00072
O11 0.01397 0.02560 -0.00463
O12 0.00290 0.00185 -0.00024
O13 -0.00309 0.00057 0.00132
O14 -0.00178 -0.00131 -0.00343
O15 0.00286 -0.00038 0.00027
O16 -0.00029 -0.00025 -0.00014
O17 0.00088 0.00070 0.00041
O18 0.00019 -0.00045 0.00040
O19 -0.00006 0.00055 -0.00209
O20 -0.00553 -0.00343 0.00056
O21 -0.00551 0.00202 0.00039
O22 0.00323 -0.00184 -0.00179
O23 0.00072 0.00512 0.00415
O24 -0.00134 -0.00066 0.00038
O25 0.00175 0.00003 0.00206
O26 0.00042 -0.00108 -0.00048
O27 0.01861 0.00473 0.00240
O28 0.00052 -0.00248 -0.00613
O29 0.00169 -0.00120 0.00059
O30 -0.00077 -0.00072 -0.00207
O31 0.00425 0.00217 0.00109
O32 0.00138 -0.00177 -0.00225
O33 -0.00063 -0.00041 -0.00177
O34 -0.00044 -0.00140 0.00081
O35 -0.00015 0.00133 0.00105
O36 0.00188 0.00236 0.00037
O37 -0.00233 0.00198 -0.00157
O38 0.02185 0.00159 -0.00674
O39 0.00014 -0.00041 0.00210
O40 0.00250 0.00224 -0.00021
O41 -0.00264 -0.00201 -0.00099
O42 -0.00073 0.00215 0.00275

O7 moved by -0.00254 -0.01478 0.00002
V1 -0.00312 0.00685 0.00536
V2 0.05576 -0.06115 -0.00654
V3 -0.00112 0.00365 0.00494
V4 -0.00028 -0.00178 -0.00157
V5 -0.00771 0.00395 -0.00463
V6 0.00469 -0.00471 -0.00109
V7 0.00162 0.00812 -0.00042
V8 0.00008 -0.00066 0.00203
V9 -0.00270 0.00097 -0.00068
V10 0.00509 -0.00453 0.00502
V11 -0.00037 0.00503 -0.00188
V12 0.00550 0.00882 -0.00477
Sn1 -0.00109 0.00233 0.00063
Sn2 0.00065 0.00092 0.00007
Nb1 0.00103 -0.00765 -0.00354
Nb2 -0.00556 0.01008 -0.00163
Nb3 -0.02645 -0.01641 -0.00192
Nb4 0.00202 -0.00435 0.00298
O1 -0.00344 -0.01372 0.00776
O2 0.00048 -0.00188 -0.00031
O3 0.00083 -0.00204 -0.00005
O4 0.00327 -0.00625 -0.00427
O5 0.00000 -0.00438 -0.00045
O6 -0.00545 -0.00704 -0.01442
O7 0.01518 0.11259 0.00084
O8 0.01136 -0.01184 -0.00398
O9 0.00351 0.00675 -0.00315
O10 0.00075 0.00488 -0.00024
O11 -0.01126 -0.02545 0.00877
O12 0.00104 -0.00137 -0.00017
O13 -0.00211 0.00015 0.00079
O14 0.00098 0.00560 0.00305
O15 0.00151 -0.00064 -0.00001
O16 -0.00005 -0.00102 0.00010
O17 0.00202 -0.00151 0.00075
O18 0.00022 -0.00127 -0.00077
O19 0.00042 -0.00249 0.00036
O20 0.00702 0.00286 0.00004
O21 -0.00666 0.00250 0.00110
O22 0.00110 -0.00158 -0.00006
O23 -0.00597 -0.00614 -0.00544
O24 -0.00016 0.00316 -0.00048
O25 0.00138 0.00060 0.00165
O26 0.00128 -0.00108 0.00003
O27 -0.02264 -0.00533 -0.00060
O28 0.00002 0.00592 0.00660
O29 0.00096 -0.00110 0.00073
O30 -0.00054 -0.00192 -0.00053
O31 0.00365 0.00101 0.00151
O32 0.00119 -0.00074 0.00146
O33 -0.00017 -0.00115 -0.00005
O34 -0.00047 -0.00137 0.00182
O35 -0.00331 0.00214 0.00066
O36 0.00132 0.00112 -0.00057
O37 -0.00276 0.00170 -0.00078
O38 -0.02098 0.00320 0.00693
O39 -0.00023 -0.00023 -0.00009
O40 -0.00089 -0.00382 -0.00090
O41 0.00001 0.00022 0.00023
O42 -0.00050 0.00148 -0.00021

O7 moved by 0.00292 0.00331 0.01434
V1 -0.00296 -0.00869 0.00317
V2 0.00182 0.00685 0.02698
V3 -0.00137 0.00012 0.00179
V4 -0.00182 0.00556 -0.00665
V5 -0.00656 0.00454 0.00293
V6 0.00659 -0.00387 0.00087
V7 -0.00148 -0.00086 0.00156
V8 0.00045 0.00082 -0.00166
V9 -0.00372 -0.00080 -0.00283
V10 0.00482 0.00096 -0.01025
V11 -0.00040 0.00649 -0.00237
V12 0.00254 -0.00528 0.00748
Sn1 0.00099 -0.00148 0.00246
Sn2 0.00092 -0.00088 -0.00172
Nb1 0.00186 -0.00844 -0.00978
Nb2 0.00138 0.01138 0.00217
Nb3 0.01314 -0.00602 0.01283
Nb4 0.00024 -0.00622 -0.01592
O1 -0.00338 -0.00618 0.00090
O2 -0.00122 0.00317 -0.00583
O3 0.00402 0.00105 0.00013
O4 0.00025 -0.00102 -0.00203
O5 -0.00141 0.00115 -0.00011
O6 0.00653 0.01286 0.01387
O7 -0.06462 -0.01591 -0.07488
O8 -0.00051 0.00718 -0.00173
O9 0.00966 -0.00905 0.00146
O10 0.00018 0.00316 0.00046
O11 0.00008 0.00069 -0.00403
O12 0.00163 0.00031 -0.00018
O13 -0.00117 0.00239 0.00226
O14 -0.01913 0.00878 0.01448
O15 0.00335 -0.00058 0.00034
O16 0.00082 -0.00203 0.00244
O17 -0.00077 -0.00137 0.00103
O18 -0.00002 -0.00010 0.00204
O19 0.00065 -0.00116 -0.00235
O20 0.02464 -0.01606 0.02039
O21 -0.00470 0.00233 0.00107
O22 0.00382 -0.00211 -0.00069
O23 0.00136 0.00820 0.00470
O24 -0.00135 -0.00162 0.00161
O25 0.00152 0.00048 0.00438
O26 0.00067 -0.00144 0.00011
O27 0.01660 0.00353 0.00424
O28 -0.00436 -0.00227 -0.00783
O29 0.00162 -0.00132 0.00096
O30 -0.00060 -0.00168 0.00002
O31 0.00450 0.00199 0.00161
O32 0.00159 -0.00164 -0.00197
O33 -0.00041 -0.00107 0.00040
O34 -0.00097 -0.00109 0.00360
O35 -0.00229 0.00156 0.00171
O36 0.00194 0.00261 0.00110
O37 -0.00321 -0.00092 0.00038
O38 0.01109 0.01118 -0.00748
O39 -0.00024 0.00101 0.00173
O40 0.00195 -0.00056 -0.00107
O41 -0.00338 -0.00206 0.00437
O42 -0.00113 0.00346 0.00740

O7 moved by -0.00292 -0.00331 -0.01434
V1 -0.00446 0.00250 -0.00529
V2 0.00857 -0.01240 -0.02687
V3 -0.00095 0.00089 0.00274
V4 0.00046 -0.01057 0.00454
V5 -0.00881 0.00103 0.00073
V6 0.00393 -0.00297 0.00173
V7 0.00167 0.00776 -0.00062
V8 0.00019 -0.00166 0.00520
V9 -0.00269 0.00065 0.00152
V10 0.00482 -0.00425 0.00956
V11 -0.00076 0.00274 0.00146
V12 -0.00142 0.00392 -0.00602
Sn1 0.00014 0.00127 -0.00254
Sn2 0.00099 0.00152 0.00243
Nb1 -0.00174 -0.00328 0.00610
Nb2 -0.00581 0.00024 -0.00101
Nb3 -0.01478 -0.00524 -0.01874
Nb4 0.00320 0.00135 0.01193
O1 0.00415 0.00230 -0.00077
O2 0.00065 -0.00168 0.00139
O3 0.00329 0.00110 0.00206
O4 0.00161 -0.00282 -0.00020
O5 -0.00003 -0.00068 0.00040
O6 -0.00739 -0.01357 -0.01609
O7 0.05637 0.01976 0.07791
O8 0.00680 -0.00318 0.00143
O9 -0.01354 0.01212 -0.00879
O10 0.00062 0.00414 0.00004
O11 0.00210 -0.00157 0.00854
O12 0.00232 0.00017 -0.00021
O13 -0.00401 -0.00162 -0.00015
O14 0.01776 -0.00430 -0.01434
O15 0.00101 -0.00043 -0.00008
O16 -0.00117 0.00078 -0.00249
O17 0.00372 0.00059 0.00014
O18 0.00043 -0.00163 -0.00240
O19 -0.00031 -0.00077 0.00067
O20 -0.02372 0.01603 -0.02015
O21 -0.00746 0.00218 0.00041
O22 0.00046 -0.00130 -0.00114
O23 -0.00667 -0.00941 -0.00600
O24 -0.00016 0.00410 -0.00170
O25 0.00162 0.00014 -0.00068
O26 0.00102 -0.00073 -0.00057
O27 -0.02055 -0.00424 -0.00245
O28 0.00505 0.00573 0.00833
O29 0.00104 -0.00099 0.00036
O30 -0.00071 -0.00095 -0.00263
O31 0.00341 0.00119 0.00098
O32 0.00099 -0.00091 0.00111
O33 -0.00039 -0.00048 -0.00221
O34 0.00006 -0.00167 -0.00099
O35 -0.00119 0.00190 0.00000
O36 0.00127 0.00089 -0.00130
O37 -0.00189 0.00457 -0.00272
O38 -0.00967 -0.00613 0.00755
O39 0.00015 -0.00162 0.00023
O40 -0.00030 -0.00102 -0.00005
O41 0.00083 0.00034 -0.00536
O42 -0.00011 0.00017 -0.00486

O8 moved by 0.01500 0.00000 0.00000
V1 0.09225 0.03954 0.01833
V2 0.01647 -0.04478 -0.00042
V3 -0.00486 0.01234 -0.00025
V4 0.00091 -0.00222 -0.01321
V5 -0.00822 0.00001 0.01455
V6 0.00520 -0.00222 0.00222
V7 0.00507 -0.00034 0.01831
V8 -0.00126 0.00113 -0.00010
V9 -0.01097 0.00783 0.00372
V10 0.00160 0.00305 -0.01963
V11 -0.00253 0.00178 -0.00171
V12 0.01672 -0.01840 0.00987
Sn1 0.07312 -0.02490 -0.01281
Sn2 0.00150 0.00304 -0.00791
Nb1 -0.00109 -0.01121 0.01396
Nb2 -0.01364 -0.01118 0.00072
Nb3 -0.03029 0.00894 -0.00649
Nb4 0.00519 -0.00820 -0.00645
O1 -0.00083 0.00191 -0.00087
O2 -0.00441 0.02541 -0.02493
O3 0.05254 0.02045 0.00688
O4 0.00240 -0.00314 -0.00580
O5 -0.00710 0.02116 0.01685
O6 0.02390 -0.02372 0.02417
O7 -0.00607 -0.00620 0.00007
O8 -0.35197 -0.02026 0.00217
O9 0.00182 0.00411 -0.00516
O10 -0.00007 0.00235 0.00137
O11 0.03738 -0.02268 -0.02283
O12 0.00643 0.00141 -0.00001
O13 -0.00764 -0.00091 0.00170
O14 0.00083 0.01184 -0.01956
O15 -0.00408 0.00038 -0.00073
O16 0.00004 -0.00158 0.00246
O17 -0.00421 -0.00296 0.00055
O18 0.00066 -0.00133 -0.00120
O19 0.01661 -0.01652 0.02140
O20 0.00069 0.00742 0.01477
O21 -0.00662 0.00288 0.00124
O22 0.00693 -0.00213 -0.00270
O23 -0.00165 0.00490 -0.00252
O24 -0.00158 -0.00194 0.00117
O25 0.00108 0.00113 0.00382
O26 0.00075 -0.00024 0.00102
O27 0.06117 0.03468 0.00475
O28 0.00131 0.00081 0.00047
O29 0.00352 -0.00131 0.00094
O30 0.00075 -0.00156 0.00141
O31 0.00241 0.00192 0.00195
O32 -0.00024 0.00048 -0.00001
O33 0.00044 -0.00259 -0.00319
O34 0.00024 -0.00177 -0.00222
O35 0.00734 0.00100 0.00235
O36 0.00590 0.00277 0.00197
O37 -0.00120 0.00651 -0.00397
O38 0.00675 0.01952 -0.00682
O39 0.01026 -0.00417 -0.02357
O40 0.00319 -0.01391 -0.00514
O41 -0.00166 -0.00180 -0.00079
O42 -0.00118 0.00350 0.00594

O8 moved by -0.01500 0.00000 0.00000
V1 -0.08892 -0.03912 -0.01794
V2 -0.01110 0.03894 0.00072
V3 0.00252 -0.01134 0.00482
V4 -0.00241 -0.00273 0.01095
V5 -0.00703 0.00556 -0.01068
V6 0.00534 -0.00464 0.00036
V7 -0.00485 0.00722 -0.01720
V8 0.00190 -0.00196 0.00359
V9 0.00451 -0.00791 -0.00501
V10 0.00806 -0.00631 0.01868
V11 0.00133 0.00740 0.00078
V12 -0.01535 0.01695 -0.00832
Sn1 -0.08420 0.03049 0.01527
Sn2 0.00042 -0.00234 0.00854
Nb1 0.00106 -0.00048 -0.01735
Nb2 0.00898 0.02247 0.00039
Nb3 0.02935 -0.01956 0.00107
Nb4 -0.00181 0.00326 0.00229
O1 0.00158 -0.00572 0.00100
O2 0.00355 -0.02368 0.02012
O3 -0.04392 -0.01795 -0.00460
O4 -0.00054 -0.00068 0.00352
O5 0.00529 -0.02053 -0.01632
O6 -0.02465 0.02197 -0.02612
O7 0.00104 0.00955 0.00263
O8 0.35910 0.01323 -0.00707
O9 -0.00597 -0.00091 -0.00218
O10 0.00088 0.00500 -0.00090
O11 -0.03424 0.02143 0.02639
O12 -0.00248 -0.00092 -0.00040
O13 0.00238 0.00163 0.00040
O14 -0.00143 -0.00723 0.01903
O15 0.00843 -0.00140 0.00099
O16 -0.00036 0.00030 -0.00250
O17 0.00708 0.00212 0.00073
O18 -0.00026 -0.00040 0.00084
O19 -0.01632 0.01472 -0.02343
O20 0.00091 -0.00777 -0.01419
O21 -0.00553 0.00164 0.00026
O22 -0.00255 -0.00128 0.00086
O23 -0.00354 -0.00582 0.00135
O24 0.00007 0.00437 -0.00124
O25 0.00205 -0.00049 -0.00010
O26 0.00094 -0.00192 -0.00146
O27 -0.06638 -0.03601 -0.00288
O28 -0.00074 0.00257 -0.00004
O29 -0.00084 -0.00099 0.00039
O30 -0.00204 -0.00107 -0.00395
O31 0.00549 0.00127 0.00066
O32 0.00281 -0.00299 -0.00085
O33 -0.00126 0.00104 0.00138
O34 -0.00114 -0.00100 0.00483
O35 -0.01069 0.00246 -0.00061
O36 -0.00267 0.00074 -0.00215
O37 -0.00389 -0.00280 0.00160
O38 -0.00531 -0.01427 0.00672
O39 -0.01021 0.00351 0.02571
O40 -0.00138 0.01228 0.00398
O41 -0.00099 0.00000 0.00002
O42 -0.00007 0.00015 -0.00334

O8 moved by 0.00254 0.01478 -0.00002
V1 0.05484 0.04743 0.01292
V2 -0.02666 -0.04903 0.00868
V3 0.00033 -0.00097 0.00643
V4 -0.00219 0.00866 -0.00496
V5 -0.00720 0.00539 0.00467
V6 0.00388 -0.00498 -0.00022
V7 0.00352 -0.00552 0.02257
V8 -0.00100 -0.00170 0.00270
V9 -0.00493 0.00255 -0.00181
V10 0.00431 -0.00074 -0.00321
V11 -0.00299 -0.00084 -0.00013
V12 0.00368 -0.03691 0.01201
Sn1 -0.04435 0.03939 0.00959
Sn2 0.00084 0.00426 -0.00780
Nb1 -0.00479 0.00292 0.01964
Nb2 -0.00504 -0.01052 -0.00058
Nb3 -0.00379 -0.00006 -0.00420
Nb4 0.00457 -0.01043 -0.00689
O1 0.00002 0.00279 -0.00173
O2 0.00831 0.03495 -0.02878
O3 0.02789 0.01522 0.00497
O4 0.00107 -0.00130 -0.00314
O5 0.00070 0.02524 0.02156
O6 -0.00103 -0.00916 0.00227
O7 -0.01573 0.01641 0.00527
O8 -0.07519 -0.17306 -0.01963
O9 0.00043 0.00905 -0.00721
O10 0.00103 0.00698 -0.00102
O11 0.00699 -0.01389 -0.00456
O12 0.00267 -0.00045 -0.00122
O13 -0.00668 -0.00336 0.00051
O14 0.01219 0.02077 -0.04412
O15 -0.00265 0.00118 -0.00077
O16 0.00019 -0.00140 -0.00118
O17 -0.00128 -0.00381 -0.00172
O18 0.00078 -0.00137 -0.00288
O19 -0.00125 -0.00373 -0.00468
O20 0.00619 0.00601 0.02479
O21 -0.00558 0.00307 0.00154
O22 0.00369 -0.00302 -0.00145
O23 -0.00068 0.00968 -0.00384
O24 -0.00087 0.00267 -0.00080
O25 0.00134 -0.00042 0.00294
O26 0.00114 0.00029 0.00101
O27 0.03342 0.00978 0.00113
O28 -0.00010 0.00219 0.00408
O29 0.00284 -0.00096 0.00082
O30 -0.00023 -0.00100 0.00101
O31 0.00328 0.00256 0.00253
O32 0.00062 0.00198 0.00149
O33 -0.00023 -0.00121 -0.00122
O34 0.00069 -0.00331 -0.00033
O35 0.00234 0.00120 0.00071
O36 0.00263 0.00074 0.00092
O37 -0.00086 0.00893 -0.00526
O38 0.01687 0.04311 -0.01778
O39 0.00154 -0.00598 0.00189
O40 0.00301 0.01279 0.00143
O41 -0.00175 -0.00146 0.00028
O42 -0.00080 0.00241 0.00281

O8 moved by -0.00254 -0.01478 0.00002
V1 -0.05720 -0.05337 -0.01420
V2 0.03283 0.04158 -0.00937
V3 -0.00264 0.00213 -0.00195
V4 0.00084 -0.01388 0.00270
V5 -0.00815 0.00016 -0.00097
V6 0.00671 -0.00187 0.00275
V7 -0.00325 0.01244 -0.02142
V8 0.00162 0.00084 0.00085
V9 -0.00152 -0.00259 0.00059
V10 0.00533 -0.00269 0.00273
V11 0.00186 0.01014 -0.00088
V12 -0.00251 0.03607 -0.01081
Sn1 0.04442 -0.04026 -0.00963
Sn2 0.00109 -0.00355 0.00850
Nb1 0.00497 -0.01494 -0.02350
Nb2 0.00045 0.02222 0.00174
Nb3 0.00245 -0.01127 -0.00123
Nb4 -0.00130 0.00559 0.00301
O1 0.00091 -0.00670 0.00188
O2 -0.00855 -0.03268 0.02377
O3 -0.02066 -0.01294 -0.00276
O4 0.00079 -0.00257 0.00086
O5 -0.00202 -0.02463 -0.02084
O6 -0.00025 0.00809 -0.00506
O7 0.01150 -0.01358 -0.00274
O8 0.07827 0.18083 0.01879
O9 -0.00460 -0.00574 -0.00016
O10 -0.00023 0.00030 0.00154
O11 -0.00495 0.01321 0.00903
O12 0.00130 0.00091 0.00084
O13 0.00153 0.00414 0.00158
O14 -0.01340 -0.01679 0.04520
O15 0.00694 -0.00220 0.00103
O16 -0.00054 0.00013 0.00118
O17 0.00420 0.00298 0.00301
O18 -0.00037 -0.00037 0.00250
O19 0.00172 0.00167 0.00321
O20 -0.00489 -0.00638 -0.02499
O21 -0.00665 0.00145 -0.00006
O22 0.00058 -0.00038 -0.00043
O23 -0.00451 -0.01060 0.00261
O24 -0.00060 -0.00014 0.00071
O25 0.00178 0.00109 0.00073
O26 0.00058 -0.00244 -0.00145
O27 -0.03781 -0.01002 0.00079
O28 0.00066 0.00128 -0.00355
O29 -0.00021 -0.00134 0.00051
O30 -0.00107 -0.00165 -0.00360
O31 0.00459 0.00058 0.00006
O32 0.00194 -0.00453 -0.00228
O33 -0.00055 -0.00037 -0.00062
O34 -0.00163 0.00058 0.00297
O35 -0.00590 0.00229 0.00099
O36 0.00061 0.00274 -0.00111
O37 -0.00426 -0.00537 0.00298
O38 -0.01601 -0.03929 0.01831
O39 -0.00148 0.00536 -0.00030
O40 -0.00158 -0.01454 -0.00256
O41 -0.00081 -0.00031 -0.00104
O42 -0.00042 0.00119 -0.00037

O8 moved by 0.00292 0.00331 0.01434
V1 0.04094 0.02408 0.02899
V2 -0.01025 -0.03428 0.02332
V3 -0.00276 0.00737 0.00058
V4 -0.00417 0.00156 -0.01347
V5 -0.00555 0.00222 0.00017
V6 0.00450 -0.00292 -0.00207
V7 0.00238 0.00504 0.00598
V8 -0.00084 -0.00042 -0.00144
V9 -0.00290 -0.00234 -0.00571
V10 0.00386 0.00261 -0.01150
V11 -0.00125 0.00437 -0.00451
V12 0.00566 -0.02294 0.01474
Sn1 -0.02330 0.01842 0.01728
Sn2 0.00026 0.00092 -0.00966
Nb1 -0.00015 -0.00050 -0.00312
Nb2 -0.00643 -0.00507 0.00333
Nb3 -0.00460 -0.00361 0.00452
Nb4 0.00451 -0.00818 -0.01164
O1 0.00136 0.00120 -0.00192
O2 -0.00234 0.00605 -0.01421
O3 0.02248 0.01074 0.00300
O4 0.00169 -0.00275 -0.00485
O5 0.00274 0.02832 0.01608
O6 0.01535 -0.01336 0.00747
O7 -0.00904 0.00808 0.00009
O8 -0.06638 -0.05954 -0.10245
O9 -0.00017 0.00650 -0.00699
O10 0.00011 0.00248 0.00135
O11 -0.00436 -0.00383 -0.00345
O12 0.00334 0.00000 0.00020
O13 -0.00329 -0.00097 0.00273
O14 -0.00393 -0.00966 -0.00248
O15 0.00013 -0.00036 0.00016
O16 0.00097 -0.00258 0.00447
O17 -0.00210 -0.00457 0.00704
O18 0.00007 -0.00050 0.00170
O19 0.01162 -0.01142 0.00859
O20 0.00705 0.01556 0.02269
O21 -0.00472 0.00287 0.00196
O22 0.00352 -0.00160 -0.00022
O23 -0.00249 0.00145 -0.00058
O24 -0.00129 -0.00120 0.00107
O25 0.00117 0.00100 0.00577
O26 0.00167 0.00008 0.00138
O27 0.01871 0.00793 -0.00384
O28 0.00035 0.00149 0.00050
O29 0.00206 -0.00113 0.00109
O30 -0.00053 -0.00030 -0.00033
O31 0.00401 0.00298 0.00299
O32 0.00063 -0.00019 -0.00032
O33 -0.00075 -0.00037 0.00173
O34 0.00005 -0.00265 0.00467
O35 0.00026 0.00092 0.00196
O36 0.00224 0.00165 0.00158
O37 -0.00269 0.00058 -0.00010
O38 0.01022 0.02494 -0.00985
O39 -0.00622 0.00020 0.01002
O40 0.00162 0.00268 -0.00280
O41 -0.00196 -0.00057 0.00046
O42 -0.00105 0.00358 0.00789

O8 moved by -0.00292 -0.00331 -0.01434
V1 -0.04629 -0.02966 -0.03184
V2 0.01669 0.02907 -0.02325
V3 0.00044 -0.00637 0.00397
V4 0.00286 -0.00668 0.01140
V5 -0.00982 0.00338 0.00347
V6 0.00608 -0.00394 0.00455
V7 -0.00225 0.00183 -0.00515
V8 0.00147 -0.00046 0.00497
V9 -0.00350 0.00222 0.00439
V10 0.00575 -0.00595 0.01085
V11 0.00007 0.00484 0.00357
V12 -0.00445 0.02172 -0.01333
Sn1 0.02497 -0.01919 -0.01778
Sn2 0.00166 -0.00025 0.01033
Nb1 0.00023 -0.01122 -0.00050
Nb2 0.00185 0.01661 -0.00217
Nb3 0.00344 -0.00756 -0.00983
Nb4 -0.00123 0.00339 0.00767
O1 -0.00047 -0.00506 0.00203
O2 0.00164 -0.00482 0.00980
O3 -0.01503 -0.00845 -0.00073
O4 0.00016 -0.00108 0.00260
O5 -0.00399 -0.02726 -0.01546
O6 -0.01625 0.01202 -0.01009
O7 0.00433 -0.00483 0.00262
O8 0.07028 0.06400 0.10363
O9 -0.00399 -0.00316 -0.00040
O10 0.00070 0.00485 -0.00086
O11 0.00646 0.00317 0.00798
O12 0.00059 0.00048 -0.00059
O13 -0.00191 0.00171 -0.00062
O14 0.00305 0.01407 0.00225
O15 0.00427 -0.00067 0.00010
O16 -0.00133 0.00134 -0.00452
O17 0.00513 0.00389 -0.00608
O18 0.00033 -0.00122 -0.00205
O19 -0.01143 0.00964 -0.01035
O20 -0.00585 -0.01645 -0.02298
O21 -0.00750 0.00164 -0.00048
O22 0.00075 -0.00181 -0.00163
O23 -0.00271 -0.00247 -0.00057
O24 -0.00020 0.00369 -0.00116
O25 0.00197 -0.00036 -0.00209
O26 0.00003 -0.00223 -0.00182
O27 -0.02277 -0.00828 0.00581
O28 0.00020 0.00198 0.00006
O29 0.00060 -0.00117 0.00023
O30 -0.00077 -0.00232 -0.00226
O31 0.00389 0.00020 -0.00039
O32 0.00194 -0.00233 -0.00050
O33 -0.00005 -0.00118 -0.00354
O34 -0.00097 -0.00011 -0.00203
O35 -0.00373 0.00255 -0.00024
O36 0.00097 0.00183 -0.00178
O37 -0.00241 0.00309 -0.00225
O38 -0.00907 -0.02035 0.00997
O39 0.00600 -0.00079 -0.00791
O40 -0.00004 -0.00435 0.00165
O41 -0.00061 -0.00121 -0.00121
O42 -0.00017 0.00003 -0.00541

O9 moved by 0.01500 0.00000 0.00000
V1 -0.01280 -0.01025 -0.00631
V2 -0.01618 -0.00523 0.00060
V3 -0.00006 -0.00123 -0.00228
V4 -0.00111 -0.00332 -0.00070
V5 -0.00660 0.00201 0.00548
V6 0.00612 -0.00195 0.00934
V7 -0.00069 0.00388 0.00003
V8 -0.00033 0.00147 0.00649
V9 -0.00076 -0.00468 0.00237
V10 0.01191 -0.00068 -0.00196
V11 -0.00054 0.00554 -0.00136
V12 -0.01966 0.00394 0.00081
Sn1 0.00489 -0.00541 -0.00181
Sn2 0.00007 -0.00057 0.00138
Nb1 -0.00170 -0.00670 -0.00303
Nb2 0.06288 0.11370 -0.01245
Nb3 0.01033 -0.05600 0.03811
Nb4 0.00155 -0.00187 -0.00153
O1 0.03120 0.00490 0.00124
O2 0.00065 0.00096 -0.00057
O3 0.01276 0.02671 0.01037
O4 -0.00169 0.00229 0.00835
O5 0.00140 0.00163 0.00015
O6 -0.00148 -0.00229 -0.00077
O7 0.02007 -0.00783 0.01097
O8 0.00709 0.00390 0.00066
O9 -0.13293 -0.08396 -0.01919
O10 -0.00045 0.00095 0.00109
O11 -0.00081 0.01223 -0.00154
O12 0.00259 0.00120 -0.00018
O13 -0.00243 0.00080 0.00113
O14 0.00077 0.00169 0.00009
O15 0.00276 -0.00084 0.00009
O16 -0.00027 -0.00033 -0.00010
O17 0.00127 0.00014 0.00051
O18 0.00036 -0.00154 -0.00184
O19 -0.00060 0.00083 -0.00141
O20 0.00180 -0.00046 0.00047
O21 -0.00492 0.00227 -0.00005
O22 0.00224 -0.00118 -0.00160
O23 -0.00255 -0.00132 -0.00045
O24 -0.00074 -0.00434 -0.00634
O25 0.00153 0.00074 0.00141
O26 0.00152 -0.00110 -0.00064
O27 0.00574 0.01293 -0.00347
O28 0.00053 0.00143 -0.01319
O29 0.00031 -0.00146 0.00033
O30 -0.00485 0.00006 -0.01680
O31 0.00346 0.00151 0.00105
O32 0.00992 -0.00624 -0.00004
O33 -0.00081 -0.00003 -0.00302
O34 -0.00112 0.00014 -0.00063
O35 -0.00436 0.00547 0.00474
O36 0.00205 0.00286 -0.00065
O37 -0.00252 0.00121 -0.00088
O38 0.01975 0.00467 -0.00306
O39 -0.00069 0.00065 0.00169
O40 -0.00052 -0.01238 -0.00033
O41 -0.00267 -0.00095 -0.00107
O42 -0.00067 0.00146 0.00039

O9 moved by -0.01500 0.00000 0.00000
V1 0.00523 0.00416 0.00429
V2 0.02254 0.00041 -0.00036
V3 -0.00222 0.00219 0.00681
V4 -0.00023 -0.00169 -0.00142
V5 -0.00877 0.00360 -0.00192
V6 0.00444 -0.00491 -0.00695
V7 0.00085 0.00296 0.00098
V8 0.00096 -0.00237 -0.00297
V9 -0.00562 0.00457 -0.00373
V10 -0.00226 -0.00262 0.00141
V11 -0.00063 0.00369 0.00034
V12 0.02100 -0.00503 0.00066
Sn1 -0.00371 0.00512 0.00174
Sn2 0.00182 0.00124 -0.00074
Nb1 0.00184 -0.00504 -0.00077
Nb2 -0.06638 -0.10528 0.01381
Nb3 -0.01079 0.04388 -0.04237
Nb4 0.00175 -0.00300 -0.00250
O1 -0.03116 -0.00915 -0.00108
O2 -0.00122 0.00051 -0.00398
O3 -0.00567 -0.02460 -0.00822
O4 0.00357 -0.00606 -0.01056
O5 -0.00282 -0.00129 0.00016
O6 0.00041 0.00110 -0.00193
O7 -0.02492 0.01123 -0.00857
O8 -0.00068 0.00015 -0.00090
O9 0.12721 0.09201 0.01042
O10 0.00127 0.00640 -0.00059
O11 0.00329 -0.01338 0.00612
O12 0.00135 -0.00073 -0.00021
O13 -0.00273 -0.00006 0.00100
O14 -0.00170 0.00274 -0.00011
O15 0.00160 -0.00018 0.00018
O16 -0.00007 -0.00093 0.00009
O17 0.00169 -0.00093 0.00067
O18 0.00005 -0.00017 0.00149
O19 0.00092 -0.00274 -0.00034
O20 -0.00037 0.00008 -0.00013
O21 -0.00727 0.00225 0.00155
O22 0.00204 -0.00223 -0.00022
O23 -0.00264 0.00038 -0.00074
O24 -0.00073 0.00686 0.00629
O25 0.00161 -0.00011 0.00229
O26 0.00020 -0.00106 0.00021
O27 -0.00994 -0.01328 0.00527
O28 -0.00004 0.00206 0.01388
O29 0.00234 -0.00084 0.00100
O30 0.00356 -0.00262 0.01433
O31 0.00444 0.00167 0.00156
O32 -0.00715 0.00358 -0.00061
O33 0.00001 -0.00153 0.00125
O34 0.00020 -0.00291 0.00332
O35 0.00080 -0.00199 -0.00303
O36 0.00115 0.00062 0.00044
O37 -0.00258 0.00243 -0.00144
O38 -0.01803 0.00022 0.00294
O39 0.00059 -0.00127 0.00034
O40 0.00208 0.01059 -0.00083
O41 0.00009 -0.00082 0.00032
O42 -0.00055 0.00217 0.00213

O9 moved by 0.00254 0.01478 -0.00002
V1 -0.01629 -0.03602 -0.01964
V2 0.00660 0.00995 -0.00361
V3 0.00041 -0.00495 -0.01932
V4 -0.00111 -0.01066 0.00167
V5 -0.00419 -0.00504 0.02203
V6 0.00897 0.00221 0.03929
V7 -0.00080 0.00514 -0.00180
V8 -0.00371 0.01342 0.01860
V9 0.00442 -0.02360 0.01472
V10 0.01128 0.00022 -0.01675
V11 0.00275 0.00833 0.00691
V12 -0.02255 0.00173 -0.01014
Sn1 0.00505 -0.03366 -0.00829
Sn2 -0.00104 -0.00551 0.00696
Nb1 -0.00265 -0.00788 -0.00586
Nb2 0.06863 0.18425 -0.02016
Nb3 0.00444 0.07573 -0.06074
Nb4 0.00167 0.00104 0.00107
O1 0.07296 -0.01488 0.00330
O2 0.00007 0.00490 0.00378
O3 0.01853 0.06673 0.02284
O4 -0.00060 0.01337 0.03574
O5 -0.00040 0.01231 0.00024
O6 -0.01151 0.02970 0.01242
O7 -0.03214 0.00054 -0.00111
O8 0.00629 0.00925 0.00289
O9 -0.10525 -0.40325 0.12023
O10 -0.00306 -0.00947 0.00217
O11 -0.02674 0.05692 -0.01116
O12 0.00650 0.00544 0.00084
O13 -0.00302 0.00324 0.00142
O14 0.00125 0.00128 0.00692
O15 0.00252 -0.00129 0.00043
O16 -0.00160 0.00191 -0.00249
O17 -0.00010 0.00287 -0.00059
O18 0.00081 -0.00330 -0.00553
O19 -0.00158 0.00655 0.00097
O20 0.00178 0.00119 -0.00462
O21 -0.00176 0.00186 -0.00263
O22 0.00373 0.00244 -0.00488
O23 -0.00324 -0.00565 0.00092
O24 -0.00435 -0.01158 0.00287
O25 0.00128 0.00260 -0.00096
O26 0.00111 -0.00212 -0.00352
O27 0.03565 0.03327 0.00128
O28 0.01056 -0.02525 -0.05937
O29 -0.00134 -0.00250 -0.00137
O30 -0.00657 0.01772 -0.05840
O31 0.00168 0.00289 -0.00122
O32 0.00157 -0.00247 -0.00588
O33 -0.00139 0.00166 -0.01030
O34 -0.00332 0.00589 -0.00845
O35 -0.00015 0.00671 0.00838
O36 0.00573 0.00905 -0.00145
O37 -0.00349 -0.00318 -0.00044
O38 0.00352 -0.01971 0.01024
O39 -0.00166 0.00681 -0.00001
O40 -0.01776 0.02166 0.00512
O41 -0.00595 -0.00078 -0.00339
O42 -0.00044 0.00198 -0.00013

O9 moved by -0.00254 -0.01478 0.00002
V1 0.00909 0.03003 0.01751
V2 -0.00056 -0.01429 0.00378
V3 -0.00271 0.00579 0.02370
V4 -0.00025 0.00573 -0.00381
V5 -0.01118 0.01065 -0.01826
V6 0.00161 -0.00902 -0.03666
V7 0.00098 0.00165 0.00282
V8 0.00442 -0.01462 -0.01514
V9 -0.01087 0.02372 -0.01621
V10 -0.00172 -0.00320 0.01620
V11 -0.00390 0.00082 -0.00785
V12 0.02446 -0.00325 0.01149
Sn1 -0.00405 0.03329 0.00821
Sn2 0.00296 0.00621 -0.00633
Nb1 0.00282 -0.00369 0.00219
Nb2 -0.08310 -0.19270 0.02308
Nb3 -0.00710 -0.07795 0.04696
Nb4 0.00163 -0.00591 -0.00516
O1 -0.07374 0.01168 -0.00319
O2 -0.00068 -0.00337 -0.00839
O3 -0.01148 -0.06568 -0.02093
O4 0.00245 -0.01700 -0.03805
O5 -0.00108 -0.01188 0.00012
O6 0.01021 -0.03064 -0.01487
O7 0.02786 0.00233 0.00400
O8 0.00003 -0.00531 -0.00316
O9 0.11268 0.41796 -0.12137
O10 0.00384 0.01673 -0.00162
O11 0.02885 -0.05713 0.01553
O12 -0.00252 -0.00494 -0.00122
O13 -0.00216 -0.00255 0.00070
O14 -0.00215 0.00306 -0.00707
O15 0.00184 0.00029 -0.00015
O16 0.00126 -0.00316 0.00245
O17 0.00300 -0.00365 0.00177
O18 -0.00041 0.00161 0.00521
O19 0.00191 -0.00840 -0.00278
O20 -0.00028 -0.00167 0.00514
O21 -0.01037 0.00265 0.00412
O22 0.00062 -0.00588 0.00301
O23 -0.00193 0.00475 -0.00209
O24 0.00294 0.01400 -0.00329
O25 0.00186 -0.00198 0.00468
O26 0.00057 -0.00001 0.00309
O27 -0.03915 -0.03328 0.00049
O28 -0.00978 0.02799 0.05947
O29 0.00400 0.00023 0.00269
O30 0.00547 -0.02060 0.05702
O31 0.00628 0.00031 0.00385
O32 0.00079 0.00010 0.00514
O33 0.00057 -0.00317 0.00853
O34 0.00241 -0.00871 0.01110
O35 -0.00333 -0.00329 -0.00666
O36 -0.00262 -0.00564 0.00125
O37 -0.00160 0.00685 -0.00190
O38 -0.00254 0.02454 -0.01010
O39 0.00160 -0.00749 0.00208
O40 0.01976 -0.02346 -0.00634
O41 0.00332 -0.00103 0.00265
O42 -0.00078 0.00162 0.00261

O9 moved by 0.00292 0.00331 0.01434
V1 -0.00380 -0.00100 0.00966
V2 -0.00589 -0.00372 0.00453
V3 0.00088 -0.00496 -0.00542
V4 0.00000 -0.00156 -0.00319
V5 -0.00912 0.00269 -0.00757
V6 0.00557 -0.00293 -0.01186
V7 0.00023 0.00391 -0.00033
V8 0.00057 0.00420 -0.00734
V9 -0.00570 0.00339 -0.00427
V10 0.00833 -0.01323 -0.00559
V11 -0.00256 0.00601 -0.00562
V12 -0.00062 0.00212 0.00994
Sn1 0.00110 0.00289 0.00345
Sn2 0.00161 0.00052 -0.00129
Nb1 -0.00355 -0.00801 -0.00253
Nb2 0.04866 0.10111 0.00546
Nb3 -0.00004 -0.09745 0.09507
Nb4 0.00209 -0.00441 -0.00744
O1 -0.00246 -0.00278 -0.00165
O2 -0.00022 0.00073 -0.00496
O3 0.00258 -0.00302 0.00150
O4 0.00321 0.01123 0.01224
O5 -0.00036 -0.00110 -0.00124
O6 -0.00402 0.00991 -0.00996
O7 0.01840 -0.00466 0.00359
O8 0.00309 0.00080 -0.00160
O9 -0.06111 0.01301 -0.15128
O10 0.00089 0.00367 0.00266
O11 0.01433 -0.01903 0.01340
O12 0.00366 0.00059 0.00098
O13 -0.00362 0.00145 0.00164
O14 -0.00004 0.00173 -0.00444
O15 0.00031 -0.00003 0.00048
O16 -0.00004 -0.00096 0.00411
O17 0.00262 -0.00139 0.00159
O18 -0.00012 0.00005 0.00362
O19 -0.00100 -0.00041 -0.00129
O20 0.00066 -0.00030 0.00165
O21 -0.00851 0.00245 0.00193
O22 0.00156 -0.00247 0.00094
O23 -0.00245 -0.00067 0.00016
O24 -0.00662 0.00544 0.01534
O25 0.00132 0.00030 0.00378
O26 0.00019 -0.00173 0.00039
O27 -0.00964 -0.00126 -0.00549
O28 -0.00157 -0.00004 0.02214
O29 0.00285 -0.00155 0.00135
O30 -0.00536 -0.01309 0.00158
O31 0.00442 0.00127 0.00193
O32 0.00793 -0.00616 -0.00132
O33 0.00081 -0.00252 0.00293
O34 0.00051 -0.00290 0.00621
O35 0.00119 0.00912 0.00908
O36 0.00162 0.00199 0.00067
O37 -0.00265 0.00160 -0.00017
O38 0.00100 0.00861 -0.00370
O39 0.00030 -0.00027 0.00028
O40 -0.00099 -0.00104 -0.00314
O41 0.00087 0.00001 0.00089
O42 -0.00133 0.00388 0.00756

O9 moved by -0.00292 -0.00331 -0.01434
V1 -0.00382 -0.00534 -0.01186
V2 0.01239 -0.00090 -0.00434
V3 -0.00319 0.00594 0.00991
V4 -0.00135 -0.00345 0.00106
V5 -0.00623 0.00289 0.01131
V6 0.00501 -0.00388 0.01451
V7 -0.00007 0.00294 0.00127
V8 0.00007 -0.00500 0.01088
V9 -0.00068 -0.00358 0.00298
V10 0.00140 0.00978 0.00495
V11 0.00139 0.00325 0.00470
V12 0.00163 -0.00335 -0.00858
Sn1 0.00008 -0.00334 -0.00357
Sn2 0.00028 0.00011 0.00202
Nb1 0.00362 -0.00372 -0.00121
Nb2 -0.05290 -0.08926 -0.00295
Nb3 -0.00086 0.09012 -0.10058
Nb4 0.00123 -0.00046 0.00336
O1 0.00363 -0.00108 0.00178
O2 -0.00035 0.00077 0.00050
O3 0.00481 0.00560 0.00082
O4 -0.00150 -0.01534 -0.01466
O5 -0.00106 0.00159 0.00152
O6 0.00285 -0.01096 0.00716
O7 -0.02338 0.00800 -0.00093
O8 0.00331 0.00329 0.00138
O9 0.05651 -0.01425 0.14292
O10 -0.00010 0.00361 -0.00215
O11 -0.01219 0.01828 -0.00915
O12 0.00028 -0.00011 -0.00137
O13 -0.00156 -0.00067 0.00048
O14 -0.00085 0.00266 0.00436
O15 0.00407 -0.00099 -0.00021
O16 -0.00031 -0.00030 -0.00416
O17 0.00029 0.00062 -0.00042
O18 0.00053 -0.00177 -0.00396
O19 0.00133 -0.00149 -0.00041
O20 0.00079 -0.00010 -0.00124
O21 -0.00365 0.00207 -0.00044
O22 0.00273 -0.00092 -0.00280
O23 -0.00274 -0.00030 -0.00133
O24 0.00492 -0.00294 -0.01512
O25 0.00182 0.00034 -0.00009
O26 0.00149 -0.00044 -0.00086
O27 0.00563 0.00083 0.00739
O28 0.00220 0.00366 -0.02217
O29 -0.00021 -0.00076 -0.00004
O30 0.00403 0.01041 -0.00426
O31 0.00348 0.00191 0.00066
O32 -0.00526 0.00355 0.00047
O33 -0.00161 0.00097 -0.00476
O34 -0.00144 0.00016 -0.00359
O35 -0.00459 -0.00539 -0.00709
O36 0.00158 0.00151 -0.00088
O37 -0.00246 0.00203 -0.00215
O38 0.00020 -0.00394 0.00389
O39 -0.00040 -0.00031 0.00171
O40 0.00256 -0.00045 0.00207
O41 -0.00349 -0.00180 -0.00165
O42 0.00010 -0.00024 -0.00502

O10 moved by 0.01500 0.00000 0.00000
V1 -0.00421 -0.00470 -0.00079
V2 0.00267 -0.00208 0.00015
V3 0.02475 -0.03344 0.02251
V4 -0.00124 -0.00834 -0.00631
V5 -0.00114 -0.00401 -0.00044
V6 0.08416 0.09539 -0.00535
V7 -0.01277 0.00051 0.00002
V8 -0.00105 -0.00179 0.00027
V9 -0.00073 -0.00527 0.00203
V10 0.00490 -0.00067 -0.00317
V11 0.00430 0.00369 -0.00288
V12 0.00097 0.00026 0.00097
Sn1 0.00122 -0.00188 0.00454
Sn2 0.00067 -0.00097 0.00130
Nb1 -0.00035 -0.00210 0.00310
Nb2 -0.00121 0.00753 0.00735
Nb3 0.00185 -0.00899 -0.01130
Nb4 -0.02475 0.00454 -0.00351
O1 0.00089 -0.00197 -0.00038
O2 0.00042 0.00064 -0.00227
O3 0.00458 0.00214 -0.00007
O4 -0.00049 -0.00062 -0.01558
O5 -0.00082 0.00062 -0.00023
O6 -0.00085 0.00012 -0.00059
O7 -0.00259 0.00131 0.00121
O8 0.00271 0.00276 -0.00050
O9 -0.00296 -0.00170 -0.00222
O10 -0.14669 -0.10036 -0.00255
O11 0.00055 0.00178 0.00223
O12 0.01027 0.01374 -0.00434
O13 -0.00116 0.00024 0.00074
O14 -0.00025 0.00167 -0.00204
O15 0.02058 -0.00937 0.01010
O16 -0.00096 -0.00286 0.00070
O17 0.00185 0.00150 0.00128
O18 0.00087 -0.00089 0.00076
O19 -0.00638 0.01026 -0.00315
O20 0.00138 0.00124 0.00134
O21 0.03332 0.02164 0.00010
O22 -0.00149 0.01035 0.00277
O23 0.01325 0.00152 -0.00399
O24 -0.00069 0.00073 0.00042
O25 0.00308 0.00380 0.00244
O26 0.00108 -0.00055 -0.00007
O27 -0.00057 0.00170 0.00094
O28 -0.00421 0.01010 0.01908
O29 -0.00015 0.00203 0.00357
O30 -0.00123 0.00022 -0.00280
O31 0.00459 0.00332 0.00124
O32 0.00126 -0.00150 -0.00068
O33 -0.00092 0.00034 -0.00070
O34 -0.00448 0.00011 -0.01342
O35 -0.00326 0.00137 0.00070
O36 0.00051 0.00166 -0.00053
O37 -0.00282 -0.00257 -0.00491
O38 0.00074 0.00132 0.00032
O39 -0.00014 0.00013 -0.00054
O40 -0.00064 -0.00115 -0.00167
O41 -0.00294 -0.01087 -0.00058
O42 0.00670 -0.00159 0.00542

O10 moved by -0.01500 0.00000 0.00000
V1 -0.00329 -0.00153 -0.00139
V2 0.00382 -0.00262 0.00002
V3 -0.02737 0.03499 -0.01851
V4 -0.00003 0.00322 0.00411
V5 -0.01430 0.00955 0.00414
V6 -0.07394 -0.09912 0.00770
V7 0.01310 0.00646 0.00094
V8 0.00168 0.00095 0.00328
V9 -0.00566 0.00509 -0.00334
V10 0.00473 -0.00268 0.00265
V11 -0.00550 0.00547 0.00184
V12 0.00016 -0.00146 0.00037
Sn1 -0.00010 0.00149 -0.00456
Sn2 0.00124 0.00160 -0.00058
Nb1 0.00048 -0.00955 -0.00690
Nb2 -0.00331 0.00404 -0.00612
Nb3 -0.00295 -0.00203 0.00595
Nb4 0.02795 -0.00965 -0.00064
O1 -0.00003 -0.00190 0.00051
O2 -0.00100 0.00085 -0.00221
O3 0.00273 0.00005 0.00225
O4 0.00241 -0.00322 0.01322
O5 -0.00061 -0.00016 0.00053
O6 -0.00027 -0.00128 -0.00210
O7 -0.00222 0.00194 0.00145
O8 0.00365 0.00131 0.00027
O9 -0.00123 0.00499 -0.00516
O10 0.14749 0.10367 0.00374
O11 0.00167 -0.00254 0.00222
O12 -0.00629 -0.01334 0.00399
O13 -0.00405 0.00051 0.00136
O14 -0.00067 0.00274 0.00199
O15 -0.01605 0.00820 -0.00956
O16 0.00057 0.00166 -0.00071
O17 0.00105 -0.00228 -0.00012
O18 -0.00046 -0.00084 -0.00112
O19 0.00659 -0.01210 0.00139
O20 0.00006 -0.00160 -0.00091
O21 -0.04434 -0.01634 0.00128
O22 0.00580 -0.01376 -0.00462
O23 -0.01887 -0.00267 0.00310
O24 -0.00080 0.00175 -0.00051
O25 0.00007 -0.00306 0.00126
O26 0.00061 -0.00161 -0.00039
O27 -0.00355 -0.00212 0.00090
O28 0.00466 -0.00676 -0.01854
O29 0.00284 -0.00434 -0.00225
O30 -0.00008 -0.00284 0.00018
O31 0.00331 -0.00012 0.00136
O32 0.00131 -0.00103 -0.00014
O33 0.00012 -0.00188 -0.00110
O34 0.00351 -0.00297 0.01597
O35 -0.00024 0.00210 0.00101
O36 0.00270 0.00184 0.00032
O37 -0.00230 0.00616 0.00261
O38 0.00054 0.00340 -0.00018
O39 0.00005 -0.00073 0.00255
O40 0.00225 -0.00044 0.00055
O41 0.00042 0.00926 -0.00014
O42 -0.00806 0.00529 -0.00314

O10 moved by 0.00254 0.01478 -0.00002
V1 -0.00517 -0.01363 0.00241
V2 0.00311 -0.00108 -0.00072
V3 0.01617 -0.00830 0.01071
V4 0.00200 -0.03018 -0.01752
V5 -0.00024 -0.03446 -0.00865
V6 0.07960 0.24455 -0.01605
V7 0.00104 0.01307 -0.00098
V8 -0.00259 -0.00301 -0.00469
V9 0.00480 -0.02583 0.01219
V10 0.00672 0.00322 0.00537
V11 0.00332 0.00353 -0.01944
V12 0.00217 0.00436 0.00298
Sn1 0.00300 -0.00929 0.01922
Sn2 0.00112 -0.00701 0.00442
Nb1 -0.00491 0.01249 0.01551
Nb2 0.00157 0.01232 0.03063
Nb3 0.00649 -0.01778 -0.03604
Nb4 -0.02522 -0.00057 -0.01448
O1 0.00212 -0.00253 -0.00195
O2 0.00063 0.00195 -0.00861
O3 0.00721 0.00641 -0.00453
O4 0.00644 -0.01654 -0.04974
O5 -0.00123 0.00227 -0.00249
O6 -0.00237 0.00403 -0.00174
O7 -0.00521 0.00085 0.00153
O8 0.00182 0.00573 -0.00196
O9 -0.00491 -0.01150 0.00005
O10 -0.13138 -0.36789 0.04408
O11 -0.00047 0.00806 0.00231
O12 0.03961 0.03887 0.00078
O13 -0.00091 0.00049 -0.00218
O14 0.00029 0.00067 -0.00601
O15 -0.02367 0.00307 -0.00464
O16 -0.00929 0.02457 0.01403
O17 0.00067 0.00680 0.00330
O18 0.00141 -0.00038 0.00686
O19 -0.02603 0.04002 -0.01086
O20 0.00098 0.00743 0.00394
O21 0.07149 -0.00616 -0.00071
O22 -0.00225 0.03088 0.00845
O23 0.00249 -0.02228 0.00873
O24 -0.00187 -0.00448 0.00166
O25 0.00237 0.01415 0.00531
O26 0.00070 0.00093 0.00053
O27 0.00469 0.00794 0.00161
O28 -0.00078 0.02841 0.06778
O29 0.00290 0.00329 0.00670
O30 -0.00304 0.00552 -0.00876
O31 0.00811 0.01120 0.00210
O32 0.00145 -0.00176 -0.00100
O33 -0.00198 0.00480 0.00004
O34 -0.00367 0.02069 -0.05287
O35 -0.00394 0.00008 -0.00119
O36 -0.00244 0.00362 -0.00239
O37 -0.00757 -0.01143 0.00588
O38 0.00030 -0.00302 0.00192
O39 -0.00002 0.00149 -0.00553
O40 -0.00442 -0.00229 -0.00533
O41 -0.01251 0.02351 0.00401
O42 0.00131 0.00016 -0.00395

O10 moved by -0.00254 -0.01478 0.00002
V1 -0.00227 0.00742 -0.00460
V2 0.00336 -0.00359 0.00088
V3 -0.01791 0.00352 -0.00240
V4 -0.00345 0.02520 0.01554
V5 -0.01508 0.04059 0.01257
V6 -0.05761 -0.22472 0.01703
V7 -0.00055 -0.00669 0.00205
V8 0.00323 0.00200 0.00819
V9 -0.01112 0.02559 -0.01346
V10 0.00284 -0.00654 -0.00620
V11 -0.00442 0.00527 0.01852
V12 -0.00107 -0.00561 -0.00165
Sn1 -0.00192 0.00896 -0.01944
Sn2 0.00078 0.00766 -0.00374
Nb1 0.00504 -0.02392 -0.01938
Nb2 -0.00611 -0.00076 -0.02993
Nb3 -0.00757 0.00679 0.03080
Nb4 0.02733 -0.00392 0.01046
O1 -0.00134 -0.00134 0.00211
O2 -0.00127 -0.00041 0.00402
O3 0.00002 -0.00431 0.00676
O4 -0.00480 0.01365 0.04842
O5 -0.00021 -0.00182 0.00280
O6 0.00125 -0.00522 -0.00086
O7 0.00038 0.00241 0.00112
O8 0.00458 -0.00168 0.00176
O9 0.00076 0.01491 -0.00744
O10 0.12004 0.35574 -0.04625
O11 0.00267 -0.00891 0.00219
O12 -0.03680 -0.03947 -0.00119
O13 -0.00422 0.00022 0.00430
O14 -0.00122 0.00376 0.00602
O15 0.02779 -0.00375 0.00475
O16 0.00916 -0.02624 -0.01433
O17 0.00227 -0.00751 -0.00211
O18 -0.00101 -0.00131 -0.00719
O19 0.02664 -0.04267 0.00933
O20 0.00049 -0.00787 -0.00351
O21 -0.08198 0.00981 0.00206
O22 0.00666 -0.03417 -0.01033
O23 -0.00728 0.02146 -0.01004
O24 0.00040 0.00702 -0.00174
O25 0.00082 -0.01352 -0.00167
O26 0.00100 -0.00306 -0.00098
O27 -0.00883 -0.00842 0.00025
O28 0.00135 -0.02512 -0.06682
O29 -0.00034 -0.00554 -0.00540
O30 0.00174 -0.00817 0.00624
O31 -0.00018 -0.00795 0.00051
O32 0.00112 -0.00075 0.00022
O33 0.00116 -0.00632 -0.00192
O34 0.00264 -0.02338 0.05469
O35 0.00042 0.00337 0.00293
O36 0.00558 -0.00015 0.00218
O37 0.00240 0.01519 -0.00790
O38 0.00098 0.00777 -0.00180
O39 -0.00004 -0.00214 0.00755
O40 0.00614 0.00073 0.00426
O41 0.00979 -0.02541 -0.00474
O42 -0.00224 0.00332 0.00659

O10 moved by 0.00292 0.00331 0.01434
V1 -0.00318 -0.00236 -0.00285
V2 0.00350 -0.00230 -0.00160
V3 0.00042 -0.03599 0.06549
V4 -0.00088 -0.00166 0.00592
V5 -0.00776 0.00558 0.00482
V6 0.05051 0.08582 0.02924
V7 -0.00421 0.00207 0.00250
V8 -0.00146 -0.00214 0.00141
V9 -0.00505 0.00230 -0.00307
V10 0.00368 -0.00110 -0.00613
V11 0.00219 -0.00356 -0.00279
V12 0.00048 -0.00124 -0.00214
Sn1 -0.00021 0.00004 -0.00501
Sn2 0.00149 0.00067 -0.00058
Nb1 0.00089 -0.00215 -0.00996
Nb2 -0.00156 0.00743 -0.00727
Nb3 0.00166 -0.01214 -0.01241
Nb4 -0.00231 0.00178 0.00544
O1 -0.00101 -0.00185 0.00065
O2 -0.00037 0.00067 -0.00137
O3 0.00301 0.00010 0.00231
O4 -0.00120 -0.00983 0.02287
O5 -0.00080 0.00001 0.00159
O6 -0.00058 -0.00084 0.00201
O7 -0.00499 0.00220 0.00176
O8 0.00388 0.00154 0.00064
O9 -0.00205 -0.00012 -0.00077
O10 -0.05355 -0.04809 -0.13432
O11 0.00014 0.00066 0.00145
O12 -0.00318 -0.00029 -0.00541
O13 -0.00273 -0.00031 0.00162
O14 -0.00093 0.00319 0.00438
O15 0.01580 -0.00696 0.00311
O16 -0.00352 0.00783 -0.00563
O17 0.00132 -0.00127 -0.00046
O18 0.00036 -0.00099 -0.00191
O19 0.00668 -0.00904 0.00151
O20 0.00094 -0.00043 -0.00193
O21 -0.00634 0.00162 -0.00212
O22 0.00251 -0.00441 -0.00228
O23 -0.00141 0.00353 -0.00355
O24 -0.00075 0.00153 0.00053
O25 0.00180 -0.00034 0.00027
O26 0.00029 -0.00050 0.00015
O27 -0.00015 0.00024 0.00233
O28 0.00691 0.02596 0.02076
O29 0.00257 0.00423 0.00570
O30 0.00006 -0.00238 0.00207
O31 0.00392 0.00272 0.00201
O32 0.00094 -0.00023 0.00233
O33 -0.00030 -0.00040 -0.00187
O34 -0.00471 -0.01258 0.00227
O35 -0.00112 0.00157 0.00158
O36 0.00217 0.00138 0.00038
O37 -0.00758 0.00396 0.01095
O38 0.00093 0.00221 0.00066
O39 0.00045 -0.00113 0.00308
O40 0.00233 -0.00056 0.00058
O41 -0.00291 -0.00196 -0.00255
O42 0.00500 -0.00167 0.00362

O10 moved by -0.00292 -0.00331 -0.01434
V1 -0.00429 -0.00385 0.00068
V2 0.00299 -0.00240 0.00184
V3 -0.00274 0.03536 -0.06059
V4 -0.00045 -0.00326 -0.00799
V5 -0.00766 0.00011 -0.00103
V6 -0.04025 -0.09307 -0.02790
V7 0.00440 0.00469 -0.00149
V8 0.00214 0.00128 0.00212
V9 -0.00135 -0.00240 0.00169
V10 0.00597 -0.00227 0.00550
V11 -0.00344 0.01287 0.00184
V12 0.00062 0.00003 0.00349
Sn1 0.00131 -0.00040 0.00489
Sn2 0.00041 0.00000 0.00123
Nb1 -0.00077 -0.00963 0.00617
Nb2 -0.00297 0.00413 0.00830
Nb3 -0.00275 0.00105 0.00703
Nb4 0.00574 -0.00662 -0.00952
O1 0.00185 -0.00202 -0.00052
O2 -0.00022 0.00084 -0.00317
O3 0.00427 0.00205 -0.00011
O4 0.00285 0.00567 -0.02420
O5 -0.00063 0.00044 -0.00128
O6 -0.00054 -0.00033 -0.00469
O7 0.00016 0.00106 0.00088
O8 0.00249 0.00252 -0.00085
O9 -0.00212 0.00343 -0.00661
O10 0.05462 0.05758 0.13490
O11 0.00206 -0.00141 0.00296
O12 0.00700 0.00079 0.00493
O13 -0.00245 0.00107 0.00051
O14 0.00002 0.00122 -0.00443
O15 -0.01131 0.00587 -0.00285
O16 0.00321 -0.00912 0.00567
O17 0.00161 0.00048 0.00164
O18 0.00003 -0.00073 0.00156
O19 -0.00629 0.00705 -0.00323
O20 0.00051 0.00001 0.00228
O21 -0.00616 0.00284 0.00356
O22 0.00182 0.00083 0.00033
O23 -0.00374 -0.00443 0.00232
O24 -0.00074 0.00097 -0.00061
O25 0.00131 0.00092 0.00343
O26 0.00141 -0.00167 -0.00060
O27 -0.00395 -0.00066 -0.00047
O28 -0.00604 -0.02177 -0.01973
O29 0.00001 -0.00673 -0.00457
O30 -0.00136 -0.00028 -0.00464
O31 0.00398 0.00043 0.00059
O32 0.00164 -0.00231 -0.00316
O33 -0.00050 -0.00117 0.00006
O34 0.00382 0.00982 0.00042
O35 -0.00239 0.00191 0.00014
O36 0.00102 0.00212 -0.00056
O37 0.00269 -0.00037 -0.01356
O38 0.00036 0.00254 -0.00054
O39 -0.00053 0.00053 -0.00104
O40 -0.00068 -0.00102 -0.00168
O41 0.00034 0.00006 0.00178
O42 -0.00633 0.00535 -0.00111

O11 moved by 0.01500 0.00000 0.00000
V1 0.02433 -0.01804 -0.01152
V2 -0.01403 -0.00745 0.00358
V3 -0.00295 -0.00002 0.00345
V4 -0.01294 -0.00524 -0.00035
V5 0.01532 0.00338 -0.00462
V6 0.00626 -0.00194 0.01179
V7 0.00041 0.00873 -0.00456
V8 0.00174 -0.00093 -0.00034
V9 -0.00385 0.00075 -0.00031
V10 0.00530 -0.00261 -0.00074
V11 -0.00107 0.00566 -0.00022
V12 0.00079 0.00637 -0.00054
Sn1 -0.01486 -0.00621 -0.00451
Sn2 0.00199 -0.00091 0.00374
Nb1 -0.00094 -0.00663 -0.00104
Nb2 0.00384 0.01738 -0.00154
Nb3 0.02993 -0.02240 -0.00688
Nb4 0.00006 -0.00402 -0.00359
O1 -0.00502 -0.00190 0.00027
O2 0.00113 -0.00516 0.00072
O3 0.00083 0.00496 0.00664
O4 0.00109 -0.00262 -0.00210
O5 0.00397 -0.00869 -0.01075
O6 -0.00776 0.00395 0.00046
O7 0.00435 0.01322 -0.00376
O8 0.03849 0.00201 -0.01281
O9 -0.00407 -0.02616 0.01705
O10 -0.00017 0.00215 -0.00030
O11 -0.13721 0.06672 0.02217
O12 -0.00029 0.00267 -0.00266
O13 -0.00246 0.00144 0.00096
O14 0.00134 0.00238 0.00038
O15 0.00487 -0.00120 0.00025
O16 0.00094 -0.00165 0.00044
O17 0.01697 -0.00654 0.01153
O18 -0.00023 -0.00071 0.00125
O19 0.00654 0.00143 -0.00358
O20 0.00222 0.00135 0.00016
O21 -0.00347 0.00219 0.00001
O22 0.00322 -0.00187 -0.01096
O23 -0.00321 -0.00205 0.00029
O24 -0.00100 0.00124 0.00076
O25 0.00179 0.00108 0.00233
O26 -0.00005 -0.00190 -0.00063
O27 0.02891 -0.00464 0.01301
O28 0.00448 -0.01004 -0.01275
O29 0.00178 -0.00141 0.00076
O30 -0.00049 -0.00249 0.00176
O31 0.00515 0.00132 0.00043
O32 0.00209 -0.00268 -0.00137
O33 -0.00181 -0.00089 -0.00226
O34 -0.00084 -0.00094 -0.00112
O35 -0.00198 0.00201 0.00101
O36 0.00062 0.00187 -0.00025
O37 -0.00262 0.00133 -0.00125
O38 0.00247 0.00337 -0.00033
O39 0.00166 0.00006 -0.00093
O40 0.00317 -0.00333 -0.00070
O41 -0.00398 0.00216 0.00236
O42 -0.00071 0.00211 0.00178

O11 moved by -0.01500 0.00000 0.00000
V1 -0.03155 0.01253 0.01012
V2 0.02026 0.00288 -0.00333
V3 0.00075 0.00099 0.00110
V4 0.01166 0.00025 -0.00179
V5 -0.03107 0.00222 0.00963
V6 0.00438 -0.00488 -0.00926
V7 -0.00031 -0.00189 0.00548
V8 -0.00106 0.00007 0.00389
V9 -0.00248 -0.00097 -0.00108
V10 0.00435 -0.00078 0.00018
V11 -0.00008 0.00358 -0.00070
V12 0.00027 -0.00755 0.00183
Sn1 0.01610 0.00571 0.00440
Sn2 -0.00010 0.00155 -0.00300
Nb1 0.00106 -0.00507 -0.00279
Nb2 -0.00834 -0.00583 0.00269
Nb3 -0.03150 0.01058 0.00189
Nb4 0.00321 -0.00082 -0.00048
O1 0.00588 -0.00197 -0.00013
O2 -0.00168 0.00666 -0.00520
O3 0.00642 -0.00278 -0.00444
O4 0.00075 -0.00122 -0.00013
O5 -0.00542 0.00908 0.01100
O6 0.00665 -0.00508 -0.00333
O7 -0.00900 -0.01005 0.00644
O8 -0.03316 0.00215 0.01310
O9 0.00006 0.02947 -0.02440
O10 0.00096 0.00516 0.00080
O11 0.13996 -0.06698 -0.02033
O12 0.00416 -0.00235 0.00236
O13 -0.00269 -0.00069 0.00116
O14 -0.00223 0.00201 -0.00036
O15 -0.00045 0.00019 0.00003
O16 -0.00130 0.00044 -0.00053
O17 -0.01433 0.00601 -0.01049
O18 0.00064 -0.00101 -0.00160
O19 -0.00609 -0.00321 0.00180
O20 -0.00075 -0.00179 0.00021
O21 -0.00873 0.00232 0.00149
O22 0.00126 -0.00176 0.00847
O23 -0.00197 0.00110 -0.00146
O24 -0.00048 0.00129 -0.00086
O25 0.00135 -0.00048 0.00135
O26 0.00175 -0.00027 0.00016
O27 -0.03246 0.00387 -0.01080
O28 -0.00395 0.01339 0.01324
O29 0.00087 -0.00088 0.00056
O30 -0.00084 -0.00016 -0.00439
O31 0.00276 0.00184 0.00217
O32 0.00049 0.00013 0.00053
O33 0.00116 -0.00069 0.00048
O34 -0.00010 -0.00180 0.00377
O35 -0.00158 0.00147 0.00071
O36 0.00255 0.00169 0.00007
O37 -0.00249 0.00229 -0.00107
O38 -0.00119 0.00134 0.00047
O39 -0.00176 -0.00068 0.00306
O40 -0.00154 0.00180 -0.00040
O41 0.00153 -0.00394 -0.00301
O42 -0.00050 0.00152 0.00075

O11 moved by 0.00254 0.01478 -0.00002
V1 -0.00997 0.03312 -0.00556
V2 -0.01245 0.00313 0.00032
V3 -0.00762 -0.01194 0.00355
V4 0.00031 0.00506 -0.00083
V5 -0.00269 0.03851 0.01510
V6 0.00563 -0.00592 -0.01815
V7 0.00321 -0.00488 0.00900
V8 0.00039 -0.00467 0.00634
V9 -0.00428 0.00292 -0.00005
V10 0.00423 -0.00116 0.00154
V11 -0.00080 0.00166 0.00145
V12 0.00107 -0.01625 0.00600
Sn1 -0.00066 0.00853 -0.00224
Sn2 0.00069 0.00328 -0.00368
Nb1 0.00018 -0.00386 0.00124
Nb2 -0.01487 -0.02751 0.00071
Nb3 -0.03455 0.04777 -0.00600
Nb4 0.00053 -0.00521 -0.00441
O1 0.00529 0.00059 -0.00045
O2 -0.00604 0.01093 -0.00480
O3 0.02127 0.02535 0.02104
O4 0.00068 0.00162 0.00186
O5 -0.00545 0.01210 0.01503
O6 0.00311 -0.01108 -0.01481
O7 0.03647 0.02225 -0.01036
O8 -0.01234 -0.00785 0.00073
O9 0.01012 0.05132 -0.03441
O10 0.00244 0.01154 -0.00109
O11 0.04227 -0.21157 0.02375
O12 0.00869 0.01410 -0.01107
O13 -0.00301 -0.00162 0.00085
O14 -0.00114 0.00016 -0.00544
O15 0.00053 0.00088 -0.00040
O16 -0.00034 0.00004 -0.00174
O17 -0.00701 -0.00068 -0.00392
O18 0.00033 -0.00068 -0.00210
O19 0.00364 -0.00032 -0.00230
O20 0.00129 -0.00450 0.00693
O21 -0.00890 0.00229 0.00271
O22 0.00462 -0.01020 -0.00436
O23 -0.00158 0.00524 -0.00214
O24 -0.00017 0.00319 -0.00197
O25 0.00213 -0.00203 0.00153
O26 0.00108 0.00011 0.00004
O27 -0.02323 -0.01249 -0.00542
O28 -0.01011 0.02203 0.02558
O29 0.00161 -0.00057 0.00027
O30 -0.00026 0.00110 -0.00416
O31 0.00309 0.00197 0.00174
O32 0.00033 0.00045 -0.00067
O33 -0.00226 -0.00281 -0.00824
O34 -0.00011 -0.00345 0.00436
O35 -0.00170 0.00142 0.00051
O36 0.00204 0.00061 0.00003
O37 -0.00200 0.00442 -0.00222
O38 0.00303 0.01216 -0.00353
O39 0.00013 -0.00249 0.00187
O40 0.00127 0.00360 0.00017
O41 0.00227 -0.00166 0.01036
O42 -0.00041 0.00196 0.00194

O11 moved by -0.00254 -0.01478 0.00002
V1 0.00124 -0.03866 0.00529
V2 0.01903 -0.00797 -0.00007
V3 0.00538 0.01307 0.00103
V4 -0.00153 -0.01006 -0.00134
V5 -0.01294 -0.03284 -0.01102
V6 0.00503 -0.00104 0.02107
V7 -0.00311 0.01182 -0.00800
V8 0.00027 0.00386 -0.00285
V9 -0.00207 -0.00314 -0.00141
V10 0.00544 -0.00224 -0.00215
V11 -0.00037 0.00763 -0.00245
V12 0.00007 0.01517 -0.00475
Sn1 0.00175 -0.00887 0.00218
Sn2 0.00122 -0.00264 0.00439
Nb1 -0.00006 -0.00787 -0.00505
Nb2 0.01043 0.03925 0.00037
Nb3 0.03683 -0.06410 0.00416
Nb4 0.00261 0.00025 0.00032
O1 -0.00455 -0.00447 0.00059
O2 0.00533 -0.00932 0.00031
O3 -0.01370 -0.02303 -0.01849
O4 0.00116 -0.00551 -0.00420
O5 0.00409 -0.01172 -0.01484
O6 -0.00427 0.01008 0.01213
O7 -0.04210 -0.01959 0.01332
O8 0.01895 0.01188 -0.00108
O9 -0.01445 -0.04882 0.02749
O10 -0.00166 -0.00426 0.00158
O11 -0.04253 0.21653 -0.02526
O12 -0.00472 -0.01352 0.01040
O13 -0.00215 0.00238 0.00127
O14 0.00022 0.00427 0.00546
O15 0.00390 -0.00192 0.00066
O16 0.00000 -0.00131 0.00166
O17 0.00993 -0.00015 0.00527
O18 0.00007 -0.00106 0.00173
O19 -0.00328 -0.00158 0.00054
O20 0.00018 0.00415 -0.00663
O21 -0.00320 0.00223 -0.00125
O22 -0.00040 0.00668 0.00218
O23 -0.00360 -0.00620 0.00096
O24 -0.00132 -0.00068 0.00190
O25 0.00099 0.00267 0.00217
O26 0.00063 -0.00228 -0.00048
O27 0.01926 0.01241 0.00726
O28 0.01105 -0.01918 -0.02580
O29 0.00106 -0.00172 0.00106
O30 -0.00105 -0.00377 0.00166
O31 0.00483 0.00117 0.00086
O32 0.00226 -0.00300 -0.00013
O33 0.00160 0.00121 0.00658
O34 -0.00084 0.00076 -0.00176
O35 -0.00186 0.00207 0.00121
O36 0.00111 0.00297 -0.00016
O37 -0.00311 -0.00081 -0.00009
O38 -0.00176 -0.00748 0.00369
O39 -0.00017 0.00187 0.00019
O40 0.00039 -0.00523 -0.00128
O41 -0.00469 0.00000 -0.01101
O42 -0.00080 0.00169 0.00063

O11 moved by 0.00292 0.00331 0.01434
V1 -0.01394 0.01353 0.07235
V2 -0.00249 0.00232 0.01053
V3 0.00741 0.00748 0.01045
V4 0.00563 0.00014 0.00348
V5 -0.00908 0.01281 0.03833
V6 0.00667 -0.01767 0.00368
V7 0.00143 0.00842 0.01326
V8 -0.00430 0.01326 -0.01167
V9 -0.00220 -0.00603 -0.01440
V10 0.00365 0.00426 -0.02387
V11 -0.00061 0.00863 -0.01048
V12 0.00287 -0.01116 0.00778
Sn1 -0.00226 -0.00423 0.00338
Sn2 -0.00066 0.00004 -0.01442
Nb1 0.00000 -0.00497 -0.01174
Nb2 -0.00372 0.00143 -0.00042
Nb3 0.01480 -0.02286 0.03925
Nb4 -0.00711 -0.01344 -0.00548
O1 0.00078 -0.00055 -0.00070
O2 -0.00371 0.00770 -0.01872
O3 0.02109 0.02394 0.01490
O4 0.00180 -0.00489 -0.01010
O5 -0.01058 0.02116 0.01739
O6 -0.00162 -0.01402 0.04484
O7 -0.00091 0.00332 -0.00555
O8 -0.01823 -0.00275 -0.00237
O9 -0.00319 -0.00318 0.00710
O10 0.00075 0.00519 -0.00087
O11 0.01046 -0.01999 -0.26117
O12 -0.00709 -0.01429 -0.00171
O13 -0.00377 0.00062 0.00406
O14 -0.00049 0.00174 0.00361
O15 -0.00025 -0.00108 -0.00092
O16 0.00118 -0.00536 0.00557
O17 0.02268 -0.01256 0.00758
O18 0.00069 -0.00228 0.00042
O19 -0.00020 -0.00216 -0.01018
O20 -0.00100 0.00407 -0.00942
O21 -0.00552 0.00322 0.00056
O22 -0.02807 0.00644 0.02048
O23 -0.00202 0.00227 -0.00256
O24 -0.00288 -0.00720 0.00544
O25 -0.00030 0.00277 0.00541
O26 0.00432 0.00010 0.00319
O27 0.01148 -0.00667 0.00177
O28 -0.00061 0.00246 -0.02268
O29 0.00096 -0.00175 0.00209
O30 -0.00021 -0.00220 0.00902
O31 0.00236 0.00171 0.00576
O32 0.00025 0.00090 0.00348
O33 0.00744 -0.01041 0.03102
O34 -0.00064 0.00057 0.00794
O35 0.00140 0.00143 0.00297
O36 0.00457 0.00343 0.00374
O37 -0.00334 -0.00275 0.00220
O38 0.00152 0.00569 -0.00242
O39 -0.00115 0.00067 0.00816
O40 0.00080 0.00069 -0.00192
O41 0.00676 0.01636 0.01053
O42 -0.00159 0.00571 0.01209

O11 moved by -0.00292 -0.00331 -0.01434
V1 0.00297 -0.01564 -0.06877
V2 0.00859 -0.00709 -0.01039
V3 -0.00972 -0.00645 -0.00612
V4 -0.00717 -0.00522 -0.00600
V5 -0.00670 -0.00609 -0.04128
V6 0.00402 0.01122 -0.00134
V7 -0.00142 -0.00157 -0.01268
V8 0.00508 -0.01446 0.01547
V9 -0.00425 0.00600 0.01329
V10 0.00592 -0.00766 0.02335
V11 -0.00056 0.00051 0.00966
V12 -0.00175 0.00972 -0.00625
Sn1 0.00352 0.00415 -0.00335
Sn2 0.00258 0.00067 0.01525
Nb1 0.00008 -0.00671 0.00825
Nb2 -0.00102 0.00961 0.00174
Nb3 -0.01586 0.00945 -0.04400
Nb4 0.01058 0.00871 0.00120
O1 0.00020 -0.00329 0.00081
O2 0.00323 -0.00639 0.01429
O3 -0.01345 -0.02137 -0.01255
O4 0.00003 0.00109 0.00799
O5 0.00899 -0.02040 -0.01699
O6 0.00035 0.01255 -0.04673
O7 -0.00313 0.00031 0.00805
O8 0.02462 0.00669 0.00201
O9 -0.00072 0.00768 -0.01524
O10 0.00001 0.00202 0.00144
O11 -0.00604 0.01542 0.26800
O12 0.01114 0.01472 0.00169
O13 -0.00144 0.00010 -0.00197
O14 -0.00044 0.00262 -0.00391
O15 0.00470 0.00009 0.00124
O16 -0.00154 0.00424 -0.00567
O17 -0.02026 0.01214 -0.00626
O18 -0.00031 0.00063 -0.00070
O19 0.00044 0.00021 0.00870
O20 0.00248 -0.00458 0.01013
O21 -0.00671 0.00128 0.00097
O22 0.03390 -0.01049 -0.02379
O23 -0.00318 -0.00329 0.00147
O24 0.00142 0.00980 -0.00562
O25 0.00347 -0.00221 -0.00173
O26 -0.00271 -0.00229 -0.00370
O27 -0.01603 0.00616 -0.00017
O28 0.00122 0.00101 0.02361
O29 0.00175 -0.00052 -0.00079
O30 -0.00111 -0.00038 -0.01195
O31 0.00555 0.00146 -0.00321
O32 0.00232 -0.00345 -0.00440
O33 -0.00819 0.00906 -0.03394
O34 -0.00029 -0.00338 -0.00537
O35 -0.00484 0.00203 -0.00129
O36 -0.00142 0.00011 -0.00396
O37 -0.00174 0.00649 -0.00460
O38 -0.00017 -0.00072 0.00246
O39 0.00112 -0.00135 -0.00628
O40 0.00083 -0.00223 0.00081
O41 -0.00931 -0.01867 -0.01131
O42 0.00038 -0.00206 -0.00953

O12 moved by 0.01500 0.00000 0.00000
V1 -0.00220 -0.00461 0.00755
V2 0.00256 -0.00313 0.00235
V3 0.15893 0.06788 0.03054
V4 -0.02154 0.00581 0.00873
V5 0.00278 -0.01930 -0.00087
V6 -0.00489 -0.02848 0.00479
V7 -0.07299 0.02349 -0.00197
V8 0.00213 -0.00475 -0.01800
V9 0.00036 -0.00378 -0.00531
V10 0.00698 0.00087 -0.00285
V11 0.00479 0.00328 0.00944
V12 -0.00249 0.00144 0.00413
Sn1 -0.00230 0.00357 -0.01214
Sn2 -0.00080 -0.00158 -0.00146
Nb1 -0.00024 -0.00567 -0.00049
Nb2 -0.00237 0.00743 -0.02739
Nb3 0.00396 -0.01574 -0.00049
Nb4 -0.00547 -0.00249 -0.00681
O1 -0.00327 -0.00195 0.00198
O2 0.00954 -0.00247 -0.02234
O3 -0.00104 -0.00309 0.00348
O4 -0.00641 0.02051 0.04499
O5 -0.00013 -0.00094 0.00014
O6 -0.00103 -0.00026 -0.00058
O7 -0.00351 0.00277 0.00093
O8 0.00766 0.00196 0.00043
O9 -0.00145 0.00619 -0.00309
O10 0.00862 0.04116 -0.01554
O11 -0.00105 0.00688 -0.00860
O12 -0.28358 -0.09412 -0.05206
O13 -0.00158 0.00046 0.00113
O14 -0.00033 0.00234 -0.00003
O15 0.07821 -0.00200 0.00347
O16 0.02107 -0.00707 -0.01987
O17 0.05131 0.02137 0.00209
O18 0.01375 -0.00205 0.02828
O19 0.03541 -0.03018 0.01366
O20 0.00131 0.00048 -0.00234
O21 0.00323 0.00256 0.00053
O22 -0.00421 0.00243 0.00025
O23 -0.00036 -0.01581 -0.00021
O24 -0.00203 -0.00325 0.00303
O25 0.00304 0.00012 0.00159
O26 0.00729 0.00169 0.00101
O27 -0.00316 -0.00258 0.00165
O28 0.00029 0.00591 0.00201
O29 -0.00506 -0.00071 0.00168
O30 -0.00017 -0.00296 0.00726
O31 0.00384 0.00052 0.00133
O32 0.00151 -0.00133 -0.00099
O33 -0.00064 0.00171 0.00875
O34 -0.00102 0.00144 -0.00218
O35 -0.00390 0.00188 0.00110
O36 0.00119 0.00200 0.00075
O37 -0.00197 0.00232 -0.00223
O38 0.00111 0.00306 -0.00078
O39 -0.00048 -0.00009 0.00255
O40 0.00745 -0.00021 0.00273
O41 0.00455 0.01440 0.00103
O42 -0.00117 0.00271 0.00330

O12 moved by -0.01500 0.00000 0.00000
V1 -0.00541 -0.00145 -0.00964
V2 0.00392 -0.00161 -0.00214
V3 -0.14478 -0.05725 -0.02252
V4 0.02054 -0.01067 -0.01062
V5 -0.01854 0.02371 0.00435
V6 0.01535 0.02128 -0.00224
V7 0.07138 -0.01570 0.00366
V8 -0.00164 0.00396 0.02134
V9 -0.00676 0.00361 0.00385
V10 0.00264 -0.00424 0.00216
V11 -0.00571 0.00595 -0.01052
V12 0.00362 -0.00273 -0.00293
Sn1 0.00347 -0.00388 0.01198
Sn2 0.00271 0.00224 0.00210
Nb1 0.00038 -0.00603 -0.00335
Nb2 -0.00217 0.00419 0.02805
Nb3 -0.00502 0.00448 -0.00472
Nb4 0.00861 -0.00245 0.00276
O1 0.00407 -0.00191 -0.00180
O2 -0.01016 0.00394 0.01831
O3 0.00830 0.00516 -0.00128
O4 0.00751 -0.02403 -0.04597
O5 -0.00130 0.00136 0.00020
O6 -0.00008 -0.00093 -0.00207
O7 -0.00131 0.00052 0.00172
O8 -0.00127 0.00208 -0.00064
O9 -0.00270 -0.00276 -0.00431
O10 -0.00796 -0.03345 0.01571
O11 0.00340 -0.00739 0.01284
O12 0.27491 0.08483 0.04703
O13 -0.00359 0.00029 0.00100
O14 -0.00059 0.00209 0.00003
O15 -0.07469 0.00100 -0.00322
O16 -0.02111 0.00572 0.01944
O17 -0.04915 -0.02271 -0.00098
O18 -0.01356 0.00047 -0.02916
O19 -0.03467 0.02766 -0.01500
O20 0.00013 -0.00089 0.00269
O21 -0.01535 0.00197 0.00096
O22 0.00813 -0.00573 -0.00207
O23 -0.00460 0.01497 -0.00106
O24 0.00055 0.00579 -0.00311
O25 0.00010 0.00047 0.00208
O26 -0.00563 -0.00387 -0.00143
O27 -0.00098 0.00215 0.00020
O28 0.00028 -0.00240 -0.00153
O29 0.00760 -0.00156 -0.00023
O30 -0.00112 0.00026 -0.00976
O31 0.00405 0.00268 0.00131
O32 0.00104 -0.00117 0.00027
O33 -0.00004 -0.00317 -0.01039
O34 0.00011 -0.00417 0.00486
O35 0.00039 0.00159 0.00062
O36 0.00202 0.00150 -0.00093
O37 -0.00315 0.00125 -0.00005
O38 0.00019 0.00173 0.00090
O39 0.00039 -0.00052 -0.00049
O40 -0.00578 -0.00138 -0.00378
O41 -0.00690 -0.01573 -0.00171
O42 -0.00004 0.00093 -0.00073

O12 moved by 0.00254 0.01478 -0.00002
V1 -0.00613 0.00479 0.00559
V2 0.00242 -0.00581 0.00284
V3 0.07704 0.07656 0.03240
V4 0.00085 0.00358 0.00486
V5 -0.00105 0.04543 -0.00164
V6 -0.00361 -0.03858 0.00310
V7 -0.02202 0.03521 0.00616
V8 -0.00242 0.00847 -0.00416
V9 -0.00063 -0.00447 -0.00682
V10 0.00571 -0.00136 -0.00037
V11 0.00093 0.00738 0.00009
V12 -0.00035 -0.00166 -0.00154
Sn1 -0.00051 0.00393 -0.00494
Sn2 0.00017 -0.00014 -0.00279
Nb1 -0.00028 -0.00599 -0.00106
Nb2 -0.00347 0.00675 -0.02273
Nb3 0.00289 -0.01964 0.00413
Nb4 -0.01237 -0.02316 0.00366
O1 -0.00187 -0.00175 0.00224
O2 0.00156 -0.00437 0.00018
O3 0.00127 -0.00314 0.00231
O4 0.01094 0.01846 0.03680
O5 0.00013 -0.00182 0.00081
O6 -0.00056 -0.00060 -0.00199
O7 -0.00205 0.00333 0.00088
O8 0.00509 0.00124 -0.00032
O9 -0.00103 0.00743 -0.00456
O10 0.01530 0.04702 -0.01426
O11 0.00314 0.01409 -0.01796
O12 -0.13541 -0.24626 -0.05091
O13 -0.00215 0.00070 0.00118
O14 -0.00049 0.00242 -0.00009
O15 0.03834 -0.00032 -0.00175
O16 0.00254 -0.00819 -0.00490
O17 0.03459 0.00385 -0.00040
O18 -0.00132 -0.00417 -0.00436
O19 0.00097 -0.01886 0.00024
O20 -0.00031 0.00322 -0.00353
O21 0.00099 0.00439 0.00003
O22 -0.01901 0.01874 0.00508
O23 -0.01298 0.02411 -0.00477
O24 -0.00130 -0.00064 0.00135
O25 0.00067 0.00278 0.00305
O26 0.00287 -0.00121 0.00069
O27 -0.00376 -0.00136 0.00068
O28 0.00017 0.00694 0.00154
O29 -0.00033 -0.00192 0.00032
O30 0.00013 -0.00348 0.00530
O31 0.00327 0.00039 0.00240
O32 0.00093 -0.00079 0.00131
O33 0.00307 -0.00124 0.01634
O34 -0.00099 0.00218 -0.00136
O35 -0.00263 0.00194 0.00096
O36 0.00198 0.00247 0.00096
O37 -0.00256 0.00100 -0.00148
O38 0.00140 0.00516 -0.00028
O39 -0.00052 0.00009 0.00251
O40 0.00514 -0.00155 0.00256
O41 0.01853 0.03573 0.00526
O42 -0.00091 0.00274 0.00115

O12 moved by -0.00254 -0.01478 0.00002
V1 -0.00134 -0.01123 -0.00765
V2 0.00408 0.00113 -0.00271
V3 -0.07224 -0.07404 -0.02647
V4 -0.00233 -0.00887 -0.00712
V5 -0.01671 -0.04868 0.00467
V6 0.01415 0.03199 -0.00055
V7 0.02035 -0.02845 -0.00534
V8 0.00310 -0.00965 0.00750
V9 -0.00576 0.00428 0.00554
V10 0.00394 -0.00198 -0.00023
V11 -0.00202 0.00184 -0.00118
V12 0.00146 0.00051 0.00296
Sn1 0.00164 -0.00434 0.00491
Sn2 0.00173 0.00075 0.00355
Nb1 0.00039 -0.00565 -0.00271
Nb2 -0.00101 0.00491 0.02372
Nb3 -0.00398 0.00854 -0.00967
Nb4 0.01585 0.01864 -0.00781
O1 0.00267 -0.00212 -0.00210
O2 -0.00191 0.00580 -0.00501
O3 0.00600 0.00526 -0.00016
O4 -0.00892 -0.02197 -0.03808
O5 -0.00159 0.00229 -0.00053
O6 -0.00057 -0.00052 -0.00068
O7 -0.00281 -0.00007 0.00179
O8 0.00128 0.00291 0.00011
O9 -0.00315 -0.00414 -0.00279
O10 -0.01424 -0.03933 0.01459
O11 -0.00112 -0.01494 0.02273
O12 0.13538 0.25446 0.04979
O13 -0.00303 0.00003 0.00092
O14 -0.00043 0.00200 0.00005
O15 -0.03308 -0.00053 0.00212
O16 -0.00311 0.00704 0.00500
O17 -0.03219 -0.00444 0.00170
O18 0.00183 0.00251 0.00436
O19 -0.00087 0.01696 -0.00201
O20 0.00178 -0.00365 0.00398
O21 -0.01310 0.00008 0.00146
O22 0.02419 -0.02279 -0.00759
O23 0.00765 -0.02508 0.00374
O24 -0.00018 0.00314 -0.00142
O25 0.00249 -0.00217 0.00061
O26 -0.00118 -0.00091 -0.00114
O27 -0.00034 0.00098 0.00118
O28 0.00036 -0.00350 -0.00090
O29 0.00296 -0.00035 0.00107
O30 -0.00145 0.00085 -0.00793
O31 0.00466 0.00284 0.00020
O32 0.00164 -0.00175 -0.00215
O33 -0.00384 -0.00014 -0.01859
O34 0.00006 -0.00493 0.00390
O35 -0.00089 0.00153 0.00075
O36 0.00118 0.00109 -0.00114
O37 -0.00257 0.00256 -0.00082
O38 -0.00011 -0.00047 0.00041
O39 0.00046 -0.00072 -0.00050
O40 -0.00344 -0.00005 -0.00367
O41 -0.02144 -0.03826 -0.00598
O42 -0.00030 0.00085 0.00134

O12 moved by 0.00292 0.00331 0.01434
V1 -0.00301 0.00278 -0.00268
V2 0.00300 -0.00342 0.00078
V3 0.06448 0.04974 0.06026
V4 -0.00327 0.00289 0.01098
V5 -0.00411 0.00578 0.02761
V6 0.00073 -0.02033 0.00506
V7 -0.02143 0.01674 0.01843
V8 -0.00169 -0.00009 -0.01175
V9 -0.00134 -0.00438 -0.00713
V10 0.00604 0.00060 -0.00271
V11 0.00379 0.00589 -0.00183
V12 0.00001 -0.00276 -0.00430
Sn1 -0.00136 0.00309 -0.00871
Sn2 0.00021 -0.00172 -0.00220
Nb1 0.00018 -0.00443 -0.00418
Nb2 -0.00328 0.00549 -0.02024
Nb3 0.00149 -0.01052 -0.00101
Nb4 -0.00538 -0.01059 0.00144
O1 -0.00161 -0.00161 0.00187
O2 -0.00818 0.00258 0.00682
O3 0.00240 -0.00110 0.00354
O4 0.01979 0.02324 0.02653
O5 -0.00036 -0.00069 0.00234
O6 -0.00038 -0.00141 0.00088
O7 -0.00327 0.00229 0.00131
O8 0.00450 0.00078 0.00055
O9 -0.00173 0.00468 -0.00286
O10 0.00093 0.02070 -0.01017
O11 -0.00121 -0.00592 -0.00294
O12 -0.12102 -0.11126 -0.13111
O13 -0.00238 0.00030 0.00128
O14 -0.00066 0.00270 0.00206
O15 0.02835 -0.00109 -0.00032
O16 -0.00549 -0.00216 -0.00349
O17 0.01991 0.00333 -0.00354
O18 0.01288 -0.00399 0.01465
O19 0.02355 -0.02066 0.00340
O20 0.00047 0.00105 -0.00270
O21 -0.00253 0.00316 0.00006
O22 -0.00866 0.00868 -0.00192
O23 -0.00461 0.00809 -0.00541
O24 -0.00175 -0.00282 0.00256
O25 0.00165 0.00091 0.00048
O26 0.00436 0.00102 0.00149
O27 -0.00253 -0.00179 0.00155
O28 0.00054 0.00417 -0.00144
O29 -0.00385 -0.00059 0.00489
O30 -0.00005 -0.00266 0.00638
O31 0.00367 0.00228 0.00251
O32 0.00062 -0.00012 0.00367
O33 0.00425 0.00672 0.01179
O34 -0.00089 0.00080 -0.00039
O35 -0.00250 0.00174 0.00128
O36 0.00239 0.00257 0.00113
O37 -0.00304 -0.00132 -0.00016
O38 0.00108 0.00373 0.00008
O39 -0.00038 -0.00007 0.00362
O40 0.00387 -0.00042 0.00231
O41 0.00758 0.01750 -0.00113
O42 -0.00073 0.00189 0.00081

O12 moved by -0.00292 -0.00331 -0.01434
V1 -0.00449 -0.00904 0.00059
V2 0.00348 -0.00129 -0.00057
V3 -0.06337 -0.04707 -0.05600
V4 0.00188 -0.00794 -0.01309
V5 -0.01144 -0.00090 -0.02371
V6 0.00987 0.01361 -0.00256
V7 0.02106 -0.00998 -0.01759
V8 0.00235 -0.00090 0.01518
V9 -0.00509 0.00430 0.00586
V10 0.00359 -0.00398 0.00207
V11 -0.00497 0.00334 0.00069
V12 0.00111 0.00156 0.00567
Sn1 0.00248 -0.00347 0.00864
Sn2 0.00170 0.00239 0.00289
Nb1 -0.00005 -0.00728 0.00039
Nb2 -0.00124 0.00610 0.02122
Nb3 -0.00257 -0.00061 -0.00432
Nb4 0.00871 0.00584 -0.00558
O1 0.00243 -0.00225 -0.00173
O2 0.00746 -0.00106 -0.01123
O3 0.00489 0.00324 -0.00135
O4 -0.01723 -0.02625 -0.02806
O5 -0.00108 0.00114 -0.00205
O6 -0.00074 0.00026 -0.00357
O7 -0.00156 0.00097 0.00134
O8 0.00188 0.00331 -0.00077
O9 -0.00244 -0.00132 -0.00452
O10 -0.00031 -0.01356 0.01065
O11 0.00340 0.00520 0.00737
O12 0.12157 0.11052 0.13092
O13 -0.00280 0.00044 0.00084
O14 -0.00026 0.00171 -0.00210
O15 -0.02356 0.00012 0.00062
O16 0.00505 0.00095 0.00359
O17 -0.01693 -0.00400 0.00484
O18 -0.01274 0.00243 -0.01509
O19 -0.02301 0.01859 -0.00514
O20 0.00099 -0.00146 0.00308
O21 -0.00967 0.00134 0.00145
O22 0.01312 -0.01224 0.00000
O23 -0.00051 -0.00922 0.00422
O24 0.00028 0.00536 -0.00265
O25 0.00149 -0.00030 0.00322
O26 -0.00270 -0.00319 -0.00194
O27 -0.00158 0.00137 0.00030
O28 0.00001 -0.00071 0.00195
O29 0.00660 -0.00168 -0.00370
O30 -0.00126 0.00002 -0.00898
O31 0.00425 0.00090 0.00009
O32 0.00196 -0.00243 -0.00451
O33 -0.00522 -0.00852 -0.01401
O34 -0.00003 -0.00358 0.00308
O35 -0.00101 0.00174 0.00044
O36 0.00078 0.00092 -0.00134
O37 -0.00207 0.00496 -0.00215
O38 0.00021 0.00102 0.00004
O39 0.00030 -0.00056 -0.00161
O40 -0.00222 -0.00118 -0.00342
O41 -0.01023 -0.01941 0.00039
O42 -0.00050 0.00174 0.00176

O13 moved by 0.01500 0.00000 0.00000
V1 0.00074 -0.00691 0.00646
V2 0.00292 -0.00136 -0.02620
V3 -0.00163 0.00014 0.00437
V4 0.00248 -0.00672 -0.00375
V5 -0.00963 0.00171 0.00151
V6 0.00597 -0.00651 0.01399
V7 0.00224 0.00587 -0.00077
V8 -0.00224 0.00322 -0.00286
V9 -0.03393 0.00222 0.00259
V10 -0.04012 0.00323 -0.00094
V11 -0.00998 -0.01641 0.00287
V12 0.00385 -0.00827 0.00230
Sn1 -0.00082 0.00197 -0.00973
Sn2 0.01690 0.01440 0.00252
Nb1 0.10756 0.04805 0.01769
Nb2 -0.00239 0.00622 0.00285
Nb3 -0.00314 -0.00081 0.00549
Nb4 0.00718 -0.00764 -0.02428
O1 -0.00080 -0.00107 -0.00021
O2 -0.00059 0.00124 -0.00225
O3 0.00670 0.00108 0.00150
O4 0.00099 -0.00188 -0.00155
O5 -0.00472 0.00855 -0.00773
O6 0.01164 -0.00481 -0.03112
O7 -0.00699 0.00192 0.00366
O8 -0.00180 -0.00123 0.00097
O9 -0.00194 0.00117 -0.00469
O10 0.00186 0.00510 -0.00051
O11 0.00121 -0.00080 0.00107
O12 0.00297 0.00051 -0.00024
O13 -0.29664 -0.08999 -0.04281
O14 -0.00469 0.01822 0.04494
O15 0.00041 -0.00033 0.00001
O16 -0.00103 0.00195 -0.00474
O17 0.00126 -0.00045 0.00090
O18 -0.00027 -0.00069 0.00078
O19 -0.00057 -0.00026 -0.00007
O20 0.00071 -0.00134 0.00780
O21 -0.01122 0.00199 -0.00039
O22 0.00307 -0.00210 -0.00150
O23 -0.00425 -0.00540 0.00273
O24 -0.00260 -0.01349 0.00213
O25 0.00016 0.00542 0.01232
O26 -0.00034 0.00118 0.00010
O27 0.00310 -0.00021 0.00288
O28 0.00100 0.00043 -0.00383
O29 0.00900 -0.00133 0.00055
O30 0.00026 -0.00083 -0.00290
O31 0.00674 0.00466 0.00179
O32 0.00090 0.00031 0.00191
O33 0.00111 -0.00022 -0.00041
O34 0.02124 -0.00857 -0.01760
O35 0.09429 0.00385 0.00219
O36 0.06196 0.02712 0.00366
O37 0.00274 0.03913 -0.02020
O38 0.00167 0.00756 0.00063
O39 0.03012 -0.02343 0.01278
O40 0.00032 -0.00223 -0.00002
O41 0.00420 0.00150 -0.00006
O42 0.02284 -0.00459 0.04346

O13 moved by -0.01500 0.00000 0.00000
V1 -0.00806 0.00050 -0.00885
V2 0.00359 -0.00333 0.02685
V3 -0.00068 0.00084 0.00016
V4 -0.00391 0.00187 0.00181
V5 -0.00573 0.00390 0.00221
V6 0.00434 -0.00034 -0.01147
V7 -0.00206 0.00101 0.00173
V8 0.00295 -0.00389 0.00629
V9 0.02744 -0.00245 -0.00399
V10 0.05329 -0.00876 -0.00070
V11 0.00906 0.02625 -0.00386
V12 -0.00283 0.00742 -0.00111
Sn1 0.00186 -0.00241 0.00967
Sn2 -0.01469 -0.01210 -0.00164
Nb1 -0.12028 -0.06781 -0.02395
Nb2 -0.00211 0.00542 -0.00168
Nb3 0.00202 -0.01020 -0.01071
Nb4 -0.00363 0.00252 0.02038
O1 0.00158 -0.00284 0.00035
O2 0.00000 0.00025 -0.00221
O3 0.00056 0.00112 0.00070
O4 0.00086 -0.00196 -0.00071
O5 0.00328 -0.00855 0.00854
O6 -0.01276 0.00371 0.02793
O7 0.00221 0.00133 -0.00105
O8 0.00823 0.00537 -0.00117
O9 -0.00225 0.00209 -0.00269
O10 -0.00103 0.00225 0.00102
O11 0.00098 0.00008 0.00336
O12 0.00097 -0.00003 -0.00016
O13 0.29906 0.10006 0.04813
O14 0.00420 -0.01399 -0.04606
O15 0.00397 -0.00069 0.00025
O16 0.00069 -0.00326 0.00477
O17 0.00163 -0.00036 0.00024
O18 0.00067 -0.00104 -0.00111
O19 0.00093 -0.00168 -0.00170
O20 0.00072 0.00102 -0.00752
O21 -0.00078 0.00252 0.00175
O22 0.00125 -0.00131 -0.00035
O23 -0.00096 0.00442 -0.00391
O24 0.00088 0.01564 -0.00207
O25 0.00282 -0.00495 -0.00915
O26 0.00195 -0.00349 -0.00058
O27 -0.00724 -0.00019 -0.00106
O28 -0.00043 0.00299 0.00424
O29 -0.00639 -0.00103 0.00078
O30 -0.00156 -0.00182 0.00030
O31 0.00147 -0.00188 0.00074
O32 0.00169 -0.00289 -0.00279
O33 -0.00191 -0.00136 -0.00137
O34 -0.02244 0.00597 0.02066
O35 -0.09748 -0.00037 -0.00047
O36 -0.05804 -0.02306 -0.00386
O37 -0.00779 -0.03625 0.01844
O38 -0.00043 -0.00299 -0.00046
O39 -0.03051 0.02337 -0.01110
O40 0.00135 0.00065 -0.00108
O41 -0.00681 -0.00326 -0.00071
O42 -0.02373 0.00803 -0.03996

O13 moved by 0.00254 0.01478 -0.00002
V1 -0.00706 0.00678 0.00669
V2 0.00125 -0.00320 -0.02309
V3 -0.00107 -0.00076 0.00441
V4 0.00330 -0.00974 -0.00821
V5 -0.00837 0.00325 0.00031
V6 0.00514 -0.00200 0.00179
V7 0.00051 0.00165 0.00275
V8 -0.00133 -0.01677 0.00880
V9 -0.01361 -0.00320 -0.00287
V10 -0.01396 0.04640 0.00708
V11 -0.01240 -0.02816 0.00101
V12 0.00483 -0.01908 0.00674
Sn1 0.00109 0.00354 -0.00076
Sn2 0.03086 0.13695 0.01768
Nb1 0.07743 0.06129 0.01764
Nb2 -0.00308 0.00122 0.00210
Nb3 -0.00033 -0.00571 -0.00566
Nb4 -0.00155 0.00978 -0.00467
O1 0.00270 0.00029 -0.00008
O2 -0.00035 0.00108 -0.00516
O3 0.00433 0.00059 0.00068
O4 0.00085 -0.00170 -0.00171
O5 -0.00272 0.02429 -0.02755
O6 0.00064 -0.00840 0.00353
O7 -0.00471 0.00216 0.00398
O8 0.00110 -0.00206 -0.00024
O9 -0.00164 0.00442 -0.00351
O10 0.00052 0.00410 -0.00062
O11 0.00218 -0.00266 0.00260
O12 0.00223 0.00061 -0.00037
O13 -0.14632 -0.32288 -0.05239
O14 0.00432 0.01674 0.03870
O15 0.00139 -0.00019 -0.00009
O16 -0.00063 0.00232 -0.00337
O17 0.00303 0.00109 0.00136
O18 -0.00030 -0.00009 -0.00173
O19 -0.00112 0.00058 0.00018
O20 0.00145 -0.00331 0.00627
O21 -0.00663 0.00093 -0.00008
O22 0.00136 -0.00198 -0.00051
O23 -0.00265 -0.00076 -0.00001
O24 -0.01263 0.02369 -0.00364
O25 0.00577 0.00683 0.02802
O26 0.00484 0.00729 0.00112
O27 0.00046 -0.00191 0.00305
O28 0.00012 0.00185 0.00139
O29 0.00291 0.00192 -0.00004
O30 -0.00207 0.00272 -0.00347
O31 -0.00152 0.02307 0.00587
O32 0.00047 0.00216 0.00304
O33 -0.00227 0.00384 0.00042
O34 0.00163 -0.01028 -0.00145
O35 0.03180 0.00178 0.00097
O36 0.04683 0.01175 0.00187
O37 0.00857 0.03864 -0.01534
O38 0.00247 0.01058 -0.00172
O39 -0.00168 -0.01353 -0.00055
O40 -0.00116 -0.00088 -0.00126
O41 -0.00055 -0.00223 -0.00018
O42 -0.00467 -0.00469 -0.00968

O13 moved by -0.00254 -0.01478 0.00002
V1 -0.00047 -0.01284 -0.00893
V2 0.00521 -0.00154 0.02346
V3 -0.00123 0.00168 0.00014
V4 -0.00466 0.00476 0.00608
V5 -0.00698 0.00239 0.00337
V6 0.00536 -0.00487 0.00078
V7 -0.00036 0.00515 -0.00176
V8 0.00201 0.01592 -0.00533
V9 0.00722 0.00317 0.00160
V10 0.02522 -0.04949 -0.00776
V11 0.01126 0.03743 -0.00202
V12 -0.00370 0.01782 -0.00537
Sn1 0.00002 -0.00388 0.00062
Sn2 -0.02497 -0.12057 -0.01453
Nb1 -0.08283 -0.07363 -0.02218
Nb2 -0.00146 0.01035 -0.00092
Nb3 -0.00075 -0.00541 0.00021
Nb4 0.00485 -0.01451 0.00082
O1 -0.00181 -0.00417 0.00021
O2 -0.00022 0.00040 0.00063
O3 0.00295 0.00156 0.00152
O4 0.00100 -0.00213 -0.00055
O5 0.00128 -0.02351 0.02725
O6 -0.00198 0.00729 -0.00584
O7 -0.00005 0.00110 -0.00135
O8 0.00529 0.00612 0.00004
O9 -0.00254 -0.00108 -0.00387
O10 0.00030 0.00329 0.00110
O11 0.00004 0.00188 0.00187
O12 0.00172 -0.00013 -0.00003
O13 0.14189 0.30892 0.05345
O14 -0.00531 -0.01244 -0.03934
O15 0.00299 -0.00082 0.00035
O16 0.00029 -0.00359 0.00340
O17 -0.00009 -0.00187 -0.00020
O18 0.00071 -0.00161 0.00141
O19 0.00145 -0.00247 -0.00190
O20 -0.00001 0.00291 -0.00593
O21 -0.00550 0.00357 0.00152
O22 0.00291 -0.00145 -0.00133
O23 -0.00253 -0.00014 -0.00120
O24 0.01142 -0.02163 0.00356
O25 -0.00255 -0.00623 -0.02395
O26 -0.00319 -0.00962 -0.00161
O27 -0.00463 0.00151 -0.00120
O28 0.00044 0.00159 -0.00086
O29 -0.00033 -0.00421 0.00137
O30 0.00076 -0.00536 0.00085
O31 0.00914 -0.01966 -0.00320
O32 0.00209 -0.00468 -0.00384
O33 0.00147 -0.00541 -0.00221
O34 -0.00245 0.00747 0.00408
O35 -0.03627 0.00136 0.00069
O36 -0.04302 -0.00833 -0.00212
O37 -0.01386 -0.03537 0.01317
O38 -0.00118 -0.00582 0.00182
O39 0.00171 0.01284 0.00256
O40 0.00275 -0.00073 0.00014
O41 -0.00207 0.00040 -0.00060
O42 0.00327 0.00835 0.01190

O13 moved by 0.00292 0.00331 0.01434
V1 -0.00233 0.00315 -0.00591
V2 0.00248 -0.00249 -0.02013
V3 -0.00134 0.00143 0.00081
V4 0.00310 -0.00988 -0.00942
V5 -0.00849 0.00115 -0.00037
V6 0.01033 -0.00226 -0.00379
V7 0.00086 0.00528 -0.00183
V8 -0.00066 -0.00554 0.00611
V9 -0.01043 -0.00059 0.00640
V10 -0.01145 0.01524 0.02175
V11 -0.00606 -0.01030 0.00305
V12 0.00137 -0.00338 0.00093
Sn1 -0.00083 0.00238 -0.00607
Sn2 0.01119 0.04404 0.01610
Nb1 0.05997 0.03423 0.03578
Nb2 -0.00195 0.00481 0.00089
Nb3 0.00030 -0.00859 -0.01145
Nb4 0.00028 0.00076 -0.01875
O1 -0.00061 -0.00142 0.00025
O2 0.00014 -0.00045 0.00093
O3 0.00365 -0.00023 0.00172
O4 0.00069 -0.00135 0.00072
O5 -0.00160 -0.00394 -0.00204
O6 -0.01397 0.00322 0.01537
O7 -0.00440 0.00218 0.00356
O8 0.00257 -0.00001 0.00171
O9 -0.00191 0.00253 -0.00330
O10 0.00036 0.00088 0.00126
O11 0.00127 -0.00115 0.00522
O12 0.00225 0.00048 -0.00007
O13 -0.12417 -0.12941 -0.11910
O14 0.01148 0.01876 0.02594
O15 0.00188 -0.00056 0.00031
O16 -0.00075 0.00117 -0.00257
O17 0.00330 0.00116 0.00170
O18 0.00015 -0.00112 -0.00158
O19 -0.00080 0.00014 0.00199
O20 0.00101 -0.00194 0.00855
O21 -0.01245 0.00214 0.00565
O22 0.00117 -0.00118 -0.00017
O23 -0.00389 -0.00530 0.00251
O24 -0.00382 0.00850 -0.00397
O25 0.00588 0.01264 0.02514
O26 0.00186 0.00250 -0.00031
O27 -0.00048 -0.00032 0.00329
O28 -0.00071 0.00363 0.00765
O29 0.00267 0.00008 0.00003
O30 -0.00115 0.00033 -0.00393
O31 0.00090 0.01079 0.00135
O32 0.00131 -0.00058 -0.00080
O33 -0.00068 0.00090 -0.00159
O34 -0.00496 -0.00362 -0.00061
O35 0.02289 0.00175 0.00288
O36 0.02386 0.00753 -0.00409
O37 -0.00210 0.01870 -0.01262
O38 0.00119 0.00531 0.00131
O39 0.01537 -0.01385 0.00162
O40 0.00109 -0.00132 0.00009
O41 0.00164 0.00113 0.00110
O42 0.02355 -0.00810 0.02091

O13 moved by -0.00292 -0.00331 -0.01434
V1 -0.00517 -0.00937 0.00365
V2 0.00400 -0.00220 0.02052
V3 -0.00096 -0.00046 0.00375
V4 -0.00441 0.00478 0.00724
V5 -0.00687 0.00445 0.00410
V6 0.00028 -0.00461 0.00637
V7 -0.00070 0.00155 0.00283
V8 0.00130 0.00462 -0.00252
V9 0.00411 0.00051 -0.00773
V10 0.02130 -0.01840 -0.02208
V11 0.00493 0.01953 -0.00397
V12 -0.00028 0.00225 0.00034
Sn1 0.00195 -0.00276 0.00592
Sn2 -0.00907 -0.04186 -0.01604
Nb1 -0.06171 -0.04665 -0.03865
Nb2 -0.00257 0.00678 0.00023
Nb3 -0.00138 -0.00248 0.00603
Nb4 0.00302 -0.00555 0.01479
O1 0.00147 -0.00246 -0.00011
O2 -0.00071 0.00194 -0.00541
O3 0.00364 0.00240 0.00049
O4 0.00116 -0.00248 -0.00295
O5 0.00019 0.00440 0.00239
O6 0.01314 -0.00445 -0.01825
O7 -0.00039 0.00107 -0.00092
O8 0.00383 0.00410 -0.00193
O9 -0.00228 0.00076 -0.00405
O10 0.00045 0.00643 -0.00077
O11 0.00094 0.00039 -0.00075
O12 0.00169 0.00000 -0.00034
O13 0.12037 0.12965 0.12063
O14 -0.01283 -0.01485 -0.02653
O15 0.00250 -0.00046 -0.00005
O16 0.00040 -0.00241 0.00250
O17 -0.00033 -0.00191 -0.00053
O18 0.00026 -0.00061 0.00120
O19 0.00112 -0.00201 -0.00370
O20 0.00043 0.00154 -0.00819
O21 0.00017 0.00235 -0.00403
O22 0.00310 -0.00223 -0.00168
O23 -0.00131 0.00434 -0.00369
O24 0.00231 -0.00591 0.00391
O25 -0.00260 -0.01163 -0.02094
O26 -0.00018 -0.00470 -0.00015
O27 -0.00364 -0.00008 -0.00143
O28 0.00126 -0.00018 -0.00710
O29 -0.00004 -0.00238 0.00129
O30 -0.00016 -0.00297 0.00135
O31 0.00694 -0.00759 0.00125
O32 0.00127 -0.00196 -0.00001
O33 -0.00013 -0.00245 -0.00024
O34 0.00407 0.00083 0.00319
O35 -0.02671 0.00168 -0.00127
O36 -0.02075 -0.00414 0.00376
O37 -0.00292 -0.01504 0.01035
O38 0.00008 -0.00066 -0.00118
O39 -0.01559 0.01334 0.00044
O40 0.00054 -0.00027 -0.00119
O41 -0.00423 -0.00292 -0.00186
O42 -0.02427 0.01140 -0.01824

O14 moved by 0.01500 0.00000 0.00000
V1 -0.00965 -0.00649 -0.00169
V2 0.03400 -0.00260 0.02820
V3 -0.00111 0.00048 0.00401
V4 0.00125 -0.00573 0.00063
V5 -0.00825 0.00278 0.00292
V6 0.00573 -0.00397 0.00570
V7 0.00032 0.00279 0.00230
V8 -0.00035 0.00036 0.00091
V9 -0.00527 0.00317 0.00120
V10 -0.01452 -0.00278 -0.00264
V11 -0.00260 -0.00066 0.00147
V12 0.00338 0.00163 -0.00242
Sn1 0.00318 0.00280 -0.00395
Sn2 0.00078 0.00039 0.00068
Nb1 0.04007 -0.04041 -0.08103
Nb2 -0.00588 0.00706 -0.00066
Nb3 -0.01533 -0.01044 -0.00311
Nb4 0.00087 -0.00005 0.00311
O1 0.00248 -0.00585 -0.00057
O2 -0.00026 0.00200 -0.00354
O3 0.00545 0.00106 0.00147
O4 0.00111 -0.00227 -0.00190
O5 -0.00103 0.00035 0.00128
O6 0.00461 0.00011 0.00259
O7 0.00665 -0.00139 -0.01939
O8 0.00425 0.01475 -0.00689
O9 -0.00085 0.00316 -0.00386
O10 0.00062 0.00440 -0.00047
O11 0.00288 -0.00135 0.00205
O12 0.00210 0.00018 -0.00042
O13 -0.00709 0.00606 0.01341
O14 -0.10744 0.03392 0.06409
O15 0.00156 -0.00042 -0.00012
O16 -0.00093 0.00074 -0.00264
O17 0.00199 0.00008 0.00017
O18 0.00029 -0.00085 -0.00072
O19 -0.00036 -0.00095 -0.00092
O20 -0.00005 0.00398 -0.00776
O21 -0.00701 0.00226 0.00024
O22 0.00203 -0.00182 -0.00129
O23 -0.00259 -0.00015 -0.00142
O24 0.00602 0.00253 0.00354
O25 0.00166 0.00038 0.00100
O26 0.00050 -0.00106 -0.00013
O27 0.01901 -0.00779 0.02169
O28 0.00113 0.00172 -0.00105
O29 0.00242 -0.00130 0.00075
O30 -0.00018 -0.00219 0.00025
O31 0.00307 0.00193 0.00134
O32 0.00098 0.00318 0.00167
O33 0.00011 -0.00148 -0.00182
O34 0.00302 -0.00450 -0.00422
O35 0.02694 -0.00254 -0.00878
O36 0.00285 0.00120 -0.00009
O37 -0.00181 0.01299 -0.00647
O38 -0.00350 0.00315 0.00840
O39 0.00259 -0.01089 -0.00090
O40 0.00048 -0.00142 -0.00022
O41 -0.00068 -0.00119 -0.00134
O42 0.00036 0.00096 -0.00256

O14 moved by -0.01500 0.00000 0.00000
V1 0.00223 0.00024 -0.00049
V2 -0.02727 -0.00179 -0.02641
V3 -0.00120 0.00050 0.00057
V4 -0.00263 0.00081 -0.00275
V5 -0.00711 0.00282 0.00083
V6 0.00483 -0.00291 -0.00304
V7 -0.00014 0.00406 -0.00129
V8 0.00099 -0.00119 0.00259
V9 -0.00114 -0.00325 -0.00257
V10 0.02420 -0.00062 0.00193
V11 0.00137 0.00980 -0.00242
V12 -0.00222 -0.00284 0.00373
Sn1 -0.00211 -0.00314 0.00382
Sn2 0.00113 0.00032 -0.00001
Nb1 -0.03856 0.02832 0.07624
Nb2 0.00135 0.00455 0.00181
Nb3 0.01408 -0.00060 -0.00223
Nb4 0.00249 -0.00487 -0.00717
O1 -0.00165 0.00194 0.00069
O2 -0.00032 -0.00049 -0.00098
O3 0.00185 0.00113 0.00073
O4 0.00075 -0.00157 -0.00037
O5 -0.00040 0.00009 -0.00095
O6 -0.00557 -0.00117 -0.00529
O7 -0.01128 0.00455 0.02148
O8 0.00199 -0.01077 0.00674
O9 -0.00332 0.00012 -0.00349
O10 0.00020 0.00294 0.00095
O11 -0.00068 0.00061 0.00238
O12 0.00184 0.00030 0.00002
O13 0.00178 -0.00527 -0.01120
O14 0.10523 -0.02963 -0.06412
O15 0.00280 -0.00060 0.00038
O16 0.00059 -0.00201 0.00260
O17 0.00092 -0.00087 0.00099
O18 0.00011 -0.00087 0.00036
O19 0.00070 -0.00096 -0.00083
O20 0.00155 -0.00454 0.00832
O21 -0.00518 0.00226 0.00124
O22 0.00228 -0.00159 -0.00056
O23 -0.00261 -0.00080 0.00022
O24 -0.00741 -0.00011 -0.00351
O25 0.00147 0.00025 0.00270
O26 0.00118 -0.00110 -0.00033
O27 -0.02355 0.00769 -0.02036
O28 -0.00054 0.00171 0.00149
O29 0.00026 -0.00101 0.00058
O30 -0.00112 -0.00046 -0.00281
O31 0.00483 0.00125 0.00127
O32 0.00160 -0.00574 -0.00246
O33 -0.00090 -0.00008 0.00001
O34 -0.00387 0.00162 0.00672
O35 -0.03074 0.00612 0.01088
O36 0.00036 0.00228 -0.00011
O37 -0.00325 -0.00918 0.00403
O38 0.00485 0.00152 -0.00831
O39 -0.00265 0.01034 0.00302
O40 0.00114 -0.00018 -0.00089
O41 -0.00191 -0.00060 0.00056
O42 -0.00159 0.00268 0.00512

O14 moved by 0.00254 0.01478 -0.00002
V1 -0.00998 -0.00701 -0.00088
V2 0.00631 0.02466 -0.02681
V3 -0.00127 0.00043 -0.00052
V4 -0.00185 0.00289 -0.00421
V5 -0.00745 0.00304 -0.00017
V6 0.00494 -0.00220 -0.00725
V7 0.00032 0.00248 -0.00055
V8 0.00124 -0.00098 0.00328
V9 0.00045 -0.00647 -0.00496
V10 0.00092 0.00332 0.00080
V11 0.00311 0.00988 0.00171
V12 0.00104 -0.01400 0.00500
Sn1 0.00353 -0.00336 0.00791
Sn2 -0.00101 -0.00744 0.00062
Nb1 -0.02232 0.07176 0.10241
Nb2 0.00173 0.00083 0.00282
Nb3 0.00345 -0.00020 -0.00311
Nb4 0.00284 -0.00520 -0.01049
O1 -0.00519 0.00434 0.00083
O2 -0.00068 0.00329 -0.00276
O3 0.00391 0.00324 0.00077
O4 0.00069 -0.00113 0.00060
O5 -0.00242 0.00574 -0.00282
O6 0.00090 -0.00170 -0.00396
O7 -0.01317 -0.00017 0.00742
O8 0.01293 0.02168 -0.01967
O9 -0.00239 0.00112 -0.00390
O10 -0.00008 0.00235 0.00156
O11 0.00160 -0.00266 0.00218
O12 0.00212 0.00042 0.00019
O13 0.01251 0.01321 0.01465
O14 0.01322 -0.14801 -0.11976
O15 0.00230 -0.00018 0.00069
O16 0.00055 -0.00176 0.00275
O17 0.00072 -0.00099 0.00073
O18 0.00016 -0.00073 0.00052
O19 0.00016 -0.00129 -0.00056
O20 0.00373 -0.00717 0.01541
O21 -0.00488 0.00239 0.00200
O22 0.00279 -0.00167 -0.00001
O23 -0.00278 -0.00009 0.00079
O24 -0.00271 0.00012 -0.00182
O25 0.00185 0.00080 0.00622
O26 0.00109 -0.00177 -0.00086
O27 -0.00528 -0.00596 -0.00344
O28 -0.00021 0.00229 0.00353
O29 -0.00082 -0.00112 0.00039
O30 -0.00140 0.00072 -0.00502
O31 0.00508 0.00339 0.00090
O32 0.00369 0.00745 -0.00291
O33 -0.00134 0.00072 0.00109
O34 -0.00351 0.00420 0.01094
O35 -0.00442 -0.00153 -0.00233
O36 0.00097 0.00209 -0.00017
O37 -0.00332 -0.02228 -0.00010
O38 0.00737 0.02385 0.01951
O39 -0.01107 0.01954 0.00509
O40 0.00374 0.00321 -0.00029
O41 -0.00207 -0.00066 0.00097
O42 -0.00037 0.00230 0.00512

O14 moved by -0.00254 -0.01478 0.00002
V1 0.00245 0.00085 -0.00132
V2 -0.00003 -0.02917 0.02848
V3 -0.00104 0.00055 0.00511
V4 0.00050 -0.00783 0.00209
V5 -0.00792 0.00258 0.00389
V6 0.00564 -0.00467 0.00983
V7 -0.00016 0.00435 0.00161
V8 -0.00061 0.00007 0.00026
V9 -0.00684 0.00637 0.00354
V10 0.00862 -0.00663 -0.00141
V11 -0.00434 -0.00078 -0.00271
V12 0.00002 0.01277 -0.00378
Sn1 -0.00245 0.00310 -0.00802
Sn2 0.00290 0.00809 0.00003
Nb1 0.02167 -0.08436 -0.10502
Nb2 -0.00630 0.01072 -0.00166
Nb3 -0.00459 -0.01091 -0.00227
Nb4 0.00048 0.00031 0.00644
O1 0.00618 -0.00836 -0.00074
O2 0.00010 -0.00178 -0.00180
O3 0.00339 -0.00108 0.00143
O4 0.00116 -0.00271 -0.00288
O5 0.00101 -0.00535 0.00316
O6 -0.00200 0.00051 0.00132
O7 0.00835 0.00349 -0.00469
O8 -0.00633 -0.01705 0.01891
O9 -0.00178 0.00223 -0.00349
O10 0.00089 0.00499 -0.00108
O11 0.00063 0.00186 0.00226
O12 0.00182 0.00006 -0.00060
O13 -0.01760 -0.01237 -0.01220
O14 -0.01318 0.15326 0.11781
O15 0.00207 -0.00084 -0.00043
O16 -0.00089 0.00051 -0.00281
O17 0.00219 0.00020 0.00042
O18 0.00025 -0.00099 -0.00088
O19 0.00018 -0.00063 -0.00118
O20 -0.00224 0.00663 -0.01494
O21 -0.00732 0.00212 -0.00051
O22 0.00151 -0.00175 -0.00184
O23 -0.00240 -0.00083 -0.00199
O24 0.00121 0.00241 0.00172
O25 0.00128 -0.00016 -0.00251
O26 0.00061 -0.00038 0.00042
O27 0.00132 0.00547 0.00541
O28 0.00076 0.00116 -0.00301
O29 0.00349 -0.00119 0.00094
O30 0.00009 -0.00336 0.00246
O31 0.00282 -0.00022 0.00172
O32 -0.00127 -0.01031 0.00226
O33 0.00053 -0.00225 -0.00288
O34 0.00265 -0.00704 -0.00837
O35 0.00111 0.00500 0.00401
O36 0.00223 0.00138 -0.00003
O37 -0.00169 0.02600 -0.00239
O38 -0.00636 -0.01960 -0.02010
O39 0.01074 -0.01980 -0.00274
O40 -0.00216 -0.00481 -0.00083
O41 -0.00053 -0.00113 -0.00174
O42 -0.00084 0.00131 -0.00260

O14 moved by 0.00292 0.00331 0.01434
V1 0.01264 0.00427 0.01040
V2 -0.00075 0.02728 0.01313
V3 -0.00191 0.00263 -0.01135
V4 -0.00694 0.01729 -0.01903
V5 -0.00596 0.00325 -0.01126
V6 0.00210 0.00317 -0.04017
V7 -0.00043 0.00503 -0.01148
V8 0.00225 0.00660 -0.00129
V9 0.00454 -0.01562 0.00143
V10 0.00698 -0.00064 0.00908
V11 0.01752 0.04066 -0.00696
V12 0.00103 -0.02749 0.03379
Sn1 -0.00209 0.00971 0.01605
Sn2 -0.00472 -0.01861 0.00259
Nb1 -0.05217 0.10640 0.26342
Nb2 0.00127 -0.00375 0.01115
Nb3 0.00654 -0.00226 -0.00106
Nb4 0.00508 -0.01311 -0.03504
O1 -0.00569 0.00338 -0.00263
O2 -0.00088 -0.00105 0.00246
O3 -0.00052 0.00038 -0.00133
O4 0.00012 0.00043 0.00418
O5 -0.00284 0.00696 -0.01188
O6 -0.00121 0.00130 -0.02268
O7 -0.04732 0.00531 0.02168
O8 -0.01292 -0.03165 0.00535
O9 -0.00185 0.00846 -0.00964
O10 -0.00161 -0.00205 0.00648
O11 0.00185 -0.00631 0.00712
O12 0.00199 0.00021 0.00194
O13 0.04376 0.03458 0.01634
O14 0.05155 -0.15816 -0.47493
O15 0.00437 -0.00027 0.00249
O16 0.00382 -0.00826 0.01734
O17 -0.00057 -0.00332 0.00352
O18 -0.00028 -0.00007 0.00577
O19 0.00174 -0.00468 0.00398
O20 0.01062 -0.02741 0.05335
O21 -0.00052 0.00288 0.00618
O22 0.00320 -0.00111 0.00389
O23 -0.00336 -0.00197 0.00545
O24 0.00288 -0.00520 0.00301
O25 0.00231 0.00214 0.01594
O26 0.00188 -0.00511 -0.00180
O27 0.03822 -0.01961 0.01838
O28 -0.00297 0.00661 0.01806
O29 -0.00669 -0.00173 0.00024
O30 -0.00251 0.00273 -0.01316
O31 0.00538 0.00135 -0.00049
O32 0.00287 -0.00871 -0.01528
O33 -0.00129 -0.00099 0.00481
O34 -0.01824 0.02621 0.05355
O35 -0.03826 0.00045 -0.00332
O36 0.00142 0.00500 -0.00073
O37 -0.01909 -0.06340 0.03837
O38 0.01823 0.06392 0.01025
O39 -0.01108 0.02309 -0.01776
O40 0.00474 0.00454 -0.00244
O41 -0.00467 0.00092 0.00651
O42 -0.00154 0.00541 0.01810

O14 moved by -0.00292 -0.00331 -0.01434
V1 -0.02009 -0.01028 -0.01286
V2 0.00740 -0.03245 -0.02194
V3 -0.00040 -0.00157 0.01598
V4 0.00564 -0.02264 0.01712
V5 -0.00941 0.00229 0.01513
V6 0.00843 -0.00993 0.04291
V7 0.00058 0.00186 0.01258
V8 -0.00157 -0.00767 0.00505
V9 -0.01100 0.01564 -0.00250
V10 0.00249 -0.00248 -0.00946
V11 -0.01874 -0.03169 0.00619
V12 -0.00003 0.02680 -0.03388
Sn1 0.00305 -0.00975 -0.01661
Sn2 0.00665 0.01941 -0.00183
Nb1 0.04337 -0.10653 -0.24229
Nb2 -0.00570 0.01544 -0.01022
Nb3 -0.00848 -0.00927 -0.00480
Nb4 -0.00188 0.00847 0.03168
O1 0.00657 -0.00718 0.00289
O2 0.00034 0.00245 -0.00690
O3 0.00782 0.00176 0.00358
O4 0.00173 -0.00430 -0.00643
O5 0.00148 -0.00669 0.01234
O6 -0.00004 -0.00258 0.02045
O7 0.04472 -0.00218 -0.01963
O8 0.01933 0.03593 -0.00518
O9 -0.00229 -0.00528 0.00246
O10 0.00240 0.00930 -0.00602
O11 0.00037 0.00571 -0.00265
O12 0.00194 0.00027 -0.00237
O13 -0.04861 -0.03370 -0.01428
O14 -0.04405 0.15253 0.46166
O15 0.00000 -0.00077 -0.00227
O16 -0.00421 0.00709 -0.01757
O17 0.00357 0.00261 -0.00239
O18 0.00070 -0.00168 -0.00626
O19 -0.00140 0.00278 -0.00569
O20 -0.00937 0.02745 -0.05439
O21 -0.01159 0.00161 -0.00476
O22 0.00107 -0.00227 -0.00578
O23 -0.00183 0.00098 -0.00672
O24 -0.00450 0.00786 -0.00331
O25 0.00083 -0.00151 -0.01244
O26 -0.00016 0.00301 0.00134
O27 -0.04280 0.01971 -0.01639
O28 0.00361 -0.00316 -0.01766
O29 0.00927 -0.00054 0.00107
O30 0.00121 -0.00540 0.01066
O31 0.00248 0.00181 0.00308
O32 -0.00034 0.00675 0.01493
O33 0.00048 -0.00056 -0.00675
O34 0.01709 -0.02848 -0.05033
O35 0.03535 0.00279 0.00465
O36 0.00184 -0.00156 0.00049
O37 0.01408 0.06680 -0.04062
O38 -0.01790 -0.06196 -0.01039
O39 0.01124 -0.02415 0.01940
O40 -0.00320 -0.00624 0.00140
O41 0.00208 -0.00271 -0.00736
O42 0.00036 -0.00191 -0.01605

O15 moved by 0.01500 0.00000 0.00000
V1 -0.01233 0.01796 -0.01238
V2 0.00582 -0.00244 -0.00231
V3 -0.07187 -0.04862 -0.02599
V4 0.02038 -0.01413 -0.00917
V5 -0.01641 -0.00423 0.00349
V6 0.01231 0.01470 -0.00282
V7 0.42792 -0.11396 -0.01832
V8 -0.00410 0.00585 0.00971
V9 -0.00674 0.00031 -0.00219
V10 0.00372 -0.00192 0.00308
V11 -0.00342 0.00709 -0.01631
V12 0.01049 -0.01144 -0.01346
Sn1 0.00435 -0.00235 0.01056
Sn2 0.00236 0.00056 -0.00104
Nb1 0.00073 -0.00461 -0.00723
Nb2 -0.00834 0.00306 0.01328
Nb3 -0.00514 -0.00101 0.00298
Nb4 0.00380 -0.03143 0.02287
O1 0.00531 -0.00105 0.00073
O2 0.01341 -0.01835 0.06222
O3 0.01070 0.00229 0.00063
O4 0.02520 -0.00535 -0.01850
O5 -0.00093 0.00000 0.00519
O6 0.00118 -0.00358 -0.00037
O7 -0.00076 0.00203 0.00212
O8 -0.00307 -0.00178 -0.00012
O9 -0.00150 0.00193 -0.00581
O10 0.01858 -0.02495 0.01707
O11 0.00374 -0.00254 -0.00039
O12 0.07799 0.02276 0.00584
O13 -0.00437 -0.00013 0.00121
O14 -0.00108 0.00243 0.00231
O15 -0.55618 0.10670 0.00479
O16 0.00782 0.01571 0.02626
O17 -0.00632 -0.01979 -0.00499
O18 0.00605 -0.00764 -0.02202
O19 0.00914 0.04282 -0.01146
O20 -0.00171 0.00271 0.00074
O21 -0.01598 0.00198 0.00118
O22 0.00429 -0.00168 -0.00112
O23 0.03461 0.06499 -0.02490
O24 -0.00063 0.00118 -0.00097
O25 -0.00240 0.00528 0.00133
O26 -0.00127 -0.00130 -0.00022
O27 -0.00290 0.00120 -0.00019
O28 0.00286 -0.00344 -0.00445
O29 0.00605 -0.00197 0.00116
O30 -0.00019 -0.00116 -0.00326
O31 0.00382 0.00435 0.00353
O32 -0.00019 0.00047 0.00616
O33 0.00156 -0.00184 0.00000
O34 0.00017 -0.00307 0.00602
O35 0.00073 0.00156 0.00086
O36 0.00381 0.00285 0.00007
O37 -0.00365 -0.00184 0.00195
O38 -0.00121 0.00341 0.00092
O39 0.00020 -0.00050 0.00196
O40 -0.00507 -0.00094 -0.00430
O41 0.00816 0.00322 0.00031
O42 0.00054 -0.00033 -0.00623

O15 moved by -0.01500 0.00000 0.00000
V1 0.00495 -0.02411 0.01020
V2 0.00081 -0.00205 0.00253
V3 0.06624 0.04952 0.03059
V4 -0.02219 0.00892 0.00717
V5 0.00129 0.01016 0.00034
V6 -0.00255 -0.02178 0.00525
V7 -0.38641 0.10679 0.01765
V8 0.00490 -0.00695 -0.00648
V9 0.00038 -0.00047 0.00086
V10 0.00595 -0.00139 -0.00372
V11 0.00220 0.00210 0.01535
V12 -0.00920 0.01018 0.01502
Sn1 -0.00338 0.00190 -0.01076
Sn2 -0.00048 0.00005 0.00172
Nb1 -0.00063 -0.00706 0.00351
Nb2 0.00375 0.00854 -0.01275
Nb3 0.00408 -0.01005 -0.00834
Nb4 -0.00026 0.02668 -0.02698
O1 -0.00459 -0.00280 -0.00056
O2 -0.01447 0.01975 -0.06585
O3 -0.00346 -0.00018 0.00163
O4 -0.02435 0.00201 0.01767
O5 -0.00052 0.00047 -0.00484
O6 -0.00230 0.00239 -0.00227
O7 -0.00419 0.00125 0.00054
O8 0.00945 0.00583 -0.00011
O9 -0.00266 0.00145 -0.00153
O10 -0.01804 0.03353 -0.01736
O11 -0.00156 0.00174 0.00488
O12 -0.07493 -0.02348 -0.00669
O13 -0.00080 0.00087 0.00090
O14 0.00017 0.00196 -0.00241
O15 0.52538 -0.09381 -0.00379
O16 -0.00792 -0.01707 -0.02653
O17 0.00888 0.01937 0.00626
O18 -0.00603 0.00615 0.02195
O19 -0.00829 -0.04563 0.00998
O20 0.00317 -0.00313 -0.00030
O21 0.00412 0.00216 0.00044
O22 0.00001 -0.00177 -0.00079
O23 -0.03951 -0.06505 0.02365
O24 -0.00087 0.00126 0.00093
O25 0.00555 -0.00465 0.00235
O26 0.00305 -0.00079 -0.00020
O27 -0.00120 -0.00168 0.00206
O28 -0.00226 0.00687 0.00501
O29 -0.00345 -0.00033 0.00017
O30 -0.00111 -0.00151 0.00079
O31 0.00410 -0.00118 -0.00094
O32 0.00276 -0.00302 -0.00699
O33 -0.00242 0.00036 -0.00189
O34 -0.00107 0.00033 -0.00343
O35 -0.00426 0.00192 0.00085
O36 -0.00064 0.00064 -0.00027
O37 -0.00142 0.00550 -0.00427
O38 0.00236 0.00111 -0.00096
O39 -0.00029 -0.00011 0.00006
O40 0.00681 -0.00061 0.00309
O41 -0.01082 -0.00504 -0.00106
O42 -0.00177 0.00393 0.00871

O15 moved by 0.00254 0.01478 -0.00002
V1 -0.00337 -0.00398 -0.00008
V2 0.00196 -0.00616 0.00051
V3 0.01116 0.01139 0.00036
V4 -0.00187 -0.01062 -0.00610
V5 -0.00617 -0.00087 0.00148
V6 0.00583 -0.00507 0.00233
V7 -0.05632 0.06309 -0.00141
V8 -0.00030 0.00079 0.00141
V9 -0.00344 -0.00151 -0.00066
V10 0.00480 -0.00165 0.00077
V11 -0.00120 0.00691 -0.00579
V12 0.00059 0.00038 -0.00196
Sn1 0.00095 -0.00071 0.00398
Sn2 0.00122 -0.00018 -0.00007
Nb1 -0.00013 -0.00507 -0.00197
Nb2 -0.00167 0.00711 0.00079
Nb3 -0.00026 -0.00856 -0.00484
Nb4 -0.00148 -0.01099 0.00242
O1 0.00061 -0.00219 -0.00001
O2 -0.00695 -0.00148 -0.00205
O3 0.00380 0.00068 0.00040
O4 -0.00054 -0.00532 -0.00298
O5 -0.00053 -0.00010 0.00025
O6 -0.00069 -0.00020 -0.00128
O7 -0.00215 0.00183 0.00136
O8 0.00301 0.00294 -0.00049
O9 -0.00232 0.00095 -0.00331
O10 -0.00513 0.00355 -0.00281
O11 0.00087 0.00079 0.00097
O12 0.01335 0.00457 0.00047
O13 -0.00271 0.00058 0.00093
O14 -0.00047 0.00256 0.00055
O15 0.01131 -0.12454 0.00642
O16 0.00784 0.00758 0.01573
O17 -0.00973 0.01539 0.00436
O18 -0.00069 -0.00286 -0.00002
O19 0.01770 0.02832 -0.00983
O20 0.00016 0.00266 -0.00136
O21 -0.00485 0.01060 -0.00400
O22 0.00318 0.00067 -0.00026
O23 0.02062 -0.00012 -0.00561
O24 -0.00076 0.00081 -0.00003
O25 0.00088 0.00397 0.00265
O26 0.00054 -0.00103 0.00004
O27 -0.00148 0.00136 0.00074
O28 -0.00154 0.00512 0.00255
O29 0.00253 -0.00156 0.00083
O30 -0.00062 -0.00127 -0.00126
O31 0.00438 0.00266 0.00205
O32 0.00100 -0.00087 0.00090
O33 -0.00026 -0.00081 0.00002
O34 -0.00057 -0.00062 -0.00053
O35 -0.00151 0.00168 0.00075
O36 0.00165 0.00209 -0.00007
O37 -0.00315 -0.00031 -0.00044
O38 0.00291 0.00582 0.00335
O39 -0.00006 -0.00013 0.00083
O40 0.00026 -0.00175 -0.00063
O41 0.00040 0.00220 0.00018
O42 -0.00063 0.00154 -0.00047

O15 moved by -0.00254 -0.01478 0.00002
V1 -0.00410 -0.00234 -0.00206
V2 0.00451 0.00145 -0.00032
V3 -0.01364 -0.01016 0.00411
V4 0.00049 0.00552 0.00402
V5 -0.00924 0.00637 0.00225
V6 0.00471 -0.00165 0.00016
V7 0.05267 -0.05493 0.00243
V8 0.00097 -0.00170 0.00205
V9 -0.00293 0.00137 -0.00067
V10 0.00483 -0.00170 -0.00139
V11 0.00004 0.00231 0.00489
V12 0.00050 -0.00152 0.00337
Sn1 0.00014 0.00030 -0.00406
Sn2 0.00067 0.00082 0.00077
Nb1 0.00025 -0.00665 -0.00179
Nb2 -0.00284 0.00449 0.00037
Nb3 -0.00080 -0.00252 -0.00058
Nb4 0.00477 0.00620 -0.00651
O1 0.00024 -0.00168 0.00014
O2 0.00636 0.00315 -0.00269
O3 0.00347 0.00150 0.00179
O4 0.00247 0.00149 0.00074
O5 -0.00090 0.00056 0.00003
O6 -0.00044 -0.00095 -0.00140
O7 -0.00268 0.00143 0.00130
O8 0.00338 0.00115 0.00026
O9 -0.00187 0.00233 -0.00405
O10 0.00601 0.00366 0.00333
O11 0.00133 -0.00153 0.00349
O12 -0.00958 -0.00398 -0.00084
O13 -0.00246 0.00018 0.00119
O14 -0.00044 0.00186 -0.00058
O15 -0.00283 0.12316 -0.00583
O16 -0.00840 -0.00903 -0.01618
O17 0.01322 -0.01669 -0.00333
O18 0.00101 0.00121 -0.00015
O19 -0.01804 -0.03134 0.00855
O20 0.00128 -0.00306 0.00174
O21 -0.00726 -0.00577 0.00525
O22 0.00111 -0.00408 -0.00161
O23 -0.02541 -0.00080 0.00443
O24 -0.00073 0.00168 -0.00005
O25 0.00226 -0.00333 0.00103
O26 0.00117 -0.00112 -0.00049
O27 -0.00263 -0.00178 0.00111
O28 0.00203 -0.00155 -0.00198
O29 0.00010 -0.00074 0.00050
O30 -0.00070 -0.00136 -0.00134
O31 0.00352 0.00051 0.00054
O32 0.00158 -0.00168 -0.00177
O33 -0.00055 -0.00072 -0.00183
O34 -0.00035 -0.00214 0.00317
O35 -0.00201 0.00180 0.00096
O36 0.00154 0.00140 -0.00013
O37 -0.00195 0.00396 -0.00188
O38 -0.00159 -0.00105 -0.00315
O39 -0.00003 -0.00047 0.00118
O40 0.00137 0.00016 -0.00048
O41 -0.00301 -0.00399 -0.00093
O42 -0.00059 0.00207 0.00297

O15 moved by 0.00292 0.00331 0.01434
V1 -0.00587 0.00540 -0.00729
V2 0.00213 -0.00566 -0.00049
V3 -0.00965 -0.00273 0.01427
V4 0.00034 -0.00767 0.00140
V5 -0.00736 0.00234 0.00505
V6 0.00840 0.00017 0.00319
V7 0.02872 -0.00028 0.03623
V8 0.00087 -0.00402 -0.00495
V9 -0.00425 -0.00098 -0.00255
V10 0.00527 -0.00010 -0.00100
V11 -0.00235 0.00662 -0.01008
V12 0.00141 -0.00425 -0.00813
Sn1 0.00192 0.00109 0.00031
Sn2 0.00107 -0.00111 -0.00135
Nb1 0.00036 -0.00442 -0.00586
Nb2 -0.00267 0.00488 -0.00160
Nb3 -0.00125 -0.00578 -0.00208
Nb4 0.00191 -0.00935 0.00635
O1 0.00160 -0.00169 0.00073
O2 0.02715 -0.01306 0.01801
O3 0.00626 0.00104 0.00176
O4 -0.00548 -0.00438 -0.00440
O5 -0.00060 0.00008 0.00254
O6 0.00014 -0.00198 0.00077
O7 -0.00143 0.00175 0.00153
O8 0.00134 0.00091 0.00017
O9 -0.00210 0.00182 -0.00365
O10 0.01132 -0.00698 0.00474
O11 0.00157 -0.00098 0.00054
O12 0.01965 0.00244 0.00038
O13 -0.00300 0.00015 0.00131
O14 -0.00080 0.00291 0.00276
O15 -0.07503 -0.00753 -0.08011
O16 0.01120 0.01582 0.01949
O17 -0.00561 0.00455 -0.00104
O18 -0.01367 0.00460 0.01179
O19 -0.00076 -0.00028 -0.00756
O20 0.00011 0.00199 -0.00197
O21 -0.00835 -0.00057 0.00122
O22 0.00247 -0.00147 -0.00177
O23 0.00866 0.01372 -0.01014
O24 -0.00124 -0.00122 0.00113
O25 0.00077 0.00177 0.00105
O26 0.00282 0.00090 0.00109
O27 -0.00229 0.00016 0.00088
O28 -0.00010 0.00213 -0.00177
O29 0.00227 -0.00153 0.00121
O30 -0.00086 -0.00119 0.00125
O31 0.00455 0.00366 0.00294
O32 0.00040 0.00023 0.00405
O33 -0.00062 0.00060 -0.00139
O34 -0.00047 -0.00149 0.00231
O35 -0.00140 0.00163 0.00113
O36 0.00230 0.00227 0.00028
O37 -0.00324 -0.00134 0.00077
O38 0.00297 0.00730 0.00370
O39 0.00000 -0.00056 0.00252
O40 0.00028 -0.00115 0.00215
O41 0.00052 -0.00018 -0.00057
O42 -0.00031 0.00100 -0.00119

O15 moved by -0.00292 -0.00331 -0.01434
V1 -0.00160 -0.01165 0.00512
V2 0.00434 0.00095 0.00072
V3 0.00774 0.00377 -0.00948
V4 -0.00174 0.00264 -0.00356
V5 -0.00799 0.00317 -0.00134
V6 0.00210 -0.00705 -0.00069
V7 -0.03237 0.00785 -0.03572
V8 -0.00022 0.00316 0.00847
V9 -0.00211 0.00085 0.00122
V10 0.00436 -0.00327 0.00035
V11 0.00120 0.00259 0.00920
V12 -0.00032 0.00307 0.00957
Sn1 -0.00082 -0.00148 -0.00039
Sn2 0.00082 0.00178 0.00203
Nb1 -0.00023 -0.00732 0.00212
Nb2 -0.00183 0.00668 0.00272
Nb3 0.00017 -0.00530 -0.00328
Nb4 0.00141 0.00463 -0.01052
O1 -0.00077 -0.00218 -0.00060
O2 -0.02711 0.01424 -0.02245
O3 0.00103 0.00114 0.00044
O4 0.00721 0.00054 0.00217
O5 -0.00083 0.00038 -0.00227
O6 -0.00126 0.00081 -0.00343
O7 -0.00340 0.00151 0.00112
O8 0.00503 0.00317 -0.00040
O9 -0.00209 0.00148 -0.00373
O10 -0.01070 0.01453 -0.00427
O11 0.00064 0.00022 0.00390
O12 -0.01580 -0.00185 -0.00076
O13 -0.00216 0.00061 0.00082
O14 -0.00011 0.00150 -0.00282
O15 0.08262 0.00640 0.08107
O16 -0.01190 -0.01767 -0.02009
O17 0.00861 -0.00530 0.00229
O18 0.01443 -0.00636 -0.01235
O19 0.00120 -0.00147 0.00578
O20 0.00133 -0.00238 0.00232
O21 -0.00379 0.00509 0.00029
O22 0.00182 -0.00192 -0.00008
O23 -0.01397 -0.01496 0.00900
O24 -0.00024 0.00374 -0.00122
O25 0.00237 -0.00116 0.00267
O26 -0.00115 -0.00309 -0.00156
O27 -0.00183 -0.00058 0.00097
O28 0.00064 0.00134 0.00230
O29 0.00035 -0.00077 0.00012
O30 -0.00045 -0.00145 -0.00385
O31 0.00334 -0.00052 -0.00036
O32 0.00218 -0.00278 -0.00491
O33 -0.00019 -0.00216 -0.00039
O34 -0.00045 -0.00127 0.00035
O35 -0.00213 0.00184 0.00058
O36 0.00089 0.00121 -0.00048
O37 -0.00185 0.00502 -0.00311
O38 -0.00163 -0.00247 -0.00349
O39 -0.00010 -0.00004 -0.00050
O40 0.00137 -0.00046 -0.00312
O41 -0.00315 -0.00160 -0.00019
O42 -0.00092 0.00264 0.00376

O16 moved by 0.01500 0.00000 0.00000
V1 -0.00506 -0.00344 -0.00360
V2 0.00373 0.00021 -0.01010
V3 0.01708 -0.00282 0.00840
V4 0.01839 -0.00934 -0.00301
V5 -0.01816 0.00060 0.00472
V6 0.00838 -0.00022 0.00260
V7 -0.01249 -0.00187 -0.00365
V8 -0.01534 -0.00433 0.00272
V9 -0.00879 -0.00222 -0.00101
V10 0.00366 -0.00132 0.00042
V11 0.05178 -0.00581 0.02626
V12 0.00287 -0.00266 -0.00741
Sn1 0.00068 -0.00125 -0.00224
Sn2 0.00497 0.00162 0.00552
Nb1 0.00098 -0.00256 -0.00654
Nb2 -0.00215 0.00498 0.00311
Nb3 -0.00134 -0.00368 -0.00368
Nb4 0.00012 0.00274 0.00125
O1 0.00019 -0.00204 0.00010
O2 0.00082 0.00051 0.00248
O3 0.00425 0.00217 0.00157
O4 0.00298 -0.00647 -0.01280
O5 -0.00162 0.00112 0.00109
O6 -0.00038 -0.00073 -0.00061
O7 -0.00090 0.00125 0.00215
O8 0.00338 0.00236 0.00099
O9 -0.00219 0.00021 -0.00320
O10 -0.00034 -0.00556 -0.00099
O11 0.00224 -0.00074 0.00352
O12 0.02272 -0.00050 -0.00963
O13 -0.00347 0.00005 0.00070
O14 -0.00122 0.00308 0.00418
O15 0.01000 0.00642 0.00904
O16 -0.13385 0.03807 -0.05701
O17 0.02376 -0.00192 0.01136
O18 0.00384 -0.00138 -0.00353
O19 -0.00693 0.00385 -0.00107
O20 0.00384 -0.01328 0.01256
O21 -0.00965 0.00194 0.00028
O22 0.00484 0.00724 -0.00467
O23 -0.00118 0.00102 -0.00153
O24 0.00012 0.00189 -0.00038
O25 0.00304 -0.00703 -0.00147
O26 0.01051 -0.00065 -0.01189
O27 -0.00268 -0.00031 0.00157
O28 0.00031 0.00113 -0.00087
O29 0.01707 -0.00837 0.02463
O30 0.00067 -0.00085 -0.00218
O31 0.00297 0.01228 0.00892
O32 -0.00151 0.00179 0.01467
O33 0.00201 -0.00067 -0.00208
O34 -0.00012 -0.00134 0.00103
O35 -0.00036 0.00125 0.00093
O36 0.00349 0.00200 -0.00037
O37 -0.00855 -0.00474 -0.00330
O38 -0.00021 -0.00122 0.00232
O39 0.00035 -0.00001 0.00175
O40 0.00136 0.00002 0.00008
O41 0.00105 -0.00105 -0.00057
O42 0.00002 0.00060 -0.00148

O16 moved by -0.01500 0.00000 0.00000
V1 -0.00244 -0.00278 0.00137
V2 0.00279 -0.00489 0.01024
V3 -0.01934 0.00407 -0.00335
V4 -0.01989 0.00384 0.00109
V5 0.00259 0.00510 -0.00096
V6 0.00218 -0.00663 -0.00008
V7 0.01279 0.00857 0.00462
V8 0.01610 0.00348 0.00083
V9 0.00232 0.00206 -0.00030
V10 0.00594 -0.00206 -0.00103
V11 -0.05226 0.01486 -0.02659
V12 -0.00173 0.00141 0.00864
Sn1 0.00044 0.00087 0.00213
Sn2 -0.00302 -0.00099 -0.00481
Nb1 -0.00087 -0.00904 0.00267
Nb2 -0.00238 0.00660 -0.00197
Nb3 0.00024 -0.00736 -0.00172
Nb4 0.00321 -0.00758 -0.00528
O1 0.00064 -0.00183 0.00004
O2 -0.00141 0.00100 -0.00690
O3 0.00305 0.00001 0.00064
O4 -0.00119 0.00269 0.01063
O5 0.00019 -0.00066 -0.00077
O6 -0.00074 -0.00044 -0.00204
O7 -0.00394 0.00201 0.00051
O8 0.00299 0.00170 -0.00120
O9 -0.00199 0.00307 -0.00417
O10 0.00119 0.01292 0.00148
O11 0.00000 -0.00005 0.00098
O12 -0.01945 0.00106 0.00961
O13 -0.00174 0.00069 0.00141
O14 0.00030 0.00134 -0.00415
O15 -0.00576 -0.00737 -0.00873
O16 0.13306 -0.03901 0.05550
O17 -0.02023 0.00099 -0.00988
O18 -0.00336 -0.00033 0.00313
O19 0.00725 -0.00571 -0.00087
O20 -0.00237 0.01282 -0.01207
O21 -0.00255 0.00257 0.00121
O22 -0.00045 -0.01075 0.00284
O23 -0.00399 -0.00193 0.00033
O24 -0.00160 0.00065 0.00028
O25 0.00011 0.00757 0.00514
O26 -0.00875 -0.00152 0.01125
O27 -0.00143 -0.00010 0.00028
O28 0.00025 0.00232 0.00141
O29 -0.01471 0.00635 -0.02401
O30 -0.00196 -0.00180 -0.00040
O31 0.00503 -0.00900 -0.00624
O32 0.00404 -0.00428 -0.01535
O33 -0.00278 -0.00089 0.00026
O34 -0.00079 -0.00142 0.00160
O35 -0.00311 0.00222 0.00079
O36 -0.00028 0.00149 0.00016
O37 0.00339 0.00814 0.00120
O38 0.00148 0.00593 -0.00217
O39 -0.00043 -0.00061 0.00029
O40 0.00027 -0.00160 -0.00118
O41 -0.00364 -0.00076 -0.00019
O42 -0.00125 0.00301 0.00397

O16 moved by 0.00254 0.01478 -0.00002
V1 -0.00342 -0.00030 0.00142
V2 0.00335 -0.00611 0.01487
V3 -0.00373 0.01303 -0.01122
V4 -0.01208 0.03201 -0.00891
V5 -0.01427 0.00773 0.00332
V6 -0.00122 -0.01934 -0.00077
V7 -0.00695 0.01286 0.00010
V8 0.00619 0.00728 0.00220
V9 -0.00502 -0.00230 -0.00296
V10 0.00579 -0.00371 -0.00061
V11 -0.00423 0.03926 -0.00886
V12 -0.00065 0.00086 0.00684
Sn1 0.00059 0.00079 0.00386
Sn2 0.00190 -0.00123 -0.00719
Nb1 0.00031 -0.01762 0.00877
Nb2 -0.00260 0.00693 -0.00234
Nb3 0.00043 -0.00923 0.00008
Nb4 0.00235 -0.01479 -0.00470
O1 0.00076 -0.00188 -0.00004
O2 0.00005 -0.00147 -0.00174
O3 0.00348 -0.00041 0.00044
O4 0.00006 0.00411 0.01186
O5 -0.00031 -0.00101 0.00017
O6 -0.00064 -0.00035 -0.00295
O7 -0.00410 0.00229 0.00026
O8 0.00229 0.00147 -0.00160
O9 -0.00181 0.00388 -0.00457
O10 -0.00205 0.02810 0.00332
O11 0.00024 0.00045 -0.00248
O12 -0.00066 -0.00643 -0.00068
O13 -0.00017 0.00284 0.00174
O14 0.00077 0.00097 -0.00717
O15 0.01980 0.00627 0.01449
O16 0.01448 -0.15911 0.04597
O17 -0.01283 -0.00746 -0.00389
O18 0.00095 -0.00233 -0.00065
O19 0.00314 -0.00986 -0.01163
O20 -0.00299 0.01833 -0.01641
O21 -0.00132 0.00359 0.00162
O22 0.02610 0.02089 -0.00943
O23 -0.00216 0.00318 -0.00162
O24 -0.00099 0.00167 -0.00013
O25 -0.00276 0.01052 0.00680
O26 -0.00202 -0.00597 0.00265
O27 -0.00151 0.00015 -0.00009
O28 0.00049 0.00381 0.00115
O29 -0.01023 -0.00190 -0.00416
O30 -0.00049 -0.00314 -0.00093
O31 0.01043 0.00570 0.01779
O32 0.00379 -0.00394 -0.01486
O33 0.00054 -0.00376 0.00339
O34 -0.00109 0.00089 0.00124
O35 -0.00432 0.00242 0.00069
O36 0.00115 0.00211 0.00086
O37 -0.00153 0.02474 -0.02560
O38 0.00167 0.00702 -0.00231
O39 -0.00130 0.00229 0.00025
O40 0.00004 -0.00219 -0.00116
O41 -0.00049 0.00364 0.00072
O42 -0.00123 0.00379 0.00483

O16 moved by -0.00254 -0.01478 0.00002
V1 -0.00407 -0.00595 -0.00370
V2 0.00315 0.00148 -0.01489
V3 0.00106 -0.01199 0.01656
V4 0.01263 -0.03970 0.00888
V5 -0.00106 -0.00229 0.00049
V6 0.01171 0.01252 0.00334
V7 0.00703 -0.00610 0.00093
V8 -0.00565 -0.00822 0.00134
V9 -0.00145 0.00205 0.00163
V10 0.00384 0.00042 0.00000
V11 0.00330 -0.03068 0.00892
V12 0.00181 -0.00213 -0.00575
Sn1 0.00051 -0.00119 -0.00402
Sn2 0.00007 0.00178 0.00796
Nb1 -0.00016 0.00604 -0.01262
Nb2 -0.00192 0.00466 0.00340
Nb3 -0.00153 -0.00180 -0.00557
Nb4 0.00094 0.01005 0.00075
O1 0.00007 -0.00199 0.00019
O2 -0.00063 0.00297 -0.00266
O3 0.00383 0.00260 0.00179
O4 0.00179 -0.00783 -0.01409
O5 -0.00114 0.00149 0.00019
O6 -0.00048 -0.00082 0.00035
O7 -0.00072 0.00097 0.00242
O8 0.00408 0.00261 0.00140
O9 -0.00238 -0.00063 -0.00276
O10 0.00266 -0.02029 -0.00277
O11 0.00198 -0.00124 0.00703
O12 0.00476 0.00692 0.00019
O13 -0.00502 -0.00209 0.00037
O14 -0.00169 0.00345 0.00722
O15 -0.01512 -0.00712 -0.01389
O16 -0.01636 0.16122 -0.05029
O17 0.01600 0.00684 0.00518
O18 -0.00049 0.00061 0.00019
O19 -0.00288 0.00828 0.00971
O20 0.00452 -0.01902 0.01705
O21 -0.01083 0.00089 -0.00014
O22 -0.02255 -0.02506 0.00785
O23 -0.00301 -0.00413 0.00042
O24 -0.00049 0.00076 0.00007
O25 0.00596 -0.01007 -0.00330
O26 0.00354 0.00391 -0.00296
O27 -0.00259 -0.00056 0.00197
O28 0.00007 -0.00035 -0.00055
O29 0.01325 -0.00056 0.00553
O30 -0.00081 0.00054 -0.00162
O31 -0.00262 -0.00248 -0.01544
O32 -0.00131 0.00154 0.01444
O33 -0.00134 0.00233 -0.00531
O34 0.00016 -0.00362 0.00132
O35 0.00082 0.00103 0.00103
O36 0.00208 0.00140 -0.00109
O37 -0.00361 -0.02110 0.02290
O38 -0.00041 -0.00238 0.00250
O39 0.00121 -0.00290 0.00179
O40 0.00162 0.00063 0.00008
O41 -0.00215 -0.00548 -0.00150
O42 0.00003 -0.00022 -0.00243

O16 moved by 0.00292 0.00331 0.01434
V1 -0.00320 -0.00089 -0.01300
V2 0.00516 0.00394 -0.02345
V3 0.00784 -0.03054 -0.02373
V4 -0.01393 0.03041 0.02689
V5 -0.00841 0.01025 0.01339
V6 0.00110 -0.00854 0.01387
V7 -0.01729 -0.00500 0.00392
V8 -0.01668 -0.00410 0.01051
V9 -0.02223 -0.01147 -0.00160
V10 0.00352 0.00457 -0.00124
V11 0.03403 -0.00821 0.16618
V12 0.00370 -0.00754 -0.02552
Sn1 -0.00234 0.00134 -0.02070
Sn2 0.01284 -0.00945 0.00361
Nb1 -0.00064 0.01775 -0.02301
Nb2 -0.00272 0.00834 -0.02717
Nb3 0.00086 -0.00481 -0.01242
Nb4 0.00013 0.00033 0.01393
O1 -0.00386 -0.00168 0.00301
O2 -0.00027 -0.00019 0.01166
O3 0.00189 0.00150 0.00654
O4 -0.00191 0.01358 0.04112
O5 -0.00279 0.00227 0.00847
O6 -0.00027 -0.00245 0.00726
O7 -0.00341 0.00176 0.00384
O8 0.00540 0.00041 0.00408
O9 -0.00213 -0.00039 0.00086
O10 0.00046 0.02110 -0.00825
O11 0.00155 -0.00198 0.00722
O12 -0.01408 -0.00303 -0.00127
O13 -0.00669 -0.00161 0.00014
O14 -0.00279 0.00519 0.01617
O15 0.03276 0.01345 0.01697
O16 -0.06894 0.02251 -0.33290
O17 0.02543 0.00008 0.00374
O18 0.00641 -0.00453 -0.01662
O19 0.00107 -0.01549 0.04941
O20 0.00620 -0.02205 0.01432
O21 -0.00570 0.00124 -0.00191
O22 -0.00680 -0.00738 -0.00449
O23 -0.00004 0.00859 -0.00610
O24 -0.00038 -0.00478 0.00241
O25 0.00261 -0.00178 -0.01635
O26 -0.02125 0.00248 0.01223
O27 -0.00226 -0.00314 0.00428
O28 0.00018 0.00296 0.00283
O29 0.05892 -0.01330 0.00992
O30 0.00365 -0.00214 0.01147
O31 0.01763 0.04029 0.02793
O32 -0.00569 0.00790 0.03558
O33 0.00133 0.00610 -0.01122
O34 0.00027 0.00183 -0.00937
O35 0.00412 -0.00034 0.00184
O36 0.00596 0.00379 -0.00019
O37 -0.01648 -0.04786 0.01951
O38 -0.00063 -0.00466 0.00599
O39 0.00271 -0.00163 0.00716
O40 0.00745 0.00321 0.00545
O41 -0.00222 -0.00385 -0.00221
O42 0.00085 -0.00232 -0.01095

O16 moved by -0.00292 -0.00331 -0.01434
V1 -0.00429 -0.00530 0.01095
V2 0.00130 -0.00869 0.02397
V3 -0.01162 0.03327 0.03046
V4 0.01310 -0.03718 -0.02708
V5 -0.00729 -0.00458 -0.00962
V6 0.00952 0.00173 -0.01150
V7 0.01766 0.01196 -0.00283
V8 0.01817 0.00355 -0.00716
V9 0.01614 0.01148 0.00017
V10 0.00614 -0.00800 0.00056
V11 -0.03885 0.02210 -0.18634
V12 -0.00266 0.00636 0.02706
Sn1 0.00346 -0.00168 0.02070
Sn2 -0.01108 0.01006 -0.00324
Nb1 0.00074 -0.02978 0.01947
Nb2 -0.00178 0.00320 0.02837
Nb3 -0.00194 -0.00628 0.00726
Nb4 0.00325 -0.00546 -0.01801
O1 0.00472 -0.00218 -0.00290
O2 -0.00032 0.00166 -0.01626
O3 0.00534 0.00065 -0.00436
O4 0.00382 -0.01736 -0.04288
O5 0.00140 -0.00186 -0.00820
O6 -0.00085 0.00128 -0.01000
O7 -0.00141 0.00150 -0.00121
O8 0.00100 0.00364 -0.00433
O9 -0.00204 0.00379 -0.00829
O10 0.00040 -0.01410 0.00864
O11 0.00066 0.00121 -0.00290
O12 0.01812 0.00333 0.00065
O13 0.00158 0.00240 0.00201
O14 0.00191 -0.00083 -0.01640
O15 -0.02801 -0.01403 -0.01635
O16 0.07345 -0.02879 0.34712
O17 -0.02252 -0.00085 -0.00270
O18 -0.00619 0.00286 0.01654
O19 -0.00070 0.01302 -0.04992
O20 -0.00481 0.02182 -0.01425
O21 -0.00650 0.00331 0.00341
O22 0.01156 0.00439 0.00243
O23 -0.00514 -0.00945 0.00487
O24 -0.00114 0.00733 -0.00251
O25 0.00043 0.00272 0.02016
O26 0.02308 -0.00475 -0.01270
O27 -0.00188 0.00267 -0.00247
O28 0.00038 0.00047 -0.00244
O29 -0.05823 0.01132 -0.00847
O30 -0.00501 -0.00053 -0.01410
O31 -0.01010 -0.03812 -0.02580
O32 0.00833 -0.01053 -0.03689
O33 -0.00216 -0.00778 0.00963
O34 -0.00119 -0.00464 0.01221
O35 -0.00770 0.00385 -0.00012
O36 -0.00285 -0.00032 0.00001
O37 0.01180 0.05231 -0.02174
O38 0.00193 0.00949 -0.00593
O39 -0.00283 0.00103 -0.00518
O40 -0.00584 -0.00479 -0.00659
O41 -0.00034 0.00212 0.00147
O42 -0.00210 0.00601 0.01364

O17 moved by 0.01500 0.00000 0.00000
V1 -0.00080 -0.00213 -0.01162
V2 0.00618 -0.00709 0.01816
V3 -0.02198 0.01501 -0.00556
V4 0.08916 0.02800 0.00866
V5 -0.06074 0.03031 0.01257
V6 0.00380 -0.00122 0.00253
V7 0.02001 -0.03211 0.00142
V8 0.00243 -0.00403 0.01254
V9 -0.00661 0.00480 0.00389
V10 0.00364 -0.00385 -0.00213
V11 -0.00556 0.00823 -0.01984
V12 0.00434 -0.00553 -0.00282
Sn1 0.00073 -0.00186 0.00894
Sn2 0.00207 0.00349 -0.01023
Nb1 -0.00221 -0.00345 -0.00251
Nb2 -0.00282 0.00657 0.00096
Nb3 -0.00273 0.00323 -0.00808
Nb4 0.01240 -0.02415 0.00271
O1 -0.00036 -0.00126 0.00057
O2 -0.00045 0.00701 0.01242
O3 0.00660 0.00085 0.00075
O4 0.00138 -0.00254 -0.00027
O5 -0.00155 0.00116 0.00194
O6 -0.00050 -0.00178 0.00063
O7 -0.00877 0.00213 0.00016
O8 -0.00244 0.00026 -0.00243
O9 -0.00231 0.00009 -0.00204
O10 0.00080 0.00281 0.00021
O11 0.01684 -0.01176 0.02442
O12 0.05264 0.02589 0.00306
O13 -0.00276 0.00198 0.00262
O14 0.00009 0.00137 -0.00209
O15 -0.00529 -0.01091 -0.00341
O16 0.02170 -0.01872 0.02460
O17 -0.24855 -0.05102 -0.01363
O18 0.00018 0.00310 -0.01443
O19 0.02873 -0.02330 -0.01706
O20 -0.00143 0.02989 -0.01857
O21 -0.00296 0.00387 -0.00016
O22 0.08713 -0.01054 -0.00149
O23 0.00442 0.01601 -0.00696
O24 0.00017 0.00561 -0.00195
O25 0.00024 0.02425 0.02235
O26 -0.00498 -0.00363 0.00000
O27 0.00244 0.00012 0.00033
O28 0.00063 0.00059 -0.00009
O29 0.00865 -0.00242 0.00181
O30 0.00007 -0.00152 -0.00350
O31 0.00710 0.00321 0.00309
O32 0.00045 -0.00024 0.00288
O33 0.00659 -0.00135 -0.02292
O34 0.00008 -0.00244 0.00057
O35 0.00034 0.00150 0.00108
O36 -0.00113 0.00111 0.00039
O37 -0.00329 -0.00181 0.00090
O38 0.00153 0.00737 -0.00146
O39 0.00097 -0.00150 0.00038
O40 0.00026 -0.00214 -0.00150
O41 -0.00304 -0.00904 -0.00337
O42 -0.00153 0.00355 0.00262

O17 moved by -0.01500 0.00000 0.00000
V1 -0.00639 -0.00432 0.00958
V2 0.00031 0.00240 -0.01810
V3 0.01941 -0.01440 0.01010
V4 -0.10537 -0.04072 -0.01341
V5 0.04854 -0.02624 -0.00933
V6 0.00682 -0.00552 -0.00001
V7 -0.01830 0.04078 -0.00062
V8 -0.00155 0.00282 -0.00946
V9 0.00022 -0.00490 -0.00518
V10 0.00602 0.00056 0.00147
V11 0.00436 0.00092 0.01918
V12 -0.00329 0.00443 0.00428
Sn1 0.00024 0.00146 -0.00904
Sn2 -0.00017 -0.00292 0.01104
Nb1 0.00235 -0.00828 -0.00122
Nb2 -0.00166 0.00503 0.00014
Nb3 0.00164 -0.01417 0.00256
Nb4 -0.00922 0.01987 -0.00708
O1 0.00117 -0.00263 -0.00045
O2 -0.00037 -0.00559 -0.01731
O3 0.00062 0.00133 0.00147
O4 0.00045 -0.00122 -0.00185
O5 0.00013 -0.00070 -0.00167
O6 -0.00064 0.00065 -0.00328
O7 0.00393 0.00111 0.00250
O8 0.00882 0.00387 0.00203
O9 -0.00189 0.00316 -0.00528
O10 0.00000 0.00457 0.00027
O11 -0.01448 0.01083 -0.01935
O12 -0.04782 -0.02463 -0.00340
O13 -0.00240 -0.00124 -0.00051
O14 -0.00100 0.00306 0.00208
O15 0.00991 0.00976 0.00362
O16 -0.02229 0.01798 -0.02510
O17 0.26105 0.05837 0.01771
O18 -0.00009 -0.00497 0.01479
O19 -0.02903 0.02177 0.01579
O20 0.00316 -0.03058 0.01945
O21 -0.00918 0.00058 0.00166
O22 -0.08221 0.00686 -0.00052
O23 -0.01000 -0.01791 0.00621
O24 -0.00166 -0.00317 0.00190
O25 0.00343 -0.02389 -0.01905
O26 0.00676 0.00153 -0.00042
O27 -0.00651 -0.00054 0.00154
O28 -0.00008 0.00283 0.00064
O29 -0.00608 0.00013 -0.00049
O30 -0.00139 -0.00109 0.00089
O31 0.00082 -0.00004 -0.00051
O32 0.00214 -0.00233 -0.00378
O33 -0.00753 -0.00002 0.02063
O34 -0.00101 -0.00033 0.00208
O35 -0.00390 0.00197 0.00064
O36 0.00434 0.00234 -0.00063
O37 -0.00179 0.00550 -0.00326
O38 -0.00026 -0.00272 0.00160
O39 -0.00106 0.00090 0.00160
O40 0.00140 0.00055 0.00038
O41 0.00030 0.00710 0.00263
O42 0.00030 0.00006 -0.00003

O17 moved by 0.00254 0.01478 -0.00002
V1 -0.00658 0.01201 -0.00534
V2 0.00369 -0.01190 0.02007
V3 0.00091 0.00868 -0.00020
V4 0.04221 0.04694 0.00686
V5 -0.01972 0.02809 0.00489
V6 0.00318 -0.01523 0.00136
V7 -0.02671 -0.00100 0.01944
V8 -0.00222 0.01286 0.01816
V9 -0.00380 0.00186 -0.00213
V10 0.00301 -0.00608 -0.00023
V11 -0.00123 0.00696 -0.00686
V12 0.00440 -0.00837 -0.00629
Sn1 0.00193 0.00291 0.00305
Sn2 0.00086 0.00485 -0.01065
Nb1 -0.00181 -0.00671 -0.00109
Nb2 -0.00412 0.00432 -0.00073
Nb3 0.00018 -0.00851 0.00210
Nb4 0.00635 -0.04668 0.00961
O1 0.00130 -0.00088 0.00121
O2 0.00706 0.00503 0.03054
O3 0.00546 -0.00044 0.00102
O4 0.00032 -0.00215 0.00090
O5 -0.00076 -0.00080 0.00201
O6 0.00003 -0.00219 -0.00195
O7 -0.00597 0.00326 0.00028
O8 -0.00031 -0.00126 -0.00374
O9 -0.00159 0.00460 -0.00532
O10 0.00234 0.01036 -0.00262
O11 -0.00255 -0.00137 -0.00592
O12 0.03237 0.00484 -0.00038
O13 -0.00268 0.00214 0.00257
O14 0.00010 0.00139 -0.00336
O15 -0.01888 0.01739 0.00414
O16 0.00224 -0.01071 0.00666
O17 -0.09379 -0.19524 -0.02228
O18 0.01066 0.01086 -0.04192
O19 0.00969 -0.01728 -0.00809
O20 0.00780 0.03382 -0.02097
O21 -0.00515 0.00644 -0.00016
O22 0.02679 0.00575 0.00123
O23 0.01883 0.05137 -0.02282
O24 0.00039 0.00721 -0.00271
O25 0.00328 0.02632 0.02496
O26 -0.00472 -0.00544 -0.00063
O27 -0.00100 -0.00068 -0.00060
O28 0.00040 0.00316 -0.00051
O29 0.00463 -0.00193 0.00079
O30 0.00043 -0.00290 -0.00213
O31 0.00466 0.00003 0.00265
O32 0.00057 -0.00028 0.00236
O33 -0.00036 -0.00613 0.00525
O34 -0.00024 -0.00087 0.00220
O35 0.00032 0.00187 0.00102
O36 0.00022 0.00205 0.00129
O37 -0.00283 0.00198 -0.00103
O38 0.00238 0.01125 -0.00172
O39 0.00012 -0.00069 0.00135
O40 0.00001 -0.00115 0.00021
O41 -0.00117 0.01222 0.00220
O42 -0.00092 0.00404 0.00205

O17 moved by -0.00254 -0.01478 0.00002
V1 -0.00093 -0.01781 0.00321
V2 0.00272 0.00708 -0.01992
V3 -0.00295 -0.00732 0.00478
V4 -0.04907 -0.05259 -0.00965
V5 0.00559 -0.02256 -0.00130
V6 0.00738 0.00818 0.00116
V7 0.02755 0.01344 -0.01683
V8 0.00285 -0.01343 -0.01470
V9 -0.00257 -0.00210 0.00069
V10 0.00660 0.00268 -0.00033
V11 0.00002 0.00237 0.00564
V12 -0.00319 0.00706 0.00736
Sn1 -0.00083 -0.00323 -0.00303
Sn2 0.00102 -0.00423 0.01125
Nb1 0.00193 -0.00500 -0.00272
Nb2 -0.00045 0.00725 0.00184
Nb3 -0.00126 -0.00273 -0.00736
Nb4 -0.00305 0.04123 -0.01336
O1 -0.00039 -0.00297 -0.00104
O2 -0.00742 -0.00359 -0.03399
O3 0.00187 0.00258 0.00117
O4 0.00151 -0.00171 -0.00314
O5 -0.00066 0.00120 -0.00164
O6 -0.00114 0.00101 -0.00074
O7 0.00120 0.00002 0.00239
O8 0.00661 0.00531 0.00336
O9 -0.00258 -0.00124 -0.00210
O10 -0.00153 -0.00298 0.00309
O11 0.00462 0.00074 0.01008
O12 -0.02807 -0.00449 -0.00007
O13 -0.00252 -0.00138 -0.00045
O14 -0.00102 0.00303 0.00334
O15 0.02226 -0.01781 -0.00375
O16 -0.00231 0.00928 -0.00646
O17 0.10029 0.18829 0.02280
O18 -0.01008 -0.01226 0.04062
O19 -0.00902 0.01523 0.00624
O20 -0.00666 -0.03472 0.02160
O21 -0.00711 -0.00187 0.00164
O22 -0.02280 -0.00914 -0.00306
O23 -0.02348 -0.05112 0.02122
O24 -0.00187 -0.00467 0.00262
O25 -0.00031 -0.02572 -0.02162
O26 0.00636 0.00323 0.00022
O27 -0.00314 0.00030 0.00244
O28 0.00015 0.00034 0.00105
O29 -0.00192 -0.00040 0.00055
O30 -0.00172 0.00024 -0.00043
O31 0.00322 0.00317 -0.00001
O32 0.00198 -0.00223 -0.00306
O33 -0.00062 0.00456 -0.00658
O34 -0.00068 -0.00186 0.00044
O35 -0.00379 0.00160 0.00069
O36 0.00301 0.00148 -0.00147
O37 -0.00229 0.00158 -0.00126
O38 -0.00109 -0.00647 0.00187
O39 -0.00022 0.00010 0.00070
O40 0.00157 -0.00046 -0.00130
O41 -0.00126 -0.01398 -0.00298
O42 -0.00029 -0.00044 0.00035

O17 moved by 0.00292 0.00331 0.01434
V1 -0.00893 0.00311 -0.01205
V2 0.00438 -0.00279 0.00529
V3 -0.00099 0.00348 0.00700
V4 0.04050 0.02256 0.03260
V5 -0.02433 0.01652 0.02194
V6 0.00340 -0.00938 0.00483
V7 -0.01102 -0.01384 0.02961
V8 0.00009 0.00420 -0.00030
V9 -0.00235 -0.00276 -0.00509
V10 0.00539 -0.00109 -0.00324
V11 -0.00261 0.00882 -0.01172
V12 0.00337 -0.00566 -0.00764
Sn1 0.00290 0.00024 -0.00161
Sn2 0.00013 0.00085 -0.01018
Nb1 -0.00081 -0.00516 -0.00508
Nb2 -0.00364 0.00558 -0.00351
Nb3 -0.00185 -0.00142 -0.00468
Nb4 0.00568 -0.02840 0.01266
O1 0.00172 -0.00116 0.00146
O2 0.00696 0.01623 0.02474
O3 0.00624 0.00142 0.00205
O4 0.00083 -0.00224 -0.00084
O5 -0.00098 0.00066 0.00384
O6 0.00040 -0.00290 0.00249
O7 -0.00440 0.00194 0.00142
O8 0.00141 -0.00132 0.00596
O9 -0.00210 0.00093 -0.00251
O10 0.00157 0.00754 -0.00216
O11 0.01336 -0.00866 0.01009
O12 0.01804 0.00392 -0.00399
O13 -0.00233 0.00173 0.00253
O14 -0.00065 0.00212 0.00190
O15 -0.00910 0.00647 -0.00122
O16 0.01382 -0.01181 0.00786
O17 -0.07441 -0.07171 -0.11836
O18 -0.00274 -0.01147 0.00142
O19 -0.00252 -0.00525 -0.00791
O20 -0.00042 0.00752 -0.01223
O21 -0.00468 0.00470 -0.00073
O22 0.02370 0.00033 -0.00085
O23 0.01024 0.02956 -0.01312
O24 -0.00116 -0.00077 0.00116
O25 0.00451 0.02682 0.01627
O26 0.00015 -0.00240 0.00142
O27 -0.00080 -0.00065 0.00108
O28 0.00062 0.00152 -0.00206
O29 0.00315 -0.00195 0.00151
O30 -0.00011 -0.00223 0.00220
O31 0.00466 0.00152 0.00309
O32 0.00050 0.00013 0.00456
O33 -0.00988 0.00103 0.01273
O34 -0.00058 -0.00021 0.00053
O35 -0.00129 0.00172 0.00131
O36 0.00123 0.00272 0.00152
O37 -0.00318 -0.00136 0.00060
O38 0.00103 0.00515 0.00019
O39 -0.00055 -0.00006 0.00371
O40 0.00020 -0.00065 0.00034
O41 -0.00097 0.00369 -0.00102
O42 -0.00080 0.00258 0.00022

O17 moved by -0.00292 -0.00331 -0.01434
V1 0.00137 -0.00915 0.00985
V2 0.00210 -0.00195 -0.00502
V3 -0.00125 -0.00238 -0.00251
V4 -0.04350 -0.02798 -0.03412
V5 0.00908 -0.01093 -0.01794
V6 0.00719 0.00249 -0.00234
V7 0.01126 0.02149 -0.02853
V8 0.00060 -0.00505 0.00367
V9 -0.00403 0.00263 0.00373
V10 0.00425 -0.00225 0.00260
V11 0.00146 0.00039 0.01082
V12 -0.00221 0.00437 0.00888
Sn1 -0.00177 -0.00060 0.00159
Sn2 0.00175 -0.00022 0.01086
Nb1 0.00094 -0.00656 0.00131
Nb2 -0.00092 0.00597 0.00468
Nb3 0.00077 -0.00970 -0.00067
Nb4 -0.00243 0.02350 -0.01677
O1 -0.00082 -0.00269 -0.00131
O2 -0.00726 -0.01415 -0.02836
O3 0.00109 0.00074 0.00013
O4 0.00103 -0.00163 -0.00144
O5 -0.00045 -0.00020 -0.00353
O6 -0.00151 0.00170 -0.00514
O7 -0.00043 0.00133 0.00124
O8 0.00492 0.00531 -0.00601
O9 -0.00208 0.00240 -0.00488
O10 -0.00077 -0.00022 0.00267
O11 -0.01099 0.00780 -0.00565
O12 -0.01417 -0.00355 0.00354
O13 -0.00285 -0.00099 -0.00042
O14 -0.00026 0.00229 -0.00194
O15 0.01327 -0.00746 0.00142
O16 -0.01435 0.01073 -0.00800
O17 0.07855 0.07014 0.11839
O18 0.00316 0.00980 -0.00167
O19 0.00300 0.00326 0.00614
O20 0.00197 -0.00778 0.01263
O21 -0.00755 -0.00018 0.00224
O22 -0.01966 -0.00375 -0.00118
O23 -0.01528 -0.03028 0.01193
O24 -0.00033 0.00325 -0.00123
O25 -0.00161 -0.02675 -0.01281
O26 0.00158 0.00026 -0.00186
O27 -0.00332 0.00024 0.00076
O28 -0.00007 0.00194 0.00259
O29 -0.00053 -0.00034 -0.00019
O30 -0.00121 -0.00040 -0.00479
O31 0.00324 0.00166 -0.00050
O32 0.00207 -0.00267 -0.00536
O33 0.00936 -0.00261 -0.01482
O34 -0.00034 -0.00256 0.00215
O35 -0.00224 0.00175 0.00040
O36 0.00196 0.00078 -0.00170
O37 -0.00193 0.00501 -0.00293
O38 0.00026 -0.00036 -0.00007
O39 0.00047 -0.00055 -0.00168
O40 0.00140 -0.00093 -0.00145
O41 -0.00155 -0.00542 0.00034
O42 -0.00041 0.00104 0.00233

O18 moved by 0.01500 0.00000 0.00000
V1 -0.00182 -0.00619 0.00057
V2 0.00326 -0.00272 0.00123
V3 -0.00907 -0.00305 0.00080
V4 -0.00552 -0.00422 -0.00202
V5 -0.00588 0.00364 -0.00293
V6 0.00249 -0.00271 0.00067
V7 0.02041 -0.00035 0.01833
V8 0.06301 -0.05474 -0.10432
V9 -0.00441 0.00374 0.00223
V10 0.00407 -0.00378 0.00010
V11 -0.01481 0.00519 -0.00313
V12 -0.00001 0.00115 0.00349
Sn1 0.00005 -0.00028 0.00094
Sn2 0.00056 0.00044 0.00111
Nb1 -0.00080 -0.00440 -0.00294
Nb2 -0.00152 0.00567 0.00359
Nb3 -0.00053 -0.00551 -0.00154
Nb4 0.00322 0.00067 -0.00279
O1 -0.00070 -0.00205 -0.00051
O2 -0.00289 0.00510 -0.00955
O3 0.00302 0.00076 0.00076
O4 0.00126 -0.00158 -0.00096
O5 -0.00046 0.00041 -0.00012
O6 -0.00098 0.00031 -0.00295
O7 -0.00273 0.00167 0.00115
O8 0.00366 0.00254 -0.00046
O9 -0.00194 0.00223 -0.00418
O10 0.00107 0.00479 0.00002
O11 0.00068 -0.00019 0.00280
O12 0.01578 -0.00377 0.01149
O13 -0.00305 -0.00005 0.00120
O14 -0.00037 0.00214 -0.00054
O15 0.00818 -0.00240 -0.01514
O16 0.00336 -0.00054 0.00583
O17 0.00166 0.01011 -0.00498
O18 -0.11200 0.05300 0.09642
O19 0.00146 -0.00168 -0.00065
O20 0.00077 0.00071 -0.00040
O21 -0.00346 0.00032 0.00023
O22 0.00290 -0.00184 -0.00044
O23 -0.00524 0.00058 0.00498
O24 -0.00193 0.00641 -0.00268
O25 0.00153 0.00026 0.00296
O26 -0.00309 0.01029 0.01819
O27 -0.00192 -0.00027 0.00072
O28 0.00042 0.00148 -0.00030
O29 0.02881 -0.00732 -0.01179
O30 0.00162 -0.00279 -0.00498
O31 0.00426 0.00028 0.00106
O32 0.00175 -0.00173 -0.00224
O33 0.00385 -0.01581 -0.00299
O34 -0.00005 -0.00238 0.00250
O35 -0.00116 0.00156 0.00087
O36 -0.00010 0.00118 -0.00057
O37 0.00341 0.00316 0.00199
O38 0.00060 0.00248 -0.00035
O39 0.00067 -0.00132 -0.00011
O40 0.00134 -0.00099 -0.00116
O41 -0.00179 -0.00155 -0.00018
O42 -0.00091 0.00401 0.00174

O18 moved by -0.01500 0.00000 0.00000
V1 -0.00568 -0.00008 -0.00276
V2 0.00323 -0.00198 -0.00105
V3 0.00685 0.00402 0.00372
V4 0.00413 -0.00075 -0.00010
V5 -0.00946 0.00195 0.00666
V6 0.00808 -0.00417 0.00183
V7 -0.02040 0.00709 -0.01802
V8 -0.06451 0.05441 0.10894
V9 -0.00195 -0.00396 -0.00351
V10 0.00561 0.00051 -0.00072
V11 0.01362 0.00407 0.00220
V12 0.00110 -0.00234 -0.00215
Sn1 0.00107 -0.00010 -0.00107
Sn2 0.00132 0.00019 -0.00040
Nb1 0.00094 -0.00736 -0.00079
Nb2 -0.00302 0.00593 -0.00261
Nb3 -0.00055 -0.00554 -0.00387
Nb4 0.00007 -0.00555 -0.00121
O1 0.00158 -0.00182 0.00065
O2 0.00228 -0.00352 0.00498
O3 0.00427 0.00144 0.00145
O4 0.00056 -0.00223 -0.00123
O5 -0.00096 0.00004 0.00041
O6 -0.00014 -0.00147 0.00028
O7 -0.00210 0.00159 0.00151
O8 0.00273 0.00153 0.00024
O9 -0.00225 0.00105 -0.00317
O10 -0.00027 0.00256 0.00046
O11 0.00154 -0.00058 0.00166
O12 -0.01154 0.00407 -0.01158
O13 -0.00211 0.00081 0.00092
O14 -0.00055 0.00227 0.00050
O15 -0.00390 0.00144 0.01583
O16 -0.00383 -0.00079 -0.00584
O17 0.00138 -0.01084 0.00609
O18 0.11439 -0.05475 -0.09728
O19 -0.00111 -0.00025 -0.00107
O20 0.00067 -0.00111 0.00080
O21 -0.00874 0.00423 0.00127
O22 0.00138 -0.00157 -0.00140
O23 0.00000 -0.00147 -0.00618
O24 0.00037 -0.00403 0.00274
O25 0.00161 0.00037 0.00071
O26 0.00474 -0.01263 -0.01882
O27 -0.00220 -0.00015 0.00114
O28 0.00013 0.00197 0.00086
O29 -0.02562 0.00490 0.01265
O30 -0.00298 0.00026 0.00260
O31 0.00362 0.00288 0.00153
O32 0.00082 -0.00081 0.00139
O33 -0.00471 0.01412 0.00107
O34 -0.00088 -0.00037 0.00014
O35 -0.00239 0.00191 0.00084
O36 0.00331 0.00231 0.00036
O37 -0.00863 0.00055 -0.00443
O38 0.00069 0.00225 0.00049
O39 -0.00077 0.00073 0.00213
O40 0.00027 -0.00059 0.00008
O41 -0.00081 -0.00023 -0.00058
O42 -0.00031 -0.00038 0.00073

O18 moved by 0.00254 0.01478 -0.00002
V1 -0.00530 -0.00034 -0.00423
V2 0.00386 -0.00271 -0.00161
V3 -0.00007 0.00274 0.00117
V4 -0.00172 -0.00192 0.00080
V5 -0.00540 0.00329 0.01128
V6 0.00838 -0.00722 0.00266
V7 0.00018 0.01938 -0.03160
V8 -0.04068 0.12659 0.17261
V9 0.00093 -0.00918 -0.00505
V10 0.00664 0.00033 0.00658
V11 -0.00602 0.01157 0.00221
V12 0.00026 -0.00134 -0.00518
Sn1 0.00096 -0.00039 -0.00261
Sn2 -0.00287 -0.00935 0.00031
Nb1 0.00042 -0.00792 0.00022
Nb2 -0.00346 0.00767 -0.01060
Nb3 -0.00058 -0.00565 -0.00489
Nb4 0.00075 -0.01708 0.00389
O1 0.00262 -0.00183 0.00161
O2 0.00283 -0.00379 0.00897
O3 0.00486 0.00216 0.00261
O4 0.00043 -0.00142 0.00134
O5 -0.00016 0.00082 0.00377
O6 -0.00044 -0.00063 -0.00139
O7 -0.00234 0.00203 0.00198
O8 0.00281 0.00170 0.00039
O9 -0.00274 -0.00058 -0.00216
O10 0.00049 0.00429 -0.00001
O11 0.00117 -0.00016 0.00075
O12 0.00293 -0.00353 -0.00064
O13 -0.00250 0.00103 0.00062
O14 -0.00043 0.00232 0.00068
O15 -0.00356 -0.00172 0.00467
O16 -0.00007 -0.00199 -0.00238
O17 0.00543 0.01209 -0.01445
O18 0.03281 -0.19896 -0.17696
O19 0.00062 -0.00305 -0.00041
O20 0.00019 0.00154 0.00045
O21 -0.01089 0.00580 0.00147
O22 0.00043 -0.00095 -0.00186
O23 0.00314 0.01859 0.01540
O24 0.00025 -0.01215 -0.00356
O25 0.00075 0.00383 -0.00148
O26 0.02075 0.01445 0.01820
O27 -0.00212 -0.00009 0.00131
O28 0.00001 0.00263 0.00220
O29 0.00337 -0.00558 -0.00322
O30 -0.00423 0.00462 0.01149
O31 0.00400 0.00121 0.00104
O32 0.00138 -0.00105 0.00166
O33 -0.01579 0.02585 0.00054
O34 -0.00143 0.00118 -0.00202
O35 -0.00208 0.00168 0.00062
O36 0.00341 0.00528 0.00013
O37 -0.00501 0.00065 -0.00337
O38 0.00040 0.00174 0.00155
O39 -0.00154 0.00193 0.00290
O40 0.00006 -0.00042 0.00103
O41 0.00059 0.00201 -0.00049
O42 0.00334 0.01003 -0.00888

O18 moved by -0.00254 -0.01478 0.00002
V1 -0.00220 -0.00593 0.00207
V2 0.00264 -0.00200 0.00180
V3 -0.00221 -0.00172 0.00339
V4 0.00033 -0.00316 -0.00288
V5 -0.00990 0.00223 -0.00760
V6 0.00223 0.00036 -0.00018
V7 0.00014 -0.01254 0.03209
V8 0.04342 -0.12732 -0.17411
V9 -0.00731 0.00901 0.00380
V10 0.00304 -0.00355 -0.00710
V11 0.00492 -0.00236 -0.00321
V12 0.00084 0.00015 0.00654
Sn1 0.00015 0.00000 0.00252
Sn2 0.00478 0.01003 0.00037
Nb1 -0.00031 -0.00377 -0.00399
Nb2 -0.00108 0.00391 0.01168
Nb3 -0.00051 -0.00539 -0.00049
Nb4 0.00256 0.01216 -0.00783
O1 -0.00174 -0.00203 -0.00147
O2 -0.00342 0.00536 -0.01352
O3 0.00243 0.00003 -0.00041
O4 0.00142 -0.00242 -0.00359
O5 -0.00128 -0.00037 -0.00349
O6 -0.00068 -0.00053 -0.00131
O7 -0.00248 0.00123 0.00069
O8 0.00357 0.00237 -0.00061
O9 -0.00145 0.00387 -0.00519
O10 0.00031 0.00300 0.00052
O11 0.00105 -0.00060 0.00370
O12 0.00088 0.00404 0.00015
O13 -0.00268 -0.00028 0.00150
O14 -0.00048 0.00209 -0.00072
O15 0.00792 0.00066 -0.00450
O16 -0.00026 0.00073 0.00236
O17 -0.00262 -0.01331 0.01601
O18 -0.03475 0.19762 0.18205
O19 -0.00029 0.00116 -0.00133
O20 0.00125 -0.00193 -0.00006
O21 -0.00139 -0.00120 0.00005
O22 0.00387 -0.00245 0.00002
O23 -0.00816 -0.01924 -0.01614
O24 -0.00183 0.01468 0.00367
O25 0.00238 -0.00317 0.00517
O26 -0.01933 -0.01680 -0.01913
O27 -0.00199 -0.00033 0.00054
O28 0.00054 0.00083 -0.00165
O29 -0.00090 0.00331 0.00465
O30 0.00292 -0.00726 -0.01407
O31 0.00390 0.00198 0.00157
O32 0.00119 -0.00149 -0.00249
O33 0.01542 -0.02807 -0.00261
O34 0.00051 -0.00395 0.00468
O35 -0.00141 0.00178 0.00109
O36 -0.00020 -0.00176 -0.00033
O37 -0.00009 0.00293 0.00107
O38 0.00088 0.00298 -0.00141
O39 0.00146 -0.00254 -0.00091
O40 0.00156 -0.00116 -0.00214
O41 -0.00319 -0.00379 -0.00027
O42 -0.00434 -0.00606 0.01106

O18 moved by 0.00292 0.00331 0.01434
V1 -0.01142 0.01199 -0.01620
V2 0.00416 -0.00097 -0.00980
V3 -0.00147 -0.00097 0.00245
V4 0.01421 0.00674 0.00850
V5 -0.01017 0.01157 0.01782
V6 0.00731 -0.01161 0.00740
V7 -0.01704 0.02984 -0.03514
V8 -0.08095 0.17729 0.33970
V9 0.00461 -0.01566 -0.00075
V10 0.01797 0.02146 0.00222
V11 -0.00481 0.00977 0.01155
V12 0.00009 -0.00574 -0.01788
Sn1 0.00225 0.00016 -0.01007
Sn2 -0.00673 -0.01838 0.00187
Nb1 0.00246 -0.00349 -0.00234
Nb2 -0.00744 0.00968 -0.03310
Nb3 -0.00022 -0.00443 -0.01352
Nb4 -0.00041 -0.02476 0.01891
O1 0.00753 -0.00140 0.00423
O2 0.01414 -0.02358 0.04222
O3 0.00748 0.00384 0.00645
O4 -0.00140 0.00108 0.00788
O5 0.00034 0.00145 0.01038
O6 0.00139 -0.00530 0.00929
O7 -0.00158 0.00215 0.00341
O8 0.00217 -0.00044 0.00259
O9 -0.00380 -0.00365 0.00182
O10 0.00143 0.01069 -0.00335
O11 0.00240 -0.00240 0.00273
O12 0.03194 -0.01031 0.01288
O13 -0.00175 -0.00125 -0.00020
O14 -0.00097 0.00301 0.00607
O15 -0.01981 0.00270 0.01438
O16 -0.00274 -0.00076 -0.01572
O17 -0.01162 -0.03362 0.00923
O18 0.07757 -0.21896 -0.46309
O19 0.00088 -0.00546 0.00227
O20 0.00037 -0.00253 0.00361
O21 -0.01094 0.00539 -0.00002
O22 -0.00102 -0.00211 -0.00311
O23 0.00820 0.04127 0.01244
O24 -0.01257 -0.04015 0.02989
O25 0.00088 0.00369 -0.00923
O26 0.04568 0.03043 0.01878
O27 -0.00267 -0.00075 0.00285
O28 -0.00037 0.00389 0.00512
O29 -0.01323 -0.00219 -0.00237
O30 -0.01384 0.01567 0.04414
O31 0.00464 0.00325 0.00061
O32 0.00087 0.00045 0.00689
O33 -0.01257 0.01973 -0.02173
O34 -0.00234 0.00302 -0.00776
O35 -0.00833 0.00149 0.00041
O36 0.00274 0.00586 -0.00038
O37 -0.00140 -0.00176 -0.00153
O38 0.00020 0.00063 0.00414
O39 -0.00183 0.00115 0.00452
O40 -0.00157 0.00087 0.00499
O41 0.00124 0.00185 -0.00180
O42 0.00183 0.00060 -0.01547

O18 moved by -0.00292 -0.00331 -0.01434
V1 0.00383 -0.01785 0.01383
V2 0.00234 -0.00377 0.00990
V3 -0.00042 0.00217 0.00237
V4 -0.01561 -0.01185 -0.01041
V5 -0.00510 -0.00604 -0.01397
V6 0.00317 0.00470 -0.00477
V7 0.01670 -0.02273 0.04046
V8 0.09329 -0.19617 -0.36396
V9 -0.01095 0.01548 -0.00069
V10 -0.00830 -0.02462 -0.00307
V11 0.00377 -0.00084 -0.01259
V12 0.00110 0.00438 0.01892
Sn1 -0.00111 -0.00047 0.00986
Sn2 0.00863 0.01909 -0.00125
Nb1 -0.00236 -0.00803 -0.00166
Nb2 0.00293 0.00181 0.03420
Nb3 -0.00086 -0.00666 0.00810
Nb4 0.00374 0.01978 -0.02227
O1 -0.00672 -0.00244 -0.00405
O2 -0.01435 0.02453 -0.04551
O3 -0.00015 -0.00170 -0.00422
O4 0.00319 -0.00492 -0.01011
O5 -0.00178 -0.00102 -0.00997
O6 -0.00247 0.00404 -0.01177
O7 -0.00325 0.00113 -0.00072
O8 0.00414 0.00444 -0.00278
O9 -0.00037 0.00701 -0.00918
O10 -0.00063 -0.00325 0.00375
O11 -0.00018 0.00159 0.00170
O12 -0.02769 0.01049 -0.01328
O13 -0.00345 0.00195 0.00233
O14 0.00003 0.00143 -0.00596
O15 0.02294 -0.00357 -0.01383
O16 0.00245 -0.00043 0.01544
O17 0.01450 0.03263 -0.00835
O18 -0.08776 0.23481 0.48446
O19 -0.00054 0.00345 -0.00403
O20 0.00107 0.00217 -0.00326
O21 -0.00120 -0.00091 0.00145
O22 0.00530 -0.00130 0.00124
O23 -0.01286 -0.04067 -0.01334
O24 0.01105 0.04295 -0.03023
O25 0.00224 -0.00300 0.01283
O26 -0.04484 -0.03306 -0.01938
O27 -0.00145 0.00033 -0.00098
O28 0.00093 -0.00043 -0.00461
O29 0.01545 0.00011 0.00402
O30 0.01273 -0.01869 -0.04728
O31 0.00321 -0.00003 0.00203
O32 0.00167 -0.00293 -0.00755
O33 0.01167 -0.02117 0.02047
O34 0.00142 -0.00577 0.01036
O35 0.00486 0.00196 0.00131
O36 0.00048 -0.00237 0.00022
O37 -0.00355 0.00530 -0.00062
O38 0.00109 0.00416 -0.00398
O39 0.00174 -0.00179 -0.00240
O40 0.00318 -0.00245 -0.00604
O41 -0.00382 -0.00363 0.00101
O42 -0.00307 0.00271 0.01786

O19 moved by 0.01500 0.00000 0.00000
V1 -0.02089 -0.00788 -0.00218
V2 0.00327 0.00272 -0.00492
V3 0.03761 -0.00269 -0.01036
V4 0.02894 -0.02181 -0.01448
V5 -0.02189 -0.00414 -0.00249
V6 0.01313 0.00838 0.00025
V7 -0.01603 -0.00438 0.00184
V8 -0.00096 -0.00110 0.00161
V9 -0.00413 0.00014 -0.00124
V10 0.00418 -0.00095 0.00004
V11 -0.00016 0.00364 -0.00071
V12 -0.00310 -0.00198 -0.00099
Sn1 0.01332 -0.00551 0.01017
Sn2 0.00139 -0.00129 0.00515
Nb1 0.00151 -0.00593 -0.00477
Nb2 0.00062 0.00866 0.01131
Nb3 -0.00112 -0.00443 0.00077
Nb4 0.00021 0.00559 -0.00263
O1 0.00344 -0.00213 -0.00033
O2 0.00182 0.00173 -0.00156
O3 0.01168 -0.00068 -0.00921
O4 0.00535 -0.01775 -0.01012
O5 0.00032 0.00059 0.00049
O6 0.00094 -0.00135 -0.00114
O7 0.00059 0.00087 0.00140
O8 0.01974 -0.00234 0.00967
O9 -0.00285 0.00001 -0.00437
O10 -0.00611 -0.02186 0.01421
O11 0.00735 0.00200 0.00008
O12 0.03655 -0.00466 0.01793
O13 -0.00334 -0.00080 0.00048
O14 -0.00098 0.00228 0.00170
O15 0.01076 0.01617 -0.00652
O16 -0.00727 0.00364 0.00147
O17 0.03080 0.00414 -0.00940
O18 0.00148 -0.00062 0.00023
O19 -0.14583 0.06018 0.00706
O20 0.00206 -0.00739 0.00245
O21 -0.01176 0.00218 0.00108
O22 0.00256 0.00293 0.00518
O23 -0.00003 0.00164 -0.00140
O24 -0.00080 0.00077 0.00001
O25 0.00605 -0.01185 -0.01187
O26 0.00155 0.00004 -0.00023
O27 -0.00631 -0.00111 0.00067
O28 0.00029 -0.00043 -0.00297
O29 0.00108 -0.00087 0.00098
O30 -0.00148 -0.00056 -0.00358
O31 0.00298 0.00219 0.00120
O32 0.00159 -0.00089 0.00022
O33 0.00095 -0.00052 -0.00140
O34 -0.00039 -0.00271 0.00507
O35 -0.00134 0.00165 0.00099
O36 0.00346 0.00193 -0.00071
O37 -0.00274 0.00178 -0.00038
O38 0.00017 0.00102 0.00076
O39 -0.00002 -0.00025 0.00190
O40 -0.00059 0.00447 0.00372
O41 0.00222 -0.00077 -0.00023
O42 0.00019 0.00031 0.00018

O19 moved by -0.01500 0.00000 0.00000
V1 0.01330 0.00162 -0.00006
V2 0.00326 -0.00742 0.00508
V3 -0.03992 0.00455 0.01436
V4 -0.03038 0.01562 0.01126
V5 0.00636 0.00994 0.00623
V6 -0.00263 -0.01525 0.00226
V7 0.01654 0.01101 -0.00093
V8 0.00161 0.00022 0.00200
V9 -0.00227 -0.00026 -0.00004
V10 0.00545 -0.00243 -0.00065
V11 -0.00102 0.00559 -0.00024
V12 0.00428 0.00078 0.00233
Sn1 -0.01239 0.00515 -0.01061
Sn2 0.00051 0.00196 -0.00445
Nb1 -0.00138 -0.00579 0.00103
Nb2 -0.00516 0.00300 -0.01020
Nb3 -0.00007 -0.00667 -0.00618
Nb4 0.00315 -0.01045 -0.00139
O1 -0.00260 -0.00174 0.00047
O2 -0.00239 -0.00022 -0.00290
O3 -0.00431 0.00284 0.01146
O4 -0.00349 0.01419 0.00810
O5 -0.00175 -0.00013 -0.00019
O6 -0.00205 0.00018 -0.00154
O7 -0.00543 0.00239 0.00127
O8 -0.01321 0.00629 -0.00973
O9 -0.00133 0.00330 -0.00300
O10 0.00689 0.02935 -0.01383
O11 -0.00525 -0.00285 0.00446
O12 -0.03353 0.00548 -0.01891
O13 -0.00184 0.00155 0.00164
O14 0.00007 0.00213 -0.00176
O15 -0.00667 -0.01705 0.00675
O16 0.00691 -0.00492 -0.00132
O17 -0.02695 -0.00489 0.01022
O18 -0.00109 -0.00111 -0.00064
O19 0.14647 -0.06246 -0.00596
O20 -0.00062 0.00694 -0.00207
O21 -0.00040 0.00233 0.00041
O22 0.00186 -0.00645 -0.00708
O23 -0.00515 -0.00257 0.00022
O24 -0.00068 0.00176 -0.00011
O25 -0.00289 0.01253 0.01550
O26 0.00012 -0.00221 -0.00024
O27 0.00225 0.00086 0.00114
O28 0.00026 0.00389 0.00354
O29 0.00159 -0.00143 0.00033
O30 0.00017 -0.00208 0.00095
O31 0.00493 0.00100 0.00139
O32 0.00098 -0.00165 -0.00106
O33 -0.00173 -0.00102 -0.00046
O34 -0.00052 -0.00005 -0.00244
O35 -0.00216 0.00183 0.00072
O36 -0.00026 0.00156 0.00050
O37 -0.00237 0.00185 -0.00194
O38 0.00110 0.00371 -0.00062
O39 -0.00007 -0.00035 0.00006
O40 0.00213 -0.00612 -0.00487
O41 -0.00484 -0.00107 -0.00053
O42 -0.00141 0.00331 0.00232

O19 moved by 0.00254 0.01478 -0.00002
V1 0.00048 0.00768 0.00040
V2 0.00843 -0.01198 0.00671
V3 -0.02504 0.05228 0.00800
V4 -0.00896 0.02873 -0.00787
V5 -0.01247 0.01610 0.00182
V6 -0.00470 -0.02666 0.00117
V7 -0.01244 0.01424 -0.00345
V8 0.00071 0.00298 0.00388
V9 -0.00216 0.00030 -0.00062
V10 0.00500 -0.00333 0.00201
V11 -0.00040 0.00560 -0.00036
V12 -0.00219 -0.00453 -0.00149
Sn1 -0.00145 0.01790 0.00086
Sn2 0.00039 0.00292 -0.00546
Nb1 -0.00130 -0.00665 0.00294
Nb2 -0.00090 0.00537 -0.01577
Nb3 -0.01089 -0.02042 -0.00467
Nb4 0.00285 -0.02035 0.00259
O1 -0.00113 -0.00177 0.00116
O2 -0.00001 -0.00334 0.00603
O3 0.00324 -0.00551 0.00171
O4 -0.01258 0.02237 0.01358
O5 0.00028 -0.00208 0.00027
O6 -0.00087 -0.00026 -0.00322
O7 -0.00391 0.00338 0.00112
O8 -0.00958 0.00130 -0.00622
O9 -0.00046 0.00852 -0.00524
O10 0.01040 0.03907 -0.01718
O11 0.00445 0.00028 0.00019
O12 -0.02078 -0.01387 -0.00855
O13 -0.00202 0.00159 0.00159
O14 -0.00054 0.00189 -0.00351
O15 0.04779 0.02502 -0.01460
O16 0.00336 -0.00983 -0.01321
O17 -0.01590 -0.01205 0.00195
O18 -0.00028 -0.00283 -0.00413
O19 0.03656 -0.20720 0.02249
O20 -0.00394 0.01012 -0.00130
O21 -0.00036 0.00434 0.00031
O22 0.02190 0.01144 0.01496
O23 -0.00088 0.01076 -0.00433
O24 -0.00055 0.00262 -0.00061
O25 -0.00255 0.01368 0.01908
O26 0.00017 -0.00276 -0.00017
O27 0.00712 0.02291 -0.01060
O28 0.00002 0.00673 0.00728
O29 0.00089 -0.00150 0.00051
O30 -0.00009 -0.00308 0.00151
O31 0.00459 -0.00005 0.00152
O32 0.00135 -0.00072 0.00057
O33 -0.00004 -0.00308 0.00244
O34 -0.00040 0.00073 -0.00217
O35 -0.00178 0.00191 0.00035
O36 -0.00012 0.00160 0.00040
O37 -0.00213 0.00304 -0.00247
O38 0.00153 0.00845 -0.00135
O39 -0.00005 -0.00053 -0.00068
O40 0.00494 0.00287 0.00921
O41 -0.00133 0.00257 0.00002
O42 -0.00126 0.00308 0.00065

O19 moved by -0.00254 -0.01478 0.00002
V1 -0.00796 -0.01385 -0.00263
V2 -0.00190 0.00719 -0.00658
V3 0.01994 -0.04695 -0.00624
V4 0.00891 -0.03474 0.00396
V5 -0.00283 -0.01038 0.00187
V6 0.01511 0.01958 0.00138
V7 0.01264 -0.00728 0.00422
V8 -0.00004 -0.00384 -0.00024
V9 -0.00422 -0.00044 -0.00063
V10 0.00463 -0.00007 -0.00253
V11 -0.00079 0.00364 -0.00053
V12 0.00352 0.00343 0.00280
Sn1 0.00265 -0.01825 -0.00049
Sn2 0.00151 -0.00225 0.00618
Nb1 0.00142 -0.00510 -0.00660
Nb2 -0.00366 0.00651 0.01656
Nb3 0.00972 0.00917 -0.00080
Nb4 0.00047 0.01534 -0.00655
O1 0.00191 -0.00213 -0.00099
O2 -0.00058 0.00476 -0.01031
O3 0.00437 0.00745 0.00024
O4 0.01387 -0.02528 -0.01508
O5 -0.00169 0.00250 0.00000
O6 -0.00027 -0.00087 0.00049
O7 -0.00096 -0.00009 0.00156
O8 0.01569 0.00288 0.00593
O9 -0.00371 -0.00524 -0.00210
O10 -0.00948 -0.03115 0.01737
O11 -0.00229 -0.00100 0.00436
O12 0.02438 0.01390 0.00811
O13 -0.00316 -0.00083 0.00051
O14 -0.00037 0.00253 0.00345
O15 -0.04237 -0.02525 0.01445
O16 -0.00367 0.00848 0.01321
O17 0.01867 0.01128 -0.00072
O18 0.00068 0.00108 0.00371
O19 -0.03472 0.20063 -0.01943
O20 0.00547 -0.01060 0.00173
O21 -0.01173 0.00018 0.00117
O22 -0.01786 -0.01499 -0.01714
O23 -0.00430 -0.01160 0.00311
O24 -0.00093 -0.00008 0.00050
O25 0.00568 -0.01293 -0.01535
O26 0.00150 0.00058 -0.00030
O27 -0.01121 -0.02346 0.01274
O28 0.00054 -0.00320 -0.00661
O29 0.00178 -0.00081 0.00080
O30 -0.00120 0.00040 -0.00413
O31 0.00332 0.00321 0.00106
O32 0.00121 -0.00185 -0.00144
O33 -0.00079 0.00154 -0.00431
O34 -0.00053 -0.00347 0.00472
O35 -0.00173 0.00157 0.00135
O36 0.00329 0.00189 -0.00060
O37 -0.00297 0.00061 0.00011
O38 -0.00025 -0.00374 0.00151
O39 -0.00004 -0.00005 0.00258
O40 -0.00341 -0.00471 -0.01036
O41 -0.00129 -0.00436 -0.00076
O42 0.00003 0.00054 0.00180

O19 moved by 0.00292 0.00331 0.01434
V1 -0.00612 -0.00288 0.00145
V2 -0.00029 0.00204 0.00805
V3 0.01760 -0.01215 0.06263
V4 -0.01806 0.01431 0.07077
V5 -0.01149 0.00097 0.00890
V6 0.00573 -0.00391 0.00543
V7 -0.00458 0.00819 0.01001
V8 -0.00093 -0.00022 -0.00555
V9 -0.00351 -0.00077 -0.00889
V10 0.00572 0.00041 -0.00940
V11 -0.00490 0.00909 -0.01957
V12 -0.01405 -0.00920 -0.00223
Sn1 0.01266 -0.00663 0.09031
Sn2 0.00045 0.00135 -0.01292
Nb1 -0.00077 -0.00232 -0.01203
Nb2 0.00197 -0.00930 -0.00160
Nb3 0.00921 -0.00013 0.00724
Nb4 0.00344 -0.01244 0.00368
O1 0.00097 -0.00012 -0.00034
O2 -0.00084 0.00355 -0.01143
O3 -0.01645 0.01125 0.01520
O4 -0.00399 0.00388 -0.02043
O5 -0.00164 0.00087 0.00463
O6 0.00073 -0.00396 0.00424
O7 -0.00317 0.00086 0.00019
O8 0.02452 -0.00642 0.00691
O9 -0.00236 0.00487 -0.00494
O10 -0.00067 -0.00223 0.00372
O11 0.00030 -0.00077 -0.00732
O12 0.01615 -0.00488 0.00269
O13 -0.00180 0.00134 0.00358
O14 -0.00060 0.00247 0.00426
O15 0.00309 0.00040 -0.00702
O16 -0.00052 -0.01208 0.04864
O17 -0.01345 -0.00652 -0.00344
O18 0.00050 -0.00083 0.00206
O19 -0.01031 -0.01602 -0.31328
O20 -0.00084 0.00487 -0.01435
O21 -0.00491 0.00314 -0.00007
O22 0.01918 0.01249 0.00946
O23 -0.00158 0.00196 -0.00253
O24 -0.00119 -0.00143 0.00218
O25 -0.00391 0.01945 0.01750
O26 0.00054 -0.00117 0.00232
O27 -0.01025 -0.02153 0.00331
O28 0.00091 -0.00156 -0.00992
O29 0.00545 -0.00194 0.00187
O30 -0.00049 -0.00144 0.00678
O31 0.00548 0.00338 0.00457
O32 0.00125 0.00202 0.00827
O33 -0.00047 -0.00083 0.00336
O34 -0.00017 -0.00143 0.00540
O35 -0.00179 0.00154 0.00237
O36 0.00074 0.00177 0.00256
O37 -0.00404 -0.00430 0.00316
O38 0.00200 0.00511 -0.00158
O39 0.00024 -0.00174 0.00944
O40 0.01358 0.02395 0.01774
O41 -0.00082 0.00188 -0.00114
O42 -0.00143 0.00375 0.00516

O19 moved by -0.00292 -0.00331 -0.01434
V1 -0.00139 -0.00335 -0.00354
V2 0.00679 -0.00673 -0.00779
V3 -0.01992 0.01460 -0.05840
V4 0.01978 -0.02237 -0.07650
V5 -0.00402 0.00446 -0.00531
V6 0.00499 -0.00261 -0.00295
V7 0.00497 -0.00146 -0.00894
V8 0.00159 -0.00067 0.00900
V9 -0.00288 0.00067 0.00752
V10 0.00391 -0.00376 0.00873
V11 0.00380 0.00010 0.01864
V12 0.01496 0.00793 0.00360
Sn1 -0.01033 0.00398 -0.07942
Sn2 0.00145 -0.00070 0.01361
Nb1 0.00091 -0.00944 0.00822
Nb2 -0.00643 0.02075 0.00285
Nb3 -0.01029 -0.01092 -0.01249
Nb4 -0.00015 0.00777 -0.00785
O1 -0.00009 -0.00372 0.00046
O2 0.00027 -0.00201 0.00675
O3 0.02325 -0.00891 -0.01277
O4 0.00575 -0.00757 0.01812
O5 0.00022 -0.00043 -0.00431
O6 -0.00184 0.00278 -0.00690
O7 -0.00164 0.00239 0.00245
O8 -0.01782 0.01030 -0.00712
O9 -0.00182 -0.00151 -0.00246
O10 0.00126 0.00889 -0.00291
O11 0.00198 0.00001 0.01172
O12 -0.01208 0.00546 -0.00290
O13 -0.00337 -0.00059 -0.00145
O14 -0.00031 0.00195 -0.00428
O15 0.00067 -0.00174 0.00742
O16 0.00035 0.01121 -0.05002
O17 0.01668 0.00581 0.00471
O18 -0.00009 -0.00086 -0.00234
O19 0.00687 0.01854 0.30497
O20 0.00228 -0.00522 0.01484
O21 -0.00737 0.00135 0.00159
O22 -0.01524 -0.01632 -0.01155
O23 -0.00364 -0.00305 0.00138
O24 -0.00030 0.00393 -0.00225
O25 0.00708 -0.01906 -0.01405
O26 0.00119 -0.00097 -0.00276
O27 0.00606 0.02084 -0.00151
O28 -0.00035 0.00497 0.01035
O29 -0.00290 -0.00034 -0.00054
O30 -0.00083 -0.00119 -0.00935
O31 0.00241 -0.00022 -0.00195
O32 0.00134 -0.00454 -0.00908
O33 -0.00033 -0.00072 -0.00514
O34 -0.00074 -0.00137 -0.00264
O35 -0.00173 0.00193 -0.00065
O36 0.00249 0.00169 -0.00278
O37 -0.00105 0.00800 -0.00548
O38 -0.00071 -0.00035 0.00168
O39 -0.00035 0.00115 -0.00750
O40 -0.01170 -0.02488 -0.01841
O41 -0.00177 -0.00370 0.00038
O42 0.00021 -0.00012 -0.00259

O20 moved by 0.01500 0.00000 0.00000
V1 -0.00717 -0.00434 -0.00089
V2 0.04578 -0.01307 0.01374
V3 -0.00140 0.00426 0.00242
V4 0.02000 -0.01088 -0.00401
V5 -0.01903 -0.00015 0.00364
V6 -0.00541 -0.00324 -0.00280
V7 0.00274 0.00833 0.00039
V8 -0.00037 0.00183 0.00063
V9 -0.00393 -0.00125 -0.00142
V10 0.00576 -0.00233 0.00586
V11 -0.00066 0.00637 -0.00533
V12 0.00116 0.00055 -0.00053
Sn1 0.00288 0.00286 0.00367
Sn2 0.00090 -0.00058 -0.00087
Nb1 0.00129 -0.00734 -0.00592
Nb2 -0.00305 0.00647 0.00127
Nb3 -0.01683 -0.01062 -0.00107
Nb4 0.01873 -0.01072 0.00252
O1 0.00077 -0.00242 0.00008
O2 -0.00007 0.00024 -0.00210
O3 0.00466 0.00088 0.00072
O4 0.00133 -0.00278 -0.00250
O5 -0.00061 0.00056 0.00049
O6 0.00050 0.00026 -0.00390
O7 0.01272 -0.00743 0.02592
O8 0.00302 0.00765 0.00535
O9 -0.00101 0.00248 -0.00416
O10 0.00106 0.00379 0.00031
O11 0.00260 -0.00008 0.00007
O12 0.00257 -0.00089 -0.00033
O13 -0.00261 0.00112 0.00119
O14 -0.00123 0.00535 0.00978
O15 -0.00026 -0.00066 0.00002
O16 0.00295 -0.00500 0.00616
O17 -0.00085 0.00740 -0.00201
O18 0.00025 -0.00142 -0.00044
O19 0.00153 -0.00594 -0.00161
O20 -0.12014 0.03911 -0.02098
O21 -0.00059 0.00738 0.00713
O22 0.02178 -0.00745 0.00621
O23 -0.00374 -0.00861 -0.00016
O24 -0.00101 -0.00052 0.00043
O25 -0.00603 0.00545 0.00147
O26 0.00054 -0.00136 0.00013
O27 0.01043 -0.00135 -0.01566
O28 0.00582 0.00257 -0.00048
O29 0.00221 -0.00149 0.00105
O30 -0.00059 -0.00132 -0.00115
O31 0.00398 0.00211 0.00180
O32 0.00104 -0.00131 0.00071
O33 0.00034 -0.00135 0.00124
O34 0.00028 -0.00137 0.00311
O35 -0.00080 0.00162 0.00016
O36 0.00216 0.00277 0.00011
O37 -0.00307 -0.00042 0.00025
O38 -0.00276 0.00076 -0.00293
O39 -0.00069 0.00013 0.00061
O40 0.00012 -0.00118 -0.00087
O41 0.01950 -0.00058 -0.00805
O42 0.00253 -0.00282 -0.01845

O20 moved by -0.01500 0.00000 0.00000
V1 -0.00026 -0.00188 -0.00132
V2 -0.03978 0.00868 -0.01405
V3 -0.00094 -0.00326 0.00212
V4 -0.02109 0.00554 0.00205
V5 0.00374 0.00562 0.00013
V6 0.01582 -0.00356 0.00532
V7 -0.00256 -0.00150 0.00057
V8 0.00103 -0.00272 0.00296
V9 -0.00245 0.00110 0.00012
V10 0.00389 -0.00103 -0.00646
V11 -0.00053 0.00285 0.00436
V12 -0.00004 -0.00186 0.00192
Sn1 -0.00179 -0.00320 -0.00377
Sn2 0.00100 0.00124 0.00156
Nb1 -0.00121 -0.00432 0.00227
Nb2 -0.00145 0.00511 -0.00012
Nb3 0.01562 -0.00045 -0.00437
Nb4 -0.01560 0.00559 -0.00699
O1 0.00004 -0.00144 0.00005
O2 -0.00050 0.00126 -0.00237
O3 0.00263 0.00130 0.00148
O4 0.00052 -0.00106 0.00027
O5 -0.00083 -0.00009 -0.00019
O6 -0.00163 -0.00142 0.00122
O7 -0.01731 0.01040 -0.02268
O8 0.00325 -0.00365 -0.00559
O9 -0.00317 0.00078 -0.00320
O10 -0.00026 0.00350 0.00020
O11 -0.00040 -0.00066 0.00443
O12 0.00138 0.00140 -0.00005
O13 -0.00259 -0.00038 0.00092
O14 0.00038 -0.00103 -0.01003
O15 0.00464 -0.00036 0.00025
O16 -0.00327 0.00369 -0.00612
O17 0.00375 -0.00802 0.00315
O18 0.00015 -0.00031 0.00006
O19 -0.00116 0.00407 -0.00009
O20 0.12174 -0.03892 0.02194
O21 -0.01154 -0.00289 -0.00567
O22 -0.01783 0.00418 -0.00835
O23 -0.00148 0.00763 -0.00100
O24 -0.00047 0.00303 -0.00052
O25 0.00917 -0.00482 0.00239
O26 0.00113 -0.00081 -0.00059
O27 -0.01460 0.00096 0.01779
O28 -0.00544 0.00081 0.00107
O29 0.00046 -0.00082 0.00027
O30 -0.00072 -0.00131 -0.00147
O31 0.00394 0.00108 0.00079
O32 0.00154 -0.00122 -0.00155
O33 -0.00116 -0.00018 -0.00313
O34 -0.00117 -0.00141 -0.00055
O35 -0.00269 0.00185 0.00154
O36 0.00102 0.00073 -0.00031
O37 -0.00203 0.00407 -0.00259
O38 0.00409 0.00414 0.00297
O39 0.00062 -0.00075 0.00140
O40 0.00153 -0.00039 -0.00024
O41 -0.02148 -0.00130 0.00695
O42 -0.00368 0.00642 0.02090

O20 moved by 0.00254 0.01478 -0.00002
V1 -0.00899 -0.00419 -0.00581
V2 -0.00256 0.03939 0.00096
V3 0.00165 -0.01391 0.00208
V4 -0.00731 0.05241 -0.01464
V5 -0.01357 0.00914 0.00234
V6 -0.00500 -0.00116 -0.00004
V7 -0.01073 -0.02438 -0.00275
V8 0.00098 -0.00351 0.00758
V9 -0.00316 0.00432 0.00130
V10 0.00340 -0.00135 -0.00621
V11 0.00095 -0.00129 0.01839
V12 0.00119 -0.01370 0.00828
Sn1 0.00212 -0.00044 -0.00841
Sn2 0.00115 0.00242 0.00679
Nb1 -0.00157 -0.00351 0.00870
Nb2 -0.00161 0.00137 0.00031
Nb3 0.00671 0.00412 -0.00225
Nb4 -0.00255 0.02194 -0.02005
O1 -0.00181 -0.00029 -0.00039
O2 -0.00036 0.00348 0.00016
O3 0.00417 0.00195 0.00256
O4 -0.00010 0.00108 0.00268
O5 -0.00212 0.00347 0.00013
O6 -0.00002 -0.00400 0.00005
O7 -0.02017 0.00052 -0.00716
O8 0.01065 0.00785 0.01470
O9 -0.00217 0.00332 -0.00418
O10 0.00192 0.01113 -0.00197
O11 0.00292 -0.00500 0.00713
O12 0.00277 0.00338 0.00017
O13 -0.00378 -0.00243 0.00017
O14 0.00366 -0.00506 -0.02592
O15 0.00461 0.00186 0.00124
O16 -0.01261 0.01969 -0.02405
O17 0.03145 0.03057 -0.00481
O18 0.00112 0.00062 -0.00326
O19 -0.00674 0.00986 0.00304
O20 0.01910 -0.18983 0.05355
O21 0.01041 0.00811 0.01289
O22 -0.00795 -0.00413 -0.00310
O23 -0.00171 0.02333 0.00027
O24 0.00003 0.00613 -0.00181
O25 0.00542 -0.01185 -0.01222
O26 0.00135 -0.00036 -0.00168
O27 -0.00467 -0.00786 0.00453
O28 0.00243 0.00104 0.00101
O29 -0.00141 -0.00021 -0.00053
O30 -0.00066 -0.00137 -0.00348
O31 0.00243 0.00001 -0.00085
O32 0.00225 -0.00152 -0.00548
O33 -0.00010 -0.00091 -0.00448
O34 0.00058 -0.00469 0.00151
O35 -0.00141 0.00179 0.00102
O36 0.00190 0.00001 -0.00104
O37 -0.00067 0.01015 -0.00547
O38 0.00195 0.02359 -0.01768
O39 0.00048 -0.00204 0.00086
O40 0.00303 0.00204 0.00041
O41 -0.00467 -0.00927 -0.00067
O42 -0.00258 0.00820 0.02561

O20 moved by -0.00254 -0.01478 0.00002
V1 0.00157 -0.00188 0.00360
V2 0.00905 -0.04360 0.00005
V3 -0.00389 0.01474 0.00244
V4 0.00405 -0.05255 0.00913
V5 -0.00196 -0.00331 0.00130
V6 0.01561 -0.00577 0.00242
V7 0.01082 0.03091 0.00359
V8 -0.00033 0.00265 -0.00390
V9 -0.00322 -0.00440 -0.00257
V10 0.00621 -0.00207 0.00568
V11 -0.00209 0.01045 -0.01909
V12 -0.00009 0.01234 -0.00688
Sn1 -0.00104 0.00022 0.00825
Sn2 0.00076 -0.00172 -0.00603
Nb1 0.00166 -0.00818 -0.01223
Nb2 -0.00291 0.01010 0.00085
Nb3 -0.00778 -0.01515 -0.00313
Nb4 0.00647 -0.02712 0.01472
O1 0.00265 -0.00354 0.00051
O2 -0.00019 -0.00201 -0.00448
O3 0.00311 0.00020 -0.00035
O4 0.00193 -0.00487 -0.00484
O5 0.00069 -0.00303 0.00016
O6 -0.00109 0.00281 -0.00278
O7 0.01506 0.00295 0.00968
O8 -0.00425 -0.00386 -0.01477
O9 -0.00201 0.00007 -0.00323
O10 -0.00110 -0.00372 0.00245
O11 -0.00069 0.00412 -0.00259
O12 0.00122 -0.00289 -0.00056
O13 -0.00143 0.00316 0.00192
O14 -0.00450 0.00923 0.02562
O15 -0.00031 -0.00284 -0.00097
O16 0.01208 -0.02059 0.02356
O17 -0.02748 -0.03039 0.00586
O18 -0.00069 -0.00235 0.00278
O19 0.00693 -0.01159 -0.00469
O20 -0.01683 0.18403 -0.04865
O21 -0.02285 -0.00369 -0.01162
O22 0.01222 0.00059 0.00130
O23 -0.00332 -0.02456 -0.00155
O24 -0.00151 -0.00355 0.00168
O25 -0.00227 0.01225 0.01593
O26 0.00033 -0.00181 0.00120
O27 0.00080 0.00729 -0.00289
O28 -0.00189 0.00243 -0.00036
O29 0.00403 -0.00208 0.00184
O30 -0.00065 -0.00126 0.00082
O31 0.00545 0.00312 0.00342
O32 0.00033 -0.00102 0.00460
O33 -0.00069 -0.00066 0.00263
O34 -0.00149 0.00191 0.00110
O35 -0.00207 0.00168 0.00068
O36 0.00130 0.00346 0.00081
O37 -0.00441 -0.00638 0.00307
O38 -0.00063 -0.01886 0.01805
O39 -0.00055 0.00140 0.00111
O40 -0.00139 -0.00361 -0.00151
O41 0.00190 0.00750 0.00002
O42 0.00135 -0.00471 -0.02312

O20 moved by 0.00292 0.00331 0.01434
V1 -0.01831 -0.01203 -0.00020
V2 0.03027 -0.01575 0.07386
V3 -0.00042 0.00333 0.01255
V4 -0.00763 0.02229 0.04000
V5 -0.00778 0.00836 0.01096
V6 -0.00914 -0.00560 0.01038
V7 -0.00104 0.00406 0.01215
V8 0.00107 -0.00003 -0.00579
V9 -0.00026 0.00078 -0.00931
V10 0.00589 0.00092 -0.02851
V11 -0.00082 0.01161 -0.01923
V12 -0.00149 0.02311 -0.01412
Sn1 0.00495 -0.00977 0.00261
Sn2 -0.00193 0.00143 -0.01998
Nb1 0.00553 -0.01447 -0.03297
Nb2 -0.00407 0.01252 -0.00179
Nb3 -0.01329 -0.00955 0.00880
Nb4 0.00422 -0.01799 -0.01942
O1 0.00606 -0.00524 0.00167
O2 -0.00078 0.00275 -0.01378
O3 0.00572 0.00254 0.00049
O4 0.00216 -0.00547 -0.00970
O5 0.00176 -0.00214 0.00495
O6 0.00150 -0.00227 0.01049
O7 0.04833 -0.00876 0.01504
O8 0.01879 0.02623 0.01920
O9 -0.00163 -0.00265 -0.00137
O10 0.00191 0.00873 -0.00334
O11 0.00172 0.00528 -0.00842
O12 -0.00018 -0.00249 -0.00181
O13 0.00448 0.00455 0.00670
O14 -0.00739 0.01730 0.04791
O15 0.00284 -0.00162 -0.00152
O16 0.00940 -0.01519 0.01192
O17 -0.01068 -0.01015 -0.00562
O18 -0.00017 -0.00026 0.00264
O19 0.00109 -0.00131 -0.01478
O20 -0.03617 0.01902 -0.26532
O21 0.02291 0.01381 0.01332
O22 0.01685 -0.00556 0.00131
O23 -0.00153 0.01441 -0.00968
O24 -0.00031 0.00040 0.00348
O25 0.00323 -0.01465 0.04981
O26 0.00086 -0.00375 0.00288
O27 -0.02925 0.00777 0.01943
O28 0.00495 -0.00241 -0.01991
O29 0.00177 -0.00134 0.00243
O30 -0.00042 -0.00279 0.00680
O31 0.00617 -0.00022 0.00529
O32 -0.00023 -0.00073 0.00858
O33 -0.00092 -0.00161 0.00336
O34 -0.00217 -0.00026 0.01226
O35 -0.00880 0.00229 0.00415
O36 -0.00155 0.00078 0.00362
O37 -0.00449 -0.00667 0.00566
O38 -0.01327 -0.04036 0.01273
O39 -0.00224 0.00249 0.00803
O40 -0.00331 -0.00452 -0.00177
O41 -0.01776 -0.00335 -0.00048
O42 -0.00498 0.01424 0.05342

O20 moved by -0.00292 -0.00331 -0.01434
V1 0.01077 0.00577 -0.00182
V2 -0.02220 0.00785 -0.06326
V3 -0.00195 -0.00208 -0.00799
V4 0.00591 -0.02534 -0.04367
V5 -0.00747 -0.00274 -0.00725
V6 0.01967 -0.00133 -0.00794
V7 0.00133 0.00307 -0.01101
V8 -0.00047 -0.00080 0.00912
V9 -0.00614 -0.00096 0.00786
V10 0.00372 -0.00421 0.02780
V11 -0.00037 -0.00227 0.01786
V12 0.00258 -0.02379 0.01514
Sn1 -0.00383 0.00944 -0.00244
Sn2 0.00383 -0.00080 0.02053
Nb1 -0.00532 0.00266 0.02883
Nb2 -0.00048 -0.00081 0.00296
Nb3 0.01155 -0.00181 -0.01387
Nb4 0.00091 0.01073 0.01291
O1 -0.00511 0.00131 -0.00152
O2 0.00019 -0.00128 0.00909
O3 0.00159 -0.00038 0.00167
O4 -0.00028 0.00156 0.00732
O5 -0.00314 0.00251 -0.00461
O6 -0.00261 0.00115 -0.01312
O7 -0.05153 0.01174 -0.01235
O8 -0.01220 -0.02171 -0.01911
O9 -0.00251 0.00591 -0.00598
O10 -0.00113 -0.00149 0.00387
O11 0.00048 -0.00592 0.01266
O12 0.00410 0.00292 0.00140
O13 -0.00964 -0.00377 -0.00455
O14 0.00642 -0.01275 -0.04711
O15 0.00151 0.00056 0.00177
O16 -0.00958 0.01361 -0.01155
O17 0.01320 0.00883 0.00693
O18 0.00056 -0.00145 -0.00287
O19 -0.00061 -0.00082 0.01294
O20 0.03456 -0.01490 0.25932
O21 -0.03541 -0.00962 -0.01211
O22 -0.01237 0.00214 -0.00308
O23 -0.00373 -0.01547 0.00860
O24 -0.00118 0.00200 -0.00350
O25 -0.00009 0.01596 -0.04728
O26 0.00088 0.00164 -0.00329
O27 0.02471 -0.00800 -0.01738
O28 -0.00423 0.00582 0.02019
O29 0.00090 -0.00097 -0.00108
O30 -0.00089 0.00015 -0.00930
O31 0.00172 0.00343 -0.00263
O32 0.00276 -0.00180 -0.00922
O33 0.00011 0.00004 -0.00504
O34 0.00125 -0.00248 -0.00949
O35 0.00527 0.00119 -0.00241
O36 0.00481 0.00271 -0.00380
O37 -0.00066 0.01013 -0.00786
O38 0.01406 0.04403 -0.01259
O39 0.00212 -0.00306 -0.00598
O40 0.00484 0.00283 0.00062
O41 0.01509 0.00176 -0.00014
O42 0.00373 -0.01061 -0.05113

O21 moved by 0.01500 0.00000 0.00000
V1 -0.00785 -0.00113 -0.00179
V2 0.00143 0.00151 -0.01494
V3 0.00237 -0.03589 0.02787
V4 0.01053 -0.01848 -0.01212
V5 -0.01538 -0.00212 -0.00070
V6 0.33587 -0.07260 -0.01696
V7 0.01026 0.02470 -0.00477
V8 -0.00431 0.00623 0.00603
V9 -0.01315 0.01666 -0.00951
V10 -0.00065 -0.00381 0.02580
V11 0.00102 0.00276 -0.00255
V12 0.00165 -0.00045 -0.00229
Sn1 0.00274 0.00103 -0.00036
Sn2 0.00212 -0.00245 0.01176
Nb1 0.01052 -0.01600 -0.01460
Nb2 -0.00501 0.00339 0.00574
Nb3 -0.00957 0.00850 0.02330
Nb4 -0.04155 -0.05050 -0.01328
O1 0.00323 -0.00211 0.00012
O2 0.00092 -0.00188 0.00439
O3 0.00561 0.00245 0.00073
O4 0.00160 -0.00164 -0.00806
O5 -0.00043 0.00019 0.00017
O6 0.00088 -0.00077 -0.00879
O7 0.00574 0.00083 0.00131
O8 0.00263 0.00267 0.00132
O9 -0.00090 0.00585 -0.00746
O10 0.03902 0.07425 -0.02408
O11 0.00375 -0.00374 0.00308
O12 0.01126 0.00575 0.00036
O13 -0.00789 0.00068 -0.00450
O14 -0.00137 0.00362 0.00566
O15 -0.00806 0.00266 -0.00098
O16 -0.00374 0.00483 -0.00018
O17 0.00458 0.00005 0.00134
O18 0.00282 -0.00614 -0.00460
O19 -0.00551 0.00579 0.00003
O20 0.00608 0.01584 0.02606
O21 -0.52274 0.05969 0.02115
O22 0.00456 -0.01011 -0.00267
O23 0.01464 -0.03796 0.02179
O24 -0.00052 -0.00059 -0.00241
O25 0.00989 0.04094 -0.00462
O26 0.00027 0.00002 -0.00135
O27 -0.00748 -0.00228 -0.00012
O28 0.01220 -0.01443 -0.05411
O29 0.00284 -0.00081 0.00150
O30 0.00052 -0.00386 -0.00174
O31 -0.00017 -0.00001 0.00080
O32 0.00102 -0.00116 0.00029
O33 0.00238 -0.00345 -0.00128
O34 0.01563 -0.02180 0.05784
O35 0.00620 0.00200 -0.00111
O36 0.01044 0.00401 -0.00020
O37 -0.00441 0.00294 0.00053
O38 -0.00093 0.00045 0.00144
O39 -0.00040 -0.00023 0.00437
O40 -0.00145 -0.00108 -0.00066
O41 0.09009 0.02278 0.00397
O42 0.02618 -0.00554 -0.03589

O21 moved by -0.01500 0.00000 0.00000
V1 0.00033 -0.00506 -0.00042
V2 0.00510 -0.00613 0.01504
V3 -0.00481 0.03691 -0.02341
V4 -0.01165 0.01357 0.00994
V5 -0.00039 0.00767 0.00444
V6 -0.36444 0.07572 0.02353
V7 -0.00915 -0.01734 0.00578
V8 0.00494 -0.00703 -0.00254
V9 0.00659 -0.01667 0.00803
V10 0.01034 0.00044 -0.02549
V11 -0.00233 0.00627 0.00165
V12 -0.00051 -0.00080 0.00357
Sn1 -0.00160 -0.00136 0.00023
Sn2 -0.00011 0.00319 -0.01101
Nb1 -0.01062 0.00424 0.01022
Nb2 0.00044 0.00814 -0.00462
Nb3 0.00829 -0.01934 -0.02829
Nb4 0.05034 0.04633 0.00985
O1 -0.00237 -0.00176 0.00001
O2 -0.00152 0.00331 -0.00877
O3 0.00171 -0.00027 0.00147
O4 0.00025 -0.00215 0.00591
O5 -0.00101 0.00025 0.00017
O6 -0.00200 -0.00036 0.00596
O7 -0.01047 0.00244 0.00134
O8 0.00372 0.00137 -0.00151
O9 -0.00326 -0.00247 0.00003
O10 -0.03866 -0.06806 0.02476
O11 -0.00150 0.00294 0.00137
O12 -0.00732 -0.00534 -0.00078
O13 0.00254 0.00005 0.00673
O14 0.00046 0.00081 -0.00563
O15 0.01204 -0.00324 0.00106
O16 0.00336 -0.00605 0.00004
O17 -0.00163 -0.00089 -0.00018
O18 -0.00245 0.00442 0.00422
O19 0.00584 -0.00771 -0.00174
O20 -0.00486 -0.01609 -0.02535
O21 0.54110 -0.06532 -0.02395
O22 0.00014 0.00627 0.00068
O23 -0.01946 0.03529 -0.02185
O24 -0.00101 0.00293 0.00230
O25 -0.00711 -0.03953 0.00807
O26 0.00141 -0.00216 0.00088
O27 0.00327 0.00179 0.00195
O28 -0.01096 0.01759 0.05449
O29 -0.00009 -0.00152 -0.00018
O30 -0.00181 0.00119 -0.00084
O31 0.00804 0.00318 0.00181
O32 0.00155 -0.00136 -0.00108
O33 -0.00315 0.00189 -0.00055
O34 -0.01593 0.01891 -0.05541
O35 -0.00944 0.00145 0.00273
O36 -0.00712 -0.00042 0.00001
O37 -0.00052 0.00098 -0.00263
O38 0.00218 0.00427 -0.00130
O39 0.00033 -0.00037 -0.00233
O40 0.00308 -0.00049 -0.00043
O41 -0.09173 -0.02324 -0.00439
O42 -0.02642 0.00871 0.03647

O21 moved by 0.00254 0.01478 -0.00002
V1 -0.00423 -0.00446 -0.00092
V2 0.00296 0.00038 -0.00549
V3 -0.00350 -0.00914 0.00756
V4 0.00017 -0.01258 -0.00781
V5 -0.00387 0.00056 0.00044
V6 -0.03134 0.05151 0.00526
V7 0.00246 0.00201 0.00120
V8 0.00006 -0.00323 -0.00030
V9 -0.00360 -0.00062 -0.00020
V10 0.00507 -0.00088 0.00180
V11 -0.00179 0.00019 0.00009
V12 0.00046 0.00020 0.00051
Sn1 0.00077 -0.00068 -0.00008
Sn2 0.00144 -0.00061 0.00566
Nb1 -0.00012 -0.00417 -0.00651
Nb2 -0.00253 0.00546 0.00178
Nb3 -0.00164 -0.00346 -0.00087
Nb4 0.02359 0.00515 -0.00124
O1 0.00078 -0.00205 0.00001
O2 -0.00052 0.00131 -0.00382
O3 0.00380 0.00157 0.00100
O4 0.00088 -0.00199 -0.00260
O5 -0.00073 0.00038 -0.00004
O6 -0.00050 -0.00051 -0.00190
O7 -0.00098 0.00124 0.00145
O8 0.00371 0.00285 0.00047
O9 -0.00188 0.00198 -0.00405
O10 0.02546 0.00456 -0.00571
O11 0.00150 -0.00094 0.00338
O12 0.00384 0.00328 0.00029
O13 -0.00374 -0.00084 0.00034
O14 -0.00061 0.00258 0.00157
O15 0.00034 0.00806 -0.00474
O16 -0.00109 0.00170 -0.00136
O17 0.00364 0.00359 0.00200
O18 -0.00125 0.00203 0.00181
O19 -0.00087 0.00228 -0.00025
O20 0.00677 0.00761 0.01460
O21 -0.03669 -0.09983 0.00393
O22 -0.00596 0.00847 0.00184
O23 -0.00740 -0.00453 -0.00091
O24 -0.00094 0.00045 0.00026
O25 0.01668 0.02958 -0.00434
O26 0.00171 0.00064 -0.00045
O27 -0.00254 -0.00003 0.00117
O28 -0.00190 -0.00289 -0.00358
O29 0.00184 -0.00097 0.00079
O30 -0.00078 -0.00108 -0.00146
O31 0.00352 0.00295 0.00107
O32 0.00131 -0.00100 -0.00009
O33 -0.00045 0.00032 -0.00200
O34 -0.00793 -0.00478 0.00145
O35 -0.00122 0.00155 0.00053
O36 0.00228 0.00179 -0.00068
O37 0.00025 0.00621 0.00271
O38 0.00000 0.00038 0.00061
O39 0.00015 -0.00056 0.00121
O40 0.00056 -0.00072 -0.00073
O41 0.01500 0.00173 -0.00004
O42 -0.00039 -0.00200 -0.00456

O21 moved by -0.00254 -0.01478 0.00002
V1 -0.00329 -0.00174 -0.00127
V2 0.00352 -0.00505 0.00563
V3 0.00124 0.01004 -0.00298
V4 -0.00147 0.00756 0.00558
V5 -0.01144 0.00523 0.00326
V6 0.04564 -0.05950 -0.00304
V7 -0.00221 0.00476 -0.00020
V8 0.00055 0.00240 0.00388
V9 -0.00282 0.00058 -0.00119
V10 0.00454 -0.00251 -0.00237
V11 0.00064 0.00906 -0.00104
V12 0.00065 -0.00142 0.00083
Sn1 0.00035 0.00032 -0.00004
Sn2 0.00048 0.00129 -0.00493
Nb1 0.00029 -0.00761 0.00267
Nb2 -0.00200 0.00608 -0.00063
Nb3 0.00050 -0.00750 -0.00432
Nb4 -0.02023 -0.01059 -0.00273
O1 0.00008 -0.00182 0.00012
O2 -0.00005 0.00018 -0.00065
O3 0.00350 0.00061 0.00120
O4 0.00097 -0.00183 0.00036
O5 -0.00070 0.00007 0.00035
O6 -0.00060 -0.00067 -0.00079
O7 -0.00380 0.00201 0.00120
O8 0.00267 0.00122 -0.00069
O9 -0.00230 0.00136 -0.00335
O10 -0.02511 0.00284 0.00626
O11 0.00073 0.00013 0.00108
O12 0.00011 -0.00282 -0.00069
O13 -0.00145 0.00160 0.00178
O14 -0.00031 0.00184 -0.00157
O15 0.00392 -0.00934 0.00521
O16 0.00073 -0.00293 0.00132
O17 -0.00068 -0.00433 -0.00082
O18 0.00171 -0.00385 -0.00221
O19 0.00120 -0.00419 -0.00146
O20 -0.00518 -0.00786 -0.01385
O21 0.02049 0.10526 -0.00241
O22 0.00997 -0.01159 -0.00360
O23 0.00222 0.00360 -0.00023
O24 -0.00054 0.00207 -0.00036
O25 -0.01299 -0.02796 0.00772
O26 -0.00001 -0.00280 -0.00001
O27 -0.00161 -0.00042 0.00067
O28 0.00258 0.00619 0.00375
O29 0.00081 -0.00133 0.00053
O30 -0.00052 -0.00157 -0.00114
O31 0.00436 0.00020 0.00153
O32 0.00126 -0.00154 -0.00074
O33 -0.00034 -0.00190 0.00020
O34 0.00704 0.00183 0.00143
O35 -0.00227 0.00193 0.00118
O36 0.00096 0.00170 0.00047
O37 -0.00541 -0.00263 -0.00511
O38 0.00127 0.00435 -0.00047
O39 -0.00024 -0.00005 0.00083
O40 0.00106 -0.00087 -0.00038
O41 -0.01763 -0.00372 -0.00077
O42 -0.00084 0.00562 0.00702

O21 moved by 0.00292 0.00331 0.01434
V1 -0.00478 -0.00360 -0.00330
V2 0.00296 0.00019 -0.01012
V3 -0.00042 -0.00556 0.00915
V4 0.00070 -0.00832 0.00272
V5 -0.00689 0.00145 0.00488
V6 0.01387 0.00398 0.02952
V7 0.00362 0.00780 0.00164
V8 -0.00016 -0.00065 0.00161
V9 -0.00659 0.00836 -0.00681
V10 0.00577 -0.00273 -0.00074
V11 -0.00196 0.00035 0.00026
V12 0.00071 0.00101 -0.00272
Sn1 0.00065 -0.00142 -0.00195
Sn2 0.00175 0.00237 0.00080
Nb1 -0.00056 -0.00993 -0.01603
Nb2 -0.00213 0.00755 -0.00099
Nb3 0.00153 -0.00928 -0.01053
Nb4 0.01261 -0.00580 0.01526
O1 0.00088 -0.00212 0.00047
O2 -0.00015 0.00034 -0.00065
O3 0.00430 0.00156 0.00146
O4 0.00106 -0.00226 -0.00312
O5 -0.00053 -0.00026 0.00176
O6 -0.00115 -0.00022 0.00117
O7 -0.00293 0.00143 0.00211
O8 0.00369 0.00302 0.00122
O9 -0.00263 -0.00076 -0.00229
O10 0.01164 0.01391 -0.00737
O11 0.00090 0.00102 0.00206
O12 0.00364 0.00112 -0.00051
O13 -0.00467 -0.00042 0.00510
O14 -0.00112 0.00382 0.00650
O15 0.00055 -0.00263 0.00030
O16 -0.00138 0.00167 -0.00310
O17 0.00157 -0.00017 -0.00012
O18 -0.00021 -0.00026 -0.00123
O19 -0.00065 0.00037 -0.00139
O20 0.00919 0.01515 0.01661
O21 -0.07568 -0.01157 -0.07948
O22 -0.00048 0.00152 -0.00209
O23 0.00673 -0.01198 0.00358
O24 -0.00087 0.00102 0.00007
O25 0.00052 0.00123 -0.00461
O26 0.00077 -0.00064 -0.00022
O27 -0.00030 0.00195 0.00216
O28 -0.02265 0.00949 0.01683
O29 0.00235 -0.00112 0.00086
O30 0.00017 -0.00322 0.00142
O31 0.00273 0.00092 0.00151
O32 0.00107 -0.00063 0.00151
O33 0.00009 -0.00136 -0.00248
O34 0.02533 -0.01737 0.02481
O35 -0.00017 0.00187 0.00125
O36 0.00468 0.00180 0.00058
O37 0.00078 0.00885 0.00328
O38 0.00008 -0.00045 0.00176
O39 -0.00001 -0.00043 0.00366
O40 0.00037 -0.00119 -0.00024
O41 0.01713 0.00293 0.00149
O42 -0.00533 -0.00168 -0.00720

O21 moved by -0.00292 -0.00331 -0.01434
V1 -0.00275 -0.00262 0.00114
V2 0.00352 -0.00483 0.01024
V3 -0.00187 0.00638 -0.00448
V4 -0.00200 0.00332 -0.00478
V5 -0.00846 0.00434 -0.00115
V6 0.00047 -0.01155 -0.02692
V7 -0.00336 -0.00093 -0.00065
V8 0.00078 -0.00018 0.00191
V9 0.00020 -0.00850 0.00548
V10 0.00381 -0.00060 0.00022
V11 0.00081 0.00894 -0.00126
V12 0.00040 -0.00220 0.00405
Sn1 0.00048 0.00103 0.00188
Sn2 0.00015 -0.00175 -0.00014
Nb1 0.00079 -0.00180 0.01228
Nb2 -0.00240 0.00401 0.00220
Nb3 -0.00263 -0.00176 0.00528
Nb4 -0.00985 0.00075 -0.01980
O1 -0.00002 -0.00175 -0.00034
O2 -0.00043 0.00116 -0.00386
O3 0.00300 0.00062 0.00073
O4 0.00079 -0.00158 0.00083
O5 -0.00089 0.00072 -0.00146
O6 0.00004 -0.00096 -0.00388
O7 -0.00187 0.00182 0.00054
O8 0.00270 0.00106 -0.00143
O9 -0.00155 0.00407 -0.00510
O10 -0.01071 -0.00624 0.00782
O11 0.00132 -0.00180 0.00235
O12 0.00032 -0.00066 0.00010
O13 -0.00046 0.00122 -0.00319
O14 0.00019 0.00060 -0.00651
O15 0.00378 0.00164 -0.00005
O16 0.00104 -0.00292 0.00311
O17 0.00138 -0.00063 0.00127
O18 0.00062 -0.00147 0.00088
O19 0.00096 -0.00225 -0.00037
O20 -0.00745 -0.01501 -0.01574
O21 0.06035 0.01634 0.08099
O22 0.00474 -0.00497 0.00021
O23 -0.01169 0.01080 -0.00474
O24 -0.00062 0.00146 -0.00015
O25 0.00256 -0.00073 0.00835
O26 0.00093 -0.00152 -0.00023
O27 -0.00382 -0.00236 -0.00032
O28 0.02268 -0.00600 -0.01612
O29 0.00029 -0.00118 0.00047
O30 -0.00149 0.00061 -0.00403
O31 0.00518 0.00225 0.00110
O32 0.00151 -0.00191 -0.00233
O33 -0.00089 -0.00021 0.00072
O34 -0.02681 0.01497 -0.02231
O35 -0.00331 0.00160 0.00046
O36 -0.00148 0.00169 -0.00078
O37 -0.00599 -0.00543 -0.00569
O38 0.00118 0.00515 -0.00162
O39 -0.00008 -0.00018 -0.00162
O40 0.00124 -0.00040 -0.00087
O41 -0.01956 -0.00498 -0.00231
O42 0.00425 0.00532 0.00969

O22 moved by 0.01500 0.00000 0.00000
V1 -0.01016 0.00460 0.00617
V2 -0.00018 -0.00043 -0.01148
V3 0.01550 -0.00384 0.00514
V4 -0.06987 -0.04189 -0.01420
V5 0.18911 -0.05739 -0.02267
V6 0.04207 0.01093 0.00015
V7 -0.00512 -0.00280 0.00079
V8 -0.00347 0.01467 -0.00416
V9 0.00391 -0.00753 -0.00681
V10 0.00540 -0.00095 -0.00037
V11 0.00358 -0.00091 0.01344
V12 -0.00097 0.00137 -0.00009
Sn1 0.00066 0.00117 -0.00497
Sn2 -0.00229 -0.00177 0.00861
Nb1 0.00163 -0.00804 0.00039
Nb2 -0.00231 0.00593 -0.00100
Nb3 0.00639 -0.01988 -0.00065
Nb4 -0.02822 0.00113 -0.00617
O1 0.00186 -0.00217 0.00027
O2 0.00062 0.00025 -0.00074
O3 0.00139 -0.00001 0.00076
O4 -0.00017 -0.00153 -0.00070
O5 0.00052 -0.00157 -0.00103
O6 -0.00047 0.00030 -0.00360
O7 0.00342 0.00173 0.00191
O8 0.00797 0.00279 0.00022
O9 -0.00199 0.00327 -0.00471
O10 -0.00311 0.00012 0.00212
O11 0.00224 0.00180 -0.03085
O12 -0.00397 -0.02060 -0.00549
O13 -0.00169 -0.00058 0.00007
O14 -0.00060 0.00290 0.00102
O15 0.00431 0.00019 -0.00012
O16 0.00233 0.02380 -0.01598
O17 0.08629 0.01053 0.00373
O18 0.00097 -0.00274 -0.00323
O19 0.00035 0.01932 0.01255
O20 0.02079 -0.01414 0.01493
O21 -0.00405 -0.00619 -0.00047
O22 -0.33852 0.05953 0.03618
O23 -0.00085 0.00091 -0.00162
O24 -0.00127 -0.00092 0.00158
O25 0.03105 -0.01299 -0.01114
O26 0.00630 0.00007 0.00067
O27 -0.00546 0.00009 0.00169
O28 -0.00532 0.00376 0.00472
O29 -0.00545 -0.00055 0.00037
O30 -0.00119 -0.00174 0.00134
O31 0.00135 0.00229 -0.00229
O32 0.00188 -0.00163 -0.00183
O33 0.01313 -0.01649 0.02983
O34 -0.00385 0.00071 0.00091
O35 -0.00391 0.00205 0.00088
O36 0.00376 0.00260 0.00001
O37 -0.00168 0.00578 -0.00365
O38 0.00029 0.00048 0.00093
O39 -0.00103 0.00097 0.00121
O40 0.00057 -0.00021 0.00037
O41 0.04747 0.04139 0.00407
O42 0.00011 0.00211 0.00302

O22 moved by -0.01500 0.00000 0.00000
V1 0.00253 -0.01067 -0.00830
V2 0.00662 -0.00420 0.01127
V3 -0.01767 0.00446 -0.00039
V4 0.07114 0.03779 0.01254
V5 -0.22786 0.07446 0.03122
V6 -0.03186 -0.02023 0.00231
V7 0.00528 0.00928 0.00012
V8 0.00407 -0.01547 0.00774
V9 -0.01052 0.00755 0.00520
V10 0.00418 -0.00245 -0.00017
V11 -0.00458 0.01018 -0.01418
V12 0.00207 -0.00257 0.00138
Sn1 0.00049 -0.00147 0.00479
Sn2 0.00425 0.00240 -0.00776
Nb1 -0.00142 -0.00381 -0.00436
Nb2 -0.00225 0.00560 0.00215
Nb3 -0.00762 0.00889 -0.00422
Nb4 0.03157 -0.00562 0.00214
O1 -0.00096 -0.00170 -0.00013
O2 -0.00117 0.00123 -0.00368
O3 0.00588 0.00214 0.00143
O4 0.00200 -0.00223 -0.00152
O5 -0.00195 0.00201 0.00135
O6 -0.00062 -0.00148 0.00089
O7 -0.00804 0.00153 0.00077
O8 -0.00151 0.00130 -0.00042
O9 -0.00218 0.00013 -0.00271
O10 0.00418 0.00792 -0.00188
O11 0.00030 -0.00287 0.03539
O12 0.00836 0.02118 0.00515
O13 -0.00352 0.00131 0.00204
O14 -0.00034 0.00155 -0.00094
O15 0.00000 -0.00117 0.00038
O16 -0.00296 -0.02460 0.01549
O17 -0.08304 -0.01067 -0.00233
O18 -0.00056 0.00103 0.00284
O19 -0.00033 -0.02097 -0.01403
O20 -0.01885 0.01310 -0.01390
O21 -0.00846 0.01074 0.00198
O22 0.36218 -0.07322 -0.04285
O23 -0.00431 -0.00188 0.00044
O24 -0.00020 0.00347 -0.00169
O25 -0.02710 0.01303 0.01415
O26 -0.00456 -0.00224 -0.00113
O27 0.00121 -0.00054 0.00014
O28 0.00606 0.00003 -0.00496
O29 0.00800 -0.00175 0.00095
O30 -0.00011 -0.00093 -0.00398
O31 0.00643 0.00078 0.00502
O32 0.00070 -0.00092 0.00099
O33 -0.01360 0.01468 -0.03205
O34 0.00301 -0.00322 0.00223
O35 0.00043 0.00144 0.00085
O36 -0.00048 0.00094 -0.00020
O37 -0.00342 -0.00205 0.00130
O38 0.00097 0.00421 -0.00077
O39 0.00097 -0.00162 0.00082
O40 0.00106 -0.00135 -0.00146
O41 -0.05057 -0.04388 -0.00480
O42 -0.00131 0.00146 -0.00060

O22 moved by 0.00254 0.01478 -0.00002
V1 -0.00459 -0.00103 -0.00274
V2 0.00323 -0.00231 0.00062
V3 -0.00328 -0.02554 0.00646
V4 0.00309 0.01346 0.00116
V5 -0.04796 0.04286 0.00673
V6 -0.02102 -0.05443 0.00446
V7 -0.00147 -0.00821 -0.00024
V8 0.00130 -0.00283 0.00565
V9 -0.00578 0.00852 -0.00232
V10 0.00368 -0.00310 -0.00174
V11 0.00167 -0.00066 0.01199
V12 -0.00018 -0.00225 0.00148
Sn1 0.00090 0.00265 -0.00420
Sn2 0.00107 0.00263 0.00068
Nb1 0.00175 -0.01054 -0.00542
Nb2 -0.00343 0.00268 -0.00038
Nb3 -0.00373 0.00395 0.01010
Nb4 0.00155 -0.00330 -0.00255
O1 0.00114 -0.00172 0.00018
O2 -0.00021 0.00105 -0.00074
O3 0.00324 0.00099 0.00177
O4 0.00038 0.00156 0.00196
O5 -0.00067 0.00013 0.00031
O6 0.00024 -0.00200 -0.00197
O7 -0.00054 0.00137 0.00089
O8 0.00359 0.00096 0.00040
O9 -0.00155 0.00598 -0.00570
O10 0.01147 0.03305 -0.01139
O11 0.00129 -0.00844 0.00710
O12 0.00475 0.01681 0.00434
O13 -0.00280 0.00002 0.00155
O14 -0.00058 0.00237 0.00071
O15 0.00265 0.00196 -0.00023
O16 0.00933 0.02525 -0.01568
O17 0.00745 0.01032 0.00288
O18 0.00020 -0.00042 -0.00128
O19 0.00490 0.01491 0.01255
O20 -0.00172 -0.00384 0.00011
O21 -0.01362 0.01212 0.00287
O22 0.00711 -0.10795 -0.00198
O23 -0.00096 0.00649 -0.00353
O24 -0.00018 0.00397 -0.00121
O25 0.00249 -0.00634 -0.00039
O26 0.00105 -0.00139 -0.00092
O27 -0.00464 -0.00261 0.00006
O28 0.00870 0.01669 -0.03221
O29 -0.00102 -0.00007 0.00027
O30 -0.00039 -0.00215 -0.00202
O31 0.00316 -0.00074 -0.00026
O32 0.00155 -0.00137 -0.00173
O33 -0.00421 -0.00507 -0.00684
O34 0.00310 0.00412 0.01822
O35 -0.00124 0.00215 0.00143
O36 0.00215 0.00085 0.00000
O37 -0.00146 0.00798 -0.00327
O38 0.00063 0.00398 -0.00070
O39 0.00020 -0.00128 0.00131
O40 0.00120 0.00033 0.00046
O41 0.02816 0.00498 -0.00133
O42 -0.00109 0.00248 0.00430

O22 moved by -0.00254 -0.01478 0.00002
V1 -0.00292 -0.00513 0.00064
V2 0.00324 -0.00245 -0.00031
V3 0.00093 0.02693 -0.00208
V4 -0.00320 -0.01852 -0.00309
V5 0.03296 -0.03818 -0.00302
V6 0.03194 0.04661 -0.00249
V7 0.00166 0.01515 0.00120
V8 -0.00063 0.00203 -0.00214
V9 -0.00057 -0.00879 0.00093
V10 0.00598 -0.00026 0.00113
V11 -0.00278 0.01000 -0.01293
V12 0.00129 0.00104 -0.00015
Sn1 0.00022 -0.00301 0.00414
Sn2 0.00083 -0.00199 -0.00006
Nb1 -0.00165 -0.00116 0.00174
Nb2 -0.00108 0.00893 0.00149
Nb3 0.00270 -0.01527 -0.01549
Nb4 0.00159 -0.00183 -0.00153
O1 -0.00030 -0.00215 -0.00004
O2 -0.00036 0.00041 -0.00374
O3 0.00404 0.00114 0.00041
O4 0.00146 -0.00541 -0.00414
O5 -0.00077 0.00031 -0.00002
O6 -0.00137 0.00087 -0.00070
O7 -0.00432 0.00191 0.00176
O8 0.00280 0.00313 -0.00062
O9 -0.00263 -0.00272 -0.00166
O10 -0.01105 -0.02650 0.01222
O11 0.00107 0.00769 -0.00298
O12 -0.00121 -0.01622 -0.00461
O13 -0.00235 0.00075 0.00057
O14 -0.00033 0.00203 -0.00080
O15 0.00180 -0.00301 0.00050
O16 -0.00935 -0.02590 0.01531
O17 -0.00404 -0.01115 -0.00171
O18 0.00021 -0.00133 0.00090
O19 -0.00443 -0.01674 -0.01404
O20 0.00306 0.00353 0.00019
O21 0.00177 -0.00782 -0.00144
O22 -0.00462 0.10675 -0.00011
O23 -0.00424 -0.00743 0.00235
O24 -0.00130 -0.00148 0.00114
O25 0.00043 0.00705 0.00416
O26 0.00065 -0.00079 0.00047
O27 0.00056 0.00221 0.00179
O28 -0.00833 -0.01360 0.03364
O29 0.00365 -0.00223 0.00105
O30 -0.00093 -0.00049 -0.00059
O31 0.00476 0.00386 0.00291
O32 0.00103 -0.00118 0.00089
O33 0.00354 0.00339 0.00504
O34 -0.00409 -0.00686 -0.01593
O35 -0.00231 0.00132 0.00028
O36 0.00101 0.00270 -0.00017
O37 -0.00365 -0.00435 0.00092
O38 0.00067 0.00078 0.00083
O39 -0.00028 0.00067 0.00071
O40 0.00044 -0.00191 -0.00157
O41 -0.03105 -0.00649 0.00066
O42 -0.00012 0.00117 -0.00176

O22 moved by 0.00292 0.00331 0.01434
V1 -0.00197 -0.00656 -0.00859
V2 0.00310 0.00045 -0.00581
V3 0.00088 -0.01404 0.01097
V4 -0.00519 -0.00170 0.01634
V5 -0.02150 0.01744 0.01794
V6 -0.00359 -0.02978 0.02008
V7 -0.00095 -0.00436 0.00467
V8 -0.00201 0.00740 -0.00230
V9 -0.00554 -0.00023 -0.00992
V10 0.00441 -0.00104 -0.00359
V11 0.00140 0.00715 0.00212
V12 0.00000 -0.00086 -0.00169
Sn1 0.00009 -0.00027 -0.00607
Sn2 0.00148 0.00007 -0.00251
Nb1 0.00174 -0.00877 -0.00923
Nb2 -0.00201 0.00642 -0.00374
Nb3 -0.00112 0.00242 -0.00777
Nb4 -0.00075 -0.00428 0.00406
O1 0.00049 -0.00184 0.00051
O2 -0.00076 0.00221 -0.00258
O3 0.00423 0.00222 0.00257
O4 0.00052 -0.00055 -0.00029
O5 -0.00126 0.00103 0.00303
O6 -0.00027 -0.00164 0.00262
O7 -0.00251 0.00102 0.00199
O8 0.00235 0.00167 0.00115
O9 -0.00259 -0.00075 -0.00149
O10 0.00581 0.01805 -0.00602
O11 -0.00823 -0.00310 0.02229
O12 0.00262 0.00640 -0.00254
O13 -0.00302 0.00062 0.00175
O14 -0.00084 0.00328 0.00497
O15 0.00254 0.00084 -0.00096
O16 -0.00129 0.00112 -0.00690
O17 0.01564 0.00590 0.00141
O18 0.00077 -0.00205 -0.00294
O19 0.00720 0.02068 0.01035
O20 0.01036 -0.00658 0.00407
O21 -0.00905 0.00607 -0.00042
O22 -0.01462 -0.02278 -0.08804
O23 -0.00136 0.00430 -0.00345
O24 -0.00110 -0.00073 0.00147
O25 -0.00419 -0.00088 -0.00114
O26 0.00259 -0.00117 0.00071
O27 -0.00134 -0.00079 0.00210
O28 -0.00211 -0.00931 -0.00101
O29 -0.00038 -0.00142 0.00098
O30 -0.00009 -0.00276 0.00273
O31 0.00202 -0.00262 0.00702
O32 0.00102 -0.00086 0.00166
O33 0.01048 -0.01081 0.01294
O34 0.00355 0.01098 0.01542
O35 -0.00080 0.00207 0.00180
O36 0.00365 0.00259 0.00122
O37 -0.00280 0.00170 -0.00062
O38 0.00032 0.00076 0.00089
O39 -0.00044 0.00021 0.00415
O40 0.00143 0.00017 0.00071
O41 0.01385 0.00558 -0.00798
O42 -0.00086 0.00171 0.00096

O22 moved by -0.00292 -0.00331 -0.01434
V1 -0.00574 0.00050 0.00660
V2 0.00330 -0.00514 0.00590
V3 -0.00280 0.01512 -0.00635
V4 0.00392 -0.00331 -0.01872
V5 0.00762 -0.01243 -0.01321
V6 0.01443 0.02303 -0.01789
V7 0.00096 0.01115 -0.00380
V8 0.00262 -0.00821 0.00589
V9 -0.00071 0.00000 0.00858
V10 0.00523 -0.00232 0.00299
V11 -0.00254 0.00204 -0.00306
V12 0.00107 -0.00035 0.00302
Sn1 0.00104 -0.00008 0.00595
Sn2 0.00042 0.00057 0.00329
Nb1 -0.00164 -0.00291 0.00559
Nb2 -0.00252 0.00510 0.00494
Nb3 0.00022 -0.01395 0.00256
Nb4 0.00384 -0.00061 -0.00818
O1 0.00038 -0.00204 -0.00038
O2 0.00025 -0.00074 -0.00182
O3 0.00301 -0.00003 -0.00042
O4 0.00128 -0.00334 -0.00195
O5 -0.00012 -0.00060 -0.00278
O6 -0.00086 0.00046 -0.00541
O7 -0.00219 0.00226 0.00066
O8 0.00410 0.00230 -0.00132
O9 -0.00156 0.00419 -0.00598
O10 -0.00515 -0.01099 0.00659
O11 0.00975 0.00307 -0.01857
O12 0.00107 -0.00642 0.00219
O13 -0.00214 0.00012 0.00036
O14 -0.00008 0.00112 -0.00507
O15 0.00195 -0.00185 0.00123
O16 0.00085 -0.00241 0.00683
O17 -0.01253 -0.00655 -0.00006
O18 -0.00036 0.00031 0.00255
O19 -0.00671 -0.02186 -0.01169
O20 -0.00866 0.00600 -0.00353
O21 -0.00309 -0.00154 0.00197
O22 0.01699 0.01965 0.08577
O23 -0.00382 -0.00524 0.00228
O24 -0.00038 0.00325 -0.00156
O25 0.00732 0.00148 0.00478
O26 -0.00085 -0.00097 -0.00116
O27 -0.00287 0.00034 -0.00025
O28 0.00258 0.01279 0.00165
O29 0.00300 -0.00087 0.00032
O30 -0.00122 0.00014 -0.00539
O31 0.00594 0.00593 -0.00468
O32 0.00157 -0.00170 -0.00254
O33 -0.01116 0.00926 -0.01481
O34 -0.00471 -0.01420 -0.01331
O35 -0.00278 0.00141 -0.00010
O36 -0.00049 0.00089 -0.00133
O37 -0.00231 0.00194 -0.00172
O38 0.00098 0.00398 -0.00074
O39 0.00037 -0.00078 -0.00216
O40 0.00019 -0.00173 -0.00180
O41 -0.01591 -0.00719 0.00767
O42 -0.00033 0.00195 0.00160

O23 moved by 0.01500 0.00000 0.00000
V1 -0.00065 -0.00948 0.00282
V2 0.00925 -0.00250 -0.00152
V3 -0.01968 0.00552 0.00091
V4 -0.01020 -0.01047 -0.00668
V5 -0.00419 -0.00069 0.00041
V6 -0.00906 -0.00705 0.00088
V7 0.07435 0.07983 -0.00676
V8 0.00155 -0.00189 -0.00298
V9 -0.00418 -0.00167 -0.00037
V10 0.00570 -0.00034 0.00935
V11 -0.00158 0.00517 -0.00138
V12 -0.00027 0.00278 0.00541
Sn1 -0.00051 -0.00147 0.00115
Sn2 0.00147 -0.00115 0.00366
Nb1 -0.00011 -0.00525 -0.00126
Nb2 -0.00219 0.00728 -0.00062
Nb3 -0.00218 -0.00678 -0.00369
Nb4 0.02161 -0.04091 0.02644
O1 -0.00106 -0.00257 -0.00041
O2 -0.00612 0.00409 -0.01866
O3 0.00268 0.00099 0.00073
O4 0.00877 -0.00626 0.00049
O5 -0.00085 0.00064 -0.00157
O6 -0.00130 0.00137 -0.00376
O7 -0.00457 0.00540 0.00509
O8 0.00414 0.00380 -0.00061
O9 -0.00204 0.00098 -0.00339
O10 0.01665 0.00594 -0.00242
O11 0.00049 0.00072 0.00270
O12 0.00405 -0.01073 -0.00031
O13 -0.00422 0.00060 0.00000
O14 -0.00045 0.00201 -0.00078
O15 0.03857 0.01610 0.00055
O16 0.00123 -0.00044 0.00228
O17 0.00864 0.01977 0.00776
O18 -0.00238 0.00538 0.00997
O19 0.00273 0.00028 -0.00061
O20 -0.00039 0.00078 0.00132
O21 0.01093 -0.00545 0.00859
O22 0.00388 -0.00034 -0.00029
O23 -0.14412 -0.07714 -0.00763
O24 -0.00170 -0.00176 0.00069
O25 -0.00359 0.01396 -0.00055
O26 0.00171 -0.00003 -0.00033
O27 -0.00194 0.00037 0.00103
O28 0.00117 0.00145 0.00073
O29 0.00184 -0.00157 0.00062
O30 -0.00081 -0.00080 -0.00132
O31 0.00378 0.00247 0.00104
O32 0.00161 -0.00192 -0.00208
O33 -0.00105 0.00057 -0.00076
O34 0.00033 -0.00142 0.00131
O35 -0.00051 0.00175 -0.00002
O36 0.00273 0.00313 -0.00075
O37 -0.00253 0.00076 -0.00094
O38 0.00049 -0.00219 -0.00385
O39 -0.00005 0.00016 0.00031
O40 0.00185 -0.00098 -0.00117
O41 0.00248 0.00842 -0.00367
O42 -0.00019 0.00079 -0.01504

O23 moved by -0.01500 0.00000 0.00000
V1 -0.00685 0.00333 -0.00504
V2 -0.00274 -0.00214 0.00180
V3 0.01761 -0.00442 0.00379
V4 0.00879 0.00563 0.00470
V5 -0.01110 0.00641 0.00334
V6 0.01954 0.00006 0.00163
V7 -0.07379 -0.07571 0.00782
V8 -0.00089 0.00098 0.00648
V9 -0.00218 0.00154 -0.00096
V10 0.00394 -0.00301 -0.01010
V11 0.00043 0.00407 0.00047
V12 0.00138 -0.00406 -0.00409
Sn1 0.00162 0.00112 -0.00130
Sn2 0.00041 0.00182 -0.00307
Nb1 0.00023 -0.00647 -0.00250
Nb2 -0.00233 0.00428 0.00169
Nb3 0.00110 -0.00429 -0.00170
Nb4 -0.01794 0.03480 -0.02961
O1 0.00191 -0.00129 0.00056
O2 0.00561 -0.00250 0.01432
O3 0.00461 0.00118 0.00148
O4 -0.00671 0.00232 -0.00257
O5 -0.00058 -0.00019 0.00190
O6 0.00019 -0.00256 0.00113
O7 -0.00030 -0.00213 -0.00243
O8 0.00223 0.00024 0.00038
O9 -0.00214 0.00233 -0.00399
O10 -0.01546 0.00155 0.00270
O11 0.00172 -0.00151 0.00175
O12 -0.00019 0.01094 -0.00016
O13 -0.00094 0.00016 0.00213
O14 -0.00047 0.00240 0.00074
O15 -0.03552 -0.01788 -0.00021
O16 -0.00158 -0.00084 -0.00238
O17 -0.00579 -0.02066 -0.00664
O18 0.00286 -0.00701 -0.01025
O19 -0.00239 -0.00231 -0.00113
O20 0.00187 -0.00124 -0.00097
O21 -0.02319 0.01015 -0.00736
O22 0.00041 -0.00307 -0.00157
O23 0.13886 0.08098 0.00531
O24 0.00022 0.00427 -0.00076
O25 0.00692 -0.01355 0.00432
O26 -0.00001 -0.00215 -0.00012
O27 -0.00216 -0.00080 0.00083
O28 -0.00063 0.00202 -0.00019
O29 0.00078 -0.00072 0.00070
O30 -0.00049 -0.00184 -0.00124
O31 0.00414 0.00069 0.00157
O32 0.00096 -0.00061 0.00127
O33 0.00023 -0.00213 -0.00105
O34 -0.00126 -0.00133 0.00132
O35 -0.00302 0.00172 0.00174
O36 0.00044 0.00033 0.00056
O37 -0.00257 0.00288 -0.00139
O38 0.00081 0.00694 0.00398
O39 -0.00004 -0.00077 0.00173
O40 -0.00021 -0.00060 0.00008
O41 -0.00528 -0.01024 0.00284
O42 -0.00109 0.00291 0.01777

O23 moved by 0.00254 0.01478 -0.00002
V1 0.00672 -0.03316 0.01636
V2 0.01080 -0.00402 -0.01492
V3 -0.02411 0.00747 -0.01079
V4 -0.01755 -0.03807 -0.02037
V5 -0.00640 -0.02967 -0.00730
V6 0.00842 0.00726 -0.00229
V7 0.05435 0.14026 -0.01116
V8 0.00277 -0.00693 -0.01946
V9 -0.00631 -0.01008 0.00247
V10 0.00797 0.00229 0.03895
V11 -0.00244 0.00659 -0.00443
V12 -0.00439 0.01640 0.01587
Sn1 -0.00233 -0.00716 0.00740
Sn2 0.00279 -0.00782 0.01604
Nb1 -0.00030 -0.00202 0.00214
Nb2 0.00068 0.01194 0.00745
Nb3 -0.00365 -0.00944 -0.00872
Nb4 0.00992 0.08348 -0.04555
O1 -0.00245 -0.00447 -0.00246
O2 -0.00677 0.02907 -0.06375
O3 -0.00004 0.00236 -0.00167
O4 0.00279 -0.00401 -0.00387
O5 -0.00076 0.00151 -0.00670
O6 -0.00361 0.00790 -0.01154
O7 -0.00249 0.00783 0.00969
O8 0.00858 0.01150 -0.00139
O9 -0.00292 -0.00351 -0.00250
O10 0.00502 -0.01815 0.00864
O11 -0.00053 0.00572 0.00412
O12 -0.01272 0.02551 0.00548
O13 -0.00772 0.00092 -0.00322
O14 -0.00013 0.00247 -0.00183
O15 0.07157 -0.00787 0.00438
O16 0.00150 0.00285 0.00853
O17 0.01936 0.05113 0.01801
O18 0.00073 0.01906 0.03916
O19 0.00264 0.01006 -0.00113
O20 -0.00752 0.02536 0.01166
O21 -0.03911 0.00290 -0.00272
O22 0.00385 0.00523 0.00228
O23 -0.09958 -0.36513 0.10518
O24 -0.00406 -0.01145 0.00089
O25 -0.02475 0.05225 -0.00773
O26 0.00582 0.00413 0.00000
O27 -0.00171 0.00342 0.00149
O28 0.00205 0.00181 0.00916
O29 0.00169 -0.00224 0.00090
O30 -0.00194 0.00214 -0.00353
O31 0.00341 0.00612 0.00010
O32 0.00243 -0.00346 -0.00562
O33 -0.00227 0.00596 -0.00076
O34 0.00030 0.00028 -0.00483
O35 0.00248 0.00138 -0.00259
O36 0.00586 0.00802 -0.00326
O37 -0.00325 -0.00374 0.00044
O38 -0.00351 -0.00967 0.00555
O39 -0.00015 0.00191 -0.00276
O40 0.00236 -0.00217 -0.00440
O41 0.03967 0.03360 0.00290
O42 0.00896 -0.02386 -0.06193

O23 moved by -0.00254 -0.01478 0.00002
V1 -0.01437 0.02739 -0.01882
V2 -0.00437 -0.00031 0.01516
V3 0.02282 -0.00679 0.01542
V4 0.01632 0.03322 0.01828
V5 -0.00907 0.03521 0.01102
V6 0.00178 -0.01379 0.00477
V7 -0.06283 -0.15267 0.01366
V8 -0.00213 0.00591 0.02273
V9 -0.00009 0.00999 -0.00384
V10 0.00169 -0.00559 -0.03946
V11 0.00131 0.00259 0.00355
V12 0.00556 -0.01798 -0.01465
Sn1 0.00349 0.00684 -0.00756
Sn2 -0.00090 0.00847 -0.01538
Nb1 0.00042 -0.00971 -0.00597
Nb2 -0.00517 -0.00048 -0.00627
Nb3 0.00259 -0.00143 0.00345
Nb4 -0.00753 -0.07766 0.03326
O1 0.00334 0.00065 0.00260
O2 0.00647 -0.02802 0.06084
O3 0.00743 -0.00015 0.00391
O4 -0.00120 0.00037 0.00168
O5 -0.00069 -0.00103 0.00710
O6 0.00252 -0.00915 0.00889
O7 -0.00228 -0.00463 -0.00703
O8 -0.00233 -0.00759 0.00117
O9 -0.00126 0.00683 -0.00489
O10 -0.00454 0.02555 -0.00813
O11 0.00279 -0.00659 0.00034
O12 0.01689 -0.02525 -0.00597
O13 0.00251 -0.00018 0.00536
O14 -0.00078 0.00192 0.00177
O15 -0.06921 0.00772 -0.00421
O16 -0.00190 -0.00407 -0.00870
O17 -0.01656 -0.05259 -0.01699
O18 -0.00037 -0.02058 -0.03962
O19 -0.00240 -0.01202 -0.00056
O20 0.00887 -0.02563 -0.01112
O21 0.02735 0.00127 0.00438
O22 0.00050 -0.00872 -0.00414
O23 0.10462 0.37271 -0.10013
O24 0.00255 0.01383 -0.00089
O25 0.02771 -0.05105 0.01133
O26 -0.00406 -0.00625 -0.00043
O27 -0.00242 -0.00391 0.00035
O28 -0.00149 0.00157 -0.00877
O29 0.00090 -0.00004 0.00043
O30 0.00063 -0.00477 0.00097
O31 0.00447 -0.00295 0.00250
O32 0.00014 0.00094 0.00484
O33 0.00145 -0.00748 -0.00108
O34 -0.00117 -0.00310 0.00763
O35 -0.00593 0.00209 0.00430
O36 -0.00264 -0.00455 0.00307
O37 -0.00184 0.00740 -0.00275
O38 0.00486 0.01435 -0.00569
O39 0.00005 -0.00253 0.00482
O40 -0.00077 0.00063 0.00333
O41 -0.04175 -0.03495 -0.00369
O42 -0.00996 0.02672 0.06389

O23 moved by 0.00292 0.00331 0.01434
V1 -0.00673 0.00161 -0.00525
V2 0.00695 -0.01081 -0.00399
V3 -0.00148 0.00344 0.01073
V4 0.00045 -0.00035 0.00686
V5 -0.00722 0.00688 0.00594
V6 -0.00037 -0.00533 0.00470
V7 0.04614 0.08674 0.02027
V8 0.00190 -0.00656 -0.00655
V9 -0.00178 0.00081 -0.00257
V10 0.00539 -0.00052 -0.01180
V11 -0.00006 0.00499 -0.00085
V12 0.00168 0.00222 -0.00738
Sn1 0.00139 0.00021 -0.00156
Sn2 0.00002 0.00053 -0.00513
Nb1 0.00081 -0.00718 -0.00673
Nb2 -0.00442 0.00657 -0.00462
Nb3 -0.00344 -0.00725 -0.00246
Nb4 0.00437 -0.07692 0.07246
O1 0.00206 -0.00221 0.00098
O2 -0.00623 -0.01682 0.00524
O3 0.00446 0.00087 0.00175
O4 0.00676 -0.00629 -0.00245
O5 -0.00018 -0.00084 0.00240
O6 0.00033 -0.00228 0.00308
O7 -0.00067 0.00801 0.00782
O8 0.00270 0.00164 0.00055
O9 -0.00213 0.00182 -0.00299
O10 0.00057 0.00877 -0.00273
O11 0.00147 -0.00045 0.00089
O12 -0.00064 0.00007 -0.00285
O13 -0.00082 0.00057 0.00238
O14 -0.00117 0.00374 0.00537
O15 0.00064 -0.00045 -0.00347
O16 -0.00045 -0.00067 -0.00281
O17 0.00035 -0.00577 -0.00088
O18 0.00514 0.01869 0.01852
O19 0.00037 -0.00174 -0.00191
O20 -0.00090 0.00651 -0.00653
O21 0.00995 -0.00265 0.00203
O22 0.00181 -0.00262 -0.00217
O23 -0.05391 0.00358 -0.13526
O24 -0.00044 0.00056 0.00247
O25 0.00948 -0.01122 0.00724
O26 0.00310 -0.00041 0.00109
O27 -0.00302 0.00043 0.00133
O28 0.00042 0.00119 -0.00399
O29 -0.00082 -0.00065 0.00098
O30 -0.00079 -0.00142 0.00279
O31 0.00455 0.00070 0.00215
O32 0.00076 -0.00033 0.00298
O33 -0.00143 0.00018 -0.00177
O34 -0.00062 -0.00131 0.00261
O35 -0.00397 0.00185 0.00188
O36 0.00052 0.00029 0.00104
O37 -0.00249 0.00144 -0.00038
O38 -0.00377 0.00505 0.01125
O39 -0.00039 -0.00037 0.00287
O40 -0.00002 -0.00132 -0.00003
O41 -0.01144 -0.00325 -0.00540
O42 -0.00272 -0.00194 0.02190

O23 moved by -0.00292 -0.00331 -0.01434
V1 -0.00077 -0.00786 0.00308
V2 -0.00039 0.00606 0.00421
V3 -0.00086 -0.00245 -0.00613
V4 -0.00194 -0.00473 -0.00897
V5 -0.00810 -0.00133 -0.00223
V6 0.01090 -0.00146 -0.00220
V7 -0.04559 -0.07953 -0.01832
V8 -0.00123 0.00570 0.01003
V9 -0.00463 -0.00097 0.00121
V10 0.00426 -0.00280 0.01131
V11 -0.00111 0.00426 -0.00015
V12 -0.00056 -0.00339 0.00870
Sn1 -0.00027 -0.00060 0.00149
Sn2 0.00189 0.00011 0.00577
Nb1 -0.00068 -0.00454 0.00292
Nb2 -0.00013 0.00502 0.00580
Nb3 0.00232 -0.00382 -0.00287
Nb4 -0.00097 0.07420 -0.07625
O1 -0.00121 -0.00167 -0.00085
O2 0.00564 0.01821 -0.00971
O3 0.00284 0.00130 0.00044
O4 -0.00481 0.00239 0.00017
O5 -0.00124 0.00129 -0.00209
O6 -0.00145 0.00112 -0.00577
O7 -0.00410 -0.00456 -0.00498
O8 0.00367 0.00243 -0.00078
O9 -0.00205 0.00148 -0.00439
O10 0.00017 -0.00148 0.00327
O11 0.00074 -0.00031 0.00353
O12 0.00452 0.00051 0.00247
O13 -0.00437 0.00019 -0.00025
O14 0.00025 0.00068 -0.00539
O15 0.00394 -0.00051 0.00378
O16 0.00012 -0.00059 0.00282
O17 0.00266 0.00526 0.00214
O18 -0.00497 -0.02091 -0.01925
O19 0.00000 -0.00014 0.00013
O20 0.00231 -0.00682 0.00683
O21 -0.02221 0.00724 -0.00053
O22 0.00249 -0.00077 0.00032
O23 0.04829 -0.00720 0.13311
O24 -0.00106 0.00190 -0.00255
O25 -0.00632 0.01181 -0.00353
O26 -0.00143 -0.00177 -0.00154
O27 -0.00110 -0.00083 0.00052
O28 0.00015 0.00224 0.00448
O29 0.00348 -0.00165 0.00035
O30 -0.00052 -0.00122 -0.00539
O31 0.00336 0.00248 0.00046
O32 0.00181 -0.00220 -0.00378
O33 0.00062 -0.00174 -0.00001
O34 -0.00029 -0.00146 0.00008
O35 0.00048 0.00163 -0.00017
O36 0.00270 0.00323 -0.00125
O37 -0.00262 0.00217 -0.00192
O38 0.00488 -0.00029 -0.01089
O39 0.00029 -0.00023 -0.00084
O40 0.00164 -0.00027 -0.00110
O41 0.00895 0.00144 0.00467
O42 0.00159 0.00577 -0.01991

O24 moved by 0.01500 0.00000 0.00000
V1 -0.00132 -0.00815 0.00142
V2 0.00347 -0.00124 -0.00211
V3 -0.00070 0.00157 0.00261
V4 -0.00153 -0.00348 -0.00027
V5 -0.00662 0.00177 0.00667
V6 0.00466 -0.00311 0.00100
V7 0.00138 0.00480 0.00612
V8 0.02431 -0.03314 0.02083
V9 -0.00847 -0.00785 -0.00689
V10 0.08016 0.09515 -0.00925
V11 -0.01347 0.00292 -0.00090
V12 -0.00236 -0.00152 -0.00065
Sn1 0.00002 -0.00153 0.00134
Sn2 0.00255 -0.00481 -0.00094
Nb1 -0.02839 0.00120 -0.00402
Nb2 0.00323 0.00404 -0.00273
Nb3 -0.00093 -0.00286 0.00306
Nb4 0.00393 -0.00543 -0.00945
O1 0.00102 0.00137 0.00339
O2 -0.00083 0.00214 -0.00339
O3 0.00411 0.00263 0.00080
O4 0.00090 -0.00222 -0.00151
O5 -0.00094 0.00119 0.00136
O6 -0.00416 0.00024 -0.01539
O7 -0.00399 0.00130 0.00110
O8 0.00237 0.00204 -0.00051
O9 -0.00211 -0.00206 -0.00886
O10 0.00046 0.00250 0.00050
O11 0.00085 0.00025 -0.00012
O12 0.00068 -0.00011 -0.00092
O13 -0.00429 -0.01145 0.00097
O14 0.00620 -0.00090 0.00309
O15 0.00231 -0.00055 -0.00041
O16 0.00069 -0.00104 0.00031
O17 0.00238 0.00061 -0.00026
O18 -0.00091 0.00037 -0.01260
O19 0.00011 -0.00074 -0.00137
O20 0.00045 0.00063 0.00050
O21 -0.00584 0.00201 0.00062
O22 0.00160 -0.00105 -0.00136
O23 -0.00356 -0.00366 0.00065
O24 -0.14754 -0.09975 0.00133
O25 0.00087 0.00274 0.00065
O26 0.01054 0.01332 -0.00437
O27 -0.00077 -0.00037 0.00053
O28 0.00049 0.00110 -0.00194
O29 0.02039 -0.01043 0.01180
O30 -0.00189 -0.00260 -0.00083
O31 0.00649 0.00314 0.00182
O32 0.00212 -0.00163 -0.00003
O33 -0.00634 0.01079 -0.00315
O34 0.00036 -0.00052 0.00300
O35 0.03980 0.02106 -0.00088
O36 0.00633 0.01450 0.00441
O37 0.01314 0.00254 -0.00357
O38 0.00071 0.00155 0.00058
O39 0.00164 0.00270 0.00116
O40 0.00133 -0.00009 -0.00040
O41 -0.00023 0.00065 -0.00031
O42 -0.00488 0.00948 0.01784

O24 moved by -0.01500 0.00000 0.00000
V1 -0.00619 0.00190 -0.00358
V2 0.00302 -0.00345 0.00243
V3 -0.00160 -0.00060 0.00193
V4 0.00017 -0.00152 -0.00184
V5 -0.00873 0.00383 -0.00289
V6 0.00590 -0.00375 0.00148
V7 -0.00121 0.00202 -0.00508
V8 -0.02391 0.03277 -0.01777
V9 0.00221 0.00763 0.00549
V10 -0.07094 -0.09558 0.00843
V11 0.01249 0.00646 -0.00009
V12 0.00347 0.00032 0.00199
Sn1 0.00110 0.00113 -0.00141
Sn2 -0.00071 0.00543 0.00162
Nb1 0.02836 -0.01317 0.00015
Nb2 -0.00779 0.00744 0.00378
Nb3 -0.00015 -0.00813 -0.00845
Nb4 -0.00062 0.00060 0.00546
O1 -0.00014 -0.00526 -0.00327
O2 0.00025 -0.00063 -0.00113
O3 0.00318 -0.00044 0.00141
O4 0.00095 -0.00161 -0.00073
O5 -0.00048 -0.00073 -0.00106
O6 0.00301 -0.00150 0.01263
O7 -0.00082 0.00195 0.00154
O8 0.00402 0.00203 0.00028
O9 -0.00210 0.00533 0.00150
O10 0.00035 0.00482 0.00000
O11 0.00137 -0.00102 0.00456
O12 0.00325 0.00059 0.00051
O13 -0.00080 0.01236 0.00118
O14 -0.00723 0.00538 -0.00336
O15 0.00207 -0.00047 0.00067
O16 -0.00103 -0.00023 -0.00031
O17 0.00056 -0.00137 0.00141
O18 0.00138 -0.00210 0.01218
O19 0.00023 -0.00116 -0.00037
O20 0.00099 -0.00102 -0.00014
O21 -0.00633 0.00250 0.00087
O22 0.00267 -0.00235 -0.00049
O23 -0.00163 0.00271 -0.00185
O24 0.14601 0.09859 -0.00073
O25 0.00227 -0.00211 0.00305
O26 -0.00884 -0.01561 0.00396
O27 -0.00337 -0.00005 0.00131
O28 0.00006 0.00235 0.00247
O29 -0.01759 0.00797 -0.01017
O30 0.00053 0.00001 -0.00174
O31 0.00139 0.00003 0.00079
O32 0.00046 -0.00091 -0.00079
O33 0.00542 -0.01229 0.00131
O34 -0.00129 -0.00221 -0.00030
O35 -0.04212 -0.01681 0.00245
O36 -0.00316 -0.01103 -0.00461
O37 -0.01868 0.00089 0.00154
O38 0.00057 0.00317 -0.00045
O39 -0.00172 -0.00318 0.00086
O40 0.00028 -0.00149 -0.00071
O41 -0.00238 -0.00243 -0.00046
O42 0.00356 -0.00598 -0.01537

O24 moved by 0.00254 0.01478 -0.00002
V1 0.00357 -0.02691 0.01227
V2 0.00548 0.00250 0.00695
V3 0.00058 0.00656 0.00562
V4 -0.00278 -0.01177 0.00334
V5 -0.00443 -0.00427 0.02312
V6 0.00520 -0.00182 -0.00081
V7 0.00552 0.00778 0.02661
V8 0.02183 -0.02155 0.02359
V9 -0.01371 -0.03384 -0.01809
V10 0.07498 0.24504 -0.02363
V11 0.00295 0.01270 -0.00145
V12 -0.00470 -0.00237 -0.00470
Sn1 -0.00005 -0.00718 0.00528
Sn2 -0.00097 -0.03245 -0.00682
Nb1 -0.02980 -0.00125 -0.01451
Nb2 0.00348 -0.00093 -0.02314
Nb3 -0.00587 0.01083 0.01589
Nb4 0.00808 -0.01287 -0.03184
O1 0.00629 0.00278 0.00668
O2 -0.00285 0.00700 -0.00931
O3 0.00759 0.00993 0.00101
O4 0.00110 -0.00267 -0.00214
O5 -0.00159 0.00681 0.00188
O6 -0.00366 0.01836 -0.05458
O7 -0.00486 0.00002 -0.00085
O8 -0.00010 0.00394 -0.00251
O9 -0.00766 -0.01077 0.00379
O10 -0.00009 -0.00219 0.00198
O11 0.00105 0.00164 -0.00738
O12 -0.00266 -0.00095 -0.00336
O13 -0.01731 0.02348 0.00561
O14 0.00211 0.00023 -0.00610
O15 0.00215 -0.00094 -0.00239
O16 0.00055 -0.00034 -0.00645
O17 0.00593 0.00494 -0.00369
O18 0.00507 -0.01459 -0.04247
O19 -0.00034 0.00051 -0.00394
O20 -0.00106 0.00506 -0.00139
O21 -0.00777 0.00170 0.00097
O22 -0.00009 0.00148 -0.00331
O23 -0.00571 -0.01306 0.00231
O24 -0.12948 -0.36034 0.04320
O25 -0.00020 0.01021 0.00072
O26 0.03447 0.03349 -0.00210
O27 -0.00049 -0.00045 -0.00241
O28 0.00094 -0.00003 -0.00579
O29 -0.02711 0.00363 -0.00554
O30 -0.01154 0.03079 0.00894
O31 0.00812 0.01049 0.00404
O32 0.00247 -0.00144 0.00485
O33 -0.02612 0.04266 -0.01225
O34 -0.00018 0.00470 0.00660
O35 0.07656 -0.00574 -0.00038
O36 0.01915 0.03961 0.01157
O37 0.00280 -0.02035 0.00892
O38 -0.00045 -0.00353 0.00161
O39 0.00068 0.01113 0.00251
O40 0.00076 0.00168 0.00013
O41 0.00456 0.00630 0.00066
O42 -0.00039 0.02654 0.06272

O24 moved by -0.00254 -0.01478 0.00002
V1 -0.01101 0.02061 -0.01440
V2 0.00096 -0.00715 -0.00694
V3 -0.00290 -0.00565 -0.00111
V4 0.00147 0.00680 -0.00548
V5 -0.01099 0.00993 -0.01960
V6 0.00534 -0.00501 0.00326
V7 -0.00541 -0.00098 -0.02605
V8 -0.02075 0.01578 -0.01694
V9 0.00728 0.03379 0.01689
V10 -0.05400 -0.22162 0.02064
V11 -0.00373 -0.00391 0.00059
V12 0.00577 0.00103 0.00601
Sn1 0.00116 0.00680 -0.00537
Sn2 0.00298 0.03342 0.00758
Nb1 0.02869 -0.01010 0.01076
Nb2 -0.00800 0.01205 0.02431
Nb3 0.00475 -0.02156 -0.02136
Nb4 -0.00479 0.00811 0.02804
O1 -0.00547 -0.00658 -0.00657
O2 0.00229 -0.00553 0.00489
O3 -0.00028 -0.00770 0.00120
O4 0.00074 -0.00113 -0.00004
O5 0.00014 -0.00635 -0.00161
O6 0.00241 -0.01948 0.05110
O7 0.00002 0.00322 0.00353
O8 0.00642 0.00009 0.00227
O9 0.00337 0.01416 -0.01076
O10 0.00090 0.00954 -0.00150
O11 0.00120 -0.00248 0.01186
O12 0.00669 0.00145 0.00299
O13 0.01198 -0.02276 -0.00346
O14 -0.00275 0.00404 0.00617
O15 0.00218 -0.00006 0.00269
O16 -0.00096 -0.00087 0.00635
O17 -0.00305 -0.00577 0.00487
O18 -0.00486 0.01372 0.04301
O19 0.00067 -0.00242 0.00222
O20 0.00251 -0.00549 0.00183
O21 -0.00439 0.00280 0.00052
O22 0.00443 -0.00491 0.00149
O23 0.00056 0.01227 -0.00353
O24 0.11624 0.34231 -0.04460
O25 0.00335 -0.00970 0.00304
O26 -0.03383 -0.03652 0.00167
O27 -0.00359 -0.00001 0.00425
O28 -0.00039 0.00348 0.00637
O29 0.02948 -0.00559 0.00669
O30 0.01050 -0.03393 -0.01174
O31 -0.00027 -0.00726 -0.00142
O32 0.00009 -0.00107 -0.00567
O33 0.02556 -0.04496 0.01070
O34 -0.00070 -0.00752 -0.00388
O35 -0.07846 0.00839 0.00200
O36 -0.01591 -0.03587 -0.01174
O37 -0.00752 0.02408 -0.01134
O38 0.00174 0.00828 -0.00147
O39 -0.00071 -0.01174 -0.00056
O40 0.00087 -0.00322 -0.00123
O41 -0.00720 -0.00813 -0.00144
O42 -0.00079 -0.02310 -0.05997

O24 moved by 0.00292 0.00331 0.01434
V1 -0.00529 -0.00086 -0.00387
V2 0.00247 -0.00122 -0.00585
V3 -0.00158 -0.00090 -0.00095
V4 -0.00015 -0.00157 -0.00299
V5 -0.00886 0.00252 -0.00471
V6 0.00535 -0.00334 -0.00066
V7 0.00036 0.00564 -0.00686
V8 -0.00204 -0.02552 0.05795
V9 -0.00184 0.00117 0.00739
V10 0.04627 0.07928 0.02645
V11 -0.00631 0.00386 0.00188
V12 -0.00329 -0.00295 0.00015
Sn1 0.00088 0.00012 -0.00121
Sn2 0.00102 0.00250 0.00331
Nb1 -0.00351 -0.00220 0.00584
Nb2 0.00100 -0.00765 -0.00764
Nb3 -0.00024 -0.00018 -0.01261
Nb4 0.00360 -0.00813 -0.01262
O1 0.00568 0.00362 0.00571
O2 0.00056 -0.00036 0.00178
O3 0.00359 0.00176 0.00191
O4 0.00057 -0.00052 0.00216
O5 -0.00063 0.00082 -0.00070
O6 -0.00466 -0.01040 -0.00060
O7 -0.00186 0.00141 0.00215
O8 0.00349 0.00154 0.00038
O9 -0.00922 0.00235 0.01248
O10 0.00075 0.00375 0.00079
O11 0.00183 -0.00185 0.00556
O12 0.00367 0.00077 0.00079
O13 -0.00410 -0.00022 -0.00142
O14 0.00445 -0.00098 0.00212
O15 0.00129 -0.00045 0.00080
O16 -0.00019 -0.00066 0.00112
O17 0.00076 -0.00132 0.00158
O18 -0.00155 -0.00699 0.02002
O19 0.00010 -0.00114 0.00069
O20 0.00073 -0.00065 0.00368
O21 -0.00869 0.00278 0.00118
O22 0.00312 -0.00229 0.00001
O23 -0.00274 -0.00305 0.00245
O24 -0.05000 -0.04960 -0.12272
O25 0.00066 0.00104 0.00148
O26 -0.00307 -0.00161 -0.00530
O27 -0.00233 -0.00112 0.00152
O28 -0.00024 0.00292 0.00529
O29 0.01831 -0.00888 0.00495
O30 -0.00437 0.00908 -0.00777
O31 0.00345 0.00028 0.00010
O32 0.00169 -0.00155 -0.00252
O33 0.00731 -0.01081 0.00265
O34 -0.00051 -0.00151 -0.00113
O35 -0.00300 0.00146 -0.00218
O36 0.00017 -0.00291 -0.00181
O37 -0.00103 0.00637 -0.00466
O38 0.00042 0.00218 0.00089
O39 0.00015 -0.00075 -0.00037
O40 0.00055 0.00028 0.00009
O41 0.00087 -0.00013 0.00105
O42 0.00619 0.02680 0.02287

O24 moved by -0.00292 -0.00331 -0.01434
V1 -0.00223 -0.00529 0.00163
V2 0.00403 -0.00351 0.00604
V3 -0.00073 0.00186 0.00551
V4 -0.00118 -0.00341 0.00088
V5 -0.00651 0.00311 0.00837
V6 0.00521 -0.00352 0.00322
V7 -0.00021 0.00118 0.00773
V8 0.00261 0.02323 -0.05397
V9 -0.00444 -0.00116 -0.00865
V10 -0.03700 -0.08337 -0.02802
V11 0.00516 0.00529 -0.00280
V12 0.00450 0.00177 0.00117
Sn1 0.00024 -0.00048 0.00106
Sn2 0.00086 -0.00174 -0.00260
Nb1 0.00380 -0.00951 -0.00963
Nb2 -0.00566 0.01947 0.00896
Nb3 -0.00085 -0.01098 0.00724
Nb4 -0.00031 0.00327 0.00864
O1 -0.00501 -0.00769 -0.00579
O2 -0.00113 0.00183 -0.00627
O3 0.00370 0.00039 0.00030
O4 0.00128 -0.00332 -0.00441
O5 -0.00079 -0.00041 0.00103
O6 0.00358 0.00923 -0.00199
O7 -0.00296 0.00186 0.00052
O8 0.00290 0.00252 -0.00059
O9 0.00533 0.00099 -0.02023
O10 0.00006 0.00360 -0.00030
O11 0.00038 0.00108 -0.00109
O12 0.00029 -0.00028 -0.00118
O13 -0.00102 0.00083 0.00351
O14 -0.00547 0.00545 -0.00215
O15 0.00307 -0.00057 -0.00053
O16 -0.00017 -0.00058 -0.00119
O17 0.00215 0.00051 -0.00040
O18 0.00178 0.00499 -0.01957
O19 0.00023 -0.00076 -0.00243
O20 0.00072 0.00025 -0.00331
O21 -0.00350 0.00174 0.00030
O22 0.00118 -0.00113 -0.00186
O23 -0.00243 0.00212 -0.00364
O24 0.04882 0.05430 0.12244
O25 0.00247 -0.00042 0.00218
O26 0.00469 -0.00052 0.00477
O27 -0.00178 0.00071 0.00035
O28 0.00079 0.00052 -0.00478
O29 -0.01547 0.00646 -0.00361
O30 0.00312 -0.01181 0.00528
O31 0.00443 0.00287 0.00250
O32 0.00087 -0.00097 0.00173
O33 -0.00803 0.00913 -0.00441
O34 -0.00041 -0.00127 0.00374
O35 -0.00093 0.00195 0.00384
O36 0.00292 0.00618 0.00152
O37 -0.00403 -0.00266 0.00228
O38 0.00087 0.00258 -0.00075
O39 -0.00026 0.00008 0.00241
O40 0.00107 -0.00189 -0.00120
O41 -0.00346 -0.00166 -0.00181
O42 -0.00710 -0.02246 -0.01994

O25 moved by 0.01500 0.00000 0.00000
V1 -0.00416 -0.00245 -0.00091
V2 0.00347 -0.00287 0.00039
V3 -0.00163 0.00587 0.00279
V4 0.01883 -0.02025 -0.01151
V5 -0.02253 -0.00144 -0.00075
V6 -0.00984 -0.00413 0.00376
V7 0.00640 0.01541 -0.00029
V8 -0.00140 -0.00126 0.00229
V9 -0.01887 -0.00578 -0.00192
V10 0.00731 0.00055 0.00906
V11 0.00086 0.01348 -0.00374
V12 0.00145 -0.00084 -0.00130
Sn1 0.00116 -0.00091 0.00271
Sn2 0.01358 -0.00408 0.01227
Nb1 -0.00349 -0.00616 -0.00406
Nb2 -0.00258 0.00626 0.00149
Nb3 -0.00081 -0.00667 -0.00231
Nb4 0.03389 -0.01148 -0.00844
O1 0.00035 -0.00200 0.00013
O2 -0.00012 -0.00086 0.00047
O3 0.00441 0.00107 0.00042
O4 0.00141 -0.00308 -0.00249
O5 -0.00070 0.00033 0.00067
O6 -0.00112 -0.00006 -0.00321
O7 -0.00291 0.00191 0.00132
O8 0.00270 0.00189 -0.00039
O9 -0.00213 0.00136 -0.00388
O10 0.00190 0.00416 0.00009
O11 0.00131 0.00018 0.00010
O12 0.00344 -0.00093 -0.00012
O13 -0.00388 0.00487 0.00476
O14 -0.00036 0.00248 0.00067
O15 -0.00178 -0.00052 0.00011
O16 0.00130 -0.00528 0.00187
O17 -0.00017 0.00176 0.00370
O18 0.00016 -0.00169 -0.00071
O19 0.00468 -0.00594 -0.00644
O20 -0.00686 0.00501 0.00220
O21 0.00246 0.01576 -0.00516
O22 0.03091 -0.00564 -0.01177
O23 -0.00783 -0.02620 0.01472
O24 -0.00144 -0.00043 -0.00047
O25 -0.11749 0.05859 -0.00507
O26 -0.00167 0.00054 -0.00131
O27 -0.00191 0.00038 0.00080
O28 0.00165 0.00169 0.00134
O29 0.00469 -0.00234 0.00048
O30 0.00048 -0.00108 -0.00146
O31 0.01745 -0.00792 0.01113
O32 0.00074 -0.00119 0.00129
O33 0.00547 0.00235 0.00002
O34 0.00165 -0.00122 0.00175
O35 0.00059 0.00137 0.00031
O36 0.01256 0.00186 -0.00883
O37 -0.00339 -0.00059 0.00012
O38 0.00053 0.00221 0.00065
O39 0.00165 -0.00069 0.00050
O40 0.00059 -0.00102 -0.00070
O41 0.02672 -0.00423 0.01153
O42 0.00234 -0.01012 -0.00863

O25 moved by -0.01500 0.00000 0.00000
V1 -0.00331 -0.00380 -0.00131
V2 0.00302 -0.00184 -0.00018
V3 -0.00074 -0.00484 0.00169
V4 -0.01972 0.01525 0.00939
V5 0.00725 0.00692 0.00439
V6 0.02020 -0.00267 -0.00121
V7 -0.00620 -0.00859 0.00127
V8 0.00216 0.00039 0.00129
V9 0.01256 0.00566 0.00064
V10 0.00235 -0.00392 -0.00964
V11 -0.00205 -0.00425 0.00280
V12 -0.00034 -0.00036 0.00263
Sn1 -0.00004 0.00051 -0.00277
Sn2 -0.01141 0.00466 -0.01089
Nb1 0.00354 -0.00558 0.00031
Nb2 -0.00193 0.00533 -0.00033
Nb3 -0.00028 -0.00437 -0.00313
Nb4 -0.03083 0.00602 0.00476
O1 0.00049 -0.00187 0.00000
O2 -0.00046 0.00236 -0.00497
O3 0.00290 0.00110 0.00178
O4 0.00045 -0.00077 0.00025
O5 -0.00073 0.00012 -0.00032
O6 -0.00001 -0.00110 0.00055
O7 -0.00193 0.00135 0.00135
O8 0.00366 0.00217 0.00017
O9 -0.00206 0.00192 -0.00349
O10 -0.00110 0.00313 0.00042
O11 0.00091 -0.00095 0.00442
O12 0.00052 0.00146 -0.00027
O13 -0.00122 -0.00404 -0.00259
O14 -0.00055 0.00193 -0.00071
O15 0.00615 -0.00049 0.00015
O16 -0.00164 0.00406 -0.00196
O17 0.00303 -0.00245 -0.00240
O18 0.00025 -0.00004 0.00034
O19 -0.00425 0.00397 0.00458
O20 0.00835 -0.00541 -0.00201
O21 -0.01453 -0.01137 0.00669
O22 -0.02724 0.00233 0.01028
O23 0.00271 0.02521 -0.01584
O24 -0.00006 0.00292 0.00037
O25 0.11996 -0.05695 0.00737
O26 0.00328 -0.00282 0.00088
O27 -0.00218 -0.00078 0.00106
O28 -0.00108 0.00175 -0.00075
O29 -0.00204 0.00004 0.00085
O30 -0.00180 -0.00156 -0.00115
O31 -0.00969 0.01128 -0.00873
O32 0.00184 -0.00135 -0.00212
O33 -0.00616 -0.00378 -0.00192
O34 -0.00258 -0.00156 0.00086
O35 -0.00409 0.00211 0.00140
O36 -0.00940 0.00159 0.00851
O37 -0.00171 0.00423 -0.00246
O38 0.00075 0.00253 -0.00052
O39 -0.00174 0.00008 0.00152
O40 0.00103 -0.00057 -0.00041
O41 -0.02866 0.00212 -0.01190
O42 -0.00358 0.01359 0.01103

O25 moved by 0.00254 0.01478 -0.00002
V1 -0.00370 -0.00170 -0.00228
V2 0.00308 -0.00190 -0.00089
V3 0.00217 -0.01887 0.00881
V4 -0.00979 0.04932 0.01217
V5 -0.01217 0.01494 0.00069
V6 -0.01379 -0.00321 0.00289
V7 -0.01205 -0.02822 -0.00003
V8 -0.01071 -0.01253 0.00223
V9 -0.00083 0.00979 0.00028
V10 0.00596 -0.00658 -0.01711
V11 0.00378 -0.00534 0.00850
V12 -0.00035 -0.00176 0.00337
Sn1 -0.00057 0.00276 -0.00646
Sn2 -0.00060 0.01958 -0.00846
Nb1 -0.00402 -0.01213 -0.00437
Nb2 -0.00236 0.00325 0.00118
Nb3 -0.00085 -0.00225 0.00056
Nb4 -0.02658 0.03231 0.00512
O1 0.00039 -0.00160 -0.00027
O2 0.00007 0.00340 -0.00346
O3 0.00215 0.00123 0.00227
O4 -0.00012 0.00085 -0.00027
O5 -0.00069 -0.00012 -0.00057
O6 -0.00028 -0.00230 0.00170
O7 -0.00200 0.00131 0.00148
O8 0.00390 0.00111 0.00058
O9 -0.00168 0.00380 -0.00433
O10 0.00402 0.01695 -0.00416
O11 0.00193 -0.00279 0.00486
O12 0.00205 0.00254 -0.00012
O13 0.00231 0.00687 0.01182
O14 -0.00037 0.00273 0.00186
O15 0.00635 0.00229 0.00000
O16 -0.00718 0.01018 -0.00321
O17 0.02510 0.02204 0.01896
O18 0.00014 0.00250 0.00235
O19 -0.01106 0.01355 0.01696
O20 0.00448 -0.01217 -0.01334
O21 0.03454 0.02614 -0.01220
O22 -0.00558 -0.00689 -0.00042
O23 0.01002 0.04415 -0.02387
O24 0.00152 0.01048 -0.00205
O25 0.03769 -0.21152 0.00443
O26 0.01196 0.01884 -0.01033
O27 -0.00275 -0.00224 0.00097
O28 0.00021 -0.00026 -0.00675
O29 -0.00037 0.00050 0.00014
O30 -0.00062 -0.00194 -0.00264
O31 -0.00538 0.00096 -0.00380
O32 0.00163 -0.00148 -0.00265
O33 0.00371 -0.00125 -0.00239
O34 0.00030 -0.00435 0.00749
O35 -0.00350 0.00196 0.00252
O36 -0.00107 -0.00307 0.00137
O37 -0.00149 0.00941 -0.00364
O38 0.00097 0.00395 -0.00103
O39 0.00053 -0.00210 0.00164
O40 0.00146 0.00025 0.00013
O41 -0.01954 -0.01249 -0.00623
O42 -0.01035 0.02117 0.02007

O25 moved by -0.00254 -0.01478 0.00002
V1 -0.00380 -0.00451 0.00001
V2 0.00343 -0.00279 0.00106
V3 -0.00444 0.01997 -0.00434
V4 0.00701 -0.05281 -0.01125
V5 -0.00335 -0.00934 0.00312
V6 0.02450 -0.00373 -0.00030
V7 0.01228 0.03516 0.00099
V8 0.01142 0.01188 0.00133
V9 -0.00545 -0.00995 -0.00158
V10 0.00371 0.00313 0.01685
V11 -0.00491 0.01482 -0.00932
V12 0.00146 0.00057 -0.00214
Sn1 0.00169 -0.00314 0.00632
Sn2 0.00246 -0.01914 0.00895
Nb1 0.00397 0.00032 0.00059
Nb2 -0.00216 0.00836 -0.00013
Nb3 -0.00023 -0.00882 -0.00599
Nb4 0.03259 -0.04115 -0.00656
O1 0.00046 -0.00227 0.00042
O2 -0.00063 -0.00192 -0.00092
O3 0.00516 0.00094 -0.00005
O4 0.00197 -0.00468 -0.00192
O5 -0.00073 0.00056 0.00098
O6 -0.00085 0.00116 -0.00438
O7 -0.00285 0.00196 0.00118
O8 0.00247 0.00294 -0.00079
O9 -0.00251 -0.00053 -0.00303
O10 -0.00325 -0.00973 0.00469
O11 0.00029 0.00203 -0.00041
O12 0.00189 -0.00210 -0.00029
O13 -0.00743 -0.00590 -0.00970
O14 -0.00054 0.00171 -0.00185
O15 -0.00208 -0.00332 0.00027
O16 0.00670 -0.01127 0.00313
O17 -0.02175 -0.02257 -0.01749
O18 0.00027 -0.00426 -0.00281
O19 0.01141 -0.01551 -0.01862
O20 -0.00306 0.01190 0.01376
O21 -0.04769 -0.02234 0.01404
O22 0.01017 0.00341 -0.00155
O23 -0.01535 -0.04575 0.02301
O24 -0.00303 -0.00803 0.00196
O25 -0.03595 0.21582 -0.00698
O26 -0.01029 -0.02093 0.00963
O27 -0.00135 0.00183 0.00090
O28 0.00035 0.00374 0.00737
O29 0.00304 -0.00285 0.00116
O30 -0.00067 -0.00074 0.00011
O31 0.01350 0.00193 0.00648
O32 0.00094 -0.00106 0.00186
O33 -0.00449 -0.00036 0.00054
O34 -0.00121 0.00166 -0.00500
O35 0.00008 0.00152 -0.00084
O36 0.00393 0.00666 -0.00140
O37 -0.00362 -0.00581 0.00132
O38 0.00031 0.00077 0.00119
O39 -0.00065 0.00153 0.00042
O40 0.00017 -0.00183 -0.00121
O41 0.01717 0.01103 0.00549
O42 0.00951 -0.01819 -0.01824

O25 moved by 0.00292 0.00331 0.01434
V1 -0.00527 -0.00262 -0.01063
V2 0.00184 0.00287 -0.02395
V3 0.00203 -0.01305 0.01277
V4 -0.01243 0.03323 0.09442
V5 -0.01374 0.00447 0.00897
V6 -0.00323 -0.00375 0.01204
V7 -0.00300 -0.00696 0.00372
V8 0.01155 0.00623 0.01164
V9 0.00351 0.00426 0.00239
V10 0.01099 -0.01000 -0.00339
V11 0.00288 0.01640 0.01223
V12 -0.00082 0.00284 -0.00887
Sn1 -0.00046 0.00136 -0.01476
Sn2 0.01069 -0.00388 0.09070
Nb1 -0.01348 -0.01676 -0.00872
Nb2 -0.00238 0.00716 -0.01016
Nb3 -0.00112 -0.00463 -0.00934
Nb4 0.01986 -0.02295 0.04843
O1 0.00098 -0.00221 0.00170
O2 0.00042 0.00088 0.00401
O3 0.00296 0.00172 0.00465
O4 -0.00021 0.00070 0.00201
O5 0.00009 -0.00159 0.00855
O6 -0.00084 -0.00108 0.00630
O7 0.00091 0.00124 0.00330
O8 0.00516 0.00256 0.00338
O9 -0.00242 -0.00054 -0.00125
O10 0.00205 0.01012 -0.00326
O11 0.00177 -0.00118 0.00598
O12 0.00197 0.00177 -0.00176
O13 0.00847 0.02563 0.01936
O14 -0.00124 0.00676 0.01386
O15 0.00207 0.00101 -0.00082
O16 -0.00464 0.00646 -0.01934
O17 0.02662 0.02444 0.01137
O18 0.00125 -0.00365 -0.01012
O19 -0.01489 0.02074 0.01647
O20 -0.00014 -0.01576 0.04990
O21 -0.00130 0.00519 -0.00733
O22 -0.00709 -0.00370 -0.00312
O23 -0.00279 -0.00285 0.00427
O24 -0.00149 0.00212 -0.00045
O25 -0.01287 -0.03596 -0.32834
O26 -0.01133 -0.02174 0.00146
O27 -0.00349 -0.00047 0.00383
O28 0.00069 0.00116 0.00004
O29 0.00034 -0.00263 -0.00036
O30 0.00115 -0.00501 0.00523
O31 0.02230 -0.01710 0.00781
O32 0.00069 -0.00075 0.00351
O33 -0.00093 -0.00179 -0.00925
O34 -0.00038 0.00190 -0.00590
O35 -0.00119 0.00258 0.00147
O36 -0.02260 0.00479 0.01117
O37 -0.00217 0.00284 -0.00226
O38 -0.00080 -0.00334 0.00393
O39 -0.00165 0.00081 0.00638
O40 0.00206 0.00036 0.00236
O41 0.00975 -0.00611 -0.00096
O42 -0.00464 0.00746 -0.01525

O25 moved by -0.00292 -0.00331 -0.01434
V1 -0.00225 -0.00363 0.00848
V2 0.00462 -0.00754 0.02409
V3 -0.00428 0.01374 -0.00801
V4 0.00796 -0.03306 -0.09016
V5 -0.00168 0.00143 -0.00508
V6 0.01347 -0.00316 -0.00957
V7 0.00297 0.01329 -0.00271
V8 -0.01089 -0.00704 -0.00817
V9 -0.00994 -0.00443 -0.00384
V10 -0.00145 0.00672 0.00270
V11 -0.00408 -0.00719 -0.01325
V12 0.00191 -0.00402 0.01021
Sn1 0.00158 -0.00172 0.01461
Sn2 -0.00976 0.00682 -0.10238
Nb1 0.01379 0.00509 0.00489
Nb2 -0.00215 0.00439 0.01133
Nb3 0.00000 -0.00639 0.00411
Nb4 -0.01662 0.01655 -0.05242
O1 -0.00011 -0.00167 -0.00157
O2 -0.00099 0.00066 -0.00858
O3 0.00432 0.00047 -0.00245
O4 0.00204 -0.00451 -0.00428
O5 -0.00151 0.00202 -0.00814
O6 -0.00026 -0.00010 -0.00900
O7 -0.00564 0.00201 -0.00066
O8 0.00124 0.00151 -0.00359
O9 -0.00175 0.00387 -0.00615
O10 -0.00117 -0.00257 0.00368
O11 0.00045 0.00043 -0.00158
O12 0.00196 -0.00129 0.00135
O13 -0.01385 -0.02556 -0.01769
O14 0.00031 -0.00234 -0.01387
O15 0.00238 -0.00198 0.00107
O16 0.00432 -0.00772 0.01922
O17 -0.02293 -0.02461 -0.00995
O18 -0.00085 0.00194 0.00981
O19 0.01492 -0.02217 -0.01790
O20 0.00146 0.01500 -0.04823
O21 -0.01023 -0.00029 0.00868
O22 0.01148 0.00014 0.00106
O23 -0.00216 0.00275 -0.00581
O24 0.00000 0.00034 0.00039
O25 0.01951 0.02960 0.33735
O26 0.01311 0.01979 -0.00183
O27 -0.00068 0.00003 -0.00198
O28 -0.00015 0.00226 0.00032
O29 0.00228 0.00034 0.00170
O30 -0.00246 0.00237 -0.00783
O31 -0.01471 0.02055 -0.00521
O32 0.00189 -0.00180 -0.00433
O33 0.00006 0.00018 0.00750
O34 -0.00055 -0.00470 0.00873
O35 -0.00235 0.00089 0.00025
O36 0.02629 -0.00140 -0.01153
O37 -0.00294 0.00078 -0.00004
O38 0.00206 0.00801 -0.00380
O39 0.00156 -0.00141 -0.00436
O40 -0.00044 -0.00193 -0.00347
O41 -0.01262 0.00424 0.00004
O42 0.00352 -0.00397 0.01792

O26 moved by 0.01500 0.00000 0.00000
V1 0.00140 -0.00871 -0.00697
V2 0.00545 0.00056 -0.00164
V3 -0.00480 0.00342 0.00702
V4 0.00251 -0.00291 0.00876
V5 -0.01200 0.00578 -0.01261
V6 0.00494 -0.00273 0.00262
V7 -0.00189 0.00676 -0.02503
V8 0.13498 0.05023 0.02965
V9 -0.02732 0.00653 0.00733
V10 -0.00468 -0.02099 0.00311
V11 -0.07026 0.03302 -0.00101
V12 0.00456 -0.00157 -0.01974
Sn1 -0.00133 -0.00195 -0.00098
Sn2 0.01503 -0.00106 0.00206
Nb1 -0.00378 -0.00157 -0.00711
Nb2 0.00359 0.00382 0.01207
Nb3 -0.00073 -0.00451 -0.00168
Nb4 0.00574 -0.01385 -0.00080
O1 -0.00844 -0.00213 0.00133
O2 0.00068 -0.00133 0.00579
O3 0.00315 0.00058 0.00082
O4 0.00110 -0.00253 -0.00256
O5 -0.00029 0.00599 0.01641
O6 -0.00121 0.00145 -0.00523
O7 -0.00467 0.00158 0.00162
O8 0.00311 0.00235 0.00070
O9 -0.00144 0.00178 -0.00452
O10 0.00065 0.00351 -0.00035
O11 0.00022 -0.00004 0.00605
O12 0.00848 0.00120 0.00198
O13 -0.00372 0.00471 0.00138
O14 -0.00079 0.00251 0.00106
O15 0.00001 -0.00045 0.00267
O16 0.00947 -0.00515 -0.02391
O17 -0.00444 -0.00506 0.00207
O18 -0.00406 0.02041 0.04382
O19 0.00090 -0.00178 -0.00115
O20 0.00042 0.00037 0.00010
O21 -0.00665 0.00325 0.00055
O22 0.00760 -0.00243 -0.00002
O23 -0.00172 0.00447 0.00048
O24 0.00893 0.03444 -0.01386
O25 -0.00084 0.01217 -0.01336
O26 -0.28345 -0.09374 -0.05272
O27 -0.00087 -0.00020 0.00096
O28 0.00032 0.00157 0.00054
O29 0.08452 -0.00443 0.00260
O30 0.02421 -0.00764 -0.02364
O31 0.05878 0.02118 0.00149
O32 0.01282 -0.00231 0.02832
O33 0.03403 -0.03024 0.01637
O34 0.00086 -0.00159 -0.00015
O35 0.00700 0.00170 0.00069
O36 -0.00079 0.00412 -0.00051
O37 -0.00054 -0.01931 0.00071
O38 -0.00065 -0.00269 0.00339
O39 0.00217 -0.00041 0.00016
O40 0.00705 0.00133 0.00039
O41 -0.00240 -0.00245 0.00026
O42 -0.00083 0.00504 0.00427

O26 moved by -0.01500 0.00000 0.00000
V1 -0.00883 0.00240 0.00460
V2 0.00104 -0.00526 0.00181
V3 0.00247 -0.00253 -0.00262
V4 -0.00399 -0.00185 -0.01066
V5 -0.00335 -0.00008 0.01610
V6 0.00560 -0.00417 -0.00009
V7 0.00200 0.00015 0.02541
V8 -0.11938 -0.04298 -0.02249
V9 0.02149 -0.00641 -0.00835
V10 0.01415 0.01728 -0.00367
V11 0.06684 -0.02270 0.00089
V12 -0.00370 0.00056 0.02084
Sn1 0.00243 0.00157 0.00083
Sn2 -0.01388 -0.00033 -0.00162
Nb1 0.00384 -0.01018 0.00334
Nb2 -0.00785 0.00776 -0.01106
Nb3 -0.00036 -0.00652 -0.00374
Nb4 -0.00233 0.00865 -0.00310
O1 0.00921 -0.00173 -0.00103
O2 -0.00122 0.00276 -0.01012
O3 0.00413 0.00161 0.00141
O4 0.00073 -0.00126 0.00043
O5 -0.00096 -0.00547 -0.01573
O6 0.00009 -0.00259 0.00255
O7 -0.00018 0.00168 0.00105
O8 0.00329 0.00174 -0.00090
O9 -0.00276 0.00147 -0.00283
O10 0.00018 0.00389 0.00083
O11 0.00199 -0.00075 -0.00151
O12 -0.00445 -0.00072 -0.00232
O13 -0.00143 -0.00383 0.00076
O14 -0.00012 0.00190 -0.00108
O15 0.00434 -0.00056 -0.00233
O16 -0.00979 0.00387 0.02431
O17 0.00729 0.00416 -0.00092
O18 0.00380 -0.02174 -0.04277
O19 -0.00053 -0.00017 -0.00055
O20 0.00102 -0.00077 0.00026
O21 -0.00552 0.00131 0.00094
O22 -0.00325 -0.00100 -0.00179
O23 -0.00344 -0.00526 -0.00167
O24 -0.01047 -0.03146 0.01342
O25 0.00408 -0.01119 0.01657
O26 0.27493 0.08426 0.04741
O27 -0.00323 -0.00022 0.00090
O28 0.00023 0.00188 0.00001
O29 -0.08265 0.00212 -0.00129
O30 -0.02515 0.00486 0.02059
O31 -0.05191 -0.01869 0.00106
O32 -0.01044 -0.00014 -0.02967
O33 -0.03443 0.02790 -0.01771
O34 -0.00179 -0.00116 0.00275
O35 -0.01044 0.00180 0.00102
O36 0.00335 -0.00035 0.00028
O37 -0.00432 0.02294 -0.00307
O38 0.00194 0.00742 -0.00323
O39 -0.00228 -0.00020 0.00184
O40 -0.00540 -0.00292 -0.00146
O41 -0.00025 0.00064 -0.00103
O42 -0.00039 -0.00134 -0.00175

O26 moved by 0.00254 0.01478 -0.00002
V1 0.00097 -0.01047 -0.00758
V2 0.00429 -0.00201 0.00335
V3 -0.00269 0.00024 0.00059
V4 -0.00249 0.00705 0.00853
V5 -0.00901 0.00482 -0.00232
V6 0.00441 -0.00604 0.00255
V7 -0.00245 0.00595 -0.01944
V8 0.05982 0.06106 0.02942
V9 -0.00334 0.00300 0.00408
V10 -0.00677 -0.02914 0.00218
V11 -0.02556 0.04394 0.00548
V12 -0.00164 0.00969 -0.00640
Sn1 -0.00069 -0.00133 -0.00154
Sn2 0.02755 0.09765 0.01333
Nb1 -0.00273 -0.01924 0.00496
Nb2 -0.00078 0.00855 0.00104
Nb3 -0.00088 -0.00518 -0.00058
Nb4 0.00611 -0.01998 0.00195
O1 -0.00243 -0.00330 0.00019
O2 0.00058 -0.00145 0.00396
O3 0.00292 0.00098 0.00158
O4 0.00074 -0.00161 0.00013
O5 0.00389 0.00439 0.02262
O6 -0.00101 0.00224 -0.00625
O7 -0.00333 0.00171 0.00110
O8 0.00400 0.00330 0.00076
O9 -0.00200 0.00061 -0.00424
O10 0.00097 0.00553 0.00020
O11 0.00017 0.00099 0.00395
O12 0.00584 -0.00021 0.00192
O13 -0.00048 0.00925 0.00251
O14 -0.00049 0.00155 -0.00386
O15 0.00154 -0.00040 0.00265
O16 0.00198 -0.00642 0.00054
O17 -0.00207 -0.00507 0.00086
O18 0.01092 0.01653 0.03486
O19 0.00140 -0.00294 -0.00083
O20 0.00040 0.00067 -0.00271
O21 -0.00513 0.00396 0.00060
O22 0.00419 -0.00231 -0.00099
O23 -0.00140 0.00536 -0.00107
O24 0.01534 0.03963 -0.01344
O25 0.00278 0.02169 -0.02664
O26 -0.13399 -0.27153 -0.05644
O27 -0.00161 0.00013 0.00066
O28 0.00026 0.00177 -0.00014
O29 0.03922 -0.00080 -0.00120
O30 0.00130 -0.00862 -0.00432
O31 0.04138 0.00339 -0.00037
O32 0.00063 -0.00407 -0.00190
O33 0.00004 -0.01747 -0.00114
O34 -0.00165 0.00198 -0.00046
O35 0.00330 0.00374 0.00022
O36 -0.01356 0.01668 0.00128
O37 -0.01630 0.02430 -0.00313
O38 0.00010 -0.00012 0.00155
O39 -0.00156 0.00357 0.00145
O40 0.00311 -0.00108 0.00033
O41 -0.00295 -0.00136 -0.00047
O42 -0.00111 0.00625 0.00614

O26 moved by -0.00254 -0.01478 0.00002
V1 -0.00846 0.00424 0.00540
V2 0.00221 -0.00266 -0.00318
V3 0.00037 0.00078 0.00403
V4 0.00119 -0.01221 -0.01062
V5 -0.00635 0.00077 0.00606
V6 0.00616 -0.00081 -0.00006
V7 0.00264 0.00094 0.02022
V8 -0.05472 -0.06162 -0.02490
V9 -0.00314 -0.00328 -0.00544
V10 0.01633 0.02570 -0.00277
V11 0.02350 -0.03511 -0.00654
V12 0.00275 -0.01101 0.00763
Sn1 0.00181 0.00093 0.00144
Sn2 -0.02995 -0.11052 -0.01491
Nb1 0.00281 0.00766 -0.00879
Nb2 -0.00370 0.00302 0.00004
Nb3 -0.00021 -0.00584 -0.00480
Nb4 -0.00281 0.01517 -0.00605
O1 0.00326 -0.00056 -0.00001
O2 -0.00115 0.00294 -0.00843
O3 0.00439 0.00123 0.00063
O4 0.00110 -0.00222 -0.00238
O5 -0.00543 -0.00391 -0.02266
O6 -0.00011 -0.00340 0.00354
O7 -0.00150 0.00155 0.00156
O8 0.00237 0.00076 -0.00098
O9 -0.00219 0.00265 -0.00312
O10 -0.00016 0.00178 0.00029
O11 0.00205 -0.00177 0.00049
O12 -0.00183 0.00068 -0.00231
O13 -0.00469 -0.00832 -0.00037
O14 -0.00042 0.00285 0.00383
O15 0.00279 -0.00061 -0.00236
O16 -0.00217 0.00514 -0.00086
O17 0.00499 0.00429 0.00029
O18 -0.01029 -0.01801 -0.03431
O19 -0.00107 0.00105 -0.00091
O20 0.00104 -0.00106 0.00314
O21 -0.00709 0.00056 0.00090
O22 0.00009 -0.00109 -0.00087
O23 -0.00379 -0.00631 -0.00009
O24 -0.01649 -0.03661 0.01312
O25 0.00028 -0.02142 0.03098
O26 0.13592 0.28221 0.05656
O27 -0.00250 -0.00055 0.00119
O28 0.00030 0.00168 0.00068
O29 -0.03599 -0.00134 0.00255
O30 -0.00273 0.00605 0.00179
O31 -0.03405 -0.00009 0.00304
O32 0.00200 0.00155 0.00125
O33 -0.00098 0.01590 -0.00066
O34 0.00074 -0.00475 0.00313
O35 -0.00670 -0.00028 0.00148
O36 0.01716 -0.01342 -0.00154
O37 0.01095 -0.02036 0.00089
O38 0.00118 0.00482 -0.00140
O39 0.00148 -0.00418 0.00056
O40 -0.00148 -0.00048 -0.00142
O41 0.00038 -0.00041 -0.00029
O42 -0.00011 -0.00264 -0.00363

O26 moved by 0.00292 0.00331 0.01434
V1 0.00056 -0.01053 -0.00995
V2 0.00480 0.00078 -0.00186
V3 -0.00227 -0.00261 -0.00356
V4 0.00070 0.00286 -0.00376
V5 -0.01060 0.00524 -0.00827
V6 0.00515 -0.00394 0.00150
V7 -0.00248 0.00457 -0.01840
V8 0.05894 0.04526 0.05809
V9 -0.00554 0.00395 0.01122
V10 -0.00032 -0.01356 0.00379
V11 -0.02609 0.02361 0.01932
V12 -0.00183 0.00318 -0.01517
Sn1 -0.00092 -0.00269 -0.00244
Sn2 0.01072 0.02920 0.01541
Nb1 -0.00148 -0.01005 0.00240
Nb2 0.00287 0.00746 -0.00309
Nb3 -0.00037 -0.00384 -0.00517
Nb4 0.00318 -0.00650 -0.00205
O1 -0.00503 -0.00229 0.00542
O2 0.00058 -0.00100 0.00614
O3 0.00295 0.00209 0.00218
O4 0.00031 -0.00017 0.00404
O5 0.00422 0.00986 0.02132
O6 -0.00101 0.00112 -0.00379
O7 -0.00337 0.00147 0.00178
O8 0.00453 0.00335 0.00134
O9 -0.00237 -0.00168 -0.00251
O10 0.00072 0.00477 0.00031
O11 0.00039 0.00028 0.00664
O12 0.00502 0.00098 0.00193
O13 -0.00197 0.00430 0.00100
O14 -0.00042 0.00147 -0.00213
O15 0.00168 -0.00021 0.00236
O16 -0.00935 0.00203 0.01007
O17 -0.00006 -0.00262 0.00257
O18 0.02004 0.02181 0.02677
O19 0.00056 -0.00147 0.00161
O20 0.00094 -0.00136 0.00286
O21 -0.00703 0.00276 0.00091
O22 0.00433 -0.00277 0.00015
O23 -0.00229 0.00186 0.00075
O24 0.00027 0.01374 -0.00913
O25 0.00041 -0.00249 -0.00294
O26 -0.12235 -0.12375 -0.13048
O27 -0.00168 -0.00027 0.00115
O28 0.00008 0.00221 0.00259
O29 0.03344 -0.00213 0.00034
O30 -0.00743 -0.00249 -0.00401
O31 0.02490 0.00338 -0.00445
O32 0.01282 -0.00391 0.01543
O33 0.02231 -0.02090 0.00501
O34 -0.00089 -0.00005 -0.00118
O35 0.00070 0.00249 0.00026
O36 -0.00760 0.00847 -0.00190
O37 -0.00554 0.00808 -0.00573
O38 -0.00060 -0.00337 0.00347
O39 0.00000 0.00129 -0.00056
O40 0.00472 0.00133 0.00157
O41 -0.00153 -0.00203 0.00020
O42 -0.00045 0.00346 0.00070

O26 moved by -0.00292 -0.00331 -0.01434
V1 -0.00810 0.00440 0.00782
V2 0.00169 -0.00549 0.00205
V3 -0.00005 0.00361 0.00816
V4 -0.00205 -0.00786 0.00178
V5 -0.00478 0.00037 0.01196
V6 0.00541 -0.00292 0.00103
V7 0.00264 0.00228 0.01918
V8 -0.05499 -0.04464 -0.05481
V9 -0.00085 -0.00409 -0.01249
V10 0.00993 0.01022 -0.00443
V11 0.02447 -0.01445 -0.02048
V12 0.00296 -0.00445 0.01644
Sn1 0.00205 0.00233 0.00232
Sn2 -0.00928 -0.03025 -0.01433
Nb1 0.00162 -0.00158 -0.00627
Nb2 -0.00745 0.00412 0.00412
Nb3 -0.00072 -0.00721 -0.00021
Nb4 0.00017 0.00152 -0.00193
O1 0.00597 -0.00153 -0.00547
O2 -0.00115 0.00249 -0.01063
O3 0.00436 0.00009 0.00002
O4 0.00154 -0.00367 -0.00630
O5 -0.00583 -0.00970 -0.02147
O6 -0.00010 -0.00230 0.00116
O7 -0.00147 0.00180 0.00088
O8 0.00182 0.00069 -0.00157
O9 -0.00181 0.00499 -0.00487
O10 0.00009 0.00258 0.00017
O11 0.00184 -0.00108 -0.00221
O12 -0.00105 -0.00051 -0.00232
O13 -0.00321 -0.00350 0.00113
O14 -0.00050 0.00295 0.00215
O15 0.00266 -0.00080 -0.00208
O16 0.00883 -0.00326 -0.01000
O17 0.00296 0.00180 -0.00142
O18 -0.01889 -0.02269 -0.02629
O19 -0.00022 -0.00045 -0.00337
O20 0.00050 0.00097 -0.00251
O21 -0.00516 0.00176 0.00058
O22 0.00000 -0.00064 -0.00200
O23 -0.00289 -0.00273 -0.00194
O24 -0.00192 -0.01135 0.00900
O25 0.00272 0.00319 0.00653
O26 0.12102 0.12144 0.13000
O27 -0.00243 -0.00015 0.00070
O28 0.00047 0.00123 -0.00207
O29 -0.03034 -0.00013 0.00102
O30 0.00606 -0.00011 0.00154
O31 -0.01702 -0.00015 0.00717
O32 -0.01054 0.00150 -0.01639
O33 -0.02288 0.01908 -0.00680
O34 -0.00003 -0.00272 0.00382
O35 -0.00420 0.00098 0.00147
O36 0.01082 -0.00503 0.00169
O37 0.00050 -0.00464 0.00339
O38 0.00189 0.00815 -0.00335
O39 -0.00009 -0.00191 0.00260
O40 -0.00314 -0.00293 -0.00268
O41 -0.00108 0.00024 -0.00096
O42 -0.00078 0.00017 0.00180

O27 moved by 0.01500 0.00000 0.00000
V1 -0.03592 -0.00050 0.00313
V2 -0.04477 0.00485 0.00305
V3 0.00295 -0.00832 0.00463
V4 0.00058 -0.00745 0.00656
V5 -0.00943 0.00560 -0.01086
V6 0.00385 -0.00436 -0.02726
V7 -0.00021 0.00262 0.00265
V8 -0.00037 -0.00019 0.00321
V9 0.00104 -0.00380 -0.00440
V10 0.00647 -0.00496 0.01260
V11 0.00168 0.00698 -0.00170
V12 -0.00239 0.00252 -0.00394
Sn1 0.01664 0.01803 0.00420
Sn2 -0.00046 -0.00064 -0.00034
Nb1 0.00627 -0.00941 -0.02482
Nb2 -0.01263 -0.01393 0.00232
Nb3 0.12464 0.05526 0.01986
Nb4 -0.00024 0.00192 0.00592
O1 0.00892 -0.00267 0.00042
O2 0.00040 0.00142 -0.00412
O3 0.00702 0.00330 0.00155
O4 0.00056 -0.00009 0.00115
O5 0.00065 0.00075 0.00055
O6 0.02091 -0.00757 -0.02163
O7 0.09377 0.00606 0.00021
O8 0.06742 0.02752 0.00279
O9 0.00580 0.03790 -0.02146
O10 0.00187 0.01017 0.00043
O11 0.03161 -0.02690 0.01637
O12 0.00091 -0.00129 -0.00010
O13 0.00258 0.00209 0.00126
O14 0.02097 -0.00484 0.04012
O15 0.00132 0.00021 -0.00010
O16 -0.00079 0.00003 -0.00021
O17 0.00592 -0.00006 0.00091
O18 0.00034 -0.00095 -0.00082
O19 -0.00412 0.00882 -0.01057
O20 0.01322 -0.00515 -0.02968
O21 -0.01142 0.00270 0.00355
O22 -0.00115 -0.00374 0.00103
O23 -0.00249 -0.00017 -0.00169
O24 0.00057 0.00261 -0.00090
O25 0.00170 -0.00040 0.00052
O26 0.00202 -0.00083 -0.00013
O27 -0.31261 -0.10424 -0.04671
O28 -0.00486 0.02025 0.04739
O29 -0.00057 -0.00092 0.00064
O30 -0.00126 0.00050 -0.00492
O31 0.00358 0.00147 0.00185
O32 0.00057 -0.00093 0.00047
O33 -0.00041 -0.00042 0.00172
O34 -0.00043 -0.00259 0.00971
O35 -0.00809 0.00152 0.00023
O36 0.00113 0.00132 -0.00060
O37 -0.00429 -0.00316 0.00246
O38 -0.00123 -0.01215 0.00223
O39 -0.00142 0.00451 0.01302
O40 -0.00027 0.00195 -0.00021
O41 0.00415 -0.00099 0.00092
O42 -0.00017 0.00076 -0.00236

O27 moved by -0.01500 0.00000 0.00000
V1 0.02819 -0.00589 -0.00544
V2 0.05461 -0.01166 -0.00374
V3 -0.00538 0.00964 -0.00026
V4 -0.00177 0.00227 -0.00887
V5 -0.00600 -0.00007 0.01467
V6 0.00676 -0.00245 0.03025
V7 0.00040 0.00428 -0.00165
V8 0.00100 -0.00066 0.00032
V9 -0.00752 0.00378 0.00326
V10 0.00293 0.00160 -0.01320
V11 -0.00283 0.00230 0.00073
V12 0.00357 -0.00356 0.00518
Sn1 -0.01517 -0.01657 -0.00404
Sn2 0.00236 0.00130 0.00106
Nb1 -0.00591 -0.00257 0.02119
Nb2 0.00830 0.02603 -0.00118
Nb3 -0.13998 -0.07488 -0.02831
Nb4 0.00352 -0.00674 -0.00984
O1 -0.00809 -0.00125 -0.00027
O2 -0.00098 0.00007 -0.00038
O3 0.00073 -0.00153 0.00060
O4 0.00130 -0.00380 -0.00343
O5 -0.00206 -0.00032 -0.00022
O6 -0.02228 0.00656 0.01938
O7 -0.09831 -0.00279 0.00245
O8 -0.06013 -0.02286 -0.00301
O9 -0.00991 -0.03523 0.01459
O10 -0.00111 -0.00303 0.00011
O11 -0.02974 0.02676 -0.01232
O12 0.00309 0.00180 -0.00028
O13 -0.00776 -0.00131 0.00085
O14 -0.02159 0.00906 -0.03922
O15 0.00302 -0.00125 0.00037
O16 0.00045 -0.00129 0.00022
O17 -0.00302 -0.00071 0.00025
O18 0.00007 -0.00078 0.00046
O19 0.00443 -0.01119 0.00936
O20 -0.01179 0.00480 0.02957
O21 -0.00069 0.00180 -0.00211
O22 0.00550 0.00037 -0.00287
O23 -0.00271 -0.00085 0.00051
O24 -0.00203 -0.00009 0.00083
O25 0.00142 0.00108 0.00316
O26 -0.00033 -0.00133 -0.00032
O27 0.31754 0.11330 0.05228
O28 0.00587 -0.01705 -0.04800
O29 0.00322 -0.00138 0.00068
O30 -0.00005 -0.00317 0.00236
O31 0.00429 0.00168 0.00074
O32 0.00200 -0.00161 -0.00128
O33 -0.00038 -0.00115 -0.00356
O34 -0.00051 -0.00011 -0.00716
O35 0.00474 0.00195 0.00136
O36 0.00212 0.00216 0.00037
O37 -0.00083 0.00677 -0.00478
O38 0.00227 0.01661 -0.00198
O39 0.00118 -0.00522 -0.01147
O40 0.00182 -0.00368 -0.00092
O41 -0.00678 -0.00077 -0.00171
O42 -0.00103 0.00284 0.00477

O27 moved by 0.00254 0.01478 -0.00002
V1 -0.01222 -0.00364 -0.00099
V2 -0.01573 0.04374 0.00639
V3 0.00492 -0.01758 0.00892
V4 -0.00513 0.00658 0.00582
V5 -0.00818 0.00659 0.00045
V6 0.00254 -0.00547 -0.02276
V7 -0.00057 -0.00074 0.00301
V8 0.00035 -0.00134 0.00370
V9 0.00195 -0.00622 -0.00789
V10 0.00512 0.00033 0.00063
V11 0.00003 0.00314 0.00210
V12 -0.00102 -0.01668 0.00838
Sn1 0.03768 0.14558 0.02528
Sn2 0.00044 0.00024 -0.00122
Nb1 -0.00311 0.00675 -0.00484
Nb2 -0.01387 -0.02720 0.00095
Nb3 0.08530 0.06067 0.01811
Nb4 0.00218 -0.00338 -0.00443
O1 0.00182 0.00108 -0.00098
O2 -0.00171 0.00422 -0.00505
O3 -0.00622 0.02289 0.00531
O4 0.00016 0.00208 0.00270
O5 -0.00282 0.00492 0.00148
O6 0.00202 -0.00963 -0.00482
O7 0.02944 0.00450 0.00135
O8 0.04911 0.01015 0.00072
O9 0.01204 0.03866 -0.01751
O10 0.00255 0.01265 -0.00147
O11 0.00214 -0.01667 0.00159
O12 -0.00057 -0.00081 -0.00117
O13 -0.00172 -0.00106 0.00136
O14 -0.00457 -0.00337 -0.01114
O15 0.00348 0.00093 -0.00012
O16 -0.00038 -0.00015 -0.00313
O17 0.00255 -0.00089 0.00024
O18 0.00016 -0.00075 -0.00087
O19 -0.00151 0.02427 -0.02992
O20 0.00161 -0.00839 0.00538
O21 -0.00897 0.00287 0.00371
O22 0.00190 -0.00452 -0.00065
O23 -0.00200 0.00317 -0.00107
O24 -0.00068 0.00132 -0.00107
O25 0.00217 -0.00195 0.00174
O26 0.00105 -0.00070 -0.00035
O27 -0.16260 -0.33195 -0.05805
O28 0.00426 0.01750 0.03905
O29 0.00057 -0.00084 0.00047
O30 -0.00103 0.00129 -0.00435
O31 0.00485 0.00301 0.00199
O32 0.00060 -0.00079 -0.00237
O33 -0.00103 0.00059 0.00056
O34 0.00024 -0.00434 0.00784
O35 -0.00261 0.00054 0.00052
O36 -0.00013 0.00137 0.00029
O37 -0.00260 0.00137 -0.00049
O38 -0.01084 0.02502 -0.00397
O39 0.00365 0.00412 0.02620
O40 0.00451 0.00762 0.00055
O41 0.00129 -0.00256 0.00156
O42 -0.00087 0.00189 0.00238

O27 moved by -0.00254 -0.01478 0.00002
V1 0.00476 -0.00245 -0.00115
V2 0.02366 -0.04816 -0.00623
V3 -0.00719 0.01850 -0.00433
V4 0.00375 -0.01142 -0.00798
V5 -0.00718 -0.00094 0.00321
V6 0.00799 -0.00143 0.02542
V7 0.00073 0.00757 -0.00200
V8 0.00030 0.00044 -0.00016
V9 -0.00832 0.00609 0.00654
V10 0.00446 -0.00371 -0.00118
V11 -0.00121 0.00607 -0.00305
V12 0.00216 0.01545 -0.00709
Sn1 -0.03193 -0.12996 -0.02226
Sn2 0.00146 0.00044 0.00189
Nb1 0.00322 -0.01836 0.00124
Nb2 0.00941 0.03881 0.00016
Nb3 -0.09188 -0.07192 -0.02438
Nb4 0.00113 -0.00155 0.00030
O1 -0.00103 -0.00493 0.00112
O2 0.00112 -0.00272 0.00053
O3 0.01314 -0.02047 -0.00305
O4 0.00168 -0.00589 -0.00492
O5 0.00139 -0.00448 -0.00116
O6 -0.00303 0.00842 0.00212
O7 -0.03494 -0.00159 0.00127
O8 -0.04216 -0.00622 -0.00100
O9 -0.01649 -0.03580 0.01033
O10 -0.00173 -0.00529 0.00194
O11 0.00018 0.01587 0.00284
O12 0.00446 0.00126 0.00075
O13 -0.00346 0.00178 0.00075
O14 0.00353 0.00783 0.01087
O15 0.00092 -0.00196 0.00038
O16 0.00004 -0.00113 0.00307
O17 0.00038 0.00008 0.00093
O18 0.00024 -0.00098 0.00050
O19 0.00186 -0.02579 0.02753
O20 -0.00039 0.00805 -0.00465
O21 -0.00314 0.00164 -0.00225
O22 0.00240 0.00110 -0.00118
O23 -0.00319 -0.00408 -0.00012
O24 -0.00080 0.00124 0.00097
O25 0.00097 0.00257 0.00196
O26 0.00065 -0.00146 -0.00010
O27 0.15852 0.31621 0.05821
O28 -0.00380 -0.01418 -0.03908
O29 0.00208 -0.00146 0.00085
O30 -0.00028 -0.00394 0.00182
O31 0.00306 0.00017 0.00062
O32 0.00197 -0.00172 0.00159
O33 0.00022 -0.00213 -0.00235
O34 -0.00115 0.00157 -0.00522
O35 -0.00086 0.00293 0.00115
O36 0.00330 0.00210 -0.00049
O37 -0.00250 0.00230 -0.00185
O38 0.01239 -0.02073 0.00409
O39 -0.00366 -0.00476 -0.02382
O40 -0.00291 -0.00939 -0.00169
O41 -0.00395 0.00078 -0.00232
O42 -0.00035 0.00173 0.00014

O27 moved by 0.00292 0.00331 0.01434
V1 -0.01044 -0.00235 0.00739
V2 -0.01594 0.01514 0.02221
V3 0.00009 -0.00282 0.00309
V4 0.00020 0.00349 -0.00492
V5 -0.00976 0.00537 -0.00598
V6 0.00408 -0.00421 -0.02082
V7 0.00026 0.00255 0.00170
V8 0.00025 0.00097 -0.00034
V9 0.00202 -0.00703 -0.00976
V10 0.00985 0.00002 -0.00502
V11 0.00030 0.00685 -0.00280
V12 -0.00059 -0.00622 0.00525
Sn1 0.01393 0.05046 0.01796
Sn2 0.00011 -0.00157 -0.00213
Nb1 -0.00080 -0.00106 -0.01977
Nb2 -0.00787 -0.00910 0.00422
Nb3 0.06834 0.03761 0.03561
Nb4 0.00232 -0.00572 -0.00979
O1 0.00177 -0.00086 -0.00078
O2 -0.00091 0.00238 -0.00544
O3 -0.00186 0.01091 0.00062
O4 0.00099 -0.00115 -0.00193
O5 -0.00117 0.00223 -0.00066
O6 -0.00481 -0.00332 -0.00397
O7 0.02604 0.00333 0.00308
O8 0.02699 0.00728 -0.00500
O9 -0.00178 0.01683 -0.01544
O10 0.00113 0.00732 0.00114
O11 0.01744 -0.01628 0.00486
O12 0.00193 -0.00060 0.00017
O13 0.00031 0.00206 0.00273
O14 0.02230 -0.00802 0.01889
O15 0.00127 -0.00007 0.00022
O16 0.00030 -0.00152 0.00278
O17 0.00182 -0.00182 0.00116
O18 0.00001 -0.00044 0.00144
O19 -0.00110 -0.00506 -0.00377
O20 -0.01295 0.00354 0.01677
O21 -0.00855 0.00287 0.00319
O22 0.00232 -0.00361 0.00069
O23 -0.00235 0.00092 -0.00060
O24 -0.00090 -0.00170 0.00098
O25 0.00160 -0.00024 0.00454
O26 0.00110 -0.00122 0.00004
O27 -0.13375 -0.13858 -0.11982
O28 0.01085 0.01908 0.02840
O29 0.00079 -0.00120 0.00095
O30 -0.00112 0.00029 -0.00310
O31 0.00524 0.00307 0.00253
O32 0.00115 -0.00152 -0.00182
O33 -0.00066 0.00011 0.00304
O34 -0.00017 -0.00324 0.01038
O35 -0.00811 0.00138 0.00497
O36 -0.00009 0.00217 0.00076
O37 -0.00392 -0.00340 0.00236
O38 -0.00239 0.00980 -0.00422
O39 0.00387 0.01026 0.02463
O40 0.00197 0.00309 -0.00079
O41 0.00056 -0.00083 0.00168
O42 -0.00148 0.00340 0.00827

O27 moved by -0.00292 -0.00331 -0.01434
V1 0.00300 -0.00383 -0.00958
V2 0.02266 -0.01963 -0.02172
V3 -0.00242 0.00388 0.00137
V4 -0.00153 -0.00848 0.00271
V5 -0.00558 0.00022 0.00966
V6 0.00648 -0.00262 0.02353
V7 -0.00009 0.00430 -0.00074
V8 0.00040 -0.00183 0.00388
V9 -0.00833 0.00680 0.00836
V10 -0.00016 -0.00338 0.00447
V11 -0.00147 0.00239 0.00186
V12 0.00170 0.00496 -0.00386
Sn1 -0.01241 -0.04879 -0.01867
Sn2 0.00179 0.00221 0.00284
Nb1 0.00090 -0.01058 0.01605
Nb2 0.00338 0.02065 -0.00304
Nb3 -0.07174 -0.04947 -0.04003
Nb4 0.00100 0.00083 0.00568
O1 -0.00094 -0.00300 0.00091
O2 0.00033 -0.00089 0.00096
O3 0.00909 -0.00871 0.00157
O4 0.00086 -0.00268 -0.00030
O5 -0.00025 -0.00177 0.00094
O6 0.00373 0.00214 0.00122
O7 -0.03120 -0.00014 -0.00052
O8 -0.02070 -0.00333 0.00464
O9 -0.00227 -0.01347 0.00813
O10 -0.00034 -0.00008 -0.00064
O11 -0.01536 0.01563 -0.00040
O12 0.00201 0.00108 -0.00056
O13 -0.00547 -0.00131 -0.00062
O14 -0.02273 0.01212 -0.01878
O15 0.00312 -0.00096 0.00005
O16 -0.00064 0.00025 -0.00278
O17 0.00110 0.00104 0.00002
O18 0.00039 -0.00128 -0.00179
O19 0.00145 0.00315 0.00209
O20 0.01468 -0.00398 -0.01660
O21 -0.00359 0.00163 -0.00172
O22 0.00198 0.00022 -0.00253
O23 -0.00284 -0.00189 -0.00057
O24 -0.00058 0.00419 -0.00107
O25 0.00153 0.00089 -0.00083
O26 0.00059 -0.00094 -0.00050
O27 0.13123 0.13722 0.12112
O28 -0.01071 -0.01614 -0.02846
O29 0.00186 -0.00110 0.00037
O30 -0.00020 -0.00291 0.00045
O31 0.00269 0.00014 0.00008
O32 0.00142 -0.00102 0.00097
O33 -0.00015 -0.00163 -0.00483
O34 -0.00076 0.00047 -0.00774
O35 0.00450 0.00206 -0.00314
O36 0.00325 0.00131 -0.00097
O37 -0.00119 0.00700 -0.00468
O38 0.00364 -0.00496 0.00437
O39 -0.00381 -0.01051 -0.02210
O40 -0.00036 -0.00472 -0.00033
O41 -0.00318 -0.00094 -0.00244
O42 0.00025 0.00023 -0.00573

O28 moved by 0.01500 0.00000 0.00000
V1 -0.00568 0.00043 0.00066
V2 -0.01382 -0.00325 -0.00152
V3 -0.00011 0.00264 -0.00052
V4 -0.00221 -0.00412 -0.00068
V5 -0.00235 0.00442 -0.00319
V6 0.03561 -0.00127 0.03339
V7 -0.00303 0.00423 -0.00070
V8 0.00035 -0.00055 0.00334
V9 -0.00090 -0.00287 0.00090
V10 0.00516 -0.00200 0.00441
V11 -0.00054 0.00460 0.00022
V12 -0.00030 0.00037 -0.00070
Sn1 0.00043 0.00012 0.00052
Sn2 0.00061 0.00003 0.00123
Nb1 -0.00056 -0.00351 0.00320
Nb2 -0.00394 0.00110 0.00132
Nb3 0.03799 -0.04483 -0.08583
Nb4 -0.01307 -0.00847 -0.00200
O1 0.00216 -0.00216 0.00027
O2 0.00017 -0.00015 -0.00052
O3 0.00271 0.00125 0.00114
O4 0.00061 0.00231 0.00086
O5 -0.00017 -0.00052 -0.00072
O6 0.00345 -0.00370 -0.00723
O7 0.02359 -0.00257 -0.00776
O8 0.00423 0.00147 -0.00012
O9 -0.00179 0.01197 -0.00813
O10 -0.00400 0.00333 0.00797
O11 0.00534 -0.01182 0.00312
O12 0.00197 0.00014 0.00010
O13 -0.00187 0.00009 -0.00006
O14 0.00038 0.00157 -0.00345
O15 0.00475 -0.00277 -0.00026
O16 -0.00015 -0.00042 -0.00018
O17 0.00183 -0.00032 0.00085
O18 0.00035 -0.00116 -0.00083
O19 0.00018 -0.00123 -0.00014
O20 0.00645 0.00109 0.00355
O21 0.00561 -0.00211 -0.02466
O22 -0.00356 0.00784 -0.00438
O23 -0.00169 0.00115 -0.00100
O24 -0.00052 0.00189 -0.00078
O25 0.00293 0.00002 0.00207
O26 0.00089 -0.00111 -0.00044
O27 -0.00746 0.00485 0.01216
O28 -0.10772 0.04328 0.06344
O29 0.00102 -0.00118 0.00044
O30 -0.00114 -0.00017 -0.00345
O31 0.00432 0.00204 0.00105
O32 0.00128 -0.00118 -0.00065
O33 -0.00067 -0.00074 -0.00106
O34 -0.00130 0.00255 -0.00682
O35 -0.00271 0.00166 0.00016
O36 0.00082 0.00156 -0.00045
O37 -0.00265 0.00171 -0.00187
O38 0.00808 0.00311 0.00461
O39 0.00005 -0.00021 0.00011
O40 0.00033 -0.00082 -0.00039
O41 0.01993 -0.00944 0.01958
O42 0.00033 0.00184 -0.00009

O28 moved by -0.01500 0.00000 0.00000
V1 -0.00185 -0.00658 -0.00290
V2 0.02037 -0.00149 0.00163
V3 -0.00217 -0.00167 0.00505
V4 0.00090 -0.00093 -0.00143
V5 -0.01307 0.00123 0.00689
V6 -0.02474 -0.00515 -0.02907
V7 0.00318 0.00264 0.00168
V8 0.00028 -0.00031 0.00023
V9 -0.00552 0.00282 -0.00224
V10 0.00447 -0.00140 -0.00487
V11 -0.00062 0.00465 -0.00115
V12 0.00140 -0.00154 0.00199
Sn1 0.00070 -0.00046 -0.00064
Sn2 0.00129 0.00063 -0.00052
Nb1 0.00073 -0.00827 -0.00701
Nb2 -0.00064 0.01040 -0.00017
Nb3 -0.03764 0.03348 0.07954
Nb4 0.01619 0.00362 -0.00203
O1 -0.00127 -0.00171 -0.00013
O2 -0.00074 0.00163 -0.00396
O3 0.00458 0.00092 0.00107
O4 0.00124 -0.00616 -0.00307
O5 -0.00124 0.00096 0.00103
O6 -0.00449 0.00240 0.00438
O7 -0.02874 0.00595 0.01078
O8 0.00217 0.00259 -0.00010
O9 -0.00236 -0.00854 0.00065
O10 0.00488 0.00394 -0.00752
O11 -0.00309 0.01110 0.00146
O12 0.00197 0.00033 -0.00050
O13 -0.00330 0.00067 0.00215
O14 -0.00130 0.00286 0.00347
O15 -0.00037 0.00173 0.00052
O16 -0.00021 -0.00084 0.00013
O17 0.00112 -0.00045 0.00032
O18 0.00006 -0.00058 0.00045
O19 0.00015 -0.00068 -0.00158
O20 -0.00480 -0.00137 -0.00320
O21 -0.01756 0.00648 0.02547
O22 0.00780 -0.01136 0.00262
O23 -0.00349 -0.00213 -0.00016
O24 -0.00095 0.00062 0.00068
O25 0.00019 0.00064 0.00160
O26 0.00081 -0.00105 -0.00002
O27 0.00325 -0.00521 -0.01024
O28 0.10667 -0.04000 -0.06321
O29 0.00163 -0.00112 0.00088
O30 -0.00017 -0.00249 0.00086
O31 0.00357 0.00112 0.00155
O32 0.00129 -0.00136 -0.00017
O33 -0.00012 -0.00082 -0.00076
O34 0.00046 -0.00550 0.00970
O35 -0.00081 0.00182 0.00154
O36 0.00240 0.00193 0.00023
O37 -0.00246 0.00192 -0.00046
O38 -0.00669 0.00153 -0.00434
O39 -0.00015 -0.00039 0.00193
O40 0.00128 -0.00076 -0.00072
O41 -0.02295 0.00798 -0.02084
O42 -0.00152 0.00176 0.00253

O28 moved by 0.00254 0.01478 -0.00002
V1 0.00080 -0.01118 -0.00482
V2 -0.00104 0.00300 0.00175
V3 -0.00078 -0.01597 0.00855
V4 -0.00260 -0.00453 0.00065
V5 -0.00280 0.00138 0.00997
V6 0.00779 0.02381 -0.03064
V7 0.00303 -0.00110 0.00329
V8 0.00037 -0.00132 -0.00083
V9 -0.00632 0.00604 -0.00398
V10 0.00419 -0.00013 -0.01143
V11 -0.00065 0.00363 -0.00294
V12 0.00172 -0.00081 0.00245
Sn1 -0.00193 -0.00870 0.00041
Sn2 0.00113 0.00086 -0.00217
Nb1 0.00122 -0.00878 -0.01195
Nb2 0.00173 0.01179 0.00333
Nb3 -0.02894 0.07444 0.11527
Nb4 0.00681 0.00238 -0.00174
O1 -0.00213 -0.00165 -0.00032
O2 -0.00121 0.00309 -0.00687
O3 0.00487 0.00299 0.00084
O4 0.00334 0.00712 -0.00409
O5 -0.00179 0.00185 0.00210
O6 -0.00530 0.00731 0.01260
O7 -0.00520 -0.00203 -0.00222
O8 0.00249 0.00252 -0.00031
O9 -0.00230 -0.02313 -0.00026
O10 0.00780 0.02860 0.01828
O11 -0.00981 0.02039 0.00041
O12 0.00603 0.00473 0.00048
O13 -0.00372 0.00068 0.00300
O14 -0.00031 0.00266 0.00428
O15 -0.00241 0.00327 0.00052
O16 -0.00075 0.00157 0.00083
O17 0.00042 0.00122 0.00027
O18 -0.00001 0.00002 0.00174
O19 -0.00193 0.00428 -0.00488
O20 0.00256 -0.00085 -0.00342
O21 -0.01982 -0.00025 0.00813
O22 0.00306 0.01500 -0.01694
O23 -0.00272 -0.00001 -0.00119
O24 -0.00132 -0.00027 0.00156
O25 0.00177 -0.00172 0.00178
O26 0.00070 -0.00101 0.00025
O27 0.01540 0.01334 0.01446
O28 0.02377 -0.15078 -0.13480
O29 0.00190 -0.00079 0.00135
O30 -0.00012 -0.00278 0.00120
O31 0.00369 0.00142 0.00187
O32 0.00135 -0.00117 0.00041
O33 -0.00095 -0.00047 -0.00321
O34 0.00336 -0.01000 0.01925
O35 0.00007 0.00187 0.00239
O36 0.00323 0.00211 0.00130
O37 -0.00279 0.00185 0.00067
O38 -0.00144 0.00108 -0.00191
O39 0.00031 -0.00011 0.00582
O40 0.00102 -0.00146 -0.00140
O41 -0.00355 -0.00788 -0.00414
O42 -0.00129 0.00258 0.00506

O28 moved by -0.00254 -0.01478 0.00002
V1 -0.00830 0.00501 0.00254
V2 0.00744 -0.00765 -0.00152
V3 -0.00157 0.01695 -0.00420
V4 0.00127 -0.00038 -0.00275
V5 -0.01259 0.00442 -0.00623
V6 0.00255 -0.03035 0.03479
V7 -0.00289 0.00791 -0.00230
V8 0.00028 0.00044 0.00441
V9 -0.00009 -0.00610 0.00263
V10 0.00546 -0.00326 0.01090
V11 -0.00052 0.00561 0.00204
V12 -0.00061 -0.00044 -0.00111
Sn1 0.00304 0.00831 -0.00055
Sn2 0.00076 -0.00018 0.00286
Nb1 -0.00109 -0.00297 0.00817
Nb2 -0.00627 -0.00029 -0.00222
Nb3 0.02667 -0.08595 -0.11846
Nb4 -0.00354 -0.00732 -0.00231
O1 0.00297 -0.00221 0.00046
O2 0.00063 -0.00159 0.00239
O3 0.00242 -0.00083 0.00137
O4 -0.00164 -0.01124 0.00199
O5 0.00036 -0.00139 -0.00177
O6 0.00426 -0.00855 -0.01538
O7 0.00054 0.00528 0.00482
O8 0.00389 0.00152 0.00009
O9 -0.00179 0.02635 -0.00724
O10 -0.00727 -0.02184 -0.01845
O11 0.01180 -0.02083 0.00429
O12 -0.00216 -0.00429 -0.00090
O13 -0.00144 0.00008 -0.00089
O14 -0.00060 0.00174 -0.00431
O15 0.00687 -0.00436 -0.00028
O16 0.00041 -0.00286 -0.00090
O17 0.00250 -0.00201 0.00089
O18 0.00042 -0.00175 -0.00213
O19 0.00231 -0.00626 0.00318
O20 -0.00110 0.00044 0.00382
O21 0.00765 0.00484 -0.00653
O22 0.00132 -0.01797 0.01466
O23 -0.00246 -0.00087 -0.00001
O24 -0.00016 0.00279 -0.00167
O25 0.00138 0.00234 0.00191
O26 0.00099 -0.00115 -0.00071
O27 -0.01941 -0.01367 -0.01228
O28 -0.02179 0.15469 0.13210
O29 0.00074 -0.00152 -0.00004
O30 -0.00119 0.00013 -0.00379
O31 0.00420 0.00174 0.00073
O32 0.00122 -0.00137 -0.00124
O33 0.00015 -0.00109 0.00137
O34 -0.00421 0.00706 -0.01649
O35 -0.00360 0.00160 -0.00069
O36 -0.00003 0.00137 -0.00151
O37 -0.00231 0.00181 -0.00301
O38 0.00271 0.00370 0.00201
O39 -0.00040 -0.00050 -0.00377
O40 0.00061 -0.00012 0.00030
O41 0.00112 0.00598 0.00351
O42 0.00007 0.00105 -0.00255

O28 moved by 0.00292 0.00331 0.01434
V1 0.00456 -0.02070 0.00110
V2 0.00237 -0.00127 0.00807
V3 0.00266 -0.02969 0.03708
V4 0.00345 -0.00103 0.00900
V5 -0.01702 0.01428 0.02402
V6 0.00032 0.03047 0.03908
V7 0.00139 -0.00644 0.01111
V8 -0.00056 0.00217 -0.01128
V9 -0.01314 0.01919 -0.01922
V10 0.00127 0.00455 -0.04317
V11 -0.00072 0.00481 -0.01118
V12 0.00237 0.00778 -0.00207
Sn1 -0.00583 -0.01972 0.00114
Sn2 0.00147 0.00183 -0.01121
Nb1 0.00351 -0.01686 -0.03737
Nb2 0.01490 0.03937 -0.00226
Nb3 -0.05613 0.10771 0.23717
Nb4 0.01089 0.00013 0.00256
O1 -0.00746 -0.00225 -0.00038
O2 -0.00237 0.00571 -0.01564
O3 0.00477 0.00234 -0.00046
O4 0.00174 -0.01028 -0.01816
O5 -0.00167 0.00031 0.00472
O6 -0.01925 0.02484 0.05616
O7 -0.03439 -0.00001 -0.00191
O8 0.00346 0.00568 -0.00084
O9 -0.01504 -0.05774 0.03408
O10 0.01894 0.07007 0.00770
O11 -0.01298 0.02928 -0.02512
O12 0.00454 0.00206 -0.00222
O13 -0.00658 0.00217 0.00903
O14 -0.00149 0.00556 0.01748
O15 -0.00298 0.00299 -0.00161
O16 -0.00137 0.00085 0.00281
O17 0.00094 -0.00075 -0.00151
O18 -0.00037 0.00124 0.00467
O19 -0.00337 0.00736 -0.01276
O20 0.00120 0.00056 -0.01997
O21 -0.05805 0.00635 0.02394
O22 0.00611 -0.02925 0.00046
O23 -0.00203 0.00842 -0.00702
O24 -0.00296 -0.00457 0.00693
O25 0.00283 -0.00712 0.00317
O26 0.00107 -0.00151 0.00222
O27 0.04679 0.03374 0.01787
O28 0.05338 -0.17189 -0.47375
O29 0.00288 -0.00056 0.00309
O30 0.00188 -0.00871 0.01450
O31 0.00270 -0.00092 0.00441
O32 0.00116 -0.00060 0.00516
O33 0.00093 -0.00391 0.00205
O34 0.01117 -0.03002 0.06030
O35 0.00467 0.00248 0.00670
O36 0.00697 0.00300 0.00551
O37 -0.00318 0.00061 0.00532
O38 0.00571 -0.00421 0.00402
O39 0.00044 0.00085 0.01551
O40 0.00135 -0.00517 -0.00251
O41 0.03822 -0.02009 0.01511
O42 -0.00407 0.00652 0.01841

O28 moved by -0.00292 -0.00331 -0.01434
V1 -0.01214 0.01469 -0.00306
V2 0.00398 -0.00318 -0.00759
V3 -0.00503 0.03129 -0.03387
V4 -0.00473 -0.00376 -0.01140
V5 0.00144 -0.00838 -0.02060
V6 0.01023 -0.03814 -0.04771
V7 -0.00112 0.01339 -0.01031
V8 0.00120 -0.00293 0.01487
V9 0.00690 -0.01968 0.01809
V10 0.00833 -0.00781 0.04282
V11 -0.00047 0.00453 0.01034
V12 -0.00122 -0.00922 0.00362
Sn1 0.00697 0.01948 -0.00117
Sn2 0.00043 -0.00126 0.01203
Nb1 -0.00353 0.00538 0.03432
Nb2 -0.01946 -0.02801 0.00355
Nb3 0.04624 -0.10620 -0.22017
Nb4 -0.00852 -0.00549 -0.00712
O1 0.00823 -0.00159 0.00048
O2 0.00180 -0.00426 0.01126
O3 0.00247 -0.00021 0.00264
O4 0.00009 0.00705 0.01644
O5 0.00023 0.00015 -0.00453
O6 0.01794 -0.02564 -0.05824
O7 0.03014 0.00304 0.00418
O8 0.00298 -0.00167 0.00058
O9 0.01092 0.06086 -0.04126
O10 -0.01905 -0.06556 -0.00741
O11 0.01537 -0.03042 0.02921
O12 -0.00069 -0.00171 0.00188
O13 0.00142 -0.00141 -0.00701
O14 0.00063 -0.00126 -0.01801
O15 0.00734 -0.00396 0.00194
O16 0.00107 -0.00223 -0.00277
O17 0.00199 -0.00008 0.00271
O18 0.00078 -0.00300 -0.00504
O19 0.00379 -0.00944 0.01118
O20 0.00009 -0.00106 0.02076
O21 0.04835 -0.00197 -0.02307
O22 -0.00174 0.02581 -0.00195
O23 -0.00314 -0.00952 0.00600
O24 0.00145 0.00698 -0.00704
O25 0.00032 0.00792 0.00059
O26 0.00061 -0.00066 -0.00270
O27 -0.05054 -0.03403 -0.01605
O28 -0.04474 0.16486 0.46533
O29 -0.00023 -0.00178 -0.00181
O30 -0.00322 0.00616 -0.01728
O31 0.00524 0.00414 -0.00184
O32 0.00143 -0.00197 -0.00610
O33 -0.00171 0.00235 -0.00379
O34 -0.01228 0.02773 -0.05921
O35 -0.00811 0.00097 -0.00506
O36 -0.00385 0.00050 -0.00578
O37 -0.00193 0.00297 -0.00773
O38 -0.00456 0.00909 -0.00412
O39 -0.00053 -0.00144 -0.01368
O40 0.00032 0.00365 0.00140
O41 -0.04115 0.01886 -0.01567
O42 0.00295 -0.00288 -0.01602

O29 moved by 0.01500 0.00000 0.00000
V1 -0.00731 -0.00220 -0.00223
V2 0.00238 -0.00281 0.00403
V3 0.00978 -0.01088 -0.01179
V4 -0.01006 0.01502 -0.01146
V5 -0.00310 0.00024 0.01455
V6 0.00652 -0.00493 -0.00181
V7 -0.00462 -0.00037 0.01307
V8 -0.06336 -0.04320 -0.03177
V9 0.01768 -0.00996 -0.00729
V10 0.01250 0.01750 -0.00508
V11 0.41695 -0.12098 -0.03429
V12 -0.00361 0.00359 0.00728
Sn1 0.00181 -0.00007 -0.00082
Sn2 -0.01224 -0.00360 0.00209
Nb1 0.00495 -0.03233 0.02296
Nb2 -0.00424 0.00774 -0.01432
Nb3 0.00006 -0.00538 -0.00680
Nb4 -0.00218 0.00287 0.00377
O1 0.00593 -0.00243 0.00060
O2 -0.00030 0.00119 -0.00384
O3 0.00350 0.00303 0.00295
O4 0.00016 0.00049 0.00533
O5 0.00132 -0.00014 0.00025
O6 0.00015 -0.00223 0.00341
O7 -0.00008 0.00160 0.00116
O8 0.00535 0.00319 -0.00005
O9 -0.00309 -0.00089 -0.00129
O10 -0.00117 0.00543 0.00136
O11 0.00157 -0.00017 0.00169
O12 -0.00430 -0.00033 -0.00432
O13 0.00508 0.00073 0.00085
O14 0.00062 -0.00018 -0.00804
O15 0.00689 -0.00009 0.00011
O16 0.01552 -0.01520 0.06176
O17 0.00880 0.00163 0.00056
O18 0.02685 -0.00317 -0.01936
O19 -0.00010 -0.00134 0.00365
O20 0.00160 -0.00312 0.00115
O21 -0.00469 0.00254 0.00146
O22 -0.00453 -0.00293 -0.00106
O23 -0.00205 -0.00012 -0.00301
O24 0.01810 -0.03009 0.02071
O25 0.00490 -0.00202 0.00068
O26 0.08401 0.02225 0.01039
O27 -0.00395 -0.00066 0.00085
O28 -0.00002 0.00235 0.00177
O29 -0.56089 0.11815 0.02046
O30 0.00661 0.01516 0.02259
O31 -0.00046 -0.02704 -0.00666
O32 0.00537 -0.00598 -0.01673
O33 0.00877 0.04007 -0.01224
O34 -0.00349 0.00104 0.00251
O35 -0.01347 0.00178 0.00144
O36 0.00145 0.00274 0.00058
O37 0.03289 0.06293 -0.02617
O38 0.00057 0.00227 -0.00078
O39 -0.00430 0.00398 0.00034
O40 -0.00112 -0.00070 -0.00042
O41 -0.00202 -0.00052 -0.00124
O42 0.00214 -0.00341 -0.00344

O29 moved by -0.01500 0.00000 0.00000
V1 -0.00016 -0.00403 0.00004
V2 0.00415 -0.00183 -0.00386
V3 -0.01189 0.01179 0.01663
V4 0.00882 -0.01999 0.00935
V5 -0.01249 0.00530 -0.01110
V6 0.00419 -0.00167 0.00432
V7 0.00467 0.00725 -0.01272
V8 0.05997 0.04183 0.03534
V9 -0.02435 0.00973 0.00612
V10 -0.00364 -0.02108 0.00440
V11 -0.37803 0.11526 0.03030
V12 0.00488 -0.00496 -0.00621
Sn1 -0.00071 -0.00033 0.00072
Sn2 0.01435 0.00451 -0.00135
Nb1 -0.00466 0.02075 -0.02685
Nb2 -0.00034 0.00378 0.01549
Nb3 -0.00118 -0.00558 0.00147
Nb4 0.00552 -0.00774 -0.00777
O1 -0.00516 -0.00144 -0.00048
O2 -0.00026 0.00027 -0.00054
O3 0.00381 -0.00085 -0.00075
O4 0.00169 -0.00433 -0.00757
O5 -0.00280 0.00063 0.00003
O6 -0.00124 0.00108 -0.00615
O7 -0.00476 0.00166 0.00150
O8 0.00100 0.00088 -0.00017
O9 -0.00106 0.00419 -0.00608
O10 0.00182 0.00163 -0.00106
O11 0.00067 -0.00064 0.00282
O12 0.00835 0.00085 0.00377
O13 -0.01030 0.00008 0.00129
O14 -0.00154 0.00458 0.00799
O15 -0.00261 -0.00091 0.00023
O16 -0.01623 0.01392 -0.06107
O17 -0.00594 -0.00248 0.00064
O18 -0.02760 0.00192 0.02059
O19 0.00041 -0.00054 -0.00536
O20 -0.00016 0.00270 -0.00074
O21 -0.00761 0.00199 0.00004
O22 0.00893 -0.00048 -0.00076
O23 -0.00311 -0.00072 0.00186
O24 -0.01987 0.03382 -0.02168
O25 -0.00181 0.00259 0.00302
O26 -0.08317 -0.02539 -0.01135
O27 -0.00016 0.00023 0.00100
O28 0.00058 0.00107 -0.00132
O29 0.53057 -0.10521 -0.01689
O30 -0.00770 -0.01789 -0.02545
O31 0.00769 0.03041 0.00937
O32 -0.00313 0.00364 0.01617
O33 -0.00916 -0.04258 0.01083
O34 0.00260 -0.00386 0.00022
O35 0.01028 0.00135 0.00040
O36 0.00177 0.00074 -0.00081
O37 -0.03772 -0.05853 0.02380
O38 0.00069 0.00240 0.00095
O39 0.00424 -0.00461 0.00166
O40 0.00281 -0.00082 -0.00066
O41 -0.00057 -0.00132 0.00049
O42 -0.00331 0.00701 0.00597

O29 moved by 0.00254 0.01478 -0.00002
V1 -0.00386 -0.00473 -0.00123
V2 0.00328 -0.00235 0.00144
V3 -0.00165 0.00240 0.00005
V4 -0.00008 -0.00329 0.00019
V5 -0.00720 0.00158 0.00701
V6 0.00380 -0.00745 0.00135
V7 0.00091 0.00461 0.00088
V8 0.02181 0.01247 0.00032
V9 -0.00511 -0.00787 -0.00483
V10 0.00515 -0.00454 0.00104
V11 -0.07146 0.06374 0.00148
V12 -0.00014 0.00098 0.00035
Sn1 0.00071 -0.00079 -0.00012
Sn2 0.00294 -0.00356 -0.00040
Nb1 -0.00343 -0.01322 0.00235
Nb2 -0.00248 0.00812 -0.00384
Nb3 -0.00061 -0.00545 -0.00256
Nb4 0.00207 -0.00559 -0.00444
O1 0.00139 -0.00230 0.00022
O2 -0.00032 0.00075 -0.00209
O3 0.00399 0.00202 0.00170
O4 0.00086 -0.00165 -0.00023
O5 -0.00071 0.00035 0.00224
O6 -0.00065 0.00028 -0.00331
O7 -0.00230 0.00163 0.00118
O8 0.00340 0.00244 -0.00010
O9 -0.00257 -0.00009 -0.00333
O10 0.00331 0.00789 0.00461
O11 0.00092 0.00029 0.00140
O12 0.00132 -0.00072 -0.00022
O13 -0.00143 0.00351 0.00161
O14 -0.00042 0.00185 -0.00198
O15 0.00218 -0.00071 -0.00004
O16 -0.00479 -0.00246 -0.00110
O17 0.00144 -0.00059 0.00013
O18 -0.00113 -0.00469 -0.00274
O19 0.00040 -0.00140 -0.00091
O20 0.00054 0.00031 0.00000
O21 -0.00550 0.00243 0.00080
O22 0.00161 -0.00093 -0.00158
O23 -0.00293 -0.00147 -0.00016
O24 -0.00656 0.00193 -0.00392
O25 0.00096 0.00181 -0.00007
O26 0.01163 0.00383 0.00107
O27 -0.00215 -0.00001 0.00075
O28 0.00020 0.00221 0.00108
O29 0.02071 -0.12810 0.00125
O30 0.00626 0.00691 0.01257
O31 -0.00923 0.02052 0.00619
O32 0.00137 -0.00288 -0.00061
O33 0.01508 0.02571 -0.00879
O34 -0.00097 0.00096 -0.00005
O35 -0.00036 0.00897 -0.00341
O36 0.00432 0.00438 0.00086
O37 0.01828 0.00192 -0.00648
O38 0.00059 0.00181 0.00016
O39 -0.00047 0.00271 0.00132
O40 0.00054 -0.00075 -0.00032
O41 -0.00074 0.00055 -0.00033
O42 -0.00274 0.00574 0.00363

O29 moved by -0.00254 -0.01478 0.00002
V1 -0.00362 -0.00151 -0.00095
V2 0.00322 -0.00234 -0.00122
V3 -0.00069 -0.00136 0.00456
V4 -0.00124 -0.00182 -0.00227
V5 -0.00818 0.00401 -0.00332
V6 0.00675 0.00058 0.00114
V7 -0.00073 0.00225 0.00011
V8 -0.02153 -0.01297 0.00313
V9 -0.00127 0.00766 0.00353
V10 0.00450 0.00132 -0.00169
V11 0.06687 -0.05299 -0.00225
V12 0.00127 -0.00223 0.00091
Sn1 0.00040 0.00040 0.00003
Sn2 -0.00110 0.00411 0.00109
Nb1 0.00352 0.00154 -0.00614
Nb2 -0.00204 0.00344 0.00501
Nb3 -0.00048 -0.00560 -0.00281
Nb4 0.00127 0.00070 0.00033
O1 -0.00057 -0.00157 -0.00009
O2 -0.00026 0.00075 -0.00242
O3 0.00330 0.00016 0.00049
O4 0.00100 -0.00219 -0.00204
O5 -0.00071 0.00013 -0.00194
O6 -0.00047 -0.00145 0.00063
O7 -0.00254 0.00163 0.00147
O8 0.00298 0.00162 -0.00013
O9 -0.00161 0.00339 -0.00405
O10 -0.00245 -0.00051 -0.00402
O11 0.00129 -0.00106 0.00305
O12 0.00263 0.00119 -0.00019
O13 -0.00374 -0.00278 0.00051
O14 -0.00049 0.00254 0.00192
O15 0.00218 -0.00031 0.00031
O16 0.00441 0.00133 0.00081
O17 0.00147 -0.00018 0.00103
O18 0.00165 0.00298 0.00238
O19 -0.00006 -0.00049 -0.00085
O20 0.00090 -0.00069 0.00038
O21 -0.00668 0.00209 0.00070
O22 0.00270 -0.00246 -0.00026
O23 -0.00227 0.00049 -0.00101
O24 0.00516 0.00041 0.00389
O25 0.00217 -0.00115 0.00378
O26 -0.01021 -0.00589 -0.00148
O27 -0.00196 -0.00041 0.00110
O28 0.00035 0.00124 -0.00054
O29 -0.01420 0.12518 0.00037
O30 -0.00777 -0.00974 -0.01553
O31 0.01774 -0.01800 -0.00378
O32 0.00113 0.00039 -0.00005
O33 -0.01648 -0.02827 0.00739
O34 0.00005 -0.00373 0.00269
O35 -0.00309 -0.00523 0.00489
O36 -0.00115 -0.00091 -0.00108
O37 -0.02305 0.00181 0.00413
O38 0.00069 0.00290 -0.00002
O39 0.00037 -0.00329 0.00069
O40 0.00109 -0.00082 -0.00079
O41 -0.00186 -0.00233 -0.00043
O42 0.00143 -0.00198 -0.00107

O29 moved by 0.00292 0.00331 0.01434
V1 -0.00477 -0.00356 -0.00313
V2 0.00381 -0.00088 -0.00075
V3 -0.00055 -0.00316 -0.00654
V4 -0.00307 0.00419 -0.00612
V5 -0.00627 0.00425 0.00258
V6 0.00347 -0.00761 0.00076
V7 -0.00007 0.00278 -0.00093
V8 -0.00304 0.00000 0.01437
V9 -0.00129 -0.00479 0.00249
V10 0.00847 0.00287 0.00121
V11 0.01076 0.00482 0.03363
V12 0.00190 -0.00284 -0.00559
Sn1 0.00069 -0.00127 -0.00159
Sn2 0.00085 0.00001 0.00245
Nb1 0.00051 -0.01103 0.00556
Nb2 -0.00307 0.00746 -0.00850
Nb3 -0.00026 -0.00469 -0.00662
Nb4 0.00121 -0.00261 -0.00138
O1 0.00049 -0.00224 0.00062
O2 -0.00043 0.00079 0.00013
O3 0.00416 0.00266 0.00253
O4 0.00016 -0.00010 0.00348
O5 -0.00083 0.00123 0.00043
O6 -0.00053 -0.00087 0.00011
O7 -0.00224 0.00160 0.00162
O8 0.00383 0.00241 0.00026
O9 -0.00267 -0.00103 -0.00203
O10 0.00365 0.01038 0.00479
O11 0.00123 -0.00059 0.00346
O12 0.00175 -0.00060 0.00349
O13 -0.00125 0.00046 0.00069
O14 -0.00020 0.00148 -0.00205
O15 0.00340 -0.00042 0.00052
O16 0.02481 -0.01217 0.01589
O17 0.00371 -0.00018 0.00112
O18 -0.00760 -0.00393 -0.00428
O19 0.00049 -0.00131 0.00100
O20 0.00119 -0.00176 0.00226
O21 -0.00493 0.00233 0.00090
O22 0.00070 -0.00205 -0.00065
O23 -0.00262 -0.00041 -0.00061
O24 0.01129 -0.01118 0.00631
O25 0.00177 -0.00017 0.00033
O26 0.01817 0.00165 0.00155
O27 -0.00239 -0.00042 0.00121
O28 0.00000 0.00265 0.00302
O29 -0.06038 -0.01508 -0.07686
O30 0.00964 0.01476 0.01565
O31 -0.00425 0.00666 -0.00058
O32 -0.00966 0.00327 0.01004
O33 -0.00111 0.00022 -0.00690
O34 -0.00116 0.00049 -0.00098
O35 -0.00451 -0.00070 0.00138
O36 0.00192 0.00209 -0.00067
O37 0.00636 0.01310 -0.00988
O38 0.00010 -0.00005 0.00124
O39 -0.00069 0.00075 0.00032
O40 0.00205 0.00074 0.00059
O41 -0.00163 -0.00081 -0.00045
O42 -0.00108 0.00240 -0.00088

O29 moved by -0.00292 -0.00331 -0.01434
V1 -0.00270 -0.00267 0.00094
V2 0.00268 -0.00382 0.00092
V3 -0.00178 0.00416 0.01117
V4 0.00176 -0.00921 0.00401
V5 -0.00910 0.00134 0.00118
V6 0.00708 0.00073 0.00176
V7 0.00024 0.00406 0.00188
V8 0.00417 -0.00080 -0.01055
V9 -0.00516 0.00462 -0.00386
V10 0.00109 -0.00626 -0.00183
V11 -0.01613 0.00546 -0.03469
V12 -0.00081 0.00164 0.00692
Sn1 0.00041 0.00090 0.00149
Sn2 0.00107 0.00054 -0.00177
Nb1 -0.00040 -0.00056 -0.00945
Nb2 -0.00145 0.00407 0.00969
Nb3 -0.00083 -0.00638 0.00127
Nb4 0.00212 -0.00228 -0.00267
O1 0.00035 -0.00162 -0.00049
O2 -0.00014 0.00070 -0.00465
O3 0.00312 -0.00051 -0.00035
O4 0.00169 -0.00375 -0.00575
O5 -0.00060 -0.00077 -0.00008
O6 -0.00059 -0.00030 -0.00279
O7 -0.00260 0.00167 0.00104
O8 0.00253 0.00165 -0.00047
O9 -0.00149 0.00436 -0.00535
O10 -0.00275 -0.00289 -0.00416
O11 0.00097 -0.00015 0.00098
O12 0.00220 0.00104 -0.00371
O13 -0.00396 0.00029 0.00143
O14 -0.00072 0.00295 0.00206
O15 0.00097 -0.00061 -0.00025
O16 -0.02460 0.01060 -0.01587
O17 -0.00079 -0.00059 0.00006
O18 0.00787 0.00220 0.00392
O19 -0.00016 -0.00058 -0.00277
O20 0.00026 0.00135 -0.00187
O21 -0.00725 0.00219 0.00059
O22 0.00360 -0.00136 -0.00124
O23 -0.00257 -0.00054 -0.00058
O24 -0.01302 0.01394 -0.00645
O25 0.00135 0.00082 0.00333
O26 -0.01659 -0.00370 -0.00197
O27 -0.00172 0.00000 0.00064
O28 0.00055 0.00081 -0.00248
O29 0.06674 0.01226 0.07831
O30 -0.01127 -0.01797 -0.01876
O31 0.01223 -0.00345 0.00326
O32 0.01254 -0.00586 -0.01107
O33 0.00038 -0.00165 0.00506
O34 0.00024 -0.00325 0.00360
O35 0.00105 0.00419 0.00033
O36 0.00126 0.00142 0.00049
O37 -0.01161 -0.00975 0.00762
O38 0.00119 0.00480 -0.00111
O39 0.00062 -0.00138 0.00172
O40 -0.00043 -0.00233 -0.00171
O41 -0.00097 -0.00098 -0.00029
O42 -0.00016 0.00124 0.00341

O30 moved by 0.01500 0.00000 0.00000
V1 -0.00771 -0.00475 -0.00167
V2 0.00263 -0.00226 0.00085
V3 0.00053 -0.00212 -0.00399
V4 -0.00158 -0.00288 -0.00263
V5 -0.00728 0.00162 0.00113
V6 0.00593 -0.00178 -0.00531
V7 0.00052 0.00241 0.00441
V8 0.01763 -0.00198 0.00944
V9 0.01662 -0.00712 -0.00432
V10 0.00764 0.00309 0.00018
V11 -0.01371 -0.00115 -0.00478
V12 -0.01585 -0.00398 0.00241
Sn1 0.00319 0.00223 0.00464
Sn2 -0.00766 -0.00465 0.00330
Nb1 0.00016 -0.00158 -0.00024
Nb2 0.03140 -0.00299 0.03298
Nb3 0.00013 -0.00382 -0.00583
Nb4 0.00094 -0.00073 -0.00271
O1 0.01444 -0.00628 0.01584
O2 0.00027 0.00127 -0.00337
O3 0.00256 0.00834 0.00573
O4 -0.00016 0.00116 0.01274
O5 0.00126 0.00039 -0.00026
O6 -0.00025 -0.00094 -0.00120
O7 -0.00162 0.00138 0.00129
O8 0.00459 0.00222 -0.00031
O9 -0.00634 -0.00388 -0.00643
O10 -0.00017 0.00134 0.00165
O11 0.00131 -0.00003 0.00260
O12 0.00246 0.00098 0.00017
O13 -0.00168 -0.00123 0.00073
O14 0.00001 0.00136 -0.00188
O15 0.00264 -0.00054 -0.00016
O16 0.00113 -0.00068 0.00431
O17 0.00220 0.00058 0.00080
O18 0.00247 -0.00488 -0.01356
O19 -0.00066 -0.00024 -0.00068
O20 0.00079 -0.00022 0.00044
O21 -0.00495 0.00193 0.00146
O22 0.00160 -0.00134 -0.00030
O23 -0.00276 -0.00175 -0.00040
O24 -0.00193 -0.00972 -0.00119
O25 0.00271 0.00013 0.00357
O26 0.02517 -0.00321 -0.01159
O27 -0.00268 -0.00050 0.00063
O28 -0.00021 0.00236 0.00291
O29 0.00841 0.00477 0.00880
O30 -0.11233 0.03344 -0.04937
O31 0.02756 0.00023 0.01340
O32 0.00636 -0.00198 -0.00456
O33 -0.00843 0.00441 -0.00429
O34 0.00309 -0.00841 0.01016
O35 -0.00527 0.00155 0.00054
O36 -0.00345 0.01117 -0.00389
O37 -0.00124 0.00281 -0.00165
O38 0.00152 0.00291 -0.00009
O39 0.00103 -0.00649 -0.00049
O40 0.00931 -0.00027 -0.01019
O41 -0.00170 -0.00081 -0.00002
O42 -0.00060 0.00113 0.00033

O30 moved by -0.01500 0.00000 0.00000
V1 0.00012 -0.00148 -0.00049
V2 0.00383 -0.00247 -0.00065
V3 -0.00280 0.00300 0.00841
V4 0.00024 -0.00212 0.00046
V5 -0.00807 0.00398 0.00260
V6 0.00465 -0.00506 0.00783
V7 -0.00039 0.00443 -0.00345
V8 -0.01695 0.00133 -0.00551
V9 -0.02330 0.00709 0.00262
V10 0.00199 -0.00643 -0.00078
V11 0.01271 0.01022 0.00381
V12 0.01704 0.00275 -0.00103
Sn1 -0.00202 -0.00261 -0.00472
Sn2 0.00952 0.00540 -0.00259
Nb1 -0.00001 -0.01016 -0.00355
Nb2 -0.03503 0.01406 -0.03042
Nb3 -0.00124 -0.00712 0.00037
Nb4 0.00237 -0.00411 -0.00137
O1 -0.01365 0.00254 -0.01613
O2 -0.00083 0.00022 -0.00114
O3 0.00482 -0.00603 -0.00350
O4 0.00193 -0.00489 -0.01470
O5 -0.00269 0.00005 0.00052
O6 -0.00086 -0.00022 -0.00151
O7 -0.00318 0.00187 0.00137
O8 0.00179 0.00184 0.00009
O9 0.00207 0.00694 -0.00082
O10 0.00098 0.00598 -0.00114
O11 0.00093 -0.00074 0.00187
O12 0.00151 -0.00049 -0.00056
O13 -0.00350 0.00196 0.00139
O14 -0.00093 0.00305 0.00183
O15 0.00173 -0.00047 0.00043
O16 -0.00149 -0.00056 -0.00425
O17 0.00074 -0.00136 0.00039
O18 -0.00213 0.00321 0.01329
O19 0.00098 -0.00164 -0.00104
O20 0.00066 -0.00018 -0.00005
O21 -0.00727 0.00259 0.00004
O22 0.00268 -0.00209 -0.00157
O23 -0.00243 0.00080 -0.00078
O24 0.00049 0.01225 0.00109
O25 0.00044 0.00047 0.00018
O26 -0.02420 0.00122 0.01154
O27 -0.00147 0.00006 0.00122
O28 0.00076 0.00109 -0.00234
O29 -0.00590 -0.00703 -0.00743
O30 0.11045 -0.03616 0.04492
O31 -0.01902 0.00281 -0.01040
O32 -0.00368 -0.00053 0.00366
O33 0.00763 -0.00588 0.00225
O34 -0.00405 0.00574 -0.00754
O35 0.00175 0.00192 0.00117
O36 0.00661 -0.00785 0.00376
O37 -0.00386 0.00088 -0.00069
O38 -0.00023 0.00188 0.00020
O39 -0.00111 0.00582 0.00250
O40 -0.00766 -0.00130 0.00890
O41 -0.00088 -0.00098 -0.00072
O42 -0.00063 0.00250 0.00220

O30 moved by 0.00254 0.01478 -0.00002
V1 -0.00726 -0.00457 -0.00374
V2 0.00346 -0.00521 -0.00016
V3 -0.00234 0.00316 0.01097
V4 -0.00079 0.00061 0.00075
V5 -0.00757 0.00430 0.00614
V6 0.00435 -0.00787 0.01813
V7 -0.00027 0.00431 -0.00296
V8 -0.00102 0.01224 -0.01233
V9 -0.00679 0.05160 -0.01626
V10 -0.00646 -0.02562 -0.00250
V11 -0.00919 0.01258 -0.00096
V12 0.00727 0.00694 0.00280
Sn1 0.00239 -0.00046 -0.00830
Sn2 -0.00814 0.00491 0.00208
Nb1 0.00156 -0.01890 -0.00485
Nb2 -0.00458 0.03337 -0.02473
Nb3 -0.00011 -0.01593 0.00677
Nb4 0.00196 -0.00472 0.00234
O1 -0.01551 -0.00230 -0.00276
O2 0.00025 -0.00109 -0.00184
O3 0.00867 0.00315 0.01338
O4 0.00414 -0.00579 -0.02359
O5 0.00092 -0.00363 0.00357
O6 -0.00085 0.00205 -0.00121
O7 -0.00396 0.00247 0.00108
O8 0.00318 0.00244 0.00086
O9 -0.00147 0.01969 -0.02107
O10 0.00181 0.00980 -0.00241
O11 -0.00001 0.00232 0.00095
O12 0.00047 -0.00152 -0.00076
O13 -0.00197 0.00406 0.00169
O14 -0.00122 0.00424 0.00349
O15 0.00244 -0.00050 0.00018
O16 0.00052 -0.00256 0.00025
O17 0.00138 -0.00174 0.00008
O18 -0.00091 0.00471 0.01407
O19 0.00078 -0.00268 -0.00068
O20 0.00073 -0.00026 -0.00126
O21 -0.00838 0.00287 -0.00075
O22 0.00165 -0.00240 -0.00206
O23 -0.00211 0.00265 -0.00153
O24 -0.00233 0.03218 0.00334
O25 0.00198 -0.00034 -0.00156
O26 -0.00101 -0.00775 -0.00078
O27 -0.00035 0.00204 0.00162
O28 0.00133 0.00018 -0.00678
O29 0.01896 0.00546 0.01447
O30 0.01399 -0.17611 0.07378
O31 -0.00761 -0.00553 -0.00200
O32 0.00302 -0.00225 -0.00112
O33 0.00205 -0.01042 -0.01261
O34 -0.01052 0.02040 -0.01899
O35 0.00334 0.00358 0.00198
O36 0.02696 0.03435 -0.00663
O37 -0.00169 0.00668 -0.00253
O38 0.00077 0.00426 -0.00062
O39 -0.00575 0.00962 0.00577
O40 -0.00022 -0.00657 0.00161
O41 -0.00059 -0.00114 -0.00136
O42 0.00067 0.00469 -0.00044

O30 moved by -0.00254 -0.01478 0.00002
V1 -0.00028 -0.00176 0.00156
V2 0.00305 0.00061 0.00038
V3 0.00005 -0.00225 -0.00665
V4 -0.00055 -0.00565 -0.00293
V5 -0.00778 0.00124 -0.00245
V6 0.00623 0.00107 -0.01587
V7 0.00045 0.00257 0.00387
V8 0.00129 -0.01288 0.01674
V9 0.00267 -0.05632 0.01803
V10 0.01613 0.02249 0.00196
V11 0.00796 -0.00326 0.00009
V12 -0.00633 -0.00821 -0.00150
Sn1 -0.00124 -0.00004 0.00828
Sn2 0.01015 -0.00445 -0.00134
Nb1 -0.00151 0.00730 0.00116
Nb2 0.00014 -0.02295 0.02648
Nb3 -0.00096 0.00498 -0.01219
Nb4 0.00138 -0.00016 -0.00655
O1 0.01689 -0.00169 0.00295
O2 -0.00082 0.00261 -0.00261
O3 -0.00142 -0.00087 -0.01134
O4 -0.00238 0.00217 0.02178
O5 -0.00237 0.00421 -0.00334
O6 -0.00028 -0.00320 -0.00159
O7 -0.00088 0.00078 0.00158
O8 0.00321 0.00164 -0.00110
O9 -0.00275 -0.01647 0.01345
O10 -0.00103 -0.00259 0.00297
O11 0.00222 -0.00308 0.00350
O12 0.00351 0.00203 0.00038
O13 -0.00326 -0.00331 0.00042
O14 0.00033 0.00013 -0.00363
O15 0.00193 -0.00052 0.00009
O16 -0.00086 0.00130 -0.00020
O17 0.00157 0.00098 0.00110
O18 0.00132 -0.00632 -0.01440
O19 -0.00045 0.00081 -0.00102
O20 0.00071 -0.00014 0.00169
O21 -0.00379 0.00164 0.00226
O22 0.00263 -0.00099 0.00023
O23 -0.00309 -0.00366 0.00040
O24 0.00063 -0.02924 -0.00331
O25 0.00113 0.00100 0.00530
O26 0.00289 0.00554 0.00019
O27 -0.00377 -0.00247 0.00022
O28 -0.00079 0.00329 0.00741
O29 -0.01597 -0.00760 -0.01282
O30 -0.01694 0.17946 -0.08157
O31 0.01552 0.00880 0.00453
O32 -0.00040 -0.00030 0.00021
O33 -0.00292 0.00913 0.01052
O34 0.00972 -0.02356 0.02205
O35 -0.00677 -0.00014 -0.00028
O36 -0.02474 -0.03197 0.00663
O37 -0.00341 -0.00310 0.00021
O38 0.00051 0.00036 0.00080
O39 0.00580 -0.01038 -0.00386
O40 0.00166 0.00511 -0.00259
O41 -0.00200 -0.00063 0.00062
O42 -0.00192 -0.00108 0.00312

O30 moved by 0.00292 0.00331 0.01434
V1 -0.02131 -0.01393 -0.00484
V2 0.00464 0.00464 -0.00149
V3 0.00032 -0.01061 -0.02583
V4 0.00097 -0.00120 -0.01173
V5 -0.01243 0.00388 -0.02191
V6 0.00679 0.00237 -0.01911
V7 -0.00256 0.00824 -0.02557
V8 0.00861 -0.02881 -0.02830
V9 -0.01317 0.02702 0.03110
V10 0.00208 -0.00254 0.01192
V11 -0.01587 -0.00174 0.00335
V12 -0.01876 -0.00508 0.00595
Sn1 0.00945 -0.01160 0.00180
Sn2 0.00534 0.00529 0.01058
Nb1 -0.00133 -0.00512 0.01335
Nb2 0.02737 -0.02525 0.18873
Nb3 -0.00329 0.01779 -0.02450
Nb4 0.00275 -0.00175 -0.01129
O1 0.06348 -0.00888 0.00562
O2 0.00333 -0.00143 0.01039
O3 0.01810 0.03629 0.02191
O4 -0.00622 0.01163 0.04557
O5 -0.00075 0.00755 -0.00880
O6 0.00030 0.00140 -0.01100
O7 0.00081 0.00044 0.00221
O8 0.00595 0.00398 0.00010
O9 -0.01729 -0.04815 0.01035
O10 -0.00079 -0.00228 0.00510
O11 0.00382 -0.00310 0.01268
O12 0.00984 0.00498 0.00460
O13 -0.00381 -0.00088 -0.00076
O14 0.00090 -0.00135 -0.01076
O15 0.00038 -0.00013 0.00295
O16 -0.00067 -0.00056 0.01349
O17 -0.00058 -0.00099 0.00451
O18 -0.00331 0.01288 0.04471
O19 -0.00197 0.00186 0.00699
O20 0.00088 -0.00233 0.00839
O21 -0.00685 0.00227 0.00334
O22 0.00456 -0.00294 0.00273
O23 -0.00254 -0.00208 0.00381
O24 -0.00079 0.01619 -0.00847
O25 0.00171 -0.00118 0.00816
O26 -0.01683 -0.00233 -0.00091
O27 -0.00523 -0.00213 0.00053
O28 -0.00161 0.00425 0.01469
O29 0.02954 0.01115 0.01545
O30 -0.05772 0.04381 -0.34907
O31 0.02319 0.00088 0.00506
O32 0.00695 -0.00492 -0.01513
O33 0.00110 -0.01837 0.05543
O34 0.00890 -0.01900 0.01209
O35 -0.00028 0.00034 -0.00194
O36 -0.01305 -0.00819 -0.00657
O37 -0.00025 0.01005 -0.00659
O38 0.00022 -0.00618 0.00381
O39 0.00075 0.00038 -0.01488
O40 -0.02150 0.00545 0.01172
O41 -0.00110 -0.00213 0.00191
O42 -0.00114 0.00217 0.00439

O30 moved by -0.00292 -0.00331 -0.01434
V1 0.01400 0.00781 0.00256
V2 0.00184 -0.00938 0.00162
V3 -0.00267 0.01163 0.03057
V4 -0.00232 -0.00377 0.00970
V5 -0.00299 0.00180 0.02561
V6 0.00374 -0.00926 0.02189
V7 0.00274 -0.00143 0.02646
V8 -0.00927 0.02955 0.03375
V9 0.00714 -0.02844 -0.03102
V10 0.00757 -0.00083 -0.01266
V11 0.01481 0.01111 -0.00416
V12 0.02043 0.00403 -0.00483
Sn1 -0.00838 0.01118 -0.00218
Sn2 -0.00368 -0.00466 -0.00979
Nb1 0.00153 -0.00681 -0.01714
Nb2 -0.03467 0.04249 -0.20639
Nb3 0.00220 -0.02909 0.01930
Nb4 0.00057 -0.00312 0.00745
O1 -0.06406 0.00514 -0.00537
O2 -0.00390 0.00290 -0.01487
O3 -0.01109 -0.03483 -0.02002
O4 0.00814 -0.01561 -0.04844
O5 -0.00069 -0.00718 0.00924
O6 -0.00141 -0.00258 0.00851
O7 -0.00568 0.00282 0.00046
O8 0.00038 0.00009 -0.00030
O9 0.01353 0.05223 -0.01759
O10 0.00161 0.00972 -0.00467
O11 -0.00164 0.00232 -0.00820
O12 -0.00590 -0.00451 -0.00501
O13 -0.00134 0.00164 0.00288
O14 -0.00184 0.00580 0.01086
O15 0.00399 -0.00088 -0.00270
O16 0.00031 -0.00071 -0.01364
O17 0.00344 0.00020 -0.00334
O18 0.00374 -0.01451 -0.04437
O19 0.00234 -0.00380 -0.00873
O20 0.00057 0.00191 -0.00804
O21 -0.00534 0.00225 -0.00188
O22 -0.00016 -0.00051 -0.00463
O23 -0.00263 0.00124 -0.00503
O24 -0.00064 -0.01402 0.00823
O25 0.00144 0.00179 -0.00458
O26 0.01862 0.00001 0.00020
O27 0.00116 0.00174 0.00134
O28 0.00219 -0.00084 -0.01429
O29 -0.02646 -0.01303 -0.01380
O30 0.06026 -0.05267 0.36095
O31 -0.01537 0.00222 -0.00259
O32 -0.00454 0.00244 0.01455
O33 -0.00196 0.01618 -0.05585
O34 -0.00987 0.01644 -0.00970
O35 -0.00329 0.00317 0.00366
O36 0.01649 0.01215 0.00616
O37 -0.00484 -0.00632 0.00422
O38 0.00106 0.01096 -0.00368
O39 -0.00095 -0.00076 0.01695
O40 0.02334 -0.00714 -0.01283
O41 -0.00152 0.00029 -0.00269
O42 -0.00005 0.00146 -0.00206

O31 moved by 0.01500 0.00000 0.00000
V1 -0.00876 0.00265 0.00114
V2 0.00249 -0.00368 -0.00200
V3 0.00151 -0.00381 -0.00112
V4 0.00069 -0.00391 -0.00976
V5 -0.00810 0.00183 0.00872
V6 0.00673 -0.00779 0.01204
V7 -0.00080 0.00323 0.00016
V8 -0.02425 0.00725 -0.00319
V9 -0.01649 -0.00624 -0.00380
V10 -0.00306 -0.01340 0.00128
V11 0.03840 0.00239 0.00306
V12 0.00124 -0.00539 0.00793
Sn1 0.00184 0.00140 -0.00723
Sn2 0.10375 -0.03725 -0.01571
Nb1 0.00819 -0.02014 0.00190
Nb2 -0.00657 0.01011 -0.01419
Nb3 -0.00193 -0.00475 -0.00397
Nb4 -0.00094 0.00641 -0.00282
O1 0.00731 -0.00212 0.00082
O2 0.00019 0.00052 -0.00376
O3 0.00587 0.00176 0.00311
O4 0.00057 -0.00067 0.00216
O5 0.00523 -0.00200 -0.01864
O6 0.00039 -0.00030 0.00012
O7 -0.00082 0.00165 0.00156
O8 0.00165 0.00162 0.00034
O9 -0.00257 -0.00058 -0.00258
O10 0.00104 0.00770 -0.00085
O11 0.00230 -0.00148 0.00058
O12 0.00189 -0.00044 -0.00034
O13 -0.00005 -0.00553 -0.00127
O14 -0.00134 0.00349 0.00141
O15 0.00202 -0.00005 0.00068
O16 -0.00133 0.00616 0.01285
O17 0.00458 -0.00021 0.00064
O18 0.00051 -0.00082 0.00059
O19 -0.00080 -0.00014 0.00072
O20 0.00073 -0.00171 0.00288
O21 -0.01018 0.00253 0.00024
O22 -0.00034 -0.00206 -0.00240
O23 -0.00278 -0.00100 0.00020
O24 0.00179 0.00510 -0.00196
O25 0.01516 -0.01162 0.02138
O26 0.05668 0.02810 0.00380
O27 -0.00240 0.00075 0.00210
O28 0.00065 0.00140 -0.00105
O29 -0.00263 -0.01403 -0.00412
O30 0.02233 -0.01678 0.01744
O31 -0.26781 0.02222 0.01590
O32 0.00018 0.00332 -0.01138
O33 0.02503 -0.01723 -0.01329
O34 -0.00118 0.01705 -0.01016
O35 -0.00005 0.00427 0.00026
O36 0.04359 0.01304 0.00569
O37 0.00133 0.01031 -0.00459
O38 0.00123 0.00495 -0.00118
O39 -0.00151 0.01489 0.01324
O40 -0.00274 -0.00202 0.00015
O41 0.00155 -0.00063 -0.00065
O42 0.00081 0.00167 -0.00303

O31 moved by -0.01500 0.00000 0.00000
V1 0.00135 -0.00893 -0.00332
V2 0.00404 -0.00095 0.00217
V3 -0.00390 0.00494 0.00585
V4 -0.00187 -0.00129 0.00779
V5 -0.00741 0.00380 -0.00515
V6 0.00380 0.00102 -0.00976
V7 0.00100 0.00364 0.00072
V8 0.02474 -0.00854 0.00672
V9 0.00714 0.00396 0.00198
V10 0.01277 0.01026 -0.00189
V11 -0.03878 0.00794 -0.00430
V12 0.00003 0.00406 -0.00694
Sn1 -0.00076 -0.00184 0.00724
Sn2 -0.09073 0.03197 0.01396
Nb1 -0.00822 0.00900 -0.00592
Nb2 0.00210 0.00135 0.01571
Nb3 0.00086 -0.00630 -0.00138
Nb4 0.00429 -0.01129 -0.00132
O1 -0.00667 -0.00173 -0.00071
O2 -0.00078 0.00099 -0.00071
O3 0.00140 0.00041 -0.00096
O4 0.00129 -0.00320 -0.00451
O5 -0.00680 0.00253 0.01877
O6 -0.00153 -0.00088 -0.00284
O7 -0.00406 0.00161 0.00110
O8 0.00473 0.00243 -0.00058
O9 -0.00159 0.00393 -0.00482
O10 -0.00024 -0.00049 0.00136
O11 -0.00009 0.00072 0.00388
O12 0.00209 0.00093 -0.00007
O13 -0.00531 0.00620 0.00341
O14 0.00042 0.00090 -0.00139
O15 0.00231 -0.00098 -0.00043
O16 0.00073 -0.00748 -0.01342
O17 -0.00173 -0.00058 0.00054
O18 -0.00013 -0.00081 -0.00078
O19 0.00114 -0.00175 -0.00250
O20 0.00070 0.00134 -0.00248
O21 -0.00196 0.00197 0.00127
O22 0.00475 -0.00133 0.00047
O23 -0.00242 0.00001 -0.00135
O24 -0.00330 -0.00253 0.00185
O25 -0.01199 0.01215 -0.01733
O26 -0.05403 -0.02943 -0.00427
O27 -0.00170 -0.00120 -0.00027
O28 -0.00011 0.00206 0.00162
O29 0.00551 0.01195 0.00547
O30 -0.02425 0.01464 -0.02072
O31 0.26931 -0.01187 -0.01031
O32 0.00213 -0.00598 0.01115
O33 -0.02659 0.01610 0.01206
O34 0.00042 -0.02025 0.01311
O35 -0.00339 -0.00086 0.00146
O36 -0.04172 -0.00979 -0.00605
O37 -0.00690 -0.00766 0.00273
O38 0.00003 -0.00032 0.00136
O39 0.00164 -0.01580 -0.01149
O40 0.00447 0.00048 -0.00125
O41 -0.00416 -0.00115 -0.00009
O42 -0.00206 0.00194 0.00562

O31 moved by 0.00254 0.01478 -0.00002
V1 -0.00373 -0.00311 -0.00471
V2 0.00163 -0.00646 0.00095
V3 0.00308 -0.00917 -0.00834
V4 -0.00697 0.01578 -0.00307
V5 -0.00876 0.00719 0.00462
V6 0.00466 -0.01480 0.01831
V7 -0.00300 0.00227 -0.00238
V8 0.00760 0.00847 0.00236
V9 -0.03645 0.01122 -0.00328
V10 0.00542 -0.01844 0.00000
V11 -0.01135 0.05173 0.02661
V12 -0.00487 0.01308 0.01458
Sn1 0.00047 0.00320 -0.00945
Sn2 -0.01466 0.03423 0.00638
Nb1 -0.00224 -0.05301 0.01261
Nb2 -0.00361 0.00890 -0.00439
Nb3 -0.00180 -0.00757 -0.00181
Nb4 0.00282 -0.00883 0.00451
O1 0.00447 -0.00278 0.00021
O2 0.00066 -0.00102 -0.00122
O3 0.00371 -0.00075 0.00248
O4 0.00055 -0.00012 0.00272
O5 -0.00260 -0.00588 0.01239
O6 -0.00061 0.00063 -0.00014
O7 -0.00063 0.00196 0.00140
O8 0.00327 0.00293 0.00114
O9 -0.00226 0.00254 -0.00411
O10 0.00221 0.01363 -0.00122
O11 0.00105 -0.00010 0.00202
O12 0.00086 -0.00094 0.00096
O13 0.00118 0.02027 0.00468
O14 -0.00025 0.00415 -0.00059
O15 0.00493 0.00018 0.00170
O16 0.01027 0.00274 0.04047
O17 0.00361 -0.00222 0.00062
O18 -0.00105 -0.00104 0.00193
O19 0.00060 -0.00256 0.00157
O20 0.00124 -0.00211 -0.00098
O21 -0.00831 0.00396 -0.00008
O22 0.00248 -0.00422 -0.00523
O23 -0.00174 0.00385 -0.00258
O24 0.00121 0.01050 -0.00401
O25 -0.00575 -0.00043 -0.01291
O26 0.02988 0.00193 -0.00141
O27 -0.00223 0.00139 0.00231
O28 0.00078 0.00144 -0.00257
O29 -0.02837 0.02119 0.00534
O30 0.00216 -0.01100 0.00318
O31 -0.02526 -0.22853 -0.03086
O32 0.01216 0.00981 -0.04249
O33 0.00741 -0.01445 -0.00662
O34 0.00742 0.03033 -0.01474
O35 -0.00267 0.00586 -0.00032
O36 0.02900 0.01253 0.00486
O37 0.02149 0.05995 -0.02612
O38 0.00151 0.00745 -0.00199
O39 0.00376 0.02580 0.01888
O40 -0.00260 -0.00432 -0.00027
O41 -0.00118 -0.00122 -0.00150
O42 -0.00060 0.00402 -0.00034

O31 moved by -0.00254 -0.01478 0.00002
V1 -0.00369 -0.00332 0.00237
V2 0.00487 0.00178 -0.00065
V3 -0.00530 0.01005 0.01256
V4 0.00549 -0.02033 0.00106
V5 -0.00666 -0.00151 -0.00081
V6 0.00583 0.00787 -0.01600
V7 0.00310 0.00458 0.00327
V8 -0.00632 -0.00883 0.00133
V9 0.02749 -0.01210 0.00166
V10 0.00433 0.01501 -0.00060
V11 0.01208 -0.03286 -0.02501
V12 0.00592 -0.01399 -0.01345
Sn1 0.00060 -0.00365 0.00933
Sn2 0.01824 -0.03374 -0.00595
Nb1 0.00219 0.04077 -0.01601
Nb2 -0.00094 0.00277 0.00531
Nb3 0.00074 -0.00350 -0.00358
Nb4 0.00052 0.00365 -0.00848
O1 -0.00361 -0.00112 -0.00005
O2 -0.00123 0.00249 -0.00318
O3 0.00354 0.00296 -0.00026
O4 0.00129 -0.00367 -0.00482
O5 0.00098 0.00638 -0.01147
O6 -0.00053 -0.00176 -0.00260
O7 -0.00420 0.00130 0.00125
O8 0.00316 0.00118 -0.00134
O9 -0.00194 0.00069 -0.00325
O10 -0.00140 -0.00630 0.00177
O11 0.00114 -0.00062 0.00244
O12 0.00303 0.00138 -0.00134
O13 -0.00617 -0.01936 -0.00254
O14 -0.00062 0.00022 0.00035
O15 -0.00047 -0.00120 -0.00140
O16 -0.01033 -0.00422 -0.03942
O17 -0.00063 0.00141 0.00054
O18 0.00141 -0.00072 -0.00228
O19 -0.00024 0.00061 -0.00324
O20 0.00022 0.00169 0.00133
O21 -0.00378 0.00058 0.00159
O22 0.00184 0.00079 0.00326
O23 -0.00343 -0.00473 0.00136
O24 -0.00273 -0.00800 0.00391
O25 0.00860 0.00135 0.01606
O26 -0.02814 -0.00454 0.00081
O27 -0.00190 -0.00182 -0.00048
O28 -0.00025 0.00204 0.00317
O29 0.02962 -0.02266 -0.00384
O30 -0.00315 0.00821 -0.00561
O31 0.03240 0.22195 0.03155
O32 -0.00946 -0.01213 0.04094
O33 -0.00798 0.01273 0.00475
O34 -0.00860 -0.03369 0.01775
O35 -0.00096 -0.00236 0.00201
O36 -0.02591 -0.00926 -0.00512
O37 -0.02599 -0.05502 0.02336
O38 -0.00024 -0.00279 0.00216
O39 -0.00398 -0.02652 -0.01729
O40 0.00426 0.00275 -0.00078
O41 -0.00146 -0.00053 0.00074
O42 -0.00065 -0.00033 0.00293

O31 moved by 0.00292 0.00331 0.01434
V1 -0.00157 -0.00778 -0.00837
V2 0.00454 -0.00053 -0.00300
V3 0.00154 -0.00682 -0.00907
V4 -0.00637 0.00529 -0.01225
V5 -0.00473 0.00329 -0.00029
V6 0.00558 -0.00570 0.00496
V7 -0.00244 0.00305 -0.00437
V8 0.00283 0.00288 0.00753
V9 -0.01718 0.00203 0.01550
V10 0.00342 -0.01090 0.00329
V11 -0.00384 0.01412 0.03576
V12 0.00066 0.00524 -0.00608
Sn1 -0.00062 -0.00070 -0.00925
Sn2 -0.00525 0.01339 0.01751
Nb1 0.00066 -0.03149 0.01308
Nb2 -0.00381 0.01000 -0.00884
Nb3 -0.00119 -0.00517 -0.00623
Nb4 0.00110 0.00177 -0.00248
O1 0.00028 -0.00289 0.00089
O2 0.00026 -0.00055 0.00328
O3 0.00379 0.00097 0.00297
O4 0.00050 0.00047 0.00539
O5 -0.00957 0.00157 0.01612
O6 -0.00076 0.00097 -0.00159
O7 -0.00260 0.00165 0.00188
O8 0.00358 0.00325 0.00155
O9 -0.00244 -0.00090 -0.00237
O10 0.00085 0.00734 0.00028
O11 0.00044 0.00010 0.00642
O12 0.00170 0.00093 0.00101
O13 -0.00082 0.00824 0.00047
O14 -0.00051 0.00243 -0.00160
O15 0.00494 0.00009 0.00171
O16 0.00937 0.01643 0.03341
O17 0.00416 0.00023 0.00182
O18 -0.00025 -0.00112 -0.00023
O19 0.00002 -0.00094 0.00316
O20 0.00132 -0.00303 0.00471
O21 -0.00773 0.00254 0.00082
O22 -0.00169 -0.00329 0.00472
O23 -0.00268 -0.00071 0.00024
O24 0.00058 0.00647 -0.00312
O25 0.01163 -0.00840 0.00772
O26 0.01612 0.00237 -0.00537
O27 -0.00162 0.00087 0.00240
O28 0.00021 0.00221 0.00246
O29 -0.01358 0.00790 -0.00088
O30 0.01486 -0.01098 0.00534
O31 -0.03161 -0.07980 -0.11597
O32 -0.00354 -0.01315 0.00631
O33 -0.00237 -0.00532 -0.00546
O34 -0.00115 0.00552 -0.00676
O35 -0.00135 0.00414 -0.00076
O36 0.01831 0.00788 0.00187
O37 0.01185 0.03391 -0.01455
O38 -0.00020 -0.00194 0.00236
O39 0.00523 0.02398 0.01293
O40 0.00197 -0.00127 0.00153
O41 -0.00069 -0.00200 -0.00036
O42 -0.00014 0.00187 -0.00207

O31 moved by -0.00292 -0.00331 -0.01434
V1 -0.00592 0.00154 0.00618
V2 0.00197 -0.00414 0.00319
V3 -0.00379 0.00772 0.01349
V4 0.00495 -0.01010 0.01013
V5 -0.01066 0.00233 0.00409
V6 0.00496 -0.00120 -0.00243
V7 0.00257 0.00378 0.00536
V8 -0.00203 -0.00364 -0.00397
V9 0.01019 -0.00239 -0.01665
V10 0.00627 0.00756 -0.00393
V11 0.00290 -0.00311 -0.03680
V12 0.00048 -0.00644 0.00718
Sn1 0.00173 0.00030 0.00918
Sn2 0.00668 -0.01249 -0.01653
Nb1 -0.00065 0.01979 -0.01691
Nb2 -0.00068 0.00154 0.00999
Nb3 0.00011 -0.00587 0.00086
Nb4 0.00224 -0.00669 -0.00154
O1 0.00052 -0.00097 -0.00076
O2 -0.00085 0.00205 -0.00774
O3 0.00350 0.00123 -0.00076
O4 0.00135 -0.00428 -0.00759
O5 0.00835 -0.00115 -0.01592
O6 -0.00037 -0.00215 -0.00107
O7 -0.00224 0.00161 0.00078
O8 0.00281 0.00080 -0.00178
O9 -0.00174 0.00420 -0.00500
O10 -0.00004 0.00004 0.00021
O11 0.00178 -0.00087 -0.00197
O12 0.00222 -0.00046 -0.00141
O13 -0.00430 -0.00741 0.00168
O14 -0.00039 0.00196 0.00157
O15 -0.00052 -0.00110 -0.00143
O16 -0.00942 -0.01709 -0.03251
O17 -0.00120 -0.00101 -0.00067
O18 0.00065 -0.00061 -0.00015
O19 0.00033 -0.00098 -0.00488
O20 0.00012 0.00261 -0.00432
O21 -0.00445 0.00198 0.00067
O22 0.00595 -0.00017 -0.00644
O23 -0.00250 -0.00022 -0.00144
O24 -0.00209 -0.00399 0.00304
O25 -0.00838 0.00893 -0.00407
O26 -0.01460 -0.00468 0.00478
O27 -0.00249 -0.00131 -0.00056
O28 0.00035 0.00124 -0.00193
O29 0.01598 -0.01015 0.00212
O30 -0.01636 0.00847 -0.00797
O31 0.04024 0.08082 0.11783
O32 0.00613 0.01069 -0.00692
O33 0.00163 0.00375 0.00360
O34 0.00028 -0.00821 0.00942
O35 -0.00220 -0.00068 0.00248
O36 -0.01525 -0.00448 -0.00211
O37 -0.01681 -0.03012 0.01225
O38 0.00147 0.00663 -0.00220
O39 -0.00546 -0.02509 -0.01119
O40 -0.00031 -0.00028 -0.00263
O41 -0.00192 0.00021 -0.00040
O42 -0.00109 0.00176 0.00460

O32 moved by 0.01500 0.00000 0.00000
V1 -0.00495 0.00111 0.00118
V2 0.00193 -0.00562 0.00018
V3 -0.00174 0.00311 0.00603
V4 0.00120 -0.00508 0.00075
V5 -0.00820 0.00291 0.00283
V6 0.00538 -0.00374 0.00221
V7 0.00140 0.00281 0.00496
V8 -0.00688 -0.00311 0.00102
V9 -0.00723 -0.00231 -0.00120
V10 0.00171 -0.00090 -0.00074
V11 0.01879 0.00163 0.01975
V12 0.07385 -0.06329 -0.12589
Sn1 0.00003 -0.00051 0.00050
Sn2 0.00337 0.00061 -0.00404
Nb1 0.00181 -0.00216 -0.00275
Nb2 -0.02424 0.00634 -0.00351
Nb3 -0.00176 -0.00336 -0.00467
Nb4 0.00159 -0.00304 -0.00024
O1 0.03810 -0.00936 -0.01746
O2 0.00156 -0.00178 -0.00813
O3 0.00440 -0.00043 0.00094
O4 0.00167 -0.00289 -0.00413
O5 0.00239 -0.01252 -0.00122
O6 -0.00014 -0.00156 -0.00005
O7 -0.00135 0.00154 0.00144
O8 0.00166 0.00162 -0.00038
O9 0.00635 0.00066 0.00163
O10 0.00038 0.00383 -0.00015
O11 0.00190 -0.00148 0.00124
O12 0.00220 -0.00016 -0.00085
O13 -0.00298 -0.00037 0.00133
O14 -0.00076 0.00477 0.00110
O15 0.00073 -0.00056 -0.00048
O16 -0.00296 0.00244 -0.00751
O17 0.00061 -0.00095 0.00008
O18 0.00066 -0.00084 -0.00067
O19 0.00047 -0.00093 -0.00098
O20 0.00047 0.00081 -0.00155
O21 -0.00635 0.00233 0.00056
O22 0.00274 -0.00155 -0.00138
O23 -0.00228 0.00061 -0.00145
O24 0.00009 0.00232 -0.00003
O25 0.00101 0.00076 0.00123
O26 0.01260 -0.00383 0.01038
O27 -0.00277 -0.00078 0.00106
O28 0.00027 0.00179 0.00011
O29 0.00555 -0.00176 -0.01152
O30 0.00426 -0.00051 0.00354
O31 0.00304 0.01272 -0.00615
O32 -0.12663 0.05613 0.12110
O33 0.00049 -0.00105 -0.00070
O34 -0.00029 -0.00069 0.00078
O35 0.00104 -0.00060 0.00028
O36 0.00309 0.00186 0.00042
O37 -0.00478 0.00319 0.00465
O38 -0.00005 0.01035 -0.00233
O39 0.00002 -0.00053 0.00188
O40 -0.00089 0.01126 0.01716
O41 -0.00117 -0.00084 -0.00054
O42 -0.00043 0.00160 0.00043

O32 moved by -0.01500 0.00000 0.00000
V1 -0.00252 -0.00739 -0.00333
V2 0.00463 0.00104 0.00001
V3 -0.00059 -0.00212 -0.00146
V4 -0.00255 0.00005 -0.00288
V5 -0.00715 0.00270 0.00090
V6 0.00518 -0.00311 0.00029
V7 -0.00126 0.00406 -0.00412
V8 0.00762 0.00223 0.00248
V9 0.00083 0.00222 -0.00016
V10 0.00795 -0.00247 0.00011
V11 -0.02008 0.00762 -0.02117
V12 -0.07502 0.06207 0.12710
Sn1 0.00107 0.00011 -0.00059
Sn2 -0.00145 -0.00001 0.00477
Nb1 -0.00172 -0.00956 -0.00095
Nb2 0.01973 0.00530 0.00475
Nb3 0.00070 -0.00775 -0.00066
Nb4 0.00174 -0.00181 -0.00385
O1 -0.03653 0.00530 0.01693
O2 -0.00216 0.00336 0.00381
O3 0.00287 0.00259 0.00125
O4 0.00019 -0.00096 0.00184
O5 -0.00385 0.01287 0.00146
O6 -0.00099 0.00041 -0.00264
O7 -0.00353 0.00172 0.00122
O8 0.00471 0.00244 0.00017
O9 -0.01072 0.00279 -0.00920
O10 0.00043 0.00350 0.00065
O11 0.00030 0.00075 0.00320
O12 0.00172 0.00064 0.00046
O13 -0.00219 0.00113 0.00078
O14 -0.00014 -0.00037 -0.00119
O15 0.00368 -0.00047 0.00075
O16 0.00259 -0.00366 0.00744
O17 0.00231 0.00019 0.00112
O18 -0.00027 -0.00087 0.00035
O19 -0.00013 -0.00097 -0.00077
O20 0.00097 -0.00121 0.00194
O21 -0.00583 0.00219 0.00094
O22 0.00156 -0.00187 -0.00050
O23 -0.00293 -0.00159 0.00029
O24 -0.00158 0.00018 -0.00006
O25 0.00212 -0.00012 0.00247
O26 -0.01066 0.00152 -0.01058
O27 -0.00133 0.00036 0.00079
O28 0.00028 0.00166 0.00042
O29 -0.00295 -0.00051 0.01314
O30 -0.00577 -0.00226 -0.00604
O31 0.00498 -0.00950 0.00869
O32 0.13107 -0.05828 -0.12122
O33 -0.00129 -0.00051 -0.00110
O34 -0.00063 -0.00208 0.00189
O35 -0.00457 0.00411 0.00144
O36 0.00008 0.00163 -0.00060
O37 -0.00038 0.00051 -0.00697
O38 0.00127 -0.00575 0.00263
O39 -0.00009 -0.00008 0.00013
O40 0.00252 -0.01301 -0.01844
O41 -0.00144 -0.00095 -0.00021
O42 -0.00080 0.00204 0.00211

O32 moved by 0.00254 0.01478 -0.00002
V1 -0.00077 -0.01040 -0.00584
V2 0.00586 0.00123 0.00676
V3 -0.00134 -0.00059 -0.00305
V4 -0.00159 -0.00103 -0.00361
V5 -0.00767 0.00274 -0.00026
V6 0.00558 -0.00386 -0.00041
V7 -0.00090 0.00470 -0.00674
V8 0.00118 0.00160 0.00096
V9 -0.00416 -0.00042 0.00091
V10 0.00835 -0.00447 0.00077
V11 -0.00059 0.01951 -0.02699
V12 -0.04561 0.12423 0.16067
Sn1 -0.00211 -0.00855 0.00001
Sn2 0.00225 0.00013 0.00727
Nb1 -0.00115 -0.01921 0.00295
Nb2 -0.00484 0.01221 0.00393
Nb3 -0.00009 -0.00733 -0.00061
Nb4 0.00162 -0.00188 -0.00426
O1 -0.00069 -0.00866 -0.00595
O2 -0.00177 0.00363 0.00563
O3 0.00376 0.00122 0.00111
O4 0.00114 -0.00145 0.00136
O5 -0.01359 0.02241 0.00498
O6 -0.00119 0.00137 -0.00413
O7 -0.00331 0.00129 0.00127
O8 0.00465 0.00494 -0.00010
O9 -0.00549 0.00099 -0.00668
O10 0.00017 0.00323 0.00141
O11 -0.00013 0.00138 0.00412
O12 0.00193 0.00067 0.00078
O13 -0.00109 0.00340 0.00077
O14 0.00401 0.01092 -0.01073
O15 0.00365 -0.00041 0.00120
O16 0.00232 -0.00329 0.00829
O17 0.00235 0.00032 0.00153
O18 -0.00017 -0.00056 0.00149
O19 0.00059 -0.00045 0.00228
O20 0.00063 -0.00026 0.00048
O21 -0.00603 0.00252 0.00130
O22 0.00190 -0.00171 -0.00047
O23 -0.00319 -0.00237 0.00084
O24 -0.00097 0.00128 -0.00023
O25 0.00155 0.00017 0.00231
O26 0.00165 -0.00415 -0.00047
O27 -0.00184 0.00010 0.00053
O28 0.00036 0.00182 0.00089
O29 -0.00268 -0.00208 0.00438
O30 -0.00051 -0.00203 -0.00392
O31 0.00834 0.01347 -0.01535
O32 0.03469 -0.18457 -0.16522
O33 0.00008 -0.00234 -0.00033
O34 -0.00083 -0.00005 0.00171
O35 -0.00670 0.00552 0.00172
O36 0.00080 0.00238 -0.00066
O37 0.00364 0.01903 0.01495
O38 0.00230 -0.01397 -0.00192
O39 -0.00053 0.00280 -0.00177
O40 0.01825 0.01328 0.01749
O41 -0.00125 -0.00076 -0.00012
O42 -0.00083 0.00238 0.00286

O32 moved by -0.00254 -0.01478 0.00002
V1 -0.00674 0.00416 0.00373
V2 0.00068 -0.00579 -0.00643
V3 -0.00097 0.00157 0.00761
V4 0.00024 -0.00402 0.00151
V5 -0.00768 0.00285 0.00398
V6 0.00499 -0.00300 0.00291
V7 0.00106 0.00214 0.00767
V8 -0.00051 -0.00241 0.00260
V9 -0.00223 0.00025 -0.00221
V10 0.00134 0.00111 -0.00142
V11 -0.00046 -0.01025 0.02568
V12 0.04845 -0.12442 -0.16261
Sn1 0.00323 0.00818 -0.00012
Sn2 -0.00028 0.00041 -0.00652
Nb1 0.00123 0.00741 -0.00664
Nb2 0.00039 -0.00068 -0.00283
Nb3 -0.00101 -0.00370 -0.00477
Nb4 0.00170 -0.00297 0.00021
O1 0.00135 0.00483 0.00621
O2 0.00118 -0.00213 -0.01012
O3 0.00354 0.00098 0.00109
O4 0.00070 -0.00238 -0.00361
O5 0.01255 -0.02251 -0.00500
O6 0.00008 -0.00254 0.00146
O7 -0.00150 0.00197 0.00138
O8 0.00174 -0.00084 -0.00013
O9 0.00130 0.00225 -0.00068
O10 0.00064 0.00409 -0.00091
O11 0.00236 -0.00216 0.00031
O12 0.00200 -0.00018 -0.00117
O13 -0.00410 -0.00264 0.00135
O14 -0.00468 -0.00616 0.01032
O15 0.00073 -0.00061 -0.00094
O16 -0.00268 0.00210 -0.00835
O17 0.00058 -0.00109 -0.00037
O18 0.00057 -0.00117 -0.00185
O19 -0.00026 -0.00145 -0.00404
O20 0.00081 -0.00013 -0.00013
O21 -0.00615 0.00200 0.00020
O22 0.00239 -0.00170 -0.00137
O23 -0.00201 0.00141 -0.00201
O24 -0.00053 0.00119 0.00015
O25 0.00158 0.00047 0.00137
O26 -0.00006 0.00200 -0.00006
O27 -0.00227 -0.00053 0.00133
O28 0.00019 0.00163 -0.00037
O29 0.00532 -0.00025 -0.00312
O30 -0.00079 -0.00061 0.00131
O31 -0.00055 -0.01075 0.01837
O32 -0.03404 0.18145 0.16792
O33 -0.00089 0.00079 -0.00148
O34 -0.00009 -0.00271 0.00095
O35 0.00307 -0.00194 0.00004
O36 0.00239 0.00111 0.00045
O37 -0.00858 -0.01516 -0.01681
O38 -0.00112 0.01871 0.00221
O39 0.00044 -0.00339 0.00379
O40 -0.01688 -0.01500 -0.01905
O41 -0.00135 -0.00103 -0.00065
O42 -0.00040 0.00125 -0.00032

O32 moved by 0.00292 0.00331 0.01434
V1 0.00106 -0.01459 -0.00193
V2 0.01678 0.02180 0.00327
V3 -0.00112 -0.00698 -0.01620
V4 -0.00670 0.00942 -0.01413
V5 -0.00672 0.00324 -0.00714
V6 0.00529 -0.00296 -0.00755
V7 -0.00585 0.00767 -0.02588
V8 -0.00178 -0.00164 0.00099
V9 0.00880 0.00780 0.00668
V10 0.00790 -0.00777 0.00508
V11 -0.01808 0.02307 -0.04919
V12 -0.09778 0.18120 0.36840
Sn1 -0.00444 -0.01541 0.00150
Sn2 -0.00521 0.01038 0.01230
Nb1 -0.00236 -0.02791 0.01737
Nb2 0.00387 0.00890 0.01215
Nb3 0.00127 -0.00122 -0.00425
Nb4 0.00210 0.00020 -0.01222
O1 -0.02961 -0.00591 -0.00553
O2 -0.00721 0.01319 0.03231
O3 0.00444 0.00411 0.00116
O4 0.00056 0.00103 0.00799
O5 -0.00913 0.01668 -0.01797
O6 -0.00178 0.00236 -0.00914
O7 -0.00865 0.00081 0.00124
O8 0.00369 0.00438 -0.00054
O9 -0.00115 -0.00410 -0.00312
O10 0.00009 0.00307 0.00337
O11 0.00005 -0.00028 0.00669
O12 0.00139 0.00206 0.00375
O13 -0.00005 0.00388 -0.00051
O14 0.00243 0.00150 -0.01708
O15 0.00857 -0.00026 0.00344
O16 0.01450 -0.01759 0.03834
O17 0.00474 0.00177 0.00456
O18 -0.00158 0.00153 0.00717
O19 0.00092 0.00005 0.00823
O20 0.00175 -0.00515 0.00990
O21 -0.00547 0.00253 0.00259
O22 0.00083 -0.00273 0.00174
O23 -0.00427 -0.00550 0.00441
O24 -0.00030 0.00652 -0.00350
O25 0.00311 -0.00213 0.00600
O26 0.03078 -0.00857 0.01312
O27 -0.00130 -0.00232 -0.00022
O28 0.00006 0.00262 0.00593
O29 -0.01511 0.00106 0.01290
O30 -0.00373 -0.00129 -0.01529
O31 -0.00606 -0.03275 0.01394
O32 0.09857 -0.20761 -0.46579
O33 0.00080 -0.00528 0.00208
O34 -0.00124 -0.00280 0.00391
O35 -0.00665 0.00497 0.00034
O36 -0.00255 0.00084 -0.00222
O37 0.00857 0.04142 0.01301
O38 -0.01070 -0.03987 0.02851
O39 -0.00080 0.00326 -0.00767
O40 0.03733 0.02763 0.01630
O41 -0.00166 -0.00153 0.00099
O42 -0.00120 0.00323 0.00546

O32 moved by -0.00292 -0.00331 -0.01434
V1 -0.00855 0.00836 -0.00032
V2 -0.01033 -0.02643 -0.00328
V3 -0.00113 0.00779 0.02047
V4 0.00527 -0.01415 0.01188
V5 -0.00864 0.00241 0.01075
V6 0.00526 -0.00393 0.00997
V7 0.00601 -0.00089 0.02680
V8 0.00269 0.00093 0.00276
V9 -0.01514 -0.00799 -0.00783
V10 0.00165 0.00437 -0.00559
V11 0.01639 -0.01360 0.05149
V12 0.11236 -0.19899 -0.39560
Sn1 0.00554 0.01505 -0.00167
Sn2 0.00718 -0.00987 -0.01140
Nb1 0.00248 0.01617 -0.02061
Nb2 -0.00856 0.00239 -0.01115
Nb3 -0.00239 -0.00964 -0.00134
Nb4 0.00122 -0.00508 0.00816
O1 0.03031 0.00236 0.00615
O2 0.00673 -0.01194 -0.03707
O3 0.00282 -0.00191 0.00107
O4 0.00127 -0.00479 -0.01006
O5 0.00760 -0.01612 0.01873
O6 0.00066 -0.00353 0.00643
O7 0.00391 0.00243 0.00143
O8 0.00271 -0.00032 0.00035
O9 -0.00285 0.00729 -0.00406
O10 0.00073 0.00431 -0.00286
O11 0.00218 -0.00052 -0.00215
O12 0.00254 -0.00157 -0.00410
O13 -0.00511 -0.00312 0.00261
O14 -0.00337 0.00262 0.01696
O15 -0.00420 -0.00074 -0.00315
O16 -0.01445 0.01590 -0.03738
O17 -0.00175 -0.00255 -0.00336
O18 0.00193 -0.00326 -0.00750
O19 -0.00059 -0.00196 -0.00987
O20 -0.00029 0.00468 -0.00940
O21 -0.00672 0.00199 -0.00108
O22 0.00344 -0.00071 -0.00356
O23 -0.00090 0.00459 -0.00559
O24 -0.00119 -0.00392 0.00332
O25 0.00003 0.00273 -0.00234
O26 -0.02867 0.00619 -0.01351
O27 -0.00284 0.00186 0.00209
O28 0.00048 0.00086 -0.00528
O29 0.01683 -0.00324 -0.01130
O30 0.00250 -0.00127 0.01248
O31 0.01382 0.03552 -0.01162
O32 -0.10866 0.22120 0.48834
O33 -0.00159 0.00363 -0.00389
O34 0.00031 0.00005 -0.00128
O35 0.00319 -0.00153 0.00133
O36 0.00573 0.00265 0.00199
O37 -0.01323 -0.03654 -0.01505
O38 0.01197 0.04505 -0.02869
O39 0.00071 -0.00384 0.00963
O40 -0.03634 -0.02957 -0.01748
O41 -0.00094 -0.00027 -0.00174
O42 -0.00002 0.00040 -0.00297

O33 moved by 0.01500 0.00000 0.00000
V1 -0.00313 -0.00481 -0.00214
V2 0.00307 -0.00167 0.00077
V3 -0.00392 -0.00040 0.00072
V4 -0.01355 -0.00535 -0.00042
V5 0.01683 -0.00073 0.01397
V6 0.00509 0.00196 -0.00225
V7 0.00214 0.00525 0.01040
V8 0.03864 -0.00377 -0.00844
V9 0.01831 -0.01015 -0.00429
V10 0.01259 0.01259 -0.00218
V11 -0.01709 -0.00149 -0.00042
V12 -0.00040 -0.00173 0.00030
Sn1 0.00083 -0.00149 0.00319
Sn2 -0.00943 -0.00863 -0.00443
Nb1 0.00025 0.00045 -0.00139
Nb2 -0.00151 0.00501 -0.00086
Nb3 -0.00014 -0.00287 -0.00749
Nb4 0.00185 -0.00151 0.00002
O1 0.00055 -0.00167 0.00048
O2 -0.00121 0.00181 -0.00473
O3 0.00321 0.00164 0.00105
O4 0.00101 -0.00164 -0.00045
O5 -0.00001 0.00153 -0.00043
O6 -0.00059 -0.00212 0.00284
O7 -0.00274 0.00147 0.00143
O8 0.00404 0.00203 -0.00062
O9 -0.00250 0.00076 -0.00215
O10 -0.00013 0.00214 0.00082
O11 -0.00045 -0.00193 0.01095
O12 0.00162 0.00374 0.00404
O13 -0.00108 -0.00180 0.00095
O14 0.00004 0.00117 -0.00083
O15 0.00421 -0.00070 -0.00045
O16 0.00222 -0.00007 0.00120
O17 0.00848 -0.00146 -0.01053
O18 0.00450 -0.01731 -0.00983
O19 0.00149 -0.00078 -0.00123
O20 0.00149 -0.00004 -0.00052
O21 -0.00334 0.00172 0.00083
O22 0.01569 -0.00812 0.00910
O23 -0.00324 -0.00226 -0.00111
O24 -0.00665 -0.02388 0.01493
O25 0.00730 0.00343 -0.00057
O26 0.03472 -0.00624 0.01743
O27 -0.00209 -0.00085 0.00081
O28 -0.00001 0.00123 0.00184
O29 0.01021 0.01339 -0.00530
O30 -0.00870 0.00258 0.00114
O31 0.03013 0.00494 -0.00700
O32 0.00218 -0.00094 0.00054
O33 -0.13862 0.05193 -0.01632
O34 0.00064 -0.00717 0.00347
O35 -0.00687 0.00155 0.00107
O36 -0.00624 0.00319 0.00336
O37 -0.00003 0.00304 -0.00185
O38 0.00062 0.00190 0.00013
O39 0.00448 -0.00550 -0.00760
O40 0.00123 0.00016 -0.00053
O41 -0.00521 -0.00137 -0.00069
O42 -0.00081 -0.00017 -0.00069

O33 moved by -0.01500 0.00000 0.00000
V1 -0.00441 -0.00133 0.00006
V2 0.00339 -0.00307 -0.00057
V3 0.00169 0.00139 0.00380
V4 0.01213 0.00032 -0.00180
V5 -0.03265 0.00635 -0.00973
V6 0.00556 -0.00879 0.00475
V7 -0.00203 0.00162 -0.00953
V8 -0.03789 0.00355 0.01165
V9 -0.02481 0.00956 0.00275
V10 -0.00298 -0.01596 0.00159
V11 0.01623 0.01057 -0.00060
V12 0.00153 0.00049 0.00109
Sn1 0.00029 0.00115 -0.00331
Sn2 0.01129 0.00941 0.00513
Nb1 -0.00011 -0.01222 -0.00233
Nb2 -0.00305 0.00655 0.00202
Nb3 -0.00092 -0.00833 0.00214
Nb4 0.00140 -0.00337 -0.00412
O1 0.00034 -0.00220 -0.00036
O2 0.00064 -0.00036 0.00023
O3 0.00409 0.00050 0.00113
O4 0.00083 -0.00221 -0.00179
O5 -0.00144 -0.00109 0.00065
O6 -0.00053 0.00098 -0.00557
O7 -0.00206 0.00180 0.00122
O8 0.00233 0.00209 0.00041
O9 -0.00168 0.00258 -0.00525
O10 0.00092 0.00518 -0.00031
O11 0.00256 0.00131 -0.00678
O12 0.00225 -0.00338 -0.00434
O13 -0.00410 0.00252 0.00116
O14 -0.00096 0.00324 0.00077
O15 0.00020 -0.00032 0.00073
O16 -0.00257 -0.00114 -0.00123
O17 -0.00561 0.00078 0.01190
O18 -0.00406 0.01587 0.00967
O19 -0.00116 -0.00111 -0.00048
O20 -0.00004 -0.00038 0.00092
O21 -0.00887 0.00279 0.00068
O22 -0.01105 0.00438 -0.01112
O23 -0.00195 0.00132 -0.00005
O24 0.00512 0.02650 -0.01515
O25 -0.00430 -0.00291 0.00434
O26 -0.03376 0.00442 -0.01841
O27 -0.00205 0.00043 0.00105
O28 0.00055 0.00224 -0.00128
O29 -0.00773 -0.01551 0.00658
O30 0.00735 -0.00523 -0.00355
O31 -0.02150 -0.00180 0.00926
O32 0.00039 -0.00161 -0.00143
O33 0.13834 -0.05437 0.01531
O34 -0.00158 0.00438 -0.00081
O35 0.00335 0.00192 0.00064
O36 0.00936 0.00029 -0.00354
O37 -0.00507 0.00065 -0.00049
O38 0.00068 0.00288 -0.00001
O39 -0.00459 0.00500 0.00965
O40 0.00037 -0.00175 -0.00058
O41 0.00272 -0.00033 0.00004
O42 -0.00040 0.00381 0.00326

O33 moved by 0.00254 0.01478 -0.00002
V1 -0.00448 -0.00005 0.00004
V2 0.00290 -0.00447 0.00169
V3 -0.00231 -0.00270 -0.00056
V4 0.00317 0.00671 -0.00054
V5 -0.00209 0.03992 0.01512
V6 0.00857 -0.01337 0.00744
V7 -0.00115 0.00364 -0.01599
V8 -0.02222 0.05417 0.00643
V9 -0.00223 0.03409 -0.00877
V10 -0.00830 -0.03065 0.00183
V11 -0.01431 0.01364 -0.00359
V12 0.00118 0.00161 0.00354
Sn1 -0.00015 0.00275 -0.00618
Sn2 -0.00627 0.01335 -0.00074
Nb1 0.00115 -0.02434 0.00386
Nb2 -0.00274 0.00732 0.00272
Nb3 -0.00143 -0.00875 0.00322
Nb4 -0.00473 -0.01483 -0.00187
O1 0.00014 -0.00229 -0.00034
O2 0.00079 -0.00134 0.00076
O3 0.00407 -0.00072 0.00151
O4 0.00111 -0.00149 -0.00045
O5 -0.00009 -0.00253 -0.00006
O6 -0.00009 0.00203 -0.00478
O7 -0.00190 0.00188 0.00085
O8 0.00155 0.00191 0.00059
O9 -0.00141 0.00381 -0.00594
O10 0.00142 0.00878 -0.00071
O11 0.00076 -0.00259 -0.00612
O12 0.00427 -0.00023 0.00809
O13 -0.00178 0.00456 0.00162
O14 -0.00106 0.00363 -0.00065
O15 0.00140 -0.00041 0.00166
O16 0.00033 -0.00364 0.00814
O17 0.00216 -0.00590 0.00177
O18 -0.01414 0.02640 0.01593
O19 0.00064 -0.00330 -0.00051
O20 0.00026 -0.00017 -0.00068
O21 -0.00827 0.00375 0.00036
O22 -0.01106 -0.00428 -0.00620
O23 -0.00136 0.00574 -0.00145
O24 0.00971 0.03915 -0.01996
O25 0.00554 -0.00011 0.00008
O26 -0.02221 -0.01401 -0.00928
O27 -0.00172 0.00098 0.00141
O28 0.00027 0.00195 -0.00279
O29 0.04409 0.02162 -0.01245
O30 0.00309 -0.01138 -0.01736
O31 -0.00825 -0.00864 0.00112
O32 0.00117 -0.00275 -0.00446
O33 0.02941 -0.21937 0.01859
O34 -0.00553 0.00811 -0.00051
O35 0.00436 0.00421 0.00029
O36 0.02164 0.02123 0.01973
O37 -0.00056 0.01346 -0.00556
O38 0.00093 0.00422 -0.00068
O39 -0.00859 0.01213 0.01946
O40 0.00003 -0.00283 -0.00068
O41 0.00457 0.01389 -0.01326
O42 -0.00024 0.00653 0.00534

O33 moved by -0.00254 -0.01478 0.00002
V1 -0.00306 -0.00609 -0.00208
V2 0.00358 -0.00027 -0.00139
V3 0.00019 0.00379 0.00509
V4 -0.00449 -0.01165 -0.00160
V5 -0.01328 -0.03459 -0.01074
V6 0.00203 0.00636 -0.00504
V7 0.00127 0.00339 0.01652
V8 0.02002 -0.04994 -0.00599
V9 -0.00266 -0.03581 0.00516
V10 0.01778 0.02706 -0.00239
V11 0.01320 -0.00417 0.00249
V12 -0.00006 -0.00281 -0.00215
Sn1 0.00127 -0.00311 0.00611
Sn2 0.00821 -0.01260 0.00136
Nb1 -0.00105 0.01247 -0.00753
Nb2 -0.00181 0.00425 -0.00149
Nb3 0.00037 -0.00245 -0.00839
Nb4 0.00797 0.00973 -0.00226
O1 0.00072 -0.00158 0.00045
O2 -0.00133 0.00277 -0.00520
O3 0.00322 0.00289 0.00067
O4 0.00074 -0.00237 -0.00182
O5 -0.00135 0.00295 0.00033
O6 -0.00104 -0.00317 0.00193
O7 -0.00290 0.00139 0.00179
O8 0.00483 0.00215 -0.00084
O9 -0.00276 -0.00046 -0.00150
O10 -0.00061 -0.00145 0.00122
O11 0.00145 0.00194 0.01013
O12 -0.00040 0.00051 -0.00845
O13 -0.00342 -0.00376 0.00051
O14 0.00015 0.00077 0.00053
O15 0.00291 -0.00062 -0.00136
O16 -0.00069 0.00231 -0.00799
O17 0.00100 0.00496 -0.00083
O18 0.01390 -0.02702 -0.01541
O19 -0.00030 0.00135 -0.00124
O20 0.00116 -0.00019 0.00103
O21 -0.00395 0.00080 0.00116
O22 0.01517 0.00102 0.00421
O23 -0.00381 -0.00665 0.00029
O24 -0.01107 -0.03599 0.01947
O25 -0.00246 0.00074 0.00370
O26 0.02353 0.01134 0.00880
O27 -0.00242 -0.00140 0.00041
O28 0.00028 0.00153 0.00330
O29 -0.04044 -0.02323 0.01342
O30 -0.00436 0.00859 0.01478
O31 0.01581 0.01174 0.00158
O32 0.00140 0.00019 0.00359
O33 -0.02844 0.21330 -0.01485
O34 0.00468 -0.01095 0.00320
O35 -0.00774 -0.00073 0.00142
O36 -0.01866 -0.01799 -0.02029
O37 -0.00455 -0.00973 0.00320
O38 0.00036 0.00055 0.00080
O39 0.00842 -0.01264 -0.01750
O40 0.00158 0.00124 -0.00044
O41 -0.00709 -0.01581 0.01290
O42 -0.00098 -0.00282 -0.00269

O33 moved by 0.00292 0.00331 0.01434
V1 -0.00098 -0.00954 -0.01366
V2 0.00474 0.00063 -0.00939
V3 -0.01113 -0.00902 -0.00076
V4 -0.00584 -0.00345 0.00194
V5 0.01222 0.00710 0.04527
V6 0.00457 0.00558 0.01207
V7 0.00121 -0.00600 0.00283
V8 0.01801 -0.00455 0.05946
V9 -0.00180 0.00811 0.06396
V10 0.00358 -0.00480 0.00100
V11 -0.00507 0.00734 0.01014
V12 -0.00071 0.00040 -0.00545
Sn1 -0.00045 -0.00038 -0.01441
Sn2 -0.00959 -0.00211 0.00404
Nb1 0.00205 -0.01608 0.00305
Nb2 -0.00435 0.01161 -0.02167
Nb3 -0.00356 0.00681 -0.01900
Nb4 0.00768 0.00465 0.00771
O1 0.00451 -0.00239 0.00158
O2 -0.00043 0.00152 0.00225
O3 0.00638 0.00339 0.00540
O4 0.00005 0.00171 0.00766
O5 -0.00087 0.00135 0.00597
O6 -0.00006 -0.00086 0.00761
O7 -0.00416 0.00113 0.00305
O8 0.00076 0.00216 0.00302
O9 -0.00404 -0.00678 0.00237
O10 0.00073 0.00546 -0.00111
O11 -0.00057 -0.00817 0.03647
O12 0.01171 0.01626 0.01000
O13 -0.00170 0.00213 0.00011
O14 -0.00138 0.00444 0.00526
O15 0.00328 0.00024 -0.00049
O16 -0.00080 0.00327 -0.00943
O17 -0.01843 0.00772 0.01515
O18 -0.00427 0.00439 -0.01937
O19 0.00003 0.00194 0.00276
O20 0.00284 -0.00402 0.00458
O21 -0.00648 0.00147 -0.00064
O22 0.03158 -0.01442 0.00966
O23 -0.00228 0.00076 -0.00181
O24 -0.00160 -0.00547 0.00456
O25 0.00439 -0.00089 -0.00722
O26 0.01746 -0.00773 0.00397
O27 0.00055 0.00093 0.00424
O28 0.00007 -0.00051 0.00332
O29 0.00081 0.00002 -0.00546
O30 -0.00412 -0.01338 0.05355
O31 -0.00688 -0.00356 -0.00121
O32 0.00159 -0.00101 0.00173
O33 -0.03263 -0.02028 -0.28180
O34 -0.00319 0.00503 -0.01408
O35 -0.00148 0.00280 0.00044
O36 0.02046 0.02254 0.01315
O37 -0.00149 0.00437 -0.00343
O38 0.00006 -0.00126 0.00251
O39 -0.01215 0.01766 0.01799
O40 -0.00006 -0.00080 0.00216
O41 -0.00895 -0.01647 -0.00208
O42 0.00022 -0.00099 -0.00951

O33 moved by -0.00292 -0.00331 -0.01434
V1 -0.00645 0.00324 0.01129
V2 0.00176 -0.00527 0.00943
V3 0.00866 0.00990 0.00540
V4 0.00423 -0.00168 -0.00390
V5 -0.02623 -0.00264 -0.03416
V6 0.00607 -0.01218 -0.00938
V7 -0.00104 0.01269 -0.00166
V8 -0.01750 0.00583 -0.05675
V9 -0.00176 -0.01226 -0.07004
V10 0.00630 0.00195 -0.00169
V11 0.00428 0.00189 -0.01091
V12 0.00183 -0.00164 0.00663
Sn1 0.00155 -0.00001 0.01423
Sn2 0.01140 0.00246 -0.00347
Nb1 -0.00192 0.00458 -0.00700
Nb2 -0.00015 -0.00004 0.02268
Nb3 0.00247 -0.01775 0.01338
Nb4 -0.00430 -0.00943 -0.01155
O1 -0.00372 -0.00146 -0.00142
O2 -0.00015 -0.00001 -0.00674
O3 0.00093 -0.00123 -0.00317
O4 0.00180 -0.00553 -0.00987
O5 -0.00060 -0.00085 -0.00558
O6 -0.00108 -0.00036 -0.01008
O7 -0.00070 0.00212 -0.00036
O8 0.00560 0.00192 -0.00318
O9 -0.00014 0.01005 -0.00968
O10 0.00007 0.00184 0.00158
O11 0.00270 0.00728 -0.03133
O12 -0.00753 -0.01539 -0.01010
O13 -0.00348 -0.00143 0.00200
O14 0.00046 -0.00002 -0.00518
O15 0.00115 -0.00124 0.00073
O16 0.00043 -0.00442 0.00902
O17 0.02077 -0.00826 -0.01363
O18 0.00456 -0.00604 0.01889
O19 0.00029 -0.00375 -0.00446
O20 -0.00133 0.00354 -0.00413
O21 -0.00569 0.00301 0.00210
O22 -0.02593 0.01037 -0.01167
O23 -0.00290 -0.00169 0.00059
O24 -0.00015 0.00708 -0.00417
O25 -0.00113 0.00155 0.01070
O26 -0.01554 0.00569 -0.00416
O27 -0.00464 -0.00136 -0.00234
O28 0.00046 0.00393 -0.00272
O29 0.00110 -0.00265 0.00692
O30 0.00304 0.01105 -0.05741
O31 0.01468 0.00681 0.00395
O32 0.00098 -0.00150 -0.00243
O33 0.02781 0.02324 0.27802
O34 0.00224 -0.00770 0.01668
O35 -0.00216 0.00064 0.00130
O36 -0.01774 -0.01945 -0.01364
O37 -0.00366 -0.00096 0.00118
O38 0.00122 0.00595 -0.00234
O39 0.01222 -0.01859 -0.01612
O40 0.00174 -0.00075 -0.00324
O41 0.00626 0.01439 0.00116
O42 -0.00143 0.00454 0.01184

O34 moved by 0.01500 0.00000 0.00000
V1 -0.00514 -0.00415 -0.00231
V2 0.00408 -0.00283 0.00596
V3 -0.00071 0.00211 0.00032
V4 -0.00172 -0.00316 -0.00138
V5 -0.00341 0.00491 0.00470
V6 0.04717 -0.01273 0.01292
V7 -0.00046 0.00354 0.00135
V8 0.00006 0.00443 0.00332
V9 0.02234 -0.01442 0.00091
V10 -0.00764 -0.00493 -0.00424
V11 0.00148 0.00761 -0.00100
V12 -0.00038 0.00133 -0.00014
Sn1 0.00082 -0.00134 -0.00099
Sn2 -0.01156 -0.00451 0.00370
Nb1 0.01586 -0.01203 0.00516
Nb2 -0.00271 0.00848 -0.00764
Nb3 0.00087 -0.00715 -0.00749
Nb4 -0.01432 -0.00674 -0.00019
O1 0.00239 -0.00235 0.00055
O2 -0.00024 0.00079 -0.00200
O3 0.00375 0.00180 0.00211
O4 0.00056 -0.00188 0.00110
O5 0.00050 -0.00012 0.00143
O6 0.00044 -0.00031 0.00079
O7 -0.00143 0.00148 0.00062
O8 0.00387 0.00310 0.00003
O9 -0.00275 -0.00113 -0.00190
O10 -0.00357 0.00124 -0.00286
O11 0.00074 0.00004 0.00200
O12 0.00141 -0.00020 -0.00043
O13 0.01956 -0.00138 -0.00790
O14 0.00303 -0.00155 -0.01835
O15 0.00280 -0.00072 0.00005
O16 0.00016 -0.00131 0.00085
O17 0.00201 -0.00026 0.00032
O18 0.00062 -0.00192 -0.00198
O19 0.00022 -0.00089 -0.00060
O20 0.00144 0.00073 -0.00195
O21 0.00982 -0.00816 0.02749
O22 -0.00129 0.00251 0.00308
O23 -0.00180 0.00012 -0.00106
O24 0.00007 0.00134 -0.00029
O25 0.00369 0.00072 0.00144
O26 0.00217 -0.00251 -0.00061
O27 -0.00203 0.00048 0.00106
O28 -0.00056 0.00568 0.01166
O29 -0.00172 -0.00115 0.00055
O30 0.00290 -0.01218 0.01029
O31 0.00313 0.00987 -0.00119
O32 0.00146 -0.00168 -0.00116
O33 0.00072 -0.00612 -0.00273
O34 -0.12809 0.05508 -0.03442
O35 0.00292 0.00650 0.00670
O36 0.02496 -0.00187 0.01132
O37 -0.00374 -0.00624 -0.00092
O38 0.00042 0.00068 0.00063
O39 -0.00751 0.00450 -0.00039
O40 0.00015 -0.00093 -0.00013
O41 0.01005 -0.00267 -0.01574
O42 0.00412 0.00247 -0.00034

O34 moved by -0.01500 0.00000 0.00000
V1 -0.00235 -0.00207 0.00019
V2 0.00242 -0.00186 -0.00573
V3 -0.00158 -0.00126 0.00430
V4 0.00041 -0.00185 -0.00077
V5 -0.01200 0.00073 -0.00100
V6 -0.03719 0.00622 -0.01108
V7 0.00064 0.00330 -0.00036
V8 0.00055 -0.00528 0.00021
V9 -0.02842 0.01473 -0.00244
V10 0.01712 0.00171 0.00364
V11 -0.00263 0.00164 0.00003
V12 0.00150 -0.00257 0.00151
Sn1 0.00030 0.00096 0.00090
Sn2 0.01352 0.00502 -0.00304
Nb1 -0.01597 0.00018 -0.00924
Nb2 -0.00184 0.00305 0.00883
Nb3 -0.00201 -0.00383 0.00229
Nb4 0.01753 0.00189 -0.00392
O1 -0.00152 -0.00152 -0.00043
O2 -0.00034 0.00071 -0.00253
O3 0.00355 0.00039 0.00007
O4 0.00129 -0.00195 -0.00339
O5 -0.00196 0.00061 -0.00118
O6 -0.00152 -0.00088 -0.00358
O7 -0.00338 0.00178 0.00203
O8 0.00249 0.00097 -0.00026
O9 -0.00143 0.00446 -0.00550
O10 0.00444 0.00631 0.00327
O11 0.00149 -0.00082 0.00243
O12 0.00255 0.00068 0.00003
O13 -0.02413 0.00201 0.00966
O14 -0.00387 0.00594 0.01828
O15 0.00155 -0.00029 0.00021
O16 -0.00052 0.00006 -0.00086
O17 0.00092 -0.00052 0.00086
O18 -0.00021 0.00020 0.00164
O19 0.00009 -0.00099 -0.00115
O20 0.00000 -0.00112 0.00234
O21 -0.02177 0.01238 -0.02540
O22 0.00556 -0.00599 -0.00498
O23 -0.00339 -0.00110 -0.00011
O24 -0.00157 0.00110 0.00022
O25 -0.00055 -0.00008 0.00231
O26 -0.00047 0.00038 0.00017
O27 -0.00211 -0.00092 0.00078
O28 0.00121 -0.00235 -0.01142
O29 0.00437 -0.00115 0.00078
O30 -0.00422 0.00955 -0.01292
O31 0.00475 -0.00663 0.00378
O32 0.00112 -0.00086 0.00033
O33 -0.00152 0.00462 0.00094
O34 0.12759 -0.05829 0.03836
O35 -0.00636 -0.00307 -0.00503
O36 -0.02236 0.00554 -0.01188
O37 -0.00139 0.00983 -0.00137
O38 0.00086 0.00406 -0.00050
O39 0.00743 -0.00512 0.00257
O40 0.00146 -0.00066 -0.00099
O41 -0.01269 0.00092 0.01523
O42 -0.00545 0.00112 0.00294

O34 moved by 0.00254 0.01478 -0.00002
V1 -0.00270 0.00001 0.00087
V2 0.00207 -0.00175 -0.00574
V3 -0.00126 -0.01234 0.00855
V4 -0.00232 -0.00194 -0.00455
V5 -0.00368 0.00166 -0.00700
V6 -0.00013 0.04058 -0.00488
V7 0.00016 0.00014 -0.00013
V8 0.00297 -0.01340 0.00085
V9 -0.01548 0.04565 -0.01446
V10 -0.00424 0.00463 -0.00087
V11 -0.00972 -0.02045 -0.00380
V12 0.00098 -0.00418 0.00517
Sn1 0.00049 0.00166 0.00572
Sn2 0.00067 0.00212 0.00078
Nb1 -0.00216 0.01864 -0.01883
Nb2 -0.00121 -0.00056 0.01701
Nb3 -0.00251 -0.00072 0.00736
Nb4 0.00955 0.00517 -0.00213
O1 -0.00191 -0.00105 -0.00084
O2 -0.00031 0.00091 -0.00400
O3 0.00231 0.00006 -0.00114
O4 0.00175 -0.00190 -0.00628
O5 -0.00117 0.00057 -0.00306
O6 0.00027 -0.00380 -0.00255
O7 -0.00230 0.00160 0.00151
O8 0.00293 0.00032 -0.00091
O9 -0.00068 0.00828 -0.00693
O10 0.00130 0.02505 -0.01705
O11 0.00146 -0.00249 0.00461
O12 0.00465 0.00324 0.00076
O13 -0.00611 -0.00754 0.00055
O14 -0.00288 0.00767 0.02414
O15 0.00060 0.00052 0.00010
O16 -0.00006 0.00151 0.00303
O17 0.00052 0.00030 0.00181
O18 -0.00073 0.00173 0.00367
O19 -0.00114 0.00138 -0.00113
O20 0.00086 -0.00336 0.00169
O21 -0.02370 0.00076 -0.00749
O22 0.00354 0.00416 0.01119
O23 -0.00250 0.00138 -0.00100
O24 0.00022 0.00725 -0.00175
O25 0.00210 -0.00270 0.00588
O26 0.00087 0.00208 0.00035
O27 -0.00330 -0.00285 -0.00010
O28 0.00415 -0.00701 -0.02643
O29 0.00319 0.00080 0.00164
O30 -0.00707 0.02016 -0.02170
O31 0.02248 0.03222 -0.00250
O32 0.00201 -0.00013 -0.00247
O33 -0.00596 0.00890 0.00417
O34 0.03457 -0.17947 0.06064
O35 0.01524 0.00688 0.01239
O36 -0.01783 -0.00396 -0.00534
O37 -0.00158 0.02494 -0.00011
O38 0.00127 0.00673 -0.00152
O39 0.00292 -0.01081 -0.01211
O40 0.00150 -0.00006 -0.00185
O41 -0.00380 -0.00783 0.00300
O42 0.00084 0.00063 0.00328

O34 moved by -0.00254 -0.01478 0.00002
V1 -0.00479 -0.00620 -0.00299
V2 0.00440 -0.00299 0.00603
V3 -0.00103 0.01317 -0.00396
V4 0.00099 -0.00295 0.00241
V5 -0.01175 0.00411 0.01065
V6 0.01066 -0.04680 0.00817
V7 -0.00001 0.00662 0.00111
V8 -0.00225 0.01244 0.00266
V9 0.00690 -0.04220 0.01044
V10 0.01396 -0.00798 0.00015
V11 0.00855 0.02955 0.00274
V12 0.00012 0.00295 -0.00373
Sn1 0.00064 -0.00201 -0.00575
Sn2 0.00130 -0.00135 -0.00017
Nb1 0.00285 -0.03071 0.01379
Nb2 -0.00331 0.01207 -0.01567
Nb3 0.00137 -0.01026 -0.01250
Nb4 -0.00618 -0.01003 -0.00192
O1 0.00275 -0.00281 0.00096
O2 -0.00027 0.00059 -0.00056
O3 0.00498 0.00209 0.00331
O4 0.00010 -0.00192 0.00400
O5 -0.00025 -0.00013 0.00332
O6 -0.00139 0.00260 -0.00020
O7 -0.00250 0.00166 0.00113
O8 0.00344 0.00373 0.00067
O9 -0.00348 -0.00489 -0.00050
O10 -0.00044 -0.01775 0.01780
O11 0.00077 0.00169 -0.00018
O12 -0.00070 -0.00275 -0.00116
O13 0.00077 0.00832 0.00167
O14 0.00198 -0.00339 -0.02426
O15 0.00376 -0.00152 0.00016
O16 -0.00026 -0.00279 -0.00291
O17 0.00240 -0.00109 -0.00063
O18 0.00112 -0.00341 -0.00395
O19 0.00147 -0.00328 -0.00062
O20 0.00059 0.00293 -0.00136
O21 0.01124 0.00397 0.00884
O22 0.00083 -0.00759 -0.01290
O23 -0.00269 -0.00224 -0.00022
O24 -0.00171 -0.00471 0.00166
O25 0.00104 0.00324 -0.00214
O26 0.00085 -0.00424 -0.00079
O27 -0.00085 0.00241 0.00193
O28 -0.00352 0.01020 0.02673
O29 -0.00062 -0.00307 -0.00032
O30 0.00568 -0.02253 0.01883
O31 -0.01406 -0.02831 0.00497
O32 0.00058 -0.00241 0.00157
O33 0.00503 -0.01032 -0.00582
O34 -0.03391 0.17281 -0.05427
O35 -0.01900 -0.00351 -0.01089
O36 0.02078 0.00730 0.00506
O37 -0.00340 -0.02165 -0.00228
O38 0.00001 -0.00194 0.00161
O39 -0.00297 0.00991 0.01417
O40 0.00011 -0.00152 0.00072
O41 0.00139 0.00590 -0.00393
O42 -0.00209 0.00300 -0.00064

O34 moved by 0.00292 0.00331 0.01434
V1 -0.00132 -0.00155 -0.01163
V2 0.00392 -0.00020 -0.02766
V3 -0.00454 0.02584 -0.01248
V4 -0.00559 -0.00617 0.00008
V5 0.00258 -0.00821 0.00552
V6 0.03305 -0.02035 0.08713
V7 0.00015 0.00953 -0.00194
V8 0.00014 0.00107 0.01332
V9 -0.01235 0.02103 0.03967
V10 -0.01123 -0.00771 0.00740
V11 -0.00299 0.00138 0.01079
V12 0.00154 0.00059 -0.00608
Sn1 -0.00207 0.00089 -0.02032
Sn2 -0.00171 0.00726 0.00932
Nb1 0.00570 -0.02275 -0.02234
Nb2 -0.00167 0.01341 -0.01996
Nb3 0.00528 -0.01639 -0.03689
Nb4 -0.01209 -0.00475 0.00832
O1 0.00018 -0.00183 0.00184
O2 0.00017 -0.00129 0.00627
O3 0.00605 -0.00072 0.00555
O4 -0.00060 -0.00182 0.01011
O5 -0.00042 -0.00156 0.00547
O6 -0.00228 0.00047 0.01167
O7 -0.00958 0.00238 0.00488
O8 -0.00010 0.00081 0.00402
O9 -0.00379 -0.00652 0.00331
O10 -0.01434 -0.04220 0.01108
O11 -0.00124 0.00264 0.00906
O12 -0.00094 -0.00119 -0.00061
O13 -0.01826 -0.00112 0.00134
O14 -0.00571 0.01320 0.05301
O15 0.00648 -0.00290 0.00076
O16 -0.00038 -0.00027 -0.01005
O17 0.00061 0.00076 -0.00008
O18 0.00120 -0.00394 -0.00818
O19 0.00350 -0.00440 0.00334
O20 0.00263 -0.00082 0.01074
O21 0.04744 -0.00913 0.01782
O22 0.00133 0.01711 0.01313
O23 -0.00245 -0.00605 0.00192
O24 0.00118 0.00737 -0.00431
O25 0.00244 0.00573 -0.00619
O26 -0.00033 -0.00212 -0.00203
O27 0.00575 0.00427 0.00701
O28 -0.00693 0.01930 0.05364
O29 0.00237 -0.00226 -0.00131
O30 0.00698 -0.01972 0.01027
O31 -0.00336 -0.00447 -0.00251
O32 0.00093 -0.00061 0.00167
O33 0.00065 -0.00175 -0.01546
O34 -0.04883 0.03172 -0.27597
O35 0.02775 0.01241 0.01290
O36 0.02527 -0.00010 0.00411
O37 -0.00113 0.01907 -0.01130
O38 0.00132 0.00180 0.00354
O39 0.00083 -0.01570 0.04874
O40 0.00083 -0.00389 0.00272
O41 -0.02623 0.00619 0.01551
O42 0.00419 -0.00176 -0.01962

O34 moved by -0.00292 -0.00331 -0.01434
V1 -0.00620 -0.00470 0.00932
V2 0.00254 -0.00444 0.02781
V3 0.00222 -0.02437 0.01676
V4 0.00423 0.00115 -0.00205
V5 -0.01795 0.01390 -0.00153
V6 -0.02107 0.00989 -0.07344
V7 0.00003 -0.00259 0.00296
V8 0.00042 -0.00167 -0.00976
V9 0.00534 -0.01901 -0.04265
V10 0.02085 0.00421 -0.00812
V11 0.00193 0.00815 -0.01159
V12 -0.00045 -0.00175 0.00724
Sn1 0.00318 -0.00130 0.02012
Sn2 0.00371 -0.00651 -0.00870
Nb1 -0.00390 0.00869 0.01605
Nb2 -0.00284 -0.00174 0.02072
Nb3 -0.00628 0.00520 0.03113
Nb4 0.01475 -0.00037 -0.01206
O1 0.00069 -0.00205 -0.00168
O2 -0.00075 0.00277 -0.01070
O3 0.00122 0.00292 -0.00329
O4 0.00241 -0.00201 -0.01216
O5 -0.00100 0.00199 -0.00504
O6 0.00115 -0.00161 -0.01420
O7 0.00473 0.00088 -0.00221
O8 0.00654 0.00326 -0.00423
O9 -0.00042 0.00968 -0.01059
O10 0.01466 0.04850 -0.01068
O11 0.00343 -0.00336 -0.00461
O12 0.00479 0.00159 0.00018
O13 0.01302 0.00205 0.00093
O14 0.00477 -0.00879 -0.05334
O15 -0.00205 0.00185 -0.00050
O16 0.00002 -0.00101 0.00983
O17 0.00233 -0.00156 0.00120
O18 -0.00077 0.00215 0.00768
O19 -0.00311 0.00242 -0.00506
O20 -0.00117 0.00048 -0.01035
O21 -0.05795 0.01334 -0.01620
O22 0.00305 -0.02018 -0.01477
O23 -0.00272 0.00504 -0.00309
O24 -0.00268 -0.00495 0.00426
O25 0.00069 -0.00500 0.00972
O26 0.00202 -0.00008 0.00157
O27 -0.00983 -0.00467 -0.00514
O28 0.00744 -0.01568 -0.05217
O29 0.00027 -0.00009 0.00262
O30 -0.00819 0.01680 -0.01247
O31 0.01096 0.00709 0.00520
O32 0.00162 -0.00191 -0.00239
O33 -0.00134 -0.00003 0.01353
O34 0.04533 -0.02980 0.27172
O35 -0.03164 -0.00924 -0.01146
O36 -0.02187 0.00356 -0.00416
O37 -0.00404 -0.01557 0.00911
O38 -0.00005 0.00284 -0.00335
O39 -0.00093 0.01575 -0.04782
O40 0.00082 0.00236 -0.00379
O41 0.02331 -0.00781 -0.01615
O42 -0.00524 0.00536 0.02187

O35 moved by 0.01500 0.00000 0.00000
V1 -0.01362 0.01329 -0.01010
V2 -0.00195 -0.00502 0.03017
V3 -0.00001 0.00087 -0.00091
V4 -0.00386 -0.00102 -0.00149
V5 -0.00484 0.00415 0.00219
V6 0.00337 0.00026 -0.01450
V7 -0.00211 0.00043 0.00520
V8 0.00467 -0.03579 0.02966
V9 0.01608 -0.01370 -0.01013
V10 0.31464 -0.06331 -0.01639
V11 0.01257 0.02964 -0.00656
V12 -0.00506 0.00512 0.00519
Sn1 0.00224 -0.00332 0.01246
Sn2 -0.00487 -0.00268 -0.00184
Nb1 -0.03279 -0.04826 -0.01140
Nb2 -0.00087 0.00260 -0.00440
Nb3 0.01013 -0.01637 -0.01744
Nb4 -0.00597 0.01016 0.02257
O1 0.00485 -0.00179 0.00119
O2 0.00063 -0.00101 -0.00261
O3 -0.00115 -0.00119 0.00078
O4 0.00071 -0.00176 -0.00021
O5 0.00225 -0.00142 -0.00135
O6 0.01442 -0.02037 0.05529
O7 0.00594 0.00181 -0.00101
O8 0.01228 0.00472 -0.00049
O9 -0.00457 0.00386 -0.00046
O10 -0.00113 0.00172 0.00167
O11 0.00092 -0.00029 0.00552
O12 -0.00017 -0.00027 -0.00042
O13 0.09372 0.01904 0.00350
O14 0.02893 -0.00586 -0.04369
O15 0.00469 -0.00068 0.00005
O16 0.00119 -0.00350 0.00662
O17 0.00360 0.00134 0.00024
O18 0.00082 -0.00130 -0.00705
O19 0.00058 -0.00105 -0.00095
O20 0.00166 -0.00002 -0.00749
O21 0.00178 0.00144 0.00099
O22 -0.00004 -0.00078 0.00037
O23 -0.00132 0.00362 -0.00414
O24 0.04000 0.07222 -0.02586
O25 0.00394 -0.00194 0.00250
O26 0.00957 0.00242 -0.00027
O27 -0.00856 0.00000 -0.00437
O28 -0.00068 0.00377 0.00671
O29 -0.01076 0.00248 -0.00070
O30 -0.00417 0.00441 -0.00036
O31 0.00559 0.00040 0.00167
O32 0.00406 -0.00670 -0.00487
O33 -0.00550 0.00620 -0.00111
O34 0.00405 0.01531 0.02779
O35 -0.52162 0.05622 0.01648
O36 -0.00236 -0.01143 -0.00348
O37 0.01662 -0.04193 0.02630
O38 0.00064 0.00014 -0.00250
O39 0.00782 0.04062 -0.00545
O40 -0.00030 0.00052 -0.00177
O41 -0.00665 -0.00347 -0.00149
O42 0.00999 -0.01254 -0.04780

O35 moved by -0.01500 0.00000 0.00000
V1 0.00592 -0.01938 0.00777
V2 0.00849 0.00031 -0.02889
V3 -0.00227 0.00004 0.00537
V4 0.00249 -0.00395 -0.00064
V5 -0.01050 0.00150 0.00148
V6 0.00723 -0.00705 0.01689
V7 0.00222 0.00635 -0.00424
V8 -0.00415 0.03503 -0.02624
V9 -0.02194 0.01377 0.00879
V10 -0.34350 0.06955 0.01939
V11 -0.01274 -0.01981 0.00560
V12 0.00615 -0.00625 -0.00392
Sn1 -0.00099 0.00301 -0.01249
Sn2 0.00654 0.00322 0.00250
Nb1 0.03966 0.03761 0.00843
Nb2 -0.00382 0.00874 0.00556
Nb3 -0.01142 0.00534 0.01150
Nb4 0.00911 -0.01480 -0.02617
O1 -0.00387 -0.00212 -0.00106
O2 -0.00119 0.00249 -0.00188
O3 0.00841 0.00336 0.00145
O4 0.00113 -0.00205 -0.00197
O5 -0.00363 0.00188 0.00163
O6 -0.01495 0.01912 -0.05815
O7 -0.01046 0.00142 0.00356
O8 -0.00576 -0.00055 0.00025
O9 0.00059 -0.00027 -0.00660
O10 0.00190 0.00561 -0.00117
O11 0.00132 -0.00050 -0.00104
O12 0.00412 0.00075 0.00003
O13 -0.09808 -0.01708 -0.00106
O14 -0.02878 0.00981 0.04146
O15 -0.00030 -0.00034 0.00022
O16 -0.00155 0.00217 -0.00651
O17 -0.00065 -0.00210 0.00093
O18 -0.00041 -0.00039 0.00679
O19 -0.00024 -0.00085 -0.00076
O20 -0.00022 -0.00034 0.00769
O21 -0.01387 0.00307 0.00051
O22 0.00429 -0.00264 -0.00219
O23 -0.00383 -0.00447 0.00289
O24 -0.04194 -0.07092 0.02602
O25 -0.00075 0.00251 0.00121
O26 -0.00787 -0.00472 -0.00021
O27 0.00427 -0.00042 0.00630
O28 0.00123 -0.00030 -0.00611
O29 0.01299 -0.00437 0.00186
O30 0.00284 -0.00706 -0.00231
O31 0.00225 0.00270 0.00091
O32 -0.00154 0.00418 0.00405
O33 0.00470 -0.00781 -0.00068
O34 -0.00522 -0.01791 -0.02479
O35 0.54652 -0.06254 -0.01893
O36 0.00580 0.01444 0.00313
O37 -0.02133 0.04363 -0.02731
O38 0.00059 0.00440 0.00260
O39 -0.00825 -0.04040 0.00723
O40 0.00190 -0.00207 0.00064
O41 0.00395 0.00160 0.00070
O42 -0.01057 0.01586 0.05005

O35 moved by 0.00254 0.01478 -0.00002
V1 -0.00436 -0.00333 -0.00070
V2 0.00352 -0.00138 0.00293
V3 -0.00120 0.00118 0.00205
V4 -0.00078 -0.00354 -0.00088
V5 -0.00726 0.00248 0.00182
V6 0.00503 -0.00064 -0.00445
V7 -0.00010 0.00292 0.00158
V8 -0.00162 -0.01010 0.00762
V9 -0.00336 -0.00934 -0.00729
V10 -0.03239 0.05190 0.00205
V11 0.00214 0.00306 0.00015
V12 0.00048 -0.00321 -0.00160
Sn1 0.00102 -0.00126 0.00570
Sn2 0.00301 -0.00089 -0.00054
Nb1 0.02628 0.00291 -0.00095
Nb2 -0.00345 0.00065 0.00095
Nb3 -0.00029 -0.00328 -0.00669
Nb4 0.00072 -0.00055 0.00022
O1 0.00104 -0.00175 0.00024
O2 -0.00040 0.00101 -0.00246
O3 0.00311 0.00228 0.00081
O4 0.00091 -0.00161 -0.00068
O5 -0.00070 0.00151 -0.00097
O6 -0.00708 -0.00383 -0.00060
O7 -0.00174 0.00138 0.00097
O8 0.00401 0.00206 -0.00076
O9 0.00111 0.00635 0.00249
O10 -0.00021 0.00175 0.00075
O11 0.00134 -0.00073 0.00251
O12 0.00175 0.00033 -0.00031
O13 0.01571 0.00317 0.00106
O14 0.00018 -0.00165 -0.00701
O15 0.00244 -0.00057 0.00005
O16 -0.00041 -0.00034 -0.00114
O17 0.00159 0.00008 0.00053
O18 0.00014 -0.00095 -0.00155
O19 0.00015 -0.00078 -0.00111
O20 0.00078 -0.00010 -0.00054
O21 -0.00447 0.00188 0.00092
O22 0.00207 -0.00119 -0.00052
O23 -0.00236 -0.00012 -0.00101
O24 0.02461 0.00316 -0.00608
O25 0.00160 0.00021 0.00283
O26 0.00228 0.00154 0.00009
O27 -0.00337 -0.00133 -0.00002
O28 0.00004 0.00222 0.00212
O29 -0.00053 0.00637 -0.00366
O30 -0.00143 0.00155 -0.00299
O31 0.00677 0.00507 0.00249
O32 -0.00052 0.00189 0.00168
O33 -0.00146 0.00291 -0.00036
O34 0.00511 0.00589 0.01512
O35 -0.03562 -0.10404 0.00007
O36 -0.00731 0.01569 0.00386
O37 -0.00826 -0.00290 -0.00114
O38 0.00038 0.00128 0.00048
O39 0.01396 0.02696 -0.00438
O40 0.00145 0.00105 -0.00084
O41 -0.00191 -0.00092 -0.00017
O42 -0.00211 -0.00234 -0.00266

O35 moved by -0.00254 -0.01478 0.00002
V1 -0.00317 -0.00280 -0.00154
V2 0.00295 -0.00334 -0.00266
V3 -0.00110 -0.00021 0.00250
V4 -0.00057 -0.00143 -0.00125
V5 -0.00809 0.00314 0.00191
V6 0.00553 -0.00619 0.00690
V7 0.00024 0.00389 -0.00060
V8 0.00233 0.00918 -0.00405
V9 -0.00292 0.00925 0.00587
V10 0.04574 -0.05639 -0.00292
V11 -0.00324 0.00616 -0.00109
V12 0.00058 0.00202 0.00299
Sn1 0.00012 0.00091 -0.00574
Sn2 -0.00109 0.00172 0.00123
Nb1 -0.02629 -0.01531 -0.00275
Nb2 -0.00106 0.01092 0.00020
Nb3 -0.00076 -0.00785 0.00123
Nb4 0.00256 -0.00424 -0.00409
O1 -0.00017 -0.00212 -0.00010
O2 -0.00016 0.00048 -0.00205
O3 0.00417 -0.00013 0.00139
O4 0.00094 -0.00223 -0.00157
O5 -0.00071 -0.00109 0.00128
O6 0.00600 0.00249 -0.00184
O7 -0.00307 0.00189 0.00168
O8 0.00240 0.00201 0.00055
O9 -0.00535 -0.00308 -0.00998
O10 0.00101 0.00557 -0.00025
O11 0.00087 -0.00002 0.00196
O12 0.00219 0.00014 -0.00009
O13 -0.02092 -0.00265 0.00100
O14 -0.00109 0.00606 0.00691
O15 0.00195 -0.00045 0.00021
O16 0.00007 -0.00092 0.00113
O17 0.00134 -0.00085 0.00066
O18 0.00027 -0.00076 0.00120
O19 0.00019 -0.00112 -0.00062
O20 0.00068 -0.00031 0.00090
O21 -0.00767 0.00263 0.00057
O22 0.00221 -0.00223 -0.00135
O23 -0.00282 -0.00079 -0.00020
O24 -0.02658 -0.00056 0.00605
O25 0.00154 0.00039 0.00085
O26 -0.00058 -0.00370 -0.00054
O27 -0.00077 0.00091 0.00187
O28 0.00051 0.00124 -0.00155
O29 0.00308 -0.00891 0.00517
O30 0.00012 -0.00416 0.00038
O31 0.00115 -0.00190 0.00012
O32 0.00317 -0.00453 -0.00256
O33 0.00064 -0.00447 -0.00144
O34 -0.00588 -0.00851 -0.01213
O35 0.02841 0.10830 0.00163
O36 0.01011 -0.01175 -0.00393
O37 0.00317 0.00655 -0.00113
O38 0.00091 0.00348 -0.00036
O39 -0.01352 -0.02662 0.00613
O40 0.00017 -0.00262 -0.00028
O41 -0.00072 -0.00090 -0.00058
O42 0.00100 0.00584 0.00485

O35 moved by 0.00292 0.00331 0.01434
V1 -0.00686 0.00492 -0.00724
V2 0.00394 -0.00333 0.00080
V3 -0.00120 0.00169 -0.00128
V4 -0.00117 -0.00280 -0.00314
V5 -0.00735 0.00155 -0.00002
V6 0.00492 -0.00073 -0.00943
V7 0.00025 0.00502 -0.00104
V8 0.00126 -0.00627 0.00882
V9 -0.00158 -0.00575 0.00327
V10 0.01174 0.00452 0.02470
V11 0.00327 0.01009 0.00033
V12 0.00005 -0.00095 0.00021
Sn1 0.00160 0.00164 0.00054
Sn2 0.00125 -0.00031 0.00282
Nb1 0.01529 -0.00860 0.01598
Nb2 -0.00387 0.00071 0.00051
Nb3 -0.00015 -0.00873 -0.01619
Nb4 0.00304 -0.00528 -0.00912
O1 0.00191 -0.00196 0.00035
O2 0.00046 -0.00089 0.00054
O3 0.00231 0.00029 0.00143
O4 0.00070 -0.00110 0.00120
O5 -0.00026 -0.00022 -0.00117
O6 0.02242 -0.01456 0.02100
O7 -0.00066 0.00175 0.00164
O8 0.00619 0.00208 0.00060
O9 0.00188 0.00958 0.00390
O10 -0.00013 0.00094 0.00179
O11 0.00126 -0.00079 0.00499
O12 0.00181 0.00024 0.00010
O13 0.01786 0.00362 0.00322
O14 -0.00511 -0.00134 -0.01001
O15 0.00265 -0.00066 0.00040
O16 0.00005 -0.00118 0.00176
O17 0.00203 0.00011 0.00090
O18 0.00030 -0.00119 -0.00199
O19 0.00036 -0.00143 0.00066
O20 0.00022 0.00014 0.00217
O21 -0.00633 0.00205 0.00159
O22 0.00180 -0.00089 0.00017
O23 -0.00319 -0.00296 0.00069
O24 0.00988 0.01213 -0.00797
O25 0.00142 0.00166 0.00246
O26 0.00238 -0.00052 -0.00060
O27 -0.00389 -0.00062 0.00401
O28 -0.00059 0.00378 0.00734
O29 -0.00046 -0.00300 0.00084
O30 -0.00168 0.00136 -0.00451
O31 0.00427 0.00114 0.00035
O32 0.00076 -0.00050 -0.00123
O33 -0.00124 0.00058 -0.00118
O34 0.00725 0.01343 0.01739
O35 -0.07707 -0.01634 -0.07622
O36 -0.00230 0.00645 -0.00164
O37 0.00786 -0.01098 0.00386
O38 0.00048 0.00194 0.00018
O39 -0.00070 0.00109 -0.00541
O40 0.00062 -0.00022 -0.00050
O41 0.00029 0.00110 0.00061
O42 -0.02030 0.00850 0.01582

O35 moved by -0.00292 -0.00331 -0.01434
V1 -0.00065 -0.01116 0.00506
V2 0.00251 -0.00135 -0.00047
V3 -0.00111 -0.00070 0.00583
V4 -0.00019 -0.00220 0.00104
V5 -0.00798 0.00404 0.00380
V6 0.00565 -0.00605 0.01185
V7 -0.00010 0.00181 0.00207
V8 -0.00061 0.00525 -0.00514
V9 -0.00471 0.00561 -0.00453
V10 0.00168 -0.00853 -0.02517
V11 -0.00433 -0.00081 -0.00128
V12 0.00104 -0.00022 0.00111
Sn1 -0.00048 -0.00204 -0.00066
Sn2 0.00066 0.00113 -0.00212
Nb1 -0.01583 -0.00330 -0.02034
Nb2 -0.00064 0.01089 0.00059
Nb3 -0.00087 -0.00235 0.01078
Nb4 0.00027 0.00043 0.00519
O1 -0.00106 -0.00191 -0.00021
O2 -0.00105 0.00240 -0.00506
O3 0.00499 0.00188 0.00077
O4 0.00115 -0.00274 -0.00345
O5 -0.00117 0.00064 0.00152
O6 -0.02404 0.01371 -0.02383
O7 -0.00414 0.00152 0.00100
O8 0.00018 0.00200 -0.00080
O9 -0.00619 -0.00652 -0.01145
O10 0.00092 0.00636 -0.00129
O11 0.00095 0.00005 -0.00053
O12 0.00212 0.00023 -0.00050
O13 -0.02289 -0.00317 -0.00118
O14 0.00436 0.00576 0.00991
O15 0.00175 -0.00037 -0.00014
O16 -0.00040 -0.00008 -0.00180
O17 0.00089 -0.00088 0.00027
O18 0.00011 -0.00055 0.00159
O19 -0.00002 -0.00046 -0.00240
O20 0.00123 -0.00053 -0.00184
O21 -0.00582 0.00246 -0.00010
O22 0.00248 -0.00252 -0.00205
O23 -0.00200 0.00202 -0.00189
O24 -0.01123 -0.00932 0.00783
O25 0.00171 -0.00104 0.00117
O26 -0.00066 -0.00164 0.00014
O27 -0.00021 0.00023 -0.00233
O28 0.00114 -0.00032 -0.00678
O29 0.00307 0.00072 0.00047
O30 0.00037 -0.00400 0.00195
O31 0.00364 0.00200 0.00224
O32 0.00182 -0.00205 0.00040
O33 0.00041 -0.00210 -0.00067
O34 -0.00788 -0.01568 -0.01425
O35 0.07041 0.02023 0.07819
O36 0.00539 -0.00302 0.00138
O37 -0.01272 0.01436 -0.00616
O38 0.00080 0.00276 -0.00004
O39 0.00057 -0.00181 0.00747
O40 0.00101 -0.00136 -0.00060
O41 -0.00289 -0.00289 -0.00137
O42 0.01862 -0.00483 -0.01313

O36 moved by 0.01500 0.00000 0.00000
V1 -0.00301 -0.00475 -0.01276
V2 0.00248 -0.00216 0.00160
V3 -0.00257 0.00288 -0.00037
V4 -0.00633 0.00733 0.00406
V5 -0.00667 0.00574 -0.00674
V6 0.00264 0.00191 -0.01942
V7 -0.00147 0.00192 -0.00125
V8 0.02056 -0.01905 0.01013
V9 0.12019 0.04559 0.02361
V10 0.01821 -0.04624 -0.00038
V11 -0.01036 -0.01209 -0.00205
V12 -0.00301 0.01115 -0.00159
Sn1 0.00062 -0.00219 0.01220
Sn2 0.06624 -0.01934 -0.00665
Nb1 -0.02775 0.00866 -0.00373
Nb2 0.00346 0.00218 0.01653
Nb3 0.00359 -0.01008 -0.00797
Nb4 0.00172 -0.00738 0.01319
O1 -0.00595 -0.00179 -0.00009
O2 -0.00031 -0.00028 0.00023
O3 -0.00165 -0.00121 0.00107
O4 0.00126 -0.00241 -0.00210
O5 0.01505 -0.01347 0.02117
O6 -0.00086 0.00671 0.01213
O7 -0.00302 0.00203 0.00172
O8 0.00751 0.00234 -0.00038
O9 -0.00164 0.00583 -0.00472
O10 -0.00071 -0.00027 0.00199
O11 0.00014 0.00027 0.00541
O12 0.00153 0.00071 0.00063
O13 0.05691 0.03519 0.00405
O14 0.00080 0.00132 -0.00035
O15 0.00444 -0.00084 0.00049
O16 0.00173 -0.00141 0.00442
O17 -0.00130 -0.00132 0.00100
O18 -0.00152 0.00128 0.00083
O19 0.00203 -0.00300 -0.00167
O20 0.00130 -0.00001 -0.00332
O21 0.00276 0.00141 0.00239
O22 0.00427 -0.00150 0.00075
O23 -0.00145 0.00366 -0.00293
O24 0.00407 0.01842 -0.00646
O25 0.01261 -0.00417 -0.02485
O26 -0.00117 -0.01635 -0.00595
O27 -0.00258 -0.00188 -0.00035
O28 -0.00053 0.00355 0.00572
O29 0.00112 0.00167 0.00039
O30 -0.00583 0.02585 -0.02213
O31 0.04716 0.02230 0.00547
O32 0.00280 -0.00234 -0.00481
O33 -0.00838 0.02113 0.01572
O34 0.02337 -0.02532 0.02698
O35 -0.00595 -0.00632 -0.00043
O36 -0.36245 -0.02807 -0.00704
O37 0.00084 0.00494 -0.00304
O38 0.00059 0.00169 0.00118
O39 0.03569 -0.02172 -0.02277
O40 0.00533 0.00041 -0.00107
O41 -0.00692 -0.00242 -0.00008
O42 0.00035 0.01136 -0.01754

O36 moved by -0.01500 0.00000 0.00000
V1 -0.00463 -0.00145 0.01048
V2 0.00399 -0.00256 -0.00132
V3 0.00026 -0.00187 0.00488
V4 0.00493 -0.01226 -0.00614
V5 -0.00864 -0.00008 0.01038
V6 0.00795 -0.00867 0.02158
V7 0.00161 0.00487 0.00227
V8 -0.01964 0.01800 -0.00640
V9 -0.11373 -0.03856 -0.02153
V10 -0.00968 0.04181 -0.00021
V11 0.00910 0.02112 0.00105
V12 0.00409 -0.01236 0.00294
Sn1 0.00061 0.00178 -0.01217
Sn2 -0.07640 0.02548 0.00931
Nb1 0.02805 -0.01997 -0.00007
Nb2 -0.00792 0.00945 -0.01529
Nb3 -0.00462 -0.00104 0.00249
Nb4 0.00146 0.00254 -0.01687
O1 0.00681 -0.00208 0.00022
O2 -0.00026 0.00178 -0.00475
O3 0.00889 0.00330 0.00125
O4 0.00058 -0.00143 -0.00015
O5 -0.01656 0.01404 -0.02117
O6 -0.00012 -0.00784 -0.01462
O7 -0.00179 0.00124 0.00094
O8 -0.00105 0.00173 0.00014
O9 -0.00255 -0.00251 -0.00264
O10 0.00149 0.00751 -0.00146
O11 0.00207 -0.00103 -0.00093
O12 0.00239 -0.00023 -0.00103
O13 -0.06311 -0.03534 -0.00191
O14 -0.00170 0.00304 0.00021
O15 -0.00004 -0.00018 -0.00023
O16 -0.00205 0.00014 -0.00440
O17 0.00422 0.00055 0.00017
O18 0.00191 -0.00298 -0.00123
O19 -0.00169 0.00109 -0.00006
O20 0.00015 -0.00039 0.00366
O21 -0.01480 0.00309 -0.00088
O22 0.00002 -0.00191 -0.00258
O23 -0.00373 -0.00454 0.00170
O24 -0.00544 -0.01549 0.00619
O25 -0.00936 0.00476 0.02871
O26 0.00299 0.01413 0.00545
O27 -0.00157 0.00144 0.00219
O28 0.00107 -0.00007 -0.00511
O29 0.00143 -0.00393 0.00093
O30 0.00421 -0.02824 0.01926
O31 -0.03813 -0.01878 -0.00282
O32 -0.00022 -0.00019 0.00397
O33 0.00719 -0.02249 -0.01731
O34 -0.02393 0.02193 -0.02366
O35 0.00221 0.00995 0.00220
O36 0.36450 0.02029 0.00195
O37 -0.00592 -0.00141 0.00075
O38 0.00070 0.00307 -0.00107
O39 -0.03489 0.02066 0.02396
O40 -0.00371 -0.00197 -0.00005
O41 0.00423 0.00060 -0.00071
O42 -0.00127 -0.00752 0.01960

O36 moved by 0.00254 0.01478 -0.00002
V1 -0.00628 0.00562 -0.00523
V2 0.00178 -0.00392 -0.00116
V3 -0.00210 -0.00082 0.00269
V4 -0.00220 0.00078 -0.00189
V5 -0.00826 0.00701 -0.00680
V6 0.00531 -0.00238 -0.00233
V7 -0.00228 -0.00105 -0.00054
V8 0.00467 -0.03458 0.00838
V9 0.06743 0.05316 0.01601
V10 -0.02274 -0.05590 0.00762
V11 -0.00405 -0.00932 -0.00197
V12 0.00102 -0.00212 0.00417
Sn1 0.00141 0.00256 0.00323
Sn2 -0.04064 0.03707 0.00766
Nb1 -0.00317 -0.00249 -0.00226
Nb2 0.00120 -0.00202 0.01983
Nb3 0.00240 -0.01153 -0.00830
Nb4 -0.00227 0.00613 0.01820
O1 -0.00354 -0.00061 -0.00051
O2 0.00001 -0.00003 -0.00291
O3 0.00159 -0.00249 -0.00070
O4 0.00133 -0.00231 -0.00365
O5 -0.00114 -0.00288 -0.00221
O6 0.00415 0.00596 0.02083
O7 -0.00175 0.00217 0.00200
O8 0.00491 0.00090 -0.00019
O9 -0.00091 0.00952 -0.00551
O10 0.00014 0.00492 -0.00026
O11 0.00099 -0.00143 0.00471
O12 0.00217 0.00095 0.00061
O13 0.03215 0.01221 0.00125
O14 -0.00077 0.00252 0.00332
O15 0.00364 -0.00041 0.00048
O16 0.00039 -0.00045 0.00273
O17 0.00041 -0.00019 0.00167
O18 -0.00064 0.00311 0.00354
O19 0.00067 -0.00149 -0.00098
O20 0.00181 -0.00204 -0.00117
O21 -0.00244 0.00180 0.00070
O22 0.00333 -0.00274 0.00027
O23 -0.00102 0.00624 -0.00416
O24 0.01246 0.03923 -0.01635
O25 0.00364 -0.00533 0.00139
O26 0.00260 0.01094 0.00193
O27 -0.00254 -0.00077 0.00130
O28 -0.00003 0.00241 0.00237
O29 0.00231 0.00178 0.00020
O30 0.00809 0.03521 -0.02470
O31 0.02237 0.01402 0.00401
O32 0.00166 -0.00084 -0.00226
O33 -0.00023 0.02235 0.01894
O34 -0.00018 -0.01033 0.00558
O35 -0.01492 0.01606 0.00439
O36 -0.08566 -0.16183 -0.01755
O37 -0.00046 0.01034 -0.00511
O38 0.00124 0.00544 -0.00111
O39 0.00578 -0.01309 -0.00625
O40 0.00208 -0.00080 -0.00187
O41 -0.00589 -0.00449 -0.00126
O42 0.01098 0.02031 -0.04074

O36 moved by -0.00254 -0.01478 0.00002
V1 -0.00120 -0.01201 0.00296
V2 0.00473 -0.00078 0.00138
V3 -0.00021 0.00181 0.00186
V4 0.00083 -0.00567 -0.00013
V5 -0.00709 -0.00136 0.01057
V6 0.00526 -0.00452 0.00496
V7 0.00247 0.00796 0.00148
V8 -0.00393 0.03410 -0.00495
V9 -0.06874 -0.05308 -0.01630
V10 0.03223 0.05054 -0.00907
V11 0.00286 0.01869 0.00102
V12 0.00009 0.00106 -0.00288
Sn1 -0.00028 -0.00299 -0.00340
Sn2 0.04177 -0.03694 -0.00696
Nb1 0.00305 -0.00941 -0.00158
Nb2 -0.00563 0.01372 -0.01853
Nb3 -0.00352 0.00049 0.00307
Nb4 0.00562 -0.01127 -0.02232
O1 0.00431 -0.00327 0.00063
O2 -0.00058 0.00152 -0.00156
O3 0.00570 0.00462 0.00298
O4 0.00052 -0.00153 0.00139
O5 -0.00018 0.00322 0.00272
O6 -0.00538 -0.00712 -0.02398
O7 -0.00312 0.00109 0.00065
O8 0.00145 0.00318 -0.00001
O9 -0.00327 -0.00620 -0.00190
O10 0.00068 0.00243 0.00075
O11 0.00120 0.00071 -0.00028
O12 0.00179 -0.00048 -0.00099
O13 -0.03761 -0.01134 0.00091
O14 -0.00013 0.00190 -0.00336
O15 0.00072 -0.00061 -0.00022
O16 -0.00073 -0.00082 -0.00276
O17 0.00248 -0.00063 -0.00050
O18 0.00104 -0.00484 -0.00387
O19 -0.00033 -0.00043 -0.00076
O20 -0.00038 0.00167 0.00155
O21 -0.00978 0.00273 0.00078
O22 0.00100 -0.00070 -0.00219
O23 -0.00418 -0.00726 0.00302
O24 -0.01431 -0.03760 0.01667
O25 -0.00037 0.00595 0.00190
O26 -0.00111 -0.01324 -0.00240
O27 -0.00156 0.00037 0.00054
O28 0.00059 0.00101 -0.00191
O29 0.00038 -0.00411 0.00114
O30 -0.00899 -0.03702 0.02164
O31 -0.01456 -0.01085 -0.00141
O32 0.00093 -0.00172 0.00141
O33 -0.00046 -0.02379 -0.02037
O34 -0.00087 0.00765 -0.00299
O35 0.01193 -0.01299 -0.00278
O36 0.08507 0.16834 0.01653
O37 -0.00464 -0.00673 0.00281
O38 0.00004 -0.00074 0.00126
O39 -0.00601 0.01250 0.00825
O40 -0.00044 -0.00081 0.00077
O41 0.00334 0.00273 0.00049
O42 -0.01247 -0.01712 0.04433

O36 moved by 0.00292 0.00331 0.01434
V1 -0.00847 -0.00114 -0.01332
V2 0.00247 -0.00211 -0.00306
V3 -0.00224 0.00034 -0.00103
V4 -0.00056 -0.00431 -0.00567
V5 -0.00857 0.00386 -0.00847
V6 0.00441 0.00085 -0.01017
V7 -0.00057 0.00328 -0.00363
V8 0.00754 -0.02162 0.01478
V9 0.05582 0.02946 0.03475
V10 -0.00768 -0.03862 0.02163
V11 -0.00427 -0.00574 0.00147
V12 -0.00132 0.00624 -0.00126
Sn1 0.00258 -0.00033 -0.00108
Sn2 -0.02014 0.01726 0.01674
Nb1 -0.00441 -0.00478 0.00514
Nb2 0.00064 0.00812 0.00534
Nb3 0.00218 -0.01007 -0.01299
Nb4 0.00182 0.00239 -0.00225
O1 -0.00150 -0.00212 0.00036
O2 0.00051 -0.00105 0.00213
O3 0.00083 -0.00384 0.00788
O4 0.00067 -0.00155 0.00101
O5 0.01003 -0.00908 0.00994
O6 0.00512 0.01404 0.01973
O7 -0.00136 0.00209 0.00245
O8 0.00619 0.00247 0.00096
O9 -0.00229 0.00279 -0.00306
O10 -0.00023 0.00121 0.00144
O11 0.00081 -0.00044 0.00718
O12 0.00278 0.00140 0.00094
O13 0.01822 0.00987 -0.00333
O14 -0.00033 0.00209 0.00011
O15 0.00301 -0.00054 0.00061
O16 -0.00001 0.00026 0.00101
O17 0.00132 0.00076 0.00207
O18 -0.00069 0.00066 0.00053
O19 0.00000 -0.00081 0.00161
O20 0.00125 -0.00150 0.00321
O21 -0.00397 0.00149 0.00181
O22 0.00282 -0.00180 0.00086
O23 -0.00268 -0.00125 0.00017
O24 0.00725 0.02296 -0.00969
O25 -0.00463 0.00115 0.01004
O26 0.00054 0.00063 -0.00270
O27 -0.00268 -0.00013 0.00167
O28 -0.00024 0.00358 0.00694
O29 0.00217 0.00077 -0.00039
O30 -0.00325 0.00504 -0.01395
O31 0.02045 0.01151 0.00253
O32 0.00209 -0.00196 -0.00357
O33 0.00176 0.02694 0.01464
O34 0.01451 -0.01414 0.00975
O35 -0.00849 0.00803 -0.00038
O36 -0.08014 -0.05484 -0.10026
O37 -0.00076 0.00747 -0.00464
O38 0.00050 0.00134 0.00130
O39 -0.00496 -0.00393 -0.00666
O40 0.00234 -0.00098 -0.00013
O41 -0.00244 -0.00220 0.00101
O42 -0.00373 -0.00945 -0.00202

O36 moved by -0.00292 -0.00331 -0.01434
V1 0.00105 -0.00517 0.01118
V2 0.00404 -0.00259 0.00324
V3 -0.00008 0.00063 0.00557
V4 -0.00081 -0.00067 0.00357
V5 -0.00677 0.00177 0.01216
V6 0.00613 -0.00769 0.01262
V7 0.00073 0.00354 0.00462
V8 -0.00677 0.02080 -0.01115
V9 -0.05946 -0.02876 -0.03671
V10 0.01725 0.03483 -0.02248
V11 0.00307 0.01495 -0.00241
V12 0.00243 -0.00742 0.00259
Sn1 -0.00149 -0.00006 0.00089
Sn2 0.02261 -0.01699 -0.01635
Nb1 0.00447 -0.00704 -0.00883
Nb2 -0.00519 0.00347 -0.00432
Nb3 -0.00330 -0.00092 0.00770
Nb4 0.00147 -0.00725 -0.00163
O1 0.00236 -0.00176 -0.00023
O2 -0.00109 0.00256 -0.00665
O3 0.00652 0.00613 -0.00587
O4 0.00118 -0.00228 -0.00325
O5 -0.01159 0.00963 -0.00967
O6 -0.00646 -0.01566 -0.02299
O7 -0.00351 0.00117 0.00019
O8 0.00016 0.00159 -0.00118
O9 -0.00190 0.00046 -0.00429
O10 0.00104 0.00611 -0.00094
O11 0.00140 -0.00032 -0.00273
O12 0.00117 -0.00090 -0.00133
O13 -0.02336 -0.00907 0.00556
O14 -0.00058 0.00234 -0.00013
O15 0.00137 -0.00048 -0.00034
O16 -0.00033 -0.00151 -0.00104
O17 0.00161 -0.00154 -0.00092
O18 0.00109 -0.00237 -0.00090
O19 0.00034 -0.00110 -0.00336
O20 0.00019 0.00111 -0.00284
O21 -0.00816 0.00302 -0.00031
O22 0.00148 -0.00161 -0.00271
O23 -0.00250 0.00034 -0.00138
O24 -0.00884 -0.02063 0.00962
O25 0.00762 -0.00051 -0.00627
O26 0.00109 -0.00289 0.00220
O27 -0.00141 -0.00029 0.00018
O28 0.00079 -0.00014 -0.00644
O29 0.00048 -0.00306 0.00171
O30 0.00181 -0.00795 0.01140
O31 -0.01240 -0.00822 0.00012
O32 0.00048 -0.00058 0.00274
O33 -0.00239 -0.02793 -0.01616
O34 -0.01523 0.01115 -0.00702
O35 0.00508 -0.00455 0.00215
O36 0.08028 0.05848 0.10139
O37 -0.00432 -0.00381 0.00230
O38 0.00079 0.00339 -0.00117
O39 0.00475 0.00344 0.00876
O40 -0.00073 -0.00062 -0.00097
O41 -0.00019 0.00039 -0.00176
O42 0.00254 0.01307 0.00433

O37 moved by 0.01500 0.00000 0.00000
V1 -0.00488 -0.00465 -0.00083
V2 0.00410 -0.00099 0.01043
V3 -0.00180 0.00401 0.00710
V4 0.00208 -0.00770 0.00223
V5 -0.00864 0.00154 0.00329
V6 0.01139 -0.00308 -0.00079
V7 0.00017 0.00458 -0.00016
V8 -0.01748 0.00368 -0.00005
V9 -0.01154 -0.00788 -0.00568
V10 -0.01094 -0.00519 -0.00059
V11 0.07014 0.07164 -0.01365
V12 0.00210 -0.00111 -0.00401
Sn1 0.00122 -0.00170 0.00343
Sn2 0.00688 -0.00467 -0.00147
Nb1 0.01681 -0.04722 0.02819
Nb2 -0.00301 0.00639 0.00008
Nb3 -0.00055 -0.00528 -0.00208
Nb4 -0.00005 -0.00347 -0.00279
O1 0.00042 -0.00248 0.00003
O2 -0.00041 0.00126 -0.00245
O3 0.00345 0.00185 0.00085
O4 0.00112 -0.00286 -0.00296
O5 -0.00157 0.00170 0.00044
O6 0.00034 -0.00071 -0.00109
O7 -0.00108 0.00162 0.00037
O8 0.00451 0.00351 -0.00086
O9 -0.00206 0.00070 -0.00358
O10 0.00016 -0.00134 -0.00391
O11 0.00104 0.00020 0.00127
O12 0.00257 0.00014 -0.00079
O13 0.00258 0.01081 -0.00204
O14 0.00023 0.00127 -0.01715
O15 0.00108 -0.00092 -0.00026
O16 -0.00610 0.00147 -0.01399
O17 0.00071 -0.00053 0.00013
O18 0.00630 -0.00444 0.00062
O19 -0.00002 -0.00049 -0.00248
O20 0.00021 0.00177 -0.00214
O21 -0.00806 0.00547 0.00394
O22 0.00302 -0.00076 -0.00159
O23 -0.00258 -0.00118 -0.00036
O24 0.01535 0.00385 -0.00240
O25 0.00072 0.00153 0.00214
O26 0.00270 -0.01537 -0.00055
O27 -0.00378 0.00004 -0.00020
O28 0.00018 0.00150 -0.00032
O29 0.03595 0.01340 -0.00049
O30 0.00065 -0.00068 0.00065
O31 0.00799 0.02487 0.01002
O32 -0.00088 0.00536 0.00994
O33 0.00211 0.00075 -0.00066
O34 -0.00161 -0.00030 0.00280
O35 0.01721 -0.00721 0.00971
O36 0.00498 0.00327 0.00071
O37 -0.14008 -0.06019 -0.00594
O38 -0.00033 -0.00081 0.00082
O39 -0.00376 0.01342 -0.00150
O40 0.00146 0.00031 -0.00075
O41 -0.00120 -0.00014 -0.00025
O42 0.00044 0.00148 0.00162

O37 moved by -0.01500 0.00000 0.00000
V1 -0.00259 -0.00156 -0.00136
V2 0.00238 -0.00369 -0.01038
V3 -0.00052 -0.00312 -0.00258
V4 -0.00344 0.00276 -0.00439
V5 -0.00673 0.00409 0.00035
V6 -0.00080 -0.00372 0.00336
V7 -0.00002 0.00225 0.00107
V8 0.01838 -0.00442 0.00375
V9 0.00514 0.00793 0.00450
V10 0.02046 0.00171 0.00000
V11 -0.07095 -0.06501 0.01288
V12 -0.00096 -0.00014 0.00530
Sn1 -0.00012 0.00134 -0.00364
Sn2 -0.00494 0.00545 0.00220
Nb1 -0.01633 0.03415 -0.03108
Nb2 -0.00150 0.00518 0.00112
Nb3 -0.00055 -0.00577 -0.00329
Nb4 0.00338 -0.00140 -0.00127
O1 0.00039 -0.00138 0.00010
O2 -0.00017 0.00023 -0.00202
O3 0.00386 0.00031 0.00136
O4 0.00073 -0.00096 0.00073
O5 0.00013 -0.00126 -0.00014
O6 -0.00147 -0.00045 -0.00161
O7 -0.00377 0.00165 0.00229
O8 0.00183 0.00053 0.00065
O9 -0.00212 0.00261 -0.00380
O10 0.00068 0.00870 0.00441
O11 0.00118 -0.00098 0.00320
O12 0.00140 0.00035 0.00041
O13 -0.00793 -0.01010 0.00409
O14 -0.00121 0.00322 0.01735
O15 0.00330 -0.00009 0.00054
O16 0.00583 -0.00263 0.01408
O17 0.00222 -0.00025 0.00104
O18 -0.00573 0.00263 -0.00083
O19 0.00036 -0.00141 0.00077
O20 0.00124 -0.00219 0.00256
O21 -0.00416 -0.00095 -0.00244
O22 0.00127 -0.00267 -0.00025
O23 -0.00261 0.00025 -0.00082
O24 -0.01647 -0.00118 0.00210
O25 0.00241 -0.00092 0.00156
O26 -0.00107 0.01293 0.00002
O27 -0.00032 -0.00045 0.00207
O28 0.00037 0.00195 0.00085
O29 -0.03466 -0.01641 0.00196
O30 -0.00196 -0.00198 -0.00331
O31 -0.00025 -0.02186 -0.00748
O32 0.00352 -0.00782 -0.01069
O33 -0.00293 -0.00243 -0.00114
O34 0.00074 -0.00254 -0.00018
O35 -0.02076 0.01089 -0.00829
O36 -0.00176 0.00018 -0.00094
O37 0.13500 0.06865 0.00235
O38 0.00162 0.00556 -0.00067
O39 0.00387 -0.01429 0.00362
O40 0.00017 -0.00190 -0.00035
O41 -0.00140 -0.00167 -0.00051
O42 -0.00168 0.00215 0.00089

O37 moved by 0.00254 0.01478 -0.00002
V1 -0.00670 -0.01349 0.00263
V2 0.00641 0.00142 0.04188
V3 -0.00563 0.01931 0.01946
V4 0.01001 -0.02822 0.01537
V5 -0.00948 -0.00353 0.01023
V6 0.01314 -0.00192 -0.01415
V7 0.00405 0.00812 0.00729
V8 -0.01858 0.00713 -0.01001
V9 -0.01516 -0.03417 -0.01966
V10 0.01089 0.00854 -0.00465
V11 0.04582 0.10462 -0.01779
V12 0.00420 -0.00269 -0.01958
Sn1 0.00247 -0.00844 0.01738
Sn2 0.00826 -0.03340 -0.00891
Nb1 0.00751 0.10191 -0.05734
Nb2 -0.00274 0.00747 -0.00202
Nb3 -0.00039 -0.00313 0.00228
Nb4 -0.00113 -0.00656 -0.00757
O1 -0.00104 -0.00366 0.00039
O2 -0.00152 0.00410 -0.00575
O3 0.00274 0.00538 -0.00050
O4 0.00170 -0.00536 -0.00723
O5 -0.00250 0.00777 0.00227
O6 0.00029 0.00116 -0.00803
O7 0.00167 0.00111 -0.00233
O8 0.00802 0.00862 -0.00392
O9 -0.00268 -0.00341 -0.00263
O10 -0.00390 -0.00976 0.00539
O11 0.00062 0.00240 -0.00320
O12 0.00259 -0.00064 -0.00343
O13 0.03569 0.03291 0.00329
O14 0.01073 -0.02444 -0.06657
O15 -0.00160 -0.00208 -0.00213
O16 -0.00736 0.02348 -0.05756
O17 -0.00221 0.00042 -0.00221
O18 0.00239 -0.00275 -0.00361
O19 0.00009 0.00036 -0.00771
O20 -0.00157 0.00873 -0.01041
O21 -0.00544 0.00703 0.00745
O22 0.00612 0.00391 -0.00320
O23 -0.00363 -0.00596 0.00051
O24 0.00261 -0.02062 0.00922
O25 -0.00093 0.00850 0.00159
O26 -0.01945 0.02226 0.00448
O27 -0.00726 0.00019 -0.00371
O28 0.00016 0.00171 -0.00105
O29 0.06619 -0.00845 0.00240
O30 0.00048 0.00354 0.00612
O31 0.01338 0.06102 0.02096
O32 0.00219 0.01683 0.03727
O33 0.00116 0.01085 -0.00096
O34 -0.00862 0.02352 0.01544
O35 -0.04047 0.00253 -0.00259
O36 0.00525 0.00995 0.00335
O37 -0.08495 -0.35719 0.12225
O38 -0.00270 -0.01074 0.00098
O39 -0.02417 0.05390 -0.00967
O40 0.00480 0.00459 -0.00085
O41 -0.00097 0.00331 0.00032
O42 0.00116 0.00204 0.01080

O37 moved by -0.00254 -0.01478 0.00002
V1 -0.00080 0.00734 -0.00487
V2 0.00011 -0.00607 -0.04163
V3 0.00339 -0.01877 -0.01507
V4 -0.01158 0.02359 -0.01774
V5 -0.00587 0.00921 -0.00660
V6 -0.00268 -0.00461 0.01672
V7 -0.00389 -0.00139 -0.00630
V8 0.02025 -0.00828 0.01369
V9 0.00909 0.03432 0.01840
V10 -0.00167 -0.01158 0.00402
V11 -0.05449 -0.11137 0.01874
V12 -0.00307 0.00132 0.02066
Sn1 -0.00136 0.00808 -0.01753
Sn2 -0.00650 0.03411 0.00967
Nb1 -0.00860 -0.10180 0.04409
Nb2 -0.00174 0.00403 0.00322
Nb3 -0.00072 -0.00792 -0.00773
Nb4 0.00448 0.00187 0.00364
O1 0.00183 -0.00018 -0.00024
O2 0.00095 -0.00260 0.00128
O3 0.00454 -0.00322 0.00271
O4 0.00015 0.00158 0.00506
O5 0.00105 -0.00728 -0.00203
O6 -0.00136 -0.00239 0.00551
O7 -0.00644 0.00215 0.00498
O8 -0.00163 -0.00459 0.00373
O9 -0.00149 0.00674 -0.00473
O10 0.00479 0.01709 -0.00519
O11 0.00160 -0.00320 0.00772
O12 0.00133 0.00115 0.00307
O13 -0.04044 -0.03191 -0.00123
O14 -0.01139 0.02812 0.06604
O15 0.00601 0.00110 0.00240
O16 0.00732 -0.02513 0.05905
O17 0.00526 -0.00117 0.00342
O18 -0.00221 0.00118 0.00332
O19 0.00023 -0.00223 0.00607
O20 0.00303 -0.00922 0.01082
O21 -0.00670 -0.00258 -0.00597
O22 -0.00189 -0.00741 0.00137
O23 -0.00155 0.00507 -0.00172
O24 -0.00441 0.02324 -0.00933
O25 0.00411 -0.00796 0.00211
O26 0.02155 -0.02478 -0.00506
O27 0.00312 -0.00063 0.00558
O28 0.00040 0.00172 0.00156
O29 -0.06554 0.00698 -0.00113
O30 -0.00185 -0.00616 -0.00886
O31 -0.00576 -0.05893 -0.01860
O32 0.00031 -0.01919 -0.03821
O33 -0.00206 -0.01249 -0.00079
O34 0.00762 -0.02620 -0.01264
O35 0.03748 0.00056 0.00450
O36 -0.00215 -0.00660 -0.00361
O37 0.08903 0.36573 -0.11742
O38 0.00396 0.01537 -0.00077
O39 0.02398 -0.05399 0.01166
O40 -0.00311 -0.00613 -0.00023
O41 -0.00164 -0.00518 -0.00109
O42 -0.00238 0.00152 -0.00843

O37 moved by 0.00292 0.00331 0.01434
V1 -0.00239 -0.00178 -0.00356
V2 0.00388 -0.00095 -0.01299
V3 0.00016 0.00246 -0.00712
V4 -0.00377 0.00312 -0.00575
V5 -0.00661 0.00312 0.00021
V6 0.00803 -0.01230 -0.00295
V7 -0.00215 0.00411 -0.00428
V8 0.00000 0.00217 0.01006
V9 -0.00232 0.00235 0.00790
V10 -0.00299 -0.00334 0.00349
V11 0.04054 0.07791 0.01312
V12 0.00298 -0.00581 -0.00785
Sn1 -0.00033 0.00024 -0.00655
Sn2 0.00107 0.00406 0.00429
Nb1 0.00040 -0.08781 0.07706
Nb2 -0.00132 0.00589 -0.00058
Nb3 0.00007 -0.00670 -0.00829
Nb4 -0.00083 -0.00373 -0.00211
O1 -0.00320 -0.00128 0.00051
O2 -0.00008 0.00018 0.00206
O3 0.00439 0.00028 0.00217
O4 0.00046 -0.00056 0.00339
O5 -0.00166 0.00076 -0.00038
O6 -0.00067 -0.00071 0.00027
O7 -0.00474 0.00172 0.00256
O8 0.00183 0.00024 0.00134
O9 -0.00195 0.00102 -0.00264
O10 -0.00430 0.00721 0.01221
O11 0.00090 -0.00069 0.00451
O12 0.00116 -0.00012 0.00021
O13 -0.01167 -0.00140 -0.00417
O14 -0.00285 -0.00169 0.02224
O15 0.00413 -0.00074 0.00085
O16 -0.00491 -0.01805 0.01116
O17 0.00251 -0.00046 0.00128
O18 0.00477 -0.00457 -0.00131
O19 0.00087 -0.00197 0.00182
O20 0.00147 -0.00223 0.00493
O21 -0.00472 0.00744 0.00618
O22 0.00081 -0.00190 -0.00012
O23 -0.00261 -0.00030 0.00007
O24 0.00006 0.00695 -0.00364
O25 0.00211 -0.00026 0.00106
O26 -0.00168 -0.00024 -0.00360
O27 -0.00004 0.00000 0.00251
O28 -0.00044 0.00361 0.00612
O29 -0.00220 -0.00156 -0.00278
O30 -0.00064 -0.00139 -0.00431
O31 0.00324 -0.00459 -0.00013
O32 0.00659 0.01802 0.01903
O33 -0.00028 -0.00205 -0.00212
O34 -0.00226 0.00540 -0.00581
O35 0.01806 -0.00383 0.00230
O36 0.00116 0.00030 -0.00150
O37 -0.04767 0.02591 -0.13844
O38 0.00105 0.00161 0.00258
O39 0.00846 -0.01346 0.00773
O40 0.00289 -0.00034 0.00090
O41 -0.00231 -0.00051 -0.00007
O42 -0.00046 0.00129 -0.00302

O37 moved by -0.00292 -0.00331 -0.01434
V1 -0.00513 -0.00446 0.00135
V2 0.00262 -0.00371 0.01334
V3 -0.00247 -0.00144 0.01166
V4 0.00242 -0.00813 0.00365
V5 -0.00874 0.00247 0.00354
V6 0.00259 0.00539 0.00547
V7 0.00230 0.00273 0.00528
V8 0.00062 -0.00300 -0.00646
V9 -0.00417 -0.00255 -0.00921
V10 0.01259 0.00005 -0.00412
V11 -0.04119 -0.06815 -0.01335
V12 -0.00183 0.00462 0.00911
Sn1 0.00145 -0.00064 0.00639
Sn2 0.00090 -0.00347 -0.00361
Nb1 -0.00014 0.07845 -0.08053
Nb2 -0.00321 0.00570 0.00168
Nb3 -0.00116 -0.00437 0.00288
Nb4 0.00412 -0.00115 -0.00189
O1 0.00407 -0.00259 -0.00036
O2 -0.00050 0.00132 -0.00657
O3 0.00291 0.00190 0.00004
O4 0.00139 -0.00326 -0.00561
O5 0.00023 -0.00031 0.00073
O6 -0.00044 -0.00046 -0.00291
O7 -0.00007 0.00154 0.00009
O8 0.00457 0.00387 -0.00156
O9 -0.00223 0.00227 -0.00472
O10 0.00492 0.00016 -0.01146
O11 0.00131 -0.00007 -0.00006
O12 0.00277 0.00059 -0.00062
O13 0.00659 0.00213 0.00631
O14 0.00203 0.00632 -0.02279
O15 0.00024 -0.00029 -0.00059
O16 0.00456 0.01663 -0.01116
O17 0.00043 -0.00031 -0.00013
O18 -0.00428 0.00278 0.00093
O19 -0.00053 0.00006 -0.00356
O20 -0.00003 0.00185 -0.00457
O21 -0.00742 -0.00278 -0.00454
O22 0.00347 -0.00151 -0.00173
O23 -0.00257 -0.00064 -0.00126
O24 -0.00162 -0.00449 0.00359
O25 0.00102 0.00091 0.00259
O26 0.00329 -0.00181 0.00318
O27 -0.00409 -0.00040 -0.00066
O28 0.00099 -0.00015 -0.00557
O29 0.00504 -0.00068 0.00412
O30 -0.00065 -0.00125 0.00175
O31 0.00468 0.00804 0.00285
O32 -0.00426 -0.02104 -0.02024
O33 -0.00050 0.00051 0.00027
O34 0.00131 -0.00808 0.00839
O35 -0.02166 0.00738 -0.00057
O36 0.00206 0.00320 0.00130
O37 0.04206 -0.02531 0.13530
O38 0.00021 0.00308 -0.00245
O39 -0.00851 0.01279 -0.00569
O40 -0.00129 -0.00126 -0.00200
O41 -0.00030 -0.00127 -0.00070
O42 -0.00075 0.00232 0.00550

O38 moved by 0.01500 0.00000 0.00000
V1 -0.01088 -0.01143 -0.00710
V2 0.08143 0.09853 -0.01140
V3 -0.00245 -0.00076 0.00071
V4 0.00120 -0.00822 0.00151
V5 -0.00839 0.00172 0.00322
V6 0.00532 -0.00261 -0.00170
V7 0.00476 0.00253 -0.00137
V8 0.00079 0.00037 0.00249
V9 -0.00391 -0.00125 0.00011
V10 0.00424 -0.00105 -0.00068
V11 0.00104 0.00630 0.00524
V12 0.02446 -0.04050 0.02445
Sn1 0.00292 -0.00609 -0.00157
Sn2 0.00178 -0.00115 0.00435
Nb1 0.00257 -0.00860 -0.00992
Nb2 -0.01803 0.00542 -0.00054
Nb3 -0.02629 0.00153 -0.00559
Nb4 0.00129 0.00133 0.00298
O1 0.02153 -0.01736 0.01662
O2 -0.00105 0.00082 -0.00221
O3 0.00719 0.00322 0.00186
O4 0.00182 -0.00206 -0.00011
O5 -0.00484 0.01227 -0.00057
O6 0.00046 0.00002 0.00039
O7 0.03796 0.01691 0.00058
O8 0.00921 0.01769 0.00516
O9 0.01655 0.00140 -0.00689
O10 0.00050 0.00329 0.00061
O11 0.00295 0.00179 0.00225
O12 0.00243 0.00093 0.00000
O13 -0.00154 0.00205 0.00103
O14 -0.00469 0.00985 0.01793
O15 0.00042 0.00208 0.00230
O16 -0.00102 0.00057 -0.00148
O17 0.00236 0.00123 0.00044
O18 0.00016 -0.00110 -0.00058
O19 -0.00029 0.00004 0.00042
O20 -0.00273 0.00162 -0.01390
O21 -0.00764 0.00188 0.00057
O22 0.00180 -0.00167 -0.00122
O23 -0.00277 -0.00471 -0.00410
O24 -0.00068 0.00012 -0.00003
O25 0.00145 0.00067 0.00028
O26 -0.00045 -0.00141 -0.00119
O27 -0.00377 -0.01162 0.00080
O28 0.00759 -0.00161 0.00478
O29 0.00127 -0.00119 0.00011
O30 0.00022 -0.00134 -0.00191
O31 0.00456 0.00237 0.00011
O32 0.00066 0.00055 -0.01259
O33 -0.00044 -0.00047 -0.00159
O34 -0.00068 -0.00070 0.00191
O35 -0.00172 0.00146 0.00075
O36 0.00153 0.00238 -0.00038
O37 -0.00354 -0.00139 0.00021
O38 -0.15753 -0.09048 -0.01020
O39 -0.00067 0.00219 -0.00008
O40 0.01186 0.01338 -0.00381
O41 0.00016 -0.00101 -0.00079
O42 -0.00046 0.00126 -0.00062

O38 moved by -0.01500 0.00000 0.00000
V1 0.00347 0.00509 0.00482
V2 -0.07497 -0.09965 0.01141
V3 0.00013 0.00174 0.00383
V4 -0.00256 0.00315 -0.00359
V5 -0.00696 0.00386 0.00053
V6 0.00524 -0.00422 0.00433
V7 -0.00463 0.00423 0.00226
V8 -0.00014 -0.00123 0.00106
V9 -0.00248 0.00110 -0.00142
V10 0.00539 -0.00230 0.00003
V11 -0.00220 0.00294 -0.00612
V12 -0.02379 0.03970 -0.02356
Sn1 -0.00186 0.00564 0.00145
Sn2 0.00013 0.00179 -0.00357
Nb1 -0.00246 -0.00309 0.00619
Nb2 0.01373 0.00627 0.00165
Nb3 0.02501 -0.01285 0.00010
Nb4 0.00204 -0.00611 -0.00702
O1 -0.02052 0.01328 -0.01609
O2 0.00044 0.00073 -0.00226
O3 0.00008 -0.00103 0.00035
O4 0.00003 -0.00178 -0.00212
O5 0.00329 -0.01170 0.00084
O6 -0.00159 -0.00116 -0.00300
O7 -0.04150 -0.01290 0.00190
O8 -0.00283 -0.01358 -0.00536
O9 -0.02123 0.00174 -0.00012
O10 0.00030 0.00401 -0.00011
O11 -0.00072 -0.00245 0.00221
O12 0.00151 -0.00044 -0.00040
O13 -0.00364 -0.00129 0.00107
O14 0.00367 -0.00557 -0.01797
O15 0.00399 -0.00310 -0.00203
O16 0.00067 -0.00182 0.00142
O17 0.00058 -0.00198 0.00072
O18 0.00025 -0.00062 0.00022
O19 0.00063 -0.00193 -0.00215
O20 0.00411 -0.00210 0.01413
O21 -0.00452 0.00263 0.00091
O22 0.00249 -0.00172 -0.00063
O23 -0.00244 0.00372 0.00294
O24 -0.00081 0.00237 -0.00005
O25 0.00168 -0.00003 0.00339
O26 0.00213 -0.00076 0.00072
O27 -0.00027 0.01136 0.00110
O28 -0.00718 0.00513 -0.00453
O29 0.00138 -0.00111 0.00121
O30 -0.00153 -0.00130 -0.00068
O31 0.00335 0.00082 0.00247
O32 0.00197 -0.00311 0.01168
O33 -0.00037 -0.00107 -0.00024
O34 -0.00024 -0.00205 0.00071
O35 -0.00177 0.00200 0.00097
O36 0.00166 0.00112 0.00016
O37 -0.00158 0.00502 -0.00255
O38 0.15860 0.09088 0.01089
O39 0.00058 -0.00278 0.00210
O40 -0.01021 -0.01504 0.00274
O41 -0.00279 -0.00078 0.00001
O42 -0.00076 0.00236 0.00312

O38 moved by 0.00254 0.01478 -0.00002
V1 -0.01767 -0.03510 -0.02090
V2 0.07545 0.22379 -0.02229
V3 -0.00388 -0.00225 -0.00375
V4 0.00459 -0.02801 0.01149
V5 -0.00861 -0.00308 0.00814
V6 0.00709 0.00067 0.00754
V7 0.00419 0.00184 -0.01409
V8 0.00271 0.00481 0.00707
V9 -0.00464 -0.01000 0.00393
V10 0.00498 0.00087 -0.00248
V11 0.00548 0.01096 0.02675
V12 0.01921 -0.00527 0.01379
Sn1 0.00065 -0.03254 -0.00729
Sn2 0.00385 -0.00847 0.01852
Nb1 0.00701 -0.01369 -0.03202
Nb2 0.00446 0.01327 -0.00203
Nb3 -0.02708 -0.00140 -0.01559
Nb4 -0.00287 0.01478 0.01487
O1 -0.04669 0.00225 -0.00906
O2 -0.00692 0.02268 0.00859
O3 0.00898 0.01200 0.00492
O4 0.00185 -0.00108 0.00685
O5 -0.02186 0.04327 -0.00471
O6 0.00032 0.00403 0.00468
O7 0.07197 -0.00856 -0.00069
O8 0.02091 0.04322 0.01193
O9 0.00352 -0.02084 0.00691
O10 -0.00060 -0.00160 0.00155
O11 0.00245 0.00965 0.00307
O12 0.00271 0.00307 0.00048
O13 0.00278 0.00795 0.00139
O14 -0.00036 0.02508 0.06288
O15 0.00299 0.00319 0.00454
O16 -0.00383 0.00487 -0.00804
O17 0.00662 0.00793 0.00055
O18 0.00030 -0.00153 -0.00192
O19 -0.00125 0.00555 0.00096
O20 -0.00156 0.02162 -0.05074
O21 -0.00825 0.00052 -0.00140
O22 0.00024 0.00019 -0.00270
O23 -0.00715 -0.01236 0.00519
O24 -0.00154 -0.00470 0.00124
O25 0.00140 0.00197 -0.00463
O26 -0.00432 -0.00275 -0.00493
O27 -0.01660 0.02320 0.00557
O28 0.00244 -0.00036 -0.00556
O29 0.00123 -0.00169 -0.00178
O30 -0.00002 0.00053 -0.01079
O31 0.00664 0.00634 -0.00491
O32 0.00896 -0.01828 -0.04332
O33 -0.00089 0.00119 -0.00508
O34 -0.00216 0.00335 0.00019
O35 -0.00383 0.00095 0.00101
O36 0.00090 0.00505 -0.00180
O37 -0.00584 -0.01116 0.00182
O38 -0.12189 -0.34871 0.04667
O39 -0.00146 0.00901 -0.00007
O40 0.03440 0.03445 -0.00239
O41 0.00053 -0.00075 -0.00353
O42 -0.00003 0.00011 -0.00452

O38 moved by -0.00254 -0.01478 0.00002
V1 0.01013 0.02889 0.01883
V2 -0.05739 -0.20390 0.02075
V3 0.00155 0.00310 0.00826
V4 -0.00594 0.02288 -0.01354
V5 -0.00677 0.00869 -0.00443
V6 0.00341 -0.00749 -0.00524
V7 -0.00400 0.00460 0.01507
V8 -0.00208 -0.00571 -0.00356
V9 -0.00170 0.00991 -0.00528
V10 0.00464 -0.00421 0.00183
V11 -0.00670 -0.00174 -0.02814
V12 -0.01736 -0.00161 -0.00878
Sn1 0.00053 0.03241 0.00725
Sn2 -0.00199 0.00918 -0.01788
Nb1 -0.00691 0.00202 0.02846
Nb2 -0.00871 -0.00206 0.00326
Nb3 0.02485 -0.00933 0.01021
Nb4 0.00619 -0.01937 -0.01897
O1 0.04739 -0.00563 0.00898
O2 0.00650 -0.02146 -0.01331
O3 -0.00174 -0.00977 -0.00271
O4 0.00000 -0.00272 -0.00907
O5 0.02052 -0.04334 0.00509
O6 -0.00140 -0.00523 -0.00731
O7 -0.07524 0.01099 0.00319
O8 -0.01447 -0.03882 -0.01210
O9 -0.00726 0.02421 -0.01439
O10 0.00142 0.00896 -0.00105
O11 -0.00017 -0.01041 0.00133
O12 0.00123 -0.00256 -0.00087
O13 -0.00798 -0.00724 0.00073
O14 -0.00052 -0.02083 -0.06262
O15 0.00133 -0.00417 -0.00429
O16 0.00351 -0.00613 0.00808
O17 -0.00363 -0.00863 0.00063
O18 0.00009 -0.00016 0.00162
O19 0.00157 -0.00744 -0.00272
O20 0.00289 -0.02192 0.05029
O21 -0.00395 0.00397 0.00291
O22 0.00403 -0.00363 0.00086
O23 0.00190 0.01154 -0.00611
O24 0.00005 0.00721 -0.00134
O25 0.00176 -0.00137 0.00829
O26 0.00609 0.00060 0.00451
O27 0.01232 -0.02353 -0.00368
O28 -0.00160 0.00367 0.00623
O29 0.00137 -0.00060 0.00314
O30 -0.00134 -0.00315 0.00817
O31 0.00122 -0.00324 0.00755
O32 -0.00671 0.01663 0.04349
O33 0.00008 -0.00275 0.00329
O34 0.00125 -0.00614 0.00253
O35 0.00034 0.00252 0.00070
O36 0.00230 -0.00159 0.00160
O37 0.00078 0.01494 -0.00417
O38 0.11086 0.33501 -0.04881
O39 0.00138 -0.00971 0.00214
O40 -0.03364 -0.03680 0.00135
O41 -0.00309 -0.00107 0.00276
O42 -0.00120 0.00352 0.00706

O38 moved by 0.00292 0.00331 0.01434
V1 -0.00241 -0.00115 0.00782
V2 0.04821 0.08613 0.02375
V3 -0.00270 -0.00133 0.00168
V4 -0.00257 0.00072 -0.00428
V5 -0.00729 0.00321 0.00077
V6 0.00399 -0.00285 -0.00527
V7 0.00233 -0.00422 -0.00206
V8 -0.00016 -0.00168 -0.00191
V9 -0.00298 0.00091 -0.00277
V10 0.00500 -0.00169 -0.00201
V11 -0.00035 0.00649 -0.00768
V12 -0.00164 -0.03789 0.06736
Sn1 0.00059 0.00179 0.00284
Sn2 0.00007 0.00051 -0.00597
Nb1 0.00239 -0.01124 -0.01250
Nb2 -0.01131 0.00611 0.00321
Nb3 -0.00376 -0.00131 0.00529
Nb4 0.00301 0.00064 -0.01080
O1 0.02468 -0.01367 0.00584
O2 -0.00315 0.00800 -0.00722
O3 0.00346 -0.00066 -0.00031
O4 0.00129 -0.00213 -0.00316
O5 0.00711 -0.01094 0.00243
O6 -0.00045 -0.00091 -0.00396
O7 -0.00548 -0.00049 -0.00103
O8 0.00155 -0.00286 -0.00145
O9 -0.00076 0.00697 -0.00746
O10 0.00043 0.00420 0.00075
O11 0.00130 -0.00128 0.00087
O12 0.00141 0.00078 0.00021
O13 -0.00070 0.00053 0.00269
O14 0.00706 0.02674 0.02163
O15 0.00298 0.00365 0.00411
O16 0.00102 -0.00192 0.00411
O17 0.00128 0.00021 0.00133
O18 -0.00018 0.00045 0.00315
O19 0.00044 -0.00086 -0.00167
O20 -0.00312 -0.01185 0.00383
O21 -0.00550 0.00212 0.00160
O22 0.00248 -0.00216 -0.00052
O23 -0.00729 0.00229 0.01043
O24 -0.00042 0.00116 0.00064
O25 0.00206 -0.00042 0.00419
O26 0.00266 -0.00061 0.00113
O27 -0.00353 -0.00110 -0.00180
O28 0.00610 -0.00186 0.00347
O29 0.00047 -0.00105 0.00132
O30 -0.00052 -0.00157 0.00040
O31 0.00343 0.00097 0.00267
O32 0.00048 -0.00659 0.01780
O33 -0.00046 -0.00102 0.00064
O34 -0.00033 -0.00183 0.00486
O35 -0.00466 0.00234 0.00128
O36 0.00251 0.00125 0.00081
O37 -0.00273 -0.00087 0.00193
O38 -0.06012 -0.03922 -0.13443
O39 -0.00103 0.00053 0.00060
O40 -0.00161 -0.00080 -0.00527
O41 -0.00150 -0.00159 0.00023
O42 -0.00107 0.00291 0.00593

O38 moved by -0.00292 -0.00331 -0.01434
V1 -0.00498 -0.00493 -0.00991
V2 -0.04194 -0.09115 -0.02459
V3 0.00042 0.00232 0.00286
V4 0.00121 -0.00565 0.00212
V5 -0.00806 0.00241 0.00289
V6 0.00658 -0.00402 0.00777
V7 -0.00224 0.01112 0.00304
V8 0.00079 0.00081 0.00546
V9 -0.00339 -0.00103 0.00144
V10 0.00463 -0.00168 0.00142
V11 -0.00083 0.00273 0.00662
V12 0.00254 0.03472 -0.06537
Sn1 0.00050 -0.00206 -0.00291
Sn2 0.00182 0.00017 0.00660
Nb1 -0.00229 -0.00048 0.00881
Nb2 0.00677 0.00539 -0.00201
Nb3 0.00280 -0.00973 -0.01067
Nb4 0.00031 -0.00557 0.00672
O1 -0.02349 0.00965 -0.00572
O2 0.00260 -0.00656 0.00278
O3 0.00383 0.00281 0.00250
O4 0.00055 -0.00169 0.00092
O5 -0.00841 0.01122 -0.00208
O6 -0.00067 -0.00027 0.00125
O7 0.00029 0.00369 0.00365
O8 0.00470 0.00668 0.00114
O9 -0.00336 -0.00359 0.00002
O10 0.00038 0.00314 -0.00024
O11 0.00090 0.00045 0.00361
O12 0.00254 -0.00031 -0.00061
O13 -0.00447 0.00021 -0.00057
O14 -0.00765 -0.02166 -0.02126
O15 0.00136 -0.00482 -0.00400
O16 -0.00135 0.00064 -0.00412
O17 0.00164 -0.00102 -0.00016
O18 0.00059 -0.00218 -0.00351
O19 -0.00010 -0.00107 -0.00006
O20 0.00459 0.01145 -0.00341
O21 -0.00667 0.00240 -0.00009
O22 0.00181 -0.00126 -0.00131
O23 0.00228 -0.00327 -0.01184
O24 -0.00106 0.00136 -0.00074
O25 0.00107 0.00106 -0.00048
O26 -0.00094 -0.00154 -0.00157
O27 -0.00053 0.00055 0.00362
O28 -0.00567 0.00537 -0.00296
O29 0.00217 -0.00125 0.00001
O30 -0.00080 -0.00106 -0.00302
O31 0.00445 0.00219 -0.00005
O32 0.00194 0.00376 -0.01789
O33 -0.00035 -0.00054 -0.00243
O34 -0.00058 -0.00095 -0.00221
O35 0.00114 0.00113 0.00042
O36 0.00070 0.00223 -0.00101
O37 -0.00236 0.00452 -0.00425
O38 0.06146 0.04656 0.13436
O39 0.00094 -0.00115 0.00139
O40 0.00317 -0.00075 0.00410
O41 -0.00111 -0.00019 -0.00098
O42 -0.00016 0.00072 -0.00341

O39 moved by 0.01500 0.00000 0.00000
V1 -0.02079 -0.00766 -0.00098
V2 0.00570 -0.00018 0.00982
V3 -0.00020 0.00024 0.00046
V4 -0.00135 -0.00178 -0.00080
V5 -0.00657 0.00093 0.00667
V6 0.00550 -0.00432 0.00132
V7 -0.00022 0.00370 0.00198
V8 -0.00019 0.00693 0.00079
V9 0.02881 -0.01817 -0.01445
V10 -0.01291 -0.00622 0.00226
V11 0.00404 0.01347 -0.00183
V12 -0.00101 -0.00320 0.00233
Sn1 0.01433 -0.00471 0.01377
Sn2 -0.01618 -0.00571 -0.00564
Nb1 0.03012 -0.01213 -0.01086
Nb2 -0.00133 0.01358 -0.00398
Nb3 -0.00390 -0.00681 -0.00450
Nb4 0.00087 -0.00335 -0.00101
O1 0.00482 -0.00246 -0.00013
O2 0.00065 0.00101 -0.00284
O3 0.01730 -0.00564 0.01038
O4 0.00044 -0.00189 0.00026
O5 0.00811 0.00546 -0.00299
O6 0.00156 -0.00005 -0.00054
O7 -0.00015 0.00142 0.00071
O8 0.01340 0.00177 -0.00858
O9 -0.00274 0.00010 -0.00283
O10 0.00031 0.00370 0.00077
O11 0.00283 -0.00054 0.00074
O12 0.00155 -0.00017 -0.00039
O13 0.02804 -0.00671 0.01288
O14 0.00215 -0.00939 -0.00962
O15 0.00242 -0.00057 0.00015
O16 0.00021 -0.00197 0.00311
O17 0.00250 -0.00040 -0.00018
O18 0.00093 -0.00251 -0.00181
O19 0.00019 -0.00097 -0.00055
O20 0.00006 0.00044 -0.00209
O21 -0.00647 0.00252 0.00080
O22 0.00113 -0.00128 -0.00122
O23 -0.00260 -0.00058 -0.00092
O24 0.00093 0.00164 -0.00026
O25 0.00325 0.00063 -0.00020
O26 0.00308 -0.00298 -0.00019
O27 -0.00331 0.00377 0.00433
O28 0.00038 0.00207 0.00067
O29 -0.00295 -0.00084 0.00078
O30 0.00042 -0.00734 0.00078
O31 0.00236 0.00581 0.00625
O32 0.00134 -0.00177 -0.00110
O33 0.00411 -0.01022 -0.01238
O34 -0.00791 0.00290 0.00271
O35 0.00639 0.01424 -0.00433
O36 0.03637 0.00169 -0.01214
O37 -0.00634 -0.02194 0.01400
O38 0.00000 0.00102 -0.00054
O39 -0.13703 0.06265 0.01150
O40 -0.00266 0.00086 -0.00171
O41 -0.00109 -0.00011 -0.00049
O42 0.00127 0.00206 0.00193

O39 moved by -0.01500 0.00000 0.00000
V1 0.01338 0.00148 -0.00114
V2 0.00082 -0.00453 -0.00960
V3 -0.00211 0.00073 0.00409
V4 0.00002 -0.00325 -0.00135
V5 -0.00880 0.00466 -0.00295
V6 0.00507 -0.00255 0.00120
V7 0.00039 0.00314 -0.00099
V8 0.00078 -0.00777 0.00270
V9 -0.03496 0.01891 0.01418
V10 0.02229 0.00301 -0.00282
V11 -0.00519 -0.00428 0.00088
V12 0.00222 0.00198 -0.00097
Sn1 -0.01293 0.00426 -0.01316
Sn2 0.01822 0.00624 0.00634
Nb1 -0.03032 -0.00011 0.00741
Nb2 -0.00324 -0.00200 0.00518
Nb3 0.00274 -0.00425 -0.00086
Nb4 0.00245 -0.00149 -0.00311
O1 -0.00396 -0.00141 0.00026
O2 -0.00124 0.00050 -0.00167
O3 -0.01015 0.00794 -0.00836
O4 0.00141 -0.00194 -0.00250
O5 -0.00937 -0.00486 0.00317
O6 -0.00267 -0.00113 -0.00218
O7 -0.00468 0.00184 0.00195
O8 -0.00707 0.00226 0.00826
O9 -0.00144 0.00321 -0.00455
O10 0.00050 0.00363 -0.00028
O11 -0.00061 -0.00023 0.00372
O12 0.00240 0.00065 -0.00001
O13 -0.03260 0.00710 -0.01040
O14 -0.00309 0.01366 0.00949
O15 0.00195 -0.00045 0.00012
O16 -0.00056 0.00072 -0.00315
O17 0.00043 -0.00037 0.00134
O18 -0.00052 0.00079 0.00146
O19 0.00014 -0.00094 -0.00114
O20 0.00138 -0.00084 0.00250
O21 -0.00574 0.00199 0.00071
O22 0.00316 -0.00213 -0.00063
O23 -0.00260 -0.00039 -0.00025
O24 -0.00242 0.00083 0.00018
O25 -0.00015 0.00002 0.00399
O26 -0.00138 0.00087 -0.00026
O27 -0.00073 -0.00412 -0.00242
O28 0.00017 0.00139 -0.00013
O29 0.00561 -0.00145 0.00055
O30 -0.00173 0.00475 -0.00338
O31 0.00551 -0.00260 -0.00363
O32 0.00124 -0.00077 0.00027
O33 -0.00494 0.00862 0.01059
O34 0.00702 -0.00565 -0.00022
O35 -0.00970 -0.01085 0.00606
O36 -0.03423 0.00190 0.01235
O37 0.00132 0.02560 -0.01630
O38 0.00127 0.00370 0.00067
O39 0.13696 -0.06332 -0.01209
O40 0.00423 -0.00257 0.00063
O41 -0.00149 -0.00167 -0.00027
O42 -0.00247 0.00156 0.00065

O39 moved by 0.00254 0.01478 -0.00002
V1 -0.00095 0.00627 0.00116
V2 0.00406 -0.00636 -0.01709
V3 -0.00162 -0.00051 0.00569
V4 -0.00091 -0.00109 -0.00129
V5 -0.00819 0.00624 -0.00338
V6 0.00499 -0.00311 0.00175
V7 0.00000 0.00161 0.00179
V8 0.00197 -0.01630 0.00549
V9 -0.01311 0.03785 -0.00269
V10 -0.01328 0.00299 0.00053
V11 -0.01149 -0.02662 -0.00112
V12 -0.00980 -0.01437 0.00161
Sn1 -0.00111 0.01907 -0.00489
Sn2 -0.00030 0.00758 -0.00330
Nb1 -0.02734 0.02903 0.00679
Nb2 0.00370 -0.00544 0.00773
Nb3 -0.00428 -0.00963 -0.00519
Nb4 0.00181 -0.00058 0.00043
O1 -0.00050 0.00017 -0.00055
O2 -0.00043 0.00064 -0.00400
O3 -0.00574 0.00032 -0.00395
O4 0.00104 -0.00230 -0.00403
O5 0.00576 0.00163 -0.00284
O6 -0.00009 -0.00406 0.00457
O7 -0.00409 0.00187 0.00292
O8 0.00101 -0.00297 0.00096
O9 -0.00125 0.00836 -0.00533
O10 0.00081 0.00543 -0.00101
O11 0.00178 -0.00268 0.00350
O12 0.00212 0.00056 -0.00012
O13 -0.02043 -0.00987 -0.00415
O14 -0.01028 0.02143 0.01956
O15 0.00203 -0.00031 -0.00014
O16 0.00020 0.00167 -0.00144
O17 0.00047 -0.00059 0.00097
O18 -0.00068 0.00126 0.00073
O19 0.00023 -0.00121 -0.00223
O20 0.00104 -0.00186 0.00297
O21 -0.00610 0.00204 0.00067
O22 0.00324 -0.00281 -0.00042
O23 -0.00213 0.00165 -0.00131
O24 0.00242 0.01219 -0.00360
O25 0.00148 -0.00138 0.00312
O26 0.00113 0.00246 0.00054
O27 0.00254 0.00416 0.01037
O28 0.00039 0.00196 0.00145
O29 0.00477 0.00116 0.00040
O30 -0.00659 0.00875 -0.00164
O31 0.01890 0.02595 0.01903
O32 0.00107 0.00178 0.00243
O33 -0.00479 0.01084 0.01380
O34 0.00300 -0.01178 -0.01310
O35 0.03906 0.02343 -0.01108
O36 -0.01316 -0.00750 0.00037
O37 0.01040 0.04896 -0.02662
O38 0.00297 0.01105 -0.00174
O39 0.03799 -0.19355 0.02232
O40 0.00932 0.01941 -0.01099
O41 -0.00187 -0.00263 -0.00068
O42 -0.00114 -0.00025 -0.00367

O39 moved by -0.00254 -0.01478 0.00002
V1 -0.00646 -0.01250 -0.00333
V2 0.00246 0.00155 0.01768
V3 -0.00069 0.00149 -0.00125
V4 -0.00045 -0.00391 -0.00090
V5 -0.00714 -0.00065 0.00707
V6 0.00559 -0.00375 0.00072
V7 0.00015 0.00527 -0.00088
V8 -0.00130 0.01560 -0.00205
V9 0.00558 -0.03729 0.00312
V10 0.02312 -0.00646 -0.00108
V11 0.01041 0.03607 0.00012
V12 0.01097 0.01333 -0.00026
Sn1 0.00217 -0.01965 0.00470
Sn2 0.00220 -0.00693 0.00407
Nb1 0.03016 -0.04511 -0.00793
Nb2 -0.00822 0.01722 -0.00647
Nb3 0.00303 -0.00154 -0.00018
Nb4 0.00151 -0.00430 -0.00454
O1 0.00138 -0.00408 0.00067
O2 -0.00013 0.00082 -0.00044
O3 0.01323 0.00165 0.00623
O4 0.00080 -0.00154 0.00183
O5 -0.00712 -0.00123 0.00307
O6 -0.00102 0.00297 -0.00739
O7 -0.00065 0.00140 -0.00030
O8 0.00505 0.00715 -0.00101
O9 -0.00293 -0.00507 -0.00206
O10 -0.00001 0.00189 0.00153
O11 0.00041 0.00195 0.00100
O12 0.00183 -0.00008 -0.00026
O13 0.01545 0.01092 0.00629
O14 0.00975 -0.01766 -0.02031
O15 0.00236 -0.00071 0.00042
O16 -0.00052 -0.00295 0.00155
O17 0.00248 -0.00019 0.00020
O18 0.00109 -0.00299 -0.00104
O19 0.00011 -0.00071 0.00060
O20 0.00040 0.00150 -0.00261
O21 -0.00611 0.00248 0.00083
O22 0.00103 -0.00060 -0.00141
O23 -0.00306 -0.00263 0.00014
O24 -0.00395 -0.00980 0.00355
O25 0.00167 0.00201 0.00058
O26 0.00058 -0.00468 -0.00101
O27 -0.00659 -0.00437 -0.00850
O28 0.00017 0.00151 -0.00087
O29 -0.00223 -0.00348 0.00093
O30 0.00516 -0.01126 -0.00096
O31 -0.01079 -0.02260 -0.01618
O32 0.00150 -0.00435 -0.00334
O33 0.00404 -0.01250 -0.01568
O34 -0.00397 0.00913 0.01576
O35 -0.04357 -0.02064 0.01312
O36 0.01659 0.01092 -0.00063
O37 -0.01567 -0.04614 0.02472
O38 -0.00172 -0.00636 0.00186
O39 -0.03966 0.19808 -0.02522
O40 -0.00771 -0.02094 0.00964
O41 -0.00071 0.00085 -0.00007
O42 -0.00008 0.00389 0.00627

O39 moved by 0.00292 0.00331 0.01434
V1 0.00119 -0.00054 0.00060
V2 0.00828 -0.01118 -0.00309
V3 -0.00291 0.00317 -0.00761
V4 -0.00075 -0.00233 -0.00980
V5 -0.00823 0.00408 -0.01284
V6 0.00368 0.00141 -0.02249
V7 -0.00037 0.00590 -0.00937
V8 0.00354 -0.01083 0.00997
V9 -0.01766 0.01813 0.07624
V10 -0.00267 0.00231 0.00995
V11 -0.00265 -0.00158 0.00119
V12 0.01066 0.00480 0.00771
Sn1 0.01154 -0.00583 0.09715
Sn2 -0.00059 -0.00303 0.00516
Nb1 0.01382 -0.02213 0.04298
Nb2 -0.00328 0.01693 0.01119
Nb3 -0.01460 -0.01530 -0.01025
Nb4 0.00151 -0.00177 -0.01003
O1 -0.00037 -0.00326 -0.00057
O2 0.00154 -0.00276 0.00470
O3 0.02283 -0.01298 0.00796
O4 0.00049 -0.00120 0.00330
O5 -0.00165 -0.00050 -0.00787
O6 -0.00071 0.00223 -0.00962
O7 -0.00209 0.00264 0.00204
O8 -0.01897 0.00593 0.01124
O9 -0.00137 0.00178 -0.00449
O10 -0.00101 -0.00205 0.00381
O11 -0.00039 0.00022 0.00961
O12 0.00339 0.00146 0.00183
O13 0.00944 -0.00654 0.00070
O14 -0.00411 0.00879 -0.01614
O15 0.00310 -0.00080 0.00147
O16 0.00067 -0.00116 0.00632
O17 0.00082 -0.00001 0.00325
O18 -0.00096 0.00140 0.00297
O19 0.00107 -0.00275 0.00760
O20 0.00031 -0.00052 0.00755
O21 -0.00289 0.00188 0.00281
O22 0.00244 -0.00161 0.00220
O23 -0.00317 -0.00356 0.00200
O24 0.00040 0.00532 -0.00267
O25 0.00134 0.00066 0.00710
O26 0.00045 0.00000 -0.00160
O27 0.01037 0.02333 0.01920
O28 -0.00056 0.00665 0.01426
O29 0.00084 -0.00016 -0.00006
O30 -0.00323 0.00486 -0.01786
O31 0.01901 0.02345 0.01220
O32 0.00208 -0.00350 -0.00801
O33 -0.00898 0.01991 0.01495
O34 -0.00237 -0.01567 0.05041
O35 0.00300 0.00474 -0.00700
O36 -0.01859 -0.00361 -0.00445
O37 -0.00257 -0.00074 0.00477
O38 0.00002 0.00319 -0.00040
O39 0.00061 -0.01632 -0.30706
O40 -0.00774 -0.02122 0.00169
O41 -0.00244 -0.00076 0.00201
O42 -0.00056 0.00105 0.00319

O39 moved by -0.00292 -0.00331 -0.01434
V1 -0.00871 -0.00571 -0.00288
V2 -0.00186 0.00657 0.00325
V3 0.00058 -0.00215 0.01217
V4 -0.00062 -0.00269 0.00774
V5 -0.00713 0.00152 0.01650
V6 0.00684 -0.00823 0.02492
V7 0.00055 0.00092 0.01038
V8 -0.00286 0.00978 -0.00630
V9 0.00810 -0.01498 -0.07270
V10 0.01201 -0.00566 -0.01061
V11 0.00135 0.01043 -0.00211
V12 -0.00956 -0.00597 -0.00647
Sn1 -0.01140 0.00783 -0.10992
Sn2 0.00263 0.00385 -0.00438
Nb1 -0.01394 0.00920 -0.04673
Nb2 -0.00127 -0.00540 -0.01011
Nb3 0.01370 0.00430 0.00483
Nb4 0.00178 -0.00307 0.00610
O1 0.00120 -0.00060 0.00071
O2 -0.00213 0.00428 -0.00922
O3 -0.01588 0.01539 -0.00579
O4 0.00136 -0.00264 -0.00554
O5 0.00012 0.00089 0.00829
O6 -0.00042 -0.00344 0.00714
O7 -0.00277 0.00061 0.00062
O8 0.02584 -0.00199 -0.01169
O9 -0.00282 0.00150 -0.00285
O10 0.00179 0.00931 -0.00331
O11 0.00260 -0.00100 -0.00516
O12 0.00055 -0.00097 -0.00224
O13 -0.01484 0.00722 0.00125
O14 0.00330 -0.00454 0.01623
O15 0.00128 -0.00022 -0.00121
O16 -0.00102 -0.00007 -0.00645
O17 0.00210 -0.00076 -0.00210
O18 0.00135 -0.00311 -0.00335
O19 -0.00072 0.00083 -0.00924
O20 0.00114 0.00012 -0.00718
O21 -0.00919 0.00263 -0.00133
O22 0.00187 -0.00178 -0.00403
O23 -0.00201 0.00263 -0.00320
O24 -0.00183 -0.00266 0.00252
O25 0.00181 -0.00004 -0.00345
O26 0.00123 -0.00214 0.00114
O27 -0.01470 -0.02437 -0.01779
O28 0.00110 -0.00319 -0.01372
O29 0.00187 -0.00212 0.00136
O30 0.00193 -0.00750 0.01517
O31 -0.01079 -0.01978 -0.00938
O32 0.00049 0.00099 0.00724
O33 0.00804 -0.02109 -0.01657
O34 0.00127 0.01252 -0.04650
O35 -0.00590 -0.00093 0.00859
O36 0.02168 0.00695 0.00405
O37 -0.00231 0.00523 -0.00747
O38 0.00126 0.00150 0.00056
O39 0.00337 0.01042 0.31660
O40 0.00945 0.01989 -0.00274
O41 -0.00021 -0.00103 -0.00278
O42 -0.00068 0.00253 -0.00082

O40 moved by 0.01500 0.00000 0.00000
V1 -0.03263 -0.00017 0.00532
V2 -0.00547 -0.02129 0.00310
V3 0.00224 -0.00516 -0.01857
V4 0.00386 -0.00721 -0.00470
V5 -0.00911 0.00026 0.00106
V6 0.00785 -0.00069 0.00022
V7 0.00373 0.00104 0.01212
V8 -0.00408 0.00367 0.00721
V9 -0.00122 -0.00328 0.00702
V10 0.00404 -0.00217 0.00110
V11 -0.00213 0.00605 -0.02119
V12 0.05997 0.03444 0.02555
Sn1 0.02073 0.01183 0.00107
Sn2 -0.00225 0.00339 -0.01112
Nb1 0.00387 -0.01591 -0.00192
Nb2 -0.04619 0.01412 -0.00864
Nb3 -0.00488 -0.00223 -0.00788
Nb4 0.00106 -0.00259 0.00058
O1 0.11486 -0.00344 0.00155
O2 0.02068 -0.00475 -0.02255
O3 0.05806 0.02382 0.00328
O4 0.01504 -0.00214 0.03338
O5 0.03585 -0.02524 0.01559
O6 0.00094 -0.00031 -0.00262
O7 0.00549 0.00201 0.00081
O8 0.00518 0.00410 -0.00015
O9 -0.00330 -0.01697 -0.00102
O10 -0.00105 -0.00145 0.00331
O11 0.00346 -0.00034 0.00172
O12 0.00860 0.00346 0.00091
O13 -0.00313 -0.00152 0.00189
O14 -0.00079 0.00530 0.00351
O15 -0.00384 -0.00004 0.00072
O16 0.00039 -0.00153 0.00711
O17 0.00089 -0.00108 0.00023
O18 0.00072 -0.00170 -0.00251
O19 -0.00110 0.00359 0.01188
O20 0.00001 0.00218 -0.00450
O21 -0.00835 0.00240 0.00073
O22 0.00191 -0.00126 -0.00030
O23 -0.00157 0.00090 -0.00198
O24 -0.00021 0.00113 -0.00039
O25 0.00135 0.00102 0.00307
O26 0.00711 0.00018 0.00237
O27 -0.00308 0.00381 0.00146
O28 -0.00019 0.00200 0.00081
O29 -0.00065 -0.00109 0.00237
O30 0.00784 -0.00383 -0.02561
O31 0.00032 -0.00133 0.00390
O32 -0.00074 0.01705 0.03489
O33 0.00004 -0.00167 -0.00170
O34 -0.00111 -0.00057 0.00126
O35 -0.00284 0.00259 0.00068
O36 0.00616 0.00222 0.00046
O37 -0.00189 0.00580 -0.00001
O38 0.01170 0.03525 -0.01238
O39 -0.00344 0.00914 -0.00970
O40 -0.26829 -0.07335 -0.04317
O41 -0.00003 -0.00032 -0.00049
O42 -0.00039 0.00186 0.00091

O40 moved by -0.01500 0.00000 0.00000
V1 0.02564 -0.00583 -0.00723
V2 0.01176 0.01616 -0.00283
V3 -0.00477 0.00640 0.02286
V4 -0.00512 0.00205 0.00239
V5 -0.00626 0.00532 0.00260
V6 0.00272 -0.00617 0.00229
V7 -0.00329 0.00580 -0.01123
V8 0.00470 -0.00464 -0.00387
V9 -0.00535 0.00342 -0.00817
V10 0.00556 -0.00125 -0.00173
V11 0.00090 0.00324 0.01971
V12 -0.04831 -0.02933 -0.02169
Sn1 -0.02012 -0.01427 -0.00142
Sn2 0.00418 -0.00264 0.01168
Nb1 -0.00366 0.00376 -0.00171
Nb2 0.03722 -0.00007 0.01129
Nb3 0.00372 -0.00898 0.00262
Nb4 0.00227 -0.00225 -0.00465
O1 -0.11451 -0.00041 -0.00140
O2 -0.02094 0.00612 0.01763
O3 -0.05163 -0.02246 -0.00118
O4 -0.01335 -0.00161 -0.03627
O5 -0.03680 0.02498 -0.01486
O6 -0.00208 -0.00084 -0.00008
O7 -0.01026 0.00128 0.00183
O8 0.00060 0.00024 -0.00006
O9 -0.00069 0.02067 -0.00652
O10 0.00185 0.00876 -0.00279
O11 -0.00127 -0.00039 0.00272
O12 -0.00463 -0.00298 -0.00128
O13 -0.00209 0.00226 0.00023
O14 -0.00013 -0.00080 -0.00350
O15 0.00804 -0.00096 -0.00034
O16 -0.00070 0.00022 -0.00698
O17 0.00201 0.00031 0.00096
O18 -0.00034 0.00001 0.00228
O19 0.00163 -0.00538 -0.01304
O20 0.00143 -0.00253 0.00482
O21 -0.00383 0.00212 0.00077
O22 0.00241 -0.00213 -0.00152
O23 -0.00363 -0.00192 0.00083
O24 -0.00126 0.00143 0.00030
O25 0.00178 -0.00037 0.00068
O26 -0.00534 -0.00234 -0.00275
O27 -0.00098 -0.00408 0.00042
O28 0.00075 0.00142 -0.00033
O29 0.00329 -0.00121 -0.00099
O30 -0.00914 0.00107 0.02362
O31 0.00753 0.00438 -0.00128
O32 0.00268 -0.01928 -0.03450
O33 -0.00082 0.00006 -0.00006
O34 0.00020 -0.00220 0.00135
O35 -0.00064 0.00092 0.00103
O36 -0.00289 0.00124 -0.00065
O37 -0.00318 -0.00201 -0.00233
O38 -0.01038 -0.02993 0.01216
O39 0.00345 -0.00927 0.01112
O40 0.26548 0.06457 0.03773
O41 -0.00257 -0.00147 -0.00027
O42 -0.00084 0.00177 0.00164

O40 moved by 0.00254 0.01478 -0.00002
V1 -0.00598 -0.00282 0.00055
V2 -0.00846 -0.03104 0.00217
V3 -0.00473 0.01231 -0.00283
V4 0.00439 -0.00991 -0.00705
V5 -0.00821 0.00183 0.00053
V6 0.00641 -0.00319 0.00523
V7 0.00074 0.00615 0.00019
V8 -0.00123 -0.00073 -0.00095
V9 -0.00713 0.00914 0.00733
V10 0.00377 -0.00557 0.00081
V11 -0.00285 0.00585 -0.01748
V12 0.03986 0.05514 0.03386
Sn1 0.03082 0.12035 0.00976
Sn2 -0.00006 0.00366 -0.00202
Nb1 0.00398 -0.02450 0.00208
Nb2 -0.03217 0.04751 0.00902
Nb3 -0.00277 -0.02221 0.00615
Nb4 0.00122 -0.00236 0.00037
O1 0.03988 0.00213 -0.00454
O2 0.00129 -0.00563 -0.00352
O3 0.04062 0.00398 0.00080
O4 -0.00048 -0.00688 -0.00658
O5 -0.00271 -0.01301 -0.00214
O6 -0.00190 0.00370 -0.00322
O7 0.00182 0.00423 0.00031
O8 -0.00915 0.01815 0.00244
O9 -0.01374 0.02315 -0.00685
O10 -0.00019 0.00134 0.00142
O11 -0.00101 0.00449 0.00303
O12 0.00367 -0.00005 0.00046
O13 -0.00409 0.00024 0.00092
O14 -0.00113 0.00684 0.00532
O15 0.00101 -0.00135 0.00012
O16 0.00072 -0.00232 0.00550
O17 0.00005 -0.00061 0.00097
O18 0.00010 -0.00061 0.00106
O19 0.00510 0.00275 0.02447
O20 0.00022 0.00309 -0.00500
O21 -0.00677 0.00241 0.00037
O22 0.00266 -0.00061 -0.00022
O23 -0.00261 -0.00162 -0.00102
O24 0.00004 0.00354 0.00034
O25 0.00130 0.00151 0.00302
O26 0.00403 -0.00153 0.00213
O27 0.00056 0.00859 0.00264
O28 0.00017 0.00109 -0.00404
O29 0.00103 -0.00112 0.00252
O30 0.00138 -0.00766 0.00211
O31 0.00211 -0.00223 0.00223
O32 0.01303 0.01401 0.03012
O33 0.00061 -0.00311 -0.00077
O34 -0.00071 -0.00049 -0.00204
O35 -0.00068 0.00350 0.00079
O36 0.00353 0.00165 -0.00038
O37 -0.00136 0.00764 -0.00188
O38 0.01670 0.04138 -0.01266
O39 0.00105 0.02097 -0.02658
O40 -0.11217 -0.29280 -0.05933
O41 -0.00098 -0.00037 -0.00073
O42 -0.00059 0.00199 0.00075

O40 moved by -0.00254 -0.01478 0.00002
V1 -0.00155 -0.00357 -0.00279
V2 0.01488 0.02624 -0.00193
V3 0.00243 -0.01148 0.00722
V4 -0.00574 0.00487 0.00492
V5 -0.00714 0.00374 0.00324
V6 0.00416 -0.00364 -0.00273
V7 -0.00055 0.00070 0.00072
V8 0.00186 -0.00008 0.00457
V9 0.00082 -0.00945 -0.00863
V10 0.00588 0.00222 -0.00146
V11 0.00170 0.00345 0.01633
V12 -0.03467 -0.05607 -0.03136
Sn1 -0.03417 -0.13621 -0.01184
Sn2 0.00195 -0.00302 0.00276
Nb1 -0.00386 0.01281 -0.00592
Nb2 0.02655 -0.03671 -0.00805
Nb3 0.00163 0.01117 -0.01149
Nb4 0.00210 -0.00246 -0.00442
O1 -0.03787 -0.00561 0.00467
O2 -0.00199 0.00717 -0.00091
O3 -0.03396 -0.00173 0.00146
O4 0.00245 0.00307 0.00462
O5 0.00110 0.01356 0.00241
O6 0.00078 -0.00486 0.00056
O7 -0.00655 -0.00097 0.00234
O8 0.01588 -0.01428 -0.00271
O9 0.00932 -0.01946 -0.00048
O10 0.00099 0.00595 -0.00089
O11 0.00323 -0.00523 0.00139
O12 0.00029 0.00056 -0.00084
O13 -0.00106 0.00054 0.00121
O14 0.00021 -0.00243 -0.00534
O15 0.00335 0.00034 0.00017
O16 -0.00106 0.00106 -0.00550
O17 0.00289 -0.00013 0.00021
O18 0.00031 -0.00112 -0.00143
O19 -0.00487 -0.00460 -0.02658
O20 0.00123 -0.00347 0.00532
O21 -0.00542 0.00211 0.00113
O22 0.00163 -0.00280 -0.00166
O23 -0.00259 0.00062 -0.00015
O24 -0.00152 -0.00107 -0.00042
O25 0.00182 -0.00088 0.00067
O26 -0.00227 -0.00065 -0.00258
O27 -0.00464 -0.00880 -0.00075
O28 0.00039 0.00233 0.00453
O29 0.00158 -0.00119 -0.00117
O30 -0.00253 0.00501 -0.00502
O31 0.00579 0.00538 0.00036
O32 -0.01027 -0.01634 -0.03013
O33 -0.00142 0.00157 -0.00106
O34 -0.00022 -0.00226 0.00473
O35 -0.00286 -0.00002 0.00093
O36 -0.00035 0.00187 0.00019
O37 -0.00376 -0.00402 -0.00040
O38 -0.01509 -0.03608 0.01257
O39 -0.00118 -0.02187 0.02921
O40 0.11422 0.30601 0.05851
O41 -0.00162 -0.00142 -0.00002
O42 -0.00064 0.00164 0.00179

O40 moved by 0.00292 0.00331 0.01434
V1 -0.00726 -0.00044 0.00963
V2 -0.00176 -0.01443 0.00448
V3 -0.00392 0.00219 -0.01432
V4 0.00409 -0.00989 -0.00905
V5 -0.00863 -0.00014 -0.00031
V6 0.00704 -0.00022 -0.00024
V7 0.00360 0.00571 -0.00251
V8 -0.00073 -0.00344 -0.00544
V9 -0.00254 0.00535 -0.00434
V10 0.00476 -0.00273 -0.00063
V11 -0.00295 0.00489 -0.01719
V12 0.03887 0.04285 0.05393
Sn1 0.01147 0.03645 0.01344
Sn2 -0.00075 0.00306 -0.00798
Nb1 0.00139 -0.00931 -0.00283
Nb2 -0.03052 0.02450 0.01930
Nb3 -0.00213 -0.01091 0.00291
Nb4 0.00165 -0.00101 -0.00411
O1 0.03188 -0.00196 -0.00009
O2 -0.00642 -0.00016 -0.00342
O3 0.02405 0.00349 -0.00389
O4 0.01574 -0.00487 0.01728
O5 0.02134 -0.01744 0.00377
O6 -0.00095 0.00103 -0.00369
O7 -0.00037 0.00262 0.00046
O8 -0.00362 0.00863 -0.00149
O9 -0.00463 0.00892 -0.00790
O10 -0.00101 -0.00209 0.00336
O11 0.00086 0.00144 0.00084
O12 0.00648 0.00315 0.00177
O13 -0.00250 -0.00072 0.00187
O14 -0.00033 0.00394 -0.00032
O15 -0.00249 -0.00008 0.00338
O16 0.00071 -0.00184 0.00838
O17 0.00018 0.00034 0.00150
O18 -0.00033 0.00071 0.00497
O19 0.00509 0.00922 0.02176
O20 0.00020 0.00188 -0.00304
O21 -0.00671 0.00217 0.00103
O22 0.00308 -0.00057 0.00019
O23 -0.00303 -0.00415 0.00059
O24 -0.00034 0.00239 0.00045
O25 0.00133 0.00136 0.00507
O26 0.00342 -0.00028 0.00249
O27 -0.00130 0.00340 0.00086
O28 0.00033 0.00078 -0.00237
O29 0.00106 -0.00092 0.00243
O30 -0.00808 0.00052 0.00896
O31 0.00364 0.00040 0.00382
O32 0.02098 0.02020 0.02215
O33 -0.00009 -0.00155 0.00170
O34 -0.00021 -0.00236 0.00402
O35 -0.00284 0.00219 0.00111
O36 0.00226 0.00061 0.00072
O37 -0.00237 0.00350 0.00041
O38 0.00274 0.01482 -0.00845
O39 -0.00146 -0.00385 -0.00220
O40 -0.10623 -0.12931 -0.12672
O41 -0.00094 -0.00042 -0.00026
O42 -0.00082 0.00243 0.00383

O40 moved by -0.00292 -0.00331 -0.01434
V1 -0.00026 -0.00578 -0.01176
V2 0.00823 0.00972 -0.00429
V3 0.00163 -0.00127 0.01876
V4 -0.00549 0.00497 0.00699
V5 -0.00672 0.00577 0.00405
V6 0.00352 -0.00665 0.00273
V7 -0.00348 0.00113 0.00336
V8 0.00137 0.00259 0.00904
V9 -0.00385 -0.00550 0.00311
V10 0.00486 -0.00064 0.00004
V11 0.00177 0.00436 0.01609
V12 -0.03527 -0.04272 -0.05282
Sn1 -0.01067 -0.03824 -0.01297
Sn2 0.00264 -0.00239 0.00869
Nb1 -0.00124 -0.00253 -0.00089
Nb2 0.02555 -0.01317 -0.01855
Nb3 0.00104 -0.00007 -0.00836
Nb4 0.00167 -0.00384 0.00006
O1 -0.03020 -0.00185 0.00031
O2 0.00578 0.00168 -0.00096
O3 -0.01677 -0.00127 0.00620
O4 -0.01421 0.00119 -0.01967
O5 -0.02253 0.01766 -0.00350
O6 -0.00016 -0.00221 0.00101
O7 -0.00444 0.00064 0.00220
O8 0.00999 -0.00460 0.00128
O9 0.00047 -0.00576 0.00051
O10 0.00183 0.00946 -0.00287
O11 0.00136 -0.00220 0.00363
O12 -0.00258 -0.00270 -0.00217
O13 -0.00268 0.00147 0.00025
O14 -0.00058 0.00049 0.00027
O15 0.00696 -0.00093 -0.00323
O16 -0.00105 0.00058 -0.00841
O17 0.00278 -0.00111 -0.00031
O18 0.00074 -0.00244 -0.00535
O19 -0.00493 -0.01145 -0.02398
O20 0.00125 -0.00229 0.00345
O21 -0.00548 0.00235 0.00047
O22 0.00119 -0.00287 -0.00208
O23 -0.00216 0.00321 -0.00177
O24 -0.00114 0.00013 -0.00055
O25 0.00180 -0.00075 -0.00141
O26 -0.00170 -0.00189 -0.00294
O27 -0.00281 -0.00378 0.00101
O28 0.00021 0.00268 0.00295
O29 0.00156 -0.00137 -0.00109
O30 0.00664 -0.00312 -0.01153
O31 0.00424 0.00273 -0.00123
O32 -0.01775 -0.02192 -0.02224
O33 -0.00072 -0.00001 -0.00355
O34 -0.00072 -0.00039 -0.00140
O35 -0.00068 0.00129 0.00060
O36 0.00095 0.00290 -0.00092
O37 -0.00273 0.00020 -0.00273
O38 -0.00156 -0.01016 0.00854
O39 0.00136 0.00329 0.00414
O40 0.10521 0.12755 0.12565
O41 -0.00165 -0.00138 -0.00048
O42 -0.00041 0.00120 -0.00132

O41 moved by 0.01500 0.00000 0.00000
V1 0.00027 -0.00635 -0.00362
V2 0.00409 -0.00534 0.01271
V3 -0.01168 0.00022 -0.00339
V4 -0.02367 0.00681 0.00466
V5 0.02110 0.00352 0.00432
V6 -0.04907 0.01299 0.00575
V7 -0.00886 -0.01827 0.00347
V8 0.00435 -0.00908 0.00443
V9 0.00190 -0.00308 0.00788
V10 0.00409 -0.00104 -0.02782
V11 -0.00065 0.00426 0.00165
V12 -0.00017 -0.00088 0.00260
Sn1 -0.00098 -0.00115 -0.00073
Sn2 -0.00053 0.00279 -0.00885
Nb1 -0.00190 -0.00180 0.00592
Nb2 0.00002 0.00778 -0.00209
Nb3 0.00582 -0.01148 -0.02549
Nb4 0.12192 0.05864 0.01751
O1 -0.00144 -0.00171 0.00002
O2 -0.00112 0.00343 -0.00688
O3 0.00299 0.00086 0.00159
O4 0.00029 -0.00104 0.00172
O5 -0.00106 0.00061 0.00074
O6 -0.00081 -0.00171 0.00610
O7 -0.00792 0.00124 0.00028
O8 0.00286 0.00159 -0.00062
O9 -0.00348 -0.00282 -0.00011
O10 -0.00139 -0.00746 0.00148
O11 -0.00176 0.00373 0.01005
O12 0.00765 0.01937 0.00345
O13 0.00290 0.00021 0.00304
O14 0.00016 0.00131 -0.00353
O15 0.01166 -0.00042 0.00010
O16 0.00217 -0.00020 -0.00158
O17 -0.00011 -0.00014 0.00120
O18 -0.00028 0.00112 0.00208
O19 0.00369 -0.00156 -0.00094
O20 0.02107 -0.00700 -0.01936
O21 0.08493 0.00320 0.00125
O22 0.05158 0.02020 -0.00042
O23 0.00135 0.03982 -0.02118
O24 0.00032 0.00698 0.00068
O25 0.02907 -0.02280 0.01314
O26 -0.00021 -0.00258 0.00011
O27 0.00340 0.00152 0.00137
O28 0.02188 -0.00435 0.03929
O29 0.00060 -0.00047 0.00031
O30 -0.00107 -0.00054 -0.00119
O31 0.00681 0.00123 0.00143
O32 0.00143 -0.00125 -0.00084
O33 -0.00438 0.00568 -0.00950
O34 0.01090 -0.00599 -0.02607
O35 -0.00703 0.00205 0.00351
O36 -0.00398 -0.00191 0.00079
O37 -0.00247 0.00211 -0.00230
O38 0.00213 0.00397 -0.00080
O39 0.00017 -0.00090 -0.00006
O40 0.00209 -0.00068 -0.00047
O41 -0.29301 -0.11279 -0.04607
O42 -0.00661 0.01953 0.04935

O41 moved by -0.01500 0.00000 0.00000
V1 -0.00781 0.00021 0.00158
V2 0.00214 0.00064 -0.01247
V3 0.00958 0.00090 0.00792
V4 0.02209 -0.01189 -0.00691
V5 -0.03605 0.00425 0.00009
V6 0.06227 -0.02167 -0.00401
V7 0.00914 0.02548 -0.00258
V8 -0.00373 0.00841 -0.00099
V9 -0.00815 0.00281 -0.00940
V10 0.00558 -0.00234 0.02760
V11 -0.00051 0.00503 -0.00261
V12 0.00129 -0.00035 -0.00126
Sn1 0.00210 0.00079 0.00066
Sn2 0.00236 -0.00218 0.00957
Nb1 0.00198 -0.00988 -0.00959
Nb2 -0.00454 0.00382 0.00328
Nb3 -0.00668 0.00015 0.02030
Nb4 -0.13216 -0.07233 -0.02418
O1 0.00230 -0.00215 0.00011
O2 0.00056 -0.00201 0.00243
O3 0.00430 0.00126 0.00058
O4 0.00154 -0.00283 -0.00399
O5 -0.00038 -0.00016 -0.00047
O6 -0.00032 0.00061 -0.00887
O7 0.00326 0.00201 0.00223
O8 0.00353 0.00251 0.00041
O9 -0.00071 0.00611 -0.00729
O10 0.00196 0.01461 -0.00090
O11 0.00378 -0.00445 -0.00601
O12 -0.00380 -0.01921 -0.00390
O13 -0.00810 0.00055 -0.00095
O14 -0.00106 0.00308 0.00337
O15 -0.00732 -0.00061 0.00018
O16 -0.00251 -0.00104 0.00153
O17 0.00322 -0.00075 0.00002
O18 0.00069 -0.00287 -0.00247
O19 -0.00336 -0.00033 -0.00078
O20 -0.01993 0.00675 0.02016
O21 -0.09685 0.00132 0.00027
O22 -0.04644 -0.02300 -0.00165
O23 -0.00643 -0.04139 0.02050
O24 -0.00183 -0.00459 -0.00075
O25 -0.02625 0.02391 -0.00975
O26 0.00193 0.00042 -0.00055
O27 -0.00753 -0.00192 0.00047
O28 -0.02099 0.00765 -0.03784
O29 0.00205 -0.00184 0.00102
O30 -0.00026 -0.00210 -0.00144
O31 0.00108 0.00194 0.00117
O32 0.00115 -0.00130 0.00000
O33 0.00358 -0.00749 0.00787
O34 -0.01182 0.00328 0.02828
O35 0.00357 0.00142 -0.00184
O36 0.00720 0.00554 -0.00093
O37 -0.00265 0.00148 -0.00002
O38 -0.00082 0.00081 0.00093
O39 -0.00026 0.00031 0.00208
O40 -0.00046 -0.00090 -0.00064
O41 0.29967 0.11966 0.04829
O42 0.00586 -0.01607 -0.04785

O41 moved by 0.00254 0.01478 -0.00002
V1 -0.00029 -0.00670 -0.00685
V2 0.00278 -0.00070 0.00092
V3 -0.01839 -0.02328 0.00587
V4 -0.01340 -0.00196 -0.00120
V5 0.01302 0.06502 0.00356
V6 -0.00356 0.04571 0.00897
V7 -0.00725 -0.02573 0.00255
V8 0.00487 -0.01532 0.00824
V9 -0.00438 0.00902 0.00663
V10 0.00281 -0.00255 -0.02462
V11 -0.00084 -0.00049 0.00373
V12 -0.00004 -0.00149 0.00258
Sn1 -0.00018 0.00025 -0.00279
Sn2 0.00067 0.00437 -0.00089
Nb1 0.00049 -0.00726 -0.00401
Nb2 -0.00164 0.00477 -0.00052
Nb3 -0.00253 0.00545 -0.00773
Nb4 0.08286 0.07411 0.01895
O1 -0.00039 -0.00163 0.00003
O2 -0.00105 0.00364 -0.00573
O3 0.00384 0.00163 0.00210
O4 0.00048 0.00080 0.00126
O5 -0.00115 0.00083 0.00094
O6 0.00011 -0.00330 0.00438
O7 -0.00271 0.00034 0.00004
O8 0.00224 0.00151 0.00040
O9 -0.00238 0.00107 -0.00218
O10 -0.00969 0.02786 -0.00463
O11 0.00364 -0.00117 0.02149
O12 0.01795 0.03829 0.00857
O13 0.00067 -0.00137 0.00341
O14 -0.00064 0.00234 0.00125
O15 0.00788 0.00192 -0.00052
O16 0.00009 0.00405 -0.00444
O17 -0.00689 0.01425 0.00368
O18 -0.00053 0.00250 0.00248
O19 0.00092 0.00238 0.00121
O20 0.00468 -0.00989 -0.00395
O21 0.03148 0.00106 0.00054
O22 0.05331 0.00034 -0.00245
O23 0.00721 0.03902 -0.01593
O24 0.00097 0.00922 -0.00107
O25 0.00326 -0.01497 0.00167
O26 -0.00088 -0.00157 -0.00099
O27 -0.00125 -0.00161 0.00145
O28 -0.00482 -0.00475 -0.01049
O29 0.00160 0.00034 0.00029
O30 -0.00063 -0.00147 -0.00249
O31 0.00469 0.00112 0.00021
O32 0.00137 -0.00114 -0.00118
O33 -0.00157 0.01533 -0.02187
O34 -0.00043 -0.00870 0.00602
O35 -0.00512 0.00221 0.00377
O36 -0.00083 -0.00226 -0.00021
O37 -0.00177 0.00604 -0.00209
O38 0.00079 0.00287 -0.00083
O39 0.00076 -0.00230 0.00125
O40 0.00160 -0.00033 -0.00025
O41 -0.16518 -0.26576 -0.04053
O42 0.00339 0.01800 0.04210

O41 moved by -0.00254 -0.01478 0.00002
V1 -0.00718 0.00051 0.00460
V2 0.00360 -0.00401 -0.00060
V3 0.01587 0.02400 -0.00141
V4 0.01162 -0.00291 -0.00087
V5 -0.02523 -0.05004 0.00146
V6 0.01648 -0.05248 -0.00654
V7 0.00743 0.03237 -0.00160
V8 -0.00417 0.01435 -0.00461
V9 -0.00200 -0.00886 -0.00805
V10 0.00678 -0.00087 0.02403
V11 -0.00033 0.00966 -0.00455
V12 0.00115 0.00020 -0.00122
Sn1 0.00129 -0.00058 0.00261
Sn2 0.00120 -0.00364 0.00151
Nb1 -0.00036 -0.00456 0.00012
Nb2 -0.00288 0.00676 0.00161
Nb3 0.00146 -0.01625 0.00260
Nb4 -0.08709 -0.08072 -0.02413
O1 0.00123 -0.00223 0.00010
O2 0.00047 -0.00215 0.00129
O3 0.00345 0.00053 0.00013
O4 0.00136 -0.00453 -0.00335
O5 -0.00028 -0.00038 -0.00061
O6 -0.00121 0.00211 -0.00705
O7 -0.00204 0.00291 0.00254
O8 0.00412 0.00251 -0.00063
O9 -0.00180 0.00228 -0.00520
O10 0.01071 -0.02071 0.00507
O11 -0.00141 0.00015 -0.01673
O12 -0.01369 -0.03713 -0.00882
O13 -0.00589 0.00213 -0.00127
O14 -0.00027 0.00207 -0.00128
O15 -0.00349 -0.00290 0.00079
O16 -0.00043 -0.00525 0.00429
O17 0.00958 -0.01480 -0.00248
O18 0.00093 -0.00420 -0.00283
O19 -0.00056 -0.00430 -0.00288
O20 -0.00300 0.00936 0.00425
O21 -0.04463 0.00308 0.00089
O22 -0.04733 -0.00397 0.00048
O23 -0.01253 -0.04007 0.01477
O24 -0.00244 -0.00666 0.00096
O25 0.00017 0.01537 0.00201
O26 0.00254 -0.00063 0.00052
O27 -0.00287 0.00112 0.00039
O28 0.00516 0.00820 0.01063
O29 0.00105 -0.00264 0.00103
O30 -0.00066 -0.00120 -0.00011
O31 0.00321 0.00201 0.00237
O32 0.00121 -0.00139 0.00034
O33 0.00078 -0.01674 0.01959
O34 -0.00078 0.00598 -0.00291
O35 0.00167 0.00126 -0.00207
O36 0.00404 0.00571 0.00003
O37 -0.00332 -0.00231 -0.00026
O38 0.00050 0.00196 0.00093
O39 -0.00084 0.00166 0.00079
O40 0.00004 -0.00124 -0.00084
O41 0.16426 0.25651 0.04024
O42 -0.00468 -0.01445 -0.04000

O41 moved by 0.00292 0.00331 0.01434
V1 -0.00103 -0.00714 -0.00713
V2 0.00850 -0.00153 -0.00388
V3 -0.00868 -0.00772 0.00477
V4 -0.00764 -0.00071 0.00703
V5 0.00163 0.01502 0.03461
V6 -0.00686 0.01525 0.02465
V7 -0.00432 -0.01031 0.00345
V8 0.00174 -0.00465 0.00341
V9 -0.00124 0.00743 -0.00399
V10 0.00405 -0.00220 -0.02049
V11 -0.00035 0.00312 0.00134
V12 0.00020 0.00098 -0.00074
Sn1 -0.00017 -0.00151 -0.00255
Sn2 -0.00064 0.00308 -0.00484
Nb1 0.00091 -0.00902 -0.00906
Nb2 -0.00142 0.00755 -0.00250
Nb3 -0.00104 -0.00524 -0.01934
Nb4 0.06283 0.04144 0.03868
O1 0.00008 -0.00207 0.00042
O2 -0.00073 0.00240 -0.00458
O3 0.00428 0.00187 0.00222
O4 0.00067 -0.00156 -0.00095
O5 -0.00087 0.00045 0.00223
O6 -0.00034 -0.00187 0.00584
O7 -0.00886 0.00161 0.00685
O8 0.00252 0.00253 0.00071
O9 -0.00304 -0.00200 -0.00074
O10 -0.00237 0.01170 -0.00375
O11 0.00383 0.01036 0.01604
O12 0.00768 0.01692 0.00010
O13 -0.00069 0.00012 0.00329
O14 -0.00132 0.00359 0.00650
O15 0.00560 0.00048 -0.00044
O16 0.00006 0.00157 -0.00332
O17 -0.00355 0.00594 0.00062
O18 0.00016 0.00007 -0.00064
O19 0.00102 0.00007 -0.00130
O20 -0.00232 -0.00257 -0.00277
O21 0.02047 0.00183 0.00189
O22 0.02541 0.00028 -0.00966
O23 -0.00282 0.01851 -0.01255
O24 -0.00013 0.00492 0.00103
O25 0.01737 -0.01432 0.00257
O26 0.00092 -0.00161 0.00016
O27 0.00023 0.00142 0.00253
O28 0.02205 -0.00783 0.01707
O29 0.00045 -0.00052 0.00057
O30 -0.00037 -0.00225 0.00091
O31 0.00431 0.00038 0.00138
O32 0.00117 -0.00095 0.00067
O33 -0.00162 -0.00874 -0.00563
O34 -0.01333 0.00215 0.01545
O35 -0.00438 0.00227 0.00304
O36 0.00046 -0.00059 0.00158
O37 -0.00225 0.00346 -0.00139
O38 0.00052 -0.00027 0.00110
O39 0.00009 -0.00110 0.00339
O40 0.00109 -0.00099 -0.00027
O41 -0.12873 -0.10884 -0.12178
O42 0.01083 0.01937 0.02819

O41 moved by -0.00292 -0.00331 -0.01434
V1 -0.00642 0.00087 0.00493
V2 -0.00200 -0.00319 0.00418
V3 0.00643 0.00864 -0.00018
V4 0.00629 -0.00424 -0.00924
V5 -0.01690 -0.00852 -0.03054
V6 0.01792 -0.02190 -0.02195
V7 0.00442 0.01704 -0.00250
V8 -0.00105 0.00374 0.00013
V9 -0.00515 -0.00754 0.00258
V10 0.00557 -0.00117 0.02001
V11 -0.00082 0.00611 -0.00230
V12 0.00092 -0.00220 0.00210
Sn1 0.00128 0.00115 0.00245
Sn2 0.00254 -0.00241 0.00550
Nb1 -0.00079 -0.00272 0.00525
Nb2 -0.00312 0.00400 0.00370
Nb3 -0.00005 -0.00580 0.01402
Nb4 -0.06183 -0.04735 -0.04199
O1 0.00078 -0.00180 -0.00030
O2 0.00016 -0.00091 0.00003
O3 0.00303 0.00030 -0.00003
O4 0.00117 -0.00229 -0.00132
O5 -0.00059 0.00003 -0.00194
O6 -0.00078 0.00072 -0.00854
O7 0.00394 0.00161 -0.00406
O8 0.00382 0.00157 -0.00092
O9 -0.00114 0.00533 -0.00667
O10 0.00313 -0.00430 0.00427
O11 -0.00159 -0.01056 -0.01130
O12 -0.00383 -0.01650 -0.00042
O13 -0.00448 0.00064 -0.00116
O14 0.00040 0.00083 -0.00654
O15 -0.00119 -0.00148 0.00071
O16 -0.00041 -0.00279 0.00324
O17 0.00635 -0.00660 0.00064
O18 0.00024 -0.00176 0.00032
O19 -0.00070 -0.00195 -0.00043
O20 0.00385 0.00209 0.00309
O21 -0.03299 0.00264 -0.00049
O22 -0.02089 -0.00404 0.00716
O23 -0.00225 -0.01936 0.01139
O24 -0.00136 -0.00244 -0.00113
O25 -0.01434 0.01497 0.00115
O26 0.00076 -0.00057 -0.00062
O27 -0.00437 -0.00185 -0.00069
O28 -0.02106 0.01098 -0.01643
O29 0.00222 -0.00177 0.00075
O30 -0.00094 -0.00040 -0.00357
O31 0.00360 0.00277 0.00122
O32 0.00141 -0.00160 -0.00152
O33 0.00092 0.00724 0.00363
O34 0.01266 -0.00497 -0.01297
O35 0.00088 0.00120 -0.00133
O36 0.00272 0.00415 -0.00177
O37 -0.00286 0.00018 -0.00092
O38 0.00077 0.00501 -0.00098
O39 -0.00015 0.00047 -0.00134
O40 0.00054 -0.00058 -0.00084
O41 0.12785 0.10753 0.12056
O42 -0.01249 -0.01619 -0.02607

O42 moved by 0.01500 0.00000 0.00000
V1 -0.00148 -0.00568 0.00061
V2 0.00358 -0.00266 0.00400
V3 -0.00173 0.00182 0.00087
V4 -0.00223 0.00074 0.00101
V5 -0.00803 0.00297 0.00308
V6 -0.01201 -0.00491 -0.00104
V7 -0.00159 -0.00077 0.00198
V8 0.00202 0.00060 -0.00085
V9 -0.00842 -0.00314 -0.00144
V10 0.03557 -0.00097 0.02539
V11 -0.00392 0.00560 -0.00153
V12 0.00049 -0.00055 0.00214
Sn1 0.00010 -0.00039 0.00101
Sn2 0.00333 0.00342 -0.00313
Nb1 -0.01523 -0.01131 -0.00195
Nb2 -0.00205 0.00546 0.00210
Nb3 -0.00131 -0.00344 0.00213
Nb4 0.04328 -0.03601 -0.07870
O1 -0.00016 -0.00193 -0.00023
O2 -0.00079 0.00199 -0.00458
O3 0.00389 0.00150 0.00062
O4 0.00095 -0.00185 -0.00141
O5 -0.00109 0.00006 0.00013
O6 -0.00134 0.00286 -0.00873
O7 -0.00310 0.00164 0.00093
O8 0.00264 0.00193 -0.00043
O9 -0.00216 0.00183 -0.00447
O10 0.00784 0.00415 0.00462
O11 0.00100 -0.00016 0.00117
O12 0.00139 0.00003 -0.00015
O13 0.02046 -0.00745 0.02291
O14 0.00054 0.00226 -0.00127
O15 0.00336 -0.00073 0.00027
O16 0.00047 -0.00139 0.00158
O17 0.00055 -0.00056 0.00061
O18 -0.00010 0.00308 0.00154
O19 0.00097 -0.00175 -0.00170
O20 0.00386 -0.00279 -0.00448
O21 0.02004 -0.00199 -0.00843
O22 0.00285 -0.00233 -0.00121
O23 -0.00212 0.00912 -0.00518
O24 -0.00493 0.00217 0.00753
O25 0.00454 -0.01024 -0.00054
O26 0.00063 -0.00155 0.00010
O27 -0.00163 -0.00055 0.00000
O28 0.00120 0.00088 -0.00337
O29 0.00406 -0.00375 0.00022
O30 -0.00064 0.00000 -0.00218
O31 0.00539 0.00137 0.00156
O32 0.00147 -0.00153 -0.00102
O33 -0.00061 -0.00037 -0.00010
O34 0.00441 -0.00066 0.00512
O35 0.00863 -0.00169 -0.02111
O36 0.00233 0.01343 -0.00621
O37 -0.00149 0.00342 -0.00159
O38 0.00080 0.00294 -0.00058
O39 0.00182 -0.00115 0.00089
O40 0.00104 -0.00080 -0.00081
O41 -0.00760 0.00430 0.01193
O42 -0.10973 0.03549 0.06246

O42 moved by -0.01500 0.00000 0.00000
V1 -0.00605 -0.00047 -0.00280
V2 0.00291 -0.00207 -0.00365
V3 -0.00058 -0.00081 0.00365
V4 0.00087 -0.00567 -0.00317
V5 -0.00730 0.00268 0.00061
V6 0.02263 -0.00200 0.00345
V7 0.00169 0.00752 -0.00100
V8 -0.00135 -0.00147 0.00437
V9 0.00212 0.00298 0.00011
V10 -0.02567 -0.00206 -0.02456
V11 0.00274 0.00368 0.00057
V12 0.00061 -0.00065 -0.00077
Sn1 0.00101 0.00001 -0.00108
Sn2 -0.00147 -0.00272 0.00378
Nb1 0.01519 -0.00038 -0.00180
Nb2 -0.00246 0.00612 -0.00092
Nb3 0.00027 -0.00766 -0.00753
Nb4 -0.03858 0.03073 0.07352
O1 0.00100 -0.00194 0.00036
O2 0.00022 -0.00050 0.00007
O3 0.00339 0.00067 0.00157
O4 0.00089 -0.00199 -0.00083
O5 -0.00033 0.00039 0.00016
O6 0.00028 -0.00418 0.00624
O7 -0.00173 0.00163 0.00171
O8 0.00375 0.00214 0.00020
O9 -0.00203 0.00147 -0.00292
O10 -0.00692 0.00309 -0.00399
O11 0.00121 -0.00061 0.00330
O12 0.00253 0.00045 -0.00024
O13 -0.02612 0.00855 -0.02135
O14 -0.00142 0.00213 0.00115
O15 0.00105 -0.00029 0.00000
O16 -0.00080 0.00011 -0.00159
O17 0.00238 -0.00022 0.00056
O18 0.00051 -0.00482 -0.00187
O19 -0.00063 -0.00017 -0.00003
O20 -0.00235 0.00227 0.00472
O21 -0.03253 0.00661 0.01030
O22 0.00143 -0.00109 -0.00063
O23 -0.00302 -0.00989 0.00388
O24 0.00352 0.00028 -0.00765
O25 -0.00137 0.01093 0.00434
O26 0.00107 -0.00062 -0.00055
O27 -0.00248 0.00013 0.00183
O28 -0.00065 0.00259 0.00395
O29 -0.00140 0.00142 0.00110
O30 -0.00067 -0.00262 -0.00043
O31 0.00252 0.00181 0.00104
O32 0.00111 -0.00102 0.00018
O33 -0.00020 -0.00119 -0.00169
O34 -0.00516 -0.00200 -0.00248
O35 -0.01193 0.00506 0.02223
O36 0.00073 -0.01004 0.00608
O37 -0.00361 0.00018 -0.00071
O38 0.00049 0.00180 0.00069
O39 -0.00193 0.00057 0.00112
O40 0.00059 -0.00078 -0.00030
O41 0.00484 -0.00606 -0.01262
O42 0.10722 -0.03199 -0.05960

O42 moved by 0.00254 0.01478 -0.00002
V1 -0.00611 0.00211 -0.00486
V2 0.00281 -0.00097 -0.00951
V3 -0.00095 -0.00051 0.00397
V4 0.00203 -0.00984 -0.00515
V5 -0.01054 -0.00488 0.00296
V6 0.00116 0.00162 0.00239
V7 0.00381 0.00815 0.00254
V8 0.00107 -0.01530 0.00720
V9 -0.00944 -0.00342 -0.00030
V10 0.00787 0.02644 -0.02909
V11 0.00258 -0.00039 0.00228
V12 0.00021 -0.00036 -0.00206
Sn1 0.00062 0.00025 -0.00218
Sn2 0.00386 -0.00196 0.00825
Nb1 0.00456 -0.00144 -0.00181
Nb2 -0.00198 0.00398 -0.00178
Nb3 0.00074 -0.00834 -0.01214
Nb4 -0.02021 0.07785 0.10832
O1 0.00104 -0.00154 0.00093
O2 0.00024 -0.00059 0.00064
O3 0.00316 0.00071 0.00155
O4 0.00094 -0.00173 -0.00027
O5 -0.00065 -0.00024 0.00062
O6 0.00234 -0.00792 0.01431
O7 -0.00118 0.00173 0.00265
O8 0.00474 0.00233 0.00125
O9 -0.00245 0.00194 -0.00170
O10 -0.00176 0.00278 -0.00174
O11 0.00137 -0.00024 0.00596
O12 0.00275 0.00101 -0.00048
O13 -0.00484 -0.00645 -0.00268
O14 -0.00114 0.00286 0.00354
O15 0.00031 -0.00045 -0.00028
O16 -0.00125 0.00144 -0.00428
O17 0.00303 0.00152 0.00060
O18 0.00225 0.00735 -0.00308
O19 -0.00118 0.00045 0.00093
O20 -0.00324 0.00656 0.01136
O21 -0.00851 -0.00108 -0.00244
O22 0.00258 -0.00123 -0.00130
O23 -0.00349 -0.02383 0.00052
O24 0.00601 0.02460 0.01930
O25 -0.00972 0.02034 0.00488
O26 0.00393 0.00273 -0.00002
O27 -0.00300 -0.00001 0.00254
O28 0.00048 0.00233 0.00428
O29 -0.00330 0.00310 0.00112
O30 -0.00132 0.00190 -0.00166
O31 0.00407 0.00374 0.00092
O32 0.00110 -0.00071 0.00083
O33 -0.00238 0.00426 -0.00434
O34 0.00102 -0.00259 -0.00148
O35 -0.01393 -0.00048 0.00730
O36 0.01117 0.02116 -0.01885
O37 -0.00270 0.00241 -0.00177
O38 0.00013 0.00086 0.00155
O39 0.00053 -0.00256 0.00066
O40 0.00090 -0.00063 -0.00002
O41 0.01515 0.01321 0.01357
O42 0.01470 -0.15202 -0.12441

O42 moved by -0.00254 -0.01478 0.00002
V1 -0.00139 -0.00828 0.00267
V2 0.00369 -0.00374 0.00978
V3 -0.00136 0.00144 0.00058
V4 -0.00339 0.00489 0.00295
V5 -0.00483 0.01049 0.00072
V6 0.00933 -0.00843 0.00012
V7 -0.00372 -0.00146 -0.00161
V8 -0.00046 0.01444 -0.00383
V9 0.00305 0.00337 -0.00106
V10 0.00156 -0.02961 0.02978
V11 -0.00379 0.00961 -0.00324
V12 0.00091 -0.00084 0.00343
Sn1 0.00049 -0.00062 0.00209
Sn2 -0.00200 0.00275 -0.00758
Nb1 -0.00450 -0.01035 -0.00197
Nb2 -0.00255 0.00760 0.00302
Nb3 -0.00183 -0.00275 0.00677
Nb4 0.02262 -0.08335 -0.11057
O1 -0.00022 -0.00234 -0.00081
O2 -0.00081 0.00209 -0.00517
O3 0.00412 0.00145 0.00065
O4 0.00091 -0.00210 -0.00198
O5 -0.00078 0.00067 -0.00032
O6 -0.00340 0.00662 -0.01690
O7 -0.00365 0.00153 0.00000
O8 0.00165 0.00173 -0.00148
O9 -0.00172 0.00139 -0.00570
O10 0.00254 0.00459 0.00221
O11 0.00084 -0.00053 -0.00149
O12 0.00120 -0.00051 0.00008
O13 -0.00017 0.00713 0.00493
O14 0.00022 0.00155 -0.00359
O15 0.00409 -0.00057 0.00055
O16 0.00090 -0.00269 0.00428
O17 -0.00010 -0.00230 0.00058
O18 -0.00198 -0.00934 0.00290
O19 0.00151 -0.00234 -0.00265
O20 0.00474 -0.00701 -0.01104
O21 -0.00348 0.00558 0.00389
O22 0.00172 -0.00220 -0.00055
O23 -0.00160 0.02297 -0.00189
O24 -0.00776 -0.02264 -0.02008
O25 0.01263 -0.01940 -0.00088
O26 -0.00228 -0.00491 -0.00045
O27 -0.00111 -0.00041 -0.00069
O28 0.00009 0.00111 -0.00376
O29 0.00604 -0.00550 0.00017
O30 0.00002 -0.00454 -0.00098
O31 0.00384 -0.00058 0.00168
O32 0.00147 -0.00183 -0.00168
O33 0.00161 -0.00588 0.00258
O34 -0.00193 -0.00020 0.00418
O35 0.01044 0.00402 -0.00550
O36 -0.00778 -0.01713 0.01815
O37 -0.00239 0.00127 -0.00057
O38 0.00116 0.00388 -0.00144
O39 -0.00060 0.00193 0.00135
O40 0.00073 -0.00096 -0.00110
O41 -0.01769 -0.01490 -0.01399
O42 -0.01484 0.15616 0.12450

O42 moved by 0.00292 0.00331 0.01434
V1 -0.01365 0.01593 -0.02026
V2 0.00002 0.00395 -0.04073
V3 -0.00101 0.00659 0.00037
V4 0.00498 -0.01862 0.00198
V5 -0.01467 -0.01702 0.00549
V6 0.00435 -0.00148 0.01077
V7 0.01789 0.03705 -0.00489
V8 0.00145 -0.02604 0.03379
V9 0.01209 0.00668 0.01234
V10 0.00155 0.02843 0.00757
V11 0.00216 -0.00557 0.01055
V12 -0.00019 0.00196 -0.01214
Sn1 0.00145 0.00133 -0.01248
Sn2 -0.00134 0.01088 0.01574
Nb1 0.00852 -0.00610 0.00184
Nb2 -0.00246 0.00485 -0.01401
Nb3 0.00347 -0.01634 -0.03683
Nb4 -0.05041 0.11252 0.26480
O1 0.00322 -0.00137 0.00322
O2 0.00265 -0.00760 0.01540
O3 0.00266 -0.00165 0.00476
O4 0.00061 -0.00098 0.00516
O5 0.00068 -0.00341 0.00511
O6 0.00933 -0.02686 0.05173
O7 0.00267 0.00225 0.00653
O8 0.00785 0.00287 0.00570
O9 -0.00301 0.00056 0.00331
O10 0.00510 -0.00219 0.00324
O11 0.00162 0.00030 0.01337
O12 0.00399 -0.00003 -0.00102
O13 0.04010 -0.01941 0.01918
O14 -0.00408 0.00676 0.01733
O15 -0.00522 -0.00096 -0.00087
O16 -0.00291 0.00365 -0.01336
O17 0.00291 0.00060 -0.00085
O18 0.00111 -0.00787 -0.01489
O19 -0.00103 -0.00112 0.00351
O20 -0.01863 0.02812 0.05218
O21 -0.03684 0.00105 -0.00310
O22 0.00412 0.00090 -0.00238
O23 -0.01839 -0.06258 0.03655
O24 0.01560 0.06212 0.01048
O25 -0.00975 0.02305 -0.01742
O26 0.00436 0.00389 -0.00221
O27 -0.00562 0.00147 0.00841
O28 -0.00076 0.00559 0.01692
O29 -0.00380 0.00248 -0.00119
O30 -0.00167 -0.00203 0.00228
O31 0.00007 0.00114 -0.00102
O32 0.00048 0.00049 0.00376
O33 -0.00273 0.00455 -0.01277
O34 -0.00101 0.00054 -0.01943
O35 -0.04852 0.00508 0.02157
O36 -0.01392 -0.03023 0.00427
O37 -0.00206 0.01136 -0.00774
O38 -0.00126 -0.00322 0.00654
O39 0.00099 -0.00577 0.00396
O40 0.00051 -0.00120 0.00225
O41 0.04806 0.03500 0.01495
O42 0.04835 -0.16433 -0.46727

O42 moved by -0.00292 -0.00331 -0.01434
V1 0.00627 -0.02249 0.01831
V2 0.00642 -0.00856 0.04118
V3 -0.00125 -0.00584 0.00437
V4 -0.00639 0.01378 -0.00386
V5 -0.00069 0.02271 -0.00171
V6 0.00609 -0.00511 -0.00801
V7 -0.01781 -0.03051 0.00605
V8 -0.00086 0.02568 -0.03159
V9 -0.01837 -0.00660 -0.01395
V10 0.00812 -0.03249 -0.01684
V11 -0.00322 0.01493 -0.01170
V12 0.00132 -0.00308 0.01356
Sn1 -0.00033 -0.00178 0.01253
Sn2 0.00306 -0.00994 -0.01548
Nb1 -0.00926 -0.00602 -0.00611
Nb2 -0.00210 0.00686 0.01538
Nb3 -0.00470 0.00550 0.03216
Nb4 0.04515 -0.10506 -0.24417
O1 -0.00240 -0.00254 -0.00314
O2 -0.00326 0.00920 -0.02013
O3 0.00468 0.00386 -0.00259
O4 0.00125 -0.00289 -0.00755
O5 -0.00211 0.00387 -0.00478
O6 -0.01064 0.02615 -0.05577
O7 -0.00742 0.00099 -0.00395
O8 -0.00153 0.00123 -0.00597
O9 -0.00116 0.00272 -0.01080
O10 -0.00443 0.00968 -0.00297
O11 0.00059 -0.00105 -0.00910
O12 -0.00002 0.00056 0.00063
O13 -0.04587 0.02073 -0.01697
O14 0.00328 -0.00236 -0.01752
O15 0.00955 -0.00003 0.00112
O16 0.00258 -0.00493 0.01344
O17 -0.00004 -0.00139 0.00201
O18 -0.00072 0.00671 0.01497
O19 0.00138 -0.00076 -0.00537
O20 0.01980 -0.02802 -0.05120
O21 0.02523 0.00324 0.00423
O22 0.00025 -0.00437 0.00047
O23 0.01330 0.06148 -0.03768
O24 -0.01795 -0.06237 -0.01085
O25 0.01313 -0.02287 0.02074
O26 -0.00274 -0.00617 0.00182
O27 0.00150 -0.00189 -0.00665
O28 0.00137 -0.00228 -0.01688
O29 0.00643 -0.00473 0.00260
O30 0.00041 -0.00074 -0.00482
O31 0.00783 0.00200 0.00367
O32 0.00211 -0.00306 -0.00459
O33 0.00200 -0.00626 0.01111
O34 -0.00004 -0.00341 0.02252
O35 0.04730 -0.00172 -0.02045
O36 0.01714 0.03389 -0.00408
O37 -0.00303 -0.00792 0.00561
O38 0.00252 0.00788 -0.00645
O39 -0.00110 0.00533 -0.00188
O40 0.00110 -0.00039 -0.00340
O41 -0.05030 -0.03659 -0.01576
O42 -0.04139 0.15728 0.45627
```

### The stretched cell

Its vectors, as rows in Å, are:

```
 7.1808  -0.0162  -0.0028
 1.4787   8.7043   0.0068
 2.1107   2.4287  10.4105
```

It returned this stress in GPa, positive in tension:

```
 1.6566  -0.0015   0.0003
-0.0015   1.6708  -0.0029
 0.0003  -0.0029   1.6731
```

So its pressure is -1.6628 GPa from the relaxed cell's -0.0041, at a volume +1.20% from it. The largest force left on an atom is 8.1 meV/Å. Its displaced cells returned these forces in eV/Å, with the shifts in Å:

```
at rest
V1 -0.00351 -0.00315 -0.00118
V2 0.00374 -0.00290 -0.00009
V3 -0.00158 0.00037 0.00255
V4 -0.00075 -0.00270 -0.00120
V5 -0.00724 0.00282 0.00226
V6 0.00582 -0.00366 0.00125
V7 -0.00060 0.00355 0.00073
V8 0.00013 -0.00035 0.00205
V9 -0.00283 -0.00021 -0.00077
V10 0.00537 -0.00218 -0.00019
V11 -0.00134 0.00434 -0.00022
V12 0.00034 -0.00082 0.00133
Sn1 0.00061 -0.00008 -0.00013
Sn2 0.00059 0.00045 0.00015
Nb1 0.00026 -0.00595 -0.00229
Nb2 -0.00307 0.00575 0.00060
Nb3 -0.00056 -0.00556 -0.00309
Nb4 0.00214 -0.00254 -0.00217
O1 0.00098 -0.00142 0.00020
O2 -0.00026 0.00037 -0.00227
O3 0.00385 0.00063 0.00078
O4 0.00074 -0.00165 -0.00147
O5 -0.00111 0.00016 0.00021
O6 -0.00062 -0.00014 -0.00158
O7 -0.00300 0.00129 0.00120
O8 0.00293 0.00237 0.00015
O9 -0.00152 0.00207 -0.00312
O10 0.00021 0.00391 -0.00002
O11 0.00104 -0.00041 0.00229
O12 0.00198 0.00021 -0.00026
O13 -0.00256 0.00038 0.00110
O14 -0.00021 0.00192 0.00037
O15 0.00262 -0.00046 0.00020
O16 -0.00003 -0.00078 -0.00013
O17 0.00133 -0.00013 0.00081
O18 0.00001 -0.00076 -0.00044
O19 0.00014 -0.00070 -0.00109
O20 0.00069 -0.00007 0.00008
O21 -0.00664 0.00197 0.00044
O22 0.00234 -0.00180 -0.00140
O23 -0.00216 -0.00023 -0.00036
O24 -0.00092 0.00145 -0.00020
O25 0.00148 0.00021 0.00205
O26 0.00099 -0.00114 -0.00030
O27 -0.00208 -0.00005 0.00107
O28 0.00064 0.00157 0.00057
O29 0.00166 -0.00087 0.00067
O30 -0.00068 -0.00169 -0.00129
O31 0.00394 0.00124 0.00104
O32 0.00107 -0.00105 -0.00070
O33 -0.00062 -0.00072 -0.00100
O34 -0.00045 -0.00095 0.00093
O35 -0.00250 0.00137 0.00057
O36 0.00140 0.00197 0.00011
O37 -0.00217 0.00226 -0.00081
O38 0.00041 0.00264 -0.00022
O39 0.00024 -0.00039 0.00148
O40 0.00104 -0.00071 -0.00064
O41 -0.00136 -0.00070 -0.00016
O42 -0.00039 0.00164 0.00148

V1 moved by 0.01500 -0.00003 -0.00001
V1 -0.31100 0.01746 0.01078
V2 0.03166 0.06269 0.00246
V3 0.00918 -0.00393 -0.00758
V4 0.01129 -0.00465 0.00772
V5 -0.01273 0.00732 -0.02024
V6 0.00847 -0.00507 -0.00457
V7 -0.00066 -0.00867 0.03092
V8 -0.00528 0.00079 0.01163
V9 0.00868 -0.00628 0.00293
V10 0.00391 -0.01032 0.03099
V11 0.00129 0.00379 -0.00433
V12 -0.00219 -0.03392 0.00041
Sn1 0.14461 -0.03402 -0.01302
Sn2 -0.00803 0.00310 -0.01534
Nb1 0.01158 -0.00519 -0.01997
Nb2 0.02229 0.08442 0.00957
Nb3 0.00949 -0.05130 -0.00899
Nb4 -0.00221 -0.00388 0.01038
O1 0.02626 -0.00537 -0.00101
O2 0.01781 -0.00586 -0.01814
O3 -0.00038 -0.02458 -0.00418
O4 -0.00396 -0.00176 0.01400
O5 0.02047 -0.00472 -0.00568
O6 0.02355 -0.00499 -0.01629
O7 0.01301 -0.00224 -0.00061
O8 0.09330 0.04069 0.01543
O9 -0.00984 -0.00874 0.00115
O10 -0.00020 0.00278 0.00087
O11 0.02848 -0.01001 -0.00883
O12 0.00342 -0.00265 0.00087
O13 0.00178 -0.00371 0.00269
O14 -0.00629 -0.00308 0.01922
O15 -0.00583 0.00142 -0.00059
O16 -0.00135 -0.00024 0.00052
O17 0.00377 -0.00334 -0.00404
O18 0.00189 -0.00268 -0.00805
O19 -0.01676 0.00667 -0.00248
O20 -0.00249 -0.00486 -0.01247
O21 -0.01074 0.00224 0.00018
O22 -0.00352 -0.00155 0.00169
O23 0.00089 0.01028 -0.00633
O24 0.00140 0.00851 -0.00385
O25 0.00112 0.00020 0.00052
O26 0.00602 0.00263 0.00215
O27 -0.03346 -0.00321 0.00107
O28 -0.00123 0.00669 0.00871
O29 -0.00188 -0.00033 0.00020
O30 -0.00450 -0.00426 -0.01783
O31 -0.00071 0.00217 0.00407
O32 -0.00006 0.00220 0.00364
O33 0.00011 -0.00159 0.00181
O34 -0.00181 0.00027 0.00345
O35 -0.01228 0.00244 -0.00098
O36 0.00227 -0.00057 -0.00398
O37 -0.00326 -0.00053 0.00156
O38 -0.00607 -0.00959 0.00510
O39 -0.01662 0.00536 0.00895
O40 -0.02739 0.00280 0.00105
O41 0.00275 0.00213 0.00122
O42 0.00194 -0.00131 -0.00857

V1 moved by -0.01500 0.00003 0.00001
V1 0.31337 -0.01851 -0.01096
V2 -0.02427 -0.06886 -0.00277
V3 -0.01229 0.00481 0.01230
V4 -0.01272 -0.00087 -0.01032
V5 -0.00184 -0.00170 0.02471
V6 0.00318 -0.00225 0.00708
V7 -0.00045 0.01571 -0.02908
V8 0.00548 -0.00140 -0.00750
V9 -0.01435 0.00593 -0.00423
V10 0.00673 0.00597 -0.03147
V11 -0.00395 0.00490 0.00383
V12 0.00321 0.03226 0.00235
Sn1 -0.14351 0.03396 0.01283
Sn2 0.00921 -0.00217 0.01556
Nb1 -0.01106 -0.00695 0.01559
Nb2 -0.02814 -0.07175 -0.00830
Nb3 -0.01107 0.03996 0.00268
Nb4 0.00651 -0.00128 -0.01466
O1 -0.02418 0.00249 0.00139
O2 -0.01847 0.00657 0.01343
O3 0.01313 0.02780 0.00652
O4 0.00534 -0.00163 -0.01660
O5 -0.02295 0.00538 0.00633
O6 -0.02484 0.00456 0.01335
O7 -0.01891 0.00491 0.00304
O8 -0.10086 -0.04320 -0.01809
O9 0.00678 0.01265 -0.00731
O10 0.00060 0.00500 -0.00087
O11 -0.02669 0.00874 0.01286
O12 0.00065 0.00310 -0.00135
O13 -0.00696 0.00446 -0.00051
O14 0.00589 0.00706 -0.01846
O15 0.01086 -0.00233 0.00095
O16 0.00129 -0.00133 -0.00073
O17 -0.00117 0.00299 0.00570
O18 -0.00185 0.00115 0.00712
O19 0.01701 -0.00815 0.00065
O20 0.00386 0.00482 0.01258
O21 -0.00257 0.00171 0.00070
O22 0.00829 -0.00207 -0.00446
O23 -0.00517 -0.01061 0.00556
O24 -0.00325 -0.00568 0.00346
O25 0.00181 0.00026 0.00358
O26 -0.00402 -0.00489 -0.00273
O27 0.02937 0.00336 0.00114
O28 0.00252 -0.00356 -0.00755
O29 0.00521 -0.00141 0.00114
O30 0.00311 0.00078 0.01512
O31 0.00853 0.00029 -0.00199
O32 0.00215 -0.00426 -0.00498
O33 -0.00133 0.00013 -0.00385
O34 0.00090 -0.00215 -0.00165
O35 0.00741 0.00031 0.00209
O36 0.00060 0.00452 0.00415
O37 -0.00106 0.00508 -0.00320
O38 0.00679 0.01483 -0.00552
O39 0.01704 -0.00609 -0.00630
O40 0.02925 -0.00441 -0.00242
O41 -0.00544 -0.00351 -0.00155
O42 -0.00272 0.00461 0.01155

V1 moved by 0.00251 0.01479 0.00001
V1 -0.03685 -0.31955 -0.03728
V2 0.03909 0.05287 0.00596
V3 -0.00657 -0.00734 -0.01131
V4 -0.00425 -0.01513 0.00392
V5 -0.00610 -0.01181 0.03193
V6 0.00739 0.00568 0.00791
V7 -0.01302 0.02327 -0.07607
V8 0.00457 0.00940 -0.00389
V9 -0.00149 -0.01079 0.00399
V10 0.00174 0.01559 -0.06454
V11 0.00071 0.01429 0.00390
V12 -0.03144 0.06546 0.00037
Sn1 0.05997 -0.04881 -0.00928
Sn2 0.00236 -0.01459 0.02579
Nb1 -0.00191 -0.00881 -0.01905
Nb2 0.03317 0.07236 0.01156
Nb3 -0.03807 0.06910 0.00861
Nb4 0.00454 0.01206 -0.01316
O1 -0.00410 -0.01120 -0.00073
O2 -0.00298 0.04076 0.02573
O3 -0.00384 0.00737 -0.00033
O4 -0.00189 -0.00116 0.01048
O5 -0.00890 0.03582 0.00946
O6 -0.00136 0.02757 0.02004
O7 -0.01344 -0.00665 -0.00041
O8 0.05482 0.05271 0.01132
O9 -0.00965 -0.03149 0.00841
O10 -0.00128 -0.00620 0.00327
O11 -0.00744 0.03540 0.00786
O12 0.00074 0.00788 0.00422
O13 -0.00528 0.01022 0.00600
O14 -0.00429 -0.00198 0.01204
O15 0.02159 -0.00437 0.00561
O16 -0.00047 0.00203 0.00160
O17 0.00308 0.01311 0.00237
O18 -0.00267 0.00229 0.01296
O19 -0.00717 0.01183 -0.00312
O20 -0.00092 -0.00171 -0.01031
O21 -0.00519 0.00029 -0.00012
O22 0.00848 -0.00110 -0.00607
O23 -0.00779 -0.02786 0.01116
O24 -0.00526 -0.01981 0.00726
O25 0.00209 0.00144 0.00185
O26 -0.00364 -0.00671 -0.00483
O27 -0.00432 -0.00140 0.00142
O28 0.00353 -0.00637 -0.01463
O29 0.00205 -0.00256 0.00037
O30 -0.00289 -0.00322 -0.01422
O31 0.00862 0.00022 -0.00428
O32 0.00500 -0.00852 -0.01031
O33 -0.00233 0.00255 -0.00732
O34 -0.00168 0.00247 0.00240
O35 0.01178 -0.00124 0.00612
O36 -0.00053 0.00972 -0.00062
O37 -0.00373 -0.00831 0.00355
O38 -0.00826 -0.02943 0.01064
O39 -0.00703 0.01044 0.00416
O40 -0.00050 0.00047 0.00187
O41 -0.00409 -0.00341 -0.00264
O42 -0.00270 0.00687 0.01837

V1 moved by -0.00251 -0.01479 -0.00001
V1 0.03330 0.31392 0.03567
V2 -0.03178 -0.05855 -0.00615
V3 0.00347 0.00798 0.01624
V4 0.00267 0.00968 -0.00632
V5 -0.00836 0.01740 -0.02720
V6 0.00425 -0.01292 -0.00542
V7 0.01170 -0.01600 0.07667
V8 -0.00428 -0.01005 0.00798
V9 -0.00412 0.01033 -0.00547
V10 0.00908 -0.01997 0.06422
V11 -0.00339 -0.00560 -0.00435
V12 0.03160 -0.06672 0.00275
Sn1 -0.05838 0.04848 0.00899
Sn2 -0.00120 0.01545 -0.02536
Nb1 0.00234 -0.00311 0.01447
Nb2 -0.03880 -0.06039 -0.01026
Nb3 0.03741 -0.08041 -0.01534
Nb4 -0.00024 -0.01704 0.00872
O1 0.00605 0.00833 0.00106
O2 0.00087 -0.03645 -0.03248
O3 0.01265 -0.00586 0.00210
O4 0.00330 -0.00212 -0.01324
O5 0.00541 -0.03420 -0.00758
O6 0.00172 -0.03160 -0.02050
O7 0.00757 0.00913 0.00286
O8 -0.05375 -0.04904 -0.01187
O9 0.00657 0.03542 -0.01457
O10 0.00169 0.01398 -0.00329
O11 0.01053 -0.03728 -0.00500
O12 0.00318 -0.00739 -0.00466
O13 0.00018 -0.00945 -0.00385
O14 0.00386 0.00576 -0.01123
O15 -0.01637 0.00342 -0.00515
O16 0.00042 -0.00357 -0.00183
O17 -0.00040 -0.01328 -0.00068
O18 0.00269 -0.00376 -0.01381
O19 0.00738 -0.01314 0.00089
O20 0.00231 0.00154 0.01046
O21 -0.00807 0.00365 0.00100
O22 -0.00369 -0.00255 0.00320
O23 0.00348 0.02726 -0.01177
O24 0.00337 0.02258 -0.00766
O25 0.00088 -0.00102 0.00224
O26 0.00559 0.00442 0.00420
O27 0.00010 0.00120 0.00073
O28 -0.00224 0.00945 0.01580
O29 0.00127 0.00082 0.00097
O30 0.00151 -0.00017 0.01155
O31 -0.00075 0.00228 0.00635
O32 -0.00286 0.00647 0.00889
O33 0.00108 -0.00397 0.00527
O34 0.00077 -0.00438 -0.00053
O35 -0.01665 0.00399 -0.00500
O36 0.00330 -0.00578 0.00080
O37 -0.00060 0.01280 -0.00516
O38 0.00904 0.03463 -0.01108
O39 0.00747 -0.01120 -0.00114
O40 0.00258 -0.00180 -0.00317
O41 0.00136 0.00198 0.00232
O42 0.00192 -0.00356 -0.01528

V1 moved by 0.00291 0.00334 0.01433
V1 -0.04925 -0.10860 -0.28246
V2 0.02839 0.03882 -0.01252
V3 -0.00378 -0.00961 -0.00053
V4 0.00598 -0.00196 0.01040
V5 -0.01151 0.00015 0.05406
V6 0.00587 -0.00063 0.01446
V7 0.00582 -0.02088 0.04926
V8 0.00541 0.00035 0.01903
V9 0.00663 0.00024 0.01199
V10 0.01025 -0.02237 0.04105
V11 0.00117 0.00736 0.01539
V12 -0.02148 0.06101 -0.05555
Sn1 0.04626 -0.03002 -0.02647
Sn2 -0.00115 0.00051 0.05213
Nb1 -0.00225 -0.01371 -0.00608
Nb2 0.02182 0.05220 -0.00720
Nb3 -0.02058 0.05636 -0.07443
Nb4 0.00433 -0.00166 0.01611
O1 -0.00754 -0.01025 0.00654
O2 -0.00048 0.00219 0.02069
O3 -0.00276 -0.00324 0.01879
O4 -0.00167 0.00092 0.01358
O5 -0.00230 0.00164 0.06663
O6 -0.00175 0.00873 0.03720
O7 -0.01151 -0.00563 0.00763
O8 0.04580 0.02946 0.03075
O9 -0.00947 -0.02479 0.01540
O10 0.00009 0.00477 -0.00162
O11 -0.00361 -0.00096 0.07061
O12 0.01015 0.00646 -0.00344
O13 0.00488 0.00814 -0.00529
O14 -0.00261 0.00068 0.01701
O15 -0.00518 0.00170 -0.00341
O16 -0.00271 0.00275 -0.01175
O17 -0.00804 -0.00036 -0.00775
O18 0.00131 -0.00388 -0.01304
O19 -0.00514 0.00473 0.00066
O20 0.00000 -0.00575 -0.00214
O21 -0.00773 0.00198 -0.00182
O22 0.00928 -0.00416 -0.00981
O23 0.00075 0.01198 -0.00734
O24 0.00071 0.00999 -0.00495
O25 0.00171 -0.00066 -0.00741
O26 -0.00492 -0.00696 -0.00727
O27 -0.00301 -0.00138 0.00873
O28 0.00290 -0.00357 0.00117
O29 0.00009 -0.00111 -0.00123
O30 -0.00227 -0.00481 -0.00947
O31 0.00635 -0.00270 -0.00643
O32 0.00409 -0.00738 -0.00243
O33 -0.00207 0.00112 -0.01372
O34 -0.00200 0.00203 -0.00886
O35 -0.00913 0.00269 -0.00337
O36 -0.00989 0.00116 -0.00989
O37 -0.00248 0.00305 -0.00263
O38 -0.00786 -0.02453 0.01651
O39 -0.00404 0.00490 0.00472
O40 0.00285 0.00105 0.00931
O41 -0.00384 -0.00573 -0.00475
O42 0.00111 -0.00180 -0.01480

V1 moved by -0.00291 -0.00334 -0.01433
V1 0.04321 0.10315 0.28060
V2 -0.02093 -0.04435 0.01244
V3 0.00075 0.01042 0.00562
V4 -0.00760 -0.00347 -0.01282
V5 -0.00284 0.00538 -0.04998
V6 0.00578 -0.00671 -0.01192
V7 -0.00709 0.02820 -0.04768
V8 -0.00510 -0.00093 -0.01492
V9 -0.01209 -0.00061 -0.01345
V10 0.00055 0.01776 -0.04148
V11 -0.00385 0.00139 -0.01587
V12 0.02197 -0.06222 0.05782
Sn1 -0.04469 0.02974 0.02617
Sn2 0.00217 0.00049 -0.05089
Nb1 0.00266 0.00167 0.00140
Nb2 -0.02778 -0.04059 0.00828
Nb3 0.01953 -0.06777 0.06864
Nb4 -0.00007 -0.00352 -0.02038
O1 0.00943 0.00733 -0.00609
O2 -0.00035 -0.00052 -0.02606
O3 0.01066 0.00454 -0.01718
O4 0.00314 -0.00425 -0.01646
O5 -0.00221 0.00194 -0.06196
O6 0.00079 -0.00999 -0.03954
O7 0.00569 0.00826 -0.00526
O8 -0.04197 -0.02541 -0.03009
O9 0.00644 0.02888 -0.02168
O10 0.00032 0.00306 0.00159
O11 0.00862 -0.00342 -0.07170
O12 -0.00626 -0.00611 0.00297
O13 -0.00989 -0.00722 0.00741
O14 0.00215 0.00313 -0.01612
O15 0.01032 -0.00261 0.00380
O16 0.00266 -0.00432 0.01149
O17 0.01082 0.00002 0.00944
O18 -0.00127 0.00234 0.01206
O19 0.00537 -0.00613 -0.00291
O20 0.00137 0.00564 0.00224
O21 -0.00556 0.00197 0.00269
O22 -0.00452 0.00053 0.00700
O23 -0.00504 -0.01233 0.00658
O24 -0.00256 -0.00715 0.00457
O25 0.00125 0.00110 0.01145
O26 0.00685 0.00461 0.00661
O27 -0.00130 0.00123 -0.00664
O28 -0.00161 0.00668 -0.00006
O29 0.00323 -0.00063 0.00258
O30 0.00091 0.00137 0.00693
O31 0.00151 0.00515 0.00850
O32 -0.00198 0.00533 0.00117
O33 0.00084 -0.00257 0.01170
O34 0.00107 -0.00390 0.01070
O35 0.00420 0.00006 0.00450
O36 0.01245 0.00278 0.00993
O37 -0.00186 0.00146 0.00101
O38 0.00864 0.02970 -0.01689
O39 0.00447 -0.00562 -0.00163
O40 -0.00067 -0.00243 -0.01053
O41 0.00114 0.00437 0.00446
O42 -0.00189 0.00511 0.01780

V2 moved by 0.01500 -0.00003 -0.00001
V1 0.02440 0.02815 0.01172
V2 -0.64222 0.04114 0.04330
V3 0.00216 -0.00397 0.00154
V4 -0.00333 -0.00576 0.00329
V5 -0.00384 0.00670 -0.00531
V6 0.01130 -0.00449 -0.00092
V7 -0.00662 0.00295 0.00246
V8 -0.00021 -0.00275 0.00159
V9 -0.00003 0.00062 -0.00343
V10 0.01079 -0.00424 0.00934
V11 -0.00250 0.00320 -0.00811
V12 -0.01784 0.05815 -0.04160
Sn1 -0.01782 -0.03213 -0.00441
Sn2 -0.00058 0.00223 -0.00199
Nb1 -0.00595 -0.00640 -0.00750
Nb2 0.00052 -0.00702 0.00606
Nb3 0.22679 0.05379 0.01965
Nb4 -0.00991 -0.00035 -0.00754
O1 0.02163 -0.00092 0.00243
O2 0.00130 -0.00847 -0.00182
O3 -0.00625 0.00073 -0.00051
O4 -0.00196 0.00200 0.00034
O5 0.00589 -0.01365 -0.00148
O6 -0.01314 -0.00633 -0.01416
O7 0.36796 -0.10824 -0.04032
O8 0.01597 -0.03022 -0.00885
O9 -0.01972 0.00899 -0.00956
O10 -0.00030 0.00403 0.00026
O11 -0.01595 -0.01321 0.00338
O12 0.00111 -0.00063 -0.00024
O13 -0.00238 -0.00129 0.00094
O14 0.03166 -0.00009 -0.00933
O15 0.00521 -0.00204 -0.00093
O16 0.00049 -0.00088 0.00187
O17 0.00394 -0.00023 0.00135
O18 0.00002 -0.00016 0.00026
O19 0.00025 0.00415 -0.00587
O20 0.04497 -0.01300 0.02013
O21 -0.00825 0.00207 0.00051
O22 -0.00064 -0.00129 -0.00091
O23 0.00335 0.00599 0.00067
O24 -0.00073 0.00369 -0.00163
O25 0.00159 -0.00003 0.00088
O26 0.00314 -0.00049 0.00066
O27 -0.05522 -0.00742 -0.00404
O28 -0.01598 0.00022 0.00336
O29 0.00074 -0.00067 0.00132
O30 -0.00128 -0.00132 -0.00001
O31 0.00326 -0.00013 0.00284
O32 0.00008 0.00098 0.01196
O33 -0.00076 -0.00102 0.00061
O34 0.00024 -0.00198 0.00219
O35 -0.00785 0.00249 0.00189
O36 0.00063 0.00073 -0.00017
O37 -0.00156 0.00454 -0.00066
O38 0.07881 0.05387 0.01710
O39 0.00223 0.00025 0.00597
O40 -0.00737 -0.01075 -0.00168
O41 -0.00030 -0.00113 0.00475
O42 0.00000 0.00108 -0.00169

V2 moved by -0.01500 0.00003 0.00001
V1 -0.03137 -0.03398 -0.01391
V2 0.61109 -0.03238 -0.03926
V3 -0.00532 0.00471 0.00337
V4 0.00198 0.00019 -0.00575
V5 -0.01069 -0.00099 0.00965
V6 0.00037 -0.00280 0.00322
V7 0.00537 0.00404 -0.00098
V8 0.00045 0.00207 0.00250
V9 -0.00563 -0.00100 0.00195
V10 -0.00009 -0.00011 -0.00948
V11 -0.00015 0.00556 0.00745
V12 0.01853 -0.05950 0.04382
Sn1 0.01932 0.03291 0.00436
Sn2 0.00171 -0.00133 0.00230
Nb1 0.00668 -0.00583 0.00253
Nb2 -0.00642 0.01826 -0.00468
Nb3 -0.22891 -0.06499 -0.02568
Nb4 0.01396 -0.00450 0.00326
O1 -0.01951 -0.00156 -0.00215
O2 -0.00178 0.00911 -0.00276
O3 0.01400 0.00044 0.00206
O4 0.00339 -0.00522 -0.00320
O5 -0.00800 0.01376 0.00188
O6 0.01184 0.00598 0.01086
O7 -0.33498 0.10014 0.03856
O8 -0.00965 0.03440 0.00898
O9 0.01672 -0.00482 0.00337
O10 0.00069 0.00375 -0.00024
O11 0.01802 0.01235 0.00120
O12 0.00289 0.00107 -0.00025
O13 -0.00265 0.00208 0.00126
O14 -0.03137 0.00368 0.00929
O15 -0.00002 0.00114 0.00134
O16 -0.00056 -0.00065 -0.00205
O17 -0.00113 0.00002 0.00029
O18 0.00000 -0.00134 -0.00111
O19 -0.00002 -0.00570 0.00391
O20 -0.04234 0.01208 -0.01954
O21 -0.00508 0.00187 0.00038
O22 0.00531 -0.00235 -0.00184
O23 -0.00757 -0.00636 -0.00127
O24 -0.00110 -0.00078 0.00120
O25 0.00137 0.00045 0.00316
O26 -0.00109 -0.00178 -0.00125
O27 0.04831 0.00818 0.00666
O28 0.01741 0.00289 -0.00232
O29 0.00254 -0.00106 0.00004
O30 -0.00011 -0.00206 -0.00264
O31 0.00457 0.00255 -0.00074
O32 0.00198 -0.00298 -0.01302
O33 -0.00046 -0.00045 -0.00257
O34 -0.00116 0.00010 -0.00024
O35 0.00281 0.00026 -0.00080
O36 0.00220 0.00321 0.00038
O37 -0.00280 -0.00009 -0.00089
O38 -0.07803 -0.05279 -0.01724
O39 -0.00182 -0.00102 -0.00324
O40 0.00925 0.00925 0.00033
O41 -0.00229 -0.00027 -0.00501
O42 -0.00076 0.00218 0.00453

V2 moved by 0.00251 0.01479 0.00001
V1 0.06693 0.04708 0.02046
V2 -0.05755 -0.45195 0.02490
V3 -0.00102 0.01008 0.00554
V4 -0.00612 0.01663 -0.02432
V5 -0.00478 0.00643 -0.00664
V6 0.00535 -0.00657 0.00147
V7 -0.00224 0.02224 0.00302
V8 -0.00111 -0.00278 -0.00261
V9 -0.00232 0.00720 -0.00162
V10 0.00627 -0.00676 0.00635
V11 -0.00391 0.00382 -0.01895
V12 -0.00919 0.13372 -0.08211
Sn1 -0.03236 0.04851 0.01478
Sn2 -0.00111 0.00510 -0.00786
Nb1 -0.00177 -0.01377 0.00942
Nb2 -0.01264 0.01766 -0.00066
Nb3 0.00819 -0.04416 0.00120
Nb4 0.00481 -0.02263 -0.00865
O1 0.02992 -0.00911 0.00448
O2 0.00298 -0.02085 0.00291
O3 -0.01102 -0.01413 -0.00391
O4 0.00123 -0.00531 -0.00893
O5 0.01233 -0.03441 -0.00259
O6 -0.00596 0.00631 -0.01100
O7 -0.02043 0.05516 0.00199
O8 -0.03754 -0.04517 -0.01705
O9 -0.00735 0.01600 -0.00825
O10 0.00036 0.00519 -0.00029
O11 -0.00681 0.00387 0.00655
O12 0.00104 -0.00304 -0.00041
O13 -0.00181 -0.00116 0.00088
O14 0.00395 0.02934 0.02215
O15 0.00311 -0.00430 -0.00231
O16 0.00247 -0.00467 0.00683
O17 -0.00273 -0.00825 0.00332
O18 -0.00032 -0.00082 0.00125
O19 0.00488 -0.00981 0.00338
O20 -0.00151 0.04208 -0.01329
O21 -0.00334 0.00404 0.00175
O22 0.00343 -0.00204 0.00096
O23 -0.00134 -0.00063 -0.00810
O24 0.00020 0.00643 -0.00059
O25 0.00106 0.00061 0.00714
O26 0.00422 -0.00110 0.00252
O27 -0.00061 0.04082 0.00504
O28 -0.00304 0.00666 0.00135
O29 0.00117 -0.00073 0.00230
O30 -0.00067 -0.00439 0.00666
O31 0.00260 -0.00260 0.00448
O32 -0.00193 0.00244 0.02512
O33 0.00001 -0.00288 0.00249
O34 -0.00076 -0.00060 0.00302
O35 -0.00572 0.00275 0.00001
O36 0.00147 0.00020 0.00072
O37 -0.00076 0.00632 -0.00074
O38 0.10261 0.20558 0.02671
O39 0.00259 -0.00466 -0.00552
O40 -0.01874 -0.02735 -0.00357
O41 -0.00404 0.00127 0.00171
O42 -0.00063 0.00312 0.00707

V2 moved by -0.00251 -0.01479 -0.00001
V1 -0.07238 -0.05271 -0.02247
V2 0.08243 0.47396 -0.02712
V3 -0.00225 -0.00922 -0.00059
V4 0.00446 -0.02245 0.02170
V5 -0.00966 -0.00089 0.01111
V6 0.00629 -0.00066 0.00101
V7 0.00104 -0.01534 -0.00193
V8 0.00138 0.00211 0.00663
V9 -0.00336 -0.00760 0.00019
V10 0.00448 0.00238 -0.00666
V11 0.00127 0.00500 0.01829
V12 0.00982 -0.13627 0.08516
Sn1 0.03261 -0.04779 -0.01467
Sn2 0.00229 -0.00426 0.00833
Nb1 0.00244 0.00142 -0.01444
Nb2 0.00663 -0.00599 0.00192
Nb3 -0.01082 0.03251 -0.00744
Nb4 -0.00063 0.01804 0.00453
O1 -0.02807 0.00643 -0.00412
O2 -0.00356 0.02155 -0.00732
O3 0.01856 0.01530 0.00544
O4 0.00027 0.00197 0.00601
O5 -0.01453 0.03443 0.00285
O6 0.00464 -0.00639 0.00782
O7 0.01236 -0.05254 0.00053
O8 0.04358 0.05163 0.01743
O9 0.00457 -0.01201 0.00210
O10 0.00003 0.00251 0.00032
O11 0.00882 -0.00439 -0.00195
O12 0.00292 0.00352 -0.00007
O13 -0.00320 0.00204 0.00131
O14 -0.00487 -0.02627 -0.02166
O15 0.00216 0.00342 0.00278
O16 -0.00249 0.00309 -0.00697
O17 0.00550 0.00814 -0.00157
O18 0.00033 -0.00066 -0.00203
O19 -0.00449 0.00831 -0.00530
O20 0.00252 -0.04309 0.01268
O21 -0.00999 -0.00014 -0.00090
O22 0.00121 -0.00153 -0.00377
O23 -0.00307 0.00011 0.00772
O24 -0.00203 -0.00357 0.00021
O25 0.00192 -0.00014 -0.00311
O26 -0.00221 -0.00118 -0.00313
O27 -0.00374 -0.04144 -0.00290
O28 0.00456 -0.00357 -0.00028
O29 0.00212 -0.00101 -0.00094
O30 -0.00070 0.00099 -0.00927
O31 0.00527 0.00504 -0.00242
O32 0.00395 -0.00438 -0.02613
O33 -0.00124 0.00144 -0.00449
O34 -0.00018 -0.00123 -0.00109
O35 0.00062 0.00000 0.00112
O36 0.00135 0.00376 -0.00051
O37 -0.00361 -0.00192 -0.00081
O38 -0.11515 -0.22770 -0.02525
O39 -0.00206 0.00395 0.00820
O40 0.02067 0.02580 0.00216
O41 0.00138 -0.00263 -0.00207
O42 -0.00014 0.00015 -0.00419

V2 moved by 0.00291 0.00334 0.01433
V1 0.01929 0.01856 -0.00864
V2 -0.06771 -0.08564 -0.30828
V3 -0.00001 -0.00289 0.00461
V4 0.01412 -0.07217 0.04334
V5 -0.01170 -0.00124 0.00266
V6 0.01454 -0.00343 0.01854
V7 -0.00180 0.00840 -0.00384
V8 -0.00059 -0.00663 0.01370
V9 -0.00840 0.00864 0.01031
V10 0.00258 -0.00306 0.01971
V11 -0.01062 -0.02214 0.01772
V12 -0.00711 0.01929 -0.03385
Sn1 -0.01412 0.01752 -0.02130
Sn2 0.00501 0.01144 0.01276
Nb1 -0.03396 0.04153 0.13767
Nb2 -0.00102 0.00476 -0.00576
Nb3 0.01966 -0.01084 -0.02858
Nb4 -0.02027 0.03679 0.07860
O1 0.00710 -0.00110 0.00440
O2 0.00191 -0.00889 0.01222
O3 0.00025 -0.00296 0.00303
O4 -0.00016 -0.00017 0.00282
O5 0.00208 -0.00901 0.00347
O6 -0.00723 0.00031 0.00427
O7 0.02432 0.00641 0.02563
O8 -0.00515 -0.00679 0.01505
O9 -0.00544 0.00294 -0.00044
O10 0.00022 0.00350 -0.00151
O11 -0.00018 -0.00189 0.01295
O12 0.00373 0.00161 -0.00059
O13 -0.02746 -0.01834 -0.00958
O14 0.02853 -0.02258 0.02177
O15 0.00106 -0.00082 -0.00086
O16 -0.00900 0.01366 -0.02322
O17 0.01844 0.01417 -0.00082
O18 0.00102 -0.00247 -0.00919
O19 -0.00359 0.00531 0.00604
O20 0.01690 0.01011 0.05326
O21 -0.02028 -0.00031 -0.00563
O22 -0.00699 0.00035 -0.00454
O23 -0.00242 -0.01278 -0.00263
O24 -0.00248 0.00943 -0.00699
O25 0.00170 -0.00125 -0.02034
O26 0.00034 0.00214 -0.00188
O27 -0.00591 0.01250 0.02064
O28 -0.00421 0.00434 0.00858
O29 0.00502 -0.00004 -0.00046
O30 -0.00001 -0.00274 -0.00060
O31 0.00157 0.00132 -0.00061
O32 0.00012 0.00610 0.00963
O33 0.00023 -0.00012 -0.00921
O34 0.00514 -0.00763 -0.02487
O35 0.02321 -0.00033 -0.00379
O36 0.00294 0.00003 -0.00275
O37 0.00784 0.04241 -0.02498
O38 0.02767 0.04096 0.04177
O39 0.01027 -0.01951 -0.00049
O40 -0.00201 -0.00693 0.00182
O41 0.00992 -0.00168 -0.00516
O42 0.00302 -0.00812 -0.03564

V2 moved by -0.00291 -0.00334 -0.01433
V1 -0.02597 -0.02462 0.00617
V2 0.08046 0.07481 0.31099
V3 -0.00318 0.00373 0.00072
V4 -0.01579 0.06708 -0.04623
V5 -0.00282 0.00693 0.00204
V6 -0.00312 -0.00390 -0.01562
V7 0.00048 -0.00150 0.00551
V8 0.00087 0.00577 -0.00965
V9 0.00264 -0.00879 -0.01178
V10 0.00808 -0.00120 -0.02020
V11 0.00770 0.03027 -0.01824
V12 0.00769 -0.01938 0.03526
Sn1 0.01518 -0.01731 0.02070
Sn2 -0.00378 -0.01022 -0.01257
Nb1 0.03337 -0.05202 -0.13832
Nb2 -0.00517 0.00700 0.00675
Nb3 -0.02221 -0.00095 0.02224
Nb4 0.02482 -0.04202 -0.08335
O1 -0.00484 -0.00184 -0.00386
O2 -0.00242 0.00953 -0.01685
O3 0.00743 0.00412 -0.00145
O4 0.00166 -0.00322 -0.00591
O5 -0.00418 0.00894 -0.00287
O6 0.00601 -0.00052 -0.00696
O7 -0.03307 -0.00284 -0.02380
O8 0.01076 0.01150 -0.01481
O9 0.00244 0.00113 -0.00570
O10 0.00021 0.00435 0.00139
O11 0.00228 0.00134 -0.00841
O12 0.00021 -0.00118 0.00004
O13 0.02189 0.01868 0.01154
O14 -0.02839 0.02605 -0.01239
O15 0.00420 -0.00013 0.00121
O16 0.00894 -0.01514 0.02281
O17 -0.01566 -0.01439 0.00249
O18 -0.00100 0.00098 0.00832
O19 0.00390 -0.00676 -0.00820
O20 -0.01724 -0.00697 -0.06525
O21 0.00717 0.00430 0.00651
O22 0.01179 -0.00402 0.00172
O23 -0.00186 0.01262 0.00189
O24 0.00056 -0.00642 0.00652
O25 0.00125 0.00163 0.02429
O26 0.00166 -0.00435 0.00132
O27 0.00274 -0.01305 -0.01879
O28 0.00575 -0.00124 -0.00781
O29 -0.00165 -0.00167 0.00183
O30 -0.00133 -0.00072 -0.00173
O31 0.00627 0.00111 0.00274
O32 0.00192 -0.00804 -0.01045
O33 -0.00145 -0.00133 0.00716
O34 -0.00597 0.00564 0.02655
O35 -0.02753 0.00301 0.00485
O36 -0.00013 0.00384 0.00298
O37 -0.01193 -0.03714 0.02286
O38 -0.02749 -0.03659 -0.04174
O39 -0.00956 0.01826 0.00345
O40 0.00386 0.00522 -0.00310
O41 -0.01270 0.00029 0.00470
O42 -0.00379 0.01138 0.03843

V3 moved by 0.01500 -0.00003 -0.00001
V1 0.00733 -0.01015 -0.00396
V2 0.00750 -0.00293 0.00086
V3 -0.38694 0.01558 0.07345
V4 0.00515 -0.04010 -0.02019
V5 0.01844 0.07783 0.01298
V6 -0.00391 -0.00043 -0.00155
V7 0.18374 -0.02184 0.00375
V8 0.00449 -0.00491 0.00920
V9 -0.00580 0.00199 0.00418
V10 0.00508 -0.00288 0.00060
V11 -0.01470 0.00805 -0.02027
V12 0.00443 0.00367 0.00726
Sn1 -0.00180 -0.00587 0.02114
Sn2 0.00250 0.00070 0.00022
Nb1 -0.00115 -0.00247 -0.00137
Nb2 -0.00649 0.00889 -0.01795
Nb3 -0.00421 -0.00481 -0.00961
Nb4 0.01080 0.00295 -0.00670
O1 -0.00443 -0.00179 0.00075
O2 -0.01414 0.00896 -0.01983
O3 0.00603 -0.00302 0.00066
O4 0.06445 -0.05150 -0.08516
O5 -0.00172 0.00069 -0.00148
O6 -0.00173 0.00119 -0.00163
O7 -0.00710 0.00182 0.00166
O8 -0.00114 0.00448 -0.00142
O9 -0.00060 0.00312 -0.00150
O10 0.02682 0.01858 -0.00675
O11 -0.00097 -0.00654 0.01324
O12 0.15022 0.04504 0.02105
O13 -0.00301 0.00055 0.00094
O14 -0.00014 0.00174 -0.00049
O15 -0.07036 0.02075 -0.00178
O16 0.01785 -0.00574 0.00851
O17 -0.01863 0.00486 0.00380
O18 -0.00758 0.00148 -0.00026
O19 0.03984 -0.02989 0.01759
O20 0.00045 0.00284 0.00028
O21 -0.00235 -0.00087 0.00117
O22 0.01874 -0.00762 -0.00151
O23 -0.01998 -0.02091 0.00779
O24 -0.00049 0.00319 -0.00110
O25 0.00116 0.00375 0.00483
O26 -0.00277 -0.00221 -0.00061
O27 0.00239 0.00568 0.00021
O28 0.00134 0.00193 0.00499
O29 0.01227 -0.00328 -0.00031
O30 0.00093 -0.00305 -0.00005
O31 0.00640 0.00490 0.00230
O32 0.00048 -0.00122 -0.00074
O33 -0.00354 -0.00135 -0.01020
O34 -0.00009 -0.00108 -0.00307
O35 -0.00143 0.00111 0.00030
O36 -0.00010 0.00125 -0.00058
O37 -0.00272 -0.00213 0.00159
O38 -0.00077 0.00019 -0.00095
O39 0.00118 -0.00100 -0.00050
O40 0.00417 -0.00488 -0.00339
O41 -0.01239 -0.01526 -0.00229
O42 -0.00103 0.00199 0.00183

V3 moved by -0.01500 0.00003 0.00001
V1 -0.01414 0.00363 0.00187
V2 0.00000 -0.00285 -0.00097
V3 0.40014 -0.00221 -0.06443
V4 -0.00702 0.03401 0.01790
V5 -0.03310 -0.07259 -0.00848
V6 0.01457 -0.00810 0.00426
V7 -0.18162 0.02816 -0.00207
V8 -0.00420 0.00401 -0.00551
V9 0.00017 -0.00254 -0.00570
V10 0.00570 -0.00142 -0.00108
V11 0.01192 0.00078 0.01929
V12 -0.00375 -0.00517 -0.00440
Sn1 0.00284 0.00571 -0.02131
Sn2 -0.00131 0.00013 0.00004
Nb1 0.00162 -0.00929 -0.00311
Nb2 0.00025 0.00269 0.01792
Nb3 0.00319 -0.00658 0.00330
Nb4 -0.00657 -0.00749 0.00187
O1 0.00616 -0.00106 -0.00025
O2 0.01334 -0.00804 0.01468
O3 0.00150 0.00404 0.00094
O4 -0.06227 0.04786 0.08278
O5 -0.00049 -0.00040 0.00186
O6 0.00045 -0.00143 -0.00150
O7 0.00099 0.00080 0.00074
O8 0.00704 0.00031 0.00165
O9 -0.00240 0.00112 -0.00470
O10 -0.02664 -0.01004 0.00637
O11 0.00300 0.00587 -0.00867
O12 -0.16561 -0.05507 -0.02584
O13 -0.00209 0.00021 0.00125
O14 -0.00028 0.00210 0.00121
O15 0.07705 -0.02023 0.00233
O16 -0.01836 0.00434 -0.00824
O17 0.02130 -0.00478 -0.00209
O18 0.00751 -0.00284 -0.00023
O19 -0.03972 0.02712 -0.01950
O20 0.00096 -0.00294 -0.00019
O21 -0.01032 0.00472 -0.00030
O22 -0.01390 0.00417 -0.00129
O23 0.01562 0.01953 -0.00815
O24 -0.00136 -0.00035 0.00075
O25 0.00186 -0.00331 -0.00070
O26 0.00472 -0.00004 0.00007
O27 -0.00650 -0.00580 0.00196
O28 -0.00007 0.00139 -0.00362
O29 -0.00895 0.00153 0.00177
O30 -0.00224 -0.00039 -0.00228
O31 0.00154 -0.00231 -0.00018
O32 0.00164 -0.00088 -0.00062
O33 0.00229 0.00004 0.00821
O34 -0.00082 -0.00068 0.00460
O35 -0.00360 0.00162 0.00084
O36 0.00283 0.00266 0.00081
O37 -0.00163 0.00649 -0.00317
O38 0.00157 0.00504 0.00044
O39 -0.00070 0.00022 0.00344
O40 -0.00179 0.00341 0.00216
O41 0.00943 0.01382 0.00197
O42 0.00023 0.00134 0.00126

V3 moved by 0.00251 0.01479 0.00001
V1 -0.00599 -0.01111 -0.00947
V2 0.00012 0.00743 -0.00486
V3 -0.05543 -0.42146 -0.14796
V4 -0.04800 0.05907 0.04099
V5 0.01762 0.06805 0.01615
V6 0.05950 0.12229 -0.01842
V7 0.07864 -0.04602 0.00228
V8 0.00564 -0.00388 0.01336
V9 -0.00496 0.01515 -0.00116
V10 0.00276 -0.00527 -0.00466
V11 0.00599 -0.01443 0.04228
V12 -0.00539 -0.00267 0.00897
Sn1 -0.00344 0.00298 -0.05062
Sn2 -0.00078 0.00599 0.00506
Nb1 0.00406 -0.01632 -0.01140
Nb2 -0.00402 -0.00959 0.05578
Nb3 -0.00025 0.02986 0.01134
Nb4 0.01100 0.02490 -0.00566
O1 0.00976 -0.00068 -0.00422
O2 -0.00612 0.01036 -0.01046
O3 0.00084 0.01647 0.00265
O4 -0.03938 0.13176 0.15423
O5 -0.00229 0.00307 -0.00077
O6 0.00127 -0.00311 -0.00165
O7 0.00243 -0.00239 0.00069
O8 0.01405 -0.00041 0.00542
O9 -0.00279 -0.00279 -0.00676
O10 -0.02696 0.00024 -0.02625
O11 0.00052 -0.01359 0.01399
O12 0.08714 0.07442 0.02459
O13 -0.00299 -0.00073 0.00233
O14 -0.00025 0.00195 0.00240
O15 -0.05734 0.02162 0.00174
O16 0.00064 0.01021 -0.03537
O17 0.01225 0.00592 -0.00005
O18 -0.00450 0.00218 -0.00218
O19 0.00375 0.04349 -0.02026
O20 0.00407 -0.01437 0.00529
O21 -0.04199 -0.00242 0.00221
O22 0.00171 -0.02633 -0.00885
O23 -0.00059 0.00238 0.00154
O24 0.00014 0.00752 -0.00314
O25 0.00614 -0.01926 -0.00728
O26 0.00302 -0.00221 -0.00384
O27 -0.01040 -0.01534 0.00313
O28 0.00296 -0.01565 -0.02716
O29 -0.00778 0.00249 -0.00181
O30 -0.00292 0.00096 -0.01259
O31 0.00034 -0.00699 -0.00326
O32 0.00347 -0.00255 -0.00793
O33 -0.00200 -0.00396 -0.01093
O34 0.00124 -0.01394 0.02906
O35 -0.00173 0.00202 0.00160
O36 0.00365 0.00027 -0.00017
O37 0.00108 0.01972 -0.00339
O38 -0.00103 -0.00034 -0.00136
O39 0.00009 -0.00127 0.00417
O40 -0.00398 0.01095 -0.00134
O41 -0.00315 -0.02514 -0.00331
O42 0.00052 0.00051 0.00728

V3 moved by -0.00251 -0.01479 -0.00001
V1 -0.00092 0.00506 0.00720
V2 0.00738 -0.01332 0.00477
V3 0.06034 0.42227 0.15043
V4 0.04717 -0.06512 -0.04368
V5 -0.03261 -0.06271 -0.01151
V6 -0.04766 -0.12796 0.02065
V7 -0.07937 0.05289 -0.00075
V8 -0.00537 0.00324 -0.00932
V9 -0.00077 -0.01547 -0.00049
V10 0.00794 0.00091 0.00418
V11 -0.00873 0.02319 -0.04321
V12 0.00617 0.00097 -0.00638
Sn1 0.00473 -0.00309 0.05105
Sn2 0.00198 -0.00505 -0.00491
Nb1 -0.00352 0.00443 0.00668
Nb2 -0.00217 0.02096 -0.05566
Nb3 -0.00094 -0.04107 -0.01725
Nb4 -0.00685 -0.03013 0.00141
O1 -0.00801 -0.00214 0.00470
O2 0.00555 -0.00969 0.00600
O3 0.00677 -0.01559 -0.00099
O4 0.03851 -0.13393 -0.15057
O5 0.00008 -0.00282 0.00123
O6 -0.00251 0.00277 -0.00146
O7 -0.00845 0.00499 0.00170
O8 -0.00824 0.00509 -0.00517
O9 -0.00018 0.00717 0.00043
O10 0.02649 0.01299 0.02164
O11 0.00159 0.01276 -0.00952
O12 -0.09092 -0.07596 -0.02696
O13 -0.00215 0.00149 -0.00011
O14 -0.00018 0.00191 -0.00159
O15 0.06217 -0.02208 -0.00123
O16 -0.00085 -0.01176 0.03550
O17 -0.00960 -0.00629 0.00164
O18 0.00451 -0.00370 0.00122
O19 -0.00127 -0.05011 0.02092
O20 -0.00273 0.01431 -0.00523
O21 0.02882 0.00629 -0.00139
O22 0.00318 0.02259 0.00598
O23 -0.00357 -0.00263 -0.00236
O24 -0.00197 -0.00458 0.00274
O25 -0.00322 0.01976 0.01145
O26 -0.00111 -0.00010 0.00329
O27 0.00626 0.01525 -0.00103
O28 -0.00160 0.01881 0.02818
O29 0.01111 -0.00421 0.00321
O30 0.00162 -0.00446 0.01024
O31 0.00755 0.00948 0.00541
O32 -0.00138 0.00048 0.00665
O33 0.00081 0.00252 0.00902
O34 -0.00212 0.01199 -0.02711
O35 -0.00321 0.00072 -0.00044
O36 -0.00086 0.00364 0.00042
O37 -0.00543 -0.01522 0.00186
O38 0.00186 0.00573 0.00087
O39 0.00039 0.00046 -0.00118
O40 0.00623 -0.01244 0.00009
O41 0.00050 0.02372 0.00299
O42 -0.00126 0.00278 -0.00430

V3 moved by 0.00291 0.00334 0.01433
V1 -0.01199 -0.01777 -0.00198
V2 0.00261 0.00261 0.00030
V3 -0.00304 -0.25762 -0.58158
V4 -0.00828 0.00711 -0.05536
V5 0.01132 0.04204 -0.00164
V6 -0.01908 -0.04007 -0.01389
V7 0.07081 -0.01339 -0.01779
V8 0.00871 0.00420 0.01895
V9 0.00625 -0.00354 0.01419
V10 0.00561 -0.00632 0.01069
V11 0.00579 -0.00288 0.07832
V12 0.00357 0.00600 0.01626
Sn1 0.01177 -0.02521 0.02963
Sn2 -0.00360 0.00411 0.01018
Nb1 -0.00073 -0.01642 0.02055
Nb2 -0.00496 0.00792 0.11789
Nb3 -0.00152 0.01326 -0.01888
Nb4 0.00236 0.00245 -0.01550
O1 0.01591 -0.00252 -0.00743
O2 -0.00322 0.00501 -0.00061
O3 0.01289 0.01782 -0.01025
O4 -0.09386 0.21084 0.33947
O5 -0.00167 0.00399 -0.00752
O6 -0.00083 0.00364 -0.00938
O7 0.00115 -0.00213 0.00066
O8 0.00237 0.00621 -0.00112
O9 -0.00560 -0.01867 -0.00549
O10 0.01568 0.01305 0.04716
O11 0.00172 -0.00358 0.01440
O12 0.06861 0.04794 0.05789
O13 -0.00066 0.00183 -0.00080
O14 0.00134 -0.00100 -0.01227
O15 -0.04915 0.01026 0.01671
O16 0.00976 -0.01457 -0.03392
O17 -0.00687 0.00045 0.00736
O18 -0.00367 -0.00059 -0.00051
O19 -0.00403 0.01344 0.05970
O20 0.00138 -0.00283 0.01101
O21 0.00959 0.00167 0.00265
O22 0.00708 -0.00553 0.00370
O23 -0.00571 -0.01460 0.01200
O24 -0.00036 0.00613 -0.00466
O25 0.00329 0.00241 0.00897
O26 0.00514 -0.00391 -0.00704
O27 -0.00112 0.00326 0.00037
O28 -0.00123 0.00431 0.02705
O29 -0.01223 -0.00028 -0.00608
O30 -0.00670 0.00766 -0.03199
O31 0.00058 -0.00965 -0.00803
O32 0.00483 -0.00701 -0.01878
O33 -0.00291 -0.00400 -0.00683
O34 -0.00186 0.00205 -0.00843
O35 -0.00525 0.00190 -0.00207
O36 -0.00074 0.00222 -0.00291
O37 0.00283 0.02163 -0.01436
O38 -0.00169 -0.00415 0.00029
O39 -0.00135 0.00283 -0.00839
O40 -0.01899 -0.00013 -0.01329
O41 -0.00878 -0.00496 0.00112
O42 -0.00135 0.00309 0.00127

V3 moved by -0.00291 -0.00334 -0.01433
V1 0.00485 0.01149 -0.00049
V2 0.00482 -0.00831 -0.00061
V3 0.01475 0.24160 0.55846
V4 0.00671 -0.01253 0.05362
V5 -0.02595 -0.03628 0.00660
V6 0.03073 0.03314 0.01644
V7 -0.07168 0.02022 0.01920
V8 -0.00851 -0.00487 -0.01481
V9 -0.01198 0.00298 -0.01566
V10 0.00509 0.00201 -0.01103
V11 -0.00820 0.01144 -0.07991
V12 -0.00270 -0.00766 -0.01373
Sn1 -0.01039 0.02461 -0.02991
Sn2 0.00483 -0.00328 -0.00981
Nb1 0.00126 0.00467 -0.02518
Nb2 -0.00125 0.00359 -0.11606
Nb3 0.00038 -0.02410 0.01284
Nb4 0.00182 -0.00756 0.01123
O1 -0.01404 -0.00030 0.00783
O2 0.00270 -0.00428 -0.00363
O3 -0.00521 -0.01655 0.01170
O4 0.08478 -0.19524 -0.31509
O5 -0.00058 -0.00366 0.00798
O6 -0.00040 -0.00394 0.00626
O7 -0.00709 0.00466 0.00175
O8 0.00352 -0.00150 0.00145
O9 0.00261 0.02283 -0.00079
O10 -0.01577 -0.00441 -0.04713
O11 0.00035 0.00266 -0.00975
O12 -0.06909 -0.04898 -0.05807
O13 -0.00449 -0.00109 0.00298
O14 -0.00178 0.00484 0.01307
O15 0.05394 -0.01092 -0.01580
O16 -0.00936 0.01226 0.03242
O17 0.00957 -0.00072 -0.00580
O18 0.00370 -0.00094 -0.00047
O19 0.00443 -0.01549 -0.06113
O20 0.00002 0.00265 -0.01076
O21 -0.02266 0.00224 -0.00179
O22 -0.00230 0.00195 -0.00660
O23 0.00153 0.01432 -0.01273
O24 -0.00148 -0.00327 0.00425
O25 -0.00031 -0.00202 -0.00505
O26 -0.00325 0.00166 0.00646
O27 -0.00309 -0.00346 0.00179
O28 0.00247 -0.00149 -0.02595
O29 0.01544 -0.00140 0.00755
O30 0.00533 -0.01098 0.02935
O31 0.00730 0.01228 0.01018
O32 -0.00276 0.00496 0.01759
O33 0.00172 0.00263 0.00475
O34 0.00093 -0.00394 0.01012
O35 0.00031 0.00082 0.00321
O36 0.00356 0.00173 0.00311
O37 -0.00720 -0.01731 0.01288
O38 0.00248 0.00937 -0.00072
O39 0.00182 -0.00360 0.01131
O40 0.02103 -0.00125 0.01187
O41 0.00606 0.00357 -0.00144
O42 0.00061 0.00015 0.00156

V4 moved by 0.01500 -0.00003 -0.00001
V1 0.00844 -0.00862 0.00490
V2 0.00110 -0.00781 0.01705
V3 0.00461 -0.04879 0.00504
V4 -0.30681 0.02826 0.01807
V5 0.15535 -0.04221 -0.01675
V6 0.00744 0.01344 0.00357
V7 0.02918 0.08398 0.00790
V8 0.01134 -0.00462 -0.01076
V9 0.00588 0.00135 0.00089
V10 0.00832 -0.00170 -0.00443
V11 0.00301 -0.00518 0.03506
V12 -0.00489 -0.00074 0.01014
Sn1 -0.00718 0.00346 -0.01912
Sn2 -0.00611 0.00311 -0.01210
Nb1 -0.00222 -0.01015 0.00506
Nb2 -0.00041 0.00377 -0.00541
Nb3 0.00688 -0.00203 -0.00945
Nb4 0.00871 -0.02694 -0.00769
O1 -0.00159 -0.00118 -0.00047
O2 -0.00495 -0.00256 -0.01883
O3 -0.00179 0.00142 0.00359
O4 -0.00100 0.00387 0.00531
O5 -0.00120 0.00005 -0.00080
O6 -0.00181 0.00038 0.00001
O7 -0.00732 0.00171 0.00115
O8 0.00487 0.00081 -0.00338
O9 -0.00194 0.00188 -0.00234
O10 0.00024 0.00800 -0.00111
O11 -0.01068 0.00262 0.01026
O12 -0.01781 0.00568 0.00001
O13 0.00052 0.00360 0.00340
O14 0.00167 0.00051 -0.00568
O15 0.02245 -0.00569 -0.00205
O16 0.01926 -0.01368 -0.01573
O17 0.13164 0.04185 0.02141
O18 -0.00494 -0.00072 0.01627
O19 0.02988 -0.01323 -0.02163
O20 0.02285 -0.00805 -0.00810
O21 0.00325 0.00090 -0.00006
O22 -0.07373 0.01012 0.00292
O23 -0.01125 -0.01609 0.00662
O24 -0.00176 -0.00058 0.00099
O25 0.02168 -0.00937 -0.00663
O26 0.00447 -0.00314 0.00119
O27 -0.00136 -0.00468 0.00289
O28 -0.00077 0.00017 0.00447
O29 -0.00769 0.00132 -0.00029
O30 -0.00158 -0.00170 0.00070
O31 0.00520 -0.00548 -0.00350
O32 0.00288 -0.00228 -0.00658
O33 -0.01278 0.00521 -0.00495
O34 -0.00142 -0.00210 -0.00278
O35 -0.00562 0.00181 0.00061
O36 -0.00383 0.00143 0.00135
O37 0.00046 0.01278 -0.00682
O38 0.00206 0.00734 -0.00352
O39 -0.00043 -0.00046 0.00164
O40 0.00542 0.00345 0.00232
O41 -0.02239 -0.00886 -0.00074
O42 -0.00183 0.00441 0.00684

V4 moved by -0.01500 0.00003 0.00001
V1 -0.01552 0.00243 -0.00703
V2 0.00642 0.00212 -0.01794
V3 -0.00752 0.05013 0.00011
V4 0.28870 -0.04350 -0.02400
V5 -0.17229 0.04866 0.02162
V6 0.00417 -0.02149 -0.00117
V7 -0.02990 -0.07625 -0.00644
V8 -0.01106 0.00401 0.01449
V9 -0.01165 -0.00181 -0.00259
V10 0.00238 -0.00263 0.00412
V11 -0.00558 0.01390 -0.03562
V12 0.00557 -0.00079 -0.00755
Sn1 0.00849 -0.00364 0.01909
Sn2 0.00734 -0.00229 0.01279
Nb1 0.00283 -0.00182 -0.00973
Nb2 -0.00574 0.00776 0.00666
Nb3 -0.00813 -0.00929 0.00359
Nb4 -0.00495 0.02238 0.00326
O1 0.00359 -0.00168 0.00088
O2 0.00444 0.00319 0.01438
O3 0.00949 -0.00018 -0.00206
O4 0.00245 -0.00719 -0.00828
O5 -0.00099 0.00023 0.00119
O6 0.00057 -0.00064 -0.00323
O7 0.00157 0.00086 0.00133
O8 0.00106 0.00400 0.00358
O9 -0.00108 0.00231 -0.00394
O10 0.00019 -0.00011 0.00108
O11 0.01282 -0.00338 -0.00591
O12 0.02173 -0.00540 -0.00054
O13 -0.00567 -0.00289 -0.00124
O14 -0.00213 0.00340 0.00659
O15 -0.01752 0.00463 0.00243
O16 -0.01912 0.01273 0.01536
O17 -0.11088 -0.03397 -0.01702
O18 0.00487 -0.00091 -0.01693
O19 -0.02947 0.01263 0.02022
O20 -0.02117 0.00775 0.00883
O21 -0.01674 0.00306 0.00097
O22 0.07780 -0.01480 -0.00621
O23 0.00695 0.01549 -0.00730
O24 -0.00008 0.00347 -0.00138
O25 -0.01832 0.00962 0.01049
O26 -0.00242 0.00095 -0.00177
O27 -0.00292 0.00464 -0.00077
O28 0.00209 0.00307 -0.00353
O29 0.01097 -0.00306 0.00169
O30 0.00022 -0.00168 -0.00327
O31 0.00258 0.00796 0.00561
O32 -0.00075 0.00017 0.00520
O33 0.01166 -0.00670 0.00314
O34 0.00052 0.00028 0.00480
O35 0.00064 0.00093 0.00053
O36 0.00678 0.00249 -0.00118
O37 -0.00479 -0.00825 0.00520
O38 -0.00130 -0.00223 0.00313
O39 0.00090 -0.00030 0.00129
O40 -0.00337 -0.00488 -0.00361
O41 0.02014 0.00773 0.00050
O42 0.00110 -0.00121 -0.00395

V4 moved by 0.00251 0.01479 0.00001
V1 -0.00335 -0.01615 0.00380
V2 0.00042 0.01623 -0.07271
V3 -0.03715 0.06034 0.00473
V4 -0.01905 -0.33981 -0.04285
V5 0.06660 -0.04818 -0.01002
V6 0.02624 0.02278 0.00559
V7 0.04013 0.06882 0.00985
V8 -0.00355 -0.00848 -0.01324
V9 -0.00952 -0.01066 0.00028
V10 0.00527 0.00526 0.00595
V11 -0.01557 0.01512 -0.06750
V12 0.00273 0.01378 -0.00557
Sn1 0.00217 -0.01481 0.02229
Sn2 0.00530 -0.01438 0.03066
Nb1 0.00518 0.00521 -0.01516
Nb2 -0.00313 0.01459 0.00630
Nb3 -0.00407 -0.00815 -0.01215
Nb4 -0.02998 0.08252 0.00939
O1 0.00239 -0.00388 0.00023
O2 -0.00305 -0.00109 -0.01558
O3 0.00850 0.00093 -0.00370
O4 0.00382 -0.00979 -0.01217
O5 -0.00088 0.00100 -0.00036
O6 -0.00147 0.00337 -0.00085
O7 0.01282 -0.00195 0.00691
O8 0.00327 0.01242 0.00071
O9 -0.00233 -0.00588 -0.00017
O10 -0.00504 -0.02117 0.00728
O11 -0.00347 0.00782 0.00499
O12 0.00658 0.00601 0.00254
O13 -0.00626 -0.00527 -0.00346
O14 -0.00329 0.00767 0.01862
O15 -0.00553 -0.00728 -0.00186
O16 -0.00154 0.03010 0.02686
O17 0.06803 0.05549 0.01387
O18 -0.00254 0.00034 0.01210
O19 -0.01152 0.03061 0.00813
O20 -0.00205 0.04577 0.01571
O21 -0.02074 -0.00519 -0.00066
O22 -0.04979 0.02027 0.00210
O23 -0.01114 -0.03701 0.01231
O24 -0.00193 -0.00758 0.00293
O25 -0.00892 0.05036 0.02181
O26 0.00164 0.00809 0.00323
O27 -0.00660 0.00889 0.00606
O28 -0.00083 -0.00022 0.00314
O29 0.01660 -0.00408 0.00468
O30 -0.00116 0.00141 -0.00031
O31 0.00248 0.01823 0.00414
O32 -0.00105 0.00043 0.00951
O33 -0.00531 0.00954 -0.00388
O34 -0.00119 -0.00045 -0.00315
O35 -0.00152 0.00019 0.00026
O36 0.01045 0.00353 -0.00376
O37 -0.00649 -0.02039 0.01018
O38 -0.00471 -0.02074 0.00866
O39 0.00084 0.00080 0.00115
O40 -0.00276 -0.00634 -0.00512
O41 0.00461 -0.00311 -0.00013
O42 0.00239 -0.00587 -0.01268

V4 moved by -0.00251 -0.01479 -0.00001
V1 -0.00360 0.00988 -0.00618
V2 0.00714 -0.02226 0.07328
V3 0.03362 -0.05976 0.00085
V4 0.01105 0.33659 0.03956
V5 -0.08207 0.05442 0.01472
V6 -0.01504 -0.03032 -0.00318
V7 -0.04099 -0.06194 -0.00836
V8 0.00397 0.00775 0.01729
V9 0.00382 0.01032 -0.00182
V10 0.00545 -0.00963 -0.00639
V11 0.01288 -0.00642 0.06705
V12 -0.00206 -0.01548 0.00827
Sn1 -0.00096 0.01475 -0.02263
Sn2 -0.00411 0.01534 -0.03055
Nb1 -0.00467 -0.01717 0.01060
Nb2 -0.00301 -0.00314 -0.00514
Nb3 0.00281 -0.00290 0.00608
Nb4 0.03498 -0.08843 -0.01438
O1 -0.00044 0.00106 0.00017
O2 0.00252 0.00188 0.01106
O3 -0.00084 0.00033 0.00529
O4 -0.00239 0.00661 0.00929
O5 -0.00136 -0.00069 0.00079
O6 0.00024 -0.00367 -0.00232
O7 -0.01877 0.00456 -0.00457
O8 0.00256 -0.00777 -0.00049
O9 -0.00069 0.01006 -0.00608
O10 0.00551 0.02921 -0.00738
O11 0.00561 -0.00872 -0.00026
O12 -0.00268 -0.00552 -0.00308
O13 0.00115 0.00602 0.00568
O14 0.00287 -0.00384 -0.01787
O15 0.01055 0.00638 0.00221
O16 -0.00027 -0.02827 -0.02949
O17 -0.05905 -0.05482 -0.01147
O18 0.00253 -0.00181 -0.01296
O19 0.01058 -0.03067 -0.00887
O20 0.00504 -0.05098 -0.01234
O21 0.00768 0.00921 0.00160
O22 0.05529 -0.02449 -0.00498
O23 0.00688 0.03664 -0.01306
O24 0.00010 0.01055 -0.00335
O25 0.01321 -0.05160 -0.02012
O26 0.00030 -0.01038 -0.00379
O27 0.00251 -0.00904 -0.00401
O28 0.00217 0.00334 -0.00209
O29 -0.01341 0.00234 -0.00333
O30 -0.00019 -0.00481 -0.00228
O31 0.00539 -0.01583 -0.00204
O32 0.00319 -0.00253 -0.01096
O33 0.00409 -0.01098 0.00180
O34 0.00031 -0.00147 0.00509
O35 -0.00346 0.00254 0.00088
O36 -0.00764 0.00038 0.00397
O37 0.00220 0.02501 -0.01183
O38 0.00552 0.02608 -0.00918
O39 -0.00036 -0.00160 0.00178
O40 0.00487 0.00497 0.00386
O41 -0.00740 0.00160 -0.00016
O42 -0.00317 0.00914 0.01577

V4 moved by 0.00291 0.00334 0.01433
V1 0.00713 -0.00340 0.00992
V2 0.00689 -0.02249 0.03523
V3 -0.02677 0.05044 -0.05781
V4 -0.03168 -0.11623 -0.31441
V5 0.04821 -0.02983 -0.02673
V6 0.01958 0.01582 -0.01054
V7 0.02353 0.04934 -0.00714
V8 -0.00479 -0.01099 -0.00127
V9 -0.00164 0.00066 0.00698
V10 0.00362 -0.00116 0.01262
V11 0.00765 -0.01909 0.04473
V12 0.00389 0.00031 0.01474
Sn1 -0.00324 -0.00040 0.04621
Sn2 -0.00051 -0.00036 0.05561
Nb1 0.00418 -0.00688 0.01371
Nb2 -0.00322 0.00867 0.01575
Nb3 -0.00456 -0.01072 -0.00405
Nb4 -0.01453 0.06403 -0.06864
O1 0.00038 -0.00169 -0.00178
O2 -0.00194 -0.00357 -0.00744
O3 0.00607 -0.00204 -0.00518
O4 0.00408 -0.00660 -0.00189
O5 -0.00125 0.00028 -0.00859
O6 -0.00186 0.00299 -0.01108
O7 -0.00721 0.00231 -0.00206
O8 -0.00813 0.00253 -0.00982
O9 -0.00146 0.00290 -0.00501
O10 -0.00562 -0.01581 0.01216
O11 -0.00143 0.00217 0.00830
O12 0.00963 0.00671 0.00943
O13 -0.00544 -0.00658 -0.00554
O14 0.00102 -0.00043 -0.01363
O15 -0.00369 -0.00614 0.00404
O16 -0.00060 0.00011 0.03001
O17 0.04937 0.02556 0.03777
O18 -0.00221 0.00154 0.01391
O19 -0.00872 -0.00025 0.07276
O20 0.00017 0.00175 0.04602
O21 -0.01853 -0.00417 0.00691
O22 -0.03379 0.00849 0.01765
O23 -0.01061 -0.02875 0.01616
O24 -0.00054 0.00323 -0.00220
O25 -0.00289 0.01798 0.08888
O26 0.01095 0.00804 -0.00551
O27 0.00435 0.00648 -0.00398
O28 0.00046 0.00268 0.01102
O29 -0.00622 0.00162 -0.00228
O30 -0.00238 0.00095 -0.01159
O31 -0.00387 0.00341 -0.00804
O32 0.00253 -0.00366 -0.01135
O33 -0.00278 0.00260 0.00007
O34 -0.00110 -0.00427 0.00135
O35 -0.00327 0.00150 -0.00147
O36 0.00780 0.00081 -0.00557
O37 0.00028 0.01418 -0.00794
O38 0.00180 0.00953 -0.00480
O39 0.00056 -0.00042 -0.00715
O40 -0.00254 -0.00622 -0.00703
O41 0.00270 -0.00342 0.00695
O42 0.00215 -0.00401 0.00258

V4 moved by -0.00291 -0.00334 -0.01433
V1 -0.01393 -0.00276 -0.01229
V2 0.00067 0.01646 -0.03574
V3 0.02360 -0.04964 0.06278
V4 0.02784 0.11210 0.31570
V5 -0.06359 0.03597 0.03144
V6 -0.00817 -0.02326 0.01313
V7 -0.02475 -0.04267 0.00844
V8 0.00528 0.01043 0.00547
V9 -0.00409 -0.00104 -0.00852
V10 0.00712 -0.00324 -0.01299
V11 -0.01036 0.02820 -0.04521
V12 -0.00316 -0.00185 -0.01220
Sn1 0.00426 0.00037 -0.04579
Sn2 0.00177 0.00118 -0.05642
Nb1 -0.00370 -0.00514 -0.01833
Nb2 -0.00295 0.00288 -0.01464
Nb3 0.00330 -0.00049 -0.00215
Nb4 0.01899 -0.06960 0.06497
O1 0.00159 -0.00116 0.00220
O2 0.00144 0.00428 0.00310
O3 0.00160 0.00325 0.00676
O4 -0.00263 0.00339 -0.00091
O5 -0.00097 -0.00003 0.00906
O6 0.00060 -0.00325 0.00793
O7 0.00132 0.00027 0.00451
O8 0.01376 0.00223 0.00992
O9 -0.00157 0.00125 -0.00122
O10 0.00606 0.02372 -0.01222
O11 0.00354 -0.00299 -0.00361
O12 -0.00561 -0.00630 -0.00994
O13 0.00035 0.00740 0.00779
O14 -0.00146 0.00433 0.01454
O15 0.00877 0.00522 -0.00364
O16 0.00023 -0.00055 -0.03115
O17 -0.04401 -0.02504 -0.03666
O18 0.00224 -0.00309 -0.01491
O19 0.00608 0.00207 -0.07084
O20 0.00154 -0.00292 -0.04518
O21 0.00543 0.00825 -0.00612
O22 0.03924 -0.01230 -0.02076
O23 0.00638 0.02847 -0.01701
O24 -0.00130 -0.00029 0.00178
O25 0.00835 -0.02271 -0.09135
O26 -0.00914 -0.01051 0.00500
O27 -0.00845 -0.00646 0.00609
O28 0.00081 0.00048 -0.00992
O29 0.00950 -0.00336 0.00363
O30 0.00103 -0.00437 0.00904
O31 0.01188 -0.00113 0.01023
O32 -0.00040 0.00155 0.00996
O33 0.00157 -0.00408 -0.00219
O34 0.00022 0.00241 0.00051
O35 -0.00171 0.00124 0.00261
O36 -0.00503 0.00313 0.00582
O37 -0.00460 -0.00962 0.00630
O38 -0.00100 -0.00435 0.00441
O39 -0.00008 -0.00034 0.01008
O40 0.00461 0.00476 0.00573
O41 -0.00541 0.00200 -0.00733
O42 -0.00292 0.00729 0.00030

V5 moved by 0.01500 -0.00003 -0.00001
V1 -0.00874 -0.00120 -0.00523
V2 0.00718 -0.00103 -0.00577
V3 0.02375 0.02142 0.01182
V4 0.16279 0.04481 0.01301
V5 -0.42089 0.07158 0.02570
V6 -0.02857 -0.06277 -0.00353
V7 -0.01393 -0.02749 -0.00611
V8 -0.00026 -0.01015 0.01488
V9 -0.01490 0.00661 -0.00243
V10 0.00379 -0.00342 0.00543
V11 0.00165 0.01043 -0.00858
V12 0.00174 -0.00108 -0.00094
Sn1 0.00379 0.00058 0.00323
Sn2 0.00610 0.00112 0.00274
Nb1 0.00148 -0.00664 -0.00739
Nb2 -0.00446 0.00390 0.00712
Nb3 -0.00857 -0.00548 0.01292
Nb4 0.03534 0.02121 0.00432
O1 0.00225 -0.00147 0.00008
O2 0.00180 0.00065 0.00313
O3 0.00523 0.00128 0.00006
O4 0.00061 -0.00424 -0.00798
O5 -0.00089 -0.00048 -0.00016
O6 -0.00023 -0.00061 -0.00438
O7 -0.00150 0.00109 0.00212
O8 0.00243 0.00316 0.00218
O9 -0.00058 0.00504 -0.00526
O10 0.00599 0.00983 -0.00248
O11 0.02560 0.00020 -0.00552
O12 0.01362 0.00278 -0.00072
O13 -0.00447 -0.00001 0.00068
O14 -0.00079 0.00235 0.00236
O15 -0.00524 0.00252 0.00161
O16 -0.01028 -0.00509 0.00220
O17 -0.05867 -0.00332 -0.00340
O18 0.00163 0.00097 -0.00332
O19 -0.01380 -0.00247 -0.00110
O20 -0.00970 -0.00495 0.00431
O21 -0.01388 0.00735 0.00168
O22 0.26010 -0.09191 -0.04679
O23 0.00060 -0.00081 -0.00032
O24 -0.00001 0.00400 -0.00193
O25 -0.01207 -0.00219 -0.00161
O26 -0.00286 -0.00172 -0.00219
O27 -0.00374 -0.00020 -0.00068
O28 0.00601 0.00544 -0.01099
O29 0.00585 -0.00125 0.00129
O30 -0.00037 -0.00165 -0.00605
O31 0.00324 0.00043 0.00424
O32 0.00061 -0.00096 0.00028
O33 0.02521 -0.00028 0.01240
O34 0.00359 0.00251 0.00967
O35 0.00024 0.00130 0.00036
O36 0.00261 0.00139 -0.00077
O37 -0.00308 0.00051 0.00079
O38 -0.00032 0.00155 0.00057
O39 0.00130 -0.00105 0.00086
O40 -0.00034 -0.00098 -0.00127
O41 0.02788 0.01019 0.00000
O42 -0.00091 -0.00130 -0.00517

V5 moved by -0.01500 0.00003 0.00001
V1 0.00213 -0.00539 0.00268
V2 0.00033 -0.00482 0.00579
V3 -0.02754 -0.02048 -0.00682
V4 -0.16525 -0.05047 -0.01546
V5 0.38091 -0.05395 -0.01592
V6 0.03994 0.05457 0.00595
V7 0.01334 0.03531 0.00762
V8 0.00076 0.00914 -0.01086
V9 0.00899 -0.00681 0.00086
V10 0.00691 -0.00094 -0.00593
V11 -0.00435 -0.00153 0.00786
V12 -0.00102 -0.00059 0.00365
Sn1 -0.00261 -0.00076 -0.00332
Sn2 -0.00483 -0.00023 -0.00263
Nb1 -0.00097 -0.00524 0.00272
Nb2 -0.00165 0.00762 -0.00596
Nb3 0.00714 -0.00502 -0.01911
Nb4 -0.03098 -0.02657 -0.00878
O1 -0.00036 -0.00136 0.00032
O2 -0.00242 0.00007 -0.00785
O3 0.00253 -0.00001 0.00152
O4 0.00087 0.00098 0.00514
O5 -0.00140 0.00087 0.00066
O6 -0.00103 0.00029 0.00138
O7 -0.00460 0.00149 0.00028
O8 0.00327 0.00157 -0.00198
O9 -0.00248 -0.00102 -0.00088
O10 -0.00559 -0.00196 0.00243
O11 -0.02304 -0.00129 0.01037
O12 -0.00928 -0.00204 0.00025
O13 -0.00066 0.00079 0.00155
O14 0.00037 0.00148 -0.00160
O15 0.01049 -0.00350 -0.00123
O16 0.01020 0.00335 -0.00237
O17 0.05905 0.00397 0.00552
O18 -0.00170 -0.00242 0.00276
O19 0.01402 0.00078 -0.00114
O20 0.01106 0.00489 -0.00425
O21 0.00074 -0.00330 -0.00080
O22 -0.22854 0.07613 0.03898
O23 -0.00500 0.00028 -0.00035
O24 -0.00181 -0.00106 0.00151
O25 0.01502 0.00268 0.00571
O26 0.00475 -0.00063 0.00162
O27 -0.00031 0.00009 0.00280
O28 -0.00459 -0.00213 0.01173
O29 -0.00245 -0.00051 0.00007
O30 -0.00097 -0.00174 0.00340
O31 0.00464 0.00201 -0.00199
O32 0.00152 -0.00114 -0.00163
O33 -0.02587 -0.00116 -0.01476
O34 -0.00444 -0.00430 -0.00768
O35 -0.00518 0.00144 0.00079
O36 0.00014 0.00252 0.00102
O37 -0.00127 0.00395 -0.00239
O38 0.00115 0.00377 -0.00104
O39 -0.00078 0.00022 0.00207
O40 0.00246 -0.00045 -0.00003
O41 -0.02988 -0.01205 -0.00052
O42 0.00010 0.00462 0.00822

V5 moved by 0.00251 0.01479 0.00001
V1 0.00002 -0.01828 -0.00180
V2 0.00807 0.00045 -0.00672
V3 0.07762 0.05705 0.01724
V4 -0.01860 -0.03858 -0.01358
V5 -0.01263 -0.31196 -0.00950
V6 -0.01984 0.04541 0.00793
V7 -0.02370 0.03761 0.00394
V8 -0.00637 0.00658 -0.01875
V9 -0.00016 -0.01686 0.00271
V10 0.00625 0.00056 0.01090
V11 0.00297 0.00772 -0.00966
V12 0.00131 0.00273 0.00246
Sn1 0.00204 -0.00607 0.00741
Sn2 0.00046 -0.00468 0.00433
Nb1 0.00001 -0.00211 -0.00016
Nb2 -0.00212 0.00915 0.01326
Nb3 -0.00701 0.00153 -0.02697
Nb4 0.06852 0.04334 0.00590
O1 0.00270 -0.00199 -0.00091
O2 0.00190 -0.00001 -0.00860
O3 0.00679 0.00440 -0.00105
O4 0.00075 -0.01310 -0.02115
O5 -0.00240 0.00340 0.00157
O6 -0.00153 0.00170 -0.00132
O7 -0.00580 0.00090 0.00363
O8 -0.00008 0.00528 -0.00026
O9 -0.00208 -0.00505 -0.00166
O10 -0.00515 -0.03001 0.01117
O11 0.00536 0.03536 0.00343
O12 -0.01829 0.04689 -0.00400
O13 -0.00400 0.00098 -0.00051
O14 -0.00034 0.00217 0.00101
O15 -0.00577 -0.00216 0.00198
O16 -0.00375 0.00353 0.00711
O17 0.01950 0.01878 0.00341
O18 0.00122 0.00014 0.00764
O19 -0.00914 0.01319 -0.00495
O20 -0.00409 0.00607 0.00494
O21 -0.01308 0.00143 0.00070
O22 -0.03283 0.03827 0.00849
O23 -0.00485 -0.03102 0.01122
O24 -0.00167 -0.00468 0.00084
O25 -0.00497 0.01251 0.00118
O26 0.00310 0.00027 0.00083
O27 0.00043 0.00327 0.00198
O28 0.00317 0.00068 0.00996
O29 0.00006 -0.00161 0.00288
O30 -0.00176 0.00000 -0.00135
O31 0.00303 0.00542 0.00134
O32 0.00107 -0.00114 -0.00018
O33 0.00024 0.03629 -0.00106
O34 0.00225 -0.00197 -0.00843
O35 -0.00069 0.00083 -0.00084
O36 0.00438 0.00540 -0.00043
O37 -0.00347 -0.00400 0.00139
O38 -0.00069 -0.00291 0.00166
O39 -0.00133 0.00301 0.00208
O40 -0.00173 -0.00126 -0.00310
O41 -0.00277 0.04364 -0.00187
O42 -0.00056 -0.00647 -0.01776

V5 moved by -0.00251 -0.01479 -0.00001
V1 -0.00697 0.01169 -0.00053
V2 -0.00066 -0.00621 0.00661
V3 -0.07961 -0.05555 -0.01198
V4 0.01630 0.03285 0.01104
V5 -0.00025 0.31702 0.01440
V6 0.03258 -0.05259 -0.00560
V7 0.02169 -0.03034 -0.00242
V8 0.00669 -0.00780 0.02267
V9 -0.00549 0.01673 -0.00420
V10 0.00445 -0.00493 -0.01148
V11 -0.00557 0.00086 0.00917
V12 -0.00060 -0.00437 0.00030
Sn1 -0.00080 0.00586 -0.00760
Sn2 0.00071 0.00563 -0.00406
Nb1 0.00051 -0.00979 -0.00445
Nb2 -0.00397 0.00238 -0.01194
Nb3 0.00584 -0.01217 0.02082
Nb4 -0.06517 -0.04887 -0.01050
O1 -0.00076 -0.00083 0.00129
O2 -0.00235 0.00076 0.00390
O3 0.00092 -0.00314 0.00259
O4 0.00065 0.00980 0.01822
O5 0.00013 -0.00302 -0.00115
O6 0.00029 -0.00200 -0.00172
O7 -0.00016 0.00167 -0.00127
O8 0.00586 -0.00054 0.00055
O9 -0.00096 0.00913 -0.00452
O10 0.00541 0.03751 -0.01108
O11 -0.00317 -0.03616 0.00120
O12 0.02418 -0.03765 0.00469
O13 -0.00111 -0.00023 0.00274
O14 -0.00008 0.00166 -0.00027
O15 0.01109 0.00128 -0.00156
O16 0.00360 -0.00490 -0.00736
O17 -0.01575 -0.01915 -0.00181
O18 -0.00119 -0.00146 -0.00819
O19 0.00928 -0.01442 0.00277
O20 0.00564 -0.00632 -0.00480
O21 -0.00030 0.00242 0.00017
O22 0.03658 -0.04114 -0.01136
O23 0.00061 0.03063 -0.01199
O24 -0.00016 0.00766 -0.00126
O25 0.00809 -0.01225 0.00294
O26 -0.00118 -0.00255 -0.00144
O27 -0.00455 -0.00339 0.00016
O28 -0.00202 0.00230 -0.00899
O29 0.00324 -0.00010 -0.00148
O30 0.00040 -0.00337 -0.00135
O31 0.00490 -0.00289 0.00071
O32 0.00107 -0.00096 -0.00125
O33 -0.00137 -0.03767 -0.00108
O34 -0.00326 0.00000 0.01038
O35 -0.00430 0.00190 0.00199
O36 -0.00164 -0.00152 0.00067
O37 -0.00086 0.00855 -0.00302
O38 0.00151 0.00821 -0.00213
O39 0.00183 -0.00384 0.00085
O40 0.00381 -0.00015 0.00179
O41 -0.00345 -0.05402 0.00025
O42 -0.00019 0.00983 0.02093

V5 moved by 0.00291 0.00334 0.01433
V1 -0.02508 0.02622 0.04738
V2 -0.00198 -0.00925 0.00086
V3 0.03056 0.02813 -0.00171
V4 0.00193 -0.01243 -0.02512
V5 -0.04988 -0.07333 -0.24296
V6 -0.00468 0.01760 -0.02275
V7 -0.01361 0.02160 -0.02525
V8 0.01967 -0.06322 0.03854
V9 -0.01757 0.02734 0.04439
V10 0.00251 -0.01025 0.01857
V11 -0.00837 -0.00216 -0.00194
V12 0.00056 0.00158 0.00858
Sn1 0.00433 0.00524 0.01251
Sn2 0.00749 0.00647 0.01178
Nb1 -0.00137 -0.00404 0.01035
Nb2 -0.00359 0.00067 0.02191
Nb3 0.01672 -0.07283 0.03696
Nb4 0.03055 0.02077 -0.01302
O1 0.00141 -0.00169 -0.00155
O2 0.00499 -0.00819 0.00452
O3 -0.00241 -0.00615 -0.00671
O4 0.00191 -0.00504 -0.00580
O5 0.00212 -0.00619 -0.01294
O6 -0.00140 0.00530 -0.02521
O7 0.00889 0.00500 -0.00054
O8 0.01419 0.00366 -0.00367
O9 0.00187 0.01968 -0.01665
O10 -0.00207 -0.01205 0.00737
O11 -0.00051 0.01988 0.03682
O12 -0.00336 0.00815 0.02455
O13 -0.00353 -0.00087 -0.00116
O14 0.00065 -0.00009 -0.01162
O15 0.00071 -0.00096 0.00368
O16 0.00004 0.00033 0.01209
O17 0.00716 0.00439 0.01681
O18 -0.00392 0.00968 0.01511
O19 -0.00786 0.00305 0.00551
O20 -0.00055 0.00096 0.01030
O21 -0.01174 0.00170 0.00422
O22 0.00155 0.00476 0.01663
O23 -0.00366 -0.01566 0.00826
O24 0.00330 0.01967 -0.01129
O25 -0.00444 0.00214 0.00864
O26 -0.01281 -0.00312 -0.00711
O27 -0.01338 0.00127 -0.00413
O28 -0.00269 0.01066 0.02135
O29 0.01348 0.00139 -0.00101
O30 -0.00148 0.00253 -0.02540
O31 0.00943 0.00314 -0.00228
O32 0.00183 -0.00324 -0.00840
O33 0.00952 0.02114 0.02653
O34 0.00342 -0.00931 0.00446
O35 -0.00129 0.00114 -0.00171
O36 -0.00548 -0.00364 -0.00672
O37 -0.00133 0.00832 -0.00376
O38 0.00122 0.00680 -0.00213
O39 0.00439 -0.00513 -0.01204
O40 -0.00054 -0.00204 -0.00296
O41 0.00356 0.01049 0.03024
O42 0.00059 0.00000 -0.00143

V5 moved by -0.00291 -0.00334 -0.01433
V1 0.01775 -0.03214 -0.04876
V2 0.00929 0.00343 -0.00131
V3 -0.03358 -0.02722 0.00662
V4 -0.00456 0.00659 0.02261
V5 0.03821 0.07882 0.24688
V6 0.01664 -0.02406 0.02534
V7 0.01220 -0.01464 0.02647
V8 -0.01965 0.06361 -0.03519
V9 0.01237 -0.02832 -0.04672
V10 0.00827 0.00591 -0.01872
V11 0.00589 0.01072 0.00182
V12 0.00011 -0.00317 -0.00598
Sn1 -0.00302 -0.00529 -0.01287
Sn2 -0.00651 -0.00566 -0.01135
Nb1 0.00189 -0.00790 -0.01476
Nb2 -0.00256 0.01089 -0.02091
Nb3 -0.01753 0.06048 -0.04277
Nb4 -0.02621 -0.02582 0.00892
O1 0.00059 -0.00115 0.00198
O2 -0.00542 0.00878 -0.00888
O3 0.01005 0.00721 0.00819
O4 -0.00050 0.00175 0.00307
O5 -0.00435 0.00644 0.01332
O6 0.00015 -0.00550 0.02198
O7 -0.01462 -0.00231 0.00292
O8 -0.00818 0.00116 0.00395
O9 -0.00487 -0.01538 0.01034
O10 0.00238 0.01959 -0.00731
O11 0.00222 -0.02102 -0.02459
O12 0.00786 -0.00671 -0.02501
O13 -0.00158 0.00163 0.00332
O14 -0.00107 0.00394 0.01233
O15 0.00475 0.00008 -0.00327
O16 -0.00011 -0.00163 -0.01266
O17 -0.00359 -0.00471 -0.01530
O18 0.00398 -0.01127 -0.01601
O19 0.00810 -0.00430 -0.00740
O20 0.00205 -0.00127 -0.00984
O21 -0.00157 0.00218 -0.00336
O22 0.00174 -0.00809 -0.01925
O23 -0.00064 0.01526 -0.00900
O24 -0.00518 -0.01695 0.01095
O25 0.00756 -0.00177 -0.00477
O26 0.01494 0.00078 0.00658
O27 0.00907 -0.00131 0.00627
O28 0.00379 -0.00751 -0.01977
O29 -0.01048 -0.00321 0.00239
O30 0.00011 -0.00597 0.02289
O31 -0.00163 -0.00064 0.00425
O32 0.00032 0.00112 0.00699
O33 -0.01251 -0.02162 -0.03541
O34 -0.00443 0.00744 -0.00291
O35 -0.00374 0.00160 0.00281
O36 0.00832 0.00779 0.00703
O37 -0.00300 -0.00377 0.00208
O38 -0.00039 -0.00154 0.00172
O39 -0.00394 0.00438 0.01502
O40 0.00263 0.00063 0.00171
O41 -0.00645 -0.01360 -0.03080
O42 -0.00136 0.00323 0.00410

V6 moved by 0.01500 -0.00003 -0.00001
V1 -0.00085 -0.00201 -0.00192
V2 0.00918 -0.00430 0.00849
V3 -0.01063 0.05622 -0.03474
V4 0.00089 0.01809 0.00823
V5 -0.04132 -0.01770 0.00298
V6 -0.62802 0.01355 0.02920
V7 0.00604 -0.00426 0.00427
V8 0.00409 -0.00375 0.00114
V9 -0.00380 -0.00398 0.00471
V10 0.01137 -0.00259 -0.00131
V11 -0.00607 0.00387 0.00597
V12 -0.00019 -0.00272 0.00255
Sn1 -0.00075 0.00209 -0.00346
Sn2 0.00319 0.00529 -0.00696
Nb1 -0.01102 -0.00443 -0.00652
Nb2 -0.00357 0.00433 -0.00880
Nb3 -0.00701 -0.00607 -0.00603
Nb4 0.22304 0.05774 0.01663
O1 -0.00077 -0.00125 0.00064
O2 -0.00134 0.00103 -0.00383
O3 0.00237 -0.00104 0.00232
O4 0.00000 0.00034 0.01337
O5 -0.00131 -0.00018 0.00074
O6 0.00015 -0.00109 -0.00153
O7 -0.00741 0.00254 0.00286
O8 0.00291 0.00109 -0.00029
O9 -0.00087 0.00490 -0.00346
O10 0.07913 0.05812 0.01711
O11 0.00179 -0.00014 0.00331
O12 -0.00783 -0.00705 -0.00141
O13 -0.00180 0.00016 0.00579
O14 0.00029 0.00145 -0.00284
O15 0.00875 -0.00112 0.00197
O16 0.00299 -0.00720 -0.00347
O17 -0.00030 -0.00187 -0.00038
O18 -0.00250 0.00226 0.00125
O19 0.00786 -0.01133 0.00029
O20 -0.01006 -0.00884 -0.01060
O21 0.37094 -0.09373 -0.03379
O22 0.03752 -0.03306 -0.00973
O23 -0.01606 0.00476 -0.00392
O24 -0.00152 0.00146 -0.00004
O25 -0.01369 -0.01616 0.00085
O26 0.00052 -0.00207 -0.00020
O27 -0.00308 -0.00230 0.00088
O28 0.03227 -0.00073 -0.01084
O29 0.00284 -0.00246 -0.00089
O30 0.00001 -0.00296 0.00056
O31 0.00527 0.00026 0.00123
O32 0.00118 -0.00080 -0.00083
O33 -0.00097 0.00240 -0.00217
O34 0.04365 -0.01324 0.02147
O35 -0.00418 0.00150 0.00052
O36 -0.00103 0.00255 -0.00023
O37 0.00341 0.00880 -0.00079
O38 0.00040 0.00444 -0.00205
O39 0.00037 -0.00069 0.00004
O40 0.00353 -0.00002 0.00043
O41 -0.06077 0.00152 -0.00061
O42 -0.01727 0.00040 0.00383

V6 moved by -0.01500 0.00003 0.00001
V1 -0.00615 -0.00426 -0.00041
V2 -0.00175 -0.00149 -0.00843
V3 0.00765 -0.05507 0.03946
V4 -0.00239 -0.02310 -0.01046
V5 0.02701 0.02409 0.00175
V6 0.59865 -0.00723 -0.02315
V7 -0.00684 0.01101 -0.00262
V8 -0.00380 0.00302 0.00282
V9 -0.00160 0.00353 -0.00631
V10 -0.00059 -0.00172 0.00070
V11 0.00337 0.00475 -0.00639
V12 0.00087 0.00108 0.00010
Sn1 0.00194 -0.00225 0.00319
Sn2 -0.00202 -0.00433 0.00705
Nb1 0.01133 -0.00726 0.00202
Nb2 -0.00253 0.00724 0.00976
Nb3 0.00608 -0.00537 -0.00055
Nb4 -0.21984 -0.06297 -0.02071
O1 0.00268 -0.00158 -0.00023
O2 0.00079 -0.00027 -0.00077
O3 0.00528 0.00224 -0.00073
O4 0.00142 -0.00355 -0.01597
O5 -0.00092 0.00048 -0.00030
O6 -0.00140 0.00082 -0.00155
O7 0.00138 0.00005 -0.00052
O8 0.00299 0.00364 0.00057
O9 -0.00218 -0.00085 -0.00268
O10 -0.07833 -0.05408 -0.01684
O11 0.00021 -0.00064 0.00112
O12 0.01150 0.00724 0.00079
O13 -0.00319 0.00059 -0.00354
O14 -0.00070 0.00237 0.00348
O15 -0.00363 0.00057 -0.00172
O16 -0.00300 0.00552 0.00317
O17 0.00299 0.00155 0.00197
O18 0.00248 -0.00369 -0.00208
O19 -0.00744 0.00974 -0.00248
O20 0.01136 0.00864 0.01058
O21 -0.34398 0.08810 0.03134
O22 -0.03245 0.02904 0.00680
O23 0.01169 -0.00514 0.00319
O24 -0.00033 0.00142 -0.00031
O25 0.01658 0.01653 0.00323
O26 0.00149 -0.00021 -0.00038
O27 -0.00098 0.00223 0.00127
O28 -0.03013 0.00355 0.01084
O29 0.00045 0.00073 0.00225
O30 -0.00136 -0.00044 -0.00304
O31 0.00267 0.00226 0.00087
O32 0.00095 -0.00130 -0.00054
O33 -0.00029 -0.00393 0.00028
O34 -0.04306 0.01037 -0.01885
O35 -0.00087 0.00124 0.00063
O36 0.00373 0.00134 0.00050
O37 -0.00765 -0.00422 -0.00073
O38 0.00044 0.00086 0.00157
O39 0.00009 -0.00008 0.00287
O40 -0.00140 -0.00139 -0.00170
O41 0.05604 -0.00226 0.00067
O42 0.01668 0.00285 -0.00094

V6 moved by 0.00251 0.01479 0.00001
V1 -0.00446 0.00659 -0.00005
V2 0.00381 -0.00595 0.00243
V3 0.00106 0.13383 -0.07109
V4 0.01708 0.02441 0.01160
V5 -0.07156 0.05880 0.02213
V6 -0.07894 -0.45563 0.02932
V7 -0.00700 0.01005 -0.00068
V8 0.00029 0.01168 0.00453
V9 -0.01004 0.01717 -0.02439
V10 0.00482 -0.00561 -0.00035
V11 -0.00241 0.02129 0.01025
V12 -0.00051 -0.00302 -0.00153
Sn1 -0.00080 0.00540 -0.01005
Sn2 0.00155 0.00502 -0.00569
Nb1 0.00370 -0.02762 -0.00956
Nb2 -0.00486 0.00393 -0.02008
Nb3 -0.00215 -0.01326 0.01554
Nb4 0.01043 -0.03545 -0.00029
O1 -0.00022 -0.00123 0.00174
O2 -0.00010 -0.00251 0.00479
O3 0.00154 -0.00365 0.00395
O4 -0.00178 0.00102 0.02713
O5 -0.00030 -0.00209 0.00208
O6 -0.00086 0.00008 0.00049
O7 -0.00326 0.00249 0.00081
O8 0.00418 0.00041 0.00084
O9 0.00012 0.00834 -0.00460
O10 0.10148 0.23241 0.02343
O11 0.00263 -0.00325 -0.01180
O12 -0.02425 -0.03192 -0.00586
O13 -0.00528 0.00208 0.00328
O14 -0.00067 0.00327 0.00627
O15 0.02117 -0.00511 0.00169
O16 0.00347 -0.01710 -0.00355
O17 0.00375 -0.01102 -0.00271
O18 0.00024 -0.00420 -0.00782
O19 0.01301 -0.02657 0.00232
O20 -0.00068 0.00012 -0.00402
O21 -0.01403 0.05320 0.00009
O22 0.02573 -0.06122 -0.02049
O23 -0.00784 0.01240 -0.00511
O24 -0.00073 0.00303 -0.00056
O25 -0.00160 -0.00261 0.00129
O26 0.00165 -0.00380 -0.00033
O27 -0.00363 -0.00261 0.00074
O28 0.00715 0.02906 0.02600
O29 0.00049 -0.00468 -0.00251
O30 0.00096 -0.00631 0.00543
O31 0.00020 -0.00896 0.00188
O32 0.00084 -0.00127 -0.00015
O33 0.00436 -0.01067 0.00926
O34 -0.00160 0.04366 -0.01631
O35 0.00064 0.00355 0.00205
O36 0.00599 0.00215 0.00323
O37 -0.00080 0.00524 -0.01010
O38 0.00122 0.00692 -0.00095
O39 -0.00057 -0.00004 0.00619
O40 0.00415 -0.00074 0.00237
O41 0.00780 0.04393 0.00406
O42 -0.00462 0.00663 0.00335

V6 moved by -0.00251 -0.01479 -0.00001
V1 -0.00259 -0.01288 -0.00221
V2 0.00366 0.00014 -0.00257
V3 -0.00395 -0.13389 0.07671
V4 -0.01804 -0.02974 -0.01382
V5 0.05537 -0.05184 -0.01704
V6 0.10855 0.48047 -0.02811
V7 0.00598 -0.00290 0.00221
V8 -0.00013 -0.01228 -0.00060
V9 0.00431 -0.01791 0.02265
V10 0.00590 0.00136 -0.00011
V11 -0.00023 -0.01282 -0.01099
V12 0.00122 0.00143 0.00411
Sn1 0.00203 -0.00562 0.00988
Sn2 -0.00031 -0.00424 0.00594
Nb1 -0.00327 0.01622 0.00515
Nb2 -0.00123 0.00771 0.02111
Nb3 0.00121 0.00161 -0.02223
Nb4 -0.00770 0.02991 -0.00412
O1 0.00212 -0.00161 -0.00133
O2 -0.00043 0.00325 -0.00936
O3 0.00613 0.00487 -0.00240
O4 0.00316 -0.00412 -0.02974
O5 -0.00193 0.00240 -0.00165
O6 -0.00043 -0.00031 -0.00355
O7 -0.00283 0.00011 0.00159
O8 0.00173 0.00434 -0.00057
O9 -0.00318 -0.00435 -0.00154
O10 -0.11443 -0.25431 -0.02194
O11 -0.00054 0.00255 0.01604
O12 0.02784 0.03191 0.00514
O13 0.00020 -0.00130 -0.00112
O14 0.00025 0.00055 -0.00558
O15 -0.01618 0.00429 -0.00134
O16 -0.00360 0.01560 0.00330
O17 -0.00098 0.01067 0.00429
O18 -0.00019 0.00267 0.00697
O19 -0.01269 0.02493 -0.00456
O20 0.00205 -0.00009 0.00414
O21 -0.00141 -0.04945 0.00089
O22 -0.02031 0.05772 0.01743
O23 0.00375 -0.01298 0.00442
O24 -0.00114 -0.00024 0.00021
O25 0.00458 0.00327 0.00281
O26 0.00034 0.00156 -0.00024
O27 -0.00041 0.00262 0.00140
O28 -0.00645 -0.02680 -0.02498
O29 0.00285 0.00301 0.00394
O30 -0.00231 0.00294 -0.00790
O31 0.00769 0.01151 0.00029
O32 0.00128 -0.00081 -0.00114
O33 -0.00548 0.00914 -0.01104
O34 0.00037 -0.04650 0.01741
O35 -0.00567 -0.00085 -0.00092
O36 -0.00325 0.00177 -0.00302
O37 -0.00363 -0.00080 0.00885
O38 -0.00039 -0.00168 0.00053
O39 0.00105 -0.00068 -0.00330
O40 -0.00203 -0.00069 -0.00365
O41 -0.01042 -0.04542 -0.00433
O42 0.00410 -0.00340 -0.00042

V6 moved by 0.00291 0.00334 0.01433
V1 -0.00891 0.00677 0.01155
V2 0.00261 -0.00321 0.01910
V3 -0.00530 0.02166 -0.03080
V4 0.00582 0.01057 -0.01012
V5 -0.03162 0.01963 -0.01820
V6 -0.08350 -0.08670 -0.35169
V7 0.00180 0.00320 -0.00513
V8 0.00204 -0.00174 0.00212
V9 0.02742 -0.06650 0.04395
V10 0.01537 0.00181 0.01830
V11 -0.00077 0.01162 -0.00234
V12 -0.00074 -0.00885 0.01224
Sn1 0.00497 0.01145 0.01182
Sn2 -0.00097 -0.00722 0.00175
Nb1 -0.02137 0.03244 0.08180
Nb2 -0.01280 -0.02007 0.01636
Nb3 -0.03501 0.05780 0.14011
Nb4 0.02328 -0.00749 -0.02841
O1 0.00468 -0.00075 -0.00111
O2 0.00034 -0.00081 -0.00135
O3 0.00127 -0.00020 -0.00135
O4 0.00015 0.00581 0.01078
O5 -0.00099 0.00147 -0.00858
O6 0.00564 -0.00707 -0.03045
O7 0.02118 -0.00058 -0.00369
O8 0.00437 0.00029 -0.00276
O9 0.00679 0.03968 -0.02643
O10 0.03160 0.05247 0.04380
O11 0.01166 -0.02180 0.00359
O12 -0.00230 -0.00710 0.00098
O13 0.00859 -0.00071 -0.00470
O14 0.00365 -0.00671 -0.03754
O15 0.00441 -0.00023 0.00302
O16 0.00255 -0.00757 0.01088
O17 0.00279 -0.00302 0.00299
O18 -0.00090 0.00051 0.00372
O19 0.00340 -0.00850 0.00414
O20 -0.00512 -0.00192 0.00735
O21 0.03224 0.00509 0.02585
O22 0.01202 -0.01812 0.01001
O23 -0.00599 0.00043 0.00204
O24 -0.00121 -0.00010 -0.00152
O25 0.00067 -0.00205 0.01141
O26 0.00226 -0.00076 -0.00052
O27 -0.02996 -0.01950 -0.01083
O28 0.03207 -0.02765 0.04749
O29 -0.00110 -0.00152 -0.00040
O30 -0.00613 0.01394 -0.02242
O31 0.01287 0.01258 -0.00055
O32 0.00184 -0.00278 -0.00840
O33 -0.00286 0.00409 0.01035
O34 0.01407 0.00401 0.06512
O35 -0.01688 -0.00089 -0.00580
O36 -0.01740 0.00195 -0.00632
O37 -0.00265 -0.00976 -0.00359
O38 -0.00194 0.01003 -0.00746
O39 0.00021 -0.00035 -0.02093
O40 0.00118 0.00320 -0.00191
O41 -0.00330 0.01568 0.02113
O42 -0.00617 0.00405 0.01150

V6 moved by -0.00291 -0.00334 -0.01433
V1 0.00179 -0.01276 -0.01389
V2 0.00481 -0.00248 -0.01937
V3 0.00206 -0.01942 0.03481
V4 -0.00719 -0.01586 0.00760
V5 0.01681 -0.01359 0.02240
V6 0.10012 0.07405 0.35502
V7 -0.00298 0.00410 0.00641
V8 -0.00180 0.00116 0.00218
V9 -0.03305 0.06648 -0.04588
V10 -0.00484 -0.00617 -0.01828
V11 -0.00201 -0.00308 0.00213
V12 0.00143 0.00704 -0.00961
Sn1 -0.00368 -0.01129 -0.01219
Sn2 0.00219 0.00810 -0.00128
Nb1 0.02214 -0.04447 -0.08676
Nb2 0.00644 0.03108 -0.01533
Nb3 0.03276 -0.06708 -0.14250
Nb4 -0.02037 0.00184 0.02387
O1 -0.00267 -0.00206 0.00154
O2 -0.00083 0.00146 -0.00293
O3 0.00638 0.00138 0.00298
O4 0.00124 -0.00894 -0.01305
O5 -0.00123 -0.00117 0.00895
O6 -0.00679 0.00665 0.02708
O7 -0.02658 0.00310 0.00600
O8 0.00150 0.00437 0.00307
O9 -0.00961 -0.03490 0.01978
O10 -0.03186 -0.04580 -0.04303
O11 -0.00937 0.02052 0.00109
O12 0.00600 0.00721 -0.00152
O13 -0.01376 0.00146 0.00675
O14 -0.00407 0.01054 0.03813
O15 0.00099 -0.00073 -0.00255
O16 -0.00259 0.00592 -0.01126
O17 -0.00010 0.00269 -0.00136
O18 0.00093 -0.00210 -0.00475
O19 -0.00295 0.00675 -0.00610
O20 0.00650 0.00185 -0.00675
O21 -0.04808 -0.00030 -0.02573
O22 -0.00726 0.01424 -0.01267
O23 0.00168 -0.00098 -0.00268
O24 -0.00061 0.00303 0.00103
O25 0.00236 0.00272 -0.00735
O26 -0.00029 -0.00150 -0.00012
O27 0.02535 0.01899 0.01274
O28 -0.03015 0.03058 -0.03558
O29 0.00445 -0.00026 0.00169
O30 0.00476 -0.01729 0.01974
O31 -0.00501 -0.01018 0.00261
O32 0.00029 0.00069 0.00701
O33 0.00166 -0.00559 -0.01226
O34 -0.01648 -0.00222 -0.07607
O35 0.01204 0.00366 0.00694
O36 0.02016 0.00189 0.00652
O37 -0.00164 0.01455 0.00194
O38 0.00266 -0.00465 0.00692
O39 0.00028 -0.00047 0.02373
O40 0.00094 -0.00454 0.00068
O41 0.00138 -0.01737 -0.02168
O42 0.00569 -0.00081 -0.00889

V7 moved by 0.01500 -0.00003 -0.00001
V1 -0.00382 -0.01542 0.00845
V2 -0.00223 -0.00352 0.00008
V3 0.18196 0.04969 0.02854
V4 0.02886 0.03304 0.00958
V5 -0.02102 -0.01822 -0.00370
V6 0.01210 -0.01116 0.00416
V7 -0.63318 0.05224 -0.00018
V8 -0.00415 0.00096 0.00608
V9 -0.00040 0.00186 -0.00005
V10 0.00441 -0.00448 -0.00906
V11 0.00569 0.00236 0.01400
V12 -0.01069 0.00567 0.00730
Sn1 0.00281 0.00356 -0.00753
Sn2 0.00005 0.00300 0.00208
Nb1 0.00075 -0.00918 0.00060
Nb2 0.00390 0.00629 0.00511
Nb3 0.00249 -0.00812 -0.00468
Nb4 -0.00929 0.05281 -0.04300
O1 0.00017 -0.00166 -0.00133
O2 0.05287 -0.01095 0.02640
O3 0.00054 0.00133 -0.00025
O4 -0.01215 -0.00508 -0.00521
O5 -0.00084 0.00034 -0.00378
O6 -0.00082 0.00089 -0.00160
O7 -0.00058 -0.00037 -0.00017
O8 0.00778 0.00491 0.00085
O9 -0.00225 0.00135 -0.00273
O10 -0.01185 0.00657 -0.00209
O11 0.00131 0.00278 0.00261
O12 -0.07124 -0.00712 -0.00507
O13 -0.00039 0.00043 0.00146
O14 0.00000 0.00215 -0.00030
O15 0.40218 -0.11617 -0.01732
O16 -0.01245 -0.00535 -0.01444
O17 0.01730 -0.03161 -0.00725
O18 0.02024 -0.00431 -0.01962
O19 -0.01619 -0.00969 0.00006
O20 0.00314 -0.01114 0.00131
O21 0.00214 0.00242 0.00183
O22 -0.00288 -0.00186 -0.00129
O23 0.07050 0.04382 0.02047
O24 0.00024 0.00637 -0.00122
O25 0.00767 -0.01300 0.00046
O26 -0.00086 -0.00326 -0.00201
O27 -0.00256 -0.00065 0.00144
O28 -0.00212 0.00453 0.00157
O29 -0.00296 0.00071 0.00100
O30 -0.00039 -0.00196 -0.00395
O31 0.00309 -0.00171 -0.00070
O32 0.00237 -0.00234 -0.00656
O33 0.00145 -0.00233 0.00010
O34 -0.00102 -0.00069 0.00105
O35 -0.00467 0.00159 0.00111
O36 -0.00003 -0.00003 0.00019
O37 -0.00214 0.00637 -0.00412
O38 0.00472 0.00574 0.00052
O39 -0.00009 -0.00037 0.00101
O40 0.00415 -0.00074 0.00213
O41 -0.00990 -0.00644 -0.00124
O42 -0.00171 0.00522 0.01885

V7 moved by -0.01500 0.00003 0.00001
V1 -0.00358 0.00966 -0.01103
V2 0.00977 -0.00214 -0.00026
V3 -0.18372 -0.04867 -0.02362
V4 -0.03000 -0.03890 -0.01202
V5 0.00620 0.02333 0.00815
V6 -0.00077 0.00423 -0.00182
V7 0.67704 -0.06246 0.00086
V8 0.00427 -0.00157 -0.00199
V9 -0.00532 -0.00224 -0.00154
V10 0.00629 0.00011 0.00868
V11 -0.00838 0.00630 -0.01480
V12 0.01173 -0.00771 -0.00499
Sn1 -0.00151 -0.00380 0.00747
Sn2 0.00114 -0.00207 -0.00186
Nb1 -0.00022 -0.00272 -0.00527
Nb2 -0.01015 0.00518 -0.00375
Nb3 -0.00369 -0.00289 -0.00127
Nb4 0.01355 -0.05742 0.03848
O1 0.00190 -0.00115 0.00176
O2 -0.05467 0.01228 -0.03085
O3 0.00726 -0.00005 0.00178
O4 0.01352 0.00190 0.00250
O5 -0.00138 -0.00005 0.00438
O6 -0.00036 -0.00128 -0.00152
O7 -0.00538 0.00294 0.00256
O8 -0.00212 -0.00032 -0.00056
O9 -0.00076 0.00283 -0.00356
O10 0.01229 0.00117 0.00210
O11 0.00085 -0.00363 0.00184
O12 0.07574 0.00714 0.00429
O13 -0.00477 0.00031 0.00075
O14 -0.00044 0.00168 0.00106
O15 -0.44012 0.12942 0.01838
O16 0.01248 0.00394 0.01442
O17 -0.01564 0.03155 0.00888
O18 -0.02077 0.00304 0.01934
O19 0.01656 0.00833 -0.00221
O20 -0.00179 0.01098 -0.00111
O21 -0.01532 0.00119 -0.00081
O22 0.00747 -0.00169 -0.00152
O23 -0.07552 -0.04164 -0.02113
O24 -0.00207 -0.00343 0.00079
O25 -0.00475 0.01339 0.00361
O26 0.00278 0.00097 0.00144
O27 -0.00163 0.00053 0.00068
O28 0.00346 -0.00150 -0.00058
O29 0.00630 -0.00243 0.00040
O30 -0.00095 -0.00144 0.00135
O31 0.00477 0.00420 0.00281
O32 -0.00028 0.00029 0.00536
O33 -0.00261 0.00083 -0.00199
O34 0.00015 -0.00126 0.00095
O35 -0.00026 0.00115 0.00004
O36 0.00288 0.00397 0.00005
O37 -0.00218 -0.00186 0.00256
O38 -0.00399 -0.00053 -0.00111
O39 0.00056 -0.00041 0.00196
O40 -0.00223 -0.00067 -0.00350
O41 0.00732 0.00510 0.00098
O42 0.00098 -0.00201 -0.01600

V7 moved by 0.00251 0.01479 0.00001
V1 -0.01550 0.01677 -0.02756
V2 0.00222 0.01594 0.00097
V3 0.00493 -0.03646 0.00520
V4 0.08225 0.05482 0.01979
V5 -0.03994 0.03830 0.01694
V6 -0.00063 0.00274 0.00100
V7 -0.06140 -0.41422 0.05048
V8 0.00008 -0.01314 0.00546
V9 -0.00139 0.00738 -0.00146
V10 0.00443 -0.00234 -0.02686
V11 0.00172 -0.00093 0.00982
V12 0.00244 -0.01751 -0.00416
Sn1 0.00530 0.00415 -0.01008
Sn2 -0.00060 0.00373 -0.00220
Nb1 0.00155 -0.00777 -0.00645
Nb2 -0.00419 -0.00018 -0.00199
Nb3 0.00003 0.00608 0.00015
Nb4 0.00084 0.14488 -0.09508
O1 0.00410 0.00142 0.00173
O2 0.00165 0.03887 -0.03085
O3 0.00771 0.00184 0.00401
O4 -0.00272 0.00539 0.00251
O5 -0.00156 0.00113 0.00512
O6 0.00169 -0.00604 0.00655
O7 -0.00217 -0.00330 -0.00201
O8 -0.00003 -0.00537 0.00449
O9 -0.00116 0.00382 -0.00320
O10 -0.00459 0.01514 -0.00373
O11 0.00597 -0.00887 0.00756
O12 0.00933 0.02538 0.00142
O13 0.00037 -0.00173 0.00326
O14 -0.00082 0.00127 0.00231
O15 -0.03359 0.05629 -0.00459
O16 -0.00705 0.00833 -0.01263
O17 -0.03540 -0.01538 -0.01267
O18 -0.00010 0.01569 0.01921
O19 -0.01022 0.00916 0.00278
O20 0.00590 -0.02986 0.00635
O21 0.01511 -0.00281 0.00203
O22 -0.00425 -0.01100 -0.00518
O23 0.08855 0.14975 0.03905
O24 0.00062 0.00670 0.00064
O25 0.01439 -0.03541 -0.00319
O26 0.00371 0.00021 -0.00054
O27 -0.00311 -0.00410 0.00131
O28 0.00070 -0.00249 -0.00876
O29 -0.00262 0.00109 0.00041
O30 -0.00152 -0.00098 0.00341
O31 0.00352 -0.00058 0.00077
O32 0.00062 0.00036 0.00277
O33 0.00130 -0.00157 -0.00928
O34 -0.00055 -0.00399 0.00789
O35 -0.00580 0.00146 0.00295
O36 -0.00032 -0.00248 0.00134
O37 -0.00103 0.00759 -0.00191
O38 0.00037 0.00174 -0.00730
O39 0.00040 -0.00216 0.00451
O40 -0.00071 0.00230 0.00204
O41 -0.02443 -0.02620 -0.00387
O42 -0.00442 0.00720 0.03926

V7 moved by -0.00251 -0.01479 -0.00001
V1 0.00845 -0.02230 0.02500
V2 0.00522 -0.02160 -0.00069
V3 -0.00680 0.03762 0.00005
V4 -0.08592 -0.06114 -0.02247
V5 0.02636 -0.03320 -0.01265
V6 0.01224 -0.01019 0.00150
V7 0.04732 0.40246 -0.04481
V8 0.00013 0.01277 -0.00127
V9 -0.00423 -0.00779 -0.00018
V10 0.00629 -0.00204 0.02640
V11 -0.00440 0.00966 -0.01041
V12 -0.00153 0.01536 0.00634
Sn1 -0.00406 -0.00417 0.00984
Sn2 0.00175 -0.00274 0.00219
Nb1 -0.00106 -0.00416 0.00189
Nb2 -0.00207 0.01157 0.00313
Nb3 -0.00107 -0.01727 -0.00616
Nb4 0.00334 -0.14854 0.08980
O1 -0.00198 -0.00416 -0.00122
O2 -0.00172 -0.03687 0.02614
O3 0.00009 -0.00062 -0.00240
O4 0.00402 -0.00865 -0.00544
O5 -0.00067 -0.00085 -0.00459
O6 -0.00292 0.00569 -0.00967
O7 -0.00387 0.00584 0.00431
O8 0.00570 0.00985 -0.00429
O9 -0.00185 0.00044 -0.00310
O10 0.00484 -0.00717 0.00364
O11 -0.00400 0.00803 -0.00321
O12 -0.00595 -0.02467 -0.00194
O13 -0.00548 0.00250 -0.00101
O14 0.00040 0.00253 -0.00164
O15 0.04152 -0.05746 0.00466
O16 0.00707 -0.01011 0.01237
O17 0.03776 0.01037 0.01344
O18 0.00035 -0.01671 -0.01962
O19 0.01048 -0.01104 -0.00497
O20 -0.00446 0.02987 -0.00638
O21 -0.02817 0.00679 -0.00118
O22 0.00901 0.00748 0.00239
O23 -0.08247 -0.12902 -0.04148
O24 -0.00245 -0.00377 -0.00103
O25 -0.01136 0.03602 0.00749
O26 -0.00181 -0.00257 -0.00004
O27 -0.00104 0.00393 0.00079
O28 0.00055 0.00566 0.00984
O29 0.00596 -0.00283 0.00095
O30 0.00018 -0.00244 -0.00589
O31 0.00436 0.00301 0.00135
O32 0.00148 -0.00241 -0.00397
O33 -0.00257 0.00001 0.00756
O34 -0.00036 0.00209 -0.00600
O35 0.00084 0.00128 -0.00179
O36 0.00309 0.00640 -0.00107
O37 -0.00329 -0.00304 0.00028
O38 0.00052 0.00364 0.00659
O39 0.00007 0.00137 -0.00152
O40 0.00273 -0.00370 -0.00325
O41 0.02171 0.02496 0.00363
O42 0.00369 -0.00399 -0.03628

V7 moved by 0.00291 0.00334 0.01433
V1 0.02233 -0.07970 0.05560
V2 0.00419 0.00349 -0.00548
V3 0.03153 0.00090 -0.01195
V4 0.02952 0.02358 -0.00560
V5 -0.02336 0.01182 -0.02065
V6 0.00868 -0.00542 -0.00424
V7 -0.11894 -0.02901 -0.40963
V8 -0.01774 0.04844 0.09775
V9 -0.00702 0.00883 0.01269
V10 -0.00200 -0.01820 0.01505
V11 0.00287 0.00164 0.01718
V12 -0.01802 0.03219 0.06477
Sn1 -0.00858 -0.00528 0.00018
Sn2 0.00609 0.01065 0.01473
Nb1 -0.00177 -0.01097 0.01250
Nb2 0.01061 0.01216 0.01710
Nb3 0.00273 -0.00970 -0.00733
Nb4 -0.00276 0.01415 -0.02620
O1 -0.01157 -0.00496 -0.00732
O2 0.03044 -0.01433 0.20821
O3 -0.01247 -0.00053 -0.00518
O4 -0.00530 0.00233 0.00994
O5 -0.00131 -0.00001 -0.01888
O6 -0.00728 0.01521 -0.02169
O7 -0.00491 0.00132 0.00151
O8 0.01990 0.01873 -0.00148
O9 -0.00207 0.00028 -0.00313
O10 -0.00311 0.00551 0.00111
O11 -0.00294 0.00773 0.01452
O12 -0.01047 0.00980 0.01628
O13 -0.00274 0.00205 -0.00102
O14 0.00145 0.00048 -0.01105
O15 0.04560 -0.00724 0.03804
O16 -0.00747 0.00079 -0.00145
O17 -0.00293 0.00758 0.02113
O18 0.01920 -0.03105 -0.03832
O19 -0.00351 -0.00411 0.00982
O20 0.00200 -0.01131 0.01380
O21 -0.00563 0.00258 0.00259
O22 0.00039 -0.00451 0.00167
O23 0.02289 0.02840 0.03723
O24 0.00446 0.02645 -0.01280
O25 0.00459 -0.00992 0.00401
O26 -0.02265 -0.01591 -0.01070
O27 -0.00051 0.00103 0.00155
O28 -0.00089 0.00422 0.00887
O29 0.01115 -0.00186 -0.00259
O30 0.00271 -0.00526 -0.02597
O31 0.00336 -0.00226 -0.00346
O32 0.00524 -0.00866 -0.02473
O33 0.00977 -0.01862 0.00145
O34 0.00026 -0.00235 -0.00002
O35 0.00066 0.00174 -0.00132
O36 -0.00075 -0.00015 -0.00316
O37 -0.00242 0.01069 -0.00760
O38 -0.00056 -0.01084 -0.00092
O39 0.00171 0.00006 -0.00827
O40 0.01184 -0.00209 -0.00432
O41 -0.00449 -0.00548 0.00089
O42 -0.00006 0.00491 0.00628

V7 moved by -0.00291 -0.00334 -0.01433
V1 -0.02924 0.07316 -0.05771
V2 0.00345 -0.00904 0.00509
V3 -0.03364 0.00033 0.01734
V4 -0.03145 -0.02921 0.00341
V5 0.00903 -0.00634 0.02549
V6 0.00302 -0.00205 0.00689
V7 0.11075 0.04458 0.38934
V8 0.01863 -0.05043 -0.09620
V9 0.00145 -0.00951 -0.01425
V10 0.01290 0.01422 -0.01526
V11 -0.00556 0.00702 -0.01749
V12 0.01838 -0.03353 -0.06160
Sn1 0.00977 0.00508 -0.00059
Sn2 -0.00499 -0.01002 -0.01436
Nb1 0.00229 -0.00082 -0.01703
Nb2 -0.01657 -0.00062 -0.01621
Nb3 -0.00382 -0.00151 0.00092
Nb4 0.00698 -0.02060 0.02304
O1 0.01346 0.00209 0.00769
O2 -0.02702 0.00875 -0.18969
O3 0.02017 0.00188 0.00678
O4 0.00647 -0.00560 -0.01258
O5 -0.00094 0.00042 0.01931
O6 0.00606 -0.01557 0.01869
O7 -0.00116 0.00131 0.00095
O8 -0.01421 -0.01404 0.00173
O9 -0.00098 0.00378 -0.00303
O10 0.00357 0.00235 -0.00119
O11 0.00498 -0.00850 -0.01002
O12 0.01389 -0.00934 -0.01641
O13 -0.00241 -0.00130 0.00318
O14 -0.00188 0.00335 0.01184
O15 -0.03800 0.00549 -0.03633
O16 0.00740 -0.00239 0.00085
O17 0.00579 -0.00843 -0.01916
O18 -0.01945 0.03030 0.03426
O19 0.00380 0.00238 -0.01195
O20 -0.00066 0.01127 -0.01353
O21 -0.00787 0.00145 -0.00177
O22 0.00431 0.00094 -0.00450
O23 -0.02674 -0.02804 -0.03809
O24 -0.00646 -0.02407 0.01265
O25 -0.00167 0.01060 -0.00008
O26 0.02498 0.01392 0.01026
O27 -0.00365 -0.00115 0.00062
O28 0.00215 -0.00099 -0.00756
O29 -0.00811 0.00017 0.00398
O30 -0.00410 0.00193 0.02359
O31 0.00453 0.00479 0.00551
O32 -0.00309 0.00656 0.02344
O33 -0.01121 0.01750 -0.00352
O34 -0.00118 0.00051 0.00167
O35 -0.00569 0.00098 0.00244
O36 0.00357 0.00416 0.00336
O37 -0.00187 -0.00625 0.00600
O38 0.00135 0.01573 0.00046
O39 -0.00126 -0.00081 0.01126
O40 -0.00966 0.00069 0.00314
O41 0.00201 0.00432 -0.00123
O42 -0.00064 -0.00179 -0.00387

V8 moved by 0.01500 -0.00003 -0.00001
V1 -0.00888 0.00219 0.00412
V2 0.00343 -0.00407 -0.00056
V3 0.00276 0.00527 0.00964
V4 0.01055 -0.00848 -0.00725
V5 -0.00788 -0.00375 0.02459
V6 0.00979 -0.00412 0.00261
V7 -0.00493 0.00430 -0.01835
V8 -0.37347 0.02320 0.08251
V9 -0.00459 -0.03879 -0.01991
V10 -0.00547 -0.00737 -0.00221
V11 0.19205 -0.03515 0.00048
V12 0.00518 -0.00596 0.00910
Sn1 0.00291 0.00052 -0.00074
Sn2 0.03242 0.06875 0.00817
Nb1 0.00407 -0.00406 -0.00716
Nb2 -0.01518 0.00935 -0.01694
Nb3 -0.00201 -0.00368 -0.00193
Nb4 -0.00215 -0.00047 -0.00565
O1 0.01038 -0.00257 -0.00219
O2 0.00148 -0.00152 -0.00044
O3 0.00679 0.00365 0.00220
O4 0.00031 -0.00210 -0.00193
O5 -0.00495 -0.00382 -0.01395
O6 0.00001 0.00017 -0.00443
O7 -0.00175 0.00130 0.00105
O8 0.00129 0.00132 -0.00050
O9 -0.00207 -0.00194 -0.00178
O10 -0.00106 0.00125 -0.00091
O11 0.00257 -0.00074 -0.00297
O12 0.00365 -0.00287 -0.00219
O13 -0.00533 -0.00065 0.00096
O14 -0.00091 0.00301 0.00238
O15 -0.00173 -0.00033 0.00146
O16 -0.01562 0.00759 -0.01733
O17 0.00322 -0.00280 0.00078
O18 0.06427 -0.05268 -0.08875
O19 -0.00124 -0.00007 -0.00235
O20 0.00002 0.00073 0.00089
O21 -0.01111 0.00239 0.00075
O22 -0.00131 0.00002 -0.00337
O23 -0.00105 0.00185 0.00048
O24 0.02360 0.02080 -0.01143
O25 -0.00052 -0.01046 0.01650
O26 0.12262 0.02934 0.02143
O27 -0.00274 0.00012 0.00106
O28 0.00072 0.00159 -0.00044
O29 -0.06394 0.02965 0.00034
O30 0.01616 -0.00482 0.00679
O31 -0.02028 0.01331 0.00622
O32 -0.00561 0.00074 -0.00264
O33 0.03888 -0.02951 0.01760
O34 -0.00067 0.00170 0.00036
O35 0.00255 -0.00116 0.00124
O36 0.02284 0.00295 0.00354
O37 -0.01920 -0.01380 0.00618
O38 0.00086 0.00507 -0.00135
O39 -0.00030 0.00146 0.00472
O40 -0.00341 -0.00162 -0.00073
O41 0.00292 0.00346 -0.00049
O42 0.00107 0.00233 0.00267

V8 moved by -0.01500 0.00003 0.00001
V1 0.00189 -0.00857 -0.00653
V2 0.00409 -0.00166 0.00026
V3 -0.00598 -0.00441 -0.00431
V4 -0.01186 0.00290 0.00512
V5 -0.00688 0.00938 -0.02010
V6 0.00189 -0.00315 -0.00003
V7 0.00351 0.00283 0.01865
V8 0.38819 -0.01387 -0.07422
V9 -0.00141 0.03795 0.01864
V10 0.01534 0.00196 0.00207
V11 -0.19093 0.04281 -0.00071
V12 -0.00446 0.00420 -0.00684
Sn1 -0.00168 -0.00074 0.00042
Sn2 -0.03148 -0.06879 -0.00800
Nb1 -0.00367 -0.00735 0.00212
Nb2 0.00892 0.00231 0.01769
Nb3 0.00083 -0.00731 -0.00420
Nb4 0.00652 -0.00487 0.00123
O1 -0.00841 -0.00027 0.00266
O2 -0.00194 0.00218 -0.00385
O3 0.00097 -0.00231 -0.00059
O4 0.00114 -0.00120 -0.00096
O5 0.00269 0.00423 0.01439
O6 -0.00125 -0.00034 0.00101
O7 -0.00430 0.00128 0.00136
O8 0.00452 0.00340 0.00080
O9 -0.00097 0.00592 -0.00442
O10 0.00145 0.00650 0.00081
O11 -0.00049 -0.00010 0.00758
O12 0.00060 0.00329 0.00174
O13 0.00003 0.00148 0.00125
O14 0.00046 0.00087 -0.00148
O15 0.00680 -0.00059 -0.00090
O16 0.01526 -0.00900 0.01642
O17 -0.00073 0.00233 0.00083
O18 -0.06343 0.05099 0.08833
O19 0.00152 -0.00135 0.00016
O20 0.00134 -0.00084 -0.00070
O21 -0.00227 0.00159 0.00013
O22 0.00611 -0.00361 0.00052
O23 -0.00323 -0.00217 -0.00119
O24 -0.02575 -0.01738 0.01073
O25 0.00341 0.01100 -0.01245
O26 -0.13870 -0.03980 -0.02648
O27 -0.00138 -0.00022 0.00107
O28 0.00055 0.00155 0.00156
O29 0.06941 -0.02944 0.00122
O30 -0.01794 0.00164 -0.00881
O31 0.02794 -0.01049 -0.00404
O32 0.00768 -0.00273 0.00157
O33 -0.04042 0.02686 -0.01945
O34 -0.00020 -0.00361 0.00144
O35 -0.00694 0.00381 -0.00011
O36 -0.02001 0.00110 -0.00335
O37 0.01480 0.01748 -0.00744
O38 -0.00005 0.00014 0.00096
O39 0.00083 -0.00223 -0.00179
O40 0.00547 0.00024 -0.00047
O41 -0.00560 -0.00486 0.00021
O42 -0.00183 0.00109 0.00043

V8 moved by 0.00251 0.01479 0.00001
V1 -0.00334 0.00735 -0.00214
V2 0.00129 -0.00514 -0.00566
V3 -0.00523 -0.00168 0.00993
V4 -0.00310 -0.01095 -0.01066
V5 -0.01686 0.01059 -0.05930
V6 0.00319 0.00875 -0.00221
V7 -0.00009 -0.00963 0.05104
V8 -0.04316 -0.39431 -0.16545
V9 -0.03981 0.07235 0.04473
V10 0.06025 0.11883 -0.02397
V11 0.08101 -0.04770 -0.00080
V12 0.00501 -0.00442 0.01122
Sn1 -0.00025 0.00476 0.00357
Sn2 0.03483 0.05461 0.01056
Nb1 0.00782 0.01715 -0.00593
Nb2 0.00149 -0.01273 0.04078
Nb3 0.00234 -0.00979 -0.01578
Nb4 0.00281 0.03138 0.01087
O1 -0.00870 0.00123 -0.00268
O2 -0.00289 0.00453 -0.01384
O3 -0.00004 -0.00655 -0.00287
O4 0.00250 -0.00337 -0.00904
O5 -0.00346 -0.00404 -0.00954
O6 0.00023 -0.01138 0.02601
O7 -0.00248 0.00154 0.00238
O8 0.00432 0.00081 0.00004
O9 0.00042 0.01518 -0.00230
O10 -0.00139 0.00086 -0.00101
O11 0.00037 -0.00390 0.01595
O12 -0.00238 0.00896 -0.00165
O13 0.00053 -0.01593 -0.00088
O14 0.00021 0.00141 0.00730
O15 0.00786 -0.00030 -0.00459
O16 -0.00612 0.00864 -0.00776
O17 -0.00086 0.01279 0.00275
O18 -0.04177 0.12864 0.16072
O19 -0.00058 0.00279 -0.00184
O20 0.00269 -0.00317 0.00060
O21 -0.00139 -0.00154 0.00003
O22 0.01572 -0.00645 0.00427
O23 -0.00324 -0.00647 -0.00446
O24 -0.02722 -0.01685 -0.01151
O25 0.00038 -0.01317 0.01409
O26 0.06611 0.05959 0.02697
O27 -0.00199 -0.00094 0.00260
O28 0.00046 0.00078 0.00325
O29 -0.05133 0.02399 0.00457
O30 0.00203 0.00863 -0.03511
O31 0.00729 0.01044 0.00203
O32 -0.00250 0.00134 -0.00250
O33 0.00211 0.04849 -0.01541
O34 0.00416 -0.01412 0.00431
O35 -0.03708 -0.00300 0.00247
O36 -0.01322 -0.02733 -0.00987
O37 -0.00138 0.00644 0.00053
O38 0.00127 0.00818 -0.00296
O39 0.00739 -0.01714 -0.00612
O40 0.00422 -0.00198 -0.00431
O41 -0.00944 -0.01322 0.00043
O42 0.00098 -0.01378 -0.02193

V8 moved by -0.00251 -0.01479 -0.00001
V1 -0.00376 -0.01353 -0.00038
V2 0.00616 -0.00066 0.00534
V3 0.00210 0.00233 -0.00490
V4 0.00171 0.00574 0.00835
V5 0.00235 -0.00491 0.06428
V6 0.00848 -0.01618 0.00484
V7 -0.00116 0.01654 -0.05062
V8 0.04920 0.39597 0.16540
V9 0.03502 -0.07367 -0.04671
V10 -0.04929 -0.12164 0.02330
V11 -0.08299 0.05618 0.00046
V12 -0.00435 0.00284 -0.00865
Sn1 0.00150 -0.00488 -0.00402
Sn2 -0.03411 -0.05403 -0.01030
Nb1 -0.00738 -0.02919 0.00144
Nb2 -0.00771 0.02435 -0.04011
Nb3 -0.00347 -0.00131 0.00942
Nb4 0.00140 -0.03653 -0.01487
O1 0.01074 -0.00406 0.00312
O2 0.00245 -0.00392 0.00959
O3 0.00776 0.00782 0.00452
O4 -0.00107 0.00012 0.00627
O5 0.00126 0.00433 0.01004
O6 -0.00146 0.01105 -0.02905
O7 -0.00347 0.00105 0.00006
O8 0.00154 0.00390 0.00029
O9 -0.00347 -0.01109 -0.00382
O10 0.00181 0.00708 0.00093
O11 0.00174 0.00305 -0.01127
O12 0.00651 -0.00856 0.00115
O13 -0.00560 0.01665 0.00306
O14 -0.00062 0.00244 -0.00650
O15 -0.00279 -0.00059 0.00506
O16 0.00601 -0.01021 0.00749
O17 0.00336 -0.01340 -0.00109
O18 0.03949 -0.12923 -0.15519
O19 0.00085 -0.00423 -0.00027
O20 -0.00131 0.00294 -0.00036
O21 -0.01194 0.00550 0.00082
O22 -0.01093 0.00277 -0.00711
O23 -0.00100 0.00633 0.00362
O24 0.02461 0.02411 0.00741
O25 0.00263 0.01352 -0.01009
O26 -0.06985 -0.06315 -0.02903
O27 -0.00217 0.00084 -0.00043
O28 0.00081 0.00239 -0.00207
O29 0.05410 -0.02543 -0.00304
O30 -0.00348 -0.01205 0.03295
O31 0.00048 -0.00806 0.00002
O32 0.00461 -0.00346 0.00104
O33 -0.00095 -0.05624 0.01698
O34 -0.00513 0.01232 -0.00259
O35 0.03218 0.00568 -0.00138
O36 0.01597 0.03114 0.01007
O37 -0.00282 -0.00177 -0.00223
O38 -0.00044 -0.00289 0.00253
O39 -0.00701 0.01647 0.00919
O40 -0.00219 0.00055 0.00309
O41 0.00675 0.01186 -0.00082
O42 -0.00166 0.01703 0.02472

V8 moved by 0.00291 0.00334 0.01433
V1 0.00479 -0.00730 0.01627
V2 0.00269 -0.00798 0.01140
V3 0.00547 0.01045 0.01842
V4 -0.01174 -0.01825 -0.00232
V5 0.00280 -0.01877 0.03112
V6 0.00501 0.00175 0.00014
V7 0.00278 0.00315 0.10518
V8 0.01261 -0.26815 -0.59720
V9 -0.01581 0.01688 -0.05481
V10 -0.01981 -0.04251 -0.01232
V11 0.07576 -0.01860 -0.02165
V12 0.00994 0.00280 0.01894
Sn1 -0.00239 0.00406 0.01054
Sn2 0.02197 0.03854 -0.00563
Nb1 -0.00384 -0.00309 -0.01484
Nb2 0.00182 -0.00280 0.08582
Nb3 -0.00109 -0.01480 0.01989
Nb4 0.00174 0.01605 -0.01582
O1 -0.01710 -0.00174 -0.00768
O2 -0.00677 0.01085 -0.03131
O3 -0.00040 -0.00870 -0.00808
O4 0.00410 -0.00909 -0.02200
O5 -0.00348 -0.00459 -0.00827
O6 -0.00197 0.00360 -0.01248
O7 -0.00458 0.00153 -0.00141
O8 0.00123 0.00292 -0.00298
O9 0.00311 0.02018 -0.01554
O10 -0.00183 -0.00327 0.00083
O11 -0.00048 0.00296 -0.00863
O12 -0.01726 -0.00055 -0.01000
O13 -0.00628 0.00309 0.00389
O14 -0.00079 0.00338 -0.00044
O15 0.00996 -0.00197 -0.00833
O16 -0.00288 0.00274 0.00423
O17 0.01228 0.01610 -0.00588
O18 -0.10149 0.21698 0.36676
O19 -0.00034 0.00206 -0.00906
O20 0.00008 0.00507 -0.00808
O21 -0.00244 -0.00108 0.00013
O22 -0.00039 0.00191 -0.00411
O23 -0.00619 -0.02040 -0.00370
O24 0.01309 0.02178 0.03861
O25 0.00129 -0.00426 0.01684
O26 0.05779 0.03832 0.05686
O27 -0.00066 0.00135 -0.00117
O28 0.00201 -0.00133 -0.01141
O29 -0.05243 0.01325 0.01935
O30 0.01102 -0.01700 -0.03913
O31 -0.00403 0.00635 0.00814
O32 -0.00158 -0.00095 -0.00235
O33 -0.00189 0.01162 0.06053
O34 0.00198 -0.00450 0.01257
O35 0.01589 0.00119 0.00243
O36 0.00936 -0.00024 0.00821
O37 -0.00621 -0.00950 0.01075
O38 0.00127 0.00916 -0.00562
O39 0.00079 -0.00030 0.00760
O40 0.00607 -0.00466 -0.00866
O41 -0.00030 0.00245 -0.00042
O42 -0.00229 0.00393 0.02585

V8 moved by -0.00291 -0.00334 -0.01433
V1 -0.01186 0.00091 -0.01865
V2 0.00477 0.00223 -0.01157
V3 -0.00834 -0.00971 -0.01343
V4 0.01002 0.01278 -0.00020
V5 -0.01723 0.02414 -0.02694
V6 0.00658 -0.00898 0.00228
V7 -0.00396 0.00380 -0.10317
V8 0.00320 0.25047 0.57179
V9 0.01024 -0.01727 0.05414
V10 0.03066 0.03875 0.01194
V11 -0.07831 0.02709 0.02115
V12 -0.00938 -0.00443 -0.01634
Sn1 0.00365 -0.00428 -0.01076
Sn2 -0.02094 -0.03783 0.00617
Nb1 0.00427 -0.00886 0.01038
Nb2 -0.00781 0.01428 -0.08586
Nb3 -0.00004 0.00384 -0.02618
Nb4 0.00253 -0.02081 0.01175
O1 0.01913 -0.00109 0.00818
O2 0.00628 -0.01011 0.02685
O3 0.00810 0.01007 0.00972
O4 -0.00267 0.00585 0.01929
O5 0.00128 0.00498 0.00866
O6 0.00071 -0.00389 0.00925
O7 -0.00138 0.00105 0.00382
O8 0.00466 0.00184 0.00326
O9 -0.00617 -0.01622 0.00945
O10 0.00221 0.01106 -0.00085
O11 0.00255 -0.00380 0.01330
O12 0.02105 0.00100 0.00934
O13 0.00117 -0.00232 -0.00168
O14 0.00039 0.00042 0.00108
O15 -0.00494 0.00110 0.00870
O16 0.00286 -0.00428 -0.00419
O17 -0.00954 -0.01623 0.00737
O18 0.09014 -0.19909 -0.33861
O19 0.00059 -0.00345 0.00695
O20 0.00132 -0.00524 0.00829
O21 -0.01078 0.00498 0.00075
O22 0.00516 -0.00554 0.00136
O23 0.00193 0.02006 0.00285
O24 -0.01543 -0.01852 -0.03898
O25 0.00168 0.00457 -0.01264
O26 -0.06012 -0.04169 -0.05729
O27 -0.00351 -0.00147 0.00330
O28 -0.00074 0.00447 0.01259
O29 0.05552 -0.01467 -0.01739
O30 -0.01196 0.01281 0.03533
O31 0.01183 -0.00397 -0.00617
O32 0.00373 -0.00118 0.00088
O33 0.00088 -0.01392 -0.06170
O34 -0.00288 0.00256 -0.01065
O35 -0.02074 0.00151 -0.00131
O36 -0.00668 0.00416 -0.00810
O37 0.00204 0.01424 -0.01242
O38 -0.00045 -0.00393 0.00519
O39 -0.00028 -0.00049 -0.00481
O40 -0.00405 0.00329 0.00743
O41 -0.00248 -0.00394 0.00013
O42 0.00150 -0.00102 -0.02306

V9 moved by 0.01500 -0.00003 -0.00001
V1 0.00807 -0.00381 0.00633
V2 0.00653 -0.00285 -0.00648
V3 -0.00460 -0.00124 0.01311
V4 0.00801 -0.01089 0.00032
V5 -0.01925 0.00763 -0.01227
V6 0.00466 -0.01078 0.03488
V7 0.00186 0.00457 -0.00451
V8 -0.00122 -0.03826 -0.00240
V9 -0.31912 0.03066 0.00224
V10 0.02639 0.05898 0.00304
V11 0.02147 0.07470 0.01120
V12 0.01157 -0.00364 -0.00582
Sn1 -0.00691 0.00417 -0.02182
Sn2 0.13500 -0.02890 -0.01049
Nb1 0.00984 -0.04600 -0.00905
Nb2 -0.00503 -0.00431 0.03000
Nb3 -0.00568 -0.00525 0.00791
Nb4 0.01211 -0.00037 -0.02047
O1 -0.00834 -0.00034 -0.00087
O2 -0.00070 0.00048 -0.00137
O3 0.00815 -0.00311 -0.00425
O4 0.00229 -0.00303 -0.00870
O5 -0.01619 0.00637 -0.00319
O6 -0.00333 -0.00450 -0.01351
O7 -0.00576 0.00129 0.00125
O8 -0.00495 0.00189 0.00207
O9 0.00082 0.00975 -0.00792
O10 0.00254 0.01168 -0.00408
O11 0.00029 -0.00124 0.00338
O12 0.00536 0.00200 0.00050
O13 -0.03236 -0.00500 0.00080
O14 -0.00230 0.00606 0.00803
O15 -0.00088 -0.00010 -0.00022
O16 -0.00551 -0.00122 -0.01822
O17 -0.00178 -0.00023 0.00225
O18 -0.00119 0.00386 0.00711
O19 -0.00080 0.00052 -0.00141
O20 -0.00001 -0.00005 0.00327
O21 -0.01659 0.00322 -0.00145
O22 0.00909 -0.00546 -0.00436
O23 -0.00312 -0.00324 0.00206
O24 -0.00544 -0.00721 0.00396
O25 -0.01381 0.00511 0.01151
O26 -0.02224 0.00378 0.00132
O27 0.00211 0.00435 0.00452
O28 0.00297 -0.00211 -0.00928
O29 0.02200 -0.00632 -0.00030
O30 0.01930 -0.00666 -0.01556
O31 -0.01662 -0.03373 -0.00550
O32 -0.00276 -0.00087 0.01172
O33 0.01991 -0.00150 -0.00275
O34 0.02501 -0.01359 -0.01096
O35 0.01608 -0.00222 -0.00089
O36 0.12244 0.04921 0.02329
O37 -0.00969 -0.00760 0.00403
O38 -0.00023 0.00159 0.00033
O39 0.03166 -0.01480 -0.01352
O40 0.00276 -0.00517 0.00067
O41 0.00382 -0.00273 0.00151
O42 -0.00574 -0.00354 0.01893

V9 moved by -0.01500 0.00003 0.00001
V1 -0.01497 -0.00259 -0.00886
V2 0.00095 -0.00294 0.00629
V3 0.00138 0.00208 -0.00797
V4 -0.00950 0.00557 -0.00251
V5 0.00468 -0.00192 0.01656
V6 0.00686 0.00350 -0.03246
V7 -0.00305 0.00254 0.00588
V8 0.00196 0.03746 0.00659
V9 0.32758 -0.02351 -0.00009
V10 -0.01572 -0.06368 -0.00357
V11 -0.02365 -0.06480 -0.01155
V12 -0.01079 0.00217 0.00817
Sn1 0.00805 -0.00433 0.02148
Sn2 -0.13396 0.02991 0.01079
Nb1 -0.00968 0.03387 0.00440
Nb2 -0.00099 0.01575 -0.02837
Nb3 0.00458 -0.00594 -0.01406
Nb4 -0.00781 -0.00493 0.01633
O1 0.01008 -0.00251 0.00124
O2 0.00018 0.00023 -0.00311
O3 -0.00053 0.00425 0.00582
O4 -0.00080 -0.00030 0.00569
O5 0.01392 -0.00613 0.00391
O6 0.00207 0.00431 0.01033
O7 -0.00028 0.00130 0.00115
O8 0.01083 0.00287 -0.00175
O9 -0.00382 -0.00554 0.00165
O10 -0.00215 -0.00395 0.00408
O11 0.00175 0.00044 0.00126
O12 -0.00140 -0.00157 -0.00101
O13 0.02726 0.00599 0.00145
O14 0.00190 -0.00223 -0.00726
O15 0.00610 -0.00083 0.00062
O16 0.00542 -0.00046 0.01782
O17 0.00436 -0.00006 -0.00063
O18 0.00116 -0.00529 -0.00788
O19 0.00111 -0.00195 -0.00077
O20 0.00139 -0.00007 -0.00315
O21 0.00343 0.00074 0.00228
O22 -0.00425 0.00183 0.00153
O23 -0.00119 0.00282 -0.00279
O24 0.00351 0.01012 -0.00433
O25 0.01670 -0.00465 -0.00773
O26 0.02384 -0.00628 -0.00202
O27 -0.00624 -0.00447 -0.00240
O28 -0.00171 0.00526 0.01046
O29 -0.01867 0.00451 0.00162
O30 -0.02086 0.00323 0.01277
O31 0.02751 0.03731 0.00788
O32 0.00481 -0.00132 -0.01282
O33 -0.02152 0.00039 0.00110
O34 -0.02610 0.01122 0.01312
O35 -0.02095 0.00503 0.00206
O36 -0.13559 -0.05341 -0.02694
O37 0.00530 0.01193 -0.00559
O38 0.00104 0.00365 -0.00074
O39 -0.03139 0.01336 0.01577
O40 -0.00057 0.00375 -0.00194
O41 -0.00658 0.00131 -0.00186
O42 0.00500 0.00697 -0.01597

V9 moved by 0.00251 0.01479 0.00001
V1 -0.00762 -0.01282 0.00398
V2 0.00503 0.00440 0.00599
V3 0.00018 0.01508 -0.00299
V4 0.00226 -0.01488 0.00215
V5 -0.00267 -0.01431 0.03144
V6 0.00197 0.01336 -0.06523
V7 0.00186 0.01096 0.00724
V8 -0.03814 0.07313 0.00819
V9 -0.02878 -0.33912 -0.01985
V10 0.03813 0.05134 0.00516
V11 0.03139 0.06360 0.01070
V12 -0.00389 -0.00711 -0.01048
Sn1 0.00315 -0.01458 0.02468
Sn2 0.05361 -0.04670 -0.00881
Nb1 -0.02953 0.06533 0.00978
Nb2 -0.01637 0.02006 -0.07350
Nb3 0.00305 0.00332 -0.01169
Nb4 0.00105 -0.00550 -0.01907
O1 0.01854 -0.00357 0.00406
O2 -0.00111 0.00297 -0.00167
O3 0.00434 0.01673 0.00255
O4 -0.00112 0.00013 0.01076
O5 -0.00770 0.01161 -0.00231
O6 -0.00240 -0.00189 -0.01080
O7 -0.00308 0.00028 0.00065
O8 0.00957 0.00358 -0.00363
O9 -0.00553 -0.01963 0.00583
O10 -0.00425 -0.01908 0.00783
O11 0.00203 0.00183 -0.00394
O12 -0.00097 -0.00292 -0.00295
O13 -0.00502 -0.00384 0.00069
O14 0.00247 -0.00430 -0.01295
O15 0.00241 -0.00185 -0.00056
O16 -0.00300 -0.00259 -0.01369
O17 0.00555 0.00121 -0.00279
O18 0.00356 -0.01012 -0.01368
O19 0.00010 -0.00018 -0.00203
O20 -0.00048 0.00439 0.00077
O21 0.00776 -0.00090 0.00628
O22 -0.00353 0.00675 -0.00271
O23 -0.00374 -0.01031 0.00337
O24 -0.00870 -0.03148 0.00999
O25 -0.00643 0.01164 0.00685
O26 0.00437 0.00253 0.00253
O27 -0.00513 -0.00460 -0.00326
O28 -0.00185 0.00763 0.01732
O29 -0.00493 -0.00755 -0.00098
O30 -0.00265 0.04897 0.01666
O31 -0.00903 0.00648 -0.00036
O32 -0.00151 -0.00072 0.00927
O33 -0.00482 0.03344 0.00217
O34 -0.00703 0.03487 0.01613
O35 -0.01313 -0.00585 -0.00113
O36 0.06342 0.05754 0.01430
O37 -0.01045 -0.03156 0.01117
O38 -0.00072 -0.00684 0.00301
O39 -0.01119 0.03719 0.00821
O40 -0.00181 0.00833 0.00344
O41 -0.00345 0.00800 0.00591
O42 -0.00406 -0.00187 0.01194

V9 moved by -0.00251 -0.01479 -0.00001
V1 0.00053 0.00648 -0.00632
V2 0.00245 -0.01012 -0.00617
V3 -0.00335 -0.01423 0.00808
V4 -0.00372 0.00939 -0.00451
V5 -0.01188 0.01994 -0.02685
V6 0.00974 -0.02064 0.06768
V7 -0.00304 -0.00384 -0.00577
V8 0.03775 -0.07316 -0.00364
V9 0.02730 0.33867 0.01926
V10 -0.02749 -0.05539 -0.00556
V11 -0.03342 -0.05433 -0.01099
V12 0.00462 0.00536 0.01295
Sn1 -0.00189 0.01432 -0.02477
Sn2 -0.05197 0.04730 0.00902
Nb1 0.03046 -0.07718 -0.01488
Nb2 0.01007 -0.00842 0.07380
Nb3 -0.00416 -0.01434 0.00539
Nb4 0.00313 0.00038 0.01468
O1 -0.01650 0.00071 -0.00362
O2 0.00059 -0.00222 -0.00284
O3 0.00335 -0.01534 -0.00093
O4 0.00258 -0.00339 -0.01365
O5 0.00539 -0.01118 0.00265
O6 0.00116 0.00158 0.00762
O7 -0.00292 0.00230 0.00175
O8 -0.00364 0.00114 0.00388
O9 0.00249 0.02357 -0.01196
O10 0.00461 0.02671 -0.00783
O11 0.00005 -0.00265 0.00853
O12 0.00491 0.00334 0.00241
O13 -0.00020 0.00448 0.00154
O14 -0.00287 0.00806 0.01371
O15 0.00281 0.00093 0.00095
O16 0.00291 0.00103 0.01327
O17 -0.00289 -0.00145 0.00440
O18 -0.00354 0.00864 0.01276
O19 0.00017 -0.00122 -0.00014
O20 0.00185 -0.00452 -0.00059
O21 -0.02089 0.00485 -0.00540
O22 0.00830 -0.01040 -0.00016
O23 -0.00058 0.00981 -0.00407
O24 0.00679 0.03422 -0.01035
O25 0.00932 -0.01117 -0.00269
O26 -0.00237 -0.00472 -0.00313
O27 0.00095 0.00444 0.00537
O28 0.00311 -0.00446 -0.01602
O29 0.00810 0.00579 0.00228
O30 -0.00049 -0.04785 -0.02174
O31 0.01770 -0.00363 0.00259
O32 0.00357 -0.00137 -0.01047
O33 0.00241 -0.03351 -0.00265
O34 0.00817 -0.04112 -0.01121
O35 0.00826 0.00848 0.00232
O36 -0.06596 -0.05479 -0.01520
O37 0.00603 0.03579 -0.01269
O38 0.00154 0.01205 -0.00342
O39 0.01266 -0.03911 -0.00688
O40 0.00385 -0.00967 -0.00466
O41 0.00076 -0.00938 -0.00628
O42 0.00327 0.00509 -0.00888

V9 moved by 0.00291 0.00334 0.01433
V1 0.00075 -0.00146 0.01227
V2 0.00190 -0.00171 0.01199
V3 0.00310 0.00236 0.01716
V4 0.00298 -0.00602 0.00703
V5 -0.00968 0.00337 0.05201
V6 0.01002 -0.02478 0.04077
V7 0.00105 0.00466 0.01488
V8 -0.02715 0.05808 -0.05948
V9 -0.05766 -0.09098 -0.30017
V10 0.02861 0.03803 -0.01076
V11 0.01712 0.04486 -0.00435
V12 -0.00129 -0.00967 0.00060
Sn1 -0.00330 -0.00069 0.05193
Sn2 0.04349 -0.02843 -0.02475
Nb1 -0.01296 0.05316 -0.06635
Nb2 0.00417 -0.02121 0.04257
Nb3 0.00333 -0.00570 0.01731
Nb4 -0.00172 -0.01023 -0.00828
O1 -0.00644 0.00033 -0.00235
O2 -0.00213 0.00361 -0.01253
O3 -0.00439 0.00269 -0.00928
O4 0.00198 -0.00466 -0.01361
O5 -0.00459 0.00520 -0.00102
O6 -0.00214 -0.00459 -0.00639
O7 -0.00301 0.00106 -0.00103
O8 0.00768 0.00093 -0.00564
O9 0.00082 0.01308 -0.00940
O10 0.00198 0.01181 -0.00433
O11 0.00163 0.00032 -0.01248
O12 -0.00263 -0.00525 -0.00501
O13 -0.00442 -0.00398 0.00773
O14 0.00199 -0.00338 0.00148
O15 0.00057 -0.00043 -0.00165
O16 -0.00186 -0.00324 -0.00626
O17 0.00606 -0.00148 -0.00418
O18 0.00361 -0.00723 -0.00239
O19 -0.00060 -0.00022 -0.00921
O20 -0.00021 0.00279 -0.00790
O21 -0.01301 0.00332 -0.00348
O22 -0.00280 -0.00109 -0.00993
O23 -0.00235 0.00021 -0.00172
O24 -0.00887 -0.02287 0.01475
O25 -0.00384 0.00450 0.00771
O26 0.00672 0.00426 0.01018
O27 -0.00571 -0.00662 -0.00592
O28 0.00195 -0.00135 -0.01514
O29 -0.00318 -0.00598 0.00514
O30 -0.00214 -0.00244 0.03368
O31 -0.00628 -0.00528 0.01677
O32 -0.00054 0.00070 0.01003
O33 0.00038 -0.00153 0.06759
O34 0.00227 -0.00178 0.04390
O35 -0.01097 -0.00537 0.00677
O36 0.05604 0.03360 0.03681
O37 -0.00958 -0.02454 0.01559
O38 0.00078 0.00465 -0.00248
O39 -0.00821 0.00249 0.07265
O40 0.00799 0.00693 -0.00605
O41 0.00737 0.00652 -0.00483
O42 -0.00275 0.00068 0.01900

V9 moved by -0.00291 -0.00334 -0.01433
V1 -0.00789 -0.00487 -0.01459
V2 0.00558 -0.00410 -0.01212
V3 -0.00621 -0.00149 -0.01207
V4 -0.00442 0.00058 -0.00942
V5 -0.00497 0.00246 -0.04671
V6 0.00167 0.01719 -0.03838
V7 -0.00225 0.00250 -0.01344
V8 0.02720 -0.05818 0.06292
V9 0.05356 0.09202 0.29919
V10 -0.01785 -0.04205 0.01047
V11 -0.01954 -0.03599 0.00381
V12 0.00208 0.00806 0.00204
Sn1 0.00474 0.00042 -0.05285
Sn2 -0.04198 0.02914 0.02503
Nb1 0.01351 -0.06509 0.06196
Nb2 -0.01035 0.03296 -0.04121
Nb3 -0.00449 -0.00553 -0.02341
Nb4 0.00587 0.00501 0.00380
O1 0.00836 -0.00318 0.00273
O2 0.00162 -0.00289 0.00799
O3 0.01219 -0.00155 0.01093
O4 -0.00050 0.00133 0.01061
O5 0.00231 -0.00487 0.00136
O6 0.00090 0.00434 0.00314
O7 -0.00298 0.00153 0.00343
O8 -0.00176 0.00381 0.00590
O9 -0.00384 -0.00890 0.00313
O10 -0.00159 -0.00408 0.00434
O11 0.00045 -0.00111 0.01694
O12 0.00652 0.00559 0.00444
O13 -0.00084 0.00469 -0.00555
O14 -0.00240 0.00717 -0.00079
O15 0.00464 -0.00049 0.00206
O16 0.00180 0.00165 0.00602
O17 -0.00333 0.00120 0.00577
O18 -0.00360 0.00578 0.00163
O19 0.00088 -0.00121 0.00706
O20 0.00158 -0.00290 0.00806
O21 -0.00021 0.00063 0.00436
O22 0.00745 -0.00253 0.00699
O23 -0.00197 -0.00069 0.00102
O24 0.00696 0.02559 -0.01504
O25 0.00674 -0.00403 -0.00347
O26 -0.00464 -0.00651 -0.01069
O27 0.00156 0.00655 0.00807
O28 -0.00070 0.00453 0.01634
O29 0.00633 0.00417 -0.00376
O30 0.00045 0.00002 -0.03681
O31 0.01418 0.00778 -0.01459
O32 0.00266 -0.00283 -0.01137
O33 -0.00368 0.00323 -0.06509
O34 -0.00292 -0.00125 -0.04136
O35 0.00610 0.00813 -0.00566
O36 -0.05615 -0.03074 -0.03632
O37 0.00523 0.02894 -0.01719
O38 0.00004 0.00063 0.00203
O39 0.01187 -0.00697 -0.07506
O40 -0.00596 -0.00842 0.00480
O41 -0.00996 -0.00776 0.00443
O42 0.00194 0.00259 -0.01588

V10 moved by 0.01500 -0.00003 -0.00001
V1 -0.00479 -0.00669 0.00497
V2 0.00920 -0.00288 -0.00415
V3 -0.00191 -0.00220 0.00348
V4 0.00223 -0.00328 -0.00348
V5 -0.00881 0.00398 -0.00071
V6 0.01178 -0.00522 0.01108
V7 -0.00153 0.00282 -0.00678
V8 -0.01007 0.05695 -0.03572
V9 0.01825 0.02963 0.01240
V10 -0.62905 0.02036 0.03128
V11 0.00155 -0.00780 0.00331
V12 0.00587 -0.00577 0.00014
Sn1 0.00377 0.00471 -0.00857
Sn2 -0.01509 -0.03366 -0.00413
Nb1 0.23849 0.05314 0.01691
Nb2 -0.00940 0.00735 0.00592
Nb3 -0.01149 -0.00158 -0.00549
Nb4 -0.00414 -0.00194 -0.00716
O1 0.00121 -0.00318 -0.00165
O2 0.00045 -0.00061 -0.00108
O3 0.00630 0.00092 0.00163
O4 0.00072 -0.00117 -0.00110
O5 -0.00170 0.00566 -0.00472
O6 0.04311 -0.00932 0.01370
O7 -0.00449 0.00135 0.00153
O8 -0.00013 0.00249 -0.00006
O9 0.00492 0.00715 -0.00225
O10 0.00025 0.00586 -0.00171
O11 0.00140 -0.00105 0.00127
O12 0.00407 0.00072 0.00042
O13 -0.05294 -0.00618 -0.00119
O14 -0.01913 0.00145 0.00681
O15 0.00150 -0.00028 0.00080
O16 -0.00119 0.00045 -0.00178
O17 0.00015 -0.00158 0.00196
O18 -0.00053 0.00051 0.01195
O19 -0.00053 -0.00036 -0.00010
O20 0.00144 -0.00139 0.00178
O21 -0.01220 0.00307 0.00197
O22 0.00301 -0.00296 -0.00162
O23 -0.00154 0.00195 -0.00026
O24 0.07601 0.05408 0.01448
O25 0.00355 0.00114 0.00764
O26 -0.00798 -0.01077 -0.00138
O27 -0.00038 -0.00004 0.00559
O28 0.00102 0.00080 -0.00296
O29 0.00867 -0.00189 0.00308
O30 0.00202 -0.01281 -0.00188
O31 -0.00334 0.00377 0.00095
O32 -0.00169 0.00240 0.00187
O33 0.00704 -0.01487 -0.00073
O34 -0.01273 -0.00818 -0.01174
O35 0.34949 -0.09183 -0.03269
O36 0.01414 -0.02774 -0.00835
O37 -0.01746 0.01125 -0.00729
O38 -0.00012 0.00305 -0.00004
O39 -0.01689 -0.01564 0.00149
O40 0.00014 -0.00178 -0.00033
O41 -0.00152 -0.00222 -0.00020
O42 0.03102 -0.00014 -0.00715

V10 moved by -0.01500 0.00003 0.00001
V1 -0.00198 0.00033 -0.00744
V2 -0.00168 -0.00287 0.00382
V3 -0.00127 0.00293 0.00160
V4 -0.00372 -0.00204 0.00112
V5 -0.00570 0.00166 0.00521
V6 -0.00018 -0.00208 -0.00835
V7 0.00034 0.00435 0.00801
V8 0.01049 -0.05717 0.03935
V9 -0.02371 -0.02952 -0.01374
V10 0.60088 -0.01222 -0.02878
V11 -0.00386 0.01628 -0.00359
V12 -0.00516 0.00418 0.00237
Sn1 -0.00254 -0.00480 0.00812
Sn2 0.01650 0.03559 0.00464
Nb1 -0.23894 -0.06509 -0.02118
Nb2 0.00323 0.00410 -0.00465
Nb3 0.01016 -0.00932 -0.00059
Nb4 0.00858 -0.00338 0.00253
O1 0.00068 0.00035 0.00205
O2 -0.00096 0.00132 -0.00336
O3 0.00147 0.00038 -0.00004
O4 0.00075 -0.00212 -0.00180
O5 -0.00054 -0.00552 0.00534
O6 -0.04312 0.00827 -0.01635
O7 -0.00154 0.00123 0.00087
O8 0.00592 0.00222 0.00041
O9 -0.00783 -0.00293 -0.00386
O10 0.00016 0.00197 0.00166
O11 0.00066 0.00024 0.00327
O12 -0.00007 -0.00029 -0.00092
O13 0.04485 0.00777 0.00394
O14 0.01892 0.00234 -0.00625
O15 0.00370 -0.00064 -0.00039
O16 0.00111 -0.00199 0.00150
O17 0.00245 0.00126 -0.00032
O18 0.00050 -0.00193 -0.01249
O19 0.00082 -0.00106 -0.00206
O20 -0.00007 0.00126 -0.00155
O21 -0.00107 0.00088 -0.00116
O22 0.00171 -0.00066 -0.00120
O23 -0.00279 -0.00246 -0.00039
O24 -0.07738 -0.05481 -0.01449
O25 -0.00065 -0.00075 -0.00377
O26 0.00974 0.00836 0.00068
O27 -0.00366 -0.00007 -0.00340
O28 0.00026 0.00231 0.00396
O29 -0.00538 0.00044 -0.00185
O30 -0.00332 0.00925 -0.00076
O31 0.01121 -0.00142 0.00109
O32 0.00378 -0.00445 -0.00323
O33 -0.00814 0.01321 -0.00125
O34 0.01176 0.00621 0.01348
O35 -0.31548 0.08524 0.03076
O36 -0.01103 0.03104 0.00842
O37 0.01306 -0.00677 0.00572
O38 0.00092 0.00218 -0.00035
O39 0.01734 0.01486 0.00143
O40 0.00198 0.00037 -0.00093
O41 -0.00113 0.00085 -0.00011
O42 -0.03107 0.00317 0.00918

V10 moved by 0.00251 0.01479 0.00001
V1 -0.01176 0.01520 -0.02376
V2 0.00261 -0.00707 -0.00033
V3 -0.00236 -0.00301 -0.00079
V4 0.00021 0.00458 -0.00228
V5 -0.00871 0.00596 -0.00696
V6 0.00638 -0.00735 0.00793
V7 -0.00302 0.00371 -0.01691
V8 -0.00587 0.12994 -0.07337
V9 0.06204 0.04816 0.02063
V10 -0.07416 -0.46769 0.02791
V11 -0.00880 0.01330 -0.00194
V12 0.00372 0.00774 0.00427
Sn1 0.00282 0.00473 -0.00862
Sn2 -0.02985 0.04660 0.01391
Nb1 0.01346 -0.04181 0.00095
Nb2 -0.00536 0.02992 0.01089
Nb3 0.00376 -0.02807 -0.01253
Nb4 0.00017 -0.00818 0.01101
O1 -0.00256 -0.00598 -0.00361
O2 0.00164 -0.00416 0.00385
O3 0.00070 -0.00874 0.00312
O4 0.00044 -0.00166 -0.00026
O5 0.00262 -0.00850 0.00377
O6 -0.00001 0.04281 -0.00795
O7 0.00070 0.00340 0.00262
O8 0.00670 0.00246 0.00338
O9 0.00041 0.00476 -0.01463
O10 0.00121 0.00895 -0.00092
O11 0.00022 0.00008 0.00802
O12 0.00480 0.00023 0.00172
O13 -0.00218 0.04368 0.00473
O14 -0.00447 0.00683 0.00169
O15 0.00231 -0.00034 0.00192
O16 0.00012 -0.00249 0.00632
O17 -0.00115 -0.00416 0.00295
O18 -0.00197 0.00093 0.02457
O19 0.00070 -0.00224 0.00145
O20 0.00025 -0.00007 0.00275
O21 -0.00935 0.00313 -0.00018
O22 0.00310 -0.00346 -0.00050
O23 -0.00075 0.00412 -0.00061
O24 0.10013 0.23262 0.01440
O25 0.00385 -0.00494 -0.00400
O26 -0.01899 -0.02618 -0.00329
O27 -0.00485 0.00226 0.00360
O28 0.00046 0.00315 0.00592
O29 0.02142 -0.00711 0.00336
O30 0.00423 -0.02706 0.00209
O31 -0.00762 -0.01201 -0.00249
O32 0.00134 -0.00331 -0.00583
O33 0.01467 -0.03370 0.00008
O34 -0.00545 0.00453 -0.00780
O35 -0.00722 0.05146 -0.00127
O36 -0.04076 -0.05169 -0.01979
O37 -0.00818 0.01474 -0.00561
O38 0.00087 0.00508 -0.00089
O39 -0.00695 0.00254 0.00517
O40 0.00041 -0.00441 -0.00069
O41 -0.00103 -0.00213 -0.00068
O42 0.00489 0.02996 0.02344

V10 moved by -0.00251 -0.01479 -0.00001
V1 0.00462 -0.02183 0.02120
V2 0.00486 0.00138 0.00010
V3 -0.00079 0.00378 0.00580
V4 -0.00172 -0.00996 -0.00005
V5 -0.00577 -0.00038 0.01161
V6 0.00526 0.00002 -0.00537
V7 0.00185 0.00351 0.01818
V8 0.00628 -0.13131 0.07787
V9 -0.06618 -0.04793 -0.02172
V10 0.10231 0.49463 -0.03116
V11 0.00637 -0.00450 0.00155
V12 -0.00316 -0.00927 -0.00174
Sn1 -0.00153 -0.00500 0.00830
Sn2 0.03016 -0.04489 -0.01328
Nb1 -0.01444 0.02948 -0.00554
Nb2 -0.00076 -0.01868 -0.01009
Nb3 -0.00503 0.01746 0.00652
Nb4 0.00422 0.00269 -0.01577
O1 0.00462 0.00320 0.00410
O2 -0.00214 0.00489 -0.00827
O3 0.00703 0.01006 -0.00144
O4 0.00102 -0.00161 -0.00255
O5 -0.00475 0.00874 -0.00315
O6 -0.00148 -0.04371 0.00393
O7 -0.00673 -0.00086 -0.00022
O8 -0.00089 0.00229 -0.00311
O9 -0.00355 -0.00069 0.00884
O10 -0.00079 -0.00119 0.00092
O11 0.00188 -0.00085 -0.00353
O12 -0.00081 0.00020 -0.00224
O13 -0.00325 -0.04348 -0.00252
O14 0.00431 -0.00306 -0.00103
O15 0.00288 -0.00058 -0.00151
O16 -0.00019 0.00094 -0.00660
O17 0.00380 0.00388 -0.00135
O18 0.00191 -0.00225 -0.02511
O19 -0.00043 0.00083 -0.00361
O20 0.00108 0.00000 -0.00251
O21 -0.00401 0.00083 0.00105
O22 0.00159 -0.00013 -0.00234
O23 -0.00359 -0.00469 -0.00004
O24 -0.11514 -0.25979 -0.01202
O25 -0.00086 0.00541 0.00785
O26 0.02070 0.02371 0.00251
O27 0.00073 -0.00235 -0.00149
O28 0.00082 -0.00004 -0.00486
O29 -0.01835 0.00547 -0.00207
O30 -0.00564 0.02368 -0.00460
O31 0.01533 0.01438 0.00452
O32 0.00081 0.00118 0.00442
O33 -0.01584 0.03192 -0.00217
O34 0.00447 -0.00626 0.00964
O35 0.00010 -0.04896 0.00256
O36 0.04343 0.05660 0.01995
O37 0.00409 -0.01039 0.00407
O38 -0.00008 0.00007 0.00050
O39 0.00735 -0.00304 -0.00221
O40 0.00166 0.00304 -0.00055
O41 -0.00156 0.00086 0.00035
O42 -0.00611 -0.02740 -0.02057

V10 moved by 0.00291 0.00334 0.01433
V1 0.02413 -0.06681 0.04547
V2 0.01322 0.00090 0.01646
V3 -0.00100 -0.00532 0.01366
V4 -0.00416 0.00565 0.01028
V5 -0.00232 0.01377 0.01487
V6 0.00591 -0.00466 0.02269
V7 -0.00995 -0.02119 0.01812
V8 -0.00498 0.01629 -0.02795
V9 0.01829 0.02006 -0.00634
V10 -0.07938 -0.08718 -0.29598
V11 0.00116 0.00363 -0.00568
V12 0.00279 -0.00221 0.00325
Sn1 -0.00196 -0.00706 0.00014
Sn2 -0.01290 0.01478 -0.02078
Nb1 0.02546 -0.01002 -0.02790
Nb2 -0.00194 0.01582 -0.00082
Nb3 -0.02316 0.03242 0.08282
Nb4 -0.02738 0.05080 0.13271
O1 -0.00275 -0.00196 -0.00127
O2 -0.00610 0.01591 -0.02657
O3 0.01444 0.01338 -0.00128
O4 0.00152 -0.00384 -0.01029
O5 -0.00419 0.00591 0.00707
O6 0.01383 0.00846 0.04563
O7 -0.01603 -0.00083 -0.00460
O8 -0.01482 0.00273 -0.00632
O9 -0.00145 -0.01131 -0.00695
O10 -0.00197 0.01096 -0.00651
O11 0.00056 0.00095 -0.01975
O12 0.00051 0.00053 -0.00162
O13 -0.00891 0.01501 0.02140
O14 -0.00624 0.00437 0.01081
O15 0.00560 0.00019 -0.00061
O16 0.00058 -0.00147 0.00038
O17 -0.00110 -0.00101 -0.00100
O18 -0.00027 0.00606 0.00881
O19 0.00053 0.00104 -0.00963
O20 0.00649 -0.00699 -0.02607
O21 0.01539 0.00026 -0.00421
O22 0.00248 -0.00371 -0.00409
O23 0.00720 0.03760 -0.02207
O24 0.02775 0.04491 0.04144
O25 0.01119 -0.01884 0.00083
O26 -0.00182 -0.00663 0.00175
O27 0.00933 -0.00063 -0.00445
O28 0.00451 -0.00965 -0.03846
O29 0.00313 -0.00065 0.00348
O30 0.00137 -0.01144 0.01169
O31 0.00154 -0.00142 0.00340
O32 0.00029 0.00016 0.00324
O33 0.00237 -0.00823 0.00053
O34 -0.00722 -0.00060 0.00546
O35 0.03450 0.00311 0.02322
O36 -0.00683 -0.00893 0.01286
O37 -0.00622 0.00256 0.00171
O38 0.00007 0.00122 -0.00141
O39 -0.00184 -0.00171 0.01177
O40 0.00198 -0.00073 -0.00134
O41 -0.02805 -0.02002 -0.01056
O42 0.02677 -0.02436 0.01856

V10 moved by -0.00291 -0.00334 -0.01433
V1 -0.03113 0.06084 -0.04822
V2 -0.00597 -0.00671 -0.01623
V3 -0.00214 0.00588 -0.00861
V4 0.00259 -0.01077 -0.01264
V5 -0.01208 -0.00783 -0.01045
V6 0.00570 -0.00257 -0.02030
V7 0.00849 0.02776 -0.01676
V8 0.00516 -0.01556 0.03087
V9 -0.02361 -0.02024 0.00468
V10 0.09484 0.07747 0.29878
V11 -0.00383 0.00530 0.00502
V12 -0.00211 0.00065 -0.00036
Sn1 0.00323 0.00689 -0.00022
Sn2 0.01393 -0.01357 0.02075
Nb1 -0.02636 -0.00242 0.02313
Nb2 -0.00436 -0.00446 0.00234
Nb3 0.02221 -0.04359 -0.08938
Nb4 0.03066 -0.05428 -0.13320
O1 0.00475 -0.00094 0.00160
O2 0.00557 -0.01511 0.02189
O3 -0.00675 -0.01219 0.00284
O4 -0.00005 0.00056 0.00736
O5 0.00198 -0.00563 -0.00667
O6 -0.01658 -0.00540 -0.06071
O7 0.01021 0.00344 0.00701
O8 0.02066 0.00192 0.00661
O9 -0.00154 0.01579 0.00075
O10 0.00228 -0.00303 0.00641
O11 0.00152 -0.00180 0.02419
O12 0.00346 -0.00007 0.00114
O13 0.00459 -0.01465 -0.01956
O14 0.00615 -0.00058 -0.01046
O15 -0.00031 -0.00108 0.00105
O16 -0.00060 -0.00015 -0.00037
O17 0.00371 0.00069 0.00268
O18 0.00022 -0.00739 -0.00909
O19 -0.00024 -0.00245 0.00742
O20 -0.00505 0.00675 0.02606
O21 -0.02808 0.00363 0.00502
O22 0.00220 0.00004 0.00131
O23 -0.01128 -0.03729 0.02086
O24 -0.03011 -0.04273 -0.04131
O25 -0.00800 0.01878 0.00331
O26 0.00358 0.00405 -0.00235
O27 -0.01354 0.00052 0.00646
O28 -0.00324 0.01278 0.03943
O29 0.00039 -0.00115 -0.00205
O30 -0.00270 0.00791 -0.01439
O31 0.00633 0.00382 -0.00131
O32 0.00186 -0.00233 -0.00477
O33 -0.00346 0.00647 -0.00233
O34 0.00633 -0.00124 -0.00313
O35 -0.04195 0.00044 -0.02292
O36 0.00941 0.01285 -0.01258
O37 0.00190 0.00181 -0.00323
O38 0.00076 0.00409 0.00087
O39 0.00234 0.00119 -0.00884
O40 0.00008 -0.00067 0.00001
O41 0.02486 0.01823 0.01002
O42 -0.02691 0.02736 -0.00745

V11 moved by 0.01500 -0.00003 -0.00001
V1 -0.00090 -0.00152 0.00050
V2 0.00254 -0.00532 -0.00884
V3 -0.01468 0.00991 0.01012
V4 0.00332 -0.01767 0.01087
V5 -0.00425 0.00661 -0.00661
V6 0.00111 -0.00395 0.00292
V7 0.00639 0.00542 0.00329
V8 0.19254 0.05048 0.03200
V9 0.01996 0.02864 0.00705
V10 0.00793 -0.01015 0.00371
V11 -0.63470 0.08366 0.01483
V12 -0.00486 -0.00059 0.00659
Sn1 0.00006 0.00226 0.00163
Sn2 -0.01724 -0.02709 -0.00745
Nb1 -0.01021 0.04750 -0.04382
Nb2 0.00327 0.00419 0.01408
Nb3 -0.00026 -0.00790 -0.00054
Nb4 0.00524 -0.00536 -0.00591
O1 -0.00174 -0.00005 0.00098
O2 -0.00006 -0.00005 -0.00571
O3 0.00328 -0.00166 -0.00086
O4 0.00126 -0.00403 -0.00855
O5 0.00202 -0.00050 -0.00151
O6 -0.00118 0.00022 -0.00249
O7 -0.00498 0.00143 0.00172
O8 0.00100 0.00037 0.00026
O9 -0.00154 0.00551 -0.00602
O10 0.00469 0.00663 0.00128
O11 0.00053 -0.00048 0.00228
O12 0.00696 0.00078 0.00289
O13 -0.01175 -0.00988 -0.00028
O14 -0.00198 0.00549 0.01801
O15 -0.00015 -0.00060 -0.00111
O16 0.05274 -0.01316 0.02890
O17 -0.00324 0.00016 -0.00041
O18 -0.01361 -0.00398 -0.00190
O19 0.00054 -0.00061 -0.00572
O20 0.00062 0.00146 -0.00050
O21 -0.00487 0.00069 -0.00076
O22 0.00608 -0.00043 -0.00064
O23 -0.00313 -0.00196 0.00073
O24 -0.01267 0.00706 -0.00433
O25 0.00314 0.00415 0.00490
O26 -0.06954 -0.01191 -0.00871
O27 0.00017 0.00020 0.00147
O28 0.00066 0.00146 0.00033
O29 0.38869 -0.13134 -0.02891
O30 -0.01343 -0.00812 -0.01300
O31 0.04485 -0.01618 -0.00542
O32 0.01964 -0.00440 -0.01990
O33 -0.01716 -0.01122 0.00020
O34 0.00145 -0.00950 0.00009
O35 0.00943 0.00168 0.00171
O36 -0.00799 0.00041 -0.00111
O37 0.06485 0.03510 0.01615
O38 0.00186 0.00821 -0.00151
O39 0.00453 -0.01127 0.00122
O40 -0.00045 -0.00266 -0.00235
O41 -0.00150 -0.00092 0.00014
O42 -0.00332 0.00483 0.00397

V11 moved by -0.01500 0.00003 0.00001
V1 -0.00616 -0.00473 -0.00292
V2 0.00490 -0.00050 0.00863
V3 0.01189 -0.00958 -0.00534
V4 -0.00523 0.01266 -0.01340
V5 -0.01023 -0.00104 0.01128
V6 0.01055 -0.00325 -0.00042
V7 -0.00769 0.00160 -0.00177
V8 -0.19081 -0.05097 -0.02802
V9 -0.02496 -0.02916 -0.00853
V10 0.00251 0.00621 -0.00424
V11 0.67520 -0.09261 -0.01777
V12 0.00537 -0.00098 -0.00386
Sn1 0.00117 -0.00238 -0.00197
Sn2 0.01784 0.02733 0.00770
Nb1 0.01081 -0.05857 0.03882
Nb2 -0.00943 0.00728 -0.01323
Nb3 -0.00087 -0.00321 -0.00572
Nb4 -0.00099 0.00037 0.00177
O1 0.00378 -0.00278 -0.00052
O2 -0.00043 0.00077 0.00117
O3 0.00439 0.00292 0.00247
O4 0.00019 0.00083 0.00585
O5 -0.00416 0.00079 0.00203
O6 -0.00004 -0.00055 -0.00054
O7 -0.00097 0.00115 0.00070
O8 0.00491 0.00436 0.00005
O9 -0.00148 -0.00139 -0.00015
O10 -0.00437 0.00111 -0.00147
O11 0.00156 -0.00035 0.00233
O12 -0.00313 -0.00037 -0.00354
O13 0.00661 0.01047 0.00248
O14 0.00158 -0.00171 -0.01728
O15 0.00545 -0.00030 0.00152
O16 -0.05377 0.01205 -0.02858
O17 0.00605 -0.00037 0.00201
O18 0.01353 0.00262 0.00132
O19 -0.00027 -0.00081 0.00371
O20 0.00078 -0.00171 0.00070
O21 -0.00839 0.00324 0.00163
O22 -0.00152 -0.00322 -0.00216
O23 -0.00115 0.00158 -0.00151
O24 0.01081 -0.00425 0.00396
O25 -0.00008 -0.00372 -0.00096
O26 0.07247 0.00933 0.00780
O27 -0.00435 -0.00032 0.00068
O28 0.00061 0.00167 0.00080
O29 -0.42701 0.14502 0.03241
O30 0.01209 0.00488 0.01057
O31 -0.03817 0.01866 0.00751
O32 -0.01791 0.00245 0.01873
O33 0.01593 0.00976 -0.00210
O34 -0.00239 0.00752 0.00180
O35 -0.01429 0.00075 -0.00043
O36 0.01056 0.00351 0.00129
O37 -0.07001 -0.02867 -0.01753
O38 -0.00103 -0.00288 0.00104
O39 -0.00412 0.01039 0.00173
O40 0.00248 0.00125 0.00109
O41 -0.00124 -0.00051 -0.00048
O42 0.00260 -0.00165 -0.00116

V11 moved by 0.00251 0.01479 0.00001
V1 -0.00356 0.00714 -0.00011
V2 0.00236 -0.00367 -0.02832
V3 -0.00022 -0.01765 0.00006
V4 -0.00949 0.00746 -0.02462
V5 -0.00091 0.00598 -0.00765
V6 0.00460 0.01348 0.00535
V7 -0.00143 -0.00113 -0.00011
V8 -0.00553 -0.03709 0.00201
V9 0.06931 0.05174 0.01723
V10 -0.00599 0.00732 -0.00053
V11 -0.02992 -0.41149 0.02629
V12 0.00114 -0.01629 0.00692
Sn1 0.00022 0.00483 -0.00441
Sn2 -0.06105 0.05740 0.02120
Nb1 0.00224 0.13923 -0.09885
Nb2 -0.00023 -0.00039 0.00834
Nb3 -0.00041 -0.00488 -0.00773
Nb4 0.00269 0.01150 0.00012
O1 -0.00249 0.00095 -0.00003
O2 -0.00038 0.00060 -0.00025
O3 0.00425 -0.00109 0.00090
O4 0.00065 0.00072 0.00162
O5 0.00335 -0.00196 -0.01592
O6 -0.00035 -0.00385 0.00615
O7 -0.00556 0.00130 0.00371
O8 -0.00037 -0.00296 0.00166
O9 -0.00059 0.00641 -0.00325
O10 0.00014 0.00334 -0.00763
O11 0.00197 -0.00349 0.00692
O12 0.00166 0.00318 0.00116
O13 -0.02548 -0.03074 -0.00349
O14 -0.00562 0.00828 0.04109
O15 0.00448 0.00137 0.00107
O16 -0.00085 0.03585 -0.01601
O17 0.00399 0.00138 0.00373
O18 -0.00174 0.00563 0.00345
O19 -0.00071 0.00024 0.00260
O20 0.00225 -0.00582 0.00804
O21 -0.00815 -0.00199 -0.00250
O22 -0.00214 -0.00548 0.00310
O23 -0.00184 0.00133 -0.00036
O24 -0.00444 0.01105 -0.00346
O25 0.01054 -0.01060 0.01579
O26 0.01850 0.03029 0.00382
O27 0.00075 -0.00182 0.00353
O28 0.00065 0.00067 0.00084
O29 -0.04593 0.05439 -0.00071
O30 -0.00798 0.00548 -0.01030
O31 0.00986 0.03744 -0.00110
O32 0.00134 0.01311 0.01045
O33 -0.00886 0.00683 0.00036
O34 0.00272 -0.02673 0.00200
O35 0.02377 -0.00437 0.00272
O36 -0.01566 -0.00835 -0.00441
O37 0.07270 0.09863 0.03788
O38 0.00234 0.01030 -0.00036
O39 0.00937 -0.03411 0.00150
O40 0.00176 -0.00036 -0.00131
O41 -0.00167 -0.00557 -0.00042
O42 -0.00010 -0.00292 -0.00779

V11 moved by -0.00251 -0.01479 -0.00001
V1 -0.00338 -0.01348 -0.00241
V2 0.00512 -0.00209 0.02801
V3 -0.00282 0.01785 0.00450
V4 0.00781 -0.01212 0.02200
V5 -0.01368 -0.00016 0.01216
V6 0.00696 -0.02068 -0.00254
V7 0.00010 0.00814 0.00146
V8 0.00736 0.03674 0.00234
V9 -0.07605 -0.05250 -0.01883
V10 0.01679 -0.01176 0.00015
V11 0.01813 0.41267 -0.02043
V12 -0.00046 0.01486 -0.00456
Sn1 0.00096 -0.00495 0.00392
Sn2 0.06409 -0.05750 -0.02130
Nb1 -0.00196 -0.14933 0.09312
Nb2 -0.00590 0.01192 -0.00723
Nb3 -0.00075 -0.00625 0.00155
Nb4 0.00171 -0.01672 -0.00427
O1 0.00441 -0.00379 0.00046
O2 -0.00012 0.00009 -0.00412
O3 0.00343 0.00230 0.00070
O4 0.00081 -0.00392 -0.00434
O5 -0.00565 0.00221 0.01673
O6 -0.00091 0.00358 -0.00929
O7 -0.00042 0.00129 -0.00128
O8 0.00623 0.00769 -0.00132
O9 -0.00243 -0.00224 -0.00298
O10 0.00033 0.00456 0.00734
O11 0.00010 0.00266 -0.00226
O12 0.00225 -0.00276 -0.00160
O13 0.02028 0.03157 0.00577
O14 0.00524 -0.00453 -0.04028
O15 0.00092 -0.00224 -0.00059
O16 0.00108 -0.03692 0.01497
O17 -0.00123 -0.00165 -0.00205
O18 0.00162 -0.00710 -0.00430
O19 0.00100 -0.00168 -0.00467
O20 -0.00085 0.00554 -0.00782
O21 -0.00514 0.00590 0.00330
O22 0.00678 0.00171 -0.00596
O23 -0.00245 -0.00163 -0.00042
O24 0.00245 -0.00800 0.00299
O25 -0.00776 0.01105 -0.01207
O26 -0.01753 -0.03233 -0.00448
O27 -0.00488 0.00173 -0.00135
O28 0.00063 0.00245 0.00022
O29 0.05152 -0.05668 0.00153
O30 0.00668 -0.00906 0.00762
O31 -0.00505 -0.04501 0.00110
O32 0.00079 -0.01503 -0.01075
O33 0.00758 -0.00872 -0.00229
O34 -0.00351 0.02480 -0.00021
O35 -0.02851 0.00710 -0.00160
O36 0.01839 0.01220 0.00460
O37 -0.06842 -0.07733 -0.04135
O38 -0.00154 -0.00507 -0.00002
O39 -0.00874 0.03338 0.00154
O40 0.00033 -0.00109 0.00008
O41 -0.00106 0.00411 0.00007
O42 -0.00071 0.00625 0.01068

V11 moved by 0.00291 0.00334 0.01433
V1 -0.00698 0.00398 0.01466
V2 -0.00414 -0.02008 0.01567
V3 -0.02230 0.04257 0.07611
V4 0.03158 -0.07403 0.05030
V5 -0.01329 -0.00366 0.00010
V6 0.01080 0.00955 -0.00331
V7 0.01420 0.01025 0.01363
V8 0.02971 -0.00124 -0.01449
V9 0.02790 0.02471 -0.00366
V10 0.00655 -0.00359 -0.00508
V11 -0.09723 -0.05055 -0.37782
V12 -0.02377 0.03104 0.09119
Sn1 0.00492 0.00807 0.01416
Sn2 -0.02899 0.02103 -0.01805
Nb1 -0.00297 0.00924 -0.02417
Nb2 -0.00339 0.00440 0.02170
Nb3 -0.00218 -0.01086 0.01108
Nb4 0.00375 -0.00541 -0.00798
O1 0.01949 -0.00133 -0.00345
O2 0.00103 -0.00109 -0.02581
O3 0.00384 -0.00263 -0.00406
O4 0.00349 -0.01392 -0.03093
O5 0.00798 -0.01450 -0.00496
O6 -0.00013 -0.00078 -0.00344
O7 0.00036 0.00194 -0.00101
O8 0.00080 0.00135 -0.00340
O9 -0.00189 0.01056 -0.00996
O10 -0.00125 -0.01404 0.00058
O11 0.00140 0.00062 -0.00705
O12 0.01169 -0.00008 -0.00244
O13 -0.00563 -0.00726 0.00228
O14 0.00018 0.00527 0.00445
O15 -0.01233 -0.00257 -0.00559
O16 0.03489 -0.00919 0.18674
O17 -0.01690 -0.00243 -0.00548
O18 -0.00536 0.00320 0.01198
O19 -0.00019 -0.00032 -0.01944
O20 -0.00310 0.01720 -0.01932
O21 -0.00857 0.00163 0.00050
O22 0.01441 0.00645 -0.00273
O23 -0.00316 -0.00401 0.00073
O24 -0.00385 0.00370 0.00080
O25 0.00100 0.00760 0.01700
O26 -0.00658 0.00970 0.01766
O27 -0.00221 0.00207 -0.00103
O28 0.00125 -0.00117 -0.00918
O29 0.02656 -0.00411 0.03687
O30 -0.00853 -0.00092 -0.00136
O31 0.01616 0.03132 0.03130
O32 0.02224 -0.02663 -0.05469
O33 -0.00525 -0.00369 0.01040
O34 -0.00010 -0.01108 0.01294
O35 -0.00067 0.00176 0.00262
O36 -0.00554 -0.00168 0.00135
O37 0.01208 0.01185 0.03251
O38 0.00591 0.02921 -0.01334
O39 0.00169 -0.00994 0.00334
O40 -0.01814 -0.01338 -0.01017
O41 0.00050 0.00184 0.00050
O42 -0.00177 0.00408 0.01032

V11 moved by -0.00291 -0.00334 -0.01433
V1 0.00001 -0.01049 -0.01706
V2 0.01177 0.01462 -0.01568
V3 0.01879 -0.04154 -0.07034
V4 -0.03308 0.06817 -0.05232
V5 -0.00138 0.00932 0.00430
V6 0.00096 -0.01666 0.00558
V7 -0.01520 -0.00314 -0.01240
V8 -0.02820 0.00105 0.01893
V9 -0.03378 -0.02524 0.00236
V10 0.00428 -0.00087 0.00482
V11 0.08671 0.06772 0.35458
V12 0.02516 -0.03346 -0.09072
Sn1 -0.00374 -0.00845 -0.01438
Sn2 0.03044 -0.02041 0.01866
Nb1 0.00340 -0.02238 0.02074
Nb2 -0.00271 0.00706 -0.02037
Nb3 0.00104 -0.00014 -0.01723
Nb4 0.00057 0.00028 0.00343
O1 -0.01792 -0.00149 0.00390
O2 -0.00156 0.00186 0.02144
O3 0.00387 0.00393 0.00562
O4 -0.00200 0.01063 0.02812
O5 -0.01035 0.01505 0.00537
O6 -0.00113 0.00055 0.00011
O7 -0.00638 0.00062 0.00339
O8 0.00508 0.00344 0.00368
O9 -0.00111 -0.00653 0.00376
O10 0.00166 0.02150 -0.00065
O11 0.00067 -0.00144 0.01170
O12 -0.00763 0.00049 0.00202
O13 0.00072 0.00823 -0.00011
O14 -0.00054 -0.00160 -0.00419
O15 0.01739 0.00160 0.00592
O16 -0.03000 0.00263 -0.16510
O17 0.01971 0.00229 0.00711
O18 0.00508 -0.00470 -0.01261
O19 0.00043 -0.00099 0.01728
O20 0.00448 -0.01740 0.01961
O21 -0.00477 0.00234 0.00043
O22 -0.00962 -0.00995 -0.00010
O23 -0.00117 0.00351 -0.00139
O24 0.00205 -0.00078 -0.00124
O25 0.00195 -0.00713 -0.01293
O26 0.00777 -0.01190 -0.01783
O27 -0.00196 -0.00219 0.00314
O28 0.00001 0.00430 0.01035
O29 -0.02054 0.00137 -0.03455
O30 0.00712 -0.00252 -0.00159
O31 -0.00842 -0.03039 -0.02865
O32 -0.02055 0.02512 0.05132
O33 0.00403 0.00197 -0.01234
O34 -0.00085 0.00919 -0.01095
O35 -0.00454 0.00107 -0.00154
O36 0.00833 0.00563 -0.00115
O37 -0.01618 -0.00696 -0.03390
O38 -0.00523 -0.02441 0.01310
O39 -0.00122 0.00943 -0.00049
O40 0.02050 0.01219 0.00903
O41 -0.00320 -0.00324 -0.00079
O42 0.00098 -0.00072 -0.00722

V12 moved by 0.01500 -0.00003 -0.00001
V1 -0.00639 -0.03497 -0.01601
V2 -0.01507 -0.01025 -0.00243
V3 0.00249 -0.00627 0.00628
V4 -0.00597 0.00051 0.00274
V5 -0.00585 0.00352 0.00200
V6 0.00531 -0.00443 0.00037
V7 -0.01187 0.00760 -0.01730
V8 0.00496 0.00362 0.01036
V9 0.00845 -0.00648 -0.00322
V10 0.01093 0.00038 0.00070
V11 -0.00649 0.00612 -0.02590
V12 -0.39297 0.02229 0.10879
Sn1 0.02739 0.06373 0.00731
Sn2 -0.00436 -0.00455 0.01683
Nb1 -0.00328 -0.00446 -0.00509
Nb2 0.24632 -0.04156 -0.00375
Nb3 0.00407 -0.00079 -0.00992
Nb4 0.00095 0.00169 -0.00240
O1 0.00098 0.05374 0.00267
O2 0.01085 0.00471 0.01709
O3 -0.02218 0.01278 0.00532
O4 -0.00927 0.00243 0.00104
O5 0.03209 -0.02512 0.01203
O6 -0.00040 0.00066 -0.00150
O7 0.00545 -0.00452 0.00290
O8 0.01985 0.00285 0.00219
O9 -0.02141 -0.01889 0.00489
O10 0.00062 0.00560 -0.00055
O11 0.00144 -0.00007 0.00463
O12 -0.00115 -0.00032 -0.00018
O13 0.00095 0.00435 0.00039
O14 0.00210 0.00236 0.00091
O15 0.01225 -0.00206 -0.00050
O16 0.00212 -0.00222 0.00270
O17 0.00511 0.00289 0.00207
O18 -0.00054 -0.00100 -0.00104
O19 -0.00343 -0.00280 -0.01468
O20 0.00119 0.00061 -0.00273
O21 -0.00566 0.00169 0.00043
O22 0.00092 -0.00225 -0.00154
O23 -0.00292 -0.00520 0.00207
O24 -0.00351 -0.00308 -0.00223
O25 0.00233 -0.00084 0.00068
O26 0.00473 -0.00398 -0.00293
O27 -0.00539 -0.00107 0.00076
O28 -0.00017 0.00293 0.00263
O29 -0.00227 -0.00090 0.00274
O30 -0.01696 0.00782 -0.02095
O31 0.00470 -0.00420 0.00227
O32 0.07639 -0.06152 -0.11069
O33 -0.00156 0.00011 -0.00241
O34 -0.00142 -0.00025 0.00203
O35 -0.00784 0.00206 0.00097
O36 -0.00232 0.00312 -0.00141
O37 -0.00086 0.00519 0.00053
O38 0.02542 0.01929 -0.01087
O39 -0.00175 -0.01030 0.01468
O40 0.04529 0.01959 0.01564
O41 -0.00203 -0.00120 -0.00028
O42 -0.00041 0.00129 0.00085

V12 moved by -0.01500 0.00003 0.00001
V1 -0.00101 0.02833 0.01385
V2 0.02156 0.00335 0.00253
V3 -0.00564 0.00685 -0.00165
V4 0.00447 -0.00605 -0.00521
V5 -0.00863 0.00207 0.00248
V6 0.00636 -0.00286 0.00203
V7 0.01057 -0.00034 0.01832
V8 -0.00473 -0.00422 -0.00604
V9 -0.01390 0.00594 0.00191
V10 -0.00014 -0.00466 -0.00101
V11 0.00375 0.00264 0.02426
V12 0.39477 -0.01959 -0.10539
Sn1 -0.02642 -0.06480 -0.00763
Sn2 0.00528 0.00551 -0.01657
Nb1 0.00390 -0.00778 0.00050
Nb2 -0.24791 0.05174 0.00505
Nb3 -0.00532 -0.00983 0.00322
Nb4 0.00328 -0.00661 -0.00191
O1 0.00942 -0.05227 -0.00181
O2 -0.01142 -0.00361 -0.02086
O3 0.02960 -0.01119 -0.00364
O4 0.01062 -0.00555 -0.00356
O5 -0.03472 0.02474 -0.01170
O6 -0.00081 -0.00096 -0.00170
O7 -0.01077 0.00698 -0.00051
O8 -0.01395 0.00203 -0.00192
O9 0.01826 0.02215 -0.01074
O10 -0.00022 0.00217 0.00058
O11 0.00070 -0.00076 -0.00004
O12 0.00511 0.00078 -0.00027
O13 -0.00603 -0.00363 0.00183
O14 -0.00249 0.00159 -0.00005
O15 -0.00700 0.00114 0.00096
O16 -0.00209 0.00061 -0.00269
O17 -0.00237 -0.00305 -0.00039
O18 0.00054 -0.00050 0.00021
O19 0.00369 0.00151 0.01261
O20 0.00018 -0.00063 0.00263
O21 -0.00766 0.00225 0.00046
O22 0.00374 -0.00135 -0.00125
O23 -0.00141 0.00459 -0.00274
O24 0.00162 0.00587 0.00173
O25 0.00065 0.00126 0.00343
O26 -0.00242 0.00169 0.00238
O27 0.00107 0.00105 0.00139
O28 0.00141 0.00026 -0.00136
O29 0.00544 -0.00084 -0.00130
O30 0.01527 -0.01107 0.01783
O31 0.00303 0.00643 -0.00012
O32 -0.07289 0.05979 0.11085
O33 0.00032 -0.00158 0.00040
O34 0.00048 -0.00163 -0.00013
O35 0.00271 0.00071 0.00016
O36 0.00514 0.00083 0.00159
O37 -0.00344 -0.00047 -0.00210
O38 -0.02466 -0.01378 0.01042
O39 0.00216 0.00965 -0.01182
O40 -0.05606 -0.02665 -0.01957
O41 -0.00066 -0.00019 -0.00004
O42 -0.00036 0.00199 0.00209

V12 moved by 0.00251 0.01479 0.00001
V1 -0.03594 0.06267 0.04945
V2 0.05891 0.12149 -0.02172
V3 0.00343 -0.00323 0.00995
V4 -0.00159 0.01247 -0.00289
V5 -0.00723 0.00655 0.00381
V6 0.00383 -0.00570 -0.00627
V7 0.00406 -0.01330 0.03422
V8 -0.00403 -0.00251 0.00875
V9 -0.00380 -0.00685 -0.00837
V10 0.00144 0.00752 -0.00267
V11 -0.00207 -0.01104 0.03202
V12 -0.04342 -0.38671 -0.14987
Sn1 0.03047 0.05347 0.01174
Sn2 -0.00539 0.00597 -0.05431
Nb1 0.00147 0.02582 0.01399
Nb2 0.09666 -0.05218 -0.00174
Nb3 0.00564 0.02038 -0.00876
Nb4 0.00530 -0.01173 -0.01241
O1 -0.03064 0.03709 0.00898
O2 0.00383 0.00872 -0.03760
O3 0.00789 0.00705 -0.00031
O4 -0.00481 0.00190 -0.00199
O5 0.00526 0.03391 -0.01500
O6 0.00328 -0.01217 0.00032
O7 -0.03440 -0.00381 0.00395
O8 -0.01144 -0.02942 -0.01091
O9 -0.00077 0.00057 -0.00043
O10 0.00107 0.00893 -0.00192
O11 0.00777 -0.01699 -0.00545
O12 0.00329 -0.00137 -0.00242
O13 -0.00994 -0.01598 0.00365
O14 0.00246 -0.01215 -0.02525
O15 -0.00622 0.00186 -0.00212
O16 -0.00156 0.00062 -0.00657
O17 -0.00315 -0.00630 -0.00136
O18 0.00154 -0.00182 -0.00544
O19 -0.00176 -0.00470 -0.01064
O20 0.00191 -0.01325 0.02701
O21 -0.00612 0.00273 0.00190
O22 0.00391 -0.00371 -0.00163
O23 0.00102 0.01549 -0.00158
O24 -0.00223 -0.00084 -0.00225
O25 0.00134 -0.00097 0.00570
O26 0.00069 0.00845 0.00085
O27 0.00041 -0.01620 -0.00145
O28 0.00123 0.00139 0.00884
O29 0.00471 0.00008 -0.00222
O30 -0.00658 0.00778 -0.01046
O31 -0.00035 0.01478 0.00472
O32 -0.04855 0.12805 0.16658
O33 -0.00183 0.00174 -0.00046
O34 0.00127 -0.00475 0.00267
O35 0.00170 -0.00172 0.00009
O36 0.01260 -0.00099 0.00540
O37 -0.00220 0.00080 -0.00527
O38 -0.03303 0.00378 -0.02660
O39 -0.00246 -0.01486 0.01229
O40 0.03520 0.05266 0.02579
O41 -0.00173 -0.00142 0.00167
O42 -0.00036 0.00195 0.00392

V12 moved by -0.00251 -0.01479 -0.00001
V1 0.02988 -0.06989 -0.05242
V2 -0.05148 -0.12639 0.02125
V3 -0.00664 0.00408 -0.00493
V4 0.00002 -0.01787 0.00036
V5 -0.00723 -0.00087 0.00056
V6 0.00777 -0.00164 0.00874
V7 -0.00533 0.02056 -0.03331
V8 0.00436 0.00173 -0.00482
V9 -0.00178 0.00674 0.00694
V10 0.00935 -0.01201 0.00237
V11 -0.00071 0.01964 -0.03353
V12 0.04843 0.38555 0.15089
Sn1 -0.02989 -0.05426 -0.01216
Sn2 0.00668 -0.00502 0.05569
Nb1 -0.00105 -0.03795 -0.01822
Nb2 -0.10313 0.06384 0.00304
Nb3 -0.00693 -0.03180 0.00271
Nb4 -0.00101 0.00672 0.00799
O1 0.03395 -0.03968 -0.00830
O2 -0.00445 -0.00811 0.03365
O3 -0.00026 -0.00598 0.00185
O4 0.00630 -0.00525 -0.00109
O5 -0.00576 -0.03860 0.01767
O6 -0.00459 0.01202 -0.00357
O7 0.02866 0.00643 -0.00164
O8 0.01726 0.03421 0.01127
O9 -0.00215 0.00381 -0.00594
O10 -0.00065 -0.00109 0.00189
O11 -0.00581 0.01635 0.01016
O12 0.00059 0.00177 0.00195
O13 0.00484 0.01683 -0.00152
O14 -0.00279 0.01593 0.02596
O15 0.01152 -0.00279 0.00257
O16 0.00160 -0.00226 0.00657
O17 0.00585 0.00608 0.00306
O18 -0.00156 0.00036 0.00472
O19 0.00210 0.00329 0.00863
O20 -0.00053 0.01314 -0.02691
O21 -0.00712 0.00122 -0.00101
O22 0.00076 0.00010 -0.00114
O23 -0.00536 -0.01604 0.00096
O24 0.00039 0.00387 0.00182
O25 0.00164 0.00136 -0.00158
O26 0.00144 -0.01083 -0.00141
O27 -0.00449 0.01617 0.00362
O28 0.00007 0.00175 -0.00773
O29 -0.00149 -0.00180 0.00365
O30 0.00521 -0.01131 0.00816
O31 0.00822 -0.01269 -0.00256
O32 0.04840 -0.13038 -0.16252
O33 0.00062 -0.00325 -0.00148
O34 -0.00217 0.00281 -0.00080
O35 -0.00672 0.00449 0.00103
O36 -0.00994 0.00488 -0.00523
O37 -0.00206 0.00402 0.00352
O38 0.03278 0.00736 0.02125
O39 0.00303 0.01414 -0.00950
O40 -0.03724 -0.05482 -0.02830
O41 -0.00100 0.00002 -0.00198
O42 -0.00042 0.00135 -0.00093

V12 moved by 0.00291 0.00334 0.01433
V1 -0.01230 0.00603 -0.04780
V2 -0.02751 -0.04968 -0.01428
V3 0.00573 0.00504 0.01720
V4 0.00665 -0.00698 0.01269
V5 -0.00920 0.00516 0.01001
V6 0.00644 -0.00715 0.01082
V7 0.00467 -0.00579 0.06844
V8 0.00770 0.00808 0.01892
V9 -0.00808 -0.01291 0.00007
V10 0.00424 0.00356 0.00060
V11 0.00272 0.00573 0.09236
V12 0.03876 -0.25687 -0.62130
Sn1 0.01620 0.03045 -0.00546
Sn2 0.01083 -0.02439 0.02798
Nb1 0.00103 0.01414 -0.01378
Nb2 0.07804 -0.01724 -0.02535
Nb3 -0.00349 -0.00443 -0.01613
Nb4 0.00090 -0.01155 0.01852
O1 -0.03400 0.02181 0.03053
O2 0.01325 -0.01814 -0.04446
O3 -0.00477 0.00456 0.00644
O4 -0.00330 -0.00139 -0.00138
O5 -0.00901 0.02290 0.05497
O6 0.00063 -0.00202 0.00793
O7 0.01732 0.00019 0.00305
O8 0.01084 0.00394 0.00757
O9 -0.00423 -0.01092 0.00916
O10 0.00069 0.00735 -0.00359
O11 0.00145 0.00116 0.00684
O12 0.00491 -0.00287 -0.00548
O13 -0.00225 0.00274 0.00028
O14 -0.00211 0.00374 0.02590
O15 -0.01108 -0.00050 -0.00633
O16 -0.00741 0.00602 -0.02631
O17 -0.00236 -0.00658 -0.00525
O18 0.00277 -0.00714 -0.01833
O19 -0.00235 -0.00374 -0.00718
O20 -0.00001 0.00419 -0.00959
O21 -0.00930 0.00257 -0.00194
O22 0.00191 -0.00149 -0.00365
O23 0.00279 0.01688 -0.01184
O24 -0.00293 -0.00479 -0.00018
O25 -0.00027 0.00265 -0.00692
O26 -0.01750 -0.00284 -0.01138
O27 -0.00596 0.00353 0.00376
O28 -0.00037 0.00351 0.00046
O29 0.00721 -0.00191 -0.00646
O30 -0.00295 0.00354 -0.00145
O31 0.00970 0.01487 -0.00886
O32 -0.12377 0.21206 0.41012
O33 -0.00147 0.00272 -0.00710
O34 -0.00087 0.00246 -0.00564
O35 0.00148 -0.00177 -0.00006
O36 0.00105 0.00492 -0.00127
O37 -0.00589 -0.01594 -0.00445
O38 0.01685 0.01730 0.04699
O39 0.00083 -0.00481 0.01242
O40 0.03585 0.04056 0.05098
O41 0.00034 0.00063 -0.00178
O42 0.00090 -0.00112 -0.01007

V12 moved by -0.00291 -0.00334 -0.01433
V1 0.00533 -0.01222 0.04631
V2 0.03514 0.04443 0.01414
V3 -0.00899 -0.00422 -0.01211
V4 -0.00823 0.00143 -0.01511
V5 -0.00527 0.00042 -0.00542
V6 0.00516 -0.00012 -0.00827
V7 -0.00570 0.01291 -0.06813
V8 -0.00720 -0.00882 -0.01501
V9 0.00229 0.01253 -0.00171
V10 0.00643 -0.00784 -0.00112
V11 -0.00545 0.00288 -0.09231
V12 -0.02165 0.23700 0.59169
Sn1 -0.01517 -0.03096 0.00542
Sn2 -0.00953 0.02486 -0.02787
Nb1 -0.00052 -0.02573 0.00949
Nb2 -0.08519 0.02881 0.02654
Nb3 0.00223 -0.00682 0.01014
Nb4 0.00340 0.00664 -0.02296
O1 0.03698 -0.02407 -0.02951
O2 -0.01382 0.01872 0.03966
O3 0.01249 -0.00346 -0.00498
O4 0.00484 -0.00198 -0.00170
O5 0.00686 -0.02306 -0.05377
O6 -0.00187 0.00171 -0.01103
O7 -0.02314 0.00238 -0.00068
O8 -0.00508 0.00082 -0.00737
O9 0.00142 0.01539 -0.01549
O10 -0.00028 0.00042 0.00357
O11 0.00064 -0.00196 -0.00243
O12 -0.00104 0.00332 0.00500
O13 -0.00296 -0.00213 0.00196
O14 0.00164 -0.00034 -0.02533
O15 0.01630 -0.00042 0.00682
O16 0.00739 -0.00757 0.02612
O17 0.00507 0.00644 0.00693
O18 -0.00281 0.00571 0.01770
O19 0.00268 0.00242 0.00503
O20 0.00136 -0.00433 0.00962
O21 -0.00393 0.00136 0.00282
O22 0.00282 -0.00210 0.00083
O23 -0.00716 -0.01755 0.01126
O24 0.00108 0.00767 -0.00018
O25 0.00323 -0.00222 0.01102
O26 0.01936 0.00060 0.01064
O27 0.00183 -0.00360 -0.00161
O28 0.00168 -0.00043 0.00052
O29 -0.00400 0.00021 0.00780
O30 0.00164 -0.00698 -0.00070
O31 -0.00185 -0.01235 0.01082
O32 0.11220 -0.19577 -0.38077
O33 0.00022 -0.00413 0.00515
O34 -0.00001 -0.00440 0.00755
O35 -0.00638 0.00446 0.00120
O36 0.00181 -0.00102 0.00155
O37 0.00156 0.02047 0.00270
O38 -0.01641 -0.01112 -0.04765
O39 -0.00034 0.00394 -0.00939
O40 -0.03635 -0.04261 -0.05199
O41 -0.00308 -0.00204 0.00145
O42 -0.00168 0.00441 0.01310

Sn1 moved by 0.01500 -0.00003 -0.00001
V1 0.14096 0.03251 0.00895
V2 -0.01499 -0.03296 -0.00472
V3 -0.00382 -0.00347 0.01553
V4 -0.00866 0.00027 -0.00421
V5 -0.00403 0.00372 0.00519
V6 0.00446 -0.00489 0.00631
V7 0.00155 0.00798 -0.01040
V8 0.00242 -0.00164 -0.00127
V9 -0.01020 0.00359 -0.00442
V10 0.00854 -0.00054 -0.00386
V11 -0.00190 0.00405 0.00446
V12 0.02702 0.02521 0.00618
Sn1 -0.32291 0.04365 0.00570
Sn2 0.00473 0.00025 0.00662
Nb1 -0.00469 -0.01045 0.00887
Nb2 -0.01996 -0.05508 -0.01051
Nb3 0.02893 0.01478 0.00565
Nb4 0.00281 -0.00168 -0.00513
O1 -0.01263 0.00179 0.00189
O2 -0.00831 -0.00609 0.00636
O3 0.07896 -0.02619 -0.01157
O4 0.00339 -0.00067 -0.00801
O5 -0.01333 -0.00594 -0.00559
O6 -0.01282 0.00024 -0.00119
O7 -0.00744 0.00395 0.00208
O8 0.07858 -0.05597 -0.02639
O9 0.00262 0.00639 -0.00447
O10 0.00082 0.00616 -0.00138
O11 -0.01452 0.00188 0.00288
O12 -0.00101 -0.00041 -0.00157
O13 -0.00372 0.00120 -0.00030
O14 0.00246 0.00435 -0.00330
O15 0.00643 -0.00073 0.00090
O16 0.00010 -0.00083 -0.00307
O17 0.00178 0.00122 0.00285
O18 -0.00050 -0.00019 0.00134
O19 0.01364 -0.00477 0.00682
O20 0.00292 0.00121 0.00354
O21 -0.00442 0.00181 0.00014
O22 0.00237 -0.00148 -0.00191
O23 -0.00322 -0.00316 0.00134
O24 -0.00139 0.00107 0.00033
O25 0.00197 -0.00097 0.00121
O26 -0.00088 -0.00205 -0.00121
O27 0.01398 0.02817 0.00399
O28 0.00034 -0.00093 -0.00558
O29 0.00290 -0.00092 0.00060
O30 0.00192 -0.00032 0.00745
O31 0.00526 0.00096 -0.00040
O32 0.00044 -0.00375 -0.00513
O33 -0.00040 -0.00143 -0.00173
O34 -0.00019 -0.00111 -0.00158
O35 -0.00112 0.00155 0.00121
O36 0.00119 0.00275 0.00186
O37 -0.00156 0.00392 -0.00220
O38 0.00244 0.00195 -0.00041
O39 0.01453 -0.00413 0.00942
O40 0.02190 0.02554 -0.00006
O41 -0.00292 -0.00115 -0.00049
O42 -0.00082 0.00178 0.00237

Sn1 moved by -0.01500 0.00003 0.00001
V1 -0.14748 -0.03875 -0.01131
V2 0.02214 0.02684 0.00453
V3 0.00083 0.00402 -0.01045
V4 0.00699 -0.00561 0.00187
V5 -0.01042 0.00192 -0.00075
V6 0.00716 -0.00245 -0.00379
V7 -0.00278 -0.00080 0.01170
V8 -0.00216 0.00094 0.00540
V9 0.00474 -0.00411 0.00279
V10 0.00224 -0.00387 0.00361
V11 -0.00078 0.00463 -0.00491
V12 -0.02662 -0.02665 -0.00355
Sn1 0.32380 -0.04368 -0.00512
Sn2 -0.00357 0.00066 -0.00621
Nb1 0.00507 -0.00127 -0.01347
Nb2 0.01426 0.06709 0.01173
Nb3 -0.02980 -0.02613 -0.01187
Nb4 0.00147 -0.00339 0.00077
O1 0.01458 -0.00463 -0.00148
O2 0.00769 0.00675 -0.01082
O3 -0.08198 0.03209 0.01464
O4 -0.00199 -0.00264 0.00529
O5 0.01095 0.00612 0.00598
O6 0.01166 -0.00043 -0.00201
O7 0.00148 -0.00135 0.00032
O8 -0.06216 0.05556 0.02459
O9 -0.00575 -0.00237 -0.00170
O10 -0.00040 0.00168 0.00133
O11 0.01672 -0.00257 0.00173
O12 0.00490 0.00081 0.00106
O13 -0.00136 -0.00043 0.00248
O14 -0.00280 -0.00046 0.00392
O15 -0.00113 -0.00020 -0.00050
O16 -0.00014 -0.00072 0.00279
O17 0.00093 -0.00147 -0.00117
O18 0.00052 -0.00131 -0.00221
O19 -0.01315 0.00332 -0.00829
O20 -0.00151 -0.00131 -0.00334
O21 -0.00883 0.00214 0.00074
O22 0.00229 -0.00212 -0.00089
O23 -0.00110 0.00268 -0.00205
O24 -0.00044 0.00185 -0.00074
O25 0.00099 0.00138 0.00287
O26 0.00287 -0.00023 0.00060
O27 -0.01767 -0.02830 -0.00188
O28 0.00092 0.00405 0.00667
O29 0.00041 -0.00082 0.00075
O30 -0.00333 -0.00310 -0.01011
O31 0.00264 0.00153 0.00248
O32 0.00171 0.00167 0.00378
O33 -0.00085 0.00003 -0.00024
O34 -0.00072 -0.00080 0.00347
O35 -0.00394 0.00119 -0.00007
O36 0.00152 0.00116 -0.00170
O37 -0.00278 0.00058 0.00059
O38 -0.00157 0.00342 -0.00008
O39 -0.01432 0.00345 -0.00737
O40 -0.02024 -0.02681 -0.00118
O41 0.00020 -0.00023 0.00018
O42 0.00005 0.00150 0.00057

Sn1 moved by 0.00251 0.01479 0.00001
V1 -0.01307 -0.04013 -0.01351
V2 -0.03103 0.04545 0.01094
V3 -0.00765 0.00353 -0.02083
V4 0.00136 -0.01748 0.00086
V5 -0.00606 -0.00309 0.00949
V6 0.00774 0.00127 0.01217
V7 0.00341 0.00780 -0.00805
V8 0.00115 0.00414 0.00460
V9 0.00009 -0.01480 0.00072
V10 0.01055 0.00220 -0.00989
V11 0.00087 0.00877 0.00760
V12 0.06853 0.04682 0.01094
Sn1 -0.01153 -0.44736 -0.03702
Sn2 0.00188 -0.00563 0.00718
Nb1 -0.00513 0.00079 -0.02788
Nb2 -0.04745 0.06404 0.01328
Nb3 0.06774 0.04573 0.00773
Nb4 0.00209 0.00166 -0.00134
O1 -0.00574 -0.00367 0.00289
O2 -0.00561 0.00397 0.00345
O3 -0.00463 0.03388 0.00717
O4 0.00235 -0.00075 0.00961
O5 -0.01122 0.01158 -0.00322
O6 -0.00709 0.00258 0.00560
O7 -0.00721 0.00019 0.00123
O8 -0.00839 0.03600 0.00925
O9 -0.00578 -0.02998 0.00828
O10 -0.00128 -0.00453 0.00227
O11 -0.00724 0.00932 -0.00271
O12 0.00527 0.00368 0.00131
O13 -0.00059 0.00394 0.00226
O14 0.00318 -0.00129 0.01000
O15 0.00121 -0.00058 0.00206
O16 -0.00102 0.00029 0.00094
O17 -0.00012 0.00320 0.00108
O18 -0.00016 -0.00089 0.00021
O19 -0.00241 0.01783 -0.00618
O20 0.00404 -0.00062 -0.00924
O21 -0.00506 0.00125 -0.00095
O22 0.00349 0.00070 -0.00244
O23 -0.00354 -0.00742 0.00210
O24 -0.00227 -0.00526 0.00189
O25 0.00093 0.00300 0.00285
O26 -0.00109 -0.00211 -0.00247
O27 0.01156 0.11861 0.01635
O28 0.00061 -0.00751 -0.01868
O29 0.00195 -0.00150 -0.00031
O30 0.00210 -0.00213 -0.01178
O31 0.00562 0.00418 -0.00094
O32 0.00051 -0.00989 -0.01498
O33 -0.00185 0.00233 -0.00177
O34 -0.00151 0.00100 0.00145
O35 -0.00515 0.00096 0.00322
O36 -0.00072 0.00500 -0.00013
O37 -0.00351 -0.00562 0.00167
O38 -0.00463 -0.02829 0.00955
O39 -0.00142 0.01999 -0.00615
O40 0.01623 0.12301 0.00660
O41 -0.00268 -0.00023 -0.00153
O42 -0.00068 0.00214 0.00318

Sn1 moved by -0.00251 -0.01479 -0.00001
V1 0.00590 0.03383 0.01116
V2 0.03910 -0.05173 -0.01138
V3 0.00452 -0.00317 0.02575
V4 -0.00292 0.01225 -0.00317
V5 -0.00844 0.00877 -0.00497
V6 0.00388 -0.00858 -0.00975
V7 -0.00456 -0.00075 0.00946
V8 -0.00089 -0.00485 -0.00045
V9 -0.00568 0.01419 -0.00240
V10 0.00012 -0.00651 0.00956
V11 -0.00355 -0.00012 -0.00801
V12 -0.06743 -0.04808 -0.00821
Sn1 0.01322 0.44744 0.03801
Sn2 -0.00070 0.00651 -0.00686
Nb1 0.00565 -0.01238 0.02358
Nb2 0.04030 -0.05206 -0.01184
Nb3 -0.06942 -0.05725 -0.01409
Nb4 0.00220 -0.00673 -0.00307
O1 0.00785 0.00092 -0.00249
O2 0.00495 -0.00315 -0.00797
O3 0.01247 -0.03293 -0.00559
O4 -0.00081 -0.00248 -0.01227
O5 0.00885 -0.01115 0.00362
O6 0.00600 -0.00295 -0.00875
O7 0.00111 0.00235 0.00117
O8 0.01421 -0.03079 -0.00894
O9 0.00279 0.03421 -0.01454
O10 0.00170 0.01238 -0.00230
O11 0.00945 -0.01027 0.00726
O12 -0.00135 -0.00324 -0.00183
O13 -0.00451 -0.00323 -0.00007
O14 -0.00371 0.00514 -0.00948
O15 0.00400 -0.00032 -0.00162
O16 0.00097 -0.00182 -0.00125
O17 0.00283 -0.00344 0.00055
O18 0.00018 -0.00062 -0.00109
O19 0.00271 -0.01942 0.00456
O20 -0.00273 0.00049 0.00953
O21 -0.00821 0.00269 0.00184
O22 0.00120 -0.00433 -0.00036
O23 -0.00077 0.00697 -0.00282
O24 0.00043 0.00817 -0.00231
O25 0.00203 -0.00262 0.00124
O26 0.00309 -0.00015 0.00186
O27 -0.01992 -0.13334 -0.01723
O28 0.00067 0.01069 0.01987
O29 0.00136 -0.00023 0.00166
O30 -0.00339 -0.00125 0.00910
O31 0.00228 -0.00167 0.00301
O32 0.00158 0.00779 0.01365
O33 0.00059 -0.00371 -0.00020
O34 0.00061 -0.00294 0.00047
O35 0.00020 0.00175 -0.00213
O36 0.00346 -0.00107 0.00036
O37 -0.00081 0.01015 -0.00331
O38 0.00542 0.03348 -0.00996
O39 0.00187 -0.02049 0.00839
O40 -0.00984 -0.11030 -0.00600
O41 -0.00004 -0.00117 0.00122
O42 -0.00009 0.00114 -0.00022

Sn1 moved by 0.00291 0.00334 0.01433
V1 0.00438 -0.01273 -0.02464
V2 -0.01126 0.01848 -0.02182
V3 0.01682 -0.05193 0.03706
V4 -0.01959 0.01916 0.04234
V5 -0.00337 0.00834 0.01484
V6 0.00285 -0.01186 0.01934
V7 -0.00649 -0.00323 0.00091
V8 0.00017 0.00426 0.01196
V9 -0.02399 0.02455 0.04953
V10 -0.00098 -0.00777 0.00035
V11 0.00080 0.00100 0.01716
V12 0.02700 0.02440 -0.00516
Sn1 -0.04739 -0.13081 -0.31421
Sn2 0.00380 0.00491 0.01342
Nb1 0.01187 -0.06186 0.03034
Nb2 -0.02274 0.03112 -0.02460
Nb3 0.02963 0.01934 -0.01201
Nb4 0.00101 0.00075 0.00973
O1 -0.00300 -0.00241 0.00359
O2 0.00016 0.00107 0.00815
O3 0.00921 0.00864 0.01825
O4 -0.00262 0.00737 0.01245
O5 -0.01055 -0.00001 0.00502
O6 -0.00112 0.00033 0.00955
O7 -0.00638 0.00107 0.00422
O8 -0.00050 0.01196 0.01582
O9 -0.00346 -0.01231 0.00484
O10 0.00420 0.02030 -0.00922
O11 -0.00746 0.00088 0.00576
O12 -0.00946 -0.00228 -0.00582
O13 -0.01139 0.00213 -0.00297
O14 -0.00272 0.01012 0.01657
O15 0.01273 0.00146 -0.00140
O16 -0.00233 0.00342 -0.02147
O17 0.00932 0.00229 -0.00242
O18 0.00082 -0.00348 -0.00945
O19 0.00787 0.00514 0.06578
O20 0.00520 -0.00857 0.00212
O21 -0.00621 0.00186 -0.00176
O22 -0.00160 -0.00409 -0.00576
O23 -0.00153 0.00483 -0.00294
O24 -0.00006 0.00462 -0.00200
O25 0.00374 -0.00587 -0.01131
O26 -0.00069 -0.00283 -0.00280
O27 0.00724 0.05307 0.01918
O28 0.00116 -0.00062 -0.00395
O29 0.00117 -0.00091 -0.00092
O30 0.00482 -0.01035 0.00117
O31 -0.00209 -0.00580 -0.00535
O32 0.00141 -0.00346 -0.00315
O33 0.00216 -0.00677 -0.01421
O34 -0.00152 0.00529 -0.02040
O35 0.00895 0.00470 -0.00133
O36 0.01301 0.00390 -0.00326
O37 0.00083 0.01737 -0.01093
O38 -0.00171 -0.01102 0.00645
O39 0.01353 -0.00307 0.09930
O40 0.00839 0.03955 0.01235
O41 -0.00258 -0.00311 -0.00235
O42 0.00049 -0.00052 -0.01000

Sn1 moved by -0.00291 -0.00334 -0.01433
V1 -0.01152 0.00639 0.02227
V2 0.01872 -0.02418 0.02187
V3 -0.02004 0.05315 -0.03240
V4 0.01825 -0.02467 -0.04542
V5 -0.01119 -0.00271 -0.01031
V6 0.00878 0.00454 -0.01676
V7 0.00540 0.01033 0.00070
V8 0.00008 -0.00490 -0.00791
V9 0.01823 -0.02492 -0.05037
V10 0.01165 0.00342 -0.00087
V11 -0.00346 0.00775 -0.01769
V12 -0.02645 -0.02592 0.00761
Sn1 0.04906 0.13166 0.31213
Sn2 -0.00255 -0.00397 -0.01311
Nb1 -0.01133 0.04953 -0.03466
Nb2 0.01658 -0.01986 0.02544
Nb3 -0.03066 -0.03056 0.00606
Nb4 0.00327 -0.00589 -0.01405
O1 0.00494 -0.00041 -0.00318
O2 -0.00069 -0.00026 -0.01285
O3 -0.00057 -0.00773 -0.01685
O4 0.00411 -0.01069 -0.01537
O5 0.00816 0.00024 -0.00446
O6 -0.00012 -0.00069 -0.01257
O7 0.00038 0.00150 -0.00183
O8 0.00550 -0.00674 -0.01520
O9 0.00044 0.01649 -0.01108
O10 -0.00381 -0.01255 0.00920
O11 0.00965 -0.00166 -0.00132
O12 0.01342 0.00264 0.00534
O13 0.00622 -0.00132 0.00515
O14 0.00228 -0.00624 -0.01577
O15 -0.00765 -0.00244 0.00183
O16 0.00229 -0.00500 0.02120
O17 -0.00672 -0.00257 0.00407
O18 -0.00080 0.00197 0.00858
O19 -0.00860 -0.00472 -0.07798
O20 -0.00388 0.00856 -0.00201
O21 -0.00704 0.00209 0.00263
O22 0.00636 0.00051 0.00299
O23 -0.00278 -0.00526 0.00219
O24 -0.00178 -0.00175 0.00161
O25 -0.00080 0.00634 0.01542
O26 0.00268 0.00054 0.00221
O27 -0.01187 -0.05513 -0.01657
O28 0.00012 0.00374 0.00496
O29 0.00215 -0.00083 0.00227
O30 -0.00610 0.00686 -0.00365
O31 0.00994 0.00819 0.00737
O32 0.00071 0.00139 0.00187
O33 -0.00339 0.00531 0.01223
O34 0.00060 -0.00717 0.02231
O35 -0.01380 -0.00189 0.00244
O36 -0.01015 0.00002 0.00344
O37 -0.00515 -0.01280 0.00930
O38 0.00253 0.01628 -0.00689
O39 -0.01224 0.00027 -0.08449
O40 -0.00596 -0.03980 -0.01411
O41 -0.00014 0.00173 0.00202
O42 -0.00127 0.00382 0.01297

Sn2 moved by 0.01500 -0.00003 -0.00001
V1 -0.01220 0.00019 -0.00190
V2 0.00259 -0.00444 0.00507
V3 0.00032 -0.00138 -0.00184
V4 -0.00741 0.00317 -0.00251
V5 -0.00181 0.00179 0.00874
V6 0.00844 -0.00321 -0.00095
V7 -0.00116 0.00244 0.00687
V8 0.03185 0.02921 0.01109
V9 0.13206 0.03064 0.00963
V10 -0.01060 -0.03018 -0.00456
V11 -0.01883 -0.05604 -0.01364
V12 -0.00439 -0.00623 0.01426
Sn1 0.00478 0.00054 0.00212
Sn2 -0.31865 0.05029 0.00235
Nb1 0.02594 0.01072 0.00496
Nb2 -0.00071 0.01109 -0.01232
Nb3 -0.00022 -0.00525 -0.00536
Nb4 -0.00156 -0.00727 0.00948
O1 0.00761 -0.00141 0.00140
O2 -0.00029 0.00079 -0.00569
O3 0.00358 0.00158 0.00331
O4 0.00029 -0.00103 0.00058
O5 0.01258 -0.00406 0.01009
O6 0.00150 0.00110 0.00186
O7 -0.00105 0.00127 0.00079
O8 0.00343 0.00223 -0.00056
O9 -0.00236 0.00002 -0.00181
O10 0.00000 0.00439 0.00050
O11 0.00213 -0.00091 0.00066
O12 0.00025 -0.00020 -0.00057
O13 0.01396 0.02247 0.00255
O14 -0.00056 0.00001 -0.00517
O15 0.00403 -0.00041 0.00004
O16 0.00412 -0.00060 0.01213
O17 0.00264 -0.00029 -0.00017
O18 -0.00045 -0.00485 -0.00780
O19 0.00050 -0.00124 -0.00141
O20 0.00062 0.00010 -0.00278
O21 -0.00576 0.00228 0.00088
O22 -0.00089 -0.00120 -0.00046
O23 -0.00167 0.00146 -0.00179
O24 0.00031 -0.00133 0.00027
O25 0.01458 -0.00318 0.00910
O26 0.01506 0.02199 0.00067
O27 -0.00344 -0.00021 0.00060
O28 0.00034 0.00178 0.00096
O29 -0.01222 0.00369 0.00232
O30 -0.00877 -0.00996 0.00771
O31 0.09532 -0.02707 -0.01433
O32 0.00352 -0.00055 -0.00797
O33 -0.01033 -0.00664 -0.00874
O34 -0.01316 0.00170 -0.00033
O35 -0.00769 0.00460 0.00134
O36 0.06894 -0.05143 -0.02303
O37 0.00360 0.00928 -0.00369
O38 0.00119 0.00534 -0.00183
O39 -0.01699 0.00231 0.00376
O40 -0.00229 -0.00129 -0.00163
O41 -0.00269 -0.00068 -0.00163
O42 0.00204 0.00411 -0.00167

Sn2 moved by -0.01500 0.00003 0.00001
V1 0.00502 -0.00639 -0.00033
V2 0.00489 -0.00136 -0.00525
V3 -0.00348 0.00209 0.00697
V4 0.00602 -0.00871 -0.00004
V5 -0.01273 0.00388 -0.00413
V6 0.00324 -0.00420 0.00362
V7 -0.00005 0.00465 -0.00542
V8 -0.03186 -0.02964 -0.00700
V9 -0.13718 -0.03094 -0.01104
V10 0.02097 0.02552 0.00417
V11 0.01641 0.06515 0.01323
V12 0.00524 0.00438 -0.01159
Sn1 -0.00352 -0.00069 -0.00253
Sn2 0.31891 -0.05083 -0.00260
Nb1 -0.02511 -0.02287 -0.00954
Nb2 -0.00546 0.00053 0.01335
Nb3 -0.00094 -0.00587 -0.00083
Nb4 0.00569 0.00237 -0.01384
O1 -0.00556 -0.00143 -0.00100
O2 -0.00021 -0.00005 0.00112
O3 0.00416 -0.00034 -0.00167
O4 0.00118 -0.00227 -0.00350
O5 -0.01453 0.00434 -0.00896
O6 -0.00270 -0.00135 -0.00498
O7 -0.00492 0.00132 0.00162
O8 0.00240 0.00249 0.00085
O9 -0.00068 0.00408 -0.00441
O10 0.00042 0.00346 -0.00054
O11 -0.00003 0.00007 0.00389
O12 0.00372 0.00062 0.00005
O13 -0.01866 -0.02156 -0.00035
O14 0.00011 0.00382 0.00589
O15 0.00118 -0.00050 0.00036
O16 -0.00422 -0.00098 -0.01247
O17 0.00007 0.00006 0.00180
O18 0.00048 0.00337 0.00697
O19 -0.00025 -0.00013 -0.00074
O20 0.00076 -0.00026 0.00299
O21 -0.00760 0.00166 -0.00001
O22 0.00558 -0.00242 -0.00241
O23 -0.00264 -0.00192 0.00108
O24 -0.00211 0.00431 -0.00071
O25 -0.01186 0.00371 -0.00586
O26 -0.01332 -0.02391 -0.00119
O27 -0.00072 0.00014 0.00155
O28 0.00093 0.00136 0.00015
O29 0.01548 -0.00540 -0.00097
O30 0.00732 0.00649 -0.01023
O31 -0.09761 0.03481 0.01848
O32 -0.00146 -0.00157 0.00676
O33 0.00902 0.00505 0.00672
O34 0.01233 -0.00349 0.00211
O35 0.00276 -0.00184 -0.00020
O36 -0.05578 0.05062 0.02165
O37 -0.00799 -0.00484 0.00211
O38 -0.00036 -0.00003 0.00136
O39 0.01760 -0.00290 -0.00073
O40 0.00431 -0.00016 0.00037
O41 0.00003 -0.00070 0.00129
O42 -0.00274 -0.00078 0.00450

Sn2 moved by 0.00251 0.01479 0.00001
V1 -0.00243 -0.01793 0.00189
V2 0.00531 0.00122 0.01054
V3 -0.00097 0.00554 0.00432
V4 0.00075 -0.01710 0.00081
V5 -0.00567 -0.00262 0.01071
V6 0.01096 0.00026 -0.00886
V7 0.00181 0.00614 0.01129
V8 0.07369 0.04762 0.01927
V9 -0.00948 -0.03713 -0.01306
V10 -0.03103 0.04449 0.00846
V11 -0.03142 0.05635 0.00996
V12 -0.00541 0.00441 -0.02248
Sn1 0.00110 -0.00600 0.00630
Sn2 -0.00400 -0.40915 -0.02989
Nb1 0.06521 0.04693 0.00516
Nb2 0.00196 0.00948 -0.00956
Nb3 -0.00045 -0.00250 -0.00080
Nb4 -0.00354 0.00268 -0.02725
O1 -0.00024 -0.00215 0.00319
O2 -0.00122 0.00234 -0.00230
O3 0.00284 0.00470 0.00116
O4 0.00065 -0.00201 -0.00084
O5 -0.00404 0.02023 -0.00730
O6 0.00282 -0.00112 -0.01145
O7 -0.00213 0.00066 -0.00006
O8 0.00572 0.00575 -0.00075
O9 -0.00253 -0.00394 -0.00123
O10 -0.00107 -0.00311 0.00219
O11 0.00008 0.00253 0.00122
O12 -0.00024 -0.00001 -0.00204
O13 0.00827 0.11087 0.01267
O14 -0.00050 -0.00622 -0.01825
O15 0.00300 -0.00100 -0.00125
O16 0.00188 -0.00258 -0.00793
O17 0.00492 0.00385 -0.00044
O18 -0.00002 -0.01143 -0.01907
O19 -0.00140 0.00197 -0.00056
O20 -0.00017 0.00222 0.00042
O21 -0.00911 0.00164 0.00319
O22 0.00001 0.00083 -0.00176
O23 -0.00348 -0.00799 0.00180
O24 -0.00538 -0.03009 0.00979
O25 -0.00018 0.02052 -0.00383
O26 0.00069 0.09806 0.00572
O27 -0.00330 0.00006 -0.00075
O28 0.00029 0.00220 0.00210
O29 -0.00472 -0.00327 0.00225
O30 -0.00686 0.00266 0.00496
O31 -0.01422 0.03583 0.00877
O32 0.00176 -0.00086 0.00860
O33 -0.01134 0.01341 -0.00604
O34 -0.00731 0.00184 0.00819
O35 -0.00649 0.00134 0.00089
O36 -0.00586 0.03244 0.00794
O37 -0.00595 -0.02970 0.01097
O38 -0.00083 -0.00542 0.00185
O39 -0.00836 0.00792 -0.00240
O40 0.00356 0.00205 0.00069
O41 0.00095 0.00293 0.00106
O42 0.00308 -0.00062 0.01180

Sn2 moved by -0.00251 -0.01479 -0.00001
V1 -0.00464 0.01185 -0.00413
V2 0.00216 -0.00700 -0.01081
V3 -0.00219 -0.00483 0.00083
V4 -0.00224 0.01149 -0.00336
V5 -0.00881 0.00827 -0.00619
V6 0.00060 -0.00756 0.01143
V7 -0.00302 0.00091 -0.00979
V8 -0.07283 -0.04784 -0.01508
V9 0.00365 0.03668 0.01152
V10 0.04232 -0.04927 -0.00906
V11 0.02788 -0.04738 -0.01018
V12 0.00609 -0.00643 0.02493
Sn1 0.00014 0.00587 -0.00657
Sn2 0.00544 0.41242 0.03043
Nb1 -0.06517 -0.05927 -0.00987
Nb2 -0.00804 0.00196 0.01069
Nb3 -0.00068 -0.00862 -0.00544
Nb4 0.00782 -0.00743 0.02316
O1 0.00221 -0.00066 -0.00274
O2 0.00071 -0.00159 -0.00228
O3 0.00489 -0.00343 0.00041
O4 0.00082 -0.00129 -0.00209
O5 0.00185 -0.02015 0.00832
O6 -0.00413 0.00085 0.00843
O7 -0.00385 0.00192 0.00248
O8 0.00011 -0.00105 0.00104
O9 -0.00050 0.00808 -0.00499
O10 0.00148 0.01095 -0.00223
O11 0.00202 -0.00339 0.00336
O12 0.00420 0.00045 0.00152
O13 -0.01700 -0.12456 -0.01288
O14 0.00010 0.01009 0.01905
O15 0.00222 0.00009 0.00164
O16 -0.00187 0.00102 0.00760
O17 -0.00221 -0.00406 0.00207
O18 0.00000 0.00992 0.01824
O19 0.00165 -0.00333 -0.00160
O20 0.00156 -0.00240 -0.00021
O21 -0.00413 0.00228 -0.00236
O22 0.00465 -0.00444 -0.00104
O23 -0.00083 0.00755 -0.00253
O24 0.00350 0.03284 -0.01014
O25 0.00310 -0.01985 0.00724
O26 0.00532 -0.08830 -0.00427
O27 -0.00086 -0.00018 0.00290
O28 0.00099 0.00093 -0.00096
O29 0.00810 0.00160 -0.00090
O30 0.00537 -0.00596 -0.00752
O31 0.02196 -0.03360 -0.00662
O32 0.00040 -0.00119 -0.00976
O33 0.00999 -0.01474 0.00405
O34 0.00657 -0.00383 -0.00634
O35 0.00139 0.00136 0.00026
O36 0.00850 -0.02806 -0.00767
O37 0.00166 0.03431 -0.01264
O38 0.00165 0.01072 -0.00230
O39 0.00898 -0.00883 0.00534
O40 -0.00151 -0.00342 -0.00198
O41 -0.00364 -0.00436 -0.00138
O42 -0.00396 0.00389 -0.00907

Sn2 moved by 0.00291 0.00334 0.01433
V1 -0.01921 0.02120 0.04716
V2 0.00184 -0.00972 0.01799
V3 -0.00105 0.00610 0.01109
V4 -0.01333 0.02666 0.05046
V5 -0.00344 0.00507 0.01537
V6 0.00065 -0.00720 0.00246
V7 0.00175 0.00153 0.01877
V8 0.02937 0.02391 -0.00230
V9 0.00638 -0.01068 -0.02315
V10 -0.00959 0.01805 -0.02194
V11 -0.01805 0.02837 -0.02220
V12 0.01411 -0.05622 0.03555
Sn1 0.00748 0.00441 0.01235
Sn2 -0.04785 -0.11386 -0.31918
Nb1 0.02733 0.01952 -0.01375
Nb2 -0.01121 -0.00034 0.00059
Nb3 -0.00208 -0.00326 0.00921
Nb4 0.01539 -0.05525 0.02908
O1 0.01537 0.00292 -0.00238
O2 -0.00202 0.00508 -0.02366
O3 0.01023 0.00207 -0.00279
O4 0.00157 -0.00481 -0.01076
O5 0.00928 0.00337 0.07834
O6 0.00398 -0.00850 -0.00007
O7 -0.00224 0.00137 -0.00128
O8 -0.00415 -0.00313 -0.00690
O9 -0.00083 0.00678 -0.00580
O10 0.00074 0.00610 -0.00126
O11 0.00423 -0.00433 -0.01222
O12 -0.00060 -0.00254 -0.00228
O13 0.00446 0.04441 0.01793
O14 0.00002 -0.00001 -0.00263
O15 0.00165 -0.00076 -0.00150
O16 0.00598 -0.00919 0.00444
O17 -0.00794 -0.00804 -0.00602
O18 0.00066 -0.00396 -0.00433
O19 0.00442 -0.00645 -0.01339
O20 -0.00060 0.00693 -0.02159
O21 0.00390 0.00517 -0.00141
O22 0.00834 -0.00216 -0.00527
O23 0.00070 0.01330 -0.00931
O24 -0.00283 -0.01259 0.00663
O25 0.01240 -0.00477 0.09321
O26 0.00423 0.03567 0.01302
O27 -0.00319 -0.00142 -0.00142
O28 0.00127 -0.00097 -0.01013
O29 -0.00025 -0.00174 0.00319
O30 -0.00070 -0.00076 0.01069
O31 0.00184 0.01196 0.01824
O32 -0.00258 0.00656 0.01083
O33 -0.00912 0.00161 0.00146
O34 -0.00088 -0.00009 0.01078
O35 -0.00636 0.00138 0.00374
O36 0.00307 0.00850 0.01456
O37 -0.00378 -0.01262 0.00761
O38 0.00391 0.01833 -0.01053
O39 -0.01002 -0.00048 0.00731
O40 -0.01001 -0.00093 -0.00645
O41 -0.01011 0.00041 -0.00356
O42 -0.00253 0.01007 0.01739

Sn2 moved by -0.00291 -0.00334 -0.01433
V1 0.01233 -0.02757 -0.05021
V2 0.00561 0.00390 -0.01811
V3 -0.00212 -0.00532 -0.00603
V4 0.01169 -0.03196 -0.05214
V5 -0.01102 0.00063 -0.01085
V6 0.01090 -0.00012 -0.00009
V7 -0.00294 0.00560 -0.01740
V8 -0.02920 -0.02447 0.00616
V9 -0.01221 0.01022 0.02161
V10 0.02027 -0.02231 0.02178
V11 0.01526 -0.01989 0.02141
V12 -0.01348 0.05500 -0.03331
Sn1 -0.00633 -0.00460 -0.01264
Sn2 0.04931 0.11470 0.31910
Nb1 -0.02668 -0.03152 0.00941
Nb2 0.00517 0.01187 0.00075
Nb3 0.00096 -0.00792 -0.01538
Nb4 -0.01104 0.04970 -0.03312
O1 -0.01351 -0.00585 0.00283
O2 0.00153 -0.00438 0.01911
O3 -0.00263 -0.00083 0.00439
O4 -0.00009 0.00150 0.00785
O5 -0.01269 -0.00102 -0.08886
O6 -0.00529 0.00834 -0.00313
O7 -0.00372 0.00122 0.00368
O8 0.01003 0.00792 0.00725
O9 -0.00221 -0.00263 -0.00046
O10 -0.00033 0.00170 0.00124
O11 -0.00218 0.00353 0.01682
O12 0.00457 0.00295 0.00177
O13 -0.00988 -0.04514 -0.01526
O14 -0.00043 0.00383 0.00326
O15 0.00357 -0.00016 0.00191
O16 -0.00594 0.00753 -0.00459
O17 0.01060 0.00774 0.00761
O18 -0.00065 0.00249 0.00358
O19 -0.00412 0.00503 0.01121
O20 0.00198 -0.00706 0.02179
O21 -0.01704 -0.00114 0.00227
O22 -0.00357 -0.00147 0.00243
O23 -0.00499 -0.01367 0.00857
O24 0.00100 0.01546 -0.00703
O25 -0.00861 0.00333 -0.07775
O26 -0.00176 -0.03656 -0.01394
O27 -0.00097 0.00134 0.00354
O28 -0.00001 0.00412 0.01127
O29 0.00356 0.00004 -0.00183
O30 -0.00067 -0.00256 -0.01340
O31 0.00699 -0.00985 -0.01647
O32 0.00471 -0.00868 -0.01219
O33 0.00779 -0.00313 -0.00332
O34 -0.00001 -0.00190 -0.00879
O35 0.00137 0.00135 -0.00262
O36 -0.00110 -0.00414 -0.01412
O37 -0.00053 0.01719 -0.00926
O38 -0.00311 -0.01310 0.01010
O39 0.01066 -0.00024 -0.00451
O40 0.01213 -0.00055 0.00520
O41 0.00734 -0.00175 0.00322
O42 0.00174 -0.00674 -0.01438

Nb1 moved by 0.01500 -0.00003 -0.00001
V1 0.00766 -0.00711 -0.00523
V2 -0.00258 -0.00387 -0.03309
V3 -0.00294 0.00443 0.00080
V4 -0.00331 0.00277 0.00218
V5 -0.00599 0.00239 0.00043
V6 -0.00535 0.00177 -0.02053
V7 -0.00015 0.00476 -0.00173
V8 0.00404 0.00636 -0.00433
V9 0.00716 -0.03221 -0.00919
V10 0.24161 -0.02800 -0.01517
V11 -0.01133 0.00886 -0.00251
V12 -0.00330 0.00116 0.00236
Sn1 -0.00417 -0.00475 0.01417
Sn2 0.02633 0.06259 0.00883
Nb1 -0.36218 -0.01480 0.03954
Nb2 0.00113 0.00565 0.00340
Nb3 0.00510 -0.00287 0.00345
Nb4 0.00844 -0.01104 -0.00288
O1 -0.00428 -0.00041 0.00007
O2 -0.00085 0.00050 -0.00060
O3 0.00127 0.00225 -0.00036
O4 0.00074 -0.00187 -0.00113
O5 -0.00093 -0.00985 0.01170
O6 -0.01664 0.01027 -0.01567
O7 -0.01080 0.00167 0.00427
O8 0.00208 -0.00179 0.00120
O9 -0.00311 -0.00017 -0.00565
O10 -0.00019 -0.00108 0.00199
O11 -0.00001 -0.00005 0.00236
O12 0.00168 -0.00007 -0.00002
O13 0.11066 0.05788 0.02401
O14 0.03912 -0.02473 -0.04712
O15 0.00328 -0.00077 0.00041
O16 0.00080 -0.00080 -0.00110
O17 -0.00098 -0.00164 0.00067
O18 -0.00082 -0.00021 0.00224
O19 0.00160 -0.00229 -0.00188
O20 0.00178 -0.00174 0.00538
O21 0.00375 0.00009 -0.00174
O22 0.00363 -0.00051 -0.00040
O23 -0.00229 -0.00041 0.00039
O24 -0.02771 -0.02411 0.00750
O25 -0.00192 -0.00317 -0.01055
O26 -0.00305 -0.00334 -0.00067
O27 0.00349 -0.00392 -0.00005
O28 -0.00005 0.00284 0.00379
O29 0.00689 -0.00531 0.00128
O30 -0.00057 -0.00033 -0.00310
O31 0.01157 -0.00294 0.00083
O32 0.00258 -0.00238 -0.00292
O33 -0.00029 0.00024 0.00066
O34 0.01519 -0.00536 0.00483
O35 -0.04738 0.02881 0.01244
O36 -0.02617 0.00311 0.00054
O37 0.01792 0.00771 -0.00350
O38 0.00257 0.00849 0.00028
O39 0.03069 -0.03206 0.01761
O40 0.00495 0.00272 -0.00080
O41 -0.00337 -0.00001 0.00082
O42 -0.01507 0.00871 0.01144

Nb1 moved by -0.01500 0.00003 0.00001
V1 -0.01499 0.00102 0.00257
V2 0.01006 -0.00183 0.03466
V3 -0.00016 -0.00379 0.00420
V4 0.00170 -0.00802 -0.00456
V5 -0.00845 0.00332 0.00416
V6 0.01699 -0.00924 0.02330
V7 -0.00113 0.00226 0.00330
V8 -0.00371 -0.00765 0.00900
V9 -0.01239 0.03230 0.00766
V10 -0.23544 0.02455 0.01500
V11 0.00988 0.00158 0.00160
V12 0.00386 -0.00245 0.00020
Sn1 0.00558 0.00456 -0.01449
Sn2 -0.02492 -0.06068 -0.00844
Nb1 0.35399 -0.00626 -0.04572
Nb2 -0.00733 0.00583 -0.00236
Nb3 -0.00630 -0.00842 -0.01003
Nb4 -0.00424 0.00618 -0.00079
O1 0.00641 -0.00247 0.00035
O2 0.00036 0.00020 -0.00396
O3 0.00642 -0.00107 0.00199
O4 0.00073 -0.00142 -0.00177
O5 -0.00122 0.00998 -0.01117
O6 0.01571 -0.01078 0.01321
O7 0.00522 0.00090 -0.00208
O8 0.00404 0.00676 -0.00090
O9 0.00012 0.00438 -0.00043
O10 0.00059 0.00901 -0.00203
O11 0.00209 -0.00074 0.00226
O12 0.00224 0.00049 -0.00050
O13 -0.10105 -0.04971 -0.01952
O14 -0.03997 0.02867 0.04707
O15 0.00200 -0.00015 -0.00001
O16 -0.00082 -0.00095 0.00121
O17 0.00370 0.00141 0.00094
O18 0.00088 -0.00134 -0.00325
O19 -0.00132 0.00089 -0.00029
O20 -0.00041 0.00163 -0.00549
O21 -0.01693 0.00387 0.00249
O22 0.00100 -0.00313 -0.00241
O23 -0.00199 0.00008 -0.00123
O24 0.02581 0.02800 -0.00831
O25 0.00491 0.00345 0.01452
O26 0.00525 0.00096 0.00005
O27 -0.00800 0.00394 0.00212
O28 0.00134 0.00029 -0.00270
O29 -0.00434 0.00363 0.00007
O30 -0.00082 -0.00306 0.00060
O31 -0.00374 0.00515 0.00121
O32 -0.00045 0.00021 0.00142
O33 -0.00101 -0.00171 -0.00271
O34 -0.01573 0.00331 -0.00322
O35 0.03777 -0.02827 -0.01230
O36 0.02900 0.00052 -0.00041
O37 -0.02180 -0.00327 0.00205
O38 -0.00182 -0.00353 -0.00077
O39 -0.02941 0.03189 -0.01459
O40 -0.00294 -0.00414 -0.00051
O41 0.00061 -0.00145 -0.00123
O42 0.01452 -0.00568 -0.00908

Nb1 moved by 0.00251 0.01479 0.00001
V1 -0.00077 -0.00695 -0.00933
V2 0.00244 -0.01057 0.04522
V3 0.00153 -0.00994 -0.00673
V4 -0.00526 0.01009 -0.00342
V5 -0.00774 0.00670 0.00324
V6 0.00529 -0.02496 0.04253
V7 -0.00370 0.00250 -0.00396
V8 0.00258 0.02387 -0.00182
V9 -0.04082 0.07285 0.04886
V10 0.10354 -0.05211 -0.00788
V11 0.04961 0.14008 -0.02644
V12 0.00153 0.03120 0.01402
Sn1 -0.00479 0.00651 -0.05652
Sn2 0.02188 0.06146 0.01293
Nb1 -0.06781 -0.46265 -0.00964
Nb2 -0.00733 0.02138 -0.00321
Nb3 -0.00813 -0.00914 0.00486
Nb4 0.00595 -0.00607 0.00764
O1 0.00589 -0.00568 -0.00008
O2 0.00112 -0.00199 -0.00027
O3 0.01335 -0.00601 0.00569
O4 0.00050 -0.00036 0.00144
O5 -0.00094 -0.01611 0.01109
O6 -0.00713 0.00965 -0.00693
O7 0.00684 0.00119 -0.00316
O8 -0.00253 0.01104 0.00460
O9 -0.00266 -0.00054 -0.00497
O10 0.00380 0.02095 -0.00049
O11 0.00015 0.00175 0.00290
O12 0.00215 0.00008 0.00125
O13 0.06808 0.06576 0.01932
O14 -0.02343 0.08052 0.08452
O15 0.00412 0.00008 0.00140
O16 0.00355 -0.01304 0.02707
O17 0.00342 -0.00145 0.00141
O18 0.00123 -0.00317 0.00210
O19 0.00026 -0.00158 0.00271
O20 -0.00052 0.00213 -0.00813
O21 -0.01488 0.00486 -0.00292
O22 0.00059 -0.00562 -0.00258
O23 -0.00157 0.00363 -0.00257
O24 0.00067 0.00025 0.00247
O25 0.00079 -0.00661 -0.00961
O26 0.00476 -0.01520 -0.00227
O27 -0.00454 0.01204 0.00315
O28 0.00291 -0.00159 -0.00961
O29 -0.02373 -0.00486 0.00130
O30 0.00333 -0.01512 0.00153
O31 -0.00820 -0.04360 -0.01219
O32 0.00486 -0.01415 -0.02068
O33 0.00537 -0.02005 -0.00782
O34 -0.00205 0.02258 -0.02126
O35 -0.05236 0.02286 0.00409
O36 0.01144 0.00279 -0.00187
O37 -0.03739 0.10718 -0.09130
O38 -0.00187 -0.00453 -0.00300
O39 0.00053 0.02917 -0.01778
O40 -0.00816 -0.01680 0.00192
O41 0.00226 -0.00269 -0.00352
O42 -0.00803 0.00802 0.00263

Nb1 moved by -0.00251 -0.01479 -0.00001
V1 -0.00627 0.00042 0.00681
V2 0.00512 0.00491 -0.04387
V3 -0.00468 0.01058 0.01182
V4 0.00373 -0.01547 0.00110
V5 -0.00678 -0.00106 0.00144
V6 0.00631 0.01759 -0.03947
V7 0.00251 0.00461 0.00545
V8 -0.00207 -0.02427 0.00584
V9 0.03431 -0.07216 -0.04981
V10 -0.09274 0.04777 0.00741
V11 -0.05198 -0.13180 0.02612
V12 -0.00070 -0.03263 -0.01205
Sn1 0.00589 -0.00669 0.05521
Sn2 -0.02008 -0.05975 -0.01240
Nb1 0.06216 0.45748 -0.00184
Nb2 0.00112 -0.00966 0.00426
Nb3 0.00681 -0.00198 -0.01095
Nb4 -0.00164 0.00092 -0.01184
O1 -0.00392 0.00278 0.00052
O2 -0.00164 0.00276 -0.00425
O3 -0.00557 0.00726 -0.00405
O4 0.00098 -0.00294 -0.00435
O5 -0.00136 0.01631 -0.01047
O6 0.00588 -0.00980 0.00365
O7 -0.01252 0.00138 0.00540
O8 0.00843 -0.00601 -0.00427
O9 -0.00037 0.00455 -0.00121
O10 -0.00335 -0.01311 0.00033
O11 0.00191 -0.00251 0.00164
O12 0.00181 0.00034 -0.00177
O13 -0.06750 -0.06397 -0.01628
O14 0.02432 -0.07702 -0.08734
O15 0.00109 -0.00100 -0.00101
O16 -0.00355 0.01142 -0.02710
O17 -0.00071 0.00121 0.00020
O18 -0.00124 0.00165 -0.00298
O19 0.00001 0.00020 -0.00485
O20 0.00186 -0.00217 0.00802
O21 0.00160 -0.00092 0.00371
O22 0.00409 0.00199 -0.00029
O23 -0.00275 -0.00410 0.00183
O24 -0.00280 0.00236 -0.00276
O25 0.00213 0.00701 0.01350
O26 -0.00286 0.01283 0.00162
O27 0.00026 -0.01194 -0.00102
O28 -0.00160 0.00468 0.01056
O29 0.02661 0.00316 0.00008
O30 -0.00462 0.01157 -0.00399
O31 0.01594 0.04574 0.01416
O32 -0.00281 0.01245 0.01968
O33 -0.00652 0.01840 0.00569
O34 0.00108 -0.02440 0.02342
O35 0.04699 -0.02041 -0.00301
O36 -0.00861 0.00116 0.00206
O37 0.03462 -0.11534 0.09984
O38 0.00254 0.00927 0.00264
O39 -0.00152 -0.02552 0.01866
O40 0.01026 0.01530 -0.00312
O41 -0.00492 0.00131 0.00314
O42 0.00726 -0.00469 0.00051

Nb1 moved by 0.00291 0.00334 0.01433
V1 -0.01807 -0.01794 -0.00075
V2 -0.00225 0.00756 0.14070
V3 -0.00026 -0.01031 0.02495
V4 0.00487 -0.01259 0.01659
V5 -0.01201 0.00657 0.01503
V6 -0.00037 -0.01405 0.09436
V7 0.00158 -0.00105 0.01452
V8 -0.00313 0.00344 -0.01096
V9 -0.01630 0.02447 -0.05702
V10 0.08291 -0.01745 -0.03351
V11 -0.03098 -0.05046 -0.00095
V12 -0.00259 0.02269 -0.01062
Sn1 0.00922 -0.02584 0.02590
Sn2 0.01632 0.03003 -0.01013
Nb1 -0.03490 -0.11505 -0.48332
Nb2 -0.00639 0.01176 -0.00332
Nb3 -0.00128 0.00201 0.02205
Nb4 0.00970 0.00138 0.01909
O1 0.00690 -0.00628 0.00038
O2 -0.00116 0.00506 -0.01369
O3 0.00448 0.00534 -0.00059
O4 0.00198 -0.00447 -0.01249
O5 0.00136 -0.00604 0.01335
O6 -0.00272 0.00335 0.00448
O7 0.02055 -0.00069 -0.01111
O8 0.01691 0.02149 -0.00688
O9 -0.00304 -0.00277 -0.00370
O10 0.00544 0.02296 -0.01190
O11 0.00165 0.00273 -0.00819
O12 0.00322 0.00071 -0.00251
O13 0.04695 0.03714 0.03838
O14 -0.06326 0.11930 0.24117
O15 -0.00211 0.00049 -0.00253
O16 -0.00344 0.00726 -0.01652
O17 0.00098 0.00027 -0.00222
O18 -0.00072 0.00086 0.00006
O19 -0.00233 0.00392 -0.01070
O20 -0.00287 0.01057 -0.03265
O21 -0.01858 -0.00010 -0.01179
O22 0.00467 -0.00606 -0.00804
O23 -0.00149 0.00457 -0.00633
O24 -0.00636 -0.01382 0.01145
O25 -0.00131 -0.00393 -0.00820
O26 -0.00341 0.00202 0.00255
O27 -0.02355 0.00316 -0.01196
O28 0.00583 -0.00972 -0.03470
O29 0.01906 -0.00200 0.00342
O30 0.00175 -0.00758 0.01435
O31 0.00544 0.00327 0.00876
O32 0.00159 0.00114 0.01138
O33 0.00130 0.00034 0.00136
O34 0.01042 -0.01505 -0.02020
O35 -0.02937 0.01236 0.02313
O36 -0.00205 0.00203 0.00688
O37 0.01981 -0.02136 0.05539
O38 -0.00684 -0.02603 -0.00341
O39 -0.00325 0.01051 0.04458
O40 -0.00055 -0.00014 -0.00188
O41 0.00649 -0.00422 -0.00842
O42 -0.00450 0.00424 0.00689

Nb1 moved by -0.00291 -0.00334 -0.01433
V1 0.01118 0.01170 -0.00154
V2 0.00974 -0.01313 -0.14104
V3 -0.00289 0.01090 -0.01987
V4 -0.00638 0.00731 -0.01902
V5 -0.00255 -0.00083 -0.01050
V6 0.01148 0.00688 -0.09059
V7 -0.00277 0.00811 -0.01307
V8 0.00350 -0.00402 0.01497
V9 0.01052 -0.02450 0.05505
V10 -0.07219 0.01319 0.03309
V11 0.02865 0.05936 0.00015
V12 0.00331 -0.02445 0.01283
Sn1 -0.00810 0.02617 -0.02643
Sn2 -0.01503 -0.02884 0.01026
Nb1 0.02465 0.11562 0.50336
Nb2 0.00026 -0.00028 0.00456
Nb3 -0.00037 -0.01319 -0.02810
Nb4 -0.00528 -0.00649 -0.02335
O1 -0.00493 0.00347 0.00005
O2 0.00064 -0.00433 0.00911
O3 0.00326 -0.00409 0.00216
O4 -0.00051 0.00119 0.00957
O5 -0.00358 0.00634 -0.01294
O6 0.00145 -0.00363 -0.00787
O7 -0.02603 0.00325 0.01344
O8 -0.01114 -0.01684 0.00732
O9 0.00006 0.00695 -0.00256
O10 -0.00501 -0.01498 0.01177
O11 0.00045 -0.00356 0.01272
O12 0.00075 -0.00028 0.00202
O13 -0.04988 -0.03627 -0.03710
O14 0.07158 -0.12755 -0.26524
O15 0.00731 -0.00139 0.00293
O16 0.00346 -0.00882 0.01648
O17 0.00169 -0.00054 0.00386
O18 0.00071 -0.00234 -0.00084
O19 0.00260 -0.00534 0.00857
O20 0.00423 -0.01074 0.03271
O21 0.00546 0.00395 0.01235
O22 0.00006 0.00236 0.00518
O23 -0.00283 -0.00497 0.00557
O24 0.00437 0.01654 -0.01183
O25 0.00423 0.00427 0.01226
O26 0.00542 -0.00440 -0.00317
O27 0.01947 -0.00320 0.01435
O28 -0.00446 0.01276 0.03549
O29 -0.01606 0.00031 -0.00208
O30 -0.00309 0.00413 -0.01695
O31 0.00238 -0.00097 -0.00669
O32 0.00053 -0.00287 -0.01258
O33 -0.00252 -0.00185 -0.00328
O34 -0.01206 0.01432 0.02416
O35 0.02441 -0.00983 -0.02229
O36 0.00488 0.00188 -0.00662
O37 -0.02387 0.02387 -0.05733
O38 0.00749 0.03088 0.00314
O39 0.00416 -0.01173 -0.04156
O40 0.00260 -0.00129 0.00059
O41 -0.00913 0.00278 0.00806
O42 0.00370 -0.00091 -0.00374

Nb2 moved by 0.01500 -0.00003 -0.00001
V1 0.02182 0.02882 0.01213
V2 0.00697 -0.01318 0.00374
V3 -0.00505 0.00013 0.00138
V4 0.00192 -0.00325 -0.00181
V5 -0.00863 0.00400 0.00170
V6 0.00528 -0.00540 -0.00823
V7 0.00643 0.00130 0.01383
V8 -0.01173 0.00619 0.00772
V9 -0.00501 -0.01307 0.01029
V10 -0.00094 -0.00344 0.00263
V11 0.00496 0.00614 -0.00234
V12 0.24864 0.05873 0.02255
Sn1 -0.01674 -0.04239 -0.00763
Sn2 0.00297 0.00508 -0.00990
Nb1 0.00447 -0.01101 -0.00535
Nb2 -0.53402 0.02249 0.00867
Nb3 -0.01261 0.05470 -0.05152
Nb4 0.00224 -0.00493 0.00088
O1 0.26906 -0.10331 -0.01623
O2 -0.01129 -0.00428 -0.01550
O3 0.02610 -0.01125 -0.00355
O4 0.01426 -0.00248 -0.01448
O5 -0.01858 -0.01569 0.00023
O6 0.00183 -0.01036 -0.00263
O7 0.00661 0.00196 0.00269
O8 -0.00846 0.00172 -0.00158
O9 0.05697 0.05903 0.02018
O10 0.00114 0.00741 -0.00029
O11 0.00679 -0.01353 0.00275
O12 0.00193 -0.00092 -0.00099
O13 -0.00281 -0.00052 0.00164
O14 -0.00346 0.00592 0.00347
O15 -0.00333 0.00110 0.00055
O16 -0.00001 -0.00100 -0.00061
O17 0.00072 -0.00178 -0.00003
O18 0.00075 -0.00223 -0.00557
O19 0.00284 0.00023 0.00223
O20 -0.00005 0.00074 -0.00185
O21 -0.00933 0.00218 0.00103
O22 0.00232 -0.00290 -0.00089
O23 -0.00211 0.00295 -0.00335
O24 0.00402 0.00580 0.00091
O25 0.00117 0.00017 0.00191
O26 0.00660 -0.00068 0.00356
O27 -0.01253 -0.01013 -0.00040
O28 -0.00072 0.00544 0.01740
O29 -0.00027 -0.00073 0.00009
O30 0.03311 -0.00866 0.02313
O31 -0.00021 0.00075 0.00050
O32 -0.02022 0.00013 0.00952
O33 0.00012 -0.00133 -0.00313
O34 -0.00091 0.00013 0.00136
O35 -0.00088 0.00012 -0.00086
O36 0.00721 0.00447 0.00128
O37 -0.00289 0.00203 0.00031
O38 -0.01442 0.01227 -0.00797
O39 0.00141 0.00525 -0.00083
O40 -0.04433 -0.02036 -0.01399
O41 0.00098 -0.00043 0.00024
O42 -0.00016 0.00187 0.00098

Nb2 moved by -0.01500 0.00003 0.00001
V1 -0.02838 -0.03531 -0.01443
V2 0.00002 0.00761 -0.00405
V3 0.00169 0.00084 0.00386
V4 -0.00342 -0.00218 -0.00068
V5 -0.00583 0.00166 0.00274
V6 0.00633 -0.00193 0.01079
V7 -0.00761 0.00583 -0.01279
V8 0.01234 -0.00729 -0.00406
V9 -0.00094 0.01308 -0.01194
V10 0.01171 -0.00080 -0.00303
V11 -0.00774 0.00252 0.00181
V12 -0.24608 -0.06014 -0.02043
Sn1 0.01739 0.04109 0.00724
Sn2 -0.00177 -0.00426 0.01036
Nb1 -0.00397 -0.00094 0.00100
Nb2 0.56188 -0.02385 -0.00775
Nb3 0.01151 -0.06543 0.04523
Nb4 0.00204 -0.00011 -0.00530
O1 -0.30141 0.11107 0.01767
O2 0.01089 0.00518 0.01123
O3 -0.01922 0.01285 0.00518
O4 -0.01318 -0.00073 0.01201
O5 0.01648 0.01588 0.00027
O6 -0.00313 0.01011 -0.00050
O7 -0.01241 0.00023 -0.00012
O8 0.01412 0.00306 0.00187
O9 -0.06136 -0.05229 -0.02638
O10 -0.00072 0.00042 0.00024
O11 -0.00480 0.01269 0.00186
O12 0.00198 0.00134 0.00049
O13 -0.00235 0.00127 0.00054
O14 0.00309 -0.00214 -0.00280
O15 0.00858 -0.00202 -0.00009
O16 -0.00001 -0.00058 0.00038
O17 0.00192 0.00154 0.00169
O18 -0.00077 0.00081 0.00496
O19 -0.00246 -0.00164 -0.00417
O20 0.00145 -0.00090 0.00207
O21 -0.00390 0.00177 -0.00015
O22 0.00239 -0.00069 -0.00191
O23 -0.00220 -0.00346 0.00270
O24 -0.00597 -0.00297 -0.00146
O25 0.00179 0.00025 0.00222
O26 -0.00477 -0.00160 -0.00428
O27 0.00840 0.00997 0.00259
O28 0.00202 -0.00240 -0.01644
O29 0.00366 -0.00100 0.00129
O30 -0.03581 0.00588 -0.02581
O31 0.00814 0.00170 0.00157
O32 0.02188 -0.00196 -0.01025
O33 -0.00135 -0.00013 0.00128
O34 0.00005 -0.00212 0.00050
O35 -0.00408 0.00261 0.00199
O36 -0.00456 -0.00065 -0.00105
O37 -0.00141 0.00259 -0.00199
O38 0.01523 -0.00681 0.00739
O39 -0.00084 -0.00592 0.00353
O40 0.04980 0.01799 0.01181
O41 -0.00373 -0.00097 -0.00055
O42 -0.00062 0.00141 0.00199

Nb2 moved by 0.00251 0.01479 0.00001
V1 0.07725 0.05530 0.02077
V2 -0.00824 0.00922 -0.00133
V3 0.00084 -0.01528 0.00772
V4 -0.00222 0.00639 -0.00012
V5 -0.00931 0.00676 -0.00367
V6 0.00427 -0.00559 -0.02605
V7 0.00112 -0.00279 0.01080
V8 0.00162 -0.01858 -0.00222
V9 -0.01303 0.01382 -0.02859
V10 0.00599 0.02178 0.00496
V11 -0.00185 -0.00129 -0.00032
V12 -0.00335 -0.04083 0.00224
Sn1 -0.06138 0.06065 0.02096
Sn2 0.00617 0.00418 -0.00958
Nb1 0.00098 0.00863 -0.00013
Nb2 -0.07912 -0.46822 0.03989
Nb3 -0.00239 0.14229 -0.10434
Nb4 0.00232 -0.00390 -0.00484
O1 -0.01827 0.03307 -0.00195
O2 -0.00765 0.00670 -0.01341
O3 -0.00055 0.03044 -0.00095
O4 0.00028 0.01350 0.02095
O5 -0.01049 0.00839 0.00191
O6 0.00331 -0.02939 0.00206
O7 0.02244 -0.00647 0.00375
O8 -0.01510 -0.01011 -0.00449
O9 0.11185 0.18081 0.03536
O10 0.00209 0.01126 -0.00026
O11 0.01336 -0.03739 0.00426
O12 0.00319 0.00039 -0.00125
O13 -0.00218 -0.00416 0.00115
O14 0.00027 -0.00246 -0.00805
O15 -0.00075 0.00146 -0.00051
O16 -0.00076 0.00033 0.00215
O17 0.00197 -0.00198 0.00076
O18 0.00002 0.00115 0.00241
O19 0.00347 -0.00175 -0.01606
O20 0.00108 -0.00433 0.00740
O21 -0.00945 0.00211 0.00286
O22 0.00241 -0.00507 0.00003
O23 -0.00071 0.00629 -0.00166
O24 -0.00167 -0.00384 -0.01092
O25 0.00184 -0.00242 0.00397
O26 0.00005 0.00182 0.00170
O27 -0.02422 -0.03172 -0.00382
O28 -0.00405 0.00868 0.03839
O29 0.00318 0.00110 0.00139
O30 -0.00237 0.02847 -0.03347
O31 0.00724 0.00335 0.00371
O32 -0.00201 0.00542 0.00306
O33 -0.00114 0.00065 0.00427
O34 0.00199 -0.00730 0.00969
O35 -0.00506 -0.00312 -0.00285
O36 -0.00108 -0.00418 0.00497
O37 -0.00177 0.00372 -0.00104
O38 -0.00264 0.01191 -0.00299
O39 0.00805 -0.01179 0.01403
O40 0.00352 0.03572 0.00449
O41 0.00126 -0.00191 0.00182
O42 -0.00063 0.00012 0.00095

Nb2 moved by -0.00251 -0.01479 -0.00001
V1 -0.08546 -0.06203 -0.02330
V2 0.01546 -0.01517 0.00115
V3 -0.00405 0.01633 -0.00268
V4 0.00079 -0.01184 -0.00242
V5 -0.00520 -0.00106 0.00800
V6 0.00736 -0.00173 0.02855
V7 -0.00231 0.00993 -0.00945
V8 -0.00118 0.01735 0.00577
V9 0.00734 -0.01356 0.02694
V10 0.00478 -0.02585 -0.00504
V11 -0.00094 0.00990 -0.00028
V12 0.00604 0.03966 0.00051
Sn1 0.06454 -0.06193 -0.02165
Sn2 -0.00502 -0.00313 0.00988
Nb1 -0.00034 -0.02074 -0.00426
Nb2 0.06133 0.46422 -0.03406
Nb3 0.00109 -0.15209 0.09738
Nb4 0.00194 -0.00119 0.00053
O1 0.02175 -0.03559 0.00218
O2 0.00725 -0.00613 0.00883
O3 0.00551 -0.03795 0.00062
O4 0.00127 -0.01644 -0.02288
O5 0.00829 -0.00861 -0.00140
O6 -0.00445 0.02912 -0.00524
O7 -0.02796 0.00884 -0.00124
O8 0.02092 0.01478 0.00477
O9 -0.10426 -0.15520 -0.04337
O10 -0.00169 -0.00346 0.00026
O11 -0.01118 0.03668 0.00041
O12 0.00073 -0.00001 0.00075
O13 -0.00294 0.00487 0.00103
O14 -0.00072 0.00637 0.00879
O15 0.00596 -0.00239 0.00093
O16 0.00072 -0.00190 -0.00225
O17 0.00067 0.00169 0.00088
O18 -0.00001 -0.00257 -0.00308
O19 -0.00325 0.00025 0.01428
O20 0.00030 0.00419 -0.00723
O21 -0.00381 0.00184 -0.00197
O22 0.00228 0.00144 -0.00280
O23 -0.00359 -0.00669 0.00093
O24 -0.00012 0.00663 0.01010
O25 0.00112 0.00283 0.00017
O26 0.00189 -0.00408 -0.00222
O27 0.02013 0.03181 0.00607
O28 0.00537 -0.00567 -0.03730
O29 0.00030 -0.00278 0.00003
O30 0.00129 -0.03063 0.03076
O31 0.00070 -0.00091 -0.00160
O32 0.00386 -0.00745 -0.00430
O33 -0.00009 -0.00215 -0.00618
O34 -0.00289 0.00535 -0.00783
O35 0.00003 0.00583 0.00391
O36 0.00370 0.00787 -0.00483
O37 -0.00253 0.00097 -0.00065
O38 0.00329 -0.00629 0.00237
O39 -0.00774 0.01109 -0.01143
O40 -0.00218 -0.03623 -0.00568
O41 -0.00397 0.00051 -0.00212
O42 -0.00014 0.00312 0.00191

Nb2 moved by 0.00291 0.00334 0.01433
V1 0.02724 0.02419 -0.00556
V2 0.00669 -0.00398 -0.00648
V3 -0.01817 0.05281 0.10929
V4 -0.00638 0.00567 0.01381
V5 -0.00167 0.01491 0.01839
V6 -0.00342 -0.02262 0.01565
V7 0.00508 -0.00146 0.02167
V8 -0.01792 0.03858 0.08164
V9 0.02235 -0.07537 0.04884
V10 0.00971 0.01252 -0.00356
V11 0.01270 0.00870 0.01642
V12 0.03436 -0.00203 -0.01973
Sn1 -0.02676 0.02120 -0.02239
Sn2 -0.01008 -0.00575 0.00049
Nb1 0.00383 -0.00752 -0.00598
Nb2 -0.09918 -0.05721 -0.38228
Nb3 -0.00288 0.01309 -0.03381
Nb4 0.00091 -0.00668 0.01411
O1 0.03254 -0.00891 0.02109
O2 -0.00783 0.00117 -0.00335
O3 0.01184 0.03271 0.02468
O4 0.01948 -0.03591 -0.02962
O5 -0.00429 -0.00307 0.01106
O6 0.00064 -0.01085 0.01239
O7 -0.00187 0.00235 0.00403
O8 -0.00284 -0.00163 0.00177
O9 0.02004 0.02930 0.02270
O10 0.00668 0.03298 -0.01434
O11 0.00292 -0.01045 0.00222
O12 -0.02398 -0.01728 -0.01148
O13 -0.00047 0.00046 0.00097
O14 -0.00179 0.00407 0.00912
O15 0.01185 -0.00158 -0.00392
O16 0.00207 -0.00361 -0.02669
O17 0.00189 -0.00187 -0.00314
O18 0.00279 -0.01214 -0.03113
O19 0.01168 -0.01803 -0.00413
O20 0.00138 -0.00128 -0.00110
O21 -0.00302 0.00249 -0.00154
O22 0.00106 -0.00344 -0.00462
O23 -0.00280 0.00851 -0.00747
O24 -0.00315 -0.02086 -0.00440
O25 0.00232 0.00001 -0.00843
O26 0.01232 -0.00181 -0.00485
O27 -0.00671 -0.00854 0.00281
O28 0.00019 0.00605 0.00767
O29 -0.01253 -0.00210 -0.00491
O30 0.03386 -0.02476 0.20025
O31 -0.00956 -0.00052 -0.00409
O32 -0.00710 0.00453 0.01294
O33 -0.00201 0.00161 -0.02159
O34 -0.00773 0.01446 -0.01915
O35 -0.00720 0.00128 0.00023
O36 0.01724 0.01668 -0.00095
O37 -0.00274 0.00010 -0.00088
O38 -0.00337 0.00448 0.00093
O39 -0.00219 0.00581 0.01391
O40 -0.01417 0.01319 0.01721
O41 -0.00304 -0.00153 -0.00220
O42 0.00113 -0.00112 -0.01252

Nb2 moved by -0.00291 -0.00334 -0.01433
V1 -0.03453 -0.03061 0.00353
V2 0.00073 -0.00204 0.00647
V3 0.01571 -0.05352 -0.10703
V4 0.00497 -0.01131 -0.01623
V5 -0.01288 -0.00949 -0.01386
V6 0.01525 0.01573 -0.01294
V7 -0.00635 0.00854 -0.02015
V8 0.01803 -0.03922 -0.07716
V9 -0.02788 0.07475 -0.05011
V10 0.00127 -0.01648 0.00285
V11 -0.01520 0.00004 -0.01721
V12 -0.03214 0.00084 0.02262
Sn1 0.02826 -0.02152 0.02253
Sn2 0.01120 0.00661 -0.00038
Nb1 -0.00326 -0.00445 0.00115
Nb2 0.08771 0.07678 0.36348
Nb3 0.00171 -0.02571 0.02914
Nb4 0.00334 0.00173 -0.01838
O1 -0.02926 0.00554 -0.01966
O2 0.00734 -0.00047 -0.00154
O3 -0.00423 -0.03262 -0.02235
O4 -0.01827 0.03350 0.02326
O5 0.00211 0.00304 -0.01059
O6 -0.00196 0.01063 -0.01538
O7 -0.00425 0.00025 -0.00169
O8 0.00872 0.00639 -0.00151
O9 -0.02290 -0.02444 -0.02912
O10 -0.00644 -0.02575 0.01462
O11 -0.00086 0.00992 0.00223
O12 0.02827 0.01798 0.01115
O13 -0.00465 0.00027 0.00127
O14 0.00134 -0.00015 -0.00819
O15 -0.00690 0.00071 0.00437
O16 -0.00216 0.00212 0.02667
O17 0.00079 0.00167 0.00476
O18 -0.00276 0.01068 0.03051
O19 -0.01161 0.01692 0.00189
O20 -0.00002 0.00122 0.00103
O21 -0.01029 0.00144 0.00239
O22 0.00365 -0.00010 0.00181
O23 -0.00145 -0.00904 0.00678
O24 0.00129 0.02309 0.00383
O25 0.00063 0.00044 0.01256
O26 -0.01026 -0.00047 0.00429
O27 0.00278 0.00870 -0.00070
O28 0.00118 -0.00309 -0.00718
O29 0.01575 0.00035 0.00622
O30 -0.03184 0.01581 -0.18173
O31 0.01739 0.00308 0.00620
O32 0.00871 -0.00657 -0.01394
O33 0.00076 -0.00302 0.01968
O34 0.00685 -0.01645 0.02117
O35 0.00211 0.00151 0.00098
O36 -0.01460 -0.01277 0.00113
O37 -0.00161 0.00436 -0.00066
O38 0.00425 0.00100 -0.00149
O39 0.00263 -0.00654 -0.01095
O40 0.01540 -0.01433 -0.01782
O41 0.00032 0.00015 0.00184
O42 -0.00191 0.00438 0.01548

Nb3 moved by 0.01500 -0.00003 -0.00001
V1 0.00699 -0.04309 -0.01503
V2 0.22931 -0.03138 -0.01738
V3 -0.00535 0.00146 0.00200
V4 0.00667 -0.00731 -0.00585
V5 -0.01501 -0.00238 0.02311
V6 -0.00070 -0.00411 -0.03200
V7 0.00248 0.00357 0.00347
V8 -0.00126 0.00281 0.00102
V9 -0.00800 0.00436 0.00334
V10 -0.00544 0.00414 -0.02319
V11 -0.00107 0.00444 -0.00195
V12 0.00510 0.00442 -0.00361
Sn1 0.03022 0.06483 0.01043
Sn2 0.00097 0.00052 -0.00149
Nb1 0.00588 -0.01440 -0.00161
Nb2 -0.01461 0.00653 0.00047
Nb3 -0.36851 -0.00525 0.02817
Nb4 0.00837 0.00066 0.00368
O1 0.00500 -0.00563 0.00078
O2 -0.00051 0.00250 -0.00508
O3 0.01607 -0.00189 0.00163
O4 0.00213 -0.00259 -0.00308
O5 -0.00127 0.00188 0.00244
O6 0.01614 -0.00552 0.00257
O7 -0.05654 0.02958 0.01325
O8 -0.02675 0.00382 0.00134
O9 0.01163 0.00834 -0.00630
O10 0.00220 0.00966 0.00037
O11 0.03348 -0.03987 0.02262
O12 0.00648 0.00303 0.00030
O13 -0.00510 0.00097 0.00217
O14 -0.01433 0.00828 0.00873
O15 -0.00167 0.00040 0.00016
O16 -0.00074 0.00033 0.00125
O17 -0.00069 0.00086 -0.00026
O18 0.00005 -0.00086 -0.00007
O19 -0.00051 -0.01109 0.01165
O20 -0.01473 0.00961 -0.01130
O21 -0.01468 0.00230 0.00366
O22 0.00904 -0.00574 -0.00240
O23 -0.00357 -0.00278 -0.00211
O24 -0.00131 -0.00382 0.00135
O25 0.00122 0.00002 0.00157
O26 0.00084 -0.00145 -0.00001
O27 0.13443 0.06559 0.02897
O28 0.03809 -0.02893 -0.04715
O29 0.00228 -0.00104 0.00085
O30 -0.00007 -0.00147 -0.00416
O31 0.00261 0.00029 0.00093
O32 -0.00002 -0.00042 0.00136
O33 -0.00031 -0.00165 -0.00378
O34 0.00082 -0.00299 0.00641
O35 0.00810 -0.00022 -0.00087
O36 0.00542 0.00399 0.00140
O37 -0.00212 0.00264 -0.00038
O38 -0.02407 -0.01955 0.00646
O39 -0.00288 -0.00358 -0.01179
O40 -0.00335 -0.00231 -0.00108
O41 0.00425 -0.00351 -0.00120
O42 -0.00115 0.00306 0.00518

Nb3 moved by -0.01500 0.00003 0.00001
V1 -0.01358 0.03729 0.01259
V2 -0.22599 0.02648 0.01753
V3 0.00205 -0.00032 0.00299
V4 -0.00828 0.00218 0.00316
V5 0.00072 0.00803 -0.01863
V6 0.01241 -0.00300 0.03642
V7 -0.00371 0.00357 -0.00215
V8 0.00159 -0.00360 0.00301
V9 0.00226 -0.00468 -0.00481
V10 0.01621 -0.00861 0.02313
V11 -0.00168 0.00420 0.00159
V12 -0.00430 -0.00662 0.00686
Sn1 -0.02871 -0.06402 -0.01057
Sn2 0.00025 0.00043 0.00188
Nb1 -0.00547 0.00267 -0.00229
Nb2 0.00972 0.00652 0.00041
Nb3 0.35486 -0.01619 -0.03633
Nb4 -0.00418 -0.00589 -0.00841
O1 -0.00381 0.00294 -0.00044
O2 -0.00002 -0.00179 0.00064
O3 -0.00842 0.00292 -0.00007
O4 -0.00066 -0.00078 0.00008
O5 -0.00100 -0.00158 -0.00207
O6 -0.01696 0.00512 -0.00595
O7 0.04712 -0.02925 -0.01165
O8 0.03265 0.00063 -0.00111
O9 -0.01429 -0.00412 -0.00028
O10 -0.00187 -0.00222 -0.00042
O11 -0.03033 0.03997 -0.01817
O12 -0.00258 -0.00260 -0.00084
O13 -0.00003 -0.00025 -0.00008
O14 0.01410 -0.00466 -0.00856
O15 0.00702 -0.00136 0.00026
O16 0.00073 -0.00196 -0.00152
O17 0.00331 -0.00119 0.00196
O18 -0.00004 -0.00064 -0.00077
O19 0.00088 0.00949 -0.01373
O20 0.01638 -0.01000 0.01210
O21 0.00187 0.00161 -0.00304
O22 -0.00428 0.00225 -0.00036
O23 -0.00071 0.00237 0.00152
O24 -0.00054 0.00681 -0.00176
O25 0.00171 0.00047 0.00258
O26 0.00110 -0.00083 -0.00060
O27 -0.12206 -0.05751 -0.02377
O28 -0.03717 0.03209 0.04726
O29 0.00111 -0.00070 0.00049
O30 -0.00128 -0.00203 0.00188
O31 0.00532 0.00221 0.00112
O32 0.00221 -0.00175 -0.00289
O33 -0.00094 0.00023 0.00174
O34 -0.00172 0.00113 -0.00488
O35 -0.01299 0.00297 0.00188
O36 -0.00269 -0.00009 -0.00120
O37 -0.00219 0.00199 -0.00136
O38 0.02479 0.02585 -0.00736
O39 0.00339 0.00269 0.01464
O40 0.00564 0.00080 -0.00023
O41 -0.00735 0.00221 0.00082
O42 0.00040 0.00021 -0.00228

Nb3 moved by 0.00251 0.01479 0.00001
V1 -0.04708 0.07305 0.05065
V2 0.10003 -0.05593 -0.00874
V3 -0.00124 0.03594 0.01298
V4 0.00408 -0.00681 -0.00728
V5 -0.00890 0.00890 -0.06484
V6 0.00442 -0.01098 0.06268
V7 -0.00267 0.01574 -0.00545
V8 0.00168 -0.00439 -0.00700
V9 -0.00330 0.00930 -0.00221
V10 0.00733 -0.02461 0.04023
V11 -0.00359 0.00546 -0.00581
V12 0.00572 0.02553 -0.00518
Sn1 0.02613 0.05910 0.01214
Sn2 0.00096 0.00346 0.00161
Nb1 0.00395 -0.01146 0.00613
Nb2 0.05448 0.14249 -0.02331
Nb3 -0.05981 -0.46913 -0.00826
Nb4 -0.00439 -0.00554 0.00616
O1 -0.02824 -0.00522 0.00098
O2 0.00417 -0.01185 0.00400
O3 -0.01057 -0.04242 -0.01285
O4 0.00398 -0.01746 -0.02272
O5 0.00572 -0.01971 -0.00697
O6 -0.00135 0.02279 -0.02678
O7 -0.05394 0.02359 0.00621
O8 0.01281 0.00509 -0.00147
O9 -0.04590 0.08392 -0.09889
O10 -0.00271 -0.00752 -0.00291
O11 -0.00924 0.04927 -0.02169
O12 -0.00710 -0.01148 -0.00011
O13 0.00153 -0.00067 -0.00254
O14 -0.00721 0.00895 0.00439
O15 0.00603 -0.00382 0.00004
O16 0.00153 -0.00451 0.00149
O17 0.00914 -0.00373 0.00426
O18 -0.00001 -0.00068 0.00082
O19 0.00133 -0.01711 0.00965
O20 -0.00656 0.01181 -0.00691
O21 0.00576 0.00172 -0.00559
O22 -0.00970 0.00910 0.00629
O23 -0.00363 -0.00459 -0.00117
O24 0.00177 0.01670 0.00106
O25 0.00037 0.00363 0.00230
O26 0.00187 -0.00091 0.00124
O27 0.08225 0.06622 0.02262
O28 -0.02586 0.08218 0.08487
O29 0.00215 -0.00083 0.00158
O30 0.00121 -0.01241 0.02513
O31 0.00457 -0.00094 0.00177
O32 0.00286 -0.00323 0.00347
O33 0.00220 -0.00439 0.01050
O34 -0.00171 0.00365 -0.01006
O35 -0.01144 0.00487 -0.00195
O36 -0.00243 -0.00276 -0.00201
O37 -0.00190 0.00487 -0.00254
O38 0.00271 0.00181 0.00287
O39 -0.00132 -0.00498 -0.00967
O40 0.00361 -0.01798 -0.00301
O41 -0.00626 0.01035 -0.00170
O42 0.00163 -0.00140 -0.00852

Nb3 moved by -0.00251 -0.01479 -0.00001
V1 0.03908 -0.07821 -0.05245
V2 -0.09315 0.05030 0.00854
V3 -0.00189 -0.03501 -0.00853
V4 -0.00555 0.00124 0.00473
V5 -0.00578 -0.00323 0.06880
V6 0.00729 0.00403 -0.05859
V7 0.00141 -0.00849 0.00669
V8 -0.00139 0.00363 0.01114
V9 -0.00232 -0.00972 0.00081
V10 0.00340 0.02017 -0.04004
V11 0.00092 0.00326 0.00540
V12 -0.00489 -0.02698 0.00778
Sn1 -0.02432 -0.05860 -0.01222
Sn2 0.00022 -0.00258 -0.00112
Nb1 -0.00342 -0.00051 -0.01051
Nb2 -0.06045 -0.13163 0.02477
Nb3 0.05216 0.46181 -0.00206
Nb4 0.00853 0.00050 -0.01049
O1 0.02995 0.00240 -0.00055
O2 -0.00460 0.01241 -0.00834
O3 0.01819 0.04347 0.01436
O4 -0.00258 0.01454 0.02019
O5 -0.00786 0.01982 0.00722
O6 0.00021 -0.02322 0.02363
O7 0.04824 -0.02125 -0.00394
O8 -0.00688 -0.00036 0.00175
O9 0.04474 -0.08974 0.10181
O10 0.00296 0.01475 0.00300
O11 0.00894 -0.04458 0.02287
O12 0.01107 0.01190 -0.00031
O13 -0.00660 0.00146 0.00466
O14 0.00683 -0.00510 -0.00354
O15 -0.00075 0.00287 0.00039
O16 -0.00159 0.00295 -0.00173
O17 -0.00645 0.00350 -0.00256
O18 0.00003 -0.00083 -0.00168
O19 -0.00110 0.01562 -0.01163
O20 0.00796 -0.01186 0.00706
O21 -0.01866 0.00221 0.00630
O22 0.01454 -0.01260 -0.00910
O23 -0.00069 0.00400 0.00052
O24 -0.00358 -0.01378 -0.00158
O25 0.00258 -0.00313 0.00177
O26 0.00009 -0.00138 -0.00187
O27 -0.08045 -0.06541 -0.01948
O28 0.02878 -0.07995 -0.08817
O29 0.00117 -0.00091 -0.00025
O30 -0.00257 0.00900 -0.02760
O31 0.00333 0.00341 0.00028
O32 -0.00073 0.00111 -0.00487
O33 -0.00343 0.00297 -0.01254
O34 0.00077 -0.00546 0.01161
O35 0.00644 -0.00215 0.00301
O36 0.00515 0.00666 0.00215
O37 -0.00244 -0.00035 0.00088
O38 -0.00211 0.00333 -0.00326
O39 0.00177 0.00421 0.01244
O40 -0.00156 0.01650 0.00170
O41 0.00336 -0.01166 0.00138
O42 -0.00237 0.00465 0.01131

Nb3 moved by 0.00291 0.00334 0.01433
V1 -0.01728 0.02045 -0.06535
V2 0.08263 -0.01882 -0.03470
V3 -0.00820 0.02343 -0.01340
V4 -0.00471 -0.01212 -0.00110
V5 0.00634 -0.02214 0.03316
V6 0.00197 0.01330 0.14707
V7 -0.00220 0.00961 -0.00477
V8 0.00132 -0.01321 0.02556
V9 0.00678 -0.00737 0.02013
V10 0.00159 -0.01509 0.09457
V11 0.00068 -0.00033 0.01303
V12 -0.00398 0.00155 -0.01182
Sn1 0.01936 0.03255 -0.00870
Sn2 -0.00144 0.00378 0.01232
Nb1 0.00851 -0.00199 0.02193
Nb2 -0.03834 -0.05315 -0.00600
Nb3 -0.04438 -0.11125 -0.47602
Nb4 0.00262 0.00717 0.01963
O1 0.02186 -0.00337 0.00402
O2 0.00218 -0.00550 0.01433
O3 0.00827 0.00192 0.01036
O4 0.00086 0.00126 0.01447
O5 0.00041 0.00132 0.00356
O6 0.00943 -0.01093 -0.02351
O7 -0.03639 0.01185 0.02267
O8 -0.00290 0.00221 0.00791
O9 0.02637 -0.03145 0.06705
O10 -0.00770 -0.02863 -0.00167
O11 0.00023 0.00124 0.04512
O12 0.00276 0.00424 -0.00031
O13 0.00555 -0.00394 -0.00857
O14 -0.00442 0.00414 0.00433
O15 0.00781 -0.00380 0.00037
O16 -0.00069 0.00116 -0.00963
O17 -0.00208 0.00415 -0.00077
O18 0.00096 -0.00293 -0.01010
O19 0.00361 -0.00853 0.01274
O20 -0.00188 0.00432 0.00730
O21 0.01935 -0.00043 -0.01254
O22 0.00205 0.01145 -0.00792
O23 -0.00367 -0.00756 0.00072
O24 0.00471 0.02086 -0.01355
O25 0.00154 0.00410 -0.00532
O26 0.00206 0.00070 -0.00293
O27 0.05761 0.03930 0.03954
O28 -0.06514 0.13075 0.21653
O29 -0.00211 0.00000 -0.00229
O30 -0.00302 0.00544 -0.01892
O31 0.00271 0.00160 -0.00217
O32 -0.00038 0.00072 -0.00059
O33 -0.00438 0.00459 -0.01489
O34 -0.00487 0.00984 -0.03526
O35 -0.01656 0.00032 -0.01070
O36 -0.00352 -0.00294 -0.00797
O37 -0.00162 0.00768 -0.00760
O38 -0.00516 -0.01238 0.01192
O39 -0.00233 -0.00407 -0.00943
O40 -0.00368 0.00377 0.00298
O41 -0.02370 0.00018 -0.01240
O42 0.00458 -0.00897 -0.03249

Nb3 moved by -0.00291 -0.00334 -0.01433
V1 0.01019 -0.02650 0.06227
V2 -0.07529 0.01318 0.03449
V3 0.00507 -0.02273 0.01808
V4 0.00327 0.00673 -0.00124
V5 -0.02103 0.02831 -0.02863
V6 0.00970 -0.02037 -0.14461
V7 0.00100 -0.00256 0.00625
V8 -0.00106 0.01242 -0.02144
V9 -0.01236 0.00704 -0.02162
V10 0.00874 0.01088 -0.09366
V11 -0.00333 0.00899 -0.01348
V12 0.00474 -0.00310 0.01438
Sn1 -0.01800 -0.03248 0.00824
Sn2 0.00258 -0.00281 -0.01203
Nb1 -0.00785 -0.00995 -0.02641
Nb2 0.03226 0.06443 0.00709
Nb3 0.03206 0.11394 0.49211
Nb4 0.00112 -0.01234 -0.02384
O1 -0.02011 0.00059 -0.00362
O2 -0.00268 0.00619 -0.01886
O3 -0.00057 -0.00077 -0.00876
O4 0.00061 -0.00419 -0.01716
O5 -0.00264 -0.00104 -0.00305
O6 -0.01150 0.01186 0.02268
O7 0.03063 -0.00947 -0.02053
O8 0.00876 0.00249 -0.00756
O9 -0.02892 0.03299 -0.07370
O10 0.00794 0.03599 0.00181
O11 0.00214 -0.00203 -0.04086
O12 0.00115 -0.00385 -0.00021
O13 -0.01060 0.00465 0.01072
O14 0.00398 -0.00026 -0.00339
O15 -0.00258 0.00290 0.00004
O16 0.00063 -0.00274 0.00934
O17 0.00476 -0.00441 0.00239
O18 -0.00095 0.00144 0.00922
O19 -0.00331 0.00714 -0.01494
O20 0.00326 -0.00447 -0.00738
O21 -0.03208 0.00435 0.01334
O22 0.00270 -0.01522 0.00523
O23 -0.00060 0.00718 -0.00147
O24 -0.00654 -0.01785 0.01305
O25 0.00145 -0.00368 0.00937
O26 -0.00007 -0.00296 0.00234
O27 -0.05897 -0.03902 -0.03830
O28 0.07494 -0.14072 -0.23805
O29 0.00540 -0.00172 0.00363
O30 0.00170 -0.00880 0.01643
O31 0.00515 0.00086 0.00426
O32 0.00248 -0.00279 -0.00071
O33 0.00315 -0.00604 0.01286
O34 0.00394 -0.01176 0.03697
O35 0.01170 0.00235 0.01158
O36 0.00627 0.00677 0.00812
O37 -0.00272 -0.00312 0.00594
O38 0.00582 0.01751 -0.01234
O39 0.00276 0.00323 0.01239
O40 0.00578 -0.00525 -0.00427
O41 0.02111 -0.00152 0.01237
O42 -0.00526 0.01217 0.03512

Nb4 moved by 0.01500 -0.00003 -0.00001
V1 -0.00791 0.00008 0.00126
V2 -0.00820 0.00190 -0.02237
V3 0.00714 0.00754 -0.00040
V4 0.00618 -0.03677 -0.01229
V5 0.02598 0.06511 0.01072
V6 0.22499 -0.03154 -0.01401
V7 -0.01153 0.00476 -0.00234
V8 -0.00426 0.00120 0.00212
V9 0.00698 -0.00281 -0.00626
V10 -0.00096 -0.00306 -0.02840
V11 0.00176 0.00427 0.00079
V12 -0.00079 0.00256 -0.00057
Sn1 0.00130 -0.00022 -0.00140
Sn2 -0.00295 -0.00471 0.01598
Nb1 0.00658 -0.00328 0.00339
Nb2 -0.00300 0.00590 -0.00068
Nb3 0.00563 -0.01305 -0.00147
Nb4 -0.37162 -0.01768 0.03561
O1 0.00231 -0.00173 0.00044
O2 0.00048 0.00069 -0.00288
O3 0.00285 -0.00018 0.00076
O4 0.00005 -0.00204 -0.00070
O5 -0.00028 -0.00085 -0.00027
O6 0.00054 -0.00203 0.00380
O7 0.00758 -0.00082 -0.00168
O8 0.00629 0.00448 0.00169
O9 -0.00153 0.00240 -0.00286
O10 -0.02423 -0.01875 0.00614
O11 -0.00046 -0.00121 -0.00645
O12 -0.00496 -0.01231 -0.00300
O13 0.00227 -0.00352 -0.00048
O14 -0.00102 0.00320 0.00350
O15 0.00523 -0.00387 0.00095
O16 -0.00160 -0.00005 -0.00149
O17 0.01252 0.00322 0.00238
O18 0.00144 -0.00175 -0.00248
O19 -0.00140 0.00059 0.00076
O20 0.01723 -0.00634 0.00136
O21 -0.06156 0.02680 0.01038
O22 -0.02587 0.00287 0.00074
O23 0.02051 0.00582 -0.00158
O24 0.00103 0.00684 0.00008
O25 0.03418 -0.03305 0.02241
O26 0.00525 0.00284 -0.00042
O27 -0.00407 0.00067 0.00178
O28 -0.01338 0.00909 0.01048
O29 -0.00190 0.00004 0.00073
O30 -0.00132 -0.00129 -0.00011
O31 0.00139 0.00296 0.00062
O32 0.00103 -0.00114 -0.00029
O33 -0.00023 -0.00752 0.00674
O34 -0.01584 0.00950 -0.01139
O35 -0.00939 0.00170 0.00301
O36 0.00187 -0.00149 0.00112
O37 -0.00368 0.00001 -0.00231
O38 0.00005 -0.00178 0.00215
O39 -0.00057 -0.00009 0.00139
O40 0.00046 -0.00106 -0.00047
O41 0.13240 0.06412 0.02300
O42 0.04095 -0.02513 -0.04729

Nb4 moved by -0.01500 0.00003 0.00001
V1 0.00080 -0.00620 -0.00363
V2 0.01567 -0.00782 0.02251
V3 -0.01025 -0.00749 0.00607
V4 -0.00744 0.03182 0.00981
V5 -0.04051 -0.05895 -0.00617
V6 -0.21751 0.02506 0.01675
V7 0.01152 0.00399 0.00342
V8 0.00441 -0.00154 0.00190
V9 -0.01293 0.00265 0.00440
V10 0.01179 -0.00118 0.02967
V11 -0.00448 0.00441 -0.00132
V12 0.00155 -0.00430 0.00315
Sn1 -0.00003 0.00013 0.00119
Sn2 0.00429 0.00561 -0.01578
Nb1 -0.00616 -0.00880 -0.00837
Nb2 -0.00321 0.00554 0.00199
Nb3 -0.00686 0.00217 -0.00399
Nb4 0.36417 0.00191 -0.04215
O1 -0.00031 -0.00110 -0.00003
O2 -0.00097 -0.00017 -0.00128
O3 0.00490 0.00145 0.00080
O4 0.00147 -0.00128 -0.00237
O5 -0.00195 0.00116 0.00070
O6 -0.00178 0.00178 -0.00724
O7 -0.01344 0.00341 0.00394
O8 -0.00050 0.00018 -0.00142
O9 -0.00148 0.00186 -0.00349
O10 0.02455 0.02767 -0.00658
O11 0.00256 0.00025 0.01095
O12 0.00917 0.01273 0.00248
O13 -0.00773 0.00441 0.00263
O14 0.00062 0.00063 -0.00280
O15 -0.00071 0.00303 -0.00057
O16 0.00151 -0.00147 0.00127
O17 -0.00991 -0.00369 -0.00080
O18 -0.00141 0.00014 0.00149
O19 0.00160 -0.00202 -0.00293
O20 -0.01542 0.00606 -0.00136
O21 0.04507 -0.02477 -0.01029
O22 0.03096 -0.00677 -0.00363
O23 -0.02442 -0.00671 0.00115
O24 -0.00293 -0.00423 -0.00052
O25 -0.03057 0.03436 -0.01844
O26 -0.00332 -0.00512 -0.00021
O27 -0.00013 -0.00083 0.00027
O28 0.01489 -0.00624 -0.01001
O29 0.00533 -0.00181 0.00064
O30 0.00001 -0.00216 -0.00249
O31 0.00648 -0.00055 0.00150
O32 0.00110 -0.00096 -0.00108
O33 -0.00092 0.00588 -0.00862
O34 0.01525 -0.01167 0.01397
O35 0.00481 0.00102 -0.00208
O36 0.00117 0.00563 -0.00088
O37 -0.00062 0.00458 0.00079
O38 0.00076 0.00717 -0.00262
O39 0.00103 -0.00067 0.00160
O40 0.00159 -0.00035 -0.00081
O41 -0.11909 -0.05638 -0.02062
O42 -0.04208 0.02854 0.04950

Nb4 moved by 0.00251 0.01479 0.00001
V1 -0.00546 0.01214 -0.00294
V2 0.00373 -0.02282 0.04157
V3 0.00520 0.02841 -0.00015
V4 -0.02418 0.08172 0.05011
V5 0.02224 0.05554 0.01314
V6 0.10219 -0.05110 -0.00826
V7 0.05218 0.14058 -0.02488
V8 0.00171 0.03355 0.01248
V9 0.00106 -0.00410 -0.00927
V10 0.00506 -0.00782 0.05116
V11 -0.00364 0.01902 -0.00591
V12 0.00423 -0.01019 -0.00684
Sn1 0.00157 0.00393 0.00205
Sn2 -0.00484 0.00545 -0.05220
Nb1 -0.00726 -0.00752 0.00501
Nb2 -0.00542 0.00485 -0.00321
Nb3 0.00373 -0.01044 0.00745
Nb4 -0.07346 -0.45275 -0.03058
O1 0.00107 -0.00041 0.00138
O2 0.00322 -0.01487 0.02735
O3 0.00571 -0.00108 0.00098
O4 0.00224 -0.00488 -0.00006
O5 -0.00115 -0.00063 0.00351
O6 -0.00148 0.00248 -0.01094
O7 -0.01046 0.00413 -0.00213
O8 -0.00222 -0.00412 -0.00253
O9 -0.00097 0.00558 -0.00590
O10 0.00186 0.00052 0.00358
O11 -0.00076 -0.00311 -0.00956
O12 0.00095 -0.02162 -0.00421
O13 -0.00684 0.01256 0.00185
O14 0.00209 -0.00109 -0.00957
O15 -0.02615 -0.00514 -0.00043
O16 0.00464 -0.01363 0.00441
O17 -0.01956 -0.03889 -0.01181
O18 0.00316 -0.01567 -0.02052
O19 0.00769 -0.01944 -0.00810
O20 -0.00230 0.02283 -0.02080
O21 -0.06372 0.02192 0.00410
O22 0.00011 -0.00253 -0.00325
O23 -0.03469 0.07614 -0.07717
O24 -0.00344 -0.00836 -0.00276
O25 -0.00203 0.03313 -0.02097
O26 -0.00953 -0.01589 0.00152
O27 0.00176 -0.00169 -0.00261
O28 -0.00744 0.00840 0.00455
O29 0.00601 -0.00463 0.00047
O30 0.00081 -0.00405 -0.00005
O31 0.01206 -0.00645 0.00537
O32 0.00041 -0.00025 0.00217
O33 0.00039 -0.01400 0.01012
O34 -0.00704 0.00901 -0.00420
O35 0.00884 0.00108 -0.00446
O36 -0.00359 0.01049 0.00406
O37 -0.00349 -0.00239 -0.00112
O38 0.00401 0.01854 -0.00107
O39 -0.00079 0.00167 0.00191
O40 0.00076 -0.00059 0.00089
O41 0.08374 0.07559 0.01968
O42 -0.02255 0.08290 0.08756

Nb4 moved by -0.00251 -0.01479 -0.00001
V1 -0.00151 -0.01843 0.00067
V2 0.00371 0.01700 -0.04126
V3 -0.00812 -0.02739 0.00516
V4 0.02176 -0.08594 -0.05200
V5 -0.03624 -0.04942 -0.00851
V6 -0.09076 0.04394 0.01071
V7 -0.05322 -0.13438 0.02652
V8 -0.00133 -0.03409 -0.00901
V9 -0.00672 0.00347 0.00759
V10 0.00576 0.00366 -0.05012
V11 0.00091 -0.01015 0.00530
V12 -0.00352 0.00850 0.00953
Sn1 -0.00035 -0.00411 -0.00216
Sn2 0.00589 -0.00459 0.05158
Nb1 0.00759 -0.00434 -0.00952
Nb2 -0.00069 0.00669 0.00447
Nb3 -0.00483 -0.00075 -0.01350
Nb4 0.07071 0.45246 0.02093
O1 0.00086 -0.00243 -0.00100
O2 -0.00371 0.01554 -0.03171
O3 0.00200 0.00234 0.00057
O4 -0.00080 0.00157 -0.00288
O5 -0.00108 0.00097 -0.00307
O6 0.00020 -0.00267 0.00754
O7 0.00448 -0.00156 0.00445
O8 0.00802 0.00882 0.00274
O9 -0.00206 -0.00148 -0.00036
O10 -0.00172 0.00701 -0.00350
O11 0.00279 0.00231 0.01400
O12 0.00288 0.02191 0.00365
O13 0.00158 -0.01162 0.00034
O14 -0.00247 0.00489 0.01015
O15 0.03101 0.00426 0.00086
O16 -0.00461 0.01193 -0.00452
O17 0.02220 0.03859 0.01342
O18 -0.00321 0.01451 0.02000
O19 -0.00728 0.01787 0.00580
O20 0.00360 -0.02295 0.02129
O21 0.05030 -0.01833 -0.00329
O22 0.00469 -0.00104 0.00043
O23 0.03178 -0.08734 0.08516
O24 0.00146 0.01074 0.00243
O25 0.00318 -0.02830 0.02284
O26 0.01150 0.01354 -0.00205
O27 -0.00587 0.00161 0.00469
O28 0.00872 -0.00523 -0.00323
O29 -0.00266 0.00285 0.00090
O30 -0.00217 0.00069 -0.00252
O31 -0.00412 0.00892 -0.00324
O32 0.00173 -0.00187 -0.00355
O33 -0.00169 0.01251 -0.01194
O34 0.00613 -0.01082 0.00596
O35 -0.01348 0.00164 0.00545
O36 0.00641 -0.00629 -0.00378
O37 -0.00084 0.00677 -0.00044
O38 -0.00316 -0.01327 0.00051
O39 0.00125 -0.00239 0.00101
O40 0.00132 -0.00083 -0.00219
O41 -0.07934 -0.07523 -0.01886
O42 0.02314 -0.08023 -0.08850

Nb4 moved by 0.00291 0.00334 0.01433
V1 0.00732 -0.01176 0.01755
V2 -0.00354 -0.01214 0.08970
V3 -0.00278 0.00518 -0.01049
V4 -0.01022 0.02358 -0.06027
V5 0.01081 0.03132 -0.00793
V6 0.07985 -0.01988 -0.03278
V7 -0.02946 -0.04818 -0.00303
V8 -0.00344 0.02051 -0.01187
V9 -0.01791 -0.01482 -0.00283
V10 -0.00023 0.01013 0.13732
V11 -0.00502 0.01037 -0.00690
V12 0.00079 -0.01233 0.02228
Sn1 -0.00189 0.00215 0.01229
Sn2 0.00983 -0.02530 0.02573
Nb1 -0.00165 0.00367 0.01951
Nb2 -0.00062 0.00244 0.01589
Nb3 0.00726 -0.00078 0.01841
Nb4 -0.03985 -0.13134 -0.48226
O1 -0.00418 -0.00031 -0.00361
O2 -0.00274 0.00802 -0.01792
O3 0.00206 0.00110 -0.00261
O4 -0.00022 -0.00014 -0.00078
O5 -0.00321 0.00453 -0.00953
O6 -0.00450 0.01027 -0.03501
O7 -0.01353 -0.00128 -0.01071
O8 -0.00161 -0.00241 -0.00776
O9 -0.00100 0.00595 -0.00959
O10 -0.00424 -0.01135 0.01125
O11 -0.00123 -0.00302 -0.00446
O12 -0.00346 -0.00109 0.00131
O13 -0.02393 0.00383 -0.01152
O14 0.00508 -0.00773 -0.03287
O15 0.01939 -0.00136 0.00364
O16 0.00393 -0.00652 0.01632
O17 0.00299 0.00119 0.00946
O18 0.00022 0.00193 0.01351
O19 0.00099 -0.00053 0.00217
O20 0.00885 -0.01497 -0.01770
O21 -0.03907 0.01216 0.02179
O22 -0.00607 -0.00123 0.00462
O23 0.01989 -0.01680 0.05265
O24 -0.00762 -0.02727 -0.00365
O25 0.00036 0.00935 0.05075
O26 0.00045 -0.00030 -0.00101
O27 0.00582 -0.00385 -0.00780
O28 -0.00342 0.00452 0.00714
O29 0.00722 -0.00444 0.00099
O30 -0.00116 0.00219 -0.01126
O31 0.00469 0.00619 0.00010
O32 0.00247 -0.00316 -0.00944
O33 0.00173 -0.00499 0.01133
O34 -0.00262 0.00227 0.00785
O35 0.02213 -0.00044 -0.01143
O36 0.01500 0.01979 -0.00562
O37 -0.00338 -0.00454 -0.00008
O38 0.00565 0.02096 -0.01270
O39 0.00094 0.00214 -0.00724
O40 0.00336 0.00121 -0.00321
O41 0.05572 0.04193 0.04059
O42 -0.06106 0.12541 0.24169

Nb4 moved by -0.00291 -0.00334 -0.01433
V1 -0.01429 0.00562 -0.01995
V2 0.01046 0.00653 -0.08868
V3 -0.00030 -0.00436 0.01552
V4 0.00852 -0.02861 0.05734
V5 -0.02529 -0.02556 0.01220
V6 -0.06840 0.01274 0.03527
V7 0.02848 0.05528 0.00419
V8 0.00374 -0.02131 0.01555
V9 0.01244 0.01449 0.00136
V10 0.01101 -0.01425 -0.13789
V11 0.00237 -0.00173 0.00651
V12 -0.00010 0.01056 -0.01962
Sn1 0.00309 -0.00223 -0.01258
Sn2 -0.00879 0.02670 -0.02569
Nb1 0.00167 -0.01565 -0.02396
Nb2 -0.00549 0.00903 -0.01469
Nb3 -0.00823 -0.01035 -0.02454
Nb4 0.03325 0.13879 0.50216
O1 0.00609 -0.00251 0.00400
O2 0.00229 -0.00731 0.01361
O3 0.00562 0.00012 0.00420
O4 0.00167 -0.00312 -0.00205
O5 0.00098 -0.00424 0.00998
O6 0.00323 -0.01059 0.03177
O7 0.00770 0.00374 0.01275
O8 0.00743 0.00703 0.00799
O9 -0.00204 -0.00177 0.00333
O10 0.00449 0.01901 -0.01127
O11 0.00327 0.00213 0.00907
O12 0.00744 0.00143 -0.00182
O13 0.01887 -0.00300 0.01397
O14 -0.00541 0.01149 0.03329
O15 -0.01444 0.00049 -0.00326
O16 -0.00396 0.00494 -0.01662
O17 -0.00030 -0.00150 -0.00780
O18 -0.00019 -0.00307 -0.01420
O19 -0.00071 -0.00093 -0.00425
O20 -0.00829 0.01601 0.02002
O21 0.02601 -0.00841 -0.02123
O22 0.01091 -0.00239 -0.00739
O23 -0.02381 0.01461 -0.05371
O24 0.00561 0.02974 0.00341
O25 0.00289 -0.00910 -0.04662
O26 0.00149 -0.00200 0.00040
O27 -0.00991 0.00370 0.00990
O28 0.00468 -0.00134 -0.00581
O29 -0.00392 0.00274 0.00037
O30 -0.00020 -0.00559 0.00865
O31 0.00322 -0.00372 0.00197
O32 -0.00033 0.00106 0.00804
O33 -0.00296 0.00356 -0.01330
O34 0.00170 -0.00419 -0.00621
O35 -0.02661 0.00315 0.01251
O36 -0.01234 -0.01600 0.00602
O37 -0.00091 0.00913 -0.00157
O38 -0.00480 -0.01552 0.01216
O39 -0.00045 -0.00293 0.01015
O40 -0.00125 -0.00260 0.00195
O41 -0.05571 -0.04282 -0.04181
O42 0.06875 -0.13512 -0.26312

O1 moved by 0.01500 -0.00003 -0.00001
V1 0.02150 -0.01261 -0.01284
V2 0.02373 0.02276 -0.00409
V3 -0.00681 0.01017 0.01683
V4 -0.00334 -0.00085 -0.00176
V5 -0.00593 0.00433 0.00206
V6 0.00411 -0.00453 0.00564
V7 -0.00150 0.00678 -0.01299
V8 0.00959 -0.01179 -0.01600
V9 -0.01191 0.01913 -0.01114
V10 0.00571 -0.00571 -0.00331
V11 -0.00418 0.00131 0.02016
V12 -0.00855 -0.03390 -0.02770
Sn1 -0.01289 -0.00455 -0.00042
Sn2 0.00706 -0.00196 0.01440
Nb1 -0.00505 -0.00011 0.00366
Nb2 0.29944 -0.06824 -0.00930
Nb3 0.00387 -0.03577 0.02498
Nb4 0.00343 -0.00260 -0.00777
O1 -0.53432 0.06503 0.00598
O2 0.00347 0.01242 0.02001
O3 -0.00130 -0.03111 -0.00751
O4 0.00762 -0.01125 -0.03044
O5 0.00399 0.05081 -0.01129
O6 -0.00419 0.00363 -0.00106
O7 -0.01945 0.00701 -0.00013
O8 0.00183 0.00238 0.00150
O9 0.02957 0.07175 -0.02841
O10 0.00062 0.00536 -0.00182
O11 -0.00454 0.00558 0.00229
O12 -0.00161 -0.00135 -0.00117
O13 -0.00357 0.00289 -0.00033
O14 0.00180 -0.00333 -0.00500
O15 0.00737 -0.00111 0.00058
O16 -0.00016 -0.00055 -0.00423
O17 0.00062 0.00081 0.00199
O18 -0.00111 0.00177 0.00660
O19 0.00320 -0.00272 -0.00080
O20 0.00113 -0.00240 0.00640
O21 -0.00373 0.00183 0.00040
O22 0.00362 -0.00139 -0.00175
O23 -0.00358 -0.00315 0.00225
O24 -0.00083 0.00631 0.00285
O25 0.00140 0.00018 0.00268
O26 -0.00762 -0.00248 -0.00378
O27 0.00659 0.00014 0.00083
O28 0.00202 -0.00112 -0.00766
O29 0.00685 -0.00082 -0.00013
O30 0.01251 -0.02002 0.06727
O31 0.01056 0.00372 -0.00132
O32 0.03531 -0.00807 -0.03441
O33 -0.00057 -0.00094 0.00328
O34 0.00150 -0.00363 0.00090
O35 0.00125 0.00127 0.00117
O36 -0.00527 -0.00104 0.00007
O37 -0.00203 0.00089 -0.00395
O38 0.02078 -0.04660 0.02923
O39 0.00453 -0.00221 0.00033
O40 0.11183 0.01863 0.00396
O41 -0.00337 -0.00124 -0.00008
O42 -0.00100 0.00228 0.00423

O1 moved by -0.01500 0.00003 0.00001
V1 -0.02891 0.00617 0.01071
V2 -0.01753 -0.02909 0.00388
V3 0.00373 -0.00963 -0.01205
V4 0.00183 -0.00460 -0.00067
V5 -0.00855 0.00126 0.00246
V6 0.00756 -0.00274 -0.00317
V7 0.00022 0.00031 0.01434
V8 -0.00913 0.01109 0.02037
V9 0.00644 -0.01956 0.00967
V10 0.00519 0.00163 0.00293
V11 0.00135 0.00742 -0.02156
V12 0.00034 0.03015 0.02993
Sn1 0.01435 0.00459 0.00024
Sn2 -0.00611 0.00279 -0.01424
Nb1 0.00561 -0.01188 -0.00816
Nb2 -0.27121 0.06957 0.00944
Nb3 -0.00485 0.02476 -0.03131
Nb4 0.00081 -0.00237 0.00347
O1 0.51426 -0.05606 -0.00488
O2 -0.00369 -0.01163 -0.02456
O3 0.00844 0.03260 0.00913
O4 -0.00648 0.00816 0.02768
O5 -0.00556 -0.05147 0.01200
O6 0.00297 -0.00397 -0.00202
O7 0.01406 -0.00495 0.00270
O8 0.00410 0.00237 -0.00123
O9 -0.03252 -0.06716 0.02219
O10 -0.00023 0.00239 0.00184
O11 0.00665 -0.00643 0.00227
O12 0.00564 0.00185 0.00070
O13 -0.00153 -0.00222 0.00255
O14 -0.00213 0.00713 0.00576
O15 -0.00213 0.00018 -0.00017
O16 0.00016 -0.00105 0.00416
O17 0.00209 -0.00103 -0.00035
O18 0.00113 -0.00328 -0.00747
O19 -0.00298 0.00137 -0.00138
O20 0.00028 0.00231 -0.00638
O21 -0.00956 0.00211 0.00048
O22 0.00104 -0.00221 -0.00105
O23 -0.00071 0.00266 -0.00294
O24 -0.00118 -0.00370 -0.00344
O25 0.00158 0.00024 0.00143
O26 0.00976 0.00024 0.00301
O27 -0.01079 -0.00014 0.00133
O28 -0.00077 0.00426 0.00877
O29 -0.00366 -0.00090 0.00156
O30 -0.01430 0.01660 -0.06934
O31 -0.00276 -0.00138 0.00350
O32 -0.03466 0.00662 0.03534
O33 -0.00069 -0.00047 -0.00527
O34 -0.00242 0.00170 0.00099
O35 -0.00640 0.00149 -0.00003
O36 0.00807 0.00496 0.00015
O37 -0.00224 0.00382 0.00237
O38 -0.02037 0.05388 -0.03102
O39 -0.00412 0.00140 0.00262
O40 -0.11039 -0.02095 -0.00575
O41 0.00066 -0.00015 -0.00024
O42 0.00024 0.00098 -0.00133

O1 moved by 0.00251 0.01479 0.00001
V1 -0.00323 -0.01384 -0.00926
V2 0.00747 -0.00633 0.00139
V3 -0.00281 0.00280 0.00364
V4 -0.00093 -0.00491 -0.00104
V5 -0.00707 0.00250 0.00210
V6 0.00570 -0.00364 0.00260
V7 -0.00100 0.00692 -0.00580
V8 0.00056 0.00062 -0.00173
V9 -0.00328 0.00065 -0.00035
V10 0.00365 -0.00710 0.00012
V11 -0.00044 0.00599 0.00255
V12 0.05151 0.02366 0.00257
Sn1 0.00149 -0.00376 -0.00119
Sn2 0.00168 -0.00071 0.00724
Nb1 0.00039 -0.00938 -0.00554
Nb2 -0.06231 0.04698 0.00082
Nb3 -0.00410 -0.01369 0.00113
Nb4 0.00205 -0.00150 -0.00216
O1 -0.02532 -0.12172 0.00891
O2 0.00622 0.00778 0.01391
O3 -0.00583 0.01201 0.00351
O4 0.00126 -0.00395 -0.00449
O5 0.01793 0.03677 -0.00958
O6 -0.00125 0.00256 -0.00318
O7 -0.00431 0.01283 -0.00538
O8 0.00638 0.00614 0.00181
O9 0.01179 0.00004 -0.00659
O10 0.00023 0.00354 -0.00010
O11 0.00015 0.00317 0.00302
O12 0.00139 0.00014 -0.00013
O13 -0.00193 0.00280 0.00073
O14 -0.00277 0.00619 0.00379
O15 0.00425 -0.00096 0.00043
O16 -0.00016 -0.00066 -0.00057
O17 0.00189 0.00093 0.00140
O18 -0.00028 -0.00026 0.00116
O19 0.00043 -0.00081 0.00080
O20 0.00036 0.00124 -0.00262
O21 -0.00635 0.00186 0.00027
O22 0.00235 -0.00150 -0.00140
O23 -0.00303 -0.00316 0.00039
O24 0.00191 0.00591 0.00379
O25 0.00141 0.00053 0.00178
O26 -0.00055 -0.00259 -0.00076
O27 -0.00128 0.00321 0.00160
O28 0.00072 0.00138 -0.00124
O29 0.00208 -0.00113 0.00039
O30 -0.00258 -0.00451 0.00344
O31 0.00484 0.00085 -0.00009
O32 -0.00020 -0.00773 -0.00781
O33 -0.00035 -0.00114 -0.00078
O34 -0.00052 -0.00047 0.00084
O35 -0.00163 0.00153 0.00060
O36 0.00045 0.00269 -0.00043
O37 -0.00265 0.00063 -0.00032
O38 -0.01054 0.00164 -0.00523
O39 0.00039 0.00135 -0.00046
O40 0.01772 0.00611 -0.00050
O41 -0.00148 -0.00055 -0.00039
O42 -0.00049 0.00209 0.00233

O1 moved by -0.00251 -0.01479 -0.00001
V1 -0.00388 0.00751 0.00700
V2 -0.00003 0.00061 -0.00157
V3 -0.00033 -0.00210 0.00133
V4 -0.00055 -0.00052 -0.00137
V5 -0.00741 0.00313 0.00244
V6 0.00595 -0.00367 -0.00009
V7 -0.00021 0.00016 0.00728
V8 -0.00032 -0.00122 0.00591
V9 -0.00234 -0.00119 -0.00113
V10 0.00706 0.00273 -0.00050
V11 -0.00222 0.00273 -0.00305
V12 -0.05151 -0.02463 -0.00021
Sn1 -0.00028 0.00343 0.00095
Sn2 -0.00055 0.00157 -0.00695
Nb1 0.00017 -0.00256 0.00090
Nb2 0.05315 -0.03449 0.00045
Nb3 0.00291 0.00263 -0.00738
Nb4 0.00223 -0.00358 -0.00217
O1 0.03150 0.11843 -0.00823
O2 -0.00688 -0.00719 -0.01878
O3 0.01402 -0.01101 -0.00202
O4 0.00016 0.00071 0.00177
O5 -0.02087 -0.03778 0.01048
O6 0.00001 -0.00284 0.00001
O7 -0.00158 -0.00992 0.00752
O8 -0.00054 -0.00140 -0.00154
O9 -0.01467 0.00388 0.00041
O10 0.00018 0.00425 0.00008
O11 0.00194 -0.00397 0.00156
O12 0.00259 0.00030 -0.00038
O13 -0.00318 -0.00204 0.00148
O14 0.00226 -0.00220 -0.00296
O15 0.00096 0.00004 -0.00002
O16 0.00010 -0.00089 0.00033
O17 0.00077 -0.00118 0.00023
O18 0.00031 -0.00127 -0.00207
O19 -0.00015 -0.00056 -0.00296
O20 0.00101 -0.00136 0.00273
O21 -0.00695 0.00209 0.00060
O22 0.00233 -0.00211 -0.00141
O23 -0.00128 0.00271 -0.00112
O24 -0.00372 -0.00299 -0.00414
O25 0.00155 -0.00010 0.00232
O26 0.00255 0.00031 0.00015
O27 -0.00289 -0.00331 0.00054
O28 0.00055 0.00176 0.00237
O29 0.00123 -0.00061 0.00096
O30 0.00119 0.00125 -0.00634
O31 0.00301 0.00163 0.00217
O32 0.00242 0.00566 0.00654
O33 -0.00088 -0.00029 -0.00124
O34 -0.00040 -0.00141 0.00102
O35 -0.00338 0.00120 0.00054
O36 0.00237 0.00128 0.00065
O37 -0.00169 0.00386 -0.00129
O38 0.01136 0.00355 0.00469
O39 0.00006 -0.00209 0.00342
O40 -0.01575 -0.00725 -0.00065
O41 -0.00122 -0.00083 0.00006
O42 -0.00029 0.00120 0.00063

O1 moved by 0.00291 0.00334 0.01433
V1 -0.00069 -0.00773 0.00183
V2 0.00993 0.00412 0.00243
V3 -0.00221 -0.00193 -0.00168
V4 -0.00182 -0.00278 -0.00315
V5 -0.00712 0.00194 0.00069
V6 0.00595 -0.00238 0.00049
V7 -0.00230 0.00648 -0.01045
V8 -0.00066 -0.00431 -0.00852
V9 -0.00536 0.00690 -0.00553
V10 0.00323 -0.00732 -0.00086
V11 -0.00084 0.00388 -0.00011
V12 0.01391 0.00767 0.02505
Sn1 0.00031 0.00064 0.00209
Sn2 0.00301 0.00250 0.00055
Nb1 -0.00067 -0.00611 -0.00183
Nb2 0.01050 0.00527 0.02255
Nb3 -0.00009 -0.01143 0.00576
Nb4 0.00255 -0.00121 -0.00714
O1 -0.08065 -0.01199 -0.06633
O2 0.00911 0.01547 0.01678
O3 -0.00330 0.00142 -0.00153
O4 -0.00665 0.00128 0.00242
O5 -0.00317 0.00153 -0.00801
O6 -0.00145 0.00179 -0.00416
O7 -0.00608 -0.00134 0.00135
O8 0.00270 0.00172 -0.00065
O9 0.00710 0.01564 -0.01090
O10 -0.00013 0.00221 0.00071
O11 0.00014 0.00084 0.00174
O12 0.00307 0.00171 0.00062
O13 -0.00284 0.00116 0.00105
O14 -0.00093 0.00252 -0.00233
O15 0.00451 -0.00086 0.00086
O16 -0.00001 -0.00081 0.00198
O17 0.00183 0.00121 0.00212
O18 -0.00075 0.00133 0.00481
O19 0.00028 0.00008 -0.00125
O20 0.00066 -0.00056 0.00204
O21 -0.00600 0.00183 0.00078
O22 0.00271 -0.00158 -0.00111
O23 -0.00300 -0.00379 0.00180
O24 0.00242 0.00841 0.00420
O25 0.00152 -0.00005 0.00376
O26 0.00049 -0.00170 0.00357
O27 -0.00020 -0.00025 0.00055
O28 0.00101 0.00068 -0.00170
O29 0.00312 -0.00086 0.00089
O30 0.01664 -0.01084 0.01446
O31 0.00594 0.00162 0.00110
O32 -0.00960 -0.00673 -0.00956
O33 -0.00018 -0.00126 0.00117
O34 0.00030 -0.00222 0.00275
O35 -0.00071 0.00138 0.00074
O36 -0.00008 0.00107 0.00044
O37 -0.00231 0.00201 -0.00087
O38 0.01537 -0.01639 0.00760
O39 0.00077 -0.00087 0.00037
O40 0.02328 -0.00085 0.00038
O41 -0.00179 -0.00081 0.00015
O42 -0.00080 0.00268 0.00501

O1 moved by -0.00291 -0.00334 -0.01433
V1 -0.00640 0.00138 -0.00423
V2 -0.00259 -0.00996 -0.00259
V3 -0.00094 0.00267 0.00669
V4 0.00036 -0.00264 0.00073
V5 -0.00737 0.00370 0.00382
V6 0.00570 -0.00494 0.00199
V7 0.00110 0.00057 0.01197
V8 0.00087 0.00365 0.01267
V9 -0.00029 -0.00733 0.00402
V10 0.00748 0.00291 0.00052
V11 -0.00181 0.00481 -0.00041
V12 -0.01230 -0.00925 -0.02203
Sn1 0.00092 -0.00096 -0.00235
Sn2 -0.00184 -0.00160 -0.00020
Nb1 0.00121 -0.00586 -0.00273
Nb2 -0.01978 0.00678 -0.02158
Nb3 -0.00104 0.00041 -0.01203
Nb4 0.00173 -0.00389 0.00283
O1 0.08504 0.00862 0.06679
O2 -0.00989 -0.01525 -0.02182
O3 0.01109 -0.00008 0.00316
O4 0.00829 -0.00458 -0.00532
O5 0.00105 -0.00104 0.00836
O6 0.00021 -0.00206 0.00096
O7 0.00015 0.00389 0.00108
O8 0.00318 0.00306 0.00096
O9 -0.01018 -0.01179 0.00472
O10 0.00054 0.00560 -0.00073
O11 0.00194 -0.00168 0.00287
O12 0.00089 -0.00128 -0.00113
O13 -0.00228 -0.00039 0.00114
O14 0.00050 0.00135 0.00308
O15 0.00068 -0.00005 -0.00045
O16 -0.00004 -0.00074 -0.00222
O17 0.00082 -0.00150 -0.00050
O18 0.00078 -0.00285 -0.00570
O19 -0.00001 -0.00147 -0.00086
O20 0.00071 0.00042 -0.00189
O21 -0.00730 0.00212 0.00010
O22 0.00196 -0.00203 -0.00169
O23 -0.00129 0.00338 -0.00253
O24 -0.00419 -0.00539 -0.00452
O25 0.00143 0.00048 0.00034
O26 0.00153 -0.00060 -0.00404
O27 -0.00398 0.00017 0.00159
O28 0.00026 0.00247 0.00287
O29 0.00019 -0.00088 0.00046
O30 -0.01763 0.00729 -0.01717
O31 0.00194 0.00085 0.00097
O32 0.01149 0.00465 0.00827
O33 -0.00105 -0.00018 -0.00318
O34 -0.00120 0.00032 -0.00089
O35 -0.00428 0.00136 0.00040
O36 0.00287 0.00288 -0.00022
O37 -0.00203 0.00253 -0.00076
O38 -0.01481 0.02204 -0.00809
O39 -0.00030 0.00013 0.00254
O40 -0.02125 -0.00026 -0.00154
O41 -0.00090 -0.00058 -0.00047
O42 0.00002 0.00061 -0.00206

O2 moved by 0.01500 -0.00003 -0.00001
V1 0.01449 -0.00823 -0.00382
V2 0.00530 0.00020 0.00117
V3 -0.01530 -0.00324 0.00309
V4 -0.00548 -0.00473 -0.00153
V5 -0.00511 0.00461 0.00691
V6 0.00474 -0.00332 0.00200
V7 0.05349 -0.00413 0.02218
V8 0.00184 -0.00337 -0.00450
V9 -0.00328 -0.00099 -0.00248
V10 0.00608 -0.00036 -0.00691
V11 -0.00116 0.00418 0.00114
V12 0.01145 0.00152 0.01286
Sn1 -0.00740 -0.00405 0.00288
Sn2 0.00055 -0.00053 -0.00148
Nb1 -0.00034 -0.00443 -0.00348
Nb2 -0.01411 0.00001 -0.00379
Nb3 -0.00079 -0.00105 -0.00154
Nb4 0.00286 0.00095 -0.00581
O1 0.00448 0.00461 0.00799
O2 -0.11216 0.02807 -0.05961
O3 0.02348 -0.00085 0.01093
O4 0.00350 -0.00184 -0.00391
O5 -0.00643 0.00355 -0.00101
O6 0.00231 -0.00680 0.00660
O7 -0.00556 0.00098 0.00087
O8 -0.00118 0.01159 -0.00341
O9 -0.00063 0.00233 -0.00329
O10 0.00089 0.00482 -0.00046
O11 0.00249 -0.00650 0.00002
O12 0.01201 0.00023 -0.01039
O13 -0.00282 0.00038 0.00161
O14 -0.00017 0.00152 -0.00008
O15 0.01530 -0.00934 0.02771
O16 0.00112 -0.00069 -0.00032
O17 0.00164 0.00694 0.00631
O18 -0.00266 0.00300 0.01338
O19 0.00230 -0.00093 -0.00207
O20 0.00092 -0.00020 -0.00052
O21 -0.00531 0.00154 0.00044
O22 0.00320 -0.00192 -0.00204
O23 -0.00819 -0.00691 -0.00367
O24 -0.00142 -0.00090 0.00124
O25 0.00168 0.00046 0.00269
O26 0.00197 -0.00043 0.00025
O27 -0.00139 -0.00152 0.00066
O28 0.00105 0.00055 -0.00151
O29 0.00165 -0.00090 0.00057
O30 -0.00013 -0.00133 0.00228
O31 0.00439 0.00207 0.00130
O32 0.00278 -0.00287 -0.00740
O33 -0.00156 0.00053 -0.00123
O34 -0.00041 -0.00099 0.00141
O35 -0.00167 0.00112 0.00125
O36 0.00132 0.00220 0.00082
O37 -0.00228 0.00103 -0.00031
O38 -0.00032 -0.00349 -0.00148
O39 0.00115 -0.00068 0.00329
O40 0.02003 -0.00229 -0.01003
O41 -0.00234 -0.00141 -0.00035
O42 -0.00090 0.00226 0.00454

O2 moved by -0.01500 0.00003 0.00001
V1 -0.02178 0.00198 0.00132
V2 0.00217 -0.00599 -0.00132
V3 0.01221 0.00397 0.00204
V4 0.00389 -0.00069 -0.00086
V5 -0.00933 0.00103 -0.00234
V6 0.00686 -0.00402 0.00051
V7 -0.05408 0.01091 -0.01945
V8 -0.00156 0.00262 0.00848
V9 -0.00239 0.00057 0.00090
V10 0.00467 -0.00398 0.00649
V11 -0.00153 0.00451 -0.00161
V12 -0.01079 -0.00308 -0.01003
Sn1 0.00859 0.00398 -0.00311
Sn2 0.00063 0.00142 0.00177
Nb1 0.00086 -0.00746 -0.00112
Nb2 0.00806 0.01136 0.00494
Nb3 -0.00032 -0.01007 -0.00463
Nb4 0.00141 -0.00588 0.00137
O1 -0.00263 -0.00740 -0.00755
O2 0.11142 -0.02731 0.05388
O3 -0.01532 0.00200 -0.00905
O4 -0.00197 -0.00145 0.00092
O5 0.00420 -0.00318 0.00128
O6 -0.00354 0.00652 -0.00973
O7 -0.00045 0.00160 0.00153
O8 0.00705 -0.00695 0.00373
O9 -0.00239 0.00184 -0.00296
O10 -0.00047 0.00305 0.00042
O11 -0.00040 0.00560 0.00453
O12 -0.00797 0.00018 0.00970
O13 -0.00229 0.00039 0.00059
O14 -0.00026 0.00232 0.00084
O15 -0.01024 0.00871 -0.02806
O16 -0.00115 -0.00087 0.00007
O17 0.00113 -0.00710 -0.00463
O18 0.00265 -0.00445 -0.01411
O19 -0.00201 -0.00049 -0.00014
O20 0.00046 0.00006 0.00065
O21 -0.00793 0.00240 0.00044
O22 0.00149 -0.00168 -0.00078
O23 0.00379 0.00619 0.00314
O24 -0.00042 0.00379 -0.00163
O25 0.00129 -0.00006 0.00142
O26 0.00003 -0.00184 -0.00084
O27 -0.00276 0.00140 0.00147
O28 0.00022 0.00259 0.00262
O29 0.00167 -0.00084 0.00078
O30 -0.00124 -0.00204 -0.00477
O31 0.00350 0.00042 0.00078
O32 -0.00068 0.00078 0.00603
O33 0.00032 -0.00195 -0.00076
O34 -0.00049 -0.00092 0.00046
O35 -0.00334 0.00162 -0.00010
O36 0.00147 0.00172 -0.00059
O37 -0.00206 0.00348 -0.00131
O38 0.00116 0.00880 0.00101
O39 -0.00066 -0.00012 -0.00029
O40 -0.01848 0.00099 0.00909
O41 -0.00041 0.00000 0.00002
O42 0.00011 0.00103 -0.00153

O2 moved by 0.00251 0.01479 0.00001
V1 -0.00567 0.03402 -0.00703
V2 -0.00468 -0.02199 -0.00296
V3 0.00445 0.00835 0.00371
V4 -0.00442 -0.00411 -0.00450
V5 -0.00658 0.00265 -0.00562
V6 0.00627 -0.00654 0.00078
V7 -0.00289 0.04162 -0.01395
V8 -0.00139 0.00364 0.01097
V9 -0.00278 0.00223 0.00165
V10 0.00454 -0.00621 0.01580
V11 -0.00171 0.00466 -0.00158
V12 0.00625 0.00740 -0.01820
Sn1 -0.00699 0.00380 0.00130
Sn2 0.00099 0.00216 0.00420
Nb1 0.00032 -0.00810 0.00281
Nb2 -0.00963 0.01202 0.00002
Nb3 0.00144 -0.01723 -0.00632
Nb4 0.00266 -0.01716 0.00858
O1 0.01362 0.00514 0.01385
O2 0.00725 -0.15738 0.06648
O3 -0.00713 -0.00497 -0.00207
O4 0.00143 -0.00299 -0.00190
O5 0.00127 -0.00782 -0.00895
O6 -0.00799 0.01729 -0.02003
O7 0.00022 0.00316 0.00233
O8 0.02578 0.03200 -0.00740
O9 -0.00108 0.00618 -0.00417
O10 0.00018 0.00517 -0.00038
O11 -0.00455 0.00980 0.00732
O12 0.00031 -0.00426 0.00162
O13 -0.00216 0.00057 -0.00021
O14 0.00100 0.00409 -0.00227
O15 -0.01389 -0.00133 -0.00548
O16 -0.00017 -0.00284 -0.00060
O17 0.00751 0.00422 0.01488
O18 0.00389 -0.00588 -0.02186
O19 0.00145 -0.00492 0.00233
O20 0.00018 0.00278 0.00136
O21 -0.00900 0.00291 0.00030
O22 0.00206 -0.00148 -0.00011
O23 -0.00020 0.02636 -0.02564
O24 0.00026 0.00679 -0.00259
O25 -0.00008 0.00322 0.00197
O26 -0.00096 -0.00284 -0.00117
O27 -0.00134 0.00285 0.00176
O28 -0.00010 0.00392 0.00501
O29 0.00211 -0.00094 0.00060
O30 -0.00006 -0.00346 -0.00254
O31 0.00381 -0.00023 0.00023
O32 -0.00100 0.00193 0.00978
O33 0.00036 -0.00278 -0.00003
O34 -0.00039 -0.00082 -0.00108
O35 -0.00397 0.00183 -0.00084
O36 0.00049 0.00145 -0.00119
O37 -0.00173 0.00532 -0.00215
O38 0.00055 0.02190 0.00196
O39 0.00066 -0.00064 -0.00188
O40 -0.00076 -0.00633 -0.00087
O41 0.00123 0.00163 0.00040
O42 0.00075 0.00020 -0.00646

O2 moved by -0.00251 -0.01479 -0.00001
V1 0.00041 -0.04360 0.00707
V2 0.01223 0.01642 0.00286
V3 -0.00772 -0.00765 0.00136
V4 0.00287 -0.00141 0.00209
V5 -0.00785 0.00289 0.01022
V6 0.00537 -0.00070 0.00174
V7 0.00179 -0.03546 0.01626
V8 0.00167 -0.00440 -0.00707
V9 -0.00288 -0.00269 -0.00324
V10 0.00621 0.00191 -0.01637
V11 -0.00097 0.00406 0.00104
V12 -0.00574 -0.00877 0.02139
Sn1 0.00832 -0.00412 -0.00150
Sn2 0.00017 -0.00129 -0.00393
Nb1 0.00022 -0.00381 -0.00753
Nb2 0.00340 -0.00048 0.00125
Nb3 -0.00264 0.00622 0.00022
Nb4 0.00163 0.01221 -0.01297
O1 -0.01137 -0.00781 -0.01312
O2 -0.00916 0.16274 -0.07520
O3 0.01489 0.00630 0.00360
O4 0.00009 -0.00032 -0.00111
O5 -0.00355 0.00833 0.00922
O6 0.00683 -0.01785 0.01723
O7 -0.00617 -0.00060 0.00006
O8 -0.02080 -0.02829 0.00793
O9 -0.00195 -0.00209 -0.00207
O10 0.00024 0.00256 0.00038
O11 0.00676 -0.01084 -0.00284
O12 0.00347 0.00478 -0.00200
O13 -0.00295 0.00021 0.00243
O14 -0.00146 -0.00027 0.00315
O15 0.01948 0.00022 0.00600
O16 0.00013 0.00131 0.00042
O17 -0.00489 -0.00445 -0.01348
O18 -0.00392 0.00455 0.02126
O19 -0.00118 0.00364 -0.00458
O20 0.00119 -0.00291 -0.00131
O21 -0.00427 0.00101 0.00058
O22 0.00262 -0.00211 -0.00271
O23 -0.00414 -0.02675 0.02449
O24 -0.00211 -0.00398 0.00224
O25 0.00303 -0.00280 0.00213
O26 0.00297 0.00059 0.00059
O27 -0.00286 -0.00296 0.00037
O28 0.00139 -0.00083 -0.00398
O29 0.00121 -0.00080 0.00075
O30 -0.00130 0.00007 0.00004
O31 0.00409 0.00273 0.00186
O32 0.00313 -0.00397 -0.01110
O33 -0.00160 0.00137 -0.00195
O34 -0.00052 -0.00108 0.00300
O35 -0.00101 0.00090 0.00200
O36 0.00231 0.00251 0.00144
O37 -0.00261 -0.00086 0.00057
O38 0.00014 -0.01640 -0.00234
O39 -0.00021 -0.00012 0.00488
O40 0.00299 0.00490 -0.00052
O41 -0.00394 -0.00302 -0.00072
O42 -0.00153 0.00310 0.00949

O2 moved by 0.00291 0.00334 0.01433
V1 -0.01620 0.03499 0.01691
V2 0.00254 -0.00191 0.01270
V3 -0.01849 -0.00341 0.00888
V4 -0.01817 -0.01350 -0.00173
V5 -0.00154 -0.00391 0.00832
V6 0.00433 0.00280 0.00066
V7 0.03321 -0.01864 0.19130
V8 0.00161 -0.01144 -0.02351
V9 -0.00206 0.00067 -0.01096
V10 0.00636 0.00287 -0.02324
V11 -0.00468 0.00683 -0.02384
V12 0.02113 -0.03568 -0.03771
Sn1 0.00575 0.00429 0.00857
Sn2 -0.00258 0.00126 -0.01999
Nb1 0.00178 -0.00455 -0.01331
Nb2 -0.01904 -0.00225 0.00354
Nb3 -0.00281 -0.00120 0.01205
Nb4 0.00165 0.02323 -0.02250
O1 0.02590 0.01341 0.01677
O2 -0.06821 0.04358 -0.32086
O3 0.02499 0.00016 0.00546
O4 0.00638 -0.00543 -0.01669
O5 -0.00041 -0.01057 0.04502
O6 0.00859 -0.01935 0.01211
O7 -0.00190 -0.00021 -0.00166
O8 -0.01412 -0.01088 -0.00430
O9 0.00036 0.00861 -0.00761
O10 0.00034 -0.00155 0.00193
O11 0.00293 -0.00223 -0.01279
O12 -0.01572 0.00493 0.00954
O13 -0.00248 -0.00224 0.00466
O14 -0.00117 0.00205 0.00479
O15 0.06053 -0.01175 0.01324
O16 0.00455 -0.00150 0.01254
O17 0.01691 0.02899 0.02063
O18 -0.00624 0.01089 0.03719
O19 0.00144 0.00600 -0.01145
O20 0.00082 0.00272 -0.01153
O21 -0.00052 -0.00059 0.00129
O22 0.00374 -0.00066 -0.00211
O23 -0.01801 -0.05321 0.01644
O24 -0.00173 -0.00396 0.00483
O25 0.00371 -0.00083 0.00821
O26 0.00827 0.00318 0.00520
O27 -0.00347 -0.00198 -0.00108
O28 0.00204 -0.00283 -0.01138
O29 0.00049 -0.00050 0.00309
O30 -0.00142 -0.00160 0.01144
O31 0.00265 0.00232 0.00634
O32 -0.00460 0.00815 0.03289
O33 -0.00290 0.00233 0.00306
O34 -0.00023 -0.00261 0.00922
O35 -0.00301 0.00127 0.00327
O36 0.00337 0.00083 0.00393
O37 -0.00226 -0.00056 0.00398
O38 0.00037 0.01612 -0.00683
O39 -0.00013 -0.00197 0.00841
O40 -0.01457 -0.00030 -0.00008
O41 -0.00567 -0.00322 -0.00084
O42 -0.00243 0.00457 0.01755

O2 moved by -0.00291 -0.00334 -0.01433
V1 0.00953 -0.04252 -0.01757
V2 0.00494 -0.00390 -0.01296
V3 0.01603 0.00445 -0.00392
V4 0.01671 0.00815 -0.00080
V5 -0.01295 0.00948 -0.00405
V6 0.00734 -0.01019 0.00180
V7 -0.03730 0.03129 -0.21021
V8 -0.00141 0.01086 0.02782
V9 -0.00361 -0.00107 0.00952
V10 0.00434 -0.00727 0.02311
V11 0.00201 0.00184 0.02337
V12 -0.02108 0.03502 0.04159
Sn1 -0.00473 -0.00451 -0.00874
Sn2 0.00376 -0.00033 0.02037
Nb1 -0.00126 -0.00738 0.00894
Nb2 0.01293 0.01389 -0.00221
Nb3 0.00176 -0.01014 -0.01823
Nb4 0.00261 -0.02868 0.01839
O1 -0.02352 -0.01581 -0.01602
O2 0.07132 -0.04893 0.33291
O3 -0.01731 0.00106 -0.00398
O4 -0.00504 0.00216 0.01396
O5 -0.00184 0.01047 -0.04363
O6 -0.00985 0.01918 -0.01551
O7 -0.00412 0.00283 0.00408
O8 0.02015 0.01597 0.00436
O9 -0.00338 -0.00441 0.00133
O10 0.00005 0.00938 -0.00196
O11 -0.00098 0.00169 0.01738
O12 0.01969 -0.00461 -0.01002
O13 -0.00266 0.00296 -0.00249
O14 0.00078 0.00179 -0.00420
O15 -0.05712 0.01110 -0.01277
O16 -0.00462 -0.00009 -0.01279
O17 -0.01443 -0.02977 -0.01931
O18 0.00634 -0.01252 -0.03867
O19 -0.00117 -0.00752 0.00942
O20 0.00055 -0.00285 0.01183
O21 -0.01283 0.00456 -0.00041
O22 0.00093 -0.00294 -0.00067
O23 0.01416 0.05365 -0.01696
O24 -0.00009 0.00694 -0.00528
O25 -0.00077 0.00128 -0.00412
O26 -0.00632 -0.00547 -0.00583
O27 -0.00068 0.00188 0.00322
O28 -0.00080 0.00603 0.01265
O29 0.00284 -0.00124 -0.00175
O30 0.00007 -0.00180 -0.01412
O31 0.00517 0.00015 -0.00427
O32 0.00673 -0.01019 -0.03376
O33 0.00171 -0.00383 -0.00503
O34 -0.00067 0.00071 -0.00741
O35 -0.00196 0.00147 -0.00215
O36 -0.00055 0.00308 -0.00374
O37 -0.00205 0.00517 -0.00566
O38 0.00046 -0.01109 0.00629
O39 0.00061 0.00120 -0.00555
O40 0.01682 -0.00121 -0.00140
O41 0.00302 0.00189 0.00054
O42 0.00168 -0.00132 -0.01476

O3 moved by 0.01500 -0.00003 -0.00001
V1 -0.01229 -0.01151 -0.00547
V2 -0.00636 -0.01602 0.00132
V3 0.00074 -0.00317 0.01213
V4 -0.00633 0.00296 0.00096
V5 -0.00592 0.00552 -0.00513
V6 0.00439 -0.00570 -0.00064
V7 -0.00396 0.00794 -0.01650
V8 0.00297 -0.00470 -0.00184
V9 0.00161 -0.00059 -0.01019
V10 0.00775 -0.00578 0.01113
V11 -0.00188 0.00486 -0.00029
V12 -0.02564 0.00750 -0.00442
Sn1 0.08689 -0.02521 -0.00701
Sn2 0.00024 -0.00055 0.00711
Nb1 -0.00227 0.00407 -0.00354
Nb2 0.01991 -0.00076 0.00582
Nb3 0.01155 -0.02191 0.00282
Nb4 0.00113 -0.00049 -0.00428
O1 -0.00369 -0.01060 -0.00419
O2 0.01891 -0.01388 0.01897
O3 -0.24537 0.00782 0.00923
O4 0.00005 0.00216 -0.01414
O5 0.02625 -0.01715 -0.01179
O6 -0.00169 0.02030 -0.01461
O7 -0.00102 0.00380 0.00070
O8 0.04872 0.01640 0.00542
O9 0.00691 0.01473 -0.00880
O10 0.00106 0.00720 -0.00151
O11 -0.00134 0.01723 0.01590
O12 -0.00254 -0.00139 -0.00024
O13 0.00041 0.00051 0.00046
O14 0.00152 0.00181 -0.00409
O15 0.00925 -0.00144 0.00170
O16 0.00052 -0.00104 -0.00190
O17 0.00427 0.00112 0.00245
O18 -0.00059 0.00059 0.00301
O19 0.00772 -0.00260 -0.02190
O20 0.00164 0.00024 0.00173
O21 -0.00480 0.00180 0.00076
O22 0.00029 -0.00184 -0.00041
O23 -0.00305 -0.00374 0.00136
O24 -0.00049 0.00519 -0.00120
O25 0.00212 -0.00137 0.00161
O26 0.00059 -0.00170 -0.00073
O27 0.00040 -0.00996 -0.00256
O28 -0.00033 0.00300 0.00160
O29 0.00147 -0.00053 0.00112
O30 -0.00202 0.00323 0.01158
O31 0.00598 0.00090 0.00082
O32 0.00182 -0.00102 0.00010
O33 -0.00104 -0.00019 0.00155
O34 -0.00037 -0.00224 0.00367
O35 -0.00713 0.00159 0.00005
O36 -0.00380 0.00090 -0.00152
O37 -0.00239 0.00129 0.00015
O38 0.00363 0.00723 -0.00203
O39 0.01330 -0.01204 0.02146
O40 0.05433 0.02658 0.00310
O41 -0.00197 -0.00042 0.00052
O42 -0.00012 0.00107 0.00061

O3 moved by -0.01500 0.00003 0.00001
V1 0.00118 0.00289 0.00242
V2 0.01395 0.01046 -0.00148
V3 -0.00379 0.00372 -0.00744
V4 0.00491 -0.00842 -0.00335
V5 -0.00860 0.00004 0.00974
V6 0.00730 -0.00156 0.00313
V7 0.00276 -0.00095 0.01836
V8 -0.00281 0.00415 0.00610
V9 -0.00709 -0.00001 0.00882
V10 0.00293 0.00146 -0.01168
V11 -0.00077 0.00383 -0.00026
V12 0.02618 -0.00955 0.00715
Sn1 -0.07409 0.01974 0.00499
Sn2 0.00082 0.00146 -0.00693
Nb1 0.00284 -0.01602 -0.00113
Nb2 -0.02541 0.01336 -0.00492
Nb3 -0.01288 0.01123 -0.00921
Nb4 0.00316 -0.00461 0.00000
O1 0.00594 0.00793 0.00459
O2 -0.01985 0.01504 -0.02419
O3 0.24735 0.00043 -0.00516
O4 0.00115 -0.00555 0.01185
O5 -0.02922 0.01790 0.01274
O6 0.00066 -0.02094 0.01173
O7 -0.00491 -0.00126 0.00171
O8 -0.04431 -0.01198 -0.00525
O9 -0.01033 -0.01165 0.00297
O10 -0.00067 0.00051 0.00154
O11 0.00369 -0.01831 -0.01157
O12 0.00662 0.00186 -0.00025
O13 -0.00554 0.00025 0.00176
O14 -0.00197 0.00201 0.00493
O15 -0.00418 0.00054 -0.00133
O16 -0.00059 -0.00049 0.00168
O17 -0.00162 -0.00140 -0.00087
O18 0.00063 -0.00214 -0.00398
O19 -0.00761 0.00129 0.01951
O20 -0.00028 -0.00038 -0.00163
O21 -0.00854 0.00215 0.00012
O22 0.00441 -0.00177 -0.00241
O23 -0.00124 0.00338 -0.00213
O24 -0.00135 -0.00237 0.00080
O25 0.00083 0.00181 0.00247
O26 0.00145 -0.00056 0.00014
O27 -0.00479 0.00978 0.00471
O28 0.00160 0.00013 -0.00043
O29 0.00181 -0.00122 0.00022
O30 0.00046 -0.00669 -0.01468
O31 0.00184 0.00159 0.00128
O32 0.00028 -0.00101 -0.00137
O33 -0.00019 -0.00124 -0.00359
O34 -0.00056 0.00037 -0.00179
O35 0.00217 0.00114 0.00110
O36 0.00665 0.00308 0.00166
O37 -0.00195 0.00320 -0.00174
O38 -0.00284 -0.00188 0.00156
O39 -0.01283 0.01119 -0.01816
O40 -0.05143 -0.02718 -0.00440
O41 -0.00071 -0.00096 -0.00085
O42 -0.00065 0.00223 0.00236

O3 moved by 0.00251 0.01479 0.00001
V1 -0.03171 0.00643 -0.00334
V2 0.00218 -0.01991 -0.00008
V3 -0.00468 0.01656 0.01866
V4 -0.00087 -0.00167 -0.00383
V5 -0.00639 0.00691 -0.00683
V6 0.00395 -0.00798 0.00143
V7 -0.00049 0.00546 -0.00393
V8 0.00356 -0.00879 -0.00724
V9 -0.00574 0.01661 -0.00326
V10 0.00598 -0.01226 0.01698
V11 -0.00372 0.00313 -0.00290
V12 0.00813 0.00531 0.00108
Sn1 -0.01386 0.03445 0.00412
Sn2 0.00149 0.00420 0.00175
Nb1 0.00147 -0.01134 0.00371
Nb2 -0.01017 0.04509 0.03050
Nb3 -0.00107 -0.05117 0.00991
Nb4 0.00117 -0.00376 -0.00151
O1 -0.03185 0.01414 0.00271
O2 0.00169 -0.00751 0.00250
O3 -0.03464 -0.21919 -0.02777
O4 0.01130 0.00501 -0.04332
O5 0.00589 -0.01283 -0.00518
O6 0.00815 0.03330 -0.01957
O7 -0.00270 0.00476 0.00040
O8 0.02924 0.01410 0.00418
O9 0.02401 0.06706 -0.02796
O10 0.00128 0.00937 -0.00246
O11 0.00430 0.02532 0.02036
O12 -0.00281 -0.00344 -0.00076
O13 -0.00216 -0.00017 -0.00021
O14 0.00000 0.00398 -0.00147
O15 0.00477 -0.00124 0.00034
O16 0.00110 -0.00244 0.00025
O17 0.00149 -0.00129 0.00179
O18 -0.00042 0.00067 0.00278
O19 -0.00042 -0.00716 0.00803
O20 0.00058 0.00090 0.00157
O21 -0.00507 0.00219 0.00065
O22 0.00108 -0.00173 -0.00002
O23 -0.00241 0.00037 -0.00054
O24 0.00059 0.01050 -0.00183
O25 0.00158 0.00013 0.00263
O26 0.00042 -0.00126 0.00080
O27 0.00092 0.01977 0.00528
O28 0.00072 0.00374 0.00130
O29 0.00363 -0.00024 0.00186
O30 0.00618 -0.00051 0.03616
O31 0.00488 -0.00072 0.00124
O32 -0.00033 -0.00066 0.00267
O33 -0.00010 -0.00258 0.00203
O34 0.00028 -0.00226 -0.00043
O35 -0.00534 0.00288 -0.00033
O36 -0.00165 -0.00145 -0.00369
O37 -0.00148 0.00642 -0.00260
O38 0.00271 0.01369 -0.00486
O39 -0.00447 -0.00182 -0.00918
O40 0.03145 0.00200 -0.00194
O41 -0.00170 -0.00010 0.00060
O42 0.00006 0.00105 -0.00128

O3 moved by -0.00251 -0.01479 -0.00001
V1 0.02228 -0.01313 0.00065
V2 0.00537 0.01402 -0.00008
V3 0.00144 -0.01550 -0.01372
V4 -0.00055 -0.00390 0.00130
V5 -0.00811 -0.00134 0.01140
V6 0.00769 0.00068 0.00118
V7 -0.00073 0.00173 0.00520
V8 -0.00324 0.00804 0.01108
V9 0.00001 -0.01664 0.00186
V10 0.00468 0.00786 -0.01755
V11 0.00099 0.00557 0.00236
V12 -0.00688 -0.00656 0.00163
Sn1 0.01639 -0.03458 -0.00453
Sn2 -0.00033 -0.00326 -0.00138
Nb1 -0.00093 -0.00088 -0.00820
Nb2 0.00580 -0.02490 -0.02682
Nb3 -0.00024 0.03950 -0.01575
Nb4 0.00313 -0.00131 -0.00285
O1 0.03256 -0.01645 -0.00223
O2 -0.00199 0.00813 -0.00689
O3 0.04171 0.21138 0.02748
O4 -0.00968 -0.00820 0.03970
O5 -0.00790 0.01300 0.00556
O6 -0.00968 -0.03421 0.01684
O7 -0.00336 -0.00215 0.00199
O8 -0.02341 -0.00955 -0.00393
O9 -0.02638 -0.06146 0.02125
O10 -0.00088 -0.00160 0.00245
O11 -0.00238 -0.02624 -0.01624
O12 0.00678 0.00387 0.00029
O13 -0.00301 0.00097 0.00241
O14 -0.00045 -0.00008 0.00229
O15 0.00048 0.00030 0.00009
O16 -0.00114 0.00087 -0.00041
O17 0.00113 0.00104 -0.00015
O18 0.00043 -0.00215 -0.00354
O19 0.00053 0.00577 -0.00963
O20 0.00078 -0.00100 -0.00147
O21 -0.00821 0.00175 0.00023
O22 0.00365 -0.00186 -0.00280
O23 -0.00192 -0.00090 -0.00016
O24 -0.00243 -0.00763 0.00147
O25 0.00137 0.00033 0.00150
O26 0.00153 -0.00104 -0.00138
O27 -0.00483 -0.01968 -0.00312
O28 0.00059 -0.00065 -0.00033
O29 -0.00024 -0.00149 -0.00049
O30 -0.00735 -0.00308 -0.03780
O31 0.00300 0.00317 0.00083
O32 0.00242 -0.00147 -0.00402
O33 -0.00111 0.00109 -0.00400
O34 -0.00118 0.00035 0.00225
O35 0.00046 -0.00012 0.00148
O36 0.00441 0.00536 0.00379
O37 -0.00284 -0.00183 0.00094
O38 -0.00191 -0.00837 0.00438
O39 0.00470 0.00130 0.01165
O40 -0.02917 -0.00380 0.00054
O41 -0.00102 -0.00129 -0.00093
O42 -0.00085 0.00226 0.00429

O3 moved by 0.00291 0.00334 0.01433
V1 -0.01611 -0.00244 0.01696
V2 0.00059 -0.01312 0.00362
V3 -0.00206 0.00525 -0.00373
V4 0.00103 -0.00639 -0.00685
V5 -0.00755 0.00254 -0.00785
V6 0.00664 -0.00212 -0.00214
V7 -0.00206 0.00793 -0.00955
V8 0.00270 -0.00678 -0.00899
V9 -0.00763 0.00610 -0.01253
V10 0.00668 -0.00295 0.00281
V11 -0.00356 0.00451 -0.00543
V12 0.00236 0.00012 0.00562
Sn1 -0.00300 0.01266 0.01816
Sn2 0.00312 0.00111 -0.00244
Nb1 -0.00097 -0.00069 -0.00341
Nb2 -0.00543 0.01324 0.03223
Nb3 0.00194 -0.03172 0.01321
Nb4 0.00175 -0.00229 -0.00580
O1 -0.01510 0.00465 -0.00162
O2 0.01262 -0.00797 0.00594
O3 -0.03598 -0.07627 -0.10539
O4 -0.00338 -0.01164 0.00219
O5 -0.00386 -0.00427 -0.00505
O6 -0.00204 0.00562 -0.01015
O7 -0.00194 0.00344 -0.00036
O8 0.02122 0.00966 0.00173
O9 0.01405 0.03872 -0.01562
O10 -0.00052 0.00027 0.00178
O11 0.00641 0.02540 0.01590
O12 0.00263 -0.00001 0.00149
O13 -0.00161 -0.00020 0.00132
O14 0.00046 0.00194 -0.00305
O15 0.00362 -0.00135 0.00136
O16 0.00074 -0.00185 0.00520
O17 0.00143 -0.00020 0.00230
O18 -0.00048 0.00137 0.00576
O19 -0.00828 -0.00007 0.01239
O20 0.00045 0.00164 -0.00024
O21 -0.00636 0.00193 0.00096
O22 0.00147 -0.00112 0.00033
O23 -0.00269 -0.00329 0.00117
O24 -0.00076 0.00414 0.00008
O25 0.00103 0.00116 0.00543
O26 0.00055 -0.00074 0.00089
O27 -0.00056 0.00699 0.00007
O28 0.00053 0.00206 -0.00071
O29 0.00385 -0.00042 0.00200
O30 0.00494 0.01048 0.02630
O31 0.00627 0.00171 0.00226
O32 0.00070 -0.00092 0.00027
O33 -0.00057 -0.00063 0.00408
O34 0.00066 -0.00376 0.00577
O35 -0.00423 0.00151 0.00070
O36 -0.00029 -0.00039 0.00549
O37 -0.00229 0.00147 0.00034
O38 0.00206 0.00932 -0.00376
O39 0.01019 -0.00907 0.00882
O40 0.01830 0.00342 -0.00548
O41 -0.00105 0.00031 0.00092
O42 -0.00068 0.00199 0.00424

O3 moved by -0.00291 -0.00334 -0.01433
V1 0.00847 -0.00397 -0.01909
V2 0.00695 0.00734 -0.00381
V3 -0.00112 -0.00453 0.00863
V4 -0.00251 0.00095 0.00442
V5 -0.00696 0.00308 0.01244
V6 0.00501 -0.00517 0.00464
V7 0.00087 -0.00085 0.01104
V8 -0.00239 0.00601 0.01298
V9 0.00192 -0.00636 0.01101
V10 0.00404 -0.00143 -0.00316
V11 0.00086 0.00417 0.00497
V12 -0.00153 -0.00167 -0.00297
Sn1 0.00375 -0.01257 -0.01823
Sn2 -0.00194 -0.00020 0.00280
Nb1 0.00151 -0.01127 -0.00114
Nb2 -0.00052 -0.00016 -0.03117
Nb3 -0.00324 0.02062 -0.01949
Nb4 0.00255 -0.00278 0.00146
O1 0.01687 -0.00744 0.00197
O2 -0.01331 0.00881 -0.01054
O3 0.04448 0.07568 0.10653
O4 0.00485 0.00840 -0.00491
O5 0.00170 0.00456 0.00543
O6 0.00085 -0.00581 0.00699
O7 -0.00409 -0.00087 0.00278
O8 -0.01549 -0.00501 -0.00149
O9 -0.01694 -0.03446 0.00947
O10 0.00092 0.00749 -0.00179
O11 -0.00450 -0.02679 -0.01165
O12 0.00139 0.00047 -0.00201
O13 -0.00351 0.00096 0.00088
O14 -0.00089 0.00191 0.00380
O15 0.00157 0.00043 -0.00096
O16 -0.00080 0.00030 -0.00542
O17 0.00122 -0.00005 -0.00068
O18 0.00051 -0.00287 -0.00659
O19 0.00874 -0.00135 -0.01463
O20 0.00092 -0.00178 0.00040
O21 -0.00694 0.00202 -0.00008
O22 0.00324 -0.00249 -0.00314
O23 -0.00162 0.00285 -0.00189
O24 -0.00107 -0.00120 -0.00050
O25 0.00193 -0.00074 -0.00133
O26 0.00141 -0.00154 -0.00150
O27 -0.00353 -0.00697 0.00210
O28 0.00076 0.00107 0.00184
O29 -0.00048 -0.00131 -0.00064
O30 -0.00612 -0.01344 -0.02822
O31 0.00162 0.00077 -0.00019
O32 0.00143 -0.00120 -0.00168
O33 -0.00066 -0.00081 -0.00606
O34 -0.00156 0.00183 -0.00390
O35 -0.00075 0.00123 0.00043
O36 0.00306 0.00428 -0.00518
O37 -0.00204 0.00307 -0.00197
O38 -0.00126 -0.00406 0.00332
O39 -0.00960 0.00821 -0.00588
O40 -0.01629 -0.00492 0.00407
O41 -0.00166 -0.00171 -0.00124
O42 -0.00010 0.00130 -0.00128

O4 moved by 0.01500 -0.00003 -0.00001
V1 -0.00818 -0.00497 -0.00234
V2 0.00107 -0.00195 -0.00073
V3 0.06080 -0.04974 -0.09175
V4 -0.00247 0.00073 0.00190
V5 -0.00736 0.00293 0.00355
V6 0.00511 -0.00601 0.00138
V7 -0.01344 0.00232 -0.00253
V8 -0.00030 0.00155 0.00527
V9 -0.00129 -0.00240 0.00074
V10 0.00535 -0.00247 0.00071
V11 -0.00082 0.00418 0.00253
V12 -0.00957 -0.00477 -0.00001
Sn1 0.00332 0.00104 -0.00447
Sn2 0.00014 0.00043 0.00112
Nb1 0.00027 -0.00620 -0.00094
Nb2 0.01059 0.00281 0.01790
Nb3 0.00082 -0.00244 -0.00398
Nb4 0.00144 -0.00090 -0.00338
O1 0.00802 -0.00204 -0.00877
O2 0.00243 0.00054 0.00314
O3 0.00336 0.01136 -0.00590
O4 -0.09862 0.04812 0.08020
O5 0.00003 0.00010 0.00051
O6 -0.00037 0.00047 -0.00195
O7 -0.00051 -0.00071 0.00069
O8 0.00440 0.00226 0.00068
O9 -0.00416 0.00089 -0.00027
O10 -0.00170 0.00920 -0.00301
O11 0.00122 -0.00071 0.00316
O12 -0.00514 0.01197 0.01843
O13 -0.00250 0.00030 0.00089
O14 -0.00007 0.00170 -0.00029
O15 0.02581 -0.00593 -0.00970
O16 0.00176 -0.00173 -0.00284
O17 0.00181 -0.00073 0.00073
O18 0.00031 -0.00134 -0.00273
O19 0.00478 -0.01566 -0.00429
O20 0.00105 -0.00114 0.00137
O21 -0.00624 0.00184 0.00043
O22 0.00129 -0.00217 -0.00157
O23 0.00425 0.00083 0.00303
O24 -0.00094 0.00157 -0.00056
O25 0.00190 -0.00092 0.00100
O26 0.00114 -0.00134 -0.00087
O27 -0.00252 -0.00072 0.00138
O28 0.00018 0.00345 0.00112
O29 0.00094 -0.00081 0.00006
O30 -0.00189 0.00180 -0.00939
O31 0.00359 0.00096 0.00078
O32 0.00173 -0.00091 -0.00108
O33 -0.00049 -0.00055 -0.00195
O34 -0.00080 -0.00011 -0.00065
O35 -0.00270 0.00140 0.00039
O36 0.00179 0.00232 -0.00027
O37 -0.00200 0.00295 -0.00142
O38 0.00119 0.00326 -0.00017
O39 -0.00026 -0.00017 0.00110
O40 0.01456 -0.00439 0.01261
O41 -0.00181 -0.00099 -0.00019
O42 -0.00034 0.00161 0.00114

O4 moved by -0.01500 0.00003 0.00001
V1 0.00114 -0.00127 -0.00003
V2 0.00643 -0.00387 0.00055
V3 -0.06590 0.05132 0.09823
V4 0.00099 -0.00620 -0.00423
V5 -0.00712 0.00272 0.00100
V6 0.00656 -0.00122 0.00114
V7 0.01221 0.00482 0.00402
V8 0.00052 -0.00221 -0.00116
V9 -0.00437 0.00191 -0.00227
V10 0.00538 -0.00188 -0.00110
V11 -0.00190 0.00454 -0.00316
V12 0.01036 0.00313 0.00263
Sn1 -0.00207 -0.00124 0.00425
Sn2 0.00104 0.00046 -0.00084
Nb1 0.00026 -0.00570 -0.00368
Nb2 -0.01687 0.00860 -0.01759
Nb3 -0.00198 -0.00871 -0.00218
Nb4 0.00285 -0.00423 -0.00091
O1 -0.00614 -0.00078 0.00946
O2 -0.00305 0.00012 -0.00764
O3 0.00443 -0.01012 0.00746
O4 0.10197 -0.05165 -0.08375
O5 -0.00225 0.00018 -0.00008
O6 -0.00087 -0.00076 -0.00118
O7 -0.00551 0.00332 0.00173
O8 0.00145 0.00246 -0.00039
O9 0.00110 0.00327 -0.00597
O10 0.00203 -0.00151 0.00314
O11 0.00086 -0.00012 0.00141
O12 0.00901 -0.01179 -0.01914
O13 -0.00262 0.00046 0.00131
O14 -0.00036 0.00215 0.00106
O15 -0.02011 0.00488 0.00972
O16 -0.00189 0.00031 0.00284
O17 0.00084 0.00046 0.00088
O18 -0.00028 -0.00018 0.00182
O19 -0.00453 0.01409 0.00200
O20 0.00032 0.00101 -0.00124
O21 -0.00707 0.00211 0.00044
O22 0.00341 -0.00144 -0.00125
O23 -0.00870 -0.00118 -0.00389
O24 -0.00090 0.00132 0.00017
O25 0.00104 0.00136 0.00308
O26 0.00083 -0.00093 0.00029
O27 -0.00163 0.00063 0.00076
O28 0.00110 -0.00030 -0.00002
O29 0.00242 -0.00093 0.00130
O30 0.00048 -0.00510 0.00668
O31 0.00429 0.00155 0.00132
O32 0.00038 -0.00118 -0.00027
O33 -0.00074 -0.00088 -0.00006
O34 -0.00011 -0.00179 0.00250
O35 -0.00228 0.00134 0.00075
O36 0.00103 0.00163 0.00049
O37 -0.00234 0.00153 -0.00018
O38 -0.00037 0.00204 -0.00028
O39 0.00073 -0.00061 0.00186
O40 -0.01219 0.00280 -0.01357
O41 -0.00089 -0.00040 -0.00013
O42 -0.00043 0.00167 0.00180

O4 moved by 0.00251 0.01479 0.00001
V1 -0.00437 -0.00299 0.00121
V2 0.00686 -0.00699 0.00164
V3 -0.03857 0.13293 0.17038
V4 0.00440 -0.01126 -0.00478
V5 -0.00986 -0.00814 0.00207
V6 0.00765 -0.00172 0.00802
V7 -0.00616 0.01093 0.00318
V8 -0.00039 -0.00169 -0.00465
V9 -0.00392 0.00139 -0.00380
V10 0.00583 -0.00233 -0.00239
V11 -0.00366 0.00706 -0.01263
V12 0.00263 0.00145 -0.00006
Sn1 0.00208 0.00075 0.00813
Sn2 0.00113 -0.00002 -0.00296
Nb1 0.00004 -0.00466 -0.00525
Nb2 -0.00157 0.02050 -0.03591
Nb3 -0.00125 -0.02091 0.00353
Nb4 0.00164 -0.00541 -0.00003
O1 -0.00742 -0.00224 0.00379
O2 0.00002 -0.00090 -0.00495
O3 0.00752 0.00823 -0.01271
O4 0.03153 -0.19697 -0.16989
O5 -0.00045 -0.00202 0.00097
O6 -0.00118 0.00142 -0.00087
O7 -0.00754 0.00475 0.00177
O8 0.00179 0.00303 -0.00064
O9 0.00190 0.01701 0.00628
O10 0.00125 -0.00894 -0.00645
O11 0.00025 0.00331 -0.00148
O12 0.02290 0.01811 0.01968
O13 -0.00254 0.00055 0.00157
O14 -0.00048 0.00266 0.00243
O15 0.00348 -0.00410 -0.00253
O16 -0.00420 0.00561 0.01491
O17 0.00065 -0.00037 0.00069
O18 0.00043 -0.00038 0.00206
O19 -0.01513 0.02384 0.00130
O20 -0.00005 0.00287 -0.00370
O21 -0.00608 0.00186 0.00008
O22 0.00247 0.00146 -0.00096
O23 -0.00476 -0.00148 -0.00269
O24 -0.00119 0.00077 0.00128
O25 0.00047 0.00306 0.00411
O26 0.00044 -0.00074 0.00140
O27 -0.00008 0.00349 0.00065
O28 0.00397 0.00940 -0.00972
O29 0.00400 -0.00104 0.00196
O30 0.00210 -0.00552 0.01161
O31 0.00508 0.00282 0.00285
O32 0.00024 -0.00040 0.00213
O33 -0.00026 -0.00026 0.00226
O34 -0.00049 -0.00073 0.00055
O35 -0.00236 0.00157 0.00121
O36 0.00093 0.00171 0.00061
O37 -0.00302 -0.00103 0.00133
O38 0.00061 0.00397 -0.00062
O39 0.00021 -0.00077 0.00223
O40 0.00337 -0.00612 -0.00008
O41 -0.00056 0.00184 -0.00048
O42 -0.00035 0.00186 0.00231

O4 moved by -0.00251 -0.01479 -0.00001
V1 -0.00271 -0.00336 -0.00355
V2 0.00065 0.00120 -0.00184
V3 0.03758 -0.13242 -0.17104
V4 -0.00591 0.00584 0.00246
V5 -0.00461 0.01387 0.00246
V6 0.00402 -0.00545 -0.00543
V7 0.00500 -0.00386 -0.00177
V8 0.00065 0.00102 0.00878
V9 -0.00175 -0.00188 0.00230
V10 0.00490 -0.00202 0.00201
V11 0.00096 0.00164 0.01211
V12 -0.00192 -0.00303 0.00273
Sn1 -0.00077 -0.00104 -0.00835
Sn2 0.00005 0.00090 0.00328
Nb1 0.00048 -0.00724 0.00068
Nb2 -0.00445 -0.00888 0.03654
Nb3 0.00012 0.00977 -0.00960
Nb4 0.00263 0.00036 -0.00432
O1 0.00939 -0.00062 -0.00342
O2 -0.00051 0.00163 0.00043
O3 0.00009 -0.00725 0.01453
O4 -0.03237 0.19430 0.17354
O5 -0.00178 0.00234 -0.00055
O6 -0.00007 -0.00168 -0.00228
O7 0.00147 -0.00210 0.00066
O8 0.00408 0.00172 0.00093
O9 -0.00483 -0.01266 -0.01223
O10 -0.00093 0.01678 0.00660
O11 0.00181 -0.00411 0.00607
O12 -0.01933 -0.01800 -0.02076
O13 -0.00258 0.00021 0.00063
O14 0.00006 0.00118 -0.00167
O15 0.00162 0.00321 0.00302
O16 0.00415 -0.00718 -0.01515
O17 0.00202 0.00013 0.00093
O18 -0.00041 -0.00114 -0.00295
O19 0.01585 -0.02586 -0.00369
O20 0.00143 -0.00301 0.00386
O21 -0.00716 0.00208 0.00080
O22 0.00222 -0.00505 -0.00185
O23 0.00046 0.00098 0.00199
O24 -0.00065 0.00212 -0.00168
O25 0.00249 -0.00265 -0.00004
O26 0.00153 -0.00153 -0.00200
O27 -0.00407 -0.00359 0.00149
O28 -0.00252 -0.00594 0.01056
O29 -0.00067 -0.00070 -0.00061
O30 -0.00347 0.00222 -0.01429
O31 0.00281 -0.00032 -0.00078
O32 0.00189 -0.00171 -0.00353
O33 -0.00097 -0.00117 -0.00429
O34 -0.00043 -0.00117 0.00126
O35 -0.00263 0.00117 -0.00007
O36 0.00188 0.00222 -0.00040
O37 -0.00132 0.00554 -0.00295
O38 0.00020 0.00128 0.00018
O39 0.00026 0.00000 0.00070
O40 -0.00140 0.00473 -0.00130
O41 -0.00215 -0.00324 0.00017
O42 -0.00042 0.00142 0.00064

O4 moved by 0.00291 0.00334 0.01433
V1 0.01026 0.00557 0.00924
V2 0.00567 -0.01125 0.00605
V3 -0.07486 0.17469 0.31880
V4 0.00661 -0.01562 -0.00071
V5 -0.01415 -0.01753 0.00342
V6 0.02021 0.02166 0.00589
V7 -0.00750 0.00936 0.01170
V8 -0.00050 -0.00776 -0.01799
V9 -0.00972 0.01296 -0.01507
V10 0.00582 -0.00121 -0.00975
V11 -0.00865 0.00898 -0.03172
V12 0.00171 -0.00165 0.00081
Sn1 -0.00493 0.01190 0.01367
Sn2 0.00259 0.00065 -0.01023
Nb1 0.00052 -0.00296 -0.01452
Nb2 -0.01349 0.03240 -0.03212
Nb3 -0.00204 -0.02920 0.01955
Nb4 0.00271 -0.00161 -0.00178
O1 -0.02820 0.00001 0.00880
O2 -0.00205 0.00017 -0.01703
O3 -0.00798 -0.03433 0.01151
O4 0.06552 -0.20880 -0.44898
O5 0.00044 -0.00549 0.00319
O6 -0.00169 -0.00154 0.00134
O7 -0.00737 0.00477 0.00042
O8 -0.00156 0.00134 -0.00246
O9 0.00715 0.03945 0.00296
O10 -0.01279 -0.04196 0.03321
O11 -0.00010 0.00346 -0.00779
O12 0.04882 0.03392 0.01850
O13 -0.00297 -0.00011 0.00310
O14 -0.00090 0.00372 0.00563
O15 -0.00898 -0.00097 -0.00182
O16 -0.01128 0.01395 0.04225
O17 0.00199 0.00142 0.00058
O18 0.00042 0.00164 0.00795
O19 -0.01155 0.01794 -0.02205
O20 -0.00063 0.00420 -0.00928
O21 -0.01282 0.00157 -0.00025
O22 0.00259 0.00189 -0.00127
O23 -0.00088 -0.00291 -0.00143
O24 -0.00128 0.00052 0.00330
O25 0.00005 0.00178 0.00547
O26 -0.00031 0.00037 0.00486
O27 0.00065 0.00386 -0.00098
O28 0.00309 0.00044 -0.01778
O29 0.00814 -0.00112 0.00411
O30 0.01251 -0.02498 0.04882
O31 0.00706 0.00463 0.00642
O32 -0.00171 0.00194 0.00819
O33 0.00016 -0.00003 0.00770
O34 0.00153 -0.00587 0.01219
O35 -0.00163 0.00158 0.00261
O36 0.00035 -0.00019 0.00289
O37 -0.00395 -0.00400 0.00534
O38 0.00161 0.01060 -0.00397
O39 0.00147 -0.00343 0.00635
O40 0.03601 -0.01314 0.01568
O41 0.00150 0.00172 -0.00090
O42 -0.00070 0.00260 0.00737

O4 moved by -0.00291 -0.00334 -0.01433
V1 -0.01720 -0.01192 -0.01136
V2 0.00174 0.00537 -0.00610
V3 0.08236 -0.19196 -0.34057
V4 -0.00811 0.01016 -0.00179
V5 -0.00031 0.02340 0.00104
V6 -0.00854 -0.02874 -0.00357
V7 0.00638 -0.00253 -0.01031
V8 0.00083 0.00691 0.02174
V9 0.00399 -0.01311 0.01337
V10 0.00493 -0.00317 0.00924
V11 0.00599 -0.00035 0.03115
V12 -0.00062 0.00018 0.00205
Sn1 0.00623 -0.01218 -0.01366
Sn2 -0.00140 0.00030 0.01041
Nb1 0.00001 -0.00899 0.00987
Nb2 0.00684 -0.02018 0.03745
Nb3 0.00092 0.01785 -0.02499
Nb4 0.00155 -0.00328 -0.00275
O1 0.02892 -0.00278 -0.00821
O2 0.00159 0.00065 0.01223
O3 0.01547 0.03505 -0.01017
O4 -0.07349 0.22314 0.46698
O5 -0.00264 0.00567 -0.00278
O6 0.00043 0.00128 -0.00452
O7 0.00139 -0.00220 0.00194
O8 0.00741 0.00340 0.00272
O9 -0.00978 -0.03394 -0.00901
O10 0.01319 0.05015 -0.03356
O11 0.00215 -0.00422 0.01229
O12 -0.04589 -0.03422 -0.01912
O13 -0.00214 0.00087 -0.00088
O14 0.00048 0.00013 -0.00488
O15 0.01379 0.00025 0.00251
O16 0.01143 -0.01583 -0.04297
O17 0.00064 -0.00165 0.00107
O18 -0.00042 -0.00308 -0.00862
O19 0.01170 -0.01912 0.02037
O20 0.00200 -0.00433 0.00935
O21 -0.00042 0.00235 0.00114
O22 0.00215 -0.00551 -0.00150
O23 -0.00328 0.00234 0.00086
O24 -0.00056 0.00241 -0.00368
O25 0.00292 -0.00137 -0.00128
O26 0.00229 -0.00263 -0.00540
O27 -0.00477 -0.00392 0.00308
O28 -0.00182 0.00240 0.01874
O29 -0.00486 -0.00060 -0.00272
O30 -0.01353 0.02109 -0.05012
O31 0.00085 -0.00217 -0.00430
O32 0.00377 -0.00403 -0.00950
O33 -0.00140 -0.00145 -0.00958
O34 -0.00240 0.00388 -0.01015
O35 -0.00336 0.00117 -0.00144
O36 0.00239 0.00407 -0.00264
O37 -0.00037 0.00857 -0.00694
O38 -0.00079 -0.00517 0.00341
O39 -0.00099 0.00263 -0.00340
O40 -0.03330 0.01139 -0.01687
O41 -0.00423 -0.00315 0.00059
O42 -0.00009 0.00071 -0.00427

O5 moved by 0.01500 -0.00003 -0.00001
V1 0.01813 -0.01445 -0.00323
V2 0.01072 0.00961 -0.00113
V3 -0.00219 -0.00073 0.00238
V4 -0.00087 -0.00243 -0.00137
V5 -0.00698 0.00151 0.00594
V6 0.00562 -0.00281 0.00121
V7 -0.00034 0.00305 0.00061
V8 -0.00365 -0.00207 0.00074
V9 -0.01795 -0.00431 -0.00040
V10 0.00481 0.00170 -0.00423
V11 0.00177 0.00841 0.00782
V12 0.03388 -0.00060 -0.01395
Sn1 -0.01158 -0.00816 -0.00556
Sn2 0.01405 -0.00488 0.00987
Nb1 0.00038 -0.00574 0.00022
Nb2 -0.02042 -0.00090 0.00232
Nb3 -0.00068 0.00138 -0.00308
Nb4 0.00297 -0.00272 -0.00449
O1 0.00554 0.01745 -0.00738
O2 -0.00559 0.00374 -0.00114
O3 0.03199 0.00290 -0.00846
O4 0.00187 -0.00117 -0.00020
O5 -0.12552 0.04285 0.00158
O6 0.00058 -0.00582 0.00038
O7 -0.00753 0.00129 0.00142
O8 -0.00353 0.00503 0.00444
O9 0.00054 0.00210 -0.00319
O10 0.00011 0.00340 0.00002
O11 0.00545 -0.00580 -0.00704
O12 0.00255 0.00097 -0.00019
O13 -0.00655 -0.00079 0.00123
O14 -0.00045 0.00013 -0.00145
O15 0.00244 -0.00025 0.00030
O16 -0.00091 -0.00023 -0.00228
O17 0.00049 -0.00008 0.00068
O18 0.00026 -0.00023 0.00050
O19 0.00110 0.00010 -0.00241
O20 0.00079 -0.00149 0.00293
O21 -0.00630 0.00190 0.00059
O22 0.00349 -0.00193 -0.00216
O23 -0.00229 -0.00028 0.00020
O24 -0.00114 0.00063 0.00012
O25 0.00145 0.00027 0.00280
O26 0.00125 0.00315 0.00349
O27 -0.00078 -0.00238 0.00084
O28 0.00110 0.00040 -0.00030
O29 0.00368 -0.00125 0.00022
O30 0.00127 -0.00032 -0.00205
O31 0.00950 -0.00169 -0.00852
O32 0.00429 -0.01501 -0.00673
O33 0.00000 -0.00014 -0.00124
O34 0.00077 -0.00172 0.00122
O35 0.00021 0.00090 0.00059
O36 0.01711 -0.00098 0.00892
O37 -0.00296 0.00046 -0.00118
O38 -0.00364 -0.01837 0.01286
O39 0.00783 0.00370 -0.00193
O40 0.03636 -0.00808 0.01603
O41 -0.00173 -0.00106 -0.00014
O42 -0.00077 0.00183 0.00291

O5 moved by -0.01500 0.00003 0.00001
V1 -0.02524 0.00759 0.00050
V2 -0.00329 -0.01541 0.00096
V3 -0.00096 0.00147 0.00278
V4 -0.00065 -0.00296 -0.00101
V5 -0.00749 0.00416 -0.00142
V6 0.00601 -0.00453 0.00129
V7 -0.00088 0.00406 0.00085
V8 0.00398 0.00138 0.00335
V9 0.01221 0.00385 -0.00120
V10 0.00597 -0.00604 0.00383
V11 -0.00445 0.00033 -0.00829
V12 -0.03303 -0.00036 0.01632
Sn1 0.01272 0.00812 0.00530
Sn2 -0.01307 0.00580 -0.01000
Nb1 0.00005 -0.00618 -0.00481
Nb2 0.01459 0.01222 -0.00115
Nb3 -0.00042 -0.01254 -0.00306
Nb4 0.00131 -0.00236 0.00017
O1 -0.00388 -0.02014 0.00773
O2 0.00505 -0.00300 -0.00324
O3 -0.02355 -0.00173 0.00969
O4 -0.00041 -0.00214 -0.00278
O5 0.12371 -0.04317 0.00059
O6 -0.00183 0.00551 -0.00353
O7 0.00155 0.00128 0.00099
O8 0.00940 -0.00032 -0.00416
O9 -0.00358 0.00204 -0.00304
O10 0.00031 0.00444 -0.00007
O11 -0.00341 0.00507 0.01162
O12 0.00138 -0.00056 -0.00033
O13 0.00146 0.00166 0.00094
O14 0.00002 0.00372 0.00221
O15 0.00281 -0.00067 0.00009
O16 0.00087 -0.00133 0.00200
O17 0.00218 -0.00017 0.00095
O18 -0.00024 -0.00129 -0.00138
O19 -0.00081 -0.00150 0.00016
O20 0.00059 0.00135 -0.00279
O21 -0.00698 0.00204 0.00028
O22 0.00119 -0.00167 -0.00066
O23 -0.00203 -0.00017 -0.00093
O24 -0.00070 0.00226 -0.00052
O25 0.00150 0.00015 0.00125
O26 0.00066 -0.00546 -0.00412
O27 -0.00338 0.00224 0.00129
O28 0.00016 0.00275 0.00143
O29 -0.00035 -0.00049 0.00113
O30 -0.00263 -0.00305 -0.00048
O31 -0.00157 0.00417 0.01064
O32 -0.00213 0.01314 0.00548
O33 -0.00124 -0.00128 -0.00075
O34 -0.00166 -0.00020 0.00065
O35 -0.00521 0.00184 0.00055
O36 -0.01416 0.00480 -0.00855
O37 -0.00136 0.00406 -0.00044
O38 0.00440 0.02371 -0.01340
O39 -0.00750 -0.00460 0.00498
O40 -0.03504 0.00702 -0.01780
O41 -0.00098 -0.00033 -0.00018
O42 -0.00001 0.00146 0.00003

O5 moved by 0.00251 0.01479 0.00001
V1 -0.00403 0.03012 -0.01011
V2 -0.00872 -0.03304 0.00074
V3 -0.00114 0.00306 0.00572
V4 -0.00086 -0.00180 -0.00122
V5 -0.00786 0.00594 -0.00426
V6 0.00545 -0.00573 0.00324
V7 -0.00037 0.00443 0.00023
V8 -0.00440 -0.00410 -0.00150
V9 0.00087 0.00950 0.00084
V10 0.01078 -0.01112 0.00617
V11 -0.00146 0.00319 -0.01370
V12 -0.01996 0.04187 0.01687
Sn1 -0.00734 0.01095 -0.00290
Sn2 -0.00119 0.02046 0.00040
Nb1 -0.00955 -0.02056 -0.00291
Nb2 -0.02163 0.01596 -0.00180
Nb3 0.00106 -0.02457 0.00254
Nb4 0.00128 -0.00321 0.00236
O1 0.05303 0.03095 -0.01695
O2 0.00215 -0.00775 -0.01155
O3 -0.00899 -0.00901 0.00059
O4 0.00089 -0.00376 -0.00653
O5 0.02056 -0.21388 0.01539
O6 -0.00594 0.00963 -0.00247
O7 0.00229 0.00483 0.00024
O8 0.02269 0.02358 0.02035
O9 0.00046 0.01423 -0.00757
O10 0.00056 0.00578 -0.00073
O11 -0.00706 0.01198 0.02024
O12 0.00088 -0.00150 -0.00053
O13 0.00554 0.02237 -0.01000
O14 -0.00012 0.00719 0.00592
O15 0.00241 -0.00072 0.00018
O16 0.00070 -0.00203 0.00170
O17 0.00211 -0.00112 0.00131
O18 0.00022 -0.00006 0.00083
O19 0.00071 -0.00290 -0.00023
O20 0.00099 0.00284 -0.00279
O21 -0.00665 0.00212 -0.00006
O22 0.00087 -0.00164 -0.00044
O23 -0.00180 0.00101 -0.00167
O24 -0.00007 0.00751 -0.00112
O25 0.00159 -0.00018 0.00036
O26 0.00640 0.00236 0.00797
O27 -0.00131 0.00406 0.00191
O28 0.00004 0.00319 0.00026
O29 0.00171 -0.00076 0.00165
O30 -0.00022 -0.00537 0.00734
O31 0.00282 -0.00502 0.00252
O32 -0.01167 0.02238 0.01212
O33 0.00080 -0.00358 0.00041
O34 -0.00057 -0.00064 -0.00082
O35 -0.00357 0.00266 0.00004
O36 -0.00974 0.00058 -0.00512
O37 -0.00093 0.00933 -0.00217
O38 0.01101 0.04026 -0.02019
O39 0.00587 0.00045 -0.00053
O40 -0.01795 -0.01160 -0.00858
O41 -0.00103 -0.00026 -0.00017
O42 -0.00062 0.00117 -0.00186

O5 moved by -0.00251 -0.01479 -0.00001
V1 -0.00147 -0.03791 0.00553
V2 0.01612 0.02703 -0.00089
V3 -0.00202 -0.00227 -0.00054
V4 -0.00064 -0.00362 -0.00110
V5 -0.00662 -0.00028 0.00883
V6 0.00618 -0.00163 -0.00062
V7 -0.00084 0.00267 0.00128
V8 0.00486 0.00351 0.00557
V9 -0.00644 -0.00984 -0.00236
V10 -0.00001 0.00669 -0.00663
V11 -0.00120 0.00580 0.01292
V12 0.01787 -0.03884 -0.01666
Sn1 0.00858 -0.01107 0.00253
Sn2 0.00243 -0.01951 0.00039
Nb1 0.01000 0.00844 -0.00176
Nb2 0.01531 -0.00414 0.00281
Nb3 -0.00223 0.01324 -0.00859
Nb4 0.00299 -0.00188 -0.00658
O1 -0.04954 -0.03277 0.01681
O2 -0.00265 0.00839 0.00705
O3 0.01633 0.01019 0.00108
O4 0.00060 0.00041 0.00351
O5 -0.02161 0.20933 -0.00969
O6 0.00477 -0.01000 -0.00068
O7 -0.00819 -0.00219 0.00213
O8 -0.01710 -0.01908 -0.02039
O9 -0.00347 -0.00995 0.00127
O10 -0.00014 0.00207 0.00068
O11 0.00906 -0.01269 -0.01572
O12 0.00305 0.00191 0.00000
O13 -0.01063 -0.02169 0.01245
O14 -0.00030 -0.00327 -0.00502
O15 0.00283 -0.00021 0.00022
O16 -0.00073 0.00044 -0.00198
O17 0.00056 0.00087 0.00029
O18 -0.00020 -0.00148 -0.00175
O19 -0.00044 0.00149 -0.00196
O20 0.00038 -0.00295 0.00282
O21 -0.00663 0.00183 0.00092
O22 0.00381 -0.00196 -0.00238
O23 -0.00251 -0.00145 0.00092
O24 -0.00177 -0.00462 0.00074
O25 0.00136 0.00061 0.00363
O26 -0.00456 -0.00486 -0.00863
O27 -0.00286 -0.00409 0.00024
O28 0.00124 -0.00006 0.00079
O29 0.00159 -0.00101 -0.00027
O30 -0.00115 0.00189 -0.00968
O31 0.00531 0.00721 -0.00070
O32 0.01325 -0.02359 -0.01281
O33 -0.00202 0.00212 -0.00245
O34 -0.00036 -0.00121 0.00262
O35 -0.00144 0.00011 0.00112
O36 0.01222 0.00346 0.00523
O37 -0.00340 -0.00483 0.00059
O38 -0.01004 -0.03437 0.01940
O39 -0.00542 -0.00118 0.00356
O40 0.01977 0.00983 0.00726
O41 -0.00168 -0.00113 -0.00016
O42 -0.00015 0.00212 0.00477

O5 moved by 0.00291 0.00334 0.01433
V1 -0.00486 0.01040 0.05806
V2 0.00052 -0.00987 0.00395
V3 -0.00317 0.00009 -0.00409
V4 -0.00173 -0.00283 -0.00980
V5 -0.00774 0.00471 -0.01203
V6 0.00620 -0.00225 -0.00760
V7 -0.00438 0.00903 -0.01897
V8 -0.01516 -0.00868 -0.00299
V9 -0.00777 -0.00051 -0.00038
V10 0.00170 0.00057 0.00752
V11 -0.00260 -0.01093 -0.00314
V12 0.01265 -0.00890 0.05875
Sn1 -0.00862 -0.00135 0.00476
Sn2 0.01201 -0.00619 0.09109
Nb1 0.00903 -0.00063 0.00696
Nb2 -0.00985 0.00857 0.01085
Nb3 0.00192 -0.01589 0.00266
Nb4 0.00163 0.00055 -0.01196
O1 0.00183 0.00068 -0.00882
O2 -0.00156 -0.00948 0.04181
O3 -0.00640 -0.00434 -0.00274
O4 0.00123 -0.00134 0.00042
O5 -0.01687 -0.02604 -0.28805
O6 -0.00234 0.00491 -0.01530
O7 -0.00218 0.00254 0.00061
O8 0.02211 0.02488 0.01351
O9 -0.00083 0.00466 -0.00530
O10 -0.00007 0.00186 0.00180
O11 -0.01015 0.01708 0.01964
O12 0.00189 0.00059 0.00173
O13 -0.00933 -0.01975 0.00372
O14 0.00082 -0.00038 -0.01024
O15 0.00722 -0.00115 0.00180
O16 0.00093 -0.00112 0.00813
O17 0.00305 0.00102 0.00383
O18 -0.00009 0.00311 0.00909
O19 0.00078 -0.00101 0.00324
O20 0.00104 0.00024 0.00459
O21 -0.00655 0.00177 0.00197
O22 0.00109 -0.00151 0.00159
O23 -0.00369 -0.00637 0.00335
O24 0.00037 0.00442 -0.00180
O25 0.00199 -0.00066 0.01005
O26 0.01759 0.01884 0.01542
O27 -0.00141 0.00166 0.00011
O28 -0.00028 0.00389 0.00467
O29 0.00197 0.00118 0.00058
O30 -0.00063 0.00113 -0.00949
O31 -0.01242 0.01455 0.01572
O32 -0.00293 0.00715 -0.01833
O33 -0.00059 -0.00144 0.00482
O34 0.00087 -0.00429 0.00617
O35 -0.00378 0.00091 -0.00037
O36 0.02202 -0.00399 0.00752
O37 -0.00167 0.00563 -0.00243
O38 0.00141 0.00255 0.00071
O39 0.00030 -0.00162 -0.00671
O40 0.01661 -0.00857 0.00192
O41 -0.00073 -0.00009 0.00165
O42 -0.00046 0.00204 0.00575

O5 moved by -0.00291 -0.00334 -0.01433
V1 0.00038 -0.01996 -0.06441
V2 0.00718 0.00457 -0.00419
V3 0.00003 0.00061 0.00909
V4 0.00025 -0.00254 0.00736
V5 -0.00675 0.00093 0.01657
V6 0.00544 -0.00506 0.01007
V7 0.00321 -0.00197 0.02042
V8 0.01522 0.00794 0.00710
V9 0.00205 0.00008 -0.00106
V10 0.00902 -0.00491 -0.00787
V11 -0.00006 0.01946 0.00277
V12 -0.01187 0.00841 -0.05655
Sn1 0.00983 0.00096 -0.00514
Sn2 -0.00965 0.00486 -0.07976
Nb1 -0.00849 -0.01129 -0.01142
Nb2 0.00399 0.00287 -0.00955
Nb3 -0.00306 0.00499 -0.00898
Nb4 0.00267 -0.00565 0.00759
O1 -0.00058 -0.00395 0.00937
O2 0.00120 0.01045 -0.04743
O3 0.01412 0.00571 0.00443
O4 0.00024 -0.00192 -0.00324
O5 0.01162 0.03180 0.28216
O6 0.00109 -0.00518 0.01221
O7 -0.00389 0.00000 0.00182
O8 -0.01683 -0.02076 -0.01351
O9 -0.00224 -0.00071 -0.00088
O10 0.00048 0.00595 -0.00182
O11 0.01239 -0.01825 -0.01530
O12 0.00210 -0.00014 -0.00223
O13 0.00414 0.02024 -0.00157
O14 -0.00124 0.00417 0.01090
O15 -0.00207 0.00025 -0.00139
O16 -0.00099 -0.00042 -0.00837
O17 -0.00041 -0.00130 -0.00220
O18 0.00012 -0.00460 -0.00994
O19 -0.00052 -0.00037 -0.00538
O20 0.00033 -0.00044 -0.00435
O21 -0.00674 0.00218 -0.00108
O22 0.00361 -0.00211 -0.00440
O23 -0.00061 0.00598 -0.00407
O24 -0.00221 -0.00150 0.00137
O25 0.00095 0.00109 -0.00603
O26 -0.01531 -0.02056 -0.01565
O27 -0.00276 -0.00181 0.00202
O28 0.00156 -0.00076 -0.00350
O29 0.00137 -0.00289 0.00075
O30 -0.00071 -0.00448 0.00672
O31 0.01983 -0.01183 -0.01338
O32 0.00493 -0.00910 0.01687
O33 -0.00064 -0.00001 -0.00680
O34 -0.00177 0.00237 -0.00431
O35 -0.00119 0.00182 0.00150
O36 -0.01889 0.00777 -0.00725
O37 -0.00265 -0.00105 0.00077
O38 -0.00080 0.00200 -0.00075
O39 0.00025 0.00090 0.00957
O40 -0.01438 0.00728 -0.00299
O41 -0.00198 -0.00132 -0.00197
O42 -0.00031 0.00125 -0.00279

O6 moved by 0.01500 -0.00003 -0.00001
V1 0.02076 -0.00869 -0.00623
V2 -0.00882 -0.00610 -0.00372
V3 -0.00267 0.00248 0.00206
V4 -0.00194 -0.00338 -0.00207
V5 -0.00683 0.00183 0.00161
V6 0.00660 -0.00402 0.00773
V7 -0.00085 0.00593 -0.00679
V8 0.00077 0.00036 0.00036
V9 -0.00549 -0.00155 -0.00149
V10 0.04831 -0.00876 0.00829
V11 -0.00190 0.00473 0.00033
V12 0.00055 0.00317 0.00166
Sn1 -0.01160 -0.00471 0.00287
Sn2 0.00268 0.00364 0.00386
Nb1 -0.01598 -0.00981 -0.00032
Nb2 -0.00055 0.00933 0.00062
Nb3 0.01590 -0.00927 0.00526
Nb4 0.00328 -0.00355 -0.00615
O1 -0.00260 -0.00145 0.00007
O2 0.00267 -0.00769 0.00871
O3 0.00264 0.00982 -0.00265
O4 0.00099 -0.00226 -0.00248
O5 0.00009 -0.00548 -0.00050
O6 -0.12548 0.04116 -0.02355
O7 0.00178 0.00576 0.00684
O8 0.02592 -0.00205 0.01184
O9 -0.00255 -0.00831 -0.00388
O10 -0.00008 0.00212 0.00037
O11 -0.00603 0.00468 0.00182
O12 0.00147 0.00028 -0.00001
O13 0.00947 -0.00064 -0.01477
O14 0.00408 0.00232 -0.00117
O15 0.00434 -0.00086 0.00065
O16 0.00015 -0.00088 0.00011
O17 0.00143 0.00044 0.00160
O18 -0.00039 -0.00054 0.00152
O19 0.00163 -0.00121 -0.00002
O20 0.00177 0.00020 0.00171
O21 -0.00517 0.00178 -0.00035
O22 0.00238 -0.00105 -0.00132
O23 -0.00287 -0.00321 0.00134
O24 -0.00448 -0.00096 -0.00324
O25 0.00097 0.00057 0.00171
O26 0.00035 -0.00147 -0.00055
O27 0.01914 -0.00107 -0.00769
O28 0.00417 -0.00407 -0.01842
O29 0.00235 -0.00103 0.00060
O30 -0.00037 -0.00206 -0.00029
O31 0.00484 0.00097 0.00067
O32 0.00146 -0.00177 -0.00183
O33 -0.00065 -0.00026 -0.00065
O34 0.00052 -0.00025 -0.00121
O35 0.01096 -0.00753 0.02418
O36 0.00087 0.00613 0.00430
O37 -0.00131 0.00294 -0.00131
O38 0.00139 0.00331 -0.00047
O39 0.00236 -0.00029 0.00095
O40 0.00257 -0.00225 -0.00098
O41 -0.00164 -0.00006 -0.00008
O42 -0.00140 0.00462 0.01055

O6 moved by -0.01500 0.00003 0.00001
V1 -0.02764 0.00276 0.00365
V2 0.01615 0.00043 0.00356
V3 -0.00049 -0.00175 0.00307
V4 0.00044 -0.00204 -0.00029
V5 -0.00764 0.00382 0.00294
V6 0.00505 -0.00331 -0.00519
V7 -0.00038 0.00114 0.00826
V8 -0.00050 -0.00117 0.00379
V9 -0.00012 0.00113 -0.00006
V10 -0.03793 0.00460 -0.00906
V11 -0.00076 0.00396 -0.00077
V12 0.00011 -0.00479 0.00099
Sn1 0.01289 0.00442 -0.00317
Sn2 -0.00153 -0.00271 -0.00355
Nb1 0.01643 -0.00208 -0.00431
Nb2 -0.00557 0.00218 0.00055
Nb3 -0.01721 -0.00197 -0.01175
Nb4 0.00096 -0.00146 0.00194
O1 0.00458 -0.00138 0.00034
O2 -0.00319 0.00842 -0.01325
O3 0.00503 -0.00852 0.00420
O4 0.00049 -0.00105 -0.00046
O5 -0.00231 0.00584 0.00094
O6 0.12467 -0.04175 0.02149
O7 -0.00771 -0.00321 -0.00447
O8 -0.02062 0.00696 -0.01189
O9 -0.00052 0.01237 -0.00233
O10 0.00049 0.00571 -0.00041
O11 0.00812 -0.00548 0.00286
O12 0.00247 0.00014 -0.00051
O13 -0.01463 0.00141 0.01719
O14 -0.00460 0.00150 0.00200
O15 0.00091 -0.00006 -0.00025
O16 -0.00020 -0.00066 -0.00039
O17 0.00124 -0.00068 0.00001
O18 0.00042 -0.00096 -0.00242
O19 -0.00138 -0.00015 -0.00221
O20 -0.00037 -0.00036 -0.00165
O21 -0.00810 0.00217 0.00122
O22 0.00229 -0.00255 -0.00149
O23 -0.00144 0.00278 -0.00208
O24 0.00270 0.00406 0.00275
O25 0.00199 -0.00016 0.00237
O26 0.00166 -0.00079 -0.00005
O27 -0.02274 0.00087 0.00948
O28 -0.00282 0.00717 0.01952
O29 0.00095 -0.00069 0.00074
O30 -0.00099 -0.00133 -0.00225
O31 0.00304 0.00151 0.00141
O32 0.00067 -0.00034 0.00044
O33 -0.00060 -0.00116 -0.00136
O34 -0.00143 -0.00165 0.00306
O35 -0.01582 0.01002 -0.02255
O36 0.00185 -0.00225 -0.00411
O37 -0.00302 0.00156 -0.00031
O38 -0.00058 0.00193 0.00004
O39 -0.00189 -0.00048 0.00206
O40 -0.00048 0.00086 -0.00030
O41 -0.00109 -0.00135 -0.00025
O42 0.00069 -0.00142 -0.00779

O6 moved by 0.00251 0.01479 0.00001
V1 -0.00491 0.02777 0.00045
V2 -0.00439 0.00393 -0.00081
V3 -0.00048 -0.00243 0.00690
V4 -0.00043 0.00063 0.00098
V5 -0.00760 0.00459 0.00736
V6 0.00499 -0.00338 -0.00463
V7 0.00043 -0.00214 0.01662
V8 0.00048 -0.01154 0.00822
V9 -0.00761 -0.00140 -0.00440
V10 0.00399 0.04154 0.00023
V11 -0.00107 0.00059 -0.00001
V12 0.00118 -0.01243 0.00217
Sn1 -0.00108 0.00194 0.00018
Sn2 0.00213 -0.00015 -0.00792
Nb1 0.00796 0.00136 -0.00231
Nb2 -0.01281 -0.02127 -0.00204
Nb3 -0.00277 0.01764 -0.01858
Nb4 0.00046 0.00018 0.00769
O1 0.00410 0.00066 0.00092
O2 -0.00633 0.01783 -0.02349
O3 0.02435 0.03286 -0.00520
O4 0.00139 -0.00031 -0.00360
O5 -0.00653 0.01004 0.00396
O6 0.01942 -0.15996 0.03430
O7 0.01292 0.00599 0.01194
O8 -0.01567 -0.00290 -0.00514
O9 -0.00268 0.02855 0.00039
O10 0.00082 0.00811 -0.00131
O11 0.00427 -0.01122 -0.00962
O12 0.00215 0.00010 -0.00111
O13 -0.00471 -0.00687 0.00464
O14 0.00073 0.00067 0.00223
O15 0.00006 0.00031 -0.00073
O16 -0.00013 -0.00053 -0.00205
O17 0.00013 -0.00136 -0.00077
O18 0.00077 -0.00086 -0.00483
O19 -0.00040 -0.00037 -0.00430
O20 0.00165 -0.00353 -0.00060
O21 -0.00667 0.00206 0.00066
O22 0.00320 -0.00319 -0.00225
O23 -0.00043 0.00745 -0.00401
O24 -0.00092 0.01924 -0.01520
O25 0.00192 -0.00156 0.00178
O26 0.00283 0.00121 0.00043
O27 -0.00562 -0.00802 0.00023
O28 -0.00135 0.00890 0.02159
O29 0.00013 0.00024 0.00043
O30 -0.00098 0.00088 0.00047
O31 0.00431 0.00230 0.00225
O32 0.00020 0.00095 0.00182
O33 -0.00214 0.00217 -0.00148
O34 -0.00009 -0.00406 0.00224
O35 -0.01952 -0.00019 -0.00628
O36 0.00800 0.00759 0.01222
O37 -0.00217 0.00416 -0.00137
O38 0.00122 0.00740 -0.00179
O39 0.00105 -0.00391 0.00509
O40 0.00161 0.00309 -0.00007
O41 -0.00255 -0.00304 -0.00065
O42 0.00315 -0.00628 -0.02193

O6 moved by -0.00251 -0.01479 -0.00001
V1 -0.00367 -0.03109 -0.00496
V2 0.01192 -0.00973 0.00054
V3 -0.00268 0.00318 -0.00169
V4 -0.00107 -0.00600 -0.00333
V5 -0.00686 0.00109 -0.00278
V6 0.00662 -0.00399 0.00720
V7 -0.00162 0.00917 -0.01498
V8 -0.00020 0.01070 -0.00408
V9 0.00200 0.00108 0.00285
V10 0.00667 -0.04568 0.00018
V11 -0.00162 0.00801 -0.00043
V12 -0.00044 0.01070 0.00049
Sn1 0.00234 -0.00197 -0.00051
Sn2 -0.00098 0.00117 0.00815
Nb1 -0.00738 -0.01326 -0.00227
Nb2 0.00667 0.03261 0.00314
Nb3 0.00208 -0.02890 0.01122
Nb4 0.00379 -0.00522 -0.01184
O1 -0.00221 -0.00345 -0.00052
O2 0.00574 -0.01685 0.01866
O3 -0.01605 -0.03081 0.00657
O4 0.00010 -0.00301 0.00057
O5 0.00418 -0.00958 -0.00342
O6 -0.01973 0.15656 -0.03439
O7 -0.01911 -0.00349 -0.00972
O8 0.02131 0.00747 0.00537
O9 -0.00016 -0.02487 -0.00672
O10 -0.00039 -0.00023 0.00124
O11 -0.00217 0.01013 0.01419
O12 0.00179 0.00032 0.00057
O13 -0.00022 0.00750 -0.00261
O14 -0.00118 0.00319 -0.00137
O15 0.00514 -0.00122 0.00112
O16 0.00008 -0.00102 0.00174
O17 0.00252 0.00108 0.00237
O18 -0.00074 -0.00064 0.00391
O19 0.00068 -0.00105 0.00208
O20 -0.00027 0.00337 0.00070
O21 -0.00660 0.00188 0.00021
O22 0.00148 -0.00043 -0.00058
O23 -0.00386 -0.00780 0.00324
O24 -0.00085 -0.01628 0.01502
O25 0.00105 0.00195 0.00228
O26 -0.00084 -0.00346 -0.00103
O27 0.00130 0.00793 0.00200
O28 0.00262 -0.00586 -0.02040
O29 0.00319 -0.00196 0.00091
O30 -0.00036 -0.00428 -0.00290
O31 0.00356 0.00018 -0.00015
O32 0.00192 -0.00302 -0.00315
O33 0.00090 -0.00359 -0.00053
O34 -0.00081 0.00213 -0.00042
O35 0.01426 0.00310 0.00727
O36 -0.00518 -0.00368 -0.01187
O37 -0.00216 0.00045 -0.00029
O38 -0.00040 -0.00207 0.00133
O39 -0.00058 0.00305 -0.00207
O40 0.00051 -0.00449 -0.00121
O41 -0.00019 0.00162 0.00031
O42 -0.00387 0.00940 0.02474

O6 moved by 0.00291 0.00334 0.01433
V1 -0.01430 0.02563 0.03379
V2 -0.01203 -0.00903 0.00885
V3 -0.00159 0.00000 -0.00445
V4 0.00066 -0.00161 -0.01083
V5 -0.01003 0.00373 -0.01988
V6 0.00574 -0.00163 -0.02832
V7 -0.00044 0.01058 -0.01906
V8 -0.00224 0.02461 -0.01365
V9 -0.01574 -0.00769 -0.00244
V10 0.02678 -0.00303 0.05814
V11 -0.00228 0.01126 -0.00345
V12 0.00064 -0.00084 0.01059
Sn1 -0.00122 0.00656 0.00978
Sn2 0.00451 -0.00936 0.00229
Nb1 -0.01465 -0.00781 0.00780
Nb2 -0.00585 0.00405 0.01332
Nb3 0.00631 -0.02706 -0.02459
Nb4 0.00721 -0.01195 -0.03290
O1 0.00159 -0.00260 -0.00194
O2 0.00663 -0.01645 0.01162
O3 -0.00456 -0.00652 -0.00341
O4 0.00055 -0.00069 0.00080
O5 -0.00022 0.00022 -0.01297
O6 -0.03837 0.00966 -0.23483
O7 0.02555 0.01159 0.01248
O8 0.02580 -0.00006 0.00431
O9 -0.00138 0.01980 -0.01343
O10 0.00091 0.00414 0.00291
O11 0.00255 -0.01426 0.04610
O12 0.00270 -0.00056 0.00185
O13 -0.02880 0.00822 0.01884
O14 0.00445 -0.00161 -0.02093
O15 0.00323 -0.00048 0.00194
O16 0.00067 -0.00238 0.00830
O17 0.00283 -0.00118 0.00417
O18 -0.00136 -0.00066 0.00946
O19 0.00044 -0.00249 0.00419
O20 -0.00132 0.00092 0.01183
O21 -0.01309 0.00255 0.00400
O22 0.00053 -0.00222 0.00267
O23 -0.00416 -0.00857 0.00605
O24 -0.01484 -0.04440 0.00962
O25 -0.00018 0.00307 0.00903
O26 -0.00239 -0.00481 -0.00092
O27 -0.01861 -0.00209 0.00097
O28 -0.00429 0.01692 0.05536
O29 0.00602 -0.00335 0.00170
O30 -0.00063 -0.00109 -0.01074
O31 0.00540 0.00225 0.00039
O32 0.00208 -0.00353 -0.00732
O33 0.00308 -0.00403 0.00728
O34 0.00169 -0.00286 0.01340
O35 0.05010 -0.00874 0.01685
O36 0.01477 0.02168 0.01618
O37 -0.00166 -0.00377 0.00177
O38 0.00234 0.00928 -0.00461
O39 0.00161 0.00437 -0.00769
O40 0.00021 -0.00167 -0.00229
O41 0.00567 0.00311 0.00452
O42 -0.00703 0.01690 0.04741

O6 moved by -0.00291 -0.00334 -0.01433
V1 0.00664 -0.02998 -0.03809
V2 0.01947 0.00308 -0.00910
V3 -0.00162 0.00077 0.00936
V4 -0.00219 -0.00382 0.00831
V5 -0.00447 0.00188 0.02437
V6 0.00586 -0.00562 0.03080
V7 -0.00078 -0.00337 0.02016
V8 0.00250 -0.02484 0.01746
V9 0.01007 0.00726 0.00105
V10 -0.01482 -0.00410 -0.04888
V11 -0.00039 -0.00246 0.00302
V12 0.00000 -0.00057 -0.00794
Sn1 0.00255 -0.00665 -0.01007
Sn2 -0.00334 0.01032 -0.00172
Nb1 0.01453 -0.00433 -0.01205
Nb2 -0.00021 0.00773 -0.01196
Nb3 -0.00571 0.01368 0.01564
Nb4 -0.00288 0.00679 0.02826
O1 0.00037 -0.00028 0.00233
O2 -0.00706 0.01696 -0.01576
O3 0.01191 0.00719 0.00511
O4 0.00091 -0.00260 -0.00360
O5 -0.00190 -0.00012 0.01329
O6 0.03478 -0.00588 0.22664
O7 -0.03190 -0.00929 -0.01032
O8 -0.01971 0.00480 -0.00385
O9 -0.00170 -0.01569 0.00735
O10 -0.00051 0.00357 -0.00289
O11 -0.00054 0.01403 -0.04246
O12 0.00129 0.00103 -0.00233
O13 0.02331 -0.00730 -0.01649
O14 -0.00471 0.00542 0.02139
O15 0.00203 -0.00045 -0.00151
O16 -0.00071 0.00082 -0.00847
O17 -0.00017 0.00093 -0.00250
O18 0.00134 -0.00084 -0.01015
O19 -0.00014 0.00107 -0.00625
O20 0.00270 -0.00103 -0.01156
O21 -0.00017 0.00139 -0.00311
O22 0.00421 -0.00139 -0.00547
O23 -0.00019 0.00797 -0.00668
O24 0.01253 0.04625 -0.01012
O25 0.00312 -0.00261 -0.00491
O26 0.00428 0.00244 0.00029
O27 0.01445 0.00217 0.00132
O28 0.00554 -0.01383 -0.05465
O29 -0.00263 0.00158 -0.00035
O30 -0.00073 -0.00233 0.00797
O31 0.00249 0.00022 0.00165
O32 0.00008 0.00137 0.00582
O33 -0.00428 0.00254 -0.00928
O34 -0.00259 0.00100 -0.01152
O35 -0.05351 0.01122 -0.01556
O36 -0.01184 -0.01741 -0.01573
O37 -0.00265 0.00823 -0.00339
O38 -0.00153 -0.00407 0.00419
O39 -0.00113 -0.00506 0.01046
O40 0.00185 0.00022 0.00100
O41 -0.00836 -0.00447 -0.00482
O42 0.00622 -0.01349 -0.04375

O7 moved by 0.01500 -0.00003 -0.00001
V1 0.01267 -0.01641 -0.01031
V2 0.33596 -0.07418 -0.02146
V3 -0.00563 0.00663 0.00621
V4 -0.00522 0.01416 -0.00876
V5 -0.00563 -0.00029 0.01505
V6 0.00146 -0.00313 0.02750
V7 0.00174 0.00392 -0.00182
V8 0.00142 -0.00009 0.00001
V9 -0.00557 0.00018 -0.00032
V10 0.00392 0.00189 -0.01461
V11 -0.00337 0.00206 0.00422
V12 0.00825 -0.03413 0.02858
Sn1 -0.00397 -0.00361 -0.00196
Sn2 0.00253 0.00100 0.00040
Nb1 -0.00780 0.00529 0.02130
Nb2 0.00690 0.02994 -0.00566
Nb3 -0.05004 -0.04815 -0.01741
Nb4 0.01253 -0.01192 -0.01352
O1 -0.01585 0.00024 -0.00008
O2 -0.00281 0.00404 -0.00147
O3 0.00575 0.00061 0.00150
O4 0.00321 -0.00665 -0.00540
O5 -0.00563 0.00623 0.00060
O6 0.00404 0.01534 0.02408
O7 -0.51262 0.06440 0.02264
O8 -0.00083 -0.01010 -0.00276
O9 0.02079 -0.03299 0.02089
O10 0.00007 0.00106 -0.00177
O11 0.00793 0.03807 -0.00715
O12 0.00106 0.00091 -0.00104
O13 -0.00716 -0.00117 0.00038
O14 0.00885 -0.01086 -0.04562
O15 0.00396 -0.00045 0.00081
O16 0.00144 -0.00263 -0.00095
O17 -0.00494 -0.00279 0.00059
O18 -0.00032 -0.00062 0.00058
O19 0.00297 -0.00256 -0.00217
O20 0.01419 -0.01977 0.05272
O21 0.00134 0.00202 -0.00163
O22 0.00739 -0.00100 -0.00292
O23 -0.00429 -0.00039 0.00138
O24 -0.00236 -0.00093 0.00125
O25 0.00099 0.00086 0.00546
O26 -0.00125 -0.00173 -0.00069
O27 0.08926 0.01579 0.00745
O28 0.02568 -0.00609 -0.03618
O29 0.00400 -0.00116 0.00053
O30 0.00010 -0.00338 0.00249
O31 0.00547 0.00267 0.00017
O32 0.00179 -0.00172 -0.00681
O33 -0.00100 -0.00012 -0.00272
O34 0.00053 -0.00108 -0.00635
O35 0.00559 0.00060 0.00092
O36 0.00074 0.00270 0.00111
O37 -0.00085 0.00612 -0.00439
O38 0.03947 0.07062 -0.02566
O39 0.00247 -0.00248 0.00191
O40 0.00893 0.00238 -0.00078
O41 -0.00710 -0.00025 -0.00511
O42 -0.00116 0.00315 0.00670

O7 moved by -0.01500 0.00003 0.00001
V1 -0.01921 0.01026 0.00790
V2 -0.36709 0.07885 0.02537
V3 0.00243 -0.00579 -0.00117
V4 0.00360 -0.01941 0.00621
V5 -0.00872 0.00598 -0.01037
V6 0.01023 -0.00413 -0.02405
V7 -0.00307 0.00299 0.00329
V8 -0.00113 -0.00065 0.00401
V9 -0.00010 -0.00059 -0.00122
V10 0.00686 -0.00616 0.01412
V11 0.00064 0.00659 -0.00470
V12 -0.00785 0.03259 -0.02608
Sn1 0.00498 0.00331 0.00169
Sn2 -0.00134 -0.00008 -0.00011
Nb1 0.00815 -0.01703 -0.02550
Nb2 -0.01222 -0.01798 0.00690
Nb3 0.05397 0.03787 0.01163
Nb4 -0.00845 0.00680 0.00857
O1 0.01768 -0.00263 0.00031
O2 0.00227 -0.00329 -0.00313
O3 0.00188 0.00060 0.00005
O4 -0.00177 0.00335 0.00246
O5 0.00342 -0.00592 -0.00019
O6 -0.00552 -0.01545 -0.02687
O7 0.53720 -0.07242 -0.02438
O8 0.00695 0.01438 0.00293
O9 -0.02332 0.03559 -0.02597
O10 0.00029 0.00657 0.00172
O11 -0.00620 -0.03801 0.01142
O12 0.00287 -0.00046 0.00052
O13 0.00197 0.00187 0.00179
O14 -0.00871 0.01445 0.04621
O15 0.00138 -0.00050 -0.00041
O16 -0.00146 0.00105 0.00072
O17 0.00755 0.00253 0.00106
O18 0.00034 -0.00086 -0.00139
O19 -0.00263 0.00116 -0.00003
O20 -0.01223 0.01950 -0.05274
O21 -0.01434 0.00190 0.00241
O22 -0.00265 -0.00256 0.00009
O23 0.00013 0.00021 -0.00189
O24 0.00048 0.00381 -0.00165
O25 0.00197 -0.00042 -0.00134
O26 0.00323 -0.00054 0.00009
O27 -0.09266 -0.01477 -0.00496
O28 -0.02350 0.00874 0.03540
O29 -0.00065 -0.00058 0.00083
O30 -0.00147 -0.00004 -0.00496
O31 0.00243 -0.00017 0.00190
O32 0.00036 -0.00037 0.00550
O33 -0.00025 -0.00130 0.00071
O34 -0.00144 -0.00079 0.00805
O35 -0.01049 0.00214 0.00023
O36 0.00203 0.00123 -0.00088
O37 -0.00345 -0.00152 0.00271
O38 -0.03921 -0.06659 0.02544
O39 -0.00195 0.00167 0.00105
O40 -0.00683 -0.00390 -0.00052
O41 0.00422 -0.00117 0.00489
O42 0.00039 0.00016 -0.00368

O7 moved by 0.00251 0.01479 0.00001
V1 -0.00435 -0.01265 -0.00749
V2 -0.03813 0.05496 0.00481
V3 -0.00178 -0.00234 0.00046
V4 -0.00109 -0.00317 -0.00074
V5 -0.00717 0.00195 0.00833
V6 0.00631 -0.00260 0.00321
V7 -0.00184 -0.00065 0.00165
V8 0.00035 -0.00005 0.00190
V9 -0.00330 -0.00115 -0.00069
V10 0.00518 0.00064 -0.00534
V11 -0.00154 0.00393 0.00117
V12 -0.00394 -0.01058 0.00690
Sn1 0.00249 -0.00211 -0.00082
Sn2 0.00089 -0.00007 0.00041
Nb1 -0.00071 -0.00422 -0.00036
Nb2 -0.00060 0.00197 0.00227
Nb3 0.01982 0.00445 -0.00444
Nb4 0.00183 -0.00094 -0.00697
O1 0.00398 0.00905 -0.00603
O2 -0.00098 0.00292 -0.00410
O3 0.00669 0.00366 0.00193
O4 -0.00080 0.00123 0.00097
O5 -0.00186 0.00467 0.00077
O6 0.00469 0.00649 0.01182
O7 -0.02564 -0.10657 0.00400
O8 -0.00555 0.01699 0.00407
O9 -0.00685 -0.00217 -0.00387
O10 -0.00005 0.00303 0.00031
O11 0.01405 0.02476 -0.00477
O12 0.00281 0.00166 -0.00033
O13 -0.00305 0.00059 0.00136
O14 -0.00174 -0.00156 -0.00306
O15 0.00318 -0.00030 0.00032
O16 -0.00011 -0.00045 -0.00032
O17 0.00079 0.00079 0.00061
O18 -0.00001 -0.00042 0.00003
O19 -0.00008 0.00056 -0.00215
O20 -0.00563 -0.00340 0.00051
O21 -0.00614 0.00175 0.00012
O22 0.00331 -0.00198 -0.00220
O23 0.00050 0.00432 0.00336
O24 -0.00149 -0.00043 0.00016
O25 0.00166 -0.00006 0.00226
O26 0.00056 -0.00116 -0.00055
O27 0.01721 0.00359 0.00231
O28 0.00060 -0.00237 -0.00495
O29 0.00201 -0.00092 0.00060
O30 -0.00075 -0.00115 -0.00212
O31 0.00420 0.00177 0.00081
O32 0.00109 -0.00147 -0.00243
O33 -0.00083 -0.00037 -0.00181
O34 -0.00043 -0.00099 0.00043
O35 -0.00090 0.00098 0.00077
O36 0.00167 0.00253 0.00052
O37 -0.00193 0.00247 -0.00125
O38 0.02338 0.00246 -0.00698
O39 0.00039 -0.00050 0.00242
O40 0.00271 0.00239 -0.00028
O41 -0.00258 -0.00172 -0.00053
O42 -0.00052 0.00200 0.00297

O7 moved by -0.00251 -0.01479 -0.00001
V1 -0.00261 0.00640 0.00505
V2 0.04920 -0.06201 -0.00525
V3 -0.00141 0.00313 0.00468
V4 -0.00043 -0.00214 -0.00172
V5 -0.00729 0.00371 -0.00372
V6 0.00531 -0.00474 -0.00065
V7 0.00065 0.00778 -0.00018
V8 -0.00009 -0.00064 0.00220
V9 -0.00238 0.00073 -0.00083
V10 0.00555 -0.00496 0.00491
V11 -0.00115 0.00473 -0.00163
V12 0.00472 0.00890 -0.00423
Sn1 -0.00123 0.00210 0.00057
Sn2 0.00029 0.00099 -0.00013
Nb1 0.00119 -0.00763 -0.00403
Nb2 -0.00547 0.00954 -0.00109
Nb3 -0.02078 -0.01612 -0.00168
Nb4 0.00248 -0.00420 0.00258
O1 -0.00225 -0.01219 0.00669
O2 0.00047 -0.00217 -0.00044
O3 0.00104 -0.00239 -0.00034
O4 0.00232 -0.00461 -0.00396
O5 -0.00038 -0.00438 -0.00033
O6 -0.00579 -0.00664 -0.01464
O7 0.01584 0.10997 -0.00165
O8 0.01103 -0.01179 -0.00365
O9 0.00383 0.00632 -0.00232
O10 0.00047 0.00481 -0.00035
O11 -0.01149 -0.02469 0.00903
O12 0.00115 -0.00123 -0.00019
O13 -0.00210 0.00014 0.00083
O14 0.00142 0.00528 0.00348
O15 0.00205 -0.00062 0.00008
O16 0.00006 -0.00111 0.00006
O17 0.00184 -0.00107 0.00101
O18 0.00003 -0.00109 -0.00091
O19 0.00037 -0.00200 -0.00002
O20 0.00705 0.00309 -0.00014
O21 -0.00713 0.00220 0.00076
O22 0.00141 -0.00164 -0.00061
O23 -0.00486 -0.00483 -0.00416
O24 -0.00036 0.00333 -0.00057
O25 0.00130 0.00049 0.00186
O26 0.00143 -0.00111 -0.00005
O27 -0.02132 -0.00384 -0.00022
O28 0.00066 0.00550 0.00603
O29 0.00133 -0.00082 0.00075
O30 -0.00061 -0.00224 -0.00046
O31 0.00368 0.00072 0.00127
O32 0.00104 -0.00062 0.00106
O33 -0.00040 -0.00106 -0.00019
O34 -0.00047 -0.00093 0.00140
O35 -0.00404 0.00175 0.00036
O36 0.00113 0.00141 -0.00029
O37 -0.00239 0.00210 -0.00040
O38 -0.02300 0.00289 0.00659
O39 0.00009 -0.00031 0.00053
O40 -0.00064 -0.00379 -0.00100
O41 -0.00015 0.00033 0.00021
O42 -0.00025 0.00130 0.00002

O7 moved by 0.00291 0.00334 0.01433
V1 -0.00294 -0.00866 0.00311
V2 0.01289 0.00514 0.02814
V3 -0.00182 0.00018 0.00213
V4 -0.00160 0.00537 -0.00683
V5 -0.00610 0.00435 0.00316
V6 0.00684 -0.00398 0.00074
V7 -0.00181 -0.00015 0.00172
V8 0.00023 0.00093 -0.00115
V9 -0.00333 -0.00091 -0.00278
V10 0.00541 0.00045 -0.00979
V11 -0.00121 0.00623 -0.00204
V12 0.00226 -0.00586 0.00787
Sn1 0.00119 -0.00113 0.00232
Sn2 0.00056 -0.00075 -0.00186
Nb1 0.00182 -0.00848 -0.00998
Nb2 0.00035 0.01083 0.00208
Nb3 0.00751 -0.00716 0.01262
Nb4 0.00106 -0.00636 -0.01550
O1 -0.00232 -0.00480 0.00054
O2 -0.00113 0.00267 -0.00560
O3 0.00431 0.00061 -0.00016
O4 0.00028 -0.00115 -0.00232
O5 -0.00179 0.00119 -0.00004
O6 0.00687 0.01354 0.01368
O7 -0.06865 -0.01338 -0.07265
O8 -0.00082 0.00781 -0.00144
O9 0.00964 -0.00835 0.00112
O10 0.00002 0.00352 0.00017
O11 0.00002 0.00015 -0.00390
O12 0.00167 0.00026 -0.00024
O13 -0.00116 0.00238 0.00226
O14 -0.01856 0.00823 0.01386
O15 0.00358 -0.00049 0.00039
O16 0.00096 -0.00215 0.00229
O17 -0.00102 -0.00126 0.00122
O18 -0.00021 -0.00007 0.00162
O19 0.00063 -0.00105 -0.00249
O20 0.02413 -0.01575 0.02084
O21 -0.00524 0.00206 0.00078
O22 0.00384 -0.00219 -0.00116
O23 0.00093 0.00679 0.00381
O24 -0.00151 -0.00135 0.00131
O25 0.00139 0.00049 0.00460
O26 0.00078 -0.00151 0.00001
O27 0.01532 0.00284 0.00370
O28 -0.00418 -0.00212 -0.00672
O29 0.00198 -0.00106 0.00096
O30 -0.00062 -0.00204 -0.00006
O31 0.00445 0.00162 0.00131
O32 0.00125 -0.00133 -0.00228
O33 -0.00062 -0.00098 0.00023
O34 -0.00090 -0.00071 0.00308
O35 -0.00289 0.00118 0.00139
O36 0.00169 0.00276 0.00122
O37 -0.00279 -0.00047 0.00067
O38 0.01117 0.01174 -0.00806
O39 0.00002 0.00090 0.00211
O40 0.00220 -0.00031 -0.00111
O41 -0.00315 -0.00155 0.00354
O42 -0.00092 0.00332 0.00750

O7 moved by -0.00291 -0.00334 -0.01433
V1 -0.00402 0.00239 -0.00541
V2 -0.00152 -0.01170 -0.02821
V3 -0.00136 0.00061 0.00295
V4 0.00008 -0.01079 0.00443
V5 -0.00838 0.00127 0.00133
V6 0.00476 -0.00332 0.00187
V7 0.00062 0.00730 -0.00031
V8 0.00003 -0.00160 0.00524
V9 -0.00236 0.00048 0.00127
V10 0.00533 -0.00473 0.00935
V11 -0.00147 0.00245 0.00163
V12 -0.00156 0.00408 -0.00509
Sn1 0.00006 0.00113 -0.00256
Sn2 0.00062 0.00164 0.00220
Nb1 -0.00130 -0.00343 0.00550
Nb2 -0.00642 0.00071 -0.00088
Nb3 -0.00925 -0.00417 -0.01926
Nb4 0.00334 0.00127 0.01120
O1 0.00422 0.00197 -0.00015
O2 0.00062 -0.00194 0.00112
O3 0.00340 0.00062 0.00172
O4 0.00120 -0.00216 -0.00060
O5 -0.00045 -0.00086 0.00044
O6 -0.00784 -0.01336 -0.01639
O7 0.05934 0.01639 0.07509
O8 0.00660 -0.00313 0.00166
O9 -0.01240 0.01227 -0.00733
O10 0.00039 0.00428 -0.00020
O11 0.00202 -0.00108 0.00853
O12 0.00230 0.00018 -0.00027
O13 -0.00396 -0.00161 -0.00006
O14 0.01770 -0.00434 -0.01296
O15 0.00164 -0.00042 0.00001
O16 -0.00102 0.00060 -0.00256
O17 0.00369 0.00100 0.00041
O18 0.00023 -0.00144 -0.00249
O19 -0.00035 -0.00037 0.00036
O20 -0.02327 0.01596 -0.02083
O21 -0.00803 0.00189 0.00009
O22 0.00084 -0.00141 -0.00165
O23 -0.00534 -0.00744 -0.00463
O24 -0.00035 0.00422 -0.00171
O25 0.00157 -0.00008 -0.00049
O26 0.00119 -0.00077 -0.00062
O27 -0.01934 -0.00321 -0.00163
O28 0.00558 0.00528 0.00782
O29 0.00136 -0.00068 0.00039
O30 -0.00073 -0.00135 -0.00253
O31 0.00343 0.00087 0.00076
O32 0.00089 -0.00079 0.00085
O33 -0.00060 -0.00045 -0.00223
O34 0.00000 -0.00120 -0.00126
O35 -0.00207 0.00155 -0.00026
O36 0.00112 0.00119 -0.00099
O37 -0.00154 0.00500 -0.00232
O38 -0.01022 -0.00614 0.00757
O39 0.00046 -0.00168 0.00078
O40 -0.00010 -0.00109 -0.00018
O41 0.00049 0.00020 -0.00404
O42 0.00014 -0.00003 -0.00452

O8 moved by 0.01500 -0.00003 -0.00001
V1 0.09935 0.03873 0.01736
V2 0.01595 -0.04666 -0.00087
V3 -0.00566 0.01240 -0.00004
V4 0.00106 -0.00265 -0.01310
V5 -0.00760 -0.00013 0.01488
V6 0.00577 -0.00241 0.00251
V7 0.00436 -0.00017 0.01846
V8 -0.00149 0.00135 0.00015
V9 -0.01074 0.00789 0.00393
V10 0.00237 0.00226 -0.01932
V11 -0.00331 0.00131 -0.00135
V12 0.01735 -0.01827 0.01039
Sn1 0.06507 -0.02082 -0.01093
Sn2 0.00112 0.00323 -0.00802
Nb1 -0.00078 -0.01137 0.01399
Nb2 -0.01446 -0.01069 0.00064
Nb3 -0.03017 0.00968 -0.00671
Nb4 0.00554 -0.00832 -0.00629
O1 -0.00020 0.00230 -0.00068
O2 -0.00450 0.02471 -0.02514
O3 0.05101 0.01954 0.00621
O4 0.00221 -0.00305 -0.00613
O5 -0.00774 0.02144 0.01701
O6 0.02279 -0.02313 0.02317
O7 -0.00698 -0.00642 -0.00006
O8 -0.34250 -0.01839 0.00252
O9 0.00217 0.00428 -0.00446
O10 -0.00030 0.00247 0.00106
O11 0.03615 -0.02328 -0.02264
O12 0.00649 0.00154 -0.00006
O13 -0.00774 -0.00092 0.00171
O14 0.00160 0.01182 -0.01934
O15 -0.00365 0.00040 -0.00073
O16 0.00018 -0.00162 0.00227
O17 -0.00430 -0.00269 0.00078
O18 0.00050 -0.00130 -0.00145
O19 0.01639 -0.01622 0.02129
O20 0.00053 0.00711 0.01368
O21 -0.00718 0.00256 0.00087
O22 0.00683 -0.00218 -0.00321
O23 -0.00123 0.00513 -0.00223
O24 -0.00171 -0.00179 0.00102
O25 0.00102 0.00111 0.00393
O26 0.00090 -0.00036 0.00090
O27 0.05820 0.03298 0.00529
O28 0.00180 0.00043 0.00049
O29 0.00385 -0.00102 0.00094
O30 0.00078 -0.00202 0.00149
O31 0.00240 0.00167 0.00171
O32 -0.00062 0.00073 -0.00034
O33 0.00021 -0.00256 -0.00328
O34 0.00022 -0.00127 -0.00272
O35 0.00663 0.00070 0.00214
O36 0.00592 0.00292 0.00201
O37 -0.00082 0.00719 -0.00381
O38 0.00579 0.01930 -0.00666
O39 0.01088 -0.00444 -0.02323
O40 0.00296 -0.01481 -0.00535
O41 -0.00169 -0.00156 -0.00061
O42 -0.00101 0.00341 0.00591

O8 moved by -0.01500 0.00003 0.00001
V1 -0.09475 -0.03830 -0.01718
V2 -0.00960 0.03975 0.00077
V3 0.00246 -0.01161 0.00516
V4 -0.00272 -0.00271 0.01056
V5 -0.00680 0.00574 -0.01016
V6 0.00585 -0.00491 0.00008
V7 -0.00552 0.00732 -0.01691
V8 0.00175 -0.00202 0.00391
V9 0.00500 -0.00824 -0.00542
V10 0.00840 -0.00653 0.01863
V11 0.00059 0.00732 0.00092
V12 -0.01640 0.01644 -0.00752
Sn1 -0.07580 0.02630 0.01302
Sn2 0.00008 -0.00228 0.00828
Nb1 0.00116 -0.00052 -0.01821
Nb2 0.00819 0.02193 0.00051
Nb3 0.02918 -0.02038 0.00049
Nb4 -0.00121 0.00317 0.00184
O1 0.00205 -0.00508 0.00108
O2 0.00368 -0.02379 0.02033
O3 -0.04204 -0.01798 -0.00454
O4 -0.00072 -0.00025 0.00316
O5 0.00513 -0.02096 -0.01636
O6 -0.02368 0.02228 -0.02564
O7 0.00078 0.00914 0.00252
O8 0.34820 0.01228 -0.00668
O9 -0.00517 -0.00025 -0.00174
O10 0.00072 0.00536 -0.00111
O11 -0.03322 0.02196 0.02635
O12 -0.00253 -0.00109 -0.00046
O13 0.00254 0.00166 0.00046
O14 -0.00173 -0.00781 0.01965
O15 0.00887 -0.00132 0.00112
O16 -0.00022 0.00005 -0.00252
O17 0.00691 0.00237 0.00093
O18 -0.00048 -0.00022 0.00056
O19 -0.01617 0.01491 -0.02376
O20 0.00099 -0.00719 -0.01333
O21 -0.00607 0.00139 0.00001
O22 -0.00203 -0.00141 0.00038
O23 -0.00308 -0.00557 0.00152
O24 -0.00015 0.00462 -0.00139
O25 0.00194 -0.00068 0.00020
O26 0.00107 -0.00191 -0.00150
O27 -0.06335 -0.03393 -0.00317
O28 -0.00050 0.00265 0.00053
O29 -0.00050 -0.00072 0.00041
O30 -0.00212 -0.00137 -0.00402
O31 0.00548 0.00083 0.00037
O32 0.00274 -0.00281 -0.00109
O33 -0.00145 0.00112 0.00126
O34 -0.00111 -0.00064 0.00454
O35 -0.01146 0.00202 -0.00098
O36 -0.00309 0.00103 -0.00178
O37 -0.00350 -0.00260 0.00213
O38 -0.00483 -0.01355 0.00601
O39 -0.01027 0.00362 0.02631
O40 -0.00068 0.01334 0.00402
O41 -0.00106 0.00016 0.00028
O42 0.00022 -0.00009 -0.00288

O8 moved by 0.00251 0.01479 0.00001
V1 0.05660 0.04724 0.01183
V2 -0.02619 -0.05424 0.00649
V3 -0.00022 -0.00063 0.00637
V4 -0.00197 0.00757 -0.00521
V5 -0.00650 0.00508 0.00480
V6 0.00456 -0.00520 0.00002
V7 0.00284 -0.00511 0.02203
V8 -0.00117 -0.00144 0.00283
V9 -0.00465 0.00246 -0.00165
V10 0.00500 -0.00142 -0.00293
V11 -0.00364 -0.00112 0.00004
V12 0.00354 -0.03545 0.01176
Sn1 -0.04290 0.03846 0.00870
Sn2 0.00055 0.00437 -0.00769
Nb1 -0.00407 0.00223 0.01884
Nb2 -0.00569 -0.00926 -0.00051
Nb3 -0.00408 -0.00071 -0.00475
Nb4 0.00480 -0.01032 -0.00649
O1 0.00085 0.00295 -0.00151
O2 0.00842 0.03338 -0.02873
O3 0.02563 0.01323 0.00421
O4 0.00089 -0.00123 -0.00346
O5 0.00055 0.02466 0.02136
O6 -0.00125 -0.00833 0.00189
O7 -0.01542 0.01622 0.00518
O8 -0.07207 -0.16080 -0.01621
O9 0.00070 0.00929 -0.00644
O10 0.00076 0.00701 -0.00115
O11 0.00642 -0.01350 -0.00413
O12 0.00270 -0.00046 -0.00122
O13 -0.00659 -0.00324 0.00056
O14 0.01243 0.01978 -0.04166
O15 -0.00221 0.00116 -0.00072
O16 0.00030 -0.00145 -0.00127
O17 -0.00152 -0.00350 -0.00104
O18 0.00058 -0.00129 -0.00297
O19 -0.00095 -0.00370 -0.00407
O20 0.00544 0.00570 0.02270
O21 -0.00620 0.00275 0.00118
O22 0.00366 -0.00294 -0.00188
O23 -0.00036 0.00971 -0.00348
O24 -0.00102 0.00277 -0.00087
O25 0.00123 -0.00039 0.00309
O26 0.00130 0.00013 0.00089
O27 0.03132 0.00978 0.00168
O28 0.00034 0.00198 0.00415
O29 0.00310 -0.00067 0.00083
O30 -0.00027 -0.00147 0.00097
O31 0.00327 0.00217 0.00226
O32 0.00029 0.00217 0.00128
O33 -0.00044 -0.00120 -0.00127
O34 0.00066 -0.00276 -0.00079
O35 0.00142 0.00085 0.00046
O36 0.00254 0.00109 0.00108
O37 -0.00058 0.00935 -0.00498
O38 0.01490 0.04106 -0.01638
O39 0.00199 -0.00588 0.00149
O40 0.00265 0.01206 0.00128
O41 -0.00171 -0.00115 0.00043
O42 -0.00057 0.00224 0.00275

O8 moved by -0.00251 -0.01479 -0.00001
V1 -0.05870 -0.05335 -0.01339
V2 0.03346 0.04622 -0.00745
V3 -0.00295 0.00154 -0.00134
V4 0.00045 -0.01316 0.00268
V5 -0.00796 0.00053 -0.00029
V6 0.00709 -0.00213 0.00250
V7 -0.00395 0.01227 -0.02043
V8 0.00140 0.00076 0.00126
V9 -0.00108 -0.00276 0.00023
V10 0.00574 -0.00298 0.00268
V11 0.00099 0.00986 -0.00055
V12 -0.00278 0.03418 -0.00922
Sn1 0.04320 -0.03912 -0.00892
Sn2 0.00064 -0.00342 0.00800
Nb1 0.00465 -0.01441 -0.02348
Nb2 -0.00051 0.02090 0.00172
Nb3 0.00271 -0.01064 -0.00149
Nb4 -0.00056 0.00526 0.00229
O1 0.00119 -0.00583 0.00193
O2 -0.00862 -0.03193 0.02370
O3 -0.01802 -0.01195 -0.00264
O4 0.00059 -0.00210 0.00051
O5 -0.00268 -0.02419 -0.02051
O6 -0.00013 0.00814 -0.00515
O7 0.00996 -0.01405 -0.00290
O8 0.07459 0.16879 0.01593
O9 -0.00372 -0.00516 0.00022
O10 -0.00035 0.00077 0.00114
O11 -0.00448 0.01272 0.00872
O12 0.00129 0.00088 0.00072
O13 0.00151 0.00403 0.00161
O14 -0.01316 -0.01634 0.04343
O15 0.00736 -0.00207 0.00111
O16 -0.00035 -0.00011 0.00106
O17 0.00420 0.00320 0.00275
O18 -0.00055 -0.00023 0.00208
O19 0.00134 0.00215 0.00213
O20 -0.00419 -0.00581 -0.02303
O21 -0.00712 0.00119 -0.00031
O22 0.00102 -0.00065 -0.00095
O23 -0.00395 -0.01013 0.00272
O24 -0.00081 0.00016 0.00046
O25 0.00173 0.00085 0.00099
O26 0.00071 -0.00239 -0.00147
O27 -0.03571 -0.00974 0.00051
O28 0.00095 0.00118 -0.00302
O29 0.00021 -0.00107 0.00051
O30 -0.00107 -0.00193 -0.00353
O31 0.00458 0.00029 -0.00018
O32 0.00183 -0.00429 -0.00264
O33 -0.00075 -0.00026 -0.00075
O34 -0.00158 0.00088 0.00265
O35 -0.00645 0.00190 0.00067
O36 0.00032 0.00280 -0.00088
O37 -0.00377 -0.00488 0.00339
O38 -0.01446 -0.03664 0.01631
O39 -0.00139 0.00510 0.00107
O40 -0.00076 -0.01363 -0.00258
O41 -0.00098 -0.00022 -0.00075
O42 -0.00020 0.00103 0.00013

O8 moved by 0.00291 0.00334 0.01433
V1 0.04167 0.02300 0.02923
V2 -0.00959 -0.03650 0.02150
V3 -0.00338 0.00738 0.00079
V4 -0.00404 0.00075 -0.01337
V5 -0.00520 0.00214 0.00069
V6 0.00513 -0.00306 -0.00185
V7 0.00159 0.00516 0.00550
V8 -0.00104 -0.00035 -0.00105
V9 -0.00267 -0.00229 -0.00546
V10 0.00458 0.00187 -0.01095
V11 -0.00208 0.00405 -0.00422
V12 0.00568 -0.02247 0.01480
Sn1 -0.02218 0.01778 0.01724
Sn2 -0.00002 0.00102 -0.00965
Nb1 0.00012 -0.00078 -0.00318
Nb2 -0.00710 -0.00442 0.00331
Nb3 -0.00482 -0.00392 0.00392
Nb4 0.00472 -0.00796 -0.01128
O1 0.00209 0.00156 -0.00174
O2 -0.00248 0.00456 -0.01374
O3 0.02119 0.00949 0.00232
O4 0.00151 -0.00263 -0.00516
O5 0.00250 0.02831 0.01593
O6 0.01430 -0.01262 0.00648
O7 -0.00914 0.00770 -0.00004
O8 -0.06428 -0.05333 -0.09793
O9 0.00024 0.00689 -0.00630
O10 -0.00011 0.00260 0.00107
O11 -0.00435 -0.00356 -0.00323
O12 0.00340 0.00009 0.00018
O13 -0.00332 -0.00098 0.00280
O14 -0.00346 -0.00900 -0.00243
O15 0.00063 -0.00037 0.00021
O16 0.00110 -0.00260 0.00430
O17 -0.00191 -0.00381 0.00660
O18 -0.00011 -0.00039 0.00143
O19 0.01153 -0.01114 0.00866
O20 0.00616 0.01454 0.02061
O21 -0.00534 0.00253 0.00159
O22 0.00356 -0.00168 -0.00076
O23 -0.00209 0.00147 -0.00026
O24 -0.00143 -0.00094 0.00086
O25 0.00112 0.00096 0.00590
O26 0.00185 -0.00002 0.00127
O27 0.01814 0.00806 -0.00300
O28 0.00072 0.00132 0.00069
O29 0.00240 -0.00086 0.00109
O30 -0.00056 -0.00074 -0.00038
O31 0.00396 0.00260 0.00269
O32 0.00033 0.00014 -0.00056
O33 -0.00092 -0.00033 0.00144
O34 0.00003 -0.00217 0.00411
O35 -0.00055 0.00060 0.00170
O36 0.00209 0.00189 0.00171
O37 -0.00226 0.00111 0.00012
O38 0.00893 0.02404 -0.00941
O39 -0.00559 0.00001 0.00963
O40 0.00147 0.00230 -0.00292
O41 -0.00196 -0.00036 0.00065
O42 -0.00083 0.00341 0.00781

O8 moved by -0.00291 -0.00334 -0.01433
V1 -0.04665 -0.02874 -0.03224
V2 0.01702 0.03026 -0.02184
V3 0.00019 -0.00662 0.00432
V4 0.00256 -0.00626 0.01104
V5 -0.00933 0.00350 0.00377
V6 0.00652 -0.00427 0.00434
V7 -0.00284 0.00198 -0.00420
V8 0.00128 -0.00034 0.00514
V9 -0.00303 0.00192 0.00396
V10 0.00613 -0.00620 0.01056
V11 -0.00062 0.00461 0.00378
V12 -0.00488 0.02086 -0.01206
Sn1 0.02397 -0.01832 -0.01786
Sn2 0.00120 -0.00011 0.00995
Nb1 0.00038 -0.01112 -0.00124
Nb2 0.00091 0.01591 -0.00211
Nb3 0.00362 -0.00731 -0.01005
Nb4 -0.00049 0.00296 0.00701
O1 -0.00009 -0.00439 0.00212
O2 0.00181 -0.00410 0.00931
O3 -0.01339 -0.00817 -0.00065
O4 -0.00003 -0.00068 0.00221
O5 -0.00455 -0.02740 -0.01519
O6 -0.01533 0.01221 -0.00958
O7 0.00324 -0.00512 0.00249
O8 0.06781 0.05850 0.09945
O9 -0.00326 -0.00273 0.00005
O10 0.00053 0.00522 -0.00110
O11 0.00629 0.00278 0.00790
O12 0.00057 0.00035 -0.00069
O13 -0.00181 0.00173 -0.00060
O14 0.00307 0.01285 0.00298
O15 0.00463 -0.00056 0.00018
O16 -0.00116 0.00107 -0.00456
O17 0.00467 0.00363 -0.00518
O18 0.00013 -0.00113 -0.00232
O19 -0.01141 0.00986 -0.01087
O20 -0.00501 -0.01513 -0.02105
O21 -0.00797 0.00141 -0.00071
O22 0.00114 -0.00190 -0.00204
O23 -0.00224 -0.00199 -0.00043
O24 -0.00041 0.00384 -0.00126
O25 0.00186 -0.00054 -0.00181
O26 0.00015 -0.00223 -0.00185
O27 -0.02226 -0.00811 0.00524
O28 0.00056 0.00184 0.00046
O29 0.00093 -0.00088 0.00025
O30 -0.00079 -0.00263 -0.00219
O31 0.00390 -0.00010 -0.00060
O32 0.00179 -0.00224 -0.00084
O33 -0.00028 -0.00111 -0.00344
O34 -0.00093 0.00026 -0.00225
O35 -0.00441 0.00213 -0.00055
O36 0.00074 0.00199 -0.00153
O37 -0.00207 0.00345 -0.00177
O38 -0.00823 -0.01892 0.00897
O39 0.00591 -0.00078 -0.00660
O40 0.00057 -0.00380 0.00160
O41 -0.00073 -0.00101 -0.00096
O42 0.00006 -0.00014 -0.00489

O9 moved by 0.01500 -0.00003 -0.00001
V1 -0.01187 -0.00982 -0.00611
V2 -0.01456 -0.00593 0.00019
V3 -0.00068 -0.00109 -0.00155
V4 -0.00117 -0.00345 -0.00089
V5 -0.00630 0.00211 0.00566
V6 0.00647 -0.00213 0.00921
V7 -0.00135 0.00403 0.00022
V8 -0.00042 0.00167 0.00649
V9 -0.00053 -0.00462 0.00220
V10 0.01175 -0.00123 -0.00159
V11 -0.00138 0.00527 -0.00089
V12 -0.01932 0.00331 0.00152
Sn1 0.00481 -0.00502 -0.00181
Sn2 -0.00026 -0.00042 0.00122
Nb1 -0.00134 -0.00685 -0.00338
Nb2 0.05676 0.10346 -0.01205
Nb3 0.01258 -0.05444 0.03509
Nb4 0.00211 -0.00199 -0.00175
O1 0.03149 0.00655 0.00106
O2 0.00062 0.00064 -0.00059
O3 0.01241 0.02456 0.00957
O4 -0.00186 0.00219 0.00696
O5 0.00096 0.00171 0.00014
O6 -0.00159 -0.00132 -0.00099
O7 0.01907 -0.00780 0.01029
O8 0.00662 0.00396 0.00084
O9 -0.12405 -0.07590 -0.01574
O10 -0.00061 0.00128 0.00074
O11 -0.00093 0.01168 -0.00141
O12 0.00258 0.00114 -0.00026
O13 -0.00239 0.00084 0.00114
O14 0.00095 0.00160 0.00046
O15 0.00322 -0.00078 0.00015
O16 -0.00012 -0.00051 -0.00024
O17 0.00113 0.00034 0.00072
O18 0.00014 -0.00141 -0.00196
O19 -0.00057 0.00095 -0.00155
O20 0.00166 -0.00031 0.00047
O21 -0.00547 0.00200 -0.00034
O22 0.00247 -0.00130 -0.00201
O23 -0.00212 -0.00108 -0.00018
O24 -0.00124 -0.00361 -0.00523
O25 0.00145 0.00064 0.00163
O26 0.00153 -0.00117 -0.00075
O27 0.00489 0.01245 -0.00305
O28 0.00038 0.00137 -0.01292
O29 0.00077 -0.00119 0.00038
O30 -0.00486 -0.00050 -0.01620
O31 0.00352 0.00118 0.00079
O32 0.00817 -0.00530 -0.00131
O33 -0.00100 -0.00002 -0.00297
O34 -0.00108 0.00050 -0.00103
O35 -0.00503 0.00438 0.00364
O36 0.00184 0.00300 -0.00043
O37 -0.00213 0.00166 -0.00055
O38 0.01735 0.00503 -0.00256
O39 -0.00043 0.00055 0.00205
O40 0.00016 -0.01140 -0.00036
O41 -0.00283 -0.00075 -0.00089
O42 -0.00041 0.00132 0.00064

O9 moved by -0.01500 0.00003 0.00001
V1 0.00475 0.00365 0.00391
V2 0.02192 0.00002 -0.00034
V3 -0.00246 0.00183 0.00663
V4 -0.00032 -0.00196 -0.00152
V5 -0.00819 0.00354 -0.00128
V6 0.00516 -0.00520 -0.00681
V7 0.00014 0.00308 0.00126
V8 0.00066 -0.00240 -0.00242
V9 -0.00512 0.00422 -0.00376
V10 -0.00099 -0.00308 0.00127
V11 -0.00131 0.00341 0.00037
V12 0.02024 -0.00482 0.00125
Sn1 -0.00351 0.00494 0.00158
Sn2 0.00142 0.00134 -0.00096
Nb1 0.00188 -0.00508 -0.00122
Nb2 -0.06175 -0.09453 0.01339
Nb3 -0.01313 0.04217 -0.04019
Nb4 0.00216 -0.00309 -0.00258
O1 -0.03036 -0.00979 -0.00062
O2 -0.00113 0.00007 -0.00399
O3 -0.00489 -0.02331 -0.00803
O4 0.00337 -0.00544 -0.00986
O5 -0.00318 -0.00153 0.00027
O6 0.00039 0.00102 -0.00220
O7 -0.02514 0.01055 -0.00814
O8 -0.00072 0.00077 -0.00056
O9 0.11957 0.08424 0.00820
O10 0.00102 0.00655 -0.00076
O11 0.00326 -0.01288 0.00613
O12 0.00137 -0.00073 -0.00025
O13 -0.00272 -0.00009 0.00106
O14 -0.00138 0.00226 0.00031
O15 0.00200 -0.00014 0.00025
O16 0.00007 -0.00104 0.00000
O17 0.00156 -0.00061 0.00092
O18 -0.00012 -0.00009 0.00110
O19 0.00083 -0.00235 -0.00064
O20 -0.00029 0.00019 -0.00036
O21 -0.00783 0.00195 0.00122
O22 0.00219 -0.00231 -0.00077
O23 -0.00219 0.00064 -0.00055
O24 -0.00058 0.00652 0.00485
O25 0.00151 -0.00022 0.00248
O26 0.00047 -0.00110 0.00017
O27 -0.00912 -0.01248 0.00514
O28 0.00082 0.00181 0.01422
O29 0.00255 -0.00054 0.00097
O30 0.00351 -0.00282 0.01373
O31 0.00436 0.00130 0.00130
O32 -0.00589 0.00310 0.00004
O33 -0.00023 -0.00142 0.00101
O34 0.00018 -0.00242 0.00292
O35 0.00000 -0.00164 -0.00250
O36 0.00096 0.00093 0.00066
O37 -0.00220 0.00287 -0.00107
O38 -0.01616 0.00039 0.00190
O39 0.00089 -0.00134 0.00091
O40 0.00187 0.00977 -0.00098
O41 0.00014 -0.00063 0.00058
O42 -0.00036 0.00196 0.00230

O9 moved by 0.00251 0.01479 0.00001
V1 -0.01539 -0.03580 -0.02015
V2 0.00730 0.00962 -0.00351
V3 -0.00046 -0.00507 -0.01864
V4 -0.00107 -0.01073 0.00158
V5 -0.00410 -0.00490 0.02211
V6 0.00880 0.00245 0.03919
V7 -0.00145 0.00542 -0.00142
V8 -0.00377 0.01361 0.01909
V9 0.00501 -0.02370 0.01482
V10 0.01137 0.00005 -0.01582
V11 0.00207 0.00819 0.00692
V12 -0.02283 0.00155 -0.00854
Sn1 0.00550 -0.03372 -0.00847
Sn2 -0.00155 -0.00535 0.00689
Nb1 -0.00224 -0.00819 -0.00646
Nb2 0.05769 0.17124 -0.02103
Nb3 0.00717 0.07682 -0.05550
Nb4 0.00240 0.00103 0.00099
O1 0.07379 -0.01328 0.00376
O2 0.00013 0.00452 0.00368
O3 0.01832 0.06609 0.02275
O4 -0.00082 0.01409 0.03451
O5 -0.00073 0.01249 0.00016
O6 -0.01099 0.02818 0.01235
O7 -0.03281 0.00106 -0.00128
O8 0.00576 0.00940 0.00315
O9 -0.09642 -0.39013 0.11816
O10 -0.00304 -0.00934 0.00163
O11 -0.02751 0.05686 -0.01154
O12 0.00673 0.00557 0.00075
O13 -0.00293 0.00338 0.00145
O14 0.00138 0.00142 0.00756
O15 0.00299 -0.00115 0.00050
O16 -0.00145 0.00167 -0.00253
O17 -0.00022 0.00301 -0.00049
O18 0.00059 -0.00335 -0.00581
O19 -0.00173 0.00682 0.00067
O20 0.00175 0.00133 -0.00470
O21 -0.00229 0.00158 -0.00294
O22 0.00392 0.00224 -0.00518
O23 -0.00279 -0.00556 0.00116
O24 -0.00426 -0.01094 0.00257
O25 0.00122 0.00252 -0.00082
O26 0.00124 -0.00218 -0.00357
O27 0.03599 0.03328 0.00205
O28 0.01001 -0.02496 -0.05995
O29 -0.00114 -0.00218 -0.00132
O30 -0.00689 0.01696 -0.05888
O31 0.00173 0.00247 -0.00148
O32 0.00175 -0.00233 -0.00572
O33 -0.00167 0.00174 -0.01020
O34 -0.00332 0.00633 -0.00894
O35 -0.00144 0.00533 0.00661
O36 0.00557 0.00903 -0.00146
O37 -0.00306 -0.00285 0.00000
O38 0.00294 -0.01961 0.00958
O39 -0.00152 0.00676 0.00049
O40 -0.01665 0.02013 0.00467
O41 -0.00639 -0.00065 -0.00343
O42 -0.00021 0.00178 -0.00006

O9 moved by -0.00251 -0.01479 -0.00001
V1 0.00866 0.02974 0.01782
V2 -0.00026 -0.01507 0.00329
V3 -0.00270 0.00568 0.02357
V4 -0.00046 0.00539 -0.00401
V5 -0.01038 0.01057 -0.01755
V6 0.00285 -0.00973 -0.03656
V7 0.00026 0.00163 0.00292
V8 0.00409 -0.01462 -0.01509
V9 -0.01074 0.02355 -0.01651
V10 -0.00070 -0.00403 0.01551
V11 -0.00474 0.00040 -0.00736
V12 0.02427 -0.00347 0.01121
Sn1 -0.00438 0.03357 0.00823
Sn2 0.00276 0.00629 -0.00664
Nb1 0.00281 -0.00357 0.00201
Nb2 -0.07296 -0.17938 0.02416
Nb3 -0.00975 -0.07846 0.04100
Nb4 0.00187 -0.00611 -0.00537
O1 -0.07346 0.01111 -0.00339
O2 -0.00068 -0.00375 -0.00831
O3 -0.01088 -0.06596 -0.02147
O4 0.00229 -0.01721 -0.03750
O5 -0.00155 -0.01221 0.00031
O6 0.00960 -0.02828 -0.01530
O7 0.02736 0.00114 0.00390
O8 0.00003 -0.00480 -0.00290
O9 0.10420 0.40470 -0.11833
O10 0.00343 0.01709 -0.00160
O11 0.02944 -0.05705 0.01602
O12 -0.00275 -0.00512 -0.00126
O13 -0.00220 -0.00269 0.00074
O14 -0.00180 0.00235 -0.00693
O15 0.00222 0.00024 -0.00009
O16 0.00140 -0.00322 0.00229
O17 0.00286 -0.00327 0.00212
O18 -0.00057 0.00187 0.00497
O19 0.00200 -0.00818 -0.00292
O20 -0.00032 -0.00154 0.00499
O21 -0.01093 0.00237 0.00381
O22 0.00081 -0.00588 0.00238
O23 -0.00151 0.00516 -0.00188
O24 0.00248 0.01375 -0.00327
O25 0.00174 -0.00211 0.00495
O26 0.00073 -0.00006 0.00299
O27 -0.03957 -0.03300 0.00001
O28 -0.00853 0.02736 0.06066
O29 0.00448 0.00047 0.00267
O30 0.00574 -0.02056 0.05753
O31 0.00620 0.00004 0.00357
O32 0.00020 0.00038 0.00443
O33 0.00041 -0.00315 0.00826
O34 0.00243 -0.00829 0.01078
O35 -0.00352 -0.00265 -0.00549
O36 -0.00286 -0.00519 0.00169
O37 -0.00127 0.00742 -0.00165
O38 -0.00240 0.02500 -0.01002
O39 0.00203 -0.00761 0.00251
O40 0.01907 -0.02172 -0.00604
O41 0.00365 -0.00076 0.00312
O42 -0.00056 0.00149 0.00297

O9 moved by 0.00291 0.00334 0.01433
V1 -0.00352 -0.00124 0.00902
V2 -0.00443 -0.00450 0.00398
V3 0.00033 -0.00480 -0.00467
V4 -0.00012 -0.00192 -0.00322
V5 -0.00847 0.00271 -0.00618
V6 0.00621 -0.00342 -0.01154
V7 -0.00052 0.00395 0.00003
V8 0.00041 0.00373 -0.00627
V9 -0.00524 0.00313 -0.00428
V10 0.00852 -0.01311 -0.00528
V11 -0.00339 0.00573 -0.00506
V12 -0.00064 0.00177 0.00962
Sn1 0.00112 0.00276 0.00330
Sn2 0.00121 0.00060 -0.00142
Nb1 -0.00308 -0.00802 -0.00313
Nb2 0.04342 0.09540 0.00746
Nb3 0.00036 -0.09068 0.08555
Nb4 0.00249 -0.00438 -0.00728
O1 -0.00156 -0.00219 -0.00193
O2 -0.00018 0.00036 -0.00483
O3 0.00287 -0.00337 0.00116
O4 0.00266 0.01085 0.01135
O5 -0.00077 -0.00105 -0.00103
O6 -0.00387 0.00971 -0.00949
O7 0.01594 -0.00467 0.00281
O8 0.00285 0.00124 -0.00126
O9 -0.05466 0.01420 -0.13839
O10 0.00066 0.00402 0.00221
O11 0.01315 -0.01696 0.01273
O12 0.00360 0.00055 0.00083
O13 -0.00353 0.00136 0.00166
O14 0.00015 0.00158 -0.00355
O15 0.00095 -0.00004 0.00051
O16 0.00008 -0.00105 0.00386
O17 0.00240 -0.00101 0.00177
O18 -0.00026 0.00006 0.00298
O19 -0.00104 -0.00005 -0.00156
O20 0.00056 -0.00012 0.00129
O21 -0.00901 0.00213 0.00157
O22 0.00180 -0.00258 0.00027
O23 -0.00201 -0.00040 0.00034
O24 -0.00563 0.00567 0.01304
O25 0.00124 0.00020 0.00388
O26 0.00040 -0.00172 0.00029
O27 -0.00959 -0.00089 -0.00515
O28 -0.00129 -0.00155 0.02300
O29 0.00320 -0.00132 0.00137
O30 -0.00531 -0.01351 0.00124
O31 0.00438 0.00095 0.00162
O32 0.00643 -0.00525 -0.00204
O33 0.00050 -0.00227 0.00245
O34 0.00047 -0.00245 0.00566
O35 -0.00036 0.00709 0.00698
O36 0.00138 0.00214 0.00088
O37 -0.00220 0.00203 0.00010
O38 0.00115 0.00836 -0.00364
O39 0.00059 -0.00036 0.00083
O40 -0.00062 -0.00117 -0.00310
O41 0.00088 0.00014 0.00111
O42 -0.00109 0.00367 0.00751

O9 moved by -0.00291 -0.00334 -0.01433
V1 -0.00363 -0.00515 -0.01137
V2 0.01190 -0.00123 -0.00417
V3 -0.00350 0.00557 0.00973
V4 -0.00138 -0.00350 0.00079
V5 -0.00599 0.00292 0.01070
V6 0.00543 -0.00386 0.01421
V7 -0.00069 0.00317 0.00138
V8 -0.00015 -0.00437 0.01035
V9 -0.00042 -0.00359 0.00278
V10 0.00231 0.00866 0.00490
V11 0.00070 0.00297 0.00463
V12 0.00123 -0.00341 -0.00693
Sn1 0.00018 -0.00299 -0.00357
Sn2 -0.00004 0.00028 0.00177
Nb1 0.00355 -0.00391 -0.00140
Nb2 -0.04920 -0.08344 -0.00509
Nb3 -0.00135 0.08262 -0.09144
Nb4 0.00179 -0.00071 0.00291
O1 0.00381 -0.00065 0.00234
O2 -0.00032 0.00037 0.00033
O3 0.00491 0.00502 0.00052
O4 -0.00131 -0.01443 -0.01447
O5 -0.00144 0.00139 0.00141
O6 0.00257 -0.00986 0.00621
O7 -0.02205 0.00732 -0.00039
O8 0.00303 0.00352 0.00156
O9 0.05113 -0.01402 0.13100
O10 -0.00027 0.00374 -0.00223
O11 -0.01108 0.01608 -0.00828
O12 0.00034 -0.00012 -0.00134
O13 -0.00160 -0.00058 0.00053
O14 -0.00056 0.00225 0.00426
O15 0.00429 -0.00089 -0.00010
O16 -0.00013 -0.00051 -0.00412
O17 0.00026 0.00076 -0.00014
O18 0.00028 -0.00157 -0.00383
O19 0.00132 -0.00135 -0.00058
O20 0.00083 -0.00002 -0.00111
O21 -0.00424 0.00181 -0.00069
O22 0.00288 -0.00101 -0.00308
O23 -0.00230 -0.00007 -0.00105
O24 0.00361 -0.00275 -0.01318
O25 0.00171 0.00024 0.00022
O26 0.00157 -0.00056 -0.00090
O27 0.00552 0.00078 0.00731
O28 0.00265 0.00488 -0.02247
O29 0.00013 -0.00042 -0.00003
O30 0.00393 0.01007 -0.00386
O31 0.00351 0.00153 0.00044
O32 -0.00422 0.00309 0.00061
O33 -0.00173 0.00084 -0.00445
O34 -0.00137 0.00056 -0.00383
O35 -0.00456 -0.00417 -0.00563
O36 0.00141 0.00181 -0.00066
O37 -0.00213 0.00249 -0.00174
O38 -0.00040 -0.00313 0.00323
O39 -0.00012 -0.00040 0.00208
O40 0.00265 -0.00017 0.00185
O41 -0.00361 -0.00152 -0.00143
O42 0.00032 -0.00037 -0.00454

O10 moved by 0.01500 -0.00003 -0.00001
V1 -0.00392 -0.00456 -0.00088
V2 0.00324 -0.00265 -0.00005
V3 0.02491 -0.03096 0.02068
V4 -0.00072 -0.00805 -0.00608
V5 -0.00151 -0.00346 0.00026
V6 0.08437 0.09302 -0.00395
V7 -0.01261 0.00086 0.00030
V8 -0.00112 -0.00174 0.00053
V9 -0.00052 -0.00506 0.00175
V10 0.00541 -0.00118 -0.00262
V11 0.00317 0.00345 -0.00246
V12 0.00077 -0.00003 0.00156
Sn1 0.00122 -0.00168 0.00431
Sn2 0.00038 -0.00080 0.00106
Nb1 -0.00010 -0.00228 0.00236
Nb2 -0.00214 0.00749 0.00683
Nb3 0.00144 -0.00873 -0.01084
Nb4 -0.02225 0.00331 -0.00321
O1 0.00140 -0.00147 -0.00022
O2 0.00042 0.00021 -0.00219
O3 0.00471 0.00157 -0.00036
O4 -0.00110 -0.00018 -0.01498
O5 -0.00121 0.00053 -0.00014
O6 -0.00090 0.00051 -0.00094
O7 -0.00310 0.00104 0.00109
O8 0.00242 0.00301 -0.00024
O9 -0.00233 -0.00105 -0.00175
O10 -0.14266 -0.10018 -0.00143
O11 0.00052 0.00163 0.00233
O12 0.00959 0.01306 -0.00428
O13 -0.00131 0.00028 0.00080
O14 -0.00002 0.00141 -0.00153
O15 0.02043 -0.00856 0.00927
O16 -0.00081 -0.00286 0.00057
O17 0.00161 0.00143 0.00143
O18 0.00061 -0.00064 0.00052
O19 -0.00634 0.00958 -0.00321
O20 0.00132 0.00140 0.00120
O21 0.03166 0.02344 0.00001
O22 -0.00148 0.00856 0.00169
O23 0.01174 0.00150 -0.00308
O24 -0.00089 0.00090 0.00025
O25 0.00300 0.00360 0.00254
O26 0.00126 -0.00060 -0.00014
O27 -0.00074 0.00173 0.00102
O28 -0.00409 0.00854 0.01723
O29 0.00015 0.00193 0.00316
O30 -0.00121 -0.00028 -0.00268
O31 0.00451 0.00287 0.00099
O32 0.00104 -0.00128 -0.00093
O33 -0.00108 0.00034 -0.00084
O34 -0.00444 0.00017 -0.01333
O35 -0.00383 0.00100 0.00040
O36 0.00037 0.00191 -0.00029
O37 -0.00263 -0.00171 -0.00381
O38 0.00047 0.00167 0.00002
O39 0.00015 0.00000 -0.00002
O40 -0.00034 -0.00105 -0.00168
O41 -0.00269 -0.00959 -0.00028
O42 0.00574 -0.00129 0.00424

O10 moved by -0.01500 0.00003 0.00001
V1 -0.00312 -0.00173 -0.00147
V2 0.00423 -0.00315 -0.00015
V3 -0.02837 0.03225 -0.01610
V4 -0.00072 0.00254 0.00360
V5 -0.01304 0.00906 0.00427
V6 -0.07326 -0.09768 0.00635
V7 0.01155 0.00637 0.00112
V8 0.00138 0.00106 0.00357
V9 -0.00516 0.00461 -0.00327
V10 0.00532 -0.00317 0.00233
V11 -0.00588 0.00517 0.00193
V12 -0.00007 -0.00160 0.00110
Sn1 0.00002 0.00152 -0.00451
Sn2 0.00081 0.00169 -0.00072
Nb1 0.00064 -0.00957 -0.00695
Nb2 -0.00400 0.00401 -0.00558
Nb3 -0.00258 -0.00236 0.00470
Nb4 0.02640 -0.00859 -0.00122
O1 0.00056 -0.00137 0.00062
O2 -0.00093 0.00051 -0.00232
O3 0.00299 -0.00031 0.00191
O4 0.00266 -0.00311 0.01195
O5 -0.00102 -0.00021 0.00055
O6 -0.00034 -0.00079 -0.00224
O7 -0.00289 0.00154 0.00132
O8 0.00343 0.00173 0.00053
O9 -0.00070 0.00518 -0.00450
O10 0.14318 0.10440 0.00200
O11 0.00156 -0.00245 0.00226
O12 -0.00561 -0.01273 0.00381
O13 -0.00383 0.00048 0.00139
O14 -0.00041 0.00243 0.00227
O15 -0.01500 0.00749 -0.00862
O16 0.00072 0.00135 -0.00080
O17 0.00103 -0.00169 0.00020
O18 -0.00059 -0.00088 -0.00140
O19 0.00651 -0.01093 0.00102
O20 0.00005 -0.00151 -0.00100
O21 -0.04385 -0.01867 0.00078
O22 0.00619 -0.01218 -0.00450
O23 -0.01642 -0.00212 0.00260
O24 -0.00096 0.00199 -0.00066
O25 -0.00002 -0.00307 0.00156
O26 0.00072 -0.00166 -0.00046
O27 -0.00342 -0.00183 0.00110
O28 0.00527 -0.00552 -0.01613
O29 0.00321 -0.00367 -0.00182
O30 -0.00015 -0.00310 0.00008
O31 0.00337 -0.00037 0.00109
O32 0.00110 -0.00083 -0.00046
O33 -0.00015 -0.00177 -0.00115
O34 0.00350 -0.00218 0.01512
O35 -0.00115 0.00174 0.00073
O36 0.00244 0.00204 0.00051
O37 -0.00172 0.00620 0.00220
O38 0.00034 0.00361 -0.00046
O39 0.00033 -0.00078 0.00296
O40 0.00241 -0.00037 0.00039
O41 0.00004 0.00837 -0.00001
O42 -0.00663 0.00464 -0.00147

O10 moved by 0.00251 0.01479 0.00001
V1 -0.00467 -0.01327 0.00228
V2 0.00378 -0.00153 -0.00088
V3 0.01719 -0.01641 0.01548
V4 0.00312 -0.02942 -0.01709
V5 -0.00052 -0.03268 -0.00738
V6 0.08072 0.26039 -0.01543
V7 0.00021 0.01357 -0.00070
V8 -0.00268 -0.00331 -0.00447
V9 0.00524 -0.02525 0.01196
V10 0.00726 0.00275 0.00501
V11 0.00216 0.00293 -0.01920
V12 0.00211 0.00402 0.00349
Sn1 0.00289 -0.00915 0.01910
Sn2 0.00100 -0.00686 0.00414
Nb1 -0.00472 0.01264 0.01484
Nb2 0.00055 0.01278 0.02942
Nb3 0.00559 -0.01816 -0.03601
Nb4 -0.02539 -0.00072 -0.01348
O1 0.00248 -0.00202 -0.00176
O2 0.00070 0.00153 -0.00838
O3 0.00727 0.00568 -0.00493
O4 0.00556 -0.01466 -0.04860
O5 -0.00164 0.00216 -0.00231
O6 -0.00242 0.00442 -0.00183
O7 -0.00573 0.00082 0.00144
O8 0.00144 0.00582 -0.00176
O9 -0.00426 -0.01117 0.00076
O10 -0.13157 -0.36981 0.03916
O11 -0.00063 0.00812 0.00237
O12 0.03837 0.03744 0.00078
O13 -0.00096 0.00054 -0.00197
O14 0.00052 0.00037 -0.00541
O15 -0.02215 0.00332 -0.00443
O16 -0.00865 0.02277 0.01402
O17 0.00046 0.00637 0.00338
O18 0.00109 0.00011 0.00665
O19 -0.02606 0.03888 -0.01110
O20 0.00098 0.00769 0.00372
O21 0.07197 -0.00528 -0.00066
O22 -0.00301 0.02778 0.00691
O23 0.00279 -0.02207 0.00866
O24 -0.00198 -0.00420 0.00146
O25 0.00244 0.01403 0.00531
O26 0.00094 0.00094 0.00047
O27 0.00465 0.00807 0.00167
O28 -0.00138 0.02789 0.06610
O29 0.00294 0.00310 0.00605
O30 -0.00295 0.00486 -0.00845
O31 0.00782 0.01073 0.00192
O32 0.00116 -0.00156 -0.00119
O33 -0.00212 0.00487 -0.00024
O34 -0.00374 0.02043 -0.05335
O35 -0.00474 -0.00028 -0.00142
O36 -0.00273 0.00372 -0.00213
O37 -0.00678 -0.01077 0.00624
O38 -0.00001 -0.00272 0.00153
O39 0.00029 0.00127 -0.00511
O40 -0.00408 -0.00219 -0.00530
O41 -0.01204 0.02081 0.00394
O42 0.00185 -0.00007 -0.00334

O10 moved by -0.00251 -0.01479 -0.00001
V1 -0.00231 0.00701 -0.00465
V2 0.00367 -0.00424 0.00066
V3 -0.01990 0.01180 -0.00713
V4 -0.00474 0.02406 0.01485
V5 -0.01391 0.03887 0.01208
V6 -0.05776 -0.23955 0.01649
V7 -0.00110 -0.00691 0.00226
V8 0.00293 0.00248 0.00853
V9 -0.01086 0.02479 -0.01345
V10 0.00340 -0.00706 -0.00559
V11 -0.00478 0.00533 0.01881
V12 -0.00143 -0.00568 -0.00084
Sn1 -0.00170 0.00906 -0.01950
Sn2 0.00019 0.00777 -0.00383
Nb1 0.00526 -0.02429 -0.01953
Nb2 -0.00670 -0.00130 -0.02869
Nb3 -0.00672 0.00712 0.03000
Nb4 0.02855 -0.00403 0.00920
O1 -0.00059 -0.00081 0.00219
O2 -0.00127 -0.00075 0.00377
O3 0.00036 -0.00450 0.00655
O4 -0.00427 0.01232 0.04666
O5 -0.00059 -0.00186 0.00274
O6 0.00118 -0.00473 -0.00126
O7 -0.00025 0.00176 0.00096
O8 0.00445 -0.00111 0.00206
O9 0.00126 0.01542 -0.00702
O10 0.11993 0.35642 -0.04145
O11 0.00269 -0.00901 0.00226
O12 -0.03556 -0.03808 -0.00133
O13 -0.00412 0.00018 0.00417
O14 -0.00095 0.00348 0.00621
O15 0.02715 -0.00393 0.00470
O16 0.00879 -0.02471 -0.01455
O17 0.00223 -0.00657 -0.00175
O18 -0.00108 -0.00157 -0.00750
O19 0.02666 -0.04106 0.00915
O20 0.00043 -0.00787 -0.00353
O21 -0.08355 0.00836 0.00140
O22 0.00779 -0.03131 -0.00973
O23 -0.00673 0.02175 -0.00950
O24 0.00015 0.00714 -0.00186
O25 0.00057 -0.01362 -0.00128
O26 0.00104 -0.00319 -0.00107
O27 -0.00883 -0.00824 0.00047
O28 0.00265 -0.02493 -0.06463
O29 0.00030 -0.00478 -0.00472
O30 0.00161 -0.00827 0.00597
O31 0.00007 -0.00819 0.00017
O32 0.00097 -0.00051 -0.00016
O33 0.00087 -0.00628 -0.00180
O34 0.00272 -0.02232 0.05445
O35 -0.00025 0.00300 0.00258
O36 0.00547 0.00017 0.00234
O37 0.00240 0.01543 -0.00759
O38 0.00083 0.00801 -0.00199
O39 0.00020 -0.00208 0.00805
O40 0.00626 0.00080 0.00406
O41 0.00924 -0.02236 -0.00425
O42 -0.00236 0.00322 0.00637

O10 moved by 0.00291 0.00334 0.01433
V1 -0.00300 -0.00262 -0.00282
V2 0.00391 -0.00289 -0.00165
V3 0.00046 -0.03055 0.06170
V4 -0.00088 -0.00228 0.00514
V5 -0.00718 0.00495 0.00498
V6 0.04984 0.08668 0.03190
V7 -0.00433 0.00217 0.00265
V8 -0.00151 -0.00201 0.00152
V9 -0.00454 0.00165 -0.00299
V10 0.00421 -0.00153 -0.00537
V11 0.00141 -0.00350 -0.00278
V12 0.00026 -0.00134 -0.00119
Sn1 -0.00007 0.00006 -0.00459
Sn2 0.00115 0.00066 -0.00065
Nb1 0.00099 -0.00194 -0.00973
Nb2 -0.00236 0.00742 -0.00628
Nb3 0.00151 -0.01186 -0.01292
Nb4 -0.00161 0.00116 0.00456
O1 -0.00036 -0.00136 0.00071
O2 -0.00035 0.00031 -0.00155
O3 0.00329 -0.00022 0.00189
O4 -0.00147 -0.01050 0.02144
O5 -0.00120 -0.00003 0.00155
O6 -0.00070 -0.00030 0.00158
O7 -0.00531 0.00175 0.00161
O8 0.00355 0.00196 0.00083
O9 -0.00154 0.00001 -0.00028
O10 -0.05194 -0.05382 -0.12711
O11 0.00006 0.00076 0.00159
O12 -0.00267 0.00006 -0.00533
O13 -0.00277 -0.00027 0.00157
O14 -0.00063 0.00280 0.00441
O15 0.01479 -0.00623 0.00264
O16 -0.00327 0.00744 -0.00511
O17 0.00116 -0.00080 -0.00014
O18 0.00015 -0.00080 -0.00188
O19 0.00594 -0.00782 0.00084
O20 0.00089 -0.00023 -0.00187
O21 -0.00558 0.00183 -0.00286
O22 0.00266 -0.00383 -0.00266
O23 -0.00089 0.00326 -0.00297
O24 -0.00092 0.00162 0.00035
O25 0.00172 -0.00016 0.00058
O26 0.00047 -0.00059 0.00006
O27 -0.00017 0.00050 0.00237
O28 0.00620 0.02483 0.02057
O29 0.00243 0.00382 0.00497
O30 -0.00003 -0.00261 0.00187
O31 0.00394 0.00251 0.00177
O32 0.00075 -0.00009 0.00180
O33 -0.00053 -0.00030 -0.00186
O34 -0.00470 -0.01208 0.00055
O35 -0.00179 0.00111 0.00122
O36 0.00193 0.00166 0.00052
O37 -0.00648 0.00382 0.01009
O38 0.00069 0.00250 0.00033
O39 0.00068 -0.00109 0.00332
O40 0.00243 -0.00052 0.00037
O41 -0.00291 -0.00171 -0.00209
O42 0.00420 -0.00140 0.00280

O10 moved by -0.00291 -0.00334 -0.01433
V1 -0.00401 -0.00367 0.00048
V2 0.00356 -0.00291 0.00151
V3 -0.00364 0.02993 -0.05632
V4 -0.00061 -0.00306 -0.00751
V5 -0.00736 0.00077 -0.00041
V6 -0.03852 -0.09447 -0.03054
V7 0.00315 0.00486 -0.00117
V8 0.00180 0.00134 0.00256
V9 -0.00114 -0.00202 0.00142
V10 0.00655 -0.00284 0.00498
V11 -0.00417 0.01226 0.00232
V12 0.00042 -0.00029 0.00387
Sn1 0.00129 -0.00020 0.00433
Sn2 0.00003 0.00025 0.00093
Nb1 -0.00047 -0.01003 0.00515
Nb2 -0.00378 0.00408 0.00739
Nb3 -0.00264 0.00071 0.00672
Nb4 0.00600 -0.00622 -0.00893
O1 0.00231 -0.00148 -0.00031
O2 -0.00017 0.00043 -0.00302
O3 0.00438 0.00145 -0.00031
O4 0.00276 0.00686 -0.02351
O5 -0.00102 0.00034 -0.00113
O6 -0.00054 0.00002 -0.00474
O7 -0.00070 0.00083 0.00079
O8 0.00232 0.00277 -0.00054
O9 -0.00148 0.00412 -0.00595
O10 0.05265 0.06357 0.12725
O11 0.00200 -0.00157 0.00296
O12 0.00653 0.00040 0.00474
O13 -0.00235 0.00104 0.00063
O14 0.00021 0.00104 -0.00368
O15 -0.00947 0.00524 -0.00225
O16 0.00325 -0.00903 0.00494
O17 0.00151 0.00054 0.00176
O18 -0.00014 -0.00070 0.00102
O19 -0.00562 0.00634 -0.00300
O20 0.00048 0.00008 0.00199
O21 -0.00800 0.00206 0.00367
O22 0.00206 0.00010 -0.00020
O23 -0.00340 -0.00367 0.00221
O24 -0.00091 0.00128 -0.00075
O25 0.00122 0.00053 0.00353
O26 0.00152 -0.00169 -0.00066
O27 -0.00397 -0.00060 -0.00023
O28 -0.00466 -0.02096 -0.01894
O29 0.00085 -0.00572 -0.00378
O30 -0.00132 -0.00080 -0.00442
O31 0.00394 -0.00005 0.00031
O32 0.00138 -0.00202 -0.00320
O33 -0.00070 -0.00115 -0.00011
O34 0.00382 0.01018 0.00133
O35 -0.00320 0.00164 -0.00007
O36 0.00087 0.00227 -0.00029
O37 0.00233 0.00066 -0.01197
O38 0.00013 0.00279 -0.00079
O39 -0.00021 0.00032 -0.00036
O40 -0.00033 -0.00089 -0.00165
O41 0.00022 0.00024 0.00175
O42 -0.00506 0.00473 0.00016

O11 moved by 0.01500 -0.00003 -0.00001
V1 0.02420 -0.01669 -0.00955
V2 -0.01334 -0.00789 0.00326
V3 -0.00354 0.00019 0.00372
V4 -0.01250 -0.00533 -0.00079
V5 0.01693 0.00295 -0.00390
V6 0.00664 -0.00218 0.01182
V7 -0.00039 0.00859 -0.00465
V8 0.00165 -0.00126 0.00036
V9 -0.00353 0.00085 -0.00030
V10 0.00574 -0.00310 -0.00053
V11 -0.00185 0.00539 0.00003
V12 0.00070 0.00606 0.00005
Sn1 -0.01497 -0.00596 -0.00456
Sn2 0.00165 -0.00074 0.00359
Nb1 -0.00079 -0.00667 -0.00132
Nb2 0.00280 0.01729 -0.00130
Nb3 0.03116 -0.02062 -0.00695
Nb4 0.00061 -0.00407 -0.00384
O1 -0.00463 -0.00138 0.00039
O2 0.00119 -0.00562 0.00089
O3 0.00128 0.00438 0.00608
O4 0.00092 -0.00248 -0.00250
O5 0.00330 -0.00883 -0.01045
O6 -0.00769 0.00438 0.00036
O7 0.00409 0.01296 -0.00399
O8 0.03717 0.00210 -0.01216
O9 -0.00362 -0.02662 0.01676
O10 -0.00032 0.00229 -0.00055
O11 -0.13604 0.06521 0.02189
O12 -0.00011 0.00259 -0.00259
O13 -0.00242 0.00144 0.00097
O14 0.00161 0.00207 0.00069
O15 0.00522 -0.00113 0.00035
O16 0.00107 -0.00182 0.00038
O17 0.01586 -0.00565 0.01133
O18 -0.00043 -0.00050 0.00093
O19 0.00574 0.00111 -0.00343
O20 0.00218 0.00149 0.00003
O21 -0.00401 0.00191 -0.00028
O22 0.00323 -0.00193 -0.01198
O23 -0.00277 -0.00188 0.00056
O24 -0.00111 0.00161 0.00046
O25 0.00158 0.00105 0.00260
O26 -0.00002 -0.00195 -0.00074
O27 0.02821 -0.00426 0.01264
O28 0.00475 -0.01068 -0.01239
O29 0.00223 -0.00111 0.00075
O30 -0.00048 -0.00283 0.00162
O31 0.00512 0.00095 0.00015
O32 0.00183 -0.00248 -0.00170
O33 -0.00204 -0.00064 -0.00314
O34 -0.00081 -0.00049 -0.00146
O35 -0.00268 0.00163 0.00066
O36 0.00032 0.00199 -0.00004
O37 -0.00223 0.00182 -0.00093
O38 0.00222 0.00380 -0.00062
O39 0.00198 -0.00011 -0.00053
O40 0.00342 -0.00323 -0.00080
O41 -0.00391 0.00210 0.00249
O42 -0.00045 0.00197 0.00207

O11 moved by -0.01500 0.00003 0.00001
V1 -0.03095 0.01105 0.00795
V2 0.02059 0.00222 -0.00339
V3 0.00042 0.00055 0.00138
V4 0.01102 -0.00007 -0.00155
V5 -0.03166 0.00272 0.00892
V6 0.00501 -0.00515 -0.00929
V7 -0.00084 -0.00149 0.00614
V8 -0.00142 0.00064 0.00369
V9 -0.00209 -0.00134 -0.00129
V10 0.00500 -0.00126 0.00019
V11 -0.00082 0.00331 -0.00046
V12 -0.00006 -0.00765 0.00257
Sn1 0.01631 0.00567 0.00430
Sn2 -0.00049 0.00161 -0.00326
Nb1 0.00132 -0.00522 -0.00332
Nb2 -0.00890 -0.00578 0.00246
Nb3 -0.03275 0.00881 0.00120
Nb4 0.00363 -0.00101 -0.00047
O1 0.00659 -0.00145 0.00002
O2 -0.00171 0.00639 -0.00543
O3 0.00637 -0.00312 -0.00449
O4 0.00056 -0.00082 -0.00043
O5 -0.00553 0.00908 0.01086
O6 0.00647 -0.00462 -0.00367
O7 -0.00993 -0.01046 0.00642
O8 -0.03229 0.00275 0.01287
O9 0.00073 0.03069 -0.02292
O10 0.00073 0.00553 0.00051
O11 0.13876 -0.06565 -0.01957
O12 0.00402 -0.00220 0.00208
O13 -0.00268 -0.00067 0.00123
O14 -0.00202 0.00176 0.00012
O15 0.00001 0.00021 0.00004
O16 -0.00114 0.00028 -0.00066
O17 -0.01336 0.00555 -0.00992
O18 0.00046 -0.00102 -0.00182
O19 -0.00539 -0.00242 0.00119
O20 -0.00078 -0.00165 0.00010
O21 -0.00927 0.00203 0.00116
O22 0.00150 -0.00177 0.00907
O23 -0.00154 0.00144 -0.00129
O24 -0.00073 0.00127 -0.00086
O25 0.00138 -0.00064 0.00148
O26 0.00202 -0.00032 0.00014
O27 -0.03178 0.00384 -0.01016
O28 -0.00350 0.01370 0.01343
O29 0.00108 -0.00063 0.00060
O30 -0.00088 -0.00056 -0.00417
O31 0.00276 0.00153 0.00193
O32 0.00031 0.00036 0.00031
O33 0.00085 -0.00084 0.00134
O34 -0.00011 -0.00141 0.00332
O35 -0.00234 0.00111 0.00048
O36 0.00248 0.00195 0.00026
O37 -0.00211 0.00268 -0.00068
O38 -0.00141 0.00144 0.00018
O39 -0.00154 -0.00065 0.00358
O40 -0.00134 0.00186 -0.00048
O41 0.00124 -0.00347 -0.00284
O42 -0.00033 0.00131 0.00087

O11 moved by 0.00251 0.01479 0.00001
V1 -0.00866 0.03280 -0.00741
V2 -0.01164 0.00248 -0.00006
V3 -0.00804 -0.01171 0.00362
V4 0.00029 0.00463 -0.00088
V5 -0.00243 0.03849 0.01369
V6 0.00619 -0.00642 -0.01799
V7 0.00258 -0.00456 0.00973
V8 0.00003 -0.00386 0.00604
V9 -0.00378 0.00235 -0.00039
V10 0.00481 -0.00174 0.00114
V11 -0.00149 0.00149 0.00157
V12 0.00072 -0.01634 0.00652
Sn1 0.00019 0.00837 -0.00218
Sn2 0.00030 0.00328 -0.00395
Nb1 0.00044 -0.00401 0.00055
Nb2 -0.01504 -0.02707 0.00049
Nb3 -0.03287 0.04309 -0.00489
Nb4 0.00108 -0.00544 -0.00436
O1 0.00591 0.00115 -0.00026
O2 -0.00603 0.01079 -0.00522
O3 0.02115 0.02416 0.01989
O4 0.00049 0.00194 0.00146
O5 -0.00566 0.01186 0.01462
O6 0.00314 -0.01085 -0.01411
O7 0.03534 0.02133 -0.01079
O8 -0.01351 -0.00708 0.00145
O9 0.01027 0.05178 -0.03192
O10 0.00214 0.01184 -0.00124
O11 0.04102 -0.20575 0.02323
O12 0.00906 0.01392 -0.01090
O13 -0.00300 -0.00155 0.00094
O14 -0.00096 -0.00017 -0.00488
O15 0.00083 0.00079 -0.00038
O16 -0.00017 -0.00017 -0.00179
O17 -0.00673 -0.00077 -0.00378
O18 0.00017 -0.00068 -0.00231
O19 0.00288 -0.00047 -0.00234
O20 0.00113 -0.00431 0.00667
O21 -0.00943 0.00200 0.00236
O22 0.00461 -0.00985 -0.00378
O23 -0.00118 0.00554 -0.00196
O24 -0.00044 0.00310 -0.00181
O25 0.00203 -0.00204 0.00181
O26 0.00132 -0.00003 0.00000
O27 -0.02305 -0.01253 -0.00501
O28 -0.01015 0.02269 0.02530
O29 0.00181 -0.00035 0.00033
O30 -0.00034 0.00060 -0.00386
O31 0.00309 0.00164 0.00152
O32 0.00013 0.00073 -0.00081
O33 -0.00247 -0.00273 -0.00681
O34 -0.00008 -0.00301 0.00393
O35 -0.00240 0.00106 0.00029
O36 0.00200 0.00098 0.00024
O37 -0.00166 0.00473 -0.00179
O38 0.00276 0.01240 -0.00362
O39 0.00031 -0.00243 0.00253
O40 0.00151 0.00365 0.00007
O41 0.00169 -0.00153 0.00927
O42 -0.00022 0.00181 0.00215

O11 moved by -0.00251 -0.01479 -0.00001
V1 0.00048 -0.03840 0.00690
V2 0.01921 -0.00838 -0.00005
V3 0.00491 0.01261 0.00149
V4 -0.00172 -0.01003 -0.00151
V5 -0.01222 -0.03276 -0.00949
V6 0.00546 -0.00103 0.02089
V7 -0.00380 0.01174 -0.00818
V8 0.00018 0.00329 -0.00207
V9 -0.00187 -0.00282 -0.00125
V10 0.00596 -0.00261 -0.00152
V11 -0.00119 0.00725 -0.00208
V12 -0.00001 0.01483 -0.00396
Sn1 0.00100 -0.00852 0.00197
Sn2 0.00089 -0.00241 0.00426
Nb1 0.00009 -0.00791 -0.00516
Nb2 0.00900 0.03874 0.00062
Nb3 0.03497 -0.05913 0.00214
Nb4 0.00306 0.00026 0.00002
O1 -0.00407 -0.00399 0.00067
O2 0.00539 -0.00990 0.00067
O3 -0.01317 -0.02272 -0.01801
O4 0.00099 -0.00528 -0.00447
O5 0.00349 -0.01163 -0.01429
O6 -0.00444 0.01070 0.01096
O7 -0.04211 -0.01930 0.01349
O8 0.01954 0.01173 -0.00123
O9 -0.01344 -0.04845 0.02611
O10 -0.00174 -0.00407 0.00120
O11 -0.04113 0.21021 -0.02415
O12 -0.00508 -0.01331 0.01008
O13 -0.00210 0.00233 0.00126
O14 0.00053 0.00403 0.00569
O15 0.00442 -0.00174 0.00077
O16 0.00012 -0.00143 0.00156
O17 0.00950 0.00040 0.00545
O18 -0.00013 -0.00085 0.00142
O19 -0.00258 -0.00098 0.00013
O20 0.00024 0.00424 -0.00662
O21 -0.00375 0.00196 -0.00152
O22 -0.00013 0.00622 0.00116
O23 -0.00313 -0.00597 0.00122
O24 -0.00141 -0.00023 0.00144
O25 0.00092 0.00249 0.00230
O26 0.00069 -0.00224 -0.00059
O27 0.01905 0.01276 0.00714
O28 0.01182 -0.02020 -0.02494
O29 0.00152 -0.00140 0.00103
O30 -0.00100 -0.00401 0.00146
O31 0.00480 0.00084 0.00057
O32 0.00201 -0.00284 -0.00054
O33 0.00133 0.00125 0.00516
O34 -0.00083 0.00115 -0.00211
O35 -0.00262 0.00169 0.00085
O36 0.00080 0.00294 -0.00001
O37 -0.00268 -0.00025 0.00018
O38 -0.00195 -0.00718 0.00320
O39 0.00016 0.00167 0.00045
O40 0.00060 -0.00511 -0.00136
O41 -0.00432 0.00028 -0.00964
O42 -0.00055 0.00150 0.00082

O11 moved by 0.00291 0.00334 0.01433
V1 -0.01225 0.01270 0.07000
V2 -0.00152 0.00146 0.00994
V3 0.00710 0.00720 0.01058
V4 0.00527 -0.00026 0.00289
V5 -0.01010 0.01373 0.03204
V6 0.00707 -0.01753 0.00263
V7 0.00050 0.00763 0.01278
V8 -0.00463 0.01266 -0.01045
V9 -0.00218 -0.00565 -0.01396
V10 0.00432 0.00354 -0.02303
V11 -0.00148 0.00827 -0.01011
V12 0.00271 -0.01132 0.00845
Sn1 -0.00130 -0.00386 0.00335
Sn2 -0.00086 0.00017 -0.01422
Nb1 0.00016 -0.00501 -0.01196
Nb2 -0.00455 0.00164 -0.00018
Nb3 0.01619 -0.02226 0.04059
Nb4 -0.00657 -0.01337 -0.00573
O1 0.00130 -0.00011 -0.00062
O2 -0.00344 0.00701 -0.01832
O3 0.02066 0.02221 0.01348
O4 0.00153 -0.00473 -0.01021
O5 -0.01039 0.02049 0.01673
O6 -0.00144 -0.01353 0.04338
O7 -0.00165 0.00273 -0.00564
O8 -0.01881 -0.00214 -0.00189
O9 -0.00267 -0.00323 0.00729
O10 0.00058 0.00547 -0.00105
O11 0.00987 -0.01950 -0.24657
O12 -0.00693 -0.01408 -0.00164
O13 -0.00374 0.00062 0.00403
O14 -0.00032 0.00141 0.00394
O15 0.00017 -0.00095 -0.00079
O16 0.00115 -0.00546 0.00550
O17 0.02135 -0.01131 0.00779
O18 0.00052 -0.00211 0.00003
O19 -0.00049 -0.00188 -0.01016
O20 -0.00088 0.00402 -0.00921
O21 -0.00623 0.00296 0.00032
O22 -0.02566 0.00574 0.01890
O23 -0.00154 0.00278 -0.00224
O24 -0.00289 -0.00671 0.00480
O25 -0.00034 0.00254 0.00551
O26 0.00442 0.00007 0.00301
O27 0.01023 -0.00627 0.00147
O28 -0.00127 0.00373 -0.02137
O29 0.00146 -0.00145 0.00203
O30 -0.00025 -0.00255 0.00849
O31 0.00246 0.00146 0.00538
O32 0.00002 0.00116 0.00294
O33 0.00714 -0.01016 0.02844
O34 -0.00063 0.00091 0.00763
O35 0.00073 0.00106 0.00268
O36 0.00420 0.00349 0.00380
O37 -0.00292 -0.00232 0.00247
O38 0.00127 0.00606 -0.00258
O39 -0.00083 0.00055 0.00843
O40 0.00095 0.00081 -0.00195
O41 0.00671 0.01586 0.00999
O42 -0.00133 0.00563 0.01211

O11 moved by -0.00291 -0.00334 -0.01433
V1 0.00192 -0.01500 -0.06679
V2 0.00864 -0.00729 -0.01018
V3 -0.01033 -0.00644 -0.00569
V4 -0.00702 -0.00522 -0.00556
V5 -0.00470 -0.00709 -0.03458
V6 0.00460 0.01054 -0.00032
V7 -0.00178 -0.00053 -0.01158
V8 0.00494 -0.01354 0.01470
V9 -0.00353 0.00531 0.01264
V10 0.00636 -0.00789 0.02272
V11 -0.00120 0.00033 0.00979
V12 -0.00201 0.00949 -0.00561
Sn1 0.00267 0.00397 -0.00349
Sn2 0.00205 0.00076 0.01462
Nb1 0.00033 -0.00687 0.00764
Nb2 -0.00178 0.00937 0.00146
Nb3 -0.01731 0.00895 -0.04623
Nb4 0.01102 0.00840 0.00126
O1 0.00077 -0.00269 0.00099
O2 0.00299 -0.00640 0.01380
O3 -0.01264 -0.02056 -0.01174
O4 -0.00007 0.00148 0.00742
O5 0.00804 -0.01988 -0.01619
O6 0.00007 0.01293 -0.04569
O7 -0.00360 0.00022 0.00788
O8 0.02466 0.00672 0.00200
O9 -0.00011 0.00849 -0.01417
O10 -0.00020 0.00227 0.00107
O11 -0.00553 0.01479 0.25339
O12 0.01105 0.01464 0.00136
O13 -0.00142 0.00012 -0.00186
O14 -0.00012 0.00238 -0.00343
O15 0.00509 0.00004 0.00122
O16 -0.00121 0.00399 -0.00579
O17 -0.01905 0.01129 -0.00616
O18 -0.00051 0.00063 -0.00086
O19 0.00069 0.00044 0.00818
O20 0.00229 -0.00425 0.00967
O21 -0.00709 0.00096 0.00058
O22 0.03184 -0.00976 -0.02236
O23 -0.00278 -0.00327 0.00157
O24 0.00106 0.00964 -0.00526
O25 0.00335 -0.00216 -0.00143
O26 -0.00249 -0.00235 -0.00365
O27 -0.01479 0.00608 0.00042
O28 0.00261 -0.00060 0.02284
O29 0.00189 -0.00028 -0.00071
O30 -0.00111 -0.00078 -0.01129
O31 0.00543 0.00105 -0.00335
O32 0.00211 -0.00326 -0.00441
O33 -0.00848 0.00888 -0.03117
O34 -0.00027 -0.00287 -0.00584
O35 -0.00564 0.00166 -0.00158
O36 -0.00141 0.00043 -0.00362
O37 -0.00140 0.00692 -0.00416
O38 -0.00040 -0.00057 0.00206
O39 0.00134 -0.00136 -0.00561
O40 0.00113 -0.00219 0.00067
O41 -0.00955 -0.01772 -0.01051
O42 0.00055 -0.00234 -0.00916

O12 moved by 0.01500 -0.00003 -0.00001
V1 -0.00218 -0.00457 0.00752
V2 0.00284 -0.00372 0.00212
V3 0.16474 0.06859 0.02946
V4 -0.02036 0.00539 0.00901
V5 0.00387 -0.02136 -0.00054
V6 -0.00393 -0.02853 0.00468
V7 -0.07479 0.02411 -0.00157
V8 0.00157 -0.00508 -0.01729
V9 0.00052 -0.00376 -0.00545
V10 0.00743 0.00031 -0.00276
V11 0.00383 0.00316 0.00907
V12 -0.00277 0.00105 0.00458
Sn1 -0.00231 0.00382 -0.01243
Sn2 -0.00114 -0.00151 -0.00176
Nb1 -0.00002 -0.00573 -0.00102
Nb2 -0.00311 0.00705 -0.02724
Nb3 0.00395 -0.01563 -0.00077
Nb4 -0.00498 -0.00230 -0.00651
O1 -0.00267 -0.00141 0.00209
O2 0.00970 -0.00292 -0.02185
O3 -0.00076 -0.00351 0.00332
O4 -0.00669 0.02105 0.04486
O5 -0.00053 -0.00105 0.00028
O6 -0.00111 0.00012 -0.00079
O7 -0.00390 0.00230 0.00082
O8 0.00746 0.00231 0.00071
O9 -0.00089 0.00682 -0.00264
O10 0.00778 0.04021 -0.01495
O11 -0.00096 0.00720 -0.00852
O12 -0.27823 -0.09161 -0.05167
O13 -0.00157 0.00047 0.00121
O14 -0.00008 0.00206 0.00038
O15 0.07395 -0.00146 0.00338
O16 0.01983 -0.00708 -0.01923
O17 0.04823 0.02001 0.00237
O18 0.01299 -0.00149 0.02742
O19 0.03457 -0.03003 0.01290
O20 0.00122 0.00070 -0.00256
O21 0.00252 0.00238 0.00023
O22 -0.00504 0.00140 -0.00064
O23 0.00023 -0.01434 0.00006
O24 -0.00211 -0.00288 0.00266
O25 0.00271 0.00006 0.00180
O26 0.00742 0.00172 0.00100
O27 -0.00326 -0.00257 0.00182
O28 0.00059 0.00576 0.00221
O29 -0.00445 -0.00036 0.00172
O30 -0.00018 -0.00331 0.00732
O31 0.00392 0.00021 0.00113
O32 0.00129 -0.00108 -0.00110
O33 -0.00076 0.00190 0.00797
O34 -0.00100 0.00185 -0.00250
O35 -0.00461 0.00150 0.00079
O36 0.00094 0.00222 0.00099
O37 -0.00168 0.00267 -0.00175
O38 0.00091 0.00346 -0.00105
O39 -0.00018 -0.00020 0.00309
O40 0.00768 -0.00012 0.00270
O41 0.00428 0.01328 0.00129
O42 -0.00077 0.00246 0.00359

O12 moved by -0.01500 0.00003 0.00001
V1 -0.00496 -0.00156 -0.00978
V2 0.00463 -0.00213 -0.00230
V3 -0.15112 -0.05815 -0.02096
V4 0.01916 -0.01066 -0.01118
V5 -0.01890 0.02583 0.00486
V6 0.01547 0.02087 -0.00213
V7 0.07207 -0.01619 0.00363
V8 -0.00145 0.00446 0.02118
V9 -0.00620 0.00332 0.00380
V10 0.00329 -0.00468 0.00232
V11 -0.00627 0.00551 -0.00964
V12 0.00347 -0.00275 -0.00205
Sn1 0.00359 -0.00390 0.01211
Sn2 0.00234 0.00241 0.00202
Nb1 0.00055 -0.00617 -0.00362
Nb2 -0.00305 0.00450 0.02793
Nb3 -0.00505 0.00429 -0.00525
Nb4 0.00909 -0.00285 0.00219
O1 0.00457 -0.00142 -0.00165
O2 -0.01025 0.00363 0.01778
O3 0.00842 0.00465 -0.00175
O4 0.00740 -0.02401 -0.04648
O5 -0.00169 0.00133 0.00018
O6 -0.00012 -0.00042 -0.00235
O7 -0.00209 0.00031 0.00158
O8 -0.00158 0.00240 -0.00041
O9 -0.00212 -0.00256 -0.00361
O10 -0.00751 -0.03203 0.01462
O11 0.00316 -0.00777 0.01289
O12 0.26902 0.08235 0.04658
O13 -0.00356 0.00029 0.00100
O14 -0.00036 0.00180 0.00041
O15 -0.06951 0.00055 -0.00300
O16 -0.01962 0.00544 0.01861
O17 -0.04625 -0.02078 -0.00080
O18 -0.01316 0.00010 -0.02877
O19 -0.03387 0.02798 -0.01468
O20 0.00016 -0.00086 0.00269
O21 -0.01575 0.00158 0.00064
O22 0.00937 -0.00486 -0.00213
O23 -0.00434 0.01401 -0.00086
O24 0.00028 0.00580 -0.00305
O25 0.00025 0.00033 0.00226
O26 -0.00547 -0.00401 -0.00157
O27 -0.00093 0.00245 0.00030
O28 0.00069 -0.00256 -0.00113
O29 0.00767 -0.00135 -0.00026
O30 -0.00116 -0.00014 -0.00978
O31 0.00394 0.00229 0.00098
O32 0.00082 -0.00100 -0.00020
O33 -0.00035 -0.00326 -0.00979
O34 0.00010 -0.00373 0.00438
O35 -0.00037 0.00124 0.00036
O36 0.00187 0.00172 -0.00075
O37 -0.00267 0.00179 0.00016
O38 -0.00008 0.00188 0.00060
O39 0.00065 -0.00057 -0.00010
O40 -0.00554 -0.00130 -0.00392
O41 -0.00675 -0.01426 -0.00155
O42 0.00000 0.00084 -0.00059

O12 moved by 0.00251 0.01479 0.00001
V1 -0.00608 0.00460 0.00547
V2 0.00275 -0.00616 0.00259
V3 0.07781 0.07856 0.03188
V4 0.00133 0.00334 0.00494
V5 -0.00394 0.03668 -0.00122
V6 -0.00295 -0.03840 0.00307
V7 -0.02067 0.03311 0.00544
V8 -0.00264 0.00801 -0.00364
V9 -0.00052 -0.00426 -0.00667
V10 0.00622 -0.00181 -0.00039
V11 0.00011 0.00701 0.00019
V12 -0.00072 -0.00194 -0.00082
Sn1 -0.00047 0.00411 -0.00540
Sn2 -0.00011 -0.00006 -0.00285
Nb1 -0.00006 -0.00597 -0.00148
Nb2 -0.00417 0.00642 -0.02218
Nb3 0.00293 -0.01939 0.00367
Nb4 -0.01135 -0.02201 0.00288
O1 -0.00123 -0.00123 0.00234
O2 0.00153 -0.00472 0.00025
O3 0.00146 -0.00345 0.00206
O4 0.01143 0.01835 0.03574
O5 -0.00027 -0.00187 0.00087
O6 -0.00064 -0.00021 -0.00224
O7 -0.00249 0.00279 0.00074
O8 0.00499 0.00149 0.00004
O9 -0.00049 0.00802 -0.00406
O10 0.01440 0.04573 -0.01365
O11 0.00304 0.01397 -0.01768
O12 -0.13224 -0.23103 -0.04890
O13 -0.00212 0.00066 0.00122
O14 -0.00023 0.00211 0.00030
O15 0.03613 -0.00036 -0.00169
O16 0.00237 -0.00813 -0.00482
O17 0.03169 0.00370 0.00011
O18 -0.00141 -0.00397 -0.00435
O19 0.00127 -0.01908 0.00045
O20 -0.00023 0.00310 -0.00348
O21 0.00043 0.00420 -0.00020
O22 -0.01884 0.01923 0.00400
O23 -0.01119 0.02187 -0.00445
O24 -0.00142 -0.00035 0.00107
O25 0.00053 0.00257 0.00312
O26 0.00302 -0.00114 0.00063
O27 -0.00388 -0.00137 0.00083
O28 0.00061 0.00674 0.00177
O29 0.00010 -0.00156 0.00042
O30 0.00011 -0.00374 0.00515
O31 0.00334 0.00013 0.00212
O32 0.00075 -0.00055 0.00097
O33 0.00306 -0.00142 0.01499
O34 -0.00096 0.00254 -0.00172
O35 -0.00339 0.00154 0.00066
O36 0.00170 0.00256 0.00115
O37 -0.00219 0.00143 -0.00108
O38 0.00117 0.00549 -0.00059
O39 -0.00019 -0.00006 0.00292
O40 0.00539 -0.00135 0.00249
O41 0.01792 0.03286 0.00533
O42 -0.00053 0.00267 0.00163

O12 moved by -0.00251 -0.01479 -0.00001
V1 -0.00091 -0.01112 -0.00775
V2 0.00475 0.00039 -0.00283
V3 -0.07391 -0.07625 -0.02548
V4 -0.00301 -0.00902 -0.00741
V5 -0.01272 -0.03912 0.00470
V6 0.01453 0.03131 -0.00053
V7 0.01782 -0.02606 -0.00408
V8 0.00289 -0.00895 0.00750
V9 -0.00515 0.00380 0.00519
V10 0.00452 -0.00251 0.00002
V11 -0.00273 0.00166 -0.00078
V12 0.00141 0.00038 0.00355
Sn1 0.00170 -0.00431 0.00522
Sn2 0.00129 0.00091 0.00321
Nb1 0.00058 -0.00587 -0.00308
Nb2 -0.00192 0.00518 0.02320
Nb3 -0.00408 0.00829 -0.01000
Nb4 0.01579 0.01725 -0.00728
O1 0.00313 -0.00161 -0.00193
O2 -0.00183 0.00542 -0.00509
O3 0.00622 0.00469 -0.00053
O4 -0.00977 -0.02130 -0.03768
O5 -0.00196 0.00220 -0.00046
O6 -0.00062 -0.00005 -0.00090
O7 -0.00355 -0.00021 0.00168
O8 0.00087 0.00328 0.00025
O9 -0.00256 -0.00393 -0.00213
O10 -0.01375 -0.03758 0.01346
O11 -0.00102 -0.01497 0.02270
O12 0.13197 0.23851 0.04756
O13 -0.00300 0.00010 0.00096
O14 -0.00019 0.00174 0.00047
O15 -0.03017 -0.00042 0.00217
O16 -0.00265 0.00664 0.00473
O17 -0.02942 -0.00384 0.00157
O18 0.00154 0.00251 0.00381
O19 -0.00121 0.01763 -0.00268
O20 0.00163 -0.00326 0.00369
O21 -0.01362 -0.00030 0.00108
O22 0.02435 -0.02344 -0.00705
O23 0.00677 -0.02237 0.00385
O24 -0.00042 0.00322 -0.00146
O25 0.00246 -0.00214 0.00094
O26 -0.00103 -0.00109 -0.00122
O27 -0.00023 0.00132 0.00132
O28 0.00065 -0.00362 -0.00055
O29 0.00319 -0.00016 0.00099
O30 -0.00146 0.00036 -0.00770
O31 0.00456 0.00242 -0.00005
O32 0.00138 -0.00156 -0.00237
O33 -0.00433 0.00015 -0.01724
O34 0.00005 -0.00445 0.00347
O35 -0.00160 0.00119 0.00047
O36 0.00108 0.00138 -0.00094
O37 -0.00215 0.00301 -0.00052
O38 -0.00036 -0.00026 0.00015
O39 0.00067 -0.00072 0.00001
O40 -0.00325 -0.00009 -0.00378
O41 -0.02101 -0.03493 -0.00574
O42 -0.00023 0.00057 0.00126

O12 moved by 0.00291 0.00334 0.01433
V1 -0.00282 0.00251 -0.00267
V2 0.00338 -0.00393 0.00060
V3 0.06428 0.04973 0.06132
V4 -0.00310 0.00259 0.01079
V5 -0.00505 0.00318 0.02704
V6 0.00128 -0.02049 0.00485
V7 -0.02111 0.01573 0.01803
V8 -0.00214 -0.00026 -0.01131
V9 -0.00110 -0.00434 -0.00704
V10 0.00652 0.00010 -0.00258
V11 0.00283 0.00558 -0.00179
V12 -0.00035 -0.00290 -0.00339
Sn1 -0.00135 0.00322 -0.00895
Sn2 -0.00013 -0.00163 -0.00240
Nb1 0.00038 -0.00450 -0.00455
Nb2 -0.00404 0.00526 -0.01989
Nb3 0.00148 -0.01027 -0.00133
Nb4 -0.00464 -0.01024 0.00114
O1 -0.00099 -0.00110 0.00197
O2 -0.00798 0.00210 0.00623
O3 0.00259 -0.00145 0.00333
O4 0.02040 0.02328 0.02562
O5 -0.00076 -0.00076 0.00238
O6 -0.00047 -0.00097 0.00063
O7 -0.00377 0.00185 0.00118
O8 0.00430 0.00118 0.00082
O9 -0.00119 0.00515 -0.00240
O10 0.00063 0.02056 -0.01004
O11 -0.00108 -0.00572 -0.00271
O12 -0.11925 -0.10572 -0.12943
O13 -0.00235 0.00032 0.00134
O14 -0.00040 0.00240 0.00244
O15 0.02765 -0.00094 -0.00046
O16 -0.00536 -0.00223 -0.00344
O17 0.01888 0.00343 -0.00292
O18 0.01225 -0.00356 0.01426
O19 0.02292 -0.02033 0.00308
O20 0.00047 0.00112 -0.00276
O21 -0.00307 0.00294 -0.00021
O22 -0.00849 0.00896 -0.00222
O23 -0.00367 0.00763 -0.00487
O24 -0.00185 -0.00252 0.00221
O25 0.00148 0.00078 0.00069
O26 0.00461 0.00103 0.00142
O27 -0.00258 -0.00173 0.00171
O28 0.00090 0.00395 -0.00112
O29 -0.00320 -0.00022 0.00435
O30 -0.00007 -0.00299 0.00640
O31 0.00369 0.00197 0.00227
O32 0.00046 0.00009 0.00316
O33 0.00372 0.00617 0.01111
O34 -0.00084 0.00123 -0.00070
O35 -0.00322 0.00135 0.00097
O36 0.00216 0.00274 0.00128
O37 -0.00265 -0.00085 0.00021
O38 0.00085 0.00404 -0.00023
O39 -0.00011 -0.00019 0.00410
O40 0.00414 -0.00033 0.00221
O41 0.00734 0.01629 -0.00087
O42 -0.00042 0.00174 0.00110

O12 moved by -0.00291 -0.00334 -0.01433
V1 -0.00422 -0.00883 0.00040
V2 0.00409 -0.00188 -0.00077
V3 -0.06403 -0.04728 -0.05651
V4 0.00154 -0.00805 -0.01318
V5 -0.00967 0.00176 -0.02245
V6 0.01039 0.01331 -0.00235
V7 0.01939 -0.00870 -0.01670
V8 0.00241 -0.00055 0.01531
V9 -0.00461 0.00398 0.00556
V10 0.00421 -0.00446 0.00218
V11 -0.00553 0.00310 0.00116
V12 0.00104 0.00128 0.00608
Sn1 0.00258 -0.00337 0.00873
Sn2 0.00132 0.00255 0.00271
Nb1 0.00015 -0.00741 -0.00003
Nb2 -0.00209 0.00626 0.02092
Nb3 -0.00260 -0.00091 -0.00481
Nb4 0.00894 0.00528 -0.00556
O1 0.00292 -0.00173 -0.00156
O2 0.00732 -0.00133 -0.01068
O3 0.00509 0.00268 -0.00178
O4 -0.01819 -0.02578 -0.02786
O5 -0.00146 0.00107 -0.00198
O6 -0.00078 0.00069 -0.00380
O7 -0.00223 0.00074 0.00122
O8 0.00157 0.00356 -0.00054
O9 -0.00184 -0.00096 -0.00383
O10 -0.00040 -0.01293 0.01000
O11 0.00315 0.00495 0.00729
O12 0.11980 0.10492 0.12910
O13 -0.00277 0.00044 0.00086
O14 -0.00002 0.00144 -0.00169
O15 -0.02205 0.00006 0.00089
O16 0.00522 0.00073 0.00333
O17 -0.01616 -0.00361 0.00465
O18 -0.01248 0.00221 -0.01521
O19 -0.02244 0.01875 -0.00526
O20 0.00092 -0.00127 0.00292
O21 -0.01022 0.00099 0.00110
O22 0.01337 -0.01269 -0.00058
O23 -0.00057 -0.00824 0.00415
O24 0.00002 0.00545 -0.00262
O25 0.00148 -0.00037 0.00341
O26 -0.00267 -0.00331 -0.00202
O27 -0.00157 0.00164 0.00043
O28 0.00036 -0.00081 0.00223
O29 0.00662 -0.00149 -0.00311
O30 -0.00128 -0.00040 -0.00897
O31 0.00421 0.00053 -0.00020
O32 0.00167 -0.00220 -0.00456
O33 -0.00512 -0.00783 -0.01346
O34 -0.00006 -0.00315 0.00259
O35 -0.00176 0.00139 0.00017
O36 0.00061 0.00118 -0.00107
O37 -0.00168 0.00538 -0.00183
O38 -0.00002 0.00125 -0.00023
O39 0.00059 -0.00060 -0.00116
O40 -0.00204 -0.00110 -0.00349
O41 -0.01010 -0.01782 0.00056
O42 -0.00035 0.00155 0.00189

O13 moved by 0.01500 -0.00003 -0.00001
V1 0.00094 -0.00678 0.00637
V2 0.00388 -0.00218 -0.02584
V3 -0.00204 0.00003 0.00472
V4 0.00229 -0.00689 -0.00376
V5 -0.00914 0.00168 0.00191
V6 0.00640 -0.00657 0.01351
V7 0.00160 0.00617 -0.00051
V8 -0.00251 0.00335 -0.00221
V9 -0.03266 0.00237 0.00276
V10 -0.04186 0.00556 0.00013
V11 -0.01042 -0.01693 0.00335
V12 0.00376 -0.00868 0.00280
Sn1 -0.00060 0.00208 -0.00960
Sn2 0.01706 0.01099 0.00208
Nb1 0.09989 0.04096 0.01398
Nb2 -0.00328 0.00621 0.00274
Nb3 -0.00310 -0.00100 0.00490
Nb4 0.00724 -0.00779 -0.02431
O1 -0.00007 -0.00063 -0.00007
O2 -0.00052 0.00081 -0.00220
O3 0.00681 0.00056 0.00119
O4 0.00080 -0.00165 -0.00192
O5 -0.00511 0.00877 -0.00780
O6 0.01142 -0.00439 -0.03057
O7 -0.00753 0.00158 0.00349
O8 -0.00218 -0.00082 0.00117
O9 -0.00136 0.00164 -0.00407
O10 0.00148 0.00531 -0.00081
O11 0.00115 -0.00086 0.00114
O12 0.00297 0.00049 -0.00031
O13 -0.27648 -0.08278 -0.04112
O14 -0.00378 0.01804 0.04487
O15 0.00078 -0.00029 0.00004
O16 -0.00091 0.00179 -0.00497
O17 0.00110 -0.00019 0.00110
O18 -0.00036 -0.00067 0.00046
O19 -0.00061 -0.00003 -0.00035
O20 0.00065 -0.00121 0.00763
O21 -0.01174 0.00175 -0.00050
O22 0.00330 -0.00213 -0.00191
O23 -0.00382 -0.00534 0.00303
O24 -0.00255 -0.01239 0.00182
O25 0.00009 0.00512 0.01206
O26 -0.00023 0.00102 0.00002
O27 0.00302 -0.00010 0.00306
O28 0.00132 0.00027 -0.00336
O29 0.00929 -0.00094 0.00058
O30 0.00018 -0.00121 -0.00287
O31 0.00620 0.00429 0.00157
O32 0.00061 0.00067 0.00179
O33 0.00084 -0.00014 -0.00053
O34 0.02059 -0.00799 -0.01734
O35 0.08836 0.00336 0.00154
O36 0.05844 0.02564 0.00416
O37 0.00243 0.03995 -0.01952
O38 0.00131 0.00780 0.00033
O39 0.02935 -0.02286 0.01239
O40 0.00049 -0.00211 -0.00011
O41 0.00421 0.00176 0.00015
O42 0.02261 -0.00444 0.04368

O13 moved by -0.01500 0.00003 0.00001
V1 -0.00781 0.00031 -0.00893
V2 0.00362 -0.00360 0.02610
V3 -0.00113 0.00073 0.00036
V4 -0.00386 0.00163 0.00152
V5 -0.00533 0.00397 0.00264
V6 0.00501 -0.00075 -0.01098
V7 -0.00279 0.00098 0.00195
V8 0.00283 -0.00386 0.00620
V9 0.02692 -0.00287 -0.00436
V10 0.05588 -0.01186 -0.00136
V11 0.00799 0.02623 -0.00384
V12 -0.00317 0.00741 -0.00029
Sn1 0.00176 -0.00229 0.00938
Sn2 -0.01550 -0.00845 -0.00157
Nb1 -0.11176 -0.06041 -0.02074
Nb2 -0.00283 0.00535 -0.00152
Nb3 0.00194 -0.01009 -0.01094
Nb4 -0.00274 0.00247 0.02012
O1 0.00197 -0.00224 0.00048
O2 0.00000 -0.00008 -0.00230
O3 0.00086 0.00071 0.00037
O4 0.00068 -0.00167 -0.00102
O5 0.00286 -0.00891 0.00871
O6 -0.01267 0.00417 0.02691
O7 0.00159 0.00100 -0.00113
O8 0.00810 0.00564 -0.00084
O9 -0.00168 0.00245 -0.00217
O10 -0.00105 0.00253 0.00079
O11 0.00090 0.00008 0.00341
O12 0.00098 -0.00007 -0.00021
O13 0.27886 0.09222 0.04605
O14 0.00375 -0.01439 -0.04521
O15 0.00445 -0.00063 0.00035
O16 0.00087 -0.00340 0.00478
O17 0.00152 -0.00010 0.00051
O18 0.00038 -0.00084 -0.00131
O19 0.00091 -0.00140 -0.00185
O20 0.00071 0.00113 -0.00757
O21 -0.00138 0.00219 0.00127
O22 0.00141 -0.00148 -0.00090
O23 -0.00051 0.00486 -0.00376
O24 0.00049 0.01494 -0.00210
O25 0.00272 -0.00485 -0.00846
O26 0.00213 -0.00344 -0.00064
O27 -0.00720 0.00002 -0.00096
O28 -0.00003 0.00284 0.00437
O29 -0.00600 -0.00086 0.00078
O30 -0.00153 -0.00220 0.00029
O31 0.00196 -0.00221 0.00042
O32 0.00155 -0.00283 -0.00324
O33 -0.00207 -0.00131 -0.00144
O34 -0.02175 0.00624 0.01958
O35 -0.09308 -0.00063 -0.00040
O36 -0.05503 -0.02121 -0.00391
O37 -0.00669 -0.03621 0.01845
O38 -0.00053 -0.00269 -0.00074
O39 -0.02917 0.02261 -0.00975
O40 0.00164 0.00070 -0.00116
O41 -0.00693 -0.00313 -0.00048
O42 -0.02308 0.00756 -0.03978

O13 moved by 0.00251 0.01479 0.00001
V1 -0.00680 0.00686 0.00636
V2 0.00207 -0.00410 -0.02283
V3 -0.00149 -0.00085 0.00465
V4 0.00295 -0.00959 -0.00808
V5 -0.00795 0.00332 0.00083
V6 0.00570 -0.00244 0.00185
V7 -0.00019 0.00184 0.00274
V8 -0.00139 -0.01587 0.00810
V9 -0.01326 -0.00295 -0.00276
V10 -0.00880 0.04412 0.00617
V11 -0.01297 -0.02872 0.00127
V12 0.00483 -0.01926 0.00731
Sn1 0.00123 0.00376 -0.00093
Sn2 0.02725 0.12344 0.01695
Nb1 0.06851 0.05805 0.01443
Nb2 -0.00400 0.00146 0.00227
Nb3 -0.00039 -0.00600 -0.00609
Nb4 -0.00092 0.00943 -0.00447
O1 0.00336 0.00071 -0.00002
O2 -0.00030 0.00062 -0.00500
O3 0.00447 0.00001 0.00037
O4 0.00067 -0.00146 -0.00208
O5 -0.00294 0.02405 -0.02706
O6 0.00025 -0.00785 0.00365
O7 -0.00523 0.00182 0.00383
O8 0.00080 -0.00159 -0.00002
O9 -0.00103 0.00498 -0.00307
O10 0.00033 0.00437 -0.00086
O11 0.00209 -0.00261 0.00265
O12 0.00223 0.00053 -0.00040
O13 -0.13571 -0.30059 -0.04765
O14 0.00531 0.01644 0.03859
O15 0.00182 -0.00015 -0.00001
O16 -0.00046 0.00206 -0.00335
O17 0.00282 0.00126 0.00159
O18 -0.00047 0.00020 -0.00162
O19 -0.00113 0.00072 -0.00011
O20 0.00140 -0.00319 0.00600
O21 -0.00723 0.00078 -0.00017
O22 0.00170 -0.00207 -0.00106
O23 -0.00221 -0.00051 0.00018
O24 -0.01168 0.02128 -0.00356
O25 0.00534 0.00628 0.02671
O26 0.00488 0.00695 0.00100
O27 0.00045 -0.00174 0.00324
O28 0.00048 0.00172 0.00172
O29 0.00330 0.00232 0.00007
O30 -0.00198 0.00207 -0.00342
O31 -0.00099 0.02278 0.00571
O32 0.00024 0.00235 0.00274
O33 -0.00237 0.00369 0.00025
O34 0.00159 -0.00978 -0.00178
O35 0.02869 0.00052 0.00019
O36 0.04392 0.01174 0.00237
O37 0.00861 0.03934 -0.01465
O38 0.00213 0.01094 -0.00193
O39 -0.00140 -0.01348 -0.00001
O40 -0.00102 -0.00091 -0.00138
O41 -0.00065 -0.00201 0.00002
O42 -0.00446 -0.00501 -0.00945

O13 moved by -0.00251 -0.01479 -0.00001
V1 -0.00025 -0.01299 -0.00877
V2 0.00538 -0.00174 0.02282
V3 -0.00167 0.00154 0.00045
V4 -0.00445 0.00420 0.00565
V5 -0.00652 0.00236 0.00368
V6 0.00588 -0.00491 0.00072
V7 -0.00103 0.00522 -0.00128
V8 0.00167 0.01518 -0.00405
V9 0.00757 0.00264 0.00127
V10 0.02108 -0.04831 -0.00660
V11 0.01032 0.03742 -0.00178
V12 -0.00413 0.01758 -0.00462
Sn1 0.00000 -0.00387 0.00063
Sn2 -0.02228 -0.10785 -0.01418
Nb1 -0.07316 -0.07063 -0.01964
Nb2 -0.00215 0.01004 -0.00105
Nb3 -0.00074 -0.00520 -0.00016
Nb4 0.00518 -0.01437 0.00032
O1 -0.00135 -0.00355 0.00042
O2 -0.00020 0.00010 0.00044
O3 0.00322 0.00121 0.00120
O4 0.00081 -0.00184 -0.00086
O5 0.00072 -0.02341 0.02689
O6 -0.00171 0.00762 -0.00647
O7 -0.00070 0.00077 -0.00145
O8 0.00508 0.00633 0.00033
O9 -0.00200 -0.00080 -0.00318
O10 0.00009 0.00351 0.00081
O11 -0.00001 0.00178 0.00195
O12 0.00173 -0.00010 -0.00011
O13 0.13127 0.28768 0.04866
O14 -0.00583 -0.01271 -0.03842
O15 0.00342 -0.00076 0.00042
O16 0.00041 -0.00363 0.00316
O17 -0.00015 -0.00152 0.00004
O18 0.00049 -0.00169 0.00079
O19 0.00140 -0.00211 -0.00205
O20 -0.00002 0.00304 -0.00588
O21 -0.00601 0.00316 0.00101
O22 0.00297 -0.00155 -0.00174
O23 -0.00209 0.00011 -0.00093
O24 0.01007 -0.01873 0.00316
O25 -0.00231 -0.00589 -0.02225
O26 -0.00293 -0.00937 -0.00164
O27 -0.00466 0.00166 -0.00110
O28 0.00080 0.00141 -0.00059
O29 -0.00004 -0.00404 0.00129
O30 0.00062 -0.00547 0.00083
O31 0.00861 -0.02006 -0.00356
O32 0.00189 -0.00444 -0.00412
O33 0.00114 -0.00514 -0.00223
O34 -0.00240 0.00783 0.00362
O35 -0.03456 0.00193 0.00090
O36 -0.04054 -0.00786 -0.00217
O37 -0.01312 -0.03516 0.01315
O38 -0.00130 -0.00563 0.00146
O39 0.00199 0.01262 0.00295
O40 0.00307 -0.00053 0.00009
O41 -0.00208 0.00058 -0.00036
O42 0.00351 0.00833 0.01210

O13 moved by 0.00291 0.00334 0.01433
V1 -0.00205 0.00307 -0.00603
V2 0.00322 -0.00322 -0.01971
V3 -0.00178 0.00126 0.00122
V4 0.00279 -0.00977 -0.00919
V5 -0.00812 0.00125 0.00009
V6 0.01038 -0.00246 -0.00362
V7 0.00017 0.00558 -0.00164
V8 -0.00077 -0.00521 0.00604
V9 -0.01011 -0.00078 0.00612
V10 -0.00793 0.01364 0.02154
V11 -0.00672 -0.01078 0.00316
V12 0.00121 -0.00358 0.00158
Sn1 -0.00076 0.00248 -0.00591
Sn2 0.01027 0.04100 0.01717
Nb1 0.05272 0.02987 0.03501
Nb2 -0.00279 0.00482 0.00104
Nb3 0.00015 -0.00863 -0.01156
Nb4 0.00073 0.00038 -0.01881
O1 -0.00002 -0.00094 0.00037
O2 0.00018 -0.00087 0.00093
O3 0.00382 -0.00069 0.00138
O4 0.00053 -0.00112 0.00025
O5 -0.00203 -0.00399 -0.00201
O6 -0.01363 0.00350 0.01433
O7 -0.00488 0.00182 0.00337
O8 0.00226 0.00037 0.00199
O9 -0.00134 0.00299 -0.00277
O10 0.00014 0.00129 0.00088
O11 0.00117 -0.00111 0.00521
O12 0.00229 0.00044 -0.00011
O13 -0.11721 -0.11958 -0.11698
O14 0.01225 0.01833 0.02556
O15 0.00226 -0.00052 0.00036
O16 -0.00059 0.00095 -0.00260
O17 0.00307 0.00133 0.00190
O18 -0.00003 -0.00096 -0.00171
O19 -0.00082 0.00029 0.00164
O20 0.00094 -0.00179 0.00829
O21 -0.01245 0.00190 0.00441
O22 0.00153 -0.00133 -0.00072
O23 -0.00344 -0.00520 0.00273
O24 -0.00372 0.00796 -0.00377
O25 0.00537 0.01159 0.02377
O26 0.00198 0.00235 -0.00040
O27 -0.00054 -0.00021 0.00337
O28 -0.00024 0.00346 0.00764
O29 0.00299 0.00045 0.00011
O30 -0.00115 -0.00009 -0.00394
O31 0.00123 0.01059 0.00122
O32 0.00106 -0.00041 -0.00103
O33 -0.00088 0.00091 -0.00165
O34 -0.00501 -0.00308 -0.00089
O35 0.02065 0.00112 0.00191
O36 0.02294 0.00775 -0.00320
O37 -0.00177 0.01941 -0.01200
O38 0.00087 0.00558 0.00094
O39 0.01485 -0.01343 0.00167
O40 0.00131 -0.00122 -0.00003
O41 0.00170 0.00136 0.00129
O42 0.02370 -0.00812 0.02178

O13 moved by -0.00291 -0.00334 -0.01433
V1 -0.00499 -0.00936 0.00360
V2 0.00424 -0.00256 0.01969
V3 -0.00139 -0.00051 0.00388
V4 -0.00425 0.00427 0.00672
V5 -0.00636 0.00439 0.00445
V6 0.00129 -0.00488 0.00621
V7 -0.00139 0.00151 0.00311
V8 0.00103 0.00447 -0.00191
V9 0.00450 0.00040 -0.00765
V10 0.01890 -0.01783 -0.02168
V11 0.00407 0.01944 -0.00357
V12 -0.00054 0.00202 0.00102
Sn1 0.00199 -0.00264 0.00561
Sn2 -0.00884 -0.03850 -0.01741
Nb1 -0.05388 -0.04240 -0.03877
Nb2 -0.00335 0.00669 0.00012
Nb3 -0.00128 -0.00253 0.00534
Nb4 0.00353 -0.00539 0.01454
O1 0.00199 -0.00190 0.00004
O2 -0.00069 0.00159 -0.00544
O3 0.00387 0.00194 0.00020
O4 0.00095 -0.00218 -0.00317
O5 -0.00019 0.00431 0.00245
O6 0.01266 -0.00383 -0.01767
O7 -0.00108 0.00076 -0.00097
O8 0.00363 0.00439 -0.00169
O9 -0.00169 0.00113 -0.00345
O10 0.00027 0.00652 -0.00091
O11 0.00090 0.00030 -0.00061
O12 0.00167 -0.00001 -0.00041
O13 0.11318 0.11970 0.11869
O14 -0.01311 -0.01496 -0.02533
O15 0.00297 -0.00040 0.00004
O16 0.00053 -0.00249 0.00230
O17 -0.00038 -0.00156 -0.00027
O18 0.00005 -0.00055 0.00081
O19 0.00108 -0.00167 -0.00379
O20 0.00043 0.00164 -0.00815
O21 -0.00092 0.00202 -0.00343
O22 0.00314 -0.00228 -0.00209
O23 -0.00088 0.00473 -0.00345
O24 0.00186 -0.00498 0.00338
O25 -0.00228 -0.01083 -0.01920
O26 0.00000 -0.00466 -0.00021
O27 -0.00362 0.00013 -0.00123
O28 0.00151 -0.00031 -0.00649
O29 0.00032 -0.00218 0.00123
O30 -0.00021 -0.00330 0.00138
O31 0.00659 -0.00808 0.00085
O32 0.00108 -0.00170 -0.00036
O33 -0.00035 -0.00234 -0.00036
O34 0.00414 0.00114 0.00268
O35 -0.02593 0.00157 -0.00086
O36 -0.02019 -0.00390 0.00332
O37 -0.00248 -0.01485 0.01042
O38 -0.00006 -0.00037 -0.00138
O39 -0.01449 0.01273 0.00132
O40 0.00077 -0.00019 -0.00125
O41 -0.00440 -0.00275 -0.00161
O42 -0.02396 0.01109 -0.01865

O14 moved by 0.01500 -0.00003 -0.00001
V1 -0.00957 -0.00625 -0.00172
V2 0.03536 -0.00372 0.02434
V3 -0.00151 0.00033 0.00421
V4 0.00114 -0.00614 0.00053
V5 -0.00782 0.00279 0.00332
V6 0.00631 -0.00423 0.00543
V7 -0.00038 0.00290 0.00260
V8 -0.00056 0.00020 0.00142
V9 -0.00495 0.00290 0.00123
V10 -0.01365 -0.00343 -0.00258
V11 -0.00318 -0.00094 0.00173
V12 0.00266 0.00150 -0.00167
Sn1 0.00323 0.00299 -0.00403
Sn2 0.00027 0.00025 0.00050
Nb1 0.04045 -0.03725 -0.07444
Nb2 -0.00636 0.00684 -0.00064
Nb3 -0.01488 -0.01028 -0.00349
Nb4 0.00134 -0.00010 0.00294
O1 0.00295 -0.00433 -0.00027
O2 -0.00021 0.00160 -0.00360
O3 0.00560 0.00056 0.00115
O4 0.00088 -0.00196 -0.00216
O5 -0.00135 0.00026 0.00133
O6 0.00379 0.00013 0.00229
O7 0.00591 -0.00184 -0.01914
O8 0.00454 0.01501 -0.00651
O9 -0.00034 0.00347 -0.00330
O10 0.00041 0.00463 -0.00068
O11 0.00284 -0.00145 0.00205
O12 0.00212 0.00017 -0.00048
O13 -0.00643 0.00664 0.01368
O14 -0.10429 0.03164 0.06204
O15 0.00197 -0.00037 -0.00006
O16 -0.00080 0.00060 -0.00279
O17 0.00191 0.00039 0.00041
O18 0.00011 -0.00079 -0.00105
O19 -0.00039 -0.00068 -0.00109
O20 -0.00037 0.00445 -0.00810
O21 -0.00765 0.00196 -0.00007
O22 0.00224 -0.00190 -0.00175
O23 -0.00212 0.00012 -0.00119
O24 0.00488 0.00323 0.00254
O25 0.00159 0.00028 0.00124
O26 0.00077 -0.00107 -0.00018
O27 0.01856 -0.00749 0.02177
O28 0.00146 0.00161 -0.00058
O29 0.00256 -0.00095 0.00072
O30 -0.00023 -0.00253 0.00022
O31 0.00304 0.00163 0.00110
O32 0.00061 0.00260 0.00143
O33 -0.00015 -0.00140 -0.00190
O34 0.00277 -0.00388 -0.00450
O35 0.02486 -0.00273 -0.00887
O36 0.00283 0.00149 0.00009
O37 -0.00203 0.01310 -0.00610
O38 -0.00412 0.00243 0.00727
O39 0.00289 -0.01139 -0.00102
O40 0.00060 -0.00133 -0.00032
O41 -0.00072 -0.00099 -0.00108
O42 0.00057 0.00072 -0.00230

O14 moved by -0.01500 0.00003 0.00001
V1 0.00261 -0.00007 -0.00064
V2 -0.02770 -0.00177 -0.02302
V3 -0.00166 0.00043 0.00092
V4 -0.00265 0.00080 -0.00294
V5 -0.00666 0.00285 0.00124
V6 0.00532 -0.00311 -0.00277
V7 -0.00082 0.00421 -0.00112
V8 0.00081 -0.00087 0.00264
V9 -0.00074 -0.00327 -0.00281
V10 0.02441 -0.00097 0.00211
V11 0.00043 0.00952 -0.00218
V12 -0.00194 -0.00313 0.00431
Sn1 -0.00204 -0.00311 0.00374
Sn2 0.00093 0.00070 -0.00021
Nb1 -0.03860 0.02490 0.06872
Nb2 0.00021 0.00470 0.00182
Nb3 0.01360 -0.00084 -0.00265
Nb4 0.00298 -0.00502 -0.00729
O1 -0.00100 0.00147 0.00067
O2 -0.00031 -0.00086 -0.00096
O3 0.00210 0.00070 0.00042
O4 0.00060 -0.00136 -0.00079
O5 -0.00089 0.00004 -0.00089
O6 -0.00490 -0.00032 -0.00547
O7 -0.01172 0.00432 0.02098
O8 0.00118 -0.01034 0.00686
O9 -0.00268 0.00064 -0.00292
O10 0.00001 0.00320 0.00063
O11 -0.00078 0.00066 0.00250
O12 0.00184 0.00026 -0.00004
O13 0.00117 -0.00584 -0.01139
O14 0.10271 -0.02792 -0.06101
O15 0.00325 -0.00056 0.00046
O16 0.00075 -0.00216 0.00253
O17 0.00073 -0.00066 0.00121
O18 -0.00009 -0.00073 0.00017
O19 0.00068 -0.00072 -0.00110
O20 0.00180 -0.00474 0.00842
O21 -0.00564 0.00198 0.00093
O22 0.00246 -0.00172 -0.00107
O23 -0.00220 -0.00057 0.00045
O24 -0.00665 -0.00039 -0.00285
O25 0.00136 0.00014 0.00287
O26 0.00119 -0.00120 -0.00042
O27 -0.02313 0.00771 -0.02016
O28 -0.00015 0.00150 0.00163
O29 0.00081 -0.00078 0.00064
O30 -0.00113 -0.00087 -0.00277
O31 0.00485 0.00086 0.00098
O32 0.00152 -0.00471 -0.00280
O33 -0.00107 -0.00004 -0.00009
O34 -0.00362 0.00187 0.00621
O35 -0.03011 0.00558 0.01037
O36 -0.00002 0.00245 0.00014
O37 -0.00224 -0.00839 0.00435
O38 0.00501 0.00281 -0.00775
O39 -0.00237 0.01067 0.00408
O40 0.00148 -0.00010 -0.00096
O41 -0.00198 -0.00040 0.00073
O42 -0.00135 0.00258 0.00529

O14 moved by 0.00251 0.01479 0.00001
V1 -0.00955 -0.00664 -0.00081
V2 0.00709 0.02519 -0.02674
V3 -0.00175 0.00042 -0.00016
V4 -0.00185 0.00275 -0.00450
V5 -0.00691 0.00300 0.00022
V6 0.00545 -0.00231 -0.00720
V7 -0.00034 0.00277 -0.00031
V8 0.00106 -0.00096 0.00342
V9 0.00088 -0.00656 -0.00514
V10 0.00172 0.00266 0.00090
V11 0.00189 0.00922 0.00155
V12 0.00106 -0.01457 0.00611
Sn1 0.00340 -0.00312 0.00803
Sn2 -0.00137 -0.00744 0.00042
Nb1 -0.01964 0.07166 0.09976
Nb2 0.00032 0.00083 0.00296
Nb3 0.00342 -0.00044 -0.00357
Nb4 0.00327 -0.00535 -0.01077
O1 -0.00379 0.00312 0.00057
O2 -0.00064 0.00283 -0.00282
O3 0.00405 0.00265 0.00040
O4 0.00055 -0.00093 0.00013
O5 -0.00290 0.00568 -0.00287
O6 0.00051 -0.00144 -0.00433
O7 -0.01403 -0.00050 0.00722
O8 0.01302 0.02116 -0.01830
O9 -0.00164 0.00192 -0.00334
O10 -0.00026 0.00256 0.00122
O11 0.00150 -0.00273 0.00221
O12 0.00213 0.00037 0.00014
O13 0.01291 0.01334 0.01453
O14 0.01194 -0.14605 -0.11709
O15 0.00272 -0.00018 0.00072
O16 0.00073 -0.00192 0.00265
O17 0.00044 -0.00083 0.00102
O18 -0.00007 -0.00058 0.00031
O19 0.00019 -0.00111 -0.00075
O20 0.00355 -0.00755 0.01528
O21 -0.00534 0.00210 0.00170
O22 0.00289 -0.00177 -0.00054
O23 -0.00233 0.00009 0.00103
O24 -0.00265 0.00027 -0.00175
O25 0.00175 0.00075 0.00649
O26 0.00118 -0.00170 -0.00089
O27 -0.00509 -0.00589 -0.00319
O28 0.00009 0.00217 0.00383
O29 -0.00029 -0.00088 0.00041
O30 -0.00143 0.00034 -0.00500
O31 0.00504 0.00306 0.00069
O32 0.00275 0.00636 -0.00270
O33 -0.00154 0.00085 0.00099
O34 -0.00358 0.00461 0.01067
O35 -0.00554 -0.00171 -0.00242
O36 0.00061 0.00234 0.00007
O37 -0.00267 -0.02120 -0.00131
O38 0.00618 0.02438 0.01850
O39 -0.01095 0.01995 0.00614
O40 0.00405 0.00325 -0.00046
O41 -0.00212 -0.00043 0.00121
O42 -0.00011 0.00216 0.00545

O14 moved by -0.00251 -0.01479 -0.00001
V1 0.00249 0.00042 -0.00155
V2 0.00017 -0.03082 0.02789
V3 -0.00141 0.00034 0.00530
V4 0.00035 -0.00811 0.00209
V5 -0.00758 0.00265 0.00431
V6 0.00620 -0.00502 0.00979
V7 -0.00087 0.00433 0.00184
V8 -0.00081 0.00023 0.00067
V9 -0.00656 0.00617 0.00352
V10 0.00893 -0.00697 -0.00127
V11 -0.00465 -0.00070 -0.00204
V12 -0.00042 0.01292 -0.00359
Sn1 -0.00221 0.00309 -0.00830
Sn2 0.00255 0.00833 -0.00016
Nb1 0.01940 -0.08438 -0.10300
Nb2 -0.00651 0.01066 -0.00177
Nb3 -0.00461 -0.01075 -0.00261
Nb4 0.00102 0.00024 0.00643
O1 0.00585 -0.00605 -0.00020
O2 0.00013 -0.00208 -0.00177
O3 0.00366 -0.00141 0.00117
O4 0.00093 -0.00239 -0.00309
O5 0.00070 -0.00543 0.00333
O6 -0.00174 0.00113 0.00121
O7 0.00806 0.00314 -0.00475
O8 -0.00693 -0.01589 0.01809
O9 -0.00138 0.00226 -0.00291
O10 0.00068 0.00526 -0.00127
O11 0.00059 0.00188 0.00235
O12 0.00183 0.00006 -0.00066
O13 -0.01794 -0.01250 -0.01201
O14 -0.01144 0.15056 0.11591
O15 0.00250 -0.00075 -0.00033
O16 -0.00079 0.00038 -0.00294
O17 0.00221 0.00057 0.00060
O18 0.00009 -0.00093 -0.00119
O19 0.00010 -0.00030 -0.00143
O20 -0.00213 0.00729 -0.01506
O21 -0.00795 0.00185 -0.00083
O22 0.00181 -0.00184 -0.00227
O23 -0.00197 -0.00052 -0.00178
O24 0.00080 0.00266 0.00134
O25 0.00120 -0.00033 -0.00237
O26 0.00080 -0.00056 0.00030
O27 0.00107 0.00572 0.00543
O28 0.00118 0.00097 -0.00271
O29 0.00365 -0.00086 0.00095
O30 0.00007 -0.00373 0.00246
O31 0.00284 -0.00057 0.00141
O32 -0.00073 -0.00875 0.00146
O33 0.00030 -0.00226 -0.00296
O34 0.00273 -0.00657 -0.00889
O35 0.00074 0.00444 0.00352
O36 0.00218 0.00158 0.00016
O37 -0.00155 0.02585 -0.00051
O38 -0.00559 -0.01958 -0.01962
O39 0.01119 -0.02038 -0.00285
O40 -0.00201 -0.00468 -0.00084
O41 -0.00058 -0.00096 -0.00154
O42 -0.00065 0.00112 -0.00250

O14 moved by 0.00291 0.00334 0.01433
V1 0.01223 0.00388 0.00969
V2 0.00070 0.02573 0.00668
V3 -0.00242 0.00250 -0.01077
V4 -0.00650 0.01651 -0.01885
V5 -0.00538 0.00314 -0.01039
V6 0.00277 0.00289 -0.03861
V7 -0.00117 0.00534 -0.01095
V8 0.00211 0.00588 -0.00027
V9 0.00492 -0.01525 0.00166
V10 0.00774 -0.00092 0.00911
V11 0.01603 0.04107 -0.00707
V12 0.00124 -0.02821 0.03264
Sn1 -0.00184 0.00987 0.01541
Sn2 -0.00521 -0.01846 0.00245
Nb1 -0.04704 0.10346 0.26320
Nb2 0.00020 -0.00381 0.01091
Nb3 0.00599 -0.00292 -0.00187
Nb4 0.00519 -0.01272 -0.03433
O1 -0.00491 0.00333 -0.00236
O2 -0.00077 -0.00149 0.00262
O3 -0.00014 -0.00003 -0.00152
O4 0.00008 0.00054 0.00368
O5 -0.00326 0.00694 -0.01177
O6 -0.00127 0.00157 -0.02271
O7 -0.04690 0.00461 0.02046
O8 -0.01325 -0.02943 0.00514
O9 -0.00126 0.00920 -0.00866
O10 -0.00171 -0.00165 0.00581
O11 0.00169 -0.00619 0.00709
O12 0.00202 0.00016 0.00187
O13 0.04360 0.03431 0.01572
O14 0.04869 -0.15454 -0.46320
O15 0.00485 -0.00032 0.00246
O16 0.00399 -0.00827 0.01720
O17 -0.00082 -0.00301 0.00367
O18 -0.00049 0.00001 0.00517
O19 0.00167 -0.00439 0.00372
O20 0.00960 -0.02626 0.05132
O21 -0.00100 0.00259 0.00579
O22 0.00297 -0.00130 0.00311
O23 -0.00293 -0.00196 0.00554
O24 0.00143 -0.00425 0.00197
O25 0.00226 0.00210 0.01581
O26 0.00214 -0.00478 -0.00178
O27 0.03802 -0.01916 0.01916
O28 -0.00257 0.00658 0.01795
O29 -0.00635 -0.00155 0.00013
O30 -0.00256 0.00237 -0.01321
O31 0.00535 0.00071 -0.00093
O32 0.00255 -0.00798 -0.01483
O33 -0.00155 -0.00082 0.00433
O34 -0.01798 0.02600 0.05150
O35 -0.03825 0.00051 -0.00329
O36 0.00098 0.00507 -0.00054
O37 -0.01826 -0.06371 0.03943
O38 0.01609 0.06314 0.01000
O39 -0.01065 0.02246 -0.01651
O40 0.00504 0.00463 -0.00242
O41 -0.00458 0.00110 0.00647
O42 -0.00113 0.00520 0.01793

O14 moved by -0.00291 -0.00334 -0.01433
V1 -0.01918 -0.00997 -0.01231
V2 0.00703 -0.03211 -0.01541
V3 -0.00074 -0.00167 0.01594
V4 0.00505 -0.02224 0.01664
V5 -0.00912 0.00246 0.01507
V6 0.00883 -0.01012 0.04134
V7 -0.00006 0.00182 0.01252
V8 -0.00181 -0.00676 0.00455
V9 -0.01067 0.01499 -0.00294
V10 0.00282 -0.00321 -0.00927
V11 -0.01876 -0.03265 0.00679
V12 -0.00064 0.02712 -0.03132
Sn1 0.00291 -0.00968 -0.01613
Sn2 0.00642 0.01952 -0.00208
Nb1 0.03910 -0.10375 -0.24255
Nb2 -0.00628 0.01543 -0.00993
Nb3 -0.00794 -0.00867 -0.00476
Nb4 -0.00102 0.00785 0.03065
O1 0.00692 -0.00613 0.00288
O2 0.00028 0.00212 -0.00709
O3 0.00784 0.00124 0.00313
O4 0.00140 -0.00388 -0.00662
O5 0.00111 -0.00682 0.01234
O6 -0.00009 -0.00195 0.01998
O7 0.04307 -0.00214 -0.01860
O8 0.01912 0.03433 -0.00446
O9 -0.00173 -0.00518 0.00260
O10 0.00210 0.00939 -0.00587
O11 0.00039 0.00553 -0.00248
O12 0.00193 0.00026 -0.00241
O13 -0.04840 -0.03345 -0.01361
O14 -0.04129 0.14854 0.44982
O15 0.00038 -0.00063 -0.00210
O16 -0.00408 0.00680 -0.01764
O17 0.00356 0.00282 -0.00207
O18 0.00052 -0.00155 -0.00616
O19 -0.00139 0.00299 -0.00586
O20 -0.00839 0.02654 -0.05249
O21 -0.01222 0.00134 -0.00498
O22 0.00170 -0.00228 -0.00596
O23 -0.00138 0.00147 -0.00635
O24 -0.00339 0.00730 -0.00257
O25 0.00071 -0.00167 -0.01190
O26 -0.00013 0.00257 0.00118
O27 -0.04266 0.01959 -0.01692
O28 0.00393 -0.00344 -0.01695
O29 0.00961 -0.00015 0.00120
O30 0.00122 -0.00579 0.01074
O31 0.00249 0.00175 0.00298
O32 -0.00047 0.00640 0.01390
O33 0.00031 -0.00062 -0.00644
O34 0.01685 -0.02742 -0.04909
O35 0.03384 0.00200 0.00405
O36 0.00187 -0.00118 0.00074
O37 0.01401 0.06794 -0.04099
O38 -0.01611 -0.06057 -0.01071
O39 0.01138 -0.02372 0.01906
O40 -0.00304 -0.00616 0.00120
O41 0.00188 -0.00249 -0.00688
O42 0.00041 -0.00204 -0.01543

O15 moved by 0.01500 -0.00003 -0.00001
V1 -0.01177 0.01758 -0.01244
V2 0.00641 -0.00275 -0.00226
V3 -0.07688 -0.04769 -0.02517
V4 0.01899 -0.01434 -0.00901
V5 -0.01502 -0.00424 0.00346
V6 0.01169 0.01414 -0.00242
V7 0.44159 -0.11323 -0.01585
V8 -0.00405 0.00567 0.00914
V9 -0.00631 0.00018 -0.00228
V10 0.00428 -0.00226 0.00313
V11 -0.00417 0.00661 -0.01575
V12 0.01002 -0.01146 -0.01237
Sn1 0.00433 -0.00218 0.01020
Sn2 0.00201 0.00059 -0.00118
Nb1 0.00089 -0.00450 -0.00766
Nb2 -0.00906 0.00335 0.01192
Nb3 -0.00488 -0.00138 0.00227
Nb4 0.00516 -0.03198 0.02180
O1 0.00567 -0.00055 0.00106
O2 0.01227 -0.01883 0.06168
O3 0.01054 0.00163 0.00029
O4 0.02327 -0.00437 -0.01674
O5 -0.00130 -0.00002 0.00518
O6 0.00109 -0.00302 -0.00061
O7 -0.00176 0.00165 0.00188
O8 -0.00334 -0.00144 0.00020
O9 -0.00089 0.00238 -0.00505
O10 0.01775 -0.02358 0.01532
O11 0.00362 -0.00269 -0.00026
O12 0.07335 0.02108 0.00599
O13 -0.00440 -0.00013 0.00122
O14 -0.00085 0.00212 0.00276
O15 -0.55518 0.10603 0.00218
O16 0.00804 0.01497 0.02548
O17 -0.00654 -0.01819 -0.00445
O18 0.00538 -0.00736 -0.02086
O19 0.00936 0.04147 -0.01218
O20 -0.00165 0.00271 0.00064
O21 -0.01614 0.00137 0.00102
O22 0.00434 -0.00162 -0.00137
O23 0.03386 0.06560 -0.02412
O24 -0.00084 0.00119 -0.00099
O25 -0.00239 0.00523 0.00149
O26 -0.00097 -0.00129 -0.00023
O27 -0.00277 0.00136 -0.00002
O28 0.00299 -0.00289 -0.00409
O29 0.00618 -0.00166 0.00118
O30 -0.00022 -0.00158 -0.00288
O31 0.00374 0.00408 0.00326
O32 -0.00040 0.00072 0.00565
O33 0.00120 -0.00169 0.00006
O34 0.00020 -0.00265 0.00557
O35 0.00000 0.00118 0.00061
O36 0.00365 0.00300 0.00026
O37 -0.00314 -0.00152 0.00231
O38 -0.00144 0.00340 0.00035
O39 0.00047 -0.00059 0.00248
O40 -0.00462 -0.00082 -0.00405
O41 0.00806 0.00348 0.00039
O42 0.00054 -0.00027 -0.00616

O15 moved by -0.01500 0.00003 0.00001
V1 0.00485 -0.02378 0.01006
V2 0.00118 -0.00286 0.00210
V3 0.07084 0.04849 0.03040
V4 -0.02095 0.00871 0.00672
V5 0.00075 0.01020 0.00113
V6 -0.00078 -0.02165 0.00487
V7 -0.40073 0.10651 0.01603
V8 0.00444 -0.00658 -0.00534
V9 0.00067 -0.00061 0.00075
V10 0.00648 -0.00205 -0.00354
V11 0.00143 0.00203 0.01528
V12 -0.00917 0.00978 0.01523
Sn1 -0.00323 0.00196 -0.01055
Sn2 -0.00085 0.00027 0.00147
Nb1 -0.00039 -0.00736 0.00313
Nb2 0.00285 0.00817 -0.01127
Nb3 0.00379 -0.00973 -0.00843
Nb4 -0.00068 0.02700 -0.02618
O1 -0.00383 -0.00227 -0.00062
O2 -0.01325 0.01944 -0.06526
O3 -0.00290 -0.00044 0.00134
O4 -0.02267 0.00151 0.01507
O5 -0.00094 0.00035 -0.00471
O6 -0.00234 0.00272 -0.00251
O7 -0.00434 0.00095 0.00053
O8 0.00920 0.00615 0.00008
O9 -0.00212 0.00181 -0.00116
O10 -0.01759 0.03251 -0.01602
O11 -0.00157 0.00183 0.00488
O12 -0.07023 -0.02179 -0.00693
O13 -0.00073 0.00087 0.00098
O14 0.00043 0.00170 -0.00207
O15 0.52381 -0.09339 -0.00156
O16 -0.00787 -0.01662 -0.02595
O17 0.00884 0.01830 0.00617
O18 -0.00572 0.00608 0.02025
O19 -0.00859 -0.04372 0.01027
O20 0.00304 -0.00286 -0.00044
O21 0.00317 0.00223 -0.00004
O22 0.00037 -0.00200 -0.00146
O23 -0.03790 -0.06509 0.02331
O24 -0.00101 0.00165 0.00062
O25 0.00536 -0.00480 0.00259
O26 0.00304 -0.00092 -0.00033
O27 -0.00137 -0.00152 0.00218
O28 -0.00168 0.00601 0.00524
O29 -0.00291 -0.00007 0.00017
O30 -0.00113 -0.00183 0.00042
O31 0.00415 -0.00159 -0.00119
O32 0.00252 -0.00283 -0.00703
O33 -0.00248 0.00031 -0.00210
O34 -0.00108 0.00076 -0.00377
O35 -0.00501 0.00156 0.00053
O36 -0.00087 0.00092 -0.00004
O37 -0.00115 0.00606 -0.00393
O38 0.00215 0.00168 -0.00095
O39 0.00001 -0.00019 0.00047
O40 0.00681 -0.00056 0.00268
O41 -0.01083 -0.00490 -0.00071
O42 -0.00132 0.00353 0.00908

O15 moved by 0.00251 0.01479 0.00001
V1 -0.00305 -0.00394 -0.00021
V2 0.00259 -0.00650 0.00034
V3 0.00621 0.01084 0.00041
V4 -0.00252 -0.01064 -0.00594
V5 -0.00562 -0.00065 0.00184
V6 0.00601 -0.00516 0.00212
V7 -0.05284 0.06324 -0.00204
V8 -0.00044 0.00077 0.00157
V9 -0.00305 -0.00160 -0.00072
V10 0.00537 -0.00210 0.00097
V11 -0.00196 0.00655 -0.00535
V12 0.00036 0.00004 -0.00128
Sn1 0.00097 -0.00053 0.00370
Sn2 0.00087 -0.00008 -0.00025
Nb1 0.00007 -0.00513 -0.00229
Nb2 -0.00252 0.00702 0.00066
Nb3 -0.00042 -0.00837 -0.00503
Nb4 -0.00080 -0.01156 0.00253
O1 0.00114 -0.00167 0.00014
O2 -0.00700 -0.00201 -0.00191
O3 0.00398 0.00020 0.00011
O4 -0.00072 -0.00489 -0.00304
O5 -0.00094 -0.00016 0.00033
O6 -0.00074 0.00022 -0.00155
O7 -0.00276 0.00151 0.00124
O8 0.00274 0.00322 -0.00026
O9 -0.00173 0.00146 -0.00278
O10 -0.00469 0.00412 -0.00286
O11 0.00081 0.00060 0.00117
O12 0.01293 0.00404 0.00048
O13 -0.00270 0.00057 0.00096
O14 -0.00023 0.00223 0.00086
O15 0.01224 -0.12179 0.00733
O16 0.00777 0.00700 0.01498
O17 -0.00989 0.01640 0.00462
O18 -0.00105 -0.00258 -0.00004
O19 0.01721 0.02699 -0.01024
O20 0.00016 0.00283 -0.00143
O21 -0.00552 0.00966 -0.00363
O22 0.00326 0.00029 -0.00077
O23 0.02219 0.00106 -0.00552
O24 -0.00095 0.00097 -0.00018
O25 0.00080 0.00393 0.00283
O26 0.00074 -0.00105 -0.00002
O27 -0.00151 0.00146 0.00088
O28 -0.00063 0.00404 0.00270
O29 0.00283 -0.00127 0.00083
O30 -0.00064 -0.00164 -0.00121
O31 0.00432 0.00231 0.00176
O32 0.00079 -0.00068 0.00055
O33 -0.00051 -0.00070 -0.00011
O34 -0.00050 -0.00022 -0.00090
O35 -0.00225 0.00130 0.00045
O36 0.00145 0.00230 0.00012
O37 -0.00273 0.00017 -0.00016
O38 0.00237 0.00572 0.00251
O39 0.00022 -0.00023 0.00129
O40 0.00053 -0.00160 -0.00064
O41 0.00034 0.00234 0.00037
O42 -0.00040 0.00137 -0.00035

O15 moved by -0.00251 -0.01479 -0.00001
V1 -0.00395 -0.00245 -0.00210
V2 0.00487 0.00068 -0.00053
V3 -0.00950 -0.00989 0.00462
V4 0.00100 0.00514 0.00357
V5 -0.00891 0.00620 0.00269
V6 0.00560 -0.00203 0.00036
V7 0.04772 -0.05483 0.00352
V8 0.00072 -0.00152 0.00244
V9 -0.00260 0.00117 -0.00081
V10 0.00537 -0.00225 -0.00134
V11 -0.00072 0.00212 0.00495
V12 0.00030 -0.00159 0.00401
Sn1 0.00023 0.00034 -0.00395
Sn2 0.00030 0.00097 0.00057
Nb1 0.00046 -0.00679 -0.00227
Nb2 -0.00361 0.00450 0.00054
Nb3 -0.00069 -0.00279 -0.00119
Nb4 0.00505 0.00656 -0.00691
O1 0.00081 -0.00118 0.00026
O2 0.00648 0.00292 -0.00286
O3 0.00368 0.00106 0.00145
O4 0.00227 0.00159 0.00010
O5 -0.00129 0.00048 0.00006
O6 -0.00052 -0.00049 -0.00161
O7 -0.00324 0.00108 0.00117
O8 0.00314 0.00155 0.00055
O9 -0.00130 0.00265 -0.00344
O10 0.00518 0.00358 0.00285
O11 0.00126 -0.00140 0.00343
O12 -0.00914 -0.00353 -0.00097
O13 -0.00242 0.00019 0.00123
O14 -0.00020 0.00161 -0.00011
O15 -0.00290 0.12059 -0.00661
O16 -0.00803 -0.00873 -0.01563
O17 0.01310 -0.01722 -0.00313
O18 0.00099 0.00114 -0.00066
O19 -0.01758 -0.02945 0.00853
O20 0.00122 -0.00298 0.00159
O21 -0.00770 -0.00541 0.00429
O22 0.00142 -0.00389 -0.00205
O23 -0.02609 -0.00149 0.00480
O24 -0.00089 0.00193 -0.00021
O25 0.00216 -0.00350 0.00126
O26 0.00126 -0.00121 -0.00058
O27 -0.00264 -0.00156 0.00127
O28 0.00186 -0.00083 -0.00155
O29 0.00047 -0.00047 0.00052
O30 -0.00072 -0.00174 -0.00137
O31 0.00356 0.00016 0.00030
O32 0.00136 -0.00144 -0.00199
O33 -0.00073 -0.00071 -0.00189
O34 -0.00040 -0.00169 0.00274
O35 -0.00276 0.00144 0.00069
O36 0.00134 0.00164 0.00010
O37 -0.00159 0.00437 -0.00148
O38 -0.00151 -0.00041 -0.00290
O39 0.00025 -0.00054 0.00165
O40 0.00156 0.00018 -0.00065
O41 -0.00306 -0.00374 -0.00069
O42 -0.00037 0.00191 0.00329

O15 moved by 0.00291 0.00334 0.01433
V1 -0.00542 0.00523 -0.00742
V2 0.00279 -0.00599 -0.00060
V3 -0.01309 -0.00298 0.01408
V4 -0.00020 -0.00791 0.00112
V5 -0.00673 0.00236 0.00519
V6 0.00859 -0.00007 0.00304
V7 0.03463 -0.00145 0.03835
V8 0.00046 -0.00399 -0.00454
V9 -0.00382 -0.00112 -0.00261
V10 0.00577 -0.00061 -0.00073
V11 -0.00316 0.00621 -0.00951
V12 0.00113 -0.00441 -0.00730
Sn1 0.00195 0.00116 0.00022
Sn2 0.00072 -0.00101 -0.00150
Nb1 0.00052 -0.00442 -0.00615
Nb2 -0.00356 0.00491 -0.00163
Nb3 -0.00125 -0.00572 -0.00248
Nb4 0.00265 -0.00986 0.00605
O1 0.00211 -0.00119 0.00086
O2 0.02713 -0.01343 0.01772
O3 0.00637 0.00056 0.00145
O4 -0.00536 -0.00396 -0.00432
O5 -0.00101 0.00002 0.00257
O6 0.00005 -0.00148 0.00044
O7 -0.00216 0.00142 0.00138
O8 0.00102 0.00124 0.00043
O9 -0.00151 0.00227 -0.00310
O10 0.01029 -0.00618 0.00386
O11 0.00153 -0.00111 0.00073
O12 0.01865 0.00207 0.00019
O13 -0.00302 0.00017 0.00132
O14 -0.00056 0.00257 0.00305
O15 -0.07628 -0.00590 -0.07749
O16 0.01103 0.01478 0.01855
O17 -0.00577 0.00553 -0.00083
O18 -0.01321 0.00463 0.01085
O19 -0.00070 -0.00020 -0.00762
O20 0.00012 0.00212 -0.00200
O21 -0.00874 -0.00039 0.00068
O22 0.00267 -0.00158 -0.00212
O23 0.00893 0.01445 -0.01030
O24 -0.00139 -0.00097 0.00087
O25 0.00068 0.00178 0.00127
O26 0.00302 0.00083 0.00100
O27 -0.00227 0.00029 0.00102
O28 0.00043 0.00167 -0.00137
O29 0.00269 -0.00124 0.00121
O30 -0.00084 -0.00158 0.00123
O31 0.00447 0.00330 0.00265
O32 0.00022 0.00039 0.00353
O33 -0.00091 0.00071 -0.00144
O34 -0.00044 -0.00107 0.00185
O35 -0.00209 0.00125 0.00083
O36 0.00209 0.00249 0.00047
O37 -0.00276 -0.00089 0.00111
O38 0.00237 0.00702 0.00277
O39 0.00028 -0.00064 0.00298
O40 0.00055 -0.00104 0.00161
O41 0.00048 0.00011 -0.00034
O42 -0.00017 0.00087 -0.00115

O15 moved by -0.00291 -0.00334 -0.01433
V1 -0.00157 -0.01155 0.00507
V2 0.00467 0.00017 0.00045
V3 0.01030 0.00379 -0.00880
V4 -0.00135 0.00247 -0.00357
V5 -0.00775 0.00321 -0.00068
V6 0.00301 -0.00727 -0.00053
V7 -0.03957 0.00922 -0.03746
V8 -0.00019 0.00330 0.00862
V9 -0.00182 0.00071 0.00108
V10 0.00497 -0.00375 0.00033
V11 0.00050 0.00245 0.00913
V12 -0.00047 0.00282 0.01005
Sn1 -0.00074 -0.00133 -0.00046
Sn2 0.00045 0.00193 0.00181
Nb1 0.00001 -0.00752 0.00161
Nb2 -0.00256 0.00659 0.00280
Nb3 0.00013 -0.00543 -0.00369
Nb4 0.00163 0.00493 -0.01051
O1 -0.00017 -0.00165 -0.00047
O2 -0.02703 0.01384 -0.02221
O3 0.00132 0.00069 0.00012
O4 0.00672 0.00065 0.00140
O5 -0.00122 0.00030 -0.00219
O6 -0.00129 0.00120 -0.00360
O7 -0.00384 0.00117 0.00102
O8 0.00484 0.00352 -0.00014
O9 -0.00152 0.00187 -0.00314
O10 -0.01004 0.01418 -0.00390
O11 0.00054 0.00030 0.00384
O12 -0.01479 -0.00155 -0.00069
O13 -0.00209 0.00060 0.00088
O14 0.00014 0.00126 -0.00232
O15 0.08464 0.00496 0.07873
O16 -0.01142 -0.01689 -0.01934
O17 0.00849 -0.00576 0.00255
O18 0.01356 -0.00618 -0.01191
O19 0.00107 -0.00106 0.00541
O20 0.00126 -0.00225 0.00214
O21 -0.00451 0.00433 0.00021
O22 0.00201 -0.00200 -0.00068
O23 -0.01336 -0.01520 0.00962
O24 -0.00044 0.00389 -0.00127
O25 0.00229 -0.00137 0.00286
O26 -0.00106 -0.00312 -0.00161
O27 -0.00188 -0.00039 0.00111
O28 0.00083 0.00149 0.00251
O29 0.00061 -0.00049 0.00014
O30 -0.00052 -0.00181 -0.00382
O31 0.00341 -0.00086 -0.00059
O32 0.00192 -0.00252 -0.00497
O33 -0.00033 -0.00215 -0.00053
O34 -0.00046 -0.00084 0.00001
O35 -0.00291 0.00149 0.00031
O36 0.00070 0.00144 -0.00024
O37 -0.00155 0.00545 -0.00275
O38 -0.00150 -0.00165 -0.00316
O39 0.00019 -0.00013 -0.00003
O40 0.00155 -0.00039 -0.00278
O41 -0.00322 -0.00150 0.00003
O42 -0.00061 0.00243 0.00415

O16 moved by 0.01500 -0.00003 -0.00001
V1 -0.00484 -0.00337 -0.00369
V2 0.00427 -0.00045 -0.01022
V3 0.01654 -0.00184 0.00973
V4 0.01844 -0.00693 -0.00450
V5 -0.01757 0.00087 0.00490
V6 0.00883 -0.00055 0.00263
V7 -0.01300 -0.00157 -0.00336
V8 -0.01527 -0.00389 0.00299
V9 -0.00833 -0.00228 -0.00108
V10 0.00421 -0.00183 0.00058
V11 0.05224 -0.00585 0.02546
V12 0.00246 -0.00279 -0.00644
Sn1 0.00073 -0.00111 -0.00234
Sn2 0.00478 0.00163 0.00529
Nb1 0.00107 -0.00241 -0.00693
Nb2 -0.00308 0.00500 0.00300
Nb3 -0.00130 -0.00384 -0.00404
Nb4 0.00060 0.00245 0.00113
O1 0.00081 -0.00152 0.00027
O2 0.00088 0.00002 0.00241
O3 0.00441 0.00167 0.00124
O4 0.00252 -0.00618 -0.01267
O5 -0.00201 0.00104 0.00119
O6 -0.00045 -0.00028 -0.00085
O7 -0.00155 0.00096 0.00203
O8 0.00313 0.00266 0.00122
O9 -0.00161 0.00062 -0.00265
O10 -0.00055 -0.00485 -0.00125
O11 0.00216 -0.00075 0.00340
O12 0.02141 -0.00053 -0.00944
O13 -0.00347 0.00008 0.00076
O14 -0.00099 0.00282 0.00459
O15 0.01048 0.00620 0.00877
O16 -0.13135 0.03387 -0.05605
O17 0.02251 -0.00168 0.01133
O18 0.00324 -0.00136 -0.00364
O19 -0.00679 0.00412 -0.00088
O20 0.00336 -0.01295 0.01209
O21 -0.01016 0.00169 -0.00001
O22 0.00557 0.00664 -0.00514
O23 -0.00078 0.00137 -0.00134
O24 -0.00011 0.00204 -0.00054
O25 0.00285 -0.00710 -0.00139
O26 0.01050 -0.00092 -0.01145
O27 -0.00271 -0.00014 0.00172
O28 0.00068 0.00098 -0.00049
O29 0.01654 -0.00772 0.02485
O30 0.00065 -0.00124 -0.00208
O31 0.00271 0.01192 0.00843
O32 -0.00177 0.00193 0.01347
O33 0.00184 -0.00078 -0.00195
O34 -0.00009 -0.00089 0.00060
O35 -0.00105 0.00089 0.00065
O36 0.00338 0.00220 -0.00017
O37 -0.00816 -0.00482 -0.00270
O38 -0.00039 -0.00089 0.00196
O39 0.00065 -0.00016 0.00219
O40 0.00160 0.00009 -0.00002
O41 0.00109 -0.00070 -0.00034
O42 0.00022 0.00043 -0.00131

O16 moved by -0.01500 0.00003 0.00001
V1 -0.00219 -0.00291 0.00129
V2 0.00322 -0.00533 0.00996
V3 -0.01968 0.00283 -0.00415
V4 -0.01999 0.00100 0.00233
V5 0.00289 0.00487 -0.00033
V6 0.00280 -0.00677 -0.00010
V7 0.01192 0.00854 0.00480
V8 0.01563 0.00320 0.00111
V9 0.00259 0.00183 -0.00044
V10 0.00651 -0.00253 -0.00096
V11 -0.05429 0.01439 -0.02531
V12 -0.00174 0.00112 0.00900
Sn1 0.00050 0.00095 0.00207
Sn2 -0.00355 -0.00076 -0.00496
Nb1 -0.00056 -0.00938 0.00226
Nb2 -0.00308 0.00651 -0.00183
Nb3 0.00016 -0.00728 -0.00216
Nb4 0.00369 -0.00751 -0.00545
O1 0.00113 -0.00131 0.00014
O2 -0.00140 0.00071 -0.00687
O3 0.00330 -0.00042 0.00033
O4 -0.00110 0.00294 0.00981
O5 -0.00023 -0.00072 -0.00076
O6 -0.00080 0.00000 -0.00229
O7 -0.00446 0.00163 0.00039
O8 0.00272 0.00207 -0.00092
O9 -0.00142 0.00350 -0.00358
O10 0.00100 0.01270 0.00120
O11 -0.00006 -0.00008 0.00121
O12 -0.01808 0.00104 0.00928
O13 -0.00168 0.00067 0.00144
O14 0.00056 0.00103 -0.00377
O15 -0.00537 -0.00706 -0.00833
O16 0.13085 -0.03505 0.05434
O17 -0.01928 0.00129 -0.00939
O18 -0.00316 -0.00014 0.00274
O19 0.00705 -0.00548 -0.00149
O20 -0.00196 0.01272 -0.01181
O21 -0.00313 0.00226 0.00088
O22 -0.00079 -0.01035 0.00234
O23 -0.00352 -0.00178 0.00059
O24 -0.00173 0.00089 0.00012
O25 0.00012 0.00744 0.00545
O26 -0.00845 -0.00136 0.01067
O27 -0.00144 0.00005 0.00042
O28 0.00059 0.00216 0.00162
O29 -0.01348 0.00625 -0.02420
O30 -0.00198 -0.00216 -0.00049
O31 0.00526 -0.00934 -0.00628
O32 0.00387 -0.00399 -0.01475
O33 -0.00304 -0.00067 -0.00006
O34 -0.00081 -0.00101 0.00123
O35 -0.00390 0.00184 0.00050
O36 -0.00056 0.00174 0.00040
O37 0.00377 0.00911 0.00129
O38 0.00121 0.00615 -0.00239
O39 -0.00016 -0.00063 0.00078
O40 0.00049 -0.00150 -0.00126
O41 -0.00379 -0.00071 0.00001
O42 -0.00099 0.00284 0.00424

O16 moved by 0.00251 0.01479 0.00001
V1 -0.00319 -0.00048 0.00126
V2 0.00371 -0.00632 0.01389
V3 -0.00366 0.01182 -0.01158
V4 -0.00970 0.02684 -0.00521
V5 -0.01310 0.00735 0.00345
V6 -0.00003 -0.01843 -0.00060
V7 -0.00730 0.01265 0.00031
V8 0.00567 0.00706 0.00231
V9 -0.00418 -0.00235 -0.00285
V10 0.00637 -0.00400 -0.00053
V11 -0.00463 0.04084 -0.00776
V12 -0.00067 0.00050 0.00681
Sn1 0.00058 0.00080 0.00357
Sn2 0.00151 -0.00123 -0.00718
Nb1 0.00046 -0.01754 0.00805
Nb2 -0.00327 0.00679 -0.00226
Nb3 0.00043 -0.00918 -0.00061
Nb4 0.00254 -0.01454 -0.00460
O1 0.00118 -0.00136 0.00012
O2 0.00002 -0.00178 -0.00168
O3 0.00367 -0.00080 0.00020
O4 0.00005 0.00421 0.01074
O5 -0.00073 -0.00101 0.00024
O6 -0.00070 0.00010 -0.00311
O7 -0.00457 0.00188 0.00015
O8 0.00214 0.00189 -0.00127
O9 -0.00127 0.00420 -0.00391
O10 -0.00203 0.02676 0.00309
O11 0.00019 0.00034 -0.00233
O12 -0.00084 -0.00625 -0.00066
O13 -0.00015 0.00273 0.00173
O14 0.00101 0.00070 -0.00661
O15 0.01971 0.00595 0.01377
O16 0.01094 -0.14834 0.04008
O17 -0.01258 -0.00700 -0.00366
O18 0.00056 -0.00230 -0.00084
O19 0.00314 -0.00940 -0.01100
O20 -0.00251 0.01707 -0.01527
O21 -0.00189 0.00322 0.00123
O22 0.02524 0.01880 -0.00984
O23 -0.00172 0.00338 -0.00136
O24 -0.00119 0.00174 -0.00023
O25 -0.00273 0.01039 0.00671
O26 -0.00191 -0.00577 0.00244
O27 -0.00154 0.00026 0.00009
O28 0.00071 0.00360 0.00167
O29 -0.00914 -0.00179 -0.00414
O30 -0.00059 -0.00335 -0.00095
O31 0.01002 0.00477 0.01731
O32 0.00341 -0.00365 -0.01356
O33 0.00015 -0.00348 0.00329
O34 -0.00108 0.00126 0.00074
O35 -0.00500 0.00201 0.00041
O36 0.00086 0.00227 0.00099
O37 -0.00150 0.02394 -0.02408
O38 0.00133 0.00692 -0.00238
O39 -0.00096 0.00203 0.00071
O40 0.00036 -0.00198 -0.00117
O41 -0.00067 0.00369 0.00087
O42 -0.00096 0.00358 0.00495

O16 moved by -0.00251 -0.01479 -0.00001
V1 -0.00384 -0.00583 -0.00371
V2 0.00377 0.00059 -0.01427
V3 0.00016 -0.01100 0.01740
V4 0.00984 -0.03465 0.00462
V5 -0.00139 -0.00184 0.00116
V6 0.01159 0.01111 0.00317
V7 0.00601 -0.00563 0.00120
V8 -0.00553 -0.00781 0.00180
V9 -0.00156 0.00184 0.00132
V10 0.00436 -0.00028 0.00016
V11 0.00218 -0.03274 0.00839
V12 0.00140 -0.00219 -0.00437
Sn1 0.00064 -0.00098 -0.00388
Sn2 -0.00026 0.00203 0.00757
Nb1 0.00009 0.00576 -0.01268
Nb2 -0.00286 0.00473 0.00335
Nb3 -0.00157 -0.00192 -0.00568
Nb4 0.00172 0.00958 0.00035
O1 0.00075 -0.00148 0.00030
O2 -0.00053 0.00252 -0.00275
O3 0.00404 0.00207 0.00140
O4 0.00142 -0.00740 -0.01366
O5 -0.00151 0.00135 0.00022
O6 -0.00054 -0.00039 0.00002
O7 -0.00142 0.00071 0.00228
O8 0.00372 0.00285 0.00158
O9 -0.00177 -0.00012 -0.00229
O10 0.00227 -0.01850 -0.00307
O11 0.00190 -0.00117 0.00700
O12 0.00496 0.00670 0.00006
O13 -0.00498 -0.00198 0.00046
O14 -0.00144 0.00315 0.00743
O15 -0.01419 -0.00671 -0.01306
O16 -0.01239 0.14980 -0.04431
O17 0.01550 0.00693 0.00535
O18 -0.00049 0.00078 -0.00014
O19 -0.00293 0.00825 0.00867
O20 0.00394 -0.01747 0.01568
O21 -0.01136 0.00071 -0.00036
O22 -0.02124 -0.02307 0.00732
O23 -0.00258 -0.00383 0.00062
O24 -0.00065 0.00108 -0.00015
O25 0.00579 -0.01017 -0.00278
O26 0.00373 0.00359 -0.00292
O27 -0.00260 -0.00035 0.00207
O28 0.00056 -0.00044 -0.00048
O29 0.01284 -0.00011 0.00553
O30 -0.00076 0.00000 -0.00157
O31 -0.00223 -0.00225 -0.01549
O32 -0.00136 0.00167 0.01254
O33 -0.00137 0.00214 -0.00538
O34 0.00017 -0.00314 0.00103
O35 0.00003 0.00071 0.00073
O36 0.00197 0.00167 -0.00079
O37 -0.00287 -0.01943 0.02210
O38 -0.00052 -0.00174 0.00199
O39 0.00143 -0.00281 0.00226
O40 0.00176 0.00060 -0.00009
O41 -0.00207 -0.00513 -0.00121
O42 0.00020 -0.00034 -0.00211

O16 moved by 0.00291 0.00334 0.01433
V1 -0.00304 -0.00098 -0.01305
V2 0.00568 0.00305 -0.02320
V3 0.00801 -0.03223 -0.02507
V4 -0.01449 0.03263 0.02475
V5 -0.00812 0.01022 0.01333
V6 0.00182 -0.00928 0.01334
V7 -0.01775 -0.00488 0.00398
V8 -0.01673 -0.00372 0.01072
V9 -0.02107 -0.01107 -0.00162
V10 0.00388 0.00395 -0.00100
V11 0.03192 -0.00655 0.16717
V12 0.00296 -0.00758 -0.02366
Sn1 -0.00218 0.00154 -0.02071
Sn2 0.01309 -0.00927 0.00349
Nb1 -0.00063 0.01824 -0.02301
Nb2 -0.00359 0.00808 -0.02675
Nb3 0.00087 -0.00479 -0.01262
Nb4 0.00072 -0.00008 0.01344
O1 -0.00299 -0.00117 0.00304
O2 -0.00021 -0.00066 0.01134
O3 0.00216 0.00105 0.00622
O4 -0.00178 0.01397 0.03944
O5 -0.00318 0.00212 0.00851
O6 -0.00038 -0.00198 0.00692
O7 -0.00392 0.00133 0.00367
O8 0.00508 0.00079 0.00430
O9 -0.00159 0.00006 0.00130
O10 0.00030 0.02124 -0.00792
O11 0.00152 -0.00201 0.00729
O12 -0.01365 -0.00302 -0.00127
O13 -0.00679 -0.00148 0.00025
O14 -0.00257 0.00489 0.01655
O15 0.03245 0.01285 0.01620
O16 -0.06822 0.01858 -0.32273
O17 0.02454 0.00027 0.00376
O18 0.00600 -0.00454 -0.01666
O19 0.00124 -0.01442 0.04746
O20 0.00559 -0.02122 0.01387
O21 -0.00633 0.00120 -0.00200
O22 -0.00589 -0.00724 -0.00463
O23 0.00032 0.00893 -0.00576
O24 -0.00052 -0.00438 0.00199
O25 0.00214 -0.00205 -0.01631
O26 -0.02022 0.00217 0.01105
O27 -0.00225 -0.00291 0.00439
O28 0.00056 0.00283 0.00324
O29 0.05890 -0.01306 0.00971
O30 0.00366 -0.00237 0.01140
O31 0.01618 0.03967 0.02726
O32 -0.00569 0.00778 0.03294
O33 0.00122 0.00605 -0.01082
O34 0.00038 0.00226 -0.00967
O35 0.00349 -0.00079 0.00149
O36 0.00581 0.00388 -0.00005
O37 -0.01552 -0.04730 0.01911
O38 -0.00075 -0.00406 0.00542
O39 0.00299 -0.00179 0.00752
O40 0.00774 0.00317 0.00528
O41 -0.00221 -0.00351 -0.00202
O42 0.00099 -0.00240 -0.01064

O16 moved by -0.00291 -0.00334 -0.01433
V1 -0.00399 -0.00527 0.01083
V2 0.00177 -0.00890 0.02332
V3 -0.01254 0.03462 0.03225
V4 0.01346 -0.03969 -0.02523
V5 -0.00669 -0.00451 -0.00874
V6 0.00987 0.00202 -0.01095
V7 0.01675 0.01209 -0.00241
V8 0.01781 0.00333 -0.00681
V9 0.01569 0.01080 0.00000
V10 0.00689 -0.00837 0.00058
V11 -0.03822 0.01976 -0.18695
V12 -0.00233 0.00598 0.02651
Sn1 0.00341 -0.00165 0.02055
Sn2 -0.01206 0.01013 -0.00348
Nb1 0.00113 -0.03045 0.01865
Nb2 -0.00253 0.00339 0.02798
Nb3 -0.00199 -0.00638 0.00665
Nb4 0.00362 -0.00525 -0.01782
O1 0.00496 -0.00165 -0.00266
O2 -0.00032 0.00138 -0.01597
O3 0.00547 0.00018 -0.00467
O4 0.00330 -0.01722 -0.04189
O5 0.00100 -0.00186 -0.00813
O6 -0.00087 0.00171 -0.01015
O7 -0.00207 0.00127 -0.00130
O8 0.00082 0.00393 -0.00405
O9 -0.00143 0.00417 -0.00759
O10 0.00015 -0.01375 0.00780
O11 0.00055 0.00120 -0.00284
O12 0.01768 0.00327 0.00053
O13 0.00173 0.00227 0.00197
O14 0.00218 -0.00109 -0.01598
O15 -0.02688 -0.01337 -0.01549
O16 0.07295 -0.02497 0.33695
O17 -0.02185 -0.00053 -0.00229
O18 -0.00615 0.00308 0.01604
O19 -0.00092 0.01247 -0.04846
O20 -0.00426 0.02124 -0.01399
O21 -0.00697 0.00277 0.00288
O22 0.01102 0.00401 0.00161
O23 -0.00463 -0.00930 0.00500
O24 -0.00135 0.00732 -0.00240
O25 0.00074 0.00277 0.02051
O26 0.02230 -0.00453 -0.01165
O27 -0.00193 0.00276 -0.00229
O28 0.00072 0.00029 -0.00225
O29 -0.05753 0.01165 -0.00823
O30 -0.00507 -0.00105 -0.01400
O31 -0.00864 -0.03818 -0.02563
O32 0.00789 -0.00998 -0.03477
O33 -0.00248 -0.00761 0.00904
O34 -0.00128 -0.00422 0.01170
O35 -0.00855 0.00355 -0.00035
O36 -0.00309 0.00003 0.00029
O37 0.01159 0.05262 -0.02063
O38 0.00159 0.00944 -0.00593
O39 -0.00254 0.00101 -0.00461
O40 -0.00566 -0.00458 -0.00658
O41 -0.00046 0.00217 0.00172
O42 -0.00179 0.00575 0.01376

O17 moved by 0.01500 -0.00003 -0.00001
V1 -0.00087 -0.00193 -0.01180
V2 0.00628 -0.00750 0.01823
V3 -0.02165 0.01467 -0.00539
V4 0.11233 0.03693 0.01154
V5 -0.06475 0.02999 0.01305
V6 0.00421 -0.00091 0.00248
V7 0.01662 -0.03546 0.00203
V8 0.00222 -0.00301 0.01339
V9 -0.00588 0.00458 0.00367
V10 0.00423 -0.00445 -0.00194
V11 -0.00600 0.00775 -0.01912
V12 0.00404 -0.00594 -0.00202
Sn1 0.00096 -0.00167 0.00854
Sn2 0.00187 0.00381 -0.01052
Nb1 -0.00206 -0.00346 -0.00275
Nb2 -0.00365 0.00653 0.00108
Nb3 -0.00256 0.00274 -0.00826
Nb4 0.01322 -0.02525 0.00250
O1 0.00023 -0.00074 0.00071
O2 -0.00012 0.00654 0.01238
O3 0.00677 0.00030 0.00038
O4 0.00121 -0.00239 -0.00062
O5 -0.00197 0.00108 0.00196
O6 -0.00055 -0.00134 0.00026
O7 -0.00924 0.00181 -0.00012
O8 -0.00270 0.00049 -0.00177
O9 -0.00174 0.00051 -0.00157
O10 0.00049 0.00298 -0.00004
O11 0.01573 -0.01123 0.02330
O12 0.04962 0.02352 0.00315
O13 -0.00276 0.00191 0.00258
O14 0.00038 0.00093 -0.00178
O15 -0.00495 -0.01094 -0.00334
O16 0.02073 -0.01833 0.02387
O17 -0.25278 -0.05586 -0.01507
O18 0.00041 0.00334 -0.01588
O19 0.02792 -0.02282 -0.01707
O20 -0.00181 0.03005 -0.01930
O21 -0.00341 0.00361 -0.00036
O22 0.08228 -0.01072 -0.00265
O23 0.00489 0.01751 -0.00722
O24 -0.00002 0.00590 -0.00208
O25 -0.00092 0.02410 0.02262
O26 -0.00515 -0.00393 -0.00021
O27 0.00231 0.00025 0.00039
O28 0.00087 0.00040 0.00038
O29 0.00881 -0.00213 0.00176
O30 0.00008 -0.00198 -0.00347
O31 0.00680 0.00273 0.00278
O32 0.00021 0.00000 0.00234
O33 0.00628 -0.00158 -0.02136
O34 0.00011 -0.00207 0.00011
O35 -0.00037 0.00112 0.00078
O36 -0.00146 0.00133 0.00065
O37 -0.00288 -0.00127 0.00115
O38 0.00132 0.00787 -0.00176
O39 0.00124 -0.00155 0.00090
O40 0.00051 -0.00193 -0.00151
O41 -0.00361 -0.00838 -0.00286
O42 -0.00136 0.00353 0.00281

O17 moved by -0.01500 0.00003 0.00001
V1 -0.00587 -0.00456 0.00957
V2 0.00120 0.00170 -0.01852
V3 0.01824 -0.01425 0.01049
V4 -0.13018 -0.05072 -0.01666
V5 0.05287 -0.02561 -0.00896
V6 0.00747 -0.00631 0.00004
V7 -0.01626 0.04428 -0.00072
V8 -0.00175 0.00201 -0.00974
V9 0.00021 -0.00497 -0.00517
V10 0.00653 0.00015 0.00153
V11 0.00329 0.00087 0.01891
V12 -0.00340 0.00441 0.00479
Sn1 0.00012 0.00149 -0.00880
Sn2 -0.00069 -0.00299 0.01095
Nb1 0.00260 -0.00845 -0.00179
Nb2 -0.00246 0.00500 0.00005
Nb3 0.00143 -0.01377 0.00196
Nb4 -0.00909 0.02071 -0.00714
O1 0.00169 -0.00211 -0.00032
O2 -0.00062 -0.00587 -0.01725
O3 0.00086 0.00096 0.00121
O4 0.00024 -0.00084 -0.00220
O5 -0.00025 -0.00077 -0.00157
O6 -0.00072 0.00109 -0.00340
O7 0.00324 0.00076 0.00252
O8 0.00856 0.00430 0.00189
O9 -0.00130 0.00358 -0.00462
O10 -0.00008 0.00489 0.00000
O11 -0.01351 0.01025 -0.01815
O12 -0.04486 -0.02241 -0.00363
O13 -0.00235 -0.00116 -0.00039
O14 -0.00080 0.00293 0.00255
O15 0.01038 0.00983 0.00366
O16 -0.02099 0.01724 -0.02454
O17 0.26682 0.06428 0.01961
O18 -0.00070 -0.00498 0.01566
O19 -0.02820 0.02181 0.01536
O20 0.00350 -0.03045 0.01991
O21 -0.00983 0.00027 0.00125
O22 -0.07681 0.00688 -0.00026
O23 -0.00953 -0.01882 0.00689
O24 -0.00183 -0.00304 0.00171
O25 0.00440 -0.02399 -0.01896
O26 0.00721 0.00171 -0.00036
O27 -0.00642 -0.00035 0.00177
O28 0.00039 0.00272 0.00077
O29 -0.00556 0.00041 -0.00042
O30 -0.00144 -0.00138 0.00090
O31 0.00108 -0.00025 -0.00073
O32 0.00194 -0.00213 -0.00379
O33 -0.00765 0.00029 0.01897
O34 -0.00103 0.00015 0.00174
O35 -0.00466 0.00162 0.00036
O36 0.00428 0.00257 -0.00046
O37 -0.00143 0.00584 -0.00281
O38 -0.00052 -0.00266 0.00130
O39 -0.00076 0.00077 0.00202
O40 0.00161 0.00051 0.00022
O41 0.00075 0.00688 0.00255
O42 0.00059 -0.00028 0.00020

O17 moved by 0.00251 0.01479 0.00001
V1 -0.00621 0.01100 -0.00572
V2 0.00399 -0.01191 0.01965
V3 -0.00003 0.00828 -0.00036
V4 0.05396 0.05308 0.00797
V5 -0.02005 0.02702 0.00492
V6 0.00384 -0.01386 0.00133
V7 -0.02873 -0.00826 0.01812
V8 -0.00203 0.01288 0.01798
V9 -0.00343 0.00189 -0.00176
V10 0.00375 -0.00637 -0.00016
V11 -0.00188 0.00644 -0.00638
V12 0.00392 -0.00842 -0.00512
Sn1 0.00202 0.00277 0.00291
Sn2 0.00063 0.00500 -0.01074
Nb1 -0.00164 -0.00661 -0.00141
Nb2 -0.00484 0.00433 -0.00046
Nb3 0.00011 -0.00806 0.00121
Nb4 0.00733 -0.04601 0.00867
O1 0.00180 -0.00040 0.00131
O2 0.00684 0.00453 0.02893
O3 0.00559 -0.00081 0.00071
O4 0.00023 -0.00195 0.00040
O5 -0.00120 -0.00072 0.00195
O6 -0.00005 -0.00167 -0.00217
O7 -0.00664 0.00277 0.00003
O8 -0.00054 -0.00090 -0.00288
O9 -0.00107 0.00490 -0.00460
O10 0.00180 0.00998 -0.00249
O11 -0.00211 -0.00178 -0.00500
O12 0.03016 0.00435 -0.00023
O13 -0.00264 0.00204 0.00253
O14 0.00040 0.00097 -0.00291
O15 -0.01710 0.01797 0.00451
O16 0.00213 -0.01055 0.00632
O17 -0.09967 -0.18783 -0.02037
O18 0.01053 0.01028 -0.04142
O19 0.00939 -0.01680 -0.00799
O20 0.00796 0.03353 -0.02112
O21 -0.00538 0.00596 -0.00039
O22 0.02574 0.00424 0.00047
O23 0.01765 0.04997 -0.02183
O24 0.00013 0.00715 -0.00267
O25 0.00300 0.02570 0.02492
O26 -0.00476 -0.00549 -0.00077
O27 -0.00089 -0.00059 -0.00044
O28 0.00074 0.00277 -0.00005
O29 0.00484 -0.00160 0.00079
O30 0.00036 -0.00318 -0.00221
O31 0.00469 -0.00026 0.00231
O32 0.00039 -0.00006 0.00176
O33 -0.00025 -0.00612 0.00452
O34 -0.00021 -0.00059 0.00168
O35 -0.00050 0.00148 0.00073
O36 -0.00018 0.00212 0.00142
O37 -0.00243 0.00246 -0.00071
O38 0.00208 0.01142 -0.00193
O39 0.00043 -0.00082 0.00175
O40 0.00032 -0.00101 0.00006
O41 -0.00155 0.01138 0.00213
O42 -0.00077 0.00399 0.00226

O17 moved by -0.00251 -0.01479 -0.00001
V1 -0.00083 -0.01691 0.00341
V2 0.00341 0.00600 -0.01986
V3 -0.00291 -0.00717 0.00548
V4 -0.06139 -0.05918 -0.01109
V5 0.00672 -0.02142 -0.00051
V6 0.00779 0.00636 0.00119
V7 0.02811 0.02034 -0.01517
V8 0.00229 -0.01330 -0.01398
V9 -0.00224 -0.00239 0.00014
V10 0.00696 0.00198 -0.00016
V11 -0.00084 0.00233 0.00568
V12 -0.00314 0.00669 0.00754
Sn1 -0.00079 -0.00288 -0.00304
Sn2 0.00052 -0.00412 0.01095
Nb1 0.00216 -0.00529 -0.00319
Nb2 -0.00135 0.00717 0.00163
Nb3 -0.00124 -0.00323 -0.00729
Nb4 -0.00305 0.04037 -0.01274
O1 0.00022 -0.00242 -0.00087
O2 -0.00715 -0.00385 -0.03248
O3 0.00214 0.00203 0.00085
O4 0.00123 -0.00139 -0.00335
O5 -0.00101 0.00098 -0.00148
O6 -0.00118 0.00138 -0.00100
O7 0.00069 -0.00016 0.00238
O8 0.00633 0.00561 0.00303
O9 -0.00195 -0.00071 -0.00167
O10 -0.00139 -0.00212 0.00243
O11 0.00405 0.00107 0.00933
O12 -0.02590 -0.00403 -0.00032
O13 -0.00249 -0.00127 -0.00033
O14 -0.00083 0.00288 0.00367
O15 0.02139 -0.01829 -0.00399
O16 -0.00193 0.00886 -0.00635
O17 0.10647 0.18210 0.02147
O18 -0.01033 -0.01149 0.03965
O19 -0.00877 0.01523 0.00572
O20 -0.00688 -0.03415 0.02153
O21 -0.00796 -0.00196 0.00126
O22 -0.02132 -0.00785 -0.00325
O23 -0.02147 -0.04927 0.02069
O24 -0.00196 -0.00421 0.00226
O25 -0.00018 -0.02531 -0.02113
O26 0.00668 0.00317 0.00021
O27 -0.00328 0.00053 0.00256
O28 0.00053 0.00041 0.00119
O29 -0.00145 -0.00015 0.00058
O30 -0.00170 -0.00022 -0.00034
O31 0.00317 0.00276 -0.00020
O32 0.00173 -0.00202 -0.00305
O33 -0.00113 0.00467 -0.00610
O34 -0.00070 -0.00129 0.00017
O35 -0.00446 0.00126 0.00041
O36 0.00301 0.00184 -0.00119
O37 -0.00192 0.00200 -0.00089
O38 -0.00125 -0.00609 0.00151
O39 0.00003 0.00005 0.00122
O40 0.00173 -0.00043 -0.00133
O41 -0.00102 -0.01274 -0.00247
O42 0.00001 -0.00072 0.00059

O17 moved by 0.00291 0.00334 0.01433
V1 -0.00842 0.00258 -0.01207
V2 0.00472 -0.00338 0.00500
V3 -0.00154 0.00314 0.00695
V4 0.04859 0.02572 0.03487
V5 -0.02364 0.01586 0.02079
V6 0.00400 -0.00875 0.00461
V7 -0.01217 -0.01692 0.02915
V8 -0.00007 0.00411 0.00033
V9 -0.00209 -0.00267 -0.00468
V10 0.00592 -0.00157 -0.00297
V11 -0.00333 0.00834 -0.01128
V12 0.00292 -0.00570 -0.00646
Sn1 0.00293 0.00026 -0.00168
Sn2 -0.00016 0.00095 -0.01035
Nb1 -0.00065 -0.00511 -0.00531
Nb2 -0.00439 0.00563 -0.00336
Nb3 -0.00178 -0.00135 -0.00509
Nb4 0.00652 -0.02841 0.01221
O1 0.00217 -0.00070 0.00153
O2 0.00676 0.01541 0.02332
O3 0.00629 0.00092 0.00171
O4 0.00063 -0.00197 -0.00116
O5 -0.00139 0.00062 0.00380
O6 0.00028 -0.00234 0.00216
O7 -0.00503 0.00156 0.00122
O8 0.00119 -0.00054 0.00558
O9 -0.00155 0.00122 -0.00195
O10 0.00120 0.00751 -0.00219
O11 0.01284 -0.00869 0.01028
O12 0.01719 0.00376 -0.00361
O13 -0.00233 0.00170 0.00251
O14 -0.00036 0.00181 0.00217
O15 -0.00810 0.00665 -0.00116
O16 0.01348 -0.01170 0.00748
O17 -0.07838 -0.06908 -0.11460
O18 -0.00297 -0.01110 0.00107
O19 -0.00284 -0.00479 -0.00809
O20 -0.00058 0.00718 -0.01247
O21 -0.00509 0.00431 -0.00098
O22 0.02250 -0.00029 -0.00121
O23 0.00973 0.02922 -0.01279
O24 -0.00131 -0.00048 0.00088
O25 0.00412 0.02664 0.01615
O26 0.00016 -0.00249 0.00133
O27 -0.00080 -0.00048 0.00120
O28 0.00095 0.00125 -0.00159
O29 0.00348 -0.00166 0.00153
O30 -0.00015 -0.00253 0.00211
O31 0.00473 0.00124 0.00281
O32 0.00032 0.00034 0.00391
O33 -0.00915 0.00076 0.01122
O34 -0.00052 0.00012 0.00009
O35 -0.00199 0.00132 0.00101
O36 0.00089 0.00282 0.00160
O37 -0.00277 -0.00092 0.00091
O38 0.00080 0.00540 -0.00009
O39 -0.00023 -0.00020 0.00405
O40 0.00051 -0.00055 0.00023
O41 -0.00146 0.00351 -0.00099
O42 -0.00065 0.00254 0.00035

O17 moved by -0.00291 -0.00334 -0.01433
V1 0.00135 -0.00871 0.00968
V2 0.00277 -0.00247 -0.00510
V3 -0.00159 -0.00227 -0.00188
V4 -0.05189 -0.03157 -0.03655
V5 0.00925 -0.01022 -0.01615
V6 0.00765 0.00138 -0.00210
V7 0.01104 0.02475 -0.02753
V8 0.00035 -0.00477 0.00359
V9 -0.00360 0.00226 0.00314
V10 0.00482 -0.00276 0.00258
V11 0.00066 0.00033 0.01088
V12 -0.00217 0.00400 0.00903
Sn1 -0.00168 -0.00040 0.00150
Sn2 0.00131 -0.00008 0.01065
Nb1 0.00118 -0.00680 0.00074
Nb2 -0.00178 0.00587 0.00456
Nb3 0.00064 -0.00980 -0.00106
Nb4 -0.00230 0.02328 -0.01660
O1 -0.00018 -0.00212 -0.00111
O2 -0.00702 -0.01411 -0.02703
O3 0.00143 0.00031 -0.00015
O4 0.00086 -0.00137 -0.00182
O5 -0.00084 -0.00031 -0.00336
O6 -0.00151 0.00204 -0.00529
O7 -0.00098 0.00104 0.00119
O8 0.00464 0.00522 -0.00517
O9 -0.00148 0.00292 -0.00429
O10 -0.00080 0.00029 0.00218
O11 -0.01058 0.00770 -0.00565
O12 -0.01326 -0.00338 0.00303
O13 -0.00279 -0.00095 -0.00032
O14 -0.00006 0.00203 -0.00143
O15 0.01312 -0.00755 0.00148
O16 -0.01371 0.01030 -0.00781
O17 0.08237 0.06804 0.11492
O18 0.00301 0.00964 -0.00185
O19 0.00324 0.00330 0.00586
O20 0.00206 -0.00715 0.01265
O21 -0.00823 -0.00036 0.00187
O22 -0.01800 -0.00326 -0.00161
O23 -0.01390 -0.02942 0.01204
O24 -0.00054 0.00334 -0.00127
O25 -0.00138 -0.02672 -0.01229
O26 0.00186 0.00023 -0.00192
O27 -0.00335 0.00040 0.00093
O28 0.00032 0.00189 0.00270
O29 -0.00019 -0.00007 -0.00018
O30 -0.00122 -0.00085 -0.00465
O31 0.00314 0.00126 -0.00073
O32 0.00181 -0.00244 -0.00528
O33 0.00817 -0.00224 -0.01340
O34 -0.00038 -0.00202 0.00180
O35 -0.00301 0.00142 0.00014
O36 0.00193 0.00110 -0.00141
O37 -0.00157 0.00545 -0.00254
O38 0.00003 -0.00006 -0.00037
O39 0.00070 -0.00059 -0.00109
O40 0.00155 -0.00087 -0.00152
O41 -0.00121 -0.00483 0.00071
O42 -0.00012 0.00074 0.00261

O18 moved by 0.01500 -0.00003 -0.00001
V1 -0.00164 -0.00621 0.00052
V2 0.00374 -0.00323 0.00105
V3 -0.00910 -0.00292 0.00098
V4 -0.00569 -0.00443 -0.00214
V5 -0.00557 0.00376 -0.00244
V6 0.00333 -0.00302 0.00065
V7 0.01984 -0.00028 0.01747
V8 0.06292 -0.05234 -0.09881
V9 -0.00400 0.00357 0.00239
V10 0.00486 -0.00402 0.00009
V11 -0.01491 0.00494 -0.00308
V12 -0.00020 0.00086 0.00399
Sn1 0.00010 -0.00016 0.00084
Sn2 0.00013 0.00054 0.00093
Nb1 -0.00058 -0.00457 -0.00317
Nb2 -0.00231 0.00564 0.00333
Nb3 -0.00051 -0.00559 -0.00210
Nb4 0.00356 0.00048 -0.00295
O1 -0.00014 -0.00153 -0.00035
O2 -0.00293 0.00484 -0.00942
O3 0.00324 0.00030 0.00047
O4 0.00103 -0.00127 -0.00116
O5 -0.00086 0.00033 -0.00001
O6 -0.00103 0.00070 -0.00311
O7 -0.00333 0.00133 0.00103
O8 0.00343 0.00286 -0.00020
O9 -0.00139 0.00263 -0.00355
O10 0.00080 0.00491 -0.00022
O11 0.00059 -0.00018 0.00288
O12 0.01518 -0.00359 0.01106
O13 -0.00292 -0.00005 0.00123
O14 -0.00011 0.00182 -0.00016
O15 0.00814 -0.00239 -0.01429
O16 0.00312 -0.00082 0.00562
O17 0.00196 0.01037 -0.00487
O18 -0.10787 0.05154 0.09216
O19 0.00148 -0.00151 -0.00089
O20 0.00074 0.00087 -0.00056
O21 -0.00435 0.00057 0.00005
O22 0.00308 -0.00197 -0.00097
O23 -0.00491 0.00029 0.00446
O24 -0.00245 0.00608 -0.00276
O25 0.00144 0.00016 0.00320
O26 -0.00321 0.01058 0.01840
O27 -0.00194 -0.00012 0.00088
O28 0.00074 0.00137 0.00010
O29 0.02750 -0.00682 -0.01114
O30 0.00134 -0.00297 -0.00476
O31 0.00421 -0.00011 0.00076
O32 0.00147 -0.00151 -0.00239
O33 0.00375 -0.01637 -0.00358
O34 -0.00007 -0.00192 0.00199
O35 -0.00212 0.00123 0.00054
O36 -0.00046 0.00136 -0.00038
O37 0.00271 0.00375 0.00163
O38 0.00038 0.00273 -0.00063
O39 0.00096 -0.00141 0.00030
O40 0.00155 -0.00088 -0.00120
O41 -0.00193 -0.00139 0.00005
O42 -0.00083 0.00319 0.00222

O18 moved by -0.01500 0.00003 0.00001
V1 -0.00539 -0.00011 -0.00287
V2 0.00373 -0.00257 -0.00124
V3 0.00601 0.00366 0.00409
V4 0.00415 -0.00095 -0.00027
V5 -0.00889 0.00188 0.00699
V6 0.00832 -0.00433 0.00186
V7 -0.02120 0.00727 -0.01661
V8 -0.06475 0.05228 0.10415
V9 -0.00164 -0.00408 -0.00388
V10 0.00591 -0.00024 -0.00046
V11 0.01221 0.00377 0.00265
V12 0.00086 -0.00248 -0.00133
Sn1 0.00113 0.00001 -0.00112
Sn2 0.00103 0.00034 -0.00060
Nb1 0.00112 -0.00737 -0.00136
Nb2 -0.00385 0.00589 -0.00230
Nb3 -0.00061 -0.00554 -0.00411
Nb4 0.00069 -0.00558 -0.00135
O1 0.00213 -0.00131 0.00076
O2 0.00239 -0.00404 0.00483
O3 0.00446 0.00096 0.00112
O4 0.00042 -0.00202 -0.00173
O5 -0.00136 -0.00001 0.00042
O6 -0.00022 -0.00098 -0.00004
O7 -0.00267 0.00126 0.00138
O8 0.00245 0.00188 0.00049
O9 -0.00166 0.00148 -0.00266
O10 -0.00040 0.00292 0.00018
O11 0.00148 -0.00064 0.00171
O12 -0.01094 0.00384 -0.01127
O13 -0.00218 0.00081 0.00096
O14 -0.00031 0.00202 0.00090
O15 -0.00299 0.00153 0.01511
O16 -0.00329 -0.00080 -0.00585
O17 0.00081 -0.01058 0.00645
O18 0.10984 -0.05314 -0.09378
O19 -0.00119 0.00008 -0.00126
O20 0.00064 -0.00102 0.00073
O21 -0.00895 0.00340 0.00083
O22 0.00159 -0.00163 -0.00184
O23 0.00055 -0.00070 -0.00521
O24 0.00054 -0.00330 0.00249
O25 0.00152 0.00026 0.00089
O26 0.00515 -0.01304 -0.01919
O27 -0.00222 0.00002 0.00126
O28 0.00052 0.00178 0.00105
O29 -0.02367 0.00496 0.01206
O30 -0.00275 -0.00031 0.00240
O31 0.00365 0.00258 0.00131
O32 0.00066 -0.00060 0.00098
O33 -0.00503 0.01480 0.00147
O34 -0.00085 0.00003 -0.00016
O35 -0.00291 0.00151 0.00059
O36 0.00327 0.00257 0.00060
O37 -0.00714 0.00084 -0.00336
O38 0.00044 0.00254 0.00019
O39 -0.00050 0.00064 0.00265
O40 0.00052 -0.00053 -0.00006
O41 -0.00077 0.00001 -0.00037
O42 0.00006 0.00010 0.00070

O18 moved by 0.00251 0.01479 0.00001
V1 -0.00509 -0.00031 -0.00451
V2 0.00432 -0.00313 -0.00177
V3 -0.00069 0.00243 0.00144
V4 -0.00149 -0.00197 0.00079
V5 -0.00526 0.00345 0.01181
V6 0.00835 -0.00749 0.00282
V7 -0.00072 0.01978 -0.03152
V8 -0.03893 0.12844 0.17534
V9 0.00147 -0.00974 -0.00546
V10 0.00651 -0.00102 0.00628
V11 -0.00683 0.01134 0.00240
V12 0.00000 -0.00158 -0.00458
Sn1 0.00108 -0.00032 -0.00284
Sn2 -0.00357 -0.00952 0.00011
Nb1 0.00067 -0.00822 -0.00031
Nb2 -0.00445 0.00786 -0.01096
Nb3 -0.00066 -0.00547 -0.00519
Nb4 0.00142 -0.01699 0.00404
O1 0.00330 -0.00135 0.00175
O2 0.00297 -0.00473 0.00927
O3 0.00509 0.00176 0.00237
O4 0.00022 -0.00111 0.00102
O5 -0.00055 0.00080 0.00390
O6 -0.00048 -0.00015 -0.00175
O7 -0.00293 0.00161 0.00179
O8 0.00248 0.00201 0.00069
O9 -0.00216 -0.00035 -0.00162
O10 0.00042 0.00489 -0.00031
O11 0.00122 -0.00033 0.00092
O12 0.00334 -0.00351 -0.00051
O13 -0.00254 0.00124 0.00067
O14 -0.00022 0.00208 0.00106
O15 -0.00311 -0.00155 0.00481
O16 -0.00009 -0.00222 -0.00265
O17 0.00547 0.01159 -0.01386
O18 0.03176 -0.20047 -0.17883
O19 0.00057 -0.00281 -0.00059
O20 0.00014 0.00163 0.00040
O21 -0.01061 0.00459 0.00088
O22 0.00067 -0.00113 -0.00232
O23 0.00281 0.01906 0.01423
O24 0.00012 -0.01027 -0.00507
O25 0.00065 0.00377 -0.00144
O26 0.02151 0.01435 0.01786
O27 -0.00215 0.00006 0.00145
O28 0.00042 0.00244 0.00240
O29 0.00372 -0.00521 -0.00302
O30 -0.00439 0.00430 0.01222
O31 0.00403 0.00086 0.00079
O32 0.00118 -0.00079 0.00139
O33 -0.01668 0.02723 0.00075
O34 -0.00144 0.00170 -0.00240
O35 -0.00251 0.00135 0.00033
O36 0.00330 0.00552 0.00045
O37 -0.00432 0.00108 -0.00277
O38 0.00019 0.00199 0.00122
O39 -0.00135 0.00198 0.00350
O40 0.00027 -0.00032 0.00099
O41 0.00072 0.00224 -0.00037
O42 0.00278 0.00864 -0.00753

O18 moved by -0.00251 -0.01479 -0.00001
V1 -0.00194 -0.00602 0.00217
V2 0.00315 -0.00267 0.00158
V3 -0.00244 -0.00163 0.00368
V4 -0.00006 -0.00352 -0.00316
V5 -0.00916 0.00211 -0.00731
V6 0.00333 0.00017 -0.00033
V7 -0.00035 -0.01269 0.03254
V8 0.04133 -0.12921 -0.17677
V9 -0.00713 0.00929 0.00401
V10 0.00426 -0.00318 -0.00656
V11 0.00421 -0.00270 -0.00290
V12 0.00069 -0.00005 0.00725
Sn1 0.00015 0.00016 0.00259
Sn2 0.00475 0.01045 0.00019
Nb1 -0.00015 -0.00367 -0.00426
Nb2 -0.00171 0.00365 0.01209
Nb3 -0.00047 -0.00566 -0.00100
Nb4 0.00286 0.01189 -0.00826
O1 -0.00132 -0.00148 -0.00135
O2 -0.00350 0.00552 -0.01382
O3 0.00260 -0.00050 -0.00080
O4 0.00126 -0.00220 -0.00396
O5 -0.00168 -0.00049 -0.00350
O6 -0.00076 -0.00013 -0.00142
O7 -0.00307 0.00098 0.00062
O8 0.00339 0.00273 -0.00040
O9 -0.00088 0.00447 -0.00460
O10 -0.00002 0.00290 0.00029
O11 0.00085 -0.00049 0.00367
O12 0.00050 0.00396 -0.00009
O13 -0.00258 -0.00048 0.00153
O14 -0.00020 0.00176 -0.00031
O15 0.00832 0.00059 -0.00449
O16 0.00005 0.00066 0.00240
O17 -0.00293 -0.01226 0.01586
O18 -0.03410 0.19964 0.18381
O19 -0.00030 0.00141 -0.00159
O20 0.00124 -0.00177 -0.00023
O21 -0.00274 -0.00059 0.00002
O22 0.00402 -0.00247 -0.00048
O23 -0.00698 -0.01921 -0.01456
O24 -0.00206 0.01316 0.00487
O25 0.00230 -0.00332 0.00554
O26 -0.01981 -0.01680 -0.01892
O27 -0.00201 -0.00016 0.00069
O28 0.00085 0.00071 -0.00125
O29 -0.00056 0.00351 0.00447
O30 0.00304 -0.00772 -0.01479
O31 0.00385 0.00164 0.00129
O32 0.00095 -0.00131 -0.00279
O33 0.01591 -0.02936 -0.00301
O34 0.00053 -0.00361 0.00426
O35 -0.00246 0.00138 0.00081
O36 -0.00050 -0.00156 -0.00023
O37 -0.00001 0.00341 0.00116
O38 0.00063 0.00328 -0.00166
O39 0.00183 -0.00277 -0.00058
O40 0.00180 -0.00109 -0.00227
O41 -0.00343 -0.00362 0.00005
O42 -0.00337 -0.00506 0.01019

O18 moved by 0.00291 0.00334 0.01433
V1 -0.01085 0.01142 -0.01616
V2 0.00453 -0.00154 -0.00957
V3 -0.00237 -0.00121 0.00255
V4 0.01415 0.00658 0.00818
V5 -0.00939 0.01122 0.01799
V6 0.00754 -0.01189 0.00722
V7 -0.01628 0.02883 -0.03951
V8 -0.07758 0.17875 0.34272
V9 0.00511 -0.01580 -0.00158
V10 0.01728 0.01996 0.00261
V11 -0.00616 0.00988 0.01155
V12 -0.00040 -0.00561 -0.01650
Sn1 0.00235 0.00024 -0.01008
Sn2 -0.00751 -0.01863 0.00165
Nb1 0.00284 -0.00414 -0.00263
Nb2 -0.00830 0.00971 -0.03221
Nb3 -0.00024 -0.00440 -0.01343
Nb4 0.00028 -0.02472 0.01818
O1 0.00803 -0.00099 0.00427
O2 0.01333 -0.02353 0.04049
O3 0.00740 0.00331 0.00602
O4 -0.00152 0.00131 0.00721
O5 -0.00004 0.00141 0.01013
O6 0.00124 -0.00462 0.00873
O7 -0.00210 0.00167 0.00311
O8 0.00190 0.00004 0.00284
O9 -0.00311 -0.00333 0.00202
O10 0.00128 0.01104 -0.00336
O11 0.00232 -0.00240 0.00271
O12 0.03130 -0.00987 0.01271
O13 -0.00178 -0.00083 -0.00010
O14 -0.00079 0.00278 0.00610
O15 -0.01803 0.00268 0.01359
O16 -0.00257 -0.00088 -0.01569
O17 -0.01278 -0.03260 0.00952
O18 0.07381 -0.21949 -0.45350
O19 0.00072 -0.00508 0.00216
O20 0.00035 -0.00259 0.00365
O21 -0.01108 0.00470 -0.00039
O22 -0.00078 -0.00213 -0.00356
O23 0.00729 0.04076 0.01136
O24 -0.01204 -0.03868 0.02804
O25 0.00087 0.00352 -0.00912
O26 0.04659 0.03019 0.01837
O27 -0.00274 -0.00059 0.00292
O28 0.00007 0.00365 0.00533
O29 -0.01165 -0.00183 -0.00216
O30 -0.01326 0.01423 0.04310
O31 0.00479 0.00277 0.00038
O32 0.00079 0.00064 0.00625
O33 -0.01327 0.02051 -0.02203
O34 -0.00232 0.00348 -0.00791
O35 -0.00877 0.00113 0.00008
O36 0.00250 0.00624 -0.00009
O37 -0.00165 -0.00106 -0.00142
O38 0.00003 0.00097 0.00361
O39 -0.00163 0.00122 0.00505
O40 -0.00114 0.00090 0.00471
O41 0.00144 0.00231 -0.00162
O42 0.00190 0.00043 -0.01454

O18 moved by -0.00291 -0.00334 -0.01433
V1 0.00373 -0.01735 0.01362
V2 0.00295 -0.00429 0.00930
V3 -0.00039 0.00218 0.00280
V4 -0.01574 -0.01210 -0.01040
V5 -0.00502 -0.00565 -0.01333
V6 0.00403 0.00451 -0.00459
V7 0.01460 -0.02137 0.04497
V8 0.08915 -0.19781 -0.36678
V9 -0.01073 0.01536 -0.00004
V10 -0.00650 -0.02408 -0.00321
V11 0.00363 -0.00150 -0.01208
V12 0.00115 0.00384 0.01889
Sn1 -0.00109 -0.00033 0.00972
Sn2 0.00869 0.01960 -0.00140
Nb1 -0.00233 -0.00758 -0.00213
Nb2 0.00216 0.00172 0.03336
Nb3 -0.00089 -0.00677 0.00720
Nb4 0.00401 0.01951 -0.02186
O1 -0.00611 -0.00183 -0.00383
O2 -0.01350 0.02371 -0.04386
O3 0.00034 -0.00209 -0.00442
O4 0.00295 -0.00463 -0.01013
O5 -0.00219 -0.00112 -0.00962
O6 -0.00245 0.00425 -0.01170
O7 -0.00390 0.00093 -0.00068
O8 0.00390 0.00463 -0.00253
O9 0.00009 0.00753 -0.00824
O10 -0.00087 -0.00312 0.00325
O11 -0.00024 0.00154 0.00184
O12 -0.02706 0.01000 -0.01322
O13 -0.00336 0.00154 0.00231
O14 0.00035 0.00109 -0.00522
O15 0.02209 -0.00346 -0.01295
O16 0.00257 -0.00061 0.01521
O17 0.01542 0.03216 -0.00818
O18 -0.08395 0.23587 0.47515
O19 -0.00045 0.00358 -0.00435
O20 0.00102 0.00248 -0.00352
O21 -0.00217 -0.00077 0.00122
O22 0.00548 -0.00147 0.00072
O23 -0.01114 -0.03973 -0.01186
O24 0.01016 0.04184 -0.02864
O25 0.00207 -0.00305 0.01313
O26 -0.04552 -0.03294 -0.01912
O27 -0.00142 0.00048 -0.00076
O28 0.00120 -0.00050 -0.00422
O29 0.01455 0.00032 0.00382
O30 0.01209 -0.01798 -0.04618
O31 0.00304 -0.00024 0.00173
O32 0.00131 -0.00269 -0.00749
O33 0.01198 -0.02188 0.02064
O34 0.00141 -0.00538 0.00971
O35 0.00380 0.00158 0.00107
O36 0.00032 -0.00232 0.00033
O37 -0.00255 0.00550 -0.00006
O38 0.00080 0.00437 -0.00403
O39 0.00210 -0.00202 -0.00201
O40 0.00321 -0.00231 -0.00594
O41 -0.00414 -0.00369 0.00128
O42 -0.00268 0.00257 0.01734

O19 moved by 0.01500 -0.00003 -0.00001
V1 -0.02047 -0.00769 -0.00223
V2 0.00389 0.00185 -0.00518
V3 0.03821 -0.00340 -0.00934
V4 0.02891 -0.01960 -0.01172
V5 -0.02125 -0.00408 -0.00162
V6 0.01349 0.00811 0.00028
V7 -0.01681 -0.00430 0.00200
V8 -0.00125 -0.00085 0.00198
V9 -0.00380 -0.00008 -0.00136
V10 0.00468 -0.00150 0.00020
V11 -0.00094 0.00340 -0.00041
V12 -0.00317 -0.00215 -0.00027
Sn1 0.01394 -0.00499 0.00672
Sn2 0.00097 -0.00116 0.00495
Nb1 0.00172 -0.00607 -0.00512
Nb2 -0.00042 0.00875 0.01157
Nb3 -0.00129 -0.00422 0.00035
Nb4 0.00067 0.00535 -0.00282
O1 0.00407 -0.00165 -0.00022
O2 0.00190 0.00135 -0.00156
O3 0.01155 -0.00114 -0.00925
O4 0.00539 -0.01806 -0.01064
O5 -0.00016 0.00059 0.00059
O6 0.00088 -0.00095 -0.00139
O7 -0.00020 0.00059 0.00132
O8 0.01931 -0.00162 0.00987
O9 -0.00222 0.00028 -0.00379
O10 -0.00630 -0.02174 0.01331
O11 0.00656 0.00139 0.00016
O12 0.03581 -0.00416 0.01736
O13 -0.00333 -0.00078 0.00052
O14 -0.00075 0.00205 0.00205
O15 0.01139 0.01568 -0.00629
O16 -0.00695 0.00349 0.00151
O17 0.02991 0.00436 -0.00928
O18 0.00134 -0.00053 -0.00016
O19 -0.14499 0.05932 0.00750
O20 0.00201 -0.00731 0.00242
O21 -0.01247 0.00183 0.00077
O22 0.00328 0.00278 0.00440
O23 0.00036 0.00203 -0.00121
O24 -0.00097 0.00097 -0.00018
O25 0.00530 -0.01210 -0.01159
O26 0.00173 -0.00004 -0.00033
O27 -0.00638 -0.00076 0.00074
O28 0.00075 -0.00061 -0.00274
O29 0.00141 -0.00058 0.00097
O30 -0.00150 -0.00092 -0.00365
O31 0.00297 0.00188 0.00095
O32 0.00138 -0.00069 -0.00011
O33 0.00077 -0.00057 -0.00136
O34 -0.00039 -0.00227 0.00468
O35 -0.00204 0.00130 0.00071
O36 0.00332 0.00219 -0.00045
O37 -0.00234 0.00221 -0.00009
O38 -0.00005 0.00127 0.00046
O39 0.00022 -0.00029 0.00230
O40 -0.00046 0.00415 0.00325
O41 0.00240 -0.00043 0.00003
O42 0.00040 0.00013 0.00034

O19 moved by -0.01500 0.00003 0.00001
V1 0.01336 0.00138 -0.00017
V2 0.00362 -0.00765 0.00496
V3 -0.04144 0.00513 0.01381
V4 -0.03042 0.01303 0.00819
V5 0.00660 0.00991 0.00618
V6 -0.00191 -0.01546 0.00222
V7 0.01593 0.01120 -0.00060
V8 0.00152 0.00015 0.00217
V9 -0.00189 -0.00033 -0.00013
V10 0.00604 -0.00287 -0.00055
V11 -0.00175 0.00528 -0.00005
V12 0.00393 0.00053 0.00293
Sn1 -0.01284 0.00484 -0.00728
Sn2 0.00022 0.00207 -0.00463
Nb1 -0.00120 -0.00583 0.00059
Nb2 -0.00574 0.00284 -0.01043
Nb3 0.00006 -0.00696 -0.00656
Nb4 0.00364 -0.01043 -0.00150
O1 -0.00212 -0.00119 0.00063
O2 -0.00242 -0.00060 -0.00294
O3 -0.00379 0.00238 0.01087
O4 -0.00391 0.01505 0.00794
O5 -0.00207 -0.00027 -0.00018
O6 -0.00212 0.00067 -0.00177
O7 -0.00580 0.00200 0.00110
O8 -0.01330 0.00624 -0.00942
O9 -0.00080 0.00386 -0.00244
O10 0.00670 0.02972 -0.01346
O11 -0.00457 -0.00228 0.00450
O12 -0.03274 0.00491 -0.01843
O13 -0.00180 0.00153 0.00167
O14 0.00032 0.00178 -0.00132
O15 -0.00645 -0.01646 0.00667
O16 0.00689 -0.00506 -0.00159
O17 -0.02635 -0.00459 0.01056
O18 -0.00133 -0.00098 -0.00076
O19 0.14550 -0.06124 -0.00680
O20 -0.00063 0.00711 -0.00226
O21 -0.00079 0.00211 0.00011
O22 0.00154 -0.00648 -0.00726
O23 -0.00467 -0.00247 0.00049
O24 -0.00087 0.00195 -0.00024
O25 -0.00232 0.01255 0.01562
O26 0.00023 -0.00225 -0.00029
O27 0.00227 0.00082 0.00135
O28 0.00052 0.00376 0.00392
O29 0.00194 -0.00115 0.00037
O30 0.00015 -0.00247 0.00105
O31 0.00492 0.00062 0.00112
O32 0.00075 -0.00142 -0.00131
O33 -0.00198 -0.00086 -0.00069
O34 -0.00051 0.00036 -0.00284
O35 -0.00294 0.00144 0.00042
O36 -0.00052 0.00174 0.00066
O37 -0.00199 0.00231 -0.00154
O38 0.00087 0.00401 -0.00090
O39 0.00026 -0.00048 0.00059
O40 0.00247 -0.00563 -0.00458
O41 -0.00512 -0.00100 -0.00035
O42 -0.00117 0.00315 0.00260

O19 moved by 0.00251 0.01479 0.00001
V1 0.00099 0.00737 0.00013
V2 0.00861 -0.01203 0.00659
V3 -0.02431 0.05337 0.00783
V4 -0.00788 0.02687 -0.00997
V5 -0.01113 0.01577 0.00243
V6 -0.00342 -0.02578 0.00096
V7 -0.01216 0.01392 -0.00340
V8 0.00054 0.00298 0.00399
V9 -0.00179 0.00014 -0.00063
V10 0.00559 -0.00367 0.00201
V11 -0.00119 0.00514 -0.00013
V12 -0.00229 -0.00462 -0.00085
Sn1 -0.00103 0.01838 0.00280
Sn2 0.00010 0.00293 -0.00549
Nb1 -0.00106 -0.00661 0.00252
Nb2 -0.00172 0.00525 -0.01569
Nb3 -0.01088 -0.02006 -0.00516
Nb4 0.00314 -0.02016 0.00211
O1 -0.00056 -0.00125 0.00130
O2 -0.00013 -0.00375 0.00595
O3 0.00332 -0.00592 0.00149
O4 -0.01338 0.02338 0.01305
O5 -0.00015 -0.00211 0.00032
O6 -0.00090 0.00017 -0.00339
O7 -0.00439 0.00278 0.00088
O8 -0.00979 0.00144 -0.00594
O9 0.00001 0.00899 -0.00456
O10 0.00936 0.03814 -0.01622
O11 0.00368 -0.00013 0.00042
O12 -0.02106 -0.01427 -0.00849
O13 -0.00201 0.00149 0.00157
O14 -0.00028 0.00154 -0.00308
O15 0.04664 0.02368 -0.01409
O16 0.00354 -0.00972 -0.01239
O17 -0.01608 -0.01164 0.00233
O18 -0.00055 -0.00270 -0.00427
O19 0.03563 -0.20237 0.02203
O20 -0.00388 0.01024 -0.00124
O21 -0.00082 0.00399 0.00007
O22 0.02155 0.00988 0.01369
O23 -0.00062 0.01087 -0.00392
O24 -0.00074 0.00272 -0.00070
O25 -0.00209 0.01327 0.01852
O26 0.00028 -0.00273 -0.00023
O27 0.00743 0.02273 -0.01046
O28 0.00034 0.00654 0.00765
O29 0.00128 -0.00122 0.00054
O30 -0.00011 -0.00338 0.00151
O31 0.00460 -0.00035 0.00124
O32 0.00113 -0.00048 0.00027
O33 -0.00035 -0.00292 0.00229
O34 -0.00043 0.00102 -0.00266
O35 -0.00258 0.00151 0.00006
O36 -0.00030 0.00177 0.00053
O37 -0.00176 0.00353 -0.00206
O38 0.00125 0.00858 -0.00155
O39 0.00024 -0.00066 -0.00020
O40 0.00498 0.00255 0.00843
O41 -0.00146 0.00272 0.00022
O42 -0.00099 0.00293 0.00097

O19 moved by -0.00251 -0.01479 -0.00001
V1 -0.00799 -0.01360 -0.00253
V2 -0.00110 0.00615 -0.00684
V3 0.01836 -0.04825 -0.00554
V4 0.00758 -0.03329 0.00587
V5 -0.00332 -0.01001 0.00205
V6 0.01490 0.01823 0.00159
V7 0.01103 -0.00671 0.00467
V8 -0.00027 -0.00366 0.00018
V9 -0.00389 -0.00054 -0.00081
V10 0.00514 -0.00071 -0.00230
V11 -0.00151 0.00355 -0.00025
V12 0.00319 0.00310 0.00349
Sn1 0.00236 -0.01855 -0.00253
Sn2 0.00107 -0.00202 0.00584
Nb1 0.00158 -0.00533 -0.00698
Nb2 -0.00444 0.00656 0.01653
Nb3 0.00968 0.00875 -0.00111
Nb4 0.00114 0.01496 -0.00638
O1 0.00244 -0.00161 -0.00086
O2 -0.00040 0.00441 -0.01029
O3 0.00466 0.00693 -0.00014
O4 0.01427 -0.02574 -0.01524
O5 -0.00205 0.00240 0.00007
O6 -0.00036 -0.00041 0.00019
O7 -0.00165 -0.00017 0.00154
O8 0.01540 0.00340 0.00614
O9 -0.00303 -0.00487 -0.00164
O10 -0.00885 -0.02976 0.01590
O11 -0.00165 -0.00067 0.00426
O12 0.02469 0.01424 0.00795
O13 -0.00311 -0.00073 0.00061
O14 -0.00014 0.00231 0.00379
O15 -0.04044 -0.02387 0.01409
O16 -0.00356 0.00809 0.01217
O17 0.01860 0.01142 -0.00069
O18 0.00057 0.00118 0.00333
O19 -0.03375 0.19639 -0.01961
O20 0.00532 -0.01046 0.00145
O21 -0.01236 -0.00003 0.00080
O22 -0.01706 -0.01359 -0.01678
O23 -0.00369 -0.01123 0.00317
O24 -0.00109 0.00021 0.00028
O25 0.00506 -0.01276 -0.01439
O26 0.00168 0.00044 -0.00039
O27 -0.01156 -0.02296 0.01288
O28 0.00093 -0.00333 -0.00639
O29 0.00206 -0.00053 0.00080
O30 -0.00123 -0.00004 -0.00409
O31 0.00328 0.00283 0.00082
O32 0.00099 -0.00165 -0.00171
O33 -0.00089 0.00149 -0.00434
O34 -0.00047 -0.00290 0.00443
O35 -0.00241 0.00123 0.00107
O36 0.00309 0.00215 -0.00035
O37 -0.00256 0.00102 0.00040
O38 -0.00044 -0.00331 0.00112
O39 0.00022 -0.00011 0.00303
O40 -0.00299 -0.00420 -0.00976
O41 -0.00128 -0.00411 -0.00052
O42 0.00022 0.00035 0.00192

O19 moved by 0.00291 0.00334 0.01433
V1 -0.00665 -0.00317 0.00149
V2 0.00020 0.00077 0.00756
V3 0.01745 -0.01102 0.06427
V4 -0.01639 0.01169 0.06686
V5 -0.01036 0.00082 0.00899
V6 0.00635 -0.00355 0.00515
V7 -0.00458 0.00819 0.00990
V8 -0.00119 -0.00025 -0.00521
V9 -0.00306 -0.00095 -0.00873
V10 0.00625 -0.00010 -0.00892
V11 -0.00571 0.00865 -0.01868
V12 -0.01398 -0.00904 -0.00120
Sn1 0.01005 -0.00421 0.07857
Sn2 0.00021 0.00133 -0.01274
Nb1 -0.00055 -0.00233 -0.01204
Nb2 0.00071 -0.00921 -0.00136
Nb3 0.00915 -0.00037 0.00651
Nb4 0.00388 -0.01222 0.00312
O1 0.00142 0.00037 -0.00030
O2 -0.00080 0.00313 -0.01147
O3 -0.01509 0.01088 0.01425
O4 -0.00472 0.00434 -0.02102
O5 -0.00197 0.00075 0.00461
O6 0.00059 -0.00348 0.00382
O7 -0.00388 0.00066 0.00012
O8 0.02430 -0.00522 0.00725
O9 -0.00171 0.00520 -0.00440
O10 -0.00089 -0.00220 0.00312
O11 0.00032 -0.00086 -0.00705
O12 0.01537 -0.00440 0.00243
O13 -0.00183 0.00126 0.00350
O14 -0.00031 0.00219 0.00458
O15 0.00282 0.00001 -0.00657
O16 0.00007 -0.01157 0.04683
O17 -0.01355 -0.00600 -0.00324
O18 0.00027 -0.00069 0.00191
O19 -0.00954 -0.01521 -0.29399
O20 -0.00073 0.00496 -0.01401
O21 -0.00541 0.00277 -0.00037
O22 0.01869 0.01117 0.00839
O23 -0.00122 0.00208 -0.00208
O24 -0.00134 -0.00119 0.00188
O25 -0.00315 0.01840 0.01682
O26 0.00079 -0.00118 0.00218
O27 -0.01031 -0.02073 0.00342
O28 0.00120 -0.00176 -0.00936
O29 0.00577 -0.00169 0.00185
O30 -0.00052 -0.00177 0.00669
O31 0.00535 0.00309 0.00428
O32 0.00113 0.00216 0.00747
O33 -0.00074 -0.00067 0.00325
O34 -0.00020 -0.00106 0.00481
O35 -0.00249 0.00114 0.00202
O36 0.00050 0.00196 0.00264
O37 -0.00356 -0.00387 0.00333
O38 0.00173 0.00555 -0.00183
O39 0.00049 -0.00174 0.00974
O40 0.01351 0.02251 0.01651
O41 -0.00096 0.00209 -0.00088
O42 -0.00121 0.00359 0.00527

O19 moved by -0.00291 -0.00334 -0.01433
V1 -0.00041 -0.00313 -0.00376
V2 0.00728 -0.00657 -0.00770
V3 -0.02068 0.01324 -0.05949
V4 0.01779 -0.02001 -0.07271
V5 -0.00429 0.00466 -0.00456
V6 0.00544 -0.00346 -0.00266
V7 0.00358 -0.00119 -0.00834
V8 0.00147 -0.00048 0.00922
V9 -0.00261 0.00056 0.00716
V10 0.00448 -0.00425 0.00849
V11 0.00309 -0.00002 0.01825
V12 0.01447 0.00736 0.00389
Sn1 -0.00784 0.00201 -0.06865
Sn2 0.00096 -0.00043 0.01306
Nb1 0.00110 -0.00961 0.00743
Nb2 -0.00678 0.02059 0.00265
Nb3 -0.01027 -0.01076 -0.01256
Nb4 0.00038 0.00734 -0.00758
O1 0.00057 -0.00319 0.00068
O2 0.00030 -0.00236 0.00676
O3 0.02232 -0.00946 -0.01246
O4 0.00610 -0.00751 0.01802
O5 -0.00025 -0.00045 -0.00419
O6 -0.00183 0.00318 -0.00697
O7 -0.00209 0.00192 0.00227
O8 -0.01811 0.00977 -0.00692
O9 -0.00132 -0.00101 -0.00187
O10 0.00110 0.00937 -0.00286
O11 0.00181 0.00006 0.01156
O12 -0.01128 0.00492 -0.00276
O13 -0.00328 -0.00051 -0.00130
O14 -0.00012 0.00166 -0.00382
O15 0.00181 -0.00124 0.00711
O16 0.00003 0.01038 -0.04836
O17 0.01652 0.00583 0.00497
O18 -0.00025 -0.00079 -0.00270
O19 0.00646 0.01782 0.28580
O20 0.00210 -0.00505 0.01426
O21 -0.00797 0.00116 0.00127
O22 -0.01434 -0.01516 -0.01145
O23 -0.00312 -0.00267 0.00140
O24 -0.00050 0.00409 -0.00228
O25 0.00613 -0.01821 -0.01295
O26 0.00123 -0.00108 -0.00277
O27 0.00608 0.02037 -0.00134
O28 0.00008 0.00486 0.01039
O29 -0.00254 -0.00002 -0.00049
O30 -0.00085 -0.00162 -0.00925
O31 0.00253 -0.00063 -0.00220
O32 0.00102 -0.00426 -0.00886
O33 -0.00049 -0.00076 -0.00523
O34 -0.00070 -0.00089 -0.00286
O35 -0.00251 0.00160 -0.00088
O36 0.00231 0.00196 -0.00242
O37 -0.00076 0.00846 -0.00496
O38 -0.00090 -0.00024 0.00135
O39 -0.00003 0.00098 -0.00686
O40 -0.01117 -0.02331 -0.01737
O41 -0.00174 -0.00352 0.00057
O42 0.00044 -0.00030 -0.00226

O20 moved by 0.01500 -0.00003 -0.00001
V1 -0.00665 -0.00424 -0.00099
V2 0.04720 -0.01233 0.01085
V3 -0.00186 0.00391 0.00249
V4 0.02135 -0.01028 -0.00462
V5 -0.01760 -0.00043 0.00375
V6 -0.00494 -0.00320 -0.00275
V7 0.00190 0.00845 0.00048
V8 -0.00052 0.00179 0.00104
V9 -0.00354 -0.00128 -0.00129
V10 0.00613 -0.00273 0.00586
V11 -0.00143 0.00593 -0.00458
V12 0.00086 0.00031 0.00025
Sn1 0.00282 0.00300 0.00348
Sn2 0.00052 -0.00042 -0.00099
Nb1 0.00134 -0.00732 -0.00584
Nb2 -0.00381 0.00628 0.00136
Nb3 -0.01619 -0.01031 -0.00156
Nb4 0.01838 -0.00846 0.00473
O1 0.00139 -0.00181 0.00018
O2 -0.00003 -0.00019 -0.00203
O3 0.00480 0.00036 0.00041
O4 0.00111 -0.00247 -0.00273
O5 -0.00102 0.00045 0.00049
O6 0.00044 0.00067 -0.00409
O7 0.01032 -0.00753 0.02567
O8 0.00265 0.00723 0.00484
O9 -0.00054 0.00293 -0.00365
O10 0.00083 0.00403 0.00005
O11 0.00250 -0.00020 0.00031
O12 0.00252 -0.00080 -0.00035
O13 -0.00260 0.00111 0.00120
O14 -0.00126 0.00494 0.00923
O15 0.00027 -0.00061 0.00012
O16 0.00266 -0.00455 0.00544
O17 -0.00138 0.00786 -0.00190
O18 0.00006 -0.00133 -0.00067
O19 0.00148 -0.00560 -0.00168
O20 -0.11628 0.03403 -0.01874
O21 -0.00083 0.00719 0.00695
O22 0.01961 -0.00697 0.00484
O23 -0.00327 -0.00810 0.00007
O24 -0.00117 -0.00023 0.00018
O25 -0.00580 0.00542 0.00216
O26 0.00069 -0.00142 0.00001
O27 0.01044 -0.00138 -0.01511
O28 0.00519 0.00219 0.00022
O29 0.00247 -0.00117 0.00102
O30 -0.00063 -0.00168 -0.00123
O31 0.00397 0.00174 0.00148
O32 0.00085 -0.00113 0.00025
O33 0.00002 -0.00120 0.00096
O34 0.00031 -0.00101 0.00252
O35 -0.00153 0.00126 -0.00008
O36 0.00191 0.00291 0.00027
O37 -0.00262 0.00016 0.00047
O38 -0.00302 0.00098 -0.00325
O39 -0.00036 0.00000 0.00100
O40 0.00036 -0.00107 -0.00094
O41 0.01896 -0.00064 -0.00805
O42 0.00251 -0.00302 -0.01756

O20 moved by -0.01500 0.00003 0.00001
V1 -0.00032 -0.00205 -0.00139
V2 -0.04013 0.00680 -0.01149
V3 -0.00134 -0.00314 0.00259
V4 -0.02266 0.00457 0.00234
V5 0.00317 0.00595 0.00079
V6 0.01643 -0.00407 0.00528
V7 -0.00309 -0.00134 0.00095
V8 0.00079 -0.00250 0.00308
V9 -0.00213 0.00086 -0.00020
V10 0.00462 -0.00162 -0.00622
V11 -0.00126 0.00273 0.00412
V12 -0.00016 -0.00203 0.00245
Sn1 -0.00162 -0.00312 -0.00374
Sn2 0.00066 0.00132 0.00129
Nb1 -0.00085 -0.00454 0.00140
Nb2 -0.00231 0.00523 -0.00017
Nb3 0.01496 -0.00082 -0.00468
Nb4 -0.01426 0.00317 -0.00943
O1 0.00054 -0.00101 0.00022
O2 -0.00049 0.00092 -0.00248
O3 0.00289 0.00089 0.00117
O4 0.00037 -0.00084 -0.00019
O5 -0.00122 -0.00013 -0.00008
O6 -0.00170 -0.00093 0.00094
O7 -0.01613 0.00985 -0.02270
O8 0.00313 -0.00255 -0.00458
O9 -0.00249 0.00117 -0.00256
O10 -0.00043 0.00374 -0.00006
O11 -0.00044 -0.00062 0.00433
O12 0.00146 0.00126 -0.00015
O13 -0.00254 -0.00035 0.00099
O14 0.00089 -0.00119 -0.00869
O15 0.00497 -0.00031 0.00029
O16 -0.00269 0.00297 -0.00563
O17 0.00401 -0.00797 0.00346
O18 -0.00004 -0.00018 -0.00022
O19 -0.00117 0.00422 -0.00045
O20 0.11771 -0.03367 0.01941
O21 -0.01240 -0.00328 -0.00611
O22 -0.01521 0.00350 -0.00786
O23 -0.00107 0.00760 -0.00076
O24 -0.00067 0.00314 -0.00059
O25 0.00878 -0.00502 0.00211
O26 0.00128 -0.00086 -0.00061
O27 -0.01465 0.00131 0.01751
O28 -0.00404 0.00090 0.00096
O29 0.00087 -0.00056 0.00032
O30 -0.00073 -0.00171 -0.00136
O31 0.00393 0.00076 0.00058
O32 0.00128 -0.00098 -0.00167
O33 -0.00126 -0.00021 -0.00301
O34 -0.00119 -0.00090 -0.00075
O35 -0.00344 0.00148 0.00121
O36 0.00087 0.00102 -0.00006
O37 -0.00170 0.00439 -0.00212
O38 0.00388 0.00447 0.00271
O39 0.00085 -0.00079 0.00194
O40 0.00174 -0.00033 -0.00034
O41 -0.02110 -0.00085 0.00739
O42 -0.00322 0.00628 0.02045

O20 moved by 0.00251 0.01479 0.00001
V1 -0.00879 -0.00407 -0.00588
V2 -0.00121 0.04034 0.00321
V3 0.00123 -0.01393 0.00259
V4 -0.00566 0.04811 -0.01103
V5 -0.01390 0.00944 0.00297
V6 -0.00458 -0.00206 -0.00003
V7 -0.01120 -0.02378 -0.00226
V8 0.00079 -0.00317 0.00784
V9 -0.00293 0.00408 0.00106
V10 0.00418 -0.00210 -0.00603
V11 0.00021 -0.00138 0.01808
V12 0.00102 -0.01398 0.00854
Sn1 0.00221 -0.00026 -0.00847
Sn2 0.00077 0.00260 0.00662
Nb1 -0.00122 -0.00376 0.00797
Nb2 -0.00240 0.00140 0.00030
Nb3 0.00652 0.00384 -0.00262
Nb4 -0.00093 0.02025 -0.02198
O1 -0.00127 0.00023 -0.00024
O2 -0.00033 0.00312 0.00008
O3 0.00432 0.00146 0.00222
O4 -0.00026 0.00136 0.00225
O5 -0.00249 0.00333 0.00016
O6 -0.00017 -0.00352 -0.00025
O7 -0.02025 -0.00001 -0.00725
O8 0.00997 0.00773 0.01384
O9 -0.00159 0.00373 -0.00357
O10 0.00177 0.01152 -0.00223
O11 0.00284 -0.00497 0.00701
O12 0.00286 0.00309 0.00008
O13 -0.00373 -0.00243 0.00026
O14 0.00414 -0.00583 -0.02446
O15 0.00494 0.00197 0.00132
O16 -0.01229 0.01819 -0.02330
O17 0.03130 0.03043 -0.00509
O18 0.00097 0.00069 -0.00369
O19 -0.00679 0.01011 0.00275
O20 0.01445 -0.18096 0.04896
O21 0.01005 0.00785 0.01258
O22 -0.00618 -0.00401 -0.00341
O23 -0.00110 0.02240 0.00036
O24 -0.00018 0.00630 -0.00184
O25 0.00531 -0.01232 -0.01161
O26 0.00141 -0.00048 -0.00175
O27 -0.00481 -0.00768 0.00452
O28 0.00221 0.00072 0.00107
O29 -0.00103 0.00006 -0.00053
O30 -0.00068 -0.00179 -0.00345
O31 0.00251 -0.00032 -0.00108
O32 0.00195 -0.00119 -0.00542
O33 -0.00020 -0.00102 -0.00439
O34 0.00055 -0.00419 0.00126
O35 -0.00221 0.00144 0.00074
O36 0.00178 0.00035 -0.00077
O37 -0.00040 0.01056 -0.00503
O38 0.00141 0.02332 -0.01770
O39 0.00078 -0.00211 0.00131
O40 0.00326 0.00210 0.00033
O41 -0.00472 -0.00888 -0.00026
O42 -0.00224 0.00809 0.02532

O20 moved by -0.00251 -0.01479 -0.00001
V1 0.00182 -0.00207 0.00350
V2 0.00868 -0.04580 -0.00254
V3 -0.00432 0.01454 0.00248
V4 0.00238 -0.04883 0.00537
V5 -0.00076 -0.00356 0.00150
V6 0.01625 -0.00534 0.00243
V7 0.00991 0.03058 0.00358
V8 -0.00053 0.00249 -0.00362
V9 -0.00275 -0.00445 -0.00253
V10 0.00653 -0.00231 0.00574
V11 -0.00287 0.00999 -0.01828
V12 -0.00033 0.01219 -0.00582
Sn1 -0.00101 0.00026 0.00815
Sn2 0.00042 -0.00166 -0.00625
Nb1 0.00171 -0.00813 -0.01229
Nb2 -0.00374 0.01001 0.00090
Nb3 -0.00762 -0.01495 -0.00356
Nb4 0.00576 -0.02565 0.01641
O1 0.00321 -0.00302 0.00063
O2 -0.00016 -0.00241 -0.00443
O3 0.00337 -0.00023 -0.00064
O4 0.00172 -0.00461 -0.00510
O5 0.00027 -0.00302 0.00024
O6 -0.00107 0.00321 -0.00297
O7 0.01398 0.00281 0.00952
O8 -0.00409 -0.00306 -0.01341
O9 -0.00144 0.00049 -0.00270
O10 -0.00135 -0.00362 0.00219
O11 -0.00075 0.00404 -0.00235
O12 0.00114 -0.00266 -0.00059
O13 -0.00142 0.00316 0.00191
O14 -0.00449 0.00945 0.02497
O15 0.00022 -0.00285 -0.00091
O16 0.01205 -0.01940 0.02261
O17 -0.02758 -0.02974 0.00658
O18 -0.00092 -0.00221 0.00270
O19 0.00693 -0.01135 -0.00484
O20 -0.01235 0.17565 -0.04451
O21 -0.02358 -0.00399 -0.01191
O22 0.01087 0.00029 0.00064
O23 -0.00308 -0.02310 -0.00117
O24 -0.00165 -0.00332 0.00139
O25 -0.00233 0.01251 0.01572
O26 0.00056 -0.00180 0.00112
O27 0.00089 0.00743 -0.00259
O28 -0.00095 0.00245 0.00018
O29 0.00433 -0.00179 0.00186
O30 -0.00067 -0.00160 0.00081
O31 0.00536 0.00277 0.00312
O32 0.00019 -0.00092 0.00397
O33 -0.00101 -0.00045 0.00237
O34 -0.00145 0.00227 0.00055
O35 -0.00275 0.00130 0.00038
O36 0.00102 0.00357 0.00097
O37 -0.00390 -0.00589 0.00332
O38 -0.00054 -0.01803 0.01749
O39 -0.00030 0.00130 0.00159
O40 -0.00117 -0.00349 -0.00159
O41 0.00186 0.00752 0.00004
O42 0.00147 -0.00493 -0.02240

O20 moved by 0.00291 0.00334 0.01433
V1 -0.01720 -0.01159 -0.00002
V2 0.02908 -0.01202 0.06630
V3 -0.00079 0.00289 0.01222
V4 -0.00646 0.02301 0.03936
V5 -0.00617 0.00782 0.01096
V6 -0.00834 -0.00549 0.00995
V7 -0.00137 0.00426 0.01214
V8 0.00091 -0.00029 -0.00534
V9 0.00010 0.00072 -0.00914
V10 0.00679 0.00011 -0.02754
V11 -0.00158 0.01115 -0.01815
V12 -0.00194 0.02323 -0.01266
Sn1 0.00459 -0.00929 0.00234
Sn2 -0.00215 0.00157 -0.01994
Nb1 0.00530 -0.01440 -0.03243
Nb2 -0.00491 0.01233 -0.00176
Nb3 -0.01289 -0.00921 0.00815
Nb4 0.00599 -0.01998 -0.02093
O1 0.00669 -0.00477 0.00169
O2 -0.00081 0.00229 -0.01371
O3 0.00572 0.00196 0.00011
O4 0.00182 -0.00501 -0.00956
O5 0.00134 -0.00231 0.00492
O6 0.00126 -0.00166 0.00993
O7 0.04635 -0.00877 0.01565
O8 0.01754 0.02450 0.01765
O9 -0.00098 -0.00221 -0.00106
O10 0.00170 0.00893 -0.00341
O11 0.00165 0.00512 -0.00801
O12 -0.00027 -0.00237 -0.00182
O13 0.00445 0.00438 0.00663
O14 -0.00727 0.01672 0.04632
O15 0.00329 -0.00151 -0.00138
O16 0.00910 -0.01420 0.01132
O17 -0.01139 -0.00982 -0.00555
O18 -0.00040 -0.00011 0.00248
O19 0.00108 -0.00082 -0.01457
O20 -0.03409 0.01559 -0.24879
O21 0.02218 0.01340 0.01282
O22 0.01485 -0.00532 0.00022
O23 -0.00117 0.01437 -0.00892
O24 -0.00057 0.00076 0.00308
O25 0.00329 -0.01395 0.04860
O26 0.00105 -0.00366 0.00273
O27 -0.02852 0.00779 0.01857
O28 0.00487 -0.00275 -0.01916
O29 0.00212 -0.00110 0.00236
O30 -0.00044 -0.00313 0.00676
O31 0.00606 -0.00061 0.00495
O32 -0.00031 -0.00077 0.00779
O33 -0.00122 -0.00138 0.00302
O34 -0.00215 0.00009 0.01151
O35 -0.00924 0.00185 0.00373
O36 -0.00187 0.00096 0.00370
O37 -0.00402 -0.00615 0.00582
O38 -0.01324 -0.04027 0.01133
O39 -0.00188 0.00232 0.00836
O40 -0.00307 -0.00447 -0.00180
O41 -0.01780 -0.00305 -0.00012
O42 -0.00470 0.01431 0.05225

O20 moved by -0.00291 -0.00334 -0.01433
V1 0.01014 0.00527 -0.00218
V2 -0.02023 0.00326 -0.05664
V3 -0.00244 -0.00186 -0.00711
V4 0.00458 -0.02655 -0.04334
V5 -0.00818 -0.00217 -0.00643
V6 0.01994 -0.00189 -0.00749
V7 0.00029 0.00313 -0.01053
V8 -0.00070 -0.00038 0.00922
V9 -0.00578 -0.00118 0.00749
V10 0.00391 -0.00438 0.02708
V11 -0.00112 -0.00237 0.01729
V12 0.00260 -0.02434 0.01502
Sn1 -0.00336 0.00918 -0.00233
Sn2 0.00332 -0.00070 0.02012
Nb1 -0.00470 0.00240 0.02750
Nb2 -0.00126 -0.00069 0.00298
Nb3 0.01114 -0.00222 -0.01403
Nb4 -0.00004 0.01258 0.01420
O1 -0.00463 0.00188 -0.00127
O2 0.00029 -0.00159 0.00899
O3 0.00199 -0.00073 0.00142
O4 -0.00032 0.00163 0.00650
O5 -0.00352 0.00254 -0.00448
O6 -0.00250 0.00143 -0.01305
O7 -0.05075 0.01108 -0.01317
O8 -0.01148 -0.01936 -0.01709
O9 -0.00202 0.00631 -0.00516
O10 -0.00132 -0.00121 0.00342
O11 0.00041 -0.00581 0.01237
O12 0.00420 0.00274 0.00131
O13 -0.00956 -0.00360 -0.00441
O14 0.00678 -0.01275 -0.04478
O15 0.00192 0.00055 0.00176
O16 -0.00899 0.01234 -0.01117
O17 0.01366 0.00903 0.00733
O18 0.00039 -0.00140 -0.00322
O19 -0.00067 -0.00081 0.01229
O20 0.03274 -0.01140 0.24310
O21 -0.03576 -0.00976 -0.01220
O22 -0.01000 0.00170 -0.00296
O23 -0.00321 -0.01493 0.00830
O24 -0.00128 0.00204 -0.00342
O25 -0.00035 0.01503 -0.04561
O26 0.00098 0.00144 -0.00329
O27 0.02397 -0.00771 -0.01626
O28 -0.00345 0.00586 0.02004
O29 0.00124 -0.00065 -0.00098
O30 -0.00092 -0.00027 -0.00924
O31 0.00181 0.00313 -0.00282
O32 0.00240 -0.00134 -0.00901
O33 -0.00002 -0.00006 -0.00489
O34 0.00124 -0.00198 -0.00954
O35 0.00424 0.00089 -0.00257
O36 0.00473 0.00298 -0.00346
O37 -0.00035 0.01051 -0.00734
O38 0.01359 0.04448 -0.01180
O39 0.00233 -0.00306 -0.00538
O40 0.00506 0.00295 0.00048
O41 0.01504 0.00185 -0.00005
O42 0.00391 -0.01102 -0.04955

O21 moved by 0.01500 -0.00003 -0.00001
V1 -0.00761 -0.00097 -0.00201
V2 0.00218 0.00079 -0.01503
V3 0.00228 -0.03619 0.02712
V4 0.00931 -0.01874 -0.01203
V5 -0.01478 -0.00243 -0.00035
V6 0.34339 -0.06629 -0.01186
V7 0.00863 0.02428 -0.00465
V8 -0.00429 0.00580 0.00587
V9 -0.01290 0.01609 -0.00931
V10 -0.00018 -0.00396 0.02455
V11 0.00036 0.00243 -0.00212
V12 0.00136 -0.00049 -0.00179
Sn1 0.00283 0.00117 -0.00044
Sn2 0.00156 -0.00220 0.01158
Nb1 0.01047 -0.01608 -0.01488
Nb2 -0.00581 0.00333 0.00549
Nb3 -0.00889 0.00831 0.02250
Nb4 -0.04887 -0.05104 -0.01379
O1 0.00390 -0.00161 0.00034
O2 0.00105 -0.00230 0.00459
O3 0.00573 0.00190 0.00041
O4 0.00115 -0.00114 -0.00810
O5 -0.00077 0.00008 0.00027
O6 0.00084 -0.00040 -0.00865
O7 0.00489 0.00046 0.00127
O8 0.00237 0.00292 0.00151
O9 -0.00032 0.00630 -0.00686
O10 0.03787 0.07577 -0.02324
O11 0.00369 -0.00377 0.00298
O12 0.01112 0.00575 0.00032
O13 -0.00783 0.00064 -0.00390
O14 -0.00121 0.00342 0.00613
O15 -0.00724 0.00248 -0.00077
O16 -0.00354 0.00463 -0.00039
O17 0.00456 0.00059 0.00161
O18 0.00229 -0.00514 -0.00456
O19 -0.00569 0.00613 -0.00015
O20 0.00639 0.01604 0.02562
O21 -0.51505 0.05272 0.01673
O22 0.00510 -0.00939 -0.00293
O23 0.01505 -0.03688 0.02018
O24 -0.00063 -0.00029 -0.00237
O25 0.01018 0.03985 -0.00509
O26 0.00064 0.00003 -0.00141
O27 -0.00752 -0.00209 0.00010
O28 0.01244 -0.01495 -0.05266
O29 0.00282 -0.00043 0.00146
O30 0.00038 -0.00411 -0.00175
O31 0.00002 -0.00012 0.00052
O32 0.00081 -0.00092 0.00003
O33 0.00204 -0.00331 -0.00142
O34 0.01402 -0.02084 0.05645
O35 0.00531 0.00167 -0.00117
O36 0.01032 0.00406 -0.00002
O37 -0.00405 0.00301 0.00049
O38 -0.00097 0.00063 0.00126
O39 -0.00009 -0.00029 0.00485
O40 -0.00124 -0.00106 -0.00074
O41 0.08726 0.02189 0.00440
O42 0.02485 -0.00568 -0.03424

O21 moved by -0.01500 0.00003 0.00001
V1 0.00055 -0.00528 -0.00037
V2 0.00534 -0.00651 0.01475
V3 -0.00555 0.03700 -0.02213
V4 -0.01060 0.01343 0.00956
V5 -0.00011 0.00803 0.00488
V6 -0.37163 0.06826 0.01765
V7 -0.00891 -0.01667 0.00612
V8 0.00452 -0.00641 -0.00182
V9 0.00705 -0.01636 0.00763
V10 0.01094 -0.00039 -0.02406
V11 -0.00316 0.00606 0.00172
V12 -0.00064 -0.00117 0.00439
Sn1 -0.00158 -0.00128 0.00015
Sn2 -0.00027 0.00317 -0.01121
Nb1 -0.01016 0.00413 0.00973
Nb2 -0.00037 0.00813 -0.00433
Nb3 0.00758 -0.01922 -0.02827
Nb4 0.05810 0.04648 0.00993
O1 -0.00193 -0.00123 0.00007
O2 -0.00157 0.00297 -0.00900
O3 0.00198 -0.00065 0.00117
O4 0.00033 -0.00211 0.00527
O5 -0.00145 0.00022 0.00018
O6 -0.00208 0.00015 0.00534
O7 -0.01079 0.00213 0.00114
O8 0.00348 0.00180 -0.00121
O9 -0.00269 -0.00207 0.00056
O10 -0.03785 -0.06920 0.02340
O11 -0.00157 0.00289 0.00159
O12 -0.00717 -0.00539 -0.00085
O13 0.00254 0.00011 0.00618
O14 0.00079 0.00044 -0.00532
O15 0.01206 -0.00297 0.00100
O16 0.00346 -0.00615 0.00004
O17 -0.00187 -0.00091 -0.00001
O18 -0.00230 0.00363 0.00366
O19 0.00596 -0.00756 -0.00199
O20 -0.00524 -0.01602 -0.02512
O21 0.53358 -0.05794 -0.01920
O22 0.00000 0.00537 0.00001
O23 -0.01898 0.03474 -0.01987
O24 -0.00125 0.00304 0.00194
O25 -0.00756 -0.03867 0.00895
O26 0.00133 -0.00227 0.00079
O27 0.00327 0.00192 0.00201
O28 -0.01052 0.01781 0.05363
O29 0.00059 -0.00132 -0.00011
O30 -0.00171 0.00068 -0.00080
O31 0.00782 0.00260 0.00156
O32 0.00132 -0.00117 -0.00139
O33 -0.00323 0.00186 -0.00057
O34 -0.01427 0.01880 -0.05478
O35 -0.01003 0.00105 0.00222
O36 -0.00739 -0.00005 0.00023
O37 -0.00014 0.00176 -0.00193
O38 0.00175 0.00464 -0.00171
O39 0.00058 -0.00049 -0.00188
O40 0.00333 -0.00034 -0.00053
O41 -0.08899 -0.02199 -0.00439
O42 -0.02473 0.00852 0.03533

O21 moved by 0.00251 0.01479 0.00001
V1 -0.00395 -0.00450 -0.00097
V2 0.00358 -0.00019 -0.00551
V3 -0.00367 -0.00968 0.00786
V4 -0.00014 -0.01243 -0.00761
V5 -0.00319 0.00064 0.00084
V6 -0.02189 0.05112 0.00409
V7 0.00150 0.00204 0.00144
V8 -0.00024 -0.00290 0.00034
V9 -0.00331 -0.00053 -0.00035
V10 0.00551 -0.00152 0.00172
V11 -0.00230 0.00030 0.00022
V12 0.00024 0.00005 0.00129
Sn1 0.00082 -0.00056 -0.00011
Sn2 0.00106 -0.00036 0.00536
Nb1 0.00015 -0.00448 -0.00685
Nb2 -0.00333 0.00544 0.00190
Nb3 -0.00163 -0.00352 -0.00122
Nb4 0.01859 0.00484 -0.00234
O1 0.00134 -0.00154 0.00013
O2 -0.00046 0.00095 -0.00392
O3 0.00400 0.00109 0.00065
O4 0.00067 -0.00165 -0.00294
O5 -0.00112 0.00029 -0.00001
O6 -0.00057 -0.00007 -0.00215
O7 -0.00160 0.00092 0.00135
O8 0.00343 0.00314 0.00068
O9 -0.00129 0.00239 -0.00349
O10 0.02703 0.00575 -0.00581
O11 0.00142 -0.00095 0.00345
O12 0.00391 0.00333 0.00025
O13 -0.00365 -0.00073 0.00051
O14 -0.00039 0.00230 0.00198
O15 0.00054 0.00747 -0.00399
O16 -0.00090 0.00144 -0.00123
O17 0.00354 0.00369 0.00217
O18 -0.00098 0.00131 0.00130
O19 -0.00098 0.00248 -0.00054
O20 0.00693 0.00774 0.01424
O21 -0.04210 -0.09725 0.00540
O22 -0.00579 0.00856 0.00124
O23 -0.00665 -0.00377 -0.00078
O24 -0.00106 0.00086 -0.00002
O25 0.01652 0.02822 -0.00458
O26 0.00183 0.00050 -0.00055
O27 -0.00252 0.00016 0.00131
O28 -0.00191 -0.00300 -0.00326
O29 0.00209 -0.00065 0.00081
O30 -0.00079 -0.00149 -0.00153
O31 0.00350 0.00252 0.00079
O32 0.00109 -0.00085 -0.00047
O33 -0.00066 0.00024 -0.00207
O34 -0.00776 -0.00457 0.00138
O35 -0.00198 0.00120 0.00027
O36 0.00215 0.00198 -0.00043
O37 0.00005 0.00573 0.00222
O38 -0.00020 0.00067 0.00024
O39 0.00043 -0.00064 0.00168
O40 0.00077 -0.00066 -0.00084
O41 0.01456 0.00117 0.00018
O42 -0.00023 -0.00200 -0.00378

O21 moved by -0.00251 -0.01479 -0.00001
V1 -0.00310 -0.00177 -0.00140
V2 0.00389 -0.00557 0.00527
V3 0.00055 0.01035 -0.00273
V4 -0.00132 0.00699 0.00510
V5 -0.01123 0.00517 0.00368
V6 0.03731 -0.05946 -0.00180
V7 -0.00263 0.00499 0.00004
V8 0.00047 0.00223 0.00379
V9 -0.00240 0.00020 -0.00123
V10 0.00520 -0.00285 -0.00204
V11 -0.00036 0.00838 -0.00066
V12 0.00046 -0.00168 0.00136
Sn1 0.00041 0.00042 -0.00016
Sn2 0.00014 0.00128 -0.00501
Nb1 0.00042 -0.00750 0.00221
Nb2 -0.00283 0.00604 -0.00070
Nb3 0.00045 -0.00752 -0.00478
Nb4 -0.01435 -0.01044 -0.00194
O1 0.00064 -0.00130 0.00028
O2 -0.00005 -0.00022 -0.00058
O3 0.00370 0.00016 0.00092
O4 0.00080 -0.00164 0.00001
O5 -0.00110 0.00001 0.00043
O6 -0.00067 -0.00022 -0.00103
O7 -0.00435 0.00167 0.00105
O8 0.00244 0.00160 -0.00038
O9 -0.00173 0.00178 -0.00276
O10 -0.02712 0.00216 0.00582
O11 0.00066 0.00010 0.00114
O12 0.00005 -0.00291 -0.00077
O13 -0.00148 0.00149 0.00168
O14 -0.00004 0.00155 -0.00119
O15 0.00459 -0.00865 0.00457
O16 0.00083 -0.00297 0.00097
O17 -0.00085 -0.00392 -0.00053
O18 0.00103 -0.00287 -0.00221
O19 0.00124 -0.00388 -0.00161
O20 -0.00539 -0.00773 -0.01372
O21 0.02490 0.10190 -0.00453
O22 0.01021 -0.01186 -0.00397
O23 0.00235 0.00334 0.00009
O24 -0.00077 0.00206 -0.00040
O25 -0.01302 -0.02686 0.00835
O26 0.00016 -0.00276 -0.00007
O27 -0.00166 -0.00028 0.00081
O28 0.00330 0.00599 0.00404
O29 0.00124 -0.00109 0.00054
O30 -0.00056 -0.00192 -0.00105
O31 0.00437 -0.00006 0.00129
O32 0.00104 -0.00126 -0.00093
O33 -0.00056 -0.00170 0.00008
O34 0.00689 0.00250 0.00070
O35 -0.00300 0.00155 0.00086
O36 0.00069 0.00195 0.00066
O37 -0.00442 -0.00124 -0.00391
O38 0.00101 0.00461 -0.00069
O39 0.00004 -0.00014 0.00129
O40 0.00130 -0.00075 -0.00044
O41 -0.01732 -0.00273 -0.00054
O42 -0.00054 0.00528 0.00668

O21 moved by 0.00291 0.00334 0.01433
V1 -0.00451 -0.00362 -0.00333
V2 0.00352 -0.00041 -0.01005
V3 -0.00074 -0.00605 0.00935
V4 0.00046 -0.00843 0.00256
V5 -0.00628 0.00163 0.00508
V6 0.02552 0.00297 0.03072
V7 0.00253 0.00776 0.00166
V8 -0.00035 -0.00039 0.00197
V9 -0.00627 0.00820 -0.00693
V10 0.00600 -0.00314 -0.00066
V11 -0.00243 0.00055 0.00043
V12 0.00046 0.00086 -0.00187
Sn1 0.00072 -0.00130 -0.00199
Sn2 0.00127 0.00245 0.00055
Nb1 -0.00014 -0.01006 -0.01621
Nb2 -0.00299 0.00755 -0.00093
Nb3 0.00109 -0.00925 -0.01078
Nb4 0.00708 -0.00661 0.01479
O1 0.00148 -0.00163 0.00059
O2 -0.00010 -0.00005 -0.00071
O3 0.00448 0.00108 0.00112
O4 0.00078 -0.00193 -0.00348
O5 -0.00091 -0.00032 0.00177
O6 -0.00113 0.00018 0.00081
O7 -0.00337 0.00109 0.00197
O8 0.00338 0.00329 0.00140
O9 -0.00203 -0.00035 -0.00177
O10 0.01191 0.01484 -0.00795
O11 0.00085 0.00095 0.00218
O12 0.00365 0.00119 -0.00054
O13 -0.00444 -0.00024 0.00429
O14 -0.00088 0.00354 0.00682
O15 0.00114 -0.00211 0.00013
O16 -0.00119 0.00141 -0.00294
O17 0.00157 0.00018 0.00012
O18 -0.00023 -0.00050 -0.00152
O19 -0.00071 0.00069 -0.00163
O20 0.00941 0.01523 0.01615
O21 -0.08018 -0.00997 -0.07694
O22 -0.00037 0.00155 -0.00246
O23 0.00668 -0.01109 0.00296
O24 -0.00102 0.00131 -0.00014
O25 0.00045 0.00075 -0.00429
O26 0.00093 -0.00077 -0.00031
O27 -0.00029 0.00211 0.00226
O28 -0.02175 0.00887 0.01599
O29 0.00251 -0.00080 0.00086
O30 0.00012 -0.00362 0.00142
O31 0.00275 0.00053 0.00123
O32 0.00087 -0.00048 0.00106
O33 -0.00015 -0.00138 -0.00244
O34 0.02472 -0.01661 0.02488
O35 -0.00088 0.00152 0.00098
O36 0.00459 0.00202 0.00080
O37 0.00042 0.00792 0.00270
O38 -0.00011 -0.00009 0.00138
O39 0.00023 -0.00047 0.00416
O40 0.00057 -0.00112 -0.00035
O41 0.01628 0.00222 0.00134
O42 -0.00501 -0.00164 -0.00634

O21 moved by -0.00291 -0.00334 -0.01433
V1 -0.00255 -0.00267 0.00099
V2 0.00396 -0.00533 0.00979
V3 -0.00242 0.00665 -0.00413
V4 -0.00192 0.00301 -0.00491
V5 -0.00820 0.00418 -0.00053
V6 -0.01022 -0.01088 -0.02790
V7 -0.00367 -0.00063 -0.00020
V8 0.00059 -0.00027 0.00210
V9 0.00059 -0.00863 0.00540
V10 0.00469 -0.00119 0.00036
V11 -0.00024 0.00817 -0.00092
V12 0.00023 -0.00247 0.00452
Sn1 0.00052 0.00114 0.00176
Sn2 -0.00009 -0.00158 -0.00027
Nb1 0.00076 -0.00187 0.01165
Nb2 -0.00316 0.00395 0.00217
Nb3 -0.00223 -0.00186 0.00473
Nb4 -0.00343 0.00135 -0.01955
O1 0.00050 -0.00121 -0.00019
O2 -0.00041 0.00078 -0.00383
O3 0.00322 0.00017 0.00044
O4 0.00070 -0.00138 0.00050
O5 -0.00131 0.00064 -0.00136
O6 -0.00011 -0.00046 -0.00400
O7 -0.00259 0.00149 0.00043
O8 0.00250 0.00147 -0.00110
O9 -0.00099 0.00450 -0.00448
O10 -0.01140 -0.00669 0.00789
O11 0.00123 -0.00177 0.00236
O12 0.00032 -0.00078 0.00001
O13 -0.00064 0.00104 -0.00226
O14 0.00045 0.00031 -0.00603
O15 0.00406 0.00123 0.00025
O16 0.00114 -0.00296 0.00272
O17 0.00111 -0.00045 0.00149
O18 0.00026 -0.00103 0.00065
O19 0.00097 -0.00207 -0.00057
O20 -0.00774 -0.01486 -0.01552
O21 0.06397 0.01399 0.07756
O22 0.00503 -0.00520 -0.00039
O23 -0.01080 0.01043 -0.00368
O24 -0.00082 0.00157 -0.00027
O25 0.00245 -0.00045 0.00844
O26 0.00105 -0.00151 -0.00029
O27 -0.00386 -0.00220 -0.00013
O28 0.02253 -0.00569 -0.01470
O29 0.00081 -0.00093 0.00049
O30 -0.00148 0.00025 -0.00402
O31 0.00514 0.00195 0.00085
O32 0.00127 -0.00163 -0.00245
O33 -0.00108 -0.00007 0.00049
O34 -0.02618 0.01506 -0.02319
O35 -0.00409 0.00122 0.00015
O36 -0.00179 0.00192 -0.00058
O37 -0.00483 -0.00355 -0.00439
O38 0.00092 0.00535 -0.00183
O39 0.00024 -0.00031 -0.00118
O40 0.00150 -0.00029 -0.00094
O41 -0.01885 -0.00386 -0.00171
O42 0.00438 0.00494 0.00927

O22 moved by 0.01500 -0.00003 -0.00001
V1 -0.00945 0.00406 0.00558
V2 0.00076 -0.00124 -0.00986
V3 0.01474 -0.00324 0.00505
V4 -0.07551 -0.04279 -0.01444
V5 0.22417 -0.06796 -0.02693
V6 0.04074 0.01266 0.00014
V7 -0.00579 -0.00245 0.00105
V8 -0.00356 0.01381 -0.00337
V9 0.00368 -0.00726 -0.00593
V10 0.00599 -0.00153 -0.00028
V11 0.00252 -0.00080 0.01285
V12 -0.00106 0.00103 0.00069
Sn1 0.00067 0.00112 -0.00459
Sn2 -0.00261 -0.00137 0.00753
Nb1 0.00161 -0.00800 0.00025
Nb2 -0.00312 0.00580 -0.00076
Nb3 0.00598 -0.01894 -0.00141
Nb4 -0.02621 0.00013 -0.00587
O1 0.00228 -0.00163 0.00038
O2 0.00060 -0.00007 -0.00083
O3 0.00177 -0.00034 0.00050
O4 -0.00033 -0.00132 -0.00109
O5 0.00003 -0.00153 -0.00094
O6 -0.00056 0.00072 -0.00373
O7 0.00210 0.00140 0.00174
O8 0.00740 0.00295 0.00036
O9 -0.00137 0.00366 -0.00410
O10 -0.00355 -0.00066 0.00212
O11 0.00205 0.00174 -0.02836
O12 -0.00502 -0.02036 -0.00538
O13 -0.00164 -0.00043 0.00024
O14 -0.00033 0.00251 0.00098
O15 0.00457 0.00015 0.00000
O16 0.00304 0.02239 -0.01516
O17 0.08107 0.01054 0.00355
O18 0.00075 -0.00257 -0.00347
O19 0.00089 0.01875 0.01157
O20 0.01826 -0.01194 0.01254
O21 -0.00423 -0.00658 -0.00090
O22 -0.34981 0.07026 0.04025
O23 -0.00048 0.00143 -0.00144
O24 -0.00142 -0.00056 0.00121
O25 0.02803 -0.01176 -0.00933
O26 0.00604 0.00000 0.00054
O27 -0.00513 0.00019 0.00183
O28 -0.00478 0.00379 0.00513
O29 -0.00463 -0.00023 0.00039
O30 -0.00120 -0.00200 0.00108
O31 0.00186 0.00182 -0.00221
O32 0.00163 -0.00143 -0.00198
O33 0.01136 -0.01505 0.02762
O34 -0.00369 0.00052 -0.00026
O35 -0.00460 0.00166 0.00055
O36 0.00331 0.00271 0.00017
O37 -0.00134 0.00608 -0.00316
O38 0.00013 0.00099 0.00049
O39 -0.00072 0.00081 0.00160
O40 0.00082 -0.00020 0.00018
O41 0.04287 0.03859 0.00431
O42 0.00037 0.00198 0.00327

O22 moved by -0.01500 0.00003 0.00001
V1 0.00234 -0.01027 -0.00795
V2 0.00671 -0.00450 0.00936
V3 -0.01792 0.00368 0.00021
V4 0.07629 0.03806 0.01241
V5 -0.26447 0.08585 0.03646
V6 -0.02945 -0.02239 0.00230
V7 0.00460 0.00918 0.00035
V8 0.00379 -0.01449 0.00754
V9 -0.00961 0.00701 0.00414
V10 0.00469 -0.00285 -0.00003
V11 -0.00506 0.00956 -0.01316
V12 0.00175 -0.00266 0.00192
Sn1 0.00059 -0.00120 0.00428
Sn2 0.00387 0.00226 -0.00711
Nb1 -0.00101 -0.00402 -0.00501
Nb2 -0.00306 0.00564 0.00195
Nb3 -0.00730 0.00798 -0.00425
Nb4 0.03062 -0.00490 0.00157
O1 -0.00029 -0.00121 0.00003
O2 -0.00110 0.00080 -0.00362
O3 0.00591 0.00158 0.00107
O4 0.00179 -0.00191 -0.00180
O5 -0.00226 0.00184 0.00138
O6 -0.00066 -0.00103 0.00055
O7 -0.00794 0.00118 0.00068
O8 -0.00150 0.00177 -0.00006
O9 -0.00165 0.00056 -0.00218
O10 0.00418 0.00912 -0.00237
O11 0.00039 -0.00288 0.03331
O12 0.00950 0.02109 0.00492
O13 -0.00352 0.00117 0.00195
O14 -0.00011 0.00137 -0.00012
O15 0.00059 -0.00103 0.00039
O16 -0.00336 -0.02361 0.01454
O17 -0.07810 -0.01014 -0.00172
O18 -0.00073 0.00107 0.00255
O19 -0.00092 -0.02001 -0.01354
O20 -0.01652 0.01127 -0.01186
O21 -0.00933 0.01056 0.00179
O22 0.37678 -0.08489 -0.04796
O23 -0.00380 -0.00186 0.00070
O24 -0.00040 0.00350 -0.00164
O25 -0.02445 0.01169 0.01283
O26 -0.00406 -0.00228 -0.00115
O27 0.00087 -0.00032 0.00028
O28 0.00626 -0.00032 -0.00476
O29 0.00789 -0.00151 0.00096
O30 -0.00014 -0.00141 -0.00369
O31 0.00591 0.00057 0.00442
O32 0.00050 -0.00068 0.00059
O33 -0.01233 0.01347 -0.03014
O34 0.00287 -0.00218 0.00257
O35 -0.00034 0.00109 0.00060
O36 -0.00043 0.00123 0.00005
O37 -0.00299 -0.00148 0.00152
O38 0.00067 0.00426 -0.00091
O39 0.00122 -0.00162 0.00136
O40 0.00126 -0.00120 -0.00144
O41 -0.04594 -0.04078 -0.00470
O42 -0.00113 0.00125 -0.00043

O22 moved by 0.00251 0.01479 0.00001
V1 -0.00424 -0.00125 -0.00265
V2 0.00376 -0.00299 0.00058
V3 -0.00476 -0.02349 0.00569
V4 -0.00068 0.01080 0.00015
V5 -0.04865 0.04329 0.00768
V6 -0.01886 -0.05527 0.00307
V7 -0.00155 -0.00661 0.00016
V8 0.00130 -0.00285 0.00574
V9 -0.00528 0.00772 -0.00231
V10 0.00435 -0.00353 -0.00158
V11 0.00069 -0.00031 0.01104
V12 -0.00034 -0.00233 0.00206
Sn1 0.00094 0.00258 -0.00387
Sn2 0.00065 0.00267 0.00027
Nb1 0.00175 -0.01030 -0.00548
Nb2 -0.00416 0.00271 -0.00044
Nb3 -0.00335 0.00360 0.00901
Nb4 0.00206 -0.00380 -0.00279
O1 0.00159 -0.00121 0.00032
O2 -0.00024 0.00063 -0.00091
O3 0.00346 0.00052 0.00144
O4 0.00021 0.00171 0.00174
O5 -0.00105 0.00005 0.00031
O6 0.00012 -0.00149 -0.00215
O7 -0.00141 0.00102 0.00079
O8 0.00331 0.00139 0.00060
O9 -0.00099 0.00628 -0.00511
O10 0.00967 0.03054 -0.01010
O11 0.00117 -0.00808 0.00693
O12 0.00369 0.01768 0.00462
O13 -0.00272 0.00005 0.00156
O14 -0.00032 0.00207 0.00096
O15 0.00316 0.00168 -0.00014
O16 0.00908 0.02287 -0.01483
O17 0.00625 0.00909 0.00275
O18 -0.00003 -0.00038 -0.00142
O19 0.00496 0.01353 0.01124
O20 -0.00162 -0.00323 -0.00020
O21 -0.01331 0.01187 0.00247
O22 0.01673 -0.10016 -0.00129
O23 -0.00086 0.00636 -0.00304
O24 -0.00042 0.00401 -0.00124
O25 0.00195 -0.00574 0.00043
O26 0.00103 -0.00148 -0.00095
O27 -0.00451 -0.00233 0.00028
O28 0.00878 0.01592 -0.03010
O29 -0.00039 0.00014 0.00031
O30 -0.00045 -0.00244 -0.00204
O31 0.00333 -0.00100 -0.00023
O32 0.00130 -0.00114 -0.00183
O33 -0.00447 -0.00468 -0.00708
O34 0.00264 0.00414 0.01627
O35 -0.00201 0.00176 0.00111
O36 0.00184 0.00110 0.00024
O37 -0.00120 0.00796 -0.00273
O38 0.00042 0.00418 -0.00092
O39 0.00047 -0.00125 0.00174
O40 0.00145 0.00028 0.00029
O41 0.02656 0.00481 -0.00089
O42 -0.00086 0.00237 0.00441

O22 moved by -0.00251 -0.01479 -0.00001
V1 -0.00279 -0.00500 0.00036
V2 0.00371 -0.00285 -0.00066
V3 0.00151 0.02463 -0.00075
V4 0.00011 -0.01624 -0.00239
V5 0.03480 -0.03853 -0.00331
V6 0.03091 0.04744 -0.00102
V7 0.00040 0.01380 0.00130
V8 -0.00103 0.00222 -0.00168
V9 -0.00036 -0.00824 0.00074
V10 0.00640 -0.00081 0.00120
V11 -0.00333 0.00909 -0.01149
V12 0.00103 0.00071 0.00060
Sn1 0.00028 -0.00273 0.00365
Sn2 0.00053 -0.00179 -0.00003
Nb1 -0.00124 -0.00159 0.00100
Nb2 -0.00196 0.00882 0.00159
Nb3 0.00225 -0.01493 -0.01519
Nb4 0.00208 -0.00153 -0.00156
O1 0.00035 -0.00162 0.00008
O2 -0.00028 0.00009 -0.00361
O3 0.00422 0.00071 0.00013
O4 0.00126 -0.00502 -0.00461
O5 -0.00118 0.00025 0.00010
O6 -0.00137 0.00122 -0.00100
O7 -0.00463 0.00159 0.00160
O8 0.00257 0.00335 -0.00033
O9 -0.00204 -0.00219 -0.00111
O10 -0.00961 -0.02347 0.01037
O11 0.00108 0.00726 -0.00259
O12 -0.00014 -0.01701 -0.00501
O13 -0.00239 0.00073 0.00063
O14 -0.00010 0.00177 -0.00025
O15 0.00212 -0.00263 0.00054
O16 -0.00883 -0.02387 0.01428
O17 -0.00307 -0.00942 -0.00117
O18 0.00005 -0.00116 0.00053
O19 -0.00455 -0.01488 -0.01319
O20 0.00289 0.00319 0.00027
O21 0.00034 -0.00815 -0.00165
O22 -0.01394 0.09816 -0.00166
O23 -0.00346 -0.00679 0.00232
O24 -0.00142 -0.00113 0.00085
O25 0.00081 0.00626 0.00374
O26 0.00096 -0.00080 0.00036
O27 0.00039 0.00224 0.00185
O28 -0.00768 -0.01313 0.03205
O29 0.00370 -0.00189 0.00104
O30 -0.00091 -0.00094 -0.00052
O31 0.00456 0.00345 0.00236
O32 0.00083 -0.00098 0.00044
O33 0.00333 0.00317 0.00513
O34 -0.00360 -0.00603 -0.01473
O35 -0.00300 0.00098 0.00002
O36 0.00093 0.00284 -0.00001
O37 -0.00313 -0.00344 0.00107
O38 0.00041 0.00113 0.00047
O39 0.00000 0.00048 0.00120
O40 0.00065 -0.00170 -0.00156
O41 -0.02955 -0.00599 0.00061
O42 0.00009 0.00094 -0.00145

O22 moved by 0.00291 0.00334 0.01433
V1 -0.00170 -0.00658 -0.00829
V2 0.00370 -0.00044 -0.00522
V3 0.00024 -0.01277 0.01052
V4 -0.00828 -0.00330 0.01465
V5 -0.01844 0.01632 0.02074
V6 -0.00222 -0.02958 0.01832
V7 -0.00154 -0.00337 0.00461
V8 -0.00206 0.00720 -0.00172
V9 -0.00508 -0.00040 -0.00963
V10 0.00505 -0.00147 -0.00339
V11 0.00044 0.00673 0.00188
V12 -0.00018 -0.00109 -0.00077
Sn1 0.00022 -0.00021 -0.00574
Sn2 0.00100 0.00016 -0.00260
Nb1 0.00174 -0.00851 -0.00908
Nb2 -0.00284 0.00636 -0.00348
Nb3 -0.00109 0.00200 -0.00823
Nb4 -0.00026 -0.00458 0.00323
O1 0.00100 -0.00134 0.00060
O2 -0.00072 0.00172 -0.00266
O3 0.00439 0.00163 0.00215
O4 0.00029 -0.00039 -0.00065
O5 -0.00164 0.00094 0.00294
O6 -0.00036 -0.00113 0.00219
O7 -0.00326 0.00072 0.00186
O8 0.00201 0.00210 0.00132
O9 -0.00197 -0.00028 -0.00110
O10 0.00471 0.01673 -0.00556
O11 -0.00901 -0.00244 0.02138
O12 0.00193 0.00607 -0.00221
O13 -0.00292 0.00059 0.00176
O14 -0.00058 0.00293 0.00498
O15 0.00310 0.00073 -0.00079
O16 -0.00112 0.00034 -0.00634
O17 0.01379 0.00561 0.00162
O18 0.00053 -0.00192 -0.00314
O19 0.00707 0.01966 0.00936
O20 0.00904 -0.00567 0.00301
O21 -0.00916 0.00568 -0.00068
O22 -0.00991 -0.01878 -0.08454
O23 -0.00111 0.00431 -0.00296
O24 -0.00127 -0.00053 0.00123
O25 -0.00397 -0.00078 -0.00050
O26 0.00269 -0.00118 0.00063
O27 -0.00140 -0.00058 0.00221
O28 -0.00166 -0.00875 -0.00057
O29 0.00013 -0.00108 0.00094
O30 -0.00019 -0.00299 0.00246
O31 0.00221 -0.00237 0.00592
O32 0.00084 -0.00062 0.00121
O33 0.01110 -0.01097 0.01190
O34 0.00291 0.01027 0.01353
O35 -0.00163 0.00166 0.00146
O36 0.00323 0.00273 0.00134
O37 -0.00241 0.00202 -0.00026
O38 0.00015 0.00123 0.00048
O39 -0.00012 0.00006 0.00445
O40 0.00166 0.00018 0.00052
O41 0.01350 0.00580 -0.00673
O42 -0.00061 0.00166 0.00138

O22 moved by -0.00291 -0.00334 -0.01433
V1 -0.00534 0.00030 0.00595
V2 0.00374 -0.00535 0.00498
V3 -0.00320 0.01356 -0.00538
V4 0.00680 -0.00216 -0.01712
V5 0.00627 -0.01145 -0.01667
V6 0.01395 0.02227 -0.01610
V7 0.00031 0.01045 -0.00311
V8 0.00226 -0.00775 0.00575
V9 -0.00043 -0.00021 0.00808
V10 0.00572 -0.00289 0.00303
V11 -0.00312 0.00193 -0.00236
V12 0.00087 -0.00055 0.00343
Sn1 0.00103 0.00007 0.00548
Sn2 0.00013 0.00072 0.00290
Nb1 -0.00124 -0.00337 0.00458
Nb2 -0.00331 0.00513 0.00464
Nb3 0.00002 -0.01325 0.00215
Nb4 0.00443 -0.00057 -0.00752
O1 0.00098 -0.00149 -0.00020
O2 0.00021 -0.00100 -0.00188
O3 0.00331 -0.00041 -0.00059
O4 0.00116 -0.00292 -0.00228
O5 -0.00062 -0.00063 -0.00251
O6 -0.00087 0.00087 -0.00539
O7 -0.00269 0.00187 0.00055
O8 0.00383 0.00270 -0.00099
O9 -0.00105 0.00445 -0.00515
O10 -0.00440 -0.00908 0.00557
O11 0.01077 0.00175 -0.01681
O12 0.00188 -0.00581 0.00162
O13 -0.00218 0.00017 0.00043
O14 0.00015 0.00091 -0.00425
O15 0.00216 -0.00165 0.00118
O16 0.00100 -0.00200 0.00609
O17 -0.01079 -0.00582 -0.00001
O18 -0.00050 0.00039 0.00224
O19 -0.00658 -0.02044 -0.01122
O20 -0.00748 0.00541 -0.00280
O21 -0.00406 -0.00171 0.00160
O22 0.01205 0.01585 0.08241
O23 -0.00319 -0.00472 0.00222
O24 -0.00058 0.00341 -0.00163
O25 0.00691 0.00120 0.00464
O26 -0.00067 -0.00109 -0.00122
O27 -0.00278 0.00047 -0.00006
O28 0.00288 0.01188 0.00169
O29 0.00316 -0.00065 0.00041
O30 -0.00119 -0.00041 -0.00501
O31 0.00573 0.00495 -0.00404
O32 0.00130 -0.00148 -0.00262
O33 -0.01255 0.00961 -0.01367
O34 -0.00396 -0.01255 -0.01214
O35 -0.00342 0.00107 -0.00033
O36 -0.00046 0.00131 -0.00107
O37 -0.00192 0.00249 -0.00137
O38 0.00067 0.00405 -0.00093
O39 0.00061 -0.00083 -0.00147
O40 0.00043 -0.00157 -0.00179
O41 -0.01602 -0.00702 0.00649
O42 -0.00016 0.00163 0.00156

O23 moved by 0.01500 -0.00003 -0.00001
V1 -0.00052 -0.00929 0.00264
V2 0.00919 -0.00292 -0.00141
V3 -0.01922 0.00495 0.00140
V4 -0.00987 -0.01014 -0.00637
V5 -0.00441 -0.00030 0.00091
V6 -0.00810 -0.00727 0.00089
V7 0.07269 0.07617 -0.00540
V8 0.00122 -0.00167 -0.00209
V9 -0.00378 -0.00163 -0.00044
V10 0.00599 -0.00085 0.00891
V11 -0.00232 0.00482 -0.00115
V12 -0.00039 0.00248 0.00587
Sn1 -0.00044 -0.00127 0.00099
Sn2 0.00106 -0.00095 0.00329
Nb1 0.00011 -0.00534 -0.00170
Nb2 -0.00303 0.00719 -0.00051
Nb3 -0.00198 -0.00681 -0.00411
Nb4 0.02471 -0.04080 0.02537
O1 -0.00045 -0.00205 -0.00024
O2 -0.00620 0.00338 -0.01839
O3 0.00295 0.00052 0.00044
O4 0.00728 -0.00544 -0.00058
O5 -0.00125 0.00053 -0.00144
O6 -0.00133 0.00169 -0.00391
O7 -0.00522 0.00438 0.00419
O8 0.00385 0.00400 -0.00034
O9 -0.00148 0.00143 -0.00282
O10 0.01446 0.00646 -0.00223
O11 0.00042 0.00067 0.00281
O12 0.00424 -0.00945 -0.00016
O13 -0.00420 0.00060 0.00006
O14 -0.00018 0.00173 -0.00040
O15 0.03778 0.01755 0.00032
O16 0.00134 -0.00060 0.00209
O17 0.00852 0.01833 0.00732
O18 -0.00268 0.00466 0.00845
O19 0.00266 0.00035 -0.00087
O20 -0.00037 0.00103 0.00105
O21 0.01037 -0.00539 0.00776
O22 0.00400 -0.00078 -0.00091
O23 -0.13994 -0.07385 -0.00619
O24 -0.00178 -0.00129 0.00041
O25 -0.00337 0.01290 -0.00018
O26 0.00175 -0.00019 -0.00042
O27 -0.00193 0.00050 0.00116
O28 0.00144 0.00148 0.00100
O29 0.00222 -0.00126 0.00063
O30 -0.00082 -0.00124 -0.00139
O31 0.00377 0.00209 0.00078
O32 0.00136 -0.00168 -0.00225
O33 -0.00119 0.00055 -0.00095
O34 0.00030 -0.00102 0.00096
O35 -0.00129 0.00139 -0.00026
O36 0.00248 0.00323 -0.00047
O37 -0.00213 0.00127 -0.00058
O38 0.00006 -0.00153 -0.00351
O39 0.00025 0.00003 0.00078
O40 0.00199 -0.00087 -0.00124
O41 0.00194 0.00851 -0.00349
O42 -0.00058 0.00104 -0.01409

O23 moved by -0.01500 0.00003 0.00001
V1 -0.00651 0.00305 -0.00503
V2 -0.00169 -0.00283 0.00130
V3 0.01626 -0.00409 0.00383
V4 0.00831 0.00488 0.00410
V5 -0.01000 0.00605 0.00366
V6 0.01968 -0.00018 0.00163
V7 -0.07345 -0.07149 0.00691
V8 -0.00094 0.00094 0.00614
V9 -0.00185 0.00121 -0.00110
V10 0.00474 -0.00349 -0.00941
V11 -0.00035 0.00387 0.00074
V12 0.00108 -0.00416 -0.00323
Sn1 0.00167 0.00114 -0.00129
Sn2 0.00010 0.00187 -0.00308
Nb1 0.00040 -0.00657 -0.00286
Nb2 -0.00311 0.00431 0.00163
Nb3 0.00087 -0.00433 -0.00208
Nb4 -0.02006 0.03452 -0.02889
O1 0.00241 -0.00078 0.00066
O2 0.00575 -0.00256 0.01400
O3 0.00474 0.00072 0.00114
O4 -0.00564 0.00204 -0.00223
O5 -0.00098 -0.00023 0.00188
O6 0.00009 -0.00199 0.00079
O7 -0.00082 -0.00178 -0.00178
O8 0.00201 0.00072 0.00064
O9 -0.00155 0.00272 -0.00341
O10 -0.01371 0.00149 0.00203
O11 0.00165 -0.00150 0.00177
O12 -0.00035 0.00964 -0.00041
O13 -0.00091 0.00016 0.00216
O14 -0.00025 0.00211 0.00114
O15 -0.03381 -0.01927 0.00016
O16 -0.00140 -0.00098 -0.00240
O17 -0.00592 -0.01866 -0.00573
O18 0.00276 -0.00608 -0.00924
O19 -0.00237 -0.00187 -0.00131
O20 0.00178 -0.00123 -0.00093
O21 -0.02378 0.00954 -0.00714
O22 0.00068 -0.00283 -0.00191
O23 0.13556 0.07783 0.00442
O24 -0.00005 0.00421 -0.00079
O25 0.00651 -0.01269 0.00436
O26 0.00024 -0.00210 -0.00018
O27 -0.00222 -0.00061 0.00098
O28 -0.00018 0.00168 0.00013
O29 0.00109 -0.00048 0.00072
O30 -0.00054 -0.00216 -0.00115
O31 0.00413 0.00038 0.00130
O32 0.00077 -0.00042 0.00086
O33 -0.00005 -0.00199 -0.00104
O34 -0.00121 -0.00087 0.00086
O35 -0.00372 0.00135 0.00141
O36 0.00029 0.00068 0.00071
O37 -0.00219 0.00327 -0.00105
O38 0.00077 0.00683 0.00306
O39 0.00022 -0.00081 0.00218
O40 0.00010 -0.00053 -0.00002
O41 -0.00483 -0.00992 0.00310
O42 -0.00025 0.00231 0.01725

O23 moved by 0.00251 0.01479 0.00001
V1 0.00715 -0.03327 0.01663
V2 0.01070 -0.00413 -0.01431
V3 -0.02401 0.00690 -0.00988
V4 -0.01788 -0.03805 -0.02046
V5 -0.00744 -0.02845 -0.00661
V6 0.00823 0.00776 -0.00185
V7 0.05007 0.13851 -0.00977
V8 0.00228 -0.00736 -0.01849
V9 -0.00600 -0.00998 0.00256
V10 0.00768 0.00207 0.03865
V11 -0.00324 0.00618 -0.00429
V12 -0.00454 0.01613 0.01690
Sn1 -0.00243 -0.00697 0.00739
Sn2 0.00232 -0.00785 0.01613
Nb1 0.00000 -0.00196 0.00184
Nb2 0.00012 0.01188 0.00746
Nb3 -0.00334 -0.00955 -0.00939
Nb4 0.01174 0.07717 -0.03787
O1 -0.00211 -0.00394 -0.00242
O2 -0.00753 0.02833 -0.06449
O3 0.00023 0.00186 -0.00200
O4 0.00269 -0.00359 -0.00388
O5 -0.00120 0.00148 -0.00667
O6 -0.00367 0.00826 -0.01179
O7 -0.00362 0.00640 0.00802
O8 0.00832 0.01159 -0.00132
O9 -0.00236 -0.00324 -0.00186
O10 0.00415 -0.01786 0.00804
O11 -0.00067 0.00576 0.00442
O12 -0.01146 0.02301 0.00502
O13 -0.00788 0.00096 -0.00330
O14 0.00013 0.00213 -0.00166
O15 0.07202 -0.00663 0.00466
O16 0.00174 0.00261 0.00849
O17 0.02051 0.04920 0.01759
O18 0.00009 0.01926 0.03800
O19 0.00275 0.01013 -0.00152
O20 -0.00721 0.02422 0.01139
O21 -0.03886 0.00300 -0.00276
O22 0.00429 0.00462 0.00152
O23 -0.09589 -0.35357 0.09971
O24 -0.00397 -0.01103 0.00042
O25 -0.02484 0.05203 -0.00787
O26 0.00606 0.00408 -0.00010
O27 -0.00160 0.00365 0.00160
O28 0.00235 0.00211 0.00977
O29 0.00207 -0.00178 0.00095
O30 -0.00198 0.00176 -0.00371
O31 0.00336 0.00591 -0.00024
O32 0.00219 -0.00336 -0.00589
O33 -0.00244 0.00620 -0.00135
O34 0.00038 0.00058 -0.00519
O35 0.00177 0.00102 -0.00287
O36 0.00581 0.00810 -0.00297
O37 -0.00281 -0.00337 0.00077
O38 -0.00343 -0.00914 0.00482
O39 0.00018 0.00174 -0.00244
O40 0.00256 -0.00203 -0.00445
O41 0.04007 0.03342 0.00274
O42 0.00839 -0.02290 -0.06185

O23 moved by -0.00251 -0.01479 -0.00001
V1 -0.01433 0.02743 -0.01926
V2 -0.00328 -0.00132 0.01417
V3 0.02180 -0.00642 0.01505
V4 0.01646 0.03278 0.01805
V5 -0.00714 0.03403 0.01116
V6 0.00306 -0.01477 0.00434
V7 -0.05958 -0.15074 0.01285
V8 -0.00201 0.00651 0.02232
V9 0.00032 0.00961 -0.00414
V10 0.00308 -0.00636 -0.03892
V11 0.00059 0.00245 0.00391
V12 0.00528 -0.01812 -0.01435
Sn1 0.00370 0.00686 -0.00771
Sn2 -0.00115 0.00875 -0.01585
Nb1 0.00051 -0.00996 -0.00646
Nb2 -0.00623 -0.00049 -0.00623
Nb3 0.00224 -0.00141 0.00333
Nb4 -0.00843 -0.07149 0.02573
O1 0.00411 0.00116 0.00282
O2 0.00731 -0.02801 0.06153
O3 0.00755 -0.00058 0.00361
O4 -0.00145 0.00046 0.00101
O5 -0.00105 -0.00114 0.00719
O6 0.00245 -0.00861 0.00865
O7 -0.00232 -0.00388 -0.00563
O8 -0.00258 -0.00700 0.00162
O9 -0.00066 0.00741 -0.00440
O10 -0.00404 0.02574 -0.00806
O11 0.00278 -0.00666 0.00016
O12 0.01560 -0.02275 -0.00562
O13 0.00273 -0.00022 0.00551
O14 -0.00056 0.00169 0.00238
O15 -0.06879 0.00658 -0.00436
O16 -0.00185 -0.00413 -0.00887
O17 -0.01796 -0.05007 -0.01610
O18 -0.00011 -0.02059 -0.03895
O19 -0.00257 -0.01158 -0.00060
O20 0.00851 -0.02426 -0.01107
O21 0.02599 0.00061 0.00379
O22 0.00045 -0.00830 -0.00435
O23 0.10156 0.36158 -0.09472
O24 0.00210 0.01381 -0.00075
O25 0.02761 -0.05101 0.01186
O26 -0.00401 -0.00631 -0.00048
O27 -0.00257 -0.00381 0.00052
O28 -0.00107 0.00096 -0.00877
O29 0.00120 0.00007 0.00041
O30 0.00062 -0.00515 0.00117
O31 0.00450 -0.00343 0.00231
O32 -0.00007 0.00127 0.00455
O33 0.00119 -0.00760 -0.00067
O34 -0.00124 -0.00255 0.00718
O35 -0.00671 0.00171 0.00400
O36 -0.00299 -0.00418 0.00321
O37 -0.00151 0.00793 -0.00239
O38 0.00431 0.01436 -0.00552
O39 0.00029 -0.00253 0.00543
O40 -0.00051 0.00066 0.00321
O41 -0.04223 -0.03438 -0.00308
O42 -0.00896 0.02541 0.06425

O23 moved by 0.00291 0.00334 0.01433
V1 -0.00627 0.00109 -0.00514
V2 0.00711 -0.01107 -0.00414
V3 -0.00193 0.00319 0.01025
V4 0.00056 -0.00078 0.00626
V5 -0.00677 0.00646 0.00603
V6 0.00082 -0.00568 0.00448
V7 0.04333 0.08362 0.02295
V8 0.00159 -0.00616 -0.00573
V9 -0.00139 0.00056 -0.00256
V10 0.00604 -0.00127 -0.01133
V11 -0.00086 0.00469 -0.00044
V12 0.00141 0.00200 -0.00607
Sn1 0.00138 0.00027 -0.00161
Sn2 -0.00031 0.00068 -0.00496
Nb1 0.00095 -0.00721 -0.00685
Nb2 -0.00525 0.00663 -0.00437
Nb3 -0.00317 -0.00721 -0.00310
Nb4 0.00648 -0.06907 0.06682
O1 0.00253 -0.00179 0.00112
O2 -0.00617 -0.01658 0.00387
O3 0.00455 0.00042 0.00139
O4 0.00555 -0.00555 -0.00307
O5 -0.00061 -0.00084 0.00230
O6 0.00020 -0.00173 0.00266
O7 -0.00190 0.00638 0.00640
O8 0.00251 0.00204 0.00081
O9 -0.00152 0.00220 -0.00246
O10 0.00061 0.00860 -0.00271
O11 0.00143 -0.00052 0.00115
O12 -0.00033 -0.00014 -0.00266
O13 -0.00078 0.00054 0.00238
O14 -0.00091 0.00343 0.00556
O15 0.00157 -0.00021 -0.00384
O16 -0.00032 -0.00078 -0.00280
O17 0.00007 -0.00533 -0.00082
O18 0.00417 0.01751 0.01707
O19 0.00033 -0.00136 -0.00198
O20 -0.00088 0.00632 -0.00612
O21 0.00776 -0.00256 0.00116
O22 0.00201 -0.00259 -0.00248
O23 -0.05108 0.00092 -0.12657
O24 -0.00064 0.00087 0.00209
O25 0.00868 -0.01040 0.00698
O26 0.00317 -0.00044 0.00092
O27 -0.00298 0.00055 0.00147
O28 0.00073 0.00114 -0.00326
O29 -0.00026 -0.00043 0.00095
O30 -0.00082 -0.00180 0.00270
O31 0.00449 0.00039 0.00184
O32 0.00061 -0.00022 0.00233
O33 -0.00165 0.00032 -0.00183
O34 -0.00065 -0.00083 0.00198
O35 -0.00467 0.00146 0.00154
O36 0.00025 0.00053 0.00118
O37 -0.00211 0.00190 -0.00007
O38 -0.00329 0.00531 0.00971
O39 -0.00011 -0.00042 0.00327
O40 0.00025 -0.00124 -0.00015
O41 -0.01102 -0.00256 -0.00505
O42 -0.00253 -0.00322 0.02250

O23 moved by -0.00291 -0.00334 -0.01433
V1 -0.00076 -0.00740 0.00280
V2 0.00043 0.00521 0.00398
V3 -0.00127 -0.00242 -0.00510
V4 -0.00220 -0.00469 -0.00864
V5 -0.00767 -0.00086 -0.00151
V6 0.01079 -0.00159 -0.00198
V7 -0.04412 -0.07601 -0.02062
V8 -0.00130 0.00548 0.00978
V9 -0.00430 -0.00099 0.00100
V10 0.00470 -0.00305 0.01107
V11 -0.00183 0.00401 -0.00005
V12 -0.00071 -0.00358 0.00871
Sn1 -0.00015 -0.00044 0.00139
Sn2 0.00149 0.00021 0.00522
Nb1 -0.00043 -0.00470 0.00225
Nb2 -0.00091 0.00489 0.00558
Nb3 0.00200 -0.00394 -0.00304
Nb4 -0.00216 0.06573 -0.07077
O1 -0.00057 -0.00106 -0.00072
O2 0.00565 0.01721 -0.00837
O3 0.00315 0.00083 0.00017
O4 -0.00399 0.00218 0.00009
O5 -0.00161 0.00115 -0.00188
O6 -0.00145 0.00146 -0.00583
O7 -0.00406 -0.00365 -0.00386
O8 0.00335 0.00271 -0.00053
O9 -0.00151 0.00194 -0.00378
O10 -0.00025 -0.00082 0.00271
O11 0.00064 -0.00029 0.00341
O12 0.00423 0.00065 0.00217
O13 -0.00435 0.00024 -0.00017
O14 0.00048 0.00042 -0.00479
O15 0.00386 -0.00066 0.00428
O16 0.00029 -0.00078 0.00258
O17 0.00268 0.00532 0.00253
O18 -0.00435 -0.01950 -0.01831
O19 -0.00002 -0.00003 -0.00023
O20 0.00222 -0.00638 0.00619
O21 -0.02110 0.00657 -0.00027
O22 0.00269 -0.00100 -0.00033
O23 0.04630 -0.00372 0.12488
O24 -0.00122 0.00200 -0.00249
O25 -0.00568 0.01076 -0.00284
O26 -0.00121 -0.00185 -0.00152
O27 -0.00118 -0.00063 0.00066
O28 0.00055 0.00199 0.00436
O29 0.00360 -0.00131 0.00040
O30 -0.00054 -0.00160 -0.00528
O31 0.00341 0.00210 0.00024
O32 0.00152 -0.00188 -0.00371
O33 0.00041 -0.00176 -0.00013
O34 -0.00024 -0.00107 -0.00009
O35 -0.00030 0.00127 -0.00041
O36 0.00256 0.00344 -0.00095
O37 -0.00223 0.00260 -0.00154
O38 0.00397 0.00001 -0.00995
O39 0.00058 -0.00035 -0.00031
O40 0.00182 -0.00018 -0.00114
O41 0.00840 0.00114 0.00474
O42 0.00185 0.00674 -0.02008

O24 moved by 0.01500 -0.00003 -0.00001
V1 -0.00123 -0.00787 0.00116
V2 0.00392 -0.00181 -0.00194
V3 -0.00114 0.00136 0.00281
V4 -0.00159 -0.00357 -0.00044
V5 -0.00634 0.00191 0.00673
V6 0.00523 -0.00336 0.00099
V7 0.00054 0.00489 0.00586
V8 0.02460 -0.03052 0.01880
V9 -0.00725 -0.00726 -0.00648
V10 0.08185 0.09448 -0.00793
V11 -0.01302 0.00288 -0.00060
V12 -0.00221 -0.00169 -0.00002
Sn1 0.00014 -0.00136 0.00118
Sn2 0.00176 -0.00420 -0.00098
Nb1 -0.02650 0.00024 -0.00397
Nb2 0.00189 0.00410 -0.00234
Nb3 -0.00092 -0.00281 0.00218
Nb4 0.00409 -0.00530 -0.00874
O1 0.00117 0.00138 0.00294
O2 -0.00075 0.00165 -0.00332
O3 0.00427 0.00207 0.00052
O4 0.00072 -0.00192 -0.00177
O5 -0.00132 0.00104 0.00139
O6 -0.00422 0.00036 -0.01522
O7 -0.00441 0.00097 0.00096
O8 0.00217 0.00239 -0.00024
O9 -0.00185 -0.00128 -0.00712
O10 0.00024 0.00284 0.00022
O11 0.00084 0.00011 0.00015
O12 0.00079 -0.00009 -0.00092
O13 -0.00404 -0.01036 0.00101
O14 0.00550 -0.00078 0.00229
O15 0.00270 -0.00050 -0.00030
O16 0.00078 -0.00120 0.00027
O17 0.00223 0.00077 0.00002
O18 -0.00147 0.00065 -0.01202
O19 0.00009 -0.00052 -0.00156
O20 0.00044 0.00071 0.00031
O21 -0.00632 0.00177 0.00032
O22 0.00183 -0.00121 -0.00180
O23 -0.00302 -0.00312 0.00079
O24 -0.14479 -0.10178 0.00263
O25 0.00089 0.00245 0.00091
O26 0.00986 0.01235 -0.00420
O27 -0.00096 -0.00017 0.00069
O28 0.00082 0.00097 -0.00151
O29 0.01980 -0.00943 0.01067
O30 -0.00186 -0.00270 -0.00086
O31 0.00611 0.00240 0.00146
O32 0.00177 -0.00126 -0.00022
O33 -0.00640 0.00999 -0.00298
O34 0.00032 -0.00008 0.00257
O35 0.03857 0.02270 -0.00107
O36 0.00542 0.01299 0.00397
O37 0.01181 0.00262 -0.00255
O38 0.00044 0.00181 0.00026
O39 0.00184 0.00255 0.00158
O40 0.00154 -0.00001 -0.00050
O41 -0.00044 0.00069 -0.00016
O42 -0.00494 0.00810 0.01611

O24 moved by -0.01500 0.00003 0.00001
V1 -0.00582 0.00157 -0.00350
V2 0.00355 -0.00399 0.00185
V3 -0.00201 -0.00061 0.00228
V4 0.00008 -0.00183 -0.00197
V5 -0.00813 0.00373 -0.00214
V6 0.00641 -0.00397 0.00150
V7 -0.00175 0.00220 -0.00436
V8 -0.02456 0.03029 -0.01515
V9 0.00170 0.00677 0.00489
V10 -0.07171 -0.09626 0.00739
V11 0.01049 0.00593 0.00012
V12 0.00290 0.00008 0.00269
Sn1 0.00110 0.00119 -0.00140
Sn2 -0.00065 0.00508 0.00128
Nb1 0.02687 -0.01236 -0.00068
Nb2 -0.00806 0.00733 0.00346
Nb3 -0.00020 -0.00828 -0.00838
Nb4 0.00018 0.00027 0.00446
O1 0.00082 -0.00424 -0.00255
O2 0.00024 -0.00091 -0.00124
O3 0.00342 -0.00081 0.00105
O4 0.00076 -0.00138 -0.00115
O5 -0.00089 -0.00073 -0.00098
O6 0.00295 -0.00073 0.01201
O7 -0.00157 0.00162 0.00144
O8 0.00371 0.00236 0.00053
O9 -0.00120 0.00539 0.00090
O10 0.00017 0.00498 -0.00025
O11 0.00123 -0.00093 0.00442
O12 0.00316 0.00051 0.00040
O13 -0.00101 0.01127 0.00121
O14 -0.00601 0.00467 -0.00172
O15 0.00253 -0.00042 0.00070
O16 -0.00083 -0.00037 -0.00050
O17 0.00044 -0.00102 0.00160
O18 0.00155 -0.00215 0.01109
O19 0.00019 -0.00088 -0.00062
O20 0.00094 -0.00084 -0.00017
O21 -0.00695 0.00217 0.00056
O22 0.00284 -0.00239 -0.00102
O23 -0.00129 0.00268 -0.00153
O24 0.14305 0.10135 -0.00245
O25 0.00208 -0.00204 0.00320
O26 -0.00788 -0.01476 0.00364
O27 -0.00322 0.00007 0.00143
O28 0.00045 0.00216 0.00264
O29 -0.01628 0.00752 -0.00904
O30 0.00046 -0.00066 -0.00169
O31 0.00175 0.00007 0.00061
O32 0.00037 -0.00085 -0.00119
O33 0.00508 -0.01138 0.00097
O34 -0.00123 -0.00180 -0.00067
O35 -0.04241 -0.01914 0.00209
O36 -0.00266 -0.00909 -0.00376
O37 -0.01651 0.00173 0.00116
O38 0.00037 0.00346 -0.00072
O39 -0.00136 -0.00322 0.00138
O40 0.00053 -0.00139 -0.00078
O41 -0.00228 -0.00208 -0.00016
O42 0.00409 -0.00495 -0.01323

O24 moved by 0.00251 0.01479 0.00001
V1 0.00383 -0.02634 0.01188
V2 0.00596 0.00193 0.00615
V3 0.00024 0.00626 0.00573
V4 -0.00289 -0.01155 0.00317
V5 -0.00463 -0.00391 0.02284
V6 0.00573 -0.00196 -0.00081
V7 0.00441 0.00814 0.02542
V8 0.02317 -0.03136 0.02871
V9 -0.01222 -0.03269 -0.01757
V10 0.07837 0.26518 -0.02368
V11 0.00246 0.01245 -0.00106
V12 -0.00453 -0.00263 -0.00407
Sn1 0.00014 -0.00694 0.00501
Sn2 -0.00200 -0.03113 -0.00666
Nb1 -0.03048 -0.00142 -0.01376
Nb2 0.00207 -0.00068 -0.02202
Nb3 -0.00583 0.01115 0.01499
Nb4 0.00788 -0.01340 -0.03122
O1 0.00594 0.00269 0.00594
O2 -0.00262 0.00635 -0.00890
O3 0.00766 0.00932 0.00078
O4 0.00086 -0.00238 -0.00232
O5 -0.00194 0.00650 0.00215
O6 -0.00375 0.01814 -0.05473
O7 -0.00557 -0.00025 -0.00088
O8 -0.00037 0.00418 -0.00218
O9 -0.00663 -0.00994 0.00445
O10 -0.00034 -0.00184 0.00161
O11 0.00118 0.00130 -0.00691
O12 -0.00246 -0.00088 -0.00334
O13 -0.01629 0.02080 0.00529
O14 0.00266 -0.00010 -0.00523
O15 0.00238 -0.00090 -0.00222
O16 0.00064 -0.00058 -0.00629
O17 0.00587 0.00491 -0.00332
O18 0.00425 -0.01257 -0.04146
O19 -0.00036 0.00067 -0.00409
O20 -0.00100 0.00513 -0.00136
O21 -0.00822 0.00161 0.00069
O22 0.00029 0.00119 -0.00377
O23 -0.00502 -0.01259 0.00257
O24 -0.13205 -0.36442 0.03789
O25 -0.00023 0.00994 0.00069
O26 0.03320 0.03199 -0.00195
O27 -0.00053 -0.00023 -0.00208
O28 0.00124 -0.00016 -0.00525
O29 -0.02590 0.00433 -0.00545
O30 -0.01066 0.02799 0.00919
O31 0.00769 0.00961 0.00364
O32 0.00203 -0.00088 0.00447
O33 -0.02624 0.04170 -0.01189
O34 -0.00017 0.00505 0.00611
O35 0.07665 -0.00541 -0.00052
O36 0.01808 0.03660 0.01076
O37 0.00331 -0.01988 0.00891
O38 -0.00062 -0.00317 0.00130
O39 0.00098 0.01090 0.00286
O40 0.00102 0.00178 0.00006
O41 0.00442 0.00630 0.00078
O42 -0.00112 0.02612 0.06094

O24 moved by -0.00251 -0.01479 -0.00001
V1 -0.01083 0.02002 -0.01421
V2 0.00146 -0.00768 -0.00651
V3 -0.00343 -0.00557 -0.00066
V4 0.00142 0.00619 -0.00561
V5 -0.00991 0.00962 -0.01851
V6 0.00589 -0.00533 0.00328
V7 -0.00567 -0.00109 -0.02440
V8 -0.02261 0.02628 -0.02207
V9 0.00651 0.03240 0.01620
V10 -0.05618 -0.24101 0.02089
V11 -0.00478 -0.00420 0.00070
V12 0.00518 0.00088 0.00671
Sn1 0.00109 0.00680 -0.00526
Sn2 0.00330 0.03238 0.00705
Nb1 0.02986 -0.01016 0.00924
Nb2 -0.00820 0.01178 0.02327
Nb3 0.00468 -0.02200 -0.02130
Nb4 -0.00363 0.00844 0.02716
O1 -0.00401 -0.00547 -0.00555
O2 0.00213 -0.00565 0.00446
O3 0.00004 -0.00803 0.00080
O4 0.00061 -0.00089 -0.00055
O5 -0.00030 -0.00619 -0.00178
O6 0.00238 -0.01844 0.05087
O7 -0.00042 0.00282 0.00331
O8 0.00619 0.00051 0.00247
O9 0.00352 0.01418 -0.01033
O10 0.00075 0.00968 -0.00165
O11 0.00092 -0.00217 0.01152
O12 0.00650 0.00133 0.00286
O13 0.01106 -0.02014 -0.00307
O14 -0.00284 0.00381 0.00605
O15 0.00281 -0.00001 0.00266
O16 -0.00076 -0.00092 0.00599
O17 -0.00327 -0.00524 0.00498
O18 -0.00440 0.01191 0.04153
O19 0.00063 -0.00207 0.00194
O20 0.00239 -0.00531 0.00158
O21 -0.00504 0.00232 0.00018
O22 0.00445 -0.00483 0.00097
O23 0.00075 0.01231 -0.00334
O24 0.11833 0.34473 -0.03901
O25 0.00320 -0.00965 0.00347
O26 -0.03227 -0.03512 0.00135
O27 -0.00360 0.00009 0.00422
O28 0.00002 0.00331 0.00643
O29 0.02898 -0.00575 0.00665
O30 0.00955 -0.03183 -0.01198
O31 0.00013 -0.00708 -0.00156
O32 0.00010 -0.00120 -0.00587
O33 0.02531 -0.04393 0.01017
O34 -0.00069 -0.00702 -0.00420
O35 -0.08006 0.00731 0.00157
O36 -0.01528 -0.03247 -0.01050
O37 -0.00729 0.02452 -0.01063
O38 0.00145 0.00848 -0.00174
O39 -0.00044 -0.01169 0.00002
O40 0.00107 -0.00315 -0.00133
O41 -0.00718 -0.00775 -0.00111
O42 0.00037 -0.02305 -0.05783

O24 moved by 0.00291 0.00334 0.01433
V1 -0.00498 -0.00127 -0.00377
V2 0.00292 -0.00181 -0.00540
V3 -0.00199 -0.00083 -0.00032
V4 -0.00022 -0.00199 -0.00297
V5 -0.00816 0.00247 -0.00347
V6 0.00583 -0.00363 -0.00043
V7 -0.00025 0.00578 -0.00564
V8 -0.00148 -0.01953 0.05327
V9 -0.00162 0.00056 0.00650
V10 0.04618 0.07992 0.02923
V11 -0.00631 0.00350 0.00193
V12 -0.00300 -0.00299 0.00066
Sn1 0.00095 0.00013 -0.00115
Sn2 0.00066 0.00215 0.00293
Nb1 -0.00309 -0.00274 0.00467
Nb2 -0.00008 -0.00617 -0.00683
Nb3 -0.00033 -0.00039 -0.01199
Nb4 0.00402 -0.00800 -0.01278
O1 0.00508 0.00319 0.00482
O2 0.00050 -0.00067 0.00145
O3 0.00382 0.00136 0.00156
O4 0.00042 -0.00038 0.00149
O5 -0.00103 0.00076 -0.00057
O6 -0.00474 -0.01007 -0.00186
O7 -0.00241 0.00102 0.00190
O8 0.00322 0.00194 0.00059
O9 -0.00739 0.00246 0.01100
O10 0.00052 0.00398 0.00048
O11 0.00166 -0.00162 0.00517
O12 0.00352 0.00068 0.00063
O13 -0.00400 -0.00030 -0.00110
O14 0.00384 -0.00086 0.00162
O15 0.00180 -0.00042 0.00076
O16 -0.00006 -0.00078 0.00079
O17 0.00068 -0.00093 0.00168
O18 -0.00183 -0.00787 0.01864
O19 0.00005 -0.00084 0.00035
O20 0.00064 -0.00040 0.00334
O21 -0.00901 0.00240 0.00083
O22 0.00315 -0.00228 -0.00055
O23 -0.00236 -0.00302 0.00255
O24 -0.04901 -0.05670 -0.11503
O25 0.00058 0.00110 0.00168
O26 -0.00241 -0.00127 -0.00516
O27 -0.00240 -0.00087 0.00157
O28 0.00020 0.00265 0.00515
O29 0.01674 -0.00779 0.00421
O30 -0.00413 0.00805 -0.00684
O31 0.00354 0.00013 -0.00005
O32 0.00137 -0.00124 -0.00234
O33 0.00618 -0.00959 0.00187
O34 -0.00052 -0.00105 -0.00137
O35 -0.00262 0.00151 -0.00299
O36 0.00017 -0.00186 -0.00148
O37 -0.00058 0.00623 -0.00392
O38 0.00024 0.00241 0.00052
O39 0.00045 -0.00061 0.00023
O40 0.00078 0.00027 -0.00003
O41 0.00085 0.00013 0.00119
O42 0.00542 0.02602 0.02275

O24 moved by -0.00291 -0.00334 -0.01433
V1 -0.00207 -0.00495 0.00136
V2 0.00456 -0.00402 0.00521
V3 -0.00118 0.00158 0.00544
V4 -0.00126 -0.00340 0.00057
V5 -0.00633 0.00320 0.00796
V6 0.00580 -0.00370 0.00300
V7 -0.00097 0.00131 0.00701
V8 0.00168 0.01770 -0.04883
V9 -0.00395 -0.00085 -0.00797
V10 -0.03587 -0.08514 -0.03055
V11 0.00364 0.00511 -0.00235
V12 0.00378 0.00139 0.00198
Sn1 0.00028 -0.00027 0.00085
Sn2 0.00050 -0.00115 -0.00260
Nb1 0.00378 -0.00917 -0.00925
Nb2 -0.00618 0.01789 0.00816
Nb3 -0.00080 -0.01083 0.00582
Nb4 0.00025 0.00293 0.00847
O1 -0.00326 -0.00619 -0.00458
O2 -0.00100 0.00138 -0.00596
O3 0.00388 -0.00014 0.00001
O4 0.00106 -0.00293 -0.00443
O5 -0.00119 -0.00048 0.00101
O6 0.00353 0.00979 -0.00123
O7 -0.00358 0.00158 0.00052
O8 0.00265 0.00279 -0.00028
O9 0.00461 0.00170 -0.01757
O10 -0.00011 0.00385 -0.00053
O11 0.00041 0.00081 -0.00058
O12 0.00046 -0.00025 -0.00113
O13 -0.00107 0.00095 0.00327
O14 -0.00435 0.00475 -0.00085
O15 0.00342 -0.00050 -0.00036
O16 0.00000 -0.00076 -0.00107
O17 0.00196 0.00065 -0.00005
O18 0.00169 0.00607 -0.01875
O19 0.00023 -0.00056 -0.00252
O20 0.00075 0.00026 -0.00318
O21 -0.00428 0.00155 0.00004
O22 0.00154 -0.00133 -0.00225
O23 -0.00194 0.00258 -0.00328
O24 0.04752 0.06161 0.11450
O25 0.00237 -0.00069 0.00239
O26 0.00433 -0.00096 0.00449
O27 -0.00176 0.00078 0.00058
O28 0.00107 0.00048 -0.00404
O29 -0.01326 0.00595 -0.00285
O30 0.00283 -0.01154 0.00437
O31 0.00433 0.00233 0.00211
O32 0.00075 -0.00085 0.00096
O33 -0.00734 0.00804 -0.00383
O34 -0.00039 -0.00087 0.00318
O35 -0.00276 0.00117 0.00407
O36 0.00253 0.00561 0.00162
O37 -0.00373 -0.00164 0.00224
O38 0.00058 0.00289 -0.00097
O39 0.00000 -0.00021 0.00275
O40 0.00130 -0.00170 -0.00125
O41 -0.00355 -0.00153 -0.00151
O42 -0.00592 -0.02201 -0.01936

O25 moved by 0.01500 -0.00003 -0.00001
V1 -0.00384 -0.00249 -0.00103
V2 0.00385 -0.00337 0.00026
V3 -0.00196 0.00526 0.00333
V4 0.01941 -0.01747 -0.00777
V5 -0.02076 -0.00158 -0.00030
V6 -0.00938 -0.00420 0.00358
V7 0.00568 0.01562 -0.00006
V8 -0.00176 -0.00113 0.00244
V9 -0.01809 -0.00563 -0.00192
V10 0.00749 -0.00014 0.00902
V11 0.00027 0.01337 -0.00318
V12 0.00119 -0.00111 -0.00061
Sn1 0.00111 -0.00073 0.00234
Sn2 0.01392 -0.00354 0.00968
Nb1 -0.00317 -0.00604 -0.00445
Nb2 -0.00338 0.00618 0.00145
Nb3 -0.00081 -0.00665 -0.00277
Nb4 0.03445 -0.01103 -0.00801
O1 0.00089 -0.00147 0.00028
O2 -0.00007 -0.00125 0.00041
O3 0.00451 0.00062 0.00018
O4 0.00117 -0.00276 -0.00280
O5 -0.00114 0.00028 0.00075
O6 -0.00113 0.00040 -0.00334
O7 -0.00350 0.00156 0.00115
O8 0.00246 0.00220 -0.00011
O9 -0.00155 0.00179 -0.00329
O10 0.00170 0.00455 -0.00021
O11 0.00114 0.00014 0.00024
O12 0.00322 -0.00095 -0.00022
O13 -0.00385 0.00449 0.00441
O14 -0.00009 0.00217 0.00109
O15 -0.00127 -0.00050 0.00015
O16 0.00135 -0.00534 0.00139
O17 -0.00141 0.00192 0.00372
O18 -0.00003 -0.00159 -0.00087
O19 0.00402 -0.00506 -0.00582
O20 -0.00660 0.00508 0.00219
O21 0.00223 0.01534 -0.00551
O22 0.02833 -0.00562 -0.01136
O23 -0.00714 -0.02613 0.01426
O24 -0.00153 -0.00022 -0.00064
O25 -0.11417 0.05492 -0.00704
O26 -0.00139 0.00066 -0.00147
O27 -0.00191 0.00049 0.00095
O28 0.00202 0.00154 0.00166
O29 0.00493 -0.00207 0.00046
O30 0.00040 -0.00141 -0.00147
O31 0.01663 -0.00858 0.01074
O32 0.00052 -0.00094 0.00099
O33 0.00440 0.00200 0.00007
O34 0.00173 -0.00085 0.00141
O35 -0.00018 0.00099 0.00003
O36 0.01243 0.00225 -0.00822
O37 -0.00301 -0.00027 0.00049
O38 0.00032 0.00251 0.00031
O39 0.00191 -0.00082 0.00095
O40 0.00089 -0.00086 -0.00074
O41 0.02602 -0.00406 0.01120
O42 0.00251 -0.01046 -0.00841

O25 moved by -0.01500 0.00003 0.00001
V1 -0.00317 -0.00382 -0.00135
V2 0.00364 -0.00245 -0.00041
V3 -0.00127 -0.00445 0.00171
V4 -0.02057 0.01198 0.00530
V5 0.00632 0.00710 0.00476
V6 0.02082 -0.00307 -0.00104
V7 -0.00685 -0.00853 0.00151
V8 0.00212 0.00044 0.00169
V9 0.01247 0.00522 0.00044
V10 0.00328 -0.00422 -0.00935
V11 -0.00297 -0.00469 0.00274
V12 -0.00050 -0.00052 0.00327
Sn1 0.00012 0.00056 -0.00255
Sn2 -0.01251 0.00438 -0.00873
Nb1 0.00363 -0.00588 -0.00009
Nb2 -0.00275 0.00534 -0.00025
Nb3 -0.00032 -0.00448 -0.00346
Nb4 -0.03040 0.00533 0.00406
O1 0.00106 -0.00136 0.00012
O2 -0.00045 0.00199 -0.00495
O3 0.00320 0.00063 0.00139
O4 0.00031 -0.00056 -0.00014
O5 -0.00108 0.00003 -0.00029
O6 -0.00012 -0.00068 0.00019
O7 -0.00252 0.00103 0.00126
O8 0.00339 0.00253 0.00040
O9 -0.00149 0.00232 -0.00294
O10 -0.00130 0.00322 0.00019
O11 0.00094 -0.00097 0.00440
O12 0.00078 0.00144 -0.00028
O13 -0.00121 -0.00366 -0.00217
O14 -0.00033 0.00167 -0.00035
O15 0.00650 -0.00042 0.00025
O16 -0.00139 0.00383 -0.00168
O17 0.00403 -0.00209 -0.00203
O18 0.00005 0.00007 -0.00002
O19 -0.00365 0.00357 0.00353
O20 0.00799 -0.00521 -0.00219
O21 -0.01541 -0.01151 0.00642
O22 -0.02416 0.00212 0.00887
O23 0.00289 0.02561 -0.01492
O24 -0.00032 0.00311 0.00023
O25 0.11655 -0.05338 0.00992
O26 0.00329 -0.00303 0.00089
O27 -0.00222 -0.00057 0.00119
O28 -0.00073 0.00160 -0.00047
O29 -0.00161 0.00034 0.00088
O30 -0.00177 -0.00197 -0.00111
O31 -0.00888 0.01124 -0.00885
O32 0.00162 -0.00117 -0.00240
O33 -0.00554 -0.00334 -0.00214
O34 -0.00264 -0.00107 0.00042
O35 -0.00481 0.00175 0.00111
O36 -0.00964 0.00164 0.00830
O37 -0.00132 0.00481 -0.00213
O38 0.00051 0.00279 -0.00076
O39 -0.00144 0.00003 0.00200
O40 0.00119 -0.00056 -0.00054
O41 -0.02810 0.00237 -0.01115
O42 -0.00330 0.01359 0.01124

O25 moved by 0.00251 0.01479 0.00001
V1 -0.00360 -0.00179 -0.00240
V2 0.00353 -0.00255 -0.00161
V3 0.00182 -0.01887 0.00895
V4 -0.00731 0.04822 0.00987
V5 -0.01197 0.01488 0.00141
V6 -0.01277 -0.00400 0.00255
V7 -0.01261 -0.02789 0.00047
V8 -0.01076 -0.01191 0.00242
V9 -0.00049 0.00947 0.00001
V10 0.00665 -0.00719 -0.01683
V11 0.00281 -0.00550 0.00886
V12 -0.00055 -0.00184 0.00390
Sn1 -0.00046 0.00283 -0.00652
Sn2 -0.00057 0.02045 -0.00666
Nb1 -0.00368 -0.01228 -0.00476
Nb2 -0.00317 0.00322 0.00107
Nb3 -0.00082 -0.00234 0.00019
Nb4 -0.02429 0.03044 0.00591
O1 0.00093 -0.00111 -0.00012
O2 0.00005 0.00306 -0.00359
O3 0.00240 0.00079 0.00196
O4 -0.00031 0.00121 -0.00052
O5 -0.00105 -0.00024 -0.00047
O6 -0.00036 -0.00186 0.00141
O7 -0.00247 0.00096 0.00145
O8 0.00373 0.00157 0.00089
O9 -0.00110 0.00424 -0.00376
O10 0.00376 0.01724 -0.00416
O11 0.00189 -0.00272 0.00477
O12 0.00206 0.00238 -0.00020
O13 0.00218 0.00642 0.01101
O14 -0.00012 0.00250 0.00234
O15 0.00687 0.00241 0.00014
O16 -0.00701 0.01005 -0.00363
O17 0.02488 0.02181 0.01917
O18 -0.00003 0.00263 0.00200
O19 -0.01135 0.01364 0.01602
O20 0.00457 -0.01244 -0.01238
O21 0.03313 0.02486 -0.01252
O22 -0.00470 -0.00651 -0.00089
O23 0.00966 0.04452 -0.02279
O24 0.00120 0.01056 -0.00200
O25 0.03437 -0.20752 0.00365
O26 0.01231 0.01810 -0.01023
O27 -0.00289 -0.00206 0.00116
O28 0.00051 -0.00048 -0.00656
O29 -0.00010 0.00071 0.00014
O30 -0.00062 -0.00240 -0.00255
O31 -0.00508 0.00068 -0.00411
O32 0.00142 -0.00128 -0.00283
O33 0.00306 -0.00173 -0.00240
O34 0.00023 -0.00381 0.00703
O35 -0.00428 0.00160 0.00222
O36 -0.00146 -0.00269 0.00154
O37 -0.00113 0.00987 -0.00329
O38 0.00071 0.00412 -0.00119
O39 0.00075 -0.00209 0.00218
O40 0.00168 0.00026 0.00001
O41 -0.01963 -0.01219 -0.00585
O42 -0.01046 0.02164 0.02009

O25 moved by -0.00251 -0.01479 -0.00001
V1 -0.00344 -0.00449 -0.00004
V2 0.00396 -0.00324 0.00140
V3 -0.00495 0.01973 -0.00391
V4 0.00450 -0.05202 -0.00921
V5 -0.00266 -0.00924 0.00321
V6 0.02452 -0.00340 0.00006
V7 0.01147 0.03508 0.00097
V8 0.01109 0.01143 0.00169
V9 -0.00506 -0.00990 -0.00151
V10 0.00411 0.00276 0.01682
V11 -0.00545 0.01444 -0.00917
V12 0.00124 0.00023 -0.00134
Sn1 0.00169 -0.00299 0.00622
Sn2 0.00170 -0.01973 0.00671
Nb1 0.00404 0.00028 0.00019
Nb2 -0.00297 0.00832 0.00002
Nb3 -0.00031 -0.00881 -0.00643
Nb4 0.03120 -0.03945 -0.00767
O1 0.00102 -0.00173 0.00054
O2 -0.00054 -0.00234 -0.00082
O3 0.00531 0.00046 -0.00037
O4 0.00178 -0.00451 -0.00236
O5 -0.00116 0.00053 0.00099
O6 -0.00090 0.00161 -0.00458
O7 -0.00356 0.00164 0.00096
O8 0.00213 0.00316 -0.00059
O9 -0.00194 -0.00014 -0.00245
O10 -0.00338 -0.00952 0.00416
O11 0.00019 0.00191 -0.00019
O12 0.00190 -0.00199 -0.00033
O13 -0.00725 -0.00546 -0.00881
O14 -0.00030 0.00136 -0.00154
O15 -0.00173 -0.00334 0.00026
O16 0.00683 -0.01142 0.00332
O17 -0.02181 -0.02179 -0.01724
O18 0.00005 -0.00419 -0.00298
O19 0.01163 -0.01508 -0.01811
O20 -0.00321 0.01240 0.01256
O21 -0.04733 -0.02157 0.01374
O22 0.00966 0.00285 -0.00204
O23 -0.01409 -0.04560 0.02236
O24 -0.00307 -0.00772 0.00159
O25 -0.03288 0.21135 -0.00572
O26 -0.01035 -0.02031 0.00939
O27 -0.00125 0.00197 0.00099
O28 0.00077 0.00364 0.00777
O29 0.00345 -0.00250 0.00119
O30 -0.00071 -0.00103 0.00004
O31 0.01317 0.00151 0.00626
O32 0.00071 -0.00083 0.00147
O33 -0.00427 0.00024 0.00037
O34 -0.00113 0.00199 -0.00533
O35 -0.00062 0.00115 -0.00111
O36 0.00391 0.00672 -0.00115
O37 -0.00320 -0.00538 0.00166
O38 0.00011 0.00115 0.00077
O39 -0.00030 0.00135 0.00082
O40 0.00042 -0.00167 -0.00127
O41 0.01714 0.01113 0.00555
O42 0.01008 -0.01902 -0.01782

O25 moved by 0.00291 0.00334 0.01433
V1 -0.00507 -0.00267 -0.01055
V2 0.00260 0.00229 -0.02371
V3 0.00178 -0.01291 0.01293
V4 -0.00852 0.03057 0.08980
V5 -0.01393 0.00476 0.00921
V6 -0.00206 -0.00440 0.01162
V7 -0.00397 -0.00688 0.00407
V8 0.01121 0.00627 0.01189
V9 0.00447 0.00419 0.00217
V10 0.01137 -0.00961 -0.00339
V11 0.00267 0.01648 0.01268
V12 -0.00105 0.00268 -0.00796
Sn1 -0.00035 0.00141 -0.01463
Sn2 0.00914 -0.00129 0.07980
Nb1 -0.01305 -0.01652 -0.00887
Nb2 -0.00329 0.00711 -0.01004
Nb3 -0.00116 -0.00464 -0.00954
Nb4 0.02036 -0.02122 0.04891
O1 0.00156 -0.00172 0.00182
O2 0.00045 0.00057 0.00389
O3 0.00320 0.00129 0.00428
O4 -0.00043 0.00101 0.00159
O5 -0.00035 -0.00164 0.00846
O6 -0.00095 -0.00065 0.00590
O7 0.00035 0.00089 0.00321
O8 0.00485 0.00287 0.00359
O9 -0.00183 -0.00019 -0.00076
O10 0.00176 0.01027 -0.00332
O11 0.00178 -0.00118 0.00594
O12 0.00196 0.00161 -0.00181
O13 0.00806 0.02407 0.01799
O14 -0.00095 0.00650 0.01392
O15 0.00249 0.00106 -0.00072
O16 -0.00463 0.00611 -0.01967
O17 0.02649 0.02436 0.01125
O18 0.00108 -0.00366 -0.01043
O19 -0.01496 0.02023 0.01548
O20 0.00039 -0.01555 0.04842
O21 -0.00255 0.00439 -0.00735
O22 -0.00573 -0.00334 -0.00339
O23 -0.00232 -0.00282 0.00412
O24 -0.00162 0.00208 -0.00052
O25 -0.01553 -0.03599 -0.30929
O26 -0.01150 -0.02111 0.00127
O27 -0.00350 -0.00028 0.00392
O28 0.00107 0.00100 0.00037
O29 0.00080 -0.00240 -0.00039
O30 0.00112 -0.00536 0.00531
O31 0.02146 -0.01796 0.00749
O32 0.00049 -0.00051 0.00317
O33 -0.00096 -0.00170 -0.00907
O34 -0.00031 0.00239 -0.00617
O35 -0.00187 0.00205 0.00114
O36 -0.02297 0.00418 0.01079
O37 -0.00190 0.00325 -0.00173
O38 -0.00099 -0.00311 0.00346
O39 -0.00134 0.00080 0.00687
O40 0.00230 0.00037 0.00221
O41 0.00929 -0.00572 -0.00099
O42 -0.00499 0.00794 -0.01468

O25 moved by -0.00291 -0.00334 -0.01433
V1 -0.00199 -0.00363 0.00823
V2 0.00484 -0.00806 0.02346
V3 -0.00489 0.01338 -0.00763
V4 0.00418 -0.03085 -0.08589
V5 -0.00062 0.00118 -0.00454
V6 0.01337 -0.00299 -0.00914
V7 0.00257 0.01347 -0.00256
V8 -0.01094 -0.00690 -0.00789
V9 -0.01019 -0.00463 -0.00382
V10 -0.00073 0.00533 0.00294
V11 -0.00538 -0.00783 -0.01319
V12 0.00171 -0.00428 0.01062
Sn1 0.00158 -0.00155 0.01432
Sn2 -0.00882 0.00422 -0.09116
Nb1 0.01376 0.00466 0.00425
Nb2 -0.00285 0.00437 0.01126
Nb3 0.00000 -0.00645 0.00351
Nb4 -0.01614 0.01459 -0.05319
O1 0.00042 -0.00112 -0.00142
O2 -0.00096 0.00022 -0.00849
O3 0.00448 -0.00002 -0.00270
O4 0.00189 -0.00429 -0.00455
O5 -0.00186 0.00193 -0.00795
O6 -0.00028 0.00036 -0.00907
O7 -0.00625 0.00168 -0.00082
O8 0.00105 0.00188 -0.00331
O9 -0.00119 0.00435 -0.00550
O10 -0.00128 -0.00222 0.00321
O11 0.00030 0.00035 -0.00140
O12 0.00199 -0.00118 0.00128
O13 -0.01338 -0.02396 -0.01622
O14 0.00051 -0.00266 -0.01315
O15 0.00281 -0.00194 0.00110
O16 0.00460 -0.00766 0.01933
O17 -0.02307 -0.02399 -0.00940
O18 -0.00107 0.00217 0.00960
O19 0.01494 -0.02118 -0.01735
O20 0.00088 0.01504 -0.04701
O21 -0.01008 -0.00007 0.00808
O22 0.01051 -0.00039 0.00043
O23 -0.00176 0.00322 -0.00519
O24 -0.00022 0.00078 0.00014
O25 0.02155 0.02968 0.31810
O26 0.01356 0.01904 -0.00179
O27 -0.00070 0.00017 -0.00179
O28 0.00019 0.00210 0.00058
O29 0.00249 0.00068 0.00175
O30 -0.00248 0.00198 -0.00787
O31 -0.01389 0.02072 -0.00542
O32 0.00165 -0.00160 -0.00457
O33 -0.00033 0.00021 0.00716
O34 -0.00061 -0.00433 0.00822
O35 -0.00314 0.00069 0.00001
O36 0.02627 -0.00036 -0.01074
O37 -0.00243 0.00126 0.00013
O38 0.00179 0.00833 -0.00390
O39 0.00181 -0.00158 -0.00393
O40 -0.00022 -0.00177 -0.00348
O41 -0.01229 0.00426 0.00049
O42 0.00432 -0.00479 0.01779

O26 moved by 0.01500 -0.00003 -0.00001
V1 0.00151 -0.00870 -0.00713
V2 0.00586 0.00000 -0.00191
V3 -0.00533 0.00307 0.00701
V4 0.00264 -0.00253 0.00868
V5 -0.01104 0.00569 -0.01223
V6 0.00533 -0.00293 0.00253
V7 -0.00245 0.00670 -0.02481
V8 0.13840 0.05039 0.02812
V9 -0.02559 0.00723 0.00829
V10 -0.00359 -0.02089 0.00316
V11 -0.07320 0.03501 -0.00010
V12 0.00380 -0.00172 -0.01855
Sn1 -0.00127 -0.00188 -0.00112
Sn2 0.01430 -0.00561 0.00138
Nb1 -0.00391 -0.00136 -0.00715
Nb2 0.00273 0.00384 0.01164
Nb3 -0.00069 -0.00463 -0.00219
Nb4 0.00644 -0.01405 -0.00086
O1 -0.00774 -0.00151 0.00151
O2 0.00072 -0.00183 0.00576
O3 0.00341 0.00014 0.00055
O4 0.00089 -0.00221 -0.00268
O5 -0.00073 0.00567 0.01620
O6 -0.00127 0.00184 -0.00540
O7 -0.00524 0.00124 0.00147
O8 0.00286 0.00269 0.00099
O9 -0.00099 0.00222 -0.00386
O10 0.00048 0.00384 -0.00061
O11 0.00001 0.00008 0.00603
O12 0.00846 0.00117 0.00205
O13 -0.00372 0.00458 0.00141
O14 -0.00042 0.00215 0.00157
O15 0.00060 -0.00038 0.00275
O16 0.00944 -0.00522 -0.02308
O17 -0.00489 -0.00493 0.00228
O18 -0.00448 0.02104 0.04421
O19 0.00090 -0.00156 -0.00125
O20 0.00040 0.00040 0.00006
O21 -0.00698 0.00289 0.00023
O22 0.00742 -0.00264 -0.00047
O23 -0.00138 0.00482 0.00061
O24 0.00795 0.03328 -0.01307
O25 -0.00079 0.01223 -0.01353
O26 -0.27500 -0.09030 -0.05292
O27 -0.00091 -0.00005 0.00114
O28 0.00064 0.00144 0.00091
O29 0.08053 -0.00447 0.00260
O30 0.02277 -0.00790 -0.02318
O31 0.05686 0.01925 0.00116
O32 0.01160 -0.00157 0.02670
O33 0.03382 -0.03096 0.01588
O34 0.00089 -0.00121 -0.00055
O35 0.00619 0.00136 0.00040
O36 -0.00212 0.00382 -0.00060
O37 0.00014 -0.01803 0.00121
O38 -0.00080 -0.00233 0.00298
O39 0.00251 -0.00061 0.00047
O40 0.00728 0.00143 0.00031
O41 -0.00255 -0.00237 0.00055
O42 -0.00073 0.00489 0.00446

O26 moved by -0.01500 0.00003 0.00001
V1 -0.00849 0.00232 0.00461
V2 0.00162 -0.00580 0.00169
V3 0.00214 -0.00240 -0.00204
V4 -0.00425 -0.00265 -0.01088
V5 -0.00343 0.00005 0.01656
V6 0.00629 -0.00444 0.00001
V7 0.00118 0.00046 0.02568
V8 -0.12293 -0.04297 -0.02045
V9 0.02048 -0.00739 -0.00950
V10 0.01417 0.01623 -0.00347
V11 0.06862 -0.02543 0.00037
V12 -0.00335 0.00027 0.02099
Sn1 0.00249 0.00172 0.00080
Sn2 -0.01395 0.00446 -0.00133
Nb1 0.00437 -0.01058 0.00259
Nb2 -0.00863 0.00766 -0.01059
Nb3 -0.00044 -0.00648 -0.00403
Nb4 -0.00206 0.00865 -0.00334
O1 0.00962 -0.00132 -0.00096
O2 -0.00120 0.00249 -0.01012
O3 0.00427 0.00112 0.00105
O4 0.00057 -0.00106 -0.00015
O5 -0.00133 -0.00530 -0.01544
O6 0.00003 -0.00210 0.00223
O7 -0.00076 0.00135 0.00095
O8 0.00302 0.00206 -0.00067
O9 -0.00205 0.00187 -0.00235
O10 -0.00005 0.00405 0.00056
O11 0.00205 -0.00089 -0.00137
O12 -0.00442 -0.00075 -0.00250
O13 -0.00138 -0.00370 0.00081
O14 0.00000 0.00169 -0.00080
O15 0.00460 -0.00053 -0.00228
O16 -0.00947 0.00365 0.02323
O17 0.00747 0.00455 -0.00066
O18 0.00383 -0.02213 -0.04366
O19 -0.00060 0.00011 -0.00089
O20 0.00098 -0.00056 0.00009
O21 -0.00629 0.00109 0.00064
O22 -0.00268 -0.00100 -0.00232
O23 -0.00291 -0.00511 -0.00135
O24 -0.00985 -0.02996 0.01235
O25 0.00385 -0.01148 0.01718
O26 0.26618 0.08095 0.04754
O27 -0.00324 -0.00005 0.00101
O28 0.00062 0.00171 0.00025
O29 -0.07794 0.00273 -0.00127
O30 -0.02381 0.00438 0.02019
O31 -0.04998 -0.01741 0.00086
O32 -0.00964 -0.00046 -0.02857
O33 -0.03462 0.02869 -0.01740
O34 -0.00181 -0.00069 0.00234
O35 -0.01111 0.00140 0.00074
O36 0.00425 0.00040 0.00079
O37 -0.00425 0.02255 -0.00287
O38 0.00163 0.00761 -0.00340
O39 -0.00206 -0.00017 0.00247
O40 -0.00517 -0.00285 -0.00156
O41 -0.00020 0.00095 -0.00087
O42 -0.00005 -0.00154 -0.00151

O26 moved by 0.00251 0.01479 0.00001
V1 0.00102 -0.01026 -0.00744
V2 0.00473 -0.00247 0.00283
V3 -0.00329 -0.00002 0.00088
V4 -0.00215 0.00680 0.00819
V5 -0.00841 0.00480 -0.00240
V6 0.00482 -0.00605 0.00262
V7 -0.00298 0.00586 -0.01898
V8 0.05836 0.06324 0.02802
V9 -0.00177 0.00373 0.00462
V10 -0.00564 -0.02865 0.00224
V11 -0.02401 0.04231 0.00524
V12 -0.00183 0.00909 -0.00561
Sn1 -0.00060 -0.00122 -0.00165
Sn2 0.02381 0.08280 0.01121
Nb1 -0.00260 -0.01878 0.00382
Nb2 -0.00164 0.00831 0.00096
Nb3 -0.00089 -0.00511 -0.00106
Nb4 0.00674 -0.01979 0.00169
O1 -0.00182 -0.00265 0.00042
O2 0.00060 -0.00184 0.00384
O3 0.00322 0.00054 0.00128
O4 0.00057 -0.00132 -0.00019
O5 0.00315 0.00397 0.02150
O6 -0.00106 0.00259 -0.00647
O7 -0.00396 0.00136 0.00097
O8 0.00368 0.00356 0.00101
O9 -0.00147 0.00102 -0.00358
O10 0.00078 0.00586 -0.00011
O11 0.00007 0.00091 0.00403
O12 0.00591 -0.00013 0.00191
O13 -0.00053 0.00893 0.00251
O14 -0.00019 0.00138 -0.00309
O15 0.00208 -0.00034 0.00268
O16 0.00183 -0.00625 0.00039
O17 -0.00250 -0.00478 0.00112
O18 0.01114 0.01656 0.03442
O19 0.00135 -0.00261 -0.00097
O20 0.00036 0.00072 -0.00264
O21 -0.00558 0.00356 0.00022
O22 0.00430 -0.00247 -0.00140
O23 -0.00108 0.00564 -0.00082
O24 0.01416 0.03826 -0.01262
O25 0.00290 0.02093 -0.02571
O26 -0.12933 -0.25108 -0.05294
O27 -0.00163 0.00026 0.00083
O28 0.00061 0.00159 0.00017
O29 0.03805 -0.00105 -0.00120
O30 0.00118 -0.00889 -0.00427
O31 0.03934 0.00210 -0.00068
O32 0.00049 -0.00359 -0.00190
O33 0.00009 -0.01851 -0.00091
O34 -0.00158 0.00226 -0.00086
O35 0.00277 0.00339 0.00002
O36 -0.01522 0.01614 0.00120
O37 -0.01445 0.02205 -0.00292
O38 -0.00010 0.00016 0.00120
O39 -0.00122 0.00336 0.00194
O40 0.00336 -0.00088 0.00025
O41 -0.00306 -0.00127 -0.00021
O42 -0.00090 0.00604 0.00633

O26 moved by -0.00251 -0.01479 -0.00001
V1 -0.00805 0.00397 0.00509
V2 0.00275 -0.00331 -0.00304
V3 0.00011 0.00081 0.00428
V4 0.00069 -0.01237 -0.01057
V5 -0.00607 0.00084 0.00695
V6 0.00683 -0.00126 -0.00012
V7 0.00180 0.00129 0.02026
V8 -0.05366 -0.06354 -0.02299
V9 -0.00399 -0.00429 -0.00618
V10 0.01631 0.02424 -0.00259
V11 0.02052 -0.03398 -0.00580
V12 0.00252 -0.01082 0.00817
Sn1 0.00183 0.00104 0.00140
Sn2 -0.02673 -0.09418 -0.01302
Nb1 0.00309 0.00700 -0.00844
Nb2 -0.00447 0.00320 0.00016
Nb3 -0.00024 -0.00599 -0.00512
Nb4 -0.00247 0.01478 -0.00608
O1 0.00378 -0.00018 0.00002
O2 -0.00111 0.00256 -0.00834
O3 0.00449 0.00074 0.00030
O4 0.00091 -0.00199 -0.00274
O5 -0.00547 -0.00363 -0.02142
O6 -0.00019 -0.00287 0.00327
O7 -0.00204 0.00123 0.00144
O8 0.00218 0.00118 -0.00072
O9 -0.00157 0.00308 -0.00264
O10 -0.00037 0.00194 0.00008
O11 0.00201 -0.00174 0.00054
O12 -0.00190 0.00055 -0.00242
O13 -0.00459 -0.00802 -0.00029
O14 -0.00023 0.00245 0.00385
O15 0.00311 -0.00058 -0.00226
O16 -0.00174 0.00467 -0.00091
O17 0.00515 0.00452 0.00050
O18 -0.01089 -0.01784 -0.03442
O19 -0.00108 0.00121 -0.00120
O20 0.00101 -0.00085 0.00284
O21 -0.00773 0.00039 0.00066
O22 0.00037 -0.00113 -0.00141
O23 -0.00324 -0.00610 0.00012
O24 -0.01569 -0.03491 0.01201
O25 -0.00003 -0.02086 0.03045
O26 0.13135 0.26047 0.05278
O27 -0.00253 -0.00036 0.00130
O28 0.00066 0.00155 0.00097
O29 -0.03424 -0.00055 0.00257
O30 -0.00266 0.00557 0.00177
O31 -0.03199 0.00052 0.00282
O32 0.00169 0.00150 0.00066
O33 -0.00145 0.01704 -0.00108
O34 0.00068 -0.00417 0.00272
O35 -0.00765 -0.00067 0.00111
O36 0.01843 -0.01243 -0.00104
O37 0.00991 -0.01729 0.00135
O38 0.00092 0.00510 -0.00164
O39 0.00171 -0.00414 0.00100
O40 -0.00128 -0.00051 -0.00152
O41 0.00038 -0.00011 -0.00010
O42 0.00013 -0.00276 -0.00338

O26 moved by 0.00291 0.00334 0.01433
V1 0.00059 -0.01033 -0.00979
V2 0.00521 0.00022 -0.00210
V3 -0.00289 -0.00267 -0.00300
V4 0.00088 0.00265 -0.00378
V5 -0.00993 0.00513 -0.00785
V6 0.00560 -0.00415 0.00158
V7 -0.00308 0.00461 -0.01790
V8 0.05770 0.04521 0.05850
V9 -0.00457 0.00430 0.01141
V10 0.00051 -0.01368 0.00373
V11 -0.02551 0.02300 0.01899
V12 -0.00212 0.00279 -0.01418
Sn1 -0.00082 -0.00255 -0.00250
Sn2 0.00917 0.02349 0.01546
Nb1 -0.00137 -0.00995 0.00166
Nb2 0.00185 0.00730 -0.00326
Nb3 -0.00038 -0.00386 -0.00552
Nb4 0.00376 -0.00653 -0.00215
O1 -0.00421 -0.00159 0.00480
O2 0.00061 -0.00142 0.00598
O3 0.00323 0.00165 0.00188
O4 0.00018 0.00007 0.00345
O5 0.00348 0.00915 0.02037
O6 -0.00106 0.00152 -0.00399
O7 -0.00394 0.00113 0.00162
O8 0.00422 0.00363 0.00157
O9 -0.00187 -0.00124 -0.00193
O10 0.00053 0.00507 0.00003
O11 0.00025 0.00030 0.00658
O12 0.00511 0.00097 0.00190
O13 -0.00196 0.00420 0.00103
O14 -0.00013 0.00124 -0.00156
O15 0.00222 -0.00016 0.00239
O16 -0.00878 0.00169 0.00893
O17 -0.00045 -0.00243 0.00283
O18 0.02023 0.02167 0.02626
O19 0.00051 -0.00119 0.00136
O20 0.00086 -0.00125 0.00273
O21 -0.00750 0.00242 0.00057
O22 0.00440 -0.00286 -0.00032
O23 -0.00190 0.00212 0.00087
O24 0.00002 0.01365 -0.00883
O25 0.00030 -0.00250 -0.00281
O26 -0.12025 -0.11538 -0.12784
O27 -0.00172 -0.00010 0.00131
O28 0.00044 0.00206 0.00287
O29 0.03307 -0.00202 0.00014
O30 -0.00751 -0.00274 -0.00378
O31 0.02438 0.00256 -0.00459
O32 0.01180 -0.00321 0.01472
O33 0.02214 -0.02131 0.00473
O34 -0.00086 0.00034 -0.00159
O35 0.00005 0.00214 0.00001
O36 -0.00861 0.00841 -0.00182
O37 -0.00461 0.00752 -0.00504
O38 -0.00074 -0.00298 0.00299
O39 0.00031 0.00114 -0.00009
O40 0.00497 0.00143 0.00144
O41 -0.00159 -0.00191 0.00046
O42 -0.00028 0.00325 0.00104

O26 moved by -0.00291 -0.00334 -0.01433
V1 -0.00766 0.00414 0.00749
V2 0.00226 -0.00604 0.00191
V3 -0.00029 0.00344 0.00815
V4 -0.00238 -0.00805 0.00149
V5 -0.00457 0.00053 0.01235
V6 0.00603 -0.00318 0.00096
V7 0.00187 0.00250 0.01917
V8 -0.05411 -0.04441 -0.05464
V9 -0.00109 -0.00472 -0.01288
V10 0.01022 0.00936 -0.00413
V11 0.02238 -0.01438 -0.01962
V12 0.00283 -0.00448 0.01679
Sn1 0.00206 0.00242 0.00224
Sn2 -0.00846 -0.02424 -0.01485
Nb1 0.00190 -0.00188 -0.00632
Nb2 -0.00805 0.00420 0.00433
Nb3 -0.00075 -0.00727 -0.00067
Nb4 0.00055 0.00134 -0.00212
O1 0.00625 -0.00121 -0.00455
O2 -0.00112 0.00214 -0.01051
O3 0.00448 -0.00040 -0.00030
O4 0.00130 -0.00338 -0.00640
O5 -0.00587 -0.00911 -0.02039
O6 -0.00018 -0.00182 0.00087
O7 -0.00206 0.00147 0.00079
O8 0.00161 0.00109 -0.00129
O9 -0.00116 0.00538 -0.00430
O10 -0.00011 0.00277 -0.00007
O11 0.00184 -0.00115 -0.00202
O12 -0.00113 -0.00055 -0.00241
O13 -0.00315 -0.00339 0.00118
O14 -0.00030 0.00261 0.00237
O15 0.00298 -0.00076 -0.00198
O16 0.00857 -0.00322 -0.00909
O17 0.00307 0.00213 -0.00121
O18 -0.01946 -0.02236 -0.02633
O19 -0.00023 -0.00022 -0.00356
O20 0.00051 0.00113 -0.00261
O21 -0.00578 0.00153 0.00030
O22 0.00032 -0.00075 -0.00249
O23 -0.00240 -0.00250 -0.00160
O24 -0.00201 -0.01086 0.00839
O25 0.00265 0.00298 0.00682
O26 0.11919 0.11292 0.12722
O27 -0.00244 0.00000 0.00083
O28 0.00083 0.00108 -0.00174
O29 -0.02934 0.00032 0.00123
O30 0.00610 -0.00062 0.00134
O31 -0.01654 -0.00003 0.00678
O32 -0.00994 0.00122 -0.01626
O33 -0.02315 0.01960 -0.00670
O34 -0.00004 -0.00225 0.00343
O35 -0.00503 0.00059 0.00114
O36 0.01143 -0.00452 0.00204
O37 0.00034 -0.00319 0.00340
O38 0.00157 0.00830 -0.00345
O39 0.00016 -0.00193 0.00306
O40 -0.00293 -0.00285 -0.00272
O41 -0.00113 0.00051 -0.00078
O42 -0.00050 0.00005 0.00190

O27 moved by 0.01500 -0.00003 -0.00001
V1 -0.03502 -0.00013 0.00350
V2 -0.04644 0.00640 0.00305
V3 0.00277 -0.00862 0.00473
V4 0.00011 -0.00757 0.00635
V5 -0.00899 0.00561 -0.00974
V6 0.00478 -0.00506 -0.02685
V7 -0.00106 0.00262 0.00269
V8 -0.00055 -0.00014 0.00362
V9 0.00128 -0.00393 -0.00443
V10 0.00690 -0.00530 0.01219
V11 0.00093 0.00683 -0.00140
V12 -0.00285 0.00234 -0.00286
Sn1 0.01661 0.01375 0.00365
Sn2 -0.00077 -0.00056 -0.00048
Nb1 0.00610 -0.00950 -0.02509
Nb2 -0.01346 -0.01461 0.00259
Nb3 0.12064 0.05094 0.01636
Nb4 0.00017 0.00168 0.00555
O1 0.00966 -0.00211 0.00058
O2 0.00044 0.00101 -0.00402
O3 0.00669 0.00284 0.00119
O4 0.00031 0.00041 0.00095
O5 0.00020 0.00070 0.00053
O6 0.02018 -0.00709 -0.02128
O7 0.08806 0.00538 -0.00005
O8 0.06408 0.02629 0.00345
O9 0.00558 0.03880 -0.02085
O10 0.00154 0.01041 0.00018
O11 0.03081 -0.02652 0.01531
O12 0.00084 -0.00142 -0.00015
O13 0.00255 0.00211 0.00127
O14 0.02077 -0.00485 0.04042
O15 0.00189 0.00022 -0.00002
O16 -0.00066 -0.00014 -0.00029
O17 0.00567 0.00035 0.00115
O18 0.00015 -0.00085 -0.00113
O19 -0.00418 0.00940 -0.01089
O20 0.01321 -0.00503 -0.02904
O21 -0.01199 0.00244 0.00326
O22 -0.00063 -0.00376 0.00039
O23 -0.00202 0.00020 -0.00144
O24 0.00023 0.00283 -0.00108
O25 0.00162 -0.00061 0.00074
O26 0.00216 -0.00088 -0.00022
O27 -0.29608 -0.09727 -0.04444
O28 -0.00397 0.02026 0.04754
O29 -0.00026 -0.00064 0.00061
O30 -0.00127 0.00015 -0.00505
O31 0.00360 0.00111 0.00154
O32 0.00049 -0.00083 0.00009
O33 -0.00057 -0.00043 0.00145
O34 -0.00045 -0.00218 0.00927
O35 -0.00876 0.00121 0.00002
O36 0.00093 0.00163 -0.00031
O37 -0.00393 -0.00289 0.00290
O38 -0.00120 -0.01103 0.00179
O39 -0.00118 0.00429 0.01311
O40 -0.00002 0.00198 -0.00029
O41 0.00425 -0.00081 0.00133
O42 0.00007 0.00059 -0.00196

O27 moved by -0.01500 0.00003 0.00001
V1 0.02778 -0.00632 -0.00599
V2 0.05702 -0.01409 -0.00398
V3 -0.00607 0.00971 0.00020
V4 -0.00145 0.00200 -0.00894
V5 -0.00556 -0.00003 0.01436
V6 0.00690 -0.00221 0.02984
V7 -0.00012 0.00455 -0.00123
V8 0.00081 -0.00055 0.00047
V9 -0.00704 0.00361 0.00307
V10 0.00362 0.00095 -0.01255
V11 -0.00360 0.00189 0.00093
V12 0.00359 -0.00380 0.00544
Sn1 -0.01496 -0.01209 -0.00364
Sn2 0.00195 0.00146 0.00081
Nb1 -0.00538 -0.00265 0.02066
Nb2 0.00751 0.02667 -0.00141
Nb3 -0.13580 -0.07034 -0.02532
Nb4 0.00408 -0.00672 -0.00977
O1 -0.00772 -0.00078 -0.00017
O2 -0.00095 -0.00028 -0.00052
O3 0.00144 -0.00200 0.00032
O4 0.00118 -0.00377 -0.00392
O5 -0.00241 -0.00041 -0.00009
O6 -0.02166 0.00697 0.01852
O7 -0.09378 -0.00279 0.00246
O8 -0.05742 -0.02102 -0.00313
O9 -0.00852 -0.03532 0.01511
O10 -0.00117 -0.00278 -0.00017
O11 -0.02908 0.02633 -0.01110
O12 0.00317 0.00187 -0.00034
O13 -0.00768 -0.00133 0.00091
O14 -0.02094 0.00852 -0.03878
O15 0.00330 -0.00116 0.00042
O16 0.00061 -0.00142 0.00008
O17 -0.00305 -0.00060 0.00047
O18 -0.00013 -0.00066 0.00026
O19 0.00442 -0.01124 0.00922
O20 -0.01185 0.00493 0.02872
O21 -0.00121 0.00149 -0.00243
O22 0.00537 0.00019 -0.00319
O23 -0.00230 -0.00072 0.00073
O24 -0.00205 0.00010 0.00068
O25 0.00132 0.00109 0.00334
O26 -0.00017 -0.00139 -0.00038
O27 0.30106 0.10621 0.04986
O28 0.00567 -0.01738 -0.04755
O29 0.00359 -0.00110 0.00073
O30 -0.00009 -0.00358 0.00251
O31 0.00426 0.00135 0.00052
O32 0.00164 -0.00129 -0.00147
O33 -0.00066 -0.00103 -0.00348
O34 -0.00047 0.00034 -0.00752
O35 0.00391 0.00153 0.00101
O36 0.00191 0.00230 0.00052
O37 -0.00042 0.00739 -0.00452
O38 0.00180 0.01604 -0.00213
O39 0.00153 -0.00517 -0.01061
O40 0.00203 -0.00354 -0.00101
O41 -0.00699 -0.00055 -0.00168
O42 -0.00083 0.00268 0.00481

O27 moved by 0.00251 0.01479 0.00001
V1 -0.01201 -0.00332 -0.00087
V2 -0.01181 0.04135 0.00533
V3 0.00480 -0.01745 0.00907
V4 -0.00520 0.00632 0.00538
V5 -0.00767 0.00667 0.00080
V6 0.00338 -0.00614 -0.02232
V7 -0.00127 -0.00053 0.00323
V8 0.00018 -0.00125 0.00394
V9 0.00220 -0.00610 -0.00786
V10 0.00564 -0.00040 0.00077
V11 -0.00072 0.00292 0.00215
V12 -0.00126 -0.01633 0.00825
Sn1 0.03366 0.13077 0.02398
Sn2 0.00019 0.00044 -0.00139
Nb1 -0.00263 0.00618 -0.00493
Nb2 -0.01479 -0.02778 0.00105
Nb3 0.07901 0.05993 0.01519
Nb4 0.00255 -0.00364 -0.00456
O1 0.00255 0.00172 -0.00073
O2 -0.00158 0.00363 -0.00501
O3 -0.00558 0.02254 0.00508
O4 0.00001 0.00236 0.00225
O5 -0.00316 0.00471 0.00147
O6 0.00195 -0.00915 -0.00511
O7 0.02699 0.00298 0.00078
O8 0.04638 0.01043 0.00135
O9 0.01190 0.03914 -0.01666
O10 0.00221 0.01289 -0.00162
O11 0.00209 -0.01683 0.00172
O12 -0.00072 -0.00101 -0.00127
O13 -0.00177 -0.00103 0.00136
O14 -0.00428 -0.00370 -0.01052
O15 0.00393 0.00092 -0.00007
O16 -0.00022 -0.00035 -0.00315
O17 0.00235 -0.00067 0.00050
O18 -0.00003 -0.00065 -0.00112
O19 -0.00131 0.02421 -0.02952
O20 0.00133 -0.00821 0.00541
O21 -0.00949 0.00260 0.00340
O22 0.00209 -0.00447 -0.00115
O23 -0.00157 0.00351 -0.00090
O24 -0.00085 0.00156 -0.00115
O25 0.00202 -0.00204 0.00199
O26 0.00119 -0.00078 -0.00041
O27 -0.15304 -0.30983 -0.05326
O28 0.00524 0.01736 0.03886
O29 0.00088 -0.00055 0.00049
O30 -0.00102 0.00084 -0.00423
O31 0.00478 0.00251 0.00167
O32 0.00041 -0.00043 -0.00228
O33 -0.00119 0.00057 0.00041
O34 0.00023 -0.00393 0.00730
O35 -0.00334 0.00027 0.00031
O36 -0.00039 0.00162 0.00051
O37 -0.00222 0.00181 -0.00021
O38 -0.01004 0.02299 -0.00408
O39 0.00347 0.00390 0.02540
O40 0.00477 0.00752 0.00043
O41 0.00138 -0.00231 0.00188
O42 -0.00064 0.00174 0.00261

O27 moved by -0.00251 -0.01479 -0.00001
V1 0.00500 -0.00285 -0.00144
V2 0.02067 -0.04695 -0.00554
V3 -0.00793 0.01814 -0.00394
V4 0.00368 -0.01157 -0.00783
V5 -0.00682 -0.00098 0.00368
V6 0.00822 -0.00122 0.02498
V7 0.00006 0.00763 -0.00175
V8 0.00008 0.00051 0.00015
V9 -0.00786 0.00568 0.00631
V10 0.00504 -0.00397 -0.00108
V11 -0.00198 0.00573 -0.00260
V12 0.00197 0.01468 -0.00563
Sn1 -0.02804 -0.11603 -0.02116
Sn2 0.00099 0.00048 0.00168
Nb1 0.00314 -0.01798 0.00053
Nb2 0.00870 0.03930 0.00009
Nb3 -0.08544 -0.07138 -0.02216
Nb4 0.00173 -0.00150 0.00015
O1 -0.00065 -0.00454 0.00114
O2 0.00106 -0.00289 0.00045
O3 0.01291 -0.02103 -0.00344
O4 0.00146 -0.00564 -0.00516
O5 0.00093 -0.00440 -0.00104
O6 -0.00309 0.00883 0.00192
O7 -0.03362 -0.00070 0.00160
O8 -0.03998 -0.00580 -0.00111
O9 -0.01518 -0.03541 0.01061
O10 -0.00179 -0.00504 0.00157
O11 0.00008 0.01597 0.00284
O12 0.00462 0.00140 0.00074
O13 -0.00336 0.00176 0.00083
O14 0.00373 0.00759 0.01103
O15 0.00132 -0.00184 0.00047
O16 0.00018 -0.00122 0.00287
O17 0.00030 0.00039 0.00113
O18 0.00005 -0.00086 0.00024
O19 0.00162 -0.02523 0.02671
O20 -0.00016 0.00813 -0.00493
O21 -0.00372 0.00134 -0.00255
O22 0.00261 0.00085 -0.00164
O23 -0.00273 -0.00392 0.00017
O24 -0.00098 0.00139 0.00073
O25 0.00094 0.00245 0.00212
O26 0.00080 -0.00149 -0.00019
O27 0.14906 0.29553 0.05365
O28 -0.00407 -0.01434 -0.03827
O29 0.00245 -0.00118 0.00086
O30 -0.00033 -0.00424 0.00171
O31 0.00311 -0.00003 0.00041
O32 0.00172 -0.00165 0.00092
O33 -0.00004 -0.00199 -0.00238
O34 -0.00113 0.00202 -0.00548
O35 -0.00161 0.00246 0.00080
O36 0.00316 0.00229 -0.00029
O37 -0.00211 0.00276 -0.00145
O38 0.01109 -0.01808 0.00362
O39 -0.00292 -0.00470 -0.02210
O40 -0.00270 -0.00910 -0.00174
O41 -0.00414 0.00093 -0.00220
O42 -0.00013 0.00154 0.00034

O27 moved by 0.00291 0.00334 0.01433
V1 -0.01034 -0.00236 0.00724
V2 -0.01296 0.01349 0.02145
V3 -0.00030 -0.00288 0.00329
V4 0.00013 0.00316 -0.00502
V5 -0.00926 0.00529 -0.00509
V6 0.00491 -0.00470 -0.02010
V7 -0.00046 0.00267 0.00193
V8 0.00003 0.00095 0.00015
V9 0.00228 -0.00691 -0.00954
V10 0.01001 -0.00052 -0.00475
V11 -0.00046 0.00671 -0.00257
V12 -0.00083 -0.00628 0.00559
Sn1 0.01311 0.04662 0.01891
Sn2 -0.00017 -0.00141 -0.00228
Nb1 -0.00054 -0.00151 -0.01989
Nb2 -0.00879 -0.00962 0.00414
Nb3 0.06215 0.03446 0.03488
Nb4 0.00264 -0.00579 -0.00968
O1 0.00245 -0.00026 -0.00056
O2 -0.00083 0.00194 -0.00540
O3 -0.00133 0.01061 0.00041
O4 0.00080 -0.00088 -0.00222
O5 -0.00159 0.00213 -0.00058
O6 -0.00497 -0.00275 -0.00415
O7 0.02380 0.00254 0.00228
O8 0.02618 0.00772 -0.00403
O9 -0.00120 0.01796 -0.01480
O10 0.00082 0.00751 0.00082
O11 0.01674 -0.01592 0.00435
O12 0.00192 -0.00067 0.00011
O13 0.00035 0.00211 0.00268
O14 0.02239 -0.00814 0.01994
O15 0.00175 -0.00005 0.00028
O16 0.00045 -0.00166 0.00264
O17 0.00157 -0.00152 0.00138
O18 -0.00016 -0.00035 0.00109
O19 -0.00117 -0.00476 -0.00392
O20 -0.01262 0.00335 0.01581
O21 -0.00902 0.00258 0.00284
O22 0.00256 -0.00359 0.00013
O23 -0.00192 0.00119 -0.00037
O24 -0.00109 -0.00131 0.00072
O25 0.00151 -0.00032 0.00470
O26 0.00128 -0.00125 -0.00003
O27 -0.12724 -0.12892 -0.11757
O28 0.01170 0.01869 0.02778
O29 0.00110 -0.00093 0.00093
O30 -0.00113 -0.00009 -0.00309
O31 0.00513 0.00258 0.00215
O32 0.00096 -0.00127 -0.00199
O33 -0.00083 0.00010 0.00275
O34 -0.00019 -0.00279 0.00982
O35 -0.00831 0.00114 0.00393
O36 -0.00035 0.00236 0.00096
O37 -0.00353 -0.00308 0.00268
O38 -0.00234 0.00939 -0.00415
O39 0.00362 0.00951 0.02375
O40 0.00221 0.00313 -0.00087
O41 0.00056 -0.00061 0.00194
O42 -0.00120 0.00323 0.00819

O27 moved by -0.00291 -0.00334 -0.01433
V1 0.00336 -0.00389 -0.00960
V2 0.02068 -0.01910 -0.02139
V3 -0.00290 0.00372 0.00173
V4 -0.00162 -0.00856 0.00253
V5 -0.00520 0.00035 0.00958
V6 0.00672 -0.00259 0.02280
V7 -0.00074 0.00445 -0.00050
V8 0.00023 -0.00165 0.00395
V9 -0.00787 0.00640 0.00794
V10 0.00077 -0.00384 0.00444
V11 -0.00222 0.00197 0.00212
V12 0.00152 0.00460 -0.00288
Sn1 -0.01144 -0.04468 -0.01967
Sn2 0.00135 0.00230 0.00260
Nb1 0.00104 -0.01033 0.01538
Nb2 0.00268 0.02110 -0.00292
Nb3 -0.06537 -0.04631 -0.04018
Nb4 0.00164 0.00069 0.00528
O1 -0.00050 -0.00257 0.00095
O2 0.00032 -0.00122 0.00088
O3 0.00896 -0.00933 0.00115
O4 0.00068 -0.00242 -0.00069
O5 -0.00064 -0.00181 0.00097
O6 0.00376 0.00245 0.00091
O7 -0.03011 -0.00001 0.00003
O8 -0.02038 -0.00308 0.00421
O9 -0.00171 -0.01378 0.00862
O10 -0.00043 0.00022 -0.00085
O11 -0.01478 0.01521 0.00024
O12 0.00204 0.00110 -0.00062
O13 -0.00545 -0.00135 -0.00049
O14 -0.02233 0.01167 -0.01903
O15 0.00348 -0.00088 0.00013
O16 -0.00050 0.00009 -0.00286
O17 0.00108 0.00126 0.00025
O18 0.00018 -0.00116 -0.00195
O19 0.00146 0.00334 0.00180
O20 0.01427 -0.00354 -0.01584
O21 -0.00422 0.00135 -0.00197
O22 0.00213 0.00000 -0.00293
O23 -0.00239 -0.00165 -0.00034
O24 -0.00075 0.00420 -0.00112
O25 0.00144 0.00076 -0.00057
O26 0.00070 -0.00102 -0.00057
O27 0.12441 0.12777 0.11918
O28 -0.01084 -0.01603 -0.02719
O29 0.00223 -0.00081 0.00042
O30 -0.00024 -0.00328 0.00047
O31 0.00278 -0.00007 -0.00008
O32 0.00117 -0.00084 0.00056
O33 -0.00041 -0.00151 -0.00472
O34 -0.00071 0.00088 -0.00798
O35 0.00324 0.00157 -0.00271
O36 0.00311 0.00157 -0.00074
O37 -0.00081 0.00757 -0.00431
O38 0.00313 -0.00401 0.00372
O39 -0.00301 -0.00998 -0.02032
O40 -0.00014 -0.00459 -0.00041
O41 -0.00329 -0.00076 -0.00225
O42 0.00043 0.00006 -0.00522

O28 moved by 0.01500 -0.00003 -0.00001
V1 -0.00541 0.00016 0.00078
V2 -0.01294 -0.00395 -0.00173
V3 -0.00087 0.00262 -0.00008
V4 -0.00216 -0.00400 -0.00080
V5 -0.00198 0.00458 -0.00265
V6 0.03715 -0.00195 0.02806
V7 -0.00340 0.00414 -0.00044
V8 0.00021 -0.00054 0.00353
V9 -0.00050 -0.00311 0.00084
V10 0.00575 -0.00245 0.00397
V11 -0.00131 0.00436 0.00043
V12 -0.00046 -0.00007 0.00022
Sn1 0.00034 -0.00001 0.00046
Sn2 0.00029 0.00014 0.00098
Nb1 -0.00040 -0.00357 0.00271
Nb2 -0.00450 0.00114 0.00141
Nb3 0.03772 -0.04002 -0.07690
Nb4 -0.01212 -0.00833 -0.00218
O1 0.00241 -0.00157 0.00035
O2 0.00017 -0.00048 -0.00064
O3 0.00288 0.00085 0.00081
O4 0.00028 0.00170 0.00044
O5 -0.00064 -0.00054 -0.00069
O6 0.00292 -0.00283 -0.00696
O7 0.02147 -0.00284 -0.00773
O8 0.00409 0.00186 0.00012
O9 -0.00169 0.01166 -0.00741
O10 -0.00446 0.00256 0.00686
O11 0.00519 -0.01228 0.00227
O12 0.00192 0.00018 0.00004
O13 -0.00187 0.00010 0.00009
O14 0.00059 0.00124 -0.00302
O15 0.00497 -0.00214 -0.00010
O16 0.00002 -0.00071 -0.00025
O17 0.00158 -0.00007 0.00108
O18 0.00012 -0.00100 -0.00101
O19 0.00026 -0.00104 -0.00042
O20 0.00538 0.00079 0.00331
O21 0.00500 -0.00267 -0.02437
O22 -0.00319 0.00740 -0.00476
O23 -0.00134 0.00135 -0.00079
O24 -0.00072 0.00205 -0.00085
O25 0.00285 -0.00013 0.00230
O26 0.00100 -0.00116 -0.00050
O27 -0.00699 0.00547 0.01256
O28 -0.10377 0.04071 0.06023
O29 0.00139 -0.00090 0.00045
O30 -0.00115 -0.00053 -0.00347
O31 0.00433 0.00168 0.00080
O32 0.00108 -0.00100 -0.00096
O33 -0.00090 -0.00063 -0.00127
O34 -0.00159 0.00329 -0.00734
O35 -0.00348 0.00130 -0.00007
O36 0.00053 0.00181 -0.00021
O37 -0.00224 0.00215 -0.00150
O38 0.00673 0.00388 0.00332
O39 0.00036 -0.00030 0.00062
O40 0.00069 -0.00071 -0.00047
O41 0.01988 -0.00934 0.02006
O42 0.00050 0.00175 0.00042

O28 moved by -0.01500 0.00003 0.00001
V1 -0.00165 -0.00638 -0.00319
V2 0.02046 -0.00189 0.00147
V3 -0.00228 -0.00186 0.00517
V4 0.00070 -0.00145 -0.00159
V5 -0.01257 0.00111 0.00716
V6 -0.02530 -0.00494 -0.02381
V7 0.00219 0.00300 0.00189
V8 0.00004 -0.00015 0.00059
V9 -0.00520 0.00276 -0.00238
V10 0.00498 -0.00194 -0.00419
V11 -0.00136 0.00433 -0.00087
V12 0.00113 -0.00152 0.00240
Sn1 0.00091 -0.00010 -0.00074
Sn2 0.00088 0.00076 -0.00064
Nb1 0.00097 -0.00839 -0.00730
Nb2 -0.00170 0.01028 -0.00022
Nb3 -0.03751 0.02847 0.06955
Nb4 0.01622 0.00328 -0.00214
O1 -0.00040 -0.00127 0.00006
O2 -0.00067 0.00120 -0.00387
O3 0.00481 0.00040 0.00077
O4 0.00120 -0.00501 -0.00335
O5 -0.00158 0.00084 0.00111
O6 -0.00410 0.00243 0.00364
O7 -0.02775 0.00554 0.01048
O8 0.00179 0.00288 0.00018
O9 -0.00130 -0.00738 0.00108
O10 0.00495 0.00522 -0.00691
O11 -0.00308 0.01152 0.00245
O12 0.00204 0.00023 -0.00055
O13 -0.00324 0.00066 0.00208
O14 -0.00102 0.00262 0.00382
O15 0.00028 0.00120 0.00049
O16 -0.00008 -0.00084 -0.00002
O17 0.00110 -0.00019 0.00054
O18 -0.00010 -0.00052 0.00012
O19 0.00002 -0.00037 -0.00173
O20 -0.00385 -0.00084 -0.00317
O21 -0.01804 0.00646 0.02456
O22 0.00783 -0.01112 0.00203
O23 -0.00296 -0.00183 0.00008
O24 -0.00111 0.00086 0.00043
O25 0.00010 0.00059 0.00178
O26 0.00098 -0.00111 -0.00010
O27 0.00273 -0.00551 -0.01034
O28 0.10366 -0.03769 -0.05901
O29 0.00193 -0.00084 0.00089
O30 -0.00021 -0.00287 0.00089
O31 0.00354 0.00079 0.00128
O32 0.00106 -0.00111 -0.00044
O33 -0.00032 -0.00081 -0.00074
O34 0.00076 -0.00537 0.00939
O35 -0.00152 0.00145 0.00120
O36 0.00228 0.00213 0.00042
O37 -0.00210 0.00237 -0.00014
O38 -0.00582 0.00132 -0.00366
O39 0.00011 -0.00048 0.00235
O40 0.00137 -0.00071 -0.00081
O41 -0.02302 0.00828 -0.02090
O42 -0.00123 0.00152 0.00245

O28 moved by 0.00251 0.01479 0.00001
V1 0.00121 -0.01135 -0.00516
V2 -0.00041 0.00229 0.00156
V3 -0.00125 -0.01654 0.00901
V4 -0.00241 -0.00441 0.00066
V5 -0.00265 0.00177 0.01043
V6 0.00885 0.02509 -0.02988
V7 0.00188 -0.00095 0.00370
V8 0.00016 -0.00118 -0.00051
V9 -0.00607 0.00601 -0.00437
V10 0.00469 -0.00050 -0.01133
V11 -0.00144 0.00348 -0.00270
V12 0.00153 -0.00111 0.00301
Sn1 -0.00191 -0.00877 0.00023
Sn2 0.00074 0.00101 -0.00253
Nb1 0.00140 -0.00891 -0.01255
Nb2 0.00057 0.01148 0.00312
Nb3 -0.02473 0.07468 0.11198
Nb4 0.00732 0.00199 -0.00197
O1 -0.00144 -0.00118 -0.00022
O2 -0.00119 0.00278 -0.00696
O3 0.00511 0.00262 0.00056
O4 0.00247 0.00614 -0.00419
O5 -0.00219 0.00187 0.00228
O6 -0.00554 0.00772 0.01258
O7 -0.00614 -0.00211 -0.00206
O8 0.00203 0.00286 -0.00004
O9 -0.00179 -0.02252 -0.00103
O10 0.00632 0.02868 0.01715
O11 -0.01037 0.02128 0.00157
O12 0.00605 0.00468 0.00036
O13 -0.00371 0.00070 0.00305
O14 -0.00002 0.00239 0.00484
O15 -0.00135 0.00242 0.00038
O16 -0.00059 0.00134 0.00077
O17 0.00022 0.00125 0.00043
O18 -0.00017 0.00010 0.00143
O19 -0.00197 0.00452 -0.00519
O20 0.00210 -0.00091 -0.00373
O21 -0.02089 -0.00051 0.00762
O22 0.00353 0.01412 -0.01656
O23 -0.00211 0.00067 -0.00100
O24 -0.00147 -0.00008 0.00130
O25 0.00168 -0.00191 0.00201
O26 0.00086 -0.00110 0.00018
O27 0.01579 0.01363 0.01434
O28 0.02225 -0.14967 -0.13201
O29 0.00223 -0.00055 0.00132
O30 -0.00013 -0.00320 0.00133
O31 0.00364 0.00103 0.00166
O32 0.00108 -0.00090 0.00012
O33 -0.00113 -0.00046 -0.00325
O34 0.00330 -0.01016 0.01897
O35 -0.00056 0.00149 0.00212
O36 0.00309 0.00228 0.00150
O37 -0.00239 0.00219 0.00103
O38 -0.00138 0.00135 -0.00194
O39 0.00056 -0.00011 0.00640
O40 0.00121 -0.00125 -0.00144
O41 -0.00335 -0.00799 -0.00376
O42 -0.00115 0.00248 0.00532

O28 moved by -0.00251 -0.01479 -0.00001
V1 -0.00825 0.00511 0.00270
V2 0.00780 -0.00804 -0.00172
V3 -0.00196 0.01732 -0.00412
V4 0.00093 -0.00091 -0.00305
V5 -0.01187 0.00408 -0.00589
V6 0.00254 -0.03211 0.03386
V7 -0.00311 0.00803 -0.00224
V8 0.00010 0.00048 0.00464
V9 0.00039 -0.00637 0.00283
V10 0.00606 -0.00388 0.01104
V11 -0.00124 0.00521 0.00229
V12 -0.00085 -0.00056 -0.00034
Sn1 0.00314 0.00861 -0.00052
Sn2 0.00043 -0.00009 0.00284
Nb1 -0.00087 -0.00303 0.00799
Nb2 -0.00675 -0.00008 -0.00197
Nb3 0.02246 -0.08613 -0.11575
Nb4 -0.00309 -0.00714 -0.00237
O1 0.00340 -0.00165 0.00063
O2 0.00068 -0.00205 0.00245
O3 0.00258 -0.00137 0.00102
O4 -0.00111 -0.00968 0.00140
O5 -0.00004 -0.00154 -0.00184
O6 0.00436 -0.00805 -0.01584
O7 0.00031 0.00468 0.00441
O8 0.00384 0.00185 0.00034
O9 -0.00115 0.02663 -0.00535
O10 -0.00613 -0.02143 -0.01781
O11 0.01221 -0.02176 0.00328
O12 -0.00216 -0.00429 -0.00089
O13 -0.00140 0.00006 -0.00087
O14 -0.00039 0.00144 -0.00410
O15 0.00664 -0.00338 0.00000
O16 0.00055 -0.00292 -0.00106
O17 0.00242 -0.00152 0.00119
O18 0.00019 -0.00162 -0.00233
O19 0.00229 -0.00600 0.00305
O20 -0.00071 0.00075 0.00391
O21 0.00765 0.00453 -0.00664
O22 0.00126 -0.01732 0.01334
O23 -0.00219 -0.00106 0.00026
O24 -0.00036 0.00300 -0.00173
O25 0.00129 0.00232 0.00208
O26 0.00113 -0.00117 -0.00079
O27 -0.01985 -0.01364 -0.01189
O28 -0.01961 0.15301 0.12988
O29 0.00109 -0.00119 0.00001
O30 -0.00123 -0.00019 -0.00391
O31 0.00423 0.00144 0.00041
O32 0.00105 -0.00120 -0.00152
O33 -0.00011 -0.00098 0.00123
O34 -0.00414 0.00812 -0.01704
O35 -0.00445 0.00125 -0.00099
O36 -0.00030 0.00165 -0.00128
O37 -0.00194 0.00236 -0.00268
O38 0.00218 0.00397 0.00147
O39 -0.00009 -0.00067 -0.00342
O40 0.00089 -0.00015 0.00017
O41 0.00081 0.00649 0.00357
O42 0.00037 0.00081 -0.00238

O28 moved by 0.00291 0.00334 0.01433
V1 0.00495 -0.02045 0.00115
V2 0.00285 -0.00145 0.00773
V3 0.00264 -0.03032 0.03510
V4 0.00251 -0.00132 0.00839
V5 -0.01631 0.01399 0.02339
V6 0.00115 0.02898 0.03030
V7 0.00057 -0.00650 0.01128
V8 -0.00080 0.00223 -0.01073
V9 -0.01252 0.01833 -0.01921
V10 0.00196 0.00403 -0.04158
V11 -0.00160 0.00455 -0.01043
V12 0.00243 0.00683 -0.00058
Sn1 -0.00588 -0.01964 0.00095
Sn2 0.00097 0.00191 -0.01137
Nb1 0.00341 -0.01640 -0.03680
Nb2 0.01376 0.04014 -0.00241
Nb3 -0.04906 0.10505 0.23779
Nb4 0.01045 -0.00053 0.00163
O1 -0.00724 -0.00178 -0.00048
O2 -0.00236 0.00546 -0.01573
O3 0.00492 0.00171 -0.00089
O4 0.00158 -0.00897 -0.01761
O5 -0.00211 0.00031 0.00476
O6 -0.01935 0.02479 0.05431
O7 -0.03379 0.00025 -0.00158
O8 0.00293 0.00585 -0.00060
O9 -0.01466 -0.05837 0.03530
O10 0.01656 0.06862 0.00727
O11 -0.01307 0.02885 -0.02390
O12 0.00445 0.00202 -0.00224
O13 -0.00639 0.00215 0.00875
O14 -0.00106 0.00520 0.01749
O15 -0.00237 0.00276 -0.00146
O16 -0.00113 0.00086 0.00276
O17 0.00093 -0.00039 -0.00118
O18 -0.00046 0.00123 0.00433
O19 -0.00345 0.00770 -0.01279
O20 0.00130 0.00032 -0.01972
O21 -0.05762 0.00570 0.02242
O22 0.00644 -0.02773 -0.00002
O23 -0.00158 0.00906 -0.00647
O24 -0.00302 -0.00418 0.00627
O25 0.00275 -0.00735 0.00347
O26 0.00127 -0.00158 0.00211
O27 0.04686 0.03358 0.01714
O28 0.04950 -0.16809 -0.45979
O29 0.00317 -0.00037 0.00298
O30 0.00178 -0.00895 0.01464
O31 0.00283 -0.00104 0.00408
O32 0.00094 -0.00045 0.00429
O33 0.00064 -0.00382 0.00228
O34 0.01025 -0.02839 0.05747
O35 0.00400 0.00209 0.00630
O36 0.00654 0.00295 0.00549
O37 -0.00279 0.00083 0.00550
O38 0.00396 -0.00318 0.00261
O39 0.00067 0.00090 0.01569
O40 0.00163 -0.00475 -0.00253
O41 0.03886 -0.01970 0.01632
O42 -0.00380 0.00649 0.01835

O28 moved by -0.00291 -0.00334 -0.01433
V1 -0.01208 0.01438 -0.00328
V2 0.00446 -0.00412 -0.00765
V3 -0.00587 0.03172 -0.03127
V4 -0.00394 -0.00389 -0.01108
V5 0.00159 -0.00803 -0.01916
V6 0.01060 -0.03732 -0.03821
V7 -0.00170 0.01373 -0.01001
V8 0.00106 -0.00283 0.01487
V9 0.00700 -0.01909 0.01788
V10 0.00875 -0.00829 0.04146
V11 -0.00110 0.00424 0.01009
V12 -0.00171 -0.00868 0.00343
Sn1 0.00713 0.01963 -0.00114
Sn2 0.00021 -0.00109 0.01181
Nb1 -0.00302 0.00471 0.03293
Nb2 -0.01994 -0.02887 0.00374
Nb3 0.03974 -0.10348 -0.22105
Nb4 -0.00709 -0.00501 -0.00645
O1 0.00913 -0.00102 0.00086
O2 0.00186 -0.00477 0.01133
O3 0.00271 -0.00051 0.00244
O4 -0.00013 0.00621 0.01519
O5 -0.00011 0.00000 -0.00446
O6 0.01790 -0.02470 -0.05689
O7 0.02837 0.00211 0.00362
O8 0.00300 -0.00117 0.00087
O9 0.01170 0.06229 -0.04136
O10 -0.01695 -0.06355 -0.00749
O11 0.01533 -0.03007 0.02808
O12 -0.00059 -0.00172 0.00178
O13 0.00129 -0.00138 -0.00665
O14 0.00069 -0.00147 -0.01722
O15 0.00761 -0.00366 0.00193
O16 0.00112 -0.00254 -0.00295
O17 0.00173 0.00009 0.00285
O18 0.00048 -0.00277 -0.00521
O19 0.00382 -0.00928 0.01077
O20 -0.00006 -0.00056 0.02028
O21 0.04678 -0.00187 -0.02209
O22 -0.00168 0.02407 -0.00245
O23 -0.00271 -0.00965 0.00590
O24 0.00116 0.00699 -0.00670
O25 0.00022 0.00795 0.00070
O26 0.00070 -0.00070 -0.00274
O27 -0.05067 -0.03357 -0.01506
O28 -0.04088 0.16083 0.45060
O29 0.00016 -0.00141 -0.00167
O30 -0.00316 0.00565 -0.01740
O31 0.00508 0.00356 -0.00203
O32 0.00121 -0.00169 -0.00579
O33 -0.00186 0.00238 -0.00420
O34 -0.01132 0.02694 -0.05709
O35 -0.00893 0.00063 -0.00523
O36 -0.00382 0.00100 -0.00532
O37 -0.00154 0.00365 -0.00722
O38 -0.00327 0.00861 -0.00328
O39 -0.00019 -0.00166 -0.01293
O40 0.00049 0.00340 0.00125
O41 -0.04193 0.01887 -0.01647
O42 0.00313 -0.00320 -0.01551

O29 moved by 0.01500 -0.00003 -0.00001
V1 -0.00705 -0.00214 -0.00234
V2 0.00285 -0.00321 0.00364
V3 0.00909 -0.01103 -0.01129
V4 -0.01001 0.01414 -0.01148
V5 -0.00318 0.00047 0.01439
V6 0.00708 -0.00493 -0.00156
V7 -0.00529 -0.00001 0.01230
V8 -0.06851 -0.04266 -0.03106
V9 0.01736 -0.01028 -0.00742
V10 0.01210 0.01673 -0.00464
V11 0.42679 -0.12213 -0.03183
V12 -0.00344 0.00290 0.00697
Sn1 0.00186 0.00000 -0.00092
Sn2 -0.01317 -0.00356 0.00197
Nb1 0.00591 -0.03236 0.02108
Nb2 -0.00506 0.00752 -0.01421
Nb3 0.00001 -0.00512 -0.00721
Nb4 -0.00145 0.00248 0.00324
O1 0.00620 -0.00188 0.00077
O2 -0.00026 0.00081 -0.00354
O3 0.00368 0.00262 0.00262
O4 0.00001 0.00084 0.00492
O5 0.00088 -0.00011 0.00016
O6 0.00009 -0.00181 0.00317
O7 -0.00068 0.00124 0.00107
O8 0.00510 0.00345 0.00022
O9 -0.00240 -0.00063 -0.00069
O10 -0.00139 0.00537 0.00065
O11 0.00161 -0.00037 0.00196
O12 -0.00405 -0.00031 -0.00411
O13 0.00506 0.00079 0.00086
O14 0.00066 -0.00023 -0.00765
O15 0.00712 -0.00003 0.00030
O16 0.01480 -0.01452 0.06139
O17 0.00849 0.00180 0.00084
O18 0.02508 -0.00268 -0.01812
O19 -0.00015 -0.00104 0.00342
O20 0.00148 -0.00294 0.00106
O21 -0.00558 0.00221 0.00105
O22 -0.00388 -0.00283 -0.00148
O23 -0.00157 0.00017 -0.00257
O24 0.01694 -0.02893 0.01870
O25 0.00472 -0.00218 0.00106
O26 0.07986 0.02158 0.01063
O27 -0.00400 -0.00052 0.00097
O28 0.00037 0.00217 0.00201
O29 -0.55574 0.11981 0.01845
O30 0.00654 0.01443 0.02226
O31 -0.00015 -0.02776 -0.00711
O32 0.00466 -0.00528 -0.01493
O33 0.00896 0.03940 -0.01248
O34 -0.00344 0.00115 0.00212
O35 -0.01383 0.00111 0.00132
O36 0.00130 0.00319 0.00082
O37 0.03195 0.06266 -0.02507
O38 0.00032 0.00236 -0.00096
O39 -0.00405 0.00378 0.00083
O40 -0.00076 -0.00052 -0.00042
O41 -0.00198 -0.00034 -0.00104
O42 0.00209 -0.00282 -0.00315

O29 moved by -0.01500 0.00003 0.00001
V1 0.00004 -0.00415 -0.00003
V2 0.00465 -0.00254 -0.00387
V3 -0.01207 0.01172 0.01666
V4 0.00859 -0.01949 0.00906
V5 -0.01150 0.00513 -0.01007
V6 0.00469 -0.00215 0.00408
V7 0.00398 0.00714 -0.01142
V8 0.06518 0.04162 0.03524
V9 -0.02329 0.00979 0.00605
V10 -0.00205 -0.02125 0.00421
V11 -0.38896 0.11579 0.02872
V12 0.00426 -0.00468 -0.00456
Sn1 -0.00064 -0.00018 0.00065
Sn2 0.01456 0.00473 -0.00160
Nb1 -0.00523 0.02061 -0.02577
Nb2 -0.00114 0.00393 0.01541
Nb3 -0.00116 -0.00593 0.00107
Nb4 0.00575 -0.00755 -0.00754
O1 -0.00431 -0.00096 -0.00038
O2 -0.00023 -0.00012 -0.00087
O3 0.00402 -0.00135 -0.00106
O4 0.00147 -0.00414 -0.00784
O5 -0.00316 0.00045 0.00022
O6 -0.00131 0.00154 -0.00639
O7 -0.00533 0.00134 0.00134
O8 0.00074 0.00127 0.00008
O9 -0.00060 0.00476 -0.00553
O10 0.00167 0.00220 -0.00085
O11 0.00047 -0.00047 0.00266
O12 0.00809 0.00076 0.00346
O13 -0.01023 0.00002 0.00135
O14 -0.00108 0.00406 0.00840
O15 -0.00198 -0.00087 0.00017
O16 -0.01520 0.01295 -0.06085
O17 -0.00590 -0.00213 0.00083
O18 -0.02611 0.00162 0.01871
O19 0.00039 -0.00033 -0.00555
O20 -0.00010 0.00276 -0.00087
O21 -0.00781 0.00174 -0.00016
O22 0.00865 -0.00080 -0.00133
O23 -0.00271 -0.00052 0.00187
O24 -0.01905 0.03293 -0.01987
O25 -0.00181 0.00254 0.00304
O26 -0.07875 -0.02481 -0.01173
O27 -0.00015 0.00041 0.00116
O28 0.00091 0.00094 -0.00095
O29 0.52510 -0.10636 -0.01539
O30 -0.00770 -0.01790 -0.02510
O31 0.00732 0.03040 0.00927
O32 -0.00284 0.00336 0.01378
O33 -0.00977 -0.04176 0.01086
O34 0.00257 -0.00312 -0.00019
O35 0.00915 0.00132 -0.00008
O36 0.00151 0.00072 -0.00062
O37 -0.03605 -0.05737 0.02339
O38 0.00049 0.00286 0.00055
O39 0.00455 -0.00459 0.00210
O40 0.00290 -0.00084 -0.00083
O41 -0.00071 -0.00110 0.00074
O42 -0.00283 0.00609 0.00611

O29 moved by 0.00251 0.01479 0.00001
V1 -0.00358 -0.00476 -0.00131
V2 0.00378 -0.00285 0.00133
V3 -0.00219 0.00226 0.00041
V4 -0.00014 -0.00351 0.00006
V5 -0.00691 0.00173 0.00690
V6 0.00443 -0.00748 0.00128
V7 0.00018 0.00466 0.00096
V8 0.01794 0.01251 0.00036
V9 -0.00478 -0.00769 -0.00469
V10 0.00540 -0.00502 0.00097
V11 -0.07072 0.06386 0.00121
V12 -0.00032 0.00075 0.00095
Sn1 0.00077 -0.00069 -0.00014
Sn2 0.00272 -0.00348 -0.00063
Nb1 -0.00324 -0.01363 0.00210
Nb2 -0.00326 0.00797 -0.00362
Nb3 -0.00063 -0.00543 -0.00288
Nb4 0.00245 -0.00560 -0.00427
O1 0.00189 -0.00177 0.00036
O2 -0.00029 0.00038 -0.00209
O3 0.00416 0.00153 0.00135
O4 0.00067 -0.00142 -0.00065
O5 -0.00115 0.00030 0.00232
O6 -0.00067 0.00071 -0.00355
O7 -0.00290 0.00128 0.00105
O8 0.00315 0.00278 0.00014
O9 -0.00198 0.00035 -0.00281
O10 0.00275 0.00767 0.00371
O11 0.00090 0.00016 0.00154
O12 0.00145 -0.00066 -0.00015
O13 -0.00131 0.00362 0.00168
O14 -0.00015 0.00156 -0.00169
O15 0.00259 -0.00066 0.00005
O16 -0.00440 -0.00268 -0.00145
O17 0.00127 -0.00031 0.00036
O18 -0.00147 -0.00448 -0.00267
O19 0.00037 -0.00114 -0.00118
O20 0.00052 0.00044 -0.00016
O21 -0.00601 0.00216 0.00049
O22 0.00193 -0.00106 -0.00198
O23 -0.00245 -0.00105 0.00001
O24 -0.00620 0.00265 -0.00385
O25 0.00084 0.00164 0.00013
O26 0.01059 0.00314 0.00102
O27 -0.00217 0.00015 0.00088
O28 0.00056 0.00200 0.00129
O29 0.02412 -0.12620 0.00228
O30 0.00596 0.00609 0.01203
O31 -0.01000 0.02093 0.00609
O32 0.00116 -0.00246 -0.00079
O33 0.01478 0.02473 -0.00889
O34 -0.00092 0.00132 -0.00030
O35 -0.00114 0.00786 -0.00303
O36 0.00394 0.00436 0.00100
O37 0.01950 0.00337 -0.00630
O38 0.00034 0.00203 -0.00012
O39 -0.00017 0.00259 0.00171
O40 0.00081 -0.00065 -0.00041
O41 -0.00088 0.00066 -0.00014
O42 -0.00190 0.00451 0.00366

O29 moved by -0.00251 -0.01479 -0.00001
V1 -0.00344 -0.00154 -0.00104
V2 0.00370 -0.00294 -0.00149
V3 -0.00101 -0.00143 0.00474
V4 -0.00133 -0.00199 -0.00243
V5 -0.00759 0.00390 -0.00240
V6 0.00719 0.00014 0.00122
V7 -0.00137 0.00246 0.00051
V8 -0.01797 -0.01289 0.00366
V9 -0.00089 0.00720 0.00318
V10 0.00535 0.00081 -0.00137
V11 0.06460 -0.05363 -0.00148
V12 0.00102 -0.00241 0.00165
Sn1 0.00045 0.00053 -0.00010
Sn2 -0.00160 0.00429 0.00094
Nb1 0.00373 0.00176 -0.00669
Nb2 -0.00288 0.00352 0.00483
Nb3 -0.00049 -0.00571 -0.00330
Nb4 0.00185 0.00051 -0.00012
O1 0.00005 -0.00107 0.00004
O2 -0.00023 0.00035 -0.00245
O3 0.00354 -0.00028 0.00021
O4 0.00081 -0.00190 -0.00232
O5 -0.00108 0.00003 -0.00193
O6 -0.00057 -0.00099 0.00038
O7 -0.00311 0.00130 0.00136
O8 0.00271 0.00196 0.00015
O9 -0.00104 0.00379 -0.00342
O10 -0.00229 0.00019 -0.00365
O11 0.00117 -0.00099 0.00304
O12 0.00251 0.00109 -0.00037
O13 -0.00380 -0.00288 0.00052
O14 -0.00027 0.00227 0.00241
O15 0.00264 -0.00027 0.00035
O16 0.00432 0.00126 0.00094
O17 0.00137 0.00006 0.00125
O18 0.00160 0.00298 0.00179
O19 -0.00010 -0.00025 -0.00102
O20 0.00085 -0.00056 0.00031
O21 -0.00727 0.00179 0.00039
O22 0.00277 -0.00253 -0.00083
O23 -0.00187 0.00056 -0.00072
O24 0.00445 0.00009 0.00350
O25 0.00212 -0.00119 0.00400
O26 -0.00887 -0.00533 -0.00159
O27 -0.00198 -0.00024 0.00125
O28 0.00071 0.00114 -0.00015
O29 -0.01704 0.12388 -0.00063
O30 -0.00750 -0.00966 -0.01495
O31 0.01851 -0.01912 -0.00421
O32 0.00091 0.00040 -0.00047
O33 -0.01660 -0.02714 0.00731
O34 0.00002 -0.00322 0.00215
O35 -0.00380 -0.00486 0.00396
O36 -0.00117 -0.00043 -0.00079
O37 -0.02348 0.00124 0.00463
O38 0.00048 0.00324 -0.00032
O39 0.00065 -0.00334 0.00124
O40 0.00128 -0.00075 -0.00087
O41 -0.00182 -0.00204 -0.00018
O42 0.00107 -0.00113 -0.00067

O29 moved by 0.00291 0.00334 0.01433
V1 -0.00452 -0.00357 -0.00315
V2 0.00422 -0.00148 -0.00081
V3 -0.00108 -0.00322 -0.00617
V4 -0.00299 0.00378 -0.00623
V5 -0.00594 0.00423 0.00294
V6 0.00417 -0.00762 0.00076
V7 -0.00086 0.00294 -0.00066
V8 -0.00640 -0.00026 0.01419
V9 -0.00106 -0.00489 0.00224
V10 0.00881 0.00233 0.00115
V11 0.01549 0.00351 0.03601
V12 0.00151 -0.00302 -0.00463
Sn1 0.00076 -0.00114 -0.00162
Sn2 0.00051 0.00013 0.00215
Nb1 0.00092 -0.01127 0.00482
Nb2 -0.00399 0.00728 -0.00827
Nb3 -0.00031 -0.00462 -0.00687
Nb4 0.00169 -0.00268 -0.00145
O1 0.00119 -0.00170 0.00074
O2 -0.00036 0.00038 0.00001
O3 0.00432 0.00218 0.00218
O4 0.00002 0.00012 0.00292
O5 -0.00124 0.00115 0.00047
O6 -0.00059 -0.00043 -0.00019
O7 -0.00276 0.00124 0.00147
O8 0.00357 0.00274 0.00050
O9 -0.00204 -0.00061 -0.00148
O10 0.00297 0.00988 0.00375
O11 0.00116 -0.00062 0.00350
O12 0.00186 -0.00052 0.00289
O13 -0.00120 0.00060 0.00079
O14 -0.00003 0.00124 -0.00179
O15 0.00380 -0.00037 0.00059
O16 0.02501 -0.01219 0.01540
O17 0.00348 0.00006 0.00137
O18 -0.00749 -0.00368 -0.00414
O19 0.00044 -0.00103 0.00073
O20 0.00111 -0.00162 0.00207
O21 -0.00557 0.00205 0.00057
O22 0.00100 -0.00210 -0.00116
O23 -0.00218 -0.00008 -0.00040
O24 0.00998 -0.01042 0.00532
O25 0.00164 -0.00030 0.00052
O26 0.01733 0.00135 0.00134
O27 -0.00245 -0.00025 0.00132
O28 0.00037 0.00243 0.00317
O29 -0.05985 -0.01309 -0.07375
O30 0.00937 0.01377 0.01519
O31 -0.00481 0.00675 -0.00088
O32 -0.00890 0.00323 0.00876
O33 -0.00118 0.00024 -0.00697
O34 -0.00112 0.00076 -0.00121
O35 -0.00518 -0.00058 0.00086
O36 0.00175 0.00234 -0.00044
O37 0.00621 0.01366 -0.00978
O38 -0.00010 0.00031 0.00084
O39 -0.00041 0.00069 0.00079
O40 0.00224 0.00077 0.00046
O41 -0.00167 -0.00063 -0.00024
O42 -0.00066 0.00188 -0.00057

O29 moved by -0.00291 -0.00334 -0.01433
V1 -0.00248 -0.00273 0.00079
V2 0.00325 -0.00433 0.00060
V3 -0.00211 0.00400 0.01133
V4 0.00152 -0.00921 0.00383
V5 -0.00855 0.00141 0.00160
V6 0.00744 0.00027 0.00177
V7 -0.00034 0.00417 0.00209
V8 0.00713 -0.00036 -0.00989
V9 -0.00467 0.00446 -0.00381
V10 0.00187 -0.00671 -0.00153
V11 -0.02232 0.00620 -0.03665
V12 -0.00083 0.00141 0.00729
Sn1 0.00046 0.00099 0.00136
Sn2 0.00069 0.00068 -0.00185
Nb1 -0.00040 -0.00051 -0.00950
Nb2 -0.00215 0.00419 0.00951
Nb3 -0.00081 -0.00653 0.00072
Nb4 0.00260 -0.00242 -0.00289
O1 0.00075 -0.00113 -0.00034
O2 -0.00015 0.00035 -0.00456
O3 0.00336 -0.00096 -0.00062
O4 0.00146 -0.00344 -0.00588
O5 -0.00099 -0.00084 -0.00002
O6 -0.00065 0.00015 -0.00297
O7 -0.00325 0.00135 0.00094
O8 0.00228 0.00199 -0.00020
O9 -0.00098 0.00478 -0.00476
O10 -0.00248 -0.00193 -0.00368
O11 0.00091 -0.00020 0.00108
O12 0.00210 0.00092 -0.00326
O13 -0.00395 0.00016 0.00141
O14 -0.00040 0.00261 0.00259
O15 0.00142 -0.00055 -0.00019
O16 -0.02451 0.01033 -0.01560
O17 -0.00082 -0.00032 0.00025
O18 0.00739 0.00217 0.00327
O19 -0.00016 -0.00037 -0.00293
O20 0.00027 0.00147 -0.00190
O21 -0.00770 0.00189 0.00030
O22 0.00369 -0.00150 -0.00166
O23 -0.00214 -0.00037 -0.00032
O24 -0.01202 0.01355 -0.00576
O25 0.00131 0.00074 0.00355
O26 -0.01546 -0.00352 -0.00190
O27 -0.00169 0.00015 0.00082
O28 0.00090 0.00070 -0.00204
O29 0.06681 0.01091 0.07537
O30 -0.01105 -0.01770 -0.01825
O31 0.01277 -0.00423 0.00304
O32 0.01131 -0.00539 -0.01035
O33 0.00003 -0.00156 0.00495
O34 0.00022 -0.00267 0.00304
O35 0.00023 0.00333 0.00028
O36 0.00104 0.00161 0.00067
O37 -0.01068 -0.00942 0.00821
O38 0.00092 0.00498 -0.00129
O39 0.00089 -0.00148 0.00218
O40 -0.00017 -0.00219 -0.00175
O41 -0.00104 -0.00075 -0.00008
O42 -0.00012 0.00142 0.00353

O30 moved by 0.01500 -0.00003 -0.00001
V1 -0.00735 -0.00472 -0.00169
V2 0.00315 -0.00280 0.00070
V3 0.00001 -0.00223 -0.00354
V4 -0.00165 -0.00305 -0.00275
V5 -0.00694 0.00167 0.00163
V6 0.00651 -0.00210 -0.00497
V7 -0.00034 0.00263 0.00446
V8 0.01718 -0.00037 0.01087
V9 0.01712 -0.00474 -0.00531
V10 0.00807 0.00244 0.00035
V11 -0.01401 -0.00101 -0.00461
V12 -0.01575 -0.00408 0.00297
Sn1 0.00326 0.00226 0.00453
Sn2 -0.00747 -0.00436 0.00290
Nb1 0.00041 -0.00192 -0.00072
Nb2 0.03181 -0.00227 0.03041
Nb3 0.00003 -0.00367 -0.00616
Nb4 0.00147 -0.00090 -0.00294
O1 0.01438 -0.00556 0.01620
O2 0.00030 0.00090 -0.00329
O3 0.00266 0.00774 0.00516
O4 -0.00047 0.00141 0.01186
O5 0.00083 0.00029 -0.00020
O6 -0.00031 -0.00050 -0.00151
O7 -0.00220 0.00108 0.00115
O8 0.00438 0.00254 -0.00007
O9 -0.00575 -0.00377 -0.00568
O10 -0.00033 0.00167 0.00130
O11 0.00125 -0.00013 0.00264
O12 0.00249 0.00094 0.00011
O13 -0.00170 -0.00110 0.00077
O14 0.00024 0.00108 -0.00151
O15 0.00307 -0.00050 -0.00005
O16 0.00129 -0.00091 0.00425
O17 0.00211 0.00079 0.00100
O18 0.00201 -0.00485 -0.01316
O19 -0.00070 0.00001 -0.00091
O20 0.00073 -0.00008 0.00033
O21 -0.00561 0.00168 0.00114
O22 0.00181 -0.00148 -0.00084
O23 -0.00230 -0.00153 -0.00018
O24 -0.00208 -0.00865 -0.00127
O25 0.00257 0.00006 0.00378
O26 0.02396 -0.00304 -0.01150
O27 -0.00269 -0.00031 0.00078
O28 0.00016 0.00221 0.00312
O29 0.00869 0.00475 0.00859
O30 -0.10934 0.02680 -0.04630
O31 0.02585 0.00014 0.01213
O32 0.00544 -0.00194 -0.00449
O33 -0.00828 0.00432 -0.00403
O34 0.00279 -0.00742 0.00909
O35 -0.00587 0.00121 0.00029
O36 -0.00395 0.01147 -0.00389
O37 -0.00091 0.00325 -0.00130
O38 0.00122 0.00311 -0.00040
O39 0.00125 -0.00644 -0.00003
O40 0.00952 -0.00036 -0.01019
O41 -0.00172 -0.00060 0.00019
O42 -0.00037 0.00096 0.00071

O30 moved by -0.01500 0.00003 0.00001
V1 0.00023 -0.00157 -0.00065
V2 0.00430 -0.00303 -0.00087
V3 -0.00314 0.00290 0.00851
V4 0.00015 -0.00235 0.00029
V5 -0.00753 0.00397 0.00289
V6 0.00514 -0.00521 0.00749
V7 -0.00090 0.00447 -0.00302
V8 -0.01693 -0.00013 -0.00645
V9 -0.02302 0.00444 0.00344
V10 0.00266 -0.00677 -0.00070
V11 0.01149 0.00954 0.00413
V12 0.01651 0.00243 -0.00027
Sn1 -0.00198 -0.00242 -0.00477
Sn2 0.00861 0.00535 -0.00257
Nb1 0.00014 -0.01001 -0.00386
Nb2 -0.03714 0.01331 -0.02785
Nb3 -0.00119 -0.00733 -0.00010
Nb4 0.00280 -0.00416 -0.00143
O1 -0.01247 0.00285 -0.01622
O2 -0.00080 -0.00018 -0.00124
O3 0.00512 -0.00636 -0.00355
O4 0.00188 -0.00462 -0.01452
O5 -0.00305 0.00000 0.00057
O6 -0.00092 0.00023 -0.00168
O7 -0.00376 0.00150 0.00126
O8 0.00150 0.00220 0.00036
O9 0.00264 0.00766 -0.00043
O10 0.00074 0.00614 -0.00132
O11 0.00084 -0.00071 0.00196
O12 0.00150 -0.00050 -0.00061
O13 -0.00341 0.00184 0.00142
O14 -0.00066 0.00276 0.00225
O15 0.00216 -0.00042 0.00046
O16 -0.00135 -0.00063 -0.00441
O17 0.00057 -0.00104 0.00063
O18 -0.00205 0.00339 0.01239
O19 0.00096 -0.00140 -0.00125
O20 0.00064 -0.00006 -0.00016
O21 -0.00771 0.00227 -0.00026
O22 0.00286 -0.00213 -0.00196
O23 -0.00201 0.00107 -0.00055
O24 0.00028 0.01159 0.00085
O25 0.00040 0.00034 0.00038
O26 -0.02265 0.00092 0.01128
O27 -0.00150 0.00020 0.00136
O28 0.00110 0.00093 -0.00196
O29 -0.00549 -0.00643 -0.00720
O30 0.10745 -0.03025 0.04197
O31 -0.01740 0.00224 -0.00970
O32 -0.00322 -0.00015 0.00303
O33 0.00706 -0.00569 0.00182
O34 -0.00372 0.00559 -0.00725
O35 0.00088 0.00152 0.00085
O36 0.00673 -0.00771 0.00416
O37 -0.00341 0.00133 -0.00034
O38 -0.00040 0.00223 -0.00007
O39 -0.00078 0.00559 0.00296
O40 -0.00740 -0.00106 0.00874
O41 -0.00098 -0.00079 -0.00051
O42 -0.00041 0.00232 0.00226

O30 moved by 0.00251 0.01479 0.00001
V1 -0.00666 -0.00457 -0.00370
V2 0.00401 -0.00558 -0.00043
V3 -0.00261 0.00282 0.01060
V4 -0.00090 0.00034 0.00052
V5 -0.00714 0.00429 0.00611
V6 0.00470 -0.00780 0.01748
V7 -0.00081 0.00420 -0.00254
V8 -0.00034 0.01060 -0.01345
V9 -0.00326 0.04610 -0.01185
V10 -0.00510 -0.02482 -0.00233
V11 -0.00991 0.01185 -0.00075
V12 0.00688 0.00657 0.00328
Sn1 0.00244 -0.00042 -0.00831
Sn2 -0.00879 0.00523 0.00189
Nb1 0.00156 -0.01879 -0.00511
Nb2 -0.00435 0.03468 -0.02059
Nb3 -0.00021 -0.01594 0.00617
Nb4 0.00246 -0.00472 0.00212
O1 -0.01452 -0.00200 -0.00279
O2 0.00018 -0.00136 -0.00195
O3 0.00853 0.00232 0.01270
O4 0.00388 -0.00546 -0.02242
O5 0.00053 -0.00362 0.00363
O6 -0.00093 0.00245 -0.00154
O7 -0.00451 0.00208 0.00098
O8 0.00286 0.00270 0.00108
O9 -0.00107 0.01960 -0.02041
O10 0.00151 0.00981 -0.00246
O11 -0.00003 0.00213 0.00110
O12 0.00052 -0.00143 -0.00079
O13 -0.00195 0.00381 0.00173
O14 -0.00094 0.00393 0.00387
O15 0.00281 -0.00043 0.00026
O16 0.00064 -0.00255 0.00030
O17 0.00117 -0.00139 0.00038
O18 -0.00094 0.00484 0.01291
O19 0.00075 -0.00237 -0.00085
O20 0.00071 -0.00017 -0.00130
O21 -0.00882 0.00254 -0.00110
O22 0.00196 -0.00244 -0.00240
O23 -0.00172 0.00290 -0.00129
O24 -0.00215 0.03004 0.00295
O25 0.00192 -0.00053 -0.00130
O26 -0.00111 -0.00769 -0.00068
O27 -0.00033 0.00213 0.00176
O28 0.00170 0.00000 -0.00632
O29 0.01899 0.00531 0.01396
O30 0.00818 -0.16539 0.06709
O31 -0.00668 -0.00554 -0.00207
O32 0.00242 -0.00210 -0.00143
O33 0.00180 -0.01035 -0.01175
O34 -0.01017 0.01945 -0.01849
O35 0.00252 0.00322 0.00163
O36 0.02651 0.03334 -0.00732
O37 -0.00129 0.00718 -0.00218
O38 0.00051 0.00439 -0.00082
O39 -0.00541 0.00952 0.00608
O40 -0.00019 -0.00634 0.00146
O41 -0.00069 -0.00098 -0.00116
O42 0.00085 0.00447 -0.00019

O30 moved by -0.00251 -0.01479 -0.00001
V1 -0.00040 -0.00182 0.00135
V2 0.00348 -0.00013 0.00026
V3 -0.00054 -0.00214 -0.00573
V4 -0.00058 -0.00578 -0.00299
V5 -0.00734 0.00130 -0.00160
V6 0.00695 0.00053 -0.01520
V7 -0.00039 0.00295 0.00393
V8 0.00028 -0.01108 0.01832
V9 -0.00037 -0.05086 0.01319
V10 0.01587 0.02068 0.00203
V11 0.00716 -0.00309 0.00037
V12 -0.00636 -0.00826 -0.00064
Sn1 -0.00119 0.00015 0.00814
Sn2 0.01009 -0.00452 -0.00153
Nb1 -0.00111 0.00699 0.00063
Nb2 -0.00171 -0.02422 0.02247
Nb3 -0.00091 0.00491 -0.01239
Nb4 0.00183 -0.00038 -0.00661
O1 0.01700 -0.00096 0.00325
O2 -0.00070 0.00212 -0.00254
O3 -0.00088 -0.00099 -0.01129
O4 -0.00249 0.00236 0.01993
O5 -0.00278 0.00405 -0.00328
O6 -0.00033 -0.00271 -0.00174
O7 -0.00149 0.00050 0.00142
O8 0.00302 0.00206 -0.00080
O9 -0.00200 -0.01556 0.01394
O10 -0.00112 -0.00210 0.00249
O11 0.00211 -0.00294 0.00349
O12 0.00348 0.00189 0.00029
O13 -0.00322 -0.00306 0.00045
O14 0.00053 -0.00013 -0.00323
O15 0.00242 -0.00049 0.00016
O16 -0.00069 0.00100 -0.00046
O17 0.00150 0.00115 0.00126
O18 0.00097 -0.00624 -0.01376
O19 -0.00049 0.00100 -0.00129
O20 0.00067 0.00003 0.00151
O21 -0.00445 0.00140 0.00200
O22 0.00272 -0.00115 -0.00038
O23 -0.00260 -0.00342 0.00061
O24 0.00012 -0.02675 -0.00325
O25 0.00101 0.00098 0.00546
O26 0.00326 0.00538 -0.00004
O27 -0.00382 -0.00224 0.00036
O28 -0.00044 0.00317 0.00754
O29 -0.01535 -0.00689 -0.01230
O30 -0.01103 0.16773 -0.07464
O31 0.01457 0.00811 0.00407
O32 -0.00024 -0.00002 -0.00004
O33 -0.00309 0.00916 0.00949
O34 0.00939 -0.02173 0.02074
O35 -0.00743 -0.00051 -0.00051
O36 -0.02468 -0.03048 0.00778
O37 -0.00304 -0.00270 0.00055
O38 0.00031 0.00078 0.00041
O39 0.00602 -0.01045 -0.00323
O40 0.00210 0.00505 -0.00261
O41 -0.00201 -0.00039 0.00086
O42 -0.00165 -0.00119 0.00330

O30 moved by 0.00291 0.00334 0.01433
V1 -0.02048 -0.01347 -0.00460
V2 0.00497 0.00399 -0.00152
V3 -0.00056 -0.01065 -0.02471
V4 0.00096 -0.00141 -0.01184
V5 -0.01173 0.00381 -0.02041
V6 0.00738 0.00180 -0.01875
V7 -0.00313 0.00849 -0.02488
V8 0.00946 -0.03136 -0.03005
V9 -0.01332 0.03034 0.02955
V10 0.00290 -0.00329 0.01171
V11 -0.01647 -0.00150 0.00301
V12 -0.01893 -0.00543 0.00667
Sn1 0.00977 -0.01134 0.00201
Sn2 0.00566 0.00537 0.01024
Nb1 -0.00113 -0.00539 0.01262
Nb2 0.02409 -0.02145 0.18532
Nb3 -0.00323 0.01829 -0.02455
Nb4 0.00325 -0.00177 -0.01161
O1 0.06403 -0.00847 0.00617
O2 0.00330 -0.00179 0.01018
O3 0.01722 0.03541 0.02088
O4 -0.00632 0.01168 0.04329
O5 -0.00118 0.00765 -0.00891
O6 0.00029 0.00186 -0.01135
O7 0.00032 0.00003 0.00199
O8 0.00574 0.00420 0.00031
O9 -0.01628 -0.04842 0.01072
O10 -0.00090 -0.00181 0.00460
O11 0.00359 -0.00285 0.01214
O12 0.00989 0.00478 0.00457
O13 -0.00378 -0.00086 -0.00074
O14 0.00109 -0.00157 -0.01041
O15 0.00115 -0.00011 0.00293
O16 -0.00043 -0.00079 0.01333
O17 -0.00070 -0.00083 0.00467
O18 -0.00325 0.01354 0.04308
O19 -0.00206 0.00209 0.00669
O20 0.00077 -0.00218 0.00825
O21 -0.00742 0.00190 0.00303
O22 0.00450 -0.00305 0.00199
O23 -0.00219 -0.00200 0.00399
O24 -0.00092 0.01634 -0.00780
O25 0.00158 -0.00122 0.00841
O26 -0.01656 -0.00241 -0.00077
O27 -0.00536 -0.00184 0.00067
O28 -0.00125 0.00417 0.01509
O29 0.02951 0.01080 0.01500
O30 -0.05571 0.03823 -0.33635
O31 0.02173 0.00047 0.00419
O32 0.00649 -0.00478 -0.01475
O33 0.00117 -0.01762 0.05288
O34 0.00856 -0.01787 0.01140
O35 -0.00102 0.00014 -0.00202
O36 -0.01372 -0.00826 -0.00626
O37 0.00004 0.01044 -0.00610
O38 0.00003 -0.00577 0.00319
O39 0.00107 0.00015 -0.01460
O40 -0.02054 0.00549 0.01099
O41 -0.00098 -0.00186 0.00226
O42 -0.00098 0.00200 0.00493

O30 moved by -0.00291 -0.00334 -0.01433
V1 0.01362 0.00727 0.00214
V2 0.00249 -0.00982 0.00128
V3 -0.00264 0.01145 0.03000
V4 -0.00247 -0.00396 0.00952
V5 -0.00281 0.00191 0.02487
V6 0.00423 -0.00916 0.02152
V7 0.00194 -0.00142 0.02625
V8 -0.01040 0.03214 0.03595
V9 0.00803 -0.03194 -0.02963
V10 0.00784 -0.00105 -0.01220
V11 0.01390 0.01031 -0.00333
V12 0.02017 0.00397 -0.00422
Sn1 -0.00859 0.01114 -0.00253
Sn2 -0.00471 -0.00449 -0.00985
Nb1 0.00174 -0.00672 -0.01719
Nb2 -0.03290 0.03832 -0.20289
Nb3 0.00210 -0.02965 0.01854
Nb4 0.00104 -0.00331 0.00747
O1 -0.06351 0.00577 -0.00565
O2 -0.00381 0.00250 -0.01468
O3 -0.00980 -0.03485 -0.01959
O4 0.00787 -0.01511 -0.04680
O5 -0.00104 -0.00742 0.00947
O6 -0.00154 -0.00216 0.00836
O7 -0.00635 0.00255 0.00043
O8 0.00008 0.00052 0.00001
O9 0.01365 0.05332 -0.01681
O10 0.00133 0.00972 -0.00468
O11 -0.00153 0.00203 -0.00753
O12 -0.00595 -0.00436 -0.00510
O13 -0.00132 0.00163 0.00294
O14 -0.00154 0.00546 0.01129
O15 0.00407 -0.00080 -0.00254
O16 0.00037 -0.00078 -0.01369
O17 0.00332 0.00055 -0.00305
O18 0.00329 -0.01494 -0.04326
O19 0.00237 -0.00353 -0.00887
O20 0.00062 0.00203 -0.00813
O21 -0.00586 0.00205 -0.00218
O22 0.00026 -0.00060 -0.00481
O23 -0.00211 0.00166 -0.00475
O24 -0.00088 -0.01376 0.00726
O25 0.00138 0.00163 -0.00442
O26 0.01860 -0.00001 -0.00008
O27 0.00126 0.00177 0.00149
O28 0.00255 -0.00107 -0.01409
O29 -0.02577 -0.01214 -0.01335
O30 0.05804 -0.04753 0.34831
O31 -0.01394 0.00194 -0.00224
O32 -0.00451 0.00274 0.01359
O33 -0.00244 0.01557 -0.05353
O34 -0.00951 0.01615 -0.00981
O35 -0.00401 0.00263 0.00316
O36 0.01674 0.01261 0.00625
O37 -0.00436 -0.00582 0.00442
O38 0.00078 0.01109 -0.00364
O39 -0.00071 -0.00069 0.01759
O40 0.02281 -0.00700 -0.01225
O41 -0.00176 0.00042 -0.00261
O42 0.00024 0.00128 -0.00217

O31 moved by 0.01500 -0.00003 -0.00001
V1 -0.00810 0.00237 0.00102
V2 0.00310 -0.00410 -0.00214
V3 0.00079 -0.00359 -0.00040
V4 0.00066 -0.00454 -0.00925
V5 -0.00800 0.00199 0.00833
V6 0.00710 -0.00762 0.01116
V7 -0.00141 0.00329 0.00031
V8 -0.02408 0.00698 -0.00315
V9 -0.02601 -0.01083 -0.00486
V10 -0.00190 -0.01244 0.00121
V11 0.04053 0.00520 0.00390
V12 0.00125 -0.00541 0.00808
Sn1 0.00190 0.00136 -0.00696
Sn2 0.10241 -0.03735 -0.01517
Nb1 0.00783 -0.01911 0.00078
Nb2 -0.00722 0.00973 -0.01342
Nb3 -0.00190 -0.00470 -0.00428
Nb4 -0.00038 0.00610 -0.00296
O1 0.00754 -0.00161 0.00098
O2 0.00018 0.00016 -0.00362
O3 0.00591 0.00123 0.00263
O4 0.00039 -0.00047 0.00151
O5 0.00436 -0.00198 -0.01742
O6 0.00027 0.00008 -0.00032
O7 -0.00151 0.00130 0.00143
O8 0.00139 0.00195 0.00058
O9 -0.00193 -0.00011 -0.00207
O10 0.00077 0.00766 -0.00102
O11 0.00220 -0.00147 0.00074
O12 0.00199 -0.00040 -0.00038
O13 -0.00055 -0.00494 -0.00092
O14 -0.00112 0.00318 0.00179
O15 0.00238 -0.00005 0.00069
O16 -0.00144 0.00560 0.01125
O17 0.00414 0.00015 0.00101
O18 0.00028 -0.00066 0.00050
O19 -0.00084 0.00014 0.00037
O20 0.00070 -0.00150 0.00265
O21 -0.01052 0.00219 -0.00006
O22 0.00037 -0.00207 -0.00279
O23 -0.00234 -0.00080 0.00039
O24 0.00126 0.00493 -0.00187
O25 0.01425 -0.01128 0.02086
O26 0.05490 0.02636 0.00396
O27 -0.00240 0.00084 0.00215
O28 0.00102 0.00121 -0.00059
O29 -0.00192 -0.01461 -0.00453
O30 0.02064 -0.01591 0.01607
O31 -0.25027 0.02834 0.01631
O32 -0.00009 0.00345 -0.01127
O33 0.02323 -0.01662 -0.01186
O34 -0.00089 0.01604 -0.00959
O35 -0.00065 0.00373 0.00005
O36 0.04078 0.01133 0.00503
O37 0.00071 0.00940 -0.00346
O38 0.00094 0.00505 -0.00135
O39 -0.00079 0.01380 0.01288
O40 -0.00237 -0.00190 0.00006
O41 0.00144 -0.00044 -0.00040
O42 0.00097 0.00142 -0.00258

O31 moved by -0.01500 0.00003 0.00001
V1 0.00114 -0.00871 -0.00337
V2 0.00441 -0.00164 0.00193
V3 -0.00404 0.00449 0.00567
V4 -0.00199 -0.00107 0.00698
V5 -0.00660 0.00368 -0.00393
V6 0.00451 0.00038 -0.00885
V7 0.00025 0.00385 0.00105
V8 0.02418 -0.00809 0.00722
V9 0.01805 0.00877 0.00299
V10 0.01271 0.00829 -0.00158
V11 -0.04255 0.00449 -0.00463
V12 -0.00042 0.00366 -0.00573
Sn1 -0.00071 -0.00158 0.00681
Sn2 -0.09049 0.03238 0.01318
Nb1 -0.00745 0.00778 -0.00559
Nb2 0.00113 0.00167 0.01496
Nb3 0.00079 -0.00643 -0.00187
Nb4 0.00468 -0.01120 -0.00147
O1 -0.00578 -0.00121 -0.00060
O2 -0.00071 0.00058 -0.00089
O3 0.00177 0.00001 -0.00111
O4 0.00109 -0.00287 -0.00454
O5 -0.00671 0.00237 0.01764
O6 -0.00153 -0.00036 -0.00289
O7 -0.00454 0.00129 0.00098
O8 0.00447 0.00278 -0.00030
O9 -0.00108 0.00429 -0.00419
O10 -0.00037 0.00004 0.00100
O11 -0.00014 0.00066 0.00384
O12 0.00200 0.00083 -0.00013
O13 -0.00475 0.00561 0.00312
O14 0.00069 0.00064 -0.00099
O15 0.00280 -0.00088 -0.00030
O16 0.00113 -0.00721 -0.01205
O17 -0.00156 -0.00043 0.00063
O18 -0.00029 -0.00074 -0.00120
O19 0.00112 -0.00153 -0.00258
O20 0.00067 0.00139 -0.00248
O21 -0.00272 0.00175 0.00095
O22 0.00442 -0.00152 -0.00007
O23 -0.00198 0.00032 -0.00108
O24 -0.00312 -0.00196 0.00144
O25 -0.01126 0.01160 -0.01639
O26 -0.05199 -0.02784 -0.00456
O27 -0.00174 -0.00095 -0.00002
O28 0.00024 0.00194 0.00175
O29 0.00547 0.01313 0.00592
O30 -0.02256 0.01298 -0.01927
O31 0.25134 -0.01917 -0.01154
O32 0.00198 -0.00566 0.01043
O33 -0.02513 0.01556 0.01038
O34 0.00012 -0.01834 0.01172
O35 -0.00427 -0.00105 0.00110
O36 -0.03923 -0.00760 -0.00494
O37 -0.00548 -0.00583 0.00228
O38 -0.00014 0.00015 0.00094
O39 0.00146 -0.01488 -0.01018
O40 0.00456 0.00053 -0.00133
O41 -0.00415 -0.00094 0.00010
O42 -0.00176 0.00185 0.00559

O31 moved by 0.00251 0.01479 0.00001
V1 -0.00331 -0.00351 -0.00487
V2 0.00231 -0.00668 0.00083
V3 0.00239 -0.00919 -0.00810
V4 -0.00719 0.01539 -0.00308
V5 -0.00814 0.00701 0.00441
V6 0.00500 -0.01445 0.01715
V7 -0.00370 0.00220 -0.00212
V8 0.00817 0.00843 0.00250
V9 -0.04265 0.00877 -0.00374
V10 0.00674 -0.01758 0.00003
V11 -0.01049 0.05335 0.02692
V12 -0.00474 0.01318 0.01407
Sn1 0.00054 0.00311 -0.00915
Sn2 -0.01277 0.03438 0.00577
Nb1 -0.00262 -0.05248 0.01173
Nb2 -0.00425 0.00869 -0.00418
Nb3 -0.00174 -0.00744 -0.00226
Nb4 0.00345 -0.00923 0.00438
O1 0.00461 -0.00228 0.00042
O2 0.00063 -0.00130 -0.00111
O3 0.00384 -0.00116 0.00211
O4 0.00039 0.00019 0.00231
O5 -0.00319 -0.00582 0.01311
O6 -0.00074 0.00103 -0.00056
O7 -0.00135 0.00158 0.00127
O8 0.00311 0.00321 0.00134
O9 -0.00165 0.00289 -0.00350
O10 0.00192 0.01374 -0.00131
O11 0.00095 -0.00013 0.00222
O12 0.00092 -0.00087 0.00091
O13 0.00114 0.02044 0.00487
O14 0.00004 0.00386 -0.00052
O15 0.00542 0.00021 0.00174
O16 0.01041 0.00187 0.04004
O17 0.00330 -0.00185 0.00095
O18 -0.00129 -0.00094 0.00156
O19 0.00061 -0.00228 0.00139
O20 0.00117 -0.00195 -0.00115
O21 -0.00858 0.00354 -0.00045
O22 0.00262 -0.00418 -0.00502
O23 -0.00132 0.00425 -0.00237
O24 0.00059 0.01018 -0.00376
O25 -0.00629 -0.00030 -0.01337
O26 0.02801 0.00089 -0.00146
O27 -0.00225 0.00139 0.00233
O28 0.00113 0.00124 -0.00199
O29 -0.02831 0.02212 0.00555
O30 0.00204 -0.01084 0.00276
O31 -0.01579 -0.22261 -0.03028
O32 0.01174 0.00903 -0.04155
O33 0.00659 -0.01390 -0.00581
O34 0.00726 0.02882 -0.01406
O35 -0.00350 0.00532 -0.00056
O36 0.02735 0.01082 0.00435
O37 0.02016 0.05970 -0.02522
O38 0.00115 0.00723 -0.00201
O39 0.00417 0.02437 0.01793
O40 -0.00222 -0.00407 -0.00024
O41 -0.00137 -0.00107 -0.00126
O42 -0.00043 0.00373 0.00008

O31 moved by -0.00251 -0.01479 -0.00001
V1 -0.00364 -0.00298 0.00236
V2 0.00518 0.00091 -0.00092
V3 -0.00548 0.00984 0.01289
V4 0.00555 -0.02035 0.00076
V5 -0.00639 -0.00130 0.00019
V6 0.00657 0.00705 -0.01481
V7 0.00243 0.00490 0.00349
V8 -0.00727 -0.00863 0.00172
V9 0.03482 -0.00991 0.00197
V10 0.00412 0.01315 -0.00038
V11 0.00972 -0.03497 -0.02474
V12 0.00538 -0.01453 -0.01163
Sn1 0.00065 -0.00334 0.00888
Sn2 0.01566 -0.03372 -0.00573
Nb1 0.00299 0.04006 -0.01593
Nb2 -0.00192 0.00290 0.00515
Nb3 0.00063 -0.00370 -0.00393
Nb4 0.00086 0.00384 -0.00864
O1 -0.00265 -0.00058 0.00001
O2 -0.00113 0.00201 -0.00333
O3 0.00381 0.00244 -0.00052
O4 0.00108 -0.00345 -0.00510
O5 0.00079 0.00619 -0.01210
O6 -0.00052 -0.00126 -0.00267
O7 -0.00465 0.00101 0.00113
O8 0.00282 0.00157 -0.00103
O9 -0.00139 0.00118 -0.00271
O10 -0.00151 -0.00592 0.00133
O11 0.00110 -0.00065 0.00238
O12 0.00299 0.00126 -0.00140
O13 -0.00608 -0.01955 -0.00266
O14 -0.00042 -0.00006 0.00107
O15 -0.00010 -0.00113 -0.00130
O16 -0.01018 -0.00368 -0.03922
O17 -0.00060 0.00156 0.00067
O18 0.00126 -0.00061 -0.00244
O19 -0.00031 0.00083 -0.00349
O20 0.00022 0.00179 0.00128
O21 -0.00460 0.00043 0.00134
O22 0.00209 0.00056 0.00211
O23 -0.00297 -0.00463 0.00161
O24 -0.00247 -0.00729 0.00334
O25 0.00897 0.00102 0.01694
O26 -0.02602 -0.00361 0.00071
O27 -0.00191 -0.00150 -0.00021
O28 0.00012 0.00193 0.00319
O29 0.03021 -0.02302 -0.00403
O30 -0.00311 0.00730 -0.00519
O31 0.02253 0.21538 0.03032
O32 -0.00949 -0.01094 0.03947
O33 -0.00759 0.01230 0.00375
O34 -0.00841 -0.03127 0.01625
O35 -0.00161 -0.00255 0.00168
O36 -0.02467 -0.00708 -0.00418
O37 -0.02392 -0.05389 0.02315
O38 -0.00034 -0.00202 0.00160
O39 -0.00383 -0.02525 -0.01539
O40 0.00433 0.00266 -0.00099
O41 -0.00138 -0.00028 0.00094
O42 -0.00037 -0.00039 0.00295

O31 moved by 0.00291 0.00334 0.01433
V1 -0.00130 -0.00799 -0.00840
V2 0.00503 -0.00088 -0.00295
V3 0.00088 -0.00684 -0.00868
V4 -0.00637 0.00490 -0.01203
V5 -0.00459 0.00345 -0.00009
V6 0.00600 -0.00600 0.00465
V7 -0.00312 0.00321 -0.00411
V8 0.00311 0.00295 0.00746
V9 -0.02168 -0.00009 0.01508
V10 0.00448 -0.01065 0.00323
V11 -0.00320 0.01524 0.03751
V12 0.00048 0.00497 -0.00565
Sn1 -0.00058 -0.00080 -0.00892
Sn2 -0.00347 0.01296 0.01755
Nb1 0.00055 -0.03126 0.01206
Nb2 -0.00448 0.00968 -0.00834
Nb3 -0.00113 -0.00511 -0.00645
Nb4 0.00164 0.00155 -0.00264
O1 0.00051 -0.00235 0.00106
O2 0.00026 -0.00088 0.00324
O3 0.00396 0.00055 0.00259
O4 0.00035 0.00076 0.00486
O5 -0.00975 0.00154 0.01596
O6 -0.00086 0.00138 -0.00198
O7 -0.00322 0.00127 0.00172
O8 0.00337 0.00357 0.00175
O9 -0.00186 -0.00049 -0.00184
O10 0.00064 0.00761 0.00006
O11 0.00036 0.00008 0.00643
O12 0.00180 0.00091 0.00096
O13 -0.00083 0.00851 0.00069
O14 -0.00024 0.00220 -0.00147
O15 0.00536 0.00011 0.00174
O16 0.00932 0.01581 0.03270
O17 0.00391 0.00046 0.00208
O18 -0.00050 -0.00099 -0.00043
O19 0.00002 -0.00072 0.00290
O20 0.00123 -0.00284 0.00450
O21 -0.00819 0.00220 0.00048
O22 -0.00109 -0.00312 0.00342
O23 -0.00225 -0.00049 0.00043
O24 0.00017 0.00640 -0.00299
O25 0.01114 -0.00839 0.00760
O26 0.01548 0.00181 -0.00526
O27 -0.00168 0.00093 0.00241
O28 0.00058 0.00208 0.00275
O29 -0.01347 0.00843 -0.00095
O30 0.01360 -0.01069 0.00456
O31 -0.02599 -0.07727 -0.11428
O32 -0.00394 -0.01248 0.00652
O33 -0.00243 -0.00505 -0.00509
O34 -0.00098 0.00554 -0.00671
O35 -0.00222 0.00368 -0.00099
O36 0.01715 0.00711 0.00160
O37 0.01131 0.03420 -0.01425
O38 -0.00044 -0.00188 0.00205
O39 0.00541 0.02245 0.01215
O40 0.00243 -0.00104 0.00150
O41 -0.00078 -0.00178 -0.00015
O42 0.00006 0.00163 -0.00164

O31 moved by -0.00291 -0.00334 -0.01433
V1 -0.00572 0.00168 0.00603
V2 0.00245 -0.00489 0.00276
V3 -0.00399 0.00752 0.01365
V4 0.00480 -0.01013 0.00961
V5 -0.00993 0.00222 0.00470
V6 0.00561 -0.00137 -0.00212
V7 0.00188 0.00389 0.00557
V8 -0.00268 -0.00354 -0.00336
V9 0.01551 -0.00053 -0.01651
V10 0.00631 0.00631 -0.00362
V11 0.00078 -0.00466 -0.03799
V12 0.00023 -0.00658 0.00808
Sn1 0.00180 0.00063 0.00869
Sn2 0.00418 -0.01182 -0.01697
Nb1 -0.00014 0.01936 -0.01667
Nb2 -0.00163 0.00180 0.00953
Nb3 0.00001 -0.00601 0.00028
Nb4 0.00266 -0.00668 -0.00168
O1 0.00140 -0.00049 -0.00066
O2 -0.00078 0.00162 -0.00774
O3 0.00374 0.00072 -0.00102
O4 0.00112 -0.00404 -0.00775
O5 0.00772 -0.00126 -0.01564
O6 -0.00039 -0.00166 -0.00117
O7 -0.00279 0.00131 0.00069
O8 0.00250 0.00116 -0.00146
O9 -0.00117 0.00462 -0.00439
O10 -0.00023 0.00026 -0.00010
O11 0.00172 -0.00090 -0.00185
O12 0.00213 -0.00049 -0.00147
O13 -0.00424 -0.00768 0.00153
O14 -0.00018 0.00163 0.00222
O15 -0.00008 -0.00102 -0.00132
O16 -0.00909 -0.01679 -0.03206
O17 -0.00122 -0.00072 -0.00047
O18 0.00052 -0.00053 -0.00047
O19 0.00027 -0.00070 -0.00507
O20 0.00015 0.00268 -0.00432
O21 -0.00508 0.00175 0.00040
O22 0.00576 -0.00052 -0.00614
O23 -0.00206 0.00006 -0.00116
O24 -0.00202 -0.00352 0.00260
O25 -0.00807 0.00871 -0.00355
O26 -0.01367 -0.00422 0.00453
O27 -0.00248 -0.00105 -0.00029
O28 0.00069 0.00106 -0.00162
O29 0.01654 -0.01011 0.00221
O30 -0.01513 0.00741 -0.00716
O31 0.03445 0.07744 0.11562
O32 0.00609 0.01044 -0.00769
O33 0.00127 0.00361 0.00306
O34 0.00012 -0.00737 0.00858
O35 -0.00280 -0.00095 0.00213
O36 -0.01449 -0.00324 -0.00142
O37 -0.01549 -0.02951 0.01263
O38 0.00125 0.00712 -0.00247
O39 -0.00507 -0.02369 -0.00944
O40 -0.00032 -0.00034 -0.00277
O41 -0.00193 0.00039 -0.00018
O42 -0.00084 0.00166 0.00460

O32 moved by 0.01500 -0.00003 -0.00001
V1 -0.00461 0.00102 0.00129
V2 0.00280 -0.00568 -0.00020
V3 -0.00217 0.00294 0.00607
V4 0.00106 -0.00518 0.00055
V5 -0.00769 0.00290 0.00313
V6 0.00593 -0.00390 0.00210
V7 0.00072 0.00290 0.00493
V8 -0.00648 -0.00284 0.00117
V9 -0.00663 -0.00212 -0.00124
V10 0.00264 -0.00144 -0.00064
V11 0.01739 0.00138 0.01895
V12 0.07380 -0.06284 -0.12319
Sn1 -0.00002 -0.00049 0.00048
Sn2 0.00309 0.00069 -0.00423
Nb1 0.00177 -0.00229 -0.00287
Nb2 -0.02410 0.00638 -0.00352
Nb3 -0.00167 -0.00357 -0.00481
Nb4 0.00211 -0.00320 -0.00055
O1 0.03630 -0.00875 -0.01654
O2 0.00146 -0.00199 -0.00793
O3 0.00460 -0.00091 0.00060
O4 0.00141 -0.00261 -0.00428
O5 0.00208 -0.01313 -0.00151
O6 -0.00023 -0.00108 -0.00039
O7 -0.00230 0.00120 0.00127
O8 0.00125 0.00187 -0.00017
O9 0.00545 0.00172 0.00105
O10 0.00018 0.00401 -0.00037
O11 0.00179 -0.00149 0.00129
O12 0.00221 -0.00015 -0.00085
O13 -0.00304 -0.00038 0.00136
O14 -0.00067 0.00374 0.00162
O15 0.00116 -0.00050 -0.00038
O16 -0.00286 0.00215 -0.00738
O17 0.00047 -0.00066 0.00033
O18 0.00041 -0.00071 -0.00079
O19 0.00045 -0.00068 -0.00112
O20 0.00047 0.00086 -0.00151
O21 -0.00689 0.00204 0.00026
O22 0.00291 -0.00166 -0.00179
O23 -0.00186 0.00086 -0.00115
O24 -0.00022 0.00231 -0.00022
O25 0.00093 0.00067 0.00145
O26 0.01171 -0.00362 0.00961
O27 -0.00264 -0.00061 0.00121
O28 0.00065 0.00158 0.00041
O29 0.00540 -0.00135 -0.01042
O30 0.00358 -0.00114 0.00351
O31 0.00297 0.01220 -0.00656
O32 -0.12097 0.05603 0.11951
O33 0.00023 -0.00100 -0.00074
O34 -0.00027 -0.00037 0.00045
O35 -0.00010 -0.00037 0.00010
O36 0.00284 0.00204 0.00061
O37 -0.00450 0.00345 0.00428
O38 -0.00083 0.00974 -0.00234
O39 0.00035 -0.00067 0.00228
O40 -0.00039 0.01190 0.01738
O41 -0.00124 -0.00064 -0.00031
O42 -0.00024 0.00145 0.00073

O32 moved by -0.01500 0.00003 0.00001
V1 -0.00240 -0.00736 -0.00360
V2 0.00473 -0.00001 0.00002
V3 -0.00102 -0.00218 -0.00096
V4 -0.00257 -0.00025 -0.00296
V5 -0.00678 0.00275 0.00138
V6 0.00570 -0.00342 0.00040
V7 -0.00195 0.00424 -0.00361
V8 0.00683 0.00213 0.00287
V9 0.00095 0.00175 -0.00032
V10 0.00812 -0.00293 0.00025
V11 -0.02020 0.00732 -0.01978
V12 -0.07544 0.06134 0.12596
Sn1 0.00124 0.00033 -0.00072
Sn2 -0.00189 0.00016 0.00458
Nb1 -0.00128 -0.00963 -0.00163
Nb2 0.01800 0.00520 0.00479
Nb3 0.00056 -0.00761 -0.00132
Nb4 0.00218 -0.00186 -0.00383
O1 -0.03368 0.00573 0.01632
O2 -0.00200 0.00280 0.00358
O3 0.00307 0.00215 0.00097
O4 0.00007 -0.00071 0.00131
O5 -0.00435 0.01334 0.00186
O6 -0.00102 0.00081 -0.00278
O7 -0.00374 0.00139 0.00114
O8 0.00462 0.00287 0.00045
O9 -0.00863 0.00254 -0.00744
O10 0.00023 0.00381 0.00034
O11 0.00027 0.00068 0.00329
O12 0.00173 0.00058 0.00035
O13 -0.00208 0.00115 0.00084
O14 0.00025 0.00009 -0.00091
O15 0.00410 -0.00042 0.00079
O16 0.00279 -0.00368 0.00711
O17 0.00220 0.00042 0.00131
O18 -0.00040 -0.00079 -0.00004
O19 -0.00017 -0.00072 -0.00107
O20 0.00090 -0.00100 0.00168
O21 -0.00639 0.00190 0.00062
O22 0.00178 -0.00195 -0.00101
O23 -0.00246 -0.00134 0.00045
O24 -0.00162 0.00059 -0.00019
O25 0.00203 -0.00024 0.00266
O26 -0.00950 0.00121 -0.00997
O27 -0.00149 0.00052 0.00093
O28 0.00063 0.00156 0.00071
O29 -0.00212 -0.00036 0.01205
O30 -0.00510 -0.00236 -0.00600
O31 0.00502 -0.00968 0.00858
O32 0.12507 -0.05782 -0.12052
O33 -0.00146 -0.00044 -0.00124
O34 -0.00063 -0.00154 0.00142
O35 -0.00491 0.00314 0.00105
O36 -0.00006 0.00189 -0.00038
O37 0.00011 0.00112 -0.00592
O38 0.00159 -0.00460 0.00205
O39 0.00013 -0.00012 0.00067
O40 0.00246 -0.01350 -0.01884
O41 -0.00148 -0.00076 -0.00001
O42 -0.00054 0.00184 0.00225

O32 moved by 0.00251 0.01479 0.00001
V1 -0.00054 -0.01049 -0.00606
V2 0.00557 -0.00021 0.00613
V3 -0.00186 -0.00068 -0.00267
V4 -0.00166 -0.00144 -0.00375
V5 -0.00723 0.00273 0.00017
V6 0.00608 -0.00397 -0.00039
V7 -0.00169 0.00505 -0.00657
V8 0.00074 0.00137 0.00119
V9 -0.00323 -0.00026 0.00088
V10 0.00831 -0.00488 0.00099
V11 -0.00152 0.01853 -0.02661
V12 -0.04576 0.12861 0.16878
Sn1 -0.00219 -0.00854 -0.00003
Sn2 0.00154 0.00051 0.00720
Nb1 -0.00080 -0.01845 0.00306
Nb2 -0.00552 0.01209 0.00394
Nb3 -0.00011 -0.00750 -0.00117
Nb4 0.00205 -0.00182 -0.00426
O1 -0.00053 -0.00808 -0.00561
O2 -0.00176 0.00322 0.00587
O3 0.00398 0.00079 0.00080
O4 0.00099 -0.00118 0.00097
O5 -0.01421 0.02300 0.00503
O6 -0.00126 0.00181 -0.00427
O7 -0.00354 0.00096 0.00113
O8 0.00440 0.00523 0.00028
O9 -0.00448 0.00133 -0.00571
O10 -0.00002 0.00343 0.00109
O11 -0.00023 0.00143 0.00421
O12 0.00198 0.00066 0.00072
O13 -0.00091 0.00335 0.00073
O14 0.00343 0.00933 -0.00937
O15 0.00413 -0.00039 0.00123
O16 0.00242 -0.00344 0.00799
O17 0.00224 0.00059 0.00177
O18 -0.00037 -0.00041 0.00123
O19 0.00055 -0.00017 0.00202
O20 0.00058 -0.00004 0.00015
O21 -0.00656 0.00217 0.00094
O22 0.00206 -0.00180 -0.00094
O23 -0.00274 -0.00226 0.00102
O24 -0.00101 0.00178 -0.00041
O25 0.00150 0.00005 0.00254
O26 0.00219 -0.00399 -0.00029
O27 -0.00195 0.00042 0.00069
O28 0.00069 0.00171 0.00114
O29 -0.00198 -0.00168 0.00425
O30 -0.00084 -0.00248 -0.00400
O31 0.00821 0.01207 -0.01491
O32 0.03517 -0.18803 -0.17178
O33 -0.00015 -0.00224 -0.00043
O34 -0.00086 0.00028 0.00140
O35 -0.00643 0.00403 0.00115
O36 0.00043 0.00248 -0.00049
O37 0.00347 0.01997 0.01413
O38 0.00228 -0.01202 -0.00389
O39 -0.00022 0.00263 -0.00137
O40 0.01899 0.01329 0.01704
O41 -0.00131 -0.00059 0.00010
O42 -0.00058 0.00217 0.00297

O32 moved by -0.00251 -0.01479 -0.00001
V1 -0.00650 0.00419 0.00378
V2 0.00195 -0.00544 -0.00620
V3 -0.00131 0.00144 0.00778
V4 0.00016 -0.00400 0.00136
V5 -0.00725 0.00291 0.00437
V6 0.00556 -0.00335 0.00289
V7 0.00047 0.00205 0.00798
V8 -0.00046 -0.00202 0.00292
V9 -0.00243 -0.00019 -0.00239
V10 0.00247 0.00053 -0.00139
V11 -0.00106 -0.00983 0.02587
V12 0.04830 -0.12931 -0.16988
Sn1 0.00342 0.00839 -0.00023
Sn2 -0.00030 0.00027 -0.00683
Nb1 0.00130 0.00651 -0.00753
Nb2 -0.00056 -0.00063 -0.00279
Nb3 -0.00104 -0.00362 -0.00501
Nb4 0.00224 -0.00325 -0.00009
O1 0.00232 0.00528 0.00614
O2 0.00125 -0.00249 -0.01040
O3 0.00373 0.00048 0.00077
O4 0.00048 -0.00212 -0.00391
O5 0.01237 -0.02326 -0.00494
O6 0.00002 -0.00209 0.00111
O7 -0.00244 0.00162 0.00126
O8 0.00146 -0.00047 0.00001
O9 0.00144 0.00276 -0.00051
O10 0.00043 0.00438 -0.00111
O11 0.00231 -0.00226 0.00035
O12 0.00197 -0.00023 -0.00123
O13 -0.00422 -0.00259 0.00146
O14 -0.00365 -0.00518 0.00978
O15 0.00111 -0.00053 -0.00083
O16 -0.00248 0.00194 -0.00827
O17 0.00042 -0.00084 -0.00014
O18 0.00039 -0.00110 -0.00211
O19 -0.00028 -0.00123 -0.00422
O20 0.00080 -0.00010 -0.00001
O21 -0.00672 0.00178 -0.00006
O22 0.00262 -0.00181 -0.00186
O23 -0.00158 0.00180 -0.00173
O24 -0.00084 0.00109 0.00001
O25 0.00145 0.00038 0.00155
O26 -0.00030 0.00173 -0.00038
O27 -0.00221 -0.00052 0.00145
O28 0.00058 0.00143 -0.00001
O29 0.00530 -0.00008 -0.00296
O30 -0.00052 -0.00091 0.00142
O31 -0.00045 -0.01002 0.01739
O32 -0.03508 0.18549 0.17432
O33 -0.00109 0.00081 -0.00157
O34 -0.00005 -0.00218 0.00046
O35 0.00137 -0.00122 0.00002
O36 0.00236 0.00147 0.00071
O37 -0.00765 -0.01520 -0.01535
O38 -0.00156 0.01729 0.00361
O39 0.00069 -0.00340 0.00433
O40 -0.01716 -0.01484 -0.01876
O41 -0.00140 -0.00080 -0.00042
O42 -0.00020 0.00112 -0.00001

O32 moved by 0.00291 0.00334 0.01433
V1 0.00109 -0.01414 -0.00223
V2 0.01596 0.02008 0.00348
V3 -0.00178 -0.00658 -0.01473
V4 -0.00632 0.00821 -0.01362
V5 -0.00641 0.00320 -0.00608
V6 0.00575 -0.00328 -0.00681
V7 -0.00634 0.00801 -0.02419
V8 -0.00266 -0.00165 0.00092
V9 0.00823 0.00702 0.00616
V10 0.00799 -0.00807 0.00482
V11 -0.01718 0.02068 -0.05412
V12 -0.09743 0.18729 0.38100
Sn1 -0.00441 -0.01519 0.00138
Sn2 -0.00578 0.01052 0.01173
Nb1 -0.00185 -0.02741 0.01594
Nb2 0.00246 0.00910 0.01170
Nb3 0.00139 -0.00191 -0.00424
Nb4 0.00250 0.00023 -0.01184
O1 -0.02724 -0.00519 -0.00531
O2 -0.00666 0.01170 0.03056
O3 0.00470 0.00355 0.00087
O4 0.00051 0.00113 0.00699
O5 -0.00947 0.01643 -0.01816
O6 -0.00178 0.00275 -0.00897
O7 -0.00885 0.00050 0.00099
O8 0.00337 0.00477 -0.00022
O9 -0.00166 -0.00302 -0.00303
O10 -0.00007 0.00338 0.00284
O11 -0.00008 -0.00015 0.00647
O12 0.00159 0.00195 0.00344
O13 0.00015 0.00385 -0.00046
O14 0.00252 0.00137 -0.01586
O15 0.00878 -0.00024 0.00332
O16 0.01374 -0.01609 0.03566
O17 0.00436 0.00177 0.00454
O18 -0.00164 0.00162 0.00655
O19 0.00086 0.00027 0.00751
O20 0.00155 -0.00467 0.00921
O21 -0.00599 0.00213 0.00213
O22 0.00113 -0.00268 0.00102
O23 -0.00373 -0.00530 0.00427
O24 -0.00036 0.00664 -0.00319
O25 0.00302 -0.00213 0.00614
O26 0.02952 -0.00799 0.01274
O27 -0.00141 -0.00173 -0.00002
O28 0.00040 0.00245 0.00562
O29 -0.01269 0.00110 0.01168
O30 -0.00360 -0.00179 -0.01467
O31 -0.00574 -0.03223 0.01401
O32 0.09779 -0.21298 -0.46415
O33 0.00060 -0.00513 0.00171
O34 -0.00126 -0.00219 0.00340
O35 -0.00682 0.00403 0.00006
O36 -0.00263 0.00113 -0.00192
O37 0.00769 0.04128 0.01275
O38 -0.01028 -0.03812 0.02704
O39 -0.00051 0.00312 -0.00688
O40 0.03757 0.02703 0.01534
O41 -0.00170 -0.00134 0.00115
O42 -0.00091 0.00295 0.00556

O32 moved by -0.00291 -0.00334 -0.01433
V1 -0.00811 0.00786 -0.00017
V2 -0.00852 -0.02580 -0.00385
V3 -0.00133 0.00718 0.01959
V4 0.00473 -0.01336 0.01110
V5 -0.00808 0.00248 0.01053
V6 0.00588 -0.00408 0.00926
V7 0.00512 -0.00096 0.02560
V8 0.00316 0.00110 0.00335
V9 -0.01388 -0.00748 -0.00754
V10 0.00267 0.00369 -0.00511
V11 0.01399 -0.01173 0.05651
V12 0.11151 -0.20618 -0.40772
Sn1 0.00563 0.01506 -0.00170
Sn2 0.00704 -0.00976 -0.01123
Nb1 0.00237 0.01550 -0.02005
Nb2 -0.00876 0.00214 -0.01065
Nb3 -0.00256 -0.00905 -0.00213
Nb4 0.00179 -0.00532 0.00749
O1 0.02910 0.00267 0.00619
O2 0.00623 -0.01119 -0.03534
O3 0.00297 -0.00228 0.00072
O4 0.00095 -0.00438 -0.00978
O5 0.00716 -0.01605 0.01906
O6 0.00054 -0.00303 0.00578
O7 0.00294 0.00207 0.00142
O8 0.00251 -0.00005 0.00053
O9 -0.00120 0.00705 -0.00303
O10 0.00049 0.00448 -0.00285
O11 0.00216 -0.00070 -0.00182
O12 0.00236 -0.00152 -0.00392
O13 -0.00526 -0.00309 0.00263
O14 -0.00296 0.00221 0.01652
O15 -0.00356 -0.00066 -0.00290
O16 -0.01341 0.01414 -0.03499
O17 -0.00165 -0.00203 -0.00289
O18 0.00161 -0.00314 -0.00741
O19 -0.00059 -0.00168 -0.00959
O20 -0.00015 0.00446 -0.00895
O21 -0.00730 0.00182 -0.00123
O22 0.00354 -0.00095 -0.00382
O23 -0.00057 0.00489 -0.00499
O24 -0.00149 -0.00365 0.00270
O25 -0.00005 0.00253 -0.00208
O26 -0.02713 0.00552 -0.01327
O27 -0.00276 0.00159 0.00217
O28 0.00086 0.00072 -0.00439
O29 0.01521 -0.00272 -0.01011
O30 0.00231 -0.00153 0.01193
O31 0.01349 0.03434 -0.01224
O32 -0.10827 0.22764 0.48761
O33 -0.00182 0.00360 -0.00370
O34 0.00035 0.00030 -0.00156
O35 0.00188 -0.00132 0.00104
O36 0.00542 0.00280 0.00212
O37 -0.01165 -0.03561 -0.01413
O38 0.01108 0.04387 -0.02778
O39 0.00098 -0.00388 0.00978
O40 -0.03615 -0.02879 -0.01668
O41 -0.00101 -0.00006 -0.00145
O42 0.00013 0.00034 -0.00264

O33 moved by 0.01500 -0.00003 -0.00001
V1 -0.00279 -0.00498 -0.00239
V2 0.00358 -0.00225 0.00068
V3 -0.00448 -0.00054 0.00093
V4 -0.01304 -0.00543 -0.00039
V5 0.01816 -0.00080 0.00940
V6 0.00549 0.00139 -0.00225
V7 0.00142 0.00517 0.01093
V8 0.03983 -0.00520 -0.00652
V9 0.01780 -0.00765 -0.00120
V10 0.01301 0.01208 -0.00199
V11 -0.01771 -0.00127 -0.00047
V12 -0.00059 -0.00190 0.00091
Sn1 0.00084 -0.00135 0.00305
Sn2 -0.00911 -0.00870 -0.00460
Nb1 0.00064 0.00004 -0.00174
Nb2 -0.00235 0.00509 -0.00085
Nb3 -0.00025 -0.00277 -0.00775
Nb4 0.00248 -0.00154 -0.00002
O1 0.00105 -0.00116 0.00058
O2 -0.00120 0.00151 -0.00477
O3 0.00344 0.00120 0.00078
O4 0.00086 -0.00131 -0.00075
O5 -0.00050 0.00148 -0.00023
O6 -0.00065 -0.00168 0.00262
O7 -0.00337 0.00114 0.00130
O8 0.00375 0.00241 -0.00036
O9 -0.00191 0.00108 -0.00164
O10 -0.00027 0.00246 0.00051
O11 -0.00039 -0.00210 0.01112
O12 0.00175 0.00397 0.00351
O13 -0.00111 -0.00167 0.00100
O14 0.00024 0.00091 -0.00046
O15 0.00445 -0.00066 -0.00043
O16 0.00241 -0.00041 0.00124
O17 0.00833 -0.00083 -0.00946
O18 0.00442 -0.01794 -0.01044
O19 0.00151 -0.00066 -0.00151
O20 0.00133 0.00024 -0.00075
O21 -0.00400 0.00147 0.00052
O22 0.01431 -0.00786 0.01012
O23 -0.00273 -0.00197 -0.00092
O24 -0.00675 -0.02376 0.01391
O25 0.00640 0.00305 0.00008
O26 0.03491 -0.00598 0.01742
O27 -0.00204 -0.00064 0.00098
O28 0.00035 0.00110 0.00205
O29 0.01088 0.01349 -0.00520
O30 -0.00836 0.00212 0.00141
O31 0.02849 0.00435 -0.00667
O32 0.00191 -0.00072 0.00031
O33 -0.13720 0.05096 -0.01855
O34 0.00068 -0.00661 0.00295
O35 -0.00766 0.00113 0.00080
O36 -0.00684 0.00363 0.00365
O37 0.00031 0.00349 -0.00148
O38 0.00039 0.00218 -0.00019
O39 0.00449 -0.00533 -0.00674
O40 0.00149 0.00023 -0.00063
O41 -0.00554 -0.00123 -0.00088
O42 -0.00058 -0.00044 -0.00056

O33 moved by -0.01500 0.00003 0.00001
V1 -0.00427 -0.00126 0.00010
V2 0.00388 -0.00357 -0.00085
V3 0.00135 0.00130 0.00416
V4 0.01145 0.00000 -0.00206
V5 -0.03295 0.00641 -0.00475
V6 0.00618 -0.00873 0.00474
V7 -0.00265 0.00195 -0.00953
V8 -0.03956 0.00530 0.01015
V9 -0.02357 0.00685 -0.00046
V10 -0.00230 -0.01642 0.00162
V11 0.01534 0.00982 -0.00005
V12 0.00128 0.00026 0.00180
Sn1 0.00039 0.00122 -0.00332
Sn2 0.01026 0.00971 0.00490
Nb1 -0.00010 -0.01200 -0.00278
Nb2 -0.00381 0.00641 0.00204
Nb3 -0.00087 -0.00841 0.00160
Nb4 0.00175 -0.00357 -0.00433
O1 0.00093 -0.00168 -0.00019
O2 0.00069 -0.00079 0.00023
O3 0.00426 0.00005 0.00079
O4 0.00061 -0.00199 -0.00218
O5 -0.00172 -0.00118 0.00057
O6 -0.00060 0.00140 -0.00581
O7 -0.00261 0.00145 0.00110
O8 0.00212 0.00233 0.00065
O9 -0.00113 0.00306 -0.00460
O10 0.00067 0.00535 -0.00053
O11 0.00248 0.00129 -0.00667
O12 0.00217 -0.00358 -0.00401
O13 -0.00401 0.00240 0.00120
O14 -0.00067 0.00294 0.00120
O15 0.00077 -0.00026 0.00083
O16 -0.00247 -0.00113 -0.00146
O17 -0.00565 0.00061 0.01119
O18 -0.00435 0.01671 0.00977
O19 -0.00124 -0.00074 -0.00066
O20 0.00006 -0.00038 0.00091
O21 -0.00929 0.00247 0.00037
O22 -0.00937 0.00407 -0.01270
O23 -0.00158 0.00154 0.00020
O24 0.00488 0.02676 -0.01443
O25 -0.00355 -0.00271 0.00409
O26 -0.03364 0.00406 -0.01852
O27 -0.00213 0.00055 0.00116
O28 0.00092 0.00205 -0.00092
O29 -0.00774 -0.01506 0.00650
O30 0.00698 -0.00551 -0.00376
O31 -0.01995 -0.00188 0.00845
O32 0.00021 -0.00139 -0.00175
O33 0.13641 -0.05347 0.01744
O34 -0.00159 0.00467 -0.00108
O35 0.00268 0.00160 0.00034
O36 0.00961 0.00023 -0.00347
O37 -0.00464 0.00108 -0.00015
O38 0.00044 0.00314 -0.00027
O39 -0.00407 0.00465 0.00972
O40 0.00057 -0.00165 -0.00066
O41 0.00287 -0.00006 0.00056
O42 -0.00019 0.00374 0.00354

O33 moved by 0.00251 0.01479 0.00001
V1 -0.00425 -0.00002 -0.00005
V2 0.00342 -0.00491 0.00125
V3 -0.00268 -0.00285 -0.00028
V4 0.00311 0.00613 -0.00098
V5 -0.00239 0.03897 0.01722
V6 0.00887 -0.01332 0.00743
V7 -0.00184 0.00339 -0.01598
V8 -0.02238 0.05848 0.00452
V9 0.00047 0.03140 -0.01205
V10 -0.00734 -0.03035 0.00187
V11 -0.01439 0.01305 -0.00338
V12 0.00103 0.00135 0.00409
Sn1 -0.00006 0.00286 -0.00641
Sn2 -0.00673 0.01401 -0.00057
Nb1 0.00123 -0.02442 0.00332
Nb2 -0.00355 0.00714 0.00253
Nb3 -0.00144 -0.00868 0.00272
Nb4 -0.00446 -0.01460 -0.00208
O1 0.00077 -0.00176 -0.00016
O2 0.00082 -0.00176 0.00081
O3 0.00429 -0.00119 0.00121
O4 0.00092 -0.00118 -0.00075
O5 -0.00046 -0.00257 -0.00004
O6 -0.00018 0.00242 -0.00509
O7 -0.00247 0.00152 0.00076
O8 0.00126 0.00220 0.00086
O9 -0.00088 0.00425 -0.00518
O10 0.00118 0.00907 -0.00095
O11 0.00089 -0.00264 -0.00576
O12 0.00445 -0.00045 0.00738
O13 -0.00174 0.00438 0.00163
O14 -0.00080 0.00342 -0.00016
O15 0.00191 -0.00033 0.00175
O16 0.00031 -0.00356 0.00789
O17 0.00167 -0.00557 0.00195
O18 -0.01489 0.02780 0.01609
O19 0.00050 -0.00294 -0.00063
O20 0.00030 -0.00020 -0.00060
O21 -0.00877 0.00331 -0.00003
O22 -0.00983 -0.00429 -0.00696
O23 -0.00098 0.00618 -0.00119
O24 0.00878 0.03857 -0.01883
O25 0.00491 -0.00073 0.00056
O26 -0.02288 -0.01502 -0.00945
O27 -0.00178 0.00108 0.00152
O28 0.00068 0.00176 -0.00247
O29 0.04374 0.02098 -0.01213
O30 0.00296 -0.01171 -0.01645
O31 -0.00806 -0.00868 0.00099
O32 0.00093 -0.00248 -0.00465
O33 0.02846 -0.21905 0.01950
O34 -0.00544 0.00852 -0.00085
O35 0.00378 0.00382 0.00005
O36 0.02214 0.02101 0.02025
O37 -0.00030 0.01401 -0.00515
O38 0.00068 0.00443 -0.00090
O39 -0.00850 0.01191 0.01981
O40 0.00018 -0.00274 -0.00073
O41 0.00482 0.01422 -0.01264
O42 -0.00004 0.00636 0.00553

O33 moved by -0.00251 -0.01479 -0.00001
V1 -0.00282 -0.00619 -0.00218
V2 0.00404 -0.00093 -0.00134
V3 -0.00031 0.00371 0.00537
V4 -0.00457 -0.01148 -0.00145
V5 -0.01204 -0.03360 -0.01200
V6 0.00279 0.00584 -0.00501
V7 0.00061 0.00388 0.01699
V8 0.01971 -0.05384 -0.00370
V9 -0.00473 -0.03347 0.00829
V10 0.01793 0.02579 -0.00220
V11 0.01179 -0.00415 0.00277
V12 -0.00032 -0.00298 -0.00138
Sn1 0.00129 -0.00300 0.00619
Sn2 0.00797 -0.01302 0.00081
Nb1 -0.00073 0.01237 -0.00780
Nb2 -0.00262 0.00435 -0.00127
Nb3 0.00032 -0.00258 -0.00869
Nb4 0.00868 0.00930 -0.00233
O1 0.00121 -0.00108 0.00055
O2 -0.00130 0.00243 -0.00529
O3 0.00340 0.00244 0.00033
O4 0.00056 -0.00215 -0.00221
O5 -0.00178 0.00286 0.00042
O6 -0.00107 -0.00268 0.00176
O7 -0.00351 0.00108 0.00163
O8 0.00460 0.00254 -0.00058
O9 -0.00213 -0.00007 -0.00111
O10 -0.00076 -0.00125 0.00093
O11 0.00120 0.00192 0.00996
O12 -0.00057 0.00070 -0.00787
O13 -0.00340 -0.00357 0.00057
O14 0.00038 0.00042 0.00083
O15 0.00325 -0.00060 -0.00131
O16 -0.00039 0.00193 -0.00797
O17 0.00122 0.00515 -0.00053
O18 0.01425 -0.02818 -0.01608
O19 -0.00023 0.00149 -0.00157
O20 0.00105 0.00011 0.00072
O21 -0.00456 0.00067 0.00093
O22 0.01429 0.00079 0.00403
O23 -0.00332 -0.00659 0.00049
O24 -0.01051 -0.03504 0.01807
O25 -0.00201 0.00116 0.00362
O26 0.02450 0.01221 0.00884
O27 -0.00240 -0.00118 0.00059
O28 0.00060 0.00142 0.00357
O29 -0.03947 -0.02208 0.01314
O30 -0.00428 0.00818 0.01389
O31 0.01563 0.01110 0.00117
O32 0.00120 0.00036 0.00322
O33 -0.02774 0.21307 -0.01594
O34 0.00461 -0.01050 0.00274
O35 -0.00864 -0.00108 0.00108
O36 -0.01960 -0.01735 -0.02039
O37 -0.00404 -0.00940 0.00349
O38 0.00015 0.00089 0.00044
O39 0.00890 -0.01261 -0.01693
O40 0.00188 0.00131 -0.00057
O41 -0.00745 -0.01576 0.01267
O42 -0.00073 -0.00300 -0.00245

O33 moved by 0.00291 0.00334 0.01433
V1 -0.00084 -0.00934 -0.01296
V2 0.00517 -0.00009 -0.00898
V3 -0.01121 -0.00872 -0.00040
V4 -0.00579 -0.00330 0.00148
V5 0.01141 0.00774 0.03874
V6 0.00534 0.00510 0.01140
V7 0.00044 -0.00465 0.00294
V8 0.01915 -0.00608 0.06318
V9 0.00049 0.00665 0.06067
V10 0.00408 -0.00502 0.00109
V11 -0.00560 0.00651 0.01002
V12 -0.00099 0.00022 -0.00421
Sn1 -0.00023 -0.00026 -0.01402
Sn2 -0.01001 -0.00172 0.00393
Nb1 0.00214 -0.01590 0.00256
Nb2 -0.00515 0.01140 -0.02075
Nb3 -0.00334 0.00590 -0.01870
Nb4 0.00811 0.00438 0.00693
O1 0.00499 -0.00192 0.00165
O2 -0.00039 0.00106 0.00190
O3 0.00635 0.00281 0.00489
O4 -0.00009 0.00184 0.00687
O5 -0.00111 0.00119 0.00566
O6 -0.00019 -0.00036 0.00674
O7 -0.00460 0.00081 0.00282
O8 0.00051 0.00245 0.00310
O9 -0.00336 -0.00625 0.00255
O10 0.00050 0.00557 -0.00123
O11 -0.00135 -0.00675 0.03378
O12 0.01115 0.01506 0.00942
O13 -0.00171 0.00207 0.00021
O14 -0.00113 0.00416 0.00527
O15 0.00379 0.00023 -0.00039
O16 -0.00048 0.00306 -0.00906
O17 -0.01702 0.00705 0.01386
O18 -0.00507 0.00517 -0.01981
O19 0.00013 0.00210 0.00251
O20 0.00262 -0.00370 0.00423
O21 -0.00710 0.00121 -0.00083
O22 0.02970 -0.01422 0.00891
O23 -0.00194 0.00062 -0.00144
O24 -0.00167 -0.00497 0.00371
O25 0.00414 -0.00105 -0.00668
O26 0.01698 -0.00755 0.00366
O27 0.00038 0.00106 0.00421
O28 0.00034 -0.00061 0.00392
O29 0.00101 0.00013 -0.00534
O30 -0.00374 -0.01308 0.05116
O31 -0.00563 -0.00330 -0.00137
O32 0.00141 -0.00080 0.00118
O33 -0.03468 -0.01908 -0.26684
O34 -0.00307 0.00505 -0.01385
O35 -0.00217 0.00240 0.00015
O36 0.02021 0.02227 0.01313
O37 -0.00113 0.00494 -0.00295
O38 -0.00011 -0.00081 0.00201
O39 -0.01146 0.01675 0.01769
O40 0.00021 -0.00072 0.00193
O41 -0.00883 -0.01561 -0.00151
O42 0.00045 -0.00108 -0.00878

O33 moved by -0.00291 -0.00334 -0.01433
V1 -0.00609 0.00293 0.01040
V2 0.00232 -0.00565 0.00866
V3 0.00786 0.00938 0.00557
V4 0.00400 -0.00224 -0.00368
V5 -0.02466 -0.00310 -0.02787
V6 0.00634 -0.01220 -0.00873
V7 -0.00160 0.01162 -0.00124
V8 -0.01907 0.00752 -0.05986
V9 -0.00352 -0.01094 -0.06677
V10 0.00690 0.00118 -0.00154
V11 0.00327 0.00216 -0.01030
V12 0.00169 -0.00187 0.00673
Sn1 0.00144 0.00007 0.01370
Sn2 0.01112 0.00230 -0.00375
Nb1 -0.00161 0.00420 -0.00729
Nb2 -0.00096 0.00011 0.02179
Nb3 0.00219 -0.01682 0.01228
Nb4 -0.00375 -0.00939 -0.01104
O1 -0.00310 -0.00090 -0.00122
O2 -0.00015 -0.00029 -0.00644
O3 0.00136 -0.00155 -0.00328
O4 0.00157 -0.00512 -0.00976
O5 -0.00114 -0.00084 -0.00514
O6 -0.00106 0.00002 -0.00969
O7 -0.00145 0.00177 -0.00039
O8 0.00533 0.00228 -0.00278
O9 0.00031 0.01032 -0.00869
O10 -0.00009 0.00223 0.00118
O11 0.00345 0.00571 -0.02841
O12 -0.00697 -0.01418 -0.00973
O13 -0.00342 -0.00135 0.00198
O14 0.00071 -0.00031 -0.00440
O15 0.00146 -0.00114 0.00076
O16 0.00040 -0.00453 0.00848
O17 0.01922 -0.00713 -0.01202
O18 0.00498 -0.00659 0.01880
O19 0.00015 -0.00345 -0.00466
O20 -0.00120 0.00350 -0.00403
O21 -0.00615 0.00271 0.00168
O22 -0.02375 0.01006 -0.01141
O23 -0.00237 -0.00105 0.00067
O24 -0.00042 0.00697 -0.00366
O25 -0.00107 0.00152 0.01059
O26 -0.01475 0.00542 -0.00399
O27 -0.00448 -0.00117 -0.00204
O28 0.00092 0.00371 -0.00275
O29 0.00159 -0.00218 0.00683
O30 0.00261 0.00998 -0.05489
O31 0.01343 0.00588 0.00356
O32 0.00072 -0.00128 -0.00244
O33 0.02974 0.02192 0.26335
O34 0.00213 -0.00689 0.01564
O35 -0.00293 0.00030 0.00101
O36 -0.01793 -0.01879 -0.01316
O37 -0.00324 -0.00064 0.00139
O38 0.00093 0.00603 -0.00243
O39 0.01209 -0.01780 -0.01490
O40 0.00192 -0.00066 -0.00319
O41 0.00595 0.01397 0.00092
O42 -0.00122 0.00429 0.01154

O34 moved by 0.01500 -0.00003 -0.00001
V1 -0.00488 -0.00416 -0.00224
V2 0.00445 -0.00332 0.00572
V3 -0.00120 0.00197 0.00065
V4 -0.00170 -0.00330 -0.00156
V5 -0.00325 0.00496 0.00508
V6 0.04893 -0.01198 0.01007
V7 -0.00118 0.00356 0.00161
V8 -0.00011 0.00443 0.00352
V9 0.02283 -0.01208 -0.00056
V10 -0.00694 -0.00508 -0.00410
V11 0.00061 0.00724 -0.00090
V12 -0.00060 0.00109 0.00064
Sn1 0.00088 -0.00120 -0.00103
Sn2 -0.01214 -0.00450 0.00341
Nb1 0.01563 -0.01028 0.00727
Nb2 -0.00356 0.00831 -0.00754
Nb3 0.00068 -0.00700 -0.00754
Nb4 -0.01348 -0.00658 -0.00037
O1 0.00295 -0.00182 0.00068
O2 -0.00021 0.00043 -0.00207
O3 0.00395 0.00136 0.00175
O4 0.00040 -0.00162 0.00065
O5 0.00009 -0.00014 0.00140
O6 0.00037 0.00006 0.00036
O7 -0.00200 0.00115 0.00055
O8 0.00360 0.00339 0.00027
O9 -0.00215 -0.00074 -0.00138
O10 -0.00374 0.00140 -0.00307
O11 0.00069 0.00003 0.00205
O12 0.00144 -0.00021 -0.00046
O13 0.01891 -0.00123 -0.00780
O14 0.00301 -0.00183 -0.01772
O15 0.00324 -0.00061 0.00012
O16 0.00033 -0.00148 0.00084
O17 0.00190 0.00002 0.00059
O18 0.00040 -0.00182 -0.00221
O19 0.00019 -0.00068 -0.00084
O20 0.00144 0.00082 -0.00206
O21 0.00761 -0.00801 0.02681
O22 -0.00093 0.00186 0.00193
O23 -0.00140 0.00045 -0.00088
O24 -0.00016 0.00154 -0.00044
O25 0.00367 0.00053 0.00172
O26 0.00234 -0.00251 -0.00068
O27 -0.00207 0.00063 0.00117
O28 -0.00049 0.00549 0.01107
O29 -0.00134 -0.00084 0.00057
O30 0.00256 -0.01221 0.00998
O31 0.00341 0.00924 -0.00131
O32 0.00125 -0.00150 -0.00148
O33 0.00052 -0.00600 -0.00271
O34 -0.12497 0.04954 -0.03195
O35 0.00238 0.00631 0.00660
O36 0.02383 -0.00169 0.01091
O37 -0.00329 -0.00555 -0.00056
O38 0.00019 0.00098 0.00027
O39 -0.00697 0.00443 0.00039
O40 0.00036 -0.00085 -0.00023
O41 0.01006 -0.00254 -0.01513
O42 0.00364 0.00217 0.00017

O34 moved by -0.01500 0.00003 0.00001
V1 -0.00215 -0.00213 -0.00005
V2 0.00304 -0.00248 -0.00587
V3 -0.00195 -0.00135 0.00451
V4 0.00023 -0.00211 -0.00087
V5 -0.01128 0.00073 -0.00057
V6 -0.03780 0.00495 -0.00816
V7 -0.00001 0.00355 -0.00015
V8 0.00034 -0.00512 0.00055
V9 -0.02830 0.01217 -0.00124
V10 0.01752 0.00085 0.00374
V11 -0.00328 0.00146 0.00042
V12 0.00130 -0.00274 0.00205
Sn1 0.00035 0.00105 0.00079
Sn2 0.01338 0.00526 -0.00312
Nb1 -0.01529 -0.00174 -0.01210
Nb2 -0.00260 0.00316 0.00878
Nb3 -0.00186 -0.00406 0.00153
Nb4 0.01766 0.00153 -0.00403
O1 -0.00098 -0.00102 -0.00028
O2 -0.00030 0.00031 -0.00249
O3 0.00376 -0.00010 -0.00020
O4 0.00109 -0.00168 -0.00362
O5 -0.00235 0.00048 -0.00104
O6 -0.00158 -0.00036 -0.00363
O7 -0.00398 0.00144 0.00184
O8 0.00226 0.00134 0.00002
O9 -0.00087 0.00490 -0.00488
O10 0.00421 0.00665 0.00295
O11 0.00140 -0.00086 0.00251
O12 0.00254 0.00064 -0.00006
O13 -0.02346 0.00187 0.00965
O14 -0.00337 0.00565 0.01844
O15 0.00196 -0.00029 0.00028
O16 -0.00039 -0.00007 -0.00107
O17 0.00076 -0.00028 0.00104
O18 -0.00038 0.00031 0.00136
O19 0.00007 -0.00070 -0.00134
O20 -0.00007 -0.00096 0.00222
O21 -0.02071 0.01168 -0.02537
O22 0.00561 -0.00553 -0.00478
O23 -0.00291 -0.00093 0.00017
O24 -0.00169 0.00131 0.00006
O25 -0.00070 -0.00011 0.00244
O26 -0.00036 0.00026 0.00008
O27 -0.00210 -0.00074 0.00095
O28 0.00185 -0.00246 -0.01021
O29 0.00467 -0.00090 0.00078
O30 -0.00393 0.00884 -0.01260
O31 0.00445 -0.00670 0.00337
O32 0.00089 -0.00061 0.00008
O33 -0.00175 0.00461 0.00073
O34 0.12446 -0.05196 0.03504
O35 -0.00730 -0.00361 -0.00550
O36 -0.02160 0.00580 -0.01100
O37 -0.00107 0.01002 -0.00103
O38 0.00063 0.00432 -0.00072
O39 0.00746 -0.00522 0.00271
O40 0.00171 -0.00057 -0.00106
O41 -0.01281 0.00118 0.01504
O42 -0.00449 0.00109 0.00286

O34 moved by 0.00251 0.01479 0.00001
V1 -0.00255 -0.00008 0.00073
V2 0.00282 -0.00249 -0.00586
V3 -0.00173 -0.01234 0.00839
V4 -0.00208 -0.00205 -0.00464
V5 -0.00324 0.00170 -0.00625
V6 0.00154 0.04220 -0.00209
V7 -0.00043 0.00043 0.00006
V8 0.00271 -0.01326 0.00131
V9 -0.01170 0.03949 -0.00907
V10 -0.00373 0.00393 -0.00066
V11 -0.00946 -0.01957 -0.00345
V12 0.00086 -0.00440 0.00556
Sn1 0.00052 0.00174 0.00573
Sn2 0.00106 0.00209 0.00053
Nb1 -0.00110 0.01736 -0.02126
Nb2 -0.00205 -0.00037 0.01655
Nb3 -0.00239 -0.00090 0.00665
Nb4 0.01001 0.00493 -0.00254
O1 -0.00132 -0.00056 -0.00072
O2 -0.00029 0.00052 -0.00399
O3 0.00257 -0.00035 -0.00143
O4 0.00150 -0.00156 -0.00634
O5 -0.00166 0.00051 -0.00299
O6 0.00022 -0.00333 -0.00265
O7 -0.00296 0.00126 0.00137
O8 0.00273 0.00076 -0.00062
O9 -0.00016 0.00870 -0.00634
O10 0.00076 0.02462 -0.01706
O11 0.00143 -0.00250 0.00461
O12 0.00464 0.00317 0.00071
O13 -0.00614 -0.00748 0.00071
O14 -0.00249 0.00729 0.02407
O15 0.00104 0.00054 0.00017
O16 0.00011 0.00128 0.00292
O17 0.00033 0.00043 0.00198
O18 -0.00089 0.00190 0.00341
O19 -0.00114 0.00148 -0.00138
O20 0.00076 -0.00316 0.00154
O21 -0.02392 0.00021 -0.00758
O22 0.00318 0.00367 0.00960
O23 -0.00210 0.00151 -0.00069
O24 0.00007 0.00739 -0.00189
O25 0.00194 -0.00269 0.00614
O26 0.00098 0.00189 0.00027
O27 -0.00333 -0.00271 0.00008
O28 0.00470 -0.00771 -0.02483
O29 0.00324 0.00106 0.00155
O30 -0.00654 0.01835 -0.02084
O31 0.02109 0.03006 -0.00254
O32 0.00168 0.00000 -0.00253
O33 -0.00602 0.00891 0.00362
O34 0.02906 -0.16710 0.05328
O35 0.01477 0.00652 0.01227
O36 -0.01831 -0.00358 -0.00525
O37 -0.00117 0.02371 0.00015
O38 0.00101 0.00696 -0.00169
O39 0.00318 -0.01104 -0.01151
O40 0.00172 0.00002 -0.00192
O41 -0.00392 -0.00762 0.00319
O42 0.00057 0.00028 0.00342

O34 moved by -0.00251 -0.01479 -0.00001
V1 -0.00448 -0.00618 -0.00302
V2 0.00464 -0.00335 0.00576
V3 -0.00141 0.01294 -0.00325
V4 0.00059 -0.00326 0.00222
V5 -0.01131 0.00410 0.01071
V6 0.01006 -0.04907 0.00542
V7 -0.00079 0.00659 0.00140
V8 -0.00239 0.01246 0.00275
V9 0.00408 -0.03660 0.00510
V10 0.01455 -0.00827 0.00019
V11 0.00679 0.02814 0.00289
V12 -0.00017 0.00276 -0.00281
Sn1 0.00073 -0.00187 -0.00592
Sn2 0.00020 -0.00109 -0.00030
Nb1 0.00217 -0.02963 0.01548
Nb2 -0.00409 0.01181 -0.01518
Nb3 0.00121 -0.01016 -0.01260
Nb4 -0.00567 -0.01000 -0.00181
O1 0.00327 -0.00227 0.00111
O2 -0.00023 0.00023 -0.00060
O3 0.00511 0.00158 0.00298
O4 -0.00003 -0.00173 0.00337
O5 -0.00057 -0.00021 0.00337
O6 -0.00146 0.00303 -0.00058
O7 -0.00300 0.00132 0.00101
O8 0.00313 0.00396 0.00089
O9 -0.00285 -0.00447 0.00005
O10 -0.00029 -0.01681 0.01729
O11 0.00065 0.00165 -0.00004
O12 -0.00068 -0.00273 -0.00122
O13 0.00087 0.00827 0.00158
O14 0.00208 -0.00358 -0.02341
O15 0.00418 -0.00144 0.00023
O16 -0.00014 -0.00285 -0.00303
O17 0.00233 -0.00070 -0.00035
O18 0.00089 -0.00337 -0.00421
O19 0.00141 -0.00288 -0.00081
O20 0.00062 0.00299 -0.00142
O21 0.01036 0.00394 0.00832
O22 0.00159 -0.00729 -0.01227
O23 -0.00221 -0.00187 -0.00006
O24 -0.00191 -0.00445 0.00149
O25 0.00101 0.00303 -0.00198
O26 0.00103 -0.00416 -0.00086
O27 -0.00085 0.00259 0.00203
O28 -0.00336 0.01061 0.02575
O29 0.00002 -0.00277 -0.00021
O30 0.00511 -0.02148 0.01802
O31 -0.01275 -0.02692 0.00449
O32 0.00046 -0.00212 0.00107
O33 0.00467 -0.01021 -0.00546
O34 -0.02852 0.16180 -0.04808
O35 -0.02001 -0.00389 -0.01134
O36 0.02085 0.00734 0.00538
O37 -0.00306 -0.01948 -0.00184
O38 -0.00018 -0.00162 0.00120
O39 -0.00268 0.00997 0.01448
O40 0.00036 -0.00143 0.00061
O41 0.00140 0.00609 -0.00368
O42 -0.00137 0.00302 -0.00034

O34 moved by 0.00291 0.00334 0.01433
V1 -0.00107 -0.00161 -0.01150
V2 0.00478 -0.00102 -0.02689
V3 -0.00517 0.02586 -0.01161
V4 -0.00484 -0.00604 -0.00002
V5 0.00257 -0.00759 0.00536
V6 0.03149 -0.01605 0.07832
V7 -0.00058 0.00962 -0.00170
V8 0.00014 0.00104 0.01302
V9 -0.01242 0.02274 0.03826
V10 -0.01067 -0.00773 0.00729
V11 -0.00363 0.00072 0.01086
V12 0.00134 0.00021 -0.00507
Sn1 -0.00179 0.00105 -0.02007
Sn2 -0.00241 0.00733 0.00906
Nb1 0.00684 -0.02467 -0.02392
Nb2 -0.00249 0.01326 -0.01948
Nb3 0.00461 -0.01619 -0.03634
Nb4 -0.01094 -0.00448 0.00834
O1 0.00073 -0.00138 0.00193
O2 0.00019 -0.00166 0.00612
O3 0.00618 -0.00122 0.00518
O4 -0.00066 -0.00172 0.00936
O5 -0.00077 -0.00154 0.00533
O6 -0.00231 0.00081 0.01106
O7 -0.00972 0.00196 0.00455
O8 -0.00046 0.00111 0.00414
O9 -0.00323 -0.00619 0.00377
O10 -0.01423 -0.04224 0.00959
O11 -0.00121 0.00252 0.00921
O12 -0.00084 -0.00118 -0.00061
O13 -0.01771 -0.00118 0.00142
O14 -0.00532 0.01287 0.05170
O15 0.00684 -0.00280 0.00079
O16 -0.00026 -0.00051 -0.01000
O17 0.00042 0.00089 0.00012
O18 0.00090 -0.00375 -0.00814
O19 0.00347 -0.00429 0.00295
O20 0.00239 -0.00053 0.01028
O21 0.04563 -0.00884 0.01808
O22 0.00072 0.01541 0.01124
O23 -0.00198 -0.00576 0.00192
O24 0.00097 0.00750 -0.00430
O25 0.00240 0.00557 -0.00584
O26 -0.00019 -0.00218 -0.00211
O27 0.00569 0.00429 0.00702
O28 -0.00658 0.01895 0.05143
O29 0.00265 -0.00182 -0.00118
O30 0.00631 -0.01929 0.01005
O31 -0.00266 -0.00428 -0.00263
O32 0.00076 -0.00034 0.00127
O33 0.00032 -0.00155 -0.01493
O34 -0.04645 0.02671 -0.25755
O35 0.02709 0.01210 0.01270
O36 0.02439 0.00015 0.00368
O37 -0.00075 0.01931 -0.01054
O38 0.00101 0.00226 0.00303
O39 0.00136 -0.01482 0.04763
O40 0.00105 -0.00367 0.00254
O41 -0.02605 0.00604 0.01491
O42 0.00411 -0.00209 -0.01913

O34 moved by -0.00291 -0.00334 -0.01433
V1 -0.00598 -0.00470 0.00902
V2 0.00266 -0.00472 0.02666
V3 0.00199 -0.02462 0.01645
V4 0.00333 0.00063 -0.00225
V5 -0.01706 0.01331 -0.00057
V6 -0.01863 0.00538 -0.06531
V7 -0.00061 -0.00242 0.00319
V8 0.00005 -0.00148 -0.00892
V9 0.00609 -0.02108 -0.04147
V10 0.02139 0.00324 -0.00776
V11 0.00106 0.00824 -0.01116
V12 -0.00067 -0.00179 0.00757
Sn1 0.00301 -0.00123 0.01971
Sn2 0.00368 -0.00633 -0.00881
Nb1 -0.00478 0.01053 0.01691
Nb2 -0.00364 -0.00166 0.02030
Nb3 -0.00567 0.00493 0.02980
Nb4 0.01459 -0.00084 -0.01238
O1 0.00124 -0.00147 -0.00150
O2 -0.00070 0.00239 -0.01058
O3 0.00150 0.00249 -0.00356
O4 0.00210 -0.00158 -0.01211
O5 -0.00144 0.00183 -0.00480
O6 0.00106 -0.00106 -0.01407
O7 0.00371 0.00063 -0.00213
O8 0.00638 0.00364 -0.00383
O9 0.00017 0.01018 -0.00991
O10 0.01417 0.04901 -0.00974
O11 0.00326 -0.00329 -0.00464
O12 0.00471 0.00152 0.00007
O13 0.01253 0.00212 0.00093
O14 0.00487 -0.00903 -0.05124
O15 -0.00155 0.00185 -0.00039
O16 0.00019 -0.00107 0.00956
O17 0.00224 -0.00116 0.00146
O18 -0.00085 0.00218 0.00714
O19 -0.00315 0.00282 -0.00510
O20 -0.00100 0.00044 -0.01010
O21 -0.05727 0.01249 -0.01704
O22 0.00403 -0.01870 -0.01388
O23 -0.00231 0.00526 -0.00263
O24 -0.00283 -0.00469 0.00393
O25 0.00055 -0.00506 0.00977
O26 0.00217 -0.00013 0.00151
O27 -0.00982 -0.00437 -0.00486
O28 0.00781 -0.01564 -0.04944
O29 0.00066 0.00005 0.00251
O30 -0.00758 0.01564 -0.01223
O31 0.01025 0.00623 0.00479
O32 0.00136 -0.00175 -0.00257
O33 -0.00143 -0.00011 0.01282
O34 0.04333 -0.02418 0.25317
O35 -0.03245 -0.00965 -0.01182
O36 -0.02136 0.00375 -0.00333
O37 -0.00364 -0.01493 0.00904
O38 -0.00020 0.00293 -0.00342
O39 -0.00092 0.01465 -0.04572
O40 0.00106 0.00231 -0.00379
O41 0.02303 -0.00727 -0.01513
O42 -0.00473 0.00536 0.02182

O35 moved by 0.01500 -0.00003 -0.00001
V1 -0.01343 0.01302 -0.01000
V2 -0.00158 -0.00524 0.02861
V3 -0.00048 0.00091 -0.00076
V4 -0.00389 -0.00117 -0.00175
V5 -0.00452 0.00422 0.00266
V6 0.00419 -0.00014 -0.01441
V7 -0.00284 0.00052 0.00519
V8 0.00474 -0.03622 0.02859
V9 0.01592 -0.01406 -0.01018
V10 0.31850 -0.05799 -0.01202
V11 0.01106 0.02915 -0.00635
V12 -0.00493 0.00440 0.00528
Sn1 0.00208 -0.00301 0.01221
Sn2 -0.00476 -0.00271 -0.00212
Nb1 -0.03935 -0.04865 -0.01137
Nb2 -0.00155 0.00281 -0.00393
Nb3 0.00986 -0.01641 -0.01776
Nb4 -0.00501 0.01008 0.02209
O1 0.00487 -0.00120 0.00124
O2 0.00058 -0.00129 -0.00260
O3 -0.00082 -0.00153 0.00042
O4 0.00053 -0.00147 -0.00053
O5 0.00161 -0.00139 -0.00135
O6 0.01306 -0.01963 0.05441
O7 0.00519 0.00151 -0.00096
O8 0.01205 0.00488 -0.00024
O9 -0.00395 0.00366 -0.00063
O10 -0.00116 0.00186 0.00147
O11 0.00088 -0.00029 0.00565
O12 -0.00014 -0.00033 -0.00046
O13 0.08860 0.01761 0.00333
O14 0.02774 -0.00612 -0.04217
O15 0.00513 -0.00063 0.00017
O16 0.00139 -0.00361 0.00662
O17 0.00349 0.00152 0.00053
O18 0.00040 -0.00082 -0.00703
O19 0.00058 -0.00086 -0.00112
O20 0.00164 0.00006 -0.00728
O21 0.00107 0.00119 0.00075
O22 0.00020 -0.00095 -0.00023
O23 -0.00092 0.00393 -0.00388
O24 0.03946 0.07342 -0.02517
O25 0.00382 -0.00207 0.00277
O26 0.00965 0.00261 -0.00030
O27 -0.00850 0.00015 -0.00370
O28 -0.00034 0.00371 0.00706
O29 -0.01004 0.00262 -0.00067
O30 -0.00405 0.00391 -0.00038
O31 0.00571 -0.00007 0.00126
O32 0.00345 -0.00541 -0.00473
O33 -0.00577 0.00641 -0.00122
O34 0.00430 0.01590 0.02733
O35 -0.51028 0.05037 0.01325
O36 -0.00297 -0.01028 -0.00287
O37 0.01735 -0.04127 0.02497
O38 0.00049 0.00045 -0.00256
O39 0.00819 0.03969 -0.00547
O40 0.00013 0.00065 -0.00184
O41 -0.00683 -0.00328 -0.00121
O42 0.01015 -0.01311 -0.04667

O35 moved by -0.01500 0.00003 0.00001
V1 0.00620 -0.01916 0.00749
V2 0.00908 -0.00056 -0.02776
V3 -0.00266 -0.00022 0.00577
V4 0.00236 -0.00421 -0.00068
V5 -0.00994 0.00147 0.00183
V6 0.00750 -0.00711 0.01682
V7 0.00158 0.00652 -0.00376
V8 -0.00460 0.03565 -0.02463
V9 -0.02106 0.01386 0.00865
V10 -0.34659 0.06269 0.01463
V11 -0.01277 -0.01988 0.00587
V12 0.00560 -0.00594 -0.00268
Sn1 -0.00072 0.00292 -0.01240
Sn2 0.00572 0.00351 0.00240
Nb1 0.04613 0.03764 0.00749
Nb2 -0.00474 0.00848 0.00513
Nb3 -0.01118 0.00528 0.01102
Nb4 0.00911 -0.01493 -0.02597
O1 -0.00278 -0.00167 -0.00084
O2 -0.00108 0.00200 -0.00193
O3 0.00848 0.00277 0.00117
O4 0.00094 -0.00181 -0.00235
O5 -0.00379 0.00170 0.00173
O6 -0.01370 0.01924 -0.05770
O7 -0.01089 0.00106 0.00326
O8 -0.00604 -0.00005 0.00052
O9 0.00109 0.00073 -0.00533
O10 0.00153 0.00595 -0.00150
O11 0.00121 -0.00054 -0.00104
O12 0.00410 0.00077 -0.00004
O13 -0.09292 -0.01570 -0.00085
O14 -0.02718 0.00950 0.04079
O15 0.00012 -0.00029 0.00024
O16 -0.00146 0.00200 -0.00672
O17 -0.00080 -0.00177 0.00110
O18 -0.00038 -0.00065 0.00625
O19 -0.00031 -0.00054 -0.00103
O20 -0.00026 -0.00016 0.00726
O21 -0.01426 0.00276 0.00013
O22 0.00445 -0.00267 -0.00256
O23 -0.00336 -0.00427 0.00309
O24 -0.04173 -0.07183 0.02502
O25 -0.00080 0.00243 0.00134
O26 -0.00767 -0.00501 -0.00033
O27 0.00417 -0.00025 0.00591
O28 0.00161 -0.00055 -0.00587
O29 0.01294 -0.00396 0.00186
O30 0.00267 -0.00732 -0.00226
O31 0.00211 0.00247 0.00079
O32 -0.00135 0.00332 0.00332
O33 0.00455 -0.00792 -0.00076
O34 -0.00545 -0.01763 -0.02512
O35 0.53463 -0.05653 -0.01548
O36 0.00597 0.01372 0.00296
O37 -0.02126 0.04387 -0.02537
O38 0.00028 0.00464 0.00208
O39 -0.00805 -0.03968 0.00819
O40 0.00193 -0.00203 0.00055
O41 0.00402 0.00180 0.00086
O42 -0.01031 0.01611 0.04936

O35 moved by 0.00251 0.01479 0.00001
V1 -0.00413 -0.00319 -0.00088
V2 0.00394 -0.00211 0.00243
V3 -0.00165 0.00116 0.00244
V4 -0.00085 -0.00368 -0.00096
V5 -0.00685 0.00254 0.00222
V6 0.00567 -0.00088 -0.00428
V7 -0.00076 0.00309 0.00181
V8 -0.00152 -0.01033 0.00776
V9 -0.00328 -0.00908 -0.00709
V10 -0.02423 0.05224 0.00136
V11 0.00113 0.00263 0.00038
V12 0.00010 -0.00316 -0.00058
Sn1 0.00104 -0.00099 0.00542
Sn2 0.00290 -0.00054 -0.00072
Nb1 0.02115 0.00337 -0.00201
Nb2 -0.00403 0.00101 0.00097
Nb3 -0.00035 -0.00364 -0.00715
Nb4 0.00127 -0.00074 0.00008
O1 0.00152 -0.00119 0.00036
O2 -0.00036 0.00059 -0.00249
O3 0.00328 0.00171 0.00048
O4 0.00073 -0.00143 -0.00115
O5 -0.00111 0.00124 -0.00074
O6 -0.00700 -0.00366 -0.00057
O7 -0.00240 0.00108 0.00087
O8 0.00382 0.00237 -0.00048
O9 0.00102 0.00578 0.00164
O10 -0.00040 0.00198 0.00040
O11 0.00126 -0.00075 0.00259
O12 0.00175 0.00028 -0.00037
O13 0.01457 0.00203 0.00104
O14 0.00028 -0.00177 -0.00599
O15 0.00286 -0.00052 0.00011
O16 -0.00025 -0.00051 -0.00131
O17 0.00145 0.00030 0.00073
O18 -0.00007 -0.00075 -0.00175
O19 0.00014 -0.00058 -0.00135
O20 0.00074 0.00003 -0.00065
O21 -0.00503 0.00161 0.00063
O22 0.00226 -0.00132 -0.00103
O23 -0.00193 0.00013 -0.00078
O24 0.02623 0.00382 -0.00609
O25 0.00149 0.00010 0.00288
O26 0.00244 0.00154 0.00003
O27 -0.00331 -0.00109 0.00032
O28 0.00040 0.00207 0.00240
O29 -0.00040 0.00595 -0.00295
O30 -0.00140 0.00115 -0.00283
O31 0.00662 0.00456 0.00217
O32 -0.00023 0.00110 0.00104
O33 -0.00172 0.00297 -0.00047
O34 0.00535 0.00630 0.01472
O35 -0.03931 -0.10239 0.00185
O36 -0.00704 0.01597 0.00394
O37 -0.00773 -0.00195 -0.00097
O38 0.00021 0.00179 0.00007
O39 0.01414 0.02586 -0.00432
O40 0.00169 0.00105 -0.00095
O41 -0.00197 -0.00071 0.00005
O42 -0.00218 -0.00240 -0.00236

O35 moved by -0.00251 -0.01479 -0.00001
V1 -0.00293 -0.00300 -0.00153
V2 0.00352 -0.00371 -0.00255
V3 -0.00152 -0.00041 0.00264
V4 -0.00066 -0.00170 -0.00145
V5 -0.00761 0.00313 0.00228
V6 0.00596 -0.00641 0.00673
V7 -0.00046 0.00399 -0.00035
V8 0.00183 0.00956 -0.00365
V9 -0.00229 0.00871 0.00547
V10 0.03864 -0.05763 -0.00195
V11 -0.00375 0.00604 -0.00082
V12 0.00055 0.00155 0.00328
Sn1 0.00021 0.00086 -0.00562
Sn2 -0.00170 0.00160 0.00103
Nb1 -0.02082 -0.01589 -0.00250
Nb2 -0.00209 0.01049 0.00023
Nb3 -0.00074 -0.00756 0.00090
Nb4 0.00297 -0.00426 -0.00425
O1 0.00045 -0.00164 0.00004
O2 -0.00015 0.00013 -0.00204
O3 0.00439 -0.00049 0.00109
O4 0.00075 -0.00188 -0.00178
O5 -0.00110 -0.00096 0.00116
O6 0.00579 0.00322 -0.00236
O7 -0.00358 0.00151 0.00153
O8 0.00209 0.00237 0.00077
O9 -0.00410 -0.00168 -0.00795
O10 0.00080 0.00583 -0.00044
O11 0.00081 -0.00007 0.00202
O12 0.00220 0.00015 -0.00014
O13 -0.01975 -0.00147 0.00111
O14 -0.00070 0.00560 0.00668
O15 0.00239 -0.00040 0.00029
O16 0.00020 -0.00104 0.00109
O17 0.00121 -0.00055 0.00089
O18 0.00009 -0.00074 0.00089
O19 0.00014 -0.00083 -0.00082
O20 0.00064 -0.00018 0.00078
O21 -0.00821 0.00233 0.00024
O22 0.00241 -0.00229 -0.00177
O23 -0.00238 -0.00054 0.00003
O24 -0.02858 -0.00080 0.00573
O25 0.00147 0.00028 0.00121
O26 -0.00044 -0.00380 -0.00063
O27 -0.00087 0.00099 0.00181
O28 0.00087 0.00109 -0.00124
O29 0.00363 -0.00791 0.00445
O30 0.00003 -0.00451 0.00025
O31 0.00129 -0.00208 -0.00008
O32 0.00241 -0.00328 -0.00248
O33 0.00047 -0.00441 -0.00150
O34 -0.00610 -0.00807 -0.01251
O35 0.03078 0.10570 -0.00078
O36 0.00948 -0.01159 -0.00360
O37 0.00342 0.00648 -0.00060
O38 0.00062 0.00351 -0.00053
O39 -0.01317 -0.02575 0.00699
O40 0.00039 -0.00245 -0.00034
O41 -0.00078 -0.00070 -0.00038
O42 0.00152 0.00557 0.00500

O35 moved by 0.00291 0.00334 0.01433
V1 -0.00664 0.00497 -0.00742
V2 0.00422 -0.00382 0.00052
V3 -0.00168 0.00169 -0.00082
V4 -0.00123 -0.00299 -0.00319
V5 -0.00693 0.00163 0.00043
V6 0.00547 -0.00100 -0.00916
V7 -0.00047 0.00519 -0.00081
V8 0.00113 -0.00651 0.00887
V9 -0.00143 -0.00583 0.00322
V10 0.02155 0.00388 0.02670
V11 0.00214 0.00971 0.00038
V12 -0.00015 -0.00104 0.00092
Sn1 0.00154 0.00173 0.00044
Sn2 0.00103 -0.00002 0.00260
Nb1 0.00980 -0.00917 0.01603
Nb2 -0.00440 0.00121 0.00056
Nb3 -0.00016 -0.00899 -0.01662
Nb4 0.00326 -0.00539 -0.00912
O1 0.00227 -0.00140 0.00047
O2 0.00048 -0.00132 0.00055
O3 0.00250 -0.00026 0.00108
O4 0.00054 -0.00093 0.00065
O5 -0.00067 -0.00038 -0.00104
O6 0.02207 -0.01415 0.02137
O7 -0.00127 0.00142 0.00152
O8 0.00603 0.00240 0.00085
O9 0.00157 0.00841 0.00273
O10 -0.00031 0.00123 0.00143
O11 0.00115 -0.00075 0.00506
O12 0.00180 0.00020 0.00003
O13 0.01644 0.00273 0.00269
O14 -0.00493 -0.00144 -0.00904
O15 0.00310 -0.00062 0.00045
O16 0.00022 -0.00133 0.00158
O17 0.00189 0.00034 0.00111
O18 0.00003 -0.00100 -0.00222
O19 0.00035 -0.00121 0.00039
O20 0.00023 0.00025 0.00197
O21 -0.00669 0.00176 0.00127
O22 0.00197 -0.00102 -0.00036
O23 -0.00272 -0.00270 0.00088
O24 0.01016 0.01268 -0.00851
O25 0.00133 0.00153 0.00260
O26 0.00252 -0.00043 -0.00064
O27 -0.00381 -0.00040 0.00353
O28 -0.00018 0.00363 0.00751
O29 0.00006 -0.00227 0.00060
O30 -0.00163 0.00091 -0.00426
O31 0.00432 0.00078 0.00010
O32 0.00069 -0.00062 -0.00147
O33 -0.00146 0.00071 -0.00127
O34 0.00756 0.01399 0.01698
O35 -0.07953 -0.01476 -0.07417
O36 -0.00240 0.00684 -0.00136
O37 0.00782 -0.00998 0.00329
O38 0.00028 0.00232 -0.00014
O39 -0.00043 0.00057 -0.00493
O40 0.00090 -0.00021 -0.00060
O41 0.00023 0.00126 0.00081
O42 -0.01955 0.00801 0.01493

O35 moved by -0.00291 -0.00334 -0.01433
V1 -0.00040 -0.01128 0.00507
V2 0.00322 -0.00196 -0.00059
V3 -0.00148 -0.00091 0.00591
V4 -0.00029 -0.00241 0.00081
V5 -0.00753 0.00400 0.00412
V6 0.00616 -0.00626 0.01160
V7 -0.00074 0.00191 0.00231
V8 -0.00086 0.00567 -0.00467
V9 -0.00414 0.00542 -0.00468
V10 -0.00718 -0.00877 -0.02676
V11 -0.00473 -0.00098 -0.00084
V12 0.00083 -0.00054 0.00172
Sn1 -0.00031 -0.00191 -0.00072
Sn2 0.00015 0.00108 -0.00227
Nb1 -0.00998 -0.00291 -0.02110
Nb2 -0.00172 0.01033 0.00058
Nb3 -0.00089 -0.00216 0.01041
Nb4 0.00101 0.00032 0.00489
O1 -0.00031 -0.00144 -0.00006
O2 -0.00101 0.00206 -0.00511
O3 0.00520 0.00150 0.00049
O4 0.00094 -0.00238 -0.00359
O5 -0.00155 0.00066 0.00150
O6 -0.02381 0.01419 -0.02470
O7 -0.00471 0.00116 0.00088
O8 -0.00017 0.00235 -0.00056
O9 -0.00470 -0.00446 -0.00909
O10 0.00070 0.00656 -0.00147
O11 0.00093 -0.00007 -0.00047
O12 0.00215 0.00023 -0.00054
O13 -0.02145 -0.00225 -0.00057
O14 0.00467 0.00529 0.00974
O15 0.00214 -0.00030 -0.00006
O16 -0.00027 -0.00023 -0.00184
O17 0.00077 -0.00060 0.00051
O18 -0.00001 -0.00052 0.00132
O19 -0.00007 -0.00019 -0.00257
O20 0.00115 -0.00039 -0.00186
O21 -0.00655 0.00218 -0.00040
O22 0.00271 -0.00257 -0.00245
O23 -0.00159 0.00226 -0.00162
O24 -0.01188 -0.00948 0.00807
O25 0.00163 -0.00112 0.00145
O26 -0.00051 -0.00183 0.00003
O27 -0.00033 0.00033 -0.00154
O28 0.00144 -0.00048 -0.00635
O29 0.00323 0.00056 0.00073
O30 0.00027 -0.00429 0.00173
O31 0.00356 0.00167 0.00196
O32 0.00145 -0.00150 0.00007
O33 0.00021 -0.00213 -0.00074
O34 -0.00817 -0.01538 -0.01464
O35 0.07162 0.01771 0.07528
O36 0.00511 -0.00297 0.00152
O37 -0.01194 0.01428 -0.00491
O38 0.00054 0.00294 -0.00030
O39 0.00086 -0.00145 0.00793
O40 0.00119 -0.00120 -0.00067
O41 -0.00294 -0.00265 -0.00114
O42 0.01835 -0.00469 -0.01183

O36 moved by 0.01500 -0.00003 -0.00001
V1 -0.00274 -0.00523 -0.01259
V2 0.00295 -0.00271 0.00168
V3 -0.00304 0.00293 -0.00002
V4 -0.00606 0.00740 0.00426
V5 -0.00598 0.00570 -0.00588
V6 0.00346 0.00148 -0.01926
V7 -0.00208 0.00206 -0.00087
V8 0.02166 -0.01879 0.01048
V9 0.13317 0.04713 0.02334
V10 0.01737 -0.04739 -0.00077
V11 -0.01069 -0.01141 -0.00195
V12 -0.00337 0.01125 -0.00113
Sn1 0.00051 -0.00220 0.01258
Sn2 0.05715 -0.01500 -0.00528
Nb1 -0.02721 0.00909 -0.00381
Nb2 0.00283 0.00236 0.01686
Nb3 0.00349 -0.01011 -0.00802
Nb4 0.00243 -0.00769 0.01340
O1 -0.00568 -0.00127 -0.00003
O2 -0.00034 -0.00055 0.00001
O3 -0.00140 -0.00159 0.00067
O4 0.00111 -0.00220 -0.00248
O5 0.01445 -0.01359 0.02153
O6 -0.00104 0.00662 0.01090
O7 -0.00363 0.00167 0.00154
O8 0.00748 0.00275 -0.00016
O9 -0.00107 0.00625 -0.00419
O10 -0.00085 -0.00011 0.00169
O11 -0.00003 0.00037 0.00527
O12 0.00150 0.00061 0.00055
O13 0.05374 0.03313 0.00441
O14 0.00122 0.00085 -0.00019
O15 0.00489 -0.00079 0.00054
O16 0.00196 -0.00168 0.00436
O17 -0.00154 -0.00125 0.00111
O18 -0.00186 0.00149 0.00054
O19 0.00206 -0.00275 -0.00194
O20 0.00121 0.00024 -0.00357
O21 0.00228 0.00121 0.00217
O22 0.00421 -0.00166 0.00012
O23 -0.00105 0.00407 -0.00281
O24 0.00317 0.01778 -0.00610
O25 0.01255 -0.00437 -0.02480
O26 -0.00218 -0.01771 -0.00631
O27 -0.00259 -0.00177 -0.00025
O28 -0.00024 0.00345 0.00577
O29 0.00151 0.00175 0.00046
O30 -0.00616 0.02521 -0.02251
O31 0.04449 0.02096 0.00494
O32 0.00251 -0.00227 -0.00492
O33 -0.00899 0.02186 0.01544
O34 0.02239 -0.02496 0.02613
O35 -0.00707 -0.00618 -0.00065
O36 -0.35630 -0.02904 -0.00735
O37 0.00097 0.00509 -0.00256
O38 0.00034 0.00183 0.00086
O39 0.03455 -0.02214 -0.02281
O40 0.00574 0.00064 -0.00120
O41 -0.00724 -0.00220 0.00010
O42 0.00106 0.01144 -0.01733

O36 moved by -0.01500 0.00003 0.00001
V1 -0.00443 -0.00104 0.01014
V2 0.00451 -0.00310 -0.00178
V3 -0.00013 -0.00215 0.00508
V4 0.00452 -0.01274 -0.00663
V5 -0.00846 0.00000 0.01035
V6 0.00820 -0.00872 0.02145
V7 0.00084 0.00500 0.00236
V8 -0.02113 0.01795 -0.00622
V9 -0.12479 -0.04013 -0.02143
V10 -0.00771 0.04202 0.00040
V11 0.00793 0.01992 0.00146
V12 0.00404 -0.01289 0.00380
Sn1 0.00083 0.00201 -0.01271
Sn2 -0.06772 0.02102 0.00735
Nb1 0.02791 -0.02060 -0.00078
Nb2 -0.00891 0.00920 -0.01561
Nb3 -0.00457 -0.00108 0.00173
Nb4 0.00173 0.00263 -0.01740
O1 0.00764 -0.00158 0.00043
O2 -0.00017 0.00128 -0.00456
O3 0.00904 0.00277 0.00102
O4 0.00036 -0.00112 -0.00046
O5 -0.01677 0.01402 -0.02143
O6 -0.00008 -0.00686 -0.01389
O7 -0.00234 0.00092 0.00087
O8 -0.00153 0.00200 0.00043
O9 -0.00197 -0.00211 -0.00202
O10 0.00124 0.00785 -0.00169
O11 0.00211 -0.00119 -0.00066
O12 0.00244 -0.00018 -0.00106
O13 -0.05978 -0.03321 -0.00223
O14 -0.00163 0.00293 0.00084
O15 0.00038 -0.00013 -0.00014
O16 -0.00198 0.00012 -0.00458
O17 0.00419 0.00101 0.00052
O18 0.00187 -0.00298 -0.00145
O19 -0.00178 0.00135 -0.00022
O20 0.00018 -0.00039 0.00369
O21 -0.01542 0.00273 -0.00127
O22 0.00048 -0.00194 -0.00291
O23 -0.00325 -0.00446 0.00204
O24 -0.00491 -0.01452 0.00553
O25 -0.00949 0.00476 0.02909
O26 0.00428 0.01539 0.00567
O27 -0.00160 0.00165 0.00237
O28 0.00150 -0.00027 -0.00455
O29 0.00172 -0.00346 0.00089
O30 0.00447 -0.02838 0.01968
O31 -0.03556 -0.01814 -0.00280
O32 -0.00038 0.00017 0.00352
O33 0.00739 -0.02313 -0.01722
O34 -0.02296 0.02244 -0.02363
O35 0.00185 0.00912 0.00185
O36 0.35658 0.02179 0.00282
O37 -0.00528 -0.00067 0.00097
O38 0.00049 0.00348 -0.00133
O39 -0.03327 0.02091 0.02495
O40 -0.00366 -0.00203 -0.00010
O41 0.00444 0.00079 -0.00046
O42 -0.00154 -0.00797 0.01989

O36 moved by 0.00251 0.01479 0.00001
V1 -0.00592 0.00463 -0.00534
V2 0.00238 -0.00443 -0.00115
V3 -0.00252 -0.00076 0.00288
V4 -0.00215 0.00070 -0.00174
V5 -0.00759 0.00686 -0.00564
V6 0.00602 -0.00273 -0.00223
V7 -0.00281 -0.00076 -0.00043
V8 0.00459 -0.03266 0.00783
V9 0.07188 0.05479 0.01533
V10 -0.02166 -0.05962 0.00553
V11 -0.00446 -0.00823 -0.00162
V12 0.00083 -0.00186 0.00445
Sn1 0.00138 0.00245 0.00313
Sn2 -0.03946 0.03597 0.00677
Nb1 -0.00317 -0.00295 -0.00287
Nb2 0.00049 -0.00123 0.01958
Nb3 0.00212 -0.01137 -0.00808
Nb4 -0.00128 0.00545 0.01744
O1 -0.00314 -0.00019 -0.00045
O2 -0.00002 -0.00034 -0.00294
O3 0.00185 -0.00295 -0.00064
O4 0.00114 -0.00207 -0.00383
O5 -0.00126 -0.00314 -0.00140
O6 0.00340 0.00591 0.01851
O7 -0.00239 0.00179 0.00182
O8 0.00467 0.00136 0.00007
O9 -0.00041 0.00971 -0.00498
O10 -0.00003 0.00502 -0.00045
O11 0.00083 -0.00121 0.00455
O12 0.00216 0.00081 0.00053
O13 0.02993 0.01185 0.00162
O14 -0.00044 0.00221 0.00349
O15 0.00402 -0.00036 0.00055
O16 0.00053 -0.00067 0.00250
O17 0.00021 -0.00011 0.00182
O18 -0.00089 0.00325 0.00344
O19 0.00068 -0.00128 -0.00122
O20 0.00170 -0.00177 -0.00134
O21 -0.00316 0.00152 0.00044
O22 0.00340 -0.00278 -0.00040
O23 -0.00071 0.00637 -0.00388
O24 0.01056 0.03646 -0.01470
O25 0.00366 -0.00531 0.00077
O26 0.00206 0.01004 0.00175
O27 -0.00248 -0.00060 0.00139
O28 0.00033 0.00221 0.00236
O29 0.00289 0.00175 0.00026
O30 0.00816 0.03350 -0.02484
O31 0.01995 0.01187 0.00340
O32 0.00139 -0.00078 -0.00241
O33 -0.00018 0.02202 0.01832
O34 -0.00043 -0.00975 0.00510
O35 -0.01480 0.01568 0.00409
O36 -0.08567 -0.15174 -0.01455
O37 -0.00043 0.01035 -0.00448
O38 0.00094 0.00552 -0.00126
O39 0.00564 -0.01287 -0.00566
O40 0.00237 -0.00077 -0.00191
O41 -0.00589 -0.00409 -0.00099
O42 0.01115 0.01938 -0.03833

O36 moved by -0.00251 -0.01479 -0.00001
V1 -0.00110 -0.01106 0.00292
V2 0.00511 -0.00136 0.00099
V3 -0.00065 0.00152 0.00222
V4 0.00062 -0.00600 -0.00056
V5 -0.00688 -0.00117 0.01021
V6 0.00560 -0.00463 0.00482
V7 0.00163 0.00793 0.00185
V8 -0.00428 0.03235 -0.00384
V9 -0.07260 -0.05498 -0.01591
V10 0.03236 0.05385 -0.00662
V11 0.00177 0.01705 0.00118
V12 -0.00014 0.00037 -0.00185
Sn1 -0.00015 -0.00265 -0.00343
Sn2 0.03998 -0.03560 -0.00646
Nb1 0.00350 -0.00911 -0.00174
Nb2 -0.00653 0.01284 -0.01825
Nb3 -0.00327 0.00026 0.00203
Nb4 0.00557 -0.01078 -0.02185
O1 0.00502 -0.00265 0.00085
O2 -0.00049 0.00107 -0.00157
O3 0.00582 0.00417 0.00228
O4 0.00034 -0.00125 0.00090
O5 -0.00085 0.00336 0.00199
O6 -0.00473 -0.00618 -0.02205
O7 -0.00364 0.00079 0.00058
O8 0.00121 0.00337 0.00021
O9 -0.00262 -0.00556 -0.00129
O10 0.00045 0.00280 0.00042
O11 0.00122 0.00042 0.00001
O12 0.00182 -0.00038 -0.00103
O13 -0.03530 -0.01101 0.00060
O14 0.00003 0.00165 -0.00275
O15 0.00120 -0.00056 -0.00016
O16 -0.00058 -0.00089 -0.00275
O17 0.00243 -0.00020 -0.00023
O18 0.00090 -0.00478 -0.00429
O19 -0.00040 -0.00015 -0.00096
O20 -0.00034 0.00167 0.00150
O21 -0.01015 0.00243 0.00043
O22 0.00132 -0.00083 -0.00245
O23 -0.00362 -0.00689 0.00320
O24 -0.01273 -0.03439 0.01467
O25 -0.00058 0.00573 0.00297
O26 -0.00029 -0.01242 -0.00236
O27 -0.00165 0.00052 0.00074
O28 0.00094 0.00091 -0.00129
O29 0.00047 -0.00352 0.00110
O30 -0.00910 -0.03607 0.02182
O31 -0.01219 -0.00940 -0.00133
O32 0.00075 -0.00135 0.00100
O33 -0.00090 -0.02334 -0.01996
O34 -0.00060 0.00788 -0.00327
O35 0.01030 -0.01333 -0.00305
O36 0.08453 0.15805 0.01393
O37 -0.00390 -0.00586 0.00288
O38 -0.00013 -0.00027 0.00083
O39 -0.00532 0.01211 0.00856
O40 -0.00026 -0.00068 0.00064
O41 0.00321 0.00273 0.00065
O42 -0.01219 -0.01651 0.04227

O36 moved by 0.00291 0.00334 0.01433
V1 -0.00780 -0.00175 -0.01296
V2 0.00306 -0.00258 -0.00303
V3 -0.00270 0.00034 -0.00059
V4 -0.00070 -0.00431 -0.00550
V5 -0.00803 0.00378 -0.00739
V6 0.00514 0.00045 -0.00980
V7 -0.00127 0.00349 -0.00332
V8 0.00780 -0.02075 0.01460
V9 0.05886 0.02959 0.03527
V10 -0.00687 -0.04006 0.01949
V11 -0.00467 -0.00513 0.00166
V12 -0.00155 0.00622 -0.00072
Sn1 0.00245 -0.00035 -0.00102
Sn2 -0.01970 0.01674 0.01660
Nb1 -0.00436 -0.00498 0.00451
Nb2 -0.00024 0.00820 0.00502
Nb3 0.00190 -0.00978 -0.01273
Nb4 0.00236 0.00214 -0.00212
O1 -0.00102 -0.00164 0.00047
O2 0.00045 -0.00131 0.00195
O3 0.00107 -0.00383 0.00677
O4 0.00053 -0.00130 0.00053
O5 0.00955 -0.00911 0.01034
O6 0.00418 0.01305 0.01727
O7 -0.00203 0.00170 0.00225
O8 0.00585 0.00282 0.00117
O9 -0.00172 0.00298 -0.00248
O10 -0.00040 0.00142 0.00113
O11 0.00067 -0.00033 0.00696
O12 0.00281 0.00130 0.00086
O13 0.01753 0.00970 -0.00263
O14 -0.00006 0.00179 0.00038
O15 0.00344 -0.00050 0.00066
O16 0.00014 0.00003 0.00083
O17 0.00115 0.00086 0.00219
O18 -0.00095 0.00091 0.00036
O19 0.00003 -0.00063 0.00127
O20 0.00116 -0.00128 0.00295
O21 -0.00457 0.00124 0.00155
O22 0.00297 -0.00188 0.00022
O23 -0.00222 -0.00095 0.00031
O24 0.00601 0.02157 -0.00897
O25 -0.00427 0.00089 0.00939
O26 0.00007 -0.00002 -0.00286
O27 -0.00264 0.00002 0.00176
O28 0.00014 0.00340 0.00691
O29 0.00261 0.00088 -0.00033
O30 -0.00351 0.00357 -0.01374
O31 0.01863 0.01006 0.00199
O32 0.00184 -0.00184 -0.00371
O33 0.00177 0.02729 0.01401
O34 0.01365 -0.01365 0.00882
O35 -0.00877 0.00759 -0.00063
O36 -0.07968 -0.04991 -0.09572
O37 -0.00061 0.00771 -0.00411
O38 0.00025 0.00148 0.00100
O39 -0.00454 -0.00383 -0.00605
O40 0.00262 -0.00085 -0.00021
O41 -0.00256 -0.00200 0.00131
O42 -0.00326 -0.00862 -0.00215

O36 moved by -0.00291 -0.00334 -0.01433
V1 0.00085 -0.00462 0.01067
V2 0.00444 -0.00323 0.00284
V3 -0.00049 0.00041 0.00570
V4 -0.00082 -0.00108 0.00311
V5 -0.00648 0.00187 0.01192
V6 0.00647 -0.00776 0.01227
V7 0.00005 0.00359 0.00479
V8 -0.00742 0.02013 -0.01041
V9 -0.06192 -0.02922 -0.03743
V10 0.01755 0.03539 -0.02012
V11 0.00196 0.01380 -0.00209
V12 0.00224 -0.00783 0.00338
Sn1 -0.00124 0.00019 0.00070
Sn2 0.02144 -0.01621 -0.01655
Nb1 0.00484 -0.00702 -0.00901
Nb2 -0.00592 0.00333 -0.00395
Nb3 -0.00306 -0.00129 0.00662
Nb4 0.00189 -0.00721 -0.00208
O1 0.00299 -0.00120 -0.00008
O2 -0.00098 0.00206 -0.00650
O3 0.00667 0.00518 -0.00536
O4 0.00095 -0.00202 -0.00348
O5 -0.01191 0.00953 -0.00996
O6 -0.00560 -0.01373 -0.02094
O7 -0.00401 0.00089 0.00015
O8 0.00000 0.00192 -0.00090
O9 -0.00131 0.00110 -0.00373
O10 0.00081 0.00638 -0.00115
O11 0.00140 -0.00051 -0.00238
O12 0.00118 -0.00084 -0.00137
O13 -0.02263 -0.00891 0.00492
O14 -0.00036 0.00207 0.00038
O15 0.00180 -0.00042 -0.00027
O16 -0.00019 -0.00157 -0.00109
O17 0.00151 -0.00113 -0.00061
O18 0.00097 -0.00242 -0.00126
O19 0.00024 -0.00078 -0.00344
O20 0.00021 0.00115 -0.00279
O21 -0.00866 0.00270 -0.00066
O22 0.00176 -0.00171 -0.00303
O23 -0.00208 0.00053 -0.00105
O24 -0.00795 -0.01885 0.00860
O25 0.00710 -0.00046 -0.00521
O26 0.00185 -0.00235 0.00222
O27 -0.00150 -0.00011 0.00038
O28 0.00113 -0.00027 -0.00581
O29 0.00072 -0.00262 0.00167
O30 0.00198 -0.00722 0.01125
O31 -0.01065 -0.00749 0.00017
O32 0.00030 -0.00027 0.00231
O33 -0.00276 -0.02818 -0.01570
O34 -0.01436 0.01158 -0.00685
O35 0.00386 -0.00485 0.00182
O36 0.07960 0.05392 0.09705
O37 -0.00371 -0.00317 0.00246
O38 0.00057 0.00381 -0.00145
O39 0.00485 0.00309 0.00907
O40 -0.00054 -0.00058 -0.00106
O41 -0.00018 0.00060 -0.00162
O42 0.00252 0.01191 0.00490

O37 moved by 0.01500 -0.00003 -0.00001
V1 -0.00460 -0.00452 -0.00097
V2 0.00436 -0.00157 0.00966
V3 -0.00211 0.00369 0.00707
V4 0.00184 -0.00748 0.00190
V5 -0.00814 0.00168 0.00354
V6 0.01134 -0.00314 -0.00044
V7 -0.00059 0.00468 0.00012
V8 -0.01672 0.00331 0.00042
V9 -0.01034 -0.00714 -0.00524
V10 -0.00996 -0.00588 -0.00048
V11 0.06634 0.06301 -0.01303
V12 0.00163 -0.00111 -0.00274
Sn1 0.00121 -0.00153 0.00313
Sn2 0.00638 -0.00426 -0.00154
Nb1 0.02022 -0.04673 0.02637
Nb2 -0.00381 0.00626 0.00007
Nb3 -0.00054 -0.00530 -0.00259
Nb4 0.00062 -0.00361 -0.00290
O1 0.00107 -0.00191 0.00015
O2 -0.00036 0.00082 -0.00244
O3 0.00364 0.00134 0.00054
O4 0.00090 -0.00253 -0.00314
O5 -0.00191 0.00152 0.00055
O6 0.00022 -0.00029 -0.00120
O7 -0.00171 0.00131 0.00030
O8 0.00424 0.00373 -0.00053
O9 -0.00148 0.00117 -0.00295
O10 -0.00024 -0.00063 -0.00348
O11 0.00098 0.00011 0.00141
O12 0.00248 0.00012 -0.00082
O13 0.00186 0.01054 -0.00188
O14 -0.00017 0.00144 -0.01614
O15 0.00163 -0.00086 -0.00013
O16 -0.00594 0.00094 -0.01333
O17 0.00061 -0.00027 0.00038
O18 0.00498 -0.00381 -0.00019
O19 -0.00004 -0.00027 -0.00259
O20 0.00024 0.00175 -0.00214
O21 -0.00861 0.00456 0.00297
O22 0.00316 -0.00098 -0.00201
O23 -0.00212 -0.00088 -0.00015
O24 0.01340 0.00455 -0.00223
O25 0.00064 0.00137 0.00222
O26 0.00318 -0.01404 -0.00040
O27 -0.00381 0.00020 -0.00003
O28 0.00057 0.00135 -0.00002
O29 0.03493 0.01481 -0.00105
O30 0.00057 -0.00104 0.00055
O31 0.00700 0.02286 0.00927
O32 -0.00119 0.00496 0.00844
O33 0.00185 0.00067 -0.00073
O34 -0.00152 0.00010 0.00235
O35 0.01683 -0.00746 0.00896
O36 0.00452 0.00317 0.00080
O37 -0.13482 -0.05251 -0.00400
O38 -0.00048 -0.00033 0.00041
O39 -0.00323 0.01230 -0.00095
O40 0.00162 0.00029 -0.00084
O41 -0.00124 0.00001 -0.00005
O42 0.00057 0.00150 0.00176

O37 moved by -0.01500 0.00003 0.00001
V1 -0.00240 -0.00176 -0.00140
V2 0.00312 -0.00422 -0.00999
V3 -0.00106 -0.00301 -0.00200
V4 -0.00335 0.00213 -0.00435
V5 -0.00634 0.00399 0.00092
V6 0.00031 -0.00414 0.00302
V7 -0.00062 0.00242 0.00126
V8 0.01720 -0.00390 0.00381
V9 0.00465 0.00689 0.00385
V10 0.02062 0.00142 0.00013
V11 -0.06862 -0.05651 0.01273
V12 -0.00092 -0.00055 0.00536
Sn1 0.00001 0.00139 -0.00350
Sn2 -0.00515 0.00527 0.00190
Nb1 -0.01933 0.03345 -0.03010
Nb2 -0.00233 0.00524 0.00117
Nb3 -0.00061 -0.00583 -0.00358
Nb4 0.00367 -0.00147 -0.00147
O1 0.00085 -0.00092 0.00025
O2 -0.00015 -0.00010 -0.00206
O3 0.00407 -0.00010 0.00104
O4 0.00057 -0.00076 0.00023
O5 -0.00033 -0.00122 -0.00015
O6 -0.00148 0.00002 -0.00199
O7 -0.00430 0.00128 0.00212
O8 0.00159 0.00098 0.00084
O9 -0.00154 0.00298 -0.00329
O10 0.00067 0.00847 0.00345
O11 0.00110 -0.00094 0.00320
O12 0.00149 0.00032 0.00033
O13 -0.00715 -0.00981 0.00402
O14 -0.00032 0.00247 0.01714
O15 0.00361 -0.00005 0.00054
O16 0.00596 -0.00241 0.01319
O17 0.00205 0.00000 0.00126
O18 -0.00484 0.00223 -0.00057
O19 0.00031 -0.00113 0.00044
O20 0.00114 -0.00192 0.00234
O21 -0.00471 -0.00061 -0.00208
O22 0.00152 -0.00264 -0.00079
O23 -0.00219 0.00044 -0.00057
O24 -0.01492 -0.00150 0.00165
O25 0.00231 -0.00098 0.00189
O26 -0.00125 0.01150 -0.00027
O27 -0.00032 -0.00029 0.00219
O28 0.00070 0.00179 0.00115
O29 -0.03291 -0.01727 0.00255
O30 -0.00193 -0.00237 -0.00320
O31 0.00074 -0.02051 -0.00725
O32 0.00339 -0.00699 -0.00975
O33 -0.00310 -0.00223 -0.00125
O34 0.00066 -0.00208 -0.00054
O35 -0.02192 0.01043 -0.00810
O36 -0.00171 0.00074 -0.00059
O37 0.13058 0.06141 0.00118
O38 0.00130 0.00563 -0.00084
O39 0.00391 -0.01332 0.00400
O40 0.00046 -0.00171 -0.00043
O41 -0.00146 -0.00141 -0.00027
O42 -0.00136 0.00180 0.00119

O37 moved by 0.00251 0.01479 0.00001
V1 -0.00649 -0.01342 0.00257
V2 0.00616 0.00104 0.04127
V3 -0.00584 0.01890 0.01992
V4 0.00988 -0.02778 0.01508
V5 -0.00910 -0.00332 0.01042
V6 0.01311 -0.00149 -0.01329
V7 0.00346 0.00830 0.00747
V8 -0.01764 0.00685 -0.00887
V9 -0.01364 -0.03324 -0.01964
V10 0.01150 0.00841 -0.00424
V11 0.03836 0.08949 -0.01733
V12 0.00334 -0.00301 -0.01834
Sn1 0.00234 -0.00849 0.01754
Sn2 0.00837 -0.03347 -0.00913
Nb1 0.00858 0.10389 -0.05250
Nb2 -0.00344 0.00722 -0.00195
Nb3 -0.00024 -0.00297 0.00186
Nb4 -0.00036 -0.00682 -0.00784
O1 -0.00048 -0.00286 0.00054
O2 -0.00148 0.00374 -0.00576
O3 0.00287 0.00502 -0.00089
O4 0.00145 -0.00517 -0.00754
O5 -0.00301 0.00778 0.00232
O6 0.00022 0.00155 -0.00817
O7 0.00101 0.00084 -0.00243
O8 0.00800 0.00887 -0.00361
O9 -0.00211 -0.00310 -0.00202
O10 -0.00376 -0.00929 0.00460
O11 0.00061 0.00223 -0.00311
O12 0.00248 -0.00065 -0.00344
O13 0.03600 0.03304 0.00343
O14 0.01043 -0.02381 -0.06678
O15 -0.00127 -0.00197 -0.00202
O16 -0.00770 0.02219 -0.05710
O17 -0.00223 0.00070 -0.00201
O18 0.00217 -0.00260 -0.00372
O19 0.00005 0.00065 -0.00794
O20 -0.00145 0.00877 -0.01045
O21 -0.00633 0.00575 0.00585
O22 0.00619 0.00336 -0.00367
O23 -0.00314 -0.00579 0.00078
O24 0.00170 -0.02026 0.00864
O25 -0.00112 0.00841 0.00173
O26 -0.01840 0.01963 0.00383
O27 -0.00744 0.00037 -0.00367
O28 0.00052 0.00146 -0.00096
O29 0.06549 -0.00677 0.00235
O30 0.00046 0.00320 0.00604
O31 0.01196 0.05981 0.02067
O32 0.00185 0.01738 0.03615
O33 0.00097 0.01098 -0.00098
O34 -0.00828 0.02213 0.01511
O35 -0.04093 0.00259 -0.00260
O36 0.00473 0.00971 0.00346
O37 -0.07710 -0.34143 0.11902
O38 -0.00270 -0.01054 0.00046
O39 -0.02403 0.05355 -0.00987
O40 0.00518 0.00472 -0.00100
O41 -0.00101 0.00347 0.00051
O42 0.00125 0.00229 0.01122

O37 moved by -0.00251 -0.01479 -0.00001
V1 -0.00055 0.00721 -0.00498
V2 0.00133 -0.00680 -0.04143
V3 0.00274 -0.01858 -0.01500
V4 -0.01161 0.02275 -0.01775
V5 -0.00538 0.00905 -0.00598
V6 -0.00157 -0.00553 0.01588
V7 -0.00467 -0.00131 -0.00602
V8 0.01887 -0.00782 0.01309
V9 0.00829 0.03312 0.01818
V10 -0.00118 -0.01247 0.00385
V11 -0.04775 -0.09586 0.01890
V12 -0.00264 0.00122 0.02076
Sn1 -0.00112 0.00836 -0.01785
Sn2 -0.00733 0.03445 0.00952
Nb1 -0.00931 -0.10326 0.03857
Nb2 -0.00265 0.00420 0.00319
Nb3 -0.00091 -0.00816 -0.00811
Nb4 0.00468 0.00192 0.00363
O1 0.00238 0.00005 -0.00013
O2 0.00097 -0.00301 0.00126
O3 0.00481 -0.00379 0.00247
O4 0.00002 0.00193 0.00468
O5 0.00077 -0.00743 -0.00197
O6 -0.00142 -0.00189 0.00517
O7 -0.00695 0.00174 0.00483
O8 -0.00213 -0.00418 0.00393
O9 -0.00091 0.00727 -0.00420
O10 0.00425 0.01710 -0.00491
O11 0.00147 -0.00308 0.00775
O12 0.00145 0.00111 0.00296
O13 -0.04073 -0.03208 -0.00128
O14 -0.01062 0.02691 0.06708
O15 0.00654 0.00109 0.00243
O16 0.00797 -0.02411 0.05836
O17 0.00501 -0.00092 0.00368
O18 -0.00235 0.00123 0.00292
O19 0.00021 -0.00203 0.00586
O20 0.00284 -0.00901 0.01064
O21 -0.00692 -0.00187 -0.00501
O22 -0.00156 -0.00705 0.00089
O23 -0.00116 0.00539 -0.00153
O24 -0.00383 0.02329 -0.00907
O25 0.00413 -0.00808 0.00238
O26 0.02076 -0.02221 -0.00453
O27 0.00327 -0.00049 0.00582
O28 0.00076 0.00166 0.00206
O29 -0.06417 0.00585 -0.00106
O30 -0.00188 -0.00657 -0.00875
O31 -0.00436 -0.05841 -0.01885
O32 0.00020 -0.01935 -0.03768
O33 -0.00229 -0.01251 -0.00096
O34 0.00732 -0.02400 -0.01311
O35 0.03647 -0.00024 0.00392
O36 -0.00203 -0.00591 -0.00329
O37 0.08131 0.34928 -0.11367
O38 0.00350 0.01573 -0.00083
O39 0.02438 -0.05378 0.01276
O40 -0.00304 -0.00609 -0.00026
O41 -0.00172 -0.00494 -0.00084
O42 -0.00202 0.00092 -0.00842

O37 moved by 0.00291 0.00334 0.01433
V1 -0.00209 -0.00187 -0.00348
V2 0.00448 -0.00175 -0.01307
V3 -0.00037 0.00224 -0.00620
V4 -0.00364 0.00247 -0.00568
V5 -0.00627 0.00311 0.00068
V6 0.00831 -0.01233 -0.00292
V7 -0.00288 0.00431 -0.00386
V8 -0.00015 0.00212 0.00953
V9 -0.00191 0.00191 0.00721
V10 -0.00182 -0.00398 0.00342
V11 0.03535 0.07057 0.01555
V12 0.00248 -0.00579 -0.00655
Sn1 -0.00023 0.00043 -0.00610
Sn2 0.00056 0.00389 0.00398
Nb1 0.00257 -0.07992 0.07048
Nb2 -0.00218 0.00581 -0.00034
Nb3 -0.00003 -0.00668 -0.00836
Nb4 -0.00016 -0.00379 -0.00250
O1 -0.00234 -0.00084 0.00060
O2 -0.00007 -0.00020 0.00196
O3 0.00450 -0.00014 0.00178
O4 0.00034 -0.00042 0.00265
O5 -0.00202 0.00081 -0.00046
O6 -0.00078 -0.00022 -0.00023
O7 -0.00527 0.00136 0.00238
O8 0.00145 0.00051 0.00154
O9 -0.00139 0.00150 -0.00214
O10 -0.00370 0.00741 0.01057
O11 0.00081 -0.00066 0.00448
O12 0.00125 -0.00012 0.00015
O13 -0.01130 -0.00106 -0.00393
O14 -0.00275 -0.00336 0.02348
O15 0.00457 -0.00074 0.00093
O16 -0.00468 -0.01742 0.01017
O17 0.00229 -0.00020 0.00150
O18 0.00370 -0.00399 -0.00180
O19 0.00079 -0.00164 0.00143
O20 0.00136 -0.00203 0.00466
O21 -0.00570 0.00606 0.00478
O22 0.00110 -0.00196 -0.00067
O23 -0.00215 -0.00010 0.00027
O24 0.00013 0.00674 -0.00349
O25 0.00200 -0.00034 0.00141
O26 -0.00119 -0.00074 -0.00340
O27 -0.00002 0.00009 0.00260
O28 -0.00005 0.00343 0.00619
O29 -0.00144 -0.00113 -0.00320
O30 -0.00068 -0.00173 -0.00418
O31 0.00348 -0.00482 -0.00066
O32 0.00570 0.01724 0.01819
O33 -0.00050 -0.00190 -0.00206
O34 -0.00218 0.00541 -0.00574
O35 0.01576 -0.00393 0.00139
O36 0.00097 0.00066 -0.00119
O37 -0.04330 0.02708 -0.12988
O38 0.00085 0.00209 0.00211
O39 0.00786 -0.01211 0.00752
O40 0.00308 -0.00019 0.00066
O41 -0.00230 -0.00035 0.00017
O42 -0.00025 0.00122 -0.00239

O37 moved by -0.00291 -0.00334 -0.01433
V1 -0.00496 -0.00444 0.00109
V2 0.00300 -0.00401 0.01303
V3 -0.00278 -0.00145 0.01128
V4 0.00212 -0.00787 0.00328
V5 -0.00819 0.00252 0.00389
V6 0.00337 0.00495 0.00545
V7 0.00165 0.00280 0.00533
V8 0.00038 -0.00278 -0.00539
V9 -0.00386 -0.00239 -0.00869
V10 0.01252 -0.00031 -0.00381
V11 -0.03747 -0.06122 -0.01547
V12 -0.00176 0.00419 0.00914
Sn1 0.00146 -0.00060 0.00577
Sn2 0.00069 -0.00304 -0.00368
Nb1 -0.00197 0.06983 -0.07455
Nb2 -0.00397 0.00572 0.00148
Nb3 -0.00111 -0.00447 0.00214
Nb4 0.00441 -0.00131 -0.00180
O1 0.00431 -0.00200 -0.00019
O2 -0.00044 0.00093 -0.00649
O3 0.00321 0.00139 -0.00020
O4 0.00113 -0.00288 -0.00556
O5 -0.00021 -0.00051 0.00092
O6 -0.00046 -0.00006 -0.00289
O7 -0.00070 0.00123 0.00002
O8 0.00444 0.00427 -0.00125
O9 -0.00164 0.00261 -0.00407
O10 0.00396 0.00045 -0.01038
O11 0.00126 -0.00015 0.00011
O12 0.00269 0.00054 -0.00068
O13 0.00625 0.00179 0.00613
O14 0.00242 0.00744 -0.02326
O15 0.00067 -0.00018 -0.00054
O16 0.00462 0.01570 -0.01037
O17 0.00038 -0.00006 0.00013
O18 -0.00361 0.00243 0.00089
O19 -0.00051 0.00024 -0.00360
O20 0.00002 0.00189 -0.00452
O21 -0.00755 -0.00201 -0.00379
O22 0.00357 -0.00165 -0.00215
O23 -0.00216 -0.00035 -0.00100
O24 -0.00203 -0.00388 0.00311
O25 0.00095 0.00077 0.00265
O26 0.00310 -0.00144 0.00283
O27 -0.00414 -0.00017 -0.00046
O28 0.00131 -0.00027 -0.00504
O29 0.00494 -0.00056 0.00456
O30 -0.00067 -0.00167 0.00164
O31 0.00440 0.00756 0.00285
O32 -0.00378 -0.01982 -0.01999
O33 -0.00072 0.00049 0.00003
O34 0.00124 -0.00724 0.00752
O35 -0.02080 0.00674 -0.00023
O36 0.00185 0.00329 0.00142
O37 0.03842 -0.02511 0.12749
O38 -0.00006 0.00315 -0.00256
O39 -0.00732 0.01122 -0.00451
O40 -0.00102 -0.00125 -0.00193
O41 -0.00042 -0.00103 -0.00050
O42 -0.00051 0.00206 0.00531

O38 moved by 0.01500 -0.00003 -0.00001
V1 -0.00989 -0.01081 -0.00673
V2 0.08215 0.09511 -0.00981
V3 -0.00276 -0.00088 0.00092
V4 0.00090 -0.00815 0.00119
V5 -0.00797 0.00183 0.00349
V6 0.00579 -0.00284 -0.00130
V7 0.00373 0.00272 -0.00097
V8 0.00059 0.00043 0.00266
V9 -0.00347 -0.00123 -0.00001
V10 0.00485 -0.00161 -0.00059
V11 0.00010 0.00604 0.00488
V12 0.02506 -0.03821 0.02219
Sn1 0.00258 -0.00547 -0.00148
Sn2 0.00136 -0.00093 0.00400
Nb1 0.00243 -0.00852 -0.00953
Nb2 -0.01782 0.00530 -0.00028
Nb3 -0.02502 0.00090 -0.00545
Nb4 0.00181 0.00115 0.00248
O1 0.02175 -0.01616 0.01546
O2 -0.00100 0.00068 -0.00225
O3 0.00707 0.00240 0.00144
O4 0.00152 -0.00159 -0.00040
O5 -0.00512 0.01148 -0.00048
O6 0.00036 0.00052 0.00011
O7 0.03687 0.01856 0.00041
O8 0.00823 0.01628 0.00477
O9 0.01502 0.00191 -0.00555
O10 0.00027 0.00347 0.00036
O11 0.00286 0.00171 0.00231
O12 0.00247 0.00090 -0.00006
O13 -0.00165 0.00195 0.00102
O14 -0.00480 0.00852 0.01642
O15 0.00084 0.00180 0.00205
O16 -0.00082 0.00029 -0.00144
O17 0.00225 0.00140 0.00067
O18 -0.00002 -0.00097 -0.00078
O19 -0.00031 0.00023 0.00016
O20 -0.00278 0.00143 -0.01359
O21 -0.00799 0.00159 0.00026
O22 0.00208 -0.00175 -0.00164
O23 -0.00252 -0.00408 -0.00319
O24 -0.00089 0.00041 -0.00014
O25 0.00138 0.00053 0.00055
O26 -0.00022 -0.00145 -0.00119
O27 -0.00354 -0.01048 0.00096
O28 0.00685 -0.00127 0.00365
O29 0.00158 -0.00092 0.00017
O30 0.00014 -0.00174 -0.00181
O31 0.00448 0.00190 -0.00011
O32 -0.00013 0.00114 -0.01210
O33 -0.00064 -0.00044 -0.00160
O34 -0.00067 -0.00032 0.00144
O35 -0.00238 0.00114 0.00047
O36 0.00132 0.00252 -0.00017
O37 -0.00306 -0.00071 0.00053
O38 -0.15403 -0.09060 -0.00832
O39 -0.00030 0.00193 0.00043
O40 0.01137 0.01267 -0.00371
O41 -0.00005 -0.00080 -0.00054
O42 -0.00025 0.00111 -0.00028

O38 moved by -0.01500 0.00003 0.00001
V1 0.00296 0.00441 0.00428
V2 -0.07486 -0.09770 0.00949
V3 -0.00042 0.00164 0.00418
V4 -0.00241 0.00269 -0.00357
V5 -0.00650 0.00379 0.00108
V6 0.00584 -0.00447 0.00392
V7 -0.00496 0.00433 0.00235
V8 -0.00032 -0.00112 0.00143
V9 -0.00220 0.00080 -0.00151
V10 0.00589 -0.00274 0.00018
V11 -0.00278 0.00264 -0.00527
V12 -0.02479 0.03698 -0.01995
Sn1 -0.00140 0.00526 0.00121
Sn2 -0.00017 0.00181 -0.00361
Nb1 -0.00192 -0.00336 0.00501
Nb2 0.01187 0.00631 0.00144
Nb3 0.02370 -0.01227 -0.00082
Nb4 0.00248 -0.00616 -0.00682
O1 -0.01956 0.01309 -0.01467
O2 0.00046 0.00010 -0.00225
O3 0.00061 -0.00114 0.00014
O4 -0.00004 -0.00172 -0.00253
O5 0.00278 -0.01107 0.00087
O6 -0.00161 -0.00077 -0.00321
O7 -0.04161 -0.01517 0.00183
O8 -0.00238 -0.01152 -0.00446
O9 -0.01849 0.00208 -0.00039
O10 0.00014 0.00432 -0.00040
O11 -0.00077 -0.00241 0.00227
O12 0.00148 -0.00047 -0.00045
O13 -0.00347 -0.00118 0.00117
O14 0.00428 -0.00482 -0.01570
O15 0.00442 -0.00273 -0.00165
O16 0.00076 -0.00184 0.00116
O17 0.00042 -0.00163 0.00095
O18 0.00004 -0.00054 -0.00009
O19 0.00060 -0.00162 -0.00233
O20 0.00411 -0.00166 0.01362
O21 -0.00528 0.00235 0.00060
O22 0.00261 -0.00185 -0.00118
O23 -0.00181 0.00359 0.00249
O24 -0.00096 0.00249 -0.00026
O25 0.00157 -0.00011 0.00354
O26 0.00219 -0.00083 0.00058
O27 -0.00055 0.01054 0.00121
O28 -0.00569 0.00447 -0.00274
O29 0.00175 -0.00082 0.00117
O30 -0.00149 -0.00165 -0.00076
O31 0.00341 0.00059 0.00216
O32 0.00232 -0.00326 0.01062
O33 -0.00059 -0.00098 -0.00041
O34 -0.00024 -0.00158 0.00039
O35 -0.00260 0.00159 0.00067
O36 0.00147 0.00143 0.00039
O37 -0.00128 0.00523 -0.00217
O38 0.15468 0.09192 0.00835
O39 0.00078 -0.00270 0.00253
O40 -0.00927 -0.01416 0.00247
O41 -0.00268 -0.00059 0.00021
O42 -0.00053 0.00217 0.00323

O38 moved by 0.00251 0.01479 0.00001
V1 -0.01672 -0.03435 -0.02056
V2 0.07587 0.23385 -0.02168
V3 -0.00419 -0.00252 -0.00362
V4 0.00419 -0.02788 0.01108
V5 -0.00847 -0.00271 0.00824
V6 0.00756 0.00048 0.00700
V7 0.00322 0.00175 -0.01353
V8 0.00264 0.00488 0.00719
V9 -0.00395 -0.00963 0.00380
V10 0.00570 0.00036 -0.00241
V11 0.00437 0.01134 0.02538
V12 0.02112 -0.01439 0.01891
Sn1 0.00019 -0.03158 -0.00707
Sn2 0.00333 -0.00827 0.01842
Nb1 0.00651 -0.01424 -0.03211
Nb2 0.00399 0.01298 -0.00137
Nb3 -0.02758 -0.00127 -0.01507
Nb4 -0.00228 0.01484 0.01438
O1 -0.04511 0.00383 -0.00890
O2 -0.00632 0.02046 0.00817
O3 0.00888 0.01120 0.00449
O4 0.00148 -0.00039 0.00644
O5 -0.02236 0.04258 -0.00491
O6 0.00026 0.00456 0.00438
O7 0.07196 -0.00801 -0.00075
O8 0.02012 0.04091 0.01139
O9 0.00373 -0.02060 0.00717
O10 -0.00075 -0.00135 0.00131
O11 0.00256 0.00953 0.00321
O12 0.00285 0.00308 0.00043
O13 0.00277 0.00802 0.00137
O14 -0.00107 0.02492 0.06192
O15 0.00315 0.00286 0.00413
O16 -0.00361 0.00432 -0.00771
O17 0.00672 0.00803 0.00072
O18 0.00009 -0.00143 -0.00208
O19 -0.00129 0.00563 0.00093
O20 -0.00164 0.02120 -0.05086
O21 -0.00885 0.00027 -0.00160
O22 0.00068 -0.00001 -0.00299
O23 -0.00639 -0.01185 0.00545
O24 -0.00174 -0.00440 0.00105
O25 0.00134 0.00176 -0.00443
O26 -0.00407 -0.00281 -0.00487
O27 -0.01568 0.02099 0.00535
O28 0.00307 -0.00049 -0.00483
O29 0.00139 -0.00143 -0.00162
O30 -0.00013 0.00005 -0.01058
O31 0.00643 0.00553 -0.00525
O32 0.00773 -0.01606 -0.04212
O33 -0.00109 0.00118 -0.00496
O34 -0.00212 0.00371 -0.00003
O35 -0.00453 0.00082 0.00077
O36 0.00059 0.00508 -0.00168
O37 -0.00526 -0.01079 0.00240
O38 -0.12245 -0.34594 0.04135
O39 -0.00113 0.00878 0.00020
O40 0.03372 0.03342 -0.00225
O41 0.00040 -0.00067 -0.00319
O42 0.00018 -0.00008 -0.00406

O38 moved by -0.00251 -0.01479 -0.00001
V1 0.00966 0.02812 0.01834
V2 -0.05691 -0.21393 0.01978
V3 0.00101 0.00315 0.00869
V4 -0.00571 0.02237 -0.01345
V5 -0.00603 0.00837 -0.00371
V6 0.00402 -0.00778 -0.00468
V7 -0.00441 0.00497 0.01501
V8 -0.00240 -0.00562 -0.00314
V9 -0.00167 0.00926 -0.00535
V10 0.00501 -0.00469 0.00200
V11 -0.00711 -0.00269 -0.02628
V12 -0.01981 0.00740 -0.01305
Sn1 0.00112 0.03170 0.00688
Sn2 -0.00219 0.00924 -0.01819
Nb1 -0.00601 0.00239 0.02778
Nb2 -0.00987 -0.00185 0.00264
Nb3 0.02536 -0.00957 0.00890
Nb4 0.00657 -0.01967 -0.01880
O1 0.04697 -0.00620 0.00911
O2 0.00595 -0.01998 -0.01292
O3 -0.00124 -0.00991 -0.00291
O4 -0.00001 -0.00288 -0.00936
O5 0.02027 -0.04284 0.00543
O6 -0.00146 -0.00488 -0.00750
O7 -0.07639 0.00976 0.00300
O8 -0.01421 -0.03590 -0.01106
O9 -0.00635 0.02482 -0.01351
O10 0.00117 0.00920 -0.00134
O11 -0.00042 -0.01034 0.00131
O12 0.00111 -0.00262 -0.00093
O13 -0.00792 -0.00731 0.00082
O14 0.00067 -0.02125 -0.06094
O15 0.00204 -0.00374 -0.00374
O16 0.00358 -0.00588 0.00754
O17 -0.00399 -0.00822 0.00091
O18 -0.00008 -0.00004 0.00127
O19 0.00154 -0.00702 -0.00313
O20 0.00290 -0.02129 0.05026
O21 -0.00443 0.00366 0.00250
O22 0.00400 -0.00362 0.00018
O23 0.00202 0.01153 -0.00593
O24 -0.00010 0.00731 -0.00147
O25 0.00164 -0.00137 0.00851
O26 0.00614 0.00056 0.00431
O27 0.01140 -0.02107 -0.00319
O28 -0.00155 0.00351 0.00606
O29 0.00191 -0.00030 0.00300
O30 -0.00127 -0.00342 0.00799
O31 0.00140 -0.00312 0.00737
O32 -0.00590 0.01485 0.04175
O33 -0.00014 -0.00263 0.00298
O34 0.00122 -0.00564 0.00195
O35 -0.00044 0.00191 0.00036
O36 0.00222 -0.00117 0.00190
O37 0.00097 0.01547 -0.00406
O38 0.11103 0.33153 -0.04367
O39 0.00161 -0.00966 0.00281
O40 -0.03250 -0.03558 0.00101
O41 -0.00307 -0.00075 0.00287
O42 -0.00096 0.00337 0.00705

O38 moved by 0.00291 0.00334 0.01433
V1 -0.00236 -0.00168 0.00701
V2 0.04730 0.08491 0.02640
V3 -0.00301 -0.00142 0.00176
V4 -0.00254 -0.00001 -0.00419
V5 -0.00686 0.00313 0.00131
V6 0.00449 -0.00302 -0.00457
V7 0.00166 -0.00376 -0.00201
V8 -0.00035 -0.00151 -0.00129
V9 -0.00267 0.00053 -0.00268
V10 0.00551 -0.00222 -0.00173
V11 -0.00104 0.00624 -0.00661
V12 -0.00143 -0.03139 0.06287
Sn1 0.00067 0.00144 0.00258
Sn2 -0.00020 0.00054 -0.00567
Nb1 0.00250 -0.01105 -0.01289
Nb2 -0.01116 0.00597 0.00304
Nb3 -0.00368 -0.00176 0.00419
Nb4 0.00336 0.00076 -0.01032
O1 0.02266 -0.01233 0.00477
O2 -0.00293 0.00724 -0.00670
O3 0.00376 -0.00090 -0.00050
O4 0.00107 -0.00175 -0.00311
O5 0.00600 -0.00979 0.00211
O6 -0.00053 -0.00044 -0.00400
O7 -0.00467 -0.00054 -0.00165
O8 0.00150 -0.00167 -0.00114
O9 0.00015 0.00681 -0.00651
O10 0.00023 0.00432 0.00047
O11 0.00126 -0.00110 0.00104
O12 0.00146 0.00074 0.00014
O13 -0.00070 0.00062 0.00261
O14 0.00625 0.02577 0.02187
O15 0.00309 0.00309 0.00357
O16 0.00112 -0.00194 0.00379
O17 0.00122 0.00052 0.00154
O18 -0.00036 0.00051 0.00269
O19 0.00040 -0.00054 -0.00182
O20 -0.00323 -0.01159 0.00255
O21 -0.00594 0.00174 0.00122
O22 0.00259 -0.00217 -0.00104
O23 -0.00620 0.00204 0.00955
O24 -0.00063 0.00136 0.00041
O25 0.00194 -0.00042 0.00418
O26 0.00271 -0.00071 0.00093
O27 -0.00349 -0.00103 -0.00136
O28 0.00542 -0.00153 0.00262
O29 0.00087 -0.00079 0.00123
O30 -0.00058 -0.00188 0.00010
O31 0.00349 0.00075 0.00228
O32 0.00025 -0.00767 0.01701
O33 -0.00068 -0.00091 0.00038
O34 -0.00039 -0.00128 0.00426
O35 -0.00516 0.00188 0.00097
O36 0.00225 0.00156 0.00095
O37 -0.00240 -0.00065 0.00221
O38 -0.05789 -0.04447 -0.12696
O39 -0.00074 0.00059 0.00111
O40 -0.00101 -0.00039 -0.00515
O41 -0.00161 -0.00135 0.00038
O42 -0.00078 0.00263 0.00576

O38 moved by -0.00291 -0.00334 -0.01433
V1 -0.00457 -0.00447 -0.00929
V2 -0.04007 -0.09111 -0.02760
V3 -0.00013 0.00219 0.00333
V4 0.00102 -0.00533 0.00174
V5 -0.00761 0.00253 0.00317
V6 0.00716 -0.00432 0.00708
V7 -0.00295 0.01093 0.00346
V8 0.00059 0.00081 0.00539
V9 -0.00299 -0.00094 0.00115
V10 0.00522 -0.00214 0.00139
V11 -0.00165 0.00243 0.00607
V12 0.00194 0.02814 -0.05970
Sn1 0.00053 -0.00150 -0.00281
Sn2 0.00136 0.00038 0.00593
Nb1 -0.00199 -0.00086 0.00837
Nb2 0.00501 0.00547 -0.00181
Nb3 0.00268 -0.00937 -0.01039
Nb4 0.00092 -0.00591 0.00596
O1 -0.02042 0.00936 -0.00439
O2 0.00245 -0.00658 0.00223
O3 0.00392 0.00212 0.00206
O4 0.00039 -0.00155 0.00019
O5 -0.00812 0.00995 -0.00167
O6 -0.00072 0.00015 0.00080
O7 -0.00166 0.00307 0.00401
O8 0.00425 0.00620 0.00135
O9 -0.00313 -0.00260 0.00022
O10 0.00018 0.00350 -0.00050
O11 0.00080 0.00023 0.00357
O12 0.00250 -0.00032 -0.00065
O13 -0.00442 0.00012 -0.00041
O14 -0.00638 -0.02125 -0.02070
O15 0.00213 -0.00413 -0.00329
O16 -0.00116 0.00037 -0.00401
O17 0.00143 -0.00080 0.00009
O18 0.00038 -0.00202 -0.00357
O19 -0.00011 -0.00088 -0.00034
O20 0.00463 0.01145 -0.00235
O21 -0.00735 0.00221 -0.00033
O22 0.00209 -0.00144 -0.00176
O23 0.00205 -0.00252 -0.01049
O24 -0.00121 0.00155 -0.00083
O25 0.00101 0.00085 -0.00006
O26 -0.00070 -0.00156 -0.00152
O27 -0.00061 0.00081 0.00347
O28 -0.00424 0.00472 -0.00149
O29 0.00245 -0.00095 0.00012
O30 -0.00078 -0.00150 -0.00269
O31 0.00438 0.00172 -0.00019
O32 0.00174 0.00525 -0.01769
O33 -0.00055 -0.00053 -0.00236
O34 -0.00051 -0.00063 -0.00241
O35 0.00016 0.00086 0.00016
O36 0.00055 0.00237 -0.00073
O37 -0.00192 0.00518 -0.00384
O38 0.05883 0.05203 0.12638
O39 0.00121 -0.00137 0.00182
O40 0.00304 -0.00098 0.00381
O41 -0.00111 -0.00003 -0.00068
O42 0.00001 0.00065 -0.00281

O39 moved by 0.01500 -0.00003 -0.00001
V1 -0.02035 -0.00764 -0.00114
V2 0.00578 -0.00089 0.00946
V3 -0.00064 0.00007 0.00077
V4 -0.00140 -0.00200 -0.00092
V5 -0.00621 0.00102 0.00687
V6 0.00596 -0.00451 0.00141
V7 -0.00092 0.00378 0.00230
V8 -0.00045 0.00710 0.00096
V9 0.02878 -0.01729 -0.01304
V10 -0.01185 -0.00647 0.00213
V11 0.00303 0.01284 -0.00155
V12 -0.00156 -0.00325 0.00292
Sn1 0.01516 -0.00428 0.01169
Sn2 -0.01666 -0.00547 -0.00579
Nb1 0.03022 -0.01033 -0.01119
Nb2 -0.00196 0.01360 -0.00398
Nb3 -0.00372 -0.00659 -0.00486
Nb4 0.00134 -0.00343 -0.00111
O1 0.00531 -0.00199 0.00002
O2 0.00065 0.00067 -0.00291
O3 0.01685 -0.00618 0.01002
O4 0.00025 -0.00160 -0.00009
O5 0.00663 0.00465 -0.00241
O6 0.00151 0.00032 -0.00071
O7 -0.00078 0.00107 0.00058
O8 0.01352 0.00227 -0.00806
O9 -0.00218 0.00037 -0.00222
O10 0.00012 0.00397 0.00046
O11 0.00279 -0.00062 0.00083
O12 0.00157 -0.00015 -0.00045
O13 0.02703 -0.00647 0.01227
O14 0.00240 -0.00986 -0.00905
O15 0.00285 -0.00051 0.00021
O16 0.00038 -0.00206 0.00298
O17 0.00233 -0.00010 0.00011
O18 0.00074 -0.00250 -0.00213
O19 0.00011 -0.00068 -0.00080
O20 0.00008 0.00058 -0.00215
O21 -0.00699 0.00223 0.00045
O22 0.00138 -0.00140 -0.00170
O23 -0.00215 -0.00031 -0.00070
O24 0.00067 0.00186 -0.00038
O25 0.00314 0.00047 0.00004
O26 0.00328 -0.00299 -0.00025
O27 -0.00340 0.00343 0.00400
O28 0.00077 0.00187 0.00091
O29 -0.00264 -0.00056 0.00079
O30 0.00034 -0.00766 0.00084
O31 0.00277 0.00544 0.00573
O32 0.00118 -0.00154 -0.00140
O33 0.00365 -0.01032 -0.01200
O34 -0.00765 0.00328 0.00254
O35 0.00567 0.01375 -0.00462
O36 0.03487 0.00184 -0.01145
O37 -0.00577 -0.02179 0.01352
O38 -0.00014 0.00131 -0.00083
O39 -0.13376 0.06045 0.01312
O40 -0.00230 0.00128 -0.00192
O41 -0.00113 0.00005 -0.00030
O42 0.00149 0.00189 0.00214

O39 moved by -0.01500 0.00003 0.00001
V1 0.01340 0.00138 -0.00116
V2 0.00172 -0.00492 -0.00962
V3 -0.00252 0.00068 0.00432
V4 -0.00008 -0.00344 -0.00152
V5 -0.00828 0.00461 -0.00233
V6 0.00568 -0.00282 0.00112
V7 -0.00028 0.00333 -0.00084
V8 0.00066 -0.00777 0.00309
V9 -0.03426 0.01774 0.01258
V10 0.02234 0.00225 -0.00246
V11 -0.00569 -0.00420 0.00110
V12 0.00234 0.00161 -0.00023
Sn1 -0.01369 0.00406 -0.01129
Sn2 0.01797 0.00625 0.00610
Nb1 -0.02999 -0.00213 0.00696
Nb2 -0.00423 -0.00208 0.00521
Nb3 0.00252 -0.00455 -0.00130
Nb4 0.00295 -0.00163 -0.00330
O1 -0.00335 -0.00084 0.00038
O2 -0.00117 0.00007 -0.00164
O3 -0.00928 0.00754 -0.00863
O4 0.00123 -0.00170 -0.00284
O5 -0.00872 -0.00421 0.00271
O6 -0.00275 -0.00061 -0.00249
O7 -0.00521 0.00152 0.00183
O8 -0.00769 0.00244 0.00826
O9 -0.00084 0.00377 -0.00402
O10 0.00030 0.00386 -0.00049
O11 -0.00071 -0.00021 0.00375
O12 0.00239 0.00059 -0.00007
O13 -0.03156 0.00688 -0.00975
O14 -0.00285 0.01357 0.00971
O15 0.00238 -0.00040 0.00019
O16 -0.00043 0.00051 -0.00324
O17 0.00033 -0.00015 0.00151
O18 -0.00072 0.00099 0.00127
O19 0.00016 -0.00072 -0.00133
O20 0.00129 -0.00072 0.00233
O21 -0.00631 0.00171 0.00044
O22 0.00331 -0.00221 -0.00111
O23 -0.00217 -0.00017 -0.00001
O24 -0.00252 0.00101 -0.00002
O25 -0.00021 -0.00004 0.00415
O26 -0.00129 0.00077 -0.00034
O27 -0.00068 -0.00346 -0.00182
O28 0.00051 0.00127 0.00023
O29 0.00597 -0.00117 0.00056
O30 -0.00170 0.00433 -0.00341
O31 0.00507 -0.00293 -0.00364
O32 0.00095 -0.00057 -0.00001
O33 -0.00489 0.00884 0.01004
O34 0.00678 -0.00516 -0.00084
O35 -0.01046 -0.01110 0.00578
O36 -0.03306 0.00219 0.01204
O37 0.00152 0.02634 -0.01513
O38 0.00095 0.00396 0.00038
O39 0.13430 -0.06126 -0.01272
O40 0.00432 -0.00280 0.00067
O41 -0.00156 -0.00143 -0.00002
O42 -0.00225 0.00139 0.00087

O39 moved by 0.00251 0.01479 0.00001
V1 -0.00061 0.00596 0.00082
V2 0.00470 -0.00701 -0.01690
V3 -0.00203 -0.00044 0.00582
V4 -0.00094 -0.00136 -0.00150
V5 -0.00769 0.00604 -0.00260
V6 0.00555 -0.00343 0.00128
V7 -0.00065 0.00184 0.00181
V8 0.00183 -0.01614 0.00555
V9 -0.01193 0.03773 -0.00378
V10 -0.01242 0.00239 0.00055
V11 -0.01133 -0.02606 -0.00084
V12 -0.00981 -0.01396 0.00208
Sn1 -0.00068 0.02001 -0.00400
Sn2 0.00027 0.00740 -0.00330
Nb1 -0.02490 0.02396 0.00771
Nb2 0.00260 -0.00520 0.00805
Nb3 -0.00428 -0.00986 -0.00558
Nb4 0.00230 -0.00072 0.00007
O1 -0.00005 0.00049 -0.00046
O2 -0.00037 0.00018 -0.00387
O3 -0.00531 -0.00026 -0.00430
O4 0.00087 -0.00206 -0.00430
O5 0.00429 0.00099 -0.00242
O6 -0.00017 -0.00352 0.00415
O7 -0.00463 0.00152 0.00277
O8 0.00054 -0.00240 0.00121
O9 -0.00068 0.00880 -0.00478
O10 0.00057 0.00552 -0.00110
O11 0.00158 -0.00253 0.00350
O12 0.00211 0.00046 -0.00017
O13 -0.02000 -0.00983 -0.00384
O14 -0.01040 0.02164 0.01934
O15 0.00246 -0.00028 -0.00006
O16 0.00029 0.00138 -0.00158
O17 0.00036 -0.00036 0.00119
O18 -0.00087 0.00149 0.00058
O19 0.00023 -0.00100 -0.00234
O20 0.00097 -0.00172 0.00281
O21 -0.00661 0.00175 0.00041
O22 0.00338 -0.00280 -0.00098
O23 -0.00174 0.00181 -0.00101
O24 0.00219 0.01228 -0.00353
O25 0.00135 -0.00140 0.00341
O26 0.00117 0.00231 0.00044
O27 0.00241 0.00415 0.00987
O28 0.00075 0.00190 0.00190
O29 0.00502 0.00144 0.00045
O30 -0.00648 0.00837 -0.00188
O31 0.01805 0.02443 0.01766
O32 0.00082 0.00191 0.00209
O33 -0.00476 0.01072 0.01291
O34 0.00305 -0.01151 -0.01226
O35 0.03755 0.02229 -0.01151
O36 -0.01407 -0.00700 0.00091
O37 0.00989 0.04936 -0.02486
O38 0.00261 0.01123 -0.00184
O39 0.03667 -0.18692 0.02097
O40 0.00983 0.01884 -0.01101
O41 -0.00193 -0.00231 -0.00037
O42 -0.00094 -0.00048 -0.00334

O39 moved by -0.00251 -0.01479 -0.00001
V1 -0.00632 -0.01225 -0.00315
V2 0.00279 0.00111 0.01710
V3 -0.00114 0.00119 -0.00082
V4 -0.00057 -0.00403 -0.00097
V5 -0.00678 -0.00043 0.00711
V6 0.00611 -0.00389 0.00120
V7 -0.00057 0.00530 -0.00042
V8 -0.00155 0.01561 -0.00156
V9 0.00515 -0.03744 0.00401
V10 0.02336 -0.00685 -0.00085
V11 0.00872 0.03494 0.00034
V12 0.01055 0.01250 0.00059
Sn1 0.00186 -0.02033 0.00359
Sn2 0.00090 -0.00651 0.00369
Nb1 0.02797 -0.03998 -0.00977
Nb2 -0.00874 0.01692 -0.00674
Nb3 0.00299 -0.00137 -0.00059
Nb4 0.00198 -0.00438 -0.00447
O1 0.00205 -0.00337 0.00086
O2 -0.00012 0.00051 -0.00061
O3 0.01319 0.00130 0.00594
O4 0.00060 -0.00124 0.00140
O5 -0.00646 -0.00073 0.00277
O6 -0.00106 0.00332 -0.00746
O7 -0.00128 0.00108 -0.00040
O8 0.00502 0.00724 -0.00076
O9 -0.00235 -0.00468 -0.00146
O10 -0.00017 0.00229 0.00110
O11 0.00046 0.00174 0.00113
O12 0.00187 -0.00003 -0.00032
O13 0.01507 0.01089 0.00606
O14 0.01037 -0.01844 -0.01929
O15 0.00278 -0.00064 0.00047
O16 -0.00032 -0.00295 0.00146
O17 0.00232 0.00010 0.00044
O18 0.00089 -0.00301 -0.00142
O19 0.00005 -0.00042 0.00027
O20 0.00039 0.00161 -0.00267
O21 -0.00670 0.00220 0.00047
O22 0.00130 -0.00080 -0.00182
O23 -0.00258 -0.00230 0.00031
O24 -0.00407 -0.00949 0.00316
O25 0.00163 0.00182 0.00069
O26 0.00082 -0.00464 -0.00106
O27 -0.00650 -0.00405 -0.00771
O28 0.00053 0.00127 -0.00073
O29 -0.00180 -0.00319 0.00091
O30 0.00499 -0.01163 -0.00071
O31 -0.00997 -0.02179 -0.01535
O32 0.00131 -0.00405 -0.00357
O33 0.00359 -0.01226 -0.01497
O34 -0.00399 0.00971 0.01413
O35 -0.04350 -0.02019 0.01298
O36 0.01707 0.01086 -0.00079
O37 -0.01437 -0.04564 0.02363
O38 -0.00181 -0.00600 0.00139
O39 -0.03765 0.19097 -0.02272
O40 -0.00775 -0.02021 0.00949
O41 -0.00077 0.00094 0.00006
O42 0.00017 0.00379 0.00637

O39 moved by 0.00291 0.00334 0.01433
V1 0.00177 -0.00047 0.00061
V2 0.00861 -0.01085 -0.00362
V3 -0.00342 0.00308 -0.00712
V4 -0.00073 -0.00263 -0.00977
V5 -0.00777 0.00397 -0.01169
V6 0.00441 0.00112 -0.02193
V7 -0.00111 0.00620 -0.00913
V8 0.00354 -0.01083 0.01019
V9 -0.01535 0.01684 0.07317
V10 -0.00145 0.00176 0.00977
V11 -0.00324 -0.00141 0.00141
V12 0.01041 0.00423 0.00808
Sn1 0.01022 -0.00360 0.08704
Sn2 0.00004 -0.00292 0.00492
Nb1 0.01422 -0.02025 0.04296
Nb2 -0.00367 0.01713 0.01141
Nb3 -0.01442 -0.01523 -0.01030
Nb4 0.00193 -0.00179 -0.01021
O1 0.00030 -0.00276 -0.00044
O2 0.00156 -0.00318 0.00473
O3 0.02252 -0.01380 0.00768
O4 0.00033 -0.00094 0.00286
O5 -0.00204 -0.00040 -0.00788
O6 -0.00073 0.00270 -0.00984
O7 -0.00263 0.00215 0.00185
O8 -0.01933 0.00541 0.01092
O9 -0.00089 0.00225 -0.00382
O10 -0.00117 -0.00189 0.00338
O11 -0.00053 0.00042 0.00942
O12 0.00347 0.00136 0.00178
O13 0.00848 -0.00627 0.00039
O14 -0.00454 0.00934 -0.01505
O15 0.00358 -0.00077 0.00153
O16 0.00078 -0.00134 0.00610
O17 0.00072 0.00018 0.00339
O18 -0.00120 0.00165 0.00277
O19 0.00098 -0.00247 0.00723
O20 0.00022 -0.00042 0.00732
O21 -0.00342 0.00160 0.00253
O22 0.00256 -0.00172 0.00152
O23 -0.00273 -0.00347 0.00222
O24 0.00017 0.00542 -0.00261
O25 0.00121 0.00062 0.00735
O26 0.00042 -0.00001 -0.00165
O27 0.01000 0.02219 0.01812
O28 -0.00014 0.00658 0.01425
O29 0.00119 0.00005 -0.00002
O30 -0.00325 0.00439 -0.01806
O31 0.01813 0.02161 0.01082
O32 0.00178 -0.00333 -0.00795
O33 -0.00878 0.01969 0.01394
O34 -0.00197 -0.01533 0.04861
O35 0.00171 0.00391 -0.00716
O36 -0.01974 -0.00316 -0.00385
O37 -0.00227 -0.00087 0.00472
O38 -0.00018 0.00327 -0.00057
O39 0.00196 -0.01688 -0.28972
O40 -0.00776 -0.02044 0.00153
O41 -0.00242 -0.00052 0.00227
O42 -0.00041 0.00085 0.00355

O39 moved by -0.00291 -0.00334 -0.01433
V1 -0.00883 -0.00585 -0.00306
V2 -0.00121 0.00513 0.00338
V3 0.00024 -0.00229 0.01223
V4 -0.00078 -0.00280 0.00741
V5 -0.00671 0.00167 0.01620
V6 0.00719 -0.00841 0.02437
V7 -0.00009 0.00089 0.01062
V8 -0.00324 0.00995 -0.00596
V9 0.00663 -0.01401 -0.06993
V10 0.01190 -0.00609 -0.01019
V11 0.00044 0.00972 -0.00183
V12 -0.00972 -0.00582 -0.00550
Sn1 -0.00980 0.00561 -0.09928
Sn2 0.00130 0.00399 -0.00452
Nb1 -0.01390 0.00709 -0.04752
Nb2 -0.00250 -0.00566 -0.01028
Nb3 0.01348 0.00415 0.00408
Nb4 0.00232 -0.00326 0.00598
O1 0.00163 -0.00007 0.00085
O2 -0.00208 0.00393 -0.00927
O3 -0.01515 0.01529 -0.00614
O4 0.00114 -0.00237 -0.00579
O5 -0.00028 0.00066 0.00839
O6 -0.00053 -0.00302 0.00686
O7 -0.00339 0.00043 0.00056
O8 0.02567 -0.00078 -0.01082
O9 -0.00215 0.00187 -0.00238
O10 0.00156 0.00963 -0.00340
O11 0.00259 -0.00123 -0.00485
O12 0.00048 -0.00093 -0.00230
O13 -0.01384 0.00696 0.00163
O14 0.00421 -0.00565 0.01593
O15 0.00166 -0.00015 -0.00113
O16 -0.00084 -0.00018 -0.00644
O17 0.00193 -0.00043 -0.00177
O18 0.00121 -0.00315 -0.00366
O19 -0.00069 0.00106 -0.00933
O20 0.00117 0.00027 -0.00718
O21 -0.00976 0.00234 -0.00166
O22 0.00215 -0.00188 -0.00433
O23 -0.00158 0.00303 -0.00295
O24 -0.00195 -0.00236 0.00215
O25 0.00175 -0.00020 -0.00329
O26 0.00154 -0.00224 0.00104
O27 -0.01437 -0.02288 -0.01639
O28 0.00139 -0.00343 -0.01311
O29 0.00220 -0.00176 0.00135
O30 0.00189 -0.00779 0.01538
O31 -0.00996 -0.01868 -0.00856
O32 0.00034 0.00124 0.00661
O33 0.00741 -0.02077 -0.01576
O34 0.00092 0.01305 -0.04554
O35 -0.00608 -0.00085 0.00817
O36 0.02237 0.00696 0.00389
O37 -0.00185 0.00625 -0.00669
O38 0.00100 0.00197 0.00014
O39 0.00231 0.01112 0.29964
O40 0.00992 0.01926 -0.00276
O41 -0.00033 -0.00089 -0.00260
O42 -0.00038 0.00241 -0.00074

O40 moved by 0.01500 -0.00003 -0.00001
V1 -0.03158 0.00021 0.00578
V2 -0.00468 -0.02161 0.00290
V3 0.00128 -0.00519 -0.01779
V4 0.00367 -0.00737 -0.00483
V5 -0.00865 0.00024 0.00147
V6 0.00829 -0.00095 0.00024
V7 0.00271 0.00125 0.01183
V8 -0.00431 0.00361 0.00722
V9 -0.00125 -0.00326 0.00701
V10 0.00443 -0.00268 0.00110
V11 -0.00283 0.00536 -0.02061
V12 0.05621 0.03027 0.02339
Sn1 0.02134 0.00819 0.00072
Sn2 -0.00269 0.00363 -0.01156
Nb1 0.00422 -0.01613 -0.00233
Nb2 -0.05210 0.01763 -0.00726
Nb3 -0.00509 -0.00221 -0.00789
Nb4 0.00158 -0.00272 0.00039
O1 0.11178 -0.00332 0.00144
O2 0.01912 -0.00484 -0.02159
O3 0.05630 0.02200 0.00303
O4 0.01405 -0.00148 0.03178
O5 0.03479 -0.02538 0.01530
O6 0.00090 0.00016 -0.00283
O7 0.00491 0.00167 0.00072
O8 0.00448 0.00388 -0.00009
O9 -0.00230 -0.01577 -0.00052
O10 -0.00118 -0.00111 0.00289
O11 0.00341 -0.00035 0.00169
O12 0.00861 0.00347 0.00089
O13 -0.00316 -0.00161 0.00196
O14 -0.00065 0.00510 0.00396
O15 -0.00317 0.00000 0.00078
O16 0.00054 -0.00161 0.00703
O17 0.00076 -0.00074 0.00054
O18 0.00052 -0.00160 -0.00257
O19 -0.00124 0.00362 0.01133
O20 0.00000 0.00231 -0.00461
O21 -0.00892 0.00209 0.00039
O22 0.00214 -0.00136 -0.00081
O23 -0.00122 0.00114 -0.00169
O24 -0.00040 0.00136 -0.00056
O25 0.00133 0.00088 0.00327
O26 0.00725 0.00016 0.00230
O27 -0.00307 0.00396 0.00159
O28 0.00030 0.00178 0.00117
O29 -0.00017 -0.00080 0.00231
O30 0.00777 -0.00431 -0.02481
O31 0.00044 -0.00155 0.00382
O32 -0.00065 0.01762 0.03439
O33 -0.00016 -0.00168 -0.00174
O34 -0.00112 -0.00015 0.00086
O35 -0.00338 0.00219 0.00041
O36 0.00613 0.00250 0.00069
O37 -0.00156 0.00640 0.00026
O38 0.01078 0.03467 -0.01202
O39 -0.00301 0.00928 -0.00955
O40 -0.25132 -0.06842 -0.04213
O41 -0.00005 -0.00012 -0.00024
O42 -0.00016 0.00170 0.00110

O40 moved by -0.01500 0.00003 0.00001
V1 0.02506 -0.00627 -0.00786
V2 0.01198 0.01541 -0.00301
V3 -0.00465 0.00619 0.02264
V4 -0.00508 0.00182 0.00224
V5 -0.00584 0.00539 0.00301
V6 0.00335 -0.00637 0.00227
V7 -0.00366 0.00586 -0.01046
V8 0.00455 -0.00440 -0.00332
V9 -0.00460 0.00311 -0.00837
V10 0.00627 -0.00173 -0.00149
V11 0.00009 0.00338 0.01964
V12 -0.04511 -0.02582 -0.01841
Sn1 -0.02071 -0.01043 -0.00122
Sn2 0.00391 -0.00264 0.01173
Nb1 -0.00361 0.00381 -0.00210
Nb2 0.04191 -0.00389 0.00978
Nb3 0.00389 -0.00907 0.00183
Nb4 0.00271 -0.00233 -0.00475
O1 -0.11032 0.00049 -0.00103
O2 -0.01936 0.00545 0.01667
O3 -0.04943 -0.02153 -0.00157
O4 -0.01272 -0.00175 -0.03532
O5 -0.03653 0.02497 -0.01447
O6 -0.00216 -0.00042 -0.00036
O7 -0.01084 0.00095 0.00167
O8 0.00076 0.00112 0.00038
O9 -0.00056 0.02028 -0.00586
O10 0.00159 0.00891 -0.00289
O11 -0.00136 -0.00044 0.00287
O12 -0.00463 -0.00304 -0.00137
O13 -0.00200 0.00234 0.00024
O14 0.00022 -0.00117 -0.00317
O15 0.00825 -0.00090 -0.00028
O16 -0.00056 0.00000 -0.00712
O17 0.00186 0.00050 0.00112
O18 -0.00052 0.00013 0.00182
O19 0.00170 -0.00492 -0.01296
O20 0.00137 -0.00241 0.00470
O21 -0.00436 0.00185 0.00049
O22 0.00257 -0.00223 -0.00198
O23 -0.00311 -0.00166 0.00099
O24 -0.00142 0.00160 0.00014
O25 0.00162 -0.00044 0.00088
O26 -0.00519 -0.00242 -0.00283
O27 -0.00103 -0.00392 0.00057
O28 0.00098 0.00134 -0.00008
O29 0.00349 -0.00094 -0.00091
O30 -0.00912 0.00082 0.02283
O31 0.00739 0.00391 -0.00173
O32 0.00217 -0.01939 -0.03457
O33 -0.00105 0.00018 -0.00021
O34 0.00023 -0.00176 0.00097
O35 -0.00158 0.00058 0.00073
O36 -0.00327 0.00141 -0.00045
O37 -0.00274 -0.00171 -0.00190
O38 -0.00994 -0.02884 0.01124
O39 0.00359 -0.00960 0.01192
O40 0.24882 0.06034 0.03684
O41 -0.00266 -0.00127 -0.00008
O42 -0.00062 0.00160 0.00189

O40 moved by 0.00251 0.01479 0.00001
V1 -0.00473 -0.00215 0.00090
V2 -0.00761 -0.03095 0.00197
V3 -0.00515 0.01174 -0.00241
V4 0.00407 -0.00984 -0.00682
V5 -0.00774 0.00186 0.00094
V6 0.00691 -0.00333 0.00498
V7 -0.00009 0.00618 0.00043
V8 -0.00155 -0.00076 -0.00070
V9 -0.00690 0.00893 0.00707
V10 0.00415 -0.00580 0.00103
V11 -0.00351 0.00524 -0.01666
V12 0.03363 0.05393 0.03206
Sn1 0.02812 0.10657 0.00864
Sn2 -0.00052 0.00380 -0.00252
Nb1 0.00426 -0.02424 0.00146
Nb2 -0.03026 0.04639 0.00798
Nb3 -0.00291 -0.02197 0.00505
Nb4 0.00169 -0.00237 0.00025
O1 0.03963 0.00180 -0.00464
O2 0.00127 -0.00581 -0.00339
O3 0.03891 0.00271 0.00050
O4 -0.00051 -0.00643 -0.00652
O5 -0.00267 -0.01347 -0.00178
O6 -0.00188 0.00396 -0.00339
O7 0.00147 0.00392 0.00029
O8 -0.01042 0.01770 0.00248
O9 -0.01216 0.02192 -0.00636
O10 -0.00037 0.00160 0.00108
O11 -0.00106 0.00441 0.00311
O12 0.00368 0.00005 0.00040
O13 -0.00403 0.00011 0.00098
O14 -0.00088 0.00651 0.00572
O15 0.00152 -0.00125 0.00019
O16 0.00085 -0.00234 0.00525
O17 0.00005 -0.00031 0.00119
O18 -0.00008 -0.00049 0.00080
O19 0.00469 0.00259 0.02285
O20 0.00021 0.00320 -0.00516
O21 -0.00738 0.00209 0.00005
O22 0.00280 -0.00082 -0.00071
O23 -0.00218 -0.00134 -0.00078
O24 -0.00015 0.00377 0.00007
O25 0.00131 0.00131 0.00315
O26 0.00418 -0.00147 0.00204
O27 0.00051 0.00856 0.00277
O28 0.00058 0.00105 -0.00342
O29 0.00150 -0.00083 0.00244
O30 0.00114 -0.00788 0.00231
O31 0.00215 -0.00239 0.00212
O32 0.01352 0.01407 0.02897
O33 0.00038 -0.00305 -0.00084
O34 -0.00071 -0.00006 -0.00229
O35 -0.00134 0.00303 0.00043
O36 0.00350 0.00180 -0.00014
O37 -0.00107 0.00817 -0.00149
O38 0.01560 0.04048 -0.01220
O39 0.00170 0.02025 -0.02541
O40 -0.10479 -0.27188 -0.05479
O41 -0.00102 -0.00019 -0.00051
O42 -0.00034 0.00177 0.00090

O40 moved by -0.00251 -0.01479 -0.00001
V1 -0.00234 -0.00430 -0.00331
V2 0.01503 0.02505 -0.00212
V3 0.00199 -0.01113 0.00736
V4 -0.00558 0.00440 0.00441
V5 -0.00674 0.00375 0.00361
V6 0.00473 -0.00396 -0.00247
V7 -0.00110 0.00093 0.00096
V8 0.00178 0.00012 0.00486
V9 0.00129 -0.00950 -0.00857
V10 0.00660 0.00145 -0.00143
V11 0.00085 0.00350 0.01603
V12 -0.02904 -0.05519 -0.02834
Sn1 -0.03121 -0.12107 -0.01080
Sn2 0.00169 -0.00292 0.00288
Nb1 -0.00374 0.01236 -0.00609
Nb2 0.02309 -0.03558 -0.00697
Nb3 0.00173 0.01086 -0.01120
Nb4 0.00258 -0.00267 -0.00460
O1 -0.03661 -0.00429 0.00504
O2 -0.00190 0.00660 -0.00108
O3 -0.03182 -0.00138 0.00113
O4 0.00210 0.00316 0.00386
O5 0.00027 0.01388 0.00216
O6 0.00065 -0.00423 0.00025
O7 -0.00737 -0.00133 0.00210
O8 0.01665 -0.01316 -0.00225
O9 0.00892 -0.01746 0.00016
O10 0.00077 0.00617 -0.00109
O11 0.00315 -0.00522 0.00145
O12 0.00029 0.00041 -0.00089
O13 -0.00106 0.00068 0.00122
O14 0.00046 -0.00267 -0.00495
O15 0.00369 0.00034 0.00023
O16 -0.00090 0.00079 -0.00547
O17 0.00264 0.00008 0.00044
O18 0.00010 -0.00102 -0.00168
O19 -0.00451 -0.00394 -0.02539
O20 0.00116 -0.00332 0.00525
O21 -0.00591 0.00185 0.00083
O22 0.00188 -0.00278 -0.00209
O23 -0.00215 0.00083 0.00007
O24 -0.00169 -0.00090 -0.00047
O25 0.00165 -0.00089 0.00094
O26 -0.00213 -0.00081 -0.00264
O27 -0.00463 -0.00846 -0.00060
O28 0.00070 0.00207 0.00452
O29 0.00180 -0.00091 -0.00108
O30 -0.00234 0.00448 -0.00517
O31 0.00572 0.00485 -0.00005
O32 -0.01117 -0.01598 -0.02957
O33 -0.00161 0.00163 -0.00116
O34 -0.00021 -0.00183 0.00419
O35 -0.00368 -0.00029 0.00071
O36 -0.00071 0.00216 0.00036
O37 -0.00327 -0.00366 -0.00010
O38 -0.01448 -0.03468 0.01154
O39 -0.00128 -0.02131 0.02895
O40 0.10731 0.28415 0.05383
O41 -0.00169 -0.00120 0.00018
O42 -0.00043 0.00152 0.00206

O40 moved by 0.00291 0.00334 0.01433
V1 -0.00654 -0.00024 0.00946
V2 -0.00110 -0.01474 0.00409
V3 -0.00458 0.00182 -0.01374
V4 0.00382 -0.00982 -0.00882
V5 -0.00817 -0.00005 0.00015
V6 0.00747 -0.00043 -0.00021
V7 0.00268 0.00589 -0.00242
V8 -0.00108 -0.00337 -0.00493
V9 -0.00225 0.00509 -0.00429
V10 0.00523 -0.00319 -0.00040
V11 -0.00371 0.00431 -0.01630
V12 0.03334 0.03984 0.05397
Sn1 0.01097 0.03236 0.01419
Sn2 -0.00113 0.00316 -0.00824
Nb1 0.00166 -0.00924 -0.00320
Nb2 -0.02894 0.02360 0.01916
Nb3 -0.00220 -0.01093 0.00218
Nb4 0.00211 -0.00106 -0.00418
O1 0.03193 -0.00171 -0.00048
O2 -0.00605 -0.00045 -0.00326
O3 0.02365 0.00269 -0.00395
O4 0.01488 -0.00418 0.01661
O5 0.02035 -0.01739 0.00368
O6 -0.00099 0.00144 -0.00391
O7 -0.00088 0.00231 0.00040
O8 -0.00431 0.00869 -0.00132
O9 -0.00372 0.00879 -0.00718
O10 -0.00113 -0.00173 0.00291
O11 0.00078 0.00140 0.00095
O12 0.00654 0.00317 0.00169
O13 -0.00249 -0.00079 0.00190
O14 -0.00012 0.00359 0.00022
O15 -0.00169 -0.00002 0.00295
O16 0.00086 -0.00189 0.00815
O17 0.00014 0.00055 0.00171
O18 -0.00046 0.00083 0.00454
O19 0.00464 0.00872 0.02030
O20 0.00019 0.00201 -0.00312
O21 -0.00726 0.00185 0.00070
O22 0.00318 -0.00076 -0.00034
O23 -0.00260 -0.00386 0.00079
O24 -0.00053 0.00262 0.00022
O25 0.00133 0.00119 0.00519
O26 0.00358 -0.00031 0.00236
O27 -0.00130 0.00350 0.00101
O28 0.00073 0.00068 -0.00195
O29 0.00153 -0.00066 0.00235
O30 -0.00806 0.00002 0.00850
O31 0.00365 0.00023 0.00365
O32 0.02132 0.02003 0.02078
O33 -0.00030 -0.00148 0.00149
O34 -0.00022 -0.00191 0.00356
O35 -0.00351 0.00177 0.00080
O36 0.00209 0.00087 0.00094
O37 -0.00201 0.00394 0.00060
O38 0.00242 0.01499 -0.00838
O39 -0.00120 -0.00391 -0.00172
O40 -0.10097 -0.11978 -0.12378
O41 -0.00099 -0.00024 -0.00003
O42 -0.00058 0.00223 0.00395

O40 moved by -0.00291 -0.00334 -0.01433
V1 -0.00050 -0.00605 -0.01177
V2 0.00855 0.00894 -0.00428
V3 0.00143 -0.00112 0.01874
V4 -0.00538 0.00449 0.00647
V5 -0.00630 0.00572 0.00436
V6 0.00416 -0.00691 0.00271
V7 -0.00392 0.00121 0.00376
V8 0.00132 0.00270 0.00906
V9 -0.00342 -0.00552 0.00286
V10 0.00550 -0.00117 0.00005
V11 0.00103 0.00438 0.01572
V12 -0.03030 -0.04021 -0.05146
Sn1 -0.01009 -0.03395 -0.01395
Sn2 0.00230 -0.00225 0.00856
Nb1 -0.00111 -0.00278 -0.00131
Nb2 0.02236 -0.01231 -0.01831
Nb3 0.00107 -0.00013 -0.00844
Nb4 0.00217 -0.00400 -0.00016
O1 -0.02920 -0.00107 0.00095
O2 0.00549 0.00121 -0.00116
O3 -0.01599 -0.00140 0.00563
O4 -0.01371 0.00103 -0.01970
O5 -0.02235 0.01748 -0.00330
O6 -0.00025 -0.00172 0.00074
O7 -0.00510 0.00028 0.00201
O8 0.01018 -0.00398 0.00162
O9 0.00071 -0.00480 0.00094
O10 0.00155 0.00960 -0.00295
O11 0.00130 -0.00224 0.00366
O12 -0.00262 -0.00276 -0.00221
O13 -0.00264 0.00155 0.00030
O14 -0.00030 0.00027 0.00051
O15 0.00700 -0.00090 -0.00264
O16 -0.00090 0.00034 -0.00840
O17 0.00255 -0.00080 -0.00008
O18 0.00048 -0.00235 -0.00543
O19 -0.00453 -0.01042 -0.02295
O20 0.00119 -0.00216 0.00331
O21 -0.00602 0.00210 0.00018
O22 0.00149 -0.00286 -0.00247
O23 -0.00171 0.00342 -0.00152
O24 -0.00131 0.00029 -0.00064
O25 0.00164 -0.00079 -0.00111
O26 -0.00157 -0.00197 -0.00296
O27 -0.00284 -0.00356 0.00115
O28 0.00054 0.00247 0.00312
O29 0.00178 -0.00108 -0.00099
O30 0.00658 -0.00338 -0.01104
O31 0.00421 0.00222 -0.00159
O32 -0.01852 -0.02133 -0.02149
O33 -0.00093 0.00004 -0.00350
O34 -0.00069 0.00002 -0.00173
O35 -0.00148 0.00097 0.00033
O36 0.00073 0.00308 -0.00072
O37 -0.00231 0.00065 -0.00224
O38 -0.00170 -0.00977 0.00788
O39 0.00166 0.00318 0.00460
O40 0.10060 0.11827 0.12253
O41 -0.00172 -0.00115 -0.00029
O42 -0.00019 0.00105 -0.00101

O41 moved by 0.01500 -0.00003 -0.00001
V1 0.00055 -0.00656 -0.00373
V2 0.00462 -0.00583 0.01226
V3 -0.01237 0.00051 -0.00303
V4 -0.02209 0.00696 0.00504
V5 0.02193 -0.00082 0.00292
V6 -0.05134 0.01453 0.00580
V7 -0.00918 -0.01814 0.00417
V8 0.00433 -0.00913 0.00433
V9 0.00243 -0.00330 0.00785
V10 0.00517 -0.00183 -0.02767
V11 -0.00146 0.00409 0.00178
V12 -0.00034 -0.00107 0.00331
Sn1 -0.00095 -0.00115 -0.00081
Sn2 -0.00079 0.00298 -0.00929
Nb1 -0.00174 -0.00195 0.00543
Nb2 -0.00070 0.00802 -0.00215
Nb3 0.00532 -0.01153 -0.02624
Nb4 0.12102 0.05438 0.01511
O1 -0.00104 -0.00120 0.00009
O2 -0.00121 0.00313 -0.00724
O3 0.00321 0.00038 0.00128
O4 0.00027 -0.00079 0.00141
O5 -0.00148 0.00054 0.00084
O6 -0.00090 -0.00127 0.00603
O7 -0.00858 0.00102 0.00044
O8 0.00263 0.00205 -0.00037
O9 -0.00302 -0.00279 0.00066
O10 -0.00128 -0.00681 0.00115
O11 -0.00160 0.00307 0.01030
O12 0.00746 0.01882 0.00330
O13 0.00299 0.00017 0.00319
O14 0.00042 0.00103 -0.00299
O15 0.01202 -0.00036 0.00020
O16 0.00241 -0.00050 -0.00158
O17 -0.00071 -0.00014 0.00109
O18 -0.00056 0.00142 0.00206
O19 0.00389 -0.00145 -0.00128
O20 0.02056 -0.00669 -0.01941
O21 0.08154 0.00318 0.00070
O22 0.04703 0.01941 0.00017
O23 0.00136 0.04056 -0.02057
O24 -0.00001 0.00709 0.00059
O25 0.02834 -0.02276 0.01315
O26 -0.00016 -0.00268 0.00007
O27 0.00355 0.00181 0.00150
O28 0.02226 -0.00428 0.04032
O29 0.00102 -0.00029 0.00034
O30 -0.00105 -0.00096 -0.00097
O31 0.00673 0.00078 0.00119
O32 0.00119 -0.00103 -0.00109
O33 -0.00481 0.00606 -0.00933
O34 0.01097 -0.00554 -0.02623
O35 -0.00788 0.00168 0.00323
O36 -0.00443 -0.00163 0.00092
O37 -0.00206 0.00257 -0.00190
O38 0.00174 0.00419 -0.00111
O39 0.00044 -0.00099 0.00047
O40 0.00235 -0.00059 -0.00055
O41 -0.28210 -0.10622 -0.04520
O42 -0.00592 0.01987 0.04999

O41 moved by -0.01500 0.00003 0.00001
V1 -0.00762 0.00034 0.00149
V2 0.00263 0.00004 -0.01240
V3 0.00938 0.00039 0.00810
V4 0.02034 -0.01243 -0.00753
V5 -0.03578 0.00863 0.00199
V6 0.06540 -0.02351 -0.00395
V7 0.00811 0.02560 -0.00275
V8 -0.00414 0.00868 -0.00037
V9 -0.00797 0.00278 -0.00957
V10 0.00558 -0.00250 0.02768
V11 -0.00121 0.00465 -0.00225
V12 0.00103 -0.00057 -0.00066
Sn1 0.00218 0.00100 0.00059
Sn2 0.00191 -0.00213 0.00962
Nb1 0.00223 -0.00991 -0.00989
Nb2 -0.00542 0.00351 0.00336
Nb3 -0.00625 0.00021 0.02026
Nb4 -0.13045 -0.06807 -0.02189
O1 0.00299 -0.00163 0.00031
O2 0.00071 -0.00244 0.00276
O3 0.00448 0.00085 0.00027
O4 0.00119 -0.00254 -0.00436
O5 -0.00074 -0.00024 -0.00044
O6 -0.00035 0.00104 -0.00927
O7 0.00274 0.00155 0.00183
O8 0.00326 0.00268 0.00065
O9 -0.00002 0.00689 -0.00690
O10 0.00146 0.01443 -0.00109
O11 0.00356 -0.00390 -0.00603
O12 -0.00359 -0.01862 -0.00390
O13 -0.00813 0.00061 -0.00102
O14 -0.00083 0.00280 0.00363
O15 -0.00685 -0.00058 0.00021
O16 -0.00246 -0.00107 0.00135
O17 0.00360 -0.00027 0.00052
O18 0.00059 -0.00297 -0.00297
O19 -0.00362 0.00003 -0.00090
O20 -0.01945 0.00671 0.01994
O21 -0.09458 0.00077 0.00020
O22 -0.04169 -0.02243 -0.00293
O23 -0.00554 -0.04162 0.02033
O24 -0.00186 -0.00432 -0.00097
O25 -0.02569 0.02368 -0.00936
O26 0.00218 0.00041 -0.00065
O27 -0.00770 -0.00189 0.00062
O28 -0.02067 0.00727 -0.03832
O29 0.00229 -0.00146 0.00101
O30 -0.00032 -0.00243 -0.00159
O31 0.00114 0.00171 0.00089
O32 0.00095 -0.00108 -0.00031
O33 0.00355 -0.00776 0.00762
O34 -0.01187 0.00367 0.02766
O35 0.00296 0.00105 -0.00213
O36 0.00727 0.00562 -0.00065
O37 -0.00228 0.00190 0.00027
O38 -0.00090 0.00112 0.00066
O39 0.00002 0.00025 0.00247
O40 -0.00027 -0.00082 -0.00073
O41 0.28891 0.11312 0.04752
O42 0.00561 -0.01678 -0.04808

O41 moved by 0.00251 0.01479 0.00001
V1 -0.00004 -0.00688 -0.00668
V2 0.00344 -0.00137 0.00062
V3 -0.01789 -0.02174 0.00523
V4 -0.01270 -0.00198 -0.00103
V5 0.01016 0.05321 0.00228
V6 -0.00088 0.04391 0.00838
V7 -0.00779 -0.02482 0.00315
V8 0.00495 -0.01513 0.00804
V9 -0.00393 0.00845 0.00631
V10 0.00379 -0.00337 -0.02397
V11 -0.00158 -0.00055 0.00396
V12 -0.00027 -0.00153 0.00330
Sn1 -0.00010 0.00032 -0.00282
Sn2 0.00036 0.00456 -0.00121
Nb1 0.00064 -0.00746 -0.00433
Nb2 -0.00241 0.00485 -0.00053
Nb3 -0.00239 0.00506 -0.00812
Nb4 0.07908 0.07221 0.01691
O1 0.00010 -0.00115 0.00012
O2 -0.00111 0.00328 -0.00615
O3 0.00401 0.00113 0.00174
O4 0.00037 0.00113 0.00105
O5 -0.00154 0.00072 0.00092
O6 -0.00003 -0.00278 0.00406
O7 -0.00347 0.00014 0.00032
O8 0.00202 0.00198 0.00064
O9 -0.00182 0.00134 -0.00163
O10 -0.00874 0.02518 -0.00447
O11 0.00336 -0.00133 0.02091
O12 0.01671 0.03525 0.00789
O13 0.00076 -0.00135 0.00349
O14 -0.00039 0.00208 0.00167
O15 0.00834 0.00192 -0.00035
O16 0.00040 0.00371 -0.00439
O17 -0.00664 0.01333 0.00359
O18 -0.00077 0.00267 0.00251
O19 0.00107 0.00254 0.00097
O20 0.00423 -0.00948 -0.00388
O21 0.02932 0.00028 -0.00039
O22 0.04974 0.00034 -0.00224
O23 0.00751 0.03898 -0.01509
O24 0.00062 0.00923 -0.00109
O25 0.00296 -0.01492 0.00202
O26 -0.00086 -0.00172 -0.00109
O27 -0.00127 -0.00137 0.00161
O28 -0.00457 -0.00515 -0.00983
O29 0.00194 0.00052 0.00030
O30 -0.00065 -0.00190 -0.00236
O31 0.00466 0.00071 -0.00002
O32 0.00115 -0.00096 -0.00146
O33 -0.00186 0.01562 -0.02133
O34 -0.00054 -0.00825 0.00541
O35 -0.00587 0.00184 0.00344
O36 -0.00106 -0.00181 -0.00004
O37 -0.00143 0.00645 -0.00176
O38 0.00053 0.00300 -0.00106
O39 0.00100 -0.00226 0.00177
O40 0.00184 -0.00028 -0.00036
O41 -0.15699 -0.24420 -0.03671
O42 0.00446 0.01783 0.04174

O41 moved by -0.00251 -0.01479 -0.00001
V1 -0.00696 0.00061 0.00427
V2 0.00394 -0.00444 -0.00069
V3 0.01453 0.02225 -0.00020
V4 0.01079 -0.00329 -0.00133
V5 -0.02172 -0.03912 0.00352
V6 0.01469 -0.05118 -0.00592
V7 0.00660 0.03175 -0.00172
V8 -0.00463 0.01433 -0.00387
V9 -0.00173 -0.00859 -0.00793
V10 0.00691 -0.00104 0.02362
V11 -0.00111 0.00917 -0.00429
V12 0.00095 -0.00017 -0.00062
Sn1 0.00133 -0.00042 0.00249
Sn2 0.00078 -0.00358 0.00145
Nb1 -0.00011 -0.00455 -0.00035
Nb2 -0.00373 0.00661 0.00166
Nb3 0.00127 -0.01595 0.00216
Nb4 -0.08202 -0.07891 -0.02226
O1 0.00185 -0.00168 0.00028
O2 0.00059 -0.00254 0.00166
O3 0.00368 0.00011 -0.00015
O4 0.00109 -0.00434 -0.00385
O5 -0.00070 -0.00040 -0.00048
O6 -0.00120 0.00248 -0.00722
O7 -0.00246 0.00243 0.00202
O8 0.00382 0.00272 -0.00035
O9 -0.00121 0.00284 -0.00461
O10 0.00933 -0.01748 0.00438
O11 -0.00127 0.00027 -0.01603
O12 -0.01247 -0.03420 -0.00826
O13 -0.00592 0.00213 -0.00128
O14 -0.00003 0.00175 -0.00091
O15 -0.00309 -0.00280 0.00076
O16 -0.00045 -0.00521 0.00403
O17 0.00909 -0.01338 -0.00193
O18 0.00079 -0.00415 -0.00338
O19 -0.00077 -0.00394 -0.00308
O20 -0.00263 0.00920 0.00396
O21 -0.04344 0.00332 0.00122
O22 -0.04344 -0.00416 -0.00068
O23 -0.01196 -0.03954 0.01440
O24 -0.00245 -0.00626 0.00066
O25 0.00028 0.01512 0.00207
O26 0.00280 -0.00059 0.00048
O27 -0.00289 0.00121 0.00051
O28 0.00562 0.00829 0.01058
O29 0.00139 -0.00225 0.00104
O30 -0.00070 -0.00152 -0.00023
O31 0.00323 0.00174 0.00207
O32 0.00099 -0.00115 0.00004
O33 0.00063 -0.01689 0.01887
O34 -0.00064 0.00639 -0.00314
O35 0.00094 0.00090 -0.00231
O36 0.00386 0.00572 0.00030
O37 -0.00289 -0.00183 0.00010
O38 0.00030 0.00237 0.00058
O39 -0.00052 0.00145 0.00120
O40 0.00026 -0.00112 -0.00091
O41 0.15606 0.23614 0.03672
O42 -0.00531 -0.01460 -0.03919

O41 moved by 0.00291 0.00334 0.01433
V1 -0.00074 -0.00719 -0.00711
V2 0.00851 -0.00197 -0.00409
V3 -0.00898 -0.00734 0.00464
V4 -0.00734 -0.00092 0.00704
V5 0.00119 0.01187 0.03282
V6 -0.00541 0.01430 0.02425
V7 -0.00466 -0.00977 0.00392
V8 0.00153 -0.00439 0.00337
V9 -0.00065 0.00690 -0.00410
V10 0.00493 -0.00286 -0.02000
V11 -0.00111 0.00291 0.00167
V12 -0.00001 0.00078 0.00008
Sn1 -0.00012 -0.00145 -0.00266
Sn2 -0.00106 0.00319 -0.00508
Nb1 0.00100 -0.00906 -0.00920
Nb2 -0.00217 0.00775 -0.00260
Nb3 -0.00106 -0.00536 -0.01972
Nb4 0.05969 0.03870 0.03897
O1 0.00054 -0.00156 0.00051
O2 -0.00078 0.00204 -0.00475
O3 0.00445 0.00135 0.00188
O4 0.00055 -0.00120 -0.00114
O5 -0.00125 0.00034 0.00228
O6 -0.00045 -0.00140 0.00565
O7 -0.00882 0.00143 0.00560
O8 0.00224 0.00288 0.00092
O9 -0.00253 -0.00192 -0.00007
O10 -0.00219 0.01112 -0.00367
O11 0.00381 0.00883 0.01565
O12 0.00750 0.01615 -0.00006
O13 -0.00063 0.00009 0.00333
O14 -0.00101 0.00329 0.00666
O15 0.00591 0.00052 -0.00032
O16 0.00028 0.00132 -0.00339
O17 -0.00338 0.00559 0.00053
O18 -0.00005 0.00013 -0.00081
O19 0.00111 0.00025 -0.00151
O20 -0.00275 -0.00215 -0.00272
O21 0.01937 0.00143 0.00101
O22 0.02419 0.00044 -0.00852
O23 -0.00251 0.01849 -0.01193
O24 -0.00043 0.00498 0.00086
O25 0.01661 -0.01412 0.00261
O26 0.00107 -0.00168 0.00010
O27 0.00043 0.00168 0.00266
O28 0.02260 -0.00790 0.01847
O29 0.00078 -0.00030 0.00060
O30 -0.00040 -0.00266 0.00114
O31 0.00429 0.00003 0.00113
O32 0.00097 -0.00075 0.00033
O33 -0.00226 -0.00809 -0.00509
O34 -0.01292 0.00240 0.01421
O35 -0.00508 0.00189 0.00272
O36 0.00020 -0.00030 0.00180
O37 -0.00188 0.00389 -0.00103
O38 0.00028 0.00008 0.00072
O39 0.00030 -0.00109 0.00390
O40 0.00135 -0.00091 -0.00035
O41 -0.12489 -0.09988 -0.12017
O42 0.01180 0.01922 0.02798

O41 moved by -0.00291 -0.00334 -0.01433
V1 -0.00622 0.00083 0.00469
V2 -0.00101 -0.00384 0.00400
V3 0.00583 0.00801 0.00049
V4 0.00578 -0.00446 -0.00946
V5 -0.01555 -0.00527 -0.02842
V6 0.01748 -0.02146 -0.02160
V7 0.00343 0.01675 -0.00242
V8 -0.00128 0.00373 0.00067
V9 -0.00501 -0.00731 0.00250
V10 0.00579 -0.00148 0.01974
V11 -0.00157 0.00577 -0.00212
V12 0.00070 -0.00241 0.00260
Sn1 0.00134 0.00129 0.00240
Sn2 0.00223 -0.00229 0.00534
Nb1 -0.00048 -0.00287 0.00460
Nb2 -0.00397 0.00375 0.00381
Nb3 -0.00009 -0.00566 0.01360
Nb4 -0.05759 -0.04475 -0.04255
O1 0.00142 -0.00128 -0.00012
O2 0.00026 -0.00129 0.00016
O3 0.00326 -0.00007 -0.00030
O4 0.00092 -0.00210 -0.00181
O5 -0.00099 -0.00001 -0.00185
O6 -0.00080 0.00111 -0.00882
O7 0.00273 0.00113 -0.00310
O8 0.00359 0.00186 -0.00062
O9 -0.00050 0.00604 -0.00617
O10 0.00256 -0.00321 0.00365
O11 -0.00157 -0.00933 -0.01066
O12 -0.00357 -0.01567 -0.00046
O13 -0.00448 0.00068 -0.00112
O14 0.00059 0.00055 -0.00590
O15 -0.00067 -0.00143 0.00072
O16 -0.00034 -0.00286 0.00312
O17 0.00598 -0.00580 0.00110
O18 0.00008 -0.00163 -0.00005
O19 -0.00084 -0.00164 -0.00068
O20 0.00421 0.00194 0.00279
O21 -0.03294 0.00247 -0.00022
O22 -0.01927 -0.00423 0.00558
O23 -0.00170 -0.01881 0.01120
O24 -0.00142 -0.00214 -0.00126
O25 -0.01374 0.01458 0.00151
O26 0.00091 -0.00060 -0.00070
O27 -0.00457 -0.00178 -0.00052
O28 -0.02089 0.01072 -0.01724
O29 0.00255 -0.00144 0.00075
O30 -0.00096 -0.00073 -0.00370
O31 0.00359 0.00245 0.00095
O32 0.00117 -0.00136 -0.00173
O33 0.00103 0.00667 0.00312
O34 0.01227 -0.00437 -0.01252
O35 0.00012 0.00084 -0.00159
O36 0.00260 0.00426 -0.00157
O37 -0.00246 0.00064 -0.00059
O38 0.00054 0.00520 -0.00118
O39 0.00017 0.00032 -0.00093
O40 0.00074 -0.00049 -0.00094
O41 0.12361 0.09888 0.11925
O42 -0.01304 -0.01637 -0.02545

O42 moved by 0.01500 -0.00003 -0.00001
V1 -0.00119 -0.00588 0.00058
V2 0.00411 -0.00323 0.00358
V3 -0.00221 0.00140 0.00139
V4 -0.00222 0.00042 0.00101
V5 -0.00772 0.00277 0.00339
V6 -0.01113 -0.00524 -0.00120
V7 -0.00200 -0.00040 0.00222
V8 0.00159 0.00080 -0.00052
V9 -0.00816 -0.00303 -0.00148
V10 0.03654 -0.00181 0.02229
V11 -0.00431 0.00519 -0.00127
V12 0.00031 -0.00078 0.00271
Sn1 0.00018 -0.00030 0.00096
Sn2 0.00296 0.00364 -0.00335
Nb1 -0.01465 -0.01119 -0.00234
Nb2 -0.00284 0.00547 0.00223
Nb3 -0.00132 -0.00342 0.00174
Nb4 0.04430 -0.03315 -0.07234
O1 0.00035 -0.00141 -0.00011
O2 -0.00076 0.00161 -0.00463
O3 0.00411 0.00104 0.00033
O4 0.00078 -0.00162 -0.00181
O5 -0.00149 -0.00002 0.00024
O6 -0.00164 0.00356 -0.00915
O7 -0.00377 0.00129 0.00079
O8 0.00232 0.00228 -0.00019
O9 -0.00154 0.00225 -0.00391
O10 0.00644 0.00496 0.00338
O11 0.00097 -0.00023 0.00127
O12 0.00158 0.00012 -0.00019
O13 0.02004 -0.00737 0.02299
O14 0.00077 0.00202 -0.00071
O15 0.00357 -0.00064 0.00029
O16 0.00059 -0.00148 0.00140
O17 0.00035 -0.00036 0.00079
O18 -0.00043 0.00242 0.00133
O19 0.00093 -0.00146 -0.00194
O20 0.00359 -0.00252 -0.00457
O21 0.01803 -0.00202 -0.00838
O22 0.00308 -0.00242 -0.00164
O23 -0.00227 0.00877 -0.00476
O24 -0.00542 0.00137 0.00660
O25 0.00441 -0.01072 -0.00080
O26 0.00064 -0.00162 -0.00001
O27 -0.00162 -0.00038 0.00018
O28 0.00149 0.00066 -0.00303
O29 0.00414 -0.00281 0.00034
O30 -0.00066 -0.00043 -0.00224
O31 0.00531 0.00098 0.00129
O32 0.00122 -0.00128 -0.00124
O33 -0.00081 -0.00035 -0.00014
O34 0.00368 -0.00062 0.00467
O35 0.00788 -0.00228 -0.02082
O36 0.00264 0.01352 -0.00583
O37 -0.00119 0.00374 -0.00121
O38 0.00056 0.00320 -0.00081
O39 0.00209 -0.00125 0.00128
O40 0.00127 -0.00070 -0.00090
O41 -0.00724 0.00520 0.01262
O42 -0.10628 0.03376 0.05957

O42 moved by -0.01500 0.00003 0.00001
V1 -0.00586 -0.00035 -0.00294
V2 0.00335 -0.00259 -0.00362
V3 -0.00096 -0.00062 0.00367
V4 0.00071 -0.00576 -0.00346
V5 -0.00673 0.00293 0.00111
V6 0.02282 -0.00214 0.00363
V7 0.00074 0.00741 -0.00076
V8 -0.00131 -0.00149 0.00460
V9 0.00258 0.00258 -0.00006
V10 -0.02559 -0.00223 -0.02131
V11 0.00162 0.00354 0.00081
V12 0.00037 -0.00084 -0.00002
Sn1 0.00105 0.00015 -0.00118
Sn2 -0.00182 -0.00270 0.00362
Nb1 0.01501 -0.00069 -0.00220
Nb2 -0.00329 0.00604 -0.00102
Nb3 0.00023 -0.00776 -0.00793
Nb4 -0.03869 0.02760 0.06673
O1 0.00160 -0.00142 0.00050
O2 0.00025 -0.00088 0.00008
O3 0.00357 0.00020 0.00124
O4 0.00069 -0.00168 -0.00112
O5 -0.00073 0.00033 0.00016
O6 0.00045 -0.00398 0.00615
O7 -0.00222 0.00130 0.00160
O8 0.00356 0.00246 0.00047
O9 -0.00150 0.00189 -0.00234
O10 -0.00594 0.00279 -0.00330
O11 0.00110 -0.00059 0.00332
O12 0.00235 0.00030 -0.00032
O13 -0.02562 0.00847 -0.02136
O14 -0.00116 0.00180 0.00138
O15 0.00170 -0.00029 0.00012
O16 -0.00063 -0.00009 -0.00162
O17 0.00231 0.00010 0.00084
O18 0.00045 -0.00394 -0.00218
O19 -0.00064 0.00005 -0.00023
O20 -0.00216 0.00226 0.00459
O21 -0.03158 0.00607 0.00960
O22 0.00159 -0.00120 -0.00116
O23 -0.00199 -0.00904 0.00392
O24 0.00365 0.00150 -0.00701
O25 -0.00141 0.01120 0.00502
O26 0.00134 -0.00067 -0.00060
O27 -0.00252 0.00028 0.00193
O28 -0.00023 0.00250 0.00419
O29 -0.00080 0.00105 0.00100
O30 -0.00071 -0.00295 -0.00035
O31 0.00258 0.00151 0.00078
O32 0.00092 -0.00084 -0.00018
O33 -0.00043 -0.00108 -0.00182
O34 -0.00445 -0.00120 -0.00282
O35 -0.01266 0.00491 0.02137
O36 0.00002 -0.00966 0.00611
O37 -0.00313 0.00075 -0.00040
O38 0.00027 0.00209 0.00035
O39 -0.00164 0.00050 0.00166
O40 0.00081 -0.00071 -0.00039
O41 0.00436 -0.00655 -0.01287
O42 0.10433 -0.03059 -0.05603

O42 moved by 0.00251 0.01479 0.00001
V1 -0.00604 0.00214 -0.00522
V2 0.00326 -0.00137 -0.00981
V3 -0.00138 -0.00066 0.00409
V4 0.00175 -0.01014 -0.00540
V5 -0.01026 -0.00486 0.00315
V6 0.00174 0.00132 0.00240
V7 0.00272 0.00782 0.00252
V8 0.00094 -0.01568 0.00761
V9 -0.00891 -0.00323 -0.00021
V10 0.00887 0.02696 -0.02908
V11 0.00134 -0.00067 0.00263
V12 -0.00001 -0.00044 -0.00130
Sn1 0.00068 0.00037 -0.00233
Sn2 0.00337 -0.00162 0.00838
Nb1 0.00486 -0.00172 -0.00228
Nb2 -0.00281 0.00417 -0.00163
Nb3 0.00070 -0.00848 -0.01273
Nb4 -0.01763 0.07814 0.10700
O1 0.00151 -0.00109 0.00100
O2 0.00027 -0.00099 0.00062
O3 0.00331 0.00018 0.00130
O4 0.00072 -0.00142 -0.00059
O5 -0.00099 -0.00039 0.00071
O6 0.00221 -0.00794 0.01424
O7 -0.00165 0.00139 0.00254
O8 0.00456 0.00266 0.00151
O9 -0.00183 0.00230 -0.00116
O10 -0.00169 0.00296 -0.00177
O11 0.00135 -0.00028 0.00617
O12 0.00271 0.00112 -0.00052
O13 -0.00455 -0.00665 -0.00250
O14 -0.00097 0.00262 0.00397
O15 0.00091 -0.00044 -0.00021
O16 -0.00111 0.00127 -0.00434
O17 0.00305 0.00187 0.00089
O18 0.00143 0.00625 -0.00302
O19 -0.00122 0.00072 0.00073
O20 -0.00339 0.00681 0.01162
O21 -0.00943 -0.00116 -0.00250
O22 0.00283 -0.00126 -0.00165
O23 -0.00282 -0.02277 -0.00055
O24 0.00472 0.02470 0.01860
O25 -0.00996 0.02089 0.00546
O26 0.00409 0.00264 -0.00016
O27 -0.00303 0.00017 0.00270
O28 0.00090 0.00223 0.00476
O29 -0.00228 0.00235 0.00090
O30 -0.00134 0.00145 -0.00164
O31 0.00396 0.00329 0.00061
O32 0.00090 -0.00054 0.00046
O33 -0.00269 0.00435 -0.00437
O34 0.00076 -0.00237 -0.00205
O35 -0.01521 -0.00074 0.00693
O36 0.01131 0.02046 -0.01747
O37 -0.00215 0.00325 -0.00146
O38 -0.00009 0.00109 0.00118
O39 0.00080 -0.00272 0.00109
O40 0.00113 -0.00059 -0.00011
O41 0.01585 0.01350 0.01378
O42 0.01387 -0.15124 -0.12354

O42 moved by -0.00251 -0.01479 -0.00001
V1 -0.00099 -0.00840 0.00285
V2 0.00422 -0.00444 0.00970
V3 -0.00180 0.00137 0.00101
V4 -0.00326 0.00478 0.00291
V5 -0.00422 0.01051 0.00134
V6 0.00983 -0.00860 0.00012
V7 -0.00401 -0.00090 -0.00111
V8 -0.00070 0.01501 -0.00370
V9 0.00324 0.00290 -0.00135
V10 0.00164 -0.03114 0.02988
V11 -0.00405 0.00934 -0.00309
V12 0.00070 -0.00117 0.00400
Sn1 0.00055 -0.00052 0.00209
Sn2 -0.00224 0.00265 -0.00810
Nb1 -0.00440 -0.01026 -0.00230
Nb2 -0.00333 0.00734 0.00290
Nb3 -0.00183 -0.00268 0.00657
Nb4 0.02101 -0.08375 -0.10929
O1 0.00042 -0.00176 -0.00062
O2 -0.00078 0.00173 -0.00519
O3 0.00437 0.00106 0.00027
O4 0.00076 -0.00188 -0.00235
O5 -0.00123 0.00069 -0.00030
O6 -0.00340 0.00756 -0.01734
O7 -0.00435 0.00120 -0.00014
O8 0.00131 0.00207 -0.00122
O9 -0.00119 0.00186 -0.00510
O10 0.00209 0.00490 0.00172
O11 0.00072 -0.00054 -0.00156
O12 0.00125 -0.00068 0.00002
O13 -0.00041 0.00734 0.00483
O14 0.00055 0.00123 -0.00324
O15 0.00435 -0.00048 0.00062
O16 0.00106 -0.00283 0.00412
O17 -0.00039 -0.00213 0.00075
O18 -0.00151 -0.00798 0.00232
O19 0.00149 -0.00211 -0.00289
O20 0.00481 -0.00700 -0.01153
O21 -0.00367 0.00509 0.00333
O22 0.00186 -0.00237 -0.00115
O23 -0.00138 0.02244 -0.00038
O24 -0.00678 -0.02234 -0.01967
O25 0.01270 -0.02015 -0.00105
O26 -0.00216 -0.00493 -0.00046
O27 -0.00112 -0.00027 -0.00057
O28 0.00038 0.00090 -0.00365
O29 0.00568 -0.00414 0.00043
O30 -0.00002 -0.00485 -0.00098
O31 0.00393 -0.00082 0.00146
O32 0.00123 -0.00157 -0.00188
O33 0.00148 -0.00585 0.00243
O34 -0.00165 0.00044 0.00396
O35 0.01025 0.00355 -0.00571
O36 -0.00831 -0.01602 0.01723
O37 -0.00218 0.00132 -0.00018
O38 0.00091 0.00420 -0.00165
O39 -0.00031 0.00193 0.00184
O40 0.00096 -0.00083 -0.00118
O41 -0.01850 -0.01480 -0.01377
O42 -0.01360 0.15483 0.12394

O42 moved by 0.00291 0.00334 0.01433
V1 -0.01324 0.01541 -0.02025
V2 0.00069 0.00344 -0.03944
V3 -0.00133 0.00576 0.00130
V4 0.00467 -0.01849 0.00185
V5 -0.01443 -0.01653 0.00531
V6 0.00448 -0.00123 0.01065
V7 0.01662 0.03754 -0.00473
V8 0.00153 -0.02618 0.03188
V9 0.01171 0.00602 0.01149
V10 0.00331 0.02668 0.00171
V11 0.00128 -0.00596 0.01063
V12 -0.00032 0.00178 -0.01105
Sn1 0.00142 0.00146 -0.01240
Sn2 -0.00141 0.01120 0.01527
Nb1 0.00839 -0.00663 0.00095
Nb2 -0.00348 0.00505 -0.01338
Nb3 0.00307 -0.01596 -0.03633
Nb4 -0.04588 0.11031 0.26393
O1 0.00365 -0.00099 0.00322
O2 0.00265 -0.00792 0.01540
O3 0.00295 -0.00194 0.00434
O4 0.00043 -0.00075 0.00430
O5 0.00023 -0.00344 0.00514
O6 0.00849 -0.02522 0.04961
O7 0.00219 0.00189 0.00627
O8 0.00738 0.00299 0.00575
O9 -0.00238 0.00080 0.00365
O10 0.00338 -0.00123 0.00199
O11 0.00168 0.00019 0.01331
O12 0.00409 0.00027 -0.00107
O13 0.04005 -0.01937 0.01991
O14 -0.00379 0.00654 0.01732
O15 -0.00493 -0.00099 -0.00094
O16 -0.00282 0.00344 -0.01335
O17 0.00280 0.00087 -0.00071
O18 0.00096 -0.00709 -0.01460
O19 -0.00112 -0.00077 0.00318
O20 -0.01800 0.02752 0.05074
O21 -0.03637 0.00110 -0.00299
O22 0.00437 0.00074 -0.00254
O23 -0.01738 -0.06261 0.03697
O24 0.01343 0.06058 0.01038
O25 -0.00986 0.02288 -0.01686
O26 0.00447 0.00381 -0.00219
O27 -0.00545 0.00159 0.00824
O28 -0.00010 0.00539 0.01693
O29 -0.00327 0.00243 -0.00111
O30 -0.00154 -0.00242 0.00259
O31 0.00025 0.00092 -0.00116
O32 0.00034 0.00058 0.00336
O33 -0.00303 0.00462 -0.01230
O34 -0.00090 0.00078 -0.01965
O35 -0.04853 0.00448 0.02015
O36 -0.01404 -0.02807 0.00394
O37 -0.00171 0.01209 -0.00705
O38 -0.00138 -0.00276 0.00581
O39 0.00124 -0.00578 0.00453
O40 0.00071 -0.00118 0.00209
O41 0.04873 0.03475 0.01482
O42 0.04501 -0.16234 -0.45486

O42 moved by -0.00291 -0.00334 -0.01433
V1 0.00633 -0.02202 0.01811
V2 0.00674 -0.00914 0.03950
V3 -0.00180 -0.00523 0.00397
V4 -0.00625 0.01324 -0.00401
V5 -0.00004 0.02227 -0.00076
V6 0.00703 -0.00585 -0.00790
V7 -0.01791 -0.03074 0.00636
V8 -0.00134 0.02602 -0.02903
V9 -0.01724 -0.00622 -0.01328
V10 0.00753 -0.03185 -0.01028
V11 -0.00388 0.01478 -0.01126
V12 0.00102 -0.00332 0.01380
Sn1 -0.00019 -0.00169 0.01229
Sn2 0.00241 -0.01001 -0.01539
Nb1 -0.00871 -0.00565 -0.00599
Nb2 -0.00269 0.00659 0.01477
Nb3 -0.00432 0.00504 0.03082
Nb4 0.04202 -0.10295 -0.24337
O1 -0.00171 -0.00189 -0.00287
O2 -0.00320 0.00876 -0.02016
O3 0.00479 0.00324 -0.00281
O4 0.00105 -0.00258 -0.00736
O5 -0.00245 0.00376 -0.00470
O6 -0.00990 0.02538 -0.05405
O7 -0.00811 0.00068 -0.00394
O8 -0.00157 0.00178 -0.00551
O9 -0.00064 0.00332 -0.01000
O10 -0.00311 0.00920 -0.00222
O11 0.00040 -0.00099 -0.00890
O12 -0.00011 0.00021 0.00055
O13 -0.04578 0.02071 -0.01764
O14 0.00347 -0.00271 -0.01672
O15 0.01012 0.00010 0.00133
O16 0.00278 -0.00503 0.01322
O17 -0.00019 -0.00115 0.00232
O18 -0.00097 0.00608 0.01417
O19 0.00141 -0.00062 -0.00546
O20 0.01911 -0.02717 -0.05000
O21 0.02365 0.00263 0.00352
O22 0.00038 -0.00440 -0.00028
O23 0.01316 0.06199 -0.03766
O24 -0.01604 -0.06036 -0.01105
O25 0.01306 -0.02293 0.02057
O26 -0.00256 -0.00620 0.00164
O27 0.00130 -0.00169 -0.00619
O28 0.00142 -0.00238 -0.01628
O29 0.00660 -0.00414 0.00253
O30 0.00022 -0.00111 -0.00510
O31 0.00763 0.00152 0.00327
O32 0.00180 -0.00271 -0.00477
O33 0.00187 -0.00622 0.01046
O34 -0.00013 -0.00279 0.02192
O35 0.04577 -0.00184 -0.01954
O36 0.01682 0.03211 -0.00334
O37 -0.00260 -0.00775 0.00560
O38 0.00218 0.00797 -0.00629
O39 -0.00078 0.00517 -0.00153
O40 0.00136 -0.00024 -0.00341
O41 -0.05107 -0.03595 -0.01521
O42 -0.03819 0.15499 0.44348
```

### The modes' shifts

Each relaxed mode's eigenvector was applied to the two cells' dynamical matrices, which gives its frequency in each to first order and keeps the modes paired. The bulk modulus from the two cells is 3.4139/0.02400 = 142.2 GPa. For the highest mode the slope is (977.29 − 975.36)/3.4139 = 0.56 cm⁻¹ per GPa, and its Grüneisen parameter, the modulus times the slope over the frequency, is 142.2 × 0.56/976.4 = 0.08. An error bar is half the difference between the slopes from squeezing and from stretching, so it holds both the noise and the curvature.

| cm⁻¹ | Symmetry | Squeezed | Stretched | Slope (cm⁻¹ per GPa) | Grüneisen parameter | Kinetic energy and motion |
| --- | --- | --- | --- | --- | --- | --- |
| 83.77 | A | 82.80 | 84.76 | -0.57 ± 0.03 | -0.97 | Sn 32%, V 30%, Nb 25% |
| 95.49 | A | 94.41 | 96.66 | -0.66 ± 0.05 | -0.99 | V 43%, Nb 24%, O 17% |
| 108.94 | A | 109.59 | 108.42 | 0.34 ± 0.03 | 0.45 | Nb 37%, V 26%, O 23% |
| 111.27 | A | 111.53 | 111.10 | 0.13 ± 0.03 | 0.16 | Nb 46%, V 24%, Sn 16% |
| 114.34 | A | 115.26 | 113.58 | 0.49 ± 0.04 | 0.61 | Nb 32%, O 28%, V 27% |
| 118.90 | A | 118.75 | 119.25 | -0.15 ± 0.07 | -0.18 | Nb 37%, V 31%, O 17% |
| 122.69 | A | 123.42 | 121.96 | 0.43 ± 0.02 | 0.49 | V 40%, Nb 25%, O 22% |
| 130.27 | A | 130.49 | 129.91 | 0.17 ± 0.05 | 0.18 | V 39%, Nb 27%, O 22% |
| 135.99 | A | 136.33 | 135.83 | 0.15 ± 0.05 | 0.15 | V 36%, Nb 35%, O 19% |
| 142.92 | A | 143.43 | 142.54 | 0.26 ± 0.03 | 0.26 | Nb 30%, V 25%, O 24% |
| 145.12 | A | 145.73 | 144.57 | 0.34 ± 0.02 | 0.33 | V 30%, Nb 25%, Sn 25% |
| 148.45 | A | 148.99 | 148.11 | 0.26 ± 0.06 | 0.25 | V 39%, O 24%, Nb 22% |
| 154.38 | A | 154.47 | 154.76 | -0.09 ± 0.15 | -0.08 | V 34%, O 30%, Nb 19% |
| 156.44 | A | 157.12 | 155.79 | 0.39 ± 0.01 | 0.35 | V 43%, O 27%, Nb 19% |
| 161.70 | A | 162.28 | 161.31 | 0.28 ± 0.05 | 0.25 | V 38%, O 37% |
| 167.91 | A | 167.75 | 168.20 | -0.13 ± 0.05 | -0.11 | O 41%, V 25%, Nb 20% |
| 168.44 | A | 167.92 | 169.21 | -0.38 ± 0.09 | -0.32 | O 52%, V 34% |
| 170.50 | A | 170.22 | 170.89 | -0.20 ± 0.04 | -0.16 | O 44%, V 23%, Nb 23% |
| 173.61 | A | 174.74 | 172.85 | 0.55 ± 0.09 | 0.45 | O 60%, V 21% |
| 177.75 | A | 178.58 | 176.89 | 0.50 ± 0.03 | 0.40 | Sn 29%, V 27%, O 27% |
| 182.38 | A | 184.55 | 180.51 | 1.18 ± 0.06 | 0.92 | O 42%, V 29%, Sn 18% |
| 184.41 | A | 185.94 | 183.04 | 0.85 ± 0.03 | 0.66 | V 36%, O 33%, Nb 17% |
| 187.04 | A | 188.63 | 185.71 | 0.86 ± 0.06 | 0.65 | O 41%, V 31%, Nb 22% |
| 189.47 | A | 191.11 | 188.12 | 0.88 ± 0.07 | 0.66 | O 42%, V 31%, Nb 25% |
| 192.93 | A | 194.87 | 191.21 | 1.07 ± 0.04 | 0.79 | V 47%, O 40% |
| 193.52 | A | 195.32 | 191.98 | 0.98 ± 0.06 | 0.72 | O 54%, V 28%, Nb 16% |
| 196.18 | A | 197.59 | 194.96 | 0.77 ± 0.04 | 0.56 | O 50%, V 29% |
| 199.69 | A | 200.81 | 198.59 | 0.65 ± 0.02 | 0.46 | O 58%, V 29% |
| 202.97 | A | 204.89 | 201.24 | 1.07 ± 0.03 | 0.75 | O 43%, V 42% |
| 207.19 | A | 208.61 | 205.91 | 0.79 ± 0.03 | 0.54 | O 67%, V 29% |
| 211.75 | A | 213.36 | 210.22 | 0.92 ± 0.01 | 0.62 | O 56%, V 35% |
| 216.68 | A | 217.65 | 215.88 | 0.52 ± 0.04 | 0.34 | O 55%, V 34% |
| 218.52 | A | 220.52 | 216.69 | 1.12 ± 0.03 | 0.73 | O 48%, V 40% |
| 221.12 | A | 222.28 | 220.25 | 0.59 ± 0.07 | 0.38 | O 62%, V 26% |
| 225.51 | A | 228.32 | 222.90 | 1.59 ± 0.02 | 1.00 | O 61%, V 32% |
| 228.03 | A | 229.23 | 227.01 | 0.65 ± 0.04 | 0.41 | O 64%, V 18% |
| 232.04 | A | 232.78 | 231.36 | 0.41 ± 0.01 | 0.25 | O 64%, V 28% |
| 233.24 | A | 234.10 | 232.46 | 0.48 ± 0.02 | 0.29 | O 58%, V 27% |
| 235.47 | A | 237.10 | 234.00 | 0.91 ± 0.03 | 0.55 | O 58%, V 25% |
| 237.72 | A | 240.78 | 234.99 | 1.70 ± 0.06 | 1.01 | O 62%, V 26% |
| 238.00 | A | 239.70 | 236.43 | 0.96 ± 0.02 | 0.57 | O 79%, V 17% |
| 241.10 | A | 243.04 | 239.20 | 1.12 ± 0.02 | 0.66 | O 58%, V 33% |
| 243.65 | A | 246.52 | 241.02 | 1.61 ± 0.03 | 0.94 | O 62%, V 27% |
| 247.49 | A | 249.86 | 245.33 | 1.33 ± 0.03 | 0.76 | O 65%, V 27% |
| 250.02 | A | 252.33 | 247.84 | 1.32 ± 0.01 | 0.75 | O 64%, V 29% |
| 251.82 | A | 253.73 | 249.76 | 1.16 ± 0.08 | 0.66 | O 73%, V 16% |
| 254.36 | A | 256.36 | 252.61 | 1.10 ± 0.05 | 0.62 | O 72%, V 21% |
| 257.06 | A | 259.59 | 254.71 | 1.43 ± 0.02 | 0.79 | O 71%, V 24% |
| 261.24 | A | 264.54 | 258.16 | 1.87 ± 0.02 | 1.02 | O 68%, V 28% |
| 263.10 | A | 265.88 | 260.69 | 1.52 ± 0.07 | 0.82 | O 74%, V 21% |
| 263.79 | A | 266.49 | 261.34 | 1.51 ± 0.04 | 0.81 | O 77%, V 17% |
| 264.32 | A | 266.18 | 262.62 | 1.04 ± 0.02 | 0.56 | O 84% |
| 267.59 | A | 269.83 | 265.43 | 1.29 ± 0.01 | 0.68 | O 70%, V 22% |
| 276.66 | A | 279.09 | 274.33 | 1.39 ± 0.01 | 0.72 | O 77%, V 17% |
| 277.36 | A | 280.75 | 274.36 | 1.87 ± 0.07 | 0.96 | O 80% |
| 279.38 | A | 281.93 | 277.06 | 1.43 ± 0.04 | 0.73 | O 73%, V 21% |
| 281.51 | A | 284.55 | 278.68 | 1.72 ± 0.02 | 0.87 | O 69%, V 23% |
| 283.84 | A | 287.47 | 280.41 | 2.07 ± 0.01 | 1.04 | O 74%, V 18% |
| 286.23 | A | 289.48 | 283.14 | 1.86 ± 0.01 | 0.92 | O 62%, V 28% |
| 288.26 | A | 291.32 | 285.21 | 1.79 ± 0.05 | 0.88 | O 61%, V 34% |
| 291.74 | A | 294.62 | 289.02 | 1.64 ± 0.01 | 0.80 | O 70%, V 23% |
| 295.64 | A | 299.13 | 292.36 | 1.98 ± 0.01 | 0.95 | O 66%, V 25% |
| 296.59 | A | 299.67 | 293.76 | 1.73 ± 0.03 | 0.83 | O 76%, V 17% |
| 299.30 | A | 302.37 | 296.23 | 1.80 ± 0.05 | 0.85 | O 72%, V 19% |
| 302.64 | A | 306.63 | 298.93 | 2.25 ± 0.03 | 1.06 | O 57%, V 33% |
| 304.20 | A | 308.17 | 300.44 | 2.26 ± 0.01 | 1.06 | O 67%, V 23% |
| 306.03 | A | 310.37 | 301.98 | 2.46 ± 0.03 | 1.14 | O 68%, V 27% |
| 309.05 | A | 312.18 | 306.02 | 1.81 ± 0.02 | 0.83 | O 78%, V 19% |
| 311.07 | A | 314.31 | 307.92 | 1.87 ± 0.03 | 0.86 | O 78%, V 18% |
| 311.89 | A | 314.35 | 309.51 | 1.42 ± 0.02 | 0.65 | O 69%, V 26% |
| 318.55 | A | 321.53 | 315.72 | 1.70 ± 0.01 | 0.76 | O 75%, V 21% |
| 321.92 | A | 324.51 | 319.37 | 1.50 ± 0.03 | 0.66 | O 75%, V 19% |
| 323.97 | A | 327.55 | 320.48 | 2.07 ± 0.03 | 0.91 | O 67%, V 24% |
| 325.64 | A | 328.89 | 322.59 | 1.85 ± 0.01 | 0.81 | O 77%, V 21% |
| 325.91 | A | 329.53 | 322.30 | 2.12 ± 0.06 | 0.92 | O 78%, V 19% |
| 329.98 | A | 332.28 | 327.70 | 1.34 ± 0.04 | 0.58 | O 75%, V 17% |
| 332.80 | A | 335.89 | 329.78 | 1.79 ± 0.03 | 0.76 | O 75%, V 18% |
| 335.27 | A | 337.72 | 332.90 | 1.41 ± 0.02 | 0.60 | O 75%, V 20% |
| 336.98 | A | 339.50 | 334.30 | 1.52 ± 0.09 | 0.64 | O 69%, V 26% |
| 341.70 | A | 345.54 | 338.00 | 2.21 ± 0.02 | 0.92 | O 78%, V 19% |
| 342.80 | A | 344.49 | 341.12 | 0.99 ± 0.03 | 0.41 | O 77%, V 20% |
| 345.46 | A | 348.55 | 342.49 | 1.78 ± 0.02 | 0.73 | O 73%, V 21% |
| 347.79 | A | 350.96 | 344.72 | 1.83 ± 0.02 | 0.75 | O 76%, V 19% |
| 349.76 | A | 353.49 | 346.09 | 2.17 ± 0.04 | 0.88 | O 80% |
| 354.08 | A | 356.21 | 351.96 | 1.25 ± 0.03 | 0.50 | O 76%, V 21% |
| 356.84 | A | 360.76 | 353.05 | 2.26 ± 0.02 | 0.90 | O 80%, V 18% |
| 358.78 | A | 362.43 | 355.23 | 2.11 ± 0.03 | 0.84 | O 75%, V 21% |
| 362.65 | A | 364.30 | 361.06 | 0.95 ± 0.01 | 0.37 | O 69%, V 26% |
| 367.00 | A | 369.88 | 363.94 | 1.74 ± 0.10 | 0.67 | O 77%, V 19% |
| 369.16 | A | 372.53 | 365.80 | 1.97 ± 0.05 | 0.76 | O 79%, V 19% |
| 370.23 | A | 373.80 | 366.70 | 2.08 ± 0.05 | 0.80 | O 71%, V 21% |
| 377.07 | A | 380.54 | 373.69 | 2.01 ± 0.03 | 0.76 | O 73%, V 20% |
| 382.33 | A | 386.25 | 378.62 | 2.24 ± 0.01 | 0.83 | O 79%, V 17% |
| 391.21 | A | 395.67 | 386.90 | 2.57 ± 0.03 | 0.93 | O 77%, V 21% |
| 393.68 | A | 397.86 | 389.65 | 2.40 ± 0.02 | 0.87 | O 88% |
| 397.99 | A | 402.50 | 393.69 | 2.58 ± 0.01 | 0.92 | O 83%, V 15% |
| 404.58 | A | 408.87 | 400.50 | 2.45 ± 0.01 | 0.86 | O 85% |
| 405.74 | A | 410.34 | 401.31 | 2.64 ± 0.03 | 0.93 | O 74%, V 23% |
| 408.65 | A | 413.38 | 403.98 | 2.75 ± 0.06 | 0.96 | O 65%, V 30% |
| 414.16 | A | 418.98 | 409.53 | 2.77 ± 0.02 | 0.95 | O 83% |
| 418.81 | A | 422.64 | 415.02 | 2.23 ± 0.05 | 0.76 | O 76%, V 21% |
| 419.91 | A | 423.92 | 416.02 | 2.31 ± 0.03 | 0.78 | O 75%, V 20% |
| 421.29 | A | 425.71 | 416.92 | 2.58 ± 0.06 | 0.87 | O 80%, V 16% |
| 424.31 | A | 428.52 | 420.07 | 2.47 ± 0.08 | 0.83 | O 83% |
| 425.37 | A | 430.90 | 419.96 | 3.20 ± 0.06 | 1.07 | O 81%, V 16% |
| 429.51 | A | 435.20 | 423.84 | 3.33 ± 0.09 | 1.10 | O 79%, V 19% |
| 431.65 | A | 435.13 | 428.28 | 2.01 ± 0.02 | 0.66 | O 85% |
| 436.40 | A | 441.55 | 431.28 | 3.01 ± 0.08 | 0.98 | O 76%, V 20% |
| 440.63 | A | 445.45 | 435.83 | 2.82 ± 0.08 | 0.91 | O 85% |
| 442.32 | A | 446.83 | 437.89 | 2.62 ± 0.05 | 0.84 | O 83% |
| 445.42 | A | 450.05 | 440.90 | 2.68 ± 0.04 | 0.86 | O 76%, V 19% |
| 448.59 | A | 452.91 | 444.27 | 2.53 ± 0.07 | 0.80 | O 88% |
| 452.09 | A | 458.05 | 446.08 | 3.51 ± 0.11 | 1.10 | O 72%, V 23% |
| 457.15 | A | 461.75 | 452.59 | 2.68 ± 0.06 | 0.83 | O 83% |
| 458.88 | A | 463.48 | 454.31 | 2.69 ± 0.07 | 0.83 | O 81% |
| 464.85 | A | 470.03 | 459.73 | 3.02 ± 0.07 | 0.92 | O 83% |
| 465.26 | A | 470.27 | 460.18 | 2.95 ± 0.10 | 0.90 | O 88% |
| 467.81 | A | 472.46 | 463.28 | 2.69 ± 0.04 | 0.82 | O 85% |
| 474.56 | A | 480.99 | 468.24 | 3.74 ± 0.07 | 1.12 | O 80%, V 16% |
| 478.15 | A | 483.12 | 473.21 | 2.90 ± 0.07 | 0.86 | O 66%, V 28% |
| 481.22 | A | 486.34 | 476.15 | 2.98 ± 0.07 | 0.88 | O 90% |
| 483.52 | A | 489.73 | 477.29 | 3.64 ± 0.11 | 1.07 | O 81% |
| 489.78 | A | 495.03 | 484.66 | 3.04 ± 0.05 | 0.88 | O 86% |
| 492.64 | A | 500.06 | 485.27 | 4.33 ± 0.10 | 1.25 | O 81% |
| 494.98 | A | 500.91 | 489.34 | 3.39 ± 0.01 | 0.97 | O 78%, V 18% |
| 496.65 | A | 503.64 | 489.75 | 4.07 ± 0.08 | 1.17 | O 80% |
| 500.03 | A | 507.69 | 492.49 | 4.45 ± 0.08 | 1.27 | O 78% |
| 509.30 | A | 515.69 | 502.91 | 3.74 ± 0.10 | 1.05 | O 81%, V 16% |
| 513.84 | A | 520.52 | 507.11 | 3.93 ± 0.12 | 1.09 | O 87% |
| 515.06 | A | 520.29 | 509.68 | 3.11 ± 0.13 | 0.86 | O 89% |
| 521.24 | A | 525.08 | 517.44 | 2.24 ± 0.05 | 0.61 | O 77%, V 17% |
| 524.10 | A | 530.15 | 518.09 | 3.53 ± 0.08 | 0.96 | O 83% |
| 525.88 | A | 531.68 | 520.05 | 3.41 ± 0.10 | 0.92 | O 77%, V 20% |
| 530.76 | A | 537.46 | 523.90 | 3.97 ± 0.15 | 1.06 | O 85% |
| 537.18 | A | 543.10 | 531.24 | 3.47 ± 0.10 | 0.92 | O 84% |
| 542.15 | A | 546.53 | 537.70 | 2.59 ± 0.09 | 0.68 | O 83% |
| 551.92 | A | 558.11 | 545.78 | 3.61 ± 0.09 | 0.93 | O 90% |
| 554.82 | A | 561.12 | 548.44 | 3.71 ± 0.12 | 0.95 | O 88% |
| 560.36 | A | 567.70 | 552.94 | 4.32 ± 0.14 | 1.10 | O 84% |
| 569.16 | A | 576.87 | 561.42 | 4.53 ± 0.13 | 1.13 | O 85% |
| 573.10 | A | 580.25 | 565.88 | 4.21 ± 0.13 | 1.04 | O 84% |
| 575.28 | A | 580.57 | 569.98 | 3.10 ± 0.09 | 0.77 | O 86% |
| 578.02 | A | 582.37 | 573.72 | 2.53 ± 0.05 | 0.62 | O 88% |
| 587.63 | A | 594.60 | 580.65 | 4.09 ± 0.11 | 0.99 | O 88% |
| 594.03 | A | 599.06 | 589.00 | 2.95 ± 0.08 | 0.71 | O 88% |
| 606.70 | A | 612.13 | 601.31 | 3.17 ± 0.07 | 0.74 | O 86% |
| 622.22 | A | 629.01 | 615.35 | 4.00 ± 0.13 | 0.91 | O 88% |
| 627.05 | A | 631.42 | 622.81 | 2.52 ± 0.03 | 0.57 | O 90%; stretches V–O |
| 633.98 | A | 641.14 | 626.64 | 4.25 ± 0.16 | 0.95 | O 91%; stretches V–O |
| 639.45 | A | 642.02 | 636.84 | 1.52 ± 0.05 | 0.34 | O 85%; stretches V–O |
| 653.69 | A | 660.36 | 647.06 | 3.90 ± 0.10 | 0.85 | O 89% |
| 655.28 | A | 664.19 | 646.29 | 5.24 ± 0.16 | 1.14 | O 93% |
| 674.79 | A | 677.04 | 672.35 | 1.37 ± 0.10 | 0.29 | O 78%, V 17%; stretches V–O |
| 679.42 | A | 683.73 | 675.07 | 2.54 ± 0.08 | 0.53 | O 87%; stretches V–O |
| 704.21 | A | 706.52 | 701.77 | 1.39 ± 0.08 | 0.28 | O 79%, V 19%; stretches V–O |
| 716.71 | A | 719.20 | 713.97 | 1.53 ± 0.12 | 0.30 | O 78%, V 19%; stretches V–O |
| 731.57 | A | 736.78 | 726.23 | 3.09 ± 0.12 | 0.60 | O 85%; stretches V–O |
| 739.19 | A | 746.84 | 731.45 | 4.51 ± 0.15 | 0.87 | O 89% |
| 742.52 | A | 748.50 | 736.48 | 3.52 ± 0.11 | 0.67 | O 88%; stretches V–O |
| 748.76 | A | 754.11 | 743.32 | 3.16 ± 0.11 | 0.60 | O 88%; stretches V–O |
| 752.66 | A | 757.51 | 747.70 | 2.87 ± 0.11 | 0.54 | O 90%; stretches V–O |
| 762.59 | A | 766.01 | 758.81 | 2.11 ± 0.16 | 0.39 | O 83%; stretches V–O |
| 768.22 | A | 772.85 | 763.39 | 2.77 ± 0.13 | 0.51 | O 88%; stretches V–O |
| 787.50 | A | 791.30 | 783.61 | 2.25 ± 0.09 | 0.41 | O 87%; stretches V–O |
| 797.29 | A | 796.60 | 798.22 | -0.47 ± 0.09 | -0.08 | O 88%; stretches V–O |
| 841.96 | A | 844.87 | 838.80 | 1.78 ± 0.12 | 0.30 | O 85%; stretches V–O |
| 872.41 | A | 875.11 | 869.43 | 1.66 ± 0.13 | 0.27 | O 85%; stretches V–O |
| 881.42 | A | 886.23 | 876.17 | 2.95 ± 0.21 | 0.48 | O 88%; stretches V–O |
| 881.66 | A | 886.76 | 876.17 | 3.10 ± 0.20 | 0.50 | O 89%; stretches V–O |
| 920.26 | A | 922.50 | 917.85 | 1.36 ± 0.09 | 0.21 | O 82%, V 17%; stretches V–O |
| 933.69 | A | 936.09 | 931.06 | 1.47 ± 0.11 | 0.22 | O 84%; stretches V–O |
| 935.77 | A | 940.19 | 930.85 | 2.74 ± 0.22 | 0.42 | O 91%; stretches V–O |
| 939.23 | A | 942.72 | 935.41 | 2.14 ± 0.15 | 0.32 | O 89%; stretches V–O |
| 942.88 | A | 947.23 | 938.07 | 2.68 ± 0.21 | 0.40 | O 91%; stretches V–O |
| 957.00 | A | 959.81 | 954.10 | 1.67 ± 0.07 | 0.25 | O 87%; stretches V–O |
| 967.59 | A | 970.72 | 964.31 | 1.88 ± 0.10 | 0.28 | O 83%, V 16%; stretches V–O |
| 976.37 | A | 977.29 | 975.36 | 0.56 ± 0.05 | 0.08 | O 81%, V 18%; stretches V–O |

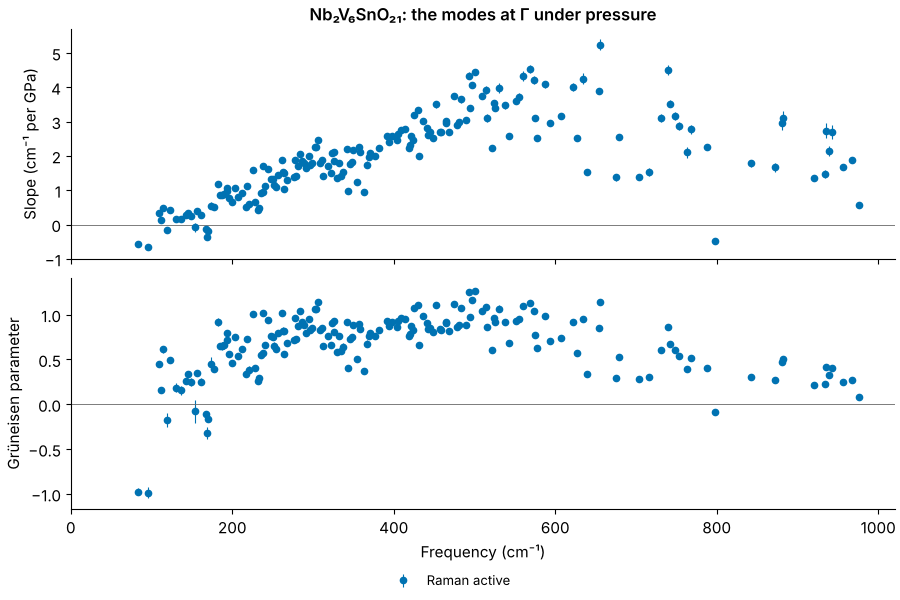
The slope with pressure (top) and the Grüneisen parameter (bottom) of each mode at Γ of ordering F1-193 (P1). An error bar is half the difference between the slopes from squeezing and from stretching.

The error bars are numerical, and rounded up. They leave out the functional's own error, which is usually the larger, and all effects of temperature.


```
Our DFT code, r²SCAN+rVV10+U with spin, the forces in the squeezed cell: 60 atoms (P1 at rest), 4×3×3 k-points, 500 eV, 21 s (median of 361 runs) on one NVIDIA GB200 GPU
Our DFT code, r²SCAN+rVV10+U with spin, the forces in the stretched cell: 60 atoms (P1 at rest), 4×3×3 k-points, 500 eV, 18 s (median of 361 runs) on one NVIDIA GB200 GPU
```

## Photoelasticity: polymorph F1 of Nb2V6SnO21

### Ordering F1-193 (P1)

It stands for 95% of the polymorph at 300 K. Its modes are its own, so what follows isn't averaged with other orderings.

The modes are from r²SCAN+rVV10 with a Hubbard U of 5.66 eV on V, and the response to a field from HSE06, in our DFT code. The log of the vibrations tells of the spins and the U.

A strain changes the refractive indices. The photoelastic tensor p is the slope of the inverse of ε∞ against the strain.

The relaxed cell was strained in each of the six ways, in both senses, with the atoms held at their fractional places. The stress in GPa, positive in tension, and the forces in eV/Å are from r²SCAN+rVV10 with a Hubbard U of 5.66 eV on V on a mesh of 4×3×3 k-points. ε∞ is from HSE06 on a mesh of 2×2×2. Shears are engineering strains, and tensors are listed as xx, yy, zz, yz, xz and xy. Our DFT code returned:

```
strain xx +1%
stress 5.3213 1.4165 0.7343 0.1307 0.0659 0.0416
ε∞ 6.033581 6.245236 6.031871 -0.442908 0.009942 0.382847
V1 -0.13554 -0.06052 -0.02833
V2 0.49732 -0.05049 -0.03063
V3 -0.14614 -0.11403 -0.03503
V4 0.14544 0.10609 0.02749
V5 0.25243 -0.08774 -0.04488
V6 0.50973 -0.04089 -0.04010
V7 -0.56893 0.05540 0.01250
V8 -0.10435 -0.08033 -0.02607
V9 -0.19629 -0.08492 -0.04458
V10 0.50767 -0.03201 -0.02545
V11 -0.55994 0.04932 0.01807
V12 0.07972 -0.02719 -0.00849
Sn1 0.02611 -0.00551 -0.01463
Sn2 0.03482 0.01724 0.00114
Nb1 0.00581 0.09664 0.01498
Nb2 -0.50683 0.00723 -0.01834
Nb3 0.06221 0.10477 0.02542
Nb4 0.06770 0.10757 0.01667
O1 0.29957 -0.16387 0.00270
O2 -0.00234 -0.00351 -0.01571
O3 0.06270 0.00200 -0.01301
O4 0.05024 -0.02908 -0.03632
O5 0.00014 0.01247 -0.04429
O6 -0.00261 -0.00046 -0.00817
O7 -0.36673 0.13388 0.04664
O8 0.05483 0.10052 0.04936
O9 -0.04480 -0.00902 -0.04718
O10 0.06707 0.01457 0.03080
O11 -0.01705 -0.02164 0.05329
O12 0.19593 0.07892 0.05666
O13 -0.12330 -0.11138 -0.04321
O14 -0.04962 0.02503 0.04426
O15 0.49487 -0.13662 0.00758
O16 -0.01272 -0.00786 0.00026
O17 -0.13730 -0.05569 -0.02759
O18 0.05187 -0.03128 -0.04974
O19 -0.00092 0.01752 -0.05977
O20 0.01289 0.00174 -0.00291
O21 -0.39115 0.11512 0.03980
O22 -0.28412 0.08547 0.04419
O23 -0.05236 0.00500 -0.04725
O24 0.06692 0.01471 0.02620
O25 0.00104 -0.01285 0.05020
O26 0.16422 0.04845 0.06335
O27 -0.14714 -0.11320 -0.05066
O28 -0.04952 0.02773 0.05019
O29 0.44892 -0.15579 -0.00886
O30 0.00391 0.00022 -0.00798
O31 0.10291 -0.00357 -0.01563
O32 0.05893 -0.03330 -0.06173
O33 0.00746 0.02203 -0.03655
O34 -0.00226 0.00125 -0.00333
O35 -0.35150 0.10773 0.04083
O36 0.09244 0.10370 0.05657
O37 -0.05194 0.01596 -0.04879
O38 0.07283 0.02078 0.03303
O39 -0.01993 -0.00960 0.05444
O40 0.03893 0.07519 0.07331
O41 -0.15953 -0.11881 -0.04159
O42 -0.05270 0.02689 0.04688

strain xx -1%
stress -5.7767 -1.5006 -0.7640 -0.1524 -0.0610 -0.0367
ε∞ 5.911948 6.185912 6.019234 -0.437583 0.011656 0.360213
V1 0.14264 0.06250 0.02920
V2 -0.53872 0.05883 0.03349
V3 0.14744 0.12453 0.03991
V4 -0.15530 -0.11480 -0.03022
V5 -0.27534 0.09773 0.05038
V6 -0.55479 0.04679 0.04232
V7 0.61173 -0.06796 -0.00881
V8 0.10585 0.08724 0.02929
V9 0.21084 0.09257 0.04953
V10 -0.55250 0.03637 0.02520
V11 0.59892 -0.06276 -0.01908
V12 -0.09565 0.02927 0.01169
Sn1 -0.02632 0.00544 0.01509
Sn2 -0.03756 -0.01669 -0.00155
Nb1 0.00605 -0.10569 -0.01559
Nb2 0.54586 -0.01613 0.02327
Nb3 -0.05585 -0.11286 -0.02939
Nb4 -0.05983 -0.11748 -0.01759
O1 -0.32301 0.18673 -0.00288
O2 0.00185 0.00300 0.01466
O3 -0.06325 0.00964 0.01711
O4 -0.05016 0.02943 0.03681
O5 0.00066 -0.01276 0.04545
O6 0.00332 0.00158 0.00792
O7 0.39279 -0.15121 -0.05335
O8 -0.05885 -0.11736 -0.05672
O9 0.04350 0.01266 0.04756
O10 -0.06703 -0.01440 -0.03175
O11 0.01719 0.02148 -0.05439
O12 -0.20790 -0.09371 -0.06419
O13 0.13255 0.12877 0.04915
O14 0.04951 -0.02624 -0.04514
O15 -0.52927 0.15379 -0.00766
O16 0.01289 0.00673 0.00006
O17 0.14833 0.07012 0.03260
O18 -0.05298 0.03312 0.05261
O19 0.00201 -0.01823 0.06128
O20 -0.01237 -0.00033 0.00268
O21 0.41726 -0.12970 -0.04588
O22 0.30524 -0.10295 -0.05191
O23 0.05217 -0.00241 0.04711
O24 -0.06725 -0.01785 -0.02637
O25 -0.00201 0.01317 -0.04972
O26 -0.17632 -0.06049 -0.07211
O27 0.15959 0.13068 0.05777
O28 0.04931 -0.02861 -0.05116
O29 -0.47895 0.17617 0.01063
O30 -0.00478 -0.00181 0.00722
O31 -0.10705 0.01507 0.02046
O32 -0.05969 0.03449 0.06469
O33 -0.00744 -0.02297 0.03806
O34 0.00316 -0.00054 0.00519
O35 0.37742 -0.12373 -0.04753
O36 -0.09997 -0.12063 -0.06471
O37 0.05123 -0.01480 0.04931
O38 -0.07355 -0.02223 -0.03414
O39 0.01968 0.00938 -0.05496
O40 -0.04080 -0.09002 -0.08332
O41 0.17300 0.13728 0.04704
O42 0.05254 -0.02725 -0.04464

strain yy +1%
stress 1.4072 4.4166 1.5081 -0.2856 0.0342 0.3033
ε∞ 5.982275 6.262827 6.035420 -0.443165 0.010602 0.378484
V1 0.01691 -0.01710 -0.01298
V2 -0.19466 -0.28047 0.00851
V3 -0.06223 0.07039 -0.00960
V4 0.06835 -0.02024 0.01057
V5 0.04242 -0.02863 -0.00925
V6 -0.18972 -0.35353 0.00580
V7 0.14428 0.23112 -0.02692
V8 -0.06156 0.02242 -0.00057
V9 -0.00152 0.01637 0.00107
V10 -0.20831 -0.32081 0.01832
V11 0.13683 0.10926 -0.05970
V12 -0.08151 0.07519 -0.02464
Sn1 -0.03845 0.01021 -0.00671
Sn2 -0.03876 -0.01642 0.00230
Nb1 0.05259 -0.11192 0.14313
Nb2 0.21180 0.15553 -0.06050
Nb3 0.04803 -0.06087 0.13913
Nb4 0.03781 -0.08775 0.12355
O1 0.00877 -0.08567 -0.01519
O2 -0.00716 -0.05871 -0.03542
O3 0.00393 0.09020 0.01525
O4 0.03330 -0.12709 -0.08480
O5 0.01092 0.07285 -0.03335
O6 0.01413 0.01236 0.00203
O7 -0.00263 0.07310 0.01441
O8 0.03911 0.05381 0.03237
O9 -0.18017 -0.09630 -0.15285
O10 0.14026 0.20498 0.06564
O11 0.02551 -0.10779 0.07910
O12 0.06986 -0.03659 0.02672
O13 -0.04066 0.07667 -0.01228
O14 -0.02605 0.07448 0.04319
O15 0.00568 -0.08394 -0.01217
O16 -0.00847 -0.03206 -0.02289
O17 -0.09934 0.01820 -0.00686
O18 0.03909 -0.12297 -0.07407
O19 0.00647 0.07234 -0.03804
O20 0.01924 0.03811 -0.00328
O21 0.01812 0.06377 0.00939
O22 -0.04436 0.07222 0.03389
O23 -0.13025 -0.04738 -0.13337
O24 0.13775 0.22843 0.04822
O25 0.01970 -0.06857 0.05895
O26 0.04400 -0.05956 0.02618
O27 -0.04218 0.08461 -0.00802
O28 -0.03401 0.08581 0.03826
O29 0.02848 -0.09028 -0.01507
O30 -0.02010 -0.06164 -0.03012
O31 0.00840 0.08723 0.01085
O32 0.04121 -0.10499 -0.07909
O33 -0.01494 0.08406 -0.05508
O34 -0.00337 0.02777 0.00157
O35 0.01677 0.07285 0.01148
O36 0.05056 0.06467 0.03476
O37 -0.12293 0.00262 -0.14653
O38 0.14528 0.19495 0.06977
O39 0.01520 -0.08869 0.04397
O40 0.01614 -0.08403 0.02733
O41 -0.03901 0.02099 -0.02511
O42 -0.02447 0.08644 0.04870

strain yy -1%
stress -1.5100 -4.7212 -1.5928 0.3148 -0.0305 -0.3283
ε∞ 5.960735 6.168839 6.016329 -0.437687 0.010770 0.364173
V1 -0.01864 0.01359 0.01175
V2 0.21158 0.29927 -0.01392
V3 0.05967 -0.07079 0.01567
V4 -0.06997 0.02465 -0.01256
V5 -0.04329 0.02654 0.00987
V6 0.20705 0.37824 -0.00960
V7 -0.15841 -0.24293 0.03630
V8 0.05936 -0.01964 0.00264
V9 0.00158 -0.01801 -0.00123
V10 0.22446 0.34243 -0.02586
V11 -0.14940 -0.10983 0.06893
V12 0.07905 -0.07312 0.02979
Sn1 0.04083 -0.01205 0.00753
Sn2 0.04091 0.02124 -0.00173
Nb1 -0.04877 0.11467 -0.15650
Nb2 -0.22880 -0.16020 0.07222
Nb3 -0.04307 0.05929 -0.15040
Nb4 -0.03419 0.09042 -0.13578
O1 -0.00887 0.08811 0.01616
O2 0.00600 0.06593 0.02954
O3 -0.00691 -0.11160 -0.02077
O4 -0.03534 0.12830 0.08691
O5 -0.00821 -0.08522 0.03891
O6 -0.01363 -0.01719 0.00230
O7 0.00450 -0.07466 -0.01568
O8 -0.03764 -0.04549 -0.03244
O9 0.19889 0.11323 0.16288
O10 -0.15562 -0.22218 -0.07254
O11 -0.03117 0.12081 -0.08687
O12 -0.06775 0.05357 -0.02544
O13 0.03379 -0.09949 0.01014
O14 0.02733 -0.07497 -0.04404
O15 -0.00559 0.08654 0.01362
O16 0.00712 0.03606 0.01923
O17 0.10063 -0.03258 0.00413
O18 -0.04207 0.12572 0.07736
O19 -0.00299 -0.08269 0.04278
O20 -0.01843 -0.04594 0.00963
O21 -0.01890 -0.06511 -0.01036
O22 0.04751 -0.06861 -0.03487
O23 0.14477 0.05591 0.14428
O24 -0.15308 -0.25018 -0.05223
O25 -0.02457 0.08000 -0.06461
O26 -0.03957 0.07747 -0.02463
O27 0.03597 -0.10650 0.00513
O28 0.03579 -0.08627 -0.03975
O29 -0.02896 0.09356 0.01653
O30 0.01935 0.06937 0.02439
O31 -0.01206 -0.10678 -0.01485
O32 -0.04384 0.10623 0.08222
O33 0.01883 -0.09583 0.06315
O34 0.00539 -0.03343 0.00568
O35 -0.01404 -0.07631 -0.01301
O36 -0.05140 -0.05788 -0.03515
O37 0.13574 0.00128 0.15887
O38 -0.16147 -0.21233 -0.07664
O39 -0.01978 0.10183 -0.04910
O40 -0.01016 0.10543 -0.02611
O41 0.03494 -0.03533 0.02449
O42 0.02558 -0.08656 -0.04636

strain zz +1%
stress 0.7227 1.5015 4.8294 0.1979 -0.2014 -0.3765
ε∞ 5.962368 6.216578 6.073699 -0.447698 0.010539 0.361724
V1 -0.00297 0.00978 -0.01644
V2 -0.04813 0.04384 0.02003
V3 -0.04794 0.10394 0.40476
V4 -0.02518 -0.02651 -0.03180
V5 -0.01380 0.00182 0.01642
V6 -0.05311 0.05272 0.03538
V7 0.07524 -0.05647 0.24536
V8 -0.04304 0.10101 0.41326
V9 0.01855 0.00002 -0.03444
V10 -0.04670 0.04332 0.01952
V11 0.08557 -0.01478 0.25936
V12 -0.08844 0.11028 0.45840
Sn1 0.01177 -0.01226 0.02867
Sn2 0.00936 0.00464 0.01875
Nb1 0.02632 -0.10658 -0.40100
Nb2 0.09333 -0.06263 0.24320
Nb3 0.01930 -0.12009 -0.35774
Nb4 0.02967 -0.09224 -0.39519
O1 0.03052 0.00282 -0.02542
O2 -0.04840 0.03935 -0.21589
O3 0.05444 0.02080 -0.01281
O4 0.08084 -0.19947 -0.27051
O5 0.01878 -0.00729 -0.00652
O6 0.04641 -0.04830 0.02584
O7 -0.02520 0.01163 0.02826
O8 -0.04441 -0.00789 0.01104
O9 -0.05197 0.02011 -0.09420
O10 0.03449 0.03950 0.06506
O11 0.01781 -0.03329 0.04649
O12 -0.00596 0.00687 0.00367
O13 0.01963 0.00908 -0.00559
O14 -0.09067 0.14233 0.21410
O15 0.03543 -0.01243 -0.02302
O16 -0.06396 0.03010 -0.17216
O17 0.04831 0.02120 -0.01049
O18 0.08376 -0.20075 -0.32433
O19 0.02160 -0.00188 -0.02916
O20 0.05597 -0.04948 0.03917
O21 -0.04047 0.01348 0.02858
O22 -0.06415 0.00349 0.02050
O23 -0.03596 0.01760 -0.07730
O24 0.03453 0.04693 0.05799
O25 -0.00986 0.01400 0.02900
O26 -0.01847 -0.00912 0.00758
O27 0.02143 0.00947 -0.00801
O28 -0.09034 0.15905 0.15495
O29 0.02641 -0.01161 -0.02315
O30 -0.06868 0.05797 -0.21124
O31 0.05216 0.01828 -0.00778
O32 0.11479 -0.20005 -0.37571
O33 0.02287 0.00286 -0.06163
O34 0.04770 -0.05633 0.05375
O35 -0.02485 0.00735 0.02246
O36 -0.04749 -0.00979 0.01057
O37 -0.03931 0.02660 -0.07885
O38 0.04037 0.02974 0.06686
O39 -0.03048 -0.00294 0.00682
O40 -0.02659 -0.00905 0.00586
O41 0.00482 -0.01833 -0.00753
O42 -0.08562 0.14758 0.21623

strain zz -1%
stress -0.7760 -1.5994 -5.1981 -0.2302 0.2294 0.4191
ε∞ 5.980318 6.213818 5.980349 -0.432515 0.010500 0.380414
V1 0.00211 -0.01298 0.01631
V2 0.05098 -0.05537 -0.02683
V3 0.05243 -0.11571 -0.42094
V4 0.02715 0.02725 0.03399
V5 0.01587 -0.00089 -0.01886
V6 0.05479 -0.06813 -0.04272
V7 -0.08193 0.06802 -0.25912
V8 0.04973 -0.11342 -0.43244
V9 -0.01799 0.00166 0.03672
V10 0.04815 -0.05741 -0.02670
V11 -0.09375 0.02423 -0.27811
V12 0.09639 -0.12433 -0.47972
Sn1 -0.01095 0.01207 -0.03235
Sn2 -0.00815 -0.00362 -0.02004
Nb1 -0.03244 0.11966 0.42735
Nb2 -0.10259 0.07802 -0.25703
Nb3 -0.02385 0.13436 0.37555
Nb4 -0.03468 0.10532 0.42040
O1 -0.03254 -0.00242 0.02446
O2 0.05652 -0.04910 0.24141
O3 -0.05592 -0.02223 0.01191
O4 -0.08654 0.21473 0.27161
O5 -0.02338 0.01313 -0.01037
O6 -0.05348 0.06068 -0.04027
O7 0.02863 -0.01162 -0.02800
O8 0.04675 0.00771 -0.01010
O9 0.05336 -0.02344 0.09633
O10 -0.03452 -0.03470 -0.06869
O11 -0.01718 0.02927 -0.03047
O12 0.00522 -0.00831 -0.00250
O13 -0.02186 -0.00929 0.00501
O14 0.09988 -0.15609 -0.21848
O15 -0.03805 0.01288 0.02273
O16 0.07445 -0.03953 0.19596
O17 -0.05024 -0.02201 0.00975
O18 -0.09097 0.21804 0.33310
O19 -0.02565 0.00603 0.01334
O20 -0.06309 0.06170 -0.05429
O21 0.04248 -0.01366 -0.02841
O22 0.06928 -0.00520 -0.01986
O23 0.03656 -0.02178 0.07864
O24 -0.03501 -0.04597 -0.06070
O25 0.01347 -0.02053 -0.01143
O26 0.01736 0.00810 -0.00673
O27 -0.02262 -0.00966 0.00785
O28 0.09944 -0.17244 -0.15325
O29 -0.02846 0.01230 0.02271
O30 0.07910 -0.07120 0.23952
O31 -0.05517 -0.01913 0.00730
O32 -0.12399 0.21665 0.38893
O33 -0.02940 0.00193 0.05145
O34 -0.05432 0.06911 -0.06797
O35 0.02983 -0.00859 -0.02247
O36 0.04784 0.00964 -0.00994
O37 0.03930 -0.03241 0.08082
O38 -0.04131 -0.02557 -0.07084
O39 0.03571 -0.00287 0.01200
O40 0.02706 0.00844 -0.00507
O41 -0.00387 0.01935 0.00672
O42 0.09409 -0.16069 -0.21720

strain yz +2%
stress 0.2508 -0.6829 0.3353 2.9592 -0.4490 -0.0018
ε∞ 5.985856 6.222119 6.040611 -0.419264 0.020806 0.371938
V1 0.00832 -0.03800 0.02488
V2 0.06633 0.16412 0.18271
V3 -0.21504 0.15032 0.42719
V4 0.05895 0.01453 -0.03197
V5 0.04862 -0.01068 -0.00879
V6 0.07260 0.14061 0.21979
V7 -0.06803 -0.15546 -0.21827
V8 -0.22304 0.15799 0.42158
V9 -0.01883 -0.04013 -0.00215
V10 0.04755 0.15761 0.17367
V11 -0.08112 -0.21865 -0.16899
V12 -0.23454 0.10573 0.45808
Sn1 -0.02504 -0.00118 -0.01607
Sn2 -0.02078 0.01748 0.01352
Nb1 0.16754 0.14137 -0.48987
Nb2 -0.06773 -0.23515 -0.26760
Nb3 0.19618 0.09414 -0.53359
Nb4 0.16068 0.09808 -0.48221
O1 0.04535 -0.03714 -0.01986
O2 0.00440 0.05420 0.01846
O3 -0.03520 -0.02495 0.04092
O4 0.07798 -0.23061 -0.38042
O5 0.03698 -0.14415 -0.07466
O6 0.02725 -0.08990 0.00623
O7 -0.01177 0.02986 0.04604
O8 0.06607 0.09439 -0.01631
O9 0.04831 -0.16912 0.25254
O10 -0.01956 0.02672 -0.09205
O11 -0.10646 0.19406 0.05341
O12 0.04581 0.03595 0.01943
O13 -0.04891 -0.01965 -0.02290
O14 -0.05911 0.06353 0.26525
O15 0.02371 -0.02678 -0.04216
O16 -0.02164 0.05731 0.00832
O17 -0.09010 -0.05600 0.03641
O18 0.08207 -0.19234 -0.38285
O19 0.07447 -0.13503 -0.05315
O20 0.00348 -0.10059 0.01764
O21 -0.00391 0.02153 0.05263
O22 -0.01285 0.08473 0.00648
O23 0.03123 -0.14619 0.16704
O24 -0.02352 0.01412 -0.06342
O25 -0.05300 0.17500 0.09177
O26 0.04773 0.03416 0.02256
O27 -0.04586 -0.00198 -0.02161
O28 -0.05747 0.07958 0.24872
O29 0.03327 -0.03693 -0.04068
O30 -0.01383 0.11333 0.02217
O31 -0.02506 -0.01962 0.06394
O32 0.11150 -0.17279 -0.38269
O33 0.04023 -0.14485 -0.04681
O34 0.02598 -0.08010 0.00343
O35 -0.00019 0.02034 0.04396
O36 0.08076 0.10150 -0.00485
O37 0.03749 -0.18393 0.18948
O38 -0.04047 0.03337 -0.09236
O39 -0.08159 0.14895 0.06690
O40 0.03598 0.03916 0.02846
O41 -0.04621 -0.03245 -0.02133
O42 -0.05590 0.08059 0.28395

strain yz -2%
stress -0.3145 0.5197 -0.5217 -2.9368 0.4496 0.0177
ε∞ 5.958824 6.210308 6.014389 -0.459977 0.000184 0.370645
V1 -0.00932 0.03218 -0.02794
V2 -0.06497 -0.16410 -0.17236
V3 0.21236 -0.16829 -0.44907
V4 -0.05232 -0.00179 0.03769
V5 -0.05051 0.01074 0.01104
V6 -0.07265 -0.14359 -0.20931
V7 0.06662 0.15297 0.21303
V8 0.22458 -0.17300 -0.44679
V9 0.01754 0.03624 0.00080
V10 -0.04690 -0.15921 -0.16618
V11 0.07879 0.21848 0.16274
V12 0.23754 -0.12045 -0.47559
Sn1 0.02608 0.00295 0.01521
Sn2 0.02236 -0.01658 -0.01371
Nb1 -0.16175 -0.12009 0.49442
Nb2 0.06476 0.23782 0.26036
Nb3 -0.19216 -0.07034 0.53803
Nb4 -0.15499 -0.07670 0.49282
O1 -0.04007 0.03689 0.02346
O2 -0.00685 -0.04420 -0.02411
O3 0.03561 0.01830 -0.03965
O4 -0.08612 0.24754 0.41330
O5 -0.03832 0.14683 0.08713
O6 -0.02723 0.08759 -0.00176
O7 0.01097 -0.02798 -0.04839
O8 -0.06626 -0.09059 0.01616
O9 -0.04679 0.14002 -0.22462
O10 0.01996 -0.00788 0.07410
O11 0.10455 -0.18859 -0.06513
O12 -0.04848 -0.03430 -0.02144
O13 0.04841 0.01609 0.02344
O14 0.06530 -0.07253 -0.28842
O15 -0.02002 0.02664 0.04513
O16 0.02031 -0.05238 -0.01467
O17 0.08948 0.04903 -0.03688
O18 -0.09219 0.21027 0.41832
O19 -0.07505 0.13277 0.06391
O20 -0.00562 0.09491 -0.01272
O21 0.00055 -0.02032 -0.05511
O22 0.01223 -0.08117 -0.00612
O23 -0.03028 0.11985 -0.14535
O24 0.02320 -0.00299 0.04628
O25 0.05122 -0.17857 -0.10806
O26 -0.05211 -0.03328 -0.02468
O27 0.04641 -0.00191 0.02244
O28 0.06659 -0.09364 -0.27800
O29 -0.02929 0.03660 0.04297
O30 0.01354 -0.10411 -0.02929
O31 0.02215 0.01268 -0.06191
O32 -0.12092 0.18415 0.41145
O33 -0.03940 0.14628 0.05974
O34 -0.02387 0.07777 0.00135
O35 -0.00006 -0.02029 -0.04630
O36 -0.08323 -0.09739 0.00449
O37 -0.03632 0.15362 -0.16559
O38 0.03862 -0.01650 0.07289
O39 0.08236 -0.14610 -0.07698
O40 -0.03926 -0.03892 -0.03028
O41 0.04879 0.02941 0.02164
O42 0.06243 -0.09082 -0.30802

strain xz +2%
stress 0.1042 0.0499 -0.4534 -0.4585 1.8106 0.1193
ε∞ 5.968477 6.220129 6.014527 -0.415178 0.062747 0.361011
V1 -0.05624 0.02535 -0.02395
V2 -0.08055 0.06239 -0.06440
V3 0.01636 -0.20765 -0.24515
V4 0.07409 0.04261 -0.02996
V5 -0.10389 0.04307 -0.02864
V6 -0.08860 0.03774 -0.08050
V7 0.07929 -0.07608 0.09731
V8 0.01729 -0.21577 -0.24965
V9 -0.08714 0.01380 -0.00035
V10 -0.05523 0.05323 -0.05657
V11 0.11542 -0.05711 0.10358
V12 0.09474 -0.20437 -0.30072
Sn1 -0.01053 -0.01910 0.00423
Sn2 0.04123 -0.01252 0.00471
Nb1 -0.00819 0.14244 0.18169
Nb2 0.05985 -0.05041 0.10654
Nb3 0.01511 0.16502 0.20201
Nb4 0.00607 0.15123 0.17685
O1 -0.05978 0.02412 -0.01628
O2 -0.03385 0.01501 -0.04317
O3 -0.04088 0.01850 0.03115
O4 -0.07055 0.10008 0.20327
O5 -0.07735 0.03685 0.04952
O6 -0.00303 0.00233 0.00809
O7 0.09951 -0.00375 -0.04637
O8 0.07119 -0.00308 -0.00075
O9 -0.03366 0.02679 -0.06425
O10 0.02965 -0.00118 0.05084
O11 0.09705 -0.07625 -0.02475
O12 0.05434 0.06310 0.03838
O13 -0.03882 -0.04511 0.02798
O14 0.00400 -0.07477 -0.17214
O15 -0.03239 0.00285 0.04313
O16 -0.01814 0.00463 -0.06493
O17 -0.04123 -0.00740 0.03111
O18 -0.07132 0.10128 0.20240
O19 -0.10694 0.04068 0.04762
O20 0.02277 -0.01452 0.02226
O21 0.06852 -0.00354 -0.05673
O22 0.07543 -0.02613 -0.03108
O23 -0.02569 0.02856 -0.05504
O24 0.02045 -0.01819 0.05910
O25 0.04280 -0.04492 -0.03451
O26 0.05608 0.04580 0.03749
O27 -0.04900 -0.04326 0.02575
O28 -0.00119 -0.06734 -0.16256
O29 -0.05964 0.00971 0.02719
O30 0.02064 -0.00398 -0.04603
O31 -0.04042 0.01916 0.03598
O32 -0.11855 0.11392 0.25659
O33 -0.05253 0.04597 0.04792
O34 0.00872 -0.00098 0.01828
O35 0.08466 -0.00763 -0.05129
O36 0.07642 0.00484 -0.00113
O37 -0.02759 0.02260 -0.05624
O38 0.03963 -0.02251 0.07011
O39 0.08381 -0.05191 -0.06613
O40 0.05180 0.03558 0.02110
O41 -0.02758 -0.06382 0.01358
O42 -0.00642 -0.07596 -0.17246

strain xz -2%
stress -0.1506 -0.0793 0.4072 0.4389 -1.8128 -0.0888
ε∞ 5.977116 6.213637 6.039687 -0.465000 -0.041140 0.380920
V1 0.05249 -0.02608 0.02497
V2 0.08165 -0.06163 0.06438
V3 -0.01904 0.21008 0.23952
V4 -0.06973 -0.05136 0.02699
V5 0.09747 -0.04295 0.03658
V6 0.08987 -0.03922 0.08178
V7 -0.08191 0.07674 -0.09632
V8 -0.01683 0.21988 0.24123
V9 0.08693 -0.00800 0.00222
V10 0.05676 -0.05567 0.05646
V11 -0.11866 0.06095 -0.10612
V12 -0.09522 0.20302 0.28953
Sn1 0.01094 0.01775 -0.00461
Sn2 -0.03917 0.01128 -0.00262
Nb1 0.01062 -0.14417 -0.17544
Nb2 -0.06397 0.05370 -0.10533
Nb3 -0.01136 -0.16950 -0.19659
Nb4 -0.00373 -0.15358 -0.17143
O1 0.06498 -0.02525 0.01383
O2 0.03572 -0.01490 0.04626
O3 0.04488 -0.01614 -0.02934
O4 0.07251 -0.09541 -0.19917
O5 0.07899 -0.03605 -0.04841
O6 0.00114 -0.00035 -0.01139
O7 -0.09917 0.00363 0.04772
O8 -0.07403 -0.00026 -0.00106
O9 0.03360 -0.02614 0.06230
O10 -0.02829 0.00445 -0.05052
O11 -0.09646 0.07582 0.01790
O12 -0.06002 -0.06799 -0.04015
O13 0.03723 0.04922 -0.02681
O14 -0.00418 0.06970 0.16806
O15 0.03659 -0.00189 -0.04492
O16 0.02102 -0.00543 0.06951
O17 0.04087 0.01267 -0.02730
O18 0.07323 -0.09502 -0.19738
O19 0.10702 -0.03757 -0.04350
O20 -0.02502 0.01683 -0.02688
O21 -0.07037 0.00266 0.05726
O22 -0.07072 0.01965 0.02735
O23 0.02527 -0.02992 0.05390
O24 -0.02004 0.01852 -0.05778
O25 -0.04671 0.04454 0.03678
O26 -0.06369 -0.05097 -0.04158
O27 0.04938 0.04785 -0.02399
O28 0.00014 0.06302 0.15831
O29 0.06315 -0.00923 -0.02998
O30 -0.01845 0.00254 0.04784
O31 0.04268 -0.01531 -0.03466
O32 0.11810 -0.10660 -0.24694
O33 0.05555 -0.04627 -0.04919
O34 -0.00977 0.00239 -0.01907
O35 -0.08381 0.00608 0.05182
O36 -0.08312 -0.00863 -0.00161
O37 0.02726 -0.02477 0.05552
O38 -0.03970 0.02461 -0.07012
O39 -0.08230 0.04863 0.06350
O40 -0.05648 -0.04020 -0.02313
O41 0.03002 0.06797 -0.01127
O42 0.00586 0.07228 0.17311

strain xy +2%
stress 0.0031 0.5355 -0.8156 -0.0201 0.1018 2.7236
ε∞ 5.966112 6.242087 6.017523 -0.448856 0.008274 0.396025
V1 -0.10318 -0.01064 0.00001
V2 -0.29271 -0.22455 0.08416
V3 -0.30263 0.01499 -0.20605
V4 0.23664 0.09001 0.03183
V5 -0.23871 0.07412 0.03604
V6 -0.33375 -0.25983 0.08669
V7 0.33940 0.07575 -0.08271
V8 -0.29976 0.01331 -0.22996
V9 -0.16815 -0.03302 -0.01677
V10 -0.26919 -0.24359 0.07725
V11 0.32471 0.09275 -0.12072
V12 -0.14579 0.01332 -0.24736
Sn1 0.00093 -0.05758 -0.01055
Sn2 0.06343 -0.03605 -0.00870
Nb1 0.28619 -0.04919 0.15595
Nb2 0.24996 0.24508 -0.08115
Nb3 0.33301 -0.07692 0.19844
Nb4 0.30633 -0.04497 0.16107
O1 -0.26865 -0.03127 0.03612
O2 0.00748 -0.00476 0.08272
O3 -0.07441 0.07204 0.01435
O4 -0.07329 0.06944 0.06701
O5 0.06420 0.01212 -0.03566
O6 -0.01644 0.05112 -0.05685
O7 0.24829 -0.02804 -0.01890
O8 0.16148 0.02702 0.00935
O9 -0.15479 -0.21234 0.01583
O10 0.12953 0.20660 0.00472
O11 -0.05261 0.04842 -0.00971
O12 0.08587 0.02507 0.03298
O13 -0.09226 0.03609 -0.03037
O14 0.05865 -0.05326 -0.04590
O15 -0.27604 0.05183 0.01074
O16 -0.00136 -0.02793 0.07532
O17 -0.11174 -0.04429 -0.02156
O18 -0.07416 0.08756 0.08237
O19 0.05593 -0.00404 -0.02371
O20 -0.02665 0.03689 -0.05712
O21 0.21349 -0.00245 -0.01456
O22 0.20636 -0.05561 -0.01711
O23 -0.16012 -0.16019 0.00046
O24 0.12085 0.19334 -0.00408
O25 -0.05247 0.00676 0.01832
O26 0.06104 -0.02173 0.03477
O27 -0.10561 0.04319 -0.03097
O28 0.06529 -0.07186 -0.06226
O29 -0.27852 0.06431 0.02270
O30 0.02216 -0.02098 0.06690
O31 -0.05849 0.07283 0.02429
O32 -0.07928 0.08131 0.11535
O33 0.09659 -0.02491 -0.02046
O34 -0.00544 0.01514 -0.04964
O35 0.21972 -0.01490 -0.01432
O36 0.17614 0.04256 0.02081
O37 -0.15584 -0.14106 0.01269
O38 0.11817 0.18438 -0.00209
O39 -0.03649 0.01637 0.01291
O40 0.05559 -0.04985 0.01779
O41 -0.05936 -0.00299 -0.04106
O42 0.06050 -0.05490 -0.04967

strain xy -2%
stress -0.1545 -0.7264 0.7735 0.0004 -0.1081 -2.7563
ε∞ 5.981276 6.188525 6.036069 -0.431761 0.012750 0.346374
V1 0.10617 0.01031 -0.00009
V2 0.29251 0.23180 -0.08810
V3 0.31643 0.00978 0.20867
V4 -0.24224 -0.09915 -0.03484
V5 0.22915 -0.06929 -0.03097
V6 0.33247 0.26768 -0.08846
V7 -0.33623 -0.07991 0.08826
V8 0.31551 0.00659 0.23014
V9 0.17337 0.03566 0.01844
V10 0.26943 0.24722 -0.08260
V11 -0.31887 -0.09689 0.12403
V12 0.16002 0.00762 0.24644
Sn1 -0.00050 0.05661 0.01162
Sn2 -0.06011 0.03319 0.00684
Nb1 -0.30435 0.02137 -0.15702
Nb2 -0.25248 -0.25222 0.08879
Nb3 -0.34906 0.04923 -0.20055
Nb4 -0.32728 0.01602 -0.16255
O1 0.25626 0.03625 -0.03576
O2 -0.00857 0.00757 -0.08549
O3 0.07626 -0.06835 -0.01316
O4 0.07471 -0.06730 -0.06383
O5 -0.06055 -0.02370 0.04380
O6 0.01929 -0.05218 0.06019
O7 -0.23819 0.02816 0.01781
O8 -0.16255 -0.03404 -0.01453
O9 0.16359 0.23660 -0.01862
O10 -0.14076 -0.22685 -0.00338
O11 0.05158 -0.03701 -0.00054
O12 -0.10366 -0.03507 -0.03944
O13 0.10564 -0.02535 0.03409
O14 -0.05889 0.05219 0.04323
O15 0.26364 -0.04921 -0.01053
O16 -0.00144 0.03188 -0.07995
O17 0.12152 0.04903 0.02361
O18 0.07440 -0.08355 -0.07677
O19 -0.05373 -0.00842 0.03382
O20 0.02773 -0.03702 0.06035
O21 -0.20645 0.00466 0.01366
O22 -0.18860 0.04743 0.01318
O23 0.17123 0.18040 -0.00302
O24 -0.13129 -0.21603 0.00614
O25 0.04889 0.00322 -0.02456
O26 -0.07406 0.01811 -0.04062
O27 0.12004 -0.03529 0.03476
O28 -0.06582 0.07062 0.05927
O29 0.26196 -0.05822 -0.02103
O30 -0.02351 0.02243 -0.07090
O31 0.05440 -0.06642 -0.02150
O32 0.07948 -0.07835 -0.10847
O33 -0.09487 0.01290 0.03035
O34 0.00911 -0.01825 0.05514
O35 -0.21136 0.01486 0.01282
O36 -0.18038 -0.04868 -0.02602
O37 0.16542 0.16086 -0.01565
O38 -0.13161 -0.20635 0.00282
O39 0.03542 -0.00784 -0.02004
O40 -0.06463 0.04389 -0.02383
O41 0.07731 0.01278 0.04433
O42 -0.06090 0.05403 0.05021
```

For the strain xx, ε∞ xx has the slope (6.033581 − 5.911948)/0.02 = 6.0817. The slope of the inverse is −ε∞⁻¹ (slope) ε∞⁻¹. Here and for the indices, ε∞ is the unstrained one of the permittivity's run, from a mesh of 3×3×2, whose xx, yy, zz, yz, xz and xy are 6.0827, 6.2664, 6.0335, -0.4401, 0.0154, 0.3939. With the light's pairs xx, yy, zz, yz, xz and xy as rows and the strains as columns, and averaged over the symmetry, p with the atoms held is:

```
-0.162  -0.027   0.021  -0.018   0.005   0.014
-0.073  -0.119  -0.004  -0.011  -0.010  -0.029
-0.017  -0.026  -0.127  -0.022   0.014   0.014
 0.000  -0.003   0.011  -0.028  -0.028   0.010
 0.001  -0.001   0.001  -0.012  -0.068   0.000
-0.015  -0.009   0.023   0.000   0.008  -0.031
```

The strain's forces shift the atoms by the inverse of the force constants times those forces, and the Raman tensors turn the shifts into a further change of ε∞, 4π/V times their product. That adds:

```
 0.561   0.074  -0.023   0.024   0.008   0.028
 0.131   0.245   0.183   0.006   0.005   0.035
 0.074   0.182   0.350   0.060  -0.041  -0.018
-0.054  -0.048   0.104   0.023  -0.008  -0.021
 0.010   0.015  -0.062  -0.031   0.023   0.017
-0.037   0.044   0.026  -0.010  -0.004  -0.005
```

So the whole tensor is:

```
 0.399   0.046  -0.002   0.006   0.013   0.043
 0.058   0.127   0.179  -0.006  -0.005   0.006
 0.057   0.156   0.224   0.038  -0.028  -0.003
-0.053  -0.051   0.115  -0.005  -0.036  -0.011
 0.011   0.014  -0.061  -0.043  -0.046   0.017
-0.052   0.034   0.049  -0.010   0.004  -0.036
```

The strain xx was repeated from a mesh of 3×3×2, which returned these values of ε∞ for its two senses:

```
6.144664 6.298100 6.040422 -0.442661 0.014758 0.406055
6.025208 6.236819 6.027731 -0.437360 0.016288 0.382433
```

Its largest entry is p₁₁ = 0.399. The tests of the frequencies move the ions' part by up to 0.0004, and an error of 3% in every Raman tensor, half of the largest change that the finer mesh made in a tensor's square, by up to 0.0194. That repeat moves its column by up to 0.0031. In quadrature, and rounded up, that is ±0.020. The cutoff and the size of the strains weren't tested.

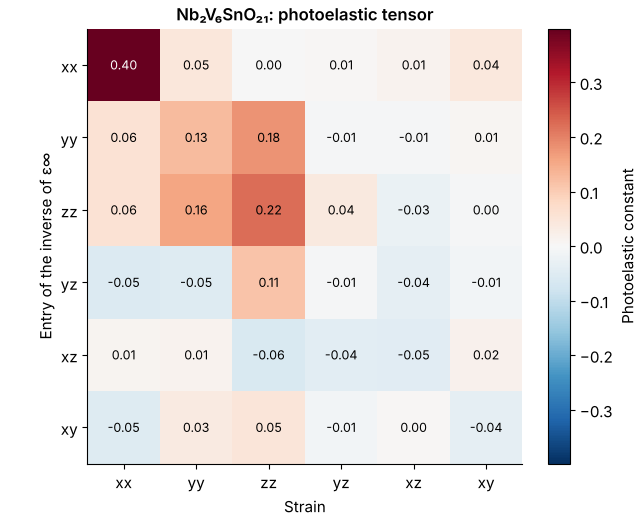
The photoelastic constants of ordering F1-193 (P1), with the atoms free: the change of each entry of the inverse of ε∞ for each strain.

The same stresses and forces give the elastic constants in GPa, with the atoms free:

```
243.5   89.8   90.9   -9.5    5.5   11.2
 89.8  248.7  100.6  -29.0    4.6   20.2
 90.9  100.6  282.7  -10.8   -1.5    3.0
 -9.5  -29.0  -10.8   85.6   -3.6    0.1
  5.5    4.6   -1.5   -3.6   65.8   -3.7
 11.2   20.2    3.0    0.1   -3.7   75.0
```

Their inverse gives the strains for a pressure of 1 GPa as -0.2571, -0.2611, -0.1846, -0.1391, 0.0345, 0.1183%. Through p, ε∞ then changes by 0.04094, 0.03223 and 0.03793 along x, y and z, and over 2n that is 0.00830, 0.00644 and 0.00772 in the index for each GPa.

Sound bends light in proportion to n⁶p²/ρv³. The density ρ is 4886 kg/m³, and the speed v of a compression along each axis, taken as √(C/ρ) with that axis's own constant, is 7060, 7135 and 7607 m/s. With the light's polarisation as rows and the sound's direction as columns, the figures in 10⁻¹⁵ s³/kg are:

```
20.80   0.27   0.00
 0.48   2.23   3.65
 0.42   3.01   5.11
```

That leaves out the coupling to shear waves along an axis of low symmetry.

The error bars are numerical, and rounded up. They leave out the functional's own error, which is usually the larger, and all effects of temperature.


```
Our DFT code, r²SCAN+rVV10+U with spin, the stress and forces of a strained cell: 60 atoms (P1 at rest), 4×3×3 k-points, 500 eV, 55 s (median of 12 runs) on one NVIDIA GB200 GPU
Our DFT code, HSE06 with spin, ε∞ of a strained cell: 60 atoms (P1 at rest), 2×2×2 k-points, 500 eV, 4.2 min (median of 12 runs) on one NVIDIA GB200 GPU
Our DFT code, HSE06 with spin, ε∞ of a strained cell, from a finer mesh: 60 atoms (P1 at rest), 3×3×2 k-points, 500 eV, 6.6 min (median of 2 runs) on one NVIDIA GB200 GPU
```

## Thermal expansion and heat capacity of polymorph F1

The phonons here are calculated in the learned interatomic potential that was used for the structure search.

A harmonic crystal doesn't expand. A real one does because its frequencies change with strain, so that straining it can lower the phonons' free energy at the cost of some elastic energy. Two routes are taken. The first expands to first order about the static structure, which gives every direction. The second finds the least of the free energy over several volumes, which also gives the bulk modulus against temperature, but it keeps the static shape of the cell at each volume. Neither includes the change of frequency that the phonons' own amplitudes bring.

Polymorph F1 is an ensemble of orderings, and the values are those of ordering F1-193 (P1, 60 atoms) alone. It stands for 95% of the weight at 300 K, which is its own and that of any other orderings that weren't calculated and are assigned to it. It is periodic, so disorder among the sites isn't included.

### Polymorph F1

The ordering (P1, 60 atoms) was taken from DFT and relaxed again in the learned potential, since phonons need a structure at rest in the forces that are used. Its volume went from 10.708 to 10.773 Å³ per atom, a change of 0.6%, and the furthest that an atom moved within the cell was 0.065 Å. The conventional cell is then a = 7.190, b = 8.803 and c = 10.859 Å, with α = 75.3°, β = 78.6° and γ = 80.1°.

The force constants come from moving each of the 60 atoms of the primitive cell by ±0.02 Å along three axes, in a supercell of 3540 atoms whose shortest repeat is 34.7 Å. On a mesh of 8×6×6 wave vectors, which avoids Γ, the frequencies reach 29.68 THz and average 12.48 THz. The lowest is 0.48 THz, so none is imaginary.

The mesh's modes are spread as follows, per atom of the crystal. Each mode is divided among the elements by their shares of its kinetic energy.

| Frequency (THz) | All | V | Sn | Nb | O |
| --- | --- | --- | --- | --- | --- |
| 0.00 to 0.99 | 0.0017 | 0.0006 | 0.0002 | 0.0003 | 0.0006 |
| 0.99 to 1.98 | 0.0133 | 0.0042 | 0.0020 | 0.0027 | 0.0044 |
| 1.98 to 2.97 | 0.0459 | 0.0129 | 0.0108 | 0.0104 | 0.0119 |
| 2.97 to 3.96 | 0.1094 | 0.0325 | 0.0199 | 0.0302 | 0.0268 |
| 3.96 to 4.95 | 0.1348 | 0.0455 | 0.0161 | 0.0300 | 0.0433 |
| 4.95 to 5.94 | 0.1836 | 0.0608 | 0.0154 | 0.0231 | 0.0843 |
| 5.94 to 6.93 | 0.1904 | 0.0562 | 0.0070 | 0.0191 | 0.1081 |
| 6.93 to 7.92 | 0.2166 | 0.0548 | 0.0060 | 0.0167 | 0.1391 |
| 7.92 to 8.91 | 0.2242 | 0.0462 | 0.0053 | 0.0144 | 0.1583 |
| 8.91 to 9.90 | 0.1993 | 0.0394 | 0.0038 | 0.0079 | 0.1482 |
| 9.90 to 10.88 | 0.1917 | 0.0407 | 0.0031 | 0.0059 | 0.1420 |
| 10.88 to 11.87 | 0.1580 | 0.0300 | 0.0018 | 0.0059 | 0.1203 |
| 11.87 to 12.86 | 0.1628 | 0.0262 | 0.0012 | 0.0038 | 0.1317 |
| 12.86 to 13.85 | 0.1513 | 0.0233 | 0.0012 | 0.0034 | 0.1234 |
| 13.85 to 14.84 | 0.1530 | 0.0219 | 0.0015 | 0.0070 | 0.1225 |
| 14.84 to 15.83 | 0.0968 | 0.0121 | 0.0015 | 0.0038 | 0.0794 |
| 15.83 to 16.82 | 0.0741 | 0.0078 | 0.0010 | 0.0018 | 0.0635 |
| 16.82 to 17.81 | 0.0869 | 0.0088 | 0.0006 | 0.0021 | 0.0754 |
| 17.81 to 18.80 | 0.0542 | 0.0052 | 0.0003 | 0.0011 | 0.0476 |
| 18.80 to 19.79 | 0.0568 | 0.0052 | 0.0004 | 0.0012 | 0.0501 |
| 19.79 to 20.78 | 0.0494 | 0.0050 | 0.0002 | 0.0012 | 0.0431 |
| 20.78 to 21.77 | 0.0319 | 0.0035 | 0.0001 | 0.0008 | 0.0275 |
| 21.77 to 22.76 | 0.0633 | 0.0067 | 0.0002 | 0.0017 | 0.0548 |
| 22.76 to 23.75 | 0.0428 | 0.0058 | 0.0001 | 0.0007 | 0.0362 |
| 23.75 to 24.74 | 0.0574 | 0.0086 | 0.0001 | 0.0008 | 0.0479 |
| 24.74 to 25.73 | 0.0337 | 0.0048 | 0.0001 | 0.0007 | 0.0280 |
| 25.73 to 26.72 | 0.0231 | 0.0028 | 0.0000 | 0.0004 | 0.0199 |
| 26.72 to 27.71 | 0.0444 | 0.0053 | 0.0000 | 0.0011 | 0.0379 |
| 27.71 to 28.70 | 0.0657 | 0.0092 | 0.0000 | 0.0008 | 0.0557 |
| 28.70 to 29.69 | 0.0833 | 0.0140 | 0.0001 | 0.0007 | 0.0685 |

#### Heat capacity and entropy

With x = hν/kT, a mode adds k·x²eˣ/(eˣ − 1)² to the heat capacity, k[x/(eˣ − 1) − ln(1 − e⁻ˣ)] to the entropy, and hν/2 + kT ln(1 − e⁻ˣ) to the free energy. These are averaged over the mesh, and given per atom. The mean square frequency is 203.85 THz², which corresponds to a Debye temperature of (h/k)·√(5⟨ν²⟩/3) = 885 K.

| T (K) | Free energy (meV) | Energy (meV) | Entropy (k) | Cv (k) | Cv (J/(g K)) |
| --- | --- | --- | --- | --- | --- |
| 0 | 77.41 | 77.41 | 0.0000 | 0.0000 | 0.0000 |
| 30 | 77.40 | 77.44 | 0.0138 | 0.0447 | 0.0118 |
| 40 | 77.38 | 77.50 | 0.0341 | 0.1025 | 0.0270 |
| 50 | 77.34 | 77.62 | 0.0651 | 0.1818 | 0.0479 |
| 75 | 77.08 | 78.28 | 0.1854 | 0.4384 | 0.1156 |
| 100 | 76.51 | 79.53 | 0.3504 | 0.7230 | 0.1906 |
| 125 | 75.55 | 81.38 | 0.5414 | 0.9951 | 0.2623 |
| 150 | 74.17 | 83.80 | 0.7449 | 1.2393 | 0.3267 |
| 200 | 70.07 | 90.03 | 1.1587 | 1.6370 | 0.4316 |
| 250 | 64.21 | 97.76 | 1.5573 | 1.9322 | 0.5094 |
| 300 | 56.68 | 106.58 | 1.9299 | 2.1513 | 0.5671 |
| 350 | 47.62 | 116.21 | 2.2745 | 2.3151 | 0.6103 |
| 400 | 37.12 | 126.47 | 2.5921 | 2.4392 | 0.6430 |
| 450 | 25.31 | 137.19 | 2.8851 | 2.5344 | 0.6681 |
| 500 | 12.29 | 148.28 | 3.1561 | 2.6085 | 0.6877 |
| 600 | −17.05 | 171.24 | 3.6417 | 2.7138 | 0.7154 |
| 700 | −50.29 | 194.95 | 4.0656 | 2.7827 | 0.7336 |
| 800 | −86.98 | 219.14 | 4.4404 | 2.8300 | 0.7461 |
| 900 | −126.71 | 243.68 | 4.7758 | 2.8636 | 0.7549 |
| 1000 | −169.19 | 268.47 | 5.0789 | 2.8883 | 0.7614 |

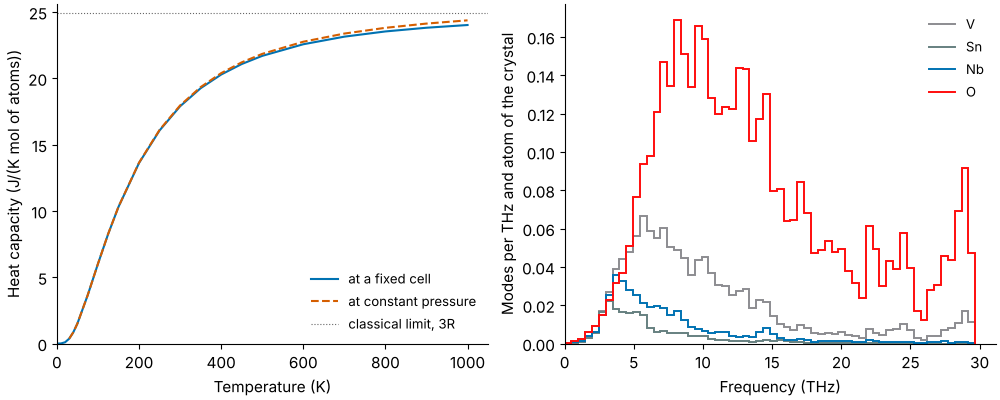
The lattice's heat capacity in F1 (left), and the density of the phonons from which it comes, divided among the elements by their shares of each mode's kinetic energy (right).

#### Stiffness

The cell was strained by ±0.6% in each of the six Voigt directions, with shears as engineering strains, and its atoms were relaxed each time. x, y and z are the Cartesian axes in which the conventional cell's unit vectors are a = (1.000, −0.001, 0.001), b = (0.173, 0.985, 0.001), c = (0.197, 0.221, 0.955). Stresses are in GPa, and positive in tension.

| Strain | xx | yy | zz | yz | xz | xy | Energy (meV/atom) | Largest shift (Å) |
| --- | --- | --- | --- | --- | --- | --- | --- | --- |
| +xx | 1.236 | 0.485 | 0.485 | −0.043 | 0.033 | 0.036 | 0.256 | 0.015 |
| −xx | −1.356 | −0.507 | −0.501 | 0.051 | −0.039 | −0.043 | 0.272 | 0.014 |
| +yy | 0.491 | 1.389 | 0.513 | −0.165 | 0.026 | 0.110 | 0.284 | 0.018 |
| −yy | −0.502 | −1.442 | −0.544 | 0.170 | −0.030 | −0.115 | 0.291 | 0.018 |
| +zz | 0.488 | 0.515 | 1.584 | −0.061 | −0.008 | 0.012 | 0.325 | 0.016 |
| −zz | −0.497 | −0.542 | −1.673 | 0.055 | 0.016 | −0.012 | 0.337 | 0.016 |
| +yz | −0.048 | −0.171 | −0.062 | 0.507 | −0.024 | 0.001 | 0.105 | 0.009 |
| −yz | 0.046 | 0.163 | 0.055 | −0.507 | 0.024 | −0.003 | 0.104 | 0.009 |
| +xz | 0.035 | 0.026 | −0.013 | −0.024 | 0.376 | −0.020 | 0.078 | 0.009 |
| −xz | −0.038 | −0.029 | 0.011 | 0.024 | −0.375 | 0.021 | 0.078 | 0.009 |
| +xy | 0.038 | 0.109 | 0.011 | 0.002 | −0.021 | 0.433 | 0.090 | 0.012 |
| −xy | −0.041 | −0.116 | −0.013 | −0.002 | 0.020 | −0.432 | 0.089 | 0.012 |

Each column of the stiffness is the difference between two such stresses over 0.012. So C₁₁ = (1.236 − (−1.356))/0.012 = 216.0 GPa. Making the matrix symmetric and giving it the relaxed structure's symmetry changes no entry by more than 0.1 GPa.

| C (GPa) | xx | yy | zz | yz | xz | xy |
| --- | --- | --- | --- | --- | --- | --- |
| xx | 216.0 | 82.7 | 82.1 | −7.8 | 6.0 | 6.6 |
| yy | 82.7 | 236.0 | 88.0 | −27.8 | 4.7 | 18.8 |
| zz | 82.1 | 88.0 | 271.4 | −9.7 | −2.0 | 2.0 |
| yz | −7.8 | −27.8 | −9.7 | 84.6 | −4.0 | 0.3 |
| xz | 6.0 | 4.7 | −2.0 | −4.0 | 62.6 | −3.4 |
| xy | 6.6 | 18.8 | 2.0 | 0.3 | −3.4 | 72.1 |

Its least eigenvalue is 60.2 GPa, so it resists every strain. Its inverse is the compliance S, and one over the sum of S's upper left nine entries is the static bulk modulus under even pressure, 131.1 GPa.

#### Grüneisen parameters

The force constants were calculated again in each of the twelve strained cells. A mode with eigenvector e and angular frequency ω then has γᵢ = −⟨e|∂D/∂εᵢ|e⟩/(2ω²) = −∂ln ω/∂εᵢ, where D is the dynamical matrix, and its volume parameter is the mean of γ along x, y and z. The optical modes at Γ are these. Modes within 0.005 THz share their mean. No separate long-range electric term is added to the phonons, so the splitting of longitudinal from transverse optical modes is missing at Γ and rough near it.

| Mode | THz | Mostly | γ xx | γ yy | γ zz | γ volume |
| --- | --- | --- | --- | --- | --- | --- |
| 4 | 2.70 | Sn 34% | −0.92 | −0.01 | −0.97 | −0.63 |
| 5 | 3.06 | V 34% | −0.43 | 0.18 | −0.42 | −0.22 |
| 6 | 3.27 | Nb 39% | −0.01 | 1.05 | 0.10 | 0.38 |
| 7 | 3.31 | V 32% | −0.94 | 1.03 | 1.05 | 0.38 |
| 8 | 3.39 | Nb 38% | −0.97 | 0.90 | 0.17 | 0.04 |
| 9 | 3.66 | V 32% | −0.45 | 0.53 | 1.34 | 0.47 |
| 10 | 3.75 | V 35% | 0.00 | 1.04 | 0.85 | 0.63 |
| 11 | 3.90 | V 36% | −0.55 | 0.63 | 1.43 | 0.50 |
| 12 | 4.19 | V 37% | −0.65 | 0.34 | 1.18 | 0.29 |
| 13 | 4.30 | Nb 29% | −0.51 | 0.81 | 0.61 | 0.30 |
| 14 | 4.37 | Sn 35% | −0.31 | 0.67 | 0.32 | 0.23 |
| 15 | 4.52 | V 41% | −0.26 | 0.30 | 1.48 | 0.51 |
| 16 | 4.71 | V 32% | −0.39 | 0.53 | 1.47 | 0.53 |
| 17 | 4.73 | O 46% | 0.59 | 0.78 | 0.18 | 0.52 |
| 18 | 4.93 | O 42% | 0.28 | 0.43 | −0.30 | 0.14 |
| 19 | 5.03 | O 46% | −0.32 | 0.83 | 0.37 | 0.29 |
| 20 | 5.11 | O 48% | 0.16 | 0.83 | 0.29 | 0.43 |
| 21 | 5.17 | O 57% | 1.23 | 1.03 | 0.65 | 0.97 |
| 22 | 5.31 | V 37% | 0.81 | 0.84 | 0.88 | 0.84 |
| 23 | 5.36 | O 47% | 1.08 | 0.65 | 0.17 | 0.63 |
| 24 | 5.46 | O 46% | 0.51 | 1.31 | 1.08 | 0.97 |
| 25 | 5.53 | O 41% | 1.59 | 0.70 | 0.43 | 0.91 |
| 26 | 5.63 | V 34% | 0.05 | 1.54 | 0.60 | 0.73 |
| 27 | 5.66 | O 67% | 0.70 | 0.95 | 0.56 | 0.74 |
| 28 | 5.79 | V 47% | 0.63 | 0.84 | 0.13 | 0.53 |
| 29 | 5.81 | O 37% | 0.16 | 0.98 | 1.06 | 0.73 |
| 30 | 5.92 | V 44% | 0.65 | 0.72 | 0.68 | 0.68 |
| 31 | 6.02 | O 51% | 0.10 | 0.79 | 1.05 | 0.64 |
| 32 | 6.09 | V 45% | 0.35 | 0.41 | 1.82 | 0.86 |
| 33 | 6.19 | O 59% | 0.59 | 0.80 | 0.72 | 0.70 |
| 34 | 6.31 | O 49% | 0.55 | 1.04 | 0.66 | 0.75 |
| 35 | 6.41 | O 49% | 0.25 | 0.82 | 1.33 | 0.80 |
| 36 | 6.54 | O 57% | 1.25 | 1.04 | 1.41 | 1.23 |
| 37 | 6.57 | O 58% | 0.66 | 0.74 | 0.89 | 0.76 |
| 38 | 6.62 | O 63% | 0.47 | 0.45 | 0.80 | 0.57 |
| 39 | 6.78 | O 73% | 0.52 | 0.83 | 0.59 | 0.65 |
| 40 | 6.94 | O 65% | 1.30 | 0.48 | 1.09 | 0.96 |
| 41 | 6.96 | O 59% | 1.29 | 0.77 | 0.94 | 1.00 |
| 42 | 7.04 | O 69% | 0.24 | 0.76 | 0.48 | 0.49 |
| 43 | 7.09 | O 60% | 0.47 | 0.87 | 1.08 | 0.81 |
| 44 | 7.12 | O 59% | 0.11 | 0.39 | 0.76 | 0.42 |
| 45 | 7.20 | O 67% | 0.17 | 0.45 | 0.60 | 0.41 |
| 46 | 7.24 | O 62% | 0.81 | 0.68 | 0.90 | 0.80 |
| 47 | 7.28 | O 58% | 2.37 | 0.88 | 0.74 | 1.33 |
| 48 | 7.34 | O 60% | 0.86 | 0.48 | 0.66 | 0.67 |
| 49 | 7.42 | O 68% | 0.74 | 0.69 | 1.50 | 0.98 |
| 50 | 7.49 | O 71% | 0.79 | 0.21 | 0.60 | 0.53 |
| 51 | 7.64 | O 59% | 0.69 | 0.70 | 1.09 | 0.83 |
| 52 | 7.72 | O 68% | 0.92 | 0.25 | 0.33 | 0.50 |
| 53 | 7.81 | O 82% | 0.53 | 0.77 | 0.51 | 0.60 |
| 54 | 7.83 | O 72% | 0.65 | 0.65 | 0.41 | 0.57 |
| 55 | 7.90 | O 64% | 1.05 | 0.61 | 0.89 | 0.85 |
| 56 | 8.04 | O 73% | 0.41 | 0.57 | 0.87 | 0.62 |
| 57 | 8.12 | O 73% | 0.99 | 1.00 | 1.08 | 1.02 |
| 58 | 8.19 | O 74% | 1.58 | 0.35 | 0.88 | 0.94 |
| 59 | 8.24 | O 75% | 0.54 | 0.85 | 0.70 | 0.69 |
| 60 | 8.35 | O 78% | 0.35 | 1.37 | 1.15 | 0.96 |
| 61 | 8.41 | O 75% | 0.41 | 0.45 | 0.71 | 0.52 |
| 62 | 8.46 | O 63% | 1.96 | 0.94 | 0.66 | 1.19 |
| 63 | 8.53 | O 64% | 1.12 | 0.62 | 0.75 | 0.83 |
| 64 | 8.60 | O 66% | 0.77 | 0.48 | 0.81 | 0.69 |
| 65 | 8.68 | O 68% | 0.88 | 0.85 | 0.73 | 0.82 |
| 66 | 8.79 | O 64% | 1.07 | 0.59 | 0.37 | 0.67 |
| 67 | 8.81 | O 72% | 0.69 | 0.47 | 0.77 | 0.64 |
| 68 | 8.90 | O 72% | 0.50 | 0.39 | 0.41 | 0.43 |
| 69 | 8.97 | O 75% | 0.50 | 0.48 | 0.44 | 0.47 |
| 70 | 9.01 | O 75% | 1.11 | 0.88 | 0.38 | 0.79 |
| 71 | 9.15 | O 78% | 0.52 | 0.55 | 0.60 | 0.56 |
| 72 | 9.25 | O 76% | 0.08 | 1.12 | 1.16 | 0.78 |
| 73 | 9.27 | O 72% | 0.23 | 1.19 | 1.06 | 0.83 |
| 74 | 9.44 | O 77% | 0.15 | 0.38 | 0.91 | 0.48 |
| 75 | 9.47 | O 76% | 0.60 | 0.62 | 0.85 | 0.69 |
| 76 | 9.53 | O 72% | 0.41 | 0.79 | 0.55 | 0.59 |
| 77 | 9.59 | O 74% | 0.55 | 0.64 | 0.73 | 0.64 |
| 78 | 9.71 | O 81% | 0.53 | 0.77 | 0.84 | 0.71 |
| 79 | 9.86 | O 75% | 0.34 | 0.89 | 0.68 | 0.64 |
| 80 | 9.89 | O 72% | 0.47 | 1.05 | 1.01 | 0.84 |
| 81 | 9.95 | O 75% | 0.47 | 1.16 | 0.70 | 0.78 |
| 82 | 10.08 | O 72% | 0.30 | 0.96 | 1.23 | 0.83 |
| 83 | 10.12 | O 73% | 0.15 | 0.91 | 0.78 | 0.61 |
| 84 | 10.19 | O 80% | 0.43 | 0.58 | 0.72 | 0.58 |
| 85 | 10.32 | O 77% | 0.33 | 0.69 | 0.45 | 0.49 |
| 86 | 10.36 | O 84% | 0.18 | 0.99 | 0.91 | 0.70 |
| 87 | 10.48 | O 80% | 0.49 | 0.50 | 0.31 | 0.44 |
| 88 | 10.64 | O 71% | 0.22 | 0.59 | 0.86 | 0.56 |
| 89 | 10.68 | O 79% | 0.60 | 0.44 | 0.76 | 0.60 |
| 90 | 10.75 | O 79% | 0.63 | 0.31 | 0.66 | 0.53 |
| 91 | 10.84 | O 82% | 0.82 | 0.40 | 0.75 | 0.66 |
| 92 | 10.95 | O 78% | 0.13 | 1.00 | 1.59 | 0.91 |
| 93 | 11.06 | O 75% | 0.30 | 0.66 | 1.14 | 0.70 |
| 94 | 11.08 | O 69% | 0.26 | 0.77 | 1.03 | 0.68 |
| 95 | 11.25 | O 74% | 1.24 | 0.93 | 0.57 | 0.92 |
| 96 | 11.37 | O 83% | 0.14 | 0.79 | 0.76 | 0.57 |
| 97 | 11.48 | O 73% | 0.51 | 0.65 | 0.98 | 0.71 |
| 98 | 11.60 | O 85% | 0.33 | 0.95 | 1.41 | 0.90 |
| 99 | 11.70 | O 79% | 0.75 | 0.86 | 0.95 | 0.85 |
| 100 | 11.79 | O 68% | 1.53 | 0.87 | 0.80 | 1.07 |
| 101 | 11.94 | O 83% | 0.54 | 1.05 | 0.95 | 0.85 |
| 102 | 11.97 | O 76% | 0.67 | 0.91 | 1.10 | 0.89 |
| 103 | 12.24 | O 75% | 0.74 | 1.04 | 0.61 | 0.79 |
| 104 | 12.25 | O 81% | 0.37 | 1.00 | 1.38 | 0.92 |
| 105 | 12.35 | O 73% | 1.09 | 0.60 | 0.81 | 0.84 |
| 106 | 12.37 | O 85% | 0.55 | 0.90 | 0.46 | 0.64 |
| 107 | 12.47 | O 72% | 0.42 | 0.78 | 1.09 | 0.76 |
| 108 | 12.59 | O 73% | 0.49 | 1.02 | 0.80 | 0.77 |
| 109 | 12.62 | O 83% | 0.54 | 1.28 | 1.15 | 0.99 |
| 110 | 12.73 | O 84% | 0.58 | 0.76 | 0.82 | 0.72 |
| 111 | 12.90 | O 89% | 0.82 | 0.70 | 0.54 | 0.69 |
| 112 | 13.02 | O 76% | 0.84 | 1.01 | 1.04 | 0.96 |
| 113 | 13.06 | O 75% | 0.80 | 0.93 | 0.82 | 0.85 |
| 114 | 13.22 | O 75% | 0.84 | 0.95 | 0.74 | 0.84 |
| 115 | 13.33 | O 82% | 0.57 | 0.98 | 0.74 | 0.77 |
| 116 | 13.35 | O 83% | 0.52 | 1.33 | 1.26 | 1.04 |
| 117 | 13.54 | O 85% | 0.95 | 0.82 | 0.52 | 0.76 |
| 118 | 13.60 | O 76% | 0.74 | 1.21 | 1.06 | 1.01 |
| 119 | 13.77 | O 84% | 1.11 | 1.06 | 0.53 | 0.90 |
| 120 | 13.90 | O 75% | 0.69 | 1.41 | 1.31 | 1.13 |
| 121 | 13.97 | O 90% | 1.13 | 1.02 | 0.97 | 1.04 |
| 122 | 14.08 | O 80% | 1.17 | 1.44 | 0.69 | 1.10 |
| 123 | 14.21 | O 82% | 0.94 | 1.35 | 0.86 | 1.05 |
| 124 | 14.38 | O 79% | 0.70 | 1.18 | 1.13 | 1.01 |
| 125 | 14.49 | O 75% | 0.78 | 1.36 | 0.89 | 1.01 |
| 126 | 14.60 | O 74% | 0.99 | 1.25 | 0.94 | 1.06 |
| 127 | 14.65 | O 84% | 0.59 | 1.46 | 1.24 | 1.10 |
| 128 | 14.71 | O 80% | 0.61 | 1.26 | 1.32 | 1.06 |
| 129 | 14.78 | O 85% | 1.03 | 0.95 | 1.02 | 1.00 |
| 130 | 15.01 | O 77% | 0.91 | 1.47 | 0.62 | 1.00 |
| 131 | 15.05 | O 73% | 0.62 | 1.35 | 1.04 | 1.00 |
| 132 | 15.27 | O 86% | 0.64 | 1.18 | 1.00 | 0.94 |
| 133 | 15.45 | O 89% | 0.94 | 1.18 | 0.91 | 1.01 |
| 134 | 15.71 | O 92% | 1.00 | 0.91 | 0.56 | 0.83 |
| 135 | 15.73 | O 80% | 0.55 | 0.99 | 1.05 | 0.86 |
| 136 | 16.11 | O 87% | 0.66 | 1.04 | 1.09 | 0.93 |
| 137 | 16.46 | O 84% | 0.73 | 0.58 | 0.91 | 0.74 |
| 138 | 16.63 | O 85% | 0.23 | 0.56 | 0.72 | 0.50 |
| 139 | 16.78 | O 87% | 0.75 | 0.68 | 0.92 | 0.78 |
| 140 | 16.90 | O 88% | 0.86 | 0.52 | 0.88 | 0.75 |
| 141 | 17.06 | O 86% | 1.11 | 0.80 | 0.67 | 0.86 |
| 142 | 17.20 | O 90% | 0.62 | 1.13 | 1.57 | 1.11 |
| 143 | 17.26 | O 83% | 0.81 | 0.86 | 1.43 | 1.04 |
| 144 | 17.44 | O 89% | 1.09 | 0.89 | 1.75 | 1.24 |
| 145 | 17.99 | O 89% | 0.38 | 0.52 | 1.44 | 0.78 |
| 146 | 18.20 | O 88% | 0.84 | 0.30 | 0.53 | 0.56 |
| 147 | 18.35 | O 89% | 1.16 | 0.57 | 0.70 | 0.81 |
| 148 | 18.90 | O 88% | 0.46 | 0.61 | 1.60 | 0.89 |
| 149 | 19.10 | O 88% | 0.56 | 0.42 | 0.90 | 0.63 |
| 150 | 19.41 | O 88% | 0.71 | 0.83 | 1.49 | 1.01 |
| 151 | 19.62 | O 92% | 0.63 | 1.08 | 1.20 | 0.97 |
| 152 | 19.99 | O 87% | 0.62 | 0.30 | 0.97 | 0.63 |
| 153 | 20.34 | O 89% | 0.45 | 0.78 | 0.74 | 0.66 |
| 154 | 20.39 | O 85% | 0.30 | 0.68 | 1.22 | 0.73 |
| 155 | 21.59 | O 87% | 0.10 | 0.63 | 0.81 | 0.51 |
| 156 | 21.64 | O 82% | 0.60 | 0.31 | −0.16 | 0.25 |
| 157 | 22.00 | O 86% | 0.25 | 0.45 | 0.81 | 0.50 |
| 158 | 22.48 | O 87% | 0.25 | 1.02 | 1.14 | 0.80 |
| 159 | 22.62 | O 88% | 0.58 | 1.10 | 0.87 | 0.85 |
| 160 | 22.94 | O 85% | −0.18 | 0.56 | 0.67 | 0.35 |
| 161 | 23.42 | O 87% | 0.60 | 0.39 | 0.29 | 0.43 |
| 162 | 23.51 | O 86% | 0.89 | 0.14 | 0.07 | 0.37 |
| 163 | 23.74 | O 79% | 0.77 | −0.25 | −0.60 | −0.03 |
| 164 | 24.07 | O 87% | 0.68 | −0.19 | 0.23 | 0.24 |
| 165 | 24.26 | O 84% | 0.56 | 0.03 | 0.05 | 0.22 |
| 166 | 24.58 | O 80% | −0.22 | 0.53 | 0.26 | 0.19 |
| 167 | 25.04 | O 81% | 0.40 | 0.16 | 0.21 | 0.25 |
| 168 | 26.07 | O 84% | 0.45 | 0.04 | 0.00 | 0.17 |
| 169 | 26.74 | O 87% | 0.27 | 0.49 | 0.45 | 0.40 |
| 170 | 26.89 | O 87% | 0.22 | 0.54 | 0.58 | 0.45 |
| 171 | 27.21 | O 86% | 0.09 | 0.39 | 0.35 | 0.28 |
| 172 | 27.73 | O 81% | 0.06 | −0.21 | 0.26 | 0.04 |
| 173 | 28.08 | O 81% | 0.04 | 0.28 | 0.39 | 0.24 |
| 174 | 28.17 | O 91% | 0.50 | 0.50 | 0.50 | 0.50 |
| 175 | 28.34 | O 88% | 0.36 | 0.40 | 0.47 | 0.41 |
| 176 | 28.41 | O 89% | 0.40 | 0.42 | 0.46 | 0.43 |
| 177 | 28.71 | O 84% | 0.16 | 0.24 | 0.44 | 0.28 |
| 178 | 28.77 | O 80% | 0.06 | 0.21 | 0.31 | 0.19 |
| 179 | 29.04 | O 82% | 0.13 | 0.28 | 0.40 | 0.27 |
| 180 | 29.40 | O 79% | 0.24 | 0.17 | 0.03 | 0.15 |

Over the whole mesh, with the branches numbered by frequency at each wave vector:

| Branch | Range (THz) | Mean γ | Its standard deviation | Heat capacity at 300 K (k) | Mostly |
| --- | --- | --- | --- | --- | --- |
| 1 | 0.48 to 2.85 | 0.90 | 0.53 | 0.991 | V 30% |
| 2 | 0.53 to 2.91 | 1.18 | 0.48 | 0.990 | V 30% |
| 3 | 0.91 to 3.01 | 1.06 | 0.54 | 0.985 | V 27% |
| 4 | 2.20 to 3.25 | 0.70 | 0.50 | 0.982 | V 27% |
| 5 | 2.65 to 3.36 | 0.68 | 0.33 | 0.979 | V 27% |
| 6 | 3.06 to 3.54 | 0.57 | 0.35 | 0.977 | V 28% |
| 7 | 3.18 to 3.73 | 0.59 | 0.29 | 0.975 | V 30% |
| 8 | 3.32 to 3.85 | 0.58 | 0.27 | 0.973 | V 31% |
| 9 | 3.44 to 3.94 | 0.63 | 0.22 | 0.971 | V 32% |
| 10 | 3.54 to 4.08 | 0.62 | 0.22 | 0.969 | V 33% |
| 11 | 3.75 to 4.26 | 0.73 | 0.26 | 0.967 | V 33% |
| 12 | 3.84 to 4.33 | 0.66 | 0.26 | 0.965 | V 33% |
| 13 | 3.98 to 4.42 | 0.64 | 0.23 | 0.962 | V 34% |
| 14 | 4.18 to 4.55 | 0.65 | 0.21 | 0.960 | V 34% |
| 15 | 4.33 to 4.71 | 0.63 | 0.20 | 0.958 | V 34% |
| 16 | 4.43 to 4.83 | 0.66 | 0.24 | 0.956 | V 32% |
| 17 | 4.60 to 4.91 | 0.76 | 0.26 | 0.953 | O 39% |
| 18 | 4.69 to 5.03 | 0.73 | 0.25 | 0.951 | O 40% |
| 19 | 4.76 to 5.11 | 0.75 | 0.22 | 0.949 | O 42% |
| 20 | 4.88 to 5.22 | 0.82 | 0.20 | 0.947 | O 41% |
| 21 | 4.99 to 5.31 | 0.81 | 0.20 | 0.945 | O 43% |
| 22 | 5.06 to 5.40 | 0.85 | 0.17 | 0.943 | O 45% |
| 23 | 5.19 to 5.50 | 0.81 | 0.16 | 0.941 | O 46% |
| 24 | 5.27 to 5.55 | 0.82 | 0.16 | 0.939 | O 47% |
| 25 | 5.38 to 5.66 | 0.86 | 0.15 | 0.937 | O 46% |
| 26 | 5.45 to 5.76 | 0.81 | 0.16 | 0.935 | O 47% |
| 27 | 5.55 to 5.87 | 0.77 | 0.15 | 0.934 | O 48% |
| 28 | 5.64 to 5.98 | 0.76 | 0.16 | 0.932 | O 48% |
| 29 | 5.75 to 6.01 | 0.74 | 0.15 | 0.930 | O 50% |
| 30 | 5.82 to 6.11 | 0.76 | 0.14 | 0.928 | O 50% |
| 31 | 5.92 to 6.17 | 0.79 | 0.17 | 0.926 | O 51% |
| 32 | 6.02 to 6.25 | 0.74 | 0.16 | 0.923 | O 52% |
| 33 | 6.15 to 6.33 | 0.72 | 0.13 | 0.921 | O 55% |
| 34 | 6.22 to 6.40 | 0.71 | 0.15 | 0.919 | O 56% |
| 35 | 6.30 to 6.50 | 0.75 | 0.16 | 0.917 | O 56% |
| 36 | 6.43 to 6.58 | 0.81 | 0.16 | 0.914 | O 56% |
| 37 | 6.49 to 6.67 | 0.72 | 0.16 | 0.912 | O 60% |
| 38 | 6.56 to 6.74 | 0.67 | 0.14 | 0.911 | O 60% |
| 39 | 6.61 to 6.83 | 0.70 | 0.17 | 0.909 | O 61% |
| 40 | 6.75 to 6.92 | 0.72 | 0.17 | 0.906 | O 62% |
| 41 | 6.84 to 6.98 | 0.76 | 0.13 | 0.904 | O 63% |
| 42 | 6.88 to 7.05 | 0.72 | 0.13 | 0.902 | O 63% |
| 43 | 6.96 to 7.14 | 0.81 | 0.16 | 0.900 | O 63% |
| 44 | 7.02 to 7.21 | 0.79 | 0.16 | 0.898 | O 63% |
| 45 | 7.07 to 7.28 | 0.84 | 0.18 | 0.896 | O 64% |
| 46 | 7.19 to 7.33 | 0.82 | 0.14 | 0.895 | O 64% |
| 47 | 7.27 to 7.41 | 0.86 | 0.13 | 0.893 | O 62% |
| 48 | 7.33 to 7.47 | 0.82 | 0.12 | 0.891 | O 64% |
| 49 | 7.39 to 7.57 | 0.80 | 0.12 | 0.889 | O 64% |
| 50 | 7.47 to 7.64 | 0.79 | 0.12 | 0.886 | O 65% |
| 51 | 7.56 to 7.73 | 0.82 | 0.11 | 0.884 | O 66% |
| 52 | 7.63 to 7.80 | 0.80 | 0.10 | 0.882 | O 66% |
| 53 | 7.73 to 7.92 | 0.77 | 0.11 | 0.879 | O 66% |
| 54 | 7.82 to 8.01 | 0.78 | 0.11 | 0.877 | O 67% |
| 55 | 7.88 to 8.08 | 0.78 | 0.13 | 0.875 | O 69% |
| 56 | 7.95 to 8.14 | 0.76 | 0.12 | 0.872 | O 69% |
| 57 | 8.05 to 8.22 | 0.78 | 0.12 | 0.870 | O 69% |
| 58 | 8.13 to 8.27 | 0.72 | 0.14 | 0.868 | O 71% |
| 59 | 8.20 to 8.32 | 0.68 | 0.12 | 0.866 | O 72% |
| 60 | 8.26 to 8.42 | 0.70 | 0.12 | 0.864 | O 71% |
| 61 | 8.30 to 8.47 | 0.70 | 0.12 | 0.863 | O 71% |
| 62 | 8.37 to 8.57 | 0.67 | 0.12 | 0.860 | O 72% |
| 63 | 8.43 to 8.66 | 0.73 | 0.11 | 0.858 | O 70% |
| 64 | 8.49 to 8.75 | 0.66 | 0.11 | 0.855 | O 71% |
| 65 | 8.61 to 8.80 | 0.65 | 0.09 | 0.853 | O 71% |
| 66 | 8.69 to 8.87 | 0.66 | 0.10 | 0.851 | O 72% |
| 67 | 8.73 to 8.94 | 0.69 | 0.10 | 0.848 | O 71% |
| 68 | 8.83 to 9.05 | 0.68 | 0.09 | 0.846 | O 70% |
| 69 | 8.90 to 9.10 | 0.70 | 0.10 | 0.843 | O 73% |
| 70 | 8.97 to 9.23 | 0.65 | 0.14 | 0.840 | O 73% |
| 71 | 9.11 to 9.34 | 0.58 | 0.10 | 0.837 | O 77% |
| 72 | 9.18 to 9.42 | 0.64 | 0.09 | 0.834 | O 74% |
| 73 | 9.28 to 9.49 | 0.67 | 0.10 | 0.831 | O 74% |
| 74 | 9.38 to 9.55 | 0.63 | 0.10 | 0.829 | O 75% |
| 75 | 9.48 to 9.62 | 0.61 | 0.11 | 0.826 | O 75% |
| 76 | 9.51 to 9.71 | 0.64 | 0.09 | 0.824 | O 75% |
| 77 | 9.58 to 9.78 | 0.69 | 0.11 | 0.822 | O 74% |
| 78 | 9.64 to 9.87 | 0.67 | 0.09 | 0.819 | O 76% |
| 79 | 9.72 to 9.92 | 0.64 | 0.09 | 0.817 | O 76% |
| 80 | 9.81 to 10.01 | 0.66 | 0.08 | 0.814 | O 74% |
| 81 | 9.88 to 10.08 | 0.64 | 0.08 | 0.812 | O 75% |
| 82 | 9.91 to 10.13 | 0.66 | 0.10 | 0.810 | O 73% |
| 83 | 10.03 to 10.21 | 0.66 | 0.08 | 0.807 | O 73% |
| 84 | 10.12 to 10.29 | 0.65 | 0.10 | 0.805 | O 73% |
| 85 | 10.19 to 10.39 | 0.65 | 0.09 | 0.801 | O 75% |
| 86 | 10.26 to 10.49 | 0.65 | 0.09 | 0.799 | O 74% |
| 87 | 10.40 to 10.57 | 0.62 | 0.12 | 0.795 | O 75% |
| 88 | 10.49 to 10.66 | 0.66 | 0.08 | 0.792 | O 75% |
| 89 | 10.59 to 10.77 | 0.73 | 0.10 | 0.789 | O 73% |
| 90 | 10.69 to 10.85 | 0.73 | 0.09 | 0.786 | O 74% |
| 91 | 10.76 to 10.95 | 0.70 | 0.09 | 0.782 | O 75% |
| 92 | 10.88 to 11.05 | 0.72 | 0.09 | 0.779 | O 76% |
| 93 | 10.95 to 11.15 | 0.77 | 0.07 | 0.776 | O 76% |
| 94 | 11.09 to 11.26 | 0.85 | 0.09 | 0.771 | O 76% |
| 95 | 11.19 to 11.39 | 0.78 | 0.09 | 0.767 | O 76% |
| 96 | 11.30 to 11.51 | 0.73 | 0.12 | 0.764 | O 76% |
| 97 | 11.41 to 11.58 | 0.73 | 0.09 | 0.760 | O 77% |
| 98 | 11.50 to 11.73 | 0.77 | 0.11 | 0.757 | O 77% |
| 99 | 11.61 to 11.81 | 0.75 | 0.09 | 0.753 | O 77% |
| 100 | 11.68 to 11.91 | 0.72 | 0.10 | 0.749 | O 77% |
| 101 | 11.79 to 12.00 | 0.76 | 0.08 | 0.745 | O 77% |
| 102 | 11.89 to 12.12 | 0.76 | 0.07 | 0.741 | O 80% |
| 103 | 12.03 to 12.22 | 0.75 | 0.09 | 0.737 | O 80% |
| 104 | 12.20 to 12.37 | 0.75 | 0.09 | 0.733 | O 80% |
| 105 | 12.27 to 12.45 | 0.77 | 0.08 | 0.730 | O 80% |
| 106 | 12.36 to 12.52 | 0.72 | 0.10 | 0.726 | O 81% |
| 107 | 12.43 to 12.61 | 0.71 | 0.09 | 0.724 | O 80% |
| 108 | 12.55 to 12.71 | 0.77 | 0.10 | 0.720 | O 82% |
| 109 | 12.62 to 12.78 | 0.73 | 0.08 | 0.716 | O 83% |
| 110 | 12.76 to 12.91 | 0.78 | 0.10 | 0.712 | O 83% |
| 111 | 12.84 to 13.01 | 0.85 | 0.11 | 0.709 | O 81% |
| 112 | 12.95 to 13.08 | 0.84 | 0.12 | 0.705 | O 81% |
| 113 | 12.98 to 13.16 | 0.87 | 0.11 | 0.703 | O 80% |
| 114 | 13.05 to 13.28 | 0.91 | 0.10 | 0.699 | O 79% |
| 115 | 13.19 to 13.41 | 0.94 | 0.10 | 0.695 | O 83% |
| 116 | 13.27 to 13.52 | 0.90 | 0.09 | 0.692 | O 80% |
| 117 | 13.40 to 13.61 | 0.91 | 0.08 | 0.687 | O 83% |
| 118 | 13.54 to 13.72 | 0.97 | 0.06 | 0.682 | O 83% |
| 119 | 13.70 to 13.91 | 0.98 | 0.06 | 0.677 | O 84% |
| 120 | 13.82 to 14.00 | 1.02 | 0.11 | 0.672 | O 81% |
| 121 | 13.92 to 14.11 | 1.06 | 0.07 | 0.669 | O 80% |
| 122 | 14.00 to 14.17 | 1.08 | 0.10 | 0.666 | O 80% |
| 123 | 14.13 to 14.30 | 1.07 | 0.06 | 0.660 | O 78% |
| 124 | 14.29 to 14.44 | 1.09 | 0.13 | 0.656 | O 79% |
| 125 | 14.38 to 14.53 | 1.11 | 0.11 | 0.652 | O 77% |
| 126 | 14.46 to 14.63 | 1.10 | 0.07 | 0.650 | O 80% |
| 127 | 14.54 to 14.71 | 1.10 | 0.10 | 0.646 | O 81% |
| 128 | 14.67 to 14.90 | 1.00 | 0.06 | 0.641 | O 84% |
| 129 | 14.80 to 15.01 | 1.03 | 0.10 | 0.636 | O 83% |
| 130 | 15.01 to 15.22 | 1.07 | 0.05 | 0.628 | O 77% |
| 131 | 15.06 to 15.44 | 1.00 | 0.09 | 0.624 | O 79% |
| 132 | 15.29 to 15.58 | 0.96 | 0.07 | 0.617 | O 83% |
| 133 | 15.46 to 15.75 | 0.87 | 0.07 | 0.609 | O 85% |
| 134 | 15.66 to 15.92 | 0.82 | 0.07 | 0.603 | O 86% |
| 135 | 15.75 to 16.08 | 0.79 | 0.07 | 0.598 | O 84% |
| 136 | 15.99 to 16.35 | 0.78 | 0.05 | 0.590 | O 85% |
| 137 | 16.23 to 16.62 | 0.73 | 0.06 | 0.580 | O 86% |
| 138 | 16.44 to 16.83 | 0.76 | 0.09 | 0.572 | O 87% |
| 139 | 16.65 to 16.93 | 0.86 | 0.09 | 0.565 | O 87% |
| 140 | 16.88 to 17.11 | 0.86 | 0.08 | 0.560 | O 88% |
| 141 | 17.00 to 17.29 | 0.90 | 0.09 | 0.553 | O 86% |
| 142 | 17.20 to 17.50 | 0.89 | 0.13 | 0.546 | O 87% |
| 143 | 17.29 to 17.77 | 0.82 | 0.15 | 0.538 | O 86% |
| 144 | 17.47 to 17.91 | 0.87 | 0.16 | 0.531 | O 87% |
| 145 | 17.84 to 18.24 | 0.87 | 0.12 | 0.521 | O 87% |
| 146 | 18.11 to 18.72 | 0.82 | 0.09 | 0.508 | O 88% |
| 147 | 18.35 to 18.94 | 0.91 | 0.07 | 0.499 | O 89% |
| 148 | 18.69 to 19.24 | 0.82 | 0.09 | 0.488 | O 88% |
| 149 | 19.00 to 19.43 | 0.86 | 0.10 | 0.479 | O 88% |
| 150 | 19.35 to 19.71 | 0.83 | 0.11 | 0.470 | O 88% |
| 151 | 19.63 to 20.06 | 0.74 | 0.13 | 0.458 | O 88% |
| 152 | 19.93 to 20.35 | 0.70 | 0.09 | 0.450 | O 87% |
| 153 | 20.28 to 20.72 | 0.74 | 0.07 | 0.437 | O 88% |
| 154 | 20.46 to 21.29 | 0.65 | 0.12 | 0.425 | O 86% |
| 155 | 21.00 to 21.76 | 0.50 | 0.07 | 0.410 | O 86% |
| 156 | 21.56 to 22.03 | 0.48 | 0.11 | 0.394 | O 85% |
| 157 | 21.89 to 22.25 | 0.50 | 0.12 | 0.388 | O 86% |
| 158 | 22.15 to 22.47 | 0.63 | 0.09 | 0.380 | O 87% |
| 159 | 22.39 to 22.79 | 0.60 | 0.09 | 0.371 | O 87% |
| 160 | 22.82 to 23.28 | 0.48 | 0.10 | 0.358 | O 85% |
| 161 | 23.22 to 23.76 | 0.31 | 0.11 | 0.348 | O 85% |
| 162 | 23.41 to 23.93 | 0.19 | 0.15 | 0.339 | O 83% |
| 163 | 23.75 to 24.42 | 0.18 | 0.07 | 0.328 | O 83% |
| 164 | 24.07 to 24.52 | 0.22 | 0.05 | 0.321 | O 84% |
| 165 | 24.26 to 24.82 | 0.26 | 0.07 | 0.316 | O 84% |
| 166 | 24.59 to 25.35 | 0.32 | 0.07 | 0.304 | O 83% |
| 167 | 24.83 to 25.69 | 0.33 | 0.06 | 0.298 | O 83% |
| 168 | 25.89 to 26.71 | 0.34 | 0.06 | 0.272 | O 86% |
| 169 | 26.32 to 27.02 | 0.33 | 0.07 | 0.261 | O 86% |
| 170 | 26.88 to 27.33 | 0.27 | 0.12 | 0.251 | O 85% |
| 171 | 27.22 to 27.63 | 0.25 | 0.06 | 0.246 | O 85% |
| 172 | 27.68 to 27.96 | 0.20 | 0.07 | 0.237 | O 83% |
| 173 | 27.94 to 28.39 | 0.33 | 0.05 | 0.229 | O 83% |
| 174 | 28.16 to 28.62 | 0.38 | 0.06 | 0.226 | O 86% |
| 175 | 28.26 to 28.86 | 0.36 | 0.06 | 0.221 | O 85% |
| 176 | 28.43 to 29.01 | 0.35 | 0.07 | 0.216 | O 85% |
| 177 | 28.70 to 29.14 | 0.31 | 0.07 | 0.214 | O 84% |
| 178 | 28.78 to 29.20 | 0.31 | 0.06 | 0.211 | O 83% |
| 179 | 28.99 to 29.43 | 0.23 | 0.03 | 0.207 | O 80% |
| 180 | 29.39 to 29.68 | 0.21 | 0.05 | 0.202 | O 80% |

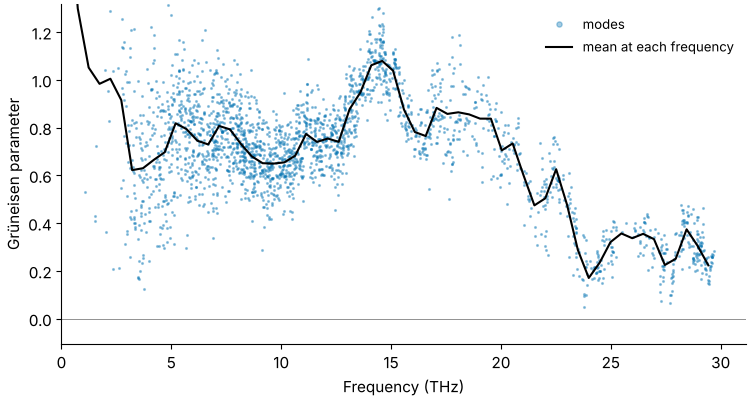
The volume Grüneisen parameters of 2,500 modes of F1 picked at random from the mesh, of which 13 lie outside the plot. A positive one softens as the crystal swells. Modes with a negative one hold 0.3% of the heat capacity at 300 K.

#### Expansion to first order

Warming at a fixed cell builds up a thermal pressure, positive in compression, whose slope with temperature is Σ c·γᵢ/V over the modes, where c is a mode's heat capacity. Letting the cell yield turns that into α = S·Σ c·γ/V. At 300 K, Cv = 2.1513 k per atom and V = 10.773 Å³ per atom, so Cv/V = 2.7571 MPa/K.

| Direction | γ, weighted by heat capacity | Thermal pressure's slope (MPa/K) | α (10⁻⁶/K) |
| --- | --- | --- | --- |
| xx | 0.691 | 1.906 | 5.05 |
| yy | 0.769 | 2.120 | 6.13 |
| zz | 0.780 | 2.152 | 4.48 |
| yz | −0.033 | −0.091 | 1.78 |
| xz | −0.055 | −0.153 | −3.34 |
| xy | −0.039 | −0.107 | −3.83 |

The first three add up to a volume coefficient of 15.7×10⁻⁶/K, and the shears are engineering strains. The tensor's principal values are 2.9, 4.4, 8.4×10⁻⁶/K. Zero-point motion alone swells the static cell by 0.56% in volume. The heat capacity at constant pressure adds T·V·α·C·α, which is 0.0077 k per atom at 300 K.

| T (K) | γ = αBV/Cv | α along a (10⁻⁶/K) | along b | along c | α volume | Volume over the static one (%) | Cp (J/(K mol of atoms)) |
| --- | --- | --- | --- | --- | --- | --- | --- |
| 30 | 0.875 | 0.21 | 0.10 | 0.06 | 0.38 | 0.561 | 0.372 |
| 40 | 0.820 | 0.40 | 0.25 | 0.13 | 0.82 | 0.561 | 0.853 |
| 50 | 0.797 | 0.65 | 0.45 | 0.25 | 1.42 | 0.563 | 1.512 |
| 75 | 0.777 | 1.40 | 1.07 | 0.66 | 3.33 | 0.568 | 3.646 |
| 100 | 0.769 | 2.15 | 1.77 | 1.17 | 5.43 | 0.579 | 6.014 |
| 125 | 0.765 | 2.79 | 2.47 | 1.69 | 7.45 | 0.596 | 8.280 |
| 150 | 0.763 | 3.32 | 3.11 | 2.19 | 9.25 | 0.616 | 10.316 |
| 200 | 0.758 | 4.12 | 4.16 | 3.05 | 12.13 | 0.670 | 13.637 |
| 250 | 0.751 | 4.67 | 4.91 | 3.69 | 14.19 | 0.736 | 16.110 |
| 300 | 0.744 | 5.05 | 5.44 | 4.16 | 15.66 | 0.811 | 17.951 |
| 350 | 0.738 | 5.34 | 5.82 | 4.51 | 16.71 | 0.892 | 19.334 |
| 400 | 0.733 | 5.54 | 6.09 | 4.77 | 17.49 | 0.978 | 20.387 |
| 450 | 0.729 | 5.70 | 6.29 | 4.96 | 18.07 | 1.067 | 21.200 |
| 500 | 0.726 | 5.82 | 6.45 | 5.11 | 18.51 | 1.158 | 21.838 |
| 600 | 0.721 | 5.99 | 6.66 | 5.32 | 19.13 | 1.347 | 22.755 |
| 700 | 0.718 | 6.10 | 6.80 | 5.46 | 19.52 | 1.540 | 23.370 |
| 800 | 0.715 | 6.17 | 6.89 | 5.55 | 19.79 | 1.737 | 23.803 |
| 900 | 0.714 | 6.22 | 6.95 | 5.62 | 19.98 | 1.936 | 24.123 |
| 1000 | 0.712 | 6.26 | 7.00 | 5.66 | 20.12 | 2.136 | 24.368 |

Under 30 K the mesh is too coarse for the few modes that count.

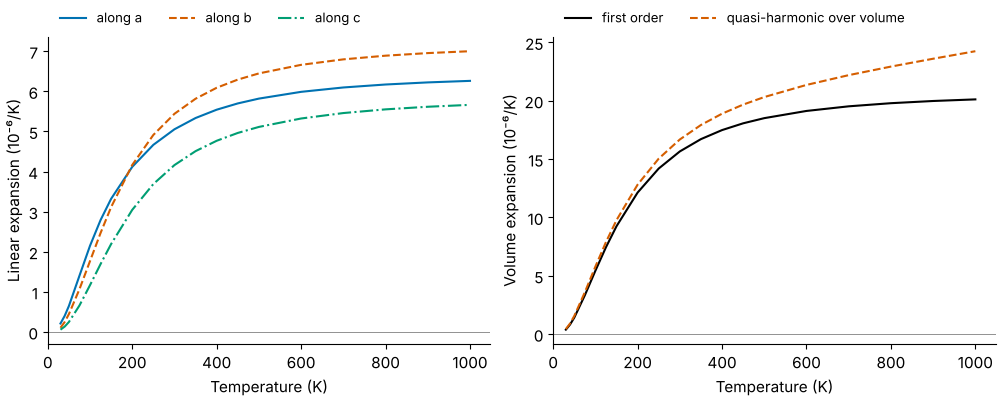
The coefficients of thermal expansion of F1, along the conventional cell's axes to first order (left) and of its volume (right). The quasi-harmonic curve ends where its least free energy leaves the volumes in the fit, or at 1,000 K.

#### The quasi-harmonic approximation over volume

At each of these volumes the cell's shape and the atoms were relaxed in the static potential, and the phonons were calculated again. Energies are in meV per atom, the static one being measured from the static minimum.

| Change (%) | Volume (Å³/atom) | Static energy | Static pressure (GPa) | Lowest mode (THz) | Mean (THz) | Phonons' free energy at 0 K | 300 K | 600 K | 900 K | In the fit |
| --- | --- | --- | --- | --- | --- | --- | --- | --- | --- | --- |
| −3.5 | 10.396 | 5.77 | 5.064 | 0.52 | 12.765 | 79.19 | 59.19 | −12.94 | −120.83 | yes |
| −2.0 | 10.557 | 1.83 | 2.773 | 0.51 | 12.640 | 78.42 | 58.11 | −14.69 | −123.32 | yes |
| −1.0 | 10.665 | 0.45 | 1.348 | 0.50 | 12.559 | 77.91 | 57.40 | −15.87 | −125.01 | yes |
| 0.0 | 10.773 | 0.00 | 0.000 | 0.49 | 12.478 | 77.41 | 56.68 | −17.05 | −126.71 | yes |
| 1.0 | 10.880 | 0.43 | −1.274 | 0.47 | 12.399 | 76.92 | 55.97 | −18.24 | −128.43 | yes |
| 2.0 | 10.988 | 1.70 | −2.477 | 0.46 | 12.322 | 76.44 | 55.25 | −19.44 | −130.16 | yes |
| 3.5 | 11.150 | 5.05 | −4.148 | 0.44 | 12.208 | 75.73 | 54.17 | −21.27 | −132.80 | yes |
| 5.0 | 11.311 | 10.01 | −5.657 | 0.41 | 12.098 | 75.05 | 53.09 | −23.12 | −135.49 | yes |
| 7.0 | 11.527 | 18.82 | −7.382 | 0.37 | 11.961 | 74.20 | 51.65 | −25.64 | −139.15 | yes |
| 9.5 | 11.796 | 32.56 | −8.765 | 0.28 | 11.830 | 73.39 | 50.02 | −28.63 | −143.55 | yes |

The static energy is fitted by a third-order Birch–Murnaghan curve, which gives the calculated pressures within 0.37 GPa, and the phonons' free energy by a parabola, which misses it at 300 K by at most 0.058 meV per atom. Their sum F is least at the equilibrium volume. There B = V·∂²F/∂V², α = (∂s/∂V)/B with s the entropy, and Cp = Cv + T·V·B·α².

| T (K) | Volume (Å³/atom) | B (GPa) | α volume (10⁻⁶/K) | The same to first order | Cp (J/(K mol of atoms)) |
| --- | --- | --- | --- | --- | --- |
| 0 | 10.8298 | 130.2 | 0.0 | 0.0 | 0.000 |
| 50 | 10.8302 | 130.1 | 1.6 | 1.4 | 1.524 |
| 75 | 10.8309 | 129.9 | 3.6 | 3.3 | 3.674 |
| 100 | 10.8320 | 129.6 | 5.8 | 5.4 | 6.054 |
| 125 | 10.8341 | 129.3 | 7.9 | 7.4 | 8.329 |
| 150 | 10.8365 | 128.9 | 9.8 | 9.2 | 10.371 |
| 200 | 10.8425 | 128.1 | 12.8 | 12.1 | 13.696 |
| 250 | 10.8502 | 127.2 | 15.0 | 14.2 | 16.169 |
| 300 | 10.8586 | 126.3 | 16.7 | 15.7 | 18.009 |
| 350 | 10.8680 | 125.4 | 17.9 | 16.7 | 19.391 |
| 400 | 10.8782 | 124.4 | 18.9 | 17.5 | 20.443 |
| 450 | 10.8887 | 123.4 | 19.7 | 18.1 | 21.256 |
| 500 | 10.8995 | 122.5 | 20.3 | 18.5 | 21.894 |
| 600 | 10.9223 | 120.5 | 21.4 | 19.1 | 22.816 |
| 700 | 10.9461 | 118.5 | 22.2 | 19.5 | 23.437 |
| 800 | 10.9709 | 116.4 | 22.9 | 19.8 | 23.881 |
| 900 | 10.9965 | 114.4 | 23.6 | 20.0 | 24.214 |
| 1000 | 11.0228 | 112.3 | 24.2 | 20.1 | 24.476 |

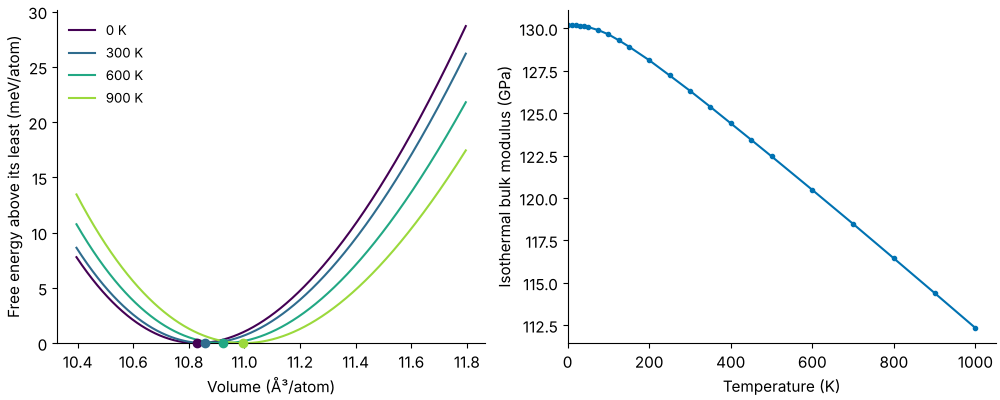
The fitted quasi-harmonic free energy of F1 against volume, each curve measured from its own lowest value, with a dot on each minimum that lies inside the range (left). The bulk modulus is the curvature at the minimum (right).

#### Error bars

The first-order calculation was repeated with a supercell of 1680 atoms, a mesh of 6×4×4 and strains of ±1.0%. Its lowest mode is 0.65 THz. At 300 K the two runs give the following.

| Run | α along a (10⁻⁶/K) | along b | along c | α volume | γ = αBV/Cv | Static B (GPa) | Cp (J/(K mol of atoms)) | Entropy (J/(K mol of atoms)) |
| --- | --- | --- | --- | --- | --- | --- | --- | --- |
| Main | 5.05 | 5.44 | 4.16 | 15.66 | 0.74 | 131.08 | 17.95 | 16.05 |
| Repeated | 5.07 | 5.46 | 4.16 | 15.70 | 0.75 | 131.08 | 17.95 | 16.05 |

The fit over volume was repeated without an outer volume.

| Fit | B (GPa) | α volume (10⁻⁶/K) |
| --- | --- | --- |
| All volumes | 126.32 | 16.68 |
| Without the smallest | 128.44 | 16.37 |
| Without the largest | 125.30 | 16.83 |

| Value | Source | Arithmetic | Change |
| --- | --- | --- | --- |
| Volume expansion, first order (10⁻⁶/K) | supercell, mesh and strain | 15.70 − 15.66 | 0.04 |
| Volume expansion, first order (10⁻⁶/K) | the two theories | 16.68 − 15.66 | 1.02 |
| Volume expansion, quasi-harmonic over volume (10⁻⁶/K) | the two theories | 15.66 − 16.68 | −1.02 |
| Volume expansion, quasi-harmonic over volume (10⁻⁶/K) | the fit's range | 16.37 − 16.68 | −0.31 |
| Grüneisen parameter, αBV/Cv | supercell, mesh and strain | 0.75 − 0.74 | 0.01 |
| Grüneisen parameter, αBV/Cv | the two theories | 1.02 × 0.0475, which is BV/Cv in 10⁶ K | 0.05 |
| Cp (J/(K mol of atoms)) | supercell, mesh and strain | 17.95 − 17.95 | 0.00 |
| Cp (J/(K mol of atoms)) | the expansion's bar | 2 × 1.02/15.66 × 0.06, which is Cp − Cv | 0.01 |
| Vibrational entropy (J/(K mol of atoms)) | supercell, mesh and strain | 16.05 − 16.05 | 0.00 |
| Static bulk modulus (GPa) | supercell, mesh and strain | 131.08 − 131.08 | 0.00 |
| Bulk modulus, quasi-harmonic over volume (GPa) | the fit's range | 128.44 − 126.32 | 2.12 |

A value's bar is the root of the sum of the squares of its changes, and at least one in the last place that is printed.

### The polymorph's values

| At 300 K | Value | Error bar | The bar covers |
| --- | --- | --- | --- |
| Volume expansion, first order (10⁻⁶/K) | 15.7 | ±1.0 | supercell, mesh and strain; the two theories |
| Volume expansion, quasi-harmonic over volume (10⁻⁶/K) | 16.7 | ±1.1 | the two theories; the fit's range |
| Grüneisen parameter, αBV/Cv | 0.74 | ±0.05 | supercell, mesh and strain; the two theories |
| Cp (J/(K mol of atoms)) | 17.95 | ±0.01 | supercell, mesh and strain; the expansion's bar |
| Vibrational entropy (J/(K mol of atoms)) | 16.05 | ±0.01 | supercell, mesh and strain |
| Static bulk modulus (GPa) | 131.1 | ±0.1 | supercell, mesh and strain |
| Bulk modulus, quasi-harmonic over volume (GPa) | 126.3 | ±2.1 | the fit's range |
| Cp (J/(g K)) | 0.569 | ±0.001 | supercell, mesh and strain; the expansion's bar |
| Debye temperature of the hot limit, from the mean square frequency (K) | 885 | not calculated | nothing |

The linear expansion of F1 at 300 K, to first order and in 10⁻⁶/K, is:

| Run | Along a | Along b | Along c | Least principal value | Middle | Greatest |
| --- | --- | --- | --- | --- | --- | --- |
| Main | 5.1 | 5.4 | 4.2 | 2.9 | 4.4 | 8.4 |
| Repeated with other settings | 5.1 | 5.5 | 4.2 | 2.9 | 4.4 | 8.4 |

No bar covers anharmonicity beyond the quasi-harmonic level or the functional's error. The potential has no spins, so magnetic order, its heat capacity and its coupling to the lattice are left out. No separate long-range electric term is added to the phonons, so the splitting of longitudinal from transverse optical modes is missing at Γ and rough near it. Values above room temperature assume that the phase survives.

## Thermal conductivity of the lattice of polymorph F1

The phonons here are calculated in the learned interatomic potential that was used for the structure search.

Phonons carry heat in two ways. Each mode travels as a particle until it is scattered, which gives κ = Σ c·v·v·τ/V from its heat capacity c, group velocity v and lifetime τ. Where branches lie closer together than their widths, heat also passes between them like a wave. That second part, the coherence, comes from the terms of the Green–Kubo formula that join two different branches at one wave vector, each weighted by a Lorentzian of their difference in frequency with the sum of their widths. It is negligible in simple crystals, but its share grows with temperature, and it can dominate in large or soft cells. Both need the modes' widths, and so the cubic part of the energy.

Polymorph F1 is an ensemble of orderings, and the values are those of ordering F1-193 (P1, 60 atoms) alone. It stands for 95% of the weight at 300 K, which is its own and that of any other orderings that weren't calculated and are assigned to it. It is periodic, so disorder among the sites isn't included.

### Polymorph F1

The structure (60 atoms in the primitive cell) is at rest in the potential, and its harmonic constants come from a supercell of 3540 atoms.

#### How anharmonic it is

Six supercells were drawn at each temperature from the harmonic phonons' own distribution of displacements, with zero-point motion and without modes under 0.3 THz. The measure is the rms of the force that the harmonic constants miss, over the rms of the whole force. The test's supercell is smaller than the phonons', and has harmonic constants of its own. Perturbation theory is taken here to be rough where that passes 0.4.

| T (K) | All atoms | V | Sn | Nb | O |
| --- | --- | --- | --- | --- | --- |
| 100 | 0.186 | 0.195 | 0.235 | 0.213 | 0.174 |
| 300 | 0.208 | 0.225 | 0.204 | 0.228 | 0.195 |
| 600 | 0.271 | 0.288 | 0.251 | 0.267 | 0.262 |

#### Third-order force constants

Each atom of the primitive cell was moved by ±0.03 Å along each axis, together with each atom within 4.55 Å of it, in a supercell of 180 atoms. That took 75,816 supercells. From the force F on a third atom, Φ = −[F(+,+) − F(+,−) − F(−,+) + F(−,−)]/(4h²), where h is the step. The constants were kept for the 35,538 ordered sets of three atoms, the first in the primitive cell, that all lie within that range of one another. They should not depend on the order of the three, and averaging over the orders changed them by 0.26%. They should also sum to zero over any one atom, since moving the whole crystal costs nothing. The cut-off breaks that rule slightly, and restoring it changed them by 2.70%.

#### Widths

A mode decays into two others, or merges with one, at a rate given by the golden rule, and its width is that rate over 2π. The sum runs over a mesh of 60 wave vectors, of which 31 are distinct, with tetrahedra for the conservation of energy. Natural isotopes add a width that doesn't depend on temperature. Widths here are full widths in THz, and a lifetime is τ = 1/(2π × width). These are the optical modes at Γ. The rule fails for a mode that is wider than its frequency, and overstates the isotopes' width in a flat branch. No separate long-range electric term is added to the phonons, so the splitting of longitudinal from transverse optical modes is missing at Γ and rough near it.

| Mode | THz | Width at 100 K | 300 K | 600 K | From isotopes | Lifetime at 300 K (ps) |
| --- | --- | --- | --- | --- | --- | --- |
| 4 | 2.70 | 0.0023 | 0.0162 | 0.0372 | 0.0003 | 9.64 |
| 5 | 3.06 | 0.0025 | 0.0170 | 0.0390 | 0.0004 | 9.14 |
| 6 | 3.27 | 0.0043 | 0.0308 | 0.0712 | 0.0002 | 5.14 |
| 7 | 3.31 | 0.0065 | 0.0476 | 0.1111 | 0.0003 | 3.32 |
| 8 | 3.39 | 0.0047 | 0.0321 | 0.0733 | 0.0002 | 4.93 |
| 9 | 3.66 | 0.0054 | 0.0383 | 0.0890 | 0.0005 | 4.09 |
| 10 | 3.75 | 0.0063 | 0.0435 | 0.1000 | 0.0001 | 3.65 |
| 11 | 3.90 | 0.0057 | 0.0402 | 0.0932 | 0.0002 | 3.94 |
| 12 | 4.19 | 0.0061 | 0.0437 | 0.1008 | 0.0000 | 3.64 |
| 13 | 4.30 | 0.0058 | 0.0399 | 0.0914 | 0.0009 | 3.89 |
| 14 | 4.37 | 0.0054 | 0.0384 | 0.0884 | 0.0011 | 4.03 |
| 15 | 4.52 | 0.0112 | 0.0791 | 0.1816 | 0.0002 | 2.01 |
| 16 | 4.71 | 0.0089 | 0.0649 | 0.1503 | 0.0006 | 2.43 |
| 17 | 4.73 | 0.0083 | 0.0549 | 0.1248 | 0.0003 | 2.88 |
| 18 | 4.93 | 0.0083 | 0.0569 | 0.1304 | 0.0002 | 2.79 |
| 19 | 5.03 | 0.0086 | 0.0566 | 0.1282 | 0.0002 | 2.81 |
| 20 | 5.11 | 0.0103 | 0.0631 | 0.1419 | 0.0004 | 2.51 |
| 21 | 5.17 | 0.0091 | 0.0613 | 0.1387 | 0.0008 | 2.57 |
| 22 | 5.31 | 0.0088 | 0.0567 | 0.1299 | 0.0005 | 2.78 |
| 23 | 5.36 | 0.0158 | 0.0874 | 0.1947 | 0.0001 | 1.82 |
| 24 | 5.46 | 0.0132 | 0.0826 | 0.1877 | 0.0002 | 1.92 |
| 25 | 5.53 | 0.0103 | 0.0657 | 0.1493 | 0.0006 | 2.40 |
| 26 | 5.63 | 0.0107 | 0.0713 | 0.1640 | 0.0002 | 2.23 |
| 27 | 5.66 | 0.0113 | 0.0692 | 0.1563 | 0.0002 | 2.30 |
| 28 | 5.79 | 0.0121 | 0.0720 | 0.1641 | 0.0001 | 2.21 |
| 29 | 5.81 | 0.0102 | 0.0640 | 0.1451 | 0.0003 | 2.47 |
| 30 | 5.92 | 0.0159 | 0.0944 | 0.2143 | 0.0001 | 1.68 |
| 31 | 6.02 | 0.0130 | 0.0807 | 0.1837 | 0.0002 | 1.97 |
| 32 | 6.09 | 0.0134 | 0.0750 | 0.1684 | 0.0001 | 2.12 |
| 33 | 6.19 | 0.0113 | 0.0765 | 0.1755 | 0.0001 | 2.08 |
| 34 | 6.31 | 0.0167 | 0.0951 | 0.2137 | 0.0002 | 1.67 |
| 35 | 6.41 | 0.0138 | 0.0888 | 0.2042 | 0.0002 | 1.79 |
| 36 | 6.54 | 0.0170 | 0.0954 | 0.2146 | 0.0002 | 1.66 |
| 37 | 6.57 | 0.0123 | 0.0745 | 0.1702 | 0.0002 | 2.13 |
| 38 | 6.62 | 0.0125 | 0.0765 | 0.1747 | 0.0002 | 2.07 |
| 39 | 6.78 | 0.0136 | 0.0851 | 0.1932 | 0.0003 | 1.86 |
| 40 | 6.94 | 0.0180 | 0.0963 | 0.2171 | 0.0003 | 1.65 |
| 41 | 6.96 | 0.0145 | 0.0810 | 0.1818 | 0.0002 | 1.96 |
| 42 | 7.04 | 0.0199 | 0.1115 | 0.2539 | 0.0003 | 1.42 |
| 43 | 7.09 | 0.0167 | 0.0907 | 0.2042 | 0.0003 | 1.75 |
| 44 | 7.12 | 0.0150 | 0.0799 | 0.1795 | 0.0003 | 1.99 |
| 45 | 7.20 | 0.0143 | 0.0773 | 0.1739 | 0.0004 | 2.05 |
| 46 | 7.24 | 0.0195 | 0.1137 | 0.2598 | 0.0003 | 1.40 |
| 47 | 7.28 | 0.0254 | 0.1299 | 0.2894 | 0.0003 | 1.22 |
| 48 | 7.34 | 0.0187 | 0.1020 | 0.2306 | 0.0003 | 1.56 |
| 49 | 7.42 | 0.0211 | 0.1069 | 0.2387 | 0.0005 | 1.48 |
| 50 | 7.49 | 0.0213 | 0.1040 | 0.2315 | 0.0005 | 1.52 |
| 51 | 7.64 | 0.0144 | 0.0757 | 0.1713 | 0.0004 | 2.09 |
| 52 | 7.72 | 0.0217 | 0.1048 | 0.2326 | 0.0004 | 1.51 |
| 53 | 7.81 | 0.0201 | 0.1017 | 0.2264 | 0.0005 | 1.56 |
| 54 | 7.83 | 0.0161 | 0.0813 | 0.1826 | 0.0004 | 1.95 |
| 55 | 7.90 | 0.0250 | 0.1168 | 0.2601 | 0.0003 | 1.36 |
| 56 | 8.04 | 0.0202 | 0.1073 | 0.2417 | 0.0002 | 1.48 |
| 57 | 8.12 | 0.0274 | 0.1162 | 0.2563 | 0.0005 | 1.36 |
| 58 | 8.19 | 0.0321 | 0.1312 | 0.2848 | 0.0005 | 1.21 |
| 59 | 8.24 | 0.0206 | 0.0974 | 0.2175 | 0.0004 | 1.63 |
| 60 | 8.35 | 0.0257 | 0.1091 | 0.2402 | 0.0009 | 1.45 |
| 61 | 8.41 | 0.0233 | 0.1047 | 0.2330 | 0.0007 | 1.51 |
| 62 | 8.46 | 0.0415 | 0.1547 | 0.3314 | 0.0003 | 1.03 |
| 63 | 8.53 | 0.0311 | 0.1262 | 0.2764 | 0.0005 | 1.26 |
| 64 | 8.60 | 0.0307 | 0.1325 | 0.2910 | 0.0003 | 1.20 |
| 65 | 8.68 | 0.0231 | 0.0969 | 0.2122 | 0.0009 | 1.63 |
| 66 | 8.79 | 0.0270 | 0.1131 | 0.2485 | 0.0006 | 1.40 |
| 67 | 8.81 | 0.0275 | 0.1083 | 0.2359 | 0.0006 | 1.46 |
| 68 | 8.90 | 0.0250 | 0.1103 | 0.2457 | 0.0005 | 1.44 |
| 69 | 8.97 | 0.0254 | 0.1086 | 0.2412 | 0.0006 | 1.46 |
| 70 | 9.01 | 0.0330 | 0.1210 | 0.2613 | 0.0006 | 1.31 |
| 71 | 9.15 | 0.0296 | 0.1155 | 0.2525 | 0.0003 | 1.37 |
| 72 | 9.25 | 0.0268 | 0.1159 | 0.2577 | 0.0007 | 1.37 |
| 73 | 9.27 | 0.0306 | 0.1256 | 0.2769 | 0.0005 | 1.26 |
| 74 | 9.44 | 0.0314 | 0.1196 | 0.2614 | 0.0004 | 1.33 |
| 75 | 9.47 | 0.0368 | 0.1374 | 0.2984 | 0.0005 | 1.15 |
| 76 | 9.53 | 0.0408 | 0.1450 | 0.3122 | 0.0007 | 1.09 |
| 77 | 9.59 | 0.0389 | 0.1455 | 0.3160 | 0.0009 | 1.09 |
| 78 | 9.71 | 0.0339 | 0.1261 | 0.2742 | 0.0008 | 1.25 |
| 79 | 9.86 | 0.0384 | 0.1475 | 0.3227 | 0.0009 | 1.07 |
| 80 | 9.89 | 0.0419 | 0.1561 | 0.3418 | 0.0008 | 1.01 |
| 81 | 9.95 | 0.0332 | 0.1200 | 0.2600 | 0.0008 | 1.32 |
| 82 | 10.08 | 0.0403 | 0.1435 | 0.3100 | 0.0010 | 1.10 |
| 83 | 10.12 | 0.0360 | 0.1227 | 0.2636 | 0.0011 | 1.29 |
| 84 | 10.19 | 0.0358 | 0.1223 | 0.2636 | 0.0007 | 1.29 |
| 85 | 10.32 | 0.0395 | 0.1333 | 0.2852 | 0.0010 | 1.18 |
| 86 | 10.36 | 0.0437 | 0.1448 | 0.3107 | 0.0005 | 1.10 |
| 87 | 10.48 | 0.0390 | 0.1325 | 0.2835 | 0.0011 | 1.19 |
| 88 | 10.64 | 0.0530 | 0.1748 | 0.3722 | 0.0001 | 0.910 |
| 89 | 10.68 | 0.0473 | 0.1505 | 0.3194 | 0.0011 | 1.05 |
| 90 | 10.75 | 0.0478 | 0.1566 | 0.3338 | 0.0006 | 1.01 |
| 91 | 10.84 | 0.0505 | 0.1585 | 0.3362 | 0.0006 | 1.00 |
| 92 | 10.95 | 0.0520 | 0.1657 | 0.3546 | 0.0008 | 0.956 |
| 93 | 11.06 | 0.0497 | 0.1565 | 0.3327 | 0.0008 | 1.01 |
| 94 | 11.08 | 0.0524 | 0.1724 | 0.3707 | 0.0005 | 0.921 |
| 95 | 11.25 | 0.0627 | 0.1885 | 0.3983 | 0.0004 | 0.842 |
| 96 | 11.37 | 0.0493 | 0.1477 | 0.3118 | 0.0008 | 1.07 |
| 97 | 11.48 | 0.0530 | 0.1600 | 0.3360 | 0.0008 | 0.990 |
| 98 | 11.60 | 0.0740 | 0.2037 | 0.4249 | 0.0008 | 0.778 |
| 99 | 11.70 | 0.0765 | 0.2095 | 0.4342 | 0.0012 | 0.755 |
| 100 | 11.79 | 0.1016 | 0.2814 | 0.5830 | 0.0012 | 0.563 |
| 101 | 11.94 | 0.0692 | 0.1906 | 0.3994 | 0.0011 | 0.830 |
| 102 | 11.97 | 0.0732 | 0.2050 | 0.4293 | 0.0006 | 0.774 |
| 103 | 12.24 | 0.0775 | 0.2118 | 0.4435 | 0.0017 | 0.745 |
| 104 | 12.25 | 0.0755 | 0.2068 | 0.4344 | 0.0026 | 0.760 |
| 105 | 12.35 | 0.0960 | 0.2498 | 0.5139 | 0.0012 | 0.634 |
| 106 | 12.37 | 0.0816 | 0.2105 | 0.4344 | 0.0010 | 0.752 |
| 107 | 12.47 | 0.0858 | 0.2384 | 0.4991 | 0.0008 | 0.665 |
| 108 | 12.59 | 0.0836 | 0.2129 | 0.4379 | 0.0027 | 0.738 |
| 109 | 12.62 | 0.0955 | 0.2465 | 0.5112 | 0.0013 | 0.642 |
| 110 | 12.73 | 0.0712 | 0.1858 | 0.3847 | 0.0023 | 0.846 |
| 111 | 12.90 | 0.0771 | 0.1921 | 0.3941 | 0.0021 | 0.819 |
| 112 | 13.02 | 0.1145 | 0.2892 | 0.5936 | 0.0024 | 0.546 |
| 113 | 13.06 | 0.1055 | 0.2703 | 0.5606 | 0.0019 | 0.585 |
| 114 | 13.22 | 0.1091 | 0.2634 | 0.5325 | 0.0011 | 0.602 |
| 115 | 13.33 | 0.0870 | 0.2150 | 0.4398 | 0.0013 | 0.736 |
| 116 | 13.35 | 0.1017 | 0.2418 | 0.4906 | 0.0018 | 0.653 |
| 117 | 13.54 | 0.1104 | 0.2619 | 0.5293 | 0.0013 | 0.605 |
| 118 | 13.60 | 0.1112 | 0.2677 | 0.5449 | 0.0007 | 0.593 |
| 119 | 13.77 | 0.1250 | 0.2854 | 0.5721 | 0.0072 | 0.544 |
| 120 | 13.90 | 0.1146 | 0.2931 | 0.6038 | 0.0012 | 0.541 |
| 121 | 13.97 | 0.1337 | 0.3161 | 0.6419 | 0.0055 | 0.495 |
| 122 | 14.08 | 0.1298 | 0.3101 | 0.6328 | 0.0014 | 0.511 |
| 123 | 14.21 | 0.1063 | 0.2630 | 0.5420 | 0.0007 | 0.604 |
| 124 | 14.38 | 0.1337 | 0.3189 | 0.6489 | 0.0036 | 0.494 |
| 125 | 14.49 | 0.1351 | 0.3310 | 0.6841 | 0.0014 | 0.479 |
| 126 | 14.60 | 0.1345 | 0.3089 | 0.6218 | 0.0011 | 0.513 |
| 127 | 14.65 | 0.1536 | 0.3546 | 0.7132 | 0.0052 | 0.442 |
| 128 | 14.71 | 0.1738 | 0.4121 | 0.8298 | 0.0006 | 0.386 |
| 129 | 14.78 | 0.1602 | 0.3694 | 0.7385 | 0.0013 | 0.429 |
| 130 | 15.01 | 0.1464 | 0.3386 | 0.6804 | 0.0000 | 0.470 |
| 131 | 15.05 | 0.1770 | 0.4031 | 0.8099 | 0.0010 | 0.394 |
| 132 | 15.27 | 0.1439 | 0.3401 | 0.6861 | 0.0012 | 0.466 |
| 133 | 15.45 | 0.1552 | 0.3533 | 0.7065 | 0.0010 | 0.449 |
| 134 | 15.71 | 0.1501 | 0.3442 | 0.6862 | 0.0016 | 0.460 |
| 135 | 15.73 | 0.1714 | 0.3858 | 0.7691 | 0.0025 | 0.410 |
| 136 | 16.11 | 0.1826 | 0.3914 | 0.7704 | 0.0032 | 0.403 |
| 137 | 16.46 | 0.2063 | 0.4370 | 0.8564 | 0.0024 | 0.362 |
| 138 | 16.63 | 0.1542 | 0.3302 | 0.6470 | 0.0026 | 0.478 |
| 139 | 16.78 | 0.1723 | 0.3712 | 0.7298 | 0.0013 | 0.427 |
| 140 | 16.90 | 0.2307 | 0.4651 | 0.8947 | 0.0031 | 0.340 |
| 141 | 17.06 | 0.2168 | 0.4473 | 0.8684 | 0.0002 | 0.356 |
| 142 | 17.20 | 0.2179 | 0.4474 | 0.8669 | 0.0023 | 0.354 |
| 143 | 17.26 | 0.2480 | 0.4933 | 0.9492 | 0.0006 | 0.322 |
| 144 | 17.44 | 0.2254 | 0.4578 | 0.8830 | 0.0007 | 0.347 |
| 145 | 17.99 | 0.2494 | 0.5004 | 0.9601 | 0.0049 | 0.315 |
| 146 | 18.20 | 0.2271 | 0.4444 | 0.8467 | 0.0006 | 0.358 |
| 147 | 18.35 | 0.2142 | 0.4410 | 0.8528 | 0.0016 | 0.360 |
| 148 | 18.90 | 0.2440 | 0.4828 | 0.9190 | 0.0021 | 0.328 |
| 149 | 19.10 | 0.2430 | 0.4698 | 0.8967 | 0.0015 | 0.338 |
| 150 | 19.41 | 0.2102 | 0.4218 | 0.8090 | 0.0002 | 0.377 |
| 151 | 19.62 | 0.2176 | 0.4062 | 0.7623 | 0.0021 | 0.390 |
| 152 | 19.99 | 0.2805 | 0.5262 | 0.9895 | 0.0015 | 0.302 |
| 153 | 20.34 | 0.2590 | 0.4668 | 0.8704 | 0.0009 | 0.340 |
| 154 | 20.39 | 0.3020 | 0.5453 | 1.0174 | 0.0018 | 0.291 |
| 155 | 21.59 | 0.2828 | 0.4856 | 0.8891 | 0.0003 | 0.328 |
| 156 | 21.64 | 0.2618 | 0.4795 | 0.8964 | 0.0000 | 0.332 |
| 157 | 22.00 | 0.3041 | 0.5095 | 0.9224 | 0.0023 | 0.311 |
| 158 | 22.48 | 0.3828 | 0.6261 | 1.1187 | 0.0002 | 0.254 |
| 159 | 22.62 | 0.3265 | 0.5182 | 0.9173 | 0.0057 | 0.304 |
| 160 | 22.94 | 0.3891 | 0.6083 | 1.0748 | 0.0015 | 0.261 |
| 161 | 23.42 | 0.3726 | 0.5826 | 1.0260 | 0.0030 | 0.272 |
| 162 | 23.51 | 0.3386 | 0.5375 | 0.9504 | 0.0015 | 0.295 |
| 163 | 23.74 | 0.3560 | 0.5852 | 1.0488 | 0.0065 | 0.269 |
| 164 | 24.07 | 0.4385 | 0.6567 | 1.1365 | 0.0017 | 0.242 |
| 165 | 24.26 | 0.3710 | 0.5652 | 0.9838 | 0.0045 | 0.279 |
| 166 | 24.58 | 0.2828 | 0.4463 | 0.7880 | 0.0033 | 0.354 |
| 167 | 25.04 | 0.3531 | 0.5250 | 0.9034 | 0.0042 | 0.301 |
| 168 | 26.07 | 0.3487 | 0.5091 | 0.8656 | 0.0016 | 0.312 |
| 169 | 26.74 | 0.3014 | 0.4326 | 0.7291 | 0.0037 | 0.365 |
| 170 | 26.89 | 0.2649 | 0.3730 | 0.6242 | 0.0027 | 0.424 |
| 171 | 27.21 | 0.2775 | 0.3784 | 0.6260 | 0.0114 | 0.408 |
| 172 | 27.73 | 0.1605 | 0.2235 | 0.3713 | 0.0193 | 0.655 |
| 173 | 28.08 | 0.1694 | 0.2280 | 0.3738 | 0.0067 | 0.678 |
| 174 | 28.17 | 0.2819 | 0.3846 | 0.6331 | 0.0063 | 0.407 |
| 175 | 28.34 | 0.2591 | 0.3595 | 0.5947 | 0.0084 | 0.433 |
| 176 | 28.41 | 0.2587 | 0.3582 | 0.5920 | 0.0089 | 0.434 |
| 177 | 28.71 | 0.1612 | 0.2124 | 0.3446 | 0.0119 | 0.710 |
| 178 | 28.77 | 0.1181 | 0.1592 | 0.2603 | 0.0129 | 0.925 |
| 179 | 29.04 | 0.1200 | 0.1575 | 0.2547 | 0.0161 | 0.917 |
| 180 | 29.40 | 0.0839 | 0.1108 | 0.1794 | 0.0041 | 1.39 |

Over the whole mesh at 300 K, with the branches numbered by frequency and the means weighted by heat capacity:

| Branch | Mean THz | Heat capacity (kJ/(m³ K)) | Mean speed (km/s) | Mean width (THz) | Particle conductivity (mW/(m K)) |
| --- | --- | --- | --- | --- | --- |
| 1 | 2.00 | 20.8 | 3.055 | 0.0209 | 1062.2 |
| 2 | 2.17 | 20.8 | 3.136 | 0.0285 | 741.6 |
| 3 | 2.65 | 20.7 | 2.365 | 0.0357 | 404.0 |
| 4 | 2.89 | 21.0 | 1.639 | 0.0381 | 188.5 |
| 5 | 3.13 | 20.9 | 1.333 | 0.0387 | 102.7 |
| 6 | 3.30 | 20.9 | 1.046 | 0.0408 | 41.6 |
| 7 | 3.46 | 20.8 | 0.918 | 0.0442 | 27.0 |
| 8 | 3.59 | 20.8 | 0.731 | 0.0452 | 15.9 |
| 9 | 3.74 | 20.7 | 0.753 | 0.0465 | 17.4 |
| 10 | 3.86 | 20.7 | 0.804 | 0.0489 | 17.7 |
| 11 | 4.00 | 20.6 | 0.816 | 0.0516 | 17.2 |
| 12 | 4.12 | 20.6 | 0.782 | 0.0520 | 15.5 |
| 13 | 4.27 | 20.5 | 0.586 | 0.0563 | 9.4 |
| 14 | 4.38 | 20.5 | 0.773 | 0.0547 | 17.3 |
| 15 | 4.50 | 20.5 | 0.634 | 0.0559 | 9.9 |
| 16 | 4.63 | 20.4 | 0.661 | 0.0565 | 10.8 |
| 17 | 4.75 | 20.4 | 0.709 | 0.0599 | 12.3 |
| 18 | 4.87 | 20.3 | 0.626 | 0.0607 | 8.9 |
| 19 | 4.97 | 20.3 | 0.495 | 0.0617 | 5.5 |
| 20 | 5.07 | 20.2 | 0.517 | 0.0626 | 5.8 |
| 21 | 5.16 | 20.2 | 0.629 | 0.0641 | 8.1 |
| 22 | 5.26 | 20.1 | 0.522 | 0.0657 | 5.5 |
| 23 | 5.35 | 20.1 | 0.528 | 0.0681 | 5.4 |
| 24 | 5.44 | 20.1 | 0.505 | 0.0684 | 4.9 |
| 25 | 5.52 | 20.0 | 0.486 | 0.0685 | 4.3 |
| 26 | 5.61 | 20.0 | 0.470 | 0.0702 | 4.4 |
| 27 | 5.69 | 19.9 | 0.481 | 0.0698 | 4.3 |
| 28 | 5.77 | 19.9 | 0.484 | 0.0711 | 4.9 |
| 29 | 5.86 | 19.9 | 0.418 | 0.0719 | 3.3 |
| 30 | 5.95 | 19.8 | 0.462 | 0.0738 | 3.9 |
| 31 | 6.05 | 19.8 | 0.471 | 0.0749 | 3.7 |
| 32 | 6.13 | 19.7 | 0.462 | 0.0756 | 3.5 |
| 33 | 6.24 | 19.7 | 0.408 | 0.0772 | 2.7 |
| 34 | 6.32 | 19.6 | 0.442 | 0.0789 | 3.1 |
| 35 | 6.41 | 19.6 | 0.350 | 0.0823 | 1.9 |
| 36 | 6.50 | 19.5 | 0.370 | 0.0865 | 2.0 |
| 37 | 6.59 | 19.5 | 0.384 | 0.0842 | 2.4 |
| 38 | 6.66 | 19.4 | 0.372 | 0.0874 | 1.9 |
| 39 | 6.73 | 19.4 | 0.400 | 0.0899 | 2.5 |
| 40 | 6.83 | 19.4 | 0.402 | 0.0884 | 2.4 |
| 41 | 6.91 | 19.3 | 0.348 | 0.0883 | 1.7 |
| 42 | 6.98 | 19.3 | 0.394 | 0.0906 | 2.0 |
| 43 | 7.06 | 19.2 | 0.409 | 0.0934 | 2.2 |
| 44 | 7.13 | 19.2 | 0.378 | 0.0933 | 2.0 |
| 45 | 7.20 | 19.1 | 0.355 | 0.0987 | 1.6 |
| 46 | 7.26 | 19.1 | 0.329 | 0.1035 | 1.2 |
| 47 | 7.34 | 19.1 | 0.354 | 0.1040 | 1.5 |
| 48 | 7.41 | 19.0 | 0.373 | 0.1041 | 1.6 |
| 49 | 7.49 | 19.0 | 0.351 | 0.1035 | 1.6 |
| 50 | 7.57 | 18.9 | 0.349 | 0.1017 | 1.5 |
| 51 | 7.65 | 18.9 | 0.329 | 0.1037 | 1.4 |
| 52 | 7.73 | 18.8 | 0.393 | 0.1026 | 1.8 |
| 53 | 7.82 | 18.8 | 0.427 | 0.1062 | 2.1 |
| 54 | 7.90 | 18.7 | 0.400 | 0.1075 | 1.7 |
| 55 | 7.97 | 18.7 | 0.381 | 0.1084 | 1.7 |
| 56 | 8.06 | 18.6 | 0.404 | 0.1106 | 1.9 |
| 57 | 8.14 | 18.6 | 0.320 | 0.1142 | 1.1 |
| 58 | 8.21 | 18.5 | 0.286 | 0.1107 | 0.8 |
| 59 | 8.27 | 18.5 | 0.314 | 0.1096 | 1.1 |
| 60 | 8.33 | 18.5 | 0.280 | 0.1066 | 0.8 |
| 61 | 8.38 | 18.4 | 0.402 | 0.1105 | 1.8 |
| 62 | 8.47 | 18.4 | 0.410 | 0.1117 | 1.8 |
| 63 | 8.55 | 18.3 | 0.381 | 0.1163 | 1.4 |
| 64 | 8.65 | 18.3 | 0.374 | 0.1161 | 1.4 |
| 65 | 8.71 | 18.2 | 0.357 | 0.1122 | 1.3 |
| 66 | 8.78 | 18.2 | 0.352 | 0.1098 | 1.3 |
| 67 | 8.85 | 18.1 | 0.349 | 0.1118 | 1.4 |
| 68 | 8.94 | 18.1 | 0.336 | 0.1159 | 1.2 |
| 69 | 9.02 | 18.0 | 0.340 | 0.1168 | 1.1 |
| 70 | 9.11 | 18.0 | 0.360 | 0.1185 | 1.2 |
| 71 | 9.23 | 17.9 | 0.462 | 0.1188 | 2.0 |
| 72 | 9.31 | 17.8 | 0.402 | 0.1264 | 1.4 |
| 73 | 9.39 | 17.8 | 0.377 | 0.1272 | 1.2 |
| 74 | 9.47 | 17.7 | 0.391 | 0.1246 | 1.5 |
| 75 | 9.54 | 17.7 | 0.281 | 0.1237 | 0.7 |
| 76 | 9.61 | 17.6 | 0.366 | 0.1240 | 1.2 |
| 77 | 9.68 | 17.6 | 0.422 | 0.1309 | 1.6 |
| 78 | 9.76 | 17.5 | 0.415 | 0.1304 | 1.6 |
| 79 | 9.84 | 17.4 | 0.409 | 0.1289 | 1.5 |
| 80 | 9.92 | 17.4 | 0.336 | 0.1305 | 1.0 |
| 81 | 9.98 | 17.3 | 0.323 | 0.1282 | 0.9 |
| 82 | 10.05 | 17.3 | 0.346 | 0.1344 | 1.1 |
| 83 | 10.12 | 17.2 | 0.349 | 0.1395 | 0.9 |
| 84 | 10.21 | 17.2 | 0.374 | 0.1409 | 1.2 |
| 85 | 10.30 | 17.1 | 0.396 | 0.1415 | 1.2 |
| 86 | 10.38 | 17.1 | 0.358 | 0.1466 | 1.0 |
| 87 | 10.48 | 17.0 | 0.346 | 0.1499 | 0.9 |
| 88 | 10.58 | 16.9 | 0.391 | 0.1533 | 1.1 |
| 89 | 10.68 | 16.8 | 0.331 | 0.1548 | 0.8 |
| 90 | 10.77 | 16.8 | 0.314 | 0.1587 | 0.7 |
| 91 | 10.87 | 16.7 | 0.354 | 0.1611 | 0.8 |
| 92 | 10.96 | 16.6 | 0.352 | 0.1660 | 0.8 |
| 93 | 11.05 | 16.6 | 0.388 | 0.1726 | 1.0 |
| 94 | 11.17 | 16.5 | 0.324 | 0.1808 | 0.6 |
| 95 | 11.29 | 16.4 | 0.369 | 0.1829 | 0.9 |
| 96 | 11.39 | 16.3 | 0.373 | 0.1823 | 0.8 |
| 97 | 11.50 | 16.2 | 0.304 | 0.1848 | 0.5 |
| 98 | 11.59 | 16.2 | 0.396 | 0.1873 | 0.9 |
| 99 | 11.69 | 16.1 | 0.418 | 0.1944 | 1.0 |
| 100 | 11.79 | 16.0 | 0.470 | 0.1995 | 1.2 |
| 101 | 11.91 | 15.9 | 0.337 | 0.1999 | 0.6 |
| 102 | 12.02 | 15.8 | 0.377 | 0.2068 | 0.7 |
| 103 | 12.15 | 15.7 | 0.314 | 0.2130 | 0.5 |
| 104 | 12.26 | 15.6 | 0.351 | 0.2126 | 0.6 |
| 105 | 12.35 | 15.6 | 0.354 | 0.2097 | 0.6 |
| 106 | 12.44 | 15.5 | 0.392 | 0.2118 | 0.7 |
| 107 | 12.51 | 15.5 | 0.277 | 0.2090 | 0.4 |
| 108 | 12.62 | 15.4 | 0.286 | 0.2285 | 0.4 |
| 109 | 12.71 | 15.3 | 0.300 | 0.2213 | 0.4 |
| 110 | 12.83 | 15.2 | 0.304 | 0.2232 | 0.4 |
| 111 | 12.92 | 15.1 | 0.310 | 0.2398 | 0.4 |
| 112 | 13.01 | 15.1 | 0.315 | 0.2411 | 0.4 |
| 113 | 13.09 | 15.0 | 0.308 | 0.2422 | 0.4 |
| 114 | 13.18 | 14.9 | 0.295 | 0.2438 | 0.4 |
| 115 | 13.30 | 14.8 | 0.430 | 0.2524 | 0.7 |
| 116 | 13.38 | 14.8 | 0.334 | 0.2544 | 0.4 |
| 117 | 13.51 | 14.7 | 0.329 | 0.2754 | 0.4 |
| 118 | 13.65 | 14.6 | 0.301 | 0.2850 | 0.3 |
| 119 | 13.78 | 14.5 | 0.369 | 0.2973 | 0.5 |
| 120 | 13.93 | 14.4 | 0.272 | 0.3006 | 0.2 |
| 121 | 14.01 | 14.3 | 0.307 | 0.3056 | 0.3 |
| 122 | 14.10 | 14.2 | 0.262 | 0.3167 | 0.2 |
| 123 | 14.24 | 14.1 | 0.283 | 0.3177 | 0.3 |
| 124 | 14.36 | 14.0 | 0.275 | 0.3428 | 0.2 |
| 125 | 14.45 | 13.9 | 0.302 | 0.3447 | 0.3 |
| 126 | 14.53 | 13.9 | 0.280 | 0.3544 | 0.2 |
| 127 | 14.63 | 13.8 | 0.277 | 0.3563 | 0.2 |
| 128 | 14.75 | 13.7 | 0.358 | 0.3580 | 0.3 |
| 129 | 14.89 | 13.6 | 0.375 | 0.3543 | 0.4 |
| 130 | 15.12 | 13.4 | 0.338 | 0.3801 | 0.3 |
| 131 | 15.22 | 13.3 | 0.458 | 0.3791 | 0.5 |
| 132 | 15.41 | 13.2 | 0.459 | 0.3730 | 0.5 |
| 133 | 15.63 | 13.0 | 0.577 | 0.3687 | 0.8 |
| 134 | 15.78 | 12.9 | 0.400 | 0.3552 | 0.4 |
| 135 | 15.93 | 12.8 | 0.481 | 0.3774 | 0.6 |
| 136 | 16.14 | 12.6 | 0.556 | 0.3945 | 0.7 |
| 137 | 16.40 | 12.4 | 0.604 | 0.3735 | 0.8 |
| 138 | 16.63 | 12.2 | 0.612 | 0.3791 | 0.7 |
| 139 | 16.83 | 12.1 | 0.525 | 0.4342 | 0.6 |
| 140 | 16.96 | 12.0 | 0.429 | 0.4416 | 0.4 |
| 141 | 17.16 | 11.8 | 0.497 | 0.4402 | 0.5 |
| 142 | 17.35 | 11.7 | 0.578 | 0.4438 | 0.6 |
| 143 | 17.57 | 11.5 | 0.595 | 0.4642 | 0.6 |
| 144 | 17.77 | 11.3 | 0.768 | 0.4775 | 1.2 |
| 145 | 18.04 | 11.1 | 0.649 | 0.4697 | 0.7 |
| 146 | 18.41 | 10.9 | 0.908 | 0.4807 | 1.4 |
| 147 | 18.67 | 10.7 | 0.960 | 0.4627 | 1.5 |
| 148 | 18.98 | 10.4 | 1.035 | 0.4804 | 1.6 |
| 149 | 19.24 | 10.2 | 0.808 | 0.4615 | 1.0 |
| 150 | 19.53 | 10.0 | 0.679 | 0.4716 | 0.8 |
| 151 | 19.86 | 9.8 | 0.741 | 0.4763 | 0.8 |
| 152 | 20.12 | 9.6 | 0.743 | 0.4947 | 0.8 |
| 153 | 20.50 | 9.3 | 0.829 | 0.4850 | 0.9 |
| 154 | 20.87 | 9.1 | 1.306 | 0.5012 | 3.8 |
| 155 | 21.34 | 8.8 | 0.962 | 0.5258 | 1.1 |
| 156 | 21.86 | 8.4 | 0.813 | 0.5369 | 0.7 |
| 157 | 22.07 | 8.3 | 0.594 | 0.5637 | 0.3 |
| 158 | 22.30 | 8.1 | 0.533 | 0.5958 | 0.2 |
| 159 | 22.62 | 7.9 | 0.605 | 0.5727 | 0.3 |
| 160 | 23.05 | 7.7 | 0.724 | 0.5715 | 0.5 |
| 161 | 23.40 | 7.4 | 0.827 | 0.5715 | 0.7 |
| 162 | 23.72 | 7.2 | 0.638 | 0.5553 | 0.4 |
| 163 | 24.09 | 7.0 | 1.092 | 0.5428 | 1.1 |
| 164 | 24.35 | 6.9 | 0.585 | 0.5642 | 0.3 |
| 165 | 24.58 | 6.7 | 0.727 | 0.5817 | 0.4 |
| 166 | 25.02 | 6.5 | 1.274 | 0.5279 | 1.4 |
| 167 | 25.24 | 6.4 | 1.421 | 0.5484 | 1.6 |
| 168 | 26.27 | 5.8 | 1.521 | 0.5307 | 1.6 |
| 169 | 26.74 | 5.6 | 1.239 | 0.4928 | 1.2 |
| 170 | 27.16 | 5.4 | 0.697 | 0.3691 | 0.5 |
| 171 | 27.42 | 5.2 | 0.684 | 0.3629 | 0.5 |
| 172 | 27.82 | 5.1 | 0.409 | 0.2675 | 0.2 |
| 173 | 28.18 | 4.9 | 0.616 | 0.2884 | 0.4 |
| 174 | 28.34 | 4.8 | 0.496 | 0.3578 | 0.2 |
| 175 | 28.58 | 4.7 | 0.968 | 0.3151 | 1.0 |
| 176 | 28.78 | 4.6 | 0.759 | 0.2900 | 0.6 |
| 177 | 28.90 | 4.6 | 0.583 | 0.2523 | 0.4 |
| 178 | 29.03 | 4.5 | 0.591 | 0.2464 | 0.5 |
| 179 | 29.24 | 4.4 | 0.666 | 0.1921 | 0.8 |
| 180 | 29.52 | 4.3 | 0.463 | 0.1661 | 0.4 |

The heat capacity comes to 2.76 MJ/(m³ K), and the last column to 2.94 W/(m K). The mean mode moves at 0.54 km/s and has a width of 0.18 THz, against a mean spacing between branches of 29.68/180 = 0.16 THz. Weighted by the particle conductivity, the median speed is 3.71 km/s, the median lifetime 8.4 ps and the median mean free path 35 nm.

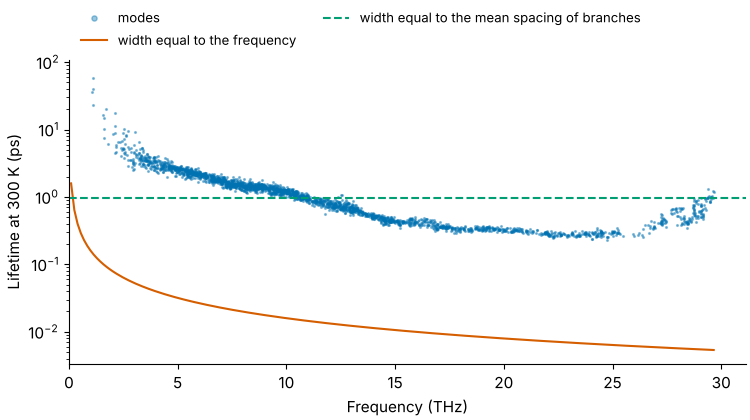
The lifetimes at 300 K of 2,500 modes of F1, picked at random from the mesh's distinct wave vectors. Modes below the dashed line overlap their neighbours, as do some above it where branches crowd. Below the solid line a mode would hardly oscillate, and none of those drawn lies there.

#### The conductivity

Conductivities are in W/(m K). x, y and z are the Cartesian axes in which the conventional cell's unit vectors are a = (1.000, −0.001, 0.001), b = (0.173, 0.985, 0.001), c = (0.197, 0.221, 0.955).

| T (K) | xx | yy | zz | yz | xz | xy | Mean as particles | Mean between branches | Mean in total | Width ÷ frequency, capped at 100%, mean by heat capacity |
| --- | --- | --- | --- | --- | --- | --- | --- | --- | --- | --- |
| 50 | 75.919 | 78.632 | 103.439 | −5.383 | −3.133 | −4.739 | 85.989 | 0.008 | 85.997 | 0.0% |
| 100 | 15.018 | 14.779 | 19.352 | −0.809 | −0.487 | −0.308 | 16.274 | 0.109 | 16.383 | 0.3% |
| 150 | 7.455 | 7.293 | 9.406 | −0.407 | −0.226 | −0.060 | 7.758 | 0.294 | 8.052 | 0.6% |
| 200 | 5.066 | 4.996 | 6.347 | −0.304 | −0.153 | 0.002 | 4.994 | 0.476 | 5.470 | 0.9% |
| 300 | 3.394 | 3.421 | 4.223 | −0.246 | −0.111 | 0.045 | 2.935 | 0.744 | 3.679 | 1.6% |
| 400 | 2.772 | 2.840 | 3.426 | −0.226 | −0.099 | 0.061 | 2.102 | 0.911 | 3.013 | 2.2% |
| 500 | 2.448 | 2.538 | 3.007 | −0.214 | −0.093 | 0.069 | 1.647 | 1.017 | 2.664 | 2.8% |
| 600 | 2.247 | 2.350 | 2.743 | −0.206 | −0.088 | 0.073 | 1.358 | 1.089 | 2.446 | 3.4% |
| 750 | 2.054 | 2.169 | 2.485 | −0.197 | −0.082 | 0.078 | 1.077 | 1.159 | 2.236 | 4.2% |
| 900 | 1.927 | 2.051 | 2.314 | −0.191 | −0.075 | 0.080 | 0.894 | 1.204 | 2.097 | 5.1% |

At 300 K the principal values are 3.35, 3.38 and 4.31, and the terms between branches give 20% of the mean. From 300 to 600 K the mean goes as T to the power −0.59, where particles with a classical heat capacity would give −1. The value at 50 K hangs on few modes, and is the least sure.

With the heat capacity C, the mean conductivity gives the diffusivity κ/C, which sets how fast a change of temperature spreads, and the effusivity √(κC), which sets how much heat a surface takes up.

| T (K) | κ (W/(m K)) | C (MJ/(m³ K)) | Diffusivity (mm²/s) | Effusivity (W √s/(m² K)) |
| --- | --- | --- | --- | --- |
| 100 | 16.4 | 0.926 | 17.7 | 3890 |
| 300 | 3.68 | 2.76 | 1.34 | 3180 |
| 600 | 2.45 | 3.48 | 0.704 | 2920 |

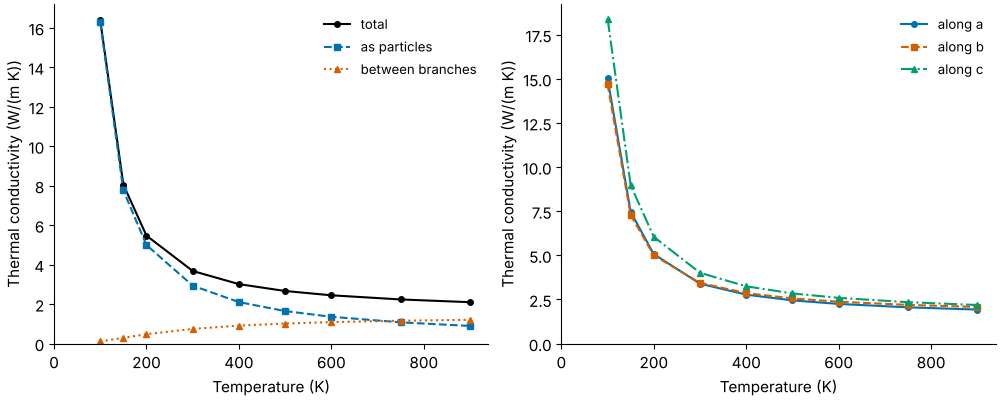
The lattice's thermal conductivity of F1, from the first run (on a mesh, with Lorentzian lines), as the mean over directions with its two parts (left), and in total along the conventional cell's axes (right).

#### Which phonons carry it

| Frequency (THz) | Particle conductivity at 300 K (mW/(m K)) |
| --- | --- |
| 0.00 to 1.48 | 934.7 |
| 1.48 to 2.97 | 1489.6 |
| 2.97 to 4.45 | 255.4 |
| 4.45 to 5.93 | 97.0 |
| 5.93 to 7.41 | 43.1 |
| 7.41 to 8.90 | 28.6 |
| 8.90 to 10.38 | 23.0 |
| 10.38 to 11.86 | 12.6 |
| 11.86 to 13.35 | 7.5 |
| 13.35 to 14.83 | 3.8 |
| 14.83 to 16.31 | 4.1 |
| 16.31 to 17.79 | 5.0 |
| 17.79 to 19.28 | 6.0 |
| 19.28 to 20.76 | 4.2 |
| 20.76 to 22.24 | 5.5 |
| 22.24 to 23.73 | 1.9 |
| 23.73 to 25.21 | 3.9 |
| 25.21 to 26.69 | 3.2 |
| 26.69 to 28.17 | 2.3 |
| 28.17 to 29.66 | 3.9 |

| Mean free path up to (nm) | Share of the particle conductivity |
| --- | --- |
| 0.24 | 0.4% |
| 0.48 | 1.7% |
| 0.96 | 4.4% |
| 1.9 | 7.2% |
| 3.9 | 11.9% |
| 7.7 | 16.7% |
| 15 | 23.1% |
| 31 | 42.8% |
| 62 | 64.6% |
| 124 | 79.5% |

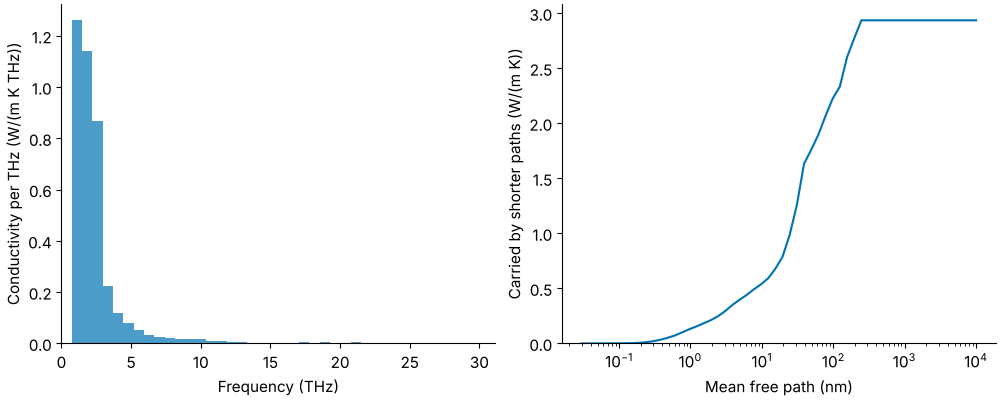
Which phonons of F1 carry the particle part of the conductivity at 300 K, by frequency (left) and accumulated over mean free path (right). Half of it comes from under 2.0 THz, and half from paths shorter than 35 nm.

Walls a distance L apart add a rate of about v/L to each mode. This is the mean conductivity with them, taking the terms between branches as unchanged, beside that of an isotopically pure crystal.

| T (K) | Large crystal | L = 10 nm | L = 30 nm | L = 100 nm | L = 1,000 nm | No isotopes |
| --- | --- | --- | --- | --- | --- | --- |
| 100 | 16.4 | 1.34 | 2.73 | 5.36 | 12.2 | 16.6 |
| 300 | 3.68 | 1.61 | 2.13 | 2.77 | 3.52 | 3.69 |
| 600 | 2.45 | 1.68 | 1.95 | 2.20 | 2.41 | 2.45 |

#### Convergence

At 300 K, as means over directions in W/(m K):

| Run | Wave vectors | Range of the constants (Å) | As particles | Between branches | Total |
| --- | --- | --- | --- | --- | --- |
| Main | 60 | 4.55 | 2.935 | 0.744 | 3.679 |
| Coarser mesh | 24 | 4.55 | 1.973 | 0.766 | 2.738 |
| Coarser mesh and shorter range | 24 | 3.73 | 2.099 | 0.755 | 2.854 |

The runs' differences give an error bar on the mean at 300 K. Where the finer mesh gives more, what a mesh misses is taken to go as its spacing.

| Source | Arithmetic | Change (W/(m K)) |
| --- | --- | --- |
| Mesh, carried on to an endless one | (3.679 − 2.738)/(∛(60/24) − 1) | 2.634 |
| Range of the constants | 2.854 − 2.738 | 0.116 |

The root of the sum of their squares is 2.637 W/(m K).

A finite mesh misses the longest sound waves, and relaxation times treat collisions that keep the crystal momentum as if they resisted the flow. Both tend to make the value too low, and leaving out four-phonon scattering and defects makes it too high.

### The polymorph's values

At 300 K the mean is 4 ± 3 W/(m K). That bar is the mean's alone, and covers the mesh and the range of the third-order constants, but those constants weren't tested against DFT for F1. It doesn't cover the harmonic supercell's size, four-phonon scattering, the shift of frequencies with temperature or defects, which may matter more.

At 300 K F1 conducts 3.39, 3.44 and 4.01 W/(m K) along its conventional axes a, b and c. Half of its particle part comes from mean free paths under 35 nm, and grains of 30 nm would bring the mean down to 2.13 W/(m K).

In F1 a coarser mesh changes the value at 300 K by −26%, so it isn't converged to better than that. The potential has no spins, so magnetic order, its heat capacity and its coupling to the lattice are left out. No separate long-range electric term is added to the phonons, so the splitting of longitudinal from transverse optical modes is missing at Γ and rough near it. The values are for a perfect crystal, and assume that the phase survives at each temperature.



Further known sources of error: the mesh of k-points or wave vectors.

## Powder patterns and thermal motion of polymorph F1

DFT here is VASP in r²SCAN+rVV10.

The phonons here are calculated in the learned interatomic potential that was used for the structure search.

A powder pattern is how a laboratory would recognise the phase. The lines' places follow from the cell by Bragg's law, λ = 2d sin θ, and their strengths from the structure factor F = Σ f·exp(−2π² g·U·g)·exp(2πi g·r), summed over the atoms. Here g is the reciprocal vector of length 1/d, r an atom's place, U its tensor of mean square displacements, and f its scattering strength. For X-rays f starts at the atomic number and falls with sin θ/λ, and for neutrons it's a fixed length, which doesn't grow with the atomic number. Both come from standard tables for neutral, natural atoms. The wavelength is set to λ = 1.5406 Å (copper Kα₁) throughout.

Polymorph F1 is an ensemble of orderings, and the values are those of ordering F1-193 (P1, 60 atoms) alone. It stands for 95% of the weight at 300 K, which is its own and that of any other orderings that weren't calculated and are assigned to it. It is periodic, so disorder among the sites isn't included.

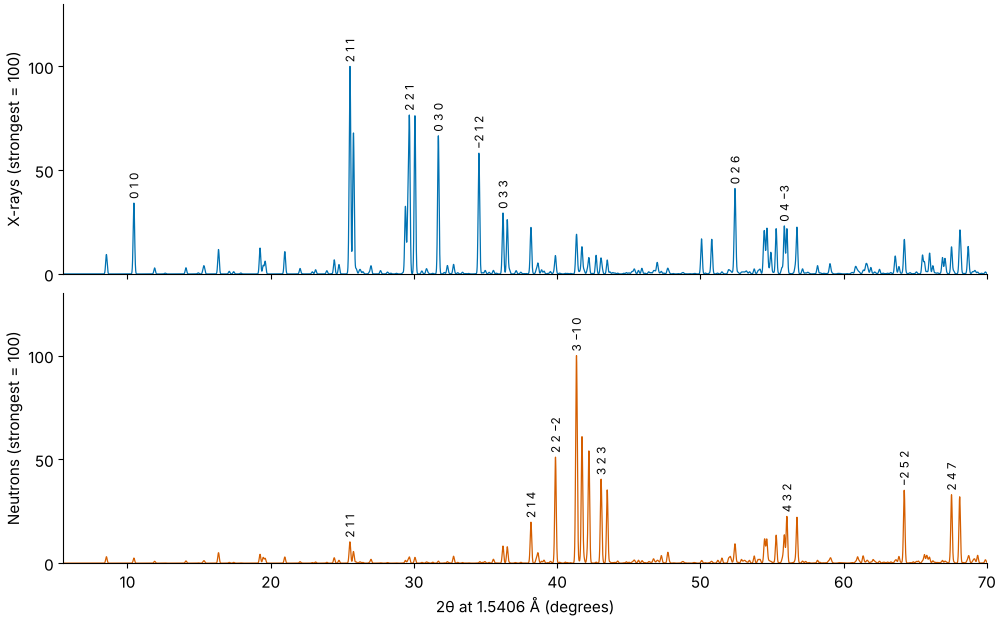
The calculated powder pattern of F1, for X-rays (top) and neutrons (bottom). Lines are given a full width of 0.12°, and some strong peaks are labelled, in the conventional cell of F1, by the reflection that adds the most at their top.

### Polymorph F1

DFT's static cell, in P1, has a = 7.179, b = 8.790 and c = 10.821 Å, with α = 75.3°, β = 78.7° and γ = 80.2°. The thermal strain comes from the learned potential's phonons in twelve strained cells. To first order it is the elastic compliance times Σ E·γ/V, where E is a mode's energy with its zero-point part, γ its Grüneisen tensor and V the volume. At 300 K that gives 0.25%, 0.28% and 0.24% along a, b and c. The cell then has a = 7.196, b = 8.815 and c = 10.847 Å, with α = 75.3°, β = 78.8° and γ = 80.3°, which is 0.8% larger in volume. The fractional coordinates are left as DFT's.

#### Thermal motion

An atom of mass m has U = Σ E·e·e*/(m·ω²), averaged over the mesh's wave vectors and summed over the branches, where E is a mode's energy with its zero-point part and e the atom's part of its eigenvector. These come from the learned potential's harmonic phonons, on a mesh of 8×6×6. A finite mesh misses a little of the longest waves' motion. At 300 K the distinct sites have the following, in Å², with B = 8π²U for the mean.

| Element and Wyckoff letter | x | y | z | Least U | Middle | Greatest | Mean U | B |
| --- | --- | --- | --- | --- | --- | --- | --- | --- |
| V a | 0.9897 | 0.9967 | 0.9951 | 0.0035 | 0.0040 | 0.0042 | 0.0039 | 0.31 |
| Sn a | 0.5012 | 0.0030 | 0.0020 | 0.0029 | 0.0034 | 0.0042 | 0.0035 | 0.27 |
| Nb a | 0.6067 | 0.6908 | 0.2782 | 0.0031 | 0.0033 | 0.0035 | 0.0033 | 0.26 |
| V a | 0.7656 | 0.6822 | 0.9382 | 0.0032 | 0.0035 | 0.0042 | 0.0036 | 0.28 |
| Nb a | 0.2193 | 0.3016 | 0.0673 | 0.0031 | 0.0033 | 0.0037 | 0.0034 | 0.27 |
| V a | 0.3923 | 0.2916 | 0.7253 | 0.0034 | 0.0038 | 0.0041 | 0.0038 | 0.30 |
| O a | 0.9661 | 0.3534 | 0.0710 | 0.0039 | 0.0066 | 0.0105 | 0.0070 | 0.55 |
| O a | 0.9110 | 0.2073 | 0.8926 | 0.0038 | 0.0065 | 0.0077 | 0.0060 | 0.48 |
| O a | 0.2162 | 0.0871 | 0.0277 | 0.0042 | 0.0043 | 0.0070 | 0.0051 | 0.41 |
| O a | 0.2890 | 0.3488 | 0.8575 | 0.0040 | 0.0070 | 0.0093 | 0.0067 | 0.53 |
| O a | 0.8368 | 0.0919 | 0.1358 | 0.0037 | 0.0044 | 0.0069 | 0.0050 | 0.39 |
| O a | 0.0919 | 0.7928 | 0.1017 | 0.0038 | 0.0049 | 0.0071 | 0.0053 | 0.42 |
| O a | 0.0026 | 0.6499 | 0.9247 | 0.0040 | 0.0069 | 0.0086 | 0.0065 | 0.51 |
| O a | 0.7888 | 0.9225 | 0.9715 | 0.0038 | 0.0067 | 0.0074 | 0.0060 | 0.47 |
| O a | 0.2992 | 0.5023 | 0.0508 | 0.0036 | 0.0071 | 0.0087 | 0.0065 | 0.51 |
| O a | 0.3739 | 0.4974 | 0.6135 | 0.0044 | 0.0065 | 0.0077 | 0.0062 | 0.49 |
| O a | 0.1526 | 0.9242 | 0.8529 | 0.0037 | 0.0042 | 0.0072 | 0.0050 | 0.40 |
| O a | 0.2081 | 0.2080 | 0.6903 | 0.0042 | 0.0058 | 0.0070 | 0.0057 | 0.45 |
| O a | 0.8158 | 0.7844 | 0.3065 | 0.0037 | 0.0045 | 0.0075 | 0.0052 | 0.41 |
| O a | 0.7165 | 0.6554 | 0.1207 | 0.0037 | 0.0073 | 0.0084 | 0.0064 | 0.51 |
| V a | 0.6990 | 0.0115 | 0.6724 | 0.0032 | 0.0035 | 0.0039 | 0.0036 | 0.28 |
| V a | 0.2026 | 0.9994 | 0.6620 | 0.0034 | 0.0038 | 0.0040 | 0.0037 | 0.29 |
| Nb a | 0.2707 | 0.7046 | 0.9382 | 0.0033 | 0.0035 | 0.0038 | 0.0036 | 0.28 |
| V a | 0.4346 | 0.6790 | 0.6064 | 0.0033 | 0.0035 | 0.0042 | 0.0037 | 0.29 |
| V a | 0.8930 | 0.3039 | 0.7329 | 0.0033 | 0.0036 | 0.0043 | 0.0037 | 0.29 |
| V a | 0.0564 | 0.2875 | 0.4020 | 0.0033 | 0.0034 | 0.0043 | 0.0037 | 0.29 |
| O a | 0.6625 | 0.3471 | 0.7357 | 0.0049 | 0.0069 | 0.0094 | 0.0071 | 0.56 |
| O a | 0.5779 | 0.2097 | 0.5680 | 0.0038 | 0.0055 | 0.0070 | 0.0055 | 0.43 |
| O a | 0.8950 | 0.0838 | 0.6930 | 0.0045 | 0.0059 | 0.0068 | 0.0058 | 0.46 |
| O a | 0.9557 | 0.3420 | 0.5356 | 0.0041 | 0.0073 | 0.0088 | 0.0067 | 0.53 |
| O a | 0.5150 | 0.0910 | 0.8043 | 0.0036 | 0.0045 | 0.0070 | 0.0050 | 0.40 |
| O a | 0.7557 | 0.7953 | 0.7690 | 0.0037 | 0.0050 | 0.0072 | 0.0053 | 0.42 |
| O a | 0.6704 | 0.6497 | 0.5950 | 0.0041 | 0.0075 | 0.0090 | 0.0069 | 0.54 |
| O a | 0.4349 | 0.9372 | 0.6387 | 0.0045 | 0.0078 | 0.0100 | 0.0074 | 0.59 |
| O a | 0.9660 | 0.4893 | 0.7186 | 0.0038 | 0.0070 | 0.0082 | 0.0063 | 0.50 |
| O a | 0.0416 | 0.4954 | 0.2853 | 0.0043 | 0.0069 | 0.0075 | 0.0063 | 0.49 |
| O a | 0.8159 | 0.9195 | 0.5283 | 0.0036 | 0.0042 | 0.0076 | 0.0051 | 0.41 |
| O a | 0.8664 | 0.2195 | 0.3593 | 0.0041 | 0.0053 | 0.0072 | 0.0055 | 0.44 |
| O a | 0.4804 | 0.7900 | 0.9705 | 0.0037 | 0.0046 | 0.0077 | 0.0053 | 0.42 |
| O a | 0.3857 | 0.6556 | 0.7853 | 0.0038 | 0.0073 | 0.0090 | 0.0067 | 0.53 |
| V a | 0.3176 | 0.9926 | 0.3380 | 0.0033 | 0.0037 | 0.0045 | 0.0038 | 0.30 |
| Sn a | 0.8278 | 0.0034 | 0.3318 | 0.0029 | 0.0035 | 0.0045 | 0.0036 | 0.29 |
| Nb a | 0.9434 | 0.7008 | 0.6099 | 0.0031 | 0.0034 | 0.0035 | 0.0034 | 0.26 |
| V a | 0.1002 | 0.6789 | 0.2720 | 0.0030 | 0.0036 | 0.0040 | 0.0036 | 0.28 |
| V a | 0.5487 | 0.2921 | 0.4057 | 0.0032 | 0.0035 | 0.0038 | 0.0035 | 0.28 |
| V a | 0.7218 | 0.2997 | 0.0662 | 0.0034 | 0.0038 | 0.0048 | 0.0040 | 0.32 |
| O a | 0.3199 | 0.3457 | 0.4129 | 0.0043 | 0.0068 | 0.0091 | 0.0067 | 0.53 |
| O a | 0.2372 | 0.2079 | 0.2428 | 0.0037 | 0.0056 | 0.0073 | 0.0055 | 0.44 |
| O a | 0.5473 | 0.0946 | 0.3655 | 0.0042 | 0.0046 | 0.0067 | 0.0052 | 0.41 |
| O a | 0.6120 | 0.3475 | 0.1982 | 0.0045 | 0.0078 | 0.0090 | 0.0071 | 0.56 |
| O a | 0.1719 | 0.0877 | 0.4806 | 0.0037 | 0.0046 | 0.0068 | 0.0050 | 0.40 |
| O a | 0.4270 | 0.7914 | 0.4371 | 0.0037 | 0.0049 | 0.0076 | 0.0054 | 0.43 |
| O a | 0.3368 | 0.6497 | 0.2617 | 0.0039 | 0.0072 | 0.0085 | 0.0065 | 0.52 |
| O a | 0.1187 | 0.9251 | 0.3083 | 0.0041 | 0.0070 | 0.0076 | 0.0062 | 0.49 |
| O a | 0.6301 | 0.4838 | 0.3821 | 0.0036 | 0.0069 | 0.0078 | 0.0061 | 0.48 |
| O a | 0.6997 | 0.5017 | 0.9478 | 0.0043 | 0.0064 | 0.0074 | 0.0060 | 0.48 |
| O a | 0.4896 | 0.9200 | 0.1981 | 0.0036 | 0.0042 | 0.0074 | 0.0050 | 0.40 |
| O a | 0.5319 | 0.2226 | 0.0218 | 0.0039 | 0.0048 | 0.0074 | 0.0054 | 0.42 |
| O a | 0.1432 | 0.7969 | 0.6401 | 0.0038 | 0.0057 | 0.0072 | 0.0055 | 0.44 |
| O a | 0.0528 | 0.6557 | 0.4557 | 0.0038 | 0.0071 | 0.0083 | 0.0064 | 0.51 |

| T (K) | Mean U of V | Mean U of Sn | Mean U of Nb | Mean U of O |
| --- | --- | --- | --- | --- |
| 0 | 0.0014 | 0.0009 | 0.0010 | 0.0030 |
| 100 | 0.0018 | 0.0014 | 0.0014 | 0.0034 |
| 200 | 0.0027 | 0.0024 | 0.0024 | 0.0045 |
| 300 | 0.0037 | 0.0035 | 0.0034 | 0.0059 |
| 400 | 0.0048 | 0.0047 | 0.0044 | 0.0075 |
| 600 | 0.0071 | 0.0069 | 0.0066 | 0.0108 |
| 900 | 0.0105 | 0.0103 | 0.0098 | 0.0158 |

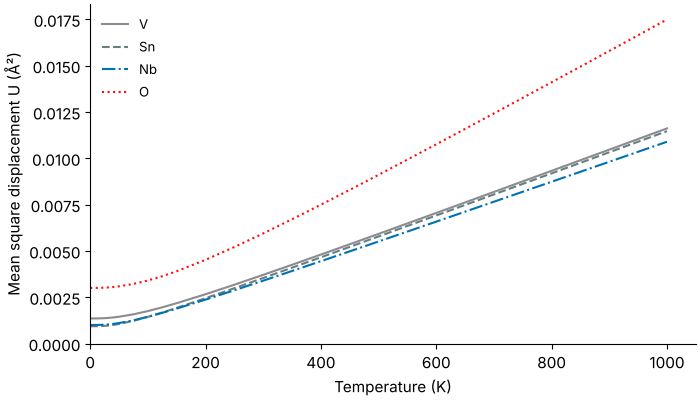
The harmonic mean square displacement along one direction in F1, averaged over directions and over each element's atoms. What remains at 0 K is zero-point motion.

#### The strongest X-ray line, worked through

For 0 1 −3, d = 2.9694 Å, so 2θ = 30.07° and sin θ/λ = 0.1684 per Å. Each element's sum is over its atoms in the calculated cell of 60, and holds their phases and thermal factors.

| Element | f (electrons) | Sum, real part | Imaginary part |
| --- | --- | --- | --- |
| V | 18.03 | 9.968 | 0.526 |
| Sn | 42.19 | 1.983 | 0.031 |
| Nb | 33.90 | 2.867 | −1.548 |
| O | 6.16 | 0.787 | 0.472 |

Adding f times each sum gives |F| = 367.5 electrons. The line's strength is |F|² times the number of equivalent reflections, 2, times the Lorentz and polarisation factor (1 + cos²2θ)/(sin²θ·cos θ) = 26.9. Neutrons have the same form without the factor 1 + cos²2θ.

#### Lines

From 2θ = 3.1° to 70°, 185 distinct reflections reach 1% of the strongest for X-rays or for neutrons. These are the 150 strongest. Reflections that overlap are listed apart.

| h k l | d (Å) | 2θ (°) | Equivalents | X-ray F (electrons) | X-ray strength (strongest = 100) | Neutron F (fm) | Neutron strength (strongest = 100) |
| --- | --- | --- | --- | --- | --- | --- | --- |
| 0 0 1 | 10.3600 | 8.53 | 2 | 35.3 | 12.3 | 10.6 | 5.5 |
| 0 1 0 | 8.4598 | 10.45 | 2 | 82.7 | 44.8 | 11.5 | 4.3 |
| 0 1 1 | 7.4342 | 11.89 | 2 | 27.5 | 3.8 | 7.9 | 1.6 |
| 1 0 1 | 6.2842 | 14.08 | 2 | 33.1 | 3.9 | 10.2 | 1.9 |
| 1 1 1 | 5.7890 | 15.29 | 2 | 31.5 | 3.0 | 8.3 | 1.1 |
| 1 1 0 | 5.7630 | 15.36 | 2 | 34.5 | 3.6 | 10.1 | 1.6 |
| 1 0 −1 | 5.4151 | 16.36 | 2 | 76.5 | 15.5 | 25.8 | 8.9 |
| 0 0 2 | 5.1800 | 17.10 | 2 | 26.2 | 1.7 | 7.2 | 0.6 |
| 1 −1 0 | 5.0882 | 17.42 | 2 | 24.8 | 1.4 | 7.5 | 0.7 |
| −1 1 1 | 4.6059 | 19.25 | 2 | 93.1 | 16.4 | 27.8 | 7.5 |
| 1 1 2 | 4.5546 | 19.47 | 2 | 53.1 | 5.2 | 22.4 | 4.8 |
| 1 0 2 | 4.5229 | 19.61 | 2 | 58.8 | 6.3 | 19.3 | 3.5 |
| 0 2 0 | 4.2299 | 20.99 | 2 | 94.6 | 14.1 | 25.2 | 5.2 |
| 0 1 −2 | 4.0280 | 22.05 | 2 | 49.3 | 3.5 | 12.8 | 1.2 |
| 1 2 0 | 3.8414 | 23.14 | 2 | 45.3 | 2.6 | 12.0 | 1.0 |
| 0 2 2 | 3.7171 | 23.92 | 2 | 41.2 | 2.0 | 10.5 | 0.7 |
| 1 2 2 | 3.6400 | 24.43 | 2 | 82.4 | 7.8 | 26.5 | 4.3 |
| 1 −1 2 | 3.5920 | 24.77 | 2 | 73.0 | 6.0 | 20.0 | 2.4 |
| 2 0 1 | 3.4897 | 25.50 | 2 | 149.1 | 23.3 | 29.2 | 4.8 |
| 0 1 3 | 3.4871 | 25.52 | 2 | 145.1 | 22.1 | 29.8 | 5.0 |
| 2 1 1 | 3.4842 | 25.55 | 2 | 296.6 | 92.1 | 40.8 | 9.4 |
| 0 0 3 | 3.4533 | 25.78 | 2 | 294.8 | 89.2 | 42.3 | 9.9 |
| 1 −2 0 | 3.4340 | 25.93 | 2 | 42.6 | 1.8 | 11.1 | 0.7 |
| 1 1 3 | 3.4258 | 25.99 | 2 | 47.0 | 2.2 | 10.6 | 0.6 |
| 1 1 −2 | 3.3991 | 26.20 | 2 | 43.2 | 1.8 | 11.4 | 0.7 |
| 2 1 0 | 3.3896 | 26.27 | 2 | 44.2 | 1.9 | 11.6 | 0.7 |
| 1 2 −1 | 3.2993 | 27.00 | 2 | 74.2 | 5.1 | 25.2 | 3.2 |
| 2 1 2 | 3.2216 | 27.67 | 2 | 49.1 | 2.1 | 7.6 | 0.3 |
| 0 2 3 | 3.0349 | 29.41 | 2 | 234.4 | 42.7 | 23.2 | 2.3 |
| 2 −1 1 | 3.0178 | 29.58 | 2 | 222.6 | 38.0 | 21.5 | 2.0 |
| 2 2 1 | 3.0072 | 29.68 | 2 | 354.0 | 95.4 | 34.2 | 5.0 |
| 0 1 −3 | 2.9694 | 30.07 | 2 | 367.5 | 100.0 | 34.3 | 4.9 |
| −2 1 1 | 2.9239 | 30.55 | 2 | 49.8 | 1.8 | 11.8 | 0.6 |
| 2 2 2 | 2.8945 | 30.87 | 2 | 50.2 | 1.8 | 11.4 | 0.5 |
| 0 3 1 | 2.8930 | 30.88 | 2 | 46.0 | 1.5 | 10.7 | 0.4 |
| 0 3 0 | 2.8199 | 31.70 | 2 | 363.7 | 87.4 | 21.3 | 1.7 |
| 1 3 2 | 2.7662 | 32.34 | 2 | 91.7 | 5.3 | 18.5 | 1.2 |
| 1 −2 2 | 2.7310 | 32.77 | 2 | 90.3 | 5.0 | 39.2 | 5.4 |
| −2 1 2 | 2.5949 | 34.54 | 2 | 369.9 | 75.1 | 3.5 | 0.0 |
| 2 2 −1 | 2.5913 | 34.59 | 2 | 57.8 | 1.8 | 6.3 | 0.1 |
| 2 1 −2 | 2.5628 | 34.98 | 2 | 59.0 | 1.9 | 11.6 | 0.4 |
| −1 3 1 | 2.5234 | 35.55 | 2 | 65.2 | 2.2 | 32.4 | 3.2 |
| 1 3 −1 | 2.4794 | 36.20 | 2 | 87.0 | 3.7 | 28.3 | 2.4 |
| 0 3 3 | 2.4781 | 36.22 | 2 | 264.7 | 34.6 | 64.6 | 12.2 |
| 2 −2 1 | 2.4586 | 36.52 | 2 | 265.9 | 34.4 | 69.6 | 14.0 |
| 2 3 1 | 2.4490 | 36.67 | 2 | 75.0 | 2.7 | 13.3 | 0.5 |
| 0 2 −3 | 2.4188 | 37.14 | 2 | 65.2 | 2.0 | 6.7 | 0.1 |
| 3 0 1 | 2.3590 | 38.12 | 2 | 55.5 | 1.4 | 24.1 | 1.6 |
| 2 1 4 | 2.3557 | 38.17 | 2 | 254.7 | 28.6 | 113.1 | 34.0 |
| 3 0 0 | 2.3341 | 38.54 | 2 | 69.8 | 2.1 | 33.8 | 3.0 |
| −1 1 4 | 2.3282 | 38.64 | 2 | 85.1 | 3.1 | 38.5 | 3.9 |
| 3 1 0 | 2.3265 | 38.67 | 2 | 94.5 | 3.8 | 43.2 | 4.9 |
| 1 0 −4 | 2.3123 | 38.92 | 2 | 74.6 | 2.3 | 24.5 | 1.5 |
| −2 2 2 | 2.3030 | 39.08 | 2 | 65.5 | 1.8 | 31.6 | 2.5 |
| 2 0 4 | 2.2615 | 39.83 | 2 | 60.5 | 1.5 | 7.5 | 0.1 |
| 2 2 −2 | 2.2585 | 39.88 | 2 | 159.4 | 10.2 | 190.8 | 89.5 |
| −1 2 4 | 2.1829 | 41.33 | 2 | 182.7 | 12.3 | 204.9 | 96.9 |
| 3 −1 0 | 2.1806 | 41.37 | 2 | 202.2 | 15.1 | 205.8 | 97.6 |
| 3 1 3 | 2.1642 | 41.70 | 2 | 93.7 | 3.2 | 39.7 | 3.6 |
| 1 4 2 | 2.1625 | 41.74 | 2 | 188.8 | 12.9 | 210.0 | 100.0 |
| 3 2 0 | 2.1622 | 41.74 | 2 | 66.5 | 1.6 | 45.8 | 4.8 |
| 1 1 5 | 2.1561 | 41.86 | 2 | 74.6 | 2.0 | 42.5 | 4.1 |
| 1 1 −4 | 2.1441 | 42.11 | 2 | 85.1 | 2.6 | 56.7 | 7.2 |
| 1 −3 2 | 2.1389 | 42.22 | 2 | 169.1 | 10.1 | 206.7 | 94.9 |
| 0 4 0 | 2.1150 | 42.72 | 2 | 185.4 | 11.8 | 20.5 | 0.9 |
| 1 2 5 | 2.0999 | 43.04 | 2 | 109.8 | 4.1 | 44.6 | 4.3 |
| 3 2 3 | 2.0986 | 43.07 | 2 | 130.2 | 5.7 | 176.3 | 66.7 |
| 3 0 3 | 2.0947 | 43.15 | 2 | 81.9 | 2.3 | 36.6 | 2.9 |
| 1 0 5 | 2.0789 | 43.50 | 2 | 161.6 | 8.6 | 171.4 | 62.0 |
| 2 −1 4 | 2.0463 | 44.23 | 2 | 40.6 | 0.5 | 29.7 | 1.8 |
| 2 4 1 | 1.9967 | 45.39 | 2 | 92.4 | 2.6 | 30.9 | 1.9 |
| −1 4 1 | 1.9845 | 45.68 | 2 | 86.1 | 2.2 | 34.9 | 2.4 |
| 0 3 −3 | 1.9750 | 45.91 | 2 | 101.4 | 3.0 | 16.2 | 0.5 |
| −2 3 2 | 1.9744 | 45.93 | 2 | 44.0 | 0.6 | 28.7 | 1.6 |
| 3 −2 0 | 1.9426 | 46.72 | 2 | 73.7 | 1.5 | 42.5 | 3.4 |
| 2 3 −2 | 1.9324 | 46.98 | 2 | 147.8 | 6.0 | 26.2 | 1.3 |
| 3 3 0 | 1.9210 | 47.28 | 2 | 41.9 | 0.5 | 54.1 | 5.3 |
| 1 −1 5 | 1.9049 | 47.70 | 2 | 86.4 | 2.0 | 40.3 | 2.9 |
| 1 2 −4 | 1.9036 | 47.74 | 2 | 66.0 | 1.2 | 57.4 | 5.9 |
| 2 4 4 | 1.8200 | 50.08 | 2 | 300.2 | 21.6 | 30.8 | 1.6 |
| 2 −2 4 | 1.7960 | 50.80 | 2 | 305.6 | 21.6 | 25.6 | 1.1 |
| 4 1 2 | 1.7817 | 51.23 | 2 | 17.6 | 0.1 | 33.2 | 1.8 |
| −3 1 3 | 1.7731 | 51.50 | 2 | 55.3 | 0.7 | 34.5 | 1.9 |
| 0 1 6 | 1.7727 | 51.51 | 2 | 23.9 | 0.1 | 37.5 | 2.2 |
| 3 1 −3 | 1.7576 | 51.99 | 2 | 93.1 | 1.9 | 49.5 | 3.8 |
| 1 5 2 | 1.7543 | 52.09 | 2 | 93.8 | 1.9 | 56.5 | 5.0 |
| 4 0 2 | 1.7448 | 52.40 | 2 | 361.6 | 28.2 | 75.7 | 8.8 |
| 0 2 6 | 1.7435 | 52.44 | 2 | 371.9 | 29.8 | 75.1 | 8.7 |
| 1 4 5 | 1.7304 | 52.87 | 2 | 66.8 | 0.9 | 44.6 | 3.0 |
| 3 4 3 | 1.7200 | 53.21 | 2 | 84.1 | 1.5 | 17.7 | 0.5 |
| 3 −2 3 | 1.7137 | 53.42 | 2 | 64.2 | 0.9 | 39.0 | 2.3 |
| −1 4 4 | 1.7038 | 53.76 | 2 | 124.9 | 3.2 | 64.5 | 6.1 |
| 3 −3 0 | 1.6961 | 54.02 | 2 | 62.7 | 0.8 | 34.6 | 1.8 |
| 0 5 0 | 1.6920 | 54.16 | 2 | 115.4 | 2.7 | 44.3 | 2.9 |
| −2 4 2 | 1.6844 | 54.43 | 2 | 281.2 | 15.7 | 40.9 | 2.4 |
| 4 0 −1 | 1.6826 | 54.49 | 2 | 292.4 | 16.9 | 115.0 | 19.1 |
| −2 1 5 | 1.6786 | 54.63 | 2 | 293.4 | 16.9 | 112.8 | 18.3 |
| 4 1 −1 | 1.6776 | 54.67 | 2 | 240.8 | 11.4 | 25.6 | 0.9 |
| 2 0 −5 | 1.6704 | 54.92 | 2 | 261.3 | 13.2 | 30.3 | 1.3 |
| 1 3 −4 | 1.6612 | 55.25 | 2 | 79.1 | 1.2 | 32.9 | 1.5 |
| 2 5 1 | 1.6601 | 55.29 | 2 | 381.6 | 27.8 | 127.0 | 22.7 |
| 2 4 −2 | 1.6496 | 55.67 | 2 | 100.8 | 1.9 | 11.2 | 0.2 |
| 0 3 6 | 1.6493 | 55.69 | 2 | 90.2 | 1.5 | 28.1 | 1.1 |
| 3 2 −3 | 1.6475 | 55.75 | 2 | 82.7 | 1.3 | 52.2 | 3.8 |
| 0 4 −3 | 1.6445 | 55.86 | 2 | 391.6 | 28.6 | 128.1 | 22.8 |
| 4 −1 2 | 1.6443 | 55.87 | 2 | 89.1 | 1.5 | 25.2 | 0.9 |
| 4 3 2 | 1.6397 | 56.04 | 2 | 391.8 | 28.4 | 169.5 | 39.7 |
| −4 1 1 | 1.6243 | 56.62 | 2 | 110.2 | 2.2 | 27.1 | 1.0 |
| 0 1 −6 | 1.6210 | 56.74 | 2 | 401.3 | 29.0 | 169.3 | 38.8 |
| 2 5 4 | 1.5844 | 58.18 | 2 | 171.0 | 5.0 | 41.9 | 2.3 |
| 3 2 6 | 1.5657 | 58.94 | 2 | 42.4 | 0.3 | 35.1 | 1.6 |
| 2 −3 4 | 1.5633 | 59.04 | 2 | 186.4 | 5.7 | 39.0 | 1.9 |
| 3 1 6 | 1.5618 | 59.10 | 2 | 87.1 | 1.2 | 50.0 | 3.2 |
| −2 3 5 | 1.5218 | 60.82 | 2 | 147.7 | 3.4 | 26.2 | 0.8 |
| −4 2 1 | 1.5201 | 60.89 | 2 | 123.5 | 2.3 | 25.5 | 0.8 |
| 3 3 6 | 1.5182 | 60.98 | 2 | 94.4 | 1.4 | 63.9 | 4.9 |
| 3 5 3 | 1.5155 | 61.10 | 2 | 85.2 | 1.1 | 38.9 | 1.8 |
| 3 −3 3 | 1.5097 | 61.36 | 2 | 88.8 | 1.2 | 64.7 | 5.0 |
| 4 2 5 | 1.5053 | 61.56 | 2 | 175.5 | 4.6 | 3.4 | 0.0 |
| 4 4 2 | 1.5036 | 61.64 | 2 | 129.2 | 2.5 | 37.5 | 1.7 |
| 2 1 7 | 1.4978 | 61.90 | 2 | 163.0 | 3.9 | 27.8 | 0.9 |
| 1 −3 5 | 1.4943 | 62.06 | 2 | 32.8 | 0.2 | 49.6 | 2.9 |
| 0 2 −6 | 1.4847 | 62.51 | 2 | 140.6 | 2.9 | 27.4 | 0.9 |
| 2 3 7 | 1.4622 | 63.58 | 2 | 168.5 | 4.0 | 35.9 | 1.5 |
| 4 3 5 | 1.4615 | 63.61 | 2 | 227.8 | 7.2 | 14.3 | 0.2 |
| 3 5 0 | 1.4602 | 63.68 | 2 | 99.1 | 1.4 | 45.6 | 2.4 |
| 4 0 5 | 1.4564 | 63.86 | 2 | 152.0 | 3.2 | 28.7 | 0.9 |
| 1 −5 2 | 1.4564 | 63.86 | 2 | 103.3 | 1.5 | 64.6 | 4.7 |
| −2 5 2 | 1.4489 | 64.23 | 2 | 313.9 | 13.5 | 232.8 | 60.9 |
| 2 0 7 | 1.4484 | 64.26 | 2 | 246.0 | 8.3 | 21.4 | 0.5 |
| −1 1 7 | 1.4293 | 65.22 | 2 | 12.6 | 0.0 | 39.8 | 1.7 |
| 0 6 3 | 1.4237 | 65.51 | 2 | 299.2 | 11.7 | 42.2 | 1.9 |
| 2 5 −2 | 1.4212 | 65.64 | 2 | 236.2 | 7.3 | 80.7 | 7.1 |
| 5 0 1 | 1.4181 | 65.80 | 2 | 88.7 | 1.0 | 71.6 | 5.6 |
| −1 2 7 | 1.4152 | 65.96 | 2 | 40.3 | 0.2 | 43.9 | 2.1 |
| 2 −5 1 | 1.4142 | 66.01 | 2 | 309.4 | 12.3 | 52.1 | 2.9 |
| 0 6 0 | 1.4100 | 66.23 | 2 | 194.3 | 4.8 | 39.8 | 1.7 |
| −2 4 5 | 1.3974 | 66.91 | 2 | 284.6 | 10.1 | 43.9 | 2.0 |
| −4 3 1 | 1.3942 | 67.08 | 2 | 279.4 | 9.7 | 38.6 | 1.6 |
| 2 4 7 | 1.3859 | 67.54 | 2 | 371.8 | 17.0 | 235.6 | 58.1 |
| 4 −1 5 | 1.3756 | 68.11 | 2 | 377.9 | 17.2 | 232.1 | 55.8 |
| 0 5 6 | 1.3751 | 68.14 | 2 | 244.4 | 7.2 | 24.3 | 0.6 |
| 4 4 −1 | 1.3744 | 68.18 | 2 | 258.4 | 8.0 | 17.4 | 0.3 |
| 4 −3 2 | 1.3653 | 68.70 | 2 | 239.0 | 6.8 | 30.5 | 1.0 |
| 2 3 −5 | 1.3652 | 68.70 | 2 | 266.4 | 8.4 | 18.8 | 0.4 |
| −1 3 7 | 1.3645 | 68.74 | 2 | 103.9 | 1.3 | 63.0 | 4.1 |
| 3 4 −3 | 1.3587 | 69.08 | 2 | 67.0 | 0.5 | 45.5 | 2.1 |
| 5 2 4 | 1.3572 | 69.16 | 2 | 83.9 | 0.8 | 43.3 | 1.9 |
| 4 0 −4 | 1.3538 | 69.36 | 2 | 61.7 | 0.4 | 77.0 | 6.0 |
| 1 6 5 | 1.3448 | 69.89 | 2 | 95.2 | 1.0 | 49.2 | 2.4 |

### Limits

Texture, absorption, anomalous scattering and diffuse scattering are left out. Each ordering is periodic, so lines that come only from its order would be weaker, broader or absent in a disordered sample. The neutron pattern is the nuclei's alone, with no magnetic lines. No separate long-range electric term is added to the phonons, so the splitting of longitudinal from transverse optical modes is missing at Γ and rough near it.

## Local structure and the atoms' vibrations of polymorph F1

The phonons here are calculated in the learned interatomic potential that was used for the structure search.

Total scattering and X-ray absorption fine structure see distances between atoms, blurred by vibration. Neighbours tend to move together, so the blur is less than their separate motions would give. For two atoms joined by the unit vector d, the mean square relative displacement is σ² = d·U₁·d + d·U₂·d − 2⟨(d·u₁)(d·u₂)⟩, where U is an atom's own mean square displacement and the last term is summed over all the phonons with their phases.

Polymorph F1 is an ensemble of orderings, and the values are those of ordering F1-193 (P1, 60 atoms) alone. It stands for 95% of the weight at 300 K, which is its own and that of any other orderings that weren't calculated and are assigned to it. It is periodic, so disorder among the sites isn't included.

### Polymorph F1

The phonons are the learned potential's, from a supercell of 3540 atoms and a mesh of 8×6×6 wave vectors. Distances are those of its static structure, with no thermal expansion.

#### Near contacts

Each row is a set of contacts that symmetry makes equal, in the first shell of its two elements. Two elements are listed if their shortest distance is within 1.25 times the larger of their nearest-neighbour distances. A shell ends at the widest gap in their distances that begins within 1.35 times the shortest. σ² is in Å². The last column is the share of the two atoms' separate motion at 300 K that their moving together removes.

| Pair | Length (Å) | In the primitive cell | σ² at 20 K | σ² at 100 K | σ² at 200 K | σ² at 300 K | σ² at 450 K | σ² at 600 K | Correlation |
| --- | --- | --- | --- | --- | --- | --- | --- | --- | --- |
| V–O | 1.607 | 1 | 0.0015 | 0.0015 | 0.0015 | 0.0015 | 0.0017 | 0.0019 | 82% |
| V–O | 1.620 | 1 | 0.0015 | 0.0015 | 0.0015 | 0.0016 | 0.0017 | 0.0019 | 80% |
| V–O | 1.625 | 1 | 0.0015 | 0.0015 | 0.0016 | 0.0016 | 0.0018 | 0.0020 | 82% |
| V–O | 1.629 | 1 | 0.0015 | 0.0015 | 0.0016 | 0.0016 | 0.0018 | 0.0020 | 78% |
| V–O | 1.632 | 1 | 0.0015 | 0.0015 | 0.0016 | 0.0016 | 0.0018 | 0.0020 | 79% |
| V–O | 1.644 | 1 | 0.0016 | 0.0016 | 0.0016 | 0.0017 | 0.0019 | 0.0022 | 80% |
| V–O | 1.651 | 1 | 0.0016 | 0.0016 | 0.0016 | 0.0017 | 0.0019 | 0.0022 | 78% |
| V–O | 1.656 | 1 | 0.0016 | 0.0016 | 0.0017 | 0.0017 | 0.0020 | 0.0023 | 77% |
| V–O | 1.657 | 1 | 0.0016 | 0.0016 | 0.0017 | 0.0017 | 0.0020 | 0.0023 | 76% |
| V–O | 1.677 | 1 | 0.0018 | 0.0018 | 0.0019 | 0.0020 | 0.0023 | 0.0027 | 76% |
| V–O | 1.681 | 1 | 0.0018 | 0.0019 | 0.0019 | 0.0021 | 0.0024 | 0.0029 | 75% |
| V–O | 1.684 | 1 | 0.0018 | 0.0018 | 0.0019 | 0.0020 | 0.0023 | 0.0027 | 77% |
| V–O | 1.705 | 1 | 0.0019 | 0.0019 | 0.0020 | 0.0021 | 0.0025 | 0.0030 | 75% |
| V–O | 1.730 | 1 | 0.0021 | 0.0021 | 0.0022 | 0.0025 | 0.0030 | 0.0036 | 73% |
| V–O | 1.735 | 1 | 0.0020 | 0.0021 | 0.0021 | 0.0023 | 0.0027 | 0.0033 | 72% |
| V–O | 1.735 | 1 | 0.0020 | 0.0021 | 0.0022 | 0.0024 | 0.0029 | 0.0034 | 68% |
| V–O | 1.745 | 1 | 0.0022 | 0.0022 | 0.0024 | 0.0027 | 0.0033 | 0.0040 | 69% |
| V–O | 1.760 | 1 | 0.0021 | 0.0022 | 0.0023 | 0.0025 | 0.0030 | 0.0037 | 66% |
| V–O | 1.761 | 1 | 0.0021 | 0.0021 | 0.0022 | 0.0024 | 0.0029 | 0.0035 | 69% |
| V–O | 1.762 | 1 | 0.0022 | 0.0022 | 0.0023 | 0.0026 | 0.0031 | 0.0038 | 68% |
| V–O | 1.815 | 1 | 0.0024 | 0.0024 | 0.0026 | 0.0029 | 0.0036 | 0.0044 | 61% |
| V–O | 1.828 | 1 | 0.0027 | 0.0027 | 0.0031 | 0.0037 | 0.0047 | 0.0059 | 56% |
| V–O | 1.836 | 1 | 0.0025 | 0.0026 | 0.0028 | 0.0033 | 0.0042 | 0.0052 | 56% |
| V–O | 1.863 | 1 | 0.0029 | 0.0031 | 0.0037 | 0.0045 | 0.0059 | 0.0075 | 49% |
| V–O | 1.876 | 1 | 0.0028 | 0.0029 | 0.0032 | 0.0038 | 0.0049 | 0.0062 | 54% |
| V–O | 1.878 | 1 | 0.0027 | 0.0028 | 0.0031 | 0.0036 | 0.0046 | 0.0058 | 49% |
| V–O | 1.889 | 1 | 0.0028 | 0.0028 | 0.0032 | 0.0037 | 0.0048 | 0.0060 | 49% |
| V–O | 1.891 | 1 | 0.0030 | 0.0031 | 0.0036 | 0.0043 | 0.0057 | 0.0072 | 46% |
| V–O | 1.900 | 1 | 0.0025 | 0.0026 | 0.0029 | 0.0034 | 0.0043 | 0.0054 | 55% |
| V–O | 1.904 | 1 | 0.0030 | 0.0031 | 0.0035 | 0.0043 | 0.0056 | 0.0070 | 43% |
| V–O | 1.912 | 1 | 0.0027 | 0.0028 | 0.0032 | 0.0038 | 0.0049 | 0.0061 | 51% |
| V–O | 1.924 | 1 | 0.0027 | 0.0028 | 0.0031 | 0.0036 | 0.0046 | 0.0057 | 52% |
| V–O | 1.926 | 1 | 0.0026 | 0.0027 | 0.0029 | 0.0034 | 0.0043 | 0.0053 | 54% |
| V–O | 1.927 | 1 | 0.0026 | 0.0027 | 0.0031 | 0.0037 | 0.0048 | 0.0061 | 50% |
| V–O | 1.930 | 1 | 0.0028 | 0.0029 | 0.0032 | 0.0038 | 0.0050 | 0.0062 | 49% |
| V–O | 1.938 | 1 | 0.0027 | 0.0028 | 0.0032 | 0.0038 | 0.0050 | 0.0062 | 50% |
| V–O | 1.940 | 1 | 0.0027 | 0.0028 | 0.0032 | 0.0039 | 0.0051 | 0.0064 | 49% |
| V–O | 1.947 | 1 | 0.0031 | 0.0032 | 0.0038 | 0.0046 | 0.0061 | 0.0077 | 41% |
| V–O | 1.948 | 1 | 0.0029 | 0.0030 | 0.0034 | 0.0040 | 0.0053 | 0.0066 | 45% |
| V–O | 1.952 | 1 | 0.0028 | 0.0028 | 0.0032 | 0.0037 | 0.0048 | 0.0060 | 50% |
| V–O | 1.953 | 1 | 0.0031 | 0.0032 | 0.0037 | 0.0046 | 0.0061 | 0.0077 | 46% |
| V–O | 1.974 | 1 | 0.0028 | 0.0029 | 0.0032 | 0.0038 | 0.0049 | 0.0062 | 50% |
| V–O | 1.979 | 1 | 0.0030 | 0.0030 | 0.0034 | 0.0041 | 0.0053 | 0.0067 | 46% |
| V–O | 1.980 | 1 | 0.0035 | 0.0038 | 0.0047 | 0.0060 | 0.0082 | 0.0105 | 36% |
| V–O | 1.984 | 1 | 0.0029 | 0.0030 | 0.0034 | 0.0041 | 0.0053 | 0.0067 | 46% |
| V–O | 1.992 | 1 | 0.0028 | 0.0029 | 0.0033 | 0.0039 | 0.0051 | 0.0064 | 47% |
| V–O | 1.995 | 1 | 0.0032 | 0.0033 | 0.0039 | 0.0048 | 0.0063 | 0.0081 | 40% |
| V–O | 2.003 | 1 | 0.0032 | 0.0033 | 0.0038 | 0.0046 | 0.0061 | 0.0077 | 43% |
| V–O | 2.004 | 1 | 0.0033 | 0.0035 | 0.0042 | 0.0052 | 0.0070 | 0.0089 | 35% |
| V–O | 2.006 | 1 | 0.0032 | 0.0034 | 0.0041 | 0.0051 | 0.0069 | 0.0088 | 36% |
| V–O | 2.008 | 1 | 0.0031 | 0.0032 | 0.0037 | 0.0045 | 0.0060 | 0.0076 | 41% |
| V–O | 2.010 | 1 | 0.0035 | 0.0037 | 0.0046 | 0.0058 | 0.0079 | 0.0102 | 34% |
| Nb–O | 1.778 | 1 | 0.0016 | 0.0016 | 0.0016 | 0.0017 | 0.0020 | 0.0023 | 77% |
| Nb–O | 1.798 | 1 | 0.0016 | 0.0017 | 0.0017 | 0.0019 | 0.0022 | 0.0026 | 74% |
| Nb–O | 1.798 | 1 | 0.0016 | 0.0017 | 0.0017 | 0.0019 | 0.0022 | 0.0026 | 75% |
| Nb–O | 1.804 | 1 | 0.0017 | 0.0017 | 0.0018 | 0.0019 | 0.0023 | 0.0027 | 75% |
| Nb–O | 1.871 | 1 | 0.0020 | 0.0021 | 0.0022 | 0.0025 | 0.0031 | 0.0038 | 64% |
| Nb–O | 1.885 | 1 | 0.0020 | 0.0020 | 0.0021 | 0.0023 | 0.0028 | 0.0034 | 68% |
| Nb–O | 1.887 | 1 | 0.0020 | 0.0020 | 0.0022 | 0.0024 | 0.0030 | 0.0036 | 69% |
| Nb–O | 1.897 | 1 | 0.0020 | 0.0020 | 0.0021 | 0.0024 | 0.0029 | 0.0036 | 67% |
| Nb–O | 1.904 | 1 | 0.0020 | 0.0021 | 0.0022 | 0.0025 | 0.0031 | 0.0038 | 67% |
| Nb–O | 1.920 | 1 | 0.0020 | 0.0020 | 0.0022 | 0.0024 | 0.0030 | 0.0037 | 67% |
| Nb–O | 1.927 | 1 | 0.0023 | 0.0023 | 0.0025 | 0.0030 | 0.0038 | 0.0047 | 60% |
| Nb–O | 1.942 | 1 | 0.0021 | 0.0021 | 0.0023 | 0.0026 | 0.0032 | 0.0039 | 64% |
| Nb–O | 2.027 | 1 | 0.0027 | 0.0028 | 0.0033 | 0.0039 | 0.0052 | 0.0066 | 48% |
| Nb–O | 2.028 | 1 | 0.0026 | 0.0027 | 0.0032 | 0.0038 | 0.0050 | 0.0064 | 51% |
| Nb–O | 2.038 | 1 | 0.0025 | 0.0026 | 0.0029 | 0.0035 | 0.0046 | 0.0057 | 53% |
| Nb–O | 2.087 | 1 | 0.0027 | 0.0028 | 0.0033 | 0.0040 | 0.0053 | 0.0067 | 45% |
| Nb–O | 2.114 | 1 | 0.0026 | 0.0027 | 0.0034 | 0.0042 | 0.0057 | 0.0072 | 43% |
| Nb–O | 2.141 | 1 | 0.0027 | 0.0029 | 0.0037 | 0.0046 | 0.0063 | 0.0080 | 39% |
| Nb–O | 2.166 | 1 | 0.0027 | 0.0029 | 0.0037 | 0.0047 | 0.0064 | 0.0081 | 38% |
| Nb–O | 2.169 | 1 | 0.0033 | 0.0035 | 0.0043 | 0.0055 | 0.0075 | 0.0097 | 34% |
| Nb–O | 2.172 | 1 | 0.0032 | 0.0034 | 0.0041 | 0.0051 | 0.0069 | 0.0089 | 38% |
| Nb–O | 2.180 | 1 | 0.0033 | 0.0035 | 0.0042 | 0.0053 | 0.0072 | 0.0093 | 35% |
| Nb–O | 2.213 | 1 | 0.0029 | 0.0031 | 0.0038 | 0.0049 | 0.0066 | 0.0085 | 37% |
| Nb–O | 2.223 | 1 | 0.0032 | 0.0034 | 0.0042 | 0.0053 | 0.0072 | 0.0093 | 35% |
| Sn–O | 2.009 | 1 | 0.0021 | 0.0021 | 0.0023 | 0.0026 | 0.0032 | 0.0040 | 63% |
| Sn–O | 2.013 | 1 | 0.0021 | 0.0021 | 0.0023 | 0.0027 | 0.0033 | 0.0041 | 62% |
| Sn–O | 2.020 | 1 | 0.0022 | 0.0023 | 0.0025 | 0.0028 | 0.0036 | 0.0045 | 64% |
| Sn–O | 2.027 | 1 | 0.0023 | 0.0023 | 0.0025 | 0.0029 | 0.0037 | 0.0046 | 63% |
| Sn–O | 2.036 | 1 | 0.0022 | 0.0023 | 0.0025 | 0.0030 | 0.0038 | 0.0047 | 58% |
| Sn–O | 2.040 | 1 | 0.0022 | 0.0023 | 0.0026 | 0.0030 | 0.0039 | 0.0048 | 57% |
| Sn–O | 2.047 | 1 | 0.0023 | 0.0024 | 0.0026 | 0.0031 | 0.0040 | 0.0050 | 58% |
| Sn–O | 2.053 | 1 | 0.0023 | 0.0024 | 0.0027 | 0.0032 | 0.0041 | 0.0051 | 56% |
| Sn–O | 2.063 | 1 | 0.0024 | 0.0025 | 0.0028 | 0.0033 | 0.0043 | 0.0054 | 57% |
| Sn–O | 2.068 | 1 | 0.0023 | 0.0024 | 0.0027 | 0.0033 | 0.0042 | 0.0053 | 53% |
| Sn–O | 2.069 | 1 | 0.0024 | 0.0025 | 0.0028 | 0.0034 | 0.0044 | 0.0055 | 56% |
| Sn–O | 2.081 | 1 | 0.0025 | 0.0026 | 0.0030 | 0.0036 | 0.0047 | 0.0059 | 56% |

Where a shell is narrow, a measurement sees its thermal σ² and the static variance of its lengths added together. By kind, and split at any gap of over 0.2 Å, these are:

| Pair | Contacts in the primitive cell | Mean length (Å) | Static variance (Å²) | Thermal σ² at 20 K (Å²) | At 300 K | Range of lengths (Å) | Range of σ² at 300 K |
| --- | --- | --- | --- | --- | --- | --- | --- |
| V–O | 52 | 1.839 | 0.0176 | 0.0025 | 0.0033 | 1.607 to 2.010 | 0.0015 to 0.0060 |
| Nb–O | 24 | 1.999 | 0.0210 | 0.0024 | 0.0034 | 1.778 to 2.223 | 0.0017 to 0.0055 |
| Sn–O | 12 | 2.044 | 0.0005 | 0.0023 | 0.0031 | 2.009 to 2.081 | 0.0026 to 0.0036 |

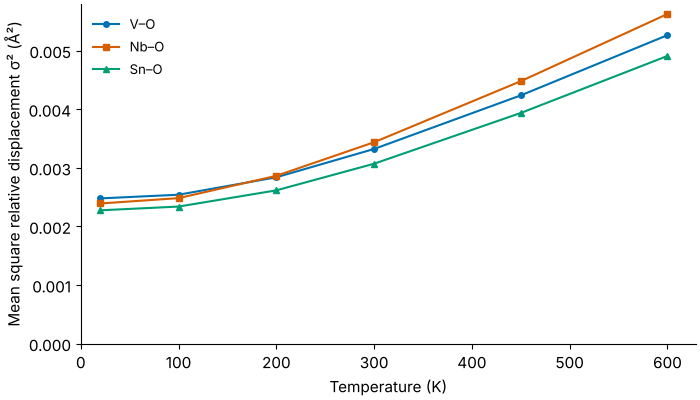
The mean σ² of each kind of near contact in F1. A stiff bond has a small value that rises slowly.

#### Pair distribution

Every pair within 13.5 Å adds a Gaussian of variance σ² at its distance. With ρᵢⱼ(r) the pairs of two elements per Å and per atom, each counted from both of its atoms, ρ the atoms per Å³ and w an element's weight, G(r) = Σ wᵢ·wⱼ·ρᵢⱼ(r)/(⟨w⟩²·r) − 4πr·ρ. Here ρ = 1/10.773. For X-rays w is taken as the atomic number, and for neutrons it is the natural element's scattering length in pymatgen's table. That length is negative for V, whose pairs with the other elements give negative peaks. At 300 K, in 1/Å²:

| r (Å) | X-rays | neutrons |
| --- | --- | --- |
| 1.20 | −1.40 | −1.40 |
| 1.30 | −1.52 | −1.52 |
| 1.40 | −1.63 | −1.63 |
| 1.50 | −1.74 | −1.75 |
| 1.60 | −0.67 | −2.01 |
| 1.70 | −0.19 | −2.05 |
| 1.80 | 0.45 | −0.67 |
| 1.90 | 1.69 | −0.30 |
| 2.00 | 2.50 | 0.30 |
| 2.10 | 1.31 | 0.04 |
| 2.20 | −0.78 | −1.45 |
| 2.30 | −2.04 | −2.40 |
| 2.40 | −2.52 | −2.24 |
| 2.50 | −2.30 | −0.08 |
| 2.60 | −1.62 | 4.13 |
| 2.70 | −1.18 | 6.99 |
| 2.80 | −1.36 | 6.56 |
| 2.90 | −1.96 | 3.85 |
| 3.00 | −2.12 | 0.86 |
| 3.10 | −0.63 | −0.96 |
| 3.20 | −0.63 | −1.84 |
| 3.30 | −0.49 | −2.38 |
| 3.40 | 1.79 | −2.37 |
| 3.50 | 6.97 | −1.91 |
| 3.60 | 7.85 | −1.36 |
| 3.70 | 3.39 | −1.21 |
| 3.80 | −0.59 | −0.76 |
| 3.90 | −1.51 | −0.70 |
| 4.00 | −2.07 | −1.51 |
| 4.10 | −2.14 | −1.83 |
| 4.20 | −1.17 | −1.61 |
| 4.30 | 0.48 | −1.18 |
| 4.40 | 1.22 | −1.28 |
| 4.50 | 0.91 | −0.99 |
| 4.60 | 1.20 | 0.90 |
| 4.70 | 1.64 | 3.45 |
| 4.80 | 0.03 | 4.62 |
| 4.90 | −2.13 | 4.01 |
| 5.00 | −3.23 | 2.68 |
| 5.10 | −3.13 | 1.14 |
| 5.20 | −2.81 | −0.19 |
| 5.30 | −1.29 | 0.19 |
| 5.40 | 0.97 | 1.11 |
| 5.50 | 1.47 | 0.83 |
| 5.60 | 2.73 | −0.16 |
| 5.70 | 3.52 | −1.31 |
| 5.80 | 2.94 | −1.98 |
| 5.90 | 0.78 | −2.45 |
| 6.00 | −1.58 | −2.93 |
| 6.10 | −3.03 | −3.30 |
| 6.20 | −3.28 | −3.03 |
| 6.30 | −2.29 | −1.85 |
| 6.40 | −0.72 | −0.41 |
| 6.50 | −0.90 | 0.31 |
| 6.60 | −0.83 | 0.32 |
| 6.70 | −0.56 | 0.35 |
| 6.80 | −0.96 | 0.56 |
| 6.90 | −0.77 | 0.76 |
| 7.00 | 1.22 | 1.88 |
| 7.10 | 4.77 | 4.19 |
| 7.20 | 5.81 | 5.48 |
| 7.30 | 3.30 | 4.32 |
| 7.40 | 2.14 | 2.69 |
| 7.50 | 1.25 | 0.74 |
| 7.60 | 0.13 | −1.06 |
| 7.70 | −1.13 | −2.47 |
| 7.80 | −2.47 | −3.15 |
| 7.90 | −3.35 | −3.06 |
| 8.00 | −3.16 | −2.62 |

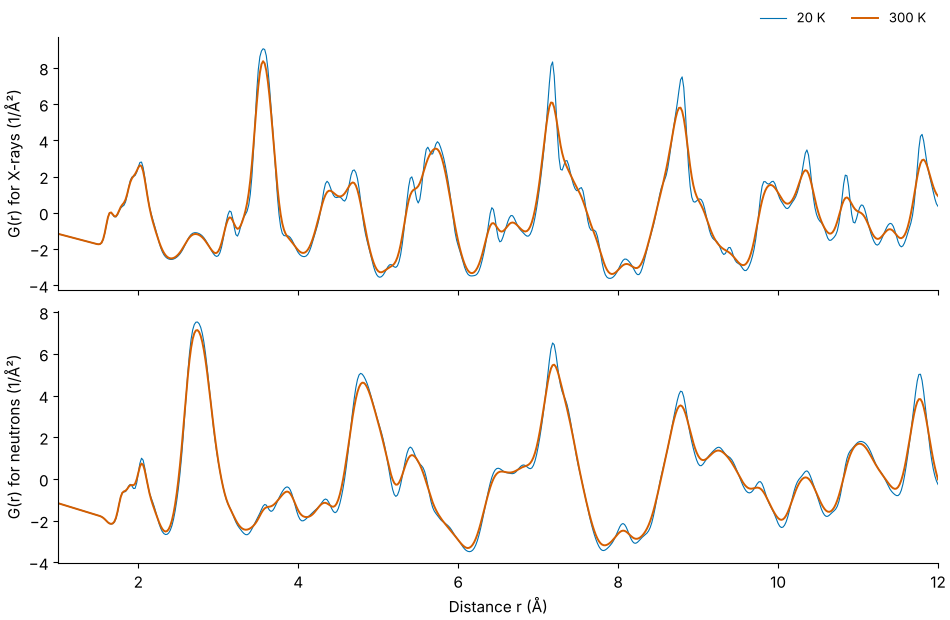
The reduced pair distribution function of F1 at 20 and 300 K, weighted for X-rays and for neutrons. The peaks' widths come from harmonic vibration alone, with no instrument's blur.

#### Kinetic energies and isotopes

An atom's kinetic energy K is half of its share of every mode's energy, and its mean force constant is its mass times its mean square angular frequency. K exceeds the classical 3kT/2 by an amount that, when hot, goes as the force constant over the mass, so among one element's sites the stiffest draws the heavy isotopes most. Modes too soft to count elsewhere are given their classical energy here. For a nominal isotope one unit heavier than the element's mean mass m, whether or not it has one, ln β = (K/kT − 3/2)/(m + 1), to first order in the mass. For the first site below at 300 K that is (57.029/25.852 − 1.5)/(16.00 + 1) = 41.53×10⁻³. Between two phases at equilibrium the difference of their 1000 ln β is the vibrational part of the fractionation, per thousand. In the heaviest elements the nucleus's size matters more.

| Element | Atoms | Nearest neighbour (Å) | K at 20 K (meV) | K at 300 K | K at 600 K | Force constant (N/m) | 1000 ln β at 300 K | At 600 K |
| --- | --- | --- | --- | --- | --- | --- | --- | --- |
| O | 1 | 1.778 | 43.630 | 57.029 | 87.981 | 280 | 41.53 | 11.86 |
| O | 1 | 1.735 | 41.529 | 54.624 | 86.337 | 232 | 36.06 | 9.99 |
| O | 1 | 2.027 | 42.547 | 54.396 | 86.016 | 221 | 35.54 | 9.63 |
| O | 1 | 1.632 | 43.001 | 56.794 | 87.931 | 280 | 41.00 | 11.80 |
| O | 1 | 1.863 | 44.729 | 55.931 | 86.909 | 245 | 39.03 | 10.64 |
| O | 1 | 1.904 | 40.352 | 53.037 | 85.261 | 201 | 32.45 | 8.77 |
| O | 1 | 1.656 | 42.922 | 56.460 | 87.656 | 271 | 40.24 | 11.49 |
| O | 1 | 1.745 | 41.804 | 54.724 | 86.369 | 233 | 36.29 | 10.03 |
| O | 1 | 1.887 | 42.127 | 55.348 | 86.813 | 246 | 37.71 | 10.53 |
| O | 1 | 1.684 | 42.203 | 55.405 | 86.877 | 248 | 37.83 | 10.61 |
| O | 1 | 1.912 | 43.581 | 55.178 | 86.480 | 234 | 37.32 | 10.15 |
| O | 1 | 1.735 | 42.146 | 54.673 | 86.285 | 230 | 36.17 | 9.93 |
| O | 1 | 1.942 | 44.847 | 56.362 | 87.236 | 255 | 40.01 | 11.01 |
| O | 1 | 1.798 | 43.566 | 56.682 | 87.716 | 272 | 40.74 | 11.56 |
| O | 1 | 1.625 | 43.140 | 56.937 | 88.012 | 282 | 41.32 | 11.90 |
| O | 1 | 1.760 | 42.698 | 54.997 | 86.481 | 235 | 36.91 | 10.15 |
| O | 1 | 1.705 | 42.129 | 54.977 | 86.550 | 238 | 36.86 | 10.23 |
| O | 1 | 1.629 | 43.095 | 56.873 | 87.989 | 282 | 41.18 | 11.87 |
| O | 1 | 1.876 | 45.241 | 56.298 | 87.124 | 251 | 39.87 | 10.89 |
| O | 1 | 1.889 | 41.567 | 53.882 | 85.753 | 215 | 34.37 | 9.33 |
| O | 1 | 1.651 | 42.535 | 56.350 | 87.610 | 270 | 39.99 | 11.44 |
| O | 1 | 1.644 | 40.664 | 55.380 | 87.076 | 256 | 37.78 | 10.83 |
| O | 1 | 1.762 | 41.517 | 54.779 | 86.447 | 235 | 36.41 | 10.12 |
| O | 1 | 1.677 | 41.454 | 55.006 | 86.668 | 243 | 36.93 | 10.37 |
| O | 1 | 1.926 | 45.088 | 56.345 | 87.179 | 253 | 39.97 | 10.95 |
| O | 1 | 1.761 | 42.793 | 55.089 | 86.528 | 236 | 37.12 | 10.21 |
| O | 1 | 1.920 | 45.312 | 56.788 | 87.509 | 263 | 40.98 | 11.32 |
| O | 1 | 1.804 | 43.257 | 56.535 | 87.635 | 270 | 40.41 | 11.47 |
| O | 1 | 1.620 | 43.591 | 57.263 | 88.245 | 289 | 42.06 | 12.16 |
| O | 1 | 1.885 | 43.080 | 55.281 | 86.651 | 240 | 37.55 | 10.35 |
| O | 1 | 1.891 | 43.148 | 54.847 | 86.278 | 228 | 36.56 | 9.92 |
| O | 1 | 1.607 | 43.079 | 57.141 | 88.222 | 289 | 41.78 | 12.14 |
| O | 1 | 1.828 | 44.631 | 55.840 | 86.852 | 244 | 38.82 | 10.58 |
| O | 1 | 1.878 | 41.002 | 53.607 | 85.611 | 211 | 33.74 | 9.17 |
| O | 1 | 1.657 | 42.884 | 56.490 | 87.685 | 272 | 40.31 | 11.52 |
| O | 1 | 1.730 | 41.582 | 54.701 | 86.379 | 233 | 36.23 | 10.04 |
| O | 1 | 1.836 | 41.250 | 54.493 | 86.271 | 231 | 35.76 | 9.92 |
| O | 1 | 1.681 | 42.089 | 55.259 | 86.783 | 245 | 37.50 | 10.50 |
| O | 1 | 1.924 | 44.418 | 55.809 | 86.855 | 244 | 38.75 | 10.58 |
| O | 1 | 1.815 | 43.145 | 55.128 | 86.510 | 235 | 37.20 | 10.19 |
| O | 1 | 1.897 | 42.819 | 55.143 | 86.570 | 238 | 37.24 | 10.26 |
| O | 1 | 1.798 | 43.572 | 56.654 | 87.688 | 271 | 40.68 | 11.53 |
| V | 1 | 1.745 | 28.735 | 47.005 | 81.941 | 363 | 6.13 | 1.63 |
| V | 1 | 1.656 | 34.457 | 51.067 | 84.385 | 576 | 9.15 | 2.54 |
| V | 1 | 1.632 | 32.855 | 50.143 | 83.871 | 533 | 8.46 | 2.35 |
| V | 1 | 1.705 | 30.619 | 48.133 | 82.593 | 419 | 6.97 | 1.88 |
| V | 1 | 1.644 | 29.847 | 48.056 | 82.647 | 428 | 6.91 | 1.90 |
| V | 1 | 1.651 | 34.510 | 51.150 | 84.436 | 581 | 9.21 | 2.56 |
| V | 1 | 1.625 | 34.439 | 51.243 | 84.512 | 588 | 9.28 | 2.59 |
| V | 1 | 1.629 | 32.909 | 50.099 | 83.841 | 531 | 8.43 | 2.34 |
| V | 1 | 1.730 | 29.561 | 47.451 | 82.189 | 384 | 6.46 | 1.73 |
| V | 1 | 1.657 | 34.247 | 50.929 | 84.309 | 570 | 9.05 | 2.51 |
| V | 1 | 1.620 | 34.248 | 50.850 | 84.268 | 567 | 8.99 | 2.50 |
| V | 1 | 1.607 | 32.305 | 49.909 | 83.766 | 526 | 8.29 | 2.31 |
| Nb | 1 | 1.798 | 24.039 | 45.217 | 81.014 | 524 | 2.65 | 0.71 |
| Nb | 1 | 1.778 | 24.405 | 45.577 | 81.234 | 559 | 2.80 | 0.76 |
| Nb | 1 | 1.804 | 23.729 | 45.166 | 80.986 | 520 | 2.63 | 0.71 |
| Nb | 1 | 1.798 | 23.795 | 45.136 | 80.971 | 518 | 2.62 | 0.70 |
| Sn | 1 | 2.009 | 19.203 | 42.877 | 79.699 | 410 | 1.32 | 0.35 |
| Sn | 1 | 2.013 | 18.779 | 42.736 | 79.626 | 396 | 1.28 | 0.33 |

### Limits

The motion is harmonic, so the peaks are symmetric. These values have no error bar of their own. The potential has no spins, so magnetic order, its heat capacity and its coupling to the lattice are left out. No separate long-range electric term is added to the phonons, so the splitting of longitudinal from transverse optical modes is missing at Γ and rough near it. The V–O shell has no clear end, as the next distance after 2.010 Å is 2.080 Å.
